# Simulated properties of CaCu5P4O16, polymorph F2 (part 2 of 4)

The nominal charges in CaCu5P4O16 are Ca +2, Cu +2, P +5 and O -2. A structure search gave the polymorphs and their orderings their names. “The learned potential” is the interatomic potential of that search. PET-MAD and PET-OMat are open learned potentials, and are named wherever they're used. Our DFT code, like VASP, is a plane-wave DFT code. These logs supplement a report on the compound, whose other calculations supply the inputs that aren't derived here.

F2-1, one ordering of polymorph F2, as relaxed in r²SCAN+rVV10 with no U, in fractional coordinates:
P-1; a 4.800, b 5.404, c 24.112, α 93.2, β 91.7, γ 110.7
Ca 2i 0.706 0.298 0.546
Cu 2i 0.739 0.954 0.801
Cu 2i 0.007 0.645 0.879
Cu 2i 0.726 0.664 0.044
Cu 2i 0.713 0.372 0.286
Cu 2i 0.971 0.046 0.363
P 2i 0.644 0.927 0.932
P 2i 0.370 0.364 0.825
P 2i 0.614 0.328 0.418
P 2i 0.338 0.781 0.310
O 2i 0.321 0.648 0.162
O 2i 0.768 0.583 0.119
O 2i 0.832 0.891 0.206
O 2i 0.625 0.683 0.966
O 2i 0.781 0.873 0.877
O 2i 0.156 0.819 0.037
O 2i 0.667 0.064 0.081
O 2i 0.611 0.392 0.209
O 2i 0.352 0.235 0.678
O 2i 0.792 0.173 0.634
O 2i 0.861 0.473 0.722
O 2i 0.639 0.111 0.454
O 2i 0.765 0.300 0.363
O 2i 0.229 0.407 0.547
O 2i 0.707 0.684 0.594
O 2i 0.636 0.972 0.724
Ca has 6 O at 2.25–2.56 Å; Cu has 4 O at 1.91–2.02 Å; P has 4 O at 1.51–1.57 Å.
By those neighbours, the Ca polyhedra share corners and edges with one another and form chains; the Cu polyhedra share corners and edges with one another and form isolated groups; no two P share an anion. All the bonds between cations and anions together form a three-dimensional network.

F2-2, an ordering of polymorph F2, as relaxed in r²SCAN+rVV10 with no U, in fractional coordinates:
P1; a 4.786, b 5.390, c 24.217, α 92.8, β 91.0, γ 110.8
Ca 0.742 0.909 0.421
Ca 0.257 0.591 0.079
Cu 0.728 0.059 0.167
Cu 0.999 0.750 0.250
Cu 0.269 0.443 0.333
Cu 0.051 0.574 0.508
Cu 0.302 0.242 0.584
Cu 0.735 0.565 0.674
Cu 0.000 0.249 0.750
Cu 0.697 0.257 0.916
Cu 0.264 0.934 0.826
Cu 0.948 0.926 0.992
P 0.646 0.011 0.301
P 0.410 0.272 0.452
P 0.353 0.490 0.199
P 0.673 0.837 0.563
P 0.631 0.529 0.804
P 0.326 0.663 0.937
P 0.368 0.970 0.696
P 0.589 0.229 0.048
O 0.363 0.855 0.550
O 0.803 0.786 0.507
O 0.873 0.092 0.593
O 0.632 0.752 0.328
O 0.660 0.469 0.208
O 0.799 0.999 0.245
O 0.258 0.990 0.427
O 0.152 0.264 0.159
O 0.265 0.326 0.507
O 0.846 0.236 0.341
O 0.739 0.305 0.464
O 0.379 0.475 0.412
O 0.642 0.589 0.597
O 0.338 0.032 0.292
O 0.366 0.749 0.172
O 0.199 0.500 0.255
O 0.260 0.195 0.036
O 0.733 0.174 0.993
O 0.741 0.511 0.073
O 0.608 0.284 0.838
O 0.678 0.958 0.709
O 0.771 0.476 0.749
O 0.125 0.408 0.907
O 0.167 0.714 0.666
O 0.196 0.714 0.993
O 0.831 0.786 0.834
O 0.635 0.646 0.950
O 0.356 0.911 0.903
O 0.621 0.026 0.088
O 0.321 0.541 0.791
O 0.391 0.215 0.662
O 0.228 0.023 0.751
Ca has 7 O at 2.27–2.62 Å; Cu has 4 O at 1.91–2.02 Å; P has 4 O at 1.51–1.57 Å.
By those neighbours, the Ca polyhedra share corners with one another and form chains; the Cu polyhedra share corners and edges with one another and form isolated groups; no two P share an anion. All the bonds between cations and anions together form a three-dimensional network.

A calculation below may use another cell or other axes, or relax the structure again.

## Vibrations at the zone centre, in DFT: polymorph F2 of CaCu5P4O16

Polymorph F2 of CaCu5P4O16 has several orderings, and each that is calculated stands for those nearest to it. At 300 K, ordering F2-1 (P-1) stands for 53% and ordering F2-2 (P1) stands for 45% of the polymorph. Orderings that stand for the other 2% weren't taken further.

### Ordering F2-1 (P-1)

#### The relaxed cell

A calculation with spin can converge on a state that isn't the lowest. With a U, here 2.56 eV on Cu, several fillings of a partly filled shell can each be self-consistent too. So a single point in r²SCAN+rVV10+U came before the relaxation, on a coarse k-mesh and with scf.lower_state_search set to standard. At that setting our DFT code can try other magnetic orders of the same cell and keep a lower one. It doesn't always try any, and no setting proves that a state is the lowest.

That run ended at an energy of -94211.3072 eV, with a net moment of 0.00 μB in its cell. The magnetic atoms kept the relative signs that they started with. The relaxed cell has a net moment of 0.00 μB, with opposed moments (5 Cu up, 5 Cu down). The table has each atom that was given a starting moment or ended either run with at least 0.3 μB. These moments needn't add up to the cell's.

| Atom | Start (μB) | After the single point (μB) | Relaxed (μB) |
|---|---:|---:|---:|
| Cu1 | 0.73 | 0.74 | 0.74 |
| Cu2 | -0.73 | -0.71 | -0.71 |
| Cu3 | -0.73 | -0.74 | -0.74 |
| Cu4 | 0.73 | 0.74 | 0.74 |
| Cu5 | 0.73 | 0.71 | 0.71 |
| Cu6 | -0.73 | -0.74 | -0.74 |
| Cu7 | 0.73 | 0.75 | 0.75 |
| Cu8 | -0.73 | -0.72 | -0.72 |
| Cu9 | 0.73 | 0.72 | 0.72 |
| Cu10 | -0.73 | -0.75 | -0.75 |

Frequencies are curvatures of the energy at its minimum, and a low one moves a lot with a small error in the structure. So the cell and the atoms were relaxed again with the settings that give the forces: r²SCAN+rVV10 with a Hubbard U of 2.56 eV on Cu in our DFT code, with projector-augmented waves up to 500 eV and a mesh of 7×6×2 k-points through Γ. All the runs here are without spin–orbit coupling. Our DFT code's steps follow, between which the energy can also shift slightly as the basis follows the cell. The aim was forces under 0.004 eV/Å and stresses under 0.01 GPa.

| Step | Energy above the lowest (meV/atom) | Largest force component (eV/Å) | Pressure (GPa) |
| --- | --- | --- | --- |
| 1 | 0.155 | 0.0917 | 0.036 |
| 2 | 0.079 | 0.0641 | 0.070 |
| 3 | 0.033 | 0.0235 | 0.011 |
| 4 | 0.015 | 0.0280 | 0.003 |
| 5 | 0.003 | 0.0119 | -0.004 |
| 6 | 0.000 | 0.0050 | 0.002 |
| 7 | 0.000 | 0.0016 | 0.001 |
| 8 | 0.036 | 0.0016 | 0.002 |

The volume went from 11.235 to 11.183 Å³ per atom. The total energy at rest is -1811.7560 eV per atom, which compares only with runs of the same build and settings and the same U. The space group is P-1 and the point group -1. The gap on this mesh is 1.97 eV. The primitive cell that it returned, averaged over that symmetry, has these vectors, as rows in Å. They fix the Cartesian axes x, y and z of every tensor below:

```
 4.8037   0.0056   0.0025
-1.9040   5.0306  -0.0030
-0.6898  -1.7377  24.0526
```

| Atom | Fractional coordinates in the primitive cell | Moment (μB) |
| --- | --- | --- |
| O1 | 0.32243 0.77261 0.53715 | 0.05 |
| O2 | 0.76664 0.70437 0.49448 | 0.01 |
| O3 | 0.83443 0.01890 0.58019 | -0.04 |
| O4 | 0.62476 0.81423 0.34215 | 0.00 |
| O5 | 0.68004 0.47991 0.21315 | -0.05 |
| O6 | 0.77768 1.00103 0.25233 | -0.01 |
| O7 | 0.15733 0.93570 0.41252 | -0.04 |
| O8 | 0.16804 0.23362 0.17011 | 0.04 |
| O9 | 0.22479 0.25149 0.49797 | 0.01 |
| O10 | 0.84515 0.31682 0.33778 | 0.04 |
| O11 | 0.66952 0.18374 0.45520 | 0.05 |
| O12 | 0.37772 0.43829 0.40815 | 0.00 |
| O13 | 0.61263 0.51643 0.58419 | 0.00 |
| O14 | 0.33295 0.06878 0.29510 | -0.05 |
| O15 | 0.38985 0.73609 0.16611 | 0.00 |
| O16 | 0.23584 0.54815 0.25582 | -0.01 |
| O17 | 0.35034 0.37102 0.05326 | 0.05 |
| O18 | 0.78867 0.30574 0.00982 | 0.06 |
| O19 | 0.85986 0.61183 0.09697 | -0.04 |
| O20 | 0.64496 0.23373 0.82915 | 0.01 |
| O21 | 0.65213 0.88150 0.69704 | -0.05 |
| O22 | 0.76521 0.41970 0.73811 | -0.01 |
| O23 | 0.22990 0.53594 0.92266 | 0.01 |
| O24 | 0.14262 0.64069 0.65333 | 0.04 |
| O25 | 0.23727 0.83282 0.01219 | 0.01 |
| O26 | 0.77258 0.71658 0.82764 | -0.01 |
| O27 | 0.70796 0.81628 0.96848 | 0.05 |
| O28 | 0.35752 0.01879 0.92115 | -0.01 |
| O29 | 0.63425 0.10846 0.09970 | 0.01 |
| O30 | 0.29452 0.43624 0.78182 | -0.05 |
| O31 | 0.36823 0.14406 0.65060 | -0.01 |
| O32 | 0.21381 0.94678 0.74048 | -0.06 |
| P1 | 0.64379 0.05794 0.30805 | 0.00 |
| P2 | 0.35869 0.19458 0.44225 | 0.00 |
| P3 | 0.36985 0.49166 0.20008 | 0.00 |
| P4 | 0.63263 0.76086 0.55022 | 0.00 |
| P5 | 0.61715 0.44949 0.79342 | 0.00 |
| P6 | 0.38533 0.80303 0.95688 | 0.00 |
| P7 | 0.34152 0.89718 0.68443 | 0.00 |
| P8 | 0.66095 0.35533 0.06587 | 0.00 |
| Ca1 | 0.70706 0.42720 0.92112 | 0.00 |
| Ca2 | 0.29542 0.82532 0.82918 | 0.00 |
| Cu1 | 0.73300 0.09394 0.17738 | 0.74 |
| Cu2 | 0.00642 0.77430 0.25414 | -0.71 |
| Cu3 | 0.72174 0.79807 0.41966 | -0.74 |
| Cu4 | 0.28073 0.45445 0.33064 | 0.74 |
| Cu5 | 0.99606 0.47822 0.49616 | 0.71 |
| Cu6 | 0.26948 0.15858 0.57292 | -0.74 |
| Cu7 | 0.71120 0.50072 0.66172 | 0.75 |
| Cu8 | 0.97474 0.16583 0.73778 | -0.72 |
| Cu9 | 0.02774 0.08669 0.01252 | 0.72 |
| Cu10 | 0.29128 0.75180 0.08858 | -0.75 |

The spins are collinear and not all parallel, with 0.0 μB in the cell: opposed moments (5 Cu up, 5 Cu down); started from the lowest order of the magnetic calculations.

The U is the same as in the magnetic calculations, where it is calculated by linear response. A U belongs to its program's projectors, so this one is our DFT code's alone.

The tensors are averaged over the crystal's symmetry without its spins, which this order may break slightly.

#### Displaced cells and force constants

Each atom that symmetry doesn't relate to an earlier one was moved by 0.015 Å, in as many directions as its site's symmetry needs, and in both senses unless symmetry turns one into the other. That takes 156 cells, where there would be 312 without symmetry. Our DFT code returned these energies in eV (at zero smearing) and forces along x, y and z in eV/Å, with the shifts in Å:

```
at rest; energy -94211.313655
O1 0.00000 0.00004 0.00003
O2 -0.00006 0.00002 0.00036
O3 -0.00002 0.00010 0.00021
O4 -0.00009 0.00022 -0.00009
O5 0.00000 -0.00005 -0.00004
O6 0.00018 0.00012 -0.00027
O7 0.00023 0.00015 -0.00008
O8 0.00003 -0.00009 -0.00022
O9 -0.00019 -0.00010 0.00025
O10 -0.00023 -0.00016 0.00008
O11 0.00012 -0.00001 0.00035
O12 0.00010 -0.00022 0.00011
O13 0.00013 0.00002 0.00071
O14 -0.00013 0.00002 -0.00034
O15 -0.00012 -0.00001 -0.00073
O16 0.00007 -0.00002 -0.00035
O17 0.00025 0.00020 -0.00103
O18 -0.00008 0.00040 -0.00055
O19 -0.00008 -0.00021 -0.00015
O20 -0.00012 0.00004 -0.00018
O21 -0.00025 -0.00020 0.00102
O22 0.00051 0.00003 0.00029
O23 0.00019 -0.00033 -0.00017
O24 0.00008 0.00020 0.00016
O25 -0.00051 -0.00003 -0.00029
O26 -0.00019 0.00032 0.00016
O27 -0.00005 -0.00023 0.00022
O28 0.00011 -0.00004 0.00018
O29 -0.00016 0.00026 -0.00071
O30 0.00005 0.00023 -0.00022
O31 0.00015 -0.00027 0.00071
O32 0.00008 -0.00039 0.00054
P1 0.00030 0.00021 -0.00001
P2 -0.00030 -0.00021 0.00001
P3 -0.00040 -0.00025 0.00110
P4 0.00040 0.00025 -0.00110
P5 0.00016 0.00036 -0.00093
P6 -0.00016 -0.00036 0.00093
P7 0.00035 0.00023 -0.00142
P8 -0.00035 -0.00023 0.00142
Ca1 0.00003 0.00080 0.00104
Ca2 -0.00002 -0.00080 -0.00103
Cu1 -0.00022 0.00000 0.00054
Cu2 0.00002 0.00008 0.00027
Cu3 -0.00022 -0.00016 0.00003
Cu4 0.00022 0.00016 -0.00003
Cu5 -0.00002 -0.00008 -0.00027
Cu6 0.00022 0.00000 -0.00054
Cu7 -0.00048 -0.00059 -0.00046
Cu8 0.00013 -0.00015 -0.00014
Cu9 -0.00013 0.00015 0.00014
Cu10 0.00048 0.00059 0.00046

O1 moved by 0.01500 0.00002 0.00001; energy -94211.308904
O1 -0.64240 0.00624 -0.12974
O2 0.08566 -0.01651 -0.02037
O3 0.06517 0.02544 0.01716
O4 -0.00014 0.00035 0.00058
O5 0.00018 0.00004 0.00051
O6 -0.00003 0.00021 0.00073
O7 0.00371 -0.00019 0.00164
O8 0.00010 0.00002 0.00032
O9 -0.00240 -0.00548 -0.00277
O10 -0.00017 0.00002 0.00078
O11 0.00090 0.00135 0.00113
O12 -0.00102 -0.00129 0.00106
O13 0.03107 -0.02054 0.01692
O14 -0.00004 0.00019 0.00026
O15 0.00000 -0.00035 0.00019
O16 -0.00015 -0.00001 0.00063
O17 0.00044 0.00028 -0.00046
O18 -0.00024 0.00038 0.00046
O19 0.00000 -0.00010 0.00040
O20 -0.00015 -0.00022 0.00099
O21 -0.00085 -0.00014 0.00187
O22 -0.00002 0.00014 0.00189
O23 0.00027 -0.00014 0.00072
O24 0.00112 0.00122 -0.00410
O25 -0.00078 0.00000 0.00090
O26 -0.00013 0.00056 0.00109
O27 0.00015 -0.00002 0.00089
O28 0.00015 -0.00025 0.00127
O29 -0.00004 -0.00008 0.00021
O30 0.00019 0.00041 0.00039
O31 0.00072 -0.00228 -0.00045
O32 0.00008 -0.00078 0.00086
P1 0.00039 -0.00014 -0.00177
P2 -0.00400 0.00583 -0.00208
P3 -0.00041 -0.00005 -0.00053
P4 0.46646 -0.02034 0.09736
P5 0.00051 0.00024 -0.00302
P6 -0.00017 -0.00045 -0.00100
P7 0.00190 0.00164 -0.00125
P8 -0.00043 0.00002 -0.00021
Ca1 0.00001 0.00080 -0.00047
Ca2 -0.00001 -0.00080 -0.00242
Cu1 -0.00033 0.00003 -0.00055
Cu2 -0.00010 -0.00012 -0.00036
Cu3 0.00066 -0.00250 0.00555
Cu4 0.00017 0.00028 -0.00126
Cu5 0.01274 0.01865 0.00989
Cu6 -0.01743 0.00859 0.01485
Cu7 -0.00123 -0.00024 -0.00659
Cu8 -0.00028 -0.00040 -0.00093
Cu9 -0.00021 -0.00009 -0.00055
Cu10 0.00037 0.00062 -0.00068

O1 moved by -0.01500 -0.00002 -0.00001; energy -94211.309163
O1 0.59064 -0.00257 0.11817
O2 -0.08444 0.01611 0.01982
O3 -0.06414 -0.02447 -0.01598
O4 -0.00004 0.00011 -0.00076
O5 -0.00017 -0.00014 -0.00058
O6 0.00039 0.00002 -0.00125
O7 -0.00320 0.00053 -0.00179
O8 -0.00005 -0.00020 -0.00076
O9 0.00200 0.00558 0.00338
O10 -0.00029 -0.00034 -0.00061
O11 -0.00067 -0.00161 -0.00047
O12 0.00120 0.00084 -0.00082
O13 -0.03044 0.01998 -0.01494
O14 -0.00022 -0.00014 -0.00094
O15 -0.00024 0.00034 -0.00164
O16 0.00028 -0.00003 -0.00133
O17 0.00006 0.00011 -0.00160
O18 0.00007 0.00042 -0.00155
O19 -0.00015 -0.00032 -0.00070
O20 -0.00008 0.00031 -0.00134
O21 0.00034 -0.00027 0.00019
O22 0.00103 -0.00008 -0.00129
O23 0.00011 -0.00053 -0.00106
O24 -0.00089 -0.00079 0.00435
O25 -0.00024 -0.00006 -0.00146
O26 -0.00025 0.00009 -0.00076
O27 -0.00025 -0.00043 -0.00045
O28 0.00007 0.00018 -0.00090
O29 -0.00029 0.00059 -0.00161
O30 -0.00010 0.00004 -0.00083
O31 -0.00038 0.00167 0.00179
O32 0.00008 -0.00001 0.00022
P1 0.00021 0.00054 0.00173
P2 0.00339 -0.00616 0.00202
P3 -0.00039 -0.00045 0.00271
P4 -0.41508 0.01825 -0.08698
P5 -0.00018 0.00048 0.00113
P6 -0.00014 -0.00027 0.00285
P7 -0.00116 -0.00118 -0.00154
P8 -0.00027 -0.00047 0.00303
Ca1 0.00004 0.00081 0.00253
Ca2 -0.00004 -0.00079 0.00034
Cu1 -0.00012 -0.00003 0.00162
Cu2 0.00014 0.00027 0.00090
Cu3 -0.00104 0.00215 -0.00540
Cu4 0.00027 0.00004 0.00119
Cu5 -0.01428 -0.02005 -0.01156
Cu6 0.01759 -0.00816 -0.01574
Cu7 0.00025 -0.00094 0.00557
Cu8 0.00053 0.00011 0.00064
Cu9 -0.00005 0.00038 0.00082
Cu10 0.00060 0.00057 0.00159

O1 moved by -0.00531 0.01403 -0.00001; energy -94211.311974
O1 0.22063 -0.15650 0.00693
O2 -0.03212 -0.00954 0.00669
O3 0.01447 -0.00032 0.00825
O4 0.00008 -0.00005 0.00033
O5 0.00003 -0.00004 0.00004
O6 0.00015 0.00005 -0.00008
O7 -0.00143 0.00049 0.00005
O8 0.00003 -0.00008 -0.00013
O9 -0.01369 0.02874 0.00248
O10 -0.00019 -0.00018 -0.00004
O11 0.00125 0.00074 -0.00424
O12 -0.00007 0.00094 -0.00036
O13 -0.03990 0.02232 -0.02947
O14 -0.00007 -0.00004 -0.00026
O15 -0.00010 -0.00006 -0.00059
O16 0.00005 -0.00001 -0.00021
O17 0.00028 0.00021 -0.00094
O18 -0.00011 0.00040 -0.00039
O19 -0.00006 -0.00019 -0.00006
O20 -0.00002 0.00012 -0.00017
O21 0.00004 -0.00159 0.00154
O22 0.00105 0.00014 -0.00032
O23 0.00020 -0.00030 -0.00002
O24 -0.00083 -0.00209 -0.00158
O25 -0.00055 -0.00002 -0.00009
O26 -0.00014 0.00027 0.00029
O27 -0.00002 -0.00020 0.00033
O28 0.00013 -0.00005 0.00036
O29 -0.00014 0.00020 -0.00056
O30 0.00019 0.00025 -0.00005
O31 0.00102 0.00173 0.00776
O32 -0.00008 -0.00131 0.00125
P1 0.00030 0.00070 -0.00021
P2 0.00429 -0.00252 0.00146
P3 -0.00040 -0.00021 0.00085
P4 -0.16676 0.08981 -0.01492
P5 -0.00043 0.00051 -0.00101
P6 -0.00016 -0.00038 0.00061
P7 0.00048 0.00634 -0.00421
P8 -0.00036 -0.00018 0.00116
Ca1 0.00002 0.00082 0.00081
Ca2 -0.00004 -0.00080 -0.00142
Cu1 -0.00024 0.00000 0.00036
Cu2 0.00002 0.00004 0.00017
Cu3 -0.00143 0.00151 -0.00274
Cu4 0.00014 0.00010 -0.00017
Cu5 0.00841 0.03670 0.01748
Cu6 0.00697 -0.01386 -0.00130
Cu7 -0.00172 -0.00279 0.00681
Cu8 0.00049 -0.00049 -0.00082
Cu9 -0.00014 0.00011 0.00003
Cu10 0.00047 0.00060 0.00028

O1 moved by 0.00531 -0.01403 0.00001; energy -94211.311980
O1 -0.22388 0.15380 -0.00783
O2 0.03204 0.00995 -0.00621
O3 -0.01503 0.00029 -0.00783
O4 -0.00026 0.00050 -0.00050
O5 -0.00002 -0.00006 -0.00012
O6 0.00021 0.00018 -0.00045
O7 0.00189 -0.00020 -0.00028
O8 0.00002 -0.00010 -0.00030
O9 0.01319 -0.02917 -0.00237
O10 -0.00027 -0.00015 0.00020
O11 -0.00099 -0.00073 0.00484
O12 0.00027 -0.00136 0.00059
O13 0.04106 -0.02254 0.03179
O14 -0.00019 0.00008 -0.00042
O15 -0.00014 0.00004 -0.00087
O16 0.00009 -0.00003 -0.00050
O17 0.00022 0.00018 -0.00112
O18 -0.00006 0.00040 -0.00071
O19 -0.00009 -0.00023 -0.00024
O20 -0.00021 -0.00003 -0.00018
O21 -0.00054 0.00118 0.00051
O22 -0.00003 -0.00009 0.00093
O23 0.00018 -0.00036 -0.00033
O24 0.00101 0.00251 0.00185
O25 -0.00047 -0.00004 -0.00047
O26 -0.00025 0.00038 0.00004
O27 -0.00009 -0.00026 0.00011
O28 0.00010 -0.00002 0.00000
O29 -0.00018 0.00031 -0.00085
O30 -0.00010 0.00020 -0.00039
O31 -0.00073 -0.00227 -0.00630
O32 0.00024 0.00052 -0.00017
P1 0.00030 -0.00028 0.00017
P2 -0.00492 0.00205 -0.00135
P3 -0.00040 -0.00028 0.00135
P4 0.17190 -0.08652 0.01411
P5 0.00076 0.00020 -0.00087
P6 -0.00015 -0.00034 0.00125
P7 0.00023 -0.00586 0.00139
P8 -0.00033 -0.00027 0.00168
Ca1 0.00003 0.00079 0.00126
Ca2 0.00000 -0.00080 -0.00065
Cu1 -0.00020 0.00000 0.00072
Cu2 0.00002 0.00011 0.00037
Cu3 0.00102 -0.00180 0.00275
Cu4 0.00029 0.00022 0.00010
Cu5 -0.00969 -0.03766 -0.01903
Cu6 -0.00674 0.01500 0.00067
Cu7 0.00078 0.00160 -0.00780
Cu8 -0.00024 0.00020 0.00054
Cu9 -0.00012 0.00018 0.00025
Cu10 0.00050 0.00059 0.00064

O1 moved by -0.00043 -0.00108 0.01495; energy -94211.312639
O1 -0.10499 -0.02669 -0.14060
O2 -0.02476 0.00623 -0.01070
O3 0.02956 0.01214 -0.00909
O4 0.00024 -0.00060 0.00264
O5 0.00054 0.00024 0.00167
O6 -0.00048 0.00019 0.00296
O7 0.00256 -0.00331 0.00215
O8 0.00023 0.00025 0.00148
O9 -0.00138 0.00725 -0.01135
O10 -0.00006 0.00019 0.00187
O11 0.00077 -0.00466 -0.00056
O12 0.00014 0.00032 0.00054
O13 0.02805 -0.01419 -0.00545
O14 0.00034 0.00031 0.00143
O15 0.00026 -0.00109 0.00214
O16 -0.00059 0.00002 0.00278
O17 0.00085 0.00047 0.00078
O18 -0.00057 0.00035 0.00263
O19 0.00015 0.00013 0.00159
O20 0.00007 -0.00058 0.00324
O21 0.00061 0.00074 0.00244
O22 -0.00061 0.00014 0.00378
O23 0.00044 0.00028 0.00267
O24 -0.00218 -0.00085 0.00981
O25 -0.00135 0.00005 0.00345
O26 0.00008 0.00093 0.00299
O27 0.00059 0.00042 0.00234
O28 0.00025 -0.00068 0.00363
O29 0.00024 -0.00081 0.00218
O30 0.00072 0.00090 0.00196
O31 -0.00042 0.00189 0.00400
O32 -0.00044 0.00041 0.00406
P1 0.00042 0.00067 -0.00521
P2 -0.00672 0.00649 0.00338
P3 -0.00039 0.00039 -0.00401
P4 0.06857 -0.00087 0.11497
P5 -0.00014 0.00006 -0.00693
P6 -0.00020 -0.00065 -0.00519
P7 -0.00116 -0.00358 -0.00836
P8 -0.00060 0.00055 -0.00371
Ca1 -0.00002 0.00081 -0.00369
Ca2 -0.00007 -0.00080 -0.00581
Cu1 -0.00056 0.00008 -0.00290
Cu2 -0.00029 -0.00052 -0.00167
Cu3 0.00032 -0.00008 -0.00426
Cu4 0.00009 0.00033 -0.00350
Cu5 0.01104 0.01552 0.03472
Cu6 -0.00061 0.00238 0.01958
Cu7 0.00166 -0.00038 -0.00349
Cu8 0.00004 -0.00082 -0.00223
Cu9 -0.00037 -0.00061 -0.00204
Cu10 0.00013 0.00068 -0.00313

O1 moved by 0.00043 0.00108 -0.01495; energy -94211.312629
O1 0.10685 0.02762 0.14257
O2 0.02485 -0.00621 0.01151
O3 -0.02949 -0.01170 0.00931
O4 -0.00043 0.00104 -0.00283
O5 -0.00053 -0.00034 -0.00175
O6 0.00085 0.00004 -0.00350
O7 -0.00217 0.00367 -0.00236
O8 -0.00018 -0.00043 -0.00192
O9 0.00093 -0.00740 0.01204
O10 -0.00040 -0.00051 -0.00172
O11 -0.00057 0.00467 0.00120
O12 0.00008 -0.00079 -0.00030
O13 -0.02748 0.01395 0.00668
O14 -0.00060 -0.00027 -0.00212
O15 -0.00050 0.00108 -0.00361
O16 0.00073 -0.00006 -0.00349
O17 -0.00036 -0.00008 -0.00284
O18 0.00040 0.00045 -0.00374
O19 -0.00030 -0.00055 -0.00189
O20 -0.00030 0.00067 -0.00361
O21 -0.00110 -0.00115 -0.00041
O22 0.00163 -0.00009 -0.00320
O23 -0.00006 -0.00095 -0.00302
O24 0.00223 0.00117 -0.00924
O25 0.00034 -0.00011 -0.00403
O26 -0.00047 -0.00029 -0.00266
O27 -0.00070 -0.00088 -0.00190
O28 -0.00002 0.00061 -0.00327
O29 -0.00056 0.00133 -0.00360
O30 -0.00063 -0.00045 -0.00241
O31 0.00070 -0.00237 -0.00251
O32 0.00060 -0.00119 -0.00297
P1 0.00017 -0.00025 0.00520
P2 0.00624 -0.00695 -0.00350
P3 -0.00041 -0.00089 0.00622
P4 -0.06943 0.00153 -0.11881
P5 0.00046 0.00067 0.00508
P6 -0.00011 -0.00006 0.00706
P7 0.00184 0.00401 0.00552
P8 -0.00009 -0.00100 0.00656
Ca1 0.00007 0.00080 0.00577
Ca2 0.00003 -0.00080 0.00375
Cu1 0.00012 -0.00008 0.00399
Cu2 0.00033 0.00068 0.00221
Cu3 -0.00078 -0.00021 0.00427
Cu4 0.00034 -0.00002 0.00345
Cu5 -0.01175 -0.01667 -0.03538
Cu6 0.00109 -0.00232 -0.02081
Cu7 -0.00262 -0.00081 0.00264
Cu8 0.00023 0.00054 0.00196
Cu9 0.00011 0.00090 0.00232
Cu10 0.00084 0.00051 0.00406

O2 moved by 0.01500 0.00002 0.00001; energy -94211.311367
O1 0.08425 -0.00187 -0.02178
O2 -0.30583 0.09841 0.14921
O3 -0.00529 0.00090 -0.00587
O4 -0.00324 0.00111 -0.00182
O5 -0.00021 -0.00015 -0.00072
O6 0.00050 -0.00002 -0.00144
O7 0.00383 0.00873 -0.00678
O8 -0.00007 -0.00022 -0.00089
O9 0.00535 0.00930 0.00448
O10 -0.00006 -0.00012 -0.00055
O11 -0.00216 -0.01513 -0.00198
O12 0.00240 0.00585 0.00990
O13 -0.00761 0.00165 -0.00537
O14 -0.00063 0.00047 -0.00127
O15 -0.00028 0.00041 -0.00182
O16 0.00029 -0.00014 -0.00151
O17 0.00001 0.00009 -0.00174
O18 0.00011 0.00042 -0.00180
O19 -0.00016 -0.00034 -0.00083
O20 -0.00016 0.00030 -0.00153
O21 -0.00031 -0.00036 0.00024
O22 0.00090 -0.00004 -0.00116
O23 0.00009 -0.00058 -0.00128
O24 -0.00024 0.00017 -0.00106
O25 -0.00018 -0.00006 -0.00175
O26 -0.00030 0.00008 -0.00095
O27 -0.00030 -0.00048 -0.00061
O28 0.00006 0.00022 -0.00117
O29 -0.00032 0.00067 -0.00184
O30 -0.00021 -0.00002 -0.00106
O31 0.00017 -0.00062 0.00022
O32 0.00027 -0.00055 -0.00057
P1 -0.00036 -0.00083 0.00240
P2 0.00160 -0.00930 -0.00518
P3 -0.00032 -0.00056 0.00306
P4 0.13147 -0.02854 -0.12674
P5 0.00017 0.00047 0.00145
P6 -0.00014 -0.00025 0.00332
P7 0.00034 0.00093 0.00080
P8 -0.00025 -0.00053 0.00343
Ca1 0.00004 0.00080 0.00289
Ca2 -0.00001 -0.00080 0.00080
Cu1 -0.00009 -0.00003 0.00190
Cu2 0.00018 0.00038 0.00118
Cu3 0.02161 -0.00915 0.01968
Cu4 0.00008 0.00102 0.00023
Cu5 0.07631 -0.06525 -0.00452
Cu6 -0.00189 0.00319 -0.00481
Cu7 -0.00024 -0.00082 0.00154
Cu8 0.00027 0.00016 0.00075
Cu9 -0.00004 0.00044 0.00099
Cu10 0.00062 0.00056 0.00186

O2 moved by -0.01500 -0.00002 -0.00001; energy -94211.311386
O1 -0.08584 0.00242 0.02342
O2 0.30220 -0.09387 -0.15865
O3 0.00548 -0.00086 0.00592
O4 0.00303 -0.00066 0.00156
O5 0.00022 0.00005 0.00064
O6 -0.00013 0.00025 0.00090
O7 -0.00342 -0.00832 0.00641
O8 0.00012 0.00004 0.00045
O9 -0.00565 -0.00974 -0.00401
O10 -0.00040 -0.00021 0.00070
O11 0.00227 0.01518 0.00266
O12 -0.00214 -0.00628 -0.00977
O13 0.00800 -0.00162 0.00665
O14 0.00037 -0.00043 0.00058
O15 0.00003 -0.00042 0.00036
O16 -0.00015 0.00010 0.00080
O17 0.00048 0.00030 -0.00033
O18 -0.00027 0.00038 0.00069
O19 0.00001 -0.00008 0.00053
O20 -0.00007 -0.00021 0.00116
O21 -0.00017 -0.00004 0.00180
O22 0.00012 0.00009 0.00174
O23 0.00029 -0.00010 0.00093
O24 0.00039 0.00023 0.00139
O25 -0.00084 0.00000 0.00117
O26 -0.00009 0.00057 0.00127
O27 0.00020 0.00002 0.00104
O28 0.00016 -0.00029 0.00152
O29 0.00000 -0.00015 0.00042
O30 0.00030 0.00047 0.00061
O31 0.00014 0.00009 0.00121
O32 -0.00011 -0.00023 0.00166
P1 0.00095 0.00125 -0.00242
P2 -0.00223 0.00879 0.00529
P3 -0.00047 0.00006 -0.00085
P4 -0.13270 0.03006 0.13346
P5 0.00015 0.00025 -0.00331
P6 -0.00018 -0.00047 -0.00144
P7 0.00034 -0.00049 -0.00364
P8 -0.00044 0.00008 -0.00057
Ca1 0.00001 0.00080 -0.00080
Ca2 -0.00003 -0.00080 -0.00286
Cu1 -0.00036 0.00003 -0.00081
Cu2 -0.00013 -0.00023 -0.00063
Cu3 -0.02126 0.00856 -0.01929
Cu4 0.00035 -0.00071 -0.00028
Cu5 -0.07039 0.05974 0.00423
Cu6 0.00244 -0.00328 0.00360
Cu7 -0.00070 -0.00036 -0.00244
Cu8 -0.00001 -0.00044 -0.00102
Cu9 -0.00022 -0.00015 -0.00071
Cu10 0.00035 0.00062 -0.00093

O2 moved by -0.00531 0.01403 -0.00001; energy -94211.311754
O1 -0.04550 -0.01488 0.01240
O2 0.19380 -0.19603 -0.06151
O3 -0.00505 0.01176 0.04154
O4 0.00145 -0.00215 0.00068
O5 0.00009 0.00000 0.00023
O6 0.00003 0.00034 0.00016
O7 0.00611 0.00196 -0.00081
O8 0.00009 -0.00003 0.00004
O9 0.00675 0.01032 0.00018
O10 -0.00011 0.00011 0.00067
O11 -0.00437 0.03219 0.00970
O12 0.00239 -0.00142 0.00421
O13 0.00993 0.00524 -0.03531
O14 0.00014 0.00002 0.00004
O15 -0.00007 -0.00018 -0.00028
O16 -0.00012 -0.00005 0.00010
O17 0.00034 0.00024 -0.00076
O18 -0.00015 0.00039 -0.00008
O19 -0.00004 -0.00016 0.00011
O20 -0.00003 0.00002 0.00022
O21 -0.00057 -0.00108 0.00194
O22 0.00026 0.00021 0.00019
O23 0.00023 -0.00024 0.00026
O24 -0.00033 -0.00047 0.00090
O25 -0.00064 -0.00002 0.00027
O26 -0.00011 0.00035 0.00058
O27 0.00005 -0.00013 0.00054
O28 0.00014 -0.00012 0.00070
O29 -0.00010 0.00010 -0.00028
O30 0.00023 0.00031 0.00014
O31 0.00035 0.00120 0.00160
O32 -0.00012 -0.00041 0.00117
P1 0.00076 -0.00080 -0.00065
P2 -0.00559 -0.00344 -0.00543
P3 -0.00041 -0.00017 0.00030
P4 -0.06457 0.07317 0.06437
P5 -0.00033 0.00045 -0.00156
P6 -0.00016 -0.00041 0.00001
P7 0.00108 0.00143 -0.00304
P8 -0.00039 -0.00012 0.00065
Ca1 0.00002 0.00081 0.00034
Ca2 -0.00002 -0.00079 -0.00184
Cu1 -0.00027 0.00002 0.00004
Cu2 -0.00011 -0.00004 -0.00006
Cu3 -0.01778 0.01950 -0.03355
Cu4 0.00032 0.00065 -0.00114
Cu5 -0.07415 0.07216 -0.00129
Cu6 -0.00646 -0.00841 0.00225
Cu7 0.00255 -0.00150 0.00232
Cu8 0.00019 -0.00055 -0.00105
Cu9 -0.00017 0.00003 -0.00019
Cu10 0.00043 0.00061 -0.00008

O2 moved by 0.00531 -0.01403 0.00001; energy -94211.311706
O1 0.04517 0.01464 -0.01217
O2 -0.20159 0.20329 0.06138
O3 0.00522 -0.01147 -0.04026
O4 -0.00167 0.00263 -0.00101
O5 -0.00008 -0.00010 -0.00033
O6 0.00035 -0.00010 -0.00073
O7 -0.00571 -0.00165 0.00066
O8 -0.00004 -0.00016 -0.00049
O9 -0.00706 -0.01048 0.00038
O10 -0.00034 -0.00043 -0.00053
O11 0.00452 -0.03255 -0.00939
O12 -0.00224 0.00109 -0.00396
O13 -0.00979 -0.00517 0.03690
O14 -0.00041 0.00003 -0.00074
O15 -0.00018 0.00018 -0.00121
O16 0.00026 0.00000 -0.00083
O17 0.00015 0.00015 -0.00131
O18 -0.00001 0.00041 -0.00105
O19 -0.00011 -0.00026 -0.00043
O20 -0.00021 0.00007 -0.00061
O21 0.00007 0.00067 0.00009
O22 0.00077 -0.00016 0.00038
O23 0.00015 -0.00043 -0.00063
O24 0.00049 0.00087 -0.00061
O25 -0.00037 -0.00004 -0.00088
O26 -0.00028 0.00029 -0.00027
O27 -0.00015 -0.00033 -0.00012
O28 0.00009 0.00006 -0.00037
O29 -0.00022 0.00043 -0.00116
O30 -0.00014 0.00013 -0.00060
O31 -0.00004 -0.00173 -0.00020
O32 0.00029 -0.00038 -0.00011
P1 -0.00015 0.00117 0.00067
P2 0.00520 0.00305 0.00547
P3 -0.00038 -0.00033 0.00194
P4 0.06557 -0.07414 -0.06590
P5 0.00065 0.00028 -0.00026
P6 -0.00015 -0.00031 0.00190
P7 -0.00039 -0.00097 0.00025
P8 -0.00031 -0.00034 0.00223
Ca1 0.00003 0.00079 0.00178
Ca2 -0.00002 -0.00081 -0.00019
Cu1 -0.00018 -0.00002 0.00108
Cu2 0.00015 0.00020 0.00061
Cu3 0.01757 -0.02046 0.03275
Cu4 0.00011 -0.00032 0.00109
Cu5 0.08158 -0.07713 0.00103
Cu6 0.00687 0.00844 -0.00344
Cu7 -0.00352 0.00031 -0.00316
Cu8 0.00007 0.00027 0.00079
Cu9 -0.00009 0.00026 0.00048
Cu10 0.00054 0.00058 0.00103

O2 moved by -0.00043 -0.00108 0.01495; energy -94211.309369
O1 -0.02154 0.00055 -0.01156
O2 0.16721 -0.00226 -0.57224
O3 -0.01527 0.02785 0.02967
O4 0.00186 -0.00659 0.00595
O5 0.00099 0.00048 0.00318
O6 -0.00109 -0.00056 0.00638
O7 -0.01822 -0.01654 -0.00220
O8 0.00033 0.00049 0.00307
O9 0.00336 -0.00002 -0.03401
O10 0.00017 -0.00029 0.00195
O11 -0.00240 -0.00016 -0.01174
O12 0.01119 0.01859 0.00558
O13 -0.01882 -0.03150 0.06221
O14 0.00137 -0.00021 0.00267
O15 0.00064 -0.00205 0.00480
O16 -0.00109 0.00005 0.00561
O17 0.00143 0.00073 0.00250
O18 -0.00103 0.00030 0.00566
O19 0.00036 0.00045 0.00323
O20 0.00006 -0.00129 0.00662
O21 0.00029 0.00085 0.00487
O22 -0.00102 0.00017 0.00794
O23 0.00068 0.00087 0.00536
O24 0.00136 0.00189 0.00239
O25 -0.00215 0.00013 0.00701
O26 0.00029 0.00158 0.00573
O27 0.00120 0.00104 0.00435
O28 0.00037 -0.00132 0.00690
O29 0.00063 -0.00183 0.00495
O30 0.00126 0.00147 0.00389
O31 -0.00063 -0.00312 0.00356
O32 -0.00072 -0.00016 0.00606
P1 0.00012 0.00644 -0.00889
P2 -0.00320 0.00236 0.04103
P3 -0.00034 0.00102 -0.00871
P4 -0.13394 0.02892 0.34563
P5 0.00045 -0.00023 -0.01309
P6 -0.00025 -0.00093 -0.01100
P7 0.00084 -0.00100 -0.01015
P8 -0.00084 0.00132 -0.00859
Ca1 -0.00006 0.00080 -0.00820
Ca2 -0.00007 -0.00081 -0.01014
Cu1 -0.00093 0.00013 -0.00623
Cu2 -0.00035 -0.00106 -0.00333
Cu3 0.02327 -0.02559 0.09302
Cu4 -0.00015 0.00013 -0.00471
Cu5 0.01424 -0.00134 0.04026
Cu6 -0.00278 0.00258 0.01976
Cu7 -0.00559 -0.00015 -0.01204
Cu8 -0.00071 -0.00155 -0.00437
Cu9 -0.00059 -0.00133 -0.00411
Cu10 -0.00021 0.00075 -0.00654

O2 moved by 0.00043 0.00108 -0.01495; energy -94211.309455
O1 0.02101 -0.00055 0.01127
O2 -0.14427 -0.00683 0.55374
O3 0.01481 -0.02663 -0.02840
O4 -0.00212 0.00709 -0.00626
O5 -0.00097 -0.00058 -0.00325
O6 0.00145 0.00080 -0.00690
O7 0.01891 0.01702 0.00188
O8 -0.00028 -0.00067 -0.00350
O9 -0.00359 -0.00020 0.03455
O10 -0.00063 -0.00003 -0.00177
O11 0.00275 0.00016 0.01267
O12 -0.01125 -0.01933 -0.00551
O13 0.01841 0.03017 -0.05864
O14 -0.00164 0.00026 -0.00334
O15 -0.00088 0.00203 -0.00624
O16 0.00122 -0.00009 -0.00629
O17 -0.00093 -0.00033 -0.00454
O18 0.00086 0.00050 -0.00674
O19 -0.00051 -0.00087 -0.00351
O20 -0.00029 0.00137 -0.00695
O21 -0.00078 -0.00125 -0.00283
O22 0.00204 -0.00012 -0.00729
O23 -0.00030 -0.00153 -0.00569
O24 -0.00118 -0.00146 -0.00209
O25 0.00113 -0.00019 -0.00755
O26 -0.00068 -0.00092 -0.00537
O27 -0.00130 -0.00149 -0.00390
O28 -0.00014 0.00124 -0.00652
O29 -0.00095 0.00234 -0.00635
O30 -0.00117 -0.00102 -0.00432
O31 0.00093 0.00255 -0.00211
O32 0.00087 -0.00063 -0.00495
P1 0.00049 -0.00606 0.00883
P2 0.00248 -0.00272 -0.04119
P3 -0.00046 -0.00151 0.01087
P4 0.11608 -0.02327 -0.32087
P5 -0.00011 0.00094 0.01116
P6 -0.00007 0.00021 0.01282
P7 -0.00015 0.00145 0.00729
P8 0.00014 -0.00176 0.01140
Ca1 0.00011 0.00080 0.01024
Ca2 0.00002 -0.00079 0.00804
Cu1 0.00049 -0.00013 0.00729
Cu2 0.00039 0.00121 0.00385
Cu3 -0.02569 0.02896 -0.10270
Cu4 0.00058 0.00020 0.00460
Cu5 -0.01506 0.00186 -0.04131
Cu6 0.00320 -0.00244 -0.02060
Cu7 0.00453 -0.00108 0.01104
Cu8 0.00096 0.00126 0.00408
Cu9 0.00033 0.00162 0.00437
Cu10 0.00118 0.00044 0.00743

O3 moved by 0.01500 0.00002 0.00001; energy -94211.311928
O1 0.06411 0.03972 0.03388
O2 -0.00551 -0.00727 -0.01517
O3 -0.23145 -0.19212 -0.07606
O4 -0.00001 0.00037 0.00039
O5 0.00008 -0.00001 0.00018
O6 0.00009 0.00014 0.00019
O7 0.00172 -0.00075 -0.00015
O8 0.00005 -0.00006 -0.00001
O9 0.00335 0.00760 -0.01792
O10 -0.00030 -0.00017 0.00047
O11 0.00353 -0.00045 0.00272
O12 0.00037 0.00044 -0.00195
O13 -0.00423 0.00403 -0.00050
O14 -0.00005 0.00004 -0.00010
O15 -0.00007 -0.00013 -0.00038
O16 -0.00003 0.00001 -0.00004
O17 0.00032 0.00023 -0.00080
O18 -0.00014 0.00039 -0.00015
O19 -0.00005 -0.00017 0.00007
O20 -0.00005 -0.00002 0.00022
O21 0.00065 -0.00079 -0.00097
O22 0.00061 0.00021 0.00080
O23 0.00022 -0.00026 0.00019
O24 0.00152 -0.00026 0.00073
O25 -0.00061 -0.00002 0.00018
O26 -0.00021 0.00040 0.00051
O27 0.00003 -0.00015 0.00049
O28 0.00013 -0.00011 0.00062
O29 -0.00011 0.00012 -0.00034
O30 0.00013 0.00035 0.00006
O31 0.01615 -0.00099 0.01080
O32 -0.00026 -0.00096 0.00164
P1 0.00028 0.00026 -0.00088
P2 -0.00851 0.00376 0.00329
P3 -0.00045 -0.00015 0.00049
P4 0.11615 0.11473 0.06552
P5 0.00008 0.00026 -0.00172
P6 -0.00017 -0.00040 0.00016
P7 -0.00397 0.00361 -0.00082
P8 -0.00038 -0.00013 0.00078
Ca1 0.00002 0.00080 0.00045
Ca2 -0.00010 -0.00079 -0.00170
Cu1 -0.00026 0.00001 0.00010
Cu2 0.00000 -0.00002 0.00000
Cu3 0.00001 -0.00183 -0.00043
Cu4 0.00046 0.00014 -0.00037
Cu5 -0.00350 -0.00765 -0.00483
Cu6 0.04918 0.03862 -0.00105
Cu7 0.00019 -0.00121 0.00209
Cu8 0.00065 -0.00001 -0.00059
Cu9 -0.00016 0.00005 -0.00013
Cu10 0.00044 0.00060 0.00001

O3 moved by -0.01500 -0.00002 -0.00001; energy -94211.311969
O1 -0.06516 -0.04082 -0.03491
O2 0.00523 0.00772 0.01629
O3 0.22315 0.19131 0.07904
O4 -0.00017 0.00007 -0.00056
O5 -0.00007 -0.00008 -0.00025
O6 0.00028 0.00009 -0.00071
O7 -0.00128 0.00102 -0.00003
O8 0.00000 -0.00012 -0.00042
O9 -0.00375 -0.00763 0.01804
O10 -0.00016 -0.00015 -0.00031
O11 -0.00330 0.00042 -0.00203
O12 -0.00014 -0.00084 0.00215
O13 0.00472 -0.00311 0.00190
O14 -0.00021 0.00000 -0.00058
O15 -0.00018 0.00012 -0.00107
O16 0.00016 -0.00005 -0.00065
O17 0.00017 0.00016 -0.00125
O18 -0.00002 0.00041 -0.00094
O19 -0.00010 -0.00025 -0.00036
O20 -0.00018 0.00010 -0.00057
O21 -0.00108 0.00037 0.00298
O22 0.00041 -0.00015 -0.00020
O23 0.00016 -0.00041 -0.00052
O24 -0.00136 0.00063 -0.00040
O25 -0.00041 -0.00004 -0.00074
O26 -0.00018 0.00025 -0.00017
O27 -0.00013 -0.00031 -0.00004
O28 0.00010 0.00004 -0.00024
O29 -0.00021 0.00039 -0.00106
O30 -0.00003 0.00011 -0.00050
O31 -0.01572 0.00050 -0.00882
O32 0.00041 0.00015 -0.00051
P1 0.00031 0.00016 0.00083
P2 0.00782 -0.00418 -0.00320
P3 -0.00035 -0.00034 0.00169
P4 -0.11305 -0.11665 -0.06894
P5 0.00023 0.00046 -0.00017
P6 -0.00015 -0.00032 0.00168
P7 0.00458 -0.00299 -0.00209
P8 -0.00032 -0.00032 0.00205
Ca1 0.00003 0.00080 0.00160
Ca2 0.00006 -0.00081 -0.00039
Cu1 -0.00018 -0.00001 0.00098
Cu2 0.00004 0.00017 0.00053
Cu3 -0.00046 0.00155 0.00039
Cu4 -0.00002 0.00017 0.00029
Cu5 0.00364 0.00750 0.00431
Cu6 -0.04209 -0.03555 -0.00084
Cu7 -0.00113 -0.00005 -0.00289
Cu8 -0.00037 -0.00027 0.00030
Cu9 -0.00010 0.00024 0.00040
Cu10 0.00053 0.00058 0.00090

O3 moved by -0.00531 0.01403 -0.00001; energy -94211.311076
O1 0.00060 -0.00543 0.00040
O2 0.00255 0.01465 0.03204
O3 -0.09204 -0.40010 -0.19365
O4 0.00017 -0.00049 0.00070
O5 0.00008 -0.00001 0.00021
O6 0.00008 0.00003 0.00029
O7 -0.00110 -0.00169 -0.00104
O8 0.00005 -0.00005 0.00003
O9 0.00642 0.00194 -0.00850
O10 -0.00019 -0.00018 0.00015
O11 -0.00139 0.00036 -0.00370
O12 0.00060 0.00195 -0.00046
O13 0.01752 0.08369 0.00057
O14 0.00001 -0.00004 -0.00011
O15 -0.00006 -0.00016 -0.00031
O16 -0.00002 -0.00001 0.00008
O17 0.00034 0.00024 -0.00076
O18 -0.00016 0.00039 -0.00007
O19 -0.00004 -0.00016 0.00011
O20 -0.00002 0.00002 0.00021
O21 0.00027 -0.00189 0.00080
O22 0.00047 0.00025 0.00018
O23 0.00023 -0.00024 0.00026
O24 -0.00089 0.00091 -0.00067
O25 -0.00064 -0.00002 0.00028
O26 -0.00013 0.00037 0.00058
O27 0.00005 -0.00013 0.00054
O28 0.00014 -0.00012 0.00071
O29 -0.00010 0.00010 -0.00027
O30 0.00022 0.00034 0.00014
O31 -0.00284 -0.00124 0.00350
O32 0.00020 -0.00098 0.00158
P1 0.00026 0.00092 -0.00066
P2 0.00016 -0.00027 0.00511
P3 -0.00041 -0.00015 0.00035
P4 0.07734 0.32817 0.16418
P5 -0.00030 0.00044 -0.00162
P6 -0.00017 -0.00041 0.00000
P7 0.00039 0.00544 -0.00281
P8 -0.00039 -0.00010 0.00064
Ca1 0.00002 0.00081 0.00033
Ca2 -0.00005 -0.00080 -0.00184
Cu1 -0.00028 0.00001 0.00001
Cu2 0.00001 -0.00002 -0.00001
Cu3 -0.00071 0.00366 -0.00451
Cu4 0.00022 0.00016 -0.00033
Cu5 0.00412 -0.01055 0.00387
Cu6 -0.01370 -0.01343 0.00059
Cu7 0.00236 -0.00657 0.00457
Cu8 0.00046 -0.00022 -0.00149
Cu9 -0.00016 0.00003 -0.00019
Cu10 0.00043 0.00061 -0.00008

O3 moved by 0.00531 -0.01403 0.00001; energy -94211.311001
O1 -0.00029 0.00601 -0.00020
O2 -0.00285 -0.01451 -0.03197
O3 0.10468 0.42065 0.20849
O4 -0.00035 0.00094 -0.00088
O5 -0.00007 -0.00009 -0.00028
O6 0.00029 0.00021 -0.00082
O7 0.00157 0.00199 0.00089
O8 0.00000 -0.00013 -0.00047
O9 -0.00678 -0.00220 0.00900
O10 -0.00027 -0.00014 0.00001
O11 0.00164 -0.00037 0.00436
O12 -0.00041 -0.00240 0.00069
O13 -0.01784 -0.08540 0.00087
O14 -0.00027 0.00008 -0.00058
O15 -0.00018 0.00015 -0.00115
O16 0.00015 -0.00003 -0.00078
O17 0.00016 0.00016 -0.00130
O18 -0.00001 0.00041 -0.00103
O19 -0.00011 -0.00026 -0.00041
O20 -0.00021 0.00006 -0.00056
O21 -0.00073 0.00150 0.00119
O22 0.00055 -0.00021 0.00042
O23 0.00015 -0.00042 -0.00061
O24 0.00106 -0.00045 0.00101
O25 -0.00038 -0.00004 -0.00085
O26 -0.00026 0.00028 -0.00024
O27 -0.00015 -0.00033 -0.00010
O28 0.00009 0.00005 -0.00034
O29 -0.00022 0.00042 -0.00114
O30 -0.00013 0.00012 -0.00059
O31 0.00307 0.00062 -0.00207
O32 -0.00004 0.00019 -0.00048
P1 0.00034 -0.00051 0.00062
P2 -0.00075 -0.00014 -0.00511
P3 -0.00039 -0.00035 0.00184
P4 -0.08815 -0.34644 -0.18039
P5 0.00063 0.00027 -0.00027
P6 -0.00015 -0.00031 0.00185
P7 0.00024 -0.00502 -0.00001
P8 -0.00031 -0.00035 0.00219
Ca1 0.00003 0.00079 0.00173
Ca2 0.00000 -0.00080 -0.00024
Cu1 -0.00017 -0.00001 0.00107
Cu2 0.00004 0.00017 0.00055
Cu3 0.00027 -0.00400 0.00456
Cu4 0.00021 0.00016 0.00026
Cu5 -0.00424 0.01027 -0.00433
Cu6 0.01362 0.01328 -0.00153
Cu7 -0.00333 0.00535 -0.00560
Cu8 -0.00019 -0.00005 0.00121
Cu9 -0.00010 0.00026 0.00047
Cu10 0.00054 0.00058 0.00100

O3 moved by -0.00043 -0.00108 0.01495; energy -94211.312076
O1 0.01274 0.01304 -0.00947
O2 -0.00574 0.04006 0.03010
O3 -0.05525 -0.19720 -0.22726
O4 0.00032 -0.00106 0.00286
O5 0.00053 0.00024 0.00167
O6 -0.00047 0.00013 0.00300
O7 0.00018 -0.00072 0.00035
O8 0.00023 0.00025 0.00149
O9 -0.00724 -0.00384 -0.00068
O10 -0.00005 0.00014 0.00178
O11 0.00170 0.00084 0.00280
O12 0.00210 0.00003 0.00265
O13 -0.00213 -0.01367 -0.02224
O14 0.00043 0.00028 0.00134
O15 0.00026 -0.00110 0.00216
O16 -0.00059 0.00001 0.00286
O17 0.00085 0.00047 0.00079
O18 -0.00057 0.00035 0.00265
O19 0.00015 0.00013 0.00159
O20 0.00008 -0.00048 0.00305
O21 -0.00424 -0.00351 0.01000
O22 -0.00027 0.00043 0.00264
O23 0.00044 0.00028 0.00269
O24 0.00062 -0.00053 -0.00082
O25 -0.00136 0.00006 0.00347
O26 0.00022 0.00080 0.00304
O27 0.00060 0.00042 0.00235
O28 0.00025 -0.00068 0.00364
O29 0.00024 -0.00081 0.00220
O30 0.00087 0.00076 0.00195
O31 0.00296 0.00492 0.00225
O32 -0.00091 -0.00006 0.00242
P1 0.00033 0.00100 -0.00516
P2 -0.00624 -0.00071 0.00023
P3 -0.00035 0.00037 -0.00405
P4 0.06353 0.16599 0.19114
P5 -0.00074 0.00051 -0.00657
P6 -0.00020 -0.00066 -0.00522
P7 0.00629 0.00162 -0.00405
P8 -0.00060 0.00055 -0.00374
Ca1 -0.00002 0.00083 -0.00371
Ca2 0.00007 -0.00080 -0.00592
Cu1 -0.00057 0.00008 -0.00291
Cu2 -0.00028 -0.00049 -0.00163
Cu3 -0.00064 0.00208 -0.00732
Cu4 0.00000 0.00027 -0.00343
Cu5 0.00635 -0.00218 0.00364
Cu6 -0.01290 -0.00623 0.02881
Cu7 0.00003 -0.00009 0.00162
Cu8 -0.00078 -0.00217 -0.00387
Cu9 -0.00037 -0.00062 -0.00205
Cu10 0.00013 0.00068 -0.00315

O3 moved by 0.00043 0.00108 -0.01495; energy -94211.312072
O1 -0.01298 -0.01298 0.00973
O2 0.00597 -0.04129 -0.03045
O3 0.05812 0.20519 0.22793
O4 -0.00050 0.00151 -0.00305
O5 -0.00052 -0.00034 -0.00175
O6 0.00084 0.00010 -0.00354
O7 0.00028 0.00103 -0.00051
O8 -0.00018 -0.00043 -0.00193
O9 0.00705 0.00379 0.00108
O10 -0.00041 -0.00046 -0.00163
O11 -0.00147 -0.00087 -0.00215
O12 -0.00192 -0.00048 -0.00243
O13 0.00256 0.01424 0.02366
O14 -0.00069 -0.00024 -0.00203
O15 -0.00050 0.00108 -0.00363
O16 0.00073 -0.00005 -0.00357
O17 -0.00036 -0.00008 -0.00285
O18 0.00041 0.00045 -0.00376
O19 -0.00030 -0.00055 -0.00190
O20 -0.00031 0.00057 -0.00342
O21 0.00363 0.00303 -0.00770
O22 0.00129 -0.00038 -0.00207
O23 -0.00006 -0.00096 -0.00304
O24 -0.00044 0.00094 0.00114
O25 0.00034 -0.00012 -0.00405
O26 -0.00061 -0.00016 -0.00271
O27 -0.00070 -0.00088 -0.00191
O28 -0.00002 0.00061 -0.00328
O29 -0.00056 0.00133 -0.00362
O30 -0.00078 -0.00031 -0.00240
O31 -0.00262 -0.00535 -0.00084
O32 0.00105 -0.00071 -0.00135
P1 0.00027 -0.00059 0.00514
P2 0.00572 0.00032 -0.00024
P3 -0.00044 -0.00087 0.00626
P4 -0.06554 -0.17233 -0.19308
P5 0.00105 0.00021 0.00471
P6 -0.00012 -0.00005 0.00709
P7 -0.00556 -0.00123 0.00128
P8 -0.00009 -0.00101 0.00658
Ca1 0.00007 0.00078 0.00579
Ca2 -0.00011 -0.00080 0.00385
Cu1 0.00013 -0.00008 0.00400
Cu2 0.00032 0.00065 0.00217
Cu3 0.00021 -0.00241 0.00742
Cu4 0.00043 0.00004 0.00337
Cu5 -0.00651 0.00199 -0.00428
Cu6 0.01286 0.00597 -0.02967
Cu7 -0.00098 -0.00109 -0.00246
Cu8 0.00104 0.00187 0.00359
Cu9 0.00011 0.00091 0.00233
Cu10 0.00084 0.00051 0.00408

O4 moved by 0.01500 0.00002 0.00001; energy -94211.312679
O1 -0.00006 0.00020 0.00039
O2 -0.00322 0.00049 0.00236
O3 0.00006 0.00041 0.00065
O4 -0.13016 0.04472 -0.09857
O5 -0.00110 -0.00065 -0.00010
O6 -0.00764 0.00757 -0.01847
O7 0.01627 0.00300 0.00354
O8 0.00026 0.00054 0.00185
O9 -0.00016 0.00012 -0.00059
O10 -0.00489 0.01651 -0.00119
O11 0.00067 0.00112 -0.00017
O12 -0.00411 0.00169 -0.00693
O13 0.00010 -0.00050 0.00181
O14 0.03078 -0.03126 0.02590
O15 -0.00034 -0.00128 0.00055
O16 0.00235 0.00328 0.01118
O17 0.00032 0.00031 -0.00057
O18 -0.00019 0.00046 0.00011
O19 0.00002 -0.00005 0.00030
O20 -0.00009 -0.00011 0.00061
O21 -0.00012 -0.00012 0.00144
O22 0.00031 0.00004 0.00116
O23 0.00025 -0.00019 0.00048
O24 0.00014 0.00030 0.00055
O25 -0.00071 -0.00002 0.00059
O26 -0.00014 0.00047 0.00082
O27 0.00009 -0.00008 0.00071
O28 0.00014 -0.00019 0.00097
O29 -0.00018 0.00023 -0.00043
O30 0.00019 0.00037 0.00026
O31 0.00020 -0.00052 0.00130
O32 -0.00003 -0.00039 0.00126
P1 0.08374 -0.05806 0.04608
P2 -0.00062 -0.00334 0.00211
P3 0.00313 0.00133 -0.00410
P4 0.00132 -0.00034 -0.00279
P5 0.00016 0.00029 -0.00234
P6 -0.00016 -0.00042 -0.00048
P7 0.00030 0.00032 -0.00257
P8 -0.00031 -0.00045 0.00025
Ca1 0.00002 0.00080 -0.00004
Ca2 -0.00003 -0.00080 -0.00211
Cu1 -0.00089 -0.00076 0.00173
Cu2 -0.00877 -0.00474 0.00356
Cu3 0.01179 0.00171 0.01968
Cu4 0.01194 0.01783 0.01324
Cu5 -0.00047 0.00036 -0.00026
Cu6 0.00021 0.00000 -0.00091
Cu7 -0.00061 -0.00054 -0.00133
Cu8 0.00007 -0.00031 -0.00063
Cu9 -0.00022 -0.00003 -0.00037
Cu10 0.00036 0.00070 -0.00054

O4 moved by -0.01500 -0.00002 -0.00001; energy -94211.312683
O1 0.00005 -0.00011 -0.00031
O2 0.00305 -0.00046 -0.00151
O3 -0.00010 -0.00020 -0.00022
O4 0.12961 -0.04293 0.09876
O5 0.00111 0.00054 -0.00001
O6 0.00794 -0.00751 0.01824
O7 -0.01574 -0.00259 -0.00340
O8 -0.00024 -0.00074 -0.00229
O9 -0.00021 -0.00030 0.00109
O10 0.00421 -0.01731 0.00143
O11 -0.00040 -0.00113 0.00085
O12 0.00430 -0.00205 0.00707
O13 0.00016 0.00051 -0.00037
O14 -0.03178 0.03218 -0.02732
O15 0.00010 0.00128 -0.00200
O16 -0.00219 -0.00340 -0.01199
O17 0.00018 0.00009 -0.00148
O18 0.00002 0.00034 -0.00120
O19 -0.00017 -0.00036 -0.00059
O20 -0.00014 0.00019 -0.00095
O21 -0.00037 -0.00029 0.00062
O22 0.00070 0.00001 -0.00055
O23 0.00013 -0.00048 -0.00081
O24 0.00001 0.00011 -0.00023
O25 -0.00031 -0.00004 -0.00114
O26 -0.00025 0.00018 -0.00047
O27 -0.00019 -0.00037 -0.00026
O28 0.00009 0.00011 -0.00059
O29 -0.00014 0.00028 -0.00097
O30 -0.00009 0.00008 -0.00070
O31 0.00010 -0.00002 0.00015
O32 0.00018 -0.00039 -0.00015
P1 -0.08174 0.05812 -0.04598
P2 0.00001 0.00284 -0.00206
P3 -0.00390 -0.00185 0.00630
P4 -0.00050 0.00084 0.00054
P5 0.00016 0.00043 0.00044
P6 -0.00016 -0.00030 0.00231
P7 0.00040 0.00014 -0.00030
P8 -0.00039 0.00001 0.00256
Ca1 0.00003 0.00080 0.00209
Ca2 -0.00001 -0.00080 0.00002
Cu1 0.00042 0.00078 -0.00073
Cu2 0.00884 0.00487 -0.00288
Cu3 -0.01250 -0.00216 -0.01988
Cu4 -0.01130 -0.01861 -0.01349
Cu5 0.00042 -0.00050 -0.00028
Cu6 0.00023 -0.00001 -0.00019
Cu7 -0.00036 -0.00065 0.00039
Cu8 0.00019 0.00002 0.00034
Cu9 -0.00004 0.00032 0.00063
Cu10 0.00061 0.00049 0.00145

O4 moved by -0.00531 0.01403 -0.00001; energy -94211.310449
O1 0.00012 -0.00025 -0.00089
O2 0.00188 -0.00220 -0.00684
O3 0.00009 -0.00067 -0.00120
O4 0.09155 -0.42740 0.23106
O5 -0.00061 0.00093 0.00050
O6 0.00456 0.00297 -0.02213
O7 -0.00635 -0.00232 0.00321
O8 0.00052 0.00209 -0.00053
O9 -0.00055 0.00106 -0.00195
O10 0.00453 0.08071 -0.00677
O11 -0.00189 0.00070 0.00264
O12 0.00326 0.01994 -0.01491
O13 0.00011 0.00120 -0.00167
O14 -0.03049 0.02641 -0.02279
O15 -0.00124 -0.00116 -0.00063
O16 0.00497 -0.00023 0.01362
O17 -0.00022 0.00012 -0.00229
O18 0.00027 0.00051 -0.00283
O19 -0.00020 -0.00035 -0.00127
O20 -0.00021 0.00050 -0.00260
O21 -0.00066 -0.00041 -0.00024
O22 0.00110 -0.00003 -0.00234
O23 0.00001 -0.00076 -0.00216
O24 -0.00009 -0.00005 -0.00103
O25 0.00008 -0.00010 -0.00285
O26 -0.00037 -0.00011 -0.00183
O27 -0.00050 -0.00068 -0.00126
O28 0.00002 0.00041 -0.00223
O29 -0.00064 0.00124 -0.00298
O30 -0.00040 -0.00023 -0.00171
O31 -0.00012 0.00052 -0.00129
O32 0.00042 -0.00036 -0.00167
P1 -0.07680 0.28595 -0.15044
P2 0.00406 -0.00451 -0.00153
P3 0.00351 -0.00359 -0.00287
P4 -0.00207 0.00051 0.00329
P5 0.00019 0.00057 0.00336
P6 -0.00009 -0.00016 0.00519
P7 0.00051 -0.00029 0.00215
P8 -0.00015 -0.00132 0.00500
Ca1 0.00006 0.00080 0.00436
Ca2 0.00001 -0.00080 0.00227
Cu1 0.00101 -0.00156 0.00718
Cu2 0.00137 0.01016 -0.00184
Cu3 -0.00371 0.01501 -0.01366
Cu4 0.00167 -0.00261 -0.01168
Cu5 0.00017 -0.00115 -0.00014
Cu6 0.00063 -0.00004 0.00134
Cu7 -0.00018 -0.00066 0.00209
Cu8 0.00030 0.00038 0.00138
Cu9 0.00000 0.00069 0.00168
Cu10 0.00058 0.00062 0.00271

O4 moved by 0.00531 -0.01403 0.00001; energy -94211.310573
O1 -0.00014 0.00033 0.00093
O2 -0.00201 0.00230 0.00763
O3 -0.00014 0.00087 0.00161
O4 -0.08338 0.40295 -0.21053
O5 0.00061 -0.00104 -0.00063
O6 -0.00401 -0.00286 0.02154
O7 0.00662 0.00247 -0.00349
O8 -0.00049 -0.00226 0.00008
O9 0.00017 -0.00131 0.00247
O10 -0.00438 -0.07859 0.00675
O11 0.00214 -0.00083 -0.00196
O12 -0.00319 -0.02068 0.01575
O13 0.00014 -0.00116 0.00305
O14 0.02934 -0.02603 0.02129
O15 0.00099 0.00116 -0.00087
O16 -0.00474 0.00035 -0.01422
O17 0.00071 0.00027 0.00022
O18 -0.00043 0.00029 0.00170
O19 0.00005 -0.00008 0.00095
O20 -0.00003 -0.00041 0.00220
O21 0.00016 0.00000 0.00227
O22 -0.00007 0.00008 0.00288
O23 0.00036 0.00008 0.00178
O24 0.00025 0.00045 0.00133
O25 -0.00108 0.00004 0.00224
O26 -0.00002 0.00075 0.00213
O27 0.00040 0.00022 0.00168
O28 0.00021 -0.00048 0.00255
O29 0.00031 -0.00072 0.00154
O30 0.00049 0.00067 0.00124
O31 0.00042 -0.00104 0.00269
O32 -0.00025 -0.00043 0.00273
P1 0.07092 -0.26070 0.13090
P2 -0.00465 0.00443 0.00156
P3 -0.00424 0.00307 0.00510
P4 0.00286 -0.00001 -0.00541
P5 0.00014 0.00016 -0.00516
P6 -0.00022 -0.00056 -0.00327
P7 0.00018 0.00074 -0.00494
P8 -0.00054 0.00086 -0.00211
Ca1 -0.00001 0.00080 -0.00224
Ca2 -0.00005 -0.00080 -0.00429
Cu1 -0.00144 0.00156 -0.00608
Cu2 -0.00129 -0.00997 0.00241
Cu3 0.00332 -0.01574 0.01323
Cu4 -0.00290 0.00080 0.01126
Cu5 -0.00019 0.00100 -0.00040
Cu6 -0.00019 0.00004 -0.00240
Cu7 -0.00078 -0.00053 -0.00297
Cu8 -0.00004 -0.00066 -0.00164
Cu9 -0.00026 -0.00039 -0.00138
Cu10 0.00039 0.00057 -0.00175

O4 moved by -0.00043 -0.00108 0.01495; energy -94211.310632
O1 0.00065 0.00076 0.00289
O2 -0.00171 0.00040 0.00695
O3 0.00044 0.00117 0.00334
O4 -0.09798 0.22121 -0.39180
O5 0.00104 -0.00025 0.00038
O6 -0.00541 -0.04054 0.05901
O7 0.00954 0.00678 0.00186
O8 -0.00206 -0.00167 0.00208
O9 -0.00066 0.00060 0.00324
O10 -0.00153 -0.00808 -0.02223
O11 -0.00103 0.00712 0.00410
O12 -0.00697 -0.02109 -0.00033
O13 0.00040 -0.00237 0.00654
O14 0.01637 -0.02681 -0.00750
O15 0.00125 0.00079 0.00156
O16 0.00925 0.00779 0.00432
O17 0.00143 0.00047 0.00217
O18 -0.00097 0.00015 0.00524
O19 0.00025 0.00019 0.00274
O20 0.00012 -0.00112 0.00599
O21 0.00081 0.00034 0.00425
O22 -0.00100 0.00017 0.00699
O23 0.00064 0.00075 0.00489
O24 0.00051 0.00086 0.00325
O25 -0.00199 0.00015 0.00630
O26 0.00025 0.00142 0.00524
O27 0.00110 0.00093 0.00400
O28 0.00036 -0.00118 0.00632
O29 0.00100 -0.00187 0.00513
O30 0.00119 0.00138 0.00356
O31 0.00079 -0.00219 0.00570
O32 -0.00078 -0.00046 0.00620
P1 0.04703 -0.14183 0.19598
P2 0.00012 -0.01145 0.00016
P3 -0.00153 0.00247 -0.00022
P4 0.00299 0.00014 -0.01206
P5 0.00009 -0.00016 -0.01187
P6 -0.00029 -0.00087 -0.00996
P7 -0.00009 0.00142 -0.01054
P8 -0.00087 0.00228 -0.00777
Ca1 -0.00006 0.00081 -0.00743
Ca2 -0.00010 -0.00079 -0.00947
Cu1 -0.00362 0.00045 -0.01282
Cu2 0.00625 -0.00486 0.00305
Cu3 0.02059 -0.00211 0.11765
Cu4 0.00860 0.01136 0.04044
Cu5 -0.00214 -0.00026 -0.00152
Cu6 -0.00028 0.00025 -0.00576
Cu7 -0.00120 -0.00037 -0.00698
Cu8 -0.00031 -0.00149 -0.00402
Cu9 -0.00049 -0.00123 -0.00378
Cu10 -0.00002 0.00047 -0.00552

O4 moved by 0.00043 0.00108 -0.01495; energy -94211.310656
O1 -0.00066 -0.00066 -0.00282
O2 0.00162 -0.00042 -0.00610
O3 -0.00048 -0.00096 -0.00291
O4 0.09793 -0.23310 0.38652
O5 -0.00104 0.00015 -0.00041
O6 0.00633 0.04219 -0.06183
O7 -0.00910 -0.00647 -0.00211
O8 0.00214 0.00151 -0.00249
O9 0.00029 -0.00082 -0.00278
O10 0.00095 0.00766 0.02255
O11 0.00120 -0.00701 -0.00334
O12 0.00697 0.02019 0.00064
O13 -0.00015 0.00239 -0.00511
O14 -0.01683 0.02700 0.00719
O15 -0.00151 -0.00085 -0.00297
O16 -0.00934 -0.00802 -0.00506
O17 -0.00094 -0.00007 -0.00423
O18 0.00081 0.00066 -0.00635
O19 -0.00040 -0.00061 -0.00303
O20 -0.00035 0.00121 -0.00634
O21 -0.00130 -0.00074 -0.00220
O22 0.00202 -0.00012 -0.00641
O23 -0.00026 -0.00142 -0.00525
O24 -0.00035 -0.00045 -0.00294
O25 0.00097 -0.00021 -0.00687
O26 -0.00064 -0.00078 -0.00491
O27 -0.00120 -0.00139 -0.00356
O28 -0.00013 0.00111 -0.00596
O29 -0.00134 0.00239 -0.00659
O30 -0.00110 -0.00093 -0.00401
O31 -0.00048 0.00165 -0.00427
O32 0.00094 -0.00033 -0.00511
P1 -0.04970 0.15480 -0.20022
P2 -0.00066 0.01103 0.00000
P3 0.00075 -0.00296 0.00227
P4 -0.00216 0.00035 0.00980
P5 0.00022 0.00089 0.01000
P6 -0.00002 0.00015 0.01183
P7 0.00078 -0.00096 0.00770
P8 0.00018 -0.00277 0.01062
Ca1 0.00011 0.00079 0.00950
Ca2 0.00005 -0.00081 0.00740
Cu1 0.00325 -0.00042 0.01399
Cu2 -0.00627 0.00503 -0.00266
Cu3 -0.01804 0.00062 -0.10707
Cu4 -0.00785 -0.01097 -0.04009
Cu5 0.00206 0.00012 0.00100
Cu6 0.00072 -0.00026 0.00468
Cu7 0.00023 -0.00082 0.00606
Cu8 0.00057 0.00120 0.00374
Cu9 0.00022 0.00152 0.00406
Cu10 0.00098 0.00073 0.00643

O6 moved by 0.01500 0.00002 0.00001; energy -94211.311379
O1 -0.00022 -0.00007 -0.00065
O2 0.00025 -0.00003 -0.00092
O3 -0.00012 -0.00005 -0.00046
O4 -0.00781 0.00185 -0.00617
O5 -0.00225 -0.01517 -0.00237
O6 -0.30445 0.09850 0.14807
O7 -0.00007 0.00010 -0.00124
O8 0.00354 0.00835 -0.00679
O9 0.00007 -0.00027 -0.00087
O10 -0.00547 0.00051 -0.00619
O11 0.00010 -0.00017 -0.00040
O12 0.00013 -0.00059 -0.00039
O13 -0.00001 0.00046 -0.00044
O14 0.08377 -0.00181 -0.02197
O15 0.00222 0.00605 0.00924
O16 0.00561 0.00934 0.00395
O17 -0.00028 0.00067 -0.00199
O18 0.00018 0.00030 -0.00172
O19 0.00012 -0.00015 -0.00080
O20 -0.00017 0.00030 -0.00152
O21 -0.00048 -0.00031 0.00032
O22 0.00084 -0.00001 -0.00117
O23 0.00008 -0.00056 -0.00130
O24 -0.00001 0.00007 -0.00052
O25 -0.00022 -0.00016 -0.00164
O26 -0.00029 0.00008 -0.00095
O27 -0.00031 -0.00048 -0.00062
O28 0.00005 0.00020 -0.00114
O29 -0.00333 0.00111 -0.00243
O30 -0.00020 -0.00003 -0.00105
O31 0.00000 0.00015 -0.00041
O32 0.00027 -0.00037 -0.00070
P1 0.13101 -0.02872 -0.12532
P2 -0.00045 0.00053 0.00220
P3 0.00143 -0.00935 -0.00408
P4 0.00037 0.00002 0.00094
P5 0.00018 0.00048 0.00146
P6 -0.00003 -0.00031 0.00327
P7 0.00044 -0.00007 0.00058
P8 -0.00087 -0.00135 0.00384
Ca1 0.00004 0.00080 0.00290
Ca2 -0.00001 -0.00081 0.00081
Cu1 0.02144 -0.00873 0.02000
Cu2 0.07608 -0.06491 -0.00397
Cu3 0.00001 -0.00037 0.00200
Cu4 -0.00186 0.00336 -0.00436
Cu5 0.00015 0.00015 0.00052
Cu6 0.00035 -0.00004 0.00078
Cu7 -0.00035 -0.00063 0.00095
Cu8 0.00022 0.00015 0.00071
Cu9 0.00000 0.00053 0.00116
Cu10 0.00033 0.00147 0.00081

O6 moved by -0.01500 -0.00002 -0.00001; energy -94211.311391
O1 0.00021 0.00015 0.00071
O2 -0.00038 0.00007 0.00162
O3 0.00008 0.00025 0.00088
O4 0.00777 -0.00140 0.00585
O5 0.00212 0.01515 0.00227
O6 0.30131 -0.09375 -0.15872
O7 0.00053 0.00021 0.00109
O8 -0.00355 -0.00843 0.00615
O9 -0.00045 0.00006 0.00136
O10 0.00524 -0.00099 0.00597
O11 0.00016 0.00016 0.00109
O12 0.00008 0.00016 0.00062
O13 0.00027 -0.00042 0.00184
O14 -0.08560 0.00230 0.02285
O15 -0.00240 -0.00605 -0.01080
O16 -0.00539 -0.00962 -0.00468
O17 0.00077 -0.00028 -0.00008
O18 -0.00034 0.00050 0.00061
O19 -0.00026 -0.00027 0.00049
O20 -0.00006 -0.00021 0.00116
O21 -0.00001 -0.00009 0.00173
O22 0.00018 0.00006 0.00175
O23 0.00030 -0.00011 0.00094
O24 0.00016 0.00034 0.00083
O25 -0.00080 0.00010 0.00106
O26 -0.00010 0.00056 0.00127
O27 0.00021 0.00001 0.00105
O28 0.00018 -0.00027 0.00149
O29 0.00298 -0.00059 0.00095
O30 0.00030 0.00048 0.00060
O31 0.00030 -0.00068 0.00183
O32 -0.00011 -0.00041 0.00178
P1 -0.13245 0.03017 0.13421
P2 -0.00016 -0.00095 -0.00218
P3 -0.00226 0.00875 0.00636
P4 0.00043 0.00048 -0.00313
P5 0.00014 0.00024 -0.00331
P6 -0.00028 -0.00041 -0.00140
P7 0.00025 0.00052 -0.00341
P8 0.00017 0.00090 -0.00099
Ca1 0.00002 0.00080 -0.00082
Ca2 -0.00004 -0.00079 -0.00287
Cu1 -0.02110 0.00846 -0.01859
Cu2 -0.07011 0.05973 0.00478
Cu3 -0.00041 0.00005 -0.00192
Cu4 0.00241 -0.00312 0.00418
Cu5 -0.00019 -0.00030 -0.00105
Cu6 0.00010 0.00003 -0.00186
Cu7 -0.00062 -0.00056 -0.00186
Cu8 0.00004 -0.00044 -0.00098
Cu9 -0.00026 -0.00023 -0.00088
Cu10 0.00064 -0.00028 0.00012

O6 moved by -0.00531 0.01403 -0.00001; energy -94211.311754
O1 0.00015 0.00005 0.00033
O2 -0.00030 0.00021 0.00016
O3 0.00004 0.00007 0.00044
O4 0.00968 0.00525 -0.03610
O5 -0.00449 0.03214 0.00926
O6 0.19362 -0.19610 -0.06289
O7 -0.00010 -0.00045 0.00061
O8 0.00587 0.00171 -0.00095
O9 -0.00044 -0.00008 0.00094
O10 -0.00543 0.01183 0.04163
O11 -0.00019 -0.00085 0.00129
O12 0.00029 0.00118 0.00104
O13 0.00025 -0.00007 0.00103
O14 -0.04532 -0.01492 0.01188
O15 0.00220 -0.00125 0.00340
O16 0.00705 0.01041 -0.00050
O17 0.00054 0.00018 -0.00063
O18 -0.00021 0.00063 -0.00011
O19 0.00005 0.00005 0.00047
O20 -0.00010 -0.00006 0.00035
O21 -0.00015 -0.00017 0.00130
O22 0.00038 0.00004 0.00087
O23 0.00024 -0.00024 0.00027
O24 0.00011 0.00025 0.00043
O25 -0.00071 -0.00005 0.00026
O26 -0.00015 0.00042 0.00060
O27 0.00005 -0.00013 0.00055
O28 0.00013 -0.00014 0.00072
O29 0.00141 -0.00214 0.00013
O30 0.00015 0.00033 0.00010
O31 0.00022 -0.00043 0.00118
O32 0.00000 -0.00040 0.00104
P1 -0.06470 0.07333 0.06561
P2 0.00051 0.00096 -0.00172
P3 -0.00571 -0.00342 -0.00433
P4 -0.00005 0.00053 -0.00157
P5 0.00015 0.00031 -0.00188
P6 -0.00017 -0.00041 -0.00001
P7 0.00031 0.00037 -0.00222
P8 0.00003 -0.00115 0.00072
Ca1 0.00003 0.00080 0.00032
Ca2 -0.00003 -0.00080 -0.00177
Cu1 -0.01754 0.01938 -0.03254
Cu2 -0.07403 0.07230 -0.00076
Cu3 0.00272 -0.00107 0.00286
Cu4 -0.00647 -0.00819 0.00283
Cu5 0.00003 -0.00046 -0.00113
Cu6 0.00018 0.00001 -0.00119
Cu7 -0.00053 -0.00059 -0.00100
Cu8 0.00009 -0.00026 -0.00048
Cu9 -0.00025 0.00000 -0.00023
Cu10 0.00059 0.00108 -0.00066

O6 moved by 0.00531 -0.01403 0.00001; energy -94211.311706
O1 -0.00017 0.00004 -0.00028
O2 0.00018 -0.00017 0.00053
O3 -0.00008 0.00013 -0.00004
O4 -0.00998 -0.00476 0.03610
O5 0.00439 -0.03259 -0.00974
O6 -0.20095 0.20355 0.06144
O7 0.00056 0.00075 -0.00079
O8 -0.00588 -0.00189 0.00053
O9 0.00006 -0.00012 -0.00048
O10 0.00517 -0.01206 -0.04060
O11 0.00043 0.00083 -0.00060
O12 -0.00008 -0.00161 -0.00084
O13 0.00001 0.00011 0.00035
O14 0.04474 0.01465 -0.01240
O15 -0.00250 0.00136 -0.00484
O16 -0.00684 -0.01042 -0.00013
O17 -0.00005 0.00022 -0.00145
O18 0.00005 0.00017 -0.00103
O19 -0.00019 -0.00047 -0.00078
O20 -0.00014 0.00015 -0.00074
O21 -0.00035 -0.00024 0.00073
O22 0.00065 0.00001 -0.00031
O23 0.00014 -0.00044 -0.00064
O24 0.00004 0.00015 -0.00013
O25 -0.00030 -0.00001 -0.00086
O26 -0.00023 0.00022 -0.00030
O27 -0.00016 -0.00034 -0.00013
O28 0.00010 0.00007 -0.00039
O29 -0.00176 0.00268 -0.00169
O30 -0.00006 0.00012 -0.00057
O31 0.00008 -0.00010 0.00022
O32 0.00016 -0.00038 0.00002
P1 0.06549 -0.07439 -0.06493
P2 -0.00112 -0.00137 0.00180
P3 0.00511 0.00295 0.00655
P4 0.00085 -0.00003 -0.00059
P5 0.00017 0.00041 0.00006
P6 -0.00014 -0.00031 0.00192
P7 0.00039 0.00008 -0.00058
P8 -0.00072 0.00065 0.00218
Ca1 0.00002 0.00080 0.00180
Ca2 -0.00002 -0.00080 -0.00026
Cu1 0.01732 -0.02003 0.03280
Cu2 0.08155 -0.07698 0.00160
Cu3 -0.00316 0.00076 -0.00273
Cu4 0.00688 0.00854 -0.00300
Cu5 -0.00007 0.00032 0.00061
Cu6 0.00027 -0.00001 0.00014
Cu7 -0.00044 -0.00060 0.00012
Cu8 0.00017 -0.00002 0.00022
Cu9 -0.00001 0.00030 0.00053
Cu10 0.00038 0.00013 0.00159

O6 moved by -0.00043 -0.00108 0.01495; energy -94211.309366
O1 0.00098 0.00062 0.00336
O2 -0.00123 0.00005 0.00707
O3 0.00042 0.00087 0.00357
O4 -0.01905 -0.03112 0.06183
O5 -0.00254 -0.00027 -0.01220
O6 0.16689 -0.00313 -0.57208
O7 0.00135 0.00180 0.00209
O8 -0.01842 -0.01672 -0.00243
O9 -0.00131 0.00024 0.00577
O10 -0.01553 0.02773 0.02926
O11 0.00047 0.00109 0.00395
O12 -0.00075 -0.00300 0.00287
O13 0.00079 -0.00219 0.00643
O14 -0.02150 0.00052 -0.01190
O15 0.01110 0.01903 0.00503
O16 0.00355 0.00012 -0.03461
O17 0.00190 -0.00008 0.00221
O18 -0.00107 -0.00056 0.00603
O19 0.00038 -0.00034 0.00177
O20 0.00014 -0.00122 0.00654
O21 0.00092 0.00034 0.00454
O22 -0.00113 0.00019 0.00757
O23 0.00066 0.00082 0.00533
O24 0.00052 0.00088 0.00354
O25 -0.00208 0.00012 0.00671
O26 0.00030 0.00152 0.00569
O27 0.00118 0.00103 0.00430
O28 0.00040 -0.00126 0.00684
O29 0.00179 -0.00642 0.00524
O30 0.00130 0.00149 0.00390
O31 0.00092 -0.00234 0.00630
O32 -0.00086 -0.00049 0.00673
P1 -0.13383 0.02903 0.34624
P2 0.00086 -0.00175 -0.00853
P3 -0.00314 0.00222 0.04218
P4 0.00086 0.00136 -0.01145
P5 0.00007 -0.00021 -0.01284
P6 -0.00034 -0.00093 -0.01089
P7 -0.00014 0.00169 -0.01140
P8 -0.00108 0.00637 -0.00736
Ca1 -0.00010 0.00082 -0.00824
Ca2 -0.00010 -0.00079 -0.01022
Cu1 0.02319 -0.02503 0.09292
Cu2 0.01439 -0.00137 0.04086
Cu3 -0.00520 0.00031 -0.01135
Cu4 -0.00276 0.00276 0.02029
Cu5 -0.00101 -0.00111 -0.00395
Cu6 -0.00041 0.00015 -0.00706
Cu7 -0.00119 -0.00042 -0.00747
Cu8 -0.00033 -0.00162 -0.00437
Cu9 -0.00034 -0.00138 -0.00403
Cu10 0.00012 0.00058 -0.00461

O6 moved by 0.00043 0.00108 -0.01495; energy -94211.309470
O1 -0.00099 -0.00053 -0.00328
O2 0.00110 -0.00001 -0.00631
O3 -0.00047 -0.00067 -0.00314
O4 0.01819 0.03020 -0.05983
O5 0.00265 0.00018 0.01236
O6 -0.14347 -0.00577 0.55247
O7 -0.00086 -0.00147 -0.00228
O8 0.01869 0.01671 0.00184
O9 0.00092 -0.00045 -0.00526
O10 0.01465 -0.02703 -0.02826
O11 -0.00022 -0.00110 -0.00325
O12 0.00095 0.00252 -0.00263
O13 -0.00053 0.00221 -0.00499
O14 0.02072 -0.00057 0.01086
O15 -0.01161 -0.01934 -0.00665
O16 -0.00326 -0.00018 0.03395
O17 -0.00141 0.00049 -0.00425
O18 0.00091 0.00137 -0.00713
O19 -0.00053 -0.00008 -0.00205
O20 -0.00037 0.00130 -0.00687
O21 -0.00141 -0.00074 -0.00248
O22 0.00214 -0.00014 -0.00695
O23 -0.00027 -0.00148 -0.00566
O24 -0.00036 -0.00047 -0.00321
O25 0.00105 -0.00018 -0.00726
O26 -0.00068 -0.00086 -0.00534
O27 -0.00128 -0.00148 -0.00385
O28 -0.00017 0.00118 -0.00646
O29 -0.00219 0.00699 -0.00678
O30 -0.00120 -0.00103 -0.00433
O31 -0.00061 0.00179 -0.00485
O32 0.00102 -0.00030 -0.00562
P1 0.11580 -0.02343 -0.31937
P2 -0.00146 0.00133 0.00855
P3 0.00222 -0.00266 -0.04017
P4 -0.00006 -0.00085 0.00920
P5 0.00025 0.00092 0.01092
P6 0.00003 0.00021 0.01271
P7 0.00083 -0.00123 0.00851
P8 0.00039 -0.00686 0.01016
Ca1 0.00015 0.00078 0.01028
Ca2 0.00006 -0.00081 0.00812
Cu1 -0.02559 0.02867 -0.10155
Cu2 -0.01512 0.00220 -0.04083
Cu3 0.00468 -0.00066 0.01133
Cu4 0.00317 -0.00230 -0.02011
Cu5 0.00096 0.00096 0.00340
Cu6 0.00085 -0.00015 0.00595
Cu7 0.00022 -0.00077 0.00652
Cu8 0.00059 0.00132 0.00408
Cu9 0.00007 0.00166 0.00429
Cu10 0.00084 0.00062 0.00548

O7 moved by 0.01500 0.00002 0.00001; energy -94211.311981
O1 0.00346 -0.00041 0.00247
O2 0.00357 0.00762 -0.01744
O3 0.00149 -0.00074 0.00015
O4 0.01585 -0.00067 0.00938
O5 0.00006 0.00001 0.00014
O6 -0.00012 -0.00034 0.00077
O7 -0.22183 -0.18967 -0.07761
O8 -0.00004 -0.00008 -0.00004
O9 -0.00545 -0.00797 -0.01575
O10 0.00107 -0.00047 0.00049
O11 0.06558 0.04105 0.03506
O12 -0.00455 0.00248 -0.00105
O13 0.00035 0.00064 -0.00132
O14 0.00068 -0.00058 -0.00223
O15 -0.00004 -0.00009 -0.00044
O16 0.00023 0.00016 0.00007
O17 0.00032 0.00022 -0.00081
O18 -0.00014 0.00039 -0.00017
O19 -0.00005 -0.00017 0.00005
O20 -0.00009 -0.00002 0.00022
O21 -0.00016 -0.00018 0.00127
O22 0.00039 0.00006 0.00065
O23 0.00022 -0.00026 0.00017
O24 0.00000 0.00019 0.00056
O25 -0.00061 -0.00002 0.00016
O26 -0.00016 0.00039 0.00050
O27 0.00003 -0.00015 0.00047
O28 0.00013 -0.00011 0.00059
O29 -0.00010 0.00012 -0.00034
O30 0.00013 0.00031 0.00004
O31 0.00023 -0.00011 0.00117
O32 0.00001 -0.00038 0.00097
P1 -0.00385 0.00337 0.00077
P2 0.11223 0.11612 0.06664
P3 -0.00042 -0.00021 0.00058
P4 -0.00773 0.00419 0.00209
P5 0.00010 0.00033 -0.00163
P6 -0.00017 -0.00039 0.00020
P7 0.00029 0.00029 -0.00225
P8 -0.00038 -0.00011 0.00080
Ca1 0.00002 0.00080 0.00047
Ca2 -0.00003 -0.00080 -0.00161
Cu1 -0.00034 0.00001 0.00003
Cu2 0.00047 0.00023 -0.00010
Cu3 0.04156 0.03488 0.00049
Cu4 0.00079 -0.00039 0.00238
Cu5 -0.00367 -0.00761 -0.00488
Cu6 0.00046 -0.00172 -0.00088
Cu7 -0.00023 -0.00061 -0.00081
Cu8 0.00012 -0.00026 -0.00043
Cu9 -0.00016 0.00005 -0.00012
Cu10 0.00044 0.00060 0.00004

O7 moved by -0.01500 -0.00002 -0.00001; energy -94211.311933
O1 -0.00345 0.00052 -0.00240
O2 -0.00368 -0.00774 0.01852
O3 -0.00151 0.00098 0.00029
O4 -0.01616 0.00107 -0.01012
O5 -0.00006 -0.00011 -0.00022
O6 0.00049 0.00059 -0.00136
O7 0.23052 0.19100 0.07496
O8 0.00009 -0.00011 -0.00041
O9 0.00523 0.00736 0.01584
O10 -0.00153 0.00018 -0.00035
O11 -0.06431 -0.03986 -0.03326
O12 0.00451 -0.00381 0.00129
O13 -0.00013 -0.00065 0.00276
O14 -0.00100 0.00064 0.00159
O15 -0.00021 0.00008 -0.00102
O16 -0.00010 -0.00021 -0.00078
O17 0.00017 0.00017 -0.00125
O18 -0.00002 0.00041 -0.00095
O19 -0.00010 -0.00025 -0.00036
O20 -0.00014 0.00012 -0.00059
O21 -0.00034 -0.00022 0.00077
O22 0.00063 -0.00001 -0.00008
O23 0.00016 -0.00041 -0.00053
O24 0.00016 0.00022 -0.00025
O25 -0.00040 -0.00004 -0.00075
O26 -0.00023 0.00025 -0.00019
O27 -0.00013 -0.00031 -0.00004
O28 0.00010 0.00004 -0.00025
O29 -0.00022 0.00040 -0.00109
O30 -0.00004 0.00014 -0.00049
O31 0.00007 -0.00042 0.00024
O32 0.00015 -0.00041 0.00010
P1 0.00453 -0.00310 -0.00073
P2 -0.11516 -0.11420 -0.06546
P3 -0.00037 -0.00030 0.00163
P4 0.00862 -0.00368 -0.00435
P5 0.00022 0.00039 -0.00021
P6 -0.00015 -0.00032 0.00169
P7 0.00040 0.00015 -0.00057
P8 -0.00031 -0.00035 0.00206
Ca1 0.00003 0.00080 0.00162
Ca2 -0.00002 -0.00080 -0.00044
Cu1 -0.00010 0.00000 0.00107
Cu2 -0.00045 -0.00008 0.00064
Cu3 -0.04863 -0.03822 0.00036
Cu4 -0.00038 0.00077 -0.00257
Cu5 0.00344 0.00745 0.00432
Cu6 0.00000 0.00168 -0.00010
Cu7 -0.00074 -0.00058 -0.00010
Cu8 0.00014 -0.00003 0.00016
Cu9 -0.00010 0.00024 0.00041
Cu10 0.00053 0.00059 0.00089

O7 moved by -0.00531 0.01403 -0.00001; energy -94211.310981
O1 -0.00157 0.00042 -0.00408
O2 0.00662 0.00215 -0.00845
O3 -0.00138 -0.00175 -0.00077
O4 -0.00311 -0.00083 0.00264
O5 0.00015 -0.00002 0.00023
O6 0.00024 -0.00034 0.00084
O7 -0.10362 -0.42330 -0.20813
O8 0.00004 -0.00012 -0.00001
O9 0.00247 0.01478 0.03275
O10 -0.00101 0.00043 -0.00065
O11 0.00069 -0.00583 0.00069
O12 0.01772 0.08518 -0.00023
O13 0.00063 0.00221 0.00015
O14 0.00040 -0.00165 -0.00046
O15 -0.00001 -0.00006 -0.00046
O16 0.00005 0.00020 -0.00062
O17 0.00034 0.00023 -0.00076
O18 -0.00016 0.00039 -0.00006
O19 -0.00005 -0.00017 0.00011
O20 -0.00009 -0.00005 0.00034
O21 -0.00009 -0.00027 0.00128
O22 0.00039 0.00004 0.00081
O23 0.00023 -0.00024 0.00026
O24 0.00012 0.00019 0.00023
O25 -0.00063 -0.00002 0.00027
O26 -0.00016 0.00041 0.00059
O27 0.00005 -0.00013 0.00054
O28 0.00013 -0.00013 0.00070
O29 -0.00008 0.00010 -0.00024
O30 0.00015 0.00032 0.00009
O31 0.00041 -0.00098 0.00151
O32 -0.00001 -0.00051 0.00110
P1 0.00042 0.00516 -0.00158
P2 0.08800 0.34959 0.17894
P3 -0.00081 0.00003 0.00068
P4 0.00091 0.00014 0.00403
P5 0.00013 0.00032 -0.00184
P6 -0.00017 -0.00040 0.00001
P7 0.00026 0.00099 -0.00206
P8 -0.00039 -0.00007 0.00064
Ca1 0.00002 0.00080 0.00032
Ca2 -0.00003 -0.00080 -0.00176
Cu1 -0.00029 -0.00001 -0.00011
Cu2 0.00032 -0.00002 -0.00100
Cu3 -0.01410 -0.01369 0.00100
Cu4 0.00300 -0.00567 0.00525
Cu5 0.00418 -0.01060 0.00389
Cu6 -0.00026 0.00384 -0.00513
Cu7 -0.00048 -0.00059 -0.00079
Cu8 0.00013 -0.00027 -0.00047
Cu9 -0.00016 0.00003 -0.00019
Cu10 0.00044 0.00059 -0.00006

O7 moved by 0.00531 -0.01403 0.00001; energy -94211.311053
O1 0.00156 -0.00034 0.00419
O2 -0.00677 -0.00205 0.00916
O3 0.00134 0.00195 0.00118
O4 0.00300 0.00137 -0.00283
O5 -0.00014 -0.00007 -0.00031
O6 0.00012 0.00057 -0.00139
O7 0.09133 0.40289 0.19347
O8 0.00001 -0.00007 -0.00044
O9 -0.00267 -0.01507 -0.03160
O10 0.00053 -0.00080 0.00078
O11 -0.00076 0.00531 -0.00013
O12 -0.01694 -0.08388 0.00042
O13 -0.00037 -0.00218 0.00125
O14 -0.00069 0.00167 -0.00017
O15 -0.00024 0.00005 -0.00101
O16 0.00009 -0.00024 -0.00011
O17 0.00015 0.00016 -0.00130
O18 -0.00001 0.00041 -0.00104
O19 -0.00010 -0.00025 -0.00041
O20 -0.00014 0.00014 -0.00070
O21 -0.00040 -0.00014 0.00077
O22 0.00063 0.00001 -0.00023
O23 0.00015 -0.00043 -0.00061
O24 0.00003 0.00022 0.00008
O25 -0.00038 -0.00004 -0.00085
O26 -0.00023 0.00024 -0.00027
O27 -0.00015 -0.00033 -0.00010
O28 0.00009 0.00006 -0.00035
O29 -0.00024 0.00042 -0.00118
O30 -0.00005 0.00013 -0.00055
O31 -0.00011 0.00044 -0.00009
O32 0.00017 -0.00027 -0.00001
P1 0.00024 -0.00471 0.00154
P2 -0.07693 -0.33084 -0.16482
P3 0.00001 -0.00053 0.00154
P4 -0.00013 0.00036 -0.00621
P5 0.00019 0.00040 -0.00001
P6 -0.00015 -0.00032 0.00187
P7 0.00043 -0.00053 -0.00078
P8 -0.00030 -0.00038 0.00221
Ca1 0.00003 0.00080 0.00176
Ca2 -0.00001 -0.00080 -0.00030
Cu1 -0.00015 0.00001 0.00120
Cu2 -0.00028 0.00016 0.00154
Cu3 0.01419 0.01350 -0.00108
Cu4 -0.00256 0.00602 -0.00520
Cu5 -0.00414 0.01058 -0.00451
Cu6 0.00070 -0.00381 0.00405
Cu7 -0.00049 -0.00060 -0.00012
Cu8 0.00013 -0.00002 0.00019
Cu9 -0.00010 0.00026 0.00047
Cu10 0.00052 0.00059 0.00099

O7 moved by -0.00043 -0.00108 0.01495; energy -94211.312087
O1 0.00164 0.00087 0.00261
O2 -0.00745 -0.00392 -0.00038
O3 -0.00006 -0.00076 0.00064
O4 0.00269 0.00519 0.00160
O5 0.00068 0.00008 0.00176
O6 -0.00096 0.00048 0.00177
O7 -0.05672 -0.20393 -0.22590
O8 0.00042 0.00014 0.00149
O9 -0.00641 0.04135 0.03076
O10 0.00017 -0.00079 -0.00100
O11 0.01299 0.01289 -0.00953
O12 -0.00235 -0.01487 -0.02279
O13 0.00215 0.00026 0.00323
O14 -0.00407 -0.00307 0.00832
O15 0.00030 -0.00098 0.00197
O16 -0.00056 0.00036 0.00152
O17 0.00085 0.00047 0.00078
O18 -0.00057 0.00035 0.00263
O19 0.00014 0.00013 0.00160
O20 0.00002 -0.00060 0.00326
O21 0.00040 0.00003 0.00281
O22 -0.00034 0.00011 0.00400
O23 0.00044 0.00028 0.00266
O24 0.00028 0.00050 0.00190
O25 -0.00135 0.00005 0.00344
O26 0.00006 0.00093 0.00300
O27 0.00059 0.00042 0.00234
O28 0.00025 -0.00069 0.00362
O29 0.00023 -0.00078 0.00217
O30 0.00069 0.00087 0.00189
O31 0.00058 -0.00151 0.00362
O32 -0.00041 -0.00047 0.00376
P1 0.00671 0.00166 -0.00271
P2 0.06454 0.17143 0.19002
P3 -0.00117 0.00084 -0.00365
P4 -0.00566 -0.00028 -0.00085
P5 0.00010 0.00007 -0.00703
P6 -0.00021 -0.00065 -0.00517
P7 0.00006 0.00119 -0.00654
P8 -0.00060 0.00053 -0.00372
Ca1 -0.00002 0.00080 -0.00368
Ca2 -0.00007 -0.00080 -0.00576
Cu1 -0.00045 0.00005 -0.00299
Cu2 -0.00092 -0.00179 -0.00311
Cu3 -0.01259 -0.00590 0.02907
Cu4 0.00064 0.00065 0.00206
Cu5 0.00648 -0.00205 0.00384
Cu6 -0.00018 0.00219 -0.00788
Cu7 -0.00070 -0.00048 -0.00399
Cu8 -0.00009 -0.00090 -0.00231
Cu9 -0.00036 -0.00061 -0.00204
Cu10 0.00015 0.00068 -0.00313

O7 moved by 0.00043 0.00108 -0.01495; energy -94211.312087
O1 -0.00163 -0.00077 -0.00248
O2 0.00713 0.00380 0.00119
O3 0.00002 0.00096 -0.00023
O4 -0.00290 -0.00484 -0.00177
O5 -0.00067 -0.00018 -0.00184
O6 0.00134 -0.00026 -0.00229
O7 0.05439 0.19665 0.22561
O8 -0.00037 -0.00032 -0.00193
O9 0.00566 -0.04028 -0.02922
O10 -0.00065 0.00047 0.00115
O11 -0.01252 -0.01288 0.01002
O12 0.00238 0.01389 0.02300
O13 -0.00187 -0.00022 -0.00182
O14 0.00393 0.00319 -0.00926
O15 -0.00054 0.00097 -0.00342
O16 0.00070 -0.00040 -0.00221
O17 -0.00035 -0.00008 -0.00283
O18 0.00040 0.00045 -0.00373
O19 -0.00029 -0.00055 -0.00190
O20 -0.00025 0.00069 -0.00362
O21 -0.00089 -0.00044 -0.00076
O22 0.00136 -0.00006 -0.00341
O23 -0.00006 -0.00095 -0.00301
O24 -0.00013 -0.00009 -0.00158
O25 0.00033 -0.00011 -0.00401
O26 -0.00044 -0.00029 -0.00267
O27 -0.00069 -0.00088 -0.00189
O28 -0.00002 0.00061 -0.00326
O29 -0.00055 0.00129 -0.00358
O30 -0.00059 -0.00042 -0.00234
O31 -0.00028 0.00097 -0.00219
O32 0.00057 -0.00031 -0.00267
P1 -0.00615 -0.00118 0.00261
P2 -0.06242 -0.16519 -0.19036
P3 0.00037 -0.00135 0.00584
P4 0.00638 0.00076 -0.00132
P5 0.00022 0.00065 0.00516
P6 -0.00011 -0.00007 0.00703
P7 0.00063 -0.00073 0.00369
P8 -0.00010 -0.00098 0.00655
Ca1 0.00007 0.00080 0.00575
Ca2 0.00002 -0.00080 0.00369
Cu1 0.00000 -0.00005 0.00408
Cu2 0.00098 0.00196 0.00365
Cu3 0.01264 0.00584 -0.02923
Cu4 -0.00022 -0.00034 -0.00220
Cu5 -0.00641 0.00193 -0.00428
Cu6 0.00062 -0.00218 0.00675
Cu7 -0.00027 -0.00071 0.00307
Cu8 0.00035 0.00061 0.00203
Cu9 0.00010 0.00090 0.00231
Cu10 0.00081 0.00051 0.00405

O11 moved by 0.01500 0.00002 0.00001; energy -94211.309176
O1 0.00079 0.00166 0.00085
O2 -0.00228 -0.00568 -0.00275
O3 0.00337 -0.00024 0.00187
O4 0.00042 -0.00169 -0.00128
O5 0.00010 0.00005 0.00044
O6 0.00015 -0.00023 0.00006
O7 0.06466 0.02514 0.01604
O8 0.00010 0.00009 0.00036
O9 0.08384 -0.01600 -0.01904
O10 0.00058 0.00073 -0.00381
O11 -0.58904 0.00122 -0.11697
O12 0.03118 -0.02004 0.01588
O13 -0.00097 -0.00104 0.00163
O14 -0.00077 0.00011 0.00043
O15 -0.00007 -0.00042 0.00027
O16 -0.00043 0.00009 0.00114
O17 0.00043 0.00029 -0.00046
O18 -0.00023 0.00039 0.00044
O19 0.00000 -0.00010 0.00039
O20 -0.00007 -0.00016 0.00089
O21 -0.00013 -0.00005 0.00165
O22 0.00024 0.00006 0.00142
O23 0.00027 -0.00014 0.00071
O24 0.00014 0.00037 0.00086
O25 -0.00077 -0.00001 0.00088
O26 -0.00011 0.00052 0.00105
O27 0.00015 -0.00003 0.00088
O28 0.00015 -0.00024 0.00126
O29 -0.00005 -0.00007 0.00017
O30 0.00025 0.00043 0.00044
O31 0.00011 -0.00015 0.00138
O32 -0.00007 -0.00032 0.00151
P1 0.00194 0.00149 0.00023
P2 0.41345 -0.01729 0.08474
P3 -0.00003 -0.00016 -0.00075
P4 -0.00331 0.00615 -0.00313
P5 0.00012 0.00028 -0.00283
P6 -0.00017 -0.00045 -0.00098
P7 0.00032 -0.00005 -0.00315
P8 -0.00042 -0.00001 -0.00017
Ca1 0.00001 0.00080 -0.00044
Ca2 -0.00003 -0.00080 -0.00251
Cu1 -0.00031 0.00002 -0.00038
Cu2 -0.00040 -0.00013 -0.00041
Cu3 -0.01774 0.00798 0.01514
Cu4 -0.00039 0.00049 -0.00605
Cu5 0.01431 0.01981 0.01100
Cu6 0.00103 -0.00227 0.00484
Cu7 -0.00053 -0.00048 -0.00171
Cu8 0.00004 -0.00040 -0.00085
Cu9 -0.00021 -0.00009 -0.00054
Cu10 0.00036 0.00063 -0.00067

O11 moved by -0.01500 -0.00002 -0.00001; energy -94211.308914
O1 -0.00078 -0.00133 -0.00075
O2 0.00217 0.00542 0.00335
O3 -0.00346 0.00041 -0.00146
O4 -0.00065 0.00221 0.00119
O5 -0.00009 -0.00015 -0.00053
O6 0.00021 0.00046 -0.00059
O7 -0.06527 -0.02561 -0.01697
O8 -0.00005 -0.00027 -0.00080
O9 -0.08555 0.01625 0.02079
O10 -0.00110 -0.00106 0.00403
O11 0.64096 -0.00461 0.12918
O12 -0.03136 0.02019 -0.01624
O13 0.00125 0.00108 -0.00023
O14 0.00052 -0.00006 -0.00114
O15 -0.00018 0.00042 -0.00174
O16 0.00057 -0.00013 -0.00187
O17 0.00006 0.00010 -0.00160
O18 0.00007 0.00041 -0.00155
O19 -0.00015 -0.00032 -0.00070
O20 -0.00016 0.00025 -0.00126
O21 -0.00037 -0.00036 0.00039
O22 0.00078 -0.00001 -0.00084
O23 0.00011 -0.00053 -0.00107
O24 0.00001 0.00003 -0.00056
O25 -0.00024 -0.00006 -0.00147
O26 -0.00028 0.00013 -0.00073
O27 -0.00025 -0.00043 -0.00045
O28 0.00007 0.00017 -0.00090
O29 -0.00027 0.00059 -0.00159
O30 -0.00016 0.00002 -0.00089
O31 0.00020 -0.00039 0.00006
O32 0.00023 -0.00047 -0.00043
P1 -0.00138 -0.00108 -0.00031
P2 -0.46455 0.01928 -0.09714
P3 -0.00078 -0.00034 0.00296
P4 0.00411 -0.00574 0.00101
P5 0.00020 0.00045 0.00098
P6 -0.00015 -0.00027 0.00286
P7 0.00037 0.00052 0.00032
P8 -0.00027 -0.00044 0.00303
Ca1 0.00004 0.00080 0.00252
Ca2 -0.00001 -0.00080 0.00045
Cu1 -0.00013 -0.00002 0.00147
Cu2 0.00045 0.00029 0.00095
Cu3 0.01759 -0.00874 -0.01527
Cu4 0.00083 -0.00019 0.00609
Cu5 -0.01285 -0.01871 -0.01041
Cu6 -0.00064 0.00231 -0.00602
Cu7 -0.00044 -0.00071 0.00081
Cu8 0.00022 0.00011 0.00058
Cu9 -0.00005 0.00038 0.00082
Cu10 0.00061 0.00056 0.00161

O11 moved by -0.00531 0.01403 -0.00001; energy -94211.311986
O1 0.00110 0.00076 -0.00445
O2 -0.01343 0.02910 0.00303
O3 -0.00164 0.00044 0.00046
O4 0.00077 0.00208 0.00707
O5 0.00013 -0.00008 0.00007
O6 0.00004 -0.00066 0.00058
O7 0.01531 0.00004 0.00789
O8 0.00002 -0.00020 -0.00018
O9 -0.03208 -0.01009 0.00675
O10 -0.00110 -0.00236 -0.00160
O11 0.22200 -0.15360 0.00728
O12 -0.04112 0.02201 -0.03104
O13 -0.00004 0.00115 0.00024
O14 0.00018 -0.00135 0.00019
O15 -0.00003 0.00009 -0.00080
O16 0.00067 0.00010 -0.00110
O17 0.00029 0.00020 -0.00093
O18 -0.00011 0.00039 -0.00036
O19 -0.00007 -0.00020 -0.00005
O20 -0.00011 0.00001 0.00001
O21 -0.00018 -0.00026 0.00112
O22 0.00047 0.00004 0.00049
O23 0.00020 -0.00030 -0.00001
O24 0.00012 0.00019 0.00005
O25 -0.00055 -0.00002 -0.00008
O26 -0.00018 0.00036 0.00033
O27 -0.00001 -0.00019 0.00034
O28 0.00012 -0.00007 0.00038
O29 -0.00011 0.00020 -0.00049
O30 0.00008 0.00026 -0.00011
O31 0.00032 -0.00054 0.00114
O32 0.00005 -0.00047 0.00075
P1 0.00038 0.00628 -0.00301
P2 -0.16965 0.08634 -0.01439
P3 -0.00095 0.00005 0.00123
P4 0.00501 -0.00195 0.00021
P5 0.00015 0.00034 -0.00128
P6 -0.00017 -0.00037 0.00059
P7 0.00034 0.00073 -0.00164
P8 -0.00037 -0.00012 0.00112
Ca1 0.00002 0.00080 0.00077
Ca2 -0.00003 -0.00080 -0.00131
Cu1 -0.00028 -0.00004 0.00013
Cu2 0.00038 -0.00026 -0.00037
Cu3 0.00674 -0.01486 -0.00106
Cu4 -0.00114 -0.00201 0.00742
Cu5 0.00953 0.03742 0.01844
Cu6 -0.00100 0.00161 -0.00327
Cu7 -0.00056 -0.00065 -0.00063
Cu8 0.00013 -0.00019 -0.00027
Cu9 -0.00014 0.00010 0.00001
Cu10 0.00048 0.00058 0.00029

O11 moved by 0.00531 -0.01403 0.00001; energy -94211.311980
O1 -0.00112 -0.00070 0.00461
O2 0.01342 -0.02883 -0.00194
O3 0.00160 -0.00022 0.00002
O4 -0.00094 -0.00163 -0.00729
O5 -0.00012 -0.00002 -0.00015
O6 0.00032 0.00089 -0.00111
O7 -0.01433 0.00050 -0.00806
O8 0.00003 0.00002 -0.00026
O9 0.03166 0.00953 -0.00603
O10 0.00062 0.00202 0.00180
O11 -0.21865 0.15637 -0.00563
O12 0.04041 -0.02221 0.03036
O13 0.00030 -0.00114 0.00117
O14 -0.00044 0.00139 -0.00088
O15 -0.00021 -0.00010 -0.00067
O16 -0.00053 -0.00014 0.00037
O17 0.00021 0.00019 -0.00113
O18 -0.00005 0.00041 -0.00075
O19 -0.00008 -0.00022 -0.00025
O20 -0.00012 0.00008 -0.00038
O21 -0.00031 -0.00015 0.00092
O22 0.00055 0.00001 0.00009
O23 0.00018 -0.00037 -0.00034
O24 0.00003 0.00021 0.00027
O25 -0.00046 -0.00004 -0.00050
O26 -0.00021 0.00029 0.00000
O27 -0.00009 -0.00027 0.00010
O28 0.00010 0.00000 -0.00002
O29 -0.00021 0.00032 -0.00093
O30 0.00001 0.00019 -0.00034
O31 -0.00002 0.00001 0.00028
O32 0.00011 -0.00031 0.00034
P1 0.00020 -0.00589 0.00296
P2 0.16484 -0.08954 0.01306
P3 0.00014 -0.00055 0.00098
P4 -0.00419 0.00251 -0.00250
P5 0.00017 0.00038 -0.00058
P6 -0.00015 -0.00034 0.00129
P7 0.00036 -0.00028 -0.00119
P8 -0.00033 -0.00033 0.00173
Ca1 0.00003 0.00080 0.00131
Ca2 -0.00002 -0.00080 -0.00076
Cu1 -0.00016 0.00004 0.00095
Cu2 -0.00034 0.00041 0.00090
Cu3 -0.00695 0.01338 0.00066
Cu4 0.00156 0.00232 -0.00741
Cu5 -0.00834 -0.03676 -0.01797
Cu6 0.00142 -0.00163 0.00223
Cu7 -0.00041 -0.00054 -0.00028
Cu8 0.00013 -0.00010 -0.00001
Cu9 -0.00012 0.00019 0.00027
Cu10 0.00049 0.00061 0.00064

O11 moved by -0.00043 -0.00108 0.01495; energy -94211.312641
O1 0.00070 -0.00465 -0.00082
O2 -0.00119 0.00737 -0.01136
O3 0.00232 -0.00332 0.00242
O4 -0.00069 0.00242 0.00326
O5 0.00059 0.00026 0.00174
O6 -0.00055 0.00092 0.00328
O7 0.02946 0.01195 -0.00935
O8 0.00026 0.00025 0.00146
O9 -0.02491 0.00605 -0.01088
O10 -0.00207 -0.00088 0.00898
O11 -0.10580 -0.02816 -0.14128
O12 0.02788 -0.01411 -0.00588
O13 0.00014 0.00061 0.00113
O14 0.00066 0.00099 0.00098
O15 0.00030 -0.00108 0.00214
O16 -0.00087 0.00003 0.00261
O17 0.00085 0.00047 0.00077
O18 -0.00057 0.00035 0.00263
O19 0.00015 0.00013 0.00159
O20 0.00002 -0.00060 0.00325
O21 0.00031 0.00007 0.00290
O22 -0.00034 0.00012 0.00393
O23 0.00044 0.00028 0.00266
O24 0.00027 0.00054 0.00200
O25 -0.00135 0.00005 0.00345
O26 0.00006 0.00093 0.00300
O27 0.00059 0.00042 0.00233
O28 0.00025 -0.00068 0.00362
O29 0.00024 -0.00081 0.00217
O30 0.00070 0.00087 0.00190
O31 0.00051 -0.00106 0.00342
O32 -0.00042 -0.00041 0.00374
P1 -0.00089 -0.00372 -0.00699
P2 0.06844 -0.00119 0.11743
P3 -0.00060 0.00038 -0.00394
P4 -0.00613 0.00691 0.00232
P5 0.00006 0.00008 -0.00701
P6 -0.00020 -0.00065 -0.00518
P7 0.00015 0.00085 -0.00661
P8 -0.00060 0.00054 -0.00370
Ca1 -0.00002 0.00081 -0.00368
Ca2 -0.00006 -0.00080 -0.00576
Cu1 -0.00055 0.00010 -0.00295
Cu2 -0.00015 -0.00039 -0.00157
Cu3 -0.00109 0.00224 0.02036
Cu4 0.00224 0.00036 -0.00300
Cu5 0.01162 0.01641 0.03486
Cu6 0.00079 0.00004 -0.00479
Cu7 -0.00060 -0.00043 -0.00409
Cu8 -0.00010 -0.00093 -0.00236
Cu9 -0.00037 -0.00061 -0.00203
Cu10 0.00013 0.00068 -0.00313

O11 moved by 0.00043 0.00108 -0.01495; energy -94211.312640
O1 -0.00065 0.00470 0.00095
O2 0.00113 -0.00737 0.01188
O3 -0.00229 0.00349 -0.00196
O4 0.00053 -0.00203 -0.00351
O5 -0.00058 -0.00036 -0.00182
O6 0.00091 -0.00070 -0.00382
O7 -0.02909 -0.01188 0.00939
O8 -0.00021 -0.00043 -0.00190
O9 0.02431 -0.00622 0.01127
O10 0.00171 0.00063 -0.00906
O11 0.10416 0.02731 0.14008
O12 -0.02800 0.01394 0.00629
O13 0.00010 -0.00055 0.00027
O14 -0.00093 -0.00095 -0.00165
O15 -0.00055 0.00107 -0.00359
O16 0.00101 -0.00007 -0.00331
O17 -0.00035 -0.00008 -0.00283
O18 0.00040 0.00045 -0.00373
O19 -0.00030 -0.00055 -0.00188
O20 -0.00025 0.00068 -0.00360
O21 -0.00080 -0.00047 -0.00085
O22 0.00136 -0.00007 -0.00334
O23 -0.00006 -0.00095 -0.00301
O24 -0.00011 -0.00014 -0.00168
O25 0.00033 -0.00011 -0.00401
O26 -0.00045 -0.00028 -0.00266
O27 -0.00069 -0.00088 -0.00189
O28 -0.00002 0.00061 -0.00326
O29 -0.00056 0.00132 -0.00358
O30 -0.00060 -0.00042 -0.00234
O31 -0.00021 0.00053 -0.00199
O32 0.00058 -0.00038 -0.00264
P1 0.00150 0.00416 0.00696
P2 -0.06735 0.00061 -0.11579
P3 -0.00019 -0.00088 0.00613
P4 0.00682 -0.00636 -0.00437
P5 0.00026 0.00064 0.00513
P6 -0.00011 -0.00007 0.00703
P7 0.00054 -0.00040 0.00376
P8 -0.00010 -0.00099 0.00654
Ca1 0.00007 0.00080 0.00575
Ca2 0.00002 -0.00080 0.00369
Cu1 0.00011 -0.00010 0.00404
Cu2 0.00019 0.00054 0.00211
Cu3 0.00061 -0.00261 -0.02015
Cu4 -0.00182 -0.00004 0.00287
Cu5 -0.01100 -0.01556 -0.03528
Cu6 -0.00032 -0.00007 0.00375
Cu7 -0.00036 -0.00076 0.00317
Cu8 0.00036 0.00064 0.00207
Cu9 0.00011 0.00090 0.00231
Cu10 0.00083 0.00051 0.00404

O13 moved by 0.01500 0.00002 0.00001; energy -94211.312676
O1 0.03040 -0.03112 0.02610
O2 -0.00790 0.00750 -0.01784
O3 -0.00463 0.01717 -0.00100
O4 -0.00012 0.00019 0.00019
O5 0.00013 0.00002 0.00036
O6 0.00004 0.00019 0.00041
O7 0.00046 0.00078 0.00199
O8 0.00008 0.00000 0.00017
O9 0.00213 0.00326 0.01192
O10 -0.00014 -0.00001 0.00052
O11 -0.00099 -0.00062 0.00028
O12 -0.00012 -0.00149 0.00141
O13 -0.13077 0.04130 -0.09796
O14 -0.00008 0.00014 0.00010
O15 -0.00004 -0.00026 -0.00006
O16 -0.00009 -0.00002 0.00041
O17 0.00039 0.00026 -0.00062
O18 -0.00019 0.00039 0.00018
O19 -0.00002 -0.00013 0.00025
O20 -0.00023 -0.00029 0.00093
O21 0.00045 0.00091 0.00056
O22 -0.00249 0.00037 0.00208
O23 0.00025 -0.00019 0.00046
O24 0.01699 0.00345 0.00452
O25 -0.00070 -0.00001 0.00057
O26 -0.00019 0.00063 0.00082
O27 0.00009 -0.00008 0.00070
O28 0.00013 -0.00022 0.00097
O29 -0.00007 0.00001 -0.00005
O30 0.00001 0.00041 0.00019
O31 -0.00415 0.00165 -0.00637
O32 0.00012 -0.00001 -0.00005
P1 0.00042 -0.00005 -0.00118
P2 0.00324 0.00137 -0.00516
P3 -0.00038 -0.00011 -0.00010
P4 0.08335 -0.05735 0.04451
P5 0.00106 -0.00021 -0.00255
P6 -0.00017 -0.00041 -0.00046
P7 -0.00017 -0.00327 0.00018
P8 -0.00040 -0.00005 0.00024
Ca1 0.00002 0.00077 -0.00007
Ca2 0.00001 -0.00080 -0.00181
Cu1 -0.00030 0.00002 -0.00023
Cu2 -0.00008 -0.00006 -0.00018
Cu3 -0.00087 -0.00092 0.00122
Cu4 0.00009 0.00026 -0.00101
Cu5 -0.00878 -0.00488 0.00297
Cu6 0.01293 0.01901 0.01290
Cu7 0.01133 0.00169 0.01944
Cu8 -0.00027 0.00026 -0.00018
Cu9 -0.00018 -0.00003 -0.00036
Cu10 0.00040 0.00061 -0.00037

O13 moved by -0.01500 -0.00002 -0.00001; energy -94211.312674
O1 -0.03114 0.03209 -0.02676
O2 0.00771 -0.00763 0.01886
O3 0.00436 -0.01745 0.00151
O4 -0.00006 0.00024 -0.00036
O5 -0.00011 -0.00011 -0.00043
O6 0.00032 0.00004 -0.00092
O7 -0.00002 -0.00049 -0.00215
O8 -0.00003 -0.00018 -0.00060
O9 -0.00249 -0.00353 -0.01154
O10 -0.00031 -0.00032 -0.00035
O11 0.00123 0.00059 0.00039
O12 0.00033 0.00106 -0.00117
O13 0.13066 -0.03981 0.09967
O14 -0.00018 -0.00010 -0.00077
O15 -0.00020 0.00024 -0.00138
O16 0.00022 -0.00002 -0.00110
O17 0.00011 0.00014 -0.00143
O18 0.00003 0.00041 -0.00126
O19 -0.00012 -0.00029 -0.00054
O20 -0.00001 0.00037 -0.00126
O21 -0.00093 -0.00131 0.00146
O22 0.00347 -0.00033 -0.00135
O23 0.00013 -0.00047 -0.00079
O24 -0.01676 -0.00292 -0.00389
O25 -0.00032 -0.00005 -0.00112
O26 -0.00020 0.00002 -0.00047
O27 -0.00019 -0.00038 -0.00025
O28 0.00009 0.00014 -0.00058
O29 -0.00025 0.00050 -0.00135
O30 0.00008 0.00005 -0.00063
O31 0.00444 -0.00209 0.00771
O32 0.00005 -0.00075 0.00114
P1 0.00018 0.00047 0.00112
P2 -0.00382 -0.00180 0.00519
P3 -0.00042 -0.00038 0.00227
P4 -0.08117 0.05746 -0.04656
P5 -0.00071 0.00093 0.00063
P6 -0.00015 -0.00031 0.00228
P7 0.00086 0.00364 -0.00299
P8 -0.00029 -0.00039 0.00257
Ca1 0.00004 0.00083 0.00212
Ca2 -0.00005 -0.00080 -0.00028
Cu1 -0.00015 -0.00002 0.00130
Cu2 0.00012 0.00021 0.00071
Cu3 0.00041 0.00061 -0.00125
Cu4 0.00034 0.00005 0.00093
Cu5 0.00876 0.00469 -0.00337
Cu6 -0.01229 -0.02017 -0.01418
Cu7 -0.01257 -0.00303 -0.02059
Cu8 0.00052 -0.00053 -0.00010
Cu9 -0.00008 0.00031 0.00062
Cu10 0.00056 0.00057 0.00127

O13 moved by -0.00531 0.01403 -0.00001; energy -94211.310440
O1 -0.03032 0.02667 -0.02238
O2 0.00433 0.00307 -0.02166
O3 0.00513 0.08101 -0.00623
O4 -0.00056 0.00124 -0.00238
O5 -0.00036 -0.00025 -0.00122
O6 0.00065 0.00015 -0.00257
O7 0.00074 0.00236 -0.00041
O8 -0.00011 -0.00032 -0.00141
O9 0.00468 -0.00038 0.01438
O10 -0.00034 -0.00030 -0.00101
O11 -0.00048 0.00097 0.00092
O12 -0.00102 -0.00138 0.00026
O13 0.08901 -0.42931 0.22983
O14 -0.00054 -0.00007 -0.00153
O15 -0.00039 0.00074 -0.00273
O16 0.00051 -0.00005 -0.00255
O17 -0.00017 0.00001 -0.00229
O18 0.00026 0.00044 -0.00278
O19 -0.00023 -0.00045 -0.00136
O20 0.00008 0.00092 -0.00293
O21 -0.00247 0.00058 0.00319
O22 0.00247 -0.00218 -0.00666
O23 0.00002 -0.00076 -0.00213
O24 -0.00695 -0.00271 0.00350
O25 0.00008 -0.00008 -0.00290
O26 0.00000 -0.00047 -0.00199
O27 -0.00049 -0.00068 -0.00126
O28 0.00004 0.00046 -0.00223
O29 -0.00044 0.00100 -0.00273
O30 0.00008 -0.00020 -0.00147
O31 0.00333 0.02039 -0.01481
O32 -0.00024 0.00090 -0.00181
P1 0.00028 -0.00076 0.00357
P2 0.00362 -0.00362 -0.00400
P3 -0.00041 -0.00070 0.00466
P4 -0.07588 0.28552 -0.15049
P5 -0.00217 0.00086 0.00405
P6 -0.00013 -0.00017 0.00519
P7 0.00498 -0.00430 -0.00257
P8 -0.00017 -0.00077 0.00501
Ca1 0.00006 0.00083 0.00436
Ca2 0.00007 -0.00075 0.00178
Cu1 0.00002 -0.00005 0.00296
Cu2 0.00021 0.00049 0.00161
Cu3 0.00104 -0.00175 0.00669
Cu4 0.00031 0.00018 0.00208
Cu5 0.00128 0.01006 -0.00232
Cu6 0.00297 -0.00076 -0.01212
Cu7 -0.00330 0.01426 -0.01400
Cu8 0.00019 -0.00108 0.00021
Cu9 0.00004 0.00067 0.00166
Cu10 0.00073 0.00054 0.00297

O13 moved by 0.00531 -0.01403 0.00001; energy -94211.310572
O1 0.02941 -0.02623 0.02163
O2 -0.00427 -0.00315 0.02231
O3 -0.00455 -0.07835 0.00648
O4 0.00037 -0.00078 0.00217
O5 0.00037 0.00015 0.00113
O6 -0.00028 0.00008 0.00200
O7 -0.00029 -0.00204 0.00023
O8 0.00016 0.00013 0.00095
O9 -0.00497 0.00034 -0.01377
O10 -0.00012 -0.00003 0.00115
O11 0.00072 -0.00100 -0.00026
O12 0.00121 0.00095 -0.00007
O13 -0.08039 0.40443 -0.20780
O14 0.00028 0.00011 0.00082
O15 0.00014 -0.00074 0.00124
O16 -0.00037 0.00001 0.00181
O17 0.00066 0.00039 0.00021
O18 -0.00042 0.00036 0.00164
O19 0.00008 0.00002 0.00105
O20 -0.00031 -0.00083 0.00254
O21 0.00198 -0.00110 -0.00117
O22 -0.00145 0.00228 0.00732
O23 0.00036 0.00008 0.00176
O24 0.00688 0.00295 -0.00331
O25 -0.00109 0.00002 0.00229
O26 -0.00039 0.00111 0.00229
O27 0.00039 0.00022 0.00168
O28 0.00019 -0.00052 0.00255
O29 0.00012 -0.00048 0.00128
O30 0.00001 0.00064 0.00100
O31 -0.00317 -0.02122 0.01687
O32 0.00039 -0.00174 0.00291
P1 0.00032 0.00118 -0.00354
P2 -0.00415 0.00319 0.00405
P3 -0.00039 0.00019 -0.00241
P4 0.07028 -0.26011 0.12886
P5 0.00248 -0.00012 -0.00584
P6 -0.00019 -0.00054 -0.00327
P7 -0.00427 0.00510 -0.00025
P8 -0.00052 0.00031 -0.00211
Ca1 0.00000 0.00077 -0.00224
Ca2 -0.00011 -0.00085 -0.00381
Cu1 -0.00046 0.00005 -0.00183
Cu2 -0.00016 -0.00033 -0.00105
Cu3 -0.00147 0.00143 -0.00661
Cu4 0.00013 0.00013 -0.00211
Cu5 -0.00129 -0.01017 0.00181
Cu6 -0.00427 -0.00146 0.01066
Cu7 0.00238 -0.01588 0.01258
Cu8 0.00009 0.00080 -0.00049
Cu9 -0.00029 -0.00038 -0.00136
Cu10 0.00024 0.00065 -0.00201

O13 moved by -0.00043 -0.00108 0.01495; energy -94211.310666
O1 0.01639 -0.02678 -0.00710
O2 -0.00566 -0.04065 0.05925
O3 -0.00138 -0.00766 -0.02218
O4 0.00102 -0.00195 0.00575
O5 0.00093 0.00046 0.00297
O6 -0.00098 0.00004 0.00554
O7 -0.00184 -0.00140 0.00221
O8 0.00037 0.00050 0.00280
O9 0.00917 0.00781 0.00520
O10 0.00006 0.00025 0.00287
O11 0.00115 -0.00019 0.00078
O12 0.00146 0.00052 0.00240
O13 -0.09770 0.21921 -0.38814
O14 0.00090 0.00034 0.00264
O15 0.00055 -0.00191 0.00436
O16 -0.00105 0.00007 0.00527
O17 0.00132 0.00068 0.00218
O18 -0.00094 0.00031 0.00510
O19 0.00032 0.00039 0.00293
O20 -0.00035 -0.00139 0.00645
O21 -0.00103 0.00704 0.00533
O22 -0.00149 0.00030 0.00712
O23 0.00064 0.00076 0.00482
O24 0.01065 0.00725 0.00218
O25 -0.00200 0.00011 0.00635
O26 0.00016 0.00170 0.00513
O27 0.00108 0.00092 0.00398
O28 0.00033 -0.00127 0.00629
O29 0.00055 -0.00164 0.00442
O30 0.00091 0.00141 0.00326
O31 -0.00692 -0.02224 0.00097
O32 -0.00016 0.00045 0.00387
P1 0.00033 0.00238 -0.00916
P2 -0.00141 0.00250 -0.00134
P3 -0.00034 0.00088 -0.00796
P4 0.04660 -0.14093 0.19358
P5 0.00257 -0.00095 -0.01297
P6 -0.00024 -0.00085 -0.00989
P7 0.00005 -0.01086 -0.00239
P8 -0.00079 0.00115 -0.00769
Ca1 -0.00005 0.00073 -0.00742
Ca2 0.00001 -0.00077 -0.00877
Cu1 -0.00084 0.00013 -0.00557
Cu2 -0.00048 -0.00095 -0.00311
Cu3 -0.00365 0.00033 -0.01325
Cu4 -0.00028 0.00004 -0.00567
Cu5 0.00615 -0.00496 0.00248
Cu6 0.00873 0.01134 0.03984
Cu7 0.01965 -0.00150 0.11579
Cu8 -0.00179 -0.00071 -0.00188
Cu9 -0.00055 -0.00120 -0.00372
Cu10 -0.00015 0.00074 -0.00591

O13 moved by 0.00043 0.00108 -0.01495; energy -94211.310666
O1 -0.01660 0.02702 0.00753
O2 0.00609 0.04212 -0.06081
O3 0.00122 0.00777 0.02275
O4 -0.00122 0.00240 -0.00597
O5 -0.00092 -0.00055 -0.00304
O6 0.00135 0.00019 -0.00608
O7 0.00234 0.00173 -0.00234
O8 -0.00032 -0.00068 -0.00324
O9 -0.00978 -0.00821 -0.00475
O10 -0.00052 -0.00057 -0.00271
O11 -0.00091 0.00018 -0.00003
O12 -0.00127 -0.00102 -0.00212
O13 0.09799 -0.23141 0.38446
O14 -0.00116 -0.00029 -0.00333
O15 -0.00080 0.00190 -0.00581
O16 0.00118 -0.00011 -0.00597
O17 -0.00082 -0.00029 -0.00423
O18 0.00078 0.00049 -0.00621
O19 -0.00048 -0.00081 -0.00323
O20 0.00011 0.00146 -0.00678
O21 0.00045 -0.00732 -0.00322
O22 0.00255 -0.00032 -0.00639
O23 -0.00026 -0.00143 -0.00517
O24 -0.01052 -0.00684 -0.00196
O25 0.00098 -0.00017 -0.00691
O26 -0.00055 -0.00104 -0.00479
O27 -0.00118 -0.00138 -0.00353
O28 -0.00010 0.00120 -0.00592
O29 -0.00087 0.00215 -0.00583
O30 -0.00082 -0.00096 -0.00371
O31 0.00701 0.02122 0.00055
O32 0.00033 -0.00125 -0.00282
P1 0.00028 -0.00200 0.00913
P2 0.00083 -0.00291 0.00121
P3 -0.00046 -0.00138 0.01015
P4 -0.04900 0.15387 -0.19987
P5 -0.00221 0.00167 0.01104
P6 -0.00007 0.00013 0.01175
P7 0.00070 0.01132 -0.00030
P8 0.00010 -0.00160 0.01053
Ca1 0.00010 0.00087 0.00949
Ca2 -0.00006 -0.00084 0.00670
Cu1 0.00039 -0.00013 0.00665
Cu2 0.00052 0.00110 0.00365
Cu3 0.00329 -0.00062 0.01339
Cu4 0.00071 0.00028 0.00559
Cu5 -0.00625 0.00482 -0.00316
Cu6 -0.00795 -0.01124 -0.04049
Cu7 -0.01761 -0.00085 -0.10630
Cu8 0.00201 0.00044 0.00162
Cu9 0.00029 0.00148 0.00400
Cu10 0.00112 0.00045 0.00683

O17 moved by 0.01500 0.00002 0.00001; energy -94211.308995
O1 0.00019 0.00015 0.00065
O2 -0.00030 0.00003 0.00154
O3 0.00005 0.00023 0.00083
O4 -0.00002 -0.00025 0.00107
O5 -0.00060 0.00003 0.00082
O6 -0.00034 0.00023 0.00140
O7 0.00031 0.00029 0.00054
O8 0.00092 0.00077 -0.00410
O9 -0.00043 -0.00008 0.00142
O10 -0.00014 0.00003 0.00074
O11 0.00031 0.00011 0.00097
O12 0.00023 -0.00062 0.00115
O13 0.00027 -0.00038 0.00176
O14 -0.00001 0.00014 0.00023
O15 0.00059 -0.00215 -0.00164
O16 0.00000 -0.00039 0.00016
O17 -0.63013 0.00368 -0.12651
O18 0.09130 -0.01682 -0.02410
O19 0.06590 0.02530 0.01691
O20 -0.00006 -0.00025 0.00081
O21 -0.00003 -0.00010 0.00168
O22 0.00020 0.00008 0.00163
O23 0.00284 -0.00041 0.00208
O24 0.00016 0.00033 0.00079
O25 -0.00158 -0.00464 -0.00258
O26 -0.00011 0.00063 0.00117
O27 0.00058 0.00092 0.00118
O28 -0.00119 -0.00057 0.00112
O29 0.03046 -0.02084 0.01563
O30 0.00025 0.00049 0.00058
O31 0.00030 -0.00066 0.00177
O32 -0.00010 -0.00042 0.00173
P1 0.00068 0.00032 -0.00213
P2 -0.00028 -0.00001 -0.00186
P3 0.00123 0.00117 0.00112
P4 0.00042 0.00047 -0.00298
P5 0.00024 0.00012 -0.00309
P6 -0.00357 0.00517 0.00007
P7 0.00026 0.00051 -0.00331
P8 0.43998 -0.02591 0.09030
Ca1 0.00185 -0.00094 0.00368
Ca2 -0.00003 -0.00062 -0.00297
Cu1 -0.00093 0.00026 -0.00568
Cu2 -0.00042 -0.00016 -0.00051
Cu3 -0.00035 -0.00011 -0.00124
Cu4 0.00010 0.00018 -0.00114
Cu5 -0.00014 -0.00028 -0.00096
Cu6 0.00009 0.00003 -0.00180
Cu7 -0.00061 -0.00056 -0.00177
Cu8 0.00002 -0.00043 -0.00093
Cu9 0.01843 0.02787 0.01801
Cu10 -0.01677 0.00807 0.01571

O17 moved by -0.01500 -0.00002 -0.00001; energy -94211.309235
O1 -0.00019 -0.00006 -0.00059
O2 0.00017 0.00001 -0.00082
O3 -0.00010 -0.00002 -0.00041
O4 -0.00016 0.00069 -0.00124
O5 0.00060 -0.00014 -0.00088
O6 0.00070 0.00000 -0.00191
O7 0.00016 0.00002 -0.00070
O8 -0.00081 -0.00094 0.00361
O9 0.00004 -0.00012 -0.00091
O10 -0.00032 -0.00036 -0.00058
O11 -0.00006 -0.00012 -0.00026
O12 -0.00003 0.00017 -0.00092
O13 -0.00001 0.00041 -0.00034
O14 -0.00025 -0.00010 -0.00091
O15 -0.00079 0.00207 0.00009
O16 0.00014 0.00034 -0.00087
O17 0.58114 0.00113 0.11427
O18 -0.08998 0.01716 0.02169
O19 -0.06494 -0.02495 -0.01643
O20 -0.00017 0.00033 -0.00116
O21 -0.00046 -0.00030 0.00037
O22 0.00082 -0.00003 -0.00103
O23 -0.00244 -0.00025 -0.00241
O24 0.00000 0.00008 -0.00047
O25 0.00059 0.00484 0.00209
O26 -0.00028 0.00003 -0.00083
O27 -0.00069 -0.00161 -0.00084
O28 0.00139 0.00051 -0.00075
O29 -0.03042 0.02075 -0.01650
O30 -0.00015 -0.00003 -0.00102
O31 0.00001 0.00012 -0.00034
O32 0.00026 -0.00037 -0.00063
P1 -0.00008 0.00010 0.00208
P2 -0.00033 -0.00040 0.00187
P3 -0.00198 -0.00167 0.00112
P4 0.00038 0.00003 0.00076
P5 0.00008 0.00060 0.00121
P6 0.00329 -0.00579 0.00177
P7 0.00043 -0.00005 0.00045
P8 -0.39248 0.02235 -0.07589
Ca1 -0.00172 0.00253 -0.00161
Ca2 -0.00001 -0.00098 0.00088
Cu1 0.00048 -0.00025 0.00667
Cu2 0.00045 0.00031 0.00104
Cu3 -0.00008 -0.00020 0.00129
Cu4 0.00033 0.00013 0.00107
Cu5 0.00009 0.00013 0.00042
Cu6 0.00035 -0.00003 0.00070
Cu7 -0.00036 -0.00063 0.00084
Cu8 0.00023 0.00014 0.00065
Cu9 -0.02033 -0.02913 -0.01911
Cu10 0.01748 -0.00643 -0.01459

O17 moved by -0.00531 0.01403 -0.00001; energy -94211.311950
O1 0.00001 0.00005 0.00008
O2 -0.00008 0.00003 0.00043
O3 -0.00002 0.00011 0.00025
O4 -0.00001 0.00035 -0.00025
O5 0.00027 -0.00144 0.00045
O6 0.00081 0.00022 -0.00109
O7 0.00023 0.00015 -0.00004
O8 -0.00081 -0.00229 -0.00210
O9 -0.00021 -0.00011 0.00034
O10 -0.00024 -0.00029 0.00006
O11 0.00014 -0.00001 0.00039
O12 0.00014 -0.00025 0.00025
O13 0.00014 -0.00001 0.00078
O14 -0.00003 -0.00002 -0.00029
O15 0.00066 0.00197 0.00645
O16 -0.00005 -0.00082 0.00038
O17 0.21414 -0.16239 -0.00491
O18 -0.03351 -0.01069 0.00621
O19 0.01325 -0.00132 0.00778
O20 -0.00011 0.00007 0.00002
O21 -0.00023 -0.00020 0.00107
O22 0.00049 0.00001 0.00039
O23 -0.00117 -0.00002 -0.00031
O24 0.00008 0.00021 0.00020
O25 -0.01391 0.02558 0.00015
O26 -0.00019 0.00028 0.00022
O27 0.00078 -0.00052 -0.00330
O28 0.00017 0.00098 -0.00014
O29 -0.04064 0.02416 -0.03140
O30 0.00007 0.00023 -0.00017
O31 0.00016 -0.00030 0.00079
O32 0.00007 -0.00039 0.00062
P1 -0.00025 0.00049 0.00027
P2 -0.00031 -0.00013 -0.00013
P3 -0.00027 0.00597 -0.00166
P4 0.00040 0.00027 -0.00123
P5 0.00015 0.00044 -0.00113
P6 0.00315 -0.00301 0.00240
P7 0.00034 0.00025 -0.00155
P8 -0.16162 0.09170 -0.00878
Ca1 -0.00138 0.00219 -0.00028
Ca2 -0.00002 -0.00084 -0.00111
Cu1 -0.00149 -0.00210 0.00814
Cu2 0.00039 -0.00024 -0.00031
Cu3 -0.00021 -0.00017 -0.00003
Cu4 0.00017 0.00012 -0.00033
Cu5 -0.00003 -0.00009 -0.00032
Cu6 0.00021 0.00000 -0.00063
Cu7 -0.00049 -0.00059 -0.00055
Cu8 0.00013 -0.00016 -0.00020
Cu9 0.01419 0.04421 0.02404
Cu10 0.00655 -0.01160 0.00003

O17 moved by 0.00531 -0.01403 0.00001; energy -94211.311955
O1 -0.00002 0.00004 -0.00001
O2 -0.00005 0.00002 0.00028
O3 -0.00002 0.00009 0.00017
O4 -0.00017 0.00009 0.00007
O5 -0.00027 0.00135 -0.00053
O6 -0.00045 0.00001 0.00058
O7 0.00023 0.00016 -0.00012
O8 0.00088 0.00212 0.00162
O9 -0.00017 -0.00010 0.00016
O10 -0.00022 -0.00004 0.00009
O11 0.00010 0.00000 0.00031
O12 0.00006 -0.00019 -0.00002
O13 0.00012 0.00004 0.00064
O14 -0.00023 0.00006 -0.00040
O15 -0.00092 -0.00199 -0.00788
O16 0.00019 0.00078 -0.00109
O17 -0.21684 0.15992 0.00183
O18 0.03337 0.01188 -0.00756
O19 -0.01393 0.00067 -0.00807
O20 -0.00012 0.00002 -0.00037
O21 -0.00026 -0.00021 0.00098
O22 0.00053 0.00004 0.00020
O23 0.00156 -0.00066 -0.00009
O24 0.00007 0.00020 0.00011
O25 0.01271 -0.02570 -0.00104
O26 -0.00020 0.00037 0.00011
O27 -0.00089 0.00008 0.00365
O28 0.00006 -0.00103 0.00050
O29 0.04128 -0.02393 0.03092
O30 0.00003 0.00022 -0.00027
O31 0.00014 -0.00024 0.00064
O32 0.00009 -0.00039 0.00047
P1 0.00085 -0.00008 -0.00031
P2 -0.00030 -0.00028 0.00015
P3 -0.00051 -0.00645 0.00388
P4 0.00040 0.00023 -0.00098
P5 0.00018 0.00028 -0.00075
P6 -0.00348 0.00223 -0.00046
P7 0.00035 0.00021 -0.00130
P8 0.16560 -0.08959 0.01305
Ca1 0.00144 -0.00057 0.00231
Ca2 -0.00002 -0.00076 -0.00097
Cu1 0.00107 0.00211 -0.00713
Cu2 -0.00035 0.00040 0.00085
Cu3 -0.00022 -0.00014 0.00009
Cu4 0.00027 0.00020 0.00027
Cu5 -0.00002 -0.00006 -0.00022
Cu6 0.00023 0.00000 -0.00046
Cu7 -0.00048 -0.00060 -0.00037
Cu8 0.00013 -0.00013 -0.00008
Cu9 -0.01591 -0.04470 -0.02490
Cu10 -0.00588 0.01404 0.00141

O17 moved by -0.00043 -0.00108 0.01495; energy -94211.312602
O1 0.00055 0.00035 0.00184
O2 -0.00075 0.00005 0.00378
O3 0.00020 0.00047 0.00202
O4 0.00036 -0.00092 0.00298
O5 0.00085 0.00092 0.00138
O6 -0.00079 0.00018 0.00290
O7 0.00045 0.00052 0.00172
O8 -0.00198 -0.00096 0.00898
O9 -0.00088 -0.00006 0.00366
O10 0.00001 0.00020 0.00185
O11 0.00068 0.00031 0.00215
O12 0.00050 -0.00138 0.00319
O13 0.00053 -0.00114 0.00377
O14 0.00048 0.00036 0.00154
O15 -0.00069 0.00215 0.00321
O16 -0.00070 0.00075 0.00344
O17 -0.10117 -0.03588 -0.14497
O18 -0.02892 0.00733 -0.01197
O19 0.03030 0.01200 -0.00917
O20 0.00008 -0.00056 0.00336
O21 0.00039 0.00009 0.00294
O22 -0.00039 0.00013 0.00423
O23 0.00244 -0.00330 0.00354
O24 0.00032 0.00057 0.00200
O25 -0.00092 0.00515 -0.01135
O26 0.00008 0.00097 0.00317
O27 0.00157 -0.00247 -0.00191
O28 -0.00016 0.00124 0.00097
O29 0.02815 -0.01392 -0.00740
O30 0.00071 0.00092 0.00205
O31 0.00058 -0.00140 0.00379
O32 -0.00044 -0.00045 0.00394
P1 0.00011 0.00085 -0.00537
P2 -0.00024 0.00043 -0.00543
P3 -0.00162 -0.00398 -0.00626
P4 0.00046 0.00091 -0.00656
P5 0.00018 -0.00001 -0.00743
P6 -0.00680 0.00530 0.00411
P7 0.00008 0.00105 -0.00688
P8 0.05840 -0.00253 0.11587
Ca1 0.00204 0.00151 -0.00597
Ca2 -0.00006 -0.00050 -0.00614
Cu1 0.00176 0.00013 -0.00240
Cu2 -0.00016 -0.00043 -0.00169
Cu3 -0.00058 -0.00006 -0.00362
Cu4 -0.00014 0.00028 -0.00376
Cu5 -0.00036 -0.00068 -0.00228
Cu6 -0.00014 0.00008 -0.00419
Cu7 -0.00086 -0.00050 -0.00428
Cu8 -0.00013 -0.00095 -0.00246
Cu9 0.01714 0.02324 0.04203
Cu10 -0.00049 0.00369 0.02100

O17 moved by 0.00043 0.00108 -0.01495; energy -94211.312626
O1 -0.00056 -0.00027 -0.00178
O2 0.00063 -0.00001 -0.00308
O3 -0.00024 -0.00027 -0.00161
O4 -0.00054 0.00137 -0.00318
O5 -0.00084 -0.00101 -0.00147
O6 0.00116 0.00005 -0.00345
O7 0.00002 -0.00021 -0.00189
O8 0.00193 0.00070 -0.00919
O9 0.00050 -0.00014 -0.00318
O10 -0.00047 -0.00053 -0.00170
O11 -0.00043 -0.00033 -0.00145
O12 -0.00030 0.00094 -0.00298
O13 -0.00027 0.00117 -0.00237
O14 -0.00074 -0.00032 -0.00223
O15 0.00042 -0.00210 -0.00461
O16 0.00084 -0.00079 -0.00415
O17 0.10375 0.03739 0.14456
O18 0.02900 -0.00655 0.01098
O19 -0.03032 -0.01217 0.00869
O20 -0.00031 0.00065 -0.00372
O21 -0.00089 -0.00050 -0.00090
O22 0.00141 -0.00008 -0.00366
O23 -0.00213 0.00268 -0.00395
O24 -0.00016 -0.00016 -0.00169
O25 -0.00018 -0.00517 0.01097
O26 -0.00047 -0.00033 -0.00284
O27 -0.00177 0.00200 0.00229
O28 0.00040 -0.00133 -0.00059
O29 -0.02819 0.01417 0.00579
O30 -0.00062 -0.00047 -0.00250
O31 -0.00027 0.00087 -0.00237
O32 0.00060 -0.00034 -0.00286
P1 0.00049 -0.00044 0.00536
P2 -0.00037 -0.00084 0.00547
P3 0.00081 0.00345 0.00847
P4 0.00034 -0.00041 0.00438
P5 0.00014 0.00073 0.00558
P6 0.00661 -0.00610 -0.00241
P7 0.00061 -0.00059 0.00405
P8 -0.06071 0.00225 -0.11448
Ca1 -0.00205 0.00010 0.00806
Ca2 0.00001 -0.00110 0.00409
Cu1 -0.00219 -0.00013 0.00355
Cu2 0.00021 0.00059 0.00224
Cu3 0.00015 -0.00026 0.00369
Cu4 0.00058 0.00003 0.00371
Cu5 0.00032 0.00053 0.00175
Cu6 0.00059 -0.00008 0.00311
Cu7 -0.00011 -0.00068 0.00337
Cu8 0.00039 0.00066 0.00218
Cu9 -0.01827 -0.02421 -0.04185
Cu10 0.00149 -0.00242 -0.02025

O18 moved by 0.01500 0.00002 0.00001; energy -94211.311400
O1 -0.00016 -0.00004 -0.00047
O2 0.00013 0.00001 -0.00060
O3 -0.00008 0.00000 -0.00029
O4 -0.00020 0.00056 -0.00097
O5 0.00001 -0.00023 -0.00058
O6 0.00044 0.00007 -0.00127
O7 0.00017 0.00005 -0.00058
O8 -0.00031 -0.00010 -0.00121
O9 0.00000 -0.00011 -0.00070
O10 -0.00030 -0.00028 -0.00043
O11 -0.00003 -0.00010 -0.00015
O12 -0.00001 0.00010 -0.00074
O13 0.00002 0.00034 -0.00015
O14 -0.00028 -0.00007 -0.00086
O15 -0.00008 -0.00032 -0.00100
O16 0.00026 -0.00017 -0.00116
O17 0.09008 -0.00103 -0.02675
O18 -0.30141 0.08864 0.18540
O19 -0.00695 0.00238 -0.00422
O20 -0.00014 0.00037 -0.00058
O21 -0.00043 -0.00028 0.00049
O22 0.00077 -0.00007 -0.00078
O23 0.00122 0.00395 -0.00502
O24 0.00001 0.00010 -0.00035
O25 0.00543 0.01021 0.00234
O26 -0.00011 0.00004 -0.00075
O27 -0.00544 -0.01684 -0.00557
O28 0.00126 0.00581 0.00496
O29 -0.00976 0.00162 -0.00798
O30 -0.00010 0.00003 -0.00094
O31 0.00003 0.00005 -0.00014
O32 0.00025 -0.00039 -0.00038
P1 0.00024 0.00005 0.00154
P2 -0.00032 -0.00038 0.00153
P3 -0.00048 0.00055 0.00278
P4 0.00038 0.00007 0.00042
P5 -0.00004 0.00080 0.00083
P6 0.00521 -0.00915 0.00023
P7 0.00043 0.00000 0.00009
P8 0.14375 -0.02374 -0.14753
Ca1 0.00589 -0.00205 0.00963
Ca2 0.00013 -0.00134 0.00055
Cu1 0.00009 -0.00024 0.00223
Cu2 0.00017 0.00024 0.00084
Cu3 -0.00011 -0.00019 0.00105
Cu4 0.00031 0.00013 0.00096
Cu5 0.00007 0.00009 0.00029
Cu6 0.00032 -0.00003 0.00047
Cu7 -0.00038 -0.00062 0.00060
Cu8 0.00022 0.00010 0.00052
Cu9 0.07245 -0.06194 -0.00198
Cu10 -0.00262 0.00337 -0.00366

O18 moved by -0.01500 -0.00002 -0.00001; energy -94211.311420
O1 0.00015 0.00013 0.00052
O2 -0.00025 0.00003 0.00129
O3 0.00004 0.00020 0.00070
O4 0.00001 -0.00011 0.00077
O5 0.00001 0.00013 0.00048
O6 -0.00007 0.00016 0.00071
O7 0.00029 0.00026 0.00041
O8 0.00036 -0.00010 0.00078
O9 -0.00038 -0.00009 0.00117
O10 -0.00016 -0.00004 0.00057
O11 0.00027 0.00008 0.00084
O12 0.00021 -0.00054 0.00094
O13 0.00024 -0.00030 0.00154
O14 0.00002 0.00011 0.00016
O15 -0.00015 0.00033 -0.00047
O16 -0.00012 0.00013 0.00044
O17 -0.09118 0.00194 0.02637
O18 0.29778 -0.08352 -0.19693
O19 0.00702 -0.00301 0.00349
O20 -0.00009 -0.00027 0.00021
O21 -0.00007 -0.00012 0.00154
O22 0.00025 0.00012 0.00134
O23 -0.00081 -0.00456 0.00454
O24 0.00015 0.00030 0.00066
O25 -0.00639 -0.01044 -0.00287
O26 -0.00028 0.00060 0.00106
O27 0.00512 0.01645 0.00602
O28 -0.00098 -0.00590 -0.00466
O29 0.00967 -0.00098 0.00626
O30 0.00019 0.00041 0.00047
O31 0.00027 -0.00058 0.00155
O32 -0.00009 -0.00040 0.00144
P1 0.00035 0.00036 -0.00153
P2 -0.00028 -0.00004 -0.00146
P3 -0.00034 -0.00105 -0.00057
P4 0.00042 0.00043 -0.00258
P5 0.00036 -0.00008 -0.00266
P6 -0.00554 0.00824 0.00159
P7 0.00026 0.00046 -0.00289
P8 -0.14633 0.02418 0.15979
Ca1 -0.00562 0.00359 -0.00752
Ca2 -0.00017 -0.00027 -0.00258
Cu1 -0.00049 0.00024 -0.00110
Cu2 -0.00012 -0.00008 -0.00029
Cu3 -0.00032 -0.00013 -0.00096
Cu4 0.00013 0.00019 -0.00099
Cu5 -0.00011 -0.00024 -0.00082
Cu6 0.00012 0.00002 -0.00153
Cu7 -0.00058 -0.00057 -0.00150
Cu8 0.00004 -0.00039 -0.00078
Cu9 -0.06650 0.05701 0.00263
Cu10 0.00370 -0.00229 0.00438

O18 moved by -0.00531 0.01403 -0.00001; energy -94211.311850
O1 0.00003 0.00006 0.00015
O2 -0.00011 0.00003 0.00057
O3 -0.00001 0.00013 0.00033
O4 0.00000 0.00024 -0.00003
O5 -0.00035 -0.00104 0.00080
O6 0.00000 0.00032 -0.00082
O7 0.00024 0.00017 0.00004
O8 -0.00037 -0.00088 0.00035
O9 -0.00024 -0.00010 0.00047
O10 -0.00019 -0.00024 0.00016
O11 0.00016 0.00001 0.00047
O12 0.00014 -0.00030 0.00033
O13 0.00015 -0.00006 0.00090
O14 -0.00001 0.00000 -0.00019
O15 0.00021 0.00157 0.00026
O16 -0.00014 -0.00004 0.00013
O17 -0.04782 -0.01674 0.01327
O18 0.18275 -0.18713 -0.09908
O19 -0.00482 0.01134 0.04212
O20 -0.00015 -0.00063 -0.00135
O21 -0.00021 -0.00018 0.00115
O22 0.00044 0.00016 0.00046
O23 0.00331 0.00146 0.00136
O24 0.00010 0.00023 0.00028
O25 0.00656 0.01244 -0.00024
O26 -0.00022 0.00084 0.00039
O27 -0.00312 0.03595 0.01534
O28 0.00183 -0.00027 0.00327
O29 0.01053 0.00605 -0.03970
O30 -0.00001 0.00042 -0.00001
O31 0.00018 -0.00035 0.00093
O32 0.00003 -0.00044 0.00082
P1 -0.00021 0.00045 0.00000
P2 -0.00030 -0.00014 -0.00035
P3 0.00040 0.00123 -0.00032
P4 0.00040 0.00029 -0.00145
P5 0.00051 -0.00042 -0.00096
P6 -0.00989 -0.00506 -0.00387
P7 0.00035 0.00028 -0.00180
P8 -0.06424 0.07517 0.07700
Ca1 -0.00462 0.00753 -0.01100
Ca2 0.00005 -0.00080 -0.00233
Cu1 0.00306 -0.00105 0.00408
Cu2 0.00013 -0.00029 -0.00048
Cu3 -0.00023 -0.00016 -0.00019
Cu4 0.00020 0.00016 -0.00041
Cu5 -0.00004 -0.00012 -0.00040
Cu6 0.00020 0.00000 -0.00078
Cu7 -0.00050 -0.00058 -0.00069
Cu8 0.00005 -0.00020 -0.00028
Cu9 -0.06728 0.06907 -0.00110
Cu10 -0.00695 -0.00836 0.00235

O18 moved by 0.00531 -0.01403 0.00001; energy -94211.311794
O1 -0.00005 0.00002 -0.00010
O2 -0.00001 0.00002 0.00011
O3 -0.00004 0.00007 0.00007
O4 -0.00019 0.00021 -0.00018
O5 0.00036 0.00093 -0.00090
O6 0.00037 -0.00010 0.00026
O7 0.00022 0.00013 -0.00022
O8 0.00042 0.00069 -0.00081
O9 -0.00014 -0.00010 -0.00001
O10 -0.00027 -0.00009 -0.00002
O11 0.00008 -0.00003 0.00022
O12 0.00006 -0.00014 -0.00014
O13 0.00010 0.00010 0.00048
O14 -0.00026 0.00004 -0.00052
O15 -0.00045 -0.00156 -0.00175
O16 0.00029 0.00000 -0.00086
O17 0.04806 0.01680 -0.01515
O18 -0.19067 0.19444 0.09709
O19 0.00486 -0.01163 -0.04151
O20 -0.00009 0.00071 0.00094
O21 -0.00029 -0.00022 0.00088
O22 0.00058 -0.00011 0.00009
O23 -0.00297 -0.00211 -0.00171
O24 0.00005 0.00017 0.00001
O25 -0.00742 -0.01245 -0.00023
O26 -0.00017 -0.00020 -0.00009
O27 0.00307 -0.03713 -0.01551
O28 -0.00165 0.00024 -0.00289
O29 -0.01093 -0.00539 0.03836
O30 0.00009 0.00003 -0.00046
O31 0.00012 -0.00017 0.00047
O32 0.00013 -0.00035 0.00023
P1 0.00081 -0.00005 0.00002
P2 -0.00030 -0.00028 0.00043
P3 -0.00120 -0.00172 0.00258
P4 0.00040 0.00020 -0.00070
P5 -0.00019 0.00114 -0.00085
P6 0.00982 0.00434 0.00571
P7 0.00035 0.00017 -0.00099
P8 0.06399 -0.07699 -0.07381
Ca1 0.00472 -0.00601 0.01275
Ca2 -0.00009 -0.00080 0.00030
Cu1 -0.00349 0.00105 -0.00290
Cu2 -0.00008 0.00045 0.00103
Cu3 -0.00020 -0.00016 0.00029
Cu4 0.00024 0.00015 0.00038
Cu5 0.00000 -0.00003 -0.00012
Cu6 0.00025 -0.00001 -0.00027
Cu7 -0.00046 -0.00061 -0.00019
Cu8 0.00022 -0.00008 0.00002
Cu9 0.07407 -0.07318 0.00167
Cu10 0.00787 0.00957 -0.00156

O18 moved by -0.00043 -0.00108 0.01495; energy -94211.309467
O1 0.00100 0.00060 0.00331
O2 -0.00131 0.00008 0.00657
O3 0.00037 0.00077 0.00349
O4 0.00056 -0.00196 0.00561
O5 0.00035 0.00092 0.00351
O6 -0.00098 0.00015 0.00640
O7 0.00062 0.00083 0.00318
O8 0.00115 0.00148 0.00180
O9 -0.00144 -0.00002 0.00643
O10 0.00020 0.00061 0.00338
O11 0.00112 0.00058 0.00362
O12 0.00081 -0.00231 0.00567
O13 0.00085 -0.00208 0.00626
O14 0.00083 0.00061 0.00293
O15 -0.00074 -0.00287 0.00234
O16 -0.00104 0.00025 0.00514
O17 -0.02417 0.00021 -0.01306
O18 0.20552 -0.02564 -0.56087
O19 -0.01461 0.02619 0.02996
O20 0.00026 0.00017 0.00853
O21 0.00093 0.00033 0.00452
O22 -0.00112 0.00005 0.00766
O23 -0.00539 -0.00886 -0.00249
O24 0.00051 0.00085 0.00349
O25 0.00156 -0.00051 -0.03141
O26 0.00039 0.00056 0.00629
O27 -0.00259 0.00961 -0.00862
O28 0.00816 0.01162 0.00249
O29 -0.01737 -0.02884 0.05362
O30 0.00162 0.00127 0.00363
O31 0.00093 -0.00231 0.00625
O32 -0.00084 -0.00042 0.00655
P1 0.00078 0.00126 -0.01022
P2 -0.00018 0.00091 -0.00985
P3 0.00073 -0.00143 -0.00734
P4 0.00051 0.00145 -0.01100
P5 -0.00067 0.00051 -0.01372
P6 -0.00856 -0.00435 0.03044
P7 -0.00020 0.00171 -0.01125
P8 -0.16019 0.02984 0.40825
Ca1 0.00791 -0.00975 0.03404
Ca2 -0.00012 -0.00093 -0.00796
Cu1 -0.00498 0.00029 -0.01029
Cu2 -0.00095 -0.00095 -0.00339
Cu3 -0.00090 0.00004 -0.00661
Cu4 -0.00042 0.00034 -0.00649
Cu5 -0.00063 -0.00116 -0.00392
Cu6 -0.00044 0.00014 -0.00714
Cu7 -0.00118 -0.00044 -0.00741
Cu8 -0.00018 -0.00155 -0.00435
Cu9 0.01651 -0.00124 0.04074
Cu10 -0.00300 0.00342 0.02127

O18 moved by 0.00043 0.00108 -0.01495; energy -94211.309639
O1 -0.00101 -0.00051 -0.00324
O2 0.00118 -0.00003 -0.00585
O3 -0.00041 -0.00056 -0.00307
O4 -0.00074 0.00241 -0.00579
O5 -0.00034 -0.00102 -0.00360
O6 0.00135 0.00007 -0.00690
O7 -0.00016 -0.00052 -0.00334
O8 -0.00109 -0.00165 -0.00227
O9 0.00106 -0.00018 -0.00593
O10 -0.00067 -0.00093 -0.00322
O11 -0.00087 -0.00059 -0.00291
O12 -0.00061 0.00187 -0.00544
O13 -0.00059 0.00211 -0.00485
O14 -0.00109 -0.00057 -0.00362
O15 0.00049 0.00281 -0.00380
O16 0.00118 -0.00030 -0.00585
O17 0.02419 0.00007 0.01061
O18 -0.18161 0.02010 0.52891
O19 0.01405 -0.02568 -0.02948
O20 -0.00048 -0.00012 -0.00891
O21 -0.00142 -0.00073 -0.00247
O22 0.00213 0.00001 -0.00708
O23 0.00596 0.00839 0.00218
O24 -0.00035 -0.00044 -0.00317
O25 -0.00255 0.00046 0.03102
O26 -0.00078 0.00011 -0.00597
O27 0.00259 -0.01000 0.00944
O28 -0.00808 -0.01187 -0.00214
O29 0.01639 0.02814 -0.05315
O30 -0.00153 -0.00082 -0.00408
O31 -0.00063 0.00177 -0.00482
O32 0.00100 -0.00037 -0.00545
P1 -0.00017 -0.00085 0.01019
P2 -0.00042 -0.00132 0.00987
P3 -0.00153 0.00092 0.00956
P4 0.00029 -0.00094 0.00879
P5 0.00100 0.00021 0.01188
P6 0.00811 0.00348 -0.02915
P7 0.00089 -0.00126 0.00840
P8 0.13852 -0.02533 -0.37325
Ca1 -0.00878 0.01258 -0.03517
Ca2 0.00007 -0.00067 0.00583
Cu1 0.00446 -0.00031 0.01132
Cu2 0.00099 0.00111 0.00393
Cu3 0.00047 -0.00035 0.00666
Cu4 0.00086 -0.00003 0.00643
Cu5 0.00059 0.00101 0.00338
Cu6 0.00088 -0.00015 0.00605
Cu7 0.00021 -0.00075 0.00648
Cu8 0.00044 0.00126 0.00407
Cu9 -0.01740 0.00203 -0.04100
Cu10 0.00395 -0.00206 -0.02008

O19 moved by 0.01500 0.00002 0.00001; energy -94211.311908
O1 0.00007 0.00008 0.00027
O2 -0.00015 0.00003 0.00080
O3 0.00001 0.00015 0.00045
O4 0.00000 0.00013 0.00024
O5 0.00105 -0.00066 -0.00228
O6 0.00038 0.00032 0.00022
O7 0.00026 0.00020 0.00015
O8 0.00147 -0.00061 0.00032
O9 -0.00028 -0.00010 0.00069
O10 -0.00031 -0.00015 0.00029
O11 0.00020 0.00003 0.00059
O12 0.00017 -0.00038 0.00054
O13 0.00018 -0.00013 0.00110
O14 -0.00006 0.00009 -0.00014
O15 0.01683 -0.00100 0.01061
O16 -0.00025 -0.00059 0.00090
O17 0.06511 0.03894 0.03355
O18 -0.00712 -0.00717 -0.01543
O19 -0.23402 -0.18972 -0.07510
O20 -0.00005 0.00005 0.00025
O21 -0.00016 -0.00016 0.00128
O22 0.00039 0.00005 0.00081
O23 0.00175 -0.00110 0.00010
O24 0.00011 0.00025 0.00040
O25 0.00261 0.00686 -0.01830
O26 -0.00017 0.00045 0.00063
O27 0.00321 -0.00016 0.00219
O28 0.00062 0.00073 -0.00185
O29 -0.00397 0.00559 -0.00218
O30 0.00015 0.00031 0.00008
O31 0.00021 -0.00042 0.00112
O32 0.00001 -0.00040 0.00098
P1 0.00027 0.00025 -0.00060
P2 -0.00029 -0.00009 -0.00070
P3 -0.00508 0.00356 0.00167
P4 0.00041 0.00034 -0.00181
P5 0.00016 0.00024 -0.00181
P6 -0.00828 0.00299 0.00397
P7 0.00031 0.00034 -0.00213
P8 0.11200 0.10688 0.06666
Ca1 0.00063 0.00012 -0.00008
Ca2 -0.00005 -0.00065 -0.00166
Cu1 0.00040 -0.00079 0.00332
Cu2 0.00056 0.00027 -0.00011
Cu3 -0.00026 -0.00015 -0.00043
Cu4 0.00007 0.00017 -0.00062
Cu5 -0.00006 -0.00016 -0.00053
Cu6 0.00017 0.00001 -0.00102
Cu7 -0.00053 -0.00058 -0.00096
Cu8 0.00010 -0.00025 -0.00044
Cu9 -0.00379 -0.00710 -0.00420
Cu10 0.05503 0.04313 -0.00180

O19 moved by -0.01500 -0.00002 -0.00001; energy -94211.311954
O1 -0.00007 0.00000 -0.00020
O2 0.00002 0.00002 -0.00008
O3 -0.00005 0.00006 -0.00002
O4 -0.00018 0.00032 -0.00041
O5 -0.00097 0.00055 0.00216
O6 -0.00001 -0.00008 -0.00074
O7 0.00021 0.00011 -0.00030
O8 -0.00142 0.00038 -0.00075
O9 -0.00010 -0.00010 -0.00019
O10 -0.00015 -0.00018 -0.00012
O11 0.00005 -0.00004 0.00012
O12 0.00003 -0.00007 -0.00030
O13 0.00008 0.00016 0.00032
O14 -0.00019 -0.00005 -0.00054
O15 -0.01692 0.00102 -0.01147
O16 0.00038 0.00052 -0.00155
O17 -0.06568 -0.03970 -0.03672
O18 0.00682 0.00840 0.01474
O19 0.22527 0.18770 0.07735
O20 -0.00018 0.00004 -0.00059
O21 -0.00033 -0.00024 0.00078
O22 0.00063 0.00000 -0.00021
O23 -0.00137 0.00040 -0.00046
O24 0.00005 0.00016 -0.00008
O25 -0.00365 -0.00677 0.01734
O26 -0.00021 0.00020 -0.00029
O27 -0.00334 -0.00031 -0.00176
O28 -0.00035 -0.00076 0.00219
O29 0.00389 -0.00418 0.00074
O30 -0.00005 0.00014 -0.00052
O31 0.00010 -0.00013 0.00032
O32 0.00015 -0.00039 0.00012
P1 0.00032 0.00016 0.00056
P2 -0.00031 -0.00032 0.00071
P3 0.00420 -0.00389 0.00045
P4 0.00039 0.00017 -0.00041
P5 0.00016 0.00048 -0.00008
P6 0.00785 -0.00374 -0.00208
P7 0.00038 0.00012 -0.00073
P8 -0.11040 -0.10940 -0.06486
Ca1 -0.00060 0.00151 0.00207
Ca2 0.00000 -0.00095 -0.00042
Cu1 -0.00083 0.00071 -0.00210
Cu2 -0.00049 -0.00011 0.00064
Cu3 -0.00017 -0.00016 0.00048
Cu4 0.00036 0.00015 0.00054
Cu5 0.00002 0.00000 -0.00001
Cu6 0.00027 -0.00001 -0.00008
Cu7 -0.00044 -0.00061 0.00002
Cu8 0.00016 -0.00004 0.00016
Cu9 0.00373 0.00738 0.00450
Cu10 -0.04704 -0.03864 0.00173

O19 moved by -0.00531 0.01403 -0.00001; energy -94211.311131
O1 0.00007 0.00008 0.00028
O2 -0.00016 0.00003 0.00082
O3 0.00001 0.00015 0.00046
O4 0.00002 0.00018 0.00017
O5 0.00061 -0.00176 -0.00034
O6 0.00017 0.00032 -0.00053
O7 0.00026 0.00020 0.00016
O8 -0.00089 0.00063 -0.00106
O9 -0.00029 -0.00010 0.00072
O10 -0.00022 -0.00019 0.00028
O11 0.00020 0.00003 0.00060
O12 0.00017 -0.00038 0.00057
O13 0.00018 -0.00014 0.00112
O14 0.00000 0.00005 -0.00009
O15 -0.00316 -0.00139 0.00193
O16 0.00016 -0.00050 0.00074
O17 0.00074 -0.00557 -0.00081
O18 0.00477 0.01564 0.02979
O19 -0.08869 -0.39081 -0.19925
O20 -0.00006 0.00005 0.00050
O21 -0.00016 -0.00016 0.00129
O22 0.00039 0.00002 0.00084
O23 -0.00024 -0.00156 -0.00077
O24 0.00011 0.00025 0.00041
O25 0.00534 0.00185 -0.00866
O26 -0.00014 0.00032 0.00061
O27 -0.00074 0.00106 -0.00268
O28 0.00076 0.00185 -0.00021
O29 0.01765 0.08359 -0.00032
O30 0.00017 0.00030 0.00006
O31 0.00021 -0.00042 0.00113
O32 0.00001 -0.00040 0.00100
P1 -0.00010 0.00047 -0.00041
P2 -0.00030 -0.00008 -0.00074
P3 -0.00036 0.00488 -0.00036
P4 0.00040 0.00034 -0.00184
P5 0.00010 0.00040 -0.00189
P6 -0.00090 -0.00151 0.00453
P7 0.00031 0.00034 -0.00216
P8 0.07039 0.32010 0.17164
Ca1 -0.00086 0.00295 -0.00223
Ca2 -0.00002 -0.00081 -0.00154
Cu1 0.00262 -0.00594 0.00569
Cu2 0.00033 0.00002 -0.00100
Cu3 -0.00025 -0.00016 -0.00045
Cu4 0.00015 0.00015 -0.00066
Cu5 -0.00006 -0.00016 -0.00055
Cu6 0.00017 0.00001 -0.00104
Cu7 -0.00054 -0.00058 -0.00098
Cu8 0.00011 -0.00025 -0.00045
Cu9 0.00457 -0.01050 0.00381
Cu10 -0.01302 -0.01285 0.00183

O19 moved by 0.00531 -0.01403 0.00001; energy -94211.311066
O1 -0.00008 0.00000 -0.00021
O2 0.00003 0.00002 -0.00010
O3 -0.00005 0.00005 -0.00003
O4 -0.00020 0.00027 -0.00034
O5 -0.00057 0.00169 0.00021
O6 0.00019 -0.00009 0.00001
O7 0.00021 0.00011 -0.00032
O8 0.00096 -0.00077 0.00065
O9 -0.00010 -0.00010 -0.00022
O10 -0.00024 -0.00013 -0.00012
O11 0.00004 -0.00004 0.00011
O12 0.00003 -0.00007 -0.00034
O13 0.00007 0.00017 0.00030
O14 -0.00027 0.00000 -0.00060
O15 0.00283 0.00130 -0.00340
O16 -0.00001 0.00046 -0.00143
O17 0.00007 0.00646 -0.00110
O18 -0.00515 -0.01473 -0.03148
O19 0.10077 0.41004 0.21349
O20 -0.00017 0.00004 -0.00085
O21 -0.00033 -0.00024 0.00076
O22 0.00063 0.00003 -0.00025
O23 0.00062 0.00088 0.00042
O24 0.00005 0.00016 -0.00009
O25 -0.00634 -0.00196 0.00810
O26 -0.00025 0.00032 -0.00028
O27 0.00063 -0.00150 0.00308
O28 -0.00054 -0.00192 0.00058
O29 -0.01855 -0.08478 -0.00110
O30 -0.00007 0.00015 -0.00051
O31 0.00009 -0.00012 0.00030
O32 0.00015 -0.00039 0.00010
P1 0.00070 -0.00007 0.00037
P2 -0.00031 -0.00033 0.00075
P3 -0.00050 -0.00542 0.00258
P4 0.00039 0.00016 -0.00037
P5 0.00022 0.00032 0.00001
P6 0.00060 0.00079 -0.00268
P7 0.00039 0.00012 -0.00069
P8 -0.08215 -0.33863 -0.18297
Ca1 0.00091 -0.00134 0.00428
Ca2 -0.00002 -0.00079 -0.00053
Cu1 -0.00307 0.00591 -0.00472
Cu2 -0.00029 0.00015 0.00154
Cu3 -0.00018 -0.00016 0.00050
Cu4 0.00028 0.00016 0.00059
Cu5 0.00002 0.00001 0.00000
Cu6 0.00027 -0.00001 -0.00005
Cu7 -0.00043 -0.00061 0.00005
Cu8 0.00015 -0.00004 0.00017
Cu9 -0.00491 0.01066 -0.00345
Cu10 0.01343 0.01384 -0.00077

O19 moved by -0.00043 -0.00108 0.01495; energy -94211.311982
O1 0.00053 0.00034 0.00177
O2 -0.00073 0.00005 0.00365
O3 0.00019 0.00046 0.00195
O4 0.00034 -0.00078 0.00269
O5 -0.00437 -0.00334 0.00940
O6 -0.00047 0.00051 0.00164
O7 0.00043 0.00051 0.00166
O8 0.00059 -0.00080 -0.00120
O9 -0.00085 -0.00006 0.00354
O10 0.00018 0.00007 0.00182
O11 0.00066 0.00030 0.00209
O12 0.00048 -0.00131 0.00308
O13 0.00051 -0.00110 0.00366
O14 0.00056 0.00016 0.00150
O15 0.00337 0.00542 0.00101
O16 -0.00115 0.00040 0.00171
O17 0.01306 0.01318 -0.01029
O18 -0.00382 0.04213 0.03009
O19 -0.05399 -0.20314 -0.23985
O20 0.00006 -0.00050 0.00348
O21 0.00037 0.00008 0.00288
O22 -0.00036 0.00011 0.00413
O23 0.00065 -0.00053 0.00151
O24 0.00031 0.00055 0.00193
O25 -0.00752 -0.00337 -0.00040
O26 0.00008 0.00092 0.00315
O27 0.00072 0.00200 0.00258
O28 0.00208 0.00087 0.00297
O29 -0.00233 -0.01204 -0.02440
O30 0.00074 0.00088 0.00193
O31 0.00056 -0.00136 0.00367
O32 -0.00042 -0.00044 0.00379
P1 -0.00049 0.00131 -0.00487
P2 -0.00024 0.00040 -0.00525
P3 0.00611 0.00090 -0.00146
P4 0.00045 0.00088 -0.00636
P5 0.00006 0.00008 -0.00727
P6 -0.00636 -0.00300 -0.00025
P7 0.00008 0.00102 -0.00667
P8 0.06176 0.16915 0.20317
Ca1 -0.00095 0.00221 -0.00662
Ca2 -0.00006 -0.00080 -0.00571
Cu1 0.00034 0.00054 0.00293
Cu2 -0.00096 -0.00185 -0.00318
Cu3 -0.00055 -0.00006 -0.00349
Cu4 -0.00002 0.00023 -0.00366
Cu5 -0.00034 -0.00066 -0.00221
Cu6 -0.00013 0.00008 -0.00406
Cu7 -0.00085 -0.00051 -0.00414
Cu8 -0.00010 -0.00091 -0.00237
Cu9 0.00666 -0.00244 0.00407
Cu10 -0.01488 -0.00674 0.03022

O19 moved by 0.00043 0.00108 -0.01495; energy -94211.311986
O1 -0.00054 -0.00025 -0.00171
O2 0.00060 -0.00001 -0.00294
O3 -0.00023 -0.00025 -0.00154
O4 -0.00052 0.00123 -0.00288
O5 0.00425 0.00316 -0.00921
O6 0.00084 -0.00028 -0.00219
O7 0.00003 -0.00020 -0.00183
O8 -0.00051 0.00062 0.00076
O9 0.00048 -0.00014 -0.00305
O10 -0.00064 -0.00040 -0.00166
O11 -0.00041 -0.00031 -0.00139
O12 -0.00028 0.00087 -0.00286
O13 -0.00026 0.00113 -0.00225
O14 -0.00082 -0.00012 -0.00219
O15 -0.00358 -0.00533 -0.00248
O16 0.00128 -0.00043 -0.00244
O17 -0.01280 -0.01282 0.00844
O18 0.00399 -0.04264 -0.03233
O19 0.05701 0.21143 0.24032
O20 -0.00029 0.00059 -0.00384
O21 -0.00087 -0.00048 -0.00083
O22 0.00138 -0.00006 -0.00356
O23 -0.00028 -0.00014 -0.00185
O24 -0.00015 -0.00015 -0.00162
O25 0.00670 0.00346 -0.00028
O26 -0.00046 -0.00028 -0.00283
O27 -0.00083 -0.00249 -0.00218
O28 -0.00187 -0.00096 -0.00262
O29 0.00218 0.01310 0.02303
O30 -0.00065 -0.00043 -0.00238
O31 -0.00026 0.00082 -0.00225
O32 0.00058 -0.00035 -0.00271
P1 0.00108 -0.00089 0.00485
P2 -0.00036 -0.00081 0.00528
P3 -0.00687 -0.00148 0.00374
P4 0.00034 -0.00038 0.00417
P5 0.00026 0.00065 0.00541
P6 0.00611 0.00232 0.00209
P7 0.00061 -0.00056 0.00383
P8 -0.06553 -0.17731 -0.20062
Ca1 0.00101 -0.00062 0.00872
Ca2 0.00001 -0.00080 0.00364
Cu1 -0.00077 -0.00054 -0.00177
Cu2 0.00099 0.00199 0.00373
Cu3 0.00012 -0.00025 0.00356
Cu4 0.00045 0.00009 0.00360
Cu5 0.00030 0.00051 0.00168
Cu6 0.00057 -0.00008 0.00298
Cu7 -0.00012 -0.00068 0.00323
Cu8 0.00036 0.00063 0.00209
Cu9 -0.00703 0.00269 -0.00388
Cu10 0.01538 0.00766 -0.02904

O20 moved by 0.01500 0.00002 0.00001; energy -94211.312494
O1 -0.00004 0.00013 0.00023
O2 -0.00011 0.00010 0.00054
O3 0.00004 0.00022 0.00042
O4 -0.00006 0.00014 0.00014
O5 0.00004 -0.00002 0.00010
O6 0.00013 0.00012 -0.00001
O7 0.00026 0.00019 0.00006
O8 0.00004 -0.00006 -0.00008
O9 -0.00026 -0.00011 0.00054
O10 -0.00021 -0.00013 0.00022
O11 0.00017 0.00002 0.00050
O12 0.00013 -0.00032 0.00036
O13 0.00002 0.00018 0.00048
O14 -0.00009 0.00005 -0.00021
O15 -0.00010 -0.00008 -0.00051
O16 0.00002 -0.00002 -0.00009
O17 0.00030 0.00022 -0.00083
O18 -0.00011 0.00036 -0.00019
O19 -0.00001 -0.00013 0.00003
O20 -0.15495 0.11664 -0.10521
O21 -0.00154 -0.00064 0.00066
O22 -0.00815 0.00969 -0.02389
O23 0.00207 0.00192 0.00068
O24 0.00055 0.00107 0.00221
O25 -0.00056 0.00049 -0.00098
O26 -0.01817 -0.00781 0.00151
O27 -0.00056 0.00099 0.00066
O28 -0.00207 0.00362 -0.00602
O29 -0.00015 0.00011 -0.00043
O30 0.03651 -0.02789 0.02741
O31 -0.00023 -0.00163 0.00196
O32 0.00122 0.00188 0.00886
P1 0.00030 0.00025 -0.00043
P2 -0.00028 -0.00016 -0.00043
P3 -0.00039 -0.00022 0.00068
P4 0.00052 -0.00020 -0.00150
P5 0.13409 -0.11566 0.09221
P6 0.00197 -0.00278 0.00133
P7 0.00441 0.00133 -0.00741
P8 -0.00035 -0.00012 0.00081
Ca1 0.00606 -0.00089 -0.00166
Ca2 0.01207 0.02470 0.00330
Cu1 -0.00025 0.00001 0.00026
Cu2 -0.00001 0.00003 0.00012
Cu3 -0.00024 -0.00015 -0.00024
Cu4 0.00019 0.00017 -0.00031
Cu5 -0.00009 -0.00012 -0.00044
Cu6 0.00015 0.00013 -0.00108
Cu7 -0.00121 -0.00135 0.00154
Cu8 -0.01104 -0.00500 0.00392
Cu9 -0.00053 0.00015 -0.00015
Cu10 0.00050 0.00058 0.00029

O20 moved by -0.01500 -0.00002 -0.00001; energy -94211.312503
O1 0.00003 -0.00005 -0.00016
O2 -0.00002 -0.00006 0.00018
O3 -0.00009 -0.00002 0.00000
O4 -0.00012 0.00031 -0.00032
O5 -0.00003 -0.00008 -0.00018
O6 0.00024 0.00011 -0.00052
O7 0.00021 0.00012 -0.00022
O8 0.00001 -0.00012 -0.00036
O9 -0.00012 -0.00010 -0.00004
O10 -0.00025 -0.00019 -0.00006
O11 0.00008 -0.00003 0.00021
O12 0.00007 -0.00013 -0.00013
O13 0.00024 -0.00016 0.00093
O14 -0.00017 0.00000 -0.00048
O15 -0.00014 0.00007 -0.00094
O16 0.00012 -0.00003 -0.00061
O17 0.00020 0.00017 -0.00122
O18 -0.00006 0.00045 -0.00093
O19 -0.00014 -0.00029 -0.00033
O20 0.15364 -0.11892 0.10772
O21 0.00103 0.00022 0.00135
O22 0.00908 -0.00986 0.02489
O23 -0.00167 -0.00254 -0.00095
O24 -0.00042 -0.00069 -0.00191
O25 -0.00047 -0.00054 0.00042
O26 0.01804 0.00791 -0.00103
O27 0.00048 -0.00145 -0.00022
O28 0.00232 -0.00368 0.00640
O29 -0.00017 0.00041 -0.00098
O30 -0.03721 0.02931 -0.02889
O31 0.00054 0.00111 -0.00053
O32 -0.00103 -0.00271 -0.00784
P1 0.00029 0.00016 0.00039
P2 -0.00032 -0.00025 0.00045
P3 -0.00041 -0.00027 0.00151
P4 0.00028 0.00070 -0.00071
P5 -0.13238 0.11940 -0.09645
P6 -0.00229 0.00201 0.00052
P7 -0.00370 -0.00090 0.00459
P8 -0.00036 -0.00033 0.00203
Ca1 -0.00593 0.00237 0.00355
Ca2 -0.01198 -0.02703 -0.00533
Cu1 -0.00020 -0.00001 0.00083
Cu2 0.00005 0.00012 0.00042
Cu3 -0.00019 -0.00017 0.00029
Cu4 0.00025 0.00015 0.00024
Cu5 0.00004 -0.00003 -0.00011
Cu6 0.00029 -0.00013 -0.00001
Cu7 0.00021 0.00018 -0.00256
Cu8 0.01138 0.00474 -0.00398
Cu9 0.00027 0.00014 0.00042
Cu10 0.00047 0.00061 0.00062

O20 moved by -0.00531 0.01403 -0.00001; energy -94211.309457
O1 -0.00024 -0.00001 -0.00064
O2 0.00020 0.00006 -0.00095
O3 -0.00010 0.00002 -0.00036
O4 -0.00024 0.00066 -0.00125
O5 -0.00021 -0.00015 -0.00071
O6 0.00044 0.00010 -0.00154
O7 0.00016 0.00002 -0.00075
O8 -0.00005 -0.00021 -0.00089
O9 0.00006 -0.00012 -0.00100
O10 -0.00031 -0.00030 -0.00059
O11 -0.00008 -0.00012 -0.00032
O12 -0.00005 0.00020 -0.00103
O13 -0.00014 0.00071 -0.00051
O14 -0.00033 -0.00010 -0.00102
O15 -0.00030 0.00044 -0.00194
O16 0.00033 -0.00002 -0.00164
O17 -0.00004 0.00011 -0.00168
O18 0.00022 -0.00013 -0.00060
O19 -0.00010 -0.00024 -0.00073
O20 0.17283 -0.53868 0.27537
O21 -0.00031 0.00075 0.00235
O22 0.00292 -0.00189 -0.01825
O23 -0.00073 0.00093 0.00029
O24 0.00058 0.00203 0.00046
O25 -0.00032 0.00104 -0.00331
O26 -0.01258 0.09908 -0.00976
O27 -0.00101 0.00050 0.00004
O28 0.00426 0.00579 -0.01096
O29 -0.00038 0.00051 -0.00163
O30 -0.02884 0.01163 -0.01689
O31 -0.00058 -0.00136 0.00062
O32 0.00516 0.00065 0.00887
P1 0.00028 -0.00004 0.00202
P2 -0.00032 -0.00045 0.00203
P3 -0.00041 -0.00056 0.00315
P4 0.00039 -0.00036 0.00087
P5 -0.16081 0.37624 -0.22950
P6 0.00253 -0.00669 0.00456
P7 0.00233 -0.00137 -0.00591
P8 0.00009 -0.00065 0.00290
Ca1 -0.00310 0.01602 0.01162
Ca2 0.01440 0.02809 -0.01083
Cu1 -0.00010 -0.00001 0.00187
Cu2 0.00014 0.00030 0.00102
Cu3 -0.00007 -0.00019 0.00140
Cu4 0.00036 0.00012 0.00134
Cu5 0.00009 0.00015 0.00048
Cu6 0.00032 0.00000 0.00065
Cu7 0.00026 -0.00230 0.00451
Cu8 0.00333 0.00875 -0.00473
Cu9 -0.00057 0.00050 0.00139
Cu10 0.00067 0.00057 0.00209

O20 moved by 0.00531 -0.01403 0.00001; energy -94211.309612
O1 0.00023 0.00009 0.00070
O2 -0.00032 -0.00002 0.00166
O3 0.00006 0.00018 0.00078
O4 0.00006 -0.00021 0.00106
O5 0.00022 0.00005 0.00063
O6 -0.00007 0.00013 0.00100
O7 0.00031 0.00028 0.00058
O8 0.00010 0.00003 0.00044
O9 -0.00044 -0.00008 0.00149
O10 -0.00015 -0.00003 0.00074
O11 0.00033 0.00011 0.00102
O12 0.00025 -0.00065 0.00125
O13 0.00040 -0.00068 0.00192
O14 0.00007 0.00014 0.00033
O15 0.00006 -0.00045 0.00048
O16 -0.00019 -0.00002 0.00093
O17 0.00054 0.00029 -0.00038
O18 -0.00039 0.00095 -0.00054
O19 -0.00005 -0.00019 0.00043
O20 -0.15809 0.51087 -0.25013
O21 -0.00021 -0.00118 -0.00039
O22 -0.00187 0.00156 0.01919
O23 0.00110 -0.00166 -0.00062
O24 -0.00046 -0.00164 -0.00015
O25 -0.00070 -0.00110 0.00275
O26 0.01205 -0.09546 0.00984
O27 0.00092 -0.00101 0.00041
O28 -0.00413 -0.00577 0.01147
O29 0.00005 0.00001 0.00020
O30 0.02846 -0.01132 0.01601
O31 0.00089 0.00085 0.00078
O32 -0.00498 -0.00137 -0.00783
P1 0.00032 0.00045 -0.00203
P2 -0.00028 0.00004 -0.00199
P3 -0.00039 0.00006 -0.00094
P4 0.00041 0.00088 -0.00306
P5 0.14816 -0.34777 0.20204
P6 -0.00286 0.00606 -0.00277
P7 -0.00157 0.00183 0.00316
P8 -0.00080 0.00020 -0.00003
Ca1 0.00324 -0.01447 -0.00922
Ca2 -0.01586 -0.03196 0.00873
Cu1 -0.00035 0.00001 -0.00077
Cu2 -0.00010 -0.00015 -0.00048
Cu3 -0.00036 -0.00012 -0.00133
Cu4 0.00008 0.00019 -0.00139
Cu5 -0.00013 -0.00031 -0.00102
Cu6 0.00012 -0.00001 -0.00172
Cu7 -0.00124 0.00111 -0.00550
Cu8 -0.00306 -0.00915 0.00454
Cu9 0.00032 -0.00022 -0.00112
Cu10 0.00030 0.00062 -0.00116

O20 moved by -0.00043 -0.00108 0.01495; energy -94211.310902
O1 0.00118 0.00049 0.00357
O2 -0.00143 -0.00005 0.00720
O3 0.00037 0.00066 0.00354
O4 0.00070 -0.00207 0.00602
O5 0.00110 0.00056 0.00354
O6 -0.00118 0.00019 0.00650
O7 0.00064 0.00087 0.00347
O8 0.00046 0.00064 0.00335
O9 -0.00152 0.00000 0.00696
O10 0.00019 0.00057 0.00363
O11 0.00121 0.00062 0.00390
O12 0.00089 -0.00250 0.00620
O13 0.00124 -0.00254 0.00727
O14 0.00096 0.00065 0.00322
O15 0.00066 -0.00229 0.00533
O16 -0.00129 0.00004 0.00642
O17 0.00125 0.00078 0.00262
O18 -0.00050 -0.00094 0.00807
O19 0.00034 0.00067 0.00363
O20 -0.10670 0.26384 -0.35077
O21 0.00077 -0.00024 0.00179
O22 0.00157 -0.04093 0.05805
O23 0.00210 0.00175 -0.00148
O24 -0.00198 -0.00114 0.00269
O25 -0.00160 -0.00090 0.00707
O26 0.00018 -0.00085 -0.03236
O27 -0.00075 0.00335 0.00332
O28 -0.00638 -0.01512 0.01185
O29 0.00056 -0.00218 0.00564
O30 0.01331 -0.02090 -0.01379
O31 0.00144 -0.00016 0.00451
O32 0.00435 0.00445 0.00229
P1 0.00043 0.00147 -0.01079
P2 -0.00019 0.00107 -0.01073
P3 -0.00028 0.00104 -0.00970
P4 0.00044 0.00254 -0.01187
P5 0.09396 -0.20178 0.25918
P6 -0.00048 0.00288 -0.00580
P7 0.00053 0.00211 -0.00510
P8 0.00006 0.00121 -0.01025
Ca1 -0.00246 0.00833 0.03639
Ca2 -0.00186 0.00030 0.03344
Cu1 -0.00097 0.00016 -0.00669
Cu2 -0.00065 -0.00111 -0.00371
Cu3 -0.00096 0.00004 -0.00721
Cu4 -0.00052 0.00035 -0.00725
Cu5 -0.00064 -0.00127 -0.00425
Cu6 -0.00047 -0.00005 -0.00732
Cu7 -0.00325 -0.00017 -0.01453
Cu8 0.00660 -0.00415 0.00371
Cu9 -0.00113 -0.00098 -0.00389
Cu10 -0.00030 0.00072 -0.00689

O20 moved by 0.00043 0.00108 -0.01495; energy -94211.310872
O1 -0.00118 -0.00040 -0.00349
O2 0.00130 0.00010 -0.00647
O3 -0.00041 -0.00045 -0.00310
O4 -0.00088 0.00251 -0.00618
O5 -0.00109 -0.00066 -0.00360
O6 0.00154 0.00004 -0.00701
O7 -0.00017 -0.00056 -0.00362
O8 -0.00041 -0.00082 -0.00378
O9 0.00113 -0.00021 -0.00644
O10 -0.00065 -0.00089 -0.00347
O11 -0.00096 -0.00063 -0.00319
O12 -0.00069 0.00205 -0.00595
O13 -0.00099 0.00258 -0.00588
O14 -0.00122 -0.00061 -0.00390
O15 -0.00091 0.00227 -0.00677
O16 0.00142 -0.00008 -0.00710
O17 -0.00075 -0.00038 -0.00468
O18 0.00034 0.00171 -0.00912
O19 -0.00049 -0.00108 -0.00391
O20 0.11415 -0.28253 0.35648
O21 -0.00125 -0.00016 0.00034
O22 -0.00024 0.04256 -0.05984
O23 -0.00170 -0.00240 0.00103
O24 0.00218 0.00159 -0.00233
O25 0.00059 0.00083 -0.00765
O26 -0.00046 0.00082 0.03290
O27 0.00058 -0.00373 -0.00289
O28 0.00639 0.01475 -0.01126
O29 -0.00088 0.00268 -0.00703
O30 -0.01333 0.02145 0.01380
O31 -0.00114 -0.00044 -0.00302
O32 -0.00432 -0.00533 -0.00114
P1 0.00017 -0.00105 0.01073
P2 -0.00041 -0.00148 0.01071
P3 -0.00052 -0.00154 0.01186
P4 0.00036 -0.00206 0.00964
P5 -0.10128 0.21898 -0.26868
P6 0.00021 -0.00362 0.00779
P7 0.00014 -0.00164 0.00203
P8 -0.00073 -0.00166 0.01304
Ca1 0.00232 -0.00548 -0.03122
Ca2 0.00199 -0.00153 -0.03538
Cu1 0.00053 -0.00015 0.00775
Cu2 0.00069 0.00126 0.00424
Cu3 0.00053 -0.00035 0.00725
Cu4 0.00095 -0.00004 0.00717
Cu5 0.00059 0.00112 0.00370
Cu6 0.00091 0.00005 0.00620
Cu7 0.00233 -0.00101 0.01369
Cu8 -0.00639 0.00387 -0.00425
Cu9 0.00086 0.00128 0.00417
Cu10 0.00127 0.00047 0.00779

O22 moved by 0.01500 0.00002 0.00001; energy -94211.311505
O1 -0.00053 0.00042 -0.00108
O2 0.00032 -0.00010 -0.00118
O3 0.00008 0.00010 -0.00057
O4 -0.00028 0.00077 -0.00157
O5 -0.00026 -0.00020 -0.00090
O6 0.00051 0.00010 -0.00190
O7 0.00011 -0.00002 -0.00095
O8 -0.00008 -0.00027 -0.00109
O9 0.00010 -0.00021 -0.00132
O10 -0.00033 -0.00034 -0.00078
O11 -0.00015 -0.00015 -0.00052
O12 -0.00010 0.00032 -0.00133
O13 -0.00286 0.00098 -0.00136
O14 -0.00039 -0.00013 -0.00120
O15 -0.00031 0.00055 -0.00219
O16 0.00040 -0.00004 -0.00199
O17 -0.00006 0.00006 -0.00195
O18 0.00018 0.00042 -0.00217
O19 -0.00019 -0.00038 -0.00103
O20 -0.00863 -0.00067 0.00032
O21 -0.00138 -0.01476 -0.00045
O22 -0.28750 0.06048 0.16869
O23 0.00009 -0.00084 -0.00175
O24 0.00317 0.00766 -0.00644
O25 -0.00006 -0.00016 -0.00210
O26 -0.00343 0.00024 -0.00874
O27 -0.00026 -0.00063 -0.00098
O28 0.00007 0.00015 -0.00091
O29 -0.00036 0.00080 -0.00218
O30 0.08387 0.00490 -0.02095
O31 0.00240 0.00512 0.00859
O32 0.00602 0.00925 0.00343
P1 0.00027 -0.00010 0.00259
P2 -0.00026 -0.00057 0.00258
P3 -0.00043 -0.00056 0.00371
P4 -0.00023 -0.00084 0.00185
P5 0.14441 -0.01482 -0.14386
P6 -0.00042 0.00023 0.00388
P7 -0.00012 -0.00792 -0.00388
P8 -0.00022 -0.00062 0.00403
Ca1 -0.00010 0.00022 0.00347
Ca2 -0.00223 0.00097 -0.00719
Cu1 -0.00005 -0.00004 0.00229
Cu2 0.00018 0.00036 0.00123
Cu3 -0.00004 -0.00021 0.00179
Cu4 0.00039 0.00011 0.00171
Cu5 0.00018 0.00029 0.00084
Cu6 0.00022 0.00076 0.00016
Cu7 0.02078 -0.00692 0.01813
Cu8 0.04682 -0.04487 -0.00834
Cu9 0.00004 0.00055 0.00125
Cu10 0.00066 0.00055 0.00228

O22 moved by -0.01500 -0.00002 -0.00001; energy -94211.311496
O1 0.00052 -0.00033 0.00114
O2 -0.00045 0.00015 0.00189
O3 -0.00012 0.00010 0.00098
O4 0.00010 -0.00033 0.00138
O5 0.00027 0.00010 0.00082
O6 -0.00015 0.00013 0.00136
O7 0.00035 0.00033 0.00078
O8 0.00013 0.00008 0.00064
O9 -0.00048 0.00001 0.00181
O10 -0.00013 0.00001 0.00094
O11 0.00039 0.00013 0.00122
O12 0.00030 -0.00077 0.00155
O13 0.00309 -0.00095 0.00272
O14 0.00013 0.00017 0.00052
O15 0.00007 -0.00056 0.00073
O16 -0.00026 -0.00001 0.00128
O17 0.00055 0.00033 -0.00011
O18 -0.00034 0.00038 0.00106
O19 0.00004 -0.00004 0.00073
O20 0.00860 0.00076 -0.00087
O21 0.00077 0.01444 0.00246
O22 0.28737 -0.05645 -0.17929
O23 0.00030 0.00017 0.00141
O24 -0.00307 -0.00718 0.00657
O25 -0.00096 0.00011 0.00153
O26 0.00336 0.00040 0.00893
O27 0.00016 0.00017 0.00141
O28 0.00016 -0.00021 0.00127
O29 0.00004 -0.00028 0.00076
O30 -0.08518 -0.00447 0.02211
O31 -0.00205 -0.00563 -0.00726
O32 -0.00579 -0.01020 -0.00240
P1 0.00033 0.00051 -0.00261
P2 -0.00035 0.00016 -0.00255
P3 -0.00037 0.00006 -0.00150
P4 0.00103 0.00135 -0.00404
P5 -0.14667 0.01582 0.15198
P6 0.00009 -0.00095 -0.00201
P7 0.00080 0.00832 0.00114
P8 -0.00048 0.00017 -0.00118
Ca1 0.00016 0.00138 -0.00138
Ca2 0.00217 -0.00265 0.00500
Cu1 -0.00040 0.00004 -0.00119
Cu2 -0.00014 -0.00021 -0.00069
Cu3 -0.00040 -0.00011 -0.00172
Cu4 0.00005 0.00020 -0.00177
Cu5 -0.00022 -0.00044 -0.00137
Cu6 0.00023 -0.00077 -0.00124
Cu7 -0.02098 0.00549 -0.01880
Cu8 -0.04257 0.04067 0.00817
Cu9 -0.00029 -0.00026 -0.00097
Cu10 0.00031 0.00064 -0.00135

O22 moved by -0.00531 0.01403 -0.00001; energy -94211.312094
O1 0.00028 0.00007 0.00054
O2 -0.00026 0.00023 0.00102
O3 0.00011 0.00040 0.00088
O4 -0.00001 -0.00002 0.00054
O5 0.00012 0.00002 0.00034
O6 0.00004 0.00012 0.00044
O7 0.00030 0.00024 0.00029
O8 0.00007 -0.00001 0.00016
O9 -0.00041 -0.00013 0.00092
O10 -0.00018 -0.00008 0.00045
O11 0.00024 0.00006 0.00074
O12 0.00018 -0.00047 0.00077
O13 0.00149 -0.00242 0.00150
O14 -0.00002 0.00009 0.00003
O15 -0.00004 -0.00024 -0.00010
O16 -0.00008 -0.00001 0.00036
O17 0.00040 0.00025 -0.00062
O18 -0.00026 0.00050 0.00003
O19 -0.00001 -0.00014 0.00023
O20 0.01207 0.00204 -0.03902
O21 -0.00442 0.02884 0.00781
O22 0.15337 -0.16283 -0.03035
O23 -0.00016 -0.00042 0.00095
O24 0.00532 0.00189 -0.00024
O25 -0.00079 0.00018 0.00034
O26 -0.01074 0.00269 0.03594
O27 -0.00013 -0.00021 0.00120
O28 0.00062 0.00116 -0.00017
O29 -0.00007 0.00003 -0.00008
O30 -0.04120 -0.01990 0.00744
O31 0.00163 -0.00117 0.00434
O32 0.00769 0.01232 0.00052
P1 0.00031 0.00033 -0.00114
P2 -0.00031 -0.00009 -0.00114
P3 -0.00039 -0.00012 -0.00004
P4 0.00084 -0.00065 -0.00207
P5 -0.05565 0.07215 0.04396
P6 0.00069 -0.00126 -0.00070
P7 -0.00270 -0.00117 -0.00684
P8 -0.00047 -0.00003 0.00034
Ca1 -0.00022 0.00427 0.00100
Ca2 -0.00244 -0.00839 0.00023
Cu1 -0.00029 0.00002 -0.00022
Cu2 -0.00005 -0.00005 -0.00015
Cu3 -0.00029 -0.00013 -0.00072
Cu4 0.00014 0.00018 -0.00079
Cu5 -0.00017 -0.00023 -0.00073
Cu6 0.00025 0.00047 -0.00183
Cu7 -0.01553 0.01569 -0.02699
Cu8 -0.04902 0.05548 0.00132
Cu9 -0.00026 -0.00015 -0.00040
Cu10 0.00042 0.00062 -0.00033

O22 moved by 0.00531 -0.01403 0.00001; energy -94211.312055
O1 -0.00030 0.00002 -0.00049
O2 0.00014 -0.00018 -0.00035
O3 -0.00015 -0.00019 -0.00047
O4 -0.00018 0.00047 -0.00076
O5 -0.00012 -0.00012 -0.00043
O6 0.00033 0.00011 -0.00101
O7 0.00016 0.00007 -0.00047
O8 -0.00002 -0.00017 -0.00062
O9 0.00004 -0.00008 -0.00045
O10 -0.00028 -0.00024 -0.00031
O11 0.00000 -0.00008 -0.00006
O12 0.00002 0.00004 -0.00058
O13 -0.00127 0.00248 -0.00023
O14 -0.00025 -0.00005 -0.00073
O15 -0.00021 0.00024 -0.00139
O16 0.00022 -0.00003 -0.00110
O17 0.00009 0.00014 -0.00146
O18 0.00010 0.00030 -0.00116
O19 -0.00015 -0.00028 -0.00055
O20 -0.01238 -0.00193 0.03900
O21 0.00376 -0.02943 -0.00612
O22 -0.15973 0.16947 0.03210
O23 0.00054 -0.00026 -0.00132
O24 -0.00523 -0.00149 0.00057
O25 -0.00022 -0.00024 -0.00095
O26 0.01046 -0.00198 -0.03489
O27 0.00002 -0.00025 -0.00078
O28 -0.00039 -0.00122 0.00049
O29 -0.00026 0.00050 -0.00136
O30 0.04129 0.02011 -0.00786
O31 -0.00139 0.00073 -0.00292
O32 -0.00741 -0.01299 0.00059
P1 0.00029 0.00007 0.00117
P2 -0.00029 -0.00033 0.00122
P3 -0.00041 -0.00038 0.00229
P4 -0.00003 0.00111 -0.00008
P5 0.05726 -0.07266 -0.04713
P6 -0.00100 0.00054 0.00262
P7 0.00357 0.00168 0.00403
P8 -0.00022 -0.00043 0.00256
Ca1 0.00027 -0.00265 0.00114
Ca2 0.00236 0.00683 -0.00237
Cu1 -0.00015 -0.00002 0.00134
Cu2 0.00010 0.00021 0.00071
Cu3 -0.00014 -0.00019 0.00081
Cu4 0.00030 0.00013 0.00077
Cu5 0.00013 0.00009 0.00021
Cu6 0.00019 -0.00046 0.00076
Cu7 0.01486 -0.01753 0.02554
Cu8 0.05514 -0.06048 -0.00154
Cu9 0.00001 0.00045 0.00070
Cu10 0.00055 0.00057 0.00129

O22 moved by -0.00043 -0.00108 0.01495; energy -94211.309215
O1 0.00158 -0.00004 0.00359
O2 -0.00152 -0.00063 0.00793
O3 0.00046 0.00014 0.00258
O4 0.00077 -0.00225 0.00650
O5 0.00119 0.00060 0.00381
O6 -0.00128 0.00020 0.00701
O7 0.00060 0.00085 0.00371
O8 0.00049 0.00069 0.00363
O9 -0.00155 -0.00001 0.00724
O10 0.00022 0.00061 0.00390
O11 0.00126 0.00063 0.00409
O12 0.00097 -0.00263 0.00659
O13 0.00187 -0.00663 0.00700
O14 0.00105 0.00069 0.00349
O15 0.00073 -0.00246 0.00579
O16 -0.00140 0.00005 0.00694
O17 0.00158 0.00081 0.00302
O18 -0.00115 0.00019 0.00683
O19 0.00043 0.00057 0.00379
O20 -0.02522 -0.02994 0.06006
O21 -0.00215 -0.00188 -0.01057
O22 0.19095 0.03924 -0.58976
O23 0.00069 0.00086 0.00453
O24 -0.01814 -0.01591 -0.00123
O25 -0.00233 -0.00003 0.00801
O26 -0.02177 0.01622 0.02111
O27 0.00081 0.00134 0.00522
O28 -0.00063 -0.00364 0.00737
O29 0.00073 -0.00217 0.00585
O30 -0.02192 -0.00370 -0.01499
O31 0.00991 0.01683 0.00594
O32 0.00184 -0.00098 -0.03061
P1 0.00044 0.00160 -0.01161
P2 -0.00018 0.00120 -0.01139
P3 -0.00027 0.00115 -0.01053
P4 0.00029 0.00642 -0.01156
P5 -0.15162 -0.00094 0.38622
P6 0.00041 -0.00009 -0.01199
P7 0.00015 0.00253 0.03653
P8 -0.00081 0.00152 -0.01026
Ca1 0.00003 -0.00066 -0.01186
Ca2 0.00249 0.00086 0.01515
Cu1 -0.00100 0.00017 -0.00722
Cu2 -0.00069 -0.00120 -0.00402
Cu3 -0.00105 0.00004 -0.00781
Cu4 -0.00057 0.00036 -0.00779
Cu5 -0.00053 -0.00138 -0.00444
Cu6 -0.00038 -0.00002 -0.00629
Cu7 0.02330 -0.01959 0.08111
Cu8 0.01206 0.00123 0.04174
Cu9 -0.00081 -0.00162 -0.00478
Cu10 -0.00032 0.00078 -0.00764

O22 moved by 0.00043 0.00108 -0.01495; energy -94211.309321
O1 -0.00160 0.00013 -0.00351
O2 0.00139 0.00068 -0.00720
O3 -0.00051 0.00006 -0.00214
O4 -0.00095 0.00268 -0.00666
O5 -0.00117 -0.00070 -0.00387
O6 0.00165 0.00003 -0.00751
O7 -0.00013 -0.00054 -0.00386
O8 -0.00043 -0.00087 -0.00406
O9 0.00116 -0.00020 -0.00673
O10 -0.00068 -0.00094 -0.00373
O11 -0.00100 -0.00065 -0.00338
O12 -0.00077 0.00217 -0.00634
O13 -0.00168 0.00671 -0.00572
O14 -0.00130 -0.00065 -0.00417
O15 -0.00097 0.00244 -0.00723
O16 0.00153 -0.00009 -0.00761
O17 -0.00108 -0.00041 -0.00507
O18 0.00098 0.00061 -0.00791
O19 -0.00058 -0.00099 -0.00408
O20 0.02433 0.02856 -0.05816
O21 0.00175 0.00148 0.01282
O22 -0.16498 -0.04397 0.56791
O23 -0.00031 -0.00153 -0.00488
O24 0.01851 0.01649 0.00138
O25 0.00130 -0.00003 -0.00856
O26 0.02082 -0.01491 -0.02002
O27 -0.00092 -0.00179 -0.00476
O28 0.00084 0.00354 -0.00698
O29 -0.00104 0.00268 -0.00724
O30 0.02149 0.00399 0.01410
O31 -0.00982 -0.01764 -0.00462
O32 -0.00156 0.00012 0.03184
P1 0.00016 -0.00117 0.01154
P2 -0.00042 -0.00161 0.01137
P3 -0.00052 -0.00165 0.01268
P4 0.00051 -0.00596 0.00932
P5 0.13109 0.00389 -0.35865
P6 -0.00071 -0.00062 0.01381
P7 0.00044 -0.00201 -0.03958
P8 0.00011 -0.00196 0.01306
Ca1 0.00003 0.00225 0.01386
Ca2 -0.00249 -0.00237 -0.01699
Cu1 0.00055 -0.00017 0.00828
Cu2 0.00073 0.00135 0.00454
Cu3 0.00061 -0.00035 0.00784
Cu4 0.00101 -0.00005 0.00770
Cu5 0.00048 0.00122 0.00388
Cu6 0.00081 0.00003 0.00515
Cu7 -0.02621 0.02139 -0.09107
Cu8 -0.01231 -0.00100 -0.04246
Cu9 0.00055 0.00190 0.00504
Cu10 0.00129 0.00041 0.00853

O23 moved by 0.01500 0.00002 0.00001; energy -94211.312505
O1 0.00007 0.00009 0.00029
O2 -0.00016 0.00003 0.00084
O3 0.00001 0.00015 0.00046
O4 -0.00003 0.00006 0.00034
O5 0.00006 0.00003 0.00024
O6 0.00008 0.00013 0.00019
O7 0.00026 0.00021 0.00017
O8 0.00001 -0.00002 0.00020
O9 -0.00029 -0.00010 0.00073
O10 -0.00019 -0.00011 0.00033
O11 0.00020 0.00004 0.00060
O12 0.00016 -0.00038 0.00055
O13 0.00019 -0.00014 0.00114
O14 -0.00005 0.00007 -0.00008
O15 -0.00012 0.00021 -0.00036
O16 -0.00003 0.00003 0.00013
O17 0.00289 -0.00025 0.00130
O18 0.00091 0.00411 -0.00586
O19 0.00149 -0.00007 0.00038
O20 0.00173 -0.00025 0.00171
O21 -0.00016 -0.00017 0.00130
O22 0.00041 -0.00039 0.00074
O23 -0.15307 -0.07395 -0.04953
O24 0.00010 0.00027 0.00043
O25 -0.00376 -0.01277 -0.02272
O26 0.00461 -0.00009 -0.00064
O27 0.04891 0.05288 0.04153
O28 -0.01791 -0.02050 -0.00150
O29 -0.00052 -0.00031 -0.00129
O30 0.00023 0.00023 -0.00020
O31 0.00020 -0.00044 0.00114
O32 0.00017 -0.00038 0.00114
P1 0.00029 0.00030 -0.00077
P2 -0.00029 -0.00012 -0.00075
P3 -0.00039 -0.00044 0.00017
P4 0.00041 0.00034 -0.00187
P5 -0.00118 0.00250 -0.00141
P6 0.09527 0.04575 0.03364
P7 0.00037 0.00035 -0.00224
P8 -0.00451 0.00249 0.00123
Ca1 0.02591 0.00932 0.00729
Ca2 0.00520 0.00018 -0.00201
Cu1 -0.00018 0.00001 0.00000
Cu2 -0.00003 -0.00001 -0.00003
Cu3 -0.00027 -0.00014 -0.00048
Cu4 0.00017 0.00017 -0.00055
Cu5 -0.00007 -0.00016 -0.00055
Cu6 0.00017 0.00001 -0.00105
Cu7 -0.00054 -0.00061 -0.00099
Cu8 0.00017 -0.00023 -0.00058
Cu9 -0.00773 -0.00632 -0.00478
Cu10 0.00087 -0.00158 0.00202

O23 moved by -0.01500 -0.00002 -0.00001; energy -94211.312489
O1 -0.00009 0.00000 -0.00023
O2 0.00004 0.00002 -0.00015
O3 -0.00005 0.00005 -0.00006
O4 -0.00015 0.00039 -0.00054
O5 -0.00006 -0.00013 -0.00033
O6 0.00029 0.00010 -0.00075
O7 0.00020 0.00010 -0.00035
O8 0.00004 -0.00016 -0.00065
O9 -0.00009 -0.00011 -0.00026
O10 -0.00027 -0.00022 -0.00019
O11 0.00004 -0.00005 0.00009
O12 0.00004 -0.00005 -0.00034
O13 0.00007 0.00018 0.00025
O14 -0.00022 -0.00003 -0.00062
O15 -0.00013 -0.00021 -0.00112
O16 0.00018 -0.00008 -0.00086
O17 -0.00240 0.00066 -0.00336
O18 -0.00112 -0.00338 0.00495
O19 -0.00162 -0.00033 -0.00066
O20 -0.00201 0.00028 -0.00218
O21 -0.00034 -0.00024 0.00073
O22 0.00062 0.00044 -0.00020
O23 0.15556 0.07611 0.04979
O24 0.00005 0.00013 -0.00013
O25 0.00298 0.01243 0.02195
O26 -0.00501 0.00078 0.00087
O27 -0.04829 -0.05229 -0.04011
O28 0.01826 0.01930 0.00181
O29 0.00018 0.00080 -0.00012
O30 -0.00017 0.00023 -0.00025
O31 0.00010 -0.00009 0.00027
O32 -0.00001 -0.00041 -0.00005
P1 0.00031 0.00011 0.00079
P2 -0.00031 -0.00030 0.00082
P3 -0.00041 -0.00007 0.00206
P4 0.00039 0.00015 -0.00029
P5 0.00155 -0.00178 -0.00035
P6 -0.09691 -0.04808 -0.03284
P7 0.00034 0.00010 -0.00057
P8 0.00389 -0.00295 0.00153
Ca1 -0.02751 -0.00850 -0.00539
Ca2 -0.00527 -0.00178 -0.00026
Cu1 -0.00027 -0.00001 0.00111
Cu2 0.00007 0.00017 0.00058
Cu3 -0.00016 -0.00017 0.00057
Cu4 0.00027 0.00014 0.00051
Cu5 0.00003 0.00001 0.00003
Cu6 0.00027 -0.00001 -0.00001
Cu7 -0.00042 -0.00058 0.00010
Cu8 0.00008 -0.00005 0.00032
Cu9 0.00730 0.00664 0.00504
Cu10 0.00012 0.00274 -0.00100

O23 moved by -0.00531 0.01403 -0.00001; energy -94211.310582
O1 0.00015 0.00013 0.00053
O2 -0.00025 0.00003 0.00130
O3 0.00004 0.00020 0.00071
O4 0.00002 -0.00009 0.00075
O5 0.00020 -0.00005 0.00044
O6 0.00001 0.00013 0.00064
O7 0.00029 0.00026 0.00041
O8 0.00010 -0.00005 0.00009
O9 -0.00038 -0.00009 0.00118
O10 -0.00018 -0.00007 0.00057
O11 0.00028 0.00008 0.00085
O12 0.00021 -0.00054 0.00096
O13 0.00024 -0.00030 0.00155
O14 0.00002 0.00010 0.00014
O15 0.00016 -0.00076 0.00038
O16 -0.00012 -0.00010 0.00063
O17 -0.00076 0.00065 -0.00462
O18 0.00355 0.00237 -0.00637
O19 -0.00133 -0.00174 -0.00064
O20 0.00131 0.00224 0.00125
O21 0.00000 -0.00015 0.00154
O22 0.00007 -0.00009 0.00121
O23 -0.01825 -0.44826 -0.20835
O24 0.00018 0.00022 0.00063
O25 0.00065 0.00670 0.02259
O26 -0.00230 -0.00171 -0.00015
O27 0.00708 -0.00647 0.00491
O28 -0.00090 0.10314 0.00662
O29 0.00020 0.00198 -0.00087
O30 -0.00049 -0.00107 0.00211
O31 0.00029 -0.00050 0.00144
O32 -0.00022 0.00002 0.00057
P1 0.00031 0.00039 -0.00149
P2 -0.00028 -0.00003 -0.00148
P3 -0.00041 0.00049 -0.00027
P4 0.00041 0.00043 -0.00261
P5 0.00256 0.00300 -0.00422
P6 0.01299 0.34327 0.16997
P7 -0.00007 0.00059 -0.00260
P8 0.00120 -0.00015 0.00521
Ca1 -0.00646 -0.00006 0.00484
Ca2 -0.00186 0.00390 0.00869
Cu1 -0.00031 -0.00002 -0.00026
Cu2 -0.00005 -0.00009 -0.00028
Cu3 -0.00032 -0.00013 -0.00097
Cu4 0.00011 0.00018 -0.00104
Cu5 -0.00011 -0.00024 -0.00082
Cu6 0.00013 0.00002 -0.00154
Cu7 -0.00056 -0.00057 -0.00157
Cu8 -0.00005 -0.00088 -0.00126
Cu9 0.00308 -0.00974 0.00268
Cu10 -0.00018 0.00345 -0.00399

O23 moved by 0.00531 -0.01403 0.00001; energy -94211.310693
O1 -0.00016 -0.00004 -0.00046
O2 0.00013 0.00002 -0.00058
O3 -0.00008 0.00000 -0.00029
O4 -0.00020 0.00053 -0.00093
O5 -0.00019 -0.00004 -0.00052
O6 0.00036 0.00010 -0.00117
O7 0.00017 0.00005 -0.00057
O8 -0.00005 -0.00014 -0.00053
O9 0.00000 -0.00011 -0.00069
O10 -0.00028 -0.00025 -0.00041
O11 -0.00003 -0.00009 -0.00014
O12 -0.00001 0.00010 -0.00074
O13 0.00002 0.00033 -0.00014
O14 -0.00028 -0.00006 -0.00083
O15 -0.00041 0.00075 -0.00184
O16 0.00026 0.00005 -0.00134
O17 0.00126 -0.00026 0.00261
O18 -0.00370 -0.00156 0.00528
O19 0.00117 0.00132 0.00034
O20 -0.00153 -0.00212 -0.00168
O21 -0.00050 -0.00025 0.00051
O22 0.00094 0.00015 -0.00063
O23 0.01184 0.42378 0.19120
O24 -0.00003 0.00018 -0.00031
O25 -0.00158 -0.00683 -0.02274
O26 0.00191 0.00238 0.00054
O27 -0.00756 0.00541 -0.00475
O28 0.00124 -0.09993 -0.00623
O29 -0.00052 -0.00147 -0.00055
O30 0.00058 0.00155 -0.00256
O31 0.00001 -0.00004 -0.00001
O32 0.00037 -0.00081 0.00053
P1 0.00029 0.00002 0.00146
P2 -0.00032 -0.00038 0.00151
P3 -0.00039 -0.00099 0.00247
P4 0.00038 0.00006 0.00040
P5 -0.00224 -0.00240 0.00235
P6 -0.00701 -0.32278 -0.15129
P7 0.00076 -0.00014 -0.00024
P8 -0.00192 -0.00030 -0.00236
Ca1 0.00711 0.00131 -0.00279
Ca2 0.00179 -0.00523 -0.01088
Cu1 -0.00013 0.00002 0.00135
Cu2 0.00009 0.00025 0.00082
Cu3 -0.00011 -0.00018 0.00103
Cu4 0.00032 0.00013 0.00098
Cu5 0.00007 0.00009 0.00028
Cu6 0.00031 -0.00002 0.00045
Cu7 -0.00041 -0.00062 0.00065
Cu8 0.00031 0.00059 0.00098
Cu9 -0.00323 0.01017 -0.00248
Cu10 0.00115 -0.00225 0.00491

O23 moved by -0.00043 -0.00108 0.01495; energy -94211.312121
O1 0.00086 0.00053 0.00288
O2 -0.00115 0.00008 0.00575
O3 0.00032 0.00069 0.00307
O4 0.00054 -0.00160 0.00476
O5 0.00091 0.00043 0.00279
O6 -0.00091 0.00018 0.00510
O7 0.00057 0.00074 0.00275
O8 0.00035 0.00047 0.00266
O9 -0.00128 -0.00004 0.00563
O10 0.00010 0.00041 0.00291
O11 0.00099 0.00049 0.00319
O12 0.00073 -0.00205 0.00497
O13 0.00074 -0.00179 0.00549
O14 0.00074 0.00052 0.00249
O15 0.00050 -0.00199 0.00399
O16 -0.00102 0.00002 0.00506
O17 0.00242 0.00092 0.00300
O18 -0.00522 -0.00016 -0.00230
O19 0.00021 -0.00063 0.00150
O20 0.00049 0.00068 -0.00153
O21 0.00072 0.00023 0.00403
O22 -0.00102 0.00067 0.00490
O23 -0.03998 -0.19898 -0.22072
O24 0.00052 0.00084 0.00315
O25 -0.00951 0.03511 0.02249
O26 -0.00104 -0.00014 0.00356
O27 0.02129 0.02346 -0.00867
O28 0.00246 -0.01703 -0.03354
O29 0.00178 -0.00049 0.00359
O30 -0.00125 0.00173 0.00553
O31 0.00076 -0.00215 0.00566
O32 -0.00081 -0.00051 0.00658
P1 0.00040 0.00121 -0.00858
P2 -0.00020 0.00080 -0.00857
P3 -0.00032 0.00084 -0.00750
P4 0.00050 0.00124 -0.00970
P5 0.00463 -0.00321 -0.00945
P6 0.02795 0.14840 0.20981
P7 0.00018 0.00154 -0.01029
P8 -0.00569 0.00028 -0.00225
Ca1 -0.00096 0.00109 0.03538
Ca2 -0.00044 0.00973 -0.00514
Cu1 -0.00069 0.00018 -0.00516
Cu2 -0.00050 -0.00087 -0.00289
Cu3 -0.00080 0.00000 -0.00572
Cu4 -0.00037 0.00031 -0.00579
Cu5 -0.00055 -0.00102 -0.00344
Cu6 -0.00036 0.00014 -0.00631
Cu7 -0.00102 -0.00046 -0.00631
Cu8 -0.00106 -0.00183 -0.00375
Cu9 0.00466 -0.00159 0.00306
Cu10 -0.00017 0.00260 -0.00811

O23 moved by 0.00043 0.00108 -0.01495; energy -94211.312135
O1 -0.00088 -0.00045 -0.00283
O2 0.00102 -0.00003 -0.00505
O3 -0.00037 -0.00049 -0.00266
O4 -0.00072 0.00205 -0.00496
O5 -0.00090 -0.00053 -0.00288
O6 0.00128 0.00005 -0.00565
O7 -0.00011 -0.00043 -0.00292
O8 -0.00030 -0.00065 -0.00311
O9 0.00090 -0.00017 -0.00515
O10 -0.00057 -0.00074 -0.00276
O11 -0.00075 -0.00051 -0.00250
O12 -0.00053 0.00161 -0.00476
O13 -0.00048 0.00182 -0.00409
O14 -0.00100 -0.00048 -0.00319
O15 -0.00075 0.00199 -0.00547
O16 0.00116 -0.00006 -0.00578
O17 -0.00191 -0.00052 -0.00502
O18 0.00498 0.00090 0.00116
O19 -0.00037 0.00020 -0.00182
O20 -0.00072 -0.00060 0.00126
O21 -0.00122 -0.00063 -0.00199
O22 0.00205 -0.00063 -0.00431
O23 0.03874 0.18860 0.21791
O24 -0.00037 -0.00044 -0.00284
O25 0.00802 -0.03410 -0.02212
O26 0.00068 0.00080 -0.00325
O27 -0.02118 -0.02378 0.00868
O28 -0.00232 0.01632 0.03389
O29 -0.00209 0.00102 -0.00503
O30 0.00137 -0.00130 -0.00603
O31 -0.00046 0.00163 -0.00425
O32 0.00097 -0.00027 -0.00554
P1 0.00020 -0.00080 0.00859
P2 -0.00041 -0.00121 0.00862
P3 -0.00048 -0.00134 0.00973
P4 0.00030 -0.00074 0.00753
P5 -0.00437 0.00401 0.00757
P6 -0.02663 -0.14026 -0.20553
P7 0.00051 -0.00109 0.00749
P8 0.00494 -0.00076 0.00518
Ca1 0.00130 0.00062 -0.03345
Ca2 0.00038 -0.01116 0.00261
Cu1 0.00025 -0.00018 0.00627
Cu2 0.00054 0.00103 0.00344
Cu3 0.00037 -0.00031 0.00580
Cu4 0.00081 0.00000 0.00575
Cu5 0.00051 0.00087 0.00291
Cu6 0.00080 -0.00014 0.00525
Cu7 0.00005 -0.00073 0.00541
Cu8 0.00133 0.00154 0.00348
Cu9 -0.00478 0.00190 -0.00264
Cu10 0.00114 -0.00139 0.00901

O27 moved by 0.01500 0.00002 0.00001; energy -94211.309091
O1 0.00020 0.00016 0.00069
O2 -0.00031 0.00004 0.00160
O3 0.00006 0.00024 0.00087
O4 0.00005 -0.00020 0.00104
O5 0.00015 0.00016 0.00066
O6 -0.00008 0.00013 0.00096
O7 0.00031 0.00029 0.00057
O8 0.00011 0.00013 0.00062
O9 -0.00044 -0.00009 0.00149
O10 -0.00014 -0.00002 0.00073
O11 0.00032 0.00011 0.00101
O12 0.00024 -0.00064 0.00123
O13 0.00027 -0.00040 0.00181
O14 0.00008 0.00014 0.00032
O15 -0.00015 0.00002 0.00014
O16 -0.00018 0.00008 0.00086
O17 0.00088 0.00143 0.00077
O18 -0.00532 -0.00501 -0.00375
O19 0.00318 0.00029 0.00075
O20 -0.00063 -0.00117 -0.00094
O21 -0.00005 -0.00011 0.00170
O22 0.00030 -0.00013 0.00114
O23 0.04831 0.02538 0.02397
O24 0.00018 0.00037 0.00087
O25 0.08344 -0.01211 -0.01989
O26 0.00000 -0.00016 -0.00116
O27 -0.60010 -0.04236 -0.12456
O28 0.03669 -0.01643 0.01305
O29 -0.00114 -0.00111 0.00089
O30 -0.00063 0.00051 0.00107
O31 0.00027 -0.00072 0.00188
O32 -0.00007 -0.00050 0.00211
P1 0.00031 0.00044 -0.00200
P2 -0.00028 0.00002 -0.00197
P3 -0.00034 -0.00061 -0.00102
P4 0.00042 0.00048 -0.00309
P5 0.00156 0.00129 -0.00252
P6 0.40489 0.02482 0.08988
P7 0.00040 0.00053 -0.00356
P8 -0.00422 0.00374 -0.00169
Ca1 0.00968 -0.00713 0.00186
Ca2 0.00061 -0.00006 -0.00645
Cu1 -0.00033 0.00014 -0.00097
Cu2 -0.00012 -0.00015 -0.00048
Cu3 -0.00035 -0.00012 -0.00130
Cu4 0.00009 0.00020 -0.00135
Cu5 -0.00014 -0.00030 -0.00100
Cu6 0.00008 0.00003 -0.00187
Cu7 -0.00061 -0.00058 -0.00177
Cu8 -0.00025 -0.00054 -0.00105
Cu9 0.02131 0.03109 0.02202
Cu10 0.00152 -0.00156 0.00582

O27 moved by -0.01500 -0.00002 -0.00001; energy -94211.308835
O1 -0.00021 -0.00007 -0.00063
O2 0.00019 0.00001 -0.00090
O3 -0.00010 -0.00004 -0.00046
O4 -0.00024 0.00065 -0.00123
O5 -0.00014 -0.00026 -0.00074
O6 0.00045 0.00010 -0.00151
O7 0.00015 0.00002 -0.00074
O8 -0.00006 -0.00031 -0.00107
O9 0.00006 -0.00012 -0.00101
O10 -0.00032 -0.00030 -0.00058
O11 -0.00008 -0.00012 -0.00031
O12 -0.00004 0.00020 -0.00102
O13 -0.00001 0.00044 -0.00041
O14 -0.00034 -0.00010 -0.00102
O15 -0.00009 -0.00003 -0.00160
O16 0.00032 -0.00012 -0.00158
O17 -0.00039 -0.00083 -0.00277
O18 0.00526 0.00550 0.00250
O19 -0.00337 -0.00074 -0.00108
O20 0.00041 0.00128 0.00059
O21 -0.00044 -0.00030 0.00034
O22 0.00072 0.00019 -0.00057
O23 -0.04895 -0.02712 -0.02526
O24 -0.00002 0.00004 -0.00056
O25 -0.08564 0.01218 0.02060
O26 -0.00041 0.00083 0.00152
O27 0.65151 0.04332 0.13523
O28 -0.03700 0.01692 -0.01331
O29 0.00084 0.00164 -0.00233
O30 0.00074 -0.00007 -0.00154
O31 0.00003 0.00019 -0.00046
O32 0.00023 -0.00028 -0.00104
P1 0.00029 -0.00003 0.00200
P2 -0.00033 -0.00044 0.00202
P3 -0.00046 0.00012 0.00324
P4 0.00037 0.00002 0.00091
P5 -0.00127 -0.00060 0.00067
P6 -0.45537 -0.02781 -0.09917
P7 0.00029 -0.00008 0.00074
P8 0.00351 -0.00429 0.00462
Ca1 -0.00973 0.00852 -0.00003
Ca2 -0.00069 -0.00155 0.00445
Cu1 -0.00012 -0.00014 0.00208
Cu2 0.00017 0.00030 0.00103
Cu3 -0.00008 -0.00020 0.00137
Cu4 0.00035 0.00012 0.00131
Cu5 0.00010 0.00014 0.00047
Cu6 0.00036 -0.00003 0.00080
Cu7 -0.00036 -0.00061 0.00087
Cu8 0.00052 0.00025 0.00078
Cu9 -0.02003 -0.02916 -0.02023
Cu10 -0.00058 0.00279 -0.00500

O27 moved by -0.00531 0.01403 -0.00001; energy -94211.311958
O1 0.00011 0.00011 0.00042
O2 -0.00021 0.00003 0.00108
O3 0.00002 0.00018 0.00059
O4 -0.00001 -0.00002 0.00056
O5 0.00012 -0.00003 0.00035
O6 0.00005 0.00013 0.00046
O7 0.00028 0.00023 0.00030
O8 0.00011 -0.00002 -0.00001
O9 -0.00034 -0.00009 0.00097
O10 -0.00019 -0.00009 0.00046
O11 0.00024 0.00006 0.00073
O12 0.00019 -0.00047 0.00077
O13 0.00022 -0.00023 0.00136
O14 -0.00002 0.00009 0.00004
O15 0.00005 -0.00037 0.00004
O16 -0.00007 -0.00005 0.00037
O17 0.00121 -0.00006 -0.00367
O18 -0.01384 0.03320 0.01183
O19 -0.00117 0.00093 0.00176
O20 0.00120 0.00167 0.00347
O21 -0.00007 -0.00014 0.00144
O22 0.00021 -0.00004 0.00143
O23 0.03215 0.00312 0.01560
O24 0.00012 0.00025 0.00052
O25 -0.02591 -0.01423 0.00214
O26 -0.00027 -0.00080 0.00197
O27 0.18122 -0.17244 -0.04037
O28 -0.04012 0.00718 -0.02532
O29 -0.00042 0.00045 -0.00030
O30 0.00056 -0.00003 0.00027
O31 0.00026 -0.00047 0.00131
O32 -0.00005 -0.00023 0.00096
P1 0.00032 0.00034 -0.00117
P2 -0.00029 -0.00007 -0.00114
P3 -0.00035 0.00015 0.00002
P4 0.00041 0.00040 -0.00226
P5 -0.00050 0.00081 -0.00373
P6 -0.13978 0.07488 -0.01225
P7 0.00016 0.00042 -0.00243
P8 0.00562 -0.00138 -0.00067
Ca1 -0.01313 0.02090 0.02088
Ca2 -0.00073 0.00265 0.00234
Cu1 -0.00039 -0.00003 -0.00021
Cu2 -0.00005 -0.00005 -0.00016
Cu3 -0.00030 -0.00014 -0.00074
Cu4 0.00014 0.00018 -0.00080
Cu5 -0.00009 -0.00020 -0.00070
Cu6 0.00015 0.00001 -0.00131
Cu7 -0.00057 -0.00058 -0.00133
Cu8 0.00025 -0.00038 -0.00065
Cu9 0.01441 0.04283 0.02597
Cu10 -0.00091 0.00147 -0.00122

O27 moved by 0.00531 -0.01403 0.00001; energy -94211.311945
O1 -0.00013 -0.00002 -0.00036
O2 0.00009 0.00002 -0.00039
O3 -0.00007 0.00002 -0.00018
O4 -0.00018 0.00047 -0.00076
O5 -0.00012 -0.00006 -0.00044
O6 0.00032 0.00010 -0.00101
O7 0.00019 0.00007 -0.00047
O8 -0.00006 -0.00016 -0.00043
O9 -0.00004 -0.00011 -0.00049
O10 -0.00027 -0.00024 -0.00031
O11 0.00000 -0.00008 -0.00004
O12 0.00001 0.00003 -0.00056
O13 0.00004 0.00027 0.00004
O14 -0.00025 -0.00005 -0.00073
O15 -0.00030 0.00036 -0.00152
O16 0.00021 0.00001 -0.00109
O17 -0.00071 0.00045 0.00168
O18 0.01366 -0.03181 -0.01234
O19 0.00102 -0.00131 -0.00200
O20 -0.00145 -0.00158 -0.00394
O21 -0.00042 -0.00026 0.00060
O22 0.00081 0.00010 -0.00087
O23 -0.03171 -0.00364 -0.01596
O24 0.00003 0.00016 -0.00022
O25 0.02509 0.01387 -0.00259
O26 -0.00013 0.00147 -0.00163
O27 -0.18176 0.17596 0.04203
O28 0.03949 -0.00732 0.02509
O29 0.00009 0.00004 -0.00111
O30 -0.00047 0.00049 -0.00072
O31 0.00004 -0.00006 0.00010
O32 0.00021 -0.00056 0.00011
P1 0.00028 0.00007 0.00117
P2 -0.00031 -0.00035 0.00119
P3 -0.00045 -0.00066 0.00220
P4 0.00039 0.00010 0.00008
P5 0.00084 -0.00015 0.00191
P6 0.13822 -0.07789 0.01358
P7 0.00054 0.00003 -0.00039
P8 -0.00624 0.00098 0.00340
Ca1 0.01424 -0.02184 -0.02060
Ca2 0.00068 -0.00422 -0.00444
Cu1 -0.00006 0.00003 0.00131
Cu2 0.00009 0.00021 0.00071
Cu3 -0.00014 -0.00018 0.00082
Cu4 0.00030 0.00014 0.00076
Cu5 0.00005 0.00005 0.00017
Cu6 0.00030 -0.00002 0.00024
Cu7 -0.00039 -0.00061 0.00043
Cu8 0.00001 0.00010 0.00039
Cu9 -0.01345 -0.04210 -0.02466
Cu10 0.00186 -0.00030 0.00221

O27 moved by -0.00043 -0.00108 0.01495; energy -94211.312524
O1 0.00064 0.00040 0.00213
O2 -0.00087 0.00006 0.00434
O3 0.00023 0.00053 0.00232
O4 0.00037 -0.00112 0.00349
O5 0.00059 0.00035 0.00212
O6 -0.00063 0.00016 0.00366
O7 0.00048 0.00058 0.00201
O8 0.00029 0.00039 0.00194
O9 -0.00099 -0.00005 0.00422
O10 0.00002 0.00026 0.00217
O11 0.00076 0.00036 0.00245
O12 0.00056 -0.00157 0.00370
O13 0.00059 -0.00133 0.00426
O14 0.00052 0.00039 0.00176
O15 0.00027 -0.00114 0.00258
O16 -0.00074 0.00006 0.00361
O17 0.00119 -0.00316 -0.00322
O18 -0.00449 0.01244 -0.00958
O19 0.00183 -0.00266 0.00193
O20 0.00025 -0.00005 0.00270
O21 0.00053 0.00015 0.00328
O22 -0.00065 0.00064 0.00515
O23 0.03558 0.01827 -0.00864
O24 0.00036 0.00061 0.00228
O25 -0.02484 0.00173 -0.01454
O26 -0.00017 0.00292 0.00602
O27 -0.10964 -0.07779 -0.16062
O28 0.02902 -0.00646 -0.01204
O29 -0.00045 0.00045 0.00114
O30 0.00134 0.00125 0.00224
O31 0.00067 -0.00157 0.00427
O32 -0.00061 -0.00042 0.00426
P1 0.00036 0.00095 -0.00634
P2 -0.00022 0.00053 -0.00632
P3 -0.00027 0.00027 -0.00525
P4 0.00047 0.00101 -0.00745
P5 -0.00034 -0.00264 -0.00864
P6 0.06185 0.00379 0.13122
P7 -0.00008 0.00118 -0.00768
P8 -0.00380 0.00468 0.00143
Ca1 -0.00581 0.01893 0.02991
Ca2 -0.00041 -0.00090 -0.00647
Cu1 -0.00056 0.00022 -0.00382
Cu2 -0.00038 -0.00064 -0.00209
Cu3 -0.00065 -0.00004 -0.00422
Cu4 -0.00021 0.00027 -0.00428
Cu5 -0.00041 -0.00078 -0.00261
Cu6 -0.00020 0.00009 -0.00478
Cu7 -0.00092 -0.00046 -0.00494
Cu8 -0.00006 -0.00104 -0.00279
Cu9 0.01884 0.02900 0.04770
Cu10 0.00079 0.00091 -0.00402

O27 moved by 0.00043 0.00108 -0.01495; energy -94211.312527
O1 -0.00065 -0.00031 -0.00207
O2 0.00074 -0.00001 -0.00362
O3 -0.00027 -0.00032 -0.00189
O4 -0.00056 0.00157 -0.00367
O5 -0.00058 -0.00045 -0.00220
O6 0.00099 0.00007 -0.00419
O7 -0.00002 -0.00027 -0.00217
O8 -0.00024 -0.00057 -0.00237
O9 0.00061 -0.00015 -0.00372
O10 -0.00048 -0.00059 -0.00201
O11 -0.00052 -0.00038 -0.00174
O12 -0.00036 0.00112 -0.00347
O13 -0.00033 0.00136 -0.00285
O14 -0.00077 -0.00035 -0.00244
O15 -0.00052 0.00113 -0.00403
O16 0.00088 -0.00010 -0.00431
O17 -0.00061 0.00358 0.00119
O18 0.00438 -0.01164 0.00826
O19 -0.00192 0.00221 -0.00222
O20 -0.00048 0.00012 -0.00304
O21 -0.00102 -0.00055 -0.00123
O22 0.00167 -0.00060 -0.00457
O23 -0.03540 -0.01935 0.00859
O24 -0.00021 -0.00020 -0.00196
O25 0.02357 -0.00184 0.01389
O26 -0.00020 -0.00231 -0.00577
O27 0.10664 0.07635 0.15894
O28 -0.02914 0.00662 0.01254
O29 0.00011 0.00009 -0.00255
O30 -0.00126 -0.00080 -0.00267
O31 -0.00037 0.00103 -0.00284
O32 0.00077 -0.00036 -0.00316
P1 0.00024 -0.00054 0.00631
P2 -0.00038 -0.00095 0.00634
P3 -0.00053 -0.00077 0.00743
P4 0.00033 -0.00051 0.00524
P5 0.00068 0.00341 0.00676
P6 -0.06004 -0.00430 -0.12782
P7 0.00078 -0.00073 0.00483
P8 0.00301 -0.00511 0.00154
Ca1 0.00613 -0.01795 -0.02786
Ca2 0.00040 -0.00069 0.00436
Cu1 0.00012 -0.00021 0.00489
Cu2 0.00042 0.00079 0.00263
Cu3 0.00022 -0.00027 0.00427
Cu4 0.00065 0.00004 0.00421
Cu5 0.00037 0.00062 0.00207
Cu6 0.00064 -0.00010 0.00369
Cu7 -0.00005 -0.00073 0.00401
Cu8 0.00032 0.00075 0.00251
Cu9 -0.01796 -0.02710 -0.04708
Cu10 0.00020 0.00027 0.00499

O29 moved by 0.01500 0.00002 0.00001; energy -94211.312702
O1 0.00012 0.00011 0.00045
O2 -0.00022 0.00003 0.00116
O3 0.00003 0.00019 0.00063
O4 -0.00011 -0.00030 0.00106
O5 0.00056 0.00110 -0.00051
O6 -0.00300 0.00060 0.00174
O7 0.00029 0.00026 0.00033
O8 0.01599 0.00284 0.00340
O9 -0.00034 -0.00008 0.00102
O10 -0.00014 0.00015 0.00054
O11 0.00024 0.00009 0.00076
O12 0.00015 -0.00049 0.00074
O13 0.00022 -0.00025 0.00141
O14 -0.00017 0.00019 0.00003
O15 -0.00442 0.00190 -0.00777
O16 0.00008 0.00021 -0.00112
O17 0.03035 -0.03160 0.02540
O18 -0.00984 0.00807 -0.01708
O19 -0.00414 0.01752 -0.00121
O20 -0.00010 -0.00018 0.00054
O21 -0.00010 -0.00014 0.00146
O22 0.00030 0.00005 0.00119
O23 -0.00017 -0.00009 0.00178
O24 0.00013 0.00029 0.00058
O25 0.00172 0.00241 0.00983
O26 -0.00014 0.00050 0.00080
O27 -0.00104 -0.00088 -0.00015
O28 -0.00027 -0.00096 0.00140
O29 -0.12699 0.03504 -0.09172
O30 0.00017 0.00039 0.00032
O31 0.00025 -0.00053 0.00142
O32 -0.00004 -0.00041 0.00133
P1 0.00122 -0.00039 -0.00177
P2 -0.00028 -0.00015 -0.00121
P3 -0.00076 -0.00340 0.00308
P4 0.00042 0.00040 -0.00237
P5 0.00022 0.00026 -0.00238
P6 0.00347 0.00161 -0.00353
P7 0.00029 0.00042 -0.00268
P8 0.08057 -0.05148 0.04121
Ca1 0.00034 0.00050 0.00037
Ca2 -0.00002 -0.00073 -0.00230
Cu1 0.01215 0.00213 0.01988
Cu2 -0.00043 0.00050 0.00025
Cu3 -0.00034 -0.00010 -0.00086
Cu4 0.00020 0.00017 -0.00045
Cu5 -0.00011 -0.00021 -0.00073
Cu6 0.00014 0.00002 -0.00138
Cu7 -0.00057 -0.00057 -0.00134
Cu8 0.00006 -0.00033 -0.00067
Cu9 -0.00943 -0.00469 0.00317
Cu10 0.01351 0.02004 0.01390

O29 moved by -0.01500 -0.00002 -0.00001; energy -94211.312708
O1 -0.00013 -0.00003 -0.00037
O2 0.00009 0.00002 -0.00043
O3 -0.00007 0.00002 -0.00020
O4 -0.00007 0.00073 -0.00121
O5 -0.00053 -0.00120 0.00041
O6 0.00331 -0.00039 -0.00214
O7 0.00017 0.00005 -0.00048
O8 -0.01587 -0.00291 -0.00353
O9 -0.00004 -0.00012 -0.00051
O10 -0.00032 -0.00047 -0.00037
O11 0.00001 -0.00010 -0.00005
O12 0.00005 0.00004 -0.00050
O13 0.00004 0.00028 0.00001
O14 -0.00009 -0.00014 -0.00071
O15 0.00417 -0.00182 0.00623
O16 0.00006 -0.00023 0.00042
O17 -0.03055 0.03288 -0.02816
O18 0.00959 -0.00746 0.01622
O19 0.00374 -0.01841 0.00100
O20 -0.00013 0.00027 -0.00087
O21 -0.00039 -0.00027 0.00059
O22 0.00071 0.00000 -0.00058
O23 0.00054 -0.00059 -0.00212
O24 0.00002 0.00012 -0.00026
O25 -0.00273 -0.00253 -0.01049
O26 -0.00024 0.00015 -0.00045
O27 0.00094 0.00042 0.00056
O28 0.00051 0.00090 -0.00103
O29 0.12640 -0.03270 0.09039
O30 -0.00007 0.00006 -0.00075
O31 0.00006 -0.00001 0.00002
O32 0.00020 -0.00038 -0.00023
P1 -0.00060 0.00079 0.00170
P2 -0.00032 -0.00026 0.00121
P3 -0.00005 0.00281 -0.00086
P4 0.00038 0.00011 0.00014
P5 0.00011 0.00046 0.00047
P6 -0.00378 -0.00236 0.00539
P7 0.00040 0.00005 -0.00019
P8 -0.07996 0.05031 -0.03797
Ca1 -0.00030 0.00112 0.00165
Ca2 -0.00002 -0.00087 0.00021
Cu1 -0.01285 -0.00226 -0.01902
Cu2 0.00047 -0.00033 0.00029
Cu3 -0.00009 -0.00021 0.00090
Cu4 0.00024 0.00014 0.00037
Cu5 0.00006 0.00006 0.00018
Cu6 0.00030 -0.00002 0.00027
Cu7 -0.00040 -0.00061 0.00040
Cu8 0.00020 0.00004 0.00038
Cu9 0.00921 0.00494 -0.00275
Cu10 -0.01234 -0.02006 -0.01319

O29 moved by -0.00531 0.01403 -0.00001; energy -94211.310462
O1 -0.00036 -0.00016 -0.00115
O2 0.00038 0.00000 -0.00189
O3 -0.00016 -0.00014 -0.00097
O4 -0.00011 0.00138 -0.00244
O5 -0.00204 0.00079 0.00215
O6 0.00210 -0.00215 -0.00734
O7 0.00008 -0.00010 -0.00123
O8 -0.00642 -0.00238 0.00321
O9 0.00026 -0.00013 -0.00197
O10 -0.00011 -0.00093 -0.00130
O11 -0.00023 -0.00022 -0.00082
O12 -0.00015 0.00057 -0.00188
O13 -0.00013 0.00077 -0.00129
O14 -0.00001 -0.00027 -0.00124
O15 0.00307 0.02066 -0.01673
O16 -0.00027 0.00122 -0.00264
O17 -0.03047 0.02849 -0.02346
O18 0.00469 0.00377 -0.02097
O19 0.00612 0.08055 -0.00528
O20 -0.00026 0.00032 -0.00272
O21 -0.00067 -0.00039 -0.00023
O22 0.00110 -0.00003 -0.00230
O23 -0.00021 0.00111 -0.00149
O24 -0.00008 -0.00003 -0.00104
O25 0.00376 0.00013 0.01254
O26 -0.00037 -0.00003 -0.00187
O27 -0.00099 -0.00029 0.00043
O28 -0.00103 -0.00129 -0.00029
O29 0.08069 -0.42963 0.22623
O30 -0.00042 -0.00020 -0.00169
O31 -0.00013 0.00047 -0.00128
O32 0.00042 -0.00037 -0.00165
P1 -0.00212 0.00047 0.00428
P2 -0.00035 -0.00060 0.00354
P3 0.00395 -0.00507 -0.00034
P4 0.00035 -0.00018 0.00247
P5 0.00023 0.00053 0.00340
P6 0.00462 -0.00203 -0.00138
P7 0.00053 -0.00031 0.00213
P8 -0.06898 0.28097 -0.14643
Ca1 0.00059 -0.00022 0.00698
Ca2 0.00001 -0.00092 0.00203
Cu1 -0.00357 0.01565 -0.01236
Cu2 0.00018 -0.00096 0.00041
Cu3 0.00007 -0.00023 0.00244
Cu4 0.00063 0.00010 0.00186
Cu5 0.00020 0.00031 0.00104
Cu6 0.00046 -0.00005 0.00183
Cu7 -0.00024 -0.00065 0.00203
Cu8 0.00028 0.00038 0.00137
Cu9 0.00090 0.01105 -0.00188
Cu10 0.00422 0.00029 -0.01084

O29 moved by 0.00531 -0.01403 0.00001; energy -94211.310582
O1 0.00035 0.00024 0.00119
O2 -0.00051 0.00004 0.00257
O3 0.00012 0.00034 0.00137
O4 -0.00008 -0.00092 0.00223
O5 0.00205 -0.00099 -0.00225
O6 -0.00174 0.00242 0.00689
O7 0.00038 0.00040 0.00105
O8 0.00626 0.00203 -0.00376
O9 -0.00063 -0.00008 0.00243
O10 -0.00035 0.00060 0.00144
O11 0.00047 0.00020 0.00151
O12 0.00035 -0.00100 0.00208
O13 0.00038 -0.00073 0.00268
O14 -0.00026 0.00031 0.00054
O15 -0.00345 -0.02097 0.01590
O16 0.00040 -0.00130 0.00196
O17 0.03004 -0.02770 0.02057
O18 -0.00464 -0.00310 0.01977
O19 -0.00564 -0.07855 0.00485
O20 0.00003 -0.00023 0.00232
O21 0.00017 -0.00002 0.00226
O22 -0.00007 0.00008 0.00285
O23 0.00058 -0.00177 0.00111
O24 0.00023 0.00044 0.00134
O25 -0.00469 -0.00005 -0.01304
O26 -0.00002 0.00067 0.00217
O27 0.00088 -0.00018 -0.00004
O28 0.00125 0.00123 0.00061
O29 -0.07333 0.40543 -0.20745
O30 0.00051 0.00065 0.00122
O31 0.00043 -0.00100 0.00268
O32 -0.00025 -0.00042 0.00271
P1 0.00272 -0.00006 -0.00423
P2 -0.00025 0.00019 -0.00346
P3 -0.00473 0.00490 0.00254
P4 0.00044 0.00067 -0.00461
P5 0.00009 0.00019 -0.00520
P6 -0.00488 0.00130 0.00328
P7 0.00017 0.00075 -0.00492
P8 0.06261 -0.25664 0.13027
Ca1 -0.00054 0.00182 -0.00486
Ca2 -0.00005 -0.00068 -0.00405
Cu1 0.00316 -0.01604 0.01297
Cu2 -0.00012 0.00112 0.00013
Cu3 -0.00050 -0.00009 -0.00234
Cu4 -0.00020 0.00021 -0.00189
Cu5 -0.00024 -0.00046 -0.00156
Cu6 -0.00001 0.00005 -0.00288
Cu7 -0.00073 -0.00054 -0.00291
Cu8 -0.00002 -0.00066 -0.00163
Cu9 -0.00111 -0.01072 0.00218
Cu10 -0.00502 -0.00135 0.01141

O29 moved by -0.00043 -0.00108 0.01495; energy -94211.310688
O1 0.00092 0.00056 0.00305
O2 -0.00122 0.00007 0.00611
O3 0.00034 0.00072 0.00324
O4 0.00018 -0.00215 0.00574
O5 -0.00103 0.00695 0.00358
O6 -0.00146 0.00056 0.00623
O7 0.00061 0.00081 0.00291
O8 0.00938 0.00659 0.00158
O9 -0.00134 -0.00001 0.00592
O10 0.00022 0.00091 0.00316
O11 0.00102 0.00057 0.00336
O12 0.00069 -0.00217 0.00510
O13 0.00079 -0.00192 0.00583
O14 0.00052 0.00075 0.00248
O15 -0.00723 -0.02148 -0.00044
O16 -0.00040 0.00063 0.00273
O17 0.01683 -0.02723 -0.00874
O18 -0.00669 -0.04381 0.05088
O19 -0.00182 -0.00753 -0.02339
O20 0.00017 -0.00084 0.00626
O21 0.00083 0.00028 0.00424
O22 -0.00099 0.00016 0.00695
O23 -0.00034 -0.00084 0.00409
O24 0.00048 0.00081 0.00324
O25 0.00685 0.00661 0.00415
O26 0.00025 0.00128 0.00532
O27 0.00167 0.00085 0.00220
O28 0.00146 0.00049 0.00398
O29 -0.09007 0.22073 -0.38354
O30 0.00124 0.00134 0.00352
O31 0.00086 -0.00216 0.00584
O32 -0.00078 -0.00047 0.00618
P1 0.00289 0.00005 -0.01086
P2 -0.00018 0.00067 -0.00904
P3 -0.00011 -0.01131 0.00111
P4 0.00051 0.00135 -0.01024
P5 -0.00001 -0.00007 -0.01197
P6 -0.00303 0.00018 -0.00447
P7 -0.00011 0.00160 -0.01053
P8 0.03945 -0.13713 0.19898
Ca1 -0.00171 0.00161 -0.01054
Ca2 -0.00011 -0.00067 -0.00907
Cu1 0.02010 -0.00139 0.11537
Cu2 -0.00206 -0.00010 -0.00098
Cu3 -0.00092 0.00009 -0.00618
Cu4 -0.00029 0.00044 -0.00523
Cu5 -0.00060 -0.00107 -0.00362
Cu6 -0.00039 0.00013 -0.00663
Cu7 -0.00112 -0.00044 -0.00685
Cu8 -0.00027 -0.00148 -0.00401
Cu9 0.00704 -0.00564 0.00241
Cu10 0.00896 0.01215 0.04054

O29 moved by 0.00043 0.00108 -0.01495; energy -94211.310731
O1 -0.00093 -0.00047 -0.00299
O2 0.00109 -0.00002 -0.00539
O3 -0.00038 -0.00051 -0.00282
O4 -0.00036 0.00258 -0.00590
O5 0.00096 -0.00692 -0.00360
O6 0.00186 -0.00040 -0.00662
O7 -0.00015 -0.00051 -0.00308
O8 -0.00935 -0.00676 -0.00210
O9 0.00095 -0.00019 -0.00542
O10 -0.00068 -0.00123 -0.00299
O11 -0.00077 -0.00059 -0.00266
O12 -0.00049 0.00173 -0.00486
O13 -0.00053 0.00195 -0.00442
O14 -0.00078 -0.00070 -0.00316
O15 0.00678 0.02099 -0.00093
O16 0.00055 -0.00069 -0.00346
O17 -0.01653 0.02778 0.00705
O18 0.00711 0.04612 -0.05409
O19 0.00154 0.00701 0.02324
O20 -0.00040 0.00092 -0.00661
O21 -0.00132 -0.00069 -0.00219
O22 0.00201 -0.00011 -0.00636
O23 0.00073 0.00019 -0.00442
O24 -0.00032 -0.00040 -0.00292
O25 -0.00804 -0.00682 -0.00476
O26 -0.00064 -0.00063 -0.00498
O27 -0.00179 -0.00132 -0.00174
O28 -0.00124 -0.00059 -0.00360
O29 0.08942 -0.23240 0.37677
O30 -0.00114 -0.00088 -0.00397
O31 -0.00056 0.00162 -0.00440
O32 0.00094 -0.00032 -0.00508
P1 -0.00226 0.00035 0.01077
P2 -0.00042 -0.00109 0.00906
P3 -0.00063 0.01080 0.00121
P4 0.00028 -0.00084 0.00804
P5 0.00033 0.00079 0.01009
P6 0.00274 -0.00090 0.00625
P7 0.00081 -0.00114 0.00767
P8 -0.04296 0.14887 -0.20011
Ca1 0.00178 -0.00001 0.01262
Ca2 0.00007 -0.00093 0.00699
Cu1 -0.01760 0.00029 -0.10396
Cu2 0.00207 0.00027 0.00153
Cu3 0.00048 -0.00040 0.00623
Cu4 0.00073 -0.00013 0.00517
Cu5 0.00056 0.00092 0.00308
Cu6 0.00083 -0.00014 0.00554
Cu7 0.00015 -0.00074 0.00592
Cu8 0.00053 0.00119 0.00373
Cu9 -0.00737 0.00596 -0.00225
Cu10 -0.00763 -0.01083 -0.03917

P1 moved by 0.01500 0.00002 0.00001; energy -94211.307222
O1 0.00008 0.00008 0.00015
O2 -0.00071 0.00025 0.00019
O3 -0.00004 0.00005 0.00023
O4 0.08181 -0.04661 0.04699
O5 -0.00375 0.00334 -0.00641
O6 0.13295 -0.01995 -0.12712
O7 -0.00393 -0.00133 0.00603
O8 -0.00813 -0.00269 -0.00662
O9 -0.00033 0.00070 0.00143
O10 0.11197 0.13220 0.07725
O11 0.00176 0.00071 -0.00075
O12 -0.00024 0.00424 0.00079
O13 0.00024 0.00004 0.00073
O14 0.41267 -0.01164 0.07352
O15 0.00339 0.00547 -0.00133
O16 0.00199 -0.00500 -0.00337
O17 0.00062 -0.00024 -0.00125
O18 -0.00013 -0.00016 -0.00013
O19 -0.00010 -0.00065 -0.00097
O20 -0.00011 0.00003 -0.00006
O21 -0.00022 -0.00020 0.00108
O22 0.00048 0.00003 0.00042
O23 0.00018 -0.00033 -0.00008
O24 0.00008 0.00021 0.00022
O25 -0.00046 -0.00002 -0.00018
O26 -0.00019 0.00034 0.00026
O27 -0.00004 -0.00021 0.00027
O28 0.00013 -0.00005 0.00028
O29 0.00073 -0.00196 0.00170
O30 0.00007 0.00025 -0.00015
O31 0.00017 -0.00031 0.00082
O32 0.00006 -0.00040 0.00065
P1 -0.84912 -0.04647 -0.05621
P2 -0.00099 -0.00373 -0.00846
P3 0.00367 -0.01211 0.01739
P4 -0.00004 0.00033 -0.00089
P5 0.00016 0.00035 -0.00114
P6 -0.00017 -0.00038 0.00073
P7 0.00034 0.00028 -0.00159
P8 -0.00076 0.00291 0.00173
Ca1 0.00000 0.00081 0.00085
Ca2 -0.00002 -0.00080 -0.00119
Cu1 -0.00232 0.00968 -0.01633
Cu2 0.07233 0.01682 0.01119
Cu3 0.00570 -0.00432 0.00638
Cu4 0.03960 -0.01907 -0.01727
Cu5 0.00042 0.00007 0.00006
Cu6 0.00019 0.00003 -0.00083
Cu7 -0.00049 -0.00060 -0.00057
Cu8 0.00012 -0.00017 -0.00021
Cu9 0.00003 0.00014 0.00013
Cu10 0.00035 0.00008 0.00161

P1 moved by -0.01500 -0.00002 -0.00001; energy -94211.306936
O1 -0.00010 0.00001 -0.00010
O2 0.00060 -0.00021 0.00056
O3 0.00000 0.00015 0.00019
O4 -0.08364 0.04794 -0.04772
O5 0.00363 -0.00370 0.00627
O6 -0.13049 0.01947 0.11768
O7 0.00445 0.00164 -0.00642
O8 0.00817 0.00251 0.00622
O9 -0.00004 -0.00093 -0.00100
O10 -0.11537 -0.13097 -0.07619
O11 -0.00156 -0.00075 0.00146
O12 0.00041 -0.00482 -0.00061
O13 0.00001 -0.00001 0.00067
O14 -0.46537 0.01416 -0.08661
O15 -0.00366 -0.00549 -0.00008
O16 -0.00183 0.00510 0.00290
O17 -0.00014 0.00064 -0.00082
O18 -0.00003 0.00097 -0.00099
O19 -0.00005 0.00023 0.00067
O20 -0.00012 0.00007 -0.00032
O21 -0.00027 -0.00021 0.00095
O22 0.00054 0.00002 0.00015
O23 0.00020 -0.00034 -0.00028
O24 0.00007 0.00020 0.00009
O25 -0.00055 -0.00004 -0.00041
O26 -0.00020 0.00030 0.00005
O27 -0.00006 -0.00026 0.00016
O28 0.00010 -0.00002 0.00006
O29 -0.00109 0.00251 -0.00318
O30 0.00002 0.00020 -0.00031
O31 0.00013 -0.00022 0.00059
O32 0.00010 -0.00039 0.00042
P1 0.90505 0.04280 0.07791
P2 0.00053 0.00346 0.00869
P3 -0.00430 0.01174 -0.01536
P4 0.00086 0.00016 -0.00130
P5 0.00016 0.00037 -0.00070
P6 -0.00015 -0.00033 0.00116
P7 0.00036 0.00018 -0.00122
P8 0.00007 -0.00339 0.00113
Ca1 0.00005 0.00080 0.00125
Ca2 -0.00002 -0.00080 -0.00086
Cu1 0.00202 -0.00978 0.01738
Cu2 -0.07288 -0.01743 -0.01135
Cu3 -0.00633 0.00400 -0.00635
Cu4 -0.03904 0.02019 0.01724
Cu5 -0.00049 -0.00022 -0.00059
Cu6 0.00026 -0.00004 -0.00023
Cu7 -0.00048 -0.00059 -0.00034
Cu8 0.00014 -0.00012 -0.00005
Cu9 -0.00029 0.00016 0.00016
Cu10 0.00062 0.00112 -0.00069

P1 moved by -0.00531 0.01403 -0.00001; energy -94211.307078
O1 -0.00035 0.00040 0.00043
O2 -0.00080 -0.00141 0.00621
O3 0.00003 0.00086 0.00100
O4 -0.08052 0.25688 -0.12991
O5 0.00692 -0.00153 0.00874
O6 -0.07409 0.07125 0.07093
O7 0.00470 0.00674 -0.00047
O8 0.00663 0.00221 0.00181
O9 0.00056 0.00102 -0.00151
O10 0.07254 0.34416 0.16882
O11 0.00074 0.00625 -0.00248
O12 -0.00263 -0.00741 -0.01109
O13 -0.00016 -0.00106 0.00266
O14 -0.17449 0.08495 -0.02450
O15 0.00013 -0.00483 0.00189
O16 -0.00899 -0.00459 0.00254
O17 0.00021 0.00068 -0.00033
O18 -0.00021 0.00080 0.00029
O19 -0.00003 0.00023 0.00121
O20 -0.00008 -0.00017 0.00094
O21 -0.00008 -0.00007 0.00161
O22 0.00023 0.00004 0.00153
O23 0.00028 -0.00012 0.00075
O24 0.00018 0.00036 0.00071
O25 -0.00087 -0.00004 0.00098
O26 -0.00011 0.00053 0.00109
O27 0.00016 -0.00002 0.00092
O28 0.00015 -0.00026 0.00132
O29 -0.00105 0.00112 -0.00176
O30 0.00025 0.00044 0.00046
O31 0.00020 -0.00063 0.00147
O32 -0.00007 -0.00038 0.00154
P1 0.26260 -0.83639 -0.08054
P2 -0.00339 -0.01486 0.00990
P3 -0.01310 0.00952 -0.00448
P4 0.00345 -0.00093 -0.00523
P5 0.00017 0.00026 -0.00293
P6 -0.00015 -0.00046 -0.00106
P7 0.00028 0.00028 -0.00304
P8 -0.00023 -0.00250 -0.00055
Ca1 0.00003 0.00080 -0.00047
Ca2 -0.00003 -0.00080 -0.00256
Cu1 0.00488 -0.00499 0.00699
Cu2 -0.03014 0.00178 0.00565
Cu3 -0.01103 0.01440 -0.03129
Cu4 0.03889 0.07559 0.00477
Cu5 -0.00148 0.00168 0.00224
Cu6 0.00016 0.00009 -0.00064
Cu7 -0.00069 -0.00050 -0.00174
Cu8 0.00003 -0.00038 -0.00083
Cu9 -0.00032 -0.00009 -0.00057
Cu10 0.00067 0.00110 -0.00148

P1 moved by 0.00531 -0.01403 0.00001; energy -94211.307016
O1 0.00034 -0.00031 -0.00038
O2 0.00068 0.00146 -0.00541
O3 -0.00007 -0.00065 -0.00059
O4 0.08743 -0.28213 0.14927
O5 -0.00690 0.00128 -0.00866
O6 0.07432 -0.06959 -0.07204
O7 -0.00430 -0.00648 0.00021
O8 -0.00656 -0.00230 -0.00218
O9 -0.00093 -0.00125 0.00199
O10 -0.06171 -0.32465 -0.15412
O11 -0.00047 -0.00631 0.00312
O12 0.00290 0.00693 0.01147
O13 0.00041 0.00109 -0.00127
O14 0.17009 -0.08710 0.02300
O15 -0.00035 0.00472 -0.00331
O16 0.00926 0.00472 -0.00300
O17 0.00028 -0.00028 -0.00174
O18 0.00005 0.00001 -0.00141
O19 -0.00013 -0.00065 -0.00150
O20 -0.00016 0.00027 -0.00132
O21 -0.00042 -0.00034 0.00043
O22 0.00079 0.00001 -0.00097
O23 0.00010 -0.00055 -0.00111
O24 -0.00003 0.00004 -0.00041
O25 -0.00015 -0.00002 -0.00157
O26 -0.00028 0.00012 -0.00077
O27 -0.00027 -0.00044 -0.00049
O28 0.00008 0.00019 -0.00097
O29 0.00070 -0.00057 0.00028
O30 -0.00016 0.00001 -0.00092
O31 0.00010 0.00009 -0.00005
O32 0.00023 -0.00040 -0.00047
P1 -0.27605 0.84412 0.04714
P2 0.00276 0.01457 -0.00981
P3 0.01218 -0.01004 0.00623
P4 -0.00265 0.00143 0.00305
P5 0.00015 0.00046 0.00109
P6 -0.00017 -0.00026 0.00296
P7 0.00041 0.00017 0.00022
P8 -0.00046 0.00200 0.00342
Ca1 0.00003 0.00080 0.00257
Ca2 -0.00001 -0.00080 0.00052
Cu1 -0.00523 0.00484 -0.00586
Cu2 0.03041 -0.00124 -0.00532
Cu3 0.01065 -0.01517 0.03169
Cu4 -0.03895 -0.07575 -0.00449
Cu5 0.00144 -0.00181 -0.00277
Cu6 0.00027 -0.00009 -0.00043
Cu7 -0.00027 -0.00069 0.00083
Cu8 0.00023 0.00010 0.00057
Cu9 0.00006 0.00039 0.00086
Cu10 0.00030 0.00010 0.00240

P1 moved by -0.00043 -0.00108 0.01495; energy -94211.307359
O1 -0.00172 -0.00085 -0.00533
O2 0.00245 0.00032 -0.00883
O3 -0.00087 -0.00096 -0.00510
O4 0.04965 -0.15632 0.20018
O5 -0.00238 0.00051 0.00301
O6 -0.12177 0.01413 0.31757
O7 0.00089 -0.00167 -0.00313
O8 0.00318 0.00654 0.00076
O9 0.00195 -0.00131 -0.00821
O10 0.05501 0.17794 0.19031
O11 0.00030 -0.00364 -0.00659
O12 0.00245 -0.00085 0.00123
O13 -0.00100 0.00345 -0.00838
O14 0.07978 0.01366 0.11845
O15 -0.00547 -0.00614 -0.00276
O16 -0.00449 -0.00710 0.03998
O17 -0.00187 -0.00029 -0.00653
O18 0.00147 0.00097 -0.01076
O19 -0.00066 -0.00086 -0.00513
O20 -0.00053 0.00206 -0.01090
O21 -0.00211 -0.00107 -0.00459
O22 0.00314 -0.00023 -0.01133
O23 -0.00058 -0.00222 -0.00899
O24 -0.00063 -0.00087 -0.00525
O25 0.00207 -0.00032 -0.01171
O26 -0.00098 -0.00159 -0.00867
O27 -0.00205 -0.00225 -0.00636
O28 -0.00032 0.00195 -0.01050
O29 -0.00188 0.00419 -0.01138
O30 -0.00195 -0.00179 -0.00681
O31 -0.00106 0.00303 -0.00819
O32 0.00159 -0.00025 -0.00934
P1 -0.05125 -0.02034 -0.84128
P2 -0.00872 0.00857 0.01711
P3 0.01661 0.00019 -0.01274
P4 0.00047 -0.00171 0.01507
P5 0.00030 0.00127 0.01810
P6 0.00010 0.00054 0.01986
P7 0.00112 -0.00210 0.01452
P8 0.00081 -0.00510 0.01733
Ca1 0.00018 0.00078 0.01578
Ca2 0.00011 -0.00081 0.01364
Cu1 -0.00312 -0.00574 0.04245
Cu2 -0.02912 0.02608 -0.02391
Cu3 0.00468 -0.01699 0.02332
Cu4 0.00997 -0.02953 -0.05661
Cu5 0.00211 0.00255 0.00555
Cu6 0.00114 -0.00028 0.00997
Cu7 0.00063 -0.00088 0.01074
Cu8 0.00087 0.00221 0.00661
Cu9 0.00043 0.00252 0.00692
Cu10 0.00108 0.00060 0.01081

P1 moved by 0.00043 0.00108 -0.01495; energy -94211.307249
O1 0.00171 0.00094 0.00539
O2 -0.00256 -0.00029 0.00960
O3 0.00082 0.00116 0.00552
O4 -0.04602 0.14426 -0.19570
O5 0.00236 -0.00077 -0.00323
O6 0.14117 -0.01898 -0.34629
O7 -0.00038 0.00194 0.00300
O8 -0.00317 -0.00674 -0.00127
O9 -0.00232 0.00107 0.00876
O10 -0.05303 -0.17190 -0.19046
O11 0.00002 0.00357 0.00723
O12 -0.00218 0.00026 -0.00058
O13 0.00126 -0.00342 0.00979
O14 -0.07846 -0.01380 -0.11751
O15 0.00526 0.00622 0.00133
O16 0.00478 0.00715 -0.04074
O17 0.00236 0.00069 0.00447
O18 -0.00163 -0.00017 0.00965
O19 0.00050 0.00044 0.00483
O20 0.00030 -0.00198 0.01055
O21 0.00162 0.00066 0.00664
O22 -0.00211 0.00028 0.01192
O23 0.00097 0.00155 0.00864
O24 0.00079 0.00128 0.00557
O25 -0.00310 0.00026 0.01114
O26 0.00059 0.00223 0.00900
O27 0.00196 0.00179 0.00680
O28 0.00055 -0.00203 0.01086
O29 0.00153 -0.00368 0.00990
O30 0.00204 0.00224 0.00637
O31 0.00137 -0.00357 0.00963
O32 -0.00143 -0.00054 0.01044
P1 0.02406 0.03299 0.86372
P2 0.00786 -0.00865 -0.01706
P3 -0.01736 -0.00084 0.01503
P4 0.00034 0.00221 -0.01727
P5 0.00002 -0.00055 -0.01996
P6 -0.00041 -0.00127 -0.01801
P7 -0.00043 0.00256 -0.01737
P8 -0.00150 0.00466 -0.01449
Ca1 -0.00012 0.00082 -0.01370
Ca2 -0.00015 -0.00079 -0.01572
Cu1 0.00299 0.00583 -0.04203
Cu2 0.02924 -0.02614 0.02479
Cu3 -0.00493 0.01623 -0.02299
Cu4 -0.00932 0.02962 0.05606
Cu5 -0.00212 -0.00266 -0.00609
Cu6 -0.00070 0.00027 -0.01106
Cu7 -0.00160 -0.00031 -0.01166
Cu8 -0.00061 -0.00250 -0.00690
Cu9 -0.00069 -0.00224 -0.00664
Cu10 -0.00012 0.00059 -0.00990

P3 moved by 0.01500 0.00002 0.00001; energy -94211.306919
O1 -0.00001 0.00004 0.00004
O2 0.00001 0.00003 0.00042
O3 -0.00007 0.00008 0.00025
O4 0.00343 0.00570 -0.00076
O5 0.46706 -0.01585 0.08735
O6 0.00201 -0.00505 -0.00337
O7 0.00021 -0.00029 -0.00089
O8 0.11606 0.13131 0.07715
O9 -0.00022 -0.00060 0.00068
O10 -0.00839 -0.00270 -0.00639
O11 0.00051 -0.00045 0.00012
O12 0.00103 -0.00252 0.00258
O13 0.00015 0.00001 0.00077
O14 -0.00377 0.00367 -0.00665
O15 0.08294 -0.04709 0.04637
O16 0.13110 -0.01922 -0.11847
O17 0.00188 0.00095 -0.00216
O18 -0.00016 0.00125 0.00066
O19 -0.00474 -0.00188 0.00622
O20 -0.00011 0.00003 -0.00005
O21 -0.00022 -0.00020 0.00109
O22 0.00048 0.00003 0.00042
O23 0.00020 -0.00034 -0.00010
O24 0.00008 0.00021 0.00021
O25 -0.00115 0.00020 -0.00041
O26 -0.00018 0.00034 0.00027
O27 0.00001 -0.00015 0.00036
O28 0.00024 0.00000 0.00023
O29 -0.00051 0.00483 -0.00012
O30 0.00007 0.00025 -0.00015
O31 0.00017 -0.00031 0.00083
O32 0.00006 -0.00040 0.00066
P1 0.00420 -0.01184 0.01635
P2 -0.00076 0.00289 0.00028
P3 -0.90722 -0.04313 -0.07869
P4 0.00041 0.00028 -0.00119
P5 0.00016 0.00035 -0.00116
P6 -0.00063 -0.00038 0.00104
P7 0.00034 0.00028 -0.00160
P8 -0.00101 -0.00376 -0.00694
Ca1 -0.00002 0.00082 0.00075
Ca2 -0.00002 -0.00079 -0.00119
Cu1 0.03884 -0.01939 -0.01670
Cu2 0.07298 0.01758 0.01193
Cu3 -0.00035 -0.00069 0.00123
Cu4 -0.00213 0.01001 -0.01683
Cu5 0.00013 -0.00007 -0.00025
Cu6 0.00018 -0.00001 -0.00070
Cu7 -0.00050 -0.00060 -0.00058
Cu8 0.00012 -0.00017 -0.00022
Cu9 0.00032 0.00025 0.00053
Cu10 0.00677 -0.00348 0.00672

P3 moved by -0.01500 -0.00002 -0.00001; energy -94211.307208
O1 0.00000 0.00004 0.00003
O2 -0.00014 0.00001 0.00031
O3 0.00003 0.00013 0.00017
O4 -0.00358 -0.00524 0.00054
O5 -0.41452 0.01307 -0.07487
O6 -0.00167 0.00514 0.00260
O7 0.00026 0.00060 0.00073
O8 -0.11309 -0.13315 -0.07856
O9 -0.00016 0.00039 -0.00016
O10 0.00794 0.00237 0.00651
O11 -0.00025 0.00043 0.00058
O12 -0.00080 0.00204 -0.00229
O13 0.00011 0.00002 0.00066
O14 0.00365 -0.00336 0.00603
O15 -0.08155 0.04616 -0.04727
O16 -0.13304 0.01988 0.12667
O17 -0.00134 -0.00053 0.00009
O18 -0.00001 -0.00042 -0.00170
O19 0.00453 0.00146 -0.00629
O20 -0.00012 0.00005 -0.00029
O21 -0.00027 -0.00021 0.00097
O22 0.00053 0.00002 0.00018
O23 0.00018 -0.00033 -0.00024
O24 0.00007 0.00020 0.00011
O25 0.00012 -0.00025 -0.00019
O26 -0.00020 0.00031 0.00007
O27 -0.00010 -0.00030 0.00009
O28 0.00000 -0.00007 0.00014
O29 0.00021 -0.00417 -0.00125
O30 0.00003 0.00021 -0.00029
O31 0.00013 -0.00023 0.00061
O32 0.00009 -0.00039 0.00045
P1 -0.00377 0.01213 -0.01621
P2 0.00015 -0.00328 -0.00028
P3 0.85104 0.04706 0.05903
P4 0.00038 0.00022 -0.00103
P5 0.00016 0.00037 -0.00074
P6 0.00028 -0.00033 0.00081
P7 0.00036 0.00019 -0.00127
P8 0.00017 0.00317 0.00958
Ca1 0.00007 0.00079 0.00130
Ca2 -0.00002 -0.00081 -0.00090
Cu1 -0.03941 0.01860 0.01777
Cu2 -0.07235 -0.01668 -0.01069
Cu3 -0.00009 0.00037 -0.00117
Cu4 0.00242 -0.00959 0.01682
Cu5 -0.00017 -0.00008 -0.00029
Cu6 0.00026 0.00001 -0.00040
Cu7 -0.00047 -0.00059 -0.00036
Cu8 0.00014 -0.00012 -0.00007
Cu9 -0.00056 0.00004 -0.00026
Cu10 -0.00561 0.00468 -0.00577

P3 moved by -0.00531 0.01403 -0.00001; energy -94211.307034
O1 0.00019 0.00015 0.00065
O2 -0.00038 -0.00001 0.00152
O3 0.00008 0.00025 0.00080
O4 0.00015 -0.00443 0.00251
O5 -0.17171 0.08749 -0.02405
O6 -0.00899 -0.00455 0.00224
O7 0.00028 0.00061 0.00125
O8 0.06171 0.32164 0.15423
O9 -0.00040 0.00027 0.00116
O10 0.00633 0.00197 0.00204
O11 0.00008 0.00047 0.00105
O12 -0.00076 0.00061 -0.00082
O13 0.00025 -0.00038 0.00173
O14 0.00674 -0.00127 0.00820
O15 -0.08681 0.28189 -0.14899
O16 -0.07405 0.06947 0.07133
O17 0.00100 0.00668 -0.00356
O18 0.00069 0.00188 -0.00191
O19 0.00509 0.00688 -0.00063
O20 -0.00009 -0.00026 0.00098
O21 -0.00004 -0.00011 0.00164
O22 0.00023 0.00005 0.00157
O23 0.00002 0.00034 0.00087
O24 0.00016 0.00032 0.00075
O25 -0.00132 -0.00138 0.00540
O26 -0.00011 0.00054 0.00109
O27 -0.00041 0.00003 0.00068
O28 -0.00035 -0.00083 0.00226
O29 -0.00296 -0.00741 -0.01189
O30 0.00026 0.00045 0.00050
O31 0.00028 -0.00063 0.00169
O32 -0.00008 -0.00041 0.00163
P1 -0.01222 0.01002 -0.00498
P2 -0.00006 -0.00243 -0.00202
P3 0.27609 -0.84168 -0.04648
P4 0.00042 0.00044 -0.00292
P5 0.00015 0.00029 -0.00299
P6 0.00307 -0.00142 -0.00307
P7 0.00026 0.00048 -0.00317
P8 -0.00351 -0.01513 0.01038
Ca1 0.00005 0.00076 0.00019
Ca2 -0.00003 -0.00087 -0.00272
Cu1 0.03898 0.07636 0.00518
Cu2 -0.03028 0.00099 0.00585
Cu3 -0.00005 0.00035 -0.00193
Cu4 0.00528 -0.00473 0.00619
Cu5 -0.00023 -0.00027 -0.00094
Cu6 0.00012 0.00003 -0.00168
Cu7 -0.00061 -0.00056 -0.00169
Cu8 0.00005 -0.00040 -0.00088
Cu9 -0.00156 0.00181 0.00266
Cu10 -0.01097 0.01564 -0.03092

P3 moved by 0.00531 -0.01403 0.00001; energy -94211.307097
O1 -0.00019 -0.00006 -0.00057
O2 0.00026 0.00006 -0.00080
O3 -0.00012 -0.00004 -0.00037
O4 -0.00035 0.00497 -0.00273
O5 0.17600 -0.08539 0.02483
O6 0.00922 0.00461 -0.00302
O7 0.00018 -0.00030 -0.00142
O8 -0.07288 -0.34127 -0.16913
O9 0.00002 -0.00048 -0.00064
O10 -0.00681 -0.00239 -0.00195
O11 0.00018 -0.00049 -0.00034
O12 0.00099 -0.00110 0.00111
O13 0.00001 0.00041 -0.00030
O14 -0.00701 0.00146 -0.00905
O15 0.07954 -0.25612 0.12810
O16 0.07434 -0.07095 -0.07149
O17 -0.00051 -0.00623 0.00157
O18 -0.00086 -0.00105 0.00082
O19 -0.00516 -0.00724 0.00043
O20 -0.00014 0.00034 -0.00132
O21 -0.00045 -0.00030 0.00042
O22 0.00079 0.00000 -0.00096
O23 0.00037 -0.00101 -0.00121
O24 0.00000 0.00009 -0.00043
O25 0.00029 0.00132 -0.00606
O26 -0.00028 0.00011 -0.00074
O27 0.00031 -0.00048 -0.00023
O28 0.00058 0.00076 -0.00189
O29 0.00257 0.00796 0.01031
O30 -0.00016 0.00000 -0.00093
O31 0.00002 0.00009 -0.00024
O32 0.00024 -0.00037 -0.00053
P1 0.01294 -0.00959 0.00541
P2 -0.00055 0.00206 0.00203
P3 -0.26315 0.83336 0.08188
P4 0.00038 0.00006 0.00069
P5 0.00017 0.00043 0.00109
P6 -0.00340 0.00069 0.00492
P7 0.00043 -0.00002 0.00030
P8 0.00283 0.01454 -0.00761
Ca1 0.00001 0.00084 0.00186
Ca2 -0.00001 -0.00073 0.00062
Cu1 -0.03892 -0.07586 -0.00444
Cu2 0.03010 -0.00123 -0.00511
Cu3 -0.00040 -0.00067 0.00200
Cu4 -0.00493 0.00520 -0.00629
Cu5 0.00019 0.00011 0.00039
Cu6 0.00031 -0.00004 0.00058
Cu7 -0.00036 -0.00063 0.00075
Cu8 0.00021 0.00011 0.00059
Cu9 0.00130 -0.00154 -0.00239
Cu10 0.01187 -0.01399 0.03149

P3 moved by -0.00043 -0.00108 0.01495; energy -94211.307252
O1 -0.00163 -0.00085 -0.00524
O2 0.00192 -0.00011 -0.00947
O3 -0.00062 -0.00092 -0.00508
O4 -0.00549 -0.00598 -0.00212
O5 0.07960 0.01345 0.11740
O6 -0.00451 -0.00703 0.04020
O7 -0.00030 -0.00051 -0.00495
O8 0.05390 0.17262 0.19219
O9 0.00186 0.00013 -0.01010
O10 0.00295 0.00650 0.00113
O11 -0.00175 -0.00058 -0.00482
O12 -0.00153 0.00385 -0.01060
O13 -0.00106 0.00337 -0.00822
O14 -0.00249 0.00067 0.00275
O15 0.04531 -0.14325 0.19357
O16 -0.14128 0.01879 0.34613
O17 0.00006 -0.00326 -0.00833
O18 0.00154 -0.00065 -0.00902
O19 0.00037 -0.00198 -0.00317
O20 -0.00052 0.00208 -0.01091
O21 -0.00213 -0.00105 -0.00460
O22 0.00314 -0.00024 -0.01136
O23 -0.00073 -0.00221 -0.00904
O24 -0.00062 -0.00085 -0.00524
O25 0.00253 0.00012 -0.01111
O26 -0.00098 -0.00159 -0.00869
O27 -0.00214 -0.00222 -0.00638
O28 -0.00026 0.00197 -0.01062
O29 0.00199 -0.00013 -0.00014
O30 -0.00194 -0.00180 -0.00683
O31 -0.00110 0.00306 -0.00830
O32 0.00159 -0.00024 -0.00939
P1 0.01735 0.00066 -0.01396
P2 -0.00008 -0.00453 0.01603
P3 -0.02586 -0.03410 -0.86444
P4 0.00031 -0.00171 0.01480
P5 0.00030 0.00128 0.01812
P6 0.00016 0.00048 0.01993
P7 0.00112 -0.00220 0.01457
P8 -0.00740 0.00758 0.01861
Ca1 0.00004 0.00077 0.01571
Ca2 0.00010 -0.00080 0.01373
Cu1 0.00949 -0.02927 -0.05552
Cu2 -0.02919 0.02628 -0.02385
Cu3 0.00040 -0.00016 0.00987
Cu4 -0.00296 -0.00580 0.04269
Cu5 0.00079 0.00171 0.00564
Cu6 0.00131 -0.00024 0.01021
Cu7 0.00061 -0.00085 0.01074
Cu8 0.00086 0.00222 0.00665
Cu9 0.00178 0.00334 0.00682
Cu10 0.00518 -0.01578 0.02393

P3 moved by 0.00043 0.00108 -0.01495; energy -94211.307330
O1 0.00162 0.00093 0.00530
O2 -0.00204 0.00016 0.01019
O3 0.00058 0.00113 0.00550
O4 0.00528 0.00632 0.00190
O5 -0.08113 -0.01337 -0.11912
O6 0.00472 0.00717 -0.04067
O7 0.00076 0.00082 0.00478
O8 -0.05637 -0.17936 -0.19244
O9 -0.00224 -0.00033 0.01058
O10 -0.00336 -0.00680 -0.00090
O11 0.00199 0.00057 0.00552
O12 0.00176 -0.00428 0.01089
O13 0.00132 -0.00333 0.00963
O14 0.00227 -0.00048 -0.00329
O15 -0.04929 0.15560 -0.19957
O16 0.12235 -0.01379 -0.31859
O17 0.00035 0.00372 0.00631
O18 -0.00170 0.00150 0.00784
O19 -0.00057 0.00160 0.00282
O20 0.00030 -0.00199 0.01056
O21 0.00163 0.00065 0.00666
O22 -0.00211 0.00029 0.01194
O23 0.00112 0.00153 0.00867
O24 0.00078 0.00126 0.00556
O25 -0.00355 -0.00016 0.01046
O26 0.00059 0.00225 0.00902
O27 0.00205 0.00176 0.00680
O28 0.00047 -0.00203 0.01096
O29 -0.00240 0.00078 -0.00169
O30 0.00205 0.00225 0.00638
O31 0.00141 -0.00359 0.00973
O32 -0.00144 -0.00055 0.01047
P1 -0.01680 -0.00010 0.01383
P2 -0.00051 0.00411 -0.01598
P3 0.05285 0.02170 0.84412
P4 0.00048 0.00222 -0.01698
P5 0.00002 -0.00055 -0.02000
P6 -0.00050 -0.00120 -0.01802
P7 -0.00044 0.00265 -0.01742
P8 0.00697 -0.00838 -0.01577
Ca1 0.00002 0.00082 -0.01363
Ca2 -0.00015 -0.00079 -0.01578
Cu1 -0.01016 0.02952 0.05709
Cu2 0.02915 -0.02591 0.02405
Cu3 -0.00082 -0.00016 -0.00979
Cu4 0.00306 0.00602 -0.04209
Cu5 -0.00084 -0.00186 -0.00617
Cu6 -0.00087 0.00022 -0.01129
Cu7 -0.00160 -0.00033 -0.01165
Cu8 -0.00061 -0.00250 -0.00692
Cu9 -0.00207 -0.00309 -0.00655
Cu10 -0.00439 0.01742 -0.02328

P5 moved by 0.01500 0.00002 0.00001; energy -94211.307022
O1 0.00034 -0.00046 -0.00030
O2 -0.00005 -0.00049 0.00058
O3 -0.00009 -0.00042 -0.00073
O4 -0.00010 0.00026 -0.00017
O5 -0.00001 -0.00006 -0.00010
O6 0.00020 0.00011 -0.00038
O7 0.00017 0.00010 -0.00016
O8 0.00002 -0.00010 -0.00027
O9 -0.00006 -0.00007 0.00005
O10 -0.00024 -0.00018 0.00002
O11 0.00008 -0.00003 0.00024
O12 0.00010 -0.00015 -0.00004
O13 0.00099 -0.00211 0.00293
O14 -0.00015 0.00001 -0.00040
O15 -0.00014 0.00003 -0.00083
O16 0.00009 -0.00002 -0.00046
O17 0.00032 0.00021 -0.00102
O18 -0.00028 0.00070 -0.00139
O19 -0.00007 -0.00028 -0.00026
O20 0.13213 -0.11555 0.09409
O21 -0.00374 0.00191 -0.00567
O22 0.14737 -0.00522 -0.14237
O23 -0.00118 0.00169 0.00438
O24 -0.00798 -0.00365 -0.00659
O25 -0.00076 0.00076 0.00030
O26 0.09505 0.04644 0.03308
O27 0.00135 -0.00042 -0.00027
O28 0.00222 0.00362 0.00015
O29 -0.00011 0.00036 -0.00088
O30 0.40413 0.01313 0.06908
O31 0.00375 0.00616 -0.00159
O32 0.00546 -0.00884 -0.00813
P1 0.00029 0.00021 0.00016
P2 -0.00031 -0.00020 0.00030
P3 -0.00040 -0.00027 0.00127
P4 -0.00006 0.00352 -0.00052
P5 -0.87604 0.06874 -0.03716
P6 -0.00185 -0.00391 -0.00063
P7 0.00219 -0.00840 0.01804
P8 -0.00070 -0.00023 0.00187
Ca1 -0.00481 0.00167 0.00796
Ca2 0.02933 -0.02000 -0.02141
Cu1 -0.00020 0.00000 0.00066
Cu2 0.00003 0.00009 0.00033
Cu3 -0.00024 -0.00017 0.00010
Cu4 0.00023 0.00015 0.00010
Cu5 0.00017 -0.00004 -0.00013
Cu6 0.00018 -0.00061 0.00102
Cu7 -0.00176 0.00818 -0.01853
Cu8 0.07436 0.01303 0.01301
Cu9 0.00027 0.00023 0.00018
Cu10 0.00049 0.00064 0.00046

P5 moved by -0.01500 -0.00002 -0.00001; energy -94211.306748
O1 -0.00036 0.00055 0.00036
O2 -0.00007 0.00055 0.00011
O3 0.00006 0.00063 0.00114
O4 -0.00009 0.00020 -0.00003
O5 0.00002 -0.00004 0.00001
O6 0.00017 0.00012 -0.00018
O7 0.00029 0.00021 -0.00002
O8 0.00003 -0.00008 -0.00018
O9 -0.00031 -0.00013 0.00042
O10 -0.00022 -0.00015 0.00013
O11 0.00016 0.00001 0.00045
O12 0.00010 -0.00029 0.00024
O13 -0.00078 0.00218 -0.00160
O14 -0.00012 0.00003 -0.00030
O15 -0.00011 -0.00003 -0.00065
O16 0.00005 -0.00002 -0.00027
O17 0.00017 0.00018 -0.00106
O18 0.00012 0.00010 0.00028
O19 -0.00008 -0.00014 -0.00005
O20 -0.13432 0.11282 -0.09250
O21 0.00311 -0.00257 0.00764
O22 -0.14367 0.00530 0.13270
O23 0.00155 -0.00242 -0.00484
O24 0.00813 0.00406 0.00695
O25 -0.00025 -0.00084 -0.00091
O26 -0.09714 -0.04845 -0.03455
O27 -0.00149 -0.00005 0.00071
O28 -0.00203 -0.00374 0.00019
O29 -0.00022 0.00017 -0.00055
O30 -0.45623 -0.01490 -0.08045
O31 -0.00348 -0.00673 0.00307
O32 -0.00530 0.00819 0.00949
P1 0.00030 0.00020 -0.00015
P2 -0.00029 -0.00021 -0.00024
P3 -0.00040 -0.00024 0.00097
P4 0.00086 -0.00305 -0.00165
P5 0.93010 -0.06076 0.05661
P6 0.00157 0.00329 0.00257
P7 -0.00134 0.00899 -0.02105
P8 0.00001 -0.00023 0.00100
Ca1 0.00478 -0.00004 -0.00599
Ca2 -0.02939 0.01956 0.01983
Cu1 -0.00024 0.00000 0.00045
Cu2 0.00001 0.00006 0.00022
Cu3 -0.00019 -0.00014 -0.00001
Cu4 0.00021 0.00017 -0.00013
Cu5 -0.00021 -0.00011 -0.00039
Cu6 0.00026 0.00062 -0.00210
Cu7 0.00096 -0.00946 0.01758
Cu8 -0.07467 -0.01395 -0.01390
Cu9 -0.00053 0.00006 0.00012
Cu10 0.00048 0.00054 0.00049

P5 moved by -0.00531 0.01403 -0.00001; energy -94211.306483
O1 -0.00025 0.00034 -0.00013
O2 0.00004 0.00034 -0.00026
O3 -0.00009 0.00034 0.00070
O4 -0.00015 0.00039 -0.00054
O5 -0.00007 -0.00010 -0.00030
O6 0.00028 0.00011 -0.00075
O7 0.00023 0.00012 -0.00033
O8 0.00000 -0.00015 -0.00049
O9 -0.00019 -0.00014 -0.00021
O10 -0.00026 -0.00021 -0.00017
O11 0.00006 -0.00004 0.00012
O12 0.00004 -0.00008 -0.00030
O13 -0.00073 0.00108 -0.00134
O14 -0.00021 -0.00002 -0.00060
O15 -0.00016 0.00015 -0.00114
O16 0.00017 -0.00003 -0.00084
O17 0.00000 0.00018 -0.00139
O18 0.00040 -0.00033 -0.00014
O19 -0.00019 -0.00019 -0.00038
O20 -0.15110 0.34674 -0.19815
O21 0.00609 -0.00174 0.00891
O22 -0.06589 0.06948 0.05147
O23 0.00268 0.00240 -0.00489
O24 0.00609 0.00167 0.00021
O25 0.00013 -0.00100 -0.00028
O26 0.01233 0.34390 0.15868
O27 0.00033 0.00065 -0.00235
O28 -0.00288 -0.00856 0.00263
O29 -0.00027 0.00035 -0.00103
O30 -0.12803 0.08013 -0.01597
O31 0.00073 -0.00358 0.00209
O32 -0.00986 -0.00507 -0.00056
P1 0.00029 0.00010 0.00076
P2 -0.00032 -0.00031 0.00074
P3 -0.00041 -0.00032 0.00188
P4 0.00054 -0.00201 -0.00061
P5 0.37292 -0.87962 -0.01707
P6 -0.00291 0.00408 0.00579
P7 -0.01403 0.00739 -0.00159
P8 0.00018 -0.00048 0.00179
Ca1 0.00296 -0.02217 -0.01001
Ca2 -0.00714 0.06396 0.00854
Cu1 -0.00019 -0.00002 0.00107
Cu2 0.00007 0.00016 0.00056
Cu3 -0.00015 -0.00016 0.00057
Cu4 0.00027 0.00015 0.00048
Cu5 -0.00005 0.00001 0.00000
Cu6 0.00057 0.00043 -0.00076
Cu7 0.00405 -0.00324 0.00625
Cu8 -0.02645 0.00346 0.00742
Cu9 0.00005 0.00091 0.00079
Cu10 0.00047 0.00054 0.00107

P5 moved by 0.00531 -0.01403 0.00001; energy -94211.306413
O1 0.00023 -0.00024 0.00020
O2 -0.00017 -0.00028 0.00098
O3 0.00005 -0.00013 -0.00026
O4 -0.00003 0.00005 0.00037
O5 0.00008 0.00000 0.00023
O6 0.00008 0.00012 0.00023
O7 0.00024 0.00019 0.00018
O8 0.00006 -0.00004 0.00006
O9 -0.00020 -0.00006 0.00072
O10 -0.00020 -0.00011 0.00034
O11 0.00019 0.00003 0.00059
O12 0.00016 -0.00037 0.00053
O13 0.00096 -0.00101 0.00270
O14 -0.00005 0.00006 -0.00008
O15 -0.00008 -0.00016 -0.00031
O16 -0.00003 -0.00001 0.00014
O17 0.00050 0.00021 -0.00067
O18 -0.00056 0.00113 -0.00095
O19 0.00004 -0.00023 0.00008
O20 0.16415 -0.37493 0.22357
O21 -0.00659 0.00121 -0.00669
O22 0.06584 -0.06821 -0.04974
O23 -0.00228 -0.00306 0.00453
O24 -0.00590 -0.00113 0.00023
O25 -0.00115 0.00095 -0.00029
O26 -0.00670 -0.32178 -0.14147
O27 -0.00044 -0.00110 0.00281
O28 0.00308 0.00849 -0.00231
O29 -0.00005 0.00016 -0.00037
O30 0.12697 -0.08133 0.01552
O31 -0.00042 0.00290 -0.00055
O32 0.01020 0.00447 0.00218
P1 0.00031 0.00031 -0.00081
P2 -0.00028 -0.00010 -0.00074
P3 -0.00039 -0.00018 0.00030
P4 0.00026 0.00245 -0.00162
P5 -0.38914 0.88726 -0.02955
P6 0.00262 -0.00481 -0.00391
P7 0.01475 -0.00696 -0.00190
P8 -0.00088 0.00004 0.00103
Ca1 -0.00293 0.02377 0.01213
Ca2 0.00615 -0.06553 -0.00986
Cu1 -0.00026 0.00002 0.00000
Cu2 -0.00003 -0.00001 -0.00003
Cu3 -0.00029 -0.00015 -0.00052
Cu4 0.00016 0.00017 -0.00056
Cu5 0.00001 -0.00016 -0.00055
Cu6 -0.00013 -0.00042 -0.00037
Cu7 -0.00495 0.00188 -0.00709
Cu8 0.02686 -0.00335 -0.00779
Cu9 -0.00032 -0.00062 -0.00052
Cu10 0.00050 0.00065 -0.00016

P5 moved by -0.00043 -0.00108 0.01495; energy -94211.306290
O1 -0.00207 -0.00081 -0.00607
O2 0.00231 0.00022 -0.01167
O3 -0.00078 -0.00090 -0.00552
O4 -0.00147 0.00422 -0.01076
O5 -0.00191 -0.00111 -0.00628
O6 0.00256 -0.00003 -0.01206
O7 -0.00047 -0.00109 -0.00628
O8 -0.00072 -0.00136 -0.00648
O9 0.00214 -0.00025 -0.01147
O10 -0.00097 -0.00143 -0.00612
O11 -0.00177 -0.00110 -0.00584
O12 -0.00128 0.00375 -0.01050
O13 -0.00145 0.00472 -0.01102
O14 -0.00203 -0.00107 -0.00657
O15 -0.00149 0.00397 -0.01128
O16 0.00244 -0.00013 -0.01217
O17 -0.00188 -0.00082 -0.00766
O18 0.00164 0.00104 -0.01328
O19 -0.00092 -0.00156 -0.00660
O20 0.10279 -0.22347 0.26727
O21 -0.00141 0.00091 0.00404
O22 -0.13978 -0.01296 0.35642
O23 -0.00044 -0.00439 -0.00885
O24 0.00306 0.00529 -0.00023
O25 0.00240 -0.00066 -0.01320
O26 0.02742 0.16016 0.20987
O27 -0.00173 -0.00391 -0.00758
O28 0.00064 0.00451 -0.00647
O29 -0.00157 0.00429 -0.01147
O30 0.08089 0.01510 0.13151
O31 -0.00451 -0.00449 -0.00505
O32 -0.00001 -0.00493 0.03053
P1 0.00007 -0.00200 0.01880
P2 -0.00051 -0.00242 0.01875
P3 -0.00061 -0.00250 0.01995
P4 0.00052 -0.00396 0.01754
P5 -0.04158 0.05812 -0.97796
P6 -0.00147 0.00410 0.02156
P7 0.00908 0.00291 -0.00743
P8 0.00019 -0.00296 0.02070
Ca1 0.00476 -0.00239 0.04831
Ca2 -0.01082 -0.01339 -0.05567
Cu1 0.00105 -0.00028 0.01315
Cu2 0.00118 0.00215 0.00722
Cu3 0.00109 -0.00049 0.01268
Cu4 0.00150 -0.00019 0.01258
Cu5 0.00103 0.00199 0.00663
Cu6 0.00137 -0.00015 0.01140
Cu7 -0.00428 -0.00656 0.03947
Cu8 -0.02514 0.02326 -0.02823
Cu9 0.00117 0.00277 0.00786
Cu10 0.00178 0.00028 0.01349

P5 moved by 0.00043 0.00108 -0.01495; energy -94211.306224
O1 0.00206 0.00089 0.00612
O2 -0.00243 -0.00018 0.01234
O3 0.00073 0.00110 0.00592
O4 0.00129 -0.00377 0.01054
O5 0.00191 0.00101 0.00619
O6 -0.00219 0.00025 0.01150
O7 0.00094 0.00139 0.00609
O8 0.00078 0.00118 0.00602
O9 -0.00251 0.00005 0.01193
O10 0.00050 0.00110 0.00626
O11 0.00201 0.00108 0.00653
O12 0.00148 -0.00418 0.01070
O13 0.00168 -0.00468 0.01234
O14 0.00177 0.00111 0.00586
O15 0.00124 -0.00398 0.00980
O16 -0.00230 0.00009 0.01144
O17 0.00237 0.00121 0.00558
O18 -0.00180 -0.00023 0.01211
O19 0.00077 0.00113 0.00628
O20 -0.09502 0.20720 -0.25995
O21 0.00089 -0.00148 -0.00215
O22 0.16221 0.01109 -0.38655
O23 0.00083 0.00368 0.00853
O24 -0.00293 -0.00489 0.00046
O25 -0.00341 0.00060 0.01260
O26 -0.02608 -0.15057 -0.20703
O27 0.00165 0.00341 0.00798
O28 -0.00039 -0.00451 0.00689
O29 0.00125 -0.00377 0.01002
O30 -0.07863 -0.01465 -0.13016
O31 0.00486 0.00406 0.00647
O32 0.00042 0.00408 -0.02944
P1 0.00053 0.00242 -0.01876
P2 -0.00008 0.00199 -0.01867
P3 -0.00019 0.00198 -0.01771
P4 0.00027 0.00448 -0.01967
P5 0.00793 -0.04747 0.99478
P6 0.00113 -0.00476 -0.01968
P7 -0.00839 -0.00260 0.00474
P8 -0.00089 0.00251 -0.01778
Ca1 -0.00451 0.00383 -0.04522
Ca2 0.01074 0.01170 0.05292
Cu1 -0.00149 0.00029 -0.01203
Cu2 -0.00114 -0.00199 -0.00666
Cu3 -0.00152 0.00018 -0.01258
Cu4 -0.00106 0.00049 -0.01260
Cu5 -0.00107 -0.00214 -0.00715
Cu6 -0.00093 0.00014 -0.01246
Cu7 0.00361 0.00548 -0.04097
Cu8 0.02535 -0.02383 0.02835
Cu9 -0.00142 -0.00247 -0.00756
Cu10 -0.00080 0.00090 -0.01253

P7 moved by 0.01500 0.00002 0.00001; energy -94211.307055
O1 0.00155 0.00077 -0.00139
O2 -0.00007 0.00082 0.00093
O3 -0.00432 -0.00143 0.00603
O4 -0.00014 0.00038 -0.00052
O5 -0.00007 -0.00009 -0.00030
O6 0.00028 0.00011 -0.00075
O7 0.00018 0.00004 -0.00038
O8 -0.00001 -0.00014 -0.00048
O9 -0.00072 0.00010 -0.00051
O10 -0.00026 -0.00022 -0.00018
O11 0.00011 -0.00003 0.00016
O12 0.00014 0.00000 -0.00039
O13 -0.00038 0.00483 0.00071
O14 -0.00021 -0.00003 -0.00060
O15 -0.00018 0.00016 -0.00116
O16 0.00017 -0.00003 -0.00084
O17 0.00016 0.00016 -0.00130
O18 0.00000 0.00043 -0.00109
O19 -0.00011 -0.00027 -0.00042
O20 0.00395 0.00367 0.00040
O21 0.44102 -0.01943 0.07742
O22 0.00002 -0.00354 -0.00018
O23 0.00020 -0.00078 -0.00036
O24 0.11269 0.12353 0.07601
O25 -0.00038 -0.00012 -0.00075
O26 -0.00438 0.00041 -0.00529
O27 0.00001 -0.00041 -0.00022
O28 0.00012 0.00044 0.00061
O29 -0.00022 0.00043 -0.00116
O30 -0.00375 0.00520 -0.00334
O31 0.08116 -0.04050 0.04177
O32 0.14432 -0.01371 -0.14086
P1 0.00029 0.00014 0.00076
P2 -0.00073 -0.00025 0.00116
P3 -0.00041 -0.00034 0.00188
P4 -0.00026 -0.00345 -0.00867
P5 0.00185 -0.01440 0.00687
P6 -0.00052 0.00007 0.00149
P7 -0.88950 -0.03968 -0.04577
P8 -0.00034 -0.00034 0.00222
Ca1 0.00003 0.00037 0.00265
Ca2 -0.00652 0.00335 -0.00643
Cu1 -0.00017 -0.00001 0.00106
Cu2 0.00007 0.00016 0.00056
Cu3 -0.00018 -0.00014 0.00038
Cu4 0.00028 0.00014 0.00050
Cu5 0.00047 0.00017 0.00044
Cu6 0.00604 -0.00391 0.00611
Cu7 0.04029 -0.01881 -0.01758
Cu8 0.07790 0.01531 0.00930
Cu9 -0.00002 0.00028 0.00046
Cu10 0.00053 0.00058 0.00099

P7 moved by -0.01500 -0.00002 -0.00001; energy -94211.307311
O1 -0.00152 -0.00067 0.00144
O2 -0.00007 -0.00075 -0.00016
O3 0.00422 0.00163 -0.00540
O4 -0.00004 0.00006 0.00034
O5 0.00008 0.00000 0.00022
O6 0.00008 0.00012 0.00023
O7 0.00029 0.00026 0.00021
O8 0.00006 -0.00004 0.00004
O9 0.00033 -0.00030 0.00096
O10 -0.00020 -0.00010 0.00034
O11 0.00015 0.00001 0.00056
O12 0.00006 -0.00044 0.00062
O13 0.00066 -0.00466 0.00074
O14 -0.00005 0.00007 -0.00008
O15 -0.00007 -0.00017 -0.00029
O16 -0.00003 -0.00002 0.00014
O17 0.00033 0.00024 -0.00076
O18 -0.00017 0.00037 0.00000
O19 -0.00004 -0.00015 0.00012
O20 -0.00414 -0.00356 -0.00075
O21 -0.39149 0.01582 -0.06395
O22 0.00095 0.00353 0.00060
O23 0.00018 0.00011 0.00003
O24 -0.10966 -0.12450 -0.07654
O25 -0.00064 0.00006 0.00019
O26 0.00401 0.00025 0.00560
O27 -0.00011 -0.00005 0.00067
O28 0.00011 -0.00051 -0.00024
O29 -0.00010 0.00009 -0.00025
O30 0.00398 -0.00454 0.00299
O31 -0.07934 0.03873 -0.03957
O32 -0.14573 0.01354 0.15135
P1 0.00031 0.00028 -0.00080
P2 0.00010 -0.00016 -0.00113
P3 -0.00039 -0.00016 0.00031
P4 0.00091 0.00381 0.00627
P5 -0.00170 0.01499 -0.00863
P6 0.00020 -0.00079 0.00035
P7 0.83686 0.04526 0.02138
P8 -0.00036 -0.00011 0.00060
Ca1 0.00002 0.00123 -0.00057
Ca2 0.00643 -0.00495 0.00439
Cu1 -0.00028 0.00001 0.00001
Cu2 -0.00003 -0.00001 -0.00002
Cu3 -0.00025 -0.00017 -0.00034
Cu4 0.00016 0.00018 -0.00057
Cu5 -0.00049 -0.00033 -0.00099
Cu6 -0.00541 0.00391 -0.00716
Cu7 -0.04136 0.01684 0.01666
Cu8 -0.07704 -0.01486 -0.00895
Cu9 -0.00023 0.00000 -0.00019
Cu10 0.00043 0.00061 -0.00008

P7 moved by -0.00531 0.01403 -0.00001; energy -94211.307084
O1 0.00076 0.00641 -0.00248
O2 0.00059 0.00121 -0.00086
O3 0.00460 0.00707 0.00013
O4 0.00001 -0.00032 0.00115
O5 0.00026 0.00009 0.00080
O6 -0.00013 0.00016 0.00128
O7 0.00032 0.00098 0.00098
O8 0.00013 0.00008 0.00062
O9 -0.00107 -0.00147 0.00654
O10 -0.00010 0.00006 0.00090
O11 -0.00014 0.00040 0.00103
O12 -0.00013 -0.00147 0.00257
O13 -0.00294 -0.00756 -0.01031
O14 0.00010 0.00022 0.00049
O15 0.00006 -0.00055 0.00069
O16 -0.00025 -0.00002 0.00126
O17 0.00054 0.00033 -0.00014
O18 -0.00033 0.00036 0.00104
O19 0.00004 -0.00004 0.00071
O20 -0.00052 -0.00242 0.00133
O21 -0.16764 0.08911 -0.02048
O22 -0.00699 -0.00308 0.00194
O23 0.00030 0.00023 0.00117
O24 0.05620 0.31459 0.15793
O25 -0.00093 0.00006 0.00152
O26 0.00383 0.00130 0.00273
O27 0.00021 0.00014 0.00131
O28 0.00021 -0.00059 0.00136
O29 0.00003 -0.00027 0.00072
O30 0.00519 -0.00119 0.00558
O31 -0.07933 0.27742 -0.14095
O32 -0.07340 0.07123 0.08211
P1 0.00035 0.00030 -0.00248
P2 0.00279 -0.00132 -0.00498
P3 -0.00035 0.00005 -0.00145
P4 -0.00260 -0.01459 0.00774
P5 -0.00858 0.00966 -0.00087
P6 -0.00003 -0.00077 -0.00187
P7 0.27255 -0.83588 -0.06773
P8 -0.00046 0.00015 -0.00111
Ca1 0.00000 0.00093 -0.00175
Ca2 0.00367 -0.00391 -0.00299
Cu1 -0.00039 0.00004 -0.00114
Cu2 -0.00015 -0.00019 -0.00065
Cu3 -0.00033 -0.00004 -0.00064
Cu4 -0.00005 0.00027 -0.00184
Cu5 -0.00156 0.00157 0.00193
Cu6 -0.01105 0.01464 -0.03356
Cu7 0.03976 0.07520 0.00484
Cu8 -0.03311 0.00101 0.00804
Cu9 -0.00028 -0.00024 -0.00093
Cu10 0.00031 0.00064 -0.00130

P7 moved by 0.00531 -0.01403 0.00001; energy -94211.307140
O1 -0.00079 -0.00628 0.00261
O2 -0.00073 -0.00113 0.00157
O3 -0.00458 -0.00681 0.00039
O4 -0.00019 0.00077 -0.00133
O5 -0.00025 -0.00019 -0.00087
O6 0.00049 0.00007 -0.00181
O7 0.00015 -0.00068 -0.00115
O8 -0.00008 -0.00027 -0.00106
O9 0.00067 0.00127 -0.00615
O10 -0.00036 -0.00038 -0.00074
O11 0.00039 -0.00042 -0.00033
O12 0.00033 0.00103 -0.00235
O13 0.00313 0.00765 0.01153
O14 -0.00036 -0.00018 -0.00117
O15 -0.00030 0.00053 -0.00215
O16 0.00039 -0.00003 -0.00196
O17 -0.00004 0.00006 -0.00191
O18 0.00016 0.00044 -0.00213
O19 -0.00019 -0.00038 -0.00100
O20 0.00026 0.00255 -0.00168
O21 0.17175 -0.08755 0.02342
O22 0.00787 0.00301 -0.00150
O23 0.00008 -0.00090 -0.00151
O24 -0.06668 -0.33291 -0.17222
O25 -0.00009 -0.00012 -0.00208
O26 -0.00422 -0.00071 -0.00241
O27 -0.00032 -0.00060 -0.00086
O28 0.00001 0.00052 -0.00099
O29 -0.00035 0.00078 -0.00212
O30 -0.00506 0.00177 -0.00610
O31 0.07337 -0.25223 0.12341
O32 0.07417 -0.07362 -0.08102
P1 0.00025 0.00011 0.00245
P2 -0.00341 0.00091 0.00500
P3 -0.00045 -0.00054 0.00364
P4 0.00342 0.01496 -0.00999
P5 0.00898 -0.00893 -0.00068
P6 -0.00029 0.00006 0.00372
P7 -0.26028 0.82836 0.09822
P8 -0.00023 -0.00060 0.00394
Ca1 0.00005 0.00067 0.00382
Ca2 -0.00373 0.00238 0.00089
Cu1 -0.00006 -0.00004 0.00222
Cu2 0.00019 0.00035 0.00119
Cu3 -0.00010 -0.00027 0.00069
Cu4 0.00048 0.00004 0.00177
Cu5 0.00151 -0.00175 -0.00248
Cu6 0.01145 -0.01420 0.03213
Cu7 -0.04029 -0.07596 -0.00610
Cu8 0.03315 -0.00170 -0.00819
Cu9 0.00002 0.00053 0.00120
Cu10 0.00066 0.00055 0.00222

P7 moved by -0.00043 -0.00108 0.01495; energy -94211.306772
O1 -0.00004 -0.00339 -0.00682
O2 0.00210 -0.00101 -0.00833
O3 0.00048 -0.00159 -0.00285
O4 -0.00123 0.00360 -0.00908
O5 -0.00162 -0.00095 -0.00534
O6 0.00220 -0.00002 -0.01027
O7 -0.00060 -0.00091 -0.00536
O8 -0.00061 -0.00117 -0.00553
O9 0.00231 0.00013 -0.00892
O10 -0.00086 -0.00125 -0.00520
O11 -0.00158 -0.00093 -0.00499
O12 -0.00104 0.00321 -0.00904
O13 0.00194 -0.00021 0.00030
O14 -0.00174 -0.00093 -0.00563
O15 -0.00129 0.00338 -0.00971
O16 0.00209 -0.00011 -0.01040
O17 -0.00164 -0.00066 -0.00667
O18 0.00142 0.00052 -0.01043
O19 -0.00078 -0.00127 -0.00555
O20 -0.00630 -0.00712 -0.00457
O21 0.07130 0.01371 0.11700
O22 -0.00149 -0.00626 0.03772
O23 -0.00065 -0.00193 -0.00930
O24 0.05301 0.17835 0.20224
O25 0.00213 -0.00024 -0.01201
O26 -0.00041 0.00423 -0.00310
O27 -0.00221 -0.00215 -0.00630
O28 -0.00050 0.00131 -0.01152
O29 -0.00141 0.00357 -0.00970
O30 -0.00323 -0.00322 -0.00079
O31 0.03944 -0.14450 0.19755
O32 -0.16675 0.01988 0.40710
P1 0.00010 -0.00160 0.01595
P2 -0.00023 -0.00211 0.01612
P3 -0.00058 -0.00218 0.01711
P4 -0.00746 0.00791 0.01604
P5 0.02016 0.00811 -0.00641
P6 0.00028 0.00022 0.02043
P7 0.01058 -0.04034 -0.92632
P8 0.00046 -0.00263 0.01739
Ca1 0.00015 0.00070 0.01481
Ca2 0.00218 -0.00734 0.03481
Cu1 0.00085 -0.00023 0.01123
Cu2 0.00101 0.00184 0.00617
Cu3 0.00074 -0.00048 0.01061
Cu4 0.00131 -0.00016 0.01071
Cu5 0.00202 0.00252 0.00559
Cu6 0.00459 -0.01608 0.02214
Cu7 0.01069 -0.03026 -0.05671
Cu8 -0.03145 0.02723 -0.02282
Cu9 0.00055 0.00248 0.00693
Cu10 0.00160 0.00033 0.01167

P7 moved by 0.00043 0.00108 -0.01495; energy -94211.306952
O1 -0.00005 0.00353 0.00693
O2 -0.00224 0.00110 0.00899
O3 -0.00057 0.00182 0.00323
O4 0.00105 -0.00315 0.00888
O5 0.00163 0.00085 0.00525
O6 -0.00183 0.00024 0.00973
O7 0.00107 0.00121 0.00519
O8 0.00066 0.00098 0.00508
O9 -0.00270 -0.00031 0.00934
O10 0.00040 0.00093 0.00536
O11 0.00184 0.00091 0.00569
O12 0.00123 -0.00365 0.00925
O13 -0.00175 0.00041 0.00072
O14 0.00148 0.00097 0.00493
O15 0.00104 -0.00339 0.00825
O16 -0.00195 0.00007 0.00968
O17 0.00213 0.00105 0.00460
O18 -0.00158 0.00028 0.00930
O19 0.00062 0.00085 0.00525
O20 0.00603 0.00709 0.00423
O21 -0.07347 -0.01402 -0.11642
O22 0.00235 0.00632 -0.03705
O23 0.00103 0.00126 0.00894
O24 -0.05558 -0.18535 -0.20225
O25 -0.00314 0.00018 0.01142
O26 0.00005 -0.00355 0.00355
O27 0.00211 0.00169 0.00673
O28 0.00072 -0.00138 0.01184
O29 0.00109 -0.00305 0.00827
O30 0.00341 0.00380 0.00052
O31 -0.04248 0.15614 -0.20047
O32 0.14555 -0.01586 -0.37264
P1 0.00049 0.00201 -0.01596
P2 -0.00039 0.00170 -0.01607
P3 -0.00022 0.00167 -0.01490
P4 0.00851 -0.00772 -0.01826
P5 -0.01995 -0.00717 0.00441
P6 -0.00059 -0.00095 -0.01853
P7 0.02008 0.03009 0.89627
P8 -0.00116 0.00218 -0.01452
Ca1 -0.00009 0.00091 -0.01273
Ca2 -0.00228 0.00564 -0.03644
Cu1 -0.00129 0.00024 -0.01013
Cu2 -0.00097 -0.00168 -0.00563
Cu3 -0.00117 0.00017 -0.01053
Cu4 -0.00087 0.00047 -0.01076
Cu5 -0.00209 -0.00271 -0.00614
Cu6 -0.00434 0.01650 -0.02350
Cu7 -0.01193 0.02930 0.05629
Cu8 0.03155 -0.02724 0.02214
Cu9 -0.00080 -0.00219 -0.00664
Cu10 -0.00063 0.00085 -0.01073

Ca1 moved by 0.01500 0.00002 0.00001; energy -94211.312960
O1 -0.00002 0.00003 -0.00002
O2 -0.00005 0.00002 0.00026
O3 -0.00003 0.00009 0.00016
O4 -0.00010 0.00026 -0.00018
O5 0.00002 -0.00006 -0.00009
O6 0.00020 0.00012 -0.00040
O7 0.00023 0.00014 -0.00013
O8 -0.00005 -0.00015 -0.00014
O9 -0.00017 -0.00010 0.00015
O10 -0.00024 -0.00018 0.00003
O11 0.00011 -0.00002 0.00030
O12 0.00009 -0.00019 0.00003
O13 0.00012 0.00005 0.00062
O14 -0.00014 0.00001 -0.00039
O15 -0.00009 0.00011 -0.00070
O16 0.00008 -0.00002 -0.00041
O17 0.00200 -0.00063 0.00098
O18 0.00563 -0.00241 0.00781
O19 0.00053 -0.00091 -0.00116
O20 0.00586 -0.00103 -0.00240
O21 -0.00026 -0.00021 0.00098
O22 0.00038 -0.00028 0.00022
O23 0.02784 0.00302 -0.00025
O24 0.00005 0.00020 0.00012
O25 -0.00269 -0.00351 0.00183
O26 0.00503 0.00040 -0.00011
O27 0.00959 -0.01108 -0.00620
O28 0.01211 0.02013 0.00014
O29 0.00014 0.00098 -0.00239
O30 0.00066 -0.00027 -0.00063
O31 0.00015 -0.00023 0.00062
O32 0.00023 -0.00026 0.00046
P1 0.00027 0.00020 0.00015
P2 -0.00030 -0.00022 0.00016
P3 -0.00045 -0.00025 0.00112
P4 0.00040 0.00023 -0.00095
P5 -0.00454 0.00162 0.00381
P6 0.02930 0.00443 -0.00853
P7 0.00036 0.00020 -0.00129
P8 -0.00674 0.00128 0.00352
Ca1 -0.09309 -0.01243 0.00192
Ca2 0.00341 0.00389 -0.00037
Cu1 -0.00006 -0.00002 0.00077
Cu2 0.00005 0.00009 0.00032
Cu3 -0.00021 -0.00016 0.00013
Cu4 0.00023 0.00015 0.00006
Cu5 -0.00001 -0.00006 -0.00022
Cu6 0.00023 0.00000 -0.00044
Cu7 -0.00050 -0.00058 -0.00040
Cu8 0.00034 -0.00010 -0.00029
Cu9 0.00318 -0.00241 0.00088
Cu10 0.00093 0.00014 0.00048

Ca1 moved by -0.01500 -0.00002 -0.00001; energy -94211.312968
O1 0.00001 0.00005 0.00007
O2 -0.00008 0.00002 0.00044
O3 -0.00001 0.00011 0.00025
O4 -0.00009 0.00019 -0.00001
O5 -0.00001 -0.00004 0.00001
O6 0.00017 0.00011 -0.00014
O7 0.00024 0.00016 -0.00004
O8 0.00011 -0.00003 -0.00031
O9 -0.00021 -0.00010 0.00033
O10 -0.00022 -0.00015 0.00012
O11 0.00014 0.00000 0.00039
O12 0.00011 -0.00025 0.00018
O13 0.00014 -0.00001 0.00078
O14 -0.00012 0.00003 -0.00030
O15 -0.00015 -0.00011 -0.00078
O16 0.00006 -0.00003 -0.00031
O17 -0.00156 0.00103 -0.00310
O18 -0.00588 0.00321 -0.00885
O19 -0.00069 0.00052 0.00088
O20 -0.00614 0.00117 0.00215
O21 -0.00024 -0.00020 0.00106
O22 0.00064 0.00034 0.00029
O23 -0.02561 -0.00267 0.00004
O24 0.00011 0.00021 0.00019
O25 0.00170 0.00329 -0.00256
O26 -0.00544 0.00032 0.00039
O27 -0.00984 0.01074 0.00672
O28 -0.01195 -0.02138 0.00028
O29 -0.00049 -0.00048 0.00100
O30 -0.00064 0.00074 0.00023
O31 0.00015 -0.00030 0.00080
O32 -0.00007 -0.00053 0.00063
P1 0.00033 0.00021 -0.00016
P2 -0.00030 -0.00019 -0.00011
P3 -0.00035 -0.00025 0.00110
P4 0.00040 0.00026 -0.00123
P5 0.00505 -0.00098 -0.00543
P6 -0.02935 -0.00373 0.01092
P7 0.00034 0.00025 -0.00154
P8 0.00622 -0.00173 -0.00082
Ca1 0.09128 0.01265 -0.00064
Ca2 -0.00341 -0.00530 -0.00191
Cu1 -0.00038 0.00002 0.00033
Cu2 0.00000 0.00007 0.00023
Cu3 -0.00023 -0.00015 -0.00006
Cu4 0.00021 0.00016 -0.00011
Cu5 -0.00003 -0.00009 -0.00032
Cu6 0.00021 0.00000 -0.00063
Cu7 -0.00047 -0.00060 -0.00050
Cu8 -0.00011 -0.00020 0.00001
Cu9 -0.00356 0.00261 -0.00050
Cu10 0.00003 0.00104 0.00050

Ca1 moved by -0.00531 0.01403 -0.00001; energy -94211.312626
O1 -0.00001 0.00006 0.00005
O2 -0.00007 0.00003 0.00038
O3 -0.00002 0.00012 0.00025
O4 -0.00009 0.00021 -0.00006
O5 -0.00001 -0.00005 -0.00002
O6 0.00018 0.00011 -0.00021
O7 0.00024 0.00016 -0.00007
O8 0.00006 -0.00007 -0.00025
O9 -0.00020 -0.00010 0.00028
O10 -0.00023 -0.00016 0.00010
O11 0.00013 0.00000 0.00037
O12 0.00010 -0.00023 0.00014
O13 0.00010 0.00003 0.00066
O14 -0.00013 0.00002 -0.00033
O15 -0.00013 0.00001 -0.00072
O16 0.00007 -0.00002 -0.00035
O17 -0.00202 0.00126 -0.00108
O18 -0.00475 0.00715 -0.01334
O19 -0.00095 0.00196 0.00166
O20 -0.00383 0.01508 0.00784
O21 -0.00008 -0.00018 0.00132
O22 0.00001 0.00341 -0.00086
O23 -0.00090 0.00132 0.00062
O24 0.00023 0.00025 0.00017
O25 0.00200 -0.00577 -0.00003
O26 -0.00117 0.00537 0.01040
O27 -0.01138 0.02356 0.02175
O28 0.01925 0.03052 0.00462
O29 -0.00057 -0.00114 0.00058
O30 0.00051 0.00413 0.00012
O31 0.00022 -0.00037 0.00086
O32 -0.00047 -0.00064 0.00042
P1 0.00031 0.00021 -0.00007
P2 -0.00030 -0.00020 -0.00004
P3 -0.00037 -0.00029 0.00108
P4 0.00041 0.00018 -0.00115
P5 0.00272 -0.02293 -0.00700
P6 -0.02975 0.05562 -0.00365
P7 -0.00006 0.00021 -0.00157
P8 0.00589 -0.00246 -0.00550
Ca1 0.02298 -0.13909 -0.01906
Ca2 0.00301 0.01153 0.00038
Cu1 -0.00031 -0.00002 0.00042
Cu2 0.00001 0.00008 0.00025
Cu3 -0.00022 -0.00016 0.00000
Cu4 0.00021 0.00016 -0.00006
Cu5 -0.00003 -0.00008 -0.00029
Cu6 0.00023 0.00002 -0.00061
Cu7 -0.00039 -0.00054 -0.00039
Cu8 -0.00025 0.00013 0.00049
Cu9 -0.00011 0.01169 -0.00065
Cu10 -0.00008 -0.00006 0.00210

Ca1 moved by 0.00531 -0.01403 0.00001; energy -94211.312610
O1 -0.00001 0.00003 0.00000
O2 -0.00005 0.00001 0.00031
O3 -0.00003 0.00009 0.00016
O4 -0.00010 0.00024 -0.00014
O5 0.00001 -0.00005 -0.00007
O6 0.00019 0.00012 -0.00034
O7 0.00023 0.00015 -0.00011
O8 -0.00001 -0.00011 -0.00020
O9 -0.00018 -0.00010 0.00019
O10 -0.00023 -0.00017 0.00005
O11 0.00012 -0.00001 0.00032
O12 0.00010 -0.00020 0.00007
O13 0.00016 0.00001 0.00073
O14 -0.00014 0.00001 -0.00037
O15 -0.00012 -0.00002 -0.00076
O16 0.00007 -0.00003 -0.00038
O17 0.00250 -0.00086 -0.00098
O18 0.00461 -0.00638 0.01284
O19 0.00079 -0.00235 -0.00196
O20 0.00350 -0.01503 -0.00871
O21 -0.00042 -0.00023 0.00072
O22 0.00101 -0.00332 0.00140
O23 0.00134 -0.00160 -0.00074
O24 -0.00007 0.00016 0.00013
O25 -0.00296 0.00576 -0.00058
O26 0.00072 -0.00442 -0.01015
O27 0.01023 -0.02137 -0.01972
O28 -0.02057 -0.03316 -0.00416
O29 0.00023 0.00163 -0.00196
O30 -0.00042 -0.00362 -0.00056
O31 0.00008 -0.00016 0.00055
O32 0.00063 -0.00016 0.00066
P1 0.00028 0.00020 0.00008
P2 -0.00030 -0.00021 0.00009
P3 -0.00043 -0.00022 0.00115
P4 0.00039 0.00031 -0.00102
P5 -0.00233 0.02333 0.00537
P6 0.02815 -0.05698 0.00570
P7 0.00076 0.00024 -0.00125
P8 -0.00648 0.00196 0.00826
Ca1 -0.01914 0.14074 0.01889
Ca2 -0.00314 -0.01322 -0.00271
Cu1 -0.00014 0.00002 0.00068
Cu2 0.00004 0.00008 0.00030
Cu3 -0.00021 -0.00016 0.00008
Cu4 0.00022 0.00016 0.00002
Cu5 -0.00001 -0.00007 -0.00024
Cu6 0.00022 -0.00003 -0.00046
Cu7 -0.00058 -0.00065 -0.00050
Cu8 0.00050 -0.00041 -0.00075
Cu9 -0.00008 -0.01118 0.00116
Cu10 0.00104 0.00124 -0.00112

Ca1 moved by -0.00043 -0.00108 0.01495; energy -94211.312492
O1 -0.00150 -0.00077 -0.00479
O2 0.00178 -0.00005 -0.00881
O3 -0.00059 -0.00086 -0.00463
O4 -0.00115 0.00333 -0.00835
O5 -0.00137 -0.00098 -0.00492
O6 0.00204 0.00002 -0.00947
O7 -0.00034 -0.00083 -0.00488
O8 -0.00062 -0.00119 -0.00521
O9 0.00165 -0.00021 -0.00887
O10 -0.00081 -0.00116 -0.00473
O11 -0.00135 -0.00086 -0.00446
O12 -0.00096 0.00287 -0.00812
O13 -0.00096 0.00311 -0.00754
O14 -0.00160 -0.00083 -0.00517
O15 -0.00089 0.00267 -0.00829
O16 0.00189 -0.00021 -0.00940
O17 0.00302 -0.00021 -0.00814
O18 0.00896 -0.00999 0.03586
O19 -0.00111 -0.00423 -0.00824
O20 -0.00274 0.00856 0.03224
O21 -0.00217 -0.00101 -0.00422
O22 0.00298 0.00062 -0.01233
O23 0.00494 0.00579 0.03482
O24 -0.00055 -0.00057 -0.00459
O25 -0.00673 -0.00032 0.01554
O26 -0.00131 0.00999 -0.00399
O27 0.00103 0.02149 0.02968
O28 0.00228 -0.01218 0.03365
O29 -0.00080 0.00639 -0.01186
O30 -0.00543 0.00150 -0.00566
O31 -0.00111 0.00250 -0.00715
O32 0.00167 -0.00119 -0.00636
P1 0.00009 -0.00148 0.01459
P2 -0.00047 -0.00191 0.01456
P3 -0.00068 -0.00123 0.01568
P4 0.00025 -0.00157 0.01351
P5 0.00711 -0.00701 0.04512
P6 -0.02007 -0.00300 -0.05327
P7 0.00197 -0.00212 0.01222
P8 -0.00585 -0.00429 0.03723
Ca1 0.00461 -0.00673 -0.15679
Ca2 0.00033 -0.00008 -0.01502
Cu1 0.00086 -0.00036 0.01062
Cu2 0.00097 0.00167 0.00566
Cu3 0.00078 -0.00042 0.00980
Cu4 0.00121 -0.00011 0.00971
Cu5 0.00087 0.00153 0.00511
Cu6 0.00117 -0.00021 0.00916
Cu7 0.00052 -0.00082 0.01008
Cu8 -0.00047 0.00220 0.00683
Cu9 0.00704 -0.00751 -0.00281
Cu10 0.00158 0.00228 0.00637

Ca1 moved by 0.00043 0.00108 -0.01495; energy -94211.312459
O1 0.00149 0.00085 0.00487
O2 -0.00191 0.00010 0.00953
O3 0.00055 0.00107 0.00506
O4 0.00097 -0.00289 0.00818
O5 0.00138 0.00088 0.00485
O6 -0.00168 0.00020 0.00895
O7 0.00080 0.00114 0.00473
O8 0.00067 0.00101 0.00477
O9 -0.00203 0.00001 0.00938
O10 0.00035 0.00084 0.00490
O11 0.00160 0.00084 0.00517
O12 0.00116 -0.00332 0.00836
O13 0.00122 -0.00309 0.00896
O14 0.00134 0.00087 0.00449
O15 0.00064 -0.00269 0.00685
O16 -0.00176 0.00017 0.00871
O17 -0.00242 0.00063 0.00601
O18 -0.00823 0.00957 -0.03357
O19 0.00095 0.00379 0.00790
O20 0.00263 -0.00954 -0.03566
O21 0.00169 0.00060 0.00628
O22 -0.00195 -0.00057 0.01295
O23 -0.00484 -0.00661 -0.03522
O24 0.00071 0.00098 0.00491
O25 0.00558 0.00024 -0.01583
O26 0.00089 -0.00944 0.00391
O27 -0.00135 -0.02118 -0.02891
O28 -0.00191 0.01260 -0.03348
O29 0.00045 -0.00587 0.01047
O30 0.00557 -0.00108 0.00525
O31 0.00141 -0.00304 0.00859
O32 -0.00153 0.00041 0.00744
P1 0.00051 0.00190 -0.01463
P2 -0.00013 0.00149 -0.01456
P3 -0.00012 0.00073 -0.01351
P4 0.00055 0.00208 -0.01573
P5 -0.00692 0.00787 -0.04793
P6 0.01982 0.00213 0.05441
P7 -0.00129 0.00258 -0.01508
P8 0.00519 0.00372 -0.03394
Ca1 -0.00518 0.00990 0.15978
Ca2 -0.00036 -0.00151 0.01322
Cu1 -0.00132 0.00037 -0.00955
Cu2 -0.00093 -0.00152 -0.00512
Cu3 -0.00122 0.00011 -0.00975
Cu4 -0.00077 0.00042 -0.00979
Cu5 -0.00092 -0.00169 -0.00566
Cu6 -0.00073 0.00020 -0.01026
Cu7 -0.00149 -0.00036 -0.01102
Cu8 0.00073 -0.00251 -0.00714
Cu9 -0.00728 0.00766 0.00293
Cu10 -0.00060 -0.00106 -0.00550

Cu1 moved by 0.01500 0.00002 0.00001; energy -94211.312734
O1 -0.00011 -0.00002 -0.00032
O2 0.00007 0.00003 -0.00036
O3 -0.00006 0.00002 -0.00015
O4 -0.00078 0.00123 -0.00342
O5 -0.01741 0.00060 -0.00137
O6 0.02113 -0.01046 0.02413
O7 0.00011 0.00003 -0.00032
O8 0.04926 0.00413 -0.01192
O9 -0.00007 -0.00010 -0.00039
O10 -0.00001 -0.00055 -0.00033
O11 0.00003 -0.00011 0.00001
O12 0.00008 0.00021 -0.00036
O13 0.00005 0.00025 0.00010
O14 0.00066 -0.00097 0.00014
O15 0.01253 0.00800 0.00854
O16 -0.00205 -0.00804 -0.00408
O17 -0.00051 -0.00141 0.00082
O18 0.00023 0.00404 -0.00504
O19 0.00055 0.00311 0.00067
O20 -0.00014 0.00017 -0.00093
O21 -0.00037 -0.00026 0.00065
O22 0.00069 0.00001 -0.00049
O23 0.00024 -0.00042 -0.00065
O24 0.00003 0.00013 -0.00020
O25 -0.00052 0.00000 -0.00089
O26 -0.00025 0.00021 -0.00043
O27 -0.00015 -0.00045 -0.00014
O28 0.00004 0.00005 -0.00051
O29 0.01234 0.00148 0.01846
O30 -0.00009 0.00009 -0.00066
O31 0.00007 -0.00005 0.00011
O32 0.00018 -0.00038 -0.00012
P1 -0.00166 0.00476 -0.00289
P2 -0.00033 -0.00028 0.00094
P3 0.03875 0.05669 0.01616
P4 0.00036 0.00013 -0.00001
P5 0.00018 0.00041 0.00035
P6 -0.00020 0.00000 0.00213
P7 0.00040 0.00007 -0.00035
P8 0.00540 -0.01025 0.00533
Ca1 0.00019 0.00077 0.00214
Ca2 -0.00001 -0.00079 -0.00007
Cu1 -0.12370 -0.05239 -0.05733
Cu2 0.00038 -0.00622 0.00339
Cu3 0.00003 -0.00024 0.00091
Cu4 0.00044 -0.00059 0.00110
Cu5 0.00006 0.00003 0.00011
Cu6 0.00029 -0.00002 0.00016
Cu7 -0.00041 -0.00061 0.00029
Cu8 0.00018 0.00001 0.00032
Cu9 -0.00137 -0.00002 -0.00074
Cu10 0.00528 0.00797 0.00749

Cu1 moved by -0.01500 -0.00002 -0.00001; energy -94211.312777
O1 0.00010 0.00010 0.00038
O2 -0.00020 0.00002 0.00107
O3 0.00002 0.00018 0.00057
O4 0.00053 -0.00088 0.00337
O5 0.01757 -0.00079 0.00121
O6 -0.02140 0.01068 -0.02445
O7 0.00036 0.00028 0.00015
O8 -0.04211 -0.00123 0.01094
O9 -0.00031 -0.00010 0.00088
O10 -0.00047 0.00030 0.00053
O11 0.00021 0.00009 0.00069
O12 0.00011 -0.00065 0.00058
O13 0.00020 -0.00022 0.00131
O14 -0.00102 0.00100 -0.00087
O15 -0.01271 -0.00925 -0.01024
O16 0.00225 0.00787 0.00316
O17 0.00092 0.00186 -0.00285
O18 -0.00035 -0.00318 0.00390
O19 -0.00067 -0.00342 -0.00095
O20 -0.00009 -0.00008 0.00057
O21 -0.00012 -0.00015 0.00140
O22 0.00034 0.00004 0.00107
O23 0.00015 -0.00025 0.00030
O24 0.00013 0.00027 0.00052
O25 -0.00052 -0.00007 0.00031
O26 -0.00014 0.00044 0.00076
O27 0.00006 -0.00001 0.00058
O28 0.00019 -0.00012 0.00087
O29 -0.01264 -0.00083 -0.02026
O30 0.00018 0.00036 0.00021
O31 0.00023 -0.00049 0.00131
O32 -0.00002 -0.00040 0.00120
P1 0.00269 -0.00440 0.00268
P2 -0.00027 -0.00014 -0.00091
P3 -0.03930 -0.05637 -0.01382
P4 0.00044 0.00037 -0.00219
P5 0.00014 0.00031 -0.00221
P6 -0.00012 -0.00072 -0.00025
P7 0.00029 0.00039 -0.00249
P8 -0.00606 0.00947 -0.00252
Ca1 -0.00013 0.00083 -0.00006
Ca2 -0.00003 -0.00081 -0.00199
Cu1 0.11606 0.05004 0.05953
Cu2 -0.00044 0.00634 -0.00271
Cu3 -0.00047 -0.00007 -0.00086
Cu4 -0.00002 0.00090 -0.00108
Cu5 -0.00011 -0.00018 -0.00064
Cu6 0.00015 0.00001 -0.00124
Cu7 -0.00056 -0.00058 -0.00121
Cu8 0.00008 -0.00030 -0.00059
Cu9 0.00110 0.00031 0.00101
Cu10 -0.00423 -0.00677 -0.00670

Cu1 moved by -0.00531 0.01403 -0.00001; energy -94211.313066
O1 0.00006 0.00008 0.00023
O2 -0.00014 0.00004 0.00073
O3 0.00000 0.00014 0.00041
O4 -0.00060 -0.00203 0.00145
O5 0.01388 -0.01130 0.00219
O6 -0.01548 0.02063 -0.03235
O7 0.00028 0.00019 0.00005
O8 0.01839 -0.00156 -0.00087
O9 -0.00026 -0.00010 0.00061
O10 -0.00191 0.00323 0.00246
O11 0.00017 0.00000 0.00056
O12 0.00011 -0.00042 0.00051
O13 0.00017 -0.00011 0.00104
O14 -0.00261 0.00119 -0.00047
O15 0.01329 0.00326 0.00755
O16 0.00391 -0.00447 0.00282
O17 0.00072 -0.00118 -0.00169
O18 -0.00039 -0.00196 0.00119
O19 -0.00100 -0.00750 -0.00033
O20 -0.00010 -0.00001 0.00023
O21 -0.00018 -0.00017 0.00123
O22 0.00041 0.00004 0.00073
O23 0.00019 -0.00032 0.00016
O24 0.00011 0.00024 0.00036
O25 0.00020 0.00069 -0.00002
O26 -0.00017 0.00039 0.00051
O27 0.00011 -0.00013 0.00056
O28 0.00026 -0.00001 0.00038
O29 -0.00256 0.01653 -0.00710
O30 0.00012 0.00030 0.00002
O31 0.00020 -0.00039 0.00105
O32 0.00002 -0.00040 0.00091
P1 0.01030 -0.00301 -0.00445
P2 -0.00026 -0.00009 -0.00056
P3 -0.03263 0.04876 -0.02743
P4 0.00041 0.00032 -0.00170
P5 0.00015 0.00032 -0.00165
P6 -0.00072 -0.00028 0.00037
P7 0.00032 0.00032 -0.00202
P8 -0.00606 0.01602 -0.01453
Ca1 -0.00005 0.00078 0.00031
Ca2 -0.00003 -0.00078 -0.00156
Cu1 -0.00431 -0.08547 0.05801
Cu2 0.00011 0.01354 -0.00284
Cu3 -0.00031 -0.00022 -0.00048
Cu4 -0.00055 -0.00017 0.00128
Cu5 -0.00006 -0.00014 -0.00050
Cu6 0.00018 0.00001 -0.00094
Cu7 -0.00053 -0.00058 -0.00088
Cu8 0.00010 -0.00023 -0.00039
Cu9 0.00086 0.00001 -0.00042
Cu10 0.00584 -0.00398 0.01523

Cu1 moved by 0.00531 -0.01403 0.00001; energy -94211.313059
O1 -0.00007 0.00001 -0.00017
O2 0.00001 0.00001 -0.00002
O3 -0.00005 0.00006 0.00001
O4 0.00037 0.00239 -0.00148
O5 -0.01419 0.01212 -0.00192
O6 0.01570 -0.02017 0.03328
O7 0.00018 0.00012 -0.00022
O8 -0.01865 0.00079 0.00056
O9 -0.00011 -0.00010 -0.00013
O10 0.00144 -0.00351 -0.00232
O11 0.00007 -0.00001 0.00013
O12 0.00009 -0.00003 -0.00030
O13 0.00008 0.00014 0.00037
O14 0.00228 -0.00112 -0.00021
O15 -0.01442 -0.00522 -0.00907
O16 -0.00369 0.00447 -0.00356
O17 -0.00027 0.00169 -0.00036
O18 0.00026 0.00287 -0.00236
O19 0.00083 0.00719 0.00017
O20 -0.00014 0.00010 -0.00060
O21 -0.00032 -0.00024 0.00081
O22 0.00061 0.00001 -0.00015
O23 0.00019 -0.00035 -0.00052
O24 0.00005 0.00016 -0.00005
O25 -0.00123 -0.00076 -0.00055
O26 -0.00022 0.00025 -0.00018
O27 -0.00022 -0.00033 -0.00012
O28 -0.00003 -0.00006 -0.00003
O29 0.00223 -0.01590 0.00572
O30 -0.00003 0.00015 -0.00047
O31 0.00010 -0.00014 0.00037
O32 0.00014 -0.00039 0.00017
P1 -0.00947 0.00318 0.00415
P2 -0.00034 -0.00034 0.00060
P3 0.03068 -0.04999 0.02933
P4 0.00039 0.00017 -0.00049
P5 0.00017 0.00040 -0.00020
P6 0.00041 -0.00044 0.00150
P7 0.00038 0.00014 -0.00081
P8 0.00533 -0.01705 0.01716
Ca1 0.00010 0.00082 0.00178
Ca2 -0.00002 -0.00082 -0.00050
Cu1 0.00638 0.08750 -0.05853
Cu2 0.00007 -0.01311 0.00362
Cu3 -0.00014 -0.00009 0.00054
Cu4 0.00099 0.00049 -0.00127
Cu5 0.00002 -0.00001 -0.00003
Cu6 0.00026 -0.00001 -0.00014
Cu7 -0.00044 -0.00061 -0.00003
Cu8 0.00016 -0.00006 0.00012
Cu9 -0.00114 0.00029 0.00072
Cu10 -0.00482 0.00533 -0.01435

Cu1 moved by -0.00043 -0.00108 0.01495; energy -94211.311517
O1 -0.00108 -0.00056 -0.00348
O2 0.00129 -0.00002 -0.00636
O3 -0.00046 -0.00063 -0.00331
O4 0.00120 0.00785 -0.01282
O5 0.01524 0.00553 0.02093
O6 0.02041 -0.03020 0.10158
O7 -0.00028 -0.00074 -0.00370
O8 -0.00411 0.00080 0.02978
O9 0.00113 -0.00032 -0.00623
O10 -0.00049 -0.00543 -0.00780
O11 -0.00079 -0.00079 -0.00323
O12 -0.00025 0.00162 -0.00498
O13 -0.00063 0.00227 -0.00526
O14 0.00547 -0.00088 -0.00456
O15 0.01168 -0.00779 0.03822
O16 -0.00431 0.00223 0.01984
O17 -0.00591 0.00620 -0.00380
O18 0.00160 0.00474 -0.01090
O19 0.00265 0.00670 0.00273
O20 -0.00040 0.00134 -0.00730
O21 -0.00149 -0.00077 -0.00270
O22 0.00225 -0.00015 -0.00741
O23 -0.00036 -0.00140 -0.00598
O24 -0.00039 -0.00050 -0.00342
O25 0.00014 -0.00120 -0.00607
O26 -0.00071 -0.00094 -0.00571
O27 -0.00157 -0.00161 -0.00428
O28 -0.00042 0.00101 -0.00650
O29 0.01722 -0.00647 0.10323
O30 -0.00128 -0.00111 -0.00459
O31 -0.00067 0.00193 -0.00522
O32 0.00108 -0.00029 -0.00601
P1 -0.01715 0.00058 0.04257
P2 -0.00061 -0.00044 0.01049
P3 -0.01737 -0.00870 -0.05472
P4 0.00024 -0.00101 0.00954
P5 0.00026 0.00097 0.01168
P6 0.00142 0.00000 0.01291
P7 0.00087 -0.00135 0.00914
P8 0.00634 -0.03340 0.02288
Ca1 0.00024 0.00075 0.01112
Ca2 0.00007 -0.00084 0.00866
Cu1 -0.05085 0.05098 -0.28432
Cu2 0.01110 -0.01207 -0.00687
Cu3 0.00080 -0.00057 0.00783
Cu4 0.00135 0.00200 0.00174
Cu5 0.00070 0.00108 0.00364
Cu6 0.00092 -0.00016 0.00649
Cu7 0.00025 -0.00077 0.00694
Cu8 0.00061 0.00141 0.00434
Cu9 -0.00166 0.00200 0.00632
Cu10 0.00672 0.01911 -0.00516

Cu1 moved by 0.00043 0.00108 -0.01495; energy -94211.311498
O1 0.00107 0.00064 0.00355
O2 -0.00142 0.00007 0.00708
O3 0.00041 0.00083 0.00373
O4 -0.00140 -0.00741 0.01268
O5 -0.01502 -0.00563 -0.02085
O6 -0.01813 0.02686 -0.09237
O7 0.00075 0.00105 0.00353
O8 0.00405 -0.00131 -0.03023
O9 -0.00151 0.00011 0.00672
O10 0.00003 0.00512 0.00791
O11 0.00105 0.00078 0.00393
O12 0.00046 -0.00208 0.00522
O13 0.00089 -0.00224 0.00667
O14 -0.00565 0.00096 0.00383
O15 -0.01175 0.00785 -0.03955
O16 0.00444 -0.00225 -0.02040
O17 0.00640 -0.00581 0.00176
O18 -0.00174 -0.00391 0.00976
O19 -0.00281 -0.00721 -0.00303
O20 0.00017 -0.00125 0.00695
O21 0.00100 0.00036 0.00475
O22 -0.00123 0.00020 0.00800
O23 0.00074 0.00073 0.00563
O24 0.00055 0.00091 0.00373
O25 -0.00116 0.00115 0.00547
O26 0.00032 0.00159 0.00605
O27 0.00148 0.00115 0.00473
O28 0.00065 -0.00108 0.00685
O29 -0.02054 0.00842 -0.11515
O30 0.00138 0.00156 0.00414
O31 0.00097 -0.00246 0.00666
O32 -0.00092 -0.00049 0.00710
P1 0.01779 -0.00040 -0.04200
P2 0.00000 0.00002 -0.01047
P3 0.01642 0.00801 0.05637
P4 0.00055 0.00151 -0.01175
P5 0.00006 -0.00025 -0.01356
P6 -0.00176 -0.00072 -0.01105
P7 -0.00017 0.00181 -0.01199
P8 -0.00718 0.03303 -0.02044
Ca1 -0.00018 0.00085 -0.00905
Ca2 -0.00011 -0.00076 -0.01073
Cu1 0.05145 -0.04806 0.28622
Cu2 -0.01101 0.01215 0.00737
Cu3 -0.00124 0.00026 -0.00777
Cu4 -0.00091 -0.00165 -0.00180
Cu5 -0.00075 -0.00123 -0.00418
Cu6 -0.00047 0.00015 -0.00758
Cu7 -0.00122 -0.00042 -0.00787
Cu8 -0.00036 -0.00170 -0.00462
Cu9 0.00141 -0.00171 -0.00608
Cu10 -0.00584 -0.01808 0.00610

Cu2 moved by 0.01500 0.00002 0.00001; energy -94211.311458
O1 -0.00012 -0.00001 -0.00029
O2 0.00009 -0.00006 -0.00002
O3 -0.00004 0.00008 -0.00009
O4 -0.00890 -0.00168 0.00574
O5 0.01294 0.01410 0.01226
O6 0.07016 -0.05255 0.01259
O7 0.00069 0.00065 -0.00098
O8 -0.00366 0.00300 0.00633
O9 -0.00002 0.00001 -0.00073
O10 -0.00371 0.00294 0.00668
O11 -0.00030 0.00021 0.00018
O12 -0.00034 -0.00019 -0.00200
O13 0.00003 0.00018 0.00021
O14 0.01402 0.01549 0.01313
O15 -0.00889 -0.00193 0.00515
O16 0.07652 -0.05816 0.01252
O17 -0.00019 0.00043 -0.00122
O18 0.00006 0.00057 -0.00151
O19 0.00045 0.00032 -0.00109
O20 -0.00014 0.00016 -0.00084
O21 -0.00036 -0.00025 0.00068
O22 0.00067 0.00001 -0.00042
O23 0.00014 -0.00043 -0.00071
O24 0.00004 0.00014 -0.00017
O25 -0.00031 -0.00012 -0.00079
O26 -0.00024 0.00021 -0.00038
O27 -0.00020 -0.00036 -0.00020
O28 0.00005 0.00006 -0.00044
O29 -0.00061 0.00024 -0.00280
O30 -0.00008 0.00010 -0.00063
O31 0.00007 -0.00006 0.00014
O32 0.00017 -0.00038 -0.00007
P1 0.07273 -0.00421 -0.02733
P2 0.00015 -0.00159 0.00205
P3 0.07255 -0.00549 -0.02661
P4 0.00055 0.00008 -0.00028
P5 0.00017 0.00042 0.00024
P6 0.00003 -0.00032 0.00200
P7 0.00040 0.00006 -0.00044
P8 0.00014 -0.00168 0.00341
Ca1 0.00005 0.00079 0.00200
Ca2 -0.00001 -0.00080 -0.00013
Cu1 0.00018 0.00028 0.01161
Cu2 -0.29315 0.08805 -0.03726
Cu3 -0.00135 0.00044 -0.00124
Cu4 0.00063 0.00030 0.01109
Cu5 -0.00014 0.00006 0.00012
Cu6 0.00030 -0.00001 0.00019
Cu7 -0.00042 -0.00060 0.00022
Cu8 0.00017 0.00000 0.00028
Cu9 -0.00027 0.00032 0.00060
Cu10 -0.00071 0.00119 -0.00076

Cu2 moved by -0.01500 -0.00002 -0.00001; energy -94211.311457
O1 0.00011 0.00009 0.00035
O2 -0.00022 0.00011 0.00073
O3 0.00000 0.00012 0.00051
O4 0.00871 0.00211 -0.00603
O5 -0.01407 -0.01561 -0.01360
O6 -0.07599 0.05827 -0.01324
O7 -0.00023 -0.00034 0.00083
O8 0.00352 -0.00321 -0.00681
O9 -0.00036 -0.00021 0.00123
O10 0.00344 -0.00324 -0.00649
O11 0.00055 -0.00023 0.00052
O12 0.00054 -0.00024 0.00223
O13 0.00023 -0.00015 0.00120
O14 -0.01314 -0.01403 -0.01256
O15 0.00865 0.00193 -0.00650
O16 -0.07015 0.05262 -0.01313
O17 0.00068 -0.00003 -0.00084
O18 -0.00022 0.00023 0.00040
O19 -0.00060 -0.00074 0.00077
O20 -0.00009 -0.00007 0.00048
O21 -0.00013 -0.00015 0.00137
O22 0.00035 0.00004 0.00101
O23 0.00024 -0.00024 0.00036
O24 0.00012 0.00026 0.00049
O25 -0.00071 0.00005 0.00022
O26 -0.00015 0.00044 0.00071
O27 0.00009 -0.00010 0.00064
O28 0.00018 -0.00013 0.00080
O29 0.00028 0.00026 0.00137
O30 0.00017 0.00035 0.00018
O31 0.00024 -0.00048 0.00128
O32 -0.00001 -0.00040 0.00116
P1 -0.07258 0.00557 0.02771
P2 -0.00076 0.00117 -0.00203
P3 -0.07290 0.00404 0.02840
P4 0.00025 0.00042 -0.00192
P5 0.00015 0.00030 -0.00211
P6 -0.00034 -0.00040 -0.00013
P7 0.00030 0.00040 -0.00241
P8 -0.00083 0.00123 -0.00055
Ca1 0.00000 0.00081 0.00008
Ca2 -0.00003 -0.00080 -0.00194
Cu1 -0.00061 -0.00010 -0.01058
Cu2 0.29315 -0.08790 0.03782
Cu3 0.00094 -0.00077 0.00134
Cu4 -0.00021 -0.00016 -0.01109
Cu5 0.00010 -0.00021 -0.00067
Cu6 0.00014 0.00001 -0.00128
Cu7 -0.00055 -0.00058 -0.00114
Cu8 0.00009 -0.00029 -0.00056
Cu9 0.00001 -0.00003 -0.00032
Cu10 0.00165 0.00001 0.00165

Cu2 moved by -0.00531 0.01403 -0.00001; energy -94211.311396
O1 -0.00014 -0.00004 -0.00043
O2 0.00017 0.00004 -0.00057
O3 -0.00010 -0.00002 -0.00023
O4 -0.00149 0.00928 -0.00637
O5 0.01253 0.03806 0.01352
O6 -0.08798 0.07476 -0.00443
O7 0.00022 -0.00005 -0.00151
O8 -0.00587 -0.01432 -0.00566
O9 -0.00004 -0.00045 -0.00040
O10 -0.00590 -0.01449 -0.00528
O11 0.00008 -0.00049 -0.00006
O12 0.00066 -0.00114 0.00064
O13 0.00004 0.00032 -0.00006
O14 0.01375 0.03936 0.01445
O15 -0.00150 0.00908 -0.00688
O16 -0.08052 0.06967 -0.00428
O17 0.00018 -0.00029 -0.00147
O18 0.00002 0.00002 -0.00120
O19 -0.00008 -0.00039 -0.00162
O20 -0.00015 0.00021 -0.00104
O21 -0.00040 -0.00027 0.00057
O22 0.00072 0.00000 -0.00065
O23 0.00012 -0.00051 -0.00089
O24 0.00002 0.00012 -0.00028
O25 -0.00024 -0.00003 -0.00132
O26 -0.00026 0.00017 -0.00055
O27 -0.00021 -0.00039 -0.00033
O28 0.00009 0.00014 -0.00071
O29 0.00039 -0.00064 -0.00020
O30 -0.00011 0.00006 -0.00075
O31 0.00006 0.00000 0.00000
O32 0.00020 -0.00038 -0.00025
P1 -0.00987 0.00957 0.03530
P2 -0.00033 0.00207 0.00186
P3 -0.00969 0.00857 0.03627
P4 0.00035 0.00012 0.00027
P5 0.00017 0.00043 0.00060
P6 -0.00019 -0.00028 0.00250
P7 0.00041 0.00005 -0.00014
P8 -0.00029 0.00205 0.00331
Ca1 0.00003 0.00080 0.00220
Ca2 -0.00001 -0.00080 0.00015
Cu1 -0.00634 0.01104 -0.01419
Cu2 0.18643 -0.25160 -0.04153
Cu3 -0.00003 -0.00056 0.00189
Cu4 -0.00580 0.01126 -0.01457
Cu5 0.00015 0.00002 0.00018
Cu6 0.00029 -0.00003 0.00028
Cu7 -0.00039 -0.00062 0.00045
Cu8 0.00019 0.00004 0.00041
Cu9 0.00002 0.00029 0.00064
Cu10 0.00066 0.00019 0.00230

Cu2 moved by 0.00531 -0.01403 0.00001; energy -94211.311395
O1 0.00014 0.00013 0.00049
O2 -0.00030 0.00000 0.00128
O3 0.00006 0.00022 0.00065
O4 0.00129 -0.00879 0.00614
O5 -0.01399 -0.03949 -0.01492
O6 0.08052 -0.06962 0.00385
O7 0.00025 0.00036 0.00136
O8 0.00572 0.01407 0.00521
O9 -0.00034 0.00025 0.00089
O10 0.00563 0.01423 0.00544
O11 0.00017 0.00048 0.00076
O12 -0.00046 0.00071 -0.00040
O13 0.00021 -0.00029 0.00147
O14 -0.01255 -0.03800 -0.01382
O15 0.00127 -0.00914 0.00546
O16 0.08849 -0.07459 0.00361
O17 0.00031 0.00068 -0.00058
O18 -0.00018 0.00078 0.00009
O19 -0.00007 -0.00003 0.00131
O20 -0.00008 -0.00012 0.00068
O21 -0.00010 -0.00013 0.00148
O22 0.00030 0.00005 0.00123
O23 0.00026 -0.00016 0.00054
O24 0.00014 0.00029 0.00060
O25 -0.00078 -0.00003 0.00075
O26 -0.00013 0.00048 0.00088
O27 0.00011 -0.00007 0.00076
O28 0.00014 -0.00022 0.00107
O29 -0.00071 0.00114 -0.00122
O30 0.00021 0.00039 0.00031
O31 0.00025 -0.00053 0.00143
O32 -0.00004 -0.00040 0.00134
P1 0.00957 -0.00906 -0.03524
P2 -0.00028 -0.00250 -0.00184
P3 0.00979 -0.00917 -0.03416
P4 0.00045 0.00037 -0.00247
P5 0.00015 0.00029 -0.00247
P6 -0.00012 -0.00044 -0.00063
P7 0.00028 0.00041 -0.00271
P8 -0.00040 -0.00248 -0.00046
Ca1 0.00003 0.00080 -0.00012
Ca2 -0.00003 -0.00080 -0.00222
Cu1 0.00571 -0.01102 0.01513
Cu2 -0.18638 0.25172 0.04209
Cu3 -0.00039 0.00025 -0.00183
Cu4 0.00643 -0.01096 0.01467
Cu5 -0.00019 -0.00018 -0.00072
Cu6 0.00015 0.00002 -0.00137
Cu7 -0.00058 -0.00057 -0.00137
Cu8 0.00007 -0.00033 -0.00068
Cu9 -0.00028 0.00000 -0.00037
Cu10 0.00030 0.00099 -0.00138

Cu2 moved by -0.00043 -0.00108 0.01495; energy -94211.312887
O1 -0.00062 -0.00029 -0.00190
O2 0.00081 0.00001 -0.00311
O3 -0.00028 -0.00029 -0.00168
O4 0.00377 -0.00149 0.00301
O5 0.00851 0.01911 0.03499
O6 -0.00166 -0.00534 0.03995
O7 -0.00016 -0.00137 -0.00343
O8 -0.00394 0.00341 0.00377
O9 0.00057 -0.00072 -0.00335
O10 -0.00413 0.00358 0.00433
O11 -0.00053 -0.00092 -0.00153
O12 0.00010 -0.00002 -0.00103
O13 -0.00030 0.00123 -0.00252
O14 0.00908 0.02020 0.03513
O15 0.00358 -0.00154 0.00218
O16 -0.00206 -0.00524 0.03958
O17 -0.00049 -0.00068 -0.00304
O18 0.00047 -0.00017 -0.00413
O19 -0.00047 -0.00170 -0.00354
O20 -0.00026 0.00077 -0.00400
O21 -0.00091 -0.00051 -0.00098
O22 0.00145 -0.00007 -0.00386
O23 -0.00010 -0.00102 -0.00332
O24 -0.00017 -0.00018 -0.00177
O25 0.00056 -0.00011 -0.00431
O26 -0.00047 -0.00036 -0.00299
O27 -0.00078 -0.00096 -0.00215
O28 -0.00004 0.00068 -0.00365
O29 -0.00020 0.00048 -0.00190
O30 -0.00066 -0.00049 -0.00257
O31 -0.00029 0.00091 -0.00248
O32 0.00062 -0.00034 -0.00299
P1 0.00820 0.00994 -0.02491
P2 0.00000 0.00253 0.00579
P3 0.00759 0.00933 -0.02257
P4 0.00041 -0.00043 0.00460
P5 0.00021 0.00069 0.00585
P6 -0.00004 -0.00003 0.00767
P7 0.00063 -0.00062 0.00427
P8 0.00033 0.00227 0.00725
Ca1 0.00007 0.00079 0.00629
Ca2 0.00002 -0.00080 0.00421
Cu1 0.00325 -0.00311 -0.00605
Cu2 -0.03523 -0.04422 -0.10721
Cu3 -0.00115 -0.00104 0.00554
Cu4 0.00375 -0.00302 -0.00690
Cu5 0.00037 0.00054 0.00179
Cu6 0.00058 -0.00011 0.00327
Cu7 -0.00009 -0.00069 0.00353
Cu8 0.00039 0.00069 0.00227
Cu9 0.00017 0.00097 0.00249
Cu10 -0.00045 -0.00027 0.00608

Cu2 moved by 0.00043 0.00108 -0.01495; energy -94211.312879
O1 0.00061 0.00038 0.00196
O2 -0.00094 0.00004 0.00383
O3 0.00023 0.00049 0.00210
O4 -0.00384 0.00180 -0.00303
O5 -0.00923 -0.02029 -0.03548
O6 0.00232 0.00536 -0.04028
O7 0.00062 0.00165 0.00324
O8 0.00389 -0.00372 -0.00438
O9 -0.00095 0.00050 0.00384
O10 0.00377 -0.00377 -0.00401
O11 0.00077 0.00090 0.00224
O12 0.00011 -0.00044 0.00131
O13 0.00056 -0.00120 0.00392
O14 -0.00862 -0.01909 -0.03540
O15 -0.00394 0.00166 -0.00380
O16 0.00190 0.00541 -0.04050
O17 0.00099 0.00109 0.00098
O18 -0.00063 0.00098 0.00303
O19 0.00033 0.00131 0.00327
O20 0.00003 -0.00068 0.00365
O21 0.00042 0.00010 0.00303
O22 -0.00043 0.00012 0.00444
O23 0.00048 0.00035 0.00297
O24 0.00033 0.00058 0.00209
O25 -0.00158 0.00005 0.00374
O26 0.00009 0.00101 0.00332
O27 0.00068 0.00050 0.00259
O28 0.00027 -0.00075 0.00401
O29 -0.00013 0.00005 0.00043
O30 0.00076 0.00094 0.00213
O31 0.00059 -0.00145 0.00391
O32 -0.00046 -0.00045 0.00408
P1 -0.00766 -0.00934 0.02406
P2 -0.00059 -0.00287 -0.00577
P3 -0.00834 -0.01002 0.02558
P4 0.00039 0.00093 -0.00681
P5 0.00011 0.00003 -0.00772
P6 -0.00028 -0.00069 -0.00581
P7 0.00007 0.00107 -0.00711
P8 -0.00103 -0.00279 -0.00440
Ca1 -0.00001 0.00081 -0.00421
Ca2 -0.00007 -0.00080 -0.00628
Cu1 -0.00373 0.00320 0.00733
Cu2 0.03528 0.04437 0.10776
Cu3 0.00069 0.00071 -0.00545
Cu4 -0.00328 0.00324 0.00664
Cu5 -0.00041 -0.00069 -0.00233
Cu6 -0.00014 0.00011 -0.00435
Cu7 -0.00088 -0.00050 -0.00445
Cu8 -0.00013 -0.00098 -0.00255
Cu9 -0.00043 -0.00068 -0.00221
Cu10 0.00144 0.00148 -0.00519

Cu3 moved by 0.01500 0.00002 0.00001; energy -94211.312745
O1 0.00079 -0.00095 0.00051
O2 0.02105 -0.01075 0.02484
O3 0.00020 -0.00030 -0.00022
O4 0.01207 0.00116 0.01952
O5 -0.00004 -0.00015 -0.00018
O6 0.00041 0.00336 -0.00501
O7 0.04891 0.00362 -0.01157
O8 0.00027 0.00001 -0.00043
O9 -0.00228 -0.00812 -0.00345
O10 0.00036 0.00307 0.00077
O11 -0.01745 0.00058 -0.00099
O12 0.01177 0.00602 0.00911
O13 -0.00055 0.00107 -0.00266
O14 -0.00079 -0.00162 0.00157
O15 -0.00025 0.00005 -0.00123
O16 -0.00008 0.00004 -0.00073
O17 0.00011 0.00015 -0.00141
O18 0.00002 0.00043 -0.00124
O19 -0.00012 -0.00027 -0.00049
O20 -0.00014 0.00019 -0.00092
O21 -0.00036 -0.00030 0.00065
O22 0.00069 0.00002 -0.00054
O23 0.00014 -0.00047 -0.00078
O24 -0.00006 0.00008 -0.00009
O25 -0.00033 -0.00005 -0.00108
O26 -0.00024 0.00019 -0.00044
O27 -0.00019 -0.00037 -0.00023
O28 0.00009 0.00010 -0.00055
O29 -0.00029 0.00052 -0.00139
O30 -0.00008 0.00009 -0.00067
O31 0.00013 0.00017 0.00023
O32 0.00017 -0.00038 -0.00010
P1 0.00634 -0.00926 0.00428
P2 0.03905 0.05677 0.01491
P3 -0.00053 -0.00011 0.00172
P4 -0.00166 0.00482 -0.00393
P5 0.00014 0.00043 0.00038
P6 -0.00015 -0.00030 0.00223
P7 0.00038 0.00012 -0.00046
P8 -0.00029 -0.00048 0.00251
Ca1 0.00004 0.00080 0.00204
Ca2 -0.00001 -0.00080 -0.00004
Cu1 0.00003 0.00001 0.00158
Cu2 -0.00112 -0.00017 -0.00070
Cu3 -0.12227 -0.04939 -0.05835
Cu4 0.00486 0.00736 0.00694
Cu5 0.00036 -0.00646 0.00287
Cu6 0.00044 -0.00074 0.00059
Cu7 -0.00023 -0.00068 0.00047
Cu8 0.00020 0.00000 0.00030
Cu9 -0.00008 0.00031 0.00060
Cu10 0.00057 0.00060 0.00119

Cu3 moved by -0.01500 -0.00002 -0.00001; energy -94211.312788
O1 -0.00090 0.00102 -0.00049
O2 -0.02181 0.01078 -0.02390
O3 -0.00027 0.00057 0.00068
O4 -0.01220 -0.00057 -0.02006
O5 0.00006 0.00005 0.00010
O6 -0.00001 -0.00308 0.00443
O7 -0.04137 -0.00029 0.01088
O8 -0.00021 -0.00019 -0.00002
O9 0.00196 0.00779 0.00373
O10 -0.00080 -0.00330 -0.00060
O11 0.01783 -0.00068 0.00161
O12 -0.01151 -0.00764 -0.00912
O13 0.00073 -0.00113 0.00420
O14 0.00043 0.00172 -0.00222
O15 0.00000 -0.00006 -0.00023
O16 0.00019 -0.00010 0.00001
O17 0.00039 0.00024 -0.00065
O18 -0.00019 0.00037 0.00013
O19 -0.00003 -0.00015 0.00019
O20 -0.00009 -0.00010 0.00056
O21 -0.00014 -0.00010 0.00140
O22 0.00033 0.00003 0.00112
O23 0.00024 -0.00020 0.00043
O24 0.00022 0.00033 0.00040
O25 -0.00068 -0.00001 0.00051
O26 -0.00014 0.00046 0.00077
O27 0.00009 -0.00009 0.00067
O28 0.00014 -0.00017 0.00091
O29 -0.00004 0.00000 -0.00002
O30 0.00018 0.00036 0.00022
O31 0.00017 -0.00071 0.00119
O32 -0.00001 -0.00041 0.00118
P1 -0.00570 0.00936 -0.00435
P2 -0.03939 -0.05635 -0.01473
P3 -0.00027 -0.00039 0.00048
P4 0.00289 -0.00437 0.00154
P5 0.00018 0.00029 -0.00225
P6 -0.00017 -0.00042 -0.00037
P7 0.00031 0.00033 -0.00237
P8 -0.00041 0.00003 0.00034
Ca1 0.00002 0.00080 0.00003
Ca2 -0.00003 -0.00080 -0.00203
Cu1 -0.00047 0.00000 -0.00048
Cu2 0.00116 0.00031 0.00123
Cu3 0.11465 0.04669 0.05945
Cu4 -0.00435 -0.00704 -0.00714
Cu5 -0.00051 0.00628 -0.00327
Cu6 -0.00001 0.00074 -0.00159
Cu7 -0.00075 -0.00051 -0.00139
Cu8 0.00006 -0.00029 -0.00058
Cu9 -0.00018 -0.00002 -0.00032
Cu10 0.00039 0.00059 -0.00027

Cu3 moved by -0.00531 0.01403 -0.00001; energy -94211.313071
O1 -0.00251 0.00124 -0.00008
O2 -0.01602 0.02079 -0.03213
O3 -0.00170 0.00351 0.00265
O4 -0.00261 0.01604 -0.00718
O5 0.00014 -0.00003 0.00018
O6 -0.00008 -0.00197 0.00174
O7 0.01827 -0.00147 -0.00063
O8 -0.00007 -0.00013 -0.00004
O9 0.00365 -0.00448 0.00343
O10 -0.00098 -0.00729 -0.00008
O11 0.01402 -0.01092 0.00268
O12 0.01261 0.00120 0.00815
O13 -0.00038 -0.00228 0.00230
O14 0.00039 -0.00138 -0.00097
O15 0.00002 0.00003 -0.00066
O16 0.00092 0.00074 -0.00017
O17 0.00034 0.00021 -0.00080
O18 -0.00015 0.00038 -0.00013
O19 -0.00006 -0.00019 0.00006
O20 -0.00010 -0.00004 0.00026
O21 -0.00018 -0.00020 0.00127
O22 0.00040 0.00004 0.00077
O23 0.00022 -0.00026 0.00019
O24 0.00014 0.00025 0.00031
O25 -0.00061 -0.00002 0.00019
O26 -0.00016 0.00040 0.00053
O27 0.00003 -0.00015 0.00049
O28 0.00013 -0.00012 0.00062
O29 -0.00006 0.00012 -0.00024
O30 0.00013 0.00031 0.00005
O31 0.00017 -0.00047 0.00114
O32 0.00002 -0.00040 0.00094
P1 -0.00575 0.01654 -0.01639
P2 -0.03318 0.04812 -0.02867
P3 -0.00085 0.00002 0.00088
P4 0.01050 -0.00299 -0.00568
P5 0.00016 0.00033 -0.00172
P6 -0.00017 -0.00040 0.00015
P7 0.00035 0.00038 -0.00206
P8 -0.00039 -0.00003 0.00075
Ca1 0.00002 0.00080 0.00043
Ca2 -0.00003 -0.00080 -0.00164
Cu1 -0.00039 -0.00010 -0.00021
Cu2 0.00099 -0.00002 -0.00020
Cu3 -0.00187 -0.08376 0.05880
Cu4 0.00534 -0.00443 0.01483
Cu5 0.00010 0.01351 -0.00335
Cu6 -0.00055 -0.00033 0.00075
Cu7 -0.00058 -0.00066 -0.00103
Cu8 0.00009 -0.00024 -0.00043
Cu9 -0.00015 0.00005 -0.00014
Cu10 0.00046 0.00057 0.00005

Cu3 moved by 0.00531 -0.01403 0.00001; energy -94211.313068
O1 0.00244 -0.00113 0.00015
O2 0.01576 -0.02051 0.03434
O3 0.00165 -0.00326 -0.00225
O4 0.00242 -0.01548 0.00702
O5 -0.00013 -0.00007 -0.00025
O6 0.00047 0.00229 -0.00236
O7 -0.01814 0.00123 0.00061
O8 0.00013 -0.00005 -0.00040
O9 -0.00394 0.00432 -0.00298
O10 0.00050 0.00707 0.00038
O11 -0.01411 0.01185 -0.00162
O12 -0.01322 -0.00348 -0.00798
O13 0.00059 0.00222 -0.00073
O14 -0.00069 0.00153 0.00028
O15 -0.00027 -0.00005 -0.00080
O16 -0.00080 -0.00080 -0.00053
O17 0.00016 0.00018 -0.00126
O18 -0.00002 0.00042 -0.00098
O19 -0.00009 -0.00023 -0.00037
O20 -0.00013 0.00013 -0.00063
O21 -0.00031 -0.00021 0.00077
O22 0.00062 0.00001 -0.00019
O23 0.00016 -0.00041 -0.00054
O24 0.00002 0.00016 0.00000
O25 -0.00040 -0.00004 -0.00076
O26 -0.00023 0.00024 -0.00021
O27 -0.00014 -0.00031 -0.00006
O28 0.00010 0.00005 -0.00027
O29 -0.00026 0.00040 -0.00118
O30 -0.00004 0.00014 -0.00050
O31 0.00013 -0.00007 0.00027
O32 0.00014 -0.00038 0.00014
P1 0.00632 -0.01669 0.01616
P2 0.03144 -0.04927 0.02842
P3 0.00005 -0.00052 0.00131
P4 -0.00947 0.00325 0.00320
P5 0.00017 0.00039 -0.00014
P6 -0.00015 -0.00032 0.00173
P7 0.00034 0.00007 -0.00077
P8 -0.00031 -0.00043 0.00210
Ca1 0.00003 0.00080 0.00166
Ca2 -0.00002 -0.00080 -0.00042
Cu1 -0.00005 0.00010 0.00132
Cu2 -0.00096 0.00019 0.00076
Cu3 0.00390 0.08532 -0.06040
Cu4 -0.00485 0.00491 -0.01494
Cu5 0.00000 -0.01339 0.00306
Cu6 0.00100 0.00033 -0.00177
Cu7 -0.00039 -0.00053 0.00011
Cu8 0.00016 -0.00004 0.00016
Cu9 -0.00011 0.00025 0.00043
Cu10 0.00051 0.00062 0.00088

Cu3 moved by -0.00043 -0.00108 0.01495; energy -94211.311487
O1 0.00564 -0.00084 -0.00418
O2 0.02038 -0.03076 0.10285
O3 -0.00031 -0.00512 -0.00772
O4 0.01763 -0.00712 0.10643
O5 -0.00122 -0.00065 -0.00360
O6 0.00215 0.00382 -0.01119
O7 -0.00369 0.00114 0.02981
O8 -0.00030 -0.00054 -0.00366
O9 -0.00463 0.00220 0.02046
O10 0.00225 0.00667 0.00274
O11 0.01528 0.00565 0.02138
O12 0.01185 -0.00793 0.03917
O13 0.00142 0.00767 -0.01194
O14 -0.00620 0.00583 -0.00309
O15 -0.00109 0.00185 -0.00622
O16 0.00027 -0.00118 -0.00508
O17 -0.00101 -0.00034 -0.00476
O18 0.00093 0.00052 -0.00714
O19 -0.00053 -0.00089 -0.00373
O20 -0.00038 0.00140 -0.00731
O21 -0.00134 -0.00094 -0.00279
O22 0.00226 -0.00013 -0.00748
O23 -0.00033 -0.00160 -0.00604
O24 -0.00049 -0.00068 -0.00356
O25 0.00123 -0.00021 -0.00799
O26 -0.00072 -0.00095 -0.00570
O27 -0.00138 -0.00157 -0.00415
O28 -0.00016 0.00131 -0.00693
O29 -0.00104 0.00247 -0.00678
O30 -0.00128 -0.00111 -0.00460
O31 -0.00026 0.00156 -0.00437
O32 0.00106 -0.00045 -0.00588
P1 0.00673 -0.03166 0.02188
P2 -0.01725 -0.00880 -0.05583
P3 0.00083 -0.00191 0.01082
P4 -0.01702 0.00043 0.04163
P5 0.00021 0.00097 0.01172
P6 -0.00005 0.00024 0.01355
P7 0.00070 -0.00034 0.00912
P8 0.00019 -0.00194 0.01204
Ca1 0.00011 0.00080 0.01080
Ca2 0.00006 -0.00080 0.00870
Cu1 0.00066 -0.00019 0.00835
Cu2 -0.00128 0.00159 0.00590
Cu3 -0.05157 0.05173 -0.28774
Cu4 0.00653 0.01854 -0.00613
Cu5 0.01105 -0.01219 -0.00749
Cu6 0.00135 0.00185 0.00123
Cu7 0.00055 -0.00099 0.00765
Cu8 0.00069 0.00141 0.00436
Cu9 0.00035 0.00171 0.00464
Cu10 0.00118 0.00046 0.00782

Cu3 moved by 0.00043 0.00108 -0.01495; energy -94211.311482
O1 -0.00557 0.00095 0.00420
O2 -0.01857 0.02720 -0.09236
O3 0.00026 0.00534 0.00810
O4 -0.02085 0.00908 -0.11732
O5 0.00124 0.00056 0.00353
O6 -0.00177 -0.00357 0.01062
O7 0.00402 -0.00116 -0.02999
O8 0.00036 0.00035 0.00322
O9 0.00425 -0.00238 -0.01982
O10 -0.00271 -0.00708 -0.00257
O11 -0.01482 -0.00567 -0.02052
O12 -0.01149 0.00753 -0.03883
O13 -0.00118 -0.00765 0.01339
O14 0.00593 -0.00580 0.00243
O15 0.00085 -0.00187 0.00477
O16 -0.00014 0.00114 0.00436
O17 0.00151 0.00074 0.00270
O18 -0.00109 0.00028 0.00604
O19 0.00037 0.00047 0.00344
O20 0.00015 -0.00131 0.00696
O21 0.00085 0.00053 0.00484
O22 -0.00124 0.00018 0.00808
O23 0.00071 0.00093 0.00569
O24 0.00065 0.00109 0.00387
O25 -0.00225 0.00015 0.00742
O26 0.00033 0.00160 0.00604
O27 0.00128 0.00111 0.00460
O28 0.00039 -0.00138 0.00730
O29 0.00072 -0.00195 0.00536
O30 0.00137 0.00156 0.00416
O31 0.00056 -0.00210 0.00580
O32 -0.00090 -0.00034 0.00698
P1 -0.00628 0.03216 -0.02232
P2 0.01650 0.00820 0.05533
P3 -0.00164 0.00142 -0.00864
P4 0.01786 -0.00017 -0.04323
P5 0.00011 -0.00025 -0.01360
P6 -0.00026 -0.00096 -0.01169
P7 -0.00001 0.00080 -0.01196
P8 -0.00088 0.00149 -0.00920
Ca1 -0.00006 0.00081 -0.00873
Ca2 -0.00010 -0.00080 -0.01078
Cu1 -0.00110 0.00020 -0.00727
Cu2 0.00133 -0.00144 -0.00541
Cu3 0.05222 -0.04915 0.28878
Cu4 -0.00618 -0.01840 0.00608
Cu5 -0.01105 0.01197 0.00692
Cu6 -0.00090 -0.00182 -0.00231
Cu7 -0.00153 -0.00020 -0.00857
Cu8 -0.00043 -0.00170 -0.00464
Cu9 -0.00061 -0.00142 -0.00436
Cu10 -0.00021 0.00073 -0.00690

Cu7 moved by 0.01500 0.00002 0.00001; energy -94211.312678
O1 -0.00079 -0.00154 0.00205
O2 0.00019 0.00338 -0.00449
O3 0.00065 0.00344 0.00099
O4 -0.00022 0.00050 -0.00080
O5 -0.00011 -0.00011 -0.00041
O6 0.00032 0.00012 -0.00097
O7 0.00049 0.00026 -0.00029
O8 -0.00002 -0.00017 -0.00059
O9 -0.00036 -0.00006 -0.00013
O10 -0.00027 -0.00022 -0.00026
O11 0.00008 -0.00011 0.00022
O12 -0.00003 -0.00017 -0.00039
O13 0.01209 0.00161 0.01966
O14 -0.00025 -0.00003 -0.00070
O15 -0.00020 0.00023 -0.00135
O16 0.00020 -0.00003 -0.00105
O17 0.00012 0.00014 -0.00142
O18 0.00002 0.00041 -0.00125
O19 -0.00012 -0.00028 -0.00053
O20 -0.00087 0.00053 -0.00290
O21 -0.01725 -0.00008 -0.00048
O22 0.02108 -0.00831 0.02528
O23 0.00013 -0.00044 -0.00073
O24 0.05492 0.00706 -0.01354
O25 -0.00033 -0.00003 -0.00109
O26 0.00015 -0.00022 -0.00051
O27 -0.00018 -0.00037 -0.00024
O28 0.00013 0.00016 -0.00060
O29 -0.00025 0.00049 -0.00133
O30 0.00105 -0.00087 0.00000
O31 0.01314 0.00892 0.01004
O32 -0.00304 -0.00959 -0.00378
P1 0.00030 -0.00002 0.00109
P2 -0.00044 -0.00006 0.00063
P3 -0.00041 -0.00038 0.00221
P4 0.00661 -0.00977 0.00313
P5 -0.00097 0.00464 -0.00468
P6 -0.00015 -0.00037 0.00224
P7 0.04119 0.05893 0.01528
P8 -0.00030 -0.00039 0.00253
Ca1 0.00001 0.00090 0.00205
Ca2 0.00043 -0.00123 0.00008
Cu1 -0.00015 -0.00002 0.00129
Cu2 0.00009 0.00020 0.00068
Cu3 0.00005 -0.00016 0.00109
Cu4 0.00031 0.00016 0.00068
Cu5 -0.00120 -0.00034 -0.00127
Cu6 0.00502 0.00751 0.00638
Cu7 -0.13098 -0.05903 -0.05598
Cu8 -0.00038 -0.00605 0.00224
Cu9 -0.00008 0.00031 0.00061
Cu10 0.00056 0.00058 0.00124

Cu7 moved by -0.01500 -0.00002 -0.00001; energy -94211.312732
O1 0.00069 0.00168 -0.00196
O2 -0.00027 -0.00328 0.00517
O3 -0.00067 -0.00314 -0.00054
O4 0.00003 -0.00005 0.00061
O5 0.00012 0.00001 0.00033
O6 0.00004 0.00011 0.00043
O7 -0.00002 0.00005 0.00012
O8 0.00007 -0.00002 0.00015
O9 -0.00005 -0.00016 0.00060
O10 -0.00019 -0.00010 0.00042
O11 0.00017 0.00009 0.00048
O12 0.00023 -0.00027 0.00062
O13 -0.01180 -0.00140 -0.01863
O14 -0.00001 0.00007 0.00002
O15 -0.00004 -0.00024 -0.00011
O16 -0.00007 -0.00001 0.00034
O17 0.00038 0.00026 -0.00064
O18 -0.00018 0.00039 0.00014
O19 -0.00003 -0.00014 0.00023
O20 0.00056 -0.00054 0.00267
O21 0.01696 -0.00041 0.00244
O22 -0.02066 0.00834 -0.02434
O23 0.00025 -0.00023 0.00038
O24 -0.04725 -0.00330 0.01317
O25 -0.00069 -0.00003 0.00052
O26 -0.00059 0.00092 0.00087
O27 0.00007 -0.00009 0.00068
O28 0.00010 -0.00024 0.00096
O29 -0.00007 0.00003 -0.00008
O30 -0.00105 0.00130 -0.00049
O31 -0.01274 -0.01073 -0.00884
O32 0.00325 0.00867 0.00466
P1 0.00030 0.00043 -0.00112
P2 -0.00017 -0.00035 -0.00060
P3 -0.00039 -0.00011 -0.00001
P4 -0.00578 0.00995 -0.00538
P5 0.00176 -0.00394 0.00266
P6 -0.00017 -0.00035 -0.00037
P7 -0.04026 -0.05771 -0.01804
P8 -0.00040 -0.00006 0.00031
Ca1 0.00004 0.00070 0.00001
Ca2 -0.00047 -0.00037 -0.00208
Cu1 -0.00030 0.00002 -0.00020
Cu2 -0.00004 -0.00005 -0.00014
Cu3 -0.00048 -0.00015 -0.00102
Cu4 0.00013 0.00015 -0.00074
Cu5 0.00115 0.00018 0.00072
Cu6 -0.00449 -0.00750 -0.00762
Cu7 0.12227 0.05527 0.05623
Cu8 0.00054 0.00577 -0.00239
Cu9 -0.00018 -0.00002 -0.00033
Cu10 0.00041 0.00061 -0.00031

Cu7 moved by -0.00531 0.01403 -0.00001; energy -94211.313079
O1 0.00057 -0.00140 -0.00062
O2 -0.00035 -0.00209 0.00239
O3 -0.00080 -0.00718 0.00002
O4 0.00000 0.00008 0.00037
O5 0.00007 -0.00001 0.00017
O6 0.00010 0.00011 0.00014
O7 0.00013 0.00012 0.00009
O8 0.00005 -0.00005 -0.00001
O9 0.00068 0.00066 0.00044
O10 -0.00021 -0.00014 0.00028
O11 0.00025 0.00001 0.00056
O12 0.00024 -0.00018 0.00018
O13 -0.00193 0.01547 -0.00517
O14 -0.00005 0.00004 -0.00014
O15 -0.00007 -0.00014 -0.00038
O16 -0.00001 -0.00001 0.00004
O17 0.00032 0.00023 -0.00081
O18 -0.00014 0.00040 -0.00016
O19 -0.00005 -0.00017 0.00007
O20 -0.00060 -0.00217 0.00112
O21 0.01239 -0.01002 0.00405
O22 -0.01279 0.01753 -0.02625
O23 0.00020 -0.00027 0.00015
O24 0.02005 -0.00084 -0.00064
O25 -0.00061 -0.00002 0.00017
O26 -0.00236 0.00264 0.00236
O27 0.00001 -0.00015 0.00051
O28 0.00009 -0.00014 0.00057
O29 -0.00011 0.00013 -0.00035
O30 -0.00240 0.00073 -0.00006
O31 0.01386 0.00318 0.00923
O32 0.00390 -0.00510 0.00409
P1 0.00030 0.00038 -0.00067
P2 -0.00074 0.00006 -0.00019
P3 -0.00040 -0.00017 0.00047
P4 -0.00565 0.01683 -0.01744
P5 0.00905 -0.00070 -0.00514
P6 -0.00012 -0.00039 0.00018
P7 -0.03138 0.04849 -0.03088
P8 -0.00038 -0.00013 0.00079
Ca1 0.00004 0.00082 0.00046
Ca2 -0.00061 -0.00146 0.00011
Cu1 -0.00027 0.00001 0.00012
Cu2 -0.00001 0.00000 0.00003
Cu3 -0.00039 -0.00025 -0.00072
Cu4 0.00019 0.00014 -0.00041
Cu5 0.00094 -0.00017 -0.00073
Cu6 0.00545 -0.00462 0.01446
Cu7 -0.00765 -0.08436 0.04990
Cu8 0.00091 0.01368 -0.00268
Cu9 -0.00016 0.00004 -0.00013
Cu10 0.00044 0.00060 0.00002

Cu7 moved by 0.00531 -0.01403 0.00001; energy -94211.313087
O1 -0.00062 0.00161 0.00068
O2 0.00024 0.00224 -0.00175
O3 0.00074 0.00749 0.00055
O4 -0.00018 0.00037 -0.00056
O5 -0.00006 -0.00008 -0.00025
O6 0.00027 0.00012 -0.00069
O7 0.00034 0.00019 -0.00026
O8 0.00000 -0.00013 -0.00043
O9 -0.00107 -0.00087 0.00006
O10 -0.00025 -0.00019 -0.00013
O11 0.00000 -0.00003 0.00015
O12 -0.00004 -0.00027 0.00005
O13 0.00216 -0.01528 0.00662
O14 -0.00021 0.00000 -0.00056
O15 -0.00017 0.00013 -0.00109
O16 0.00015 -0.00003 -0.00075
O17 0.00017 0.00016 -0.00126
O18 -0.00002 0.00040 -0.00095
O19 -0.00010 -0.00025 -0.00037
O20 0.00032 0.00217 -0.00132
O21 -0.01328 0.01060 -0.00162
O22 0.01363 -0.01719 0.02800
O23 0.00018 -0.00040 -0.00051
O24 -0.02025 0.00058 0.00111
O25 -0.00040 -0.00004 -0.00075
O26 0.00195 -0.00194 -0.00206
O27 -0.00011 -0.00031 -0.00007
O28 0.00013 0.00006 -0.00022
O29 -0.00021 0.00039 -0.00107
O30 0.00242 -0.00027 -0.00039
O31 -0.01447 -0.00572 -0.00787
O32 -0.00365 0.00437 -0.00302
P1 0.00030 0.00003 0.00065
P2 0.00014 -0.00047 0.00022
P3 -0.00040 -0.00033 0.00174
P4 0.00640 -0.01689 0.01503
P5 -0.00845 0.00122 0.00304
P6 -0.00020 -0.00032 0.00170
P7 0.03093 -0.04876 0.02771
P8 -0.00031 -0.00033 0.00207
Ca1 0.00001 0.00077 0.00162
Ca2 0.00056 -0.00014 -0.00211
Cu1 -0.00018 -0.00001 0.00098
Cu2 0.00005 0.00015 0.00051
Cu3 -0.00004 -0.00006 0.00080
Cu4 0.00024 0.00018 0.00036
Cu5 -0.00100 0.00003 0.00021
Cu6 -0.00496 0.00478 -0.01559
Cu7 0.00936 0.08515 -0.05222
Cu8 -0.00050 -0.01369 0.00265
Cu9 -0.00009 0.00025 0.00042
Cu10 0.00053 0.00058 0.00091

Cu7 moved by -0.00043 -0.00108 0.01495; energy -94211.311587
O1 -0.00608 0.00573 -0.00286
O2 0.00194 0.00368 -0.01077
O3 0.00247 0.00680 0.00275
O4 -0.00095 0.00259 -0.00646
O5 -0.00112 -0.00067 -0.00371
O6 0.00159 0.00004 -0.00722
O7 -0.00012 -0.00034 -0.00366
O8 -0.00041 -0.00083 -0.00390
O9 0.00010 -0.00123 -0.00486
O10 -0.00065 -0.00088 -0.00357
O11 -0.00113 -0.00067 -0.00337
O12 -0.00089 0.00176 -0.00572
O13 0.01805 -0.00709 0.10594
O14 -0.00127 -0.00060 -0.00400
O15 -0.00093 0.00233 -0.00695
O16 0.00146 -0.00009 -0.00729
O17 -0.00105 -0.00039 -0.00493
O18 0.00097 0.00052 -0.00745
O19 -0.00057 -0.00095 -0.00390
O20 0.00199 0.00628 -0.01370
O21 0.01493 0.00556 0.02238
O22 0.01968 -0.02332 0.09063
O23 -0.00035 -0.00173 -0.00614
O24 -0.00611 0.00055 0.03060
O25 0.00130 -0.00021 -0.00832
O26 0.00147 -0.00398 -0.00880
O27 -0.00136 -0.00167 -0.00439
O28 -0.00005 0.00163 -0.00703
O29 -0.00102 0.00256 -0.00694
O30 0.00560 0.00048 -0.00460
O31 0.01193 -0.00785 0.03935
O32 -0.00406 0.00107 0.02119
P1 0.00018 -0.00120 0.01107
P2 0.00087 -0.00186 0.01026
P3 -0.00051 -0.00159 0.01218
P4 0.00669 -0.03134 0.02127
P5 -0.01843 0.00040 0.03958
P6 -0.00018 0.00030 0.01397
P7 -0.01666 -0.00752 -0.05743
P8 0.00018 -0.00189 0.01251
Ca1 0.00007 0.00087 0.01158
Ca2 -0.00001 0.00100 0.00488
Cu1 0.00052 -0.00016 0.00795
Cu2 0.00069 0.00130 0.00436
Cu3 0.00071 -0.00040 0.00815
Cu4 0.00094 -0.00001 0.00733
Cu5 -0.00123 0.00146 0.00551
Cu6 0.00657 0.01829 -0.00617
Cu7 -0.04812 0.04341 -0.27428
Cu8 0.01071 -0.01233 -0.00810
Cu9 0.00041 0.00178 0.00483
Cu10 0.00125 0.00041 0.00821

Cu7 moved by 0.00043 0.00108 -0.01495; energy -94211.311592
O1 0.00606 -0.00566 0.00295
O2 -0.00205 -0.00361 0.01145
O3 -0.00252 -0.00668 -0.00234
O4 0.00077 -0.00214 0.00628
O5 0.00113 0.00057 0.00363
O6 -0.00122 0.00018 0.00669
O7 0.00059 0.00065 0.00350
O8 0.00046 0.00065 0.00346
O9 -0.00048 0.00103 0.00534
O10 0.00019 0.00056 0.00373
O11 0.00139 0.00066 0.00408
O12 0.00110 -0.00221 0.00595
O13 -0.02084 0.00863 -0.11510
O14 0.00100 0.00064 0.00332
O15 0.00069 -0.00235 0.00549
O16 -0.00133 0.00005 0.00659
O17 0.00155 0.00079 0.00287
O18 -0.00113 0.00028 0.00635
O19 0.00041 0.00053 0.00360
O20 -0.00224 -0.00620 0.01340
O21 -0.01519 -0.00597 -0.02019
O22 -0.01687 0.02048 -0.08099
O23 0.00073 0.00106 0.00579
O24 0.00620 -0.00047 -0.03027
O25 -0.00232 0.00015 0.00775
O26 -0.00186 0.00465 0.00911
O27 0.00126 0.00121 0.00483
O28 0.00027 -0.00170 0.00739
O29 0.00070 -0.00205 0.00553
O30 -0.00544 0.00001 0.00412
O31 -0.01143 0.00739 -0.03780
O32 0.00422 -0.00183 -0.01993
P1 0.00042 0.00161 -0.01110
P2 -0.00149 0.00145 -0.01025
P3 -0.00029 0.00109 -0.00999
P4 -0.00605 0.03194 -0.02388
P5 0.01881 0.00012 -0.04091
P6 -0.00013 -0.00102 -0.01211
P7 0.01717 0.00777 0.05401
P8 -0.00088 0.00144 -0.00966
Ca1 -0.00002 0.00072 -0.00951
Ca2 -0.00003 -0.00258 -0.00695
Cu1 -0.00096 0.00017 -0.00687
Cu2 -0.00065 -0.00115 -0.00382
Cu3 -0.00113 0.00009 -0.00809
Cu4 -0.00050 0.00032 -0.00739
Cu5 0.00120 -0.00161 -0.00609
Cu6 -0.00621 -0.01847 0.00511
Cu7 0.04830 -0.04244 0.27497
Cu8 -0.01040 0.01197 0.00777
Cu9 -0.00066 -0.00149 -0.00455
Cu10 -0.00029 0.00078 -0.00729

Cu8 moved by 0.01500 0.00002 0.00001; energy -94211.311578
O1 -0.00041 0.00028 -0.00006
O2 0.00008 0.00014 -0.00047
O3 0.00049 0.00064 -0.00066
O4 -0.00015 0.00038 -0.00052
O5 -0.00007 -0.00009 -0.00028
O6 0.00028 0.00011 -0.00073
O7 0.00023 0.00015 -0.00030
O8 0.00000 -0.00014 -0.00046
O9 -0.00006 -0.00019 0.00004
O10 -0.00026 -0.00021 -0.00016
O11 0.00003 -0.00004 0.00011
O12 0.00001 -0.00011 -0.00024
O13 -0.00026 -0.00009 -0.00122
O14 -0.00021 -0.00002 -0.00059
O15 -0.00018 0.00015 -0.00114
O16 0.00016 -0.00003 -0.00081
O17 0.00014 0.00016 -0.00130
O18 0.00001 0.00035 -0.00086
O19 -0.00011 -0.00025 -0.00039
O20 -0.01134 -0.00080 0.00592
O21 0.01850 0.02242 0.02030
O22 0.04312 -0.03660 0.01109
O23 0.00023 -0.00051 -0.00138
O24 -0.00380 0.00382 0.00716
O25 -0.00034 -0.00011 -0.00097
O26 -0.00764 0.00085 0.00476
O27 -0.00044 -0.00025 0.00001
O28 -0.00028 -0.00066 -0.00088
O29 -0.00023 0.00040 -0.00110
O30 0.02139 0.02388 0.02137
O31 -0.00917 -0.00270 0.00755
O32 0.07278 -0.05220 0.01614
P1 0.00029 0.00010 0.00072
P2 -0.00014 -0.00034 0.00057
P3 -0.00041 -0.00034 0.00183
P4 0.00084 -0.00111 0.00075
P5 0.07451 0.00055 -0.02390
P6 0.00024 -0.00001 0.00227
P7 0.07814 -0.00638 -0.03144
P8 -0.00024 -0.00034 0.00210
Ca1 0.00025 0.00049 0.00043
Ca2 0.00334 0.00041 0.00634
Cu1 -0.00017 -0.00001 0.00103
Cu2 0.00007 0.00016 0.00054
Cu3 -0.00015 -0.00017 0.00060
Cu4 0.00026 0.00015 0.00045
Cu5 -0.00016 0.00003 0.00003
Cu6 -0.00103 0.00060 -0.00209
Cu7 -0.00094 0.00009 0.01012
Cu8 -0.27755 0.04657 -0.05178
Cu9 -0.00018 0.00024 0.00046
Cu10 0.00054 0.00058 0.00100

Cu8 moved by -0.01500 -0.00002 -0.00001; energy -94211.311587
O1 0.00040 -0.00019 0.00013
O2 -0.00020 -0.00009 0.00118
O3 -0.00053 -0.00043 0.00107
O4 -0.00003 0.00006 0.00034
O5 0.00008 -0.00001 0.00021
O6 0.00009 0.00012 0.00020
O7 0.00024 0.00016 0.00014
O8 0.00005 -0.00004 0.00003
O9 -0.00032 -0.00002 0.00046
O10 -0.00020 -0.00012 0.00032
O11 0.00022 0.00003 0.00059
O12 0.00019 -0.00033 0.00047
O13 0.00052 0.00010 0.00263
O14 -0.00005 0.00006 -0.00010
O15 -0.00007 -0.00016 -0.00031
O16 -0.00002 -0.00002 0.00011
O17 0.00035 0.00024 -0.00076
O18 -0.00018 0.00046 -0.00024
O19 -0.00004 -0.00017 0.00009
O20 0.01109 0.00083 -0.00634
O21 -0.02026 -0.02461 -0.01983
O22 -0.04624 0.04074 -0.01039
O23 0.00015 -0.00016 0.00104
O24 0.00375 -0.00345 -0.00688
O25 -0.00068 0.00005 0.00041
O26 0.00743 -0.00017 -0.00435
O27 0.00033 -0.00021 0.00043
O28 0.00051 0.00060 0.00124
O29 -0.00009 0.00012 -0.00031
O30 -0.01997 -0.02173 -0.02013
O31 0.00948 0.00218 -0.00601
O32 -0.06612 0.04616 -0.01480
P1 0.00031 0.00031 -0.00075
P2 -0.00046 -0.00007 -0.00055
P3 -0.00039 -0.00016 0.00036
P4 -0.00004 0.00161 -0.00295
P5 -0.07460 0.00112 0.02249
P6 -0.00055 -0.00072 -0.00041
P7 -0.07691 0.00583 0.02815
P8 -0.00045 -0.00011 0.00074
Ca1 -0.00020 0.00113 0.00165
Ca2 -0.00338 -0.00213 -0.00837
Cu1 -0.00027 0.00001 0.00005
Cu2 -0.00002 -0.00001 0.00000
Cu3 -0.00028 -0.00015 -0.00054
Cu4 0.00017 0.00016 -0.00052
Cu5 0.00012 -0.00019 -0.00057
Cu6 0.00145 -0.00060 0.00096
Cu7 0.00000 -0.00111 -0.01108
Cu8 0.27529 -0.04557 0.05098
Cu9 -0.00007 0.00005 -0.00019
Cu10 0.00043 0.00061 -0.00008

Cu8 moved by -0.00531 0.01403 -0.00001; energy -94211.311558
O1 -0.00010 -0.00048 -0.00061
O2 0.00017 -0.00032 -0.00068
O3 -0.00008 -0.00013 -0.00139
O4 -0.00023 0.00063 -0.00117
O5 -0.00019 -0.00016 -0.00068
O6 0.00043 0.00010 -0.00147
O7 0.00013 -0.00001 -0.00073
O8 -0.00005 -0.00022 -0.00086
O9 0.00012 -0.00008 -0.00110
O10 -0.00031 -0.00030 -0.00056
O11 -0.00008 -0.00013 -0.00032
O12 -0.00003 0.00022 -0.00102
O13 0.00064 -0.00076 0.00080
O14 -0.00032 -0.00010 -0.00098
O15 -0.00026 0.00040 -0.00181
O16 0.00031 -0.00003 -0.00156
O17 0.00002 0.00009 -0.00171
O18 0.00011 0.00044 -0.00175
O19 -0.00016 -0.00034 -0.00080
O20 -0.00072 0.00759 -0.00576
O21 0.01863 0.04537 0.02015
O22 -0.05851 0.05895 -0.00042
O23 0.00009 -0.00103 -0.00138
O24 -0.00545 -0.01426 -0.00588
O25 -0.00019 -0.00015 -0.00169
O26 -0.00347 -0.01206 -0.00412
O27 -0.00028 -0.00060 -0.00059
O28 0.00026 0.00055 -0.00048
O29 -0.00031 0.00066 -0.00180
O30 0.02157 0.04573 0.02406
O31 -0.00105 0.00975 -0.00658
O32 -0.07649 0.06492 -0.00440
P1 0.00028 0.00000 0.00191
P2 -0.00037 -0.00040 0.00203
P3 -0.00042 -0.00048 0.00303
P4 0.00034 0.00245 0.00139
P5 -0.01406 0.00873 0.03041
P6 -0.00022 0.00031 0.00297
P7 -0.01255 0.00905 0.03555
P8 -0.00025 -0.00051 0.00335
Ca1 -0.00001 0.00120 0.00349
Ca2 -0.00352 0.00930 -0.01000
Cu1 -0.00009 -0.00003 0.00183
Cu2 0.00014 0.00029 0.00098
Cu3 -0.00010 -0.00020 0.00128
Cu4 0.00035 0.00012 0.00127
Cu5 0.00019 0.00009 0.00042
Cu6 0.00050 -0.00041 0.00171
Cu7 -0.00594 0.01079 -0.01501
Cu8 0.14092 -0.24550 -0.06211
Cu9 -0.00002 0.00042 0.00094
Cu10 0.00062 0.00056 0.00181

Cu8 moved by 0.00531 -0.01403 0.00001; energy -94211.311562
O1 0.00009 0.00056 0.00068
O2 -0.00030 0.00037 0.00139
O3 0.00004 0.00033 0.00180
O4 0.00004 -0.00018 0.00099
O5 0.00020 0.00006 0.00060
O6 -0.00006 0.00013 0.00094
O7 0.00034 0.00032 0.00057
O8 0.00010 0.00004 0.00042
O9 -0.00050 -0.00012 0.00159
O10 -0.00015 -0.00003 0.00071
O11 0.00033 0.00012 0.00102
O12 0.00023 -0.00066 0.00125
O13 -0.00038 0.00077 0.00061
O14 0.00006 0.00014 0.00029
O15 0.00002 -0.00041 0.00035
O16 -0.00018 -0.00001 0.00086
O17 0.00047 0.00030 -0.00035
O18 -0.00028 0.00036 0.00065
O19 0.00001 -0.00008 0.00050
O20 0.00047 -0.00745 0.00533
O21 -0.02081 -0.04707 -0.01956
O22 0.05331 -0.05410 0.00122
O23 0.00029 0.00037 0.00104
O24 0.00539 0.01460 0.00619
O25 -0.00083 0.00009 0.00112
O26 0.00329 0.01280 0.00451
O27 0.00018 0.00014 0.00102
O28 -0.00003 -0.00062 0.00084
O29 -0.00001 -0.00014 0.00038
O30 -0.01999 -0.04438 -0.02315
O31 0.00137 -0.01034 0.00804
O32 0.08410 -0.07004 0.00562
P1 0.00032 0.00042 -0.00194
P2 -0.00024 -0.00002 -0.00200
P3 -0.00038 -0.00002 -0.00083
P4 0.00046 -0.00193 -0.00359
P5 0.01353 -0.00785 -0.03213
P6 -0.00009 -0.00104 -0.00111
P7 0.01416 -0.00867 -0.03847
P8 -0.00044 0.00006 -0.00051
Ca1 0.00006 0.00040 -0.00141
Ca2 0.00358 -0.01089 0.00805
Cu1 -0.00035 0.00003 -0.00074
Cu2 -0.00010 -0.00014 -0.00044
Cu3 -0.00033 -0.00012 -0.00122
Cu4 0.00008 0.00020 -0.00133
Cu5 -0.00024 -0.00025 -0.00096
Cu6 -0.00007 0.00040 -0.00280
Cu7 0.00480 -0.01197 0.01393
Cu8 -0.14171 0.24504 0.06156
Cu9 -0.00024 -0.00013 -0.00066
Cu10 0.00035 0.00063 -0.00089

Cu8 moved by -0.00043 -0.00108 0.01495; energy -94211.312748
O1 -0.00076 -0.00095 -0.00211
O2 0.00080 -0.00059 -0.00377
O3 -0.00048 -0.00150 -0.00346
O4 -0.00056 0.00161 -0.00377
O5 -0.00066 -0.00042 -0.00220
O6 0.00101 0.00006 -0.00435
O7 -0.00005 -0.00030 -0.00223
O8 -0.00023 -0.00053 -0.00239
O9 0.00079 -0.00012 -0.00377
O10 -0.00049 -0.00061 -0.00208
O11 -0.00056 -0.00040 -0.00185
O12 -0.00039 0.00118 -0.00361
O13 0.00007 0.00045 -0.00094
O14 -0.00079 -0.00036 -0.00250
O15 -0.00060 0.00138 -0.00440
O16 0.00089 -0.00006 -0.00445
O17 -0.00052 -0.00015 -0.00333
O18 0.00055 0.00049 -0.00463
O19 -0.00036 -0.00065 -0.00236
O20 0.00456 -0.00402 0.00385
O21 0.01512 0.02735 0.04304
O22 -0.00590 -0.00376 0.04159
O23 -0.00025 -0.00164 -0.00374
O24 -0.00368 0.00328 0.00416
O25 0.00056 -0.00019 -0.00503
O26 -0.00436 0.00220 0.00312
O27 -0.00092 -0.00110 -0.00245
O28 -0.00015 0.00118 -0.00365
O29 -0.00067 0.00162 -0.00439
O30 0.01895 0.03127 0.04769
O31 0.00367 -0.00188 0.00315
O32 -0.00010 -0.00505 0.04064
P1 0.00022 -0.00054 0.00650
P2 -0.00032 -0.00095 0.00655
P3 -0.00047 -0.00103 0.00763
P4 0.00076 0.00297 0.00551
P5 0.01041 0.01303 -0.02942
P6 -0.00015 0.00029 0.00846
P7 0.00614 0.01188 -0.02356
P8 -0.00004 -0.00120 0.00796
Ca1 -0.00014 0.00140 0.00791
Ca2 0.00076 -0.00240 -0.00374
Cu1 0.00022 -0.00010 0.00491
Cu2 0.00042 0.00080 0.00268
Cu3 0.00021 -0.00030 0.00440
Cu4 0.00066 0.00003 0.00435
Cu5 0.00042 0.00062 0.00207
Cu6 -0.00060 -0.00094 0.00546
Cu7 0.00226 -0.00344 -0.00785
Cu8 -0.04638 -0.06945 -0.12757
Cu9 0.00019 0.00109 0.00291
Cu10 0.00094 0.00048 0.00503

Cu8 moved by 0.00043 0.00108 -0.01495; energy -94211.312754
O1 0.00075 0.00105 0.00217
O2 -0.00093 0.00065 0.00448
O3 0.00044 0.00174 0.00392
O4 0.00038 -0.00116 0.00359
O5 0.00067 0.00032 0.00212
O6 -0.00064 0.00017 0.00382
O7 0.00052 0.00061 0.00207
O8 0.00029 0.00035 0.00195
O9 -0.00118 -0.00008 0.00426
O10 0.00003 0.00028 0.00223
O11 0.00081 0.00039 0.00255
O12 0.00059 -0.00162 0.00383
O13 0.00018 -0.00040 0.00230
O14 0.00053 0.00040 0.00181
O15 0.00035 -0.00139 0.00294
O16 -0.00076 0.00002 0.00375
O17 0.00101 0.00055 0.00127
O18 -0.00071 0.00032 0.00353
O19 0.00021 0.00023 0.00206
O20 -0.00466 0.00395 -0.00401
O21 -0.01655 -0.02909 -0.04137
O22 0.00701 0.00377 -0.04084
O23 0.00063 0.00096 0.00339
O24 0.00375 -0.00300 -0.00401
O25 -0.00158 0.00013 0.00446
O26 0.00408 -0.00144 -0.00259
O27 0.00082 0.00064 0.00289
O28 0.00038 -0.00125 0.00402
O29 0.00035 -0.00110 0.00297
O30 -0.01752 -0.02917 -0.04740
O31 -0.00346 0.00148 -0.00189
O32 -0.00006 0.00450 -0.03967
P1 0.00038 0.00096 -0.00653
P2 -0.00028 0.00053 -0.00652
P3 -0.00033 0.00053 -0.00544
P4 0.00002 -0.00254 -0.00771
P5 -0.01022 -0.01206 0.02672
P6 -0.00017 -0.00100 -0.00660
P7 -0.00545 -0.01160 0.02151
P8 -0.00066 0.00075 -0.00512
Ca1 0.00019 0.00022 -0.00582
Ca2 -0.00080 0.00071 0.00150
Cu1 -0.00066 0.00010 -0.00382
Cu2 -0.00038 -0.00064 -0.00214
Cu3 -0.00064 -0.00001 -0.00434
Cu4 -0.00023 0.00028 -0.00441
Cu5 -0.00047 -0.00077 -0.00261
Cu6 0.00107 0.00095 -0.00658
Cu7 -0.00326 0.00233 0.00713
Cu8 0.04657 0.06859 0.12687
Cu9 -0.00044 -0.00080 -0.00263
Cu10 0.00003 0.00070 -0.00410
```

The force constants are Φ(iα, jβ) = −ΔF(jβ)/Δu(iα), with the forces at rest taken off. In the first cell the force on O1 changes by -0.64246 eV/Å along its shift, so its spring that way is 0.64246/0.015 = 42.831 eV/Å² from this one sense. The two senses are averaged, and symmetry supplies the other atoms.

An exact Φ is symmetric, and each row sums to zero over the atoms, since moving the whole crystal costs nothing. The raw one is asymmetric by 0.0021 eV/Å² in root mean square and 0.032 at most, and its sums miss zero by up to 0.0005. Both faults were taken out. That repair, weighted by the masses and applied to a mode's eigenvector, measures the mode's noise, which is taken as no less than the root-mean-square asymmetry divided by the mode's mean mass, weighted by the squared displacements. For the lowest mode its size is 7.38e-05 eV/Å²/amu, which is worth 521.47 × √7.38e-05 = 4.5 cm⁻¹. A mode whose frequency is under its own noise can't be told from zero.

Each site's own block of Φ gives the springs that hold it when all other atoms stand still, and the frequencies at which it would rattle alone:

| Site | Atoms | Principal springs (eV/Å²) | Lone frequencies (cm⁻¹) |
| --- | --- | --- | --- |
| O1 | 2 | 6.37 12.42 43.15 | 329 459 856 |
| O2 | 2 | 7.55 19.37 42.56 | 358 574 851 |
| O3 | 2 | 5.82 10.72 49.23 | 314 427 915 |
| O4 | 2 | 6.19 14.68 41.51 | 324 500 840 |
| O6 | 2 | 7.56 19.31 42.50 | 358 573 850 |
| O7 | 2 | 5.83 10.71 49.17 | 315 427 914 |
| O11 | 2 | 6.34 12.44 43.02 | 328 460 855 |
| O13 | 2 | 6.17 14.95 41.34 | 324 504 838 |
| O17 | 2 | 6.20 13.39 42.38 | 325 477 849 |
| O18 | 2 | 7.75 15.95 43.93 | 363 521 864 |
| O19 | 2 | 5.73 11.21 49.04 | 312 437 913 |
| O20 | 2 | 7.03 11.85 48.52 | 346 449 908 |
| O22 | 2 | 7.27 16.76 43.72 | 351 534 862 |
| O23 | 2 | 6.70 9.24 43.18 | 337 396 857 |
| O27 | 2 | 5.42 16.54 44.62 | 304 530 871 |
| O29 | 2 | 6.14 14.76 41.07 | 323 501 836 |
| P1 | 2 | 52.12 56.56 68.36 | 676 705 775 |
| P3 | 2 | 52.07 56.56 68.49 | 676 705 775 |
| P5 | 2 | 55.58 64.39 67.66 | 699 752 771 |
| P7 | 2 | 54.00 56.58 68.82 | 689 705 777 |
| Ca1 | 2 | 5.96 9.29 11.86 | 201 251 284 |
| Cu1 | 2 | 2.97 11.04 20.43 | 113 217 296 |
| Cu2 | 2 | 4.45 14.53 23.83 | 138 249 319 |
| Cu3 | 2 | 2.99 10.68 20.65 | 113 214 297 |
| Cu7 | 2 | 2.99 11.59 19.64 | 113 223 290 |
| Cu8 | 2 | 4.45 18.61 20.70 | 138 282 298 |

#### The modes

Dividing Φ by the square roots of the two masses gives the dynamical matrix, whose eigenvalues are the squared frequencies. Three are the crystal's rigid translations, which leaves 153 optical modes. The matrix was first split by the point group's representations, so that each mode has a label however close two frequencies lie. By symmetry the optical modes are 78Ag, allowed in Raman spectra alone; 75Au, allowed in infrared spectra alone.

For the highest mode the eigenvalue is 4.6842 eV/Å²/amu, and 521.47 × √4.6842 = 1128.6 cm⁻¹. These are transverse frequencies, without the field of a long polar wave. The number of atoms that take part is the inverse of the sum of the squares of their shares of the kinetic energy.

| Mode | cm⁻¹ | THz | Symmetry | Allowed in | Atoms taking part | Kinetic energy and motion |
| --- | --- | --- | --- | --- | --- | --- |
| 1 | 34.6 | 1.04 | Ag | Raman | 28.0 | Cu 46%, O 33%, P 16% |
| 2 | 39.2 | 1.17 | Au | infrared | 29.3 | Cu 39%, O 35%, P 17% |
| 3 | 47.0 | 1.41 | Ag | Raman | 28.2 | Cu 48%, O 34%, P 16% |
| 4 | 51.2 | 1.54 | Au | infrared | 30.8 | Cu 39%, O 34%, P 17% |
| 5 | 60.7 | 1.82 | Ag | Raman | 29.0 | Cu 42%, O 35%, P 16% |
| 6 | 76.5 | 2.29 | Ag | Raman | 17.9 | Cu 66%, O 22% |
| 7 | 81.3 | 2.44 | Au | infrared | 11.0 | Cu 72%, O 19% |
| 8 | 81.8 | 2.45 | Au | infrared | 15.6 | Cu 65%, O 23% |
| 9 | 83.7 | 2.51 | Ag | Raman | 18.8 | Cu 56%, O 31% |
| 10 | 86.8 | 2.60 | Ag | Raman | 10.3 | Cu 70%, O 21% |
| 11 | 90.7 | 2.72 | Ag | Raman | 16.2 | Cu 65%, O 26% |
| 12 | 95.2 | 2.85 | Au | infrared | 16.1 | Cu 60%, O 27% |
| 13 | 95.8 | 2.87 | Ag | Raman | 16.1 | Cu 65%, O 22% |
| 14 | 106.6 | 3.20 | Au | infrared | 12.8 | Cu 74%, O 19% |
| 15 | 113.0 | 3.39 | Au | infrared | 20.2 | Cu 40%, O 31%, Ca 20% |
| 16 | 118.4 | 3.55 | Au | infrared | 27.6 | O 47%, Cu 39% |
| 17 | 120.1 | 3.60 | Ag | Raman | 20.9 | Cu 41%, O 40% |
| 18 | 123.0 | 3.69 | Ag | Raman | 15.6 | Cu 52%, O 33% |
| 19 | 126.9 | 3.80 | Au | infrared | 13.7 | Cu 59%, O 28% |
| 20 | 129.8 | 3.89 | Ag | Raman | 13.2 | Cu 59%, O 30% |
| 21 | 133.7 | 4.01 | Au | infrared | 12.6 | Cu 64%, O 29% |
| 22 | 140.5 | 4.21 | Au | infrared | 24.6 | O 56%, Cu 29% |
| 23 | 141.6 | 4.24 | Ag | Raman | 19.7 | Cu 49%, O 41% |
| 24 | 146.2 | 4.38 | Ag | Raman | 28.8 | O 45%, Cu 27% |
| 25 | 156.4 | 4.69 | Au | infrared | 18.6 | Cu 61%, O 23% |
| 26 | 157.4 | 4.72 | Ag | Raman | 25.4 | Cu 47%, O 43% |
| 27 | 158.4 | 4.75 | Au | infrared | 31.6 | O 67%, Cu 23% |
| 28 | 167.5 | 5.02 | Ag | Raman | 25.9 | Cu 43%, O 37% |
| 29 | 170.8 | 5.12 | Ag | Raman | 28.3 | O 58%, Cu 22% |
| 30 | 175.4 | 5.26 | Au | infrared | 35.0 | O 63%, Cu 28% |
| 31 | 179.9 | 5.39 | Ag | Raman | 29.7 | O 44%, Cu 34% |
| 32 | 184.4 | 5.53 | Au | infrared | 15.2 | O 69% |
| 33 | 193.4 | 5.80 | Ag | Raman | 29.4 | O 57%, Cu 34% |
| 34 | 195.7 | 5.87 | Ag | Raman | 25.9 | O 62%, Cu 28% |
| 35 | 199.6 | 5.98 | Ag | Raman | 19.2 | Cu 55%, O 33% |
| 36 | 201.2 | 6.03 | Au | infrared | 25.7 | O 46%, Cu 41% |
| 37 | 203.8 | 6.11 | Au | infrared | 20.1 | Cu 63%, O 27% |
| 38 | 209.3 | 6.27 | Ag | Raman | 22.2 | O 49%, Cu 29% |
| 39 | 210.3 | 6.30 | Au | infrared | 25.0 | O 44%, Cu 29%, Ca 18% |
| 40 | 213.8 | 6.41 | Au | infrared | 24.9 | O 63%, Cu 25% |
| 41 | 218.7 | 6.56 | Ag | Raman | 20.0 | O 68%, Cu 17% |
| 42 | 220.7 | 6.62 | Au | infrared | 18.6 | Cu 43%, O 25%, Ca 21% |
| 43 | 225.3 | 6.75 | Ag | Raman | 15.5 | Cu 35%, O 31%, Ca 28% |
| 44 | 231.7 | 6.95 | Ag | Raman | 33.3 | O 68% |
| 45 | 239.2 | 7.17 | Au | infrared | 31.2 | O 71% |
| 46 | 244.3 | 7.32 | Ag | Raman | 21.6 | O 65%, P 19% |
| 47 | 245.8 | 7.37 | Au | infrared | 24.3 | O 68%, P 23%; shifts PO₄ groups |
| 48 | 247.0 | 7.41 | Ag | Raman | 17.6 | Cu 32%, O 32%, Ca 27% |
| 49 | 253.6 | 7.60 | Au | infrared | 32.5 | O 71%, Cu 24%; turns PO₄ groups |
| 50 | 255.2 | 7.65 | Au | infrared | 28.4 | O 67%, Cu 21% |
| 51 | 255.7 | 7.67 | Ag | Raman | 29.6 | O 53%, Cu 33% |
| 52 | 256.9 | 7.70 | Au | infrared | 20.8 | O 67%, Cu 28% |
| 53 | 256.9 | 7.70 | Ag | Raman | 28.6 | O 71%, Cu 18% |
| 54 | 262.7 | 7.88 | Ag | Raman | 27.4 | O 65%, Cu 24% |
| 55 | 264.8 | 7.94 | Au | infrared | 30.8 | O 59%, Cu 23% |
| 56 | 273.8 | 8.21 | Au | infrared | 31.2 | O 62%, Cu 23% |
| 57 | 274.7 | 8.24 | Ag | Raman | 33.5 | O 70% |
| 58 | 277.7 | 8.33 | Ag | Raman | 35.7 | O 57%, Cu 24%, P 16% |
| 59 | 278.6 | 8.35 | Au | infrared | 18.1 | O 60%, Ca 23% |
| 60 | 281.0 | 8.42 | Au | infrared | 26.5 | O 51%, Cu 31% |
| 61 | 283.0 | 8.48 | Ag | Raman | 28.0 | O 62%, Cu 25% |
| 62 | 294.0 | 8.81 | Au | infrared | 15.1 | O 48%, Cu 28%, Ca 17% |
| 63 | 302.3 | 9.06 | Ag | Raman | 15.2 | O 46%, Ca 29%, Cu 16% |
| 64 | 313.7 | 9.40 | Au | infrared | 25.4 | O 44%, Cu 37% |
| 65 | 316.7 | 9.49 | Ag | Raman | 20.5 | O 56%, P 16% |
| 66 | 322.4 | 9.66 | Ag | Raman | 26.7 | O 46%, Cu 37% |
| 67 | 328.1 | 9.84 | Au | infrared | 28.5 | O 64%, Cu 16%; stretches Cu–O |
| 68 | 336.2 | 10.08 | Ag | Raman | 22.2 | O 62%, Cu 26%; stretches Cu–O |
| 69 | 344.0 | 10.31 | Au | infrared | 26.9 | O 49%, Cu 25% |
| 70 | 367.2 | 11.01 | Au | infrared | 23.8 | O 65%, Cu 21%; stretches Cu–O |
| 71 | 367.5 | 11.02 | Ag | Raman | 21.4 | O 66%, Cu 21%; stretches Cu–O |
| 72 | 374.1 | 11.22 | Au | infrared | 20.9 | O 66%, Cu 19% |
| 73 | 374.7 | 11.23 | Au | infrared | 20.8 | O 67%, Cu 19%; stretches Cu–O |
| 74 | 375.8 | 11.27 | Ag | Raman | 23.5 | O 66%, Cu 20% |
| 75 | 379.4 | 11.37 | Ag | Raman | 21.1 | O 76%, Cu 16% |
| 76 | 388.3 | 11.64 | Au | infrared | 29.7 | O 76% |
| 77 | 388.6 | 11.65 | Ag | Raman | 25.1 | O 90%; bends PO₄ groups |
| 78 | 392.0 | 11.75 | Au | infrared | 18.3 | O 80%; bends PO₄ groups |
| 79 | 394.8 | 11.84 | Ag | Raman | 32.2 | O 75% |
| 80 | 396.8 | 11.90 | Au | infrared | 28.7 | O 89%; bends PO₄ groups |
| 81 | 399.5 | 11.98 | Ag | Raman | 30.5 | O 78%; bends PO₄ groups |
| 82 | 400.9 | 12.02 | Ag | Raman | 26.3 | O 65%, Cu 19% |
| 83 | 401.0 | 12.02 | Au | infrared | 27.4 | O 76%, Cu 16% |
| 84 | 405.7 | 12.16 | Ag | Raman | 28.3 | O 62%, Cu 20% |
| 85 | 410.2 | 12.30 | Au | infrared | 23.6 | O 57%, Cu 28%; stretches Cu–O |
| 86 | 419.4 | 12.57 | Ag | Raman | 19.8 | O 83% |
| 87 | 422.4 | 12.66 | Au | infrared | 23.8 | O 81%; bends PO₄ groups |
| 88 | 439.5 | 13.18 | Ag | Raman | 24.3 | O 82%; bends PO₄ groups |
| 89 | 442.2 | 13.26 | Au | infrared | 21.1 | O 86%; bends PO₄ groups |
| 90 | 491.5 | 14.74 | Ag | Raman | 30.5 | O 87%; bends PO₄ groups |
| 91 | 494.4 | 14.82 | Au | infrared | 21.4 | O 88%; bends PO₄ groups |
| 92 | 501.3 | 15.03 | Ag | Raman | 28.3 | O 87%; bends PO₄ groups |
| 93 | 506.3 | 15.18 | Au | infrared | 29.0 | O 89%; bends PO₄ groups |
| 94 | 513.8 | 15.40 | Ag | Raman | 18.8 | O 76%, P 22%; bends PO₄ groups |
| 95 | 514.2 | 15.42 | Au | infrared | 20.0 | O 74%, P 23%; bends PO₄ groups |
| 96 | 533.6 | 16.00 | Ag | Raman | 12.5 | O 76%, P 20%; bends PO₄ groups |
| 97 | 536.1 | 16.07 | Au | infrared | 13.6 | O 74%, P 22%; bends PO₄ groups |
| 98 | 545.1 | 16.34 | Au | infrared | 24.6 | O 81%, P 18%; bends PO₄ groups |
| 99 | 545.1 | 16.34 | Ag | Raman | 18.6 | O 84%; bends PO₄ groups |
| 100 | 550.7 | 16.51 | Au | infrared | 21.5 | O 77%, P 21%; bends PO₄ groups |
| 101 | 554.5 | 16.62 | Ag | Raman | 21.1 | O 80%, P 17%; bends PO₄ groups |
| 102 | 558.9 | 16.76 | Ag | Raman | 22.9 | O 76%, P 22%; bends PO₄ groups |
| 103 | 559.4 | 16.77 | Au | infrared | 18.7 | O 77%, P 18%; bends PO₄ groups |
| 104 | 567.6 | 17.02 | Au | infrared | 17.4 | O 78%, P 19%; bends PO₄ groups |
| 105 | 567.8 | 17.02 | Ag | Raman | 30.1 | O 75%, P 22%; bends PO₄ groups |
| 106 | 601.9 | 18.05 | Au | infrared | 28.4 | O 80%, P 18%; bends PO₄ groups |
| 107 | 602.2 | 18.05 | Ag | Raman | 20.1 | O 82%, P 17%; bends PO₄ groups |
| 108 | 607.1 | 18.20 | Ag | Raman | 20.8 | O 86%; bends PO₄ groups |
| 109 | 608.9 | 18.25 | Au | infrared | 22.5 | O 85%; bends PO₄ groups |
| 110 | 610.9 | 18.31 | Au | infrared | 22.0 | O 84%; bends PO₄ groups |
| 111 | 621.3 | 18.63 | Ag | Raman | 20.0 | O 79%, P 18%; bends PO₄ groups |
| 112 | 623.9 | 18.70 | Au | infrared | 30.0 | O 83%; bends PO₄ groups |
| 113 | 627.4 | 18.81 | Ag | Raman | 15.6 | O 83%; bends PO₄ groups |
| 114 | 629.1 | 18.86 | Au | infrared | 15.1 | O 76%, P 20%; bends PO₄ groups |
| 115 | 629.9 | 18.88 | Ag | Raman | 13.1 | O 79%, P 17%; bends PO₄ groups |
| 116 | 645.4 | 19.35 | Ag | Raman | 15.6 | O 80%, P 18%; bends PO₄ groups |
| 117 | 649.5 | 19.47 | Au | infrared | 20.3 | O 78%, P 19%; bends PO₄ groups |
| 118 | 653.8 | 19.60 | Au | infrared | 26.6 | O 77%, P 19%; bends PO₄ groups |
| 119 | 654.2 | 19.61 | Ag | Raman | 12.3 | O 78%, P 20%; bends PO₄ groups |
| 120 | 655.5 | 19.65 | Au | infrared | 8.3 | O 83%; bends PO₄ groups |
| 121 | 661.1 | 19.82 | Ag | Raman | 8.7 | O 81%; bends PO₄ groups |
| 122 | 917.8 | 27.51 | Au | infrared | 12.1 | O 78%, P 22%; stretches P–O |
| 123 | 929.0 | 27.85 | Ag | Raman | 11.6 | O 90%; stretches P–O |
| 124 | 930.8 | 27.90 | Au | infrared | 10.8 | O 92%; stretches P–O |
| 125 | 942.3 | 28.25 | Ag | Raman | 10.7 | O 66%, P 34%; stretches P–O out of phase |
| 126 | 946.1 | 28.36 | Ag | Raman | 14.0 | O 91%; stretches P–O |
| 127 | 946.3 | 28.37 | Au | infrared | 14.3 | O 92%; stretches P–O |
| 128 | 947.5 | 28.40 | Au | infrared | 13.5 | O 66%, P 34%; stretches P–O out of phase |
| 129 | 948.8 | 28.44 | Ag | Raman | 5.7 | O 93%; stretches P–O |
| 130 | 949.4 | 28.46 | Au | infrared | 13.2 | O 91%; stretches P–O |
| 131 | 950.2 | 28.49 | Ag | Raman | 11.1 | O 94%; stretches P–O |
| 132 | 959.9 | 28.78 | Au | infrared | 17.7 | O 82%, P 18%; stretches P–O |
| 133 | 987.4 | 29.60 | Au | infrared | 10.8 | O 68%, P 32%; stretches P–O out of phase |
| 134 | 987.9 | 29.62 | Ag | Raman | 10.3 | O 69%, P 31%; stretches P–O out of phase |
| 135 | 991.8 | 29.73 | Ag | Raman | 5.3 | O 63%, P 37%; stretches P–O out of phase |
| 136 | 992.2 | 29.75 | Au | infrared | 5.7 | O 63%, P 37%; stretches P–O out of phase |
| 137 | 996.7 | 29.88 | Ag | Raman | 12.2 | O 61%, P 39%; stretches P–O out of phase |
| 138 | 1000.9 | 30.01 | Au | infrared | 9.9 | O 64%, P 36%; stretches P–O out of phase |
| 139 | 1004.2 | 30.10 | Ag | Raman | 21.2 | O 68%, P 32%; stretches P–O out of phase |
| 140 | 1008.9 | 30.25 | Au | infrared | 20.5 | O 64%, P 36%; stretches P–O out of phase |
| 141 | 1009.7 | 30.27 | Ag | Raman | 21.8 | O 64%, P 36%; stretches P–O out of phase |
| 142 | 1012.7 | 30.36 | Ag | Raman | 14.7 | O 64%, P 36%; stretches P–O out of phase |
| 143 | 1012.9 | 30.37 | Au | infrared | 13.6 | O 64%, P 36%; stretches P–O out of phase |
| 144 | 1047.7 | 31.41 | Au | infrared | 7.3 | O 58%, P 42%; stretches P–O out of phase |
| 145 | 1057.2 | 31.69 | Ag | Raman | 7.9 | O 58%, P 42%; stretches P–O out of phase |
| 146 | 1086.5 | 32.57 | Au | infrared | 9.6 | O 59%, P 40%; stretches P–O out of phase |
| 147 | 1098.7 | 32.94 | Ag | Raman | 12.7 | O 59%, P 41%; stretches P–O out of phase |
| 148 | 1101.5 | 33.02 | Ag | Raman | 13.6 | O 59%, P 41%; stretches P–O out of phase |
| 149 | 1101.6 | 33.02 | Au | infrared | 11.3 | O 59%, P 41%; stretches P–O out of phase |
| 150 | 1104.9 | 33.13 | Au | infrared | 9.6 | O 59%, P 41%; stretches P–O out of phase |
| 151 | 1119.9 | 33.57 | Ag | Raman | 11.2 | O 59%, P 40%; stretches P–O out of phase |
| 152 | 1123.5 | 33.68 | Au | infrared | 19.3 | O 59%, P 41%; stretches P–O out of phase |
| 153 | 1128.6 | 33.84 | Ag | Raman | 13.2 | O 59%, P 41%; stretches P–O out of phase |

The eigenvectors of the lowest and highest modes follow, weighted by mass and of unit length, with one partner of any degenerate set:

| Atom | 35 cm⁻¹ (Ag) | 39 cm⁻¹ (Au) | 47 cm⁻¹ (Ag) | 1123 cm⁻¹ (Au) | 1129 cm⁻¹ (Ag) |
| --- | --- | --- | --- | --- | --- |
| O1 | -0.075 0.072 0.001 | -0.046 0.057 0.035 | -0.079 -0.074 0.000 | -0.057 -0.005 -0.031 | -0.024 -0.004 -0.009 |
| O2 | -0.067 0.056 0.017 | -0.057 0.077 0.022 | -0.071 -0.069 0.008 | 0.048 -0.004 -0.116 | 0.012 -0.002 -0.027 |
| O3 | -0.082 0.081 0.001 | -0.037 0.035 0.046 | -0.083 -0.079 0.005 | -0.079 -0.191 -0.115 | -0.030 -0.074 -0.047 |
| O4 | 0.026 -0.026 0.000 | -0.091 0.089 0.039 | 0.007 0.043 0.014 | 0.000 0.022 -0.026 | 0.001 -0.006 0.006 |
| O5 | 0.075 -0.072 -0.001 | -0.046 0.057 0.035 | 0.079 0.074 0.000 | -0.057 -0.005 -0.031 | 0.024 0.004 0.009 |
| O6 | 0.054 -0.064 -0.008 | -0.076 0.064 0.031 | 0.059 0.061 0.016 | 0.049 -0.008 -0.113 | -0.011 0.000 0.029 |
| O7 | -0.032 0.029 0.031 | -0.084 0.087 0.017 | -0.038 -0.052 -0.011 | -0.098 -0.244 -0.148 | -0.015 -0.036 -0.021 |
| O8 | 0.082 -0.081 -0.001 | -0.037 0.035 0.046 | 0.083 0.079 -0.005 | -0.079 -0.191 -0.115 | 0.030 0.074 0.047 |
| O9 | -0.054 0.064 0.008 | -0.076 0.064 0.031 | -0.059 -0.061 -0.016 | 0.049 -0.008 -0.113 | 0.011 0.000 -0.029 |
| O10 | 0.032 -0.029 -0.031 | -0.084 0.087 0.017 | 0.038 0.052 0.011 | -0.098 -0.244 -0.148 | 0.015 0.036 0.021 |
| O11 | -0.042 0.046 0.026 | -0.081 0.080 0.020 | -0.048 -0.068 0.007 | -0.073 -0.009 -0.033 | -0.009 -0.001 -0.006 |
| O12 | -0.026 0.026 0.000 | -0.091 0.089 0.039 | -0.007 -0.043 -0.014 | 0.000 0.022 -0.026 | -0.001 0.006 -0.006 |
| O13 | -0.088 0.081 0.020 | -0.030 0.030 0.003 | -0.090 -0.083 0.000 | -0.006 0.027 -0.031 | 0.003 0.002 -0.003 |
| O14 | 0.042 -0.046 -0.026 | -0.081 0.080 0.020 | 0.048 0.068 -0.007 | -0.073 -0.009 -0.033 | 0.009 0.001 0.006 |
| O15 | 0.088 -0.081 -0.020 | -0.030 0.030 0.003 | 0.090 0.083 0.000 | -0.006 0.027 -0.031 | -0.003 -0.002 0.003 |
| O16 | 0.067 -0.056 -0.017 | -0.057 0.077 0.022 | 0.071 0.069 -0.008 | 0.048 -0.004 -0.116 | -0.012 0.002 0.027 |
| O17 | 0.091 -0.083 -0.005 | 0.052 -0.062 -0.035 | 0.091 0.085 -0.010 | 0.035 0.005 0.024 | 0.062 0.012 0.038 |
| O18 | 0.091 -0.079 -0.005 | 0.061 -0.084 -0.024 | 0.085 0.083 -0.011 | -0.049 0.010 0.108 | -0.079 0.017 0.177 |
| O19 | 0.091 -0.086 -0.002 | 0.044 -0.043 -0.047 | 0.092 0.087 -0.008 | 0.063 0.153 0.096 | 0.105 0.259 0.166 |
| O20 | -0.075 0.062 -0.011 | 0.098 -0.098 -0.044 | -0.020 -0.060 -0.006 | 0.042 -0.106 0.089 | -0.066 0.185 -0.149 |
| O21 | -0.091 0.083 0.005 | 0.052 -0.062 -0.035 | -0.091 -0.085 0.010 | 0.035 0.005 0.024 | -0.062 -0.012 -0.038 |
| O22 | -0.080 0.082 0.003 | 0.084 -0.070 -0.032 | -0.078 -0.079 -0.009 | -0.050 -0.002 0.117 | 0.079 0.006 -0.189 |
| O23 | 0.063 -0.068 -0.008 | 0.089 -0.100 -0.014 | 0.045 0.069 -0.002 | 0.012 0.069 0.054 | 0.017 0.096 0.073 |
| O24 | -0.091 0.086 0.002 | 0.044 -0.043 -0.047 | -0.092 -0.087 0.008 | 0.063 0.153 0.096 | -0.105 -0.259 -0.166 |
| O25 | 0.080 -0.082 -0.003 | 0.084 -0.070 -0.032 | 0.078 0.079 0.009 | -0.050 -0.002 0.117 | -0.079 -0.006 0.189 |
| O26 | -0.063 0.068 0.008 | 0.089 -0.100 -0.014 | -0.045 -0.069 0.002 | 0.012 0.069 0.054 | -0.017 -0.096 -0.073 |
| O27 | 0.074 -0.077 -0.002 | 0.089 -0.088 -0.027 | 0.063 0.083 -0.031 | 0.062 0.008 0.034 | 0.089 0.012 0.052 |
| O28 | 0.075 -0.062 0.011 | 0.098 -0.098 -0.044 | 0.020 0.060 0.006 | 0.042 -0.106 0.089 | 0.066 -0.185 0.149 |
| O29 | 0.093 -0.087 -0.013 | 0.037 -0.038 -0.005 | 0.093 0.091 0.000 | 0.005 -0.025 0.029 | 0.003 -0.037 0.042 |
| O30 | -0.074 0.077 0.002 | 0.089 -0.088 -0.027 | -0.063 -0.083 0.031 | 0.062 0.008 0.034 | -0.089 -0.012 -0.052 |
| O31 | -0.093 0.087 0.013 | 0.037 -0.038 -0.005 | -0.093 -0.091 0.000 | 0.005 -0.025 0.029 | -0.003 0.037 -0.042 |
| O32 | -0.091 0.079 0.005 | 0.061 -0.084 -0.024 | -0.085 -0.083 0.011 | -0.049 0.010 0.108 | 0.079 -0.017 -0.177 |
| P1 | 0.056 -0.053 -0.028 | -0.115 0.114 0.032 | 0.064 0.070 0.016 | 0.091 0.175 0.200 | -0.009 -0.024 -0.036 |
| P2 | -0.056 0.053 0.028 | -0.115 0.114 0.032 | -0.064 -0.070 -0.016 | 0.091 0.175 0.200 | 0.009 0.024 0.036 |
| P3 | 0.108 -0.104 -0.011 | -0.063 0.065 0.045 | 0.111 0.111 -0.005 | 0.065 0.129 0.177 | -0.031 -0.057 -0.055 |
| P4 | -0.108 0.104 0.011 | -0.063 0.065 0.045 | -0.111 -0.111 0.005 | 0.065 0.129 0.177 | 0.031 0.057 0.055 |
| P5 | -0.106 0.105 0.008 | 0.124 -0.126 -0.039 | -0.080 -0.099 0.003 | -0.045 0.021 -0.180 | 0.066 -0.053 0.282 |
| P6 | 0.106 -0.105 -0.008 | 0.124 -0.126 -0.039 | 0.080 0.099 -0.003 | -0.045 0.021 -0.180 | -0.066 0.053 -0.282 |
| P7 | -0.127 0.116 0.007 | 0.072 -0.076 -0.045 | -0.127 -0.121 0.010 | -0.035 -0.101 -0.163 | 0.063 0.179 0.270 |
| P8 | 0.127 -0.116 -0.007 | 0.072 -0.076 -0.045 | 0.127 0.121 -0.010 | -0.035 -0.101 -0.163 | -0.063 -0.179 -0.270 |
| Ca1 | 0.107 -0.098 0.018 | 0.143 -0.147 -0.055 | 0.058 0.078 -0.032 | 0.000 -0.001 -0.014 | 0.000 -0.001 -0.023 |
| Ca2 | -0.107 0.098 -0.018 | 0.143 -0.147 -0.055 | -0.058 -0.078 0.032 | 0.000 -0.001 -0.014 | 0.000 0.001 0.023 |
| Cu1 | 0.167 -0.164 -0.029 | -0.076 0.063 0.029 | 0.169 0.176 0.017 | -0.003 0.000 0.010 | 0.000 0.001 -0.009 |
| Cu2 | 0.121 -0.122 -0.025 | -0.133 0.143 0.052 | 0.136 0.140 0.001 | 0.001 -0.004 0.010 | 0.000 0.001 -0.002 |
| Cu3 | -0.072 0.063 0.021 | -0.185 0.196 0.073 | -0.102 -0.034 0.040 | -0.003 -0.002 0.018 | -0.001 0.000 0.002 |
| Cu4 | 0.072 -0.063 -0.021 | -0.185 0.196 0.073 | 0.102 0.034 -0.040 | -0.003 -0.002 0.018 | 0.001 0.000 -0.002 |
| Cu5 | -0.121 0.122 0.025 | -0.133 0.143 0.052 | -0.136 -0.140 -0.001 | 0.001 -0.004 0.010 | 0.000 -0.001 0.002 |
| Cu6 | -0.167 0.164 0.029 | -0.076 0.063 0.029 | -0.169 -0.176 -0.017 | -0.003 0.000 0.010 | 0.000 -0.001 0.009 |
| Cu7 | -0.199 0.194 0.033 | 0.096 -0.084 -0.037 | -0.186 -0.189 -0.005 | 0.002 0.000 -0.008 | -0.002 -0.001 0.020 |
| Cu8 | -0.169 0.168 -0.001 | 0.145 -0.152 -0.062 | -0.168 -0.170 0.041 | -0.002 0.000 -0.012 | 0.004 0.000 0.019 |
| Cu9 | 0.169 -0.168 0.001 | 0.145 -0.152 -0.062 | 0.168 0.170 -0.041 | -0.002 0.000 -0.012 | -0.004 0.000 -0.019 |
| Cu10 | 0.199 -0.194 -0.033 | 0.096 -0.084 -0.037 | 0.186 0.189 0.005 | 0.002 0.000 -0.008 | 0.002 0.001 -0.020 |

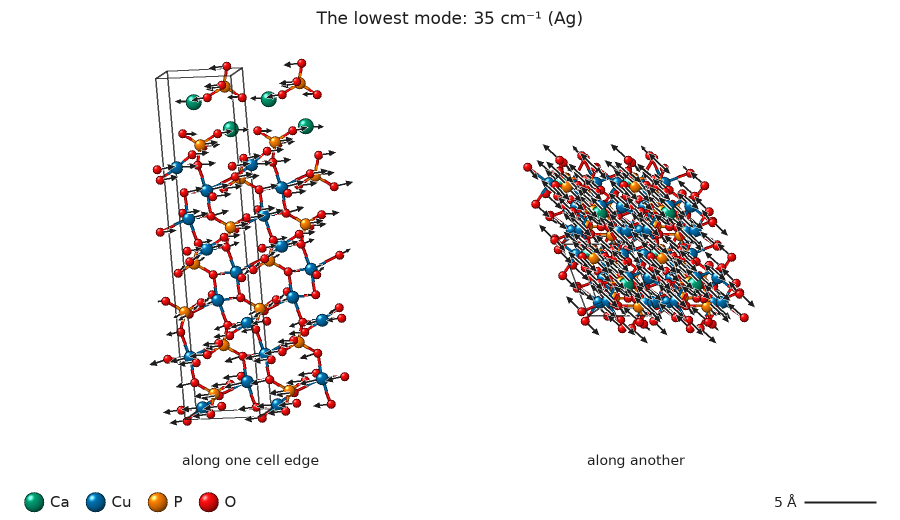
The lowest mode of ordering F2-1 (P-1), at 35 cm⁻¹ (Ag). Its kinetic energy and motion: Cu 46%, O 33%, P 16%. The arrows give the atoms' displacements, much enlarged and seen along two edges of the cell. Those under 15% of the largest are left out.

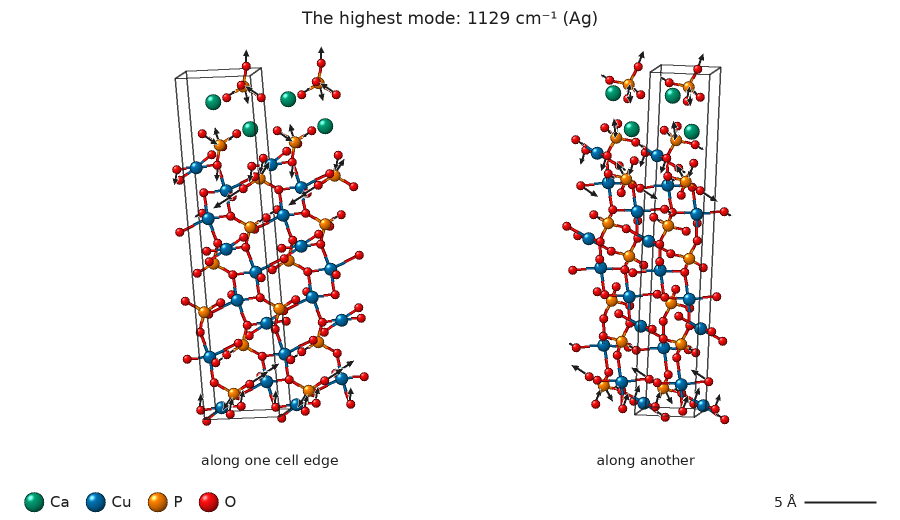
The highest mode of ordering F2-1 (P-1), at 1129 cm⁻¹ (Ag). Its kinetic energy and motion: O 59%, P 41%; stretches P–O out of phase. The arrows give the atoms' displacements, much enlarged and seen along two edges of the cell. Those under 15% of the largest are left out.

#### Convergence and error bars

To test the settings, a mode was frozen in, by 0.03 Å for the atom that moves most, in both senses. The table has its normal coordinate Q in Å √amu, and the returned forces projected on it, in eV/(Å √amu). The frequency is 521.47 times the root of (F₋ − F₊)/2Q.

| Mode | k-mesh | Cutoff (eV) | Q | F₊ | F₋ | cm⁻¹ |
| --- | --- | --- | --- | --- | --- | --- |
| 158 cm⁻¹ (Au) | 7×6×2 | 500 | 0.48273 | -0.044686 | 0.044687 | 158.66 |
| 158 cm⁻¹ (Au) | 10×9×2 | 500 | 0.48273 | -0.044687 | 0.044688 | 158.66 |
| 158 cm⁻¹ (Au) | 7×6×2 | 650 | 0.48273 | -0.044724 | 0.044724 | 158.73 |
| 1129 cm⁻¹ (Ag) | 7×6×2 | 500 | 0.36893 | -1.688445 | 1.791938 | 1132.55 |
| 1129 cm⁻¹ (Ag) | 10×9×2 | 500 | 0.36893 | -1.688445 | 1.791937 | 1132.55 |
| 1129 cm⁻¹ (Ag) | 7×6×2 | 650 | 0.36893 | -1.688994 | 1.792539 | 1132.74 |

So the mode at 158 cm⁻¹ (Au) moves by 0.00 for the finer mesh, 0.07 for the higher cutoff, 0.24 for freezing the mode in place of single atoms and 0.35 for the noise in the force constants, which add in quadrature to ±0.5 cm⁻¹.

So the mode at 1129 cm⁻¹ (Ag) moves by 0.00 for the finer mesh, 0.19 for the higher cutoff, 3.93 for freezing the mode in place of single atoms and 0.11 for the noise in the force constants, which add in quadrature to ±4.0 cm⁻¹.

A frozen mode moves its atoms further than the force constants' step does, so in a stiff bond the change from freezing it is largely that longer step's anharmonicity, and overstates the error.

The error bars are numerical, and rounded up. They leave out the functional's own error, which is usually the larger, and all effects of temperature.

#### Against the learned potential

The search for structures calculated the same modes in its learned interatomic potential, which is neither PET-MAD nor PET-OMat, and returned the frequencies in the last column.

| Place | DFT (cm⁻¹) | Potential (cm⁻¹) |
| --- | --- | --- |
| 1 | 35 | 33 |
| 2 | 39 | 39 |
| 3 | 47 | 47 |
| 4 | 51 | 53 |
| 5 | 61 | 56 |
| 6 | 76 | 76 |
| 7 | 81 | 81 |
| 8 | 82 | 85 |
| 9 | 84 | 86 |
| 10 | 87 | 89 |
| 11 | 91 | 94 |
| 12 | 95 | 94 |
| 13 | 96 | 97 |
| 14 | 107 | 107 |
| 15 | 113 | 116 |
| 16 | 118 | 117 |
| 17 | 120 | 119 |
| 18 | 123 | 126 |
| 19 | 127 | 130 |
| 20 | 130 | 133 |
| 21 | 134 | 135 |
| 22 | 141 | 143 |
| 23 | 142 | 144 |
| 24 | 146 | 149 |
| 25 | 156 | 159 |
| 26 | 157 | 159 |
| 27 | 158 | 162 |
| 28 | 168 | 171 |
| 29 | 171 | 173 |
| 30 | 175 | 176 |
| 31 | 180 | 183 |
| 32 | 184 | 188 |
| 33 | 193 | 197 |
| 34 | 196 | 200 |
| 35 | 200 | 207 |
| 36 | 201 | 208 |
| 37 | 204 | 211 |
| 38 | 209 | 213 |
| 39 | 210 | 214 |
| 40 | 214 | 219 |
| 41 | 219 | 224 |
| 42 | 221 | 226 |
| 43 | 225 | 231 |
| 44 | 232 | 239 |
| 45 | 239 | 245 |
| 46 | 244 | 250 |
| 47 | 246 | 251 |
| 48 | 247 | 252 |
| 49 | 254 | 258 |
| 50 | 255 | 261 |
| 51 | 256 | 262 |
| 52 | 257 | 262 |
| 53 | 257 | 264 |
| 54 | 263 | 267 |
| 55 | 265 | 270 |
| 56 | 274 | 277 |
| 57 | 275 | 278 |
| 58 | 278 | 281 |
| 59 | 279 | 283 |
| 60 | 281 | 287 |
| 61 | 283 | 288 |
| 62 | 294 | 296 |
| 63 | 302 | 305 |
| 64 | 314 | 319 |
| 65 | 317 | 322 |
| 66 | 322 | 327 |
| 67 | 328 | 335 |
| 68 | 336 | 349 |
| 69 | 344 | 350 |
| 70 | 367 | 381 |
| 71 | 367 | 383 |
| 72 | 374 | 383 |
| 73 | 375 | 387 |
| 74 | 376 | 387 |
| 75 | 379 | 391 |
| 76 | 388 | 394 |
| 77 | 389 | 398 |
| 78 | 392 | 402 |
| 79 | 395 | 403 |
| 80 | 397 | 407 |
| 81 | 399 | 407 |
| 82 | 401 | 408 |
| 83 | 401 | 409 |
| 84 | 406 | 411 |
| 85 | 410 | 414 |
| 86 | 419 | 430 |
| 87 | 422 | 434 |
| 88 | 439 | 450 |
| 89 | 442 | 454 |
| 90 | 492 | 503 |
| 91 | 494 | 505 |
| 92 | 501 | 512 |
| 93 | 506 | 517 |
| 94 | 514 | 528 |
| 95 | 514 | 529 |
| 96 | 534 | 547 |
| 97 | 536 | 551 |
| 98 | 545 | 560 |
| 99 | 545 | 560 |
| 100 | 551 | 570 |
| 101 | 555 | 573 |
| 102 | 559 | 577 |
| 103 | 559 | 578 |
| 104 | 568 | 584 |
| 105 | 568 | 586 |
| 106 | 602 | 617 |
| 107 | 602 | 620 |
| 108 | 607 | 625 |
| 109 | 609 | 626 |
| 110 | 611 | 629 |
| 111 | 621 | 638 |
| 112 | 624 | 639 |
| 113 | 627 | 643 |
| 114 | 629 | 647 |
| 115 | 630 | 647 |
| 116 | 645 | 662 |
| 117 | 650 | 664 |
| 118 | 654 | 666 |
| 119 | 654 | 669 |
| 120 | 655 | 669 |
| 121 | 661 | 672 |
| 122 | 918 | 931 |
| 123 | 929 | 947 |
| 124 | 931 | 951 |
| 125 | 942 | 964 |
| 126 | 946 | 966 |
| 127 | 946 | 968 |
| 128 | 947 | 969 |
| 129 | 949 | 971 |
| 130 | 949 | 972 |
| 131 | 950 | 972 |
| 132 | 960 | 984 |
| 133 | 987 | 1007 |
| 134 | 988 | 1007 |
| 135 | 992 | 1012 |
| 136 | 992 | 1013 |
| 137 | 997 | 1019 |
| 138 | 1001 | 1023 |
| 139 | 1004 | 1024 |
| 140 | 1009 | 1028 |
| 141 | 1010 | 1029 |
| 142 | 1013 | 1030 |
| 143 | 1013 | 1031 |
| 144 | 1048 | 1065 |
| 145 | 1057 | 1078 |
| 146 | 1086 | 1097 |
| 147 | 1099 | 1118 |
| 148 | 1102 | 1121 |
| 149 | 1102 | 1122 |
| 150 | 1105 | 1124 |
| 151 | 1120 | 1133 |
| 152 | 1123 | 1137 |
| 153 | 1129 | 1150 |

Paired in order of frequency, the learned potential's 153 optical modes differ from DFT's by 12 cm⁻¹ in root mean square, and by 24 at most. Above 100 cm⁻¹ the potential is 2.2% higher at the median. Its lowest is 33 cm⁻¹ and its highest 1150. Each method is on its own relaxed cell.

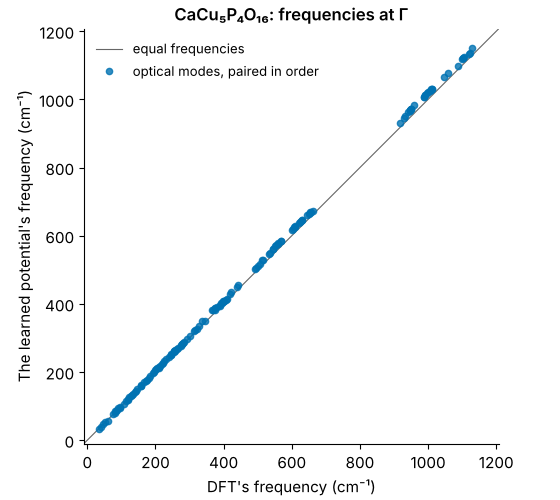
The optical frequencies at Γ of ordering F2-1 (P-1), in the learned potential against DFT, paired in order of frequency and not by symmetry. An imaginary frequency is drawn as negative.

### Ordering F2-2 (P1)

#### The relaxed cell

A calculation with spin can converge on a state that isn't the lowest. With a U, here 2.56 eV on Cu, several fillings of a partly filled shell can each be self-consistent too. So a single point in r²SCAN+rVV10+U came before the relaxation, on a coarse k-mesh and with scf.lower_state_search set to standard. At that setting our DFT code can try other magnetic orders of the same cell and keep a lower one. It doesn't always try any, and no setting proves that a state is the lowest.

That run ended at an energy of -94211.1630 eV, with a net moment of 8.00 μB in its cell. The magnetic atoms kept the relative signs that they started with. The relaxed cell has a net moment of 8.00 μB, with opposed moments (9 Cu up, 1 Cu down). The table has each atom that was given a starting moment or ended either run with at least 0.3 μB. These moments needn't add up to the cell's.

| Atom | Start (μB) | After the single point (μB) | Relaxed (μB) |
|---|---:|---:|---:|
| Cu1 | -0.67 | -0.74 | -0.74 |
| Cu2 | 0.68 | 0.72 | 0.72 |
| Cu3 | 0.68 | 0.75 | 0.75 |
| Cu4 | 0.68 | 0.73 | 0.73 |
| Cu5 | 0.68 | 0.76 | 0.76 |
| Cu6 | 0.68 | 0.76 | 0.76 |
| Cu7 | 0.68 | 0.72 | 0.72 |
| Cu8 | 0.68 | 0.76 | 0.76 |
| Cu9 | 0.68 | 0.76 | 0.76 |
| Cu10 | 0.68 | 0.72 | 0.73 |

Frequencies are curvatures of the energy at its minimum, and a low one moves a lot with a small error in the structure. So the cell and the atoms were relaxed again with the settings that give the forces: r²SCAN+rVV10 with a Hubbard U of 2.56 eV on Cu in our DFT code, with projector-augmented waves up to 500 eV and a mesh of 7×6×2 k-points through Γ. All the runs here are without spin–orbit coupling. Our DFT code's steps follow, between which the energy can also shift slightly as the basis follows the cell. The aim was forces under 0.004 eV/Å and stresses under 0.01 GPa.

| Step | Energy above the lowest (meV/atom) | Largest force component (eV/Å) | Pressure (GPa) |
| --- | --- | --- | --- |
| 1 | 0.355 | 0.1095 | 0.327 |
| 2 | 0.248 | 0.0793 | 0.174 |
| 3 | 0.094 | 0.0486 | -0.009 |
| 4 | 0.055 | 0.0337 | -0.028 |
| 5 | 0.006 | 0.0221 | 0.011 |
| 6 | 0.007 | 0.0280 | -0.001 |
| 7 | 0.001 | 0.0133 | -0.004 |
| 8 | 0.000 | 0.0036 | 0.000 |
| 9 | 0.017 | 0.0036 | 0.001 |

The volume went from 11.205 to 11.178 Å³ per atom. The total energy at rest is -1811.7535 eV per atom, which compares only with runs of the same build and settings and the same U. The space group is P1 and the point group 1. The gap on this mesh is 1.38 eV. The primitive cell that it returned, averaged over that symmetry, has these vectors, as rows in Å. They fix the Cartesian axes x, y and z of every tensor below:

```
 4.7934   0.0070   0.0065
-1.9140   5.0101  -0.0129
-0.3775  -1.4696  24.1927
```

| Atom | Fractional coordinates in the primitive cell | Moment (μB) |
| --- | --- | --- |
| O1 | 0.36190 0.85835 0.55086 | 0.07 |
| O2 | 0.80092 0.78874 0.50747 | 0.06 |
| O3 | 0.87188 0.10061 0.59272 | 0.05 |
| O4 | 0.63294 0.75168 0.32842 | 0.05 |
| O5 | 0.66033 0.46737 0.20772 | 0.05 |
| O6 | 0.79733 0.99979 0.24502 | 0.01 |
| O7 | 0.25801 0.98607 0.42753 | 0.01 |
| O8 | 0.15248 0.26102 0.15926 | -0.04 |
| O9 | 0.26591 0.32773 0.50681 | 0.09 |
| O10 | 0.84605 0.23909 0.34076 | 0.05 |
| O11 | 0.73864 0.30546 0.46415 | 0.05 |
| O12 | 0.37881 0.47226 0.41177 | 0.05 |
| O13 | 0.64242 0.59472 0.59707 | 0.08 |
| O14 | 0.33813 0.03286 0.29230 | 0.06 |
| O15 | 0.36559 0.74851 0.17153 | -0.05 |
| O16 | 0.20090 0.49951 0.25492 | 0.10 |
| O17 | 0.26012 0.19444 0.03586 | 0.05 |
| O18 | 0.73248 0.17186 0.99311 | 0.08 |
| O19 | 0.74090 0.51411 0.07234 | 0.01 |
| O20 | 0.60830 0.28685 0.83824 | 0.09 |
| O21 | 0.67798 0.95681 0.70882 | 0.07 |
| O22 | 0.76904 0.47641 0.74869 | 0.10 |
| O23 | 0.12689 0.39916 0.90726 | 0.05 |
| O24 | 0.16791 0.70851 0.66661 | 0.05 |
| O25 | 0.19783 0.71111 0.99249 | 0.06 |
| O26 | 0.83092 0.79138 0.83333 | 0.05 |
| O27 | 0.63686 0.64142 0.94911 | 0.07 |
| O28 | 0.35643 0.90505 0.90288 | 0.08 |
| O29 | 0.62094 0.02813 0.08816 | -0.04 |
| O30 | 0.32086 0.54304 0.79113 | 0.07 |
| O31 | 0.39051 0.21305 0.66172 | 0.09 |
| O32 | 0.22979 0.02341 0.75127 | 0.10 |
| P1 | 0.64561 0.01185 0.30103 | 0.00 |
| P2 | 0.40983 0.27074 0.45248 | 0.00 |
| P3 | 0.35286 0.48847 0.19893 | 0.00 |
| P4 | 0.67211 0.84194 0.56309 | 0.00 |
| P5 | 0.63133 0.53197 0.80407 | 0.00 |
| P6 | 0.32667 0.65787 0.93688 | 0.00 |
| P7 | 0.36750 0.96788 0.69589 | 0.00 |
| P8 | 0.58905 0.22934 0.04746 | 0.00 |
| Ca1 | 0.74312 0.90783 0.42063 | 0.00 |
| Ca2 | 0.25591 0.59238 0.07935 | 0.00 |
| Cu1 | 0.72582 0.06316 0.16761 | -0.74 |
| Cu2 | 0.99909 0.74976 0.25022 | 0.72 |
| Cu3 | 0.27195 0.43787 0.33240 | 0.75 |
| Cu4 | 0.04916 0.57618 0.50845 | 0.73 |
| Cu5 | 0.30453 0.23944 0.58417 | 0.76 |
| Cu6 | 0.73089 0.57126 0.67402 | 0.76 |
| Cu7 | 0.99941 0.24991 0.74998 | 0.72 |
| Cu8 | 0.69426 0.26055 0.91581 | 0.76 |
| Cu9 | 0.26797 0.92860 0.82594 | 0.76 |
| Cu10 | 0.94953 0.92359 0.99154 | 0.73 |

Within 0.02 Å the structure has the symmetry P-1, so a line or a tensor's entry that only P1 allows may be a remnant of the relaxation.

The spins are collinear and not all parallel, with 8.0 μB in the cell: opposed moments (9 Cu up, 1 Cu down); the magnetic calculations found this polymorph's lowest order in another arrangement of its atoms, so it isn't used here.

The U is the same as in the magnetic calculations, where it is calculated by linear response. A U belongs to its program's projectors, so this one is our DFT code's alone.

The tensors are averaged over the crystal's symmetry without its spins, which this order may break slightly.

#### Displaced cells and force constants

Each atom that symmetry doesn't relate to an earlier one was moved by 0.015 Å, in as many directions as its site's symmetry needs, and in both senses unless symmetry turns one into the other. That takes 312 cells, where there would be 312 without symmetry. Our DFT code returned these energies in eV (at zero smearing) and forces along x, y and z in eV/Å, with the shifts in Å:

```
at rest; energy -94211.180673
O1 0.00008 0.00064 0.00168
O2 -0.00030 0.00061 0.00027
O3 -0.00035 0.00067 0.00077
O4 -0.00173 0.00122 0.00028
O5 0.00005 0.00147 0.00027
O6 -0.00001 0.00040 0.00140
O7 -0.00005 -0.00061 -0.00087
O8 0.00011 -0.00047 0.00021
O9 0.00027 -0.00044 -0.00073
O10 -0.00047 0.00012 -0.00002
O11 -0.00029 -0.00128 -0.00055
O12 -0.00011 -0.00053 -0.00082
O13 0.00043 -0.00014 0.00218
O14 -0.00061 0.00120 0.00038
O15 -0.00184 0.00127 0.00017
O16 -0.00088 0.00138 -0.00114
O17 -0.00007 0.00014 -0.00027
O18 -0.00006 0.00031 0.00057
O19 -0.00002 -0.00030 0.00010
O20 0.00012 -0.00039 0.00060
O21 0.00138 -0.00055 -0.00070
O22 0.00036 -0.00024 0.00194
O23 0.00058 -0.00073 -0.00109
O24 -0.00039 -0.00031 -0.00021
O25 0.00108 -0.00075 -0.00131
O26 0.00033 0.00086 0.00121
O27 -0.00009 -0.00130 -0.00244
O28 -0.00078 0.00033 -0.00318
O29 -0.00018 -0.00004 -0.00020
O30 -0.00174 0.00090 0.00189
O31 -0.00007 -0.00057 0.00020
O32 -0.00018 -0.00009 -0.00068
P1 0.00276 -0.00353 -0.00045
P2 -0.00059 0.00062 0.00025
P3 0.00230 -0.00260 0.00028
P4 -0.00052 -0.00076 -0.00119
P5 0.00019 -0.00045 -0.00136
P6 0.00016 0.00178 0.00014
P7 -0.00022 0.00072 -0.00095
P8 0.00014 0.00084 0.00062
Ca1 0.00035 -0.00033 0.00046
Ca2 -0.00021 -0.00062 0.00108
Cu1 0.00010 0.00045 -0.00037
Cu2 -0.00118 -0.00097 -0.00107
Cu3 0.00144 0.00078 0.00109
Cu4 0.00118 -0.00018 -0.00033
Cu5 0.00034 0.00003 0.00012
Cu6 0.00021 0.00049 -0.00289
Cu7 -0.00014 -0.00003 -0.00047
Cu8 0.00017 -0.00050 0.00033
Cu9 -0.00014 -0.00096 0.00357
Cu10 -0.00090 0.00244 0.00124

O1 moved by 0.01500 0.00002 0.00002; energy -94211.175980
O1 -0.63424 0.00636 -0.12445
O2 0.09045 -0.01690 -0.02379
O3 0.06687 0.02724 0.01706
O4 -0.00178 0.00096 0.00096
O5 0.00025 0.00160 0.00092
O6 -0.00027 0.00040 0.00265
O7 0.00307 -0.00157 0.00222
O8 0.00026 -0.00033 0.00110
O9 -0.00107 -0.00488 -0.00286
O10 -0.00035 0.00037 0.00088
O11 0.00074 0.00017 0.00079
O12 -0.00038 -0.00166 0.00006
O13 0.03125 -0.02078 0.01859
O14 -0.00044 0.00135 0.00111
O15 -0.00184 0.00102 0.00117
O16 -0.00113 0.00132 0.00008
O17 0.00019 0.00034 0.00050
O18 -0.00036 0.00035 0.00198
O19 0.00004 -0.00018 0.00091
O20 0.00023 -0.00090 0.00185
O21 0.00085 -0.00043 0.00020
O22 -0.00018 -0.00014 0.00374
O23 0.00066 -0.00060 -0.00043
O24 0.00052 0.00063 -0.00403
O25 0.00088 -0.00076 -0.00008
O26 0.00041 0.00107 0.00192
O27 0.00015 -0.00120 -0.00174
O28 -0.00062 -0.00008 -0.00208
O29 0.00011 -0.00049 0.00126
O30 -0.00161 0.00102 0.00250
O31 0.00069 -0.00323 -0.00074
O32 -0.00027 -0.00042 -0.00008
P1 0.00288 -0.00372 -0.00248
P2 -0.00447 0.00672 -0.00093
P3 0.00228 -0.00259 -0.00173
P4 0.44396 -0.02731 0.08810
P5 0.00059 -0.00028 -0.00362
P6 0.00006 0.00206 -0.00183
P7 0.00134 0.00227 -0.00109
P8 0.00004 0.00108 -0.00167
Ca1 0.00188 -0.00220 0.00379
Ca2 -0.00028 -0.00062 -0.00053
Cu1 -0.00003 0.00055 -0.00183
Cu2 -0.00130 -0.00119 -0.00184
Cu3 0.00132 0.00097 -0.00045
Cu4 0.01831 0.02645 0.01760
Cu5 -0.01741 0.00685 0.01529
Cu6 -0.00037 0.00082 -0.00939
Cu7 -0.00059 -0.00028 -0.00127
Cu8 0.00000 -0.00047 -0.00111
Cu9 -0.00028 -0.00095 0.00236
Cu10 -0.00099 0.00217 0.00042

O1 moved by -0.01500 -0.00002 -0.00002; energy -94211.176228
O1 0.58447 -0.00082 0.11775
O2 -0.08958 0.01765 0.02304
O3 -0.06635 -0.02502 -0.01477
O4 -0.00169 0.00148 -0.00040
O5 -0.00015 0.00134 -0.00037
O6 0.00025 0.00040 0.00016
O7 -0.00311 0.00033 -0.00394
O8 -0.00004 -0.00061 -0.00068
O9 0.00162 0.00423 0.00145
O10 -0.00059 -0.00014 -0.00090
O11 -0.00132 -0.00297 -0.00198
O12 0.00015 0.00059 -0.00170
O13 -0.03001 0.01985 -0.01367
O14 -0.00077 0.00104 -0.00035
O15 -0.00184 0.00150 -0.00082
O16 -0.00064 0.00144 -0.00236
O17 -0.00033 -0.00005 -0.00103
O18 0.00024 0.00027 -0.00084
O19 -0.00008 -0.00042 -0.00071
O20 0.00000 0.00012 -0.00065
O21 0.00190 -0.00068 -0.00159
O22 0.00089 -0.00034 0.00015
O23 0.00050 -0.00086 -0.00174
O24 -0.00126 -0.00124 0.00357
O25 0.00128 -0.00074 -0.00253
O26 0.00025 0.00066 0.00050
O27 -0.00033 -0.00141 -0.00314
O28 -0.00095 0.00073 -0.00427
O29 -0.00048 0.00042 -0.00165
O30 -0.00186 0.00078 0.00128
O31 -0.00079 0.00201 0.00107
O32 -0.00010 0.00025 -0.00129
P1 0.00264 -0.00335 0.00157
P2 0.00331 -0.00534 0.00140
P3 0.00232 -0.00262 0.00228
P4 -0.39650 0.02263 -0.07912
P5 -0.00020 -0.00061 0.00087
P6 0.00026 0.00149 0.00210
P7 -0.00174 -0.00082 -0.00078
P8 0.00025 0.00059 0.00290
Ca1 -0.00111 0.00153 -0.00286
Ca2 -0.00014 -0.00062 0.00268
Cu1 0.00024 0.00036 0.00108
Cu2 -0.00107 -0.00075 -0.00031
Cu3 0.00155 0.00060 0.00261
Cu4 -0.01749 -0.02820 -0.01961
Cu5 0.01774 -0.00628 -0.01481
Cu6 0.00079 0.00017 0.00352
Cu7 0.00031 0.00022 0.00032
Cu8 0.00034 -0.00053 0.00175
Cu9 -0.00001 -0.00097 0.00477
Cu10 -0.00082 0.00272 0.00205

O1 moved by -0.00535 0.01401 -0.00004; energy -94211.178942
O1 0.21941 -0.16411 -0.00400
O2 -0.03467 -0.00977 0.00750
O3 0.01336 -0.00040 0.00854
O4 -0.00171 0.00126 0.00051
O5 0.00006 0.00148 0.00030
O6 -0.00002 0.00038 0.00146
O7 -0.00202 -0.00024 -0.00182
O8 0.00012 -0.00046 0.00025
O9 -0.01291 0.02439 -0.00068
O10 -0.00047 0.00004 0.00003
O11 0.00068 -0.00208 -0.00357
O12 0.00002 0.00008 -0.00139
O13 -0.04081 0.02368 -0.02851
O14 -0.00058 0.00118 0.00039
O15 -0.00184 0.00126 0.00021
O16 -0.00089 0.00138 -0.00110
O17 -0.00006 0.00015 -0.00024
O18 -0.00007 0.00032 0.00062
O19 -0.00002 -0.00030 0.00013
O20 0.00017 -0.00025 0.00042
O21 0.00166 -0.00205 -0.00027
O22 0.00097 -0.00010 0.00102
O23 0.00058 -0.00074 -0.00106
O24 -0.00133 -0.00250 -0.00231
O25 0.00107 -0.00076 -0.00125
O26 0.00033 0.00073 0.00117
O27 -0.00007 -0.00131 -0.00241
O28 -0.00076 0.00031 -0.00308
O29 -0.00017 -0.00006 -0.00014
O30 -0.00161 0.00087 0.00193
O31 0.00073 0.00176 0.00816
O32 -0.00028 -0.00098 0.00010
P1 0.00272 -0.00341 -0.00060
P2 0.00199 -0.00146 0.00212
P3 0.00229 -0.00261 0.00020
P4 -0.16449 0.09220 -0.01140
P5 -0.00038 -0.00020 -0.00104
P6 0.00015 0.00184 0.00005
P7 -0.00013 0.00737 -0.00363
P8 0.00013 0.00085 0.00052
Ca1 -0.00082 0.00113 -0.00149
Ca2 -0.00022 -0.00062 0.00101
Cu1 0.00010 0.00046 -0.00043
Cu2 -0.00117 -0.00097 -0.00111
Cu3 0.00147 0.00076 0.00105
Cu4 0.01534 0.04360 0.02507
Cu5 0.00592 -0.01086 0.00022
Cu6 -0.00113 -0.00179 0.00480
Cu7 0.00025 -0.00037 -0.00105
Cu8 0.00020 -0.00051 0.00030
Cu9 -0.00019 -0.00100 0.00330
Cu10 -0.00090 0.00243 0.00120

O1 moved by 0.00535 -0.01401 0.00004; energy -94211.178933
O1 -0.22262 0.16230 0.00640
O2 0.03413 0.01139 -0.00720
O3 -0.01460 0.00151 -0.00701
O4 -0.00176 0.00118 0.00004
O5 0.00004 0.00146 0.00024
O6 0.00000 0.00042 0.00133
O7 0.00193 -0.00101 0.00002
O8 0.00010 -0.00047 0.00017
O9 0.01330 -0.02534 -0.00112
O10 -0.00047 0.00020 -0.00006
O11 -0.00129 -0.00048 0.00239
O12 -0.00024 -0.00113 -0.00025
O13 0.04264 -0.02424 0.03383
O14 -0.00064 0.00121 0.00037
O15 -0.00184 0.00127 0.00013
O16 -0.00087 0.00138 -0.00119
O17 -0.00008 0.00013 -0.00030
O18 -0.00004 0.00031 0.00051
O19 -0.00002 -0.00031 0.00006
O20 0.00006 -0.00053 0.00078
O21 0.00110 0.00095 -0.00114
O22 -0.00026 -0.00039 0.00288
O23 0.00059 -0.00072 -0.00112
O24 0.00056 0.00191 0.00186
O25 0.00109 -0.00074 -0.00137
O26 0.00034 0.00100 0.00124
O27 -0.00011 -0.00130 -0.00247
O28 -0.00081 0.00034 -0.00327
O29 -0.00020 -0.00002 -0.00026
O30 -0.00187 0.00093 0.00184
O31 -0.00090 -0.00291 -0.00772
O32 -0.00008 0.00081 -0.00147
P1 0.00280 -0.00365 -0.00030
P2 -0.00318 0.00267 -0.00154
P3 0.00231 -0.00260 0.00037
P4 0.16829 -0.09115 0.01041
P5 0.00078 -0.00070 -0.00169
P6 0.00017 0.00172 0.00023
P7 -0.00029 -0.00592 0.00176
P8 0.00015 0.00082 0.00072
Ca1 0.00153 -0.00177 0.00236
Ca2 -0.00021 -0.00062 0.00115
Cu1 0.00011 0.00045 -0.00030
Cu2 -0.00119 -0.00096 -0.00103
Cu3 0.00140 0.00081 0.00113
Cu4 -0.01441 -0.04472 -0.02696
Cu5 -0.00562 0.01238 0.00062
Cu6 0.00157 0.00278 -0.01066
Cu7 -0.00053 0.00032 0.00011
Cu8 0.00014 -0.00049 0.00036
Cu9 -0.00010 -0.00092 0.00384
Cu10 -0.00091 0.00246 0.00128

O1 moved by -0.00023 -0.00091 0.01497; energy -94211.179596
O1 -0.10994 -0.04009 -0.14926
O2 -0.02788 0.00721 -0.01190
O3 0.03106 0.01339 -0.00931
O4 -0.00169 0.00069 0.00311
O5 0.00063 0.00185 0.00213
O6 -0.00078 0.00032 0.00501
O7 0.00338 -0.00638 0.00530
O8 0.00054 -0.00007 0.00275
O9 -0.00102 0.00515 -0.01123
O10 -0.00011 0.00043 0.00260
O11 0.00136 -0.00353 -0.00270
O12 0.00060 -0.00163 -0.00010
O13 0.02893 -0.01446 -0.00466
O14 -0.00005 0.00155 0.00239
O15 -0.00183 0.00058 0.00301
O16 -0.00158 0.00124 0.00233
O17 0.00066 0.00069 0.00192
O18 -0.00092 0.00043 0.00459
O19 0.00014 0.00004 0.00242
O20 0.00062 -0.00164 0.00388
O21 0.00227 0.00042 0.00081
O22 -0.00063 -0.00017 0.00539
O23 0.00079 -0.00039 0.00080
O24 -0.00238 -0.00126 0.00888
O25 0.00051 -0.00077 0.00220
O26 0.00057 0.00124 0.00309
O27 0.00060 -0.00101 -0.00044
O28 -0.00029 -0.00084 0.00001
O29 0.00067 -0.00133 0.00395
O30 -0.00106 0.00124 0.00389
O31 -0.00066 0.00175 0.00487
O32 -0.00097 0.00063 0.00320
P1 0.00288 -0.00354 -0.00644
P2 -0.00705 0.01115 0.00293
P3 0.00220 -0.00257 -0.00546
P4 0.06276 -0.00211 0.11491
P5 0.00000 0.00030 -0.00707
P6 -0.00014 0.00265 -0.00549
P7 -0.00140 -0.00271 -0.00860
P8 -0.00016 0.00154 -0.00591
Ca1 0.00179 0.00019 -0.00562
Ca2 -0.00042 -0.00061 -0.00351
Cu1 -0.00029 0.00072 -0.00453
Cu2 -0.00145 -0.00158 -0.00327
Cu3 0.00131 0.00125 -0.00288
Cu4 0.01951 0.02608 0.04375
Cu5 -0.00095 0.00359 0.02194
Cu6 0.00213 0.00054 -0.00602
Cu7 -0.00037 -0.00055 -0.00253
Cu8 -0.00024 -0.00041 -0.00371
Cu9 -0.00054 -0.00086 -0.00033
Cu10 -0.00114 0.00165 -0.00111

O1 moved by 0.00023 0.00091 -0.01497; energy -94211.179537
O1 0.11227 0.04288 0.15469
O2 0.02751 -0.00601 0.01257
O3 -0.03164 -0.01179 0.01063
O4 -0.00178 0.00176 -0.00257
O5 -0.00053 0.00109 -0.00159
O6 0.00076 0.00048 -0.00224
O7 -0.00360 0.00527 -0.00719
O8 -0.00030 -0.00086 -0.00235
O9 0.00151 -0.00602 0.00994
O10 -0.00085 -0.00021 -0.00263
O11 -0.00204 0.00094 0.00155
O12 -0.00081 0.00058 -0.00151
O13 -0.02776 0.01388 0.00885
O14 -0.00116 0.00083 -0.00164
O15 -0.00185 0.00193 -0.00268
O16 -0.00019 0.00152 -0.00461
O17 -0.00080 -0.00041 -0.00246
O18 0.00080 0.00019 -0.00346
O19 -0.00019 -0.00065 -0.00224
O20 -0.00039 0.00087 -0.00269
O21 0.00048 -0.00151 -0.00223
O22 0.00136 -0.00032 -0.00152
O23 0.00038 -0.00107 -0.00298
O24 0.00149 0.00057 -0.00907
O25 0.00166 -0.00072 -0.00483
O26 0.00009 0.00048 -0.00069
O27 -0.00078 -0.00160 -0.00444
O28 -0.00128 0.00150 -0.00637
O29 -0.00104 0.00127 -0.00436
O30 -0.00241 0.00055 -0.00012
O31 0.00048 -0.00283 -0.00439
O32 0.00061 -0.00079 -0.00457
P1 0.00263 -0.00352 0.00555
P2 0.00599 -0.01002 -0.00258
P3 0.00239 -0.00265 0.00602
P4 -0.06530 0.00072 -0.11875
P5 0.00038 -0.00119 0.00437
P6 0.00046 0.00090 0.00577
P7 0.00096 0.00410 0.00670
P8 0.00045 0.00014 0.00717
Ca1 -0.00115 -0.00084 0.00654
Ca2 -0.00001 -0.00062 0.00568
Cu1 0.00049 0.00019 0.00381
Cu2 -0.00091 -0.00035 0.00114
Cu3 0.00157 0.00031 0.00507
Cu4 -0.01820 -0.02804 -0.04475
Cu5 0.00167 -0.00345 -0.02188
Cu6 -0.00169 0.00044 0.00030
Cu7 0.00010 0.00050 0.00160
Cu8 0.00057 -0.00059 0.00438
Cu9 0.00026 -0.00106 0.00747
Cu10 -0.00067 0.00324 0.00359

O2 moved by 0.01500 0.00002 0.00002; energy -94211.178405
O1 0.08929 -0.00160 -0.02399
O2 -0.30319 0.09203 0.19292
O3 -0.00733 0.00337 -0.00266
O4 -0.00145 0.00144 -0.00001
O5 -0.00012 0.00136 -0.00027
O6 0.00022 0.00036 0.00034
O7 0.00376 0.00522 -0.00673
O8 -0.00002 -0.00058 -0.00053
O9 0.00662 0.01159 0.00259
O10 -0.00028 -0.00012 -0.00079
O11 -0.00496 -0.01821 -0.00657
O12 -0.00036 0.00298 0.00105
O13 -0.00934 0.00096 -0.00533
O14 -0.00073 0.00109 -0.00031
O15 -0.00184 0.00146 -0.00066
O16 -0.00065 0.00142 -0.00213
O17 -0.00029 -0.00002 -0.00091
O18 0.00019 0.00028 -0.00061
O19 -0.00007 -0.00040 -0.00058
O20 -0.00001 0.00000 -0.00039
O21 0.00133 -0.00075 -0.00128
O22 0.00063 -0.00028 0.00082
O23 0.00052 -0.00083 -0.00164
O24 -0.00077 -0.00031 -0.00125
O25 0.00125 -0.00074 -0.00233
O26 0.00026 0.00074 0.00064
O27 -0.00029 -0.00139 -0.00302
O28 -0.00092 0.00066 -0.00410
O29 -0.00043 0.00034 -0.00141
O30 -0.00191 0.00080 0.00131
O31 -0.00010 -0.00076 -0.00027
O32 0.00004 -0.00022 -0.00158
P1 0.00251 -0.00321 0.00135
P2 0.00577 -0.00774 -0.00287
P3 0.00235 -0.00262 0.00193
P4 0.14445 -0.02865 -0.15303
P5 0.00014 -0.00064 0.00037
P6 0.00024 0.00153 0.00179
P7 -0.00026 0.00143 0.00095
P8 0.00023 0.00063 0.00253
Ca1 0.00417 -0.00389 0.01162
Ca2 -0.00015 -0.00062 0.00242
Cu1 0.00022 0.00037 0.00085
Cu2 -0.00108 -0.00076 -0.00041
Cu3 0.00129 0.00073 0.00214
Cu4 0.07408 -0.06083 -0.00319
Cu5 -0.00296 0.00289 -0.00397
Cu6 0.00051 0.00018 -0.00104
Cu7 0.00001 0.00015 0.00015
Cu8 0.00029 -0.00053 0.00151
Cu9 -0.00003 -0.00098 0.00466
Cu10 -0.00084 0.00268 0.00192

O2 moved by -0.01500 -0.00002 -0.00002; energy -94211.178434
O1 -0.09072 0.00346 0.02904
O2 0.29846 -0.08672 -0.20263
O3 0.00684 -0.00224 0.00377
O4 -0.00201 0.00101 0.00057
O5 0.00022 0.00157 0.00080
O6 -0.00023 0.00043 0.00244
O7 -0.00380 -0.00633 0.00480
O8 0.00024 -0.00036 0.00093
O9 -0.00600 -0.01270 -0.00403
O10 -0.00066 0.00034 0.00075
O11 0.00417 0.01566 0.00546
O12 0.00015 -0.00401 -0.00272
O13 0.01044 -0.00113 0.00938
O14 -0.00049 0.00130 0.00105
O15 -0.00183 0.00108 0.00098
O16 -0.00111 0.00134 -0.00017
O17 0.00014 0.00030 0.00035
O18 -0.00030 0.00035 0.00171
O19 0.00002 -0.00021 0.00076
O20 0.00025 -0.00076 0.00156
O21 0.00143 -0.00035 -0.00014
O22 0.00009 -0.00021 0.00304
O23 0.00064 -0.00063 -0.00055
O24 -0.00002 -0.00031 0.00085
O25 0.00092 -0.00076 -0.00031
O26 0.00040 0.00099 0.00176
O27 0.00011 -0.00122 -0.00187
O28 -0.00065 0.00000 -0.00227
O29 0.00006 -0.00041 0.00098
O30 -0.00157 0.00099 0.00245
O31 -0.00004 -0.00036 0.00066
O32 -0.00040 0.00005 0.00020
P1 0.00300 -0.00384 -0.00222
P2 -0.00694 0.00878 0.00335
P3 0.00225 -0.00259 -0.00133
P4 -0.14718 0.02823 0.15992
P5 0.00025 -0.00025 -0.00306
P6 0.00007 0.00202 -0.00146
P7 -0.00019 -0.00001 -0.00285
P8 0.00006 0.00104 -0.00124
Ca1 -0.00320 0.00312 -0.01050
Ca2 -0.00027 -0.00062 -0.00023
Cu1 -0.00001 0.00053 -0.00156
Cu2 -0.00128 -0.00118 -0.00172
Cu3 0.00158 0.00083 0.00008
Cu4 -0.06518 0.05530 0.00274
Cu5 0.00376 -0.00295 0.00401
Cu6 -0.00004 0.00081 -0.00469
Cu7 -0.00028 -0.00019 -0.00107
Cu8 0.00005 -0.00047 -0.00083
Cu9 -0.00025 -0.00094 0.00250
Cu10 -0.00097 0.00222 0.00057

O2 moved by -0.00535 0.01401 -0.00004; energy -94211.178861
O1 -0.04828 -0.01536 0.01619
O2 0.18682 -0.18674 -0.10317
O3 -0.00505 0.01372 0.04319
O4 -0.00216 0.00060 -0.00141
O5 0.00008 0.00149 0.00040
O6 -0.00005 0.00056 0.00163
O7 0.00271 0.00080 0.00046
O8 0.00014 -0.00043 0.00042
O9 0.00807 0.01241 -0.00069
O10 -0.00041 0.00074 0.00035
O11 -0.00376 0.03404 0.01451
O12 0.00094 -0.00134 0.00172
O13 0.01088 0.00561 -0.03759
O14 -0.00065 0.00140 0.00062
O15 -0.00185 0.00120 0.00042
O16 -0.00102 0.00131 -0.00081
O17 -0.00001 0.00019 -0.00009
O18 -0.00013 0.00032 0.00089
O19 -0.00001 -0.00027 0.00029
O20 0.00021 -0.00039 0.00072
O21 0.00109 -0.00160 0.00011
O22 0.00010 0.00003 0.00145
O23 0.00059 -0.00071 -0.00093
O24 -0.00085 -0.00109 0.00039
O25 0.00103 -0.00076 -0.00102
O26 0.00038 0.00080 0.00132
O27 -0.00003 -0.00128 -0.00228
O28 -0.00073 0.00023 -0.00289
O29 -0.00011 -0.00014 0.00014
O30 -0.00158 0.00089 0.00209
O31 0.00039 0.00093 0.00149
O32 -0.00040 -0.00012 -0.00008
P1 0.00300 -0.00461 -0.00069
P2 -0.00971 -0.00374 -0.00461
P3 0.00236 -0.00260 -0.00020
P4 -0.06986 0.07687 0.08567
P5 -0.00033 -0.00019 -0.00148
P6 0.00013 0.00187 -0.00033
P7 0.00051 0.00236 -0.00248
P8 0.00012 0.00089 0.00009
Ca1 -0.00406 0.00682 -0.01783
Ca2 -0.00023 -0.00062 0.00070
Cu1 0.00008 0.00049 -0.00069
Cu2 -0.00131 -0.00102 -0.00120
Cu3 0.00152 0.00124 -0.00029
Cu4 -0.06398 0.06490 -0.00054
Cu5 -0.00734 -0.00945 0.00262
Cu6 0.00367 -0.00075 0.00051
Cu7 -0.00002 -0.00041 -0.00129
Cu8 0.00016 -0.00050 0.00001
Cu9 -0.00018 -0.00096 0.00311
Cu10 -0.00092 0.00238 0.00104

O2 moved by 0.00535 -0.01401 0.00004; energy -94211.178799
O1 0.04812 0.01630 -0.01261
O2 -0.19471 0.19416 0.10247
O3 0.00452 -0.01219 -0.04068
O4 -0.00131 0.00185 0.00193
O5 0.00002 0.00144 0.00012
O6 0.00004 0.00023 0.00113
O7 -0.00286 -0.00202 -0.00220
O8 0.00007 -0.00051 -0.00003
O9 -0.00744 -0.01330 -0.00068
O10 -0.00053 -0.00051 -0.00041
O11 0.00323 -0.03728 -0.01621
O12 -0.00120 0.00031 -0.00336
O13 -0.01009 -0.00573 0.04197
O14 -0.00057 0.00099 0.00012
O15 -0.00183 0.00134 -0.00011
O16 -0.00074 0.00145 -0.00151
O17 -0.00014 0.00009 -0.00047
O18 0.00002 0.00030 0.00020
O19 -0.00004 -0.00033 -0.00012
O20 0.00002 -0.00038 0.00045
O21 0.00166 0.00049 -0.00153
O22 0.00062 -0.00052 0.00240
O23 0.00057 -0.00076 -0.00126
O24 0.00006 0.00047 -0.00082
O25 0.00113 -0.00074 -0.00163
O26 0.00028 0.00093 0.00107
O27 -0.00015 -0.00132 -0.00262
O28 -0.00084 0.00043 -0.00349
O29 -0.00026 0.00008 -0.00058
O30 -0.00190 0.00090 0.00167
O31 -0.00052 -0.00205 -0.00112
O32 0.00004 -0.00005 -0.00132
P1 0.00252 -0.00246 -0.00015
P2 0.00879 0.00499 0.00506
P3 0.00223 -0.00261 0.00082
P4 0.06908 -0.07982 -0.08716
P5 0.00071 -0.00071 -0.00120
P6 0.00019 0.00167 0.00066
P7 -0.00094 -0.00092 0.00063
P8 0.00017 0.00077 0.00122
Ca1 0.00485 -0.00766 0.01842
Ca2 -0.00019 -0.00062 0.00150
Cu1 0.00013 0.00042 -0.00001
Cu2 -0.00106 -0.00091 -0.00092
Cu3 0.00135 0.00032 0.00250
Cu4 0.07317 -0.06921 -0.00002
Cu5 0.00796 0.00952 -0.00251
Cu6 -0.00323 0.00173 -0.00619
Cu7 -0.00025 0.00037 0.00038
Cu8 0.00018 -0.00051 0.00068
Cu9 -0.00011 -0.00096 0.00406
Cu10 -0.00089 0.00252 0.00145

O2 moved by -0.00023 -0.00091 0.01497; energy -94211.176349
O1 -0.02386 0.00062 -0.01109
O2 0.20942 -0.03004 -0.58158
O3 -0.01477 0.02869 0.03074
O4 -0.00095 0.00159 0.00889
O5 0.00113 0.00218 0.00365
O6 -0.00142 0.00001 0.00815
O7 -0.00756 -0.01209 -0.00275
O8 0.00089 0.00023 0.00474
O9 0.00378 -0.00074 -0.03294
O10 0.00012 -0.00105 0.00571
O11 -0.00400 0.00759 -0.00904
O12 0.00407 0.00592 -0.00151
O13 -0.01736 -0.03020 0.05950
O14 0.00086 0.00161 0.00354
O15 -0.00179 0.00006 0.00523
O16 -0.00204 0.00120 0.00495
O17 0.00124 0.00113 0.00364
O18 -0.00159 0.00053 0.00777
O19 0.00027 0.00031 0.00427
O20 0.00089 -0.00275 0.00662
O21 0.00180 0.00058 0.00297
O22 -0.00074 -0.00030 0.00899
O23 0.00096 -0.00010 0.00229
O24 0.00088 0.00145 0.00194
O25 0.00005 -0.00079 0.00497
O26 0.00076 0.00166 0.00468
O27 0.00113 -0.00078 0.00114
O28 0.00009 -0.00175 0.00249
O29 0.00135 -0.00236 0.00724
O30 -0.00070 0.00150 0.00534
O31 -0.00053 -0.00359 0.00334
O32 -0.00130 0.00023 0.00494
P1 0.00171 -0.00206 -0.01222
P2 -0.01045 0.00277 0.02874
P3 0.00197 -0.00257 -0.00996
P4 -0.15926 0.03944 0.40822
P5 0.00067 0.00078 -0.01208
P6 -0.00037 0.00330 -0.00993
P7 0.00082 -0.00068 -0.00970
P8 -0.00040 0.00210 -0.01107
Ca1 0.01057 -0.01701 0.05156
Ca2 -0.00057 -0.00060 -0.00714
Cu1 -0.00062 0.00092 -0.00787
Cu2 -0.00138 -0.00199 -0.00507
Cu3 0.00157 0.00120 -0.00405
Cu4 0.01693 0.00098 0.04064
Cu5 -0.00340 0.00317 0.02243
Cu6 -0.00492 0.00096 -0.01414
Cu7 -0.00119 -0.00108 -0.00415
Cu8 -0.00060 -0.00033 -0.00693
Cu9 -0.00086 -0.00084 -0.00315
Cu10 -0.00133 0.00102 -0.00296

O2 moved by 0.00023 0.00091 -0.01497; energy -94211.176489
O1 0.02355 0.00058 0.01405
O2 -0.18607 0.02359 0.55240
O3 0.01364 -0.02641 -0.02848
O4 -0.00252 0.00083 -0.00842
O5 -0.00102 0.00076 -0.00311
O6 0.00141 0.00079 -0.00538
O7 0.00770 0.01111 0.00103
O8 -0.00064 -0.00115 -0.00433
O9 -0.00319 -0.00007 0.03171
O10 -0.00108 0.00133 -0.00576
O11 0.00357 -0.01012 0.00833
O12 -0.00433 -0.00711 -0.00008
O13 0.01754 0.02866 -0.05314
O14 -0.00208 0.00079 -0.00278
O15 -0.00189 0.00245 -0.00488
O16 0.00027 0.00156 -0.00722
O17 -0.00138 -0.00085 -0.00418
O18 0.00148 0.00009 -0.00664
O19 -0.00031 -0.00092 -0.00407
O20 -0.00066 0.00197 -0.00543
O21 0.00095 -0.00168 -0.00438
O22 0.00146 -0.00019 -0.00508
O23 0.00021 -0.00135 -0.00447
O24 -0.00165 -0.00204 -0.00238
O25 0.00211 -0.00071 -0.00759
O26 -0.00009 0.00007 -0.00227
O27 -0.00131 -0.00183 -0.00602
O28 -0.00165 0.00240 -0.00884
O29 -0.00171 0.00229 -0.00763
O30 -0.00277 0.00030 -0.00156
O31 0.00038 0.00239 -0.00295
O32 0.00094 -0.00040 -0.00631
P1 0.00383 -0.00503 0.01136
P2 0.00918 -0.00163 -0.02884
P3 0.00263 -0.00265 0.01050
P4 0.13730 -0.03514 -0.37859
P5 -0.00028 -0.00167 0.00935
P6 0.00068 0.00025 0.01019
P7 -0.00125 0.00209 0.00783
P8 0.00068 -0.00041 0.01231
Ca1 -0.01094 0.01795 -0.05489
Ca2 0.00014 -0.00063 0.00930
Cu1 0.00081 0.00000 0.00714
Cu2 -0.00099 0.00005 0.00294
Cu3 0.00131 0.00037 0.00616
Cu4 -0.01522 -0.00089 -0.04183
Cu5 0.00408 -0.00292 -0.02191
Cu6 0.00526 0.00000 0.00830
Cu7 0.00091 0.00103 0.00322
Cu8 0.00092 -0.00067 0.00759
Cu9 0.00057 -0.00109 0.01028
Cu10 -0.00049 0.00387 0.00543

O3 moved by 0.01500 0.00002 0.00002; energy -94211.178880
O1 0.06610 0.04055 0.03605
O2 -0.00741 -0.00694 -0.01424
O3 -0.23967 -0.19421 -0.07381
O4 -0.00169 0.00129 0.00062
O5 0.00012 0.00151 0.00049
O6 -0.00011 0.00040 0.00186
O7 0.00161 -0.00179 -0.00027
O8 0.00017 -0.00042 0.00050
O9 0.00295 0.00589 -0.01789
O10 -0.00051 0.00014 0.00044
O11 0.00296 -0.00103 0.00161
O12 0.00048 -0.00032 -0.00284
O13 -0.00245 0.00598 0.00087
O14 -0.00053 0.00123 0.00063
O15 -0.00182 0.00119 0.00051
O16 -0.00098 0.00138 -0.00077
O17 0.00002 0.00021 -0.00001
O18 -0.00015 0.00033 0.00105
O19 0.00000 -0.00026 0.00037
O20 0.00021 -0.00048 0.00091
O21 0.00253 -0.00130 -0.00283
O22 0.00049 0.00002 0.00238
O23 0.00060 -0.00069 -0.00088
O24 0.00073 -0.00089 0.00013
O25 0.00101 -0.00076 -0.00090
O26 0.00026 0.00089 0.00140
O27 -0.00001 -0.00128 -0.00221
O28 -0.00071 0.00018 -0.00277
O29 -0.00009 -0.00019 0.00029
O30 -0.00168 0.00097 0.00207
O31 0.01767 -0.00191 0.01261
O32 -0.00051 -0.00070 0.00075
P1 0.00277 -0.00360 -0.00124
P2 -0.00896 0.00496 0.00304
P3 0.00225 -0.00260 -0.00037
P4 0.11372 0.10960 0.06252
P5 0.00016 -0.00041 -0.00190
P6 0.00012 0.00192 -0.00052
P7 -0.00481 0.00521 -0.00045
P8 0.00011 0.00092 -0.00015
Ca1 0.00089 -0.00090 -0.00063
Ca2 -0.00024 -0.00062 0.00055
Cu1 0.00005 0.00049 -0.00087
Cu2 -0.00121 -0.00106 -0.00134
Cu3 0.00166 0.00089 0.00074
Cu4 -0.00163 -0.00799 -0.00560
Cu5 0.05519 0.04351 -0.00253
Cu6 0.00105 -0.00033 -0.00028
Cu7 0.00041 0.00014 -0.00083
Cu8 0.00012 -0.00049 -0.00013
Cu9 -0.00032 -0.00097 0.00293
Cu10 -0.00093 0.00235 0.00097

O3 moved by -0.01500 -0.00002 -0.00002; energy -94211.178935
O1 -0.06703 -0.04045 -0.03378
O2 0.00670 0.00862 0.01523
O3 0.23028 0.19420 0.07798
O4 -0.00179 0.00116 -0.00006
O5 -0.00002 0.00142 0.00006
O6 0.00009 0.00039 0.00095
O7 -0.00172 0.00054 -0.00148
O8 0.00006 -0.00051 -0.00008
O9 -0.00242 -0.00665 0.01602
O10 -0.00043 0.00008 -0.00047
O11 -0.00356 -0.00154 -0.00271
O12 -0.00068 -0.00070 0.00116
O13 0.00356 -0.00537 0.00348
O14 -0.00068 0.00116 0.00013
O15 -0.00184 0.00134 -0.00015
O16 -0.00079 0.00139 -0.00150
O17 -0.00015 0.00008 -0.00052
O18 0.00004 0.00030 0.00011
O19 -0.00004 -0.00034 -0.00017
O20 0.00003 -0.00030 0.00030
O21 0.00031 0.00018 0.00139
O22 0.00023 -0.00050 0.00150
O23 0.00056 -0.00076 -0.00129
O24 -0.00152 0.00023 -0.00054
O25 0.00114 -0.00074 -0.00171
O26 0.00041 0.00084 0.00102
O27 -0.00017 -0.00133 -0.00266
O28 -0.00086 0.00046 -0.00356
O29 -0.00028 0.00011 -0.00067
O30 -0.00179 0.00082 0.00171
O31 -0.01763 0.00080 -0.01156
O32 0.00014 0.00049 -0.00206
P1 0.00276 -0.00347 0.00032
P2 0.00766 -0.00373 -0.00249
P3 0.00234 -0.00261 0.00092
P4 -0.11250 -0.11343 -0.06602
P5 0.00022 -0.00047 -0.00084
P6 0.00019 0.00164 0.00077
P7 0.00430 -0.00359 -0.00152
P8 0.00018 0.00076 0.00136
Ca1 -0.00022 0.00028 0.00145
Ca2 -0.00019 -0.00062 0.00160
Cu1 0.00015 0.00042 0.00011
Cu2 -0.00116 -0.00088 -0.00080
Cu3 0.00122 0.00068 0.00143
Cu4 0.00419 0.00760 0.00494
Cu5 -0.04741 -0.04012 0.00171
Cu6 -0.00060 0.00124 -0.00535
Cu7 -0.00066 -0.00019 -0.00011
Cu8 0.00021 -0.00050 0.00076
Cu9 0.00002 -0.00095 0.00419
Cu10 -0.00088 0.00254 0.00150

O3 moved by -0.00535 0.01401 -0.00004; energy -94211.178126
O1 0.00084 -0.00519 0.00199
O2 0.00468 0.01735 0.03185
O3 -0.09068 -0.39683 -0.19373
O4 -0.00165 0.00124 0.00091
O5 0.00013 0.00152 0.00052
O6 -0.00011 0.00036 0.00188
O7 -0.00047 -0.00215 -0.00126
O8 0.00017 -0.00042 0.00053
O9 0.00557 0.00128 -0.00833
O10 -0.00042 -0.00001 0.00039
O11 -0.00113 -0.00017 -0.00346
O12 0.00011 0.00058 -0.00153
O13 0.01820 0.08176 0.00297
O14 -0.00051 0.00122 0.00061
O15 -0.00183 0.00118 0.00054
O16 -0.00097 0.00137 -0.00071
O17 0.00002 0.00021 0.00001
O18 -0.00016 0.00033 0.00108
O19 0.00000 -0.00026 0.00040
O20 0.00022 -0.00043 0.00086
O21 0.00199 -0.00211 -0.00103
O22 0.00025 -0.00005 0.00163
O23 0.00060 -0.00070 -0.00085
O24 -0.00121 0.00059 -0.00086
O25 0.00101 -0.00076 -0.00086
O26 0.00035 0.00083 0.00138
O27 0.00000 -0.00127 -0.00219
O28 -0.00071 0.00018 -0.00273
O29 -0.00008 -0.00020 0.00033
O30 -0.00159 0.00093 0.00214
O31 -0.00313 -0.00190 0.00238
O32 -0.00006 -0.00050 0.00046
P1 0.00270 -0.00339 -0.00130
P2 -0.00112 0.00087 0.00358
P3 0.00227 -0.00260 -0.00045
P4 0.07262 0.32703 0.16395
P5 -0.00022 -0.00023 -0.00176
P6 0.00012 0.00192 -0.00058
P7 -0.00029 0.00526 -0.00207
P8 0.00010 0.00093 -0.00021
Ca1 -0.00050 0.00187 -0.00304
Ca2 -0.00024 -0.00062 0.00048
Cu1 0.00005 0.00049 -0.00091
Cu2 -0.00120 -0.00105 -0.00136
Cu3 0.00147 0.00086 0.00074
Cu4 0.00579 -0.01088 0.00316
Cu5 -0.01365 -0.01445 0.00045
Cu6 0.00353 -0.00478 0.00203
Cu7 0.00016 -0.00007 -0.00169
Cu8 0.00014 -0.00050 -0.00017
Cu9 -0.00023 -0.00097 0.00293
Cu10 -0.00093 0.00234 0.00093

O3 moved by 0.00535 -0.01401 0.00004; energy -94211.178030
O1 -0.00037 0.00698 0.00152
O2 -0.00549 -0.01606 -0.03192
O3 0.10264 0.41872 0.20957
O4 -0.00182 0.00119 -0.00036
O5 -0.00003 0.00142 0.00003
O6 0.00009 0.00043 0.00092
O7 0.00037 0.00093 -0.00047
O8 0.00005 -0.00052 -0.00011
O9 -0.00503 -0.00221 0.00690
O10 -0.00052 0.00024 -0.00042
O11 0.00054 -0.00239 0.00233
O12 -0.00033 -0.00164 -0.00010
O13 -0.01791 -0.08369 0.00142
O14 -0.00071 0.00117 0.00015
O15 -0.00184 0.00135 -0.00019
O16 -0.00080 0.00140 -0.00157
O17 -0.00016 0.00007 -0.00055
O18 0.00005 0.00030 0.00006
O19 -0.00004 -0.00035 -0.00020
O20 0.00001 -0.00034 0.00034
O21 0.00079 0.00104 -0.00042
O22 0.00046 -0.00044 0.00227
O23 0.00056 -0.00076 -0.00132
O24 0.00044 -0.00115 0.00048
O25 0.00115 -0.00074 -0.00176
O26 0.00031 0.00090 0.00103
O27 -0.00018 -0.00133 -0.00269
O28 -0.00086 0.00048 -0.00362
O29 -0.00029 0.00013 -0.00073
O30 -0.00188 0.00087 0.00164
O31 0.00291 0.00066 -0.00200
O32 -0.00030 0.00033 -0.00182
P1 0.00282 -0.00368 0.00040
P2 -0.00003 0.00038 -0.00311
P3 0.00233 -0.00261 0.00101
P4 -0.08510 -0.34755 -0.18025
P5 0.00062 -0.00068 -0.00097
P6 0.00020 0.00163 0.00086
P7 -0.00020 -0.00387 0.00018
P8 0.00018 0.00074 0.00145
Ca1 0.00120 -0.00253 0.00394
Ca2 -0.00019 -0.00062 0.00167
Cu1 0.00016 0.00042 0.00017
Cu2 -0.00117 -0.00089 -0.00078
Cu3 0.00141 0.00071 0.00142
Cu4 -0.00351 0.01040 -0.00374
Cu5 0.01373 0.01431 -0.00005
Cu6 -0.00311 0.00573 -0.00792
Cu7 -0.00043 0.00004 0.00076
Cu8 0.00020 -0.00050 0.00082
Cu9 -0.00006 -0.00095 0.00421
Cu10 -0.00088 0.00255 0.00154

O3 moved by -0.00023 -0.00091 0.01497; energy -94211.179054
O1 0.01322 0.01381 -0.00841
O2 -0.00352 0.04279 0.03045
O3 -0.05854 -0.20577 -0.23040
O4 -0.00166 0.00066 0.00320
O5 0.00060 0.00183 0.00202
O6 -0.00071 0.00031 0.00483
O7 0.00030 -0.00120 0.00031
O8 0.00051 -0.00009 0.00261
O9 -0.00578 -0.00280 -0.00133
O10 -0.00008 0.00040 0.00259
O11 0.00049 0.00067 0.00194
O12 0.00176 -0.00067 0.00213
O13 -0.00233 -0.01231 -0.02160
O14 0.00000 0.00155 0.00214
O15 -0.00182 0.00062 0.00285
O16 -0.00154 0.00123 0.00219
O17 0.00062 0.00066 0.00179
O18 -0.00086 0.00043 0.00434
O19 0.00013 0.00002 0.00229
O20 0.00057 -0.00147 0.00351
O21 -0.00267 -0.00386 0.00811
O22 -0.00034 0.00018 0.00408
O23 0.00076 -0.00041 0.00070
O24 0.00004 -0.00086 -0.00121
O25 0.00054 -0.00077 0.00199
O26 0.00072 0.00110 0.00301
O27 0.00055 -0.00103 -0.00056
O28 -0.00033 -0.00074 -0.00019
O29 0.00062 -0.00126 0.00371
O30 -0.00097 0.00107 0.00381
O31 0.00427 0.00445 0.00281
O32 -0.00138 0.00022 0.00140
P1 0.00261 -0.00347 -0.00609
P2 -0.00679 -0.00025 -0.00159
P3 0.00223 -0.00258 -0.00514
P4 0.06329 0.16923 0.19565
P5 -0.00057 0.00073 -0.00645
P6 -0.00012 0.00258 -0.00516
P7 0.00594 0.00249 -0.00368
P8 -0.00015 0.00150 -0.00552
Ca1 -0.00067 0.00114 -0.00715
Ca2 -0.00040 -0.00061 -0.00325
Cu1 -0.00028 0.00070 -0.00428
Cu2 -0.00141 -0.00151 -0.00311
Cu3 0.00130 0.00114 -0.00273
Cu4 0.00833 -0.00230 0.00328
Cu5 -0.01456 -0.00668 0.02937
Cu6 0.00085 0.00068 -0.00071
Cu7 -0.00108 -0.00193 -0.00397
Cu8 -0.00018 -0.00041 -0.00348
Cu9 -0.00040 -0.00091 -0.00010
Cu10 -0.00112 0.00169 -0.00098

O3 moved by 0.00023 0.00091 -0.01497; energy -94211.179033
O1 -0.01330 -0.01255 0.01202
O2 0.00324 -0.04288 -0.03097
O3 0.06092 0.21552 0.23228
O4 -0.00181 0.00178 -0.00266
O5 -0.00049 0.00111 -0.00149
O6 0.00070 0.00049 -0.00205
O7 -0.00040 -0.00002 -0.00205
O8 -0.00028 -0.00084 -0.00220
O9 0.00646 0.00203 -0.00020
O10 -0.00086 -0.00017 -0.00262
O11 -0.00107 -0.00327 -0.00308
O12 -0.00199 -0.00039 -0.00377
O13 0.00337 0.01255 0.02600
O14 -0.00123 0.00085 -0.00140
O15 -0.00185 0.00191 -0.00252
O16 -0.00023 0.00153 -0.00447
O17 -0.00077 -0.00038 -0.00233
O18 0.00076 0.00020 -0.00322
O19 -0.00018 -0.00062 -0.00210
O20 -0.00035 0.00069 -0.00232
O21 0.00530 0.00268 -0.00927
O22 0.00104 -0.00066 -0.00021
O23 0.00039 -0.00105 -0.00289
O24 -0.00081 0.00026 0.00082
O25 0.00162 -0.00073 -0.00463
O26 -0.00005 0.00062 -0.00061
O27 -0.00074 -0.00158 -0.00433
O28 -0.00124 0.00140 -0.00616
O29 -0.00100 0.00119 -0.00413
O30 -0.00250 0.00073 -0.00004
O31 -0.00435 -0.00549 -0.00244
O32 0.00101 -0.00038 -0.00278
P1 0.00291 -0.00359 0.00521
P2 0.00569 0.00152 0.00205
P3 0.00236 -0.00263 0.00572
P4 -0.06723 -0.17807 -0.19795
P5 0.00095 -0.00163 0.00375
P6 0.00044 0.00097 0.00547
P7 -0.00634 -0.00113 0.00184
P8 0.00044 0.00017 0.00679
Ca1 0.00138 -0.00182 0.00810
Ca2 -0.00002 -0.00063 0.00541
Cu1 0.00048 0.00021 0.00356
Cu2 -0.00096 -0.00043 0.00098
Cu3 0.00157 0.00042 0.00491
Cu4 -0.00608 0.00189 -0.00404
Cu5 0.01472 0.00646 -0.02886
Cu6 -0.00040 0.00031 -0.00500
Cu7 0.00080 0.00186 0.00304
Cu8 0.00052 -0.00059 0.00414
Cu9 0.00011 -0.00101 0.00724
Cu10 -0.00069 0.00320 0.00345

O4 moved by 0.01500 0.00002 0.00002; energy -94211.179442
O1 0.00003 0.00065 0.00173
O2 -0.00002 0.00027 0.00104
O3 -0.00030 0.00078 0.00085
O4 -0.16221 0.03181 -0.06384
O5 -0.00304 -0.00019 -0.00212
O6 -0.00969 0.01231 -0.01989
O7 0.00184 0.00003 -0.00158
O8 -0.00023 0.00035 0.00250
O9 0.00040 -0.00024 -0.00196
O10 -0.01258 0.02015 0.00353
O11 -0.00162 -0.00002 -0.00051
O12 -0.00484 0.00347 -0.00978
O13 0.00038 -0.00027 0.00231
O14 0.03430 -0.03345 0.02374
O15 -0.00252 -0.00011 0.00159
O16 0.00724 0.00763 0.01879
O17 -0.00015 0.00019 -0.00020
O18 -0.00007 0.00035 0.00052
O19 -0.00002 -0.00025 0.00010
O20 0.00012 -0.00039 0.00060
O21 0.00138 -0.00054 -0.00070
O22 0.00036 -0.00024 0.00195
O23 0.00059 -0.00072 -0.00108
O24 -0.00039 -0.00030 -0.00020
O25 0.00108 -0.00076 -0.00126
O26 0.00033 0.00087 0.00121
O27 -0.00009 -0.00130 -0.00243
O28 -0.00079 0.00031 -0.00316
O29 -0.00031 0.00002 -0.00039
O30 -0.00174 0.00090 0.00189
O31 -0.00008 -0.00056 0.00019
O32 -0.00019 -0.00008 -0.00068
P1 0.10493 -0.07459 0.03827
P2 0.00155 -0.00129 0.00178
P3 0.01015 -0.00118 -0.00706
P4 -0.00026 -0.00077 -0.00165
P5 0.00019 -0.00045 -0.00138
P6 0.00017 0.00178 0.00010
P7 -0.00021 0.00069 -0.00097
P8 0.00032 0.00058 0.00068
Ca1 0.00430 0.00016 0.00351
Ca2 -0.00020 -0.00053 0.00080
Cu1 0.00001 0.00050 0.00149
Cu2 -0.01380 -0.00690 0.00441
Cu3 0.04544 0.03992 0.00556
Cu4 0.00068 -0.00005 -0.00036
Cu5 0.00038 -0.00001 0.00031
Cu6 0.00020 0.00050 -0.00291
Cu7 -0.00014 -0.00003 -0.00047
Cu8 0.00017 -0.00050 0.00033
Cu9 -0.00014 -0.00096 0.00356
Cu10 -0.00094 0.00244 0.00122

O4 moved by -0.01500 -0.00002 -0.00002; energy -94211.179491
O1 0.00012 0.00063 0.00163
O2 -0.00058 0.00097 -0.00052
O3 -0.00041 0.00056 0.00068
O4 0.15927 -0.02689 0.06536
O5 0.00309 0.00309 0.00258
O6 0.00951 -0.01175 0.02296
O7 -0.00194 -0.00120 -0.00009
O8 0.00041 -0.00131 -0.00210
O9 0.00013 -0.00064 0.00051
O10 0.01136 -0.02063 -0.00347
O11 0.00105 -0.00254 -0.00059
O12 0.00463 -0.00446 0.00811
O13 0.00048 -0.00001 0.00205
O14 -0.03625 0.03699 -0.02363
O15 -0.00114 0.00265 -0.00126
O16 -0.00901 -0.00506 -0.02132
O17 0.00000 0.00009 -0.00034
O18 -0.00005 0.00027 0.00061
O19 -0.00002 -0.00036 0.00009
O20 0.00012 -0.00038 0.00059
O21 0.00138 -0.00056 -0.00071
O22 0.00036 -0.00024 0.00193
O23 0.00057 -0.00074 -0.00110
O24 -0.00040 -0.00031 -0.00022
O25 0.00108 -0.00074 -0.00137
O26 0.00033 0.00086 0.00120
O27 -0.00009 -0.00131 -0.00245
O28 -0.00078 0.00034 -0.00319
O29 -0.00005 -0.00009 -0.00002
O30 -0.00174 0.00090 0.00188
O31 -0.00006 -0.00058 0.00021
O32 -0.00018 -0.00009 -0.00069
P1 -0.09790 0.06805 -0.03942
P2 -0.00271 0.00246 -0.00129
P3 -0.00549 -0.00407 0.00763
P4 -0.00079 -0.00075 -0.00071
P5 0.00019 -0.00044 -0.00135
P6 0.00015 0.00178 0.00019
P7 -0.00022 0.00075 -0.00094
P8 -0.00003 0.00109 0.00058
Ca1 -0.00366 -0.00096 -0.00284
Ca2 -0.00023 -0.00071 0.00137
Cu1 0.00015 0.00042 -0.00229
Cu2 0.01149 0.00493 -0.00639
Cu3 -0.04341 -0.04123 -0.00331
Cu4 0.00168 -0.00032 -0.00031
Cu5 0.00031 0.00007 -0.00006
Cu6 0.00022 0.00049 -0.00286
Cu7 -0.00013 -0.00003 -0.00046
Cu8 0.00017 -0.00050 0.00033
Cu9 -0.00014 -0.00096 0.00358
Cu10 -0.00087 0.00245 0.00125

O4 moved by -0.00535 0.01401 -0.00004; energy -94211.176856
O1 -0.00015 0.00058 0.00114
O2 -0.00020 0.00021 0.00027
O3 -0.00032 0.00067 0.00020
O4 0.08998 -0.51836 0.18469
O5 0.00069 0.00317 0.00487
O6 0.00460 0.00747 -0.02695
O7 -0.00126 0.00173 0.00092
O8 0.00124 0.00193 0.00083
O9 0.00039 0.00090 -0.00426
O10 0.01024 0.09421 0.00721
O11 -0.00153 -0.00048 -0.00036
O12 0.00273 0.01111 -0.02148
O13 0.00021 0.00007 0.00130
O14 -0.03267 0.02743 -0.01800
O15 -0.00288 -0.00179 0.00058
O16 0.00685 0.00135 0.01519
O17 -0.00036 0.00004 -0.00097
O18 0.00022 0.00034 -0.00083
O19 -0.00008 -0.00030 -0.00051
O20 -0.00004 0.00004 -0.00052
O21 0.00116 -0.00065 -0.00135
O22 0.00059 -0.00026 0.00071
O23 0.00052 -0.00084 -0.00172
O24 -0.00046 -0.00042 -0.00084
O25 0.00127 -0.00075 -0.00247
O26 0.00026 0.00073 0.00056
O27 -0.00032 -0.00140 -0.00310
O28 -0.00095 0.00071 -0.00424
O29 -0.00068 0.00069 -0.00165
O30 -0.00195 0.00079 0.00123
O31 -0.00025 -0.00012 -0.00097
O32 0.00005 -0.00009 -0.00192
P1 -0.10400 0.33639 -0.14141
P2 0.00345 -0.00816 0.00352
P3 0.00380 -0.00312 -0.00666
P4 -0.00023 -0.00117 0.00025
P5 0.00018 -0.00070 0.00060
P6 0.00026 0.00148 0.00201
P7 -0.00022 0.00040 0.00101
P8 0.00036 0.00012 0.00280
Ca1 0.00009 0.01198 0.00626
Ca2 -0.00014 -0.00058 0.00240
Cu1 0.00172 -0.00113 0.00661
Cu2 0.00265 0.01323 -0.00699
Cu3 0.01406 0.02049 -0.00757
Cu4 0.00074 0.00023 0.00063
Cu5 0.00054 -0.00005 0.00173
Cu6 0.00035 0.00049 -0.00161
Cu7 -0.00001 0.00020 0.00025
Cu8 0.00031 -0.00053 0.00170
Cu9 0.00000 -0.00098 0.00488
Cu10 -0.00085 0.00273 0.00202

O4 moved by 0.00535 -0.01401 0.00004; energy -94211.176983
O1 0.00030 0.00070 0.00220
O2 -0.00040 0.00105 0.00020
O3 -0.00040 0.00066 0.00131
O4 -0.08120 0.48713 -0.16529
O5 -0.00060 -0.00025 -0.00440
O6 -0.00448 -0.00690 0.02964
O7 0.00115 -0.00301 -0.00267
O8 -0.00104 -0.00287 -0.00042
O9 0.00014 -0.00181 0.00283
O10 -0.01060 -0.09091 -0.00683
O11 0.00096 -0.00214 -0.00072
O12 -0.00306 -0.01215 0.02012
O13 0.00065 -0.00034 0.00304
O14 0.03044 -0.02460 0.01807
O15 -0.00081 0.00432 -0.00025
O16 -0.00851 0.00161 -0.01735
O17 0.00022 0.00025 0.00042
O18 -0.00033 0.00028 0.00194
O19 0.00004 -0.00030 0.00069
O20 0.00027 -0.00081 0.00170
O21 0.00159 -0.00045 -0.00006
O22 0.00013 -0.00022 0.00314
O23 0.00064 -0.00063 -0.00047
O24 -0.00033 -0.00019 0.00042
O25 0.00090 -0.00075 -0.00017
O26 0.00041 0.00099 0.00184
O27 0.00014 -0.00121 -0.00179
O28 -0.00062 -0.00005 -0.00213
O29 0.00031 -0.00075 0.00122
O30 -0.00153 0.00101 0.00253
O31 0.00011 -0.00102 0.00135
O32 -0.00042 -0.00008 0.00053
P1 0.09960 -0.31062 0.12172
P2 -0.00465 0.00954 -0.00308
P3 0.00086 -0.00210 0.00723
P4 -0.00082 -0.00035 -0.00255
P5 0.00020 -0.00020 -0.00329
P6 0.00006 0.00207 -0.00170
P7 -0.00021 0.00103 -0.00289
P8 -0.00007 0.00155 -0.00152
Ca1 0.00067 -0.01280 -0.00543
Ca2 -0.00029 -0.00065 -0.00022
Cu1 -0.00151 0.00203 -0.00735
Cu2 -0.00495 -0.01515 0.00482
Cu3 -0.01334 -0.02142 0.00996
Cu4 0.00164 -0.00061 -0.00130
Cu5 0.00014 0.00011 -0.00147
Cu6 0.00008 0.00050 -0.00415
Cu7 -0.00026 -0.00025 -0.00117
Cu8 0.00003 -0.00047 -0.00103
Cu9 -0.00029 -0.00094 0.00228
Cu10 -0.00096 0.00217 0.00047

O4 moved by -0.00023 -0.00091 0.01497; energy -94211.178577
O1 0.00077 0.00116 0.00460
O2 -0.00061 -0.00125 0.00882
O3 -0.00002 0.00149 0.00379
O4 -0.06469 0.18877 -0.27003
O5 0.00280 0.00279 0.00313
O6 -0.00402 -0.04441 0.04800
O7 0.00067 0.00169 -0.00037
O8 -0.00061 -0.00180 0.00289
O9 -0.00053 -0.00011 0.00427
O10 0.00032 0.00245 -0.02816
O11 -0.00105 0.00235 0.00101
O12 -0.00664 -0.01712 0.01184
O13 0.00101 -0.00222 0.00745
O14 0.00828 -0.01883 -0.01505
O15 -0.00038 0.00248 0.00151
O16 0.01243 0.01172 0.00116
O17 0.00108 0.00087 0.00292
O18 -0.00132 0.00044 0.00653
O19 0.00021 0.00008 0.00346
O20 0.00080 -0.00225 0.00548
O21 0.00228 -0.00005 0.00215
O22 -0.00066 -0.00018 0.00731
O23 0.00088 -0.00023 0.00169
O24 -0.00005 0.00028 0.00262
O25 0.00024 -0.00077 0.00383
O26 0.00066 0.00144 0.00403
O27 0.00092 -0.00088 0.00051
O28 -0.00005 -0.00138 0.00152
O29 0.00128 -0.00186 0.00590
O30 -0.00083 0.00139 0.00474
O31 0.00058 -0.00242 0.00500
O32 -0.00121 -0.00001 0.00466
P1 0.04856 -0.13549 0.16427
P2 -0.00104 -0.00296 -0.00285
P3 -0.00199 -0.00200 -0.00124
P4 0.00027 0.00010 -0.01105
P5 0.00025 0.00064 -0.00993
P6 -0.00028 0.00307 -0.00815
P7 -0.00016 0.00172 -0.00950
P8 -0.00044 0.00231 -0.00914
Ca1 0.00272 0.01224 0.04886
Ca2 -0.00052 -0.00059 -0.00532
Cu1 -0.00293 -0.00016 -0.01231
Cu2 0.00567 -0.00369 0.00342
Cu3 0.00114 0.00194 0.03652
Cu4 0.00009 -0.00062 -0.00305
Cu5 -0.00025 0.00020 -0.00545
Cu6 -0.00047 0.00060 -0.00867
Cu7 -0.00070 -0.00099 -0.00358
Cu8 -0.00045 -0.00037 -0.00566
Cu9 -0.00079 -0.00087 -0.00215
Cu10 -0.00122 0.00126 -0.00222

O4 moved by 0.00023 0.00091 -0.01497; energy -94211.178577
O1 -0.00061 0.00013 -0.00122
O2 0.00002 0.00243 -0.00816
O3 -0.00068 -0.00014 -0.00223
O4 0.06269 -0.19682 0.26857
O5 -0.00272 0.00012 -0.00261
O6 0.00446 0.04680 -0.04696
O7 -0.00076 -0.00287 -0.00140
O8 0.00085 0.00089 -0.00243
O9 0.00106 -0.00076 -0.00574
O10 -0.00144 -0.00265 0.02813
O11 0.00041 -0.00483 -0.00212
O12 0.00617 0.01569 -0.01320
O13 -0.00014 0.00191 -0.00304
O14 -0.00952 0.02117 0.01618
O15 -0.00332 0.00002 -0.00110
O16 -0.01450 -0.00920 -0.00341
O17 -0.00122 -0.00059 -0.00345
O18 0.00120 0.00019 -0.00538
O19 -0.00026 -0.00068 -0.00325
O20 -0.00057 0.00147 -0.00426
O21 0.00048 -0.00105 -0.00354
O22 0.00137 -0.00030 -0.00341
O23 0.00028 -0.00123 -0.00387
O24 -0.00073 -0.00089 -0.00301
O25 0.00192 -0.00074 -0.00643
O26 0.00001 0.00029 -0.00161
O27 -0.00110 -0.00173 -0.00538
O28 -0.00152 0.00203 -0.00785
O29 -0.00166 0.00178 -0.00630
O30 -0.00264 0.00041 -0.00095
O31 -0.00072 0.00126 -0.00458
O32 0.00084 -0.00016 -0.00600
P1 -0.04531 0.13681 -0.16618
P2 -0.00007 0.00402 0.00347
P3 0.00664 -0.00322 0.00163
P4 -0.00129 -0.00161 0.00859
P5 0.00014 -0.00154 0.00717
P6 0.00060 0.00048 0.00840
P7 -0.00027 -0.00028 0.00754
P8 0.00072 -0.00064 0.01035
Ca1 -0.00166 -0.01159 -0.04408
Ca2 0.00009 -0.00065 0.00743
Cu1 0.00318 0.00110 0.01162
Cu2 -0.00800 0.00178 -0.00577
Cu3 0.00238 -0.00001 -0.03394
Cu4 0.00225 0.00026 0.00240
Cu5 0.00093 -0.00013 0.00569
Cu6 0.00090 0.00038 0.00286
Cu7 0.00043 0.00093 0.00263
Cu8 0.00079 -0.00063 0.00628
Cu9 0.00049 -0.00105 0.00925
Cu10 -0.00059 0.00362 0.00468

O5 moved by 0.01500 0.00002 0.00002; energy -94211.175990
O1 0.00028 0.00074 0.00227
O2 -0.00047 0.00058 0.00136
O3 -0.00029 0.00078 0.00131
O4 -0.00478 0.00074 0.00293
O5 -0.61545 0.02213 -0.09532
O6 -0.00355 -0.00164 0.00088
O7 0.00000 -0.00034 -0.00002
O8 0.05824 0.01570 0.01715
O9 0.00001 -0.00032 0.00036
O10 0.00226 0.00128 0.00108
O11 -0.00016 -0.00100 0.00011
O12 -0.00016 -0.00053 -0.00001
O13 0.00057 -0.00050 0.00312
O14 -0.00062 0.00090 0.00068
O15 0.03300 -0.01917 0.00847
O16 0.07774 -0.01351 -0.02187
O17 -0.00066 0.00024 0.00087
O18 -0.00023 0.00018 0.00138
O19 -0.00026 -0.00088 -0.00149
O20 0.00024 -0.00074 0.00154
O21 0.00155 -0.00045 -0.00015
O22 0.00016 -0.00022 0.00298
O23 0.00066 -0.00059 -0.00050
O24 -0.00033 -0.00019 0.00035
O25 0.00097 -0.00083 0.00009
O26 0.00040 0.00097 0.00175
O27 0.00006 -0.00121 -0.00191
O28 -0.00067 -0.00005 -0.00221
O29 0.00042 -0.00116 0.00018
O30 -0.00156 0.00099 0.00244
O31 0.00006 -0.00094 0.00114
O32 -0.00038 -0.00007 0.00036
P1 -0.00003 0.00022 -0.00358
P2 -0.00052 0.00020 -0.00163
P3 0.45183 -0.02940 0.07018
P4 -0.00060 -0.00051 -0.00285
P5 0.00021 -0.00025 -0.00302
P6 0.00026 0.00201 -0.00166
P7 -0.00021 0.00092 -0.00262
P8 0.00124 0.00224 -0.00054
Ca1 0.00032 -0.00024 -0.00136
Ca2 -0.00061 -0.00011 -0.00317
Cu1 -0.00964 0.00834 0.01167
Cu2 0.00798 0.01589 0.00826
Cu3 0.00305 -0.00084 0.00594
Cu4 0.00108 -0.00039 -0.00102
Cu5 0.00023 0.00007 -0.00103
Cu6 0.00009 0.00052 -0.00400
Cu7 -0.00025 -0.00021 -0.00107
Cu8 0.00004 -0.00048 -0.00078
Cu9 -0.00027 -0.00095 0.00245
Cu10 -0.00125 0.00207 0.00051

O5 moved by -0.01500 -0.00002 -0.00002; energy -94211.175709
O1 -0.00012 0.00055 0.00108
O2 -0.00012 0.00064 -0.00081
O3 -0.00043 0.00056 0.00021
O4 0.00138 0.00167 -0.00245
O5 0.67138 -0.02475 0.10436
O6 0.00355 0.00207 0.00177
O7 -0.00010 -0.00088 -0.00172
O8 -0.05909 -0.01724 -0.01761
O9 0.00053 -0.00056 -0.00182
O10 -0.00322 -0.00109 -0.00112
O11 -0.00043 -0.00157 -0.00121
O12 -0.00005 -0.00052 -0.00163
O13 0.00029 0.00021 0.00125
O14 -0.00050 0.00173 0.00015
O15 -0.03710 0.02236 -0.00856
O16 -0.08064 0.01648 0.02073
O17 0.00054 0.00005 -0.00143
O18 0.00012 0.00045 -0.00024
O19 0.00019 0.00028 0.00173
O20 -0.00001 -0.00003 -0.00035
O21 0.00120 -0.00065 -0.00126
O22 0.00056 -0.00026 0.00089
O23 0.00051 -0.00087 -0.00168
O24 -0.00046 -0.00042 -0.00076
O25 0.00119 -0.00066 -0.00272
O26 0.00027 0.00075 0.00065
O27 -0.00024 -0.00140 -0.00297
O28 -0.00089 0.00070 -0.00415
O29 -0.00080 0.00111 -0.00054
O30 -0.00191 0.00080 0.00133
O31 -0.00020 -0.00021 -0.00075
O32 0.00002 -0.00010 -0.00173
P1 0.00547 -0.00727 0.00273
P2 -0.00065 0.00105 0.00214
P3 -0.50234 0.02861 -0.07896
P4 -0.00044 -0.00100 0.00050
P5 0.00018 -0.00065 0.00031
P6 0.00006 0.00154 0.00195
P7 -0.00023 0.00051 0.00072
P8 -0.00100 -0.00059 0.00176
Ca1 0.00038 -0.00042 0.00230
Ca2 0.00015 -0.00115 0.00541
Cu1 0.01014 -0.00763 -0.01256
Cu2 -0.00870 -0.01661 -0.00922
Cu3 -0.00023 0.00242 -0.00384
Cu4 0.00128 0.00003 0.00036
Cu5 0.00045 0.00000 0.00128
Cu6 0.00034 0.00047 -0.00177
Cu7 -0.00003 0.00016 0.00014
Cu8 0.00029 -0.00052 0.00143
Cu9 -0.00001 -0.00098 0.00469
Cu10 -0.00055 0.00282 0.00197

O5 moved by -0.00535 0.01401 -0.00004; energy -94211.179028
O1 0.00012 0.00067 0.00182
O2 -0.00033 0.00061 0.00054
O3 -0.00034 0.00070 0.00090
O4 -0.00216 0.00248 0.00060
O5 0.25444 -0.13885 0.00821
O6 -0.01158 0.02686 0.00462
O7 -0.00004 -0.00066 -0.00084
O8 0.01247 -0.00354 0.00853
O9 0.00021 -0.00047 -0.00042
O10 -0.00153 -0.00001 0.00087
O11 -0.00024 -0.00128 -0.00038
O12 0.00004 -0.00074 -0.00043
O13 0.00047 -0.00023 0.00242
O14 -0.00089 0.00250 -0.00350
O15 -0.04781 0.02243 -0.02165
O16 -0.02402 -0.01037 0.00342
O17 0.00020 -0.00033 0.00003
O18 -0.00011 -0.00004 0.00112
O19 0.00000 -0.00166 0.00021
O20 0.00016 -0.00048 0.00085
O21 0.00142 -0.00053 -0.00056
O22 0.00031 -0.00024 0.00221
O23 0.00058 -0.00075 -0.00099
O24 -0.00038 -0.00028 -0.00007
O25 0.00102 -0.00055 -0.00146
O26 0.00035 0.00089 0.00134
O27 0.00000 -0.00130 -0.00231
O28 -0.00073 0.00030 -0.00302
O29 0.00060 0.00209 0.00311
O30 -0.00169 0.00092 0.00203
O31 -0.00004 -0.00066 0.00044
O32 -0.00023 -0.00008 -0.00042
P1 0.00850 -0.00622 -0.00095
P2 -0.00062 0.00094 -0.00022
P3 -0.20047 0.08848 -0.01582
P4 -0.00053 -0.00070 -0.00160
P5 0.00019 -0.00038 -0.00179
P6 0.00000 0.00189 -0.00006
P7 -0.00021 0.00077 -0.00137
P8 -0.00052 0.00300 -0.00166
Ca1 0.00030 -0.00037 0.00017
Ca2 -0.00026 0.00201 0.00516
Cu1 0.00512 -0.02055 0.00012
Cu2 0.00739 0.03089 0.01208
Cu3 0.00014 0.00184 -0.00105
Cu4 0.00116 -0.00025 -0.00050
Cu5 0.00031 0.00004 -0.00018
Cu6 0.00018 0.00050 -0.00317
Cu7 -0.00016 -0.00008 -0.00062
Cu8 0.00013 -0.00050 -0.00003
Cu9 -0.00017 -0.00096 0.00330
Cu10 -0.00076 0.00227 0.00099

O5 moved by 0.00535 -0.01401 0.00004; energy -94211.178986
O1 0.00003 0.00062 0.00153
O2 -0.00026 0.00062 0.00000
O3 -0.00037 0.00065 0.00062
O4 -0.00129 -0.00009 -0.00005
O5 -0.24868 0.14428 -0.00665
O6 0.01174 -0.02585 -0.00140
O7 -0.00006 -0.00056 -0.00090
O8 -0.01186 0.00276 -0.00810
O9 0.00032 -0.00042 -0.00104
O10 0.00060 0.00025 -0.00085
O11 -0.00034 -0.00129 -0.00072
O12 -0.00026 -0.00031 -0.00121
O13 0.00040 -0.00006 0.00195
O14 -0.00034 -0.00015 0.00436
O15 0.04286 -0.01947 0.02127
O16 0.02243 0.01281 -0.00558
O17 -0.00034 0.00062 -0.00057
O18 -0.00001 0.00067 0.00000
O19 -0.00005 0.00107 0.00001
O20 0.00008 -0.00029 0.00034
O21 0.00133 -0.00058 -0.00084
O22 0.00041 -0.00024 0.00167
O23 0.00058 -0.00071 -0.00119
O24 -0.00041 -0.00033 -0.00035
O25 0.00114 -0.00095 -0.00116
O26 0.00032 0.00084 0.00107
O27 -0.00018 -0.00131 -0.00257
O28 -0.00084 0.00035 -0.00334
O29 -0.00096 -0.00216 -0.00359
O30 -0.00179 0.00088 0.00174
O31 -0.00010 -0.00048 -0.00005
O32 -0.00013 -0.00009 -0.00095
P1 -0.00295 -0.00076 -0.00008
P2 -0.00055 0.00029 0.00073
P3 0.19888 -0.09654 0.01511
P4 -0.00050 -0.00082 -0.00076
P5 0.00019 -0.00052 -0.00093
P6 0.00031 0.00167 0.00035
P7 -0.00022 0.00066 -0.00052
P8 0.00082 -0.00139 0.00293
Ca1 0.00040 -0.00028 0.00076
Ca2 -0.00017 -0.00321 -0.00300
Cu1 -0.00487 0.02091 -0.00110
Cu2 -0.00880 -0.03239 -0.01358
Cu3 0.00272 -0.00030 0.00328
Cu4 0.00120 -0.00012 -0.00016
Cu5 0.00037 0.00003 0.00043
Cu6 0.00025 0.00049 -0.00260
Cu7 -0.00011 0.00002 -0.00031
Cu8 0.00021 -0.00050 0.00070
Cu9 -0.00012 -0.00096 0.00385
Cu10 -0.00105 0.00262 0.00149

O5 moved by -0.00023 -0.00091 0.01497; energy -94211.179740
O1 0.00071 0.00092 0.00354
O2 -0.00083 0.00057 0.00358
O3 -0.00015 0.00101 0.00252
O4 -0.00398 0.00526 0.00326
O5 -0.09214 -0.02086 -0.12774
O6 -0.00119 0.00806 -0.01079
O7 0.00010 -0.00018 0.00134
O8 0.03255 0.01217 -0.00532
O9 -0.00054 -0.00029 0.00299
O10 0.00094 -0.00083 0.00057
O11 0.00037 -0.00071 0.00146
O12 0.00052 -0.00163 0.00273
O13 0.00088 -0.00123 0.00512
O14 -0.00053 -0.00316 -0.00132
O15 0.02329 -0.00964 -0.01428
O16 -0.02631 0.00682 -0.01050
O17 0.00105 0.00121 0.00148
O18 -0.00101 0.00118 0.00425
O19 -0.00020 0.00145 0.00638
O20 0.00053 -0.00153 0.00361
O21 0.00194 -0.00025 0.00106
O22 -0.00028 -0.00020 0.00526
O23 0.00082 -0.00039 0.00063
O24 -0.00019 0.00005 0.00154
O25 0.00042 -0.00075 0.00173
O26 0.00054 0.00122 0.00296
O27 0.00061 -0.00102 -0.00047
O28 -0.00030 -0.00076 -0.00025
O29 0.00006 0.00129 0.00270
O30 -0.00117 0.00120 0.00365
O31 0.00035 -0.00171 0.00319
O32 -0.00082 -0.00004 0.00263
P1 -0.00324 -0.00312 0.00434
P2 -0.00080 0.00101 -0.00581
P3 0.05932 -0.00747 0.11483
P4 -0.00077 0.00003 -0.00643
P5 0.00022 0.00021 -0.00667
P6 -0.00031 0.00256 -0.00505
P7 -0.00018 0.00138 -0.00625
P8 -0.00036 -0.00335 -0.00601
Ca1 0.00014 -0.00036 -0.00421
Ca2 -0.00052 -0.00007 -0.00225
Cu1 0.00013 -0.00205 0.01630
Cu2 0.00943 0.01239 0.03328
Cu3 0.00239 0.00188 -0.00438
Cu4 0.00095 -0.00090 -0.00251
Cu5 -0.00004 0.00011 -0.00359
Cu6 -0.00018 0.00055 -0.00643
Cu7 -0.00048 -0.00062 -0.00239
Cu8 -0.00020 -0.00041 -0.00340
Cu9 -0.00054 -0.00090 0.00002
Cu10 -0.00102 0.00191 -0.00093

O5 moved by 0.00023 0.00091 -0.01497; energy -94211.179744
O1 -0.00055 0.00037 -0.00018
O2 0.00023 0.00066 -0.00303
O3 -0.00056 0.00033 -0.00098
O4 0.00045 -0.00273 -0.00265
O5 0.08917 0.02322 0.12632
O6 0.00125 -0.00730 0.01340
O7 -0.00020 -0.00104 -0.00308
O8 -0.03260 -0.01343 0.00583
O9 0.00107 -0.00060 -0.00444
O10 -0.00184 0.00107 -0.00062
O11 -0.00095 -0.00186 -0.00256
O12 -0.00074 0.00058 -0.00436
O13 -0.00002 0.00094 -0.00075
O14 -0.00061 0.00553 0.00213
O15 -0.02705 0.01233 0.01488
O16 0.02432 -0.00413 0.00816
O17 -0.00120 -0.00093 -0.00200
O18 0.00089 -0.00056 -0.00311
O19 0.00018 -0.00206 -0.00630
O20 -0.00030 0.00075 -0.00240
O21 0.00082 -0.00085 -0.00246
O22 0.00099 -0.00029 -0.00137
O23 0.00034 -0.00107 -0.00281
O24 -0.00060 -0.00066 -0.00195
O25 0.00174 -0.00075 -0.00434
O26 0.00013 0.00051 -0.00055
O27 -0.00079 -0.00158 -0.00441
O28 -0.00126 0.00141 -0.00609
O29 -0.00043 -0.00140 -0.00311
O30 -0.00230 0.00059 0.00013
O31 -0.00049 0.00057 -0.00279
O32 0.00045 -0.00013 -0.00399
P1 0.00863 -0.00395 -0.00508
P2 -0.00038 0.00022 0.00630
P3 -0.05187 0.00207 -0.11278
P4 -0.00026 -0.00154 0.00405
P5 0.00016 -0.00110 0.00393
P6 0.00063 0.00099 0.00531
P7 -0.00025 0.00005 0.00434
P8 0.00066 0.00508 0.00724
Ca1 0.00056 -0.00030 0.00511
Ca2 0.00011 -0.00117 0.00436
Cu1 0.00009 0.00295 -0.01697
Cu2 -0.01109 -0.01332 -0.03524
Cu3 0.00051 -0.00032 0.00660
Cu4 0.00141 0.00053 0.00184
Cu5 0.00072 -0.00005 0.00384
Cu6 0.00061 0.00044 0.00065
Cu7 0.00021 0.00057 0.00145
Cu8 0.00053 -0.00059 0.00404
Cu9 0.00025 -0.00102 0.00711
Cu10 -0.00080 0.00297 0.00340

O6 moved by 0.01500 0.00002 0.00002; energy -94211.178536
O1 -0.00018 0.00053 0.00090
O2 -0.00007 0.00065 -0.00114
O3 -0.00045 0.00052 0.00005
O4 -0.01123 0.00241 -0.00419
O5 -0.00355 -0.01224 -0.00186
O6 -0.28546 0.05346 0.14541
O7 -0.00023 -0.00098 -0.00222
O8 0.00122 0.00671 -0.00593
O9 0.00063 -0.00065 -0.00208
O10 -0.00548 0.00343 -0.00306
O11 -0.00039 -0.00172 -0.00145
O12 -0.00007 -0.00064 -0.00157
O13 0.00025 0.00032 0.00097
O14 0.07763 0.00640 -0.02259
O15 0.00646 0.01237 0.01468
O16 0.00259 0.01146 0.00364
O17 -0.00064 0.00029 -0.00131
O18 0.00035 0.00021 -0.00082
O19 -0.00003 -0.00023 -0.00073
O20 -0.00006 0.00007 -0.00062
O21 0.00115 -0.00067 -0.00142
O22 0.00061 -0.00026 0.00059
O23 0.00049 -0.00086 -0.00180
O24 -0.00048 -0.00045 -0.00092
O25 0.00132 -0.00082 -0.00253
O26 0.00025 0.00072 0.00050
O27 -0.00035 -0.00142 -0.00320
O28 -0.00097 0.00076 -0.00435
O29 -0.00299 0.00073 -0.00277
O30 -0.00197 0.00077 0.00117
O31 -0.00023 -0.00011 -0.00102
O32 0.00008 -0.00010 -0.00203
P1 0.13492 -0.00762 -0.13313
P2 -0.00079 0.00152 0.00259
P3 0.00307 -0.01293 -0.00121
P4 -0.00041 -0.00107 0.00101
P5 0.00018 -0.00072 0.00079
P6 0.00030 0.00143 0.00223
P7 -0.00023 0.00046 0.00120
P8 -0.00031 0.00001 0.00324
Ca1 0.00018 -0.00075 0.00263
Ca2 -0.00009 -0.00097 0.00203
Cu1 0.02156 -0.00391 0.01863
Cu2 0.06217 -0.06167 -0.00466
Cu3 -0.00052 0.00352 -0.00371
Cu4 0.00133 0.00010 0.00055
Cu5 0.00049 -0.00001 0.00161
Cu6 0.00038 0.00046 -0.00145
Cu7 0.00000 0.00021 0.00031
Cu8 0.00032 -0.00053 0.00183
Cu9 0.00001 -0.00098 0.00500
Cu10 -0.00078 0.00281 0.00219

O6 moved by -0.01500 -0.00002 -0.00002; energy -94211.178547
O1 0.00034 0.00076 0.00245
O2 -0.00052 0.00058 0.00167
O3 -0.00026 0.00082 0.00148
O4 0.00798 0.00010 0.00447
O5 0.00351 0.01532 0.00238
O6 0.28329 -0.04752 -0.15254
O7 0.00013 -0.00024 0.00048
O8 -0.00109 -0.00759 0.00620
O9 -0.00009 -0.00023 0.00060
O10 0.00470 -0.00323 0.00273
O11 -0.00019 -0.00085 0.00034
O12 -0.00014 -0.00040 -0.00007
O13 0.00061 -0.00060 0.00338
O14 -0.08028 -0.00384 0.02494
O15 -0.01010 -0.00996 -0.01462
O16 -0.00433 -0.00884 -0.00590
O17 0.00050 0.00000 0.00076
O18 -0.00047 0.00042 0.00195
O19 -0.00001 -0.00037 0.00091
O20 0.00029 -0.00085 0.00181
O21 0.00160 -0.00043 0.00001
O22 0.00010 -0.00022 0.00327
O23 0.00068 -0.00060 -0.00039
O24 -0.00031 -0.00016 0.00050
O25 0.00084 -0.00068 -0.00010
O26 0.00041 0.00101 0.00191
O27 0.00017 -0.00119 -0.00169
O28 -0.00060 -0.00011 -0.00201
O29 0.00260 -0.00081 0.00229
O30 -0.00151 0.00102 0.00260
O31 0.00010 -0.00103 0.00140
O32 -0.00044 -0.00007 0.00065
P1 -0.13114 0.00038 0.14104
P2 -0.00040 -0.00028 -0.00207
P3 0.00148 0.00764 0.00186
P4 -0.00062 -0.00044 -0.00334
P5 0.00020 -0.00018 -0.00349
P6 0.00002 0.00212 -0.00194
P7 -0.00020 0.00098 -0.00308
P8 0.00059 0.00166 -0.00199
Ca1 0.00053 0.00008 -0.00169
Ca2 -0.00034 -0.00026 0.00015
Cu1 -0.02072 0.00473 -0.01932
Cu2 -0.06004 0.05488 0.00309
Cu3 0.00344 -0.00203 0.00576
Cu4 0.00103 -0.00046 -0.00121
Cu5 0.00020 0.00007 -0.00134
Cu6 0.00005 0.00052 -0.00432
Cu7 -0.00028 -0.00027 -0.00124
Cu8 0.00001 -0.00047 -0.00116
Cu9 -0.00030 -0.00094 0.00215
Cu10 -0.00103 0.00208 0.00030

O6 moved by -0.00535 0.01401 -0.00004; energy -94211.179049
O1 0.00016 0.00066 0.00186
O2 -0.00040 0.00075 0.00038
O3 -0.00031 0.00069 0.00092
O4 0.01294 0.01223 -0.03983
O5 -0.00053 0.03189 0.00959
O6 0.14397 -0.17543 -0.01505
O7 -0.00010 -0.00078 -0.00043
O8 0.00650 0.00237 -0.00098
O9 0.00009 -0.00033 -0.00065
O10 -0.00176 -0.00200 0.03204
O11 -0.00062 -0.00133 0.00030
O12 0.00035 0.00110 -0.00169
O13 0.00047 -0.00023 0.00241
O14 -0.04322 -0.01777 0.01271
O15 0.00098 -0.00063 0.00469
O16 0.00754 0.01700 -0.00049
O17 0.00014 0.00019 0.00001
O18 -0.00021 0.00048 0.00087
O19 0.00003 -0.00004 0.00056
O20 0.00015 -0.00048 0.00085
O21 0.00143 -0.00052 -0.00055
O22 0.00030 -0.00024 0.00223
O23 0.00062 -0.00068 -0.00092
O24 -0.00038 -0.00027 -0.00005
O25 0.00102 -0.00078 -0.00096
O26 0.00035 0.00090 0.00136
O27 -0.00003 -0.00127 -0.00225
O28 -0.00075 0.00021 -0.00290
O29 0.00104 -0.00141 0.00142
O30 -0.00169 0.00093 0.00204
O31 -0.00004 -0.00067 0.00046
O32 -0.00024 -0.00008 -0.00039
P1 -0.03732 0.05887 0.02210
P2 0.00041 0.00017 -0.00037
P3 -0.00601 -0.00343 -0.00314
P4 -0.00063 -0.00064 -0.00158
P5 0.00019 -0.00040 -0.00182
P6 0.00013 0.00184 -0.00039
P7 -0.00021 0.00077 -0.00142
P8 0.00059 0.00016 0.00029
Ca1 0.00080 0.00265 0.00143
Ca2 -0.00014 -0.00076 0.00033
Cu1 -0.01253 0.00952 -0.01849
Cu2 -0.06833 0.07427 -0.00501
Cu3 -0.00515 -0.00845 0.00086
Cu4 0.00106 -0.00040 -0.00061
Cu5 0.00032 0.00004 -0.00020
Cu6 0.00018 0.00050 -0.00320
Cu7 -0.00017 -0.00008 -0.00064
Cu8 0.00013 -0.00049 0.00001
Cu9 -0.00018 -0.00095 0.00326
Cu10 -0.00099 0.00238 0.00100

O6 moved by 0.00535 -0.01401 0.00004; energy -94211.178986
O1 -0.00002 0.00062 0.00147
O2 -0.00019 0.00048 0.00012
O3 -0.00040 0.00065 0.00059
O4 -0.01658 -0.00987 0.04091
O5 0.00052 -0.02935 -0.00942
O6 -0.15324 0.18365 0.01885
O7 0.00000 -0.00044 -0.00134
O8 -0.00629 -0.00326 0.00142
O9 0.00046 -0.00057 -0.00086
O10 0.00107 0.00209 -0.03177
O11 0.00004 -0.00125 -0.00143
O12 -0.00057 -0.00214 0.00001
O13 0.00038 -0.00004 0.00191
O14 0.04188 0.01992 -0.01185
O15 -0.00466 0.00329 -0.00425
O16 -0.00892 -0.01391 -0.00165
O17 -0.00030 0.00010 -0.00057
O18 0.00011 0.00016 0.00020
O19 -0.00008 -0.00055 -0.00038
O20 0.00007 -0.00028 0.00030
O21 0.00132 -0.00058 -0.00088
O22 0.00042 -0.00025 0.00161
O23 0.00054 -0.00078 -0.00128
O24 -0.00041 -0.00034 -0.00038
O25 0.00115 -0.00072 -0.00170
O26 0.00031 0.00083 0.00103
O27 -0.00016 -0.00134 -0.00266
O28 -0.00083 0.00045 -0.00349
O29 -0.00146 0.00136 -0.00200
O30 -0.00179 0.00086 0.00171
O31 -0.00011 -0.00046 -0.00010
O32 -0.00012 -0.00009 -0.00102
P1 0.04434 -0.06671 -0.02517
P2 -0.00160 0.00107 0.00095
P3 0.01079 -0.00179 0.00365
P4 -0.00040 -0.00088 -0.00071
P5 0.00019 -0.00051 -0.00083
P6 0.00019 0.00170 0.00073
P7 -0.00022 0.00065 -0.00042
P8 -0.00028 0.00144 0.00105
Ca1 -0.00009 -0.00332 -0.00043
Ca2 -0.00028 -0.00046 0.00184
Cu1 0.01295 -0.00907 0.01763
Cu2 0.07315 -0.08204 0.00363
Cu3 0.00801 0.01007 0.00119
Cu4 0.00130 0.00004 -0.00002
Cu5 0.00037 0.00002 0.00050
Cu6 0.00025 0.00048 -0.00253
Cu7 -0.00010 0.00003 -0.00027
Cu8 0.00020 -0.00051 0.00069
Cu9 -0.00010 -0.00097 0.00393
Cu10 -0.00082 0.00252 0.00151

O6 moved by -0.00023 -0.00091 0.01497; energy -94211.176304
O1 0.00132 0.00120 0.00538
O2 -0.00136 0.00048 0.00707
O3 0.00009 0.00137 0.00428
O4 -0.02401 -0.03865 0.04860
O5 -0.00015 0.00305 -0.01209
O6 0.16332 0.04675 -0.58391
O7 0.00018 0.00001 0.00262
O8 -0.01676 -0.01713 -0.00135
O9 -0.00138 -0.00006 0.00623
O10 -0.01470 0.01830 0.03995
O11 0.00005 0.00003 0.00438
O12 -0.00002 -0.00328 0.00573
O13 0.00131 -0.00234 0.00808
O14 -0.02220 -0.00104 -0.00974
O15 0.01714 0.02540 0.00366
O16 0.00276 0.00293 -0.03783
O17 0.00169 0.00049 0.00329
O18 -0.00148 -0.00003 0.00816
O19 0.00027 -0.00063 0.00308
O20 0.00098 -0.00269 0.00663
O21 0.00250 0.00006 0.00281
O22 -0.00090 -0.00017 0.00855
O23 0.00085 -0.00021 0.00228
O24 0.00001 0.00041 0.00328
O25 0.00009 -0.00072 0.00468
O26 0.00074 0.00156 0.00468
O27 0.00113 -0.00082 0.00106
O28 0.00014 -0.00169 0.00251
O29 0.00288 -0.00667 0.00594
O30 -0.00061 0.00149 0.00540
O31 0.00076 -0.00285 0.00616
O32 -0.00145 0.00000 0.00591
P1 -0.14057 -0.01867 0.38218
P2 0.00061 0.00071 -0.01091
P3 -0.00044 -0.00554 0.04393
P4 -0.00096 0.00082 -0.01176
P5 0.00025 0.00093 -0.01191
P6 -0.00039 0.00343 -0.00974
P7 -0.00015 0.00202 -0.01150
P8 -0.00146 0.00578 -0.01061
Ca1 -0.00038 0.00020 -0.01043
Ca2 -0.00073 -0.00096 -0.00497
Cu1 0.01960 -0.00629 0.06863
Cu2 0.01529 -0.00636 0.04230
Cu3 0.00016 0.00185 0.01893
Cu4 0.00042 -0.00178 -0.00475
Cu5 -0.00039 0.00022 -0.00719
Cu6 -0.00058 0.00061 -0.00996
Cu7 -0.00083 -0.00122 -0.00430
Cu8 -0.00060 -0.00034 -0.00709
Cu9 -0.00094 -0.00086 -0.00346
Cu10 -0.00111 0.00091 -0.00286

O6 moved by 0.00023 0.00091 -0.01497; energy -94211.176386
O1 -0.00116 0.00009 -0.00200
O2 0.00076 0.00075 -0.00649
O3 -0.00080 -0.00003 -0.00273
O4 0.01994 0.03947 -0.04659
O5 0.00036 -0.00008 0.01281
O6 -0.13871 -0.04756 0.56233
O7 -0.00027 -0.00123 -0.00437
O8 0.01726 0.01644 0.00159
O9 0.00190 -0.00083 -0.00765
O10 0.01330 -0.01722 -0.03856
O11 -0.00063 -0.00260 -0.00544
O12 -0.00019 0.00221 -0.00729
O13 -0.00044 0.00205 -0.00369
O14 0.02046 0.00328 0.01015
O15 -0.02112 -0.02306 -0.00332
O16 -0.00448 -0.00038 0.03554
O17 -0.00184 -0.00019 -0.00381
O18 0.00136 0.00066 -0.00701
O19 -0.00032 0.00004 -0.00287
O20 -0.00074 0.00190 -0.00541
O21 0.00027 -0.00116 -0.00420
O22 0.00162 -0.00032 -0.00464
O23 0.00031 -0.00125 -0.00444
O24 -0.00080 -0.00101 -0.00368
O25 0.00206 -0.00078 -0.00727
O26 -0.00007 0.00017 -0.00224
O27 -0.00131 -0.00178 -0.00592
O28 -0.00170 0.00233 -0.00883
O29 -0.00331 0.00664 -0.00649
O30 -0.00286 0.00031 -0.00161
O31 -0.00089 0.00169 -0.00573
O32 0.00107 -0.00017 -0.00724
P1 0.12589 0.01166 -0.35259
P2 -0.00177 0.00056 0.01135
P3 0.00486 0.00021 -0.04350
P4 -0.00008 -0.00232 0.00934
P5 0.00013 -0.00181 0.00913
P6 0.00071 0.00014 0.00997
P7 -0.00028 -0.00058 0.00954
P8 0.00175 -0.00415 0.01183
Ca1 0.00108 -0.00086 0.01128
Ca2 0.00030 -0.00026 0.00708
Cu1 -0.02150 0.00917 -0.07746
Cu2 -0.01824 0.00507 -0.04490
Cu3 0.00270 -0.00020 -0.01651
Cu4 0.00194 0.00140 0.00406
Cu5 0.00107 -0.00015 0.00740
Cu6 0.00101 0.00038 0.00414
Cu7 0.00055 0.00115 0.00335
Cu8 0.00094 -0.00066 0.00771
Cu9 0.00064 -0.00106 0.01056
Cu10 -0.00070 0.00398 0.00532

O7 moved by 0.01500 0.00002 0.00002; energy -94211.179503
O1 0.00315 -0.00027 0.00516
O2 0.00345 0.00497 -0.00691
O3 0.00131 0.00087 0.00116
O4 0.00014 0.00063 0.00093
O5 0.00010 0.00150 0.00042
O6 -0.00019 0.00028 0.00160
O7 -0.15546 -0.07667 -0.03463
O8 0.00014 -0.00043 0.00042
O9 -0.00241 -0.01851 -0.02376
O10 0.00301 0.00036 -0.00009
O11 0.04575 0.05769 0.03327
O12 -0.01423 -0.02094 -0.00052
O13 0.00019 -0.00072 0.00119
O14 -0.00086 0.00114 0.00020
O15 -0.00184 0.00120 0.00039
O16 -0.00089 0.00143 -0.00085
O17 -0.00001 0.00019 -0.00009
O18 -0.00013 0.00032 0.00089
O19 -0.00001 -0.00027 0.00028
O20 0.00016 -0.00049 0.00086
O21 0.00141 -0.00048 -0.00052
O22 0.00029 -0.00023 0.00221
O23 0.00060 -0.00070 -0.00093
O24 -0.00044 -0.00026 0.00014
O25 0.00103 -0.00075 -0.00102
O26 0.00036 0.00089 0.00136
O27 -0.00003 -0.00128 -0.00228
O28 -0.00074 0.00023 -0.00292
O29 -0.00012 -0.00014 0.00013
O30 -0.00168 0.00092 0.00205
O31 -0.00009 -0.00026 0.00035
O32 -0.00025 -0.00003 -0.00040
P1 0.00140 -0.00327 0.00088
P2 0.09293 0.04934 0.02484
P3 0.00232 -0.00260 -0.00022
P4 -0.00551 0.00251 -0.00097
P5 0.00017 -0.00038 -0.00183
P6 0.00013 0.00185 -0.00032
P7 -0.00021 0.00045 -0.00159
P8 0.00012 0.00089 0.00009
Ca1 0.03325 0.00783 0.00653
Ca2 -0.00023 -0.00062 0.00071
Cu1 0.00006 0.00046 -0.00071
Cu2 -0.00114 -0.00101 -0.00145
Cu3 0.00124 0.00180 -0.00052
Cu4 -0.00608 -0.00657 -0.00612
Cu5 0.00062 -0.00224 0.00209
Cu6 0.00032 0.00050 -0.00318
Cu7 -0.00017 -0.00009 -0.00066
Cu8 0.00014 -0.00049 0.00000
Cu9 -0.00017 -0.00095 0.00326
Cu10 -0.00092 0.00238 0.00105

O7 moved by -0.01500 -0.00002 -0.00002; energy -94211.179493
O1 -0.00303 0.00158 -0.00182
O2 -0.00412 -0.00386 0.00777
O3 -0.00201 0.00050 0.00038
O4 -0.00365 0.00175 -0.00050
O5 0.00000 0.00143 0.00010
O6 0.00018 0.00052 0.00116
O7 0.15753 0.07881 0.03390
O8 0.00008 -0.00050 -0.00002
O9 0.00327 0.01727 0.02215
O10 -0.00395 -0.00006 -0.00003
O11 -0.04574 -0.05917 -0.03361
O12 0.01417 0.01895 -0.00106
O13 0.00064 0.00040 0.00321
O14 -0.00039 0.00126 0.00056
O15 -0.00184 0.00133 -0.00007
O16 -0.00087 0.00133 -0.00145
O17 -0.00013 0.00010 -0.00046
O18 0.00002 0.00030 0.00022
O19 -0.00004 -0.00033 -0.00011
O20 0.00007 -0.00028 0.00031
O21 0.00134 -0.00062 -0.00089
O22 0.00043 -0.00025 0.00165
O23 0.00056 -0.00076 -0.00125
O24 -0.00035 -0.00035 -0.00056
O25 0.00113 -0.00075 -0.00161
O26 0.00031 0.00083 0.00104
O27 -0.00015 -0.00133 -0.00261
O28 -0.00083 0.00043 -0.00345
O29 -0.00026 0.00008 -0.00056
O30 -0.00180 0.00087 0.00171
O31 -0.00005 -0.00088 0.00002
O32 -0.00012 -0.00014 -0.00099
P1 0.00418 -0.00383 -0.00167
P2 -0.09551 -0.05054 -0.02562
P3 0.00228 -0.00261 0.00082
P4 0.00459 -0.00404 -0.00151
P5 0.00021 -0.00052 -0.00087
P6 0.00018 0.00170 0.00063
P7 -0.00022 0.00097 -0.00028
P8 0.00017 0.00078 0.00119
Ca1 -0.03413 -0.00918 -0.00604
Ca2 -0.00020 -0.00062 0.00148
Cu1 0.00015 0.00045 0.00000
Cu2 -0.00124 -0.00092 -0.00067
Cu3 0.00158 -0.00020 0.00256
Cu4 0.00825 0.00625 0.00542
Cu5 0.00007 0.00229 -0.00174
Cu6 0.00010 0.00048 -0.00258
Cu7 -0.00010 0.00003 -0.00027
Cu8 0.00020 -0.00051 0.00068
Cu9 -0.00011 -0.00097 0.00390
Cu10 -0.00088 0.00251 0.00144

O7 moved by -0.00535 0.01401 -0.00004; energy -94211.177006
O1 -0.00191 0.00102 -0.00502
O2 0.00379 0.00251 -0.00770
O3 -0.00204 -0.00136 -0.00007
O4 -0.00182 0.00404 0.00230
O5 0.00028 0.00150 0.00062
O6 -0.00029 0.00015 0.00187
O7 -0.01989 -0.53637 -0.19016
O8 0.00025 -0.00047 0.00046
O9 -0.00299 0.01899 0.02786
O10 -0.00279 -0.00198 -0.00057
O11 0.01411 0.00180 0.00687
O12 -0.00405 0.08609 -0.00652
O13 0.00075 0.00220 0.00166
O14 -0.00109 -0.00035 0.00197
O15 -0.00179 0.00131 0.00045
O16 -0.00084 0.00170 -0.00152
O17 0.00003 0.00022 0.00002
O18 -0.00017 0.00033 0.00110
O19 0.00000 -0.00025 0.00041
O20 0.00018 -0.00054 0.00102
O21 0.00152 -0.00062 -0.00046
O22 0.00029 -0.00022 0.00238
O23 0.00061 -0.00069 -0.00084
O24 -0.00033 -0.00032 -0.00020
O25 0.00100 -0.00075 -0.00084
O26 0.00036 0.00091 0.00146
O27 0.00000 -0.00127 -0.00218
O28 -0.00072 0.00017 -0.00275
O29 -0.00007 -0.00020 0.00034
O30 -0.00166 0.00094 0.00213
O31 0.00020 -0.00133 0.00099
O32 -0.00027 -0.00018 -0.00013
P1 0.00556 0.00011 -0.00336
P2 0.01453 0.43452 0.15946
P3 0.00159 -0.00253 -0.00015
P4 0.00230 -0.00105 0.00440
P5 0.00019 -0.00034 -0.00211
P6 0.00012 0.00190 -0.00060
P7 -0.00025 0.00153 -0.00155
P8 0.00010 0.00092 -0.00025
Ca1 -0.00995 0.00243 0.00172
Ca2 -0.00024 -0.00062 0.00047
Cu1 0.00008 0.00048 -0.00104
Cu2 -0.00112 -0.00149 -0.00227
Cu3 0.00437 -0.00276 0.01023
Cu4 0.00349 -0.01496 0.00546
Cu5 -0.00033 0.00369 -0.00513
Cu6 0.00012 0.00044 -0.00322
Cu7 -0.00016 -0.00013 -0.00075
Cu8 0.00011 -0.00049 -0.00021
Cu9 -0.00021 -0.00096 0.00304
Cu10 -0.00094 0.00234 0.00093

O7 moved by 0.00535 -0.01401 0.00004; energy -94211.177175
O1 0.00206 0.00029 0.00841
O2 -0.00433 -0.00124 0.00818
O3 0.00132 0.00269 0.00159
O4 -0.00161 -0.00153 -0.00180
O5 -0.00018 0.00144 -0.00008
O6 0.00027 0.00066 0.00092
O7 0.01186 0.49953 0.17104
O8 -0.00003 -0.00046 -0.00005
O9 0.00358 -0.01968 -0.02856
O10 0.00181 0.00217 0.00059
O11 -0.01501 -0.00503 -0.00814
O12 0.00396 -0.08469 0.00449
O13 0.00012 -0.00247 0.00269
O14 -0.00014 0.00276 -0.00117
O15 -0.00189 0.00123 -0.00012
O16 -0.00092 0.00107 -0.00079
O17 -0.00017 0.00007 -0.00056
O18 0.00006 0.00030 0.00003
O19 -0.00004 -0.00035 -0.00022
O20 0.00005 -0.00023 0.00017
O21 0.00124 -0.00048 -0.00095
O22 0.00043 -0.00026 0.00149
O23 0.00055 -0.00078 -0.00134
O24 -0.00046 -0.00030 -0.00021
O25 0.00116 -0.00075 -0.00178
O26 0.00031 0.00082 0.00095
O27 -0.00018 -0.00134 -0.00271
O28 -0.00085 0.00048 -0.00361
O29 -0.00030 0.00013 -0.00075
O30 -0.00182 0.00086 0.00164
O31 -0.00034 0.00018 -0.00060
O32 -0.00009 0.00001 -0.00124
P1 0.00001 -0.00726 0.00243
P2 -0.00839 -0.39963 -0.14169
P3 0.00299 -0.00268 0.00074
P4 -0.00334 -0.00047 -0.00671
P5 0.00020 -0.00055 -0.00061
P6 0.00020 0.00166 0.00089
P7 -0.00019 -0.00009 -0.00035
P8 0.00019 0.00075 0.00150
Ca1 0.01121 -0.00338 -0.00091
Ca2 -0.00019 -0.00062 0.00170
Cu1 0.00013 0.00043 0.00032
Cu2 -0.00125 -0.00047 0.00013
Cu3 -0.00149 0.00443 -0.00792
Cu4 -0.00098 0.01469 -0.00621
Cu5 0.00101 -0.00359 0.00536
Cu6 0.00031 0.00054 -0.00255
Cu7 -0.00011 0.00007 -0.00019
Cu8 0.00022 -0.00051 0.00087
Cu9 -0.00007 -0.00096 0.00411
Cu10 -0.00087 0.00255 0.00155

O7 moved by -0.00023 -0.00091 0.01497; energy -94211.179408
O1 0.00317 0.00085 0.00836
O2 -0.00653 -0.00050 -0.00093
O3 0.00030 0.00061 0.00197
O4 -0.00254 0.00267 0.00074
O5 0.00088 0.00182 0.00248
O6 -0.00133 0.00039 0.00483
O7 -0.02675 -0.17210 -0.17884
O8 0.00073 -0.00005 0.00313
O9 -0.01132 0.03731 0.01426
O10 -0.00143 -0.00167 0.00065
O11 0.01441 0.01848 -0.01581
O12 -0.00069 -0.02492 -0.02747
O13 0.00232 -0.00109 0.00554
O14 -0.00216 0.00082 0.00657
O15 -0.00184 0.00062 0.00347
O16 -0.00167 0.00150 0.00197
O17 0.00079 0.00080 0.00230
O18 -0.00107 0.00046 0.00531
O19 0.00017 0.00010 0.00285
O20 0.00067 -0.00187 0.00448
O21 0.00212 -0.00014 0.00156
O22 -0.00048 -0.00019 0.00620
O23 0.00083 -0.00032 0.00113
O24 -0.00017 0.00013 0.00216
O25 0.00040 -0.00078 0.00283
O26 0.00059 0.00132 0.00346
O27 0.00072 -0.00096 -0.00008
O28 -0.00020 -0.00104 0.00057
O29 0.00081 -0.00155 0.00468
O30 -0.00101 0.00129 0.00416
O31 0.00042 -0.00206 0.00397
O32 -0.00100 -0.00001 0.00360
P1 0.00875 -0.00348 -0.00739
P2 0.02223 0.13680 0.16928
P3 0.00157 -0.00246 -0.00611
P4 -0.00741 -0.00066 -0.00424
P5 0.00022 0.00042 -0.00818
P6 -0.00019 0.00281 -0.00649
P7 -0.00020 0.00148 -0.00786
P8 -0.00021 0.00164 -0.00708
Ca1 0.00294 0.00183 0.02998
Ca2 -0.00045 -0.00061 -0.00435
Cu1 -0.00028 0.00077 -0.00537
Cu2 -0.00208 -0.00266 -0.00434
Cu3 0.00145 0.00262 0.00185
Cu4 0.00720 0.00067 0.00405
Cu5 0.00019 0.00089 -0.00650
Cu6 -0.00017 0.00062 -0.00746
Cu7 -0.00058 -0.00079 -0.00294
Cu8 -0.00032 -0.00040 -0.00444
Cu9 -0.00066 -0.00089 -0.00099
Cu10 -0.00118 0.00151 -0.00153

O7 moved by 0.00023 0.00091 -0.01497; energy -94211.179427
O1 -0.00297 0.00041 -0.00485
O2 0.00579 0.00164 0.00152
O3 -0.00100 0.00073 -0.00046
O4 -0.00091 -0.00027 -0.00016
O5 -0.00077 0.00111 -0.00195
O6 0.00132 0.00040 -0.00205
O7 0.02636 0.16676 0.17788
O8 -0.00048 -0.00087 -0.00272
O9 0.01135 -0.03717 -0.01509
O10 0.00049 0.00194 -0.00068
O11 -0.01492 -0.02108 0.01428
O12 0.00041 0.02358 0.02600
O13 -0.00144 0.00080 -0.00118
O14 0.00098 0.00157 -0.00594
O15 -0.00184 0.00188 -0.00313
O16 -0.00010 0.00126 -0.00423
O17 -0.00093 -0.00051 -0.00285
O18 0.00096 0.00016 -0.00417
O19 -0.00022 -0.00071 -0.00266
O20 -0.00043 0.00109 -0.00329
O21 0.00063 -0.00096 -0.00296
O22 0.00119 -0.00029 -0.00233
O23 0.00034 -0.00113 -0.00331
O24 -0.00062 -0.00074 -0.00257
O25 0.00175 -0.00072 -0.00545
O26 0.00007 0.00041 -0.00105
O27 -0.00090 -0.00165 -0.00480
O28 -0.00137 0.00169 -0.00692
O29 -0.00118 0.00149 -0.00507
O30 -0.00246 0.00051 -0.00039
O31 -0.00056 0.00091 -0.00358
O32 0.00064 -0.00016 -0.00497
P1 -0.00331 -0.00354 0.00649
P2 -0.02287 -0.13207 -0.17008
P3 0.00303 -0.00276 0.00667
P4 0.00630 -0.00088 0.00192
P5 0.00016 -0.00131 0.00547
P6 0.00051 0.00075 0.00676
P7 -0.00023 -0.00005 0.00596
P8 0.00050 0.00003 0.00833
Ca1 -0.00199 -0.00245 -0.02906
Ca2 0.00002 -0.00063 0.00652
Cu1 0.00047 0.00014 0.00465
Cu2 -0.00028 0.00074 0.00221
Cu3 0.00141 -0.00109 0.00020
Cu4 -0.00471 -0.00100 -0.00458
Cu5 0.00049 -0.00082 0.00674
Cu6 0.00061 0.00037 0.00169
Cu7 0.00031 0.00074 0.00201
Cu8 0.00066 -0.00061 0.00510
Cu9 0.00037 -0.00104 0.00813
Cu10 -0.00063 0.00338 0.00401

O8 moved by 0.01500 0.00002 0.00002; energy -94211.179047
O1 0.00023 0.00071 0.00212
O2 -0.00043 0.00060 0.00105
O3 -0.00030 0.00075 0.00117
O4 -0.00207 0.00231 -0.00039
O5 0.05924 0.03747 0.03659
O6 0.00118 0.00761 -0.01515
O7 -0.00002 -0.00045 -0.00024
O8 -0.21551 -0.17686 -0.09625
O9 0.00008 -0.00037 0.00011
O10 0.00102 -0.00014 -0.00005
O11 -0.00013 -0.00112 -0.00008
O12 -0.00001 -0.00054 -0.00013
O13 0.00054 -0.00040 0.00287
O14 0.00223 0.00113 0.00187
O15 -0.01403 0.00662 0.00137
O16 -0.00598 -0.00215 -0.01558
O17 0.00069 -0.00095 -0.00134
O18 -0.00025 -0.00059 0.00212
O19 0.00343 -0.00142 -0.00098
O20 0.00023 -0.00067 0.00134
O21 0.00151 -0.00048 -0.00029
O22 0.00021 -0.00024 0.00272
O23 0.00051 -0.00071 -0.00073
O24 -0.00035 -0.00022 0.00020
O25 0.00127 -0.00061 -0.00078
O26 0.00038 0.00094 0.00160
O27 0.00001 -0.00128 -0.00212
O28 -0.00066 0.00017 -0.00260
O29 0.01089 0.00094 0.01166
O30 -0.00160 0.00096 0.00230
O31 0.00003 -0.00084 0.00089
O32 -0.00033 -0.00007 0.00009
P1 -0.00451 -0.00192 0.00143
P2 -0.00061 0.00051 -0.00122
P3 0.12075 0.09310 0.08369
P4 -0.00058 -0.00058 -0.00241
P5 0.00020 -0.00025 -0.00260
P6 0.00016 0.00198 -0.00082
P7 -0.00021 0.00087 -0.00219
P8 -0.00393 0.00713 -0.00029
Ca1 0.00032 -0.00028 -0.00067
Ca2 0.00489 -0.00088 0.00510
Cu1 0.04518 0.03789 -0.00478
Cu2 -0.00573 -0.00828 -0.00558
Cu3 0.00154 -0.00027 0.00028
Cu4 0.00112 -0.00034 -0.00084
Cu5 0.00025 0.00005 -0.00074
Cu6 0.00012 0.00051 -0.00372
Cu7 -0.00022 -0.00017 -0.00092
Cu8 0.00001 -0.00050 -0.00064
Cu9 -0.00024 -0.00096 0.00276
Cu10 -0.00054 0.00230 0.00077

O8 moved by -0.01500 -0.00002 -0.00002; energy -94211.179012
O1 -0.00008 0.00058 0.00123
O2 -0.00017 0.00062 -0.00052
O3 -0.00041 0.00059 0.00035
O4 -0.00143 0.00010 0.00094
O5 -0.05798 -0.03356 -0.03487
O6 -0.00115 -0.00690 0.01807
O7 -0.00008 -0.00077 -0.00151
O8 0.22189 0.17760 0.09276
O9 0.00046 -0.00051 -0.00159
O10 -0.00195 0.00039 0.00003
O11 -0.00045 -0.00145 -0.00103
O12 -0.00021 -0.00050 -0.00152
O13 0.00032 0.00012 0.00148
O14 -0.00341 0.00127 -0.00111
O15 0.01011 -0.00518 -0.00106
O16 0.00431 0.00467 0.01294
O17 -0.00087 0.00126 0.00082
O18 0.00013 0.00122 -0.00103
O19 -0.00348 0.00085 0.00110
O20 0.00000 -0.00010 -0.00015
O21 0.00124 -0.00062 -0.00112
O22 0.00051 -0.00025 0.00115
O23 0.00065 -0.00075 -0.00145
O24 -0.00044 -0.00039 -0.00062
O25 0.00089 -0.00089 -0.00183
O26 0.00029 0.00079 0.00080
O27 -0.00020 -0.00133 -0.00277
O28 -0.00091 0.00049 -0.00377
O29 -0.01137 -0.00111 -0.01236
O30 -0.00187 0.00083 0.00147
O31 -0.00017 -0.00030 -0.00051
O32 -0.00004 -0.00010 -0.00147
P1 0.01003 -0.00511 -0.00233
P2 -0.00056 0.00073 0.00175
P3 -0.11765 -0.09558 -0.08071
P4 -0.00045 -0.00094 0.00007
P5 0.00019 -0.00065 -0.00011
P6 0.00017 0.00157 0.00112
P7 -0.00022 0.00056 0.00030
P8 0.00428 -0.00549 0.00161
Ca1 0.00038 -0.00038 0.00161
Ca2 -0.00535 -0.00038 -0.00306
Cu1 -0.05044 -0.04079 0.00496
Cu2 0.00322 0.00631 0.00341
Cu3 0.00135 0.00180 0.00198
Cu4 0.00124 -0.00002 0.00019
Cu5 0.00043 0.00001 0.00100
Cu6 0.00031 0.00048 -0.00205
Cu7 -0.00006 0.00012 -0.00001
Cu8 0.00033 -0.00050 0.00131
Cu9 -0.00005 -0.00096 0.00439
Cu10 -0.00128 0.00259 0.00172

O8 moved by -0.00535 0.01401 -0.00004; energy -94211.178650
O1 0.00015 0.00068 0.00189
O2 -0.00035 0.00062 0.00063
O3 -0.00034 0.00070 0.00097
O4 -0.00086 0.00350 -0.00058
O5 -0.00570 -0.00867 -0.00016
O6 0.00626 0.00315 -0.00793
O7 -0.00003 -0.00066 -0.00072
O8 -0.09037 -0.32432 -0.18677
O9 0.00018 -0.00048 -0.00022
O10 -0.00131 -0.00104 -0.00102
O11 -0.00016 -0.00129 -0.00034
O12 0.00015 -0.00099 -0.00018
O13 0.00048 -0.00026 0.00252
O14 -0.00065 0.00138 -0.00106
O15 0.02156 0.10011 0.00860
O16 0.00409 0.00151 0.02068
O17 -0.00044 -0.00180 0.00256
O18 -0.00032 -0.00015 0.00153
O19 -0.00107 -0.00188 -0.00137
O20 0.00018 -0.00053 0.00098
O21 0.00144 -0.00052 -0.00049
O22 0.00028 -0.00024 0.00234
O23 0.00062 -0.00087 -0.00099
O24 -0.00037 -0.00026 0.00000
O25 0.00080 -0.00025 -0.00266
O26 0.00035 0.00090 0.00141
O27 0.00009 -0.00132 -0.00230
O28 -0.00068 0.00038 -0.00305
O29 0.00102 0.00027 0.00367
O30 -0.00167 0.00093 0.00210
O31 -0.00002 -0.00071 0.00055
O32 -0.00026 -0.00008 -0.00030
P1 0.00179 -0.00407 0.00382
P2 -0.00073 0.00107 -0.00047
P3 0.06617 0.22941 0.15505
P4 -0.00055 -0.00066 -0.00178
P5 0.00019 -0.00033 -0.00199
P6 -0.00043 0.00208 0.00019
P7 -0.00022 0.00080 -0.00158
P8 0.00189 0.00626 -0.00177
Ca1 0.00031 -0.00039 0.00018
Ca2 -0.00023 0.00247 0.00791
Cu1 -0.00580 -0.00059 0.00408
Cu2 0.00315 -0.00715 0.00011
Cu3 0.00084 0.00296 -0.00236
Cu4 0.00117 -0.00028 -0.00058
Cu5 0.00029 0.00004 -0.00033
Cu6 0.00017 0.00050 -0.00331
Cu7 -0.00017 -0.00010 -0.00070
Cu8 0.00014 -0.00047 -0.00028
Cu9 -0.00018 -0.00096 0.00317
Cu10 -0.00089 0.00162 0.00036

O8 moved by 0.00535 -0.01401 0.00004; energy -94211.178696
O1 0.00000 0.00061 0.00146
O2 -0.00024 0.00061 -0.00009
O3 -0.00037 0.00064 0.00056
O4 -0.00262 -0.00109 0.00112
O5 0.00546 0.01123 0.00054
O6 -0.00632 -0.00235 0.01079
O7 -0.00007 -0.00056 -0.00103
O8 0.08284 0.31360 0.17744
O9 0.00035 -0.00041 -0.00124
O10 0.00037 0.00128 0.00100
O11 -0.00043 -0.00128 -0.00076
O12 -0.00037 -0.00006 -0.00146
O13 0.00038 -0.00002 0.00184
O14 -0.00057 0.00100 0.00185
O15 -0.02475 -0.09516 -0.00788
O16 -0.00573 0.00097 -0.02285
O17 0.00028 0.00211 -0.00308
O18 0.00020 0.00079 -0.00042
O19 0.00101 0.00127 0.00157
O20 0.00005 -0.00024 0.00020
O21 0.00131 -0.00059 -0.00091
O22 0.00044 -0.00024 0.00153
O23 0.00055 -0.00059 -0.00119
O24 -0.00042 -0.00035 -0.00042
O25 0.00136 -0.00124 0.00003
O26 0.00031 0.00083 0.00100
O27 -0.00027 -0.00128 -0.00259
O28 -0.00089 0.00027 -0.00331
O29 -0.00137 -0.00030 -0.00413
O30 -0.00181 0.00087 0.00167
O31 -0.00012 -0.00044 -0.00017
O32 -0.00011 -0.00009 -0.00108
P1 0.00374 -0.00298 -0.00475
P2 -0.00045 0.00017 0.00099
P3 -0.05432 -0.22739 -0.14459
P4 -0.00048 -0.00086 -0.00057
P5 0.00019 -0.00056 -0.00072
P6 0.00074 0.00147 0.00010
P7 -0.00022 0.00063 -0.00032
P8 -0.00156 -0.00466 0.00303
Ca1 0.00039 -0.00027 0.00075
Ca2 -0.00019 -0.00331 -0.00603
Cu1 0.00620 0.00176 -0.00501
Cu2 -0.00548 0.00537 -0.00231
Cu3 0.00204 -0.00142 0.00457
Cu4 0.00119 -0.00009 -0.00008
Cu5 0.00039 0.00002 0.00059
Cu6 0.00026 0.00049 -0.00246
Cu7 -0.00010 0.00005 -0.00023
Cu8 0.00020 -0.00053 0.00095
Cu9 -0.00011 -0.00096 0.00398
Cu10 -0.00093 0.00327 0.00213

O8 moved by -0.00023 -0.00091 0.01497; energy -94211.178525
O1 0.00096 0.00103 0.00424
O2 -0.00103 0.00059 0.00475
O3 -0.00007 0.00113 0.00318
O4 0.00052 0.00259 0.00313
O5 0.01566 0.01630 -0.00553
O6 -0.00657 -0.00373 0.00087
O7 0.00017 -0.00025 0.00204
O8 -0.08269 -0.21123 -0.30216
O9 -0.00084 -0.00033 0.00456
O10 -0.00059 -0.00094 0.00112
O11 0.00073 -0.00065 0.00222
O12 0.00117 -0.00270 0.00475
O13 0.00106 -0.00163 0.00623
O14 0.00034 0.00248 0.00104
O15 0.00048 0.00263 -0.02794
O16 -0.00467 0.03513 0.04074
O17 -0.00376 0.00161 0.00899
O18 -0.00156 0.00121 0.00300
O19 -0.00012 -0.00075 0.00088
O20 0.00066 -0.00193 0.00467
O21 0.00216 -0.00013 0.00174
O22 -0.00052 -0.00017 0.00651
O23 0.00104 -0.00009 0.00150
O24 -0.00011 0.00018 0.00222
O25 0.00032 -0.00067 0.00443
O26 0.00062 0.00137 0.00364
O27 0.00074 -0.00091 0.00017
O28 -0.00028 -0.00137 0.00106
O29 0.00273 0.00596 -0.00255
O30 -0.00097 0.00133 0.00433
O31 0.00051 -0.00216 0.00435
O32 -0.00106 -0.00003 0.00391
P1 -0.00219 -0.00542 0.00015
P2 -0.00107 0.00190 -0.00819
P3 0.08676 0.16683 0.24853
P4 -0.00090 0.00034 -0.00839
P5 0.00025 0.00036 -0.00869
P6 0.00016 0.00293 -0.00774
P7 -0.00017 0.00166 -0.00829
P8 0.00778 -0.00229 -0.00362
Ca1 0.00008 -0.00042 -0.00517
Ca2 0.00042 0.00425 0.00453
Cu1 -0.01626 -0.01139 0.03754
Cu2 0.00380 -0.00573 0.00328
Cu3 0.00014 0.00503 -0.00889
Cu4 0.00090 -0.00121 -0.00333
Cu5 -0.00021 0.00015 -0.00504
Cu6 -0.00033 0.00057 -0.00778
Cu7 -0.00062 -0.00085 -0.00313
Cu8 -0.00027 -0.00044 -0.00450
Cu9 -0.00071 -0.00085 -0.00138
Cu10 -0.00261 0.00072 -0.00197

O8 moved by 0.00023 0.00091 -0.01497; energy -94211.178547
O1 -0.00080 0.00026 -0.00087
O2 0.00043 0.00064 -0.00419
O3 -0.00063 0.00022 -0.00164
O4 -0.00396 -0.00013 -0.00261
O5 -0.01519 -0.01322 0.00591
O6 0.00643 0.00438 0.00194
O7 -0.00027 -0.00097 -0.00378
O8 0.07639 0.19595 0.29593
O9 0.00137 -0.00056 -0.00600
O10 -0.00037 0.00115 -0.00118
O11 -0.00131 -0.00191 -0.00331
O12 -0.00138 0.00164 -0.00636
O13 -0.00019 0.00134 -0.00185
O14 -0.00155 -0.00006 -0.00031
O15 -0.00437 -0.00079 0.02809
O16 0.00259 -0.03119 -0.04132
O17 0.00368 -0.00137 -0.00972
O18 0.00146 -0.00060 -0.00184
O19 0.00007 0.00012 -0.00071
O20 -0.00043 0.00115 -0.00348
O21 0.00060 -0.00097 -0.00314
O22 0.00123 -0.00031 -0.00263
O23 0.00011 -0.00137 -0.00369
O24 -0.00068 -0.00080 -0.00262
O25 0.00184 -0.00083 -0.00709
O26 0.00005 0.00036 -0.00122
O27 -0.00093 -0.00170 -0.00505
O28 -0.00130 0.00203 -0.00742
O29 -0.00314 -0.00612 0.00224
O30 -0.00250 0.00046 -0.00055
O31 -0.00065 0.00101 -0.00394
O32 0.00069 -0.00014 -0.00527
P1 0.00763 -0.00167 -0.00093
P2 -0.00011 -0.00065 0.00867
P3 -0.07572 -0.15902 -0.24139
P4 -0.00014 -0.00185 0.00600
P5 0.00014 -0.00127 0.00596
P6 0.00015 0.00063 0.00804
P7 -0.00026 -0.00021 0.00636
P8 -0.00756 0.00410 0.00478
Ca1 0.00062 -0.00024 0.00610
Ca2 -0.00089 -0.00495 -0.00301
Cu1 0.01684 0.01261 -0.03883
Cu2 -0.00604 0.00375 -0.00529
Cu3 0.00273 -0.00339 0.01099
Cu4 0.00146 0.00083 0.00267
Cu5 0.00088 -0.00008 0.00529
Cu6 0.00076 0.00041 0.00200
Cu7 0.00035 0.00079 0.00219
Cu8 0.00061 -0.00056 0.00514
Cu9 0.00041 -0.00106 0.00851
Cu10 0.00082 0.00417 0.00443

O9 moved by 0.01500 0.00002 0.00002; energy -94211.178479
O1 -0.00121 -0.01388 -0.00047
O2 0.00597 0.01146 0.00451
O3 0.00235 0.00730 -0.00483
O4 -0.00160 0.00140 -0.00050
O5 -0.00021 0.00131 -0.00054
O6 0.00035 0.00033 -0.00024
O7 -0.00313 -0.00516 -0.01240
O8 -0.00008 -0.00063 -0.00090
O9 -0.29294 0.08198 0.17969
O10 -0.00072 -0.00029 -0.00160
O11 0.08808 0.00155 -0.02131
O12 -0.00709 -0.00174 -0.00042
O13 0.00166 0.00471 0.00903
O14 -0.00081 0.00105 -0.00062
O15 -0.00185 0.00155 -0.00107
O16 -0.00050 0.00141 -0.00257
O17 -0.00039 -0.00010 -0.00123
O18 0.00032 0.00026 -0.00120
O19 -0.00009 -0.00045 -0.00092
O20 -0.00009 0.00016 -0.00084
O21 0.00083 -0.00020 -0.00177
O22 0.00067 -0.00034 0.00042
O23 0.00049 -0.00088 -0.00192
O24 -0.00034 -0.00040 -0.00099
O25 0.00133 -0.00074 -0.00285
O26 0.00022 0.00070 0.00035
O27 -0.00039 -0.00143 -0.00332
O28 -0.00099 0.00083 -0.00456
O29 -0.00056 0.00053 -0.00202
O30 -0.00202 0.00076 0.00102
O31 -0.00266 0.00045 -0.00159
O32 0.00019 -0.00020 -0.00214
P1 0.00261 -0.00312 0.00222
P2 0.14648 -0.03397 -0.14579
P3 0.00237 -0.00263 0.00276
P4 0.00061 -0.00814 -0.00417
P5 0.00026 -0.00082 0.00118
P6 0.00029 0.00140 0.00261
P7 -0.00087 -0.00016 0.00183
P8 0.00028 0.00053 0.00349
Ca1 -0.00181 0.00117 -0.00618
Ca2 -0.00012 -0.00062 0.00309
Cu1 0.00027 0.00033 0.00147
Cu2 -0.00105 -0.00065 -0.00008
Cu3 0.00109 0.00050 0.00307
Cu4 0.04507 -0.04195 -0.00946
Cu5 0.01995 -0.00594 0.01361
Cu6 0.00020 0.00117 -0.00208
Cu7 0.00006 0.00034 0.00060
Cu8 0.00034 -0.00054 0.00210
Cu9 0.00003 -0.00100 0.00525
Cu10 -0.00080 0.00279 0.00226

O9 moved by -0.01500 -0.00002 -0.00002; energy -94211.178465
O1 0.00146 0.01512 0.00388
O2 -0.00666 -0.01004 -0.00389
O3 -0.00299 -0.00604 0.00654
O4 -0.00188 0.00103 0.00106
O5 0.00031 0.00163 0.00108
O6 -0.00037 0.00046 0.00303
O7 0.00262 0.00399 0.01080
O8 0.00030 -0.00030 0.00132
O9 0.29455 -0.08597 -0.17001
O10 -0.00022 0.00052 0.00155
O11 -0.08728 -0.00418 0.01860
O12 0.00669 0.00068 -0.00106
O13 -0.00085 -0.00504 -0.00459
O14 -0.00041 0.00134 0.00138
O15 -0.00183 0.00098 0.00141
O16 -0.00126 0.00136 0.00028
O17 0.00025 0.00038 0.00069
O18 -0.00043 0.00037 0.00233
O19 0.00005 -0.00015 0.00112
O20 0.00033 -0.00094 0.00203
O21 0.00193 -0.00090 0.00037
O22 0.00005 -0.00014 0.00346
O23 0.00067 -0.00058 -0.00026
O24 -0.00045 -0.00021 0.00058
O25 0.00083 -0.00076 0.00023
O26 0.00045 0.00103 0.00206
O27 0.00021 -0.00117 -0.00156
O28 -0.00057 -0.00018 -0.00179
O29 0.00019 -0.00061 0.00162
O30 -0.00145 0.00104 0.00276
O31 0.00255 -0.00161 0.00203
O32 -0.00056 0.00003 0.00078
P1 0.00292 -0.00393 -0.00312
P2 -0.14466 0.03383 0.13623
P3 0.00223 -0.00258 -0.00219
P4 -0.00163 0.00669 0.00168
P5 0.00012 -0.00007 -0.00391
P6 0.00003 0.00215 -0.00233
P7 0.00045 0.00157 -0.00374
P8 0.00001 0.00114 -0.00224
Ca1 0.00252 -0.00175 0.00721
Ca2 -0.00030 -0.00061 -0.00093
Cu1 -0.00007 0.00058 -0.00220
Cu2 -0.00132 -0.00129 -0.00206
Cu3 0.00177 0.00107 -0.00092
Cu4 -0.04694 0.04564 0.00887
Cu5 -0.01993 0.00629 -0.01358
Cu6 0.00023 -0.00019 -0.00370
Cu7 -0.00033 -0.00040 -0.00154
Cu8 -0.00001 -0.00046 -0.00145
Cu9 -0.00032 -0.00092 0.00188
Cu10 -0.00101 0.00210 0.00021

O9 moved by -0.00535 0.01401 -0.00004; energy -94211.178888
O1 -0.00367 0.02918 0.00926
O2 0.00875 0.01397 -0.00025
O3 0.00464 0.00231 0.00088
O4 -0.00160 0.00258 0.00095
O5 0.00025 0.00154 0.00071
O6 -0.00033 0.00046 0.00234
O7 -0.01575 0.01383 0.03810
O8 0.00024 -0.00042 0.00070
O9 0.18655 -0.18460 -0.08135
O10 -0.00122 -0.00053 0.00124
O11 -0.04260 -0.02100 0.00565
O12 0.00587 -0.00176 -0.03423
O13 0.00209 -0.00110 0.00590
O14 -0.00069 0.00084 0.00148
O15 -0.00180 0.00120 0.00075
O16 -0.00112 0.00151 -0.00084
O17 0.00009 0.00026 0.00020
O18 -0.00024 0.00034 0.00144
O19 0.00001 -0.00023 0.00060
O20 0.00021 -0.00068 0.00134
O21 0.00169 -0.00052 -0.00015
O22 0.00013 -0.00028 0.00274
O23 0.00063 -0.00065 -0.00068
O24 -0.00022 0.00000 0.00050
O25 0.00096 -0.00075 -0.00055
O26 0.00040 0.00095 0.00163
O27 0.00006 -0.00124 -0.00201
O28 -0.00068 0.00007 -0.00249
O29 0.00000 -0.00031 0.00069
O30 -0.00160 0.00097 0.00232
O31 0.00118 -0.00301 0.00107
O32 -0.00040 0.00012 -0.00003
P1 0.00378 -0.00343 -0.00270
P2 -0.07479 0.08361 0.07525
P3 0.00190 -0.00258 -0.00073
P4 -0.00363 -0.00274 -0.00673
P5 0.00020 -0.00029 -0.00266
P6 0.00010 0.00196 -0.00108
P7 0.00023 -0.00026 -0.00210
P8 0.00008 0.00098 -0.00079
Ca1 -0.00142 -0.00621 0.00239
Ca2 -0.00026 -0.00062 0.00009
Cu1 0.00003 0.00053 -0.00135
Cu2 -0.00122 -0.00140 -0.00186
Cu3 0.00375 0.00086 0.00324
Cu4 -0.05526 0.05744 0.00305
Cu5 -0.01412 0.01736 -0.01951
Cu6 0.00020 0.00105 -0.00440
Cu7 -0.00030 -0.00020 -0.00096
Cu8 0.00008 -0.00048 -0.00055
Cu9 -0.00021 -0.00092 0.00277
Cu10 -0.00096 0.00227 0.00073

O9 moved by 0.00535 -0.01401 0.00004; energy -94211.178943
O1 0.00398 -0.02767 -0.00549
O2 -0.00938 -0.01274 0.00081
O3 -0.00524 -0.00094 0.00067
O4 -0.00187 -0.00016 -0.00037
O5 -0.00015 0.00140 -0.00016
O6 0.00031 0.00033 0.00048
O7 0.01568 -0.01540 -0.04093
O8 -0.00002 -0.00051 -0.00028
O9 -0.17990 0.17744 0.08129
O10 0.00028 0.00077 -0.00124
O11 0.04203 0.01870 -0.00676
O12 -0.00607 0.00061 0.03254
O13 -0.00116 0.00071 -0.00150
O14 -0.00052 0.00155 -0.00072
O15 -0.00187 0.00133 -0.00039
O16 -0.00065 0.00126 -0.00143
O17 -0.00023 0.00003 -0.00073
O18 0.00012 0.00029 -0.00028
O19 -0.00006 -0.00038 -0.00040
O20 0.00002 -0.00010 -0.00012
O21 0.00107 -0.00058 -0.00124
O22 0.00059 -0.00020 0.00116
O23 0.00054 -0.00081 -0.00149
O24 -0.00057 -0.00061 -0.00090
O25 0.00120 -0.00075 -0.00205
O26 0.00027 0.00078 0.00080
O27 -0.00023 -0.00137 -0.00286
O28 -0.00088 0.00057 -0.00384
O29 -0.00036 0.00024 -0.00107
O30 -0.00187 0.00083 0.00146
O31 -0.00129 0.00184 -0.00058
O32 0.00002 -0.00029 -0.00131
P1 0.00172 -0.00364 0.00176
P2 0.07365 -0.08086 -0.07606
P3 0.00269 -0.00263 0.00127
P4 0.00242 0.00115 0.00426
P5 0.00019 -0.00060 -0.00010
P6 0.00022 0.00160 0.00133
P7 -0.00067 0.00171 0.00016
P8 0.00021 0.00069 0.00200
Ca1 0.00214 0.00550 -0.00141
Ca2 -0.00017 -0.00062 0.00205
Cu1 0.00017 0.00038 0.00060
Cu2 -0.00114 -0.00055 -0.00029
Cu3 -0.00087 0.00071 -0.00115
Cu4 0.05160 -0.05339 -0.00362
Cu5 0.01449 -0.01677 0.02025
Cu6 0.00023 -0.00007 -0.00140
Cu7 0.00002 0.00014 0.00001
Cu8 0.00026 -0.00052 0.00119
Cu9 -0.00008 -0.00100 0.00434
Cu10 -0.00086 0.00261 0.00173

O9 moved by -0.00023 -0.00091 0.01497; energy -94211.176735
O1 -0.00180 -0.00124 -0.00947
O2 0.00216 0.00053 -0.03216
O3 -0.01776 -0.01437 -0.00067
O4 -0.00297 -0.00310 0.00499
O5 0.00113 0.00223 0.00405
O6 -0.00134 0.00001 0.00829
O7 -0.02163 0.01967 0.01242
O8 0.00095 0.00042 0.00555
O9 0.16388 -0.00924 -0.52019
O10 0.00129 0.00195 0.00253
O11 -0.02179 -0.00405 -0.01447
O12 -0.01671 -0.01956 0.06310
O13 0.01001 0.01772 0.00849
O14 0.00030 0.00218 0.00420
O15 -0.00189 -0.00024 0.00607
O16 -0.00213 0.00095 0.00666
O17 0.00143 0.00128 0.00424
O18 -0.00183 0.00056 0.00885
O19 0.00031 0.00040 0.00489
O20 0.00109 -0.00291 0.00731
O21 0.00309 -0.00062 0.00311
O22 -0.00096 -0.00007 0.00914
O23 0.00101 -0.00002 0.00279
O24 0.00009 -0.00027 0.00240
O25 -0.00010 -0.00080 0.00593
O26 0.00074 0.00161 0.00513
O27 0.00133 -0.00071 0.00168
O28 0.00025 -0.00206 0.00339
O29 0.00157 -0.00271 0.00836
O30 -0.00049 0.00156 0.00579
O31 0.00183 -0.00742 0.00715
O32 -0.00156 -0.00061 0.00726
P1 0.00339 -0.00296 -0.01098
P2 -0.12492 0.02962 0.33055
P3 0.00271 -0.00249 -0.01189
P4 -0.00127 0.00078 0.03614
P5 0.00021 0.00110 -0.01315
P6 -0.00045 0.00360 -0.01145
P7 -0.00032 0.00695 -0.01202
P8 -0.00048 0.00228 -0.01283
Ca1 0.00198 -0.00083 0.01881
Ca2 -0.00063 -0.00060 -0.00839
Cu1 -0.00072 0.00094 -0.00880
Cu2 -0.00195 -0.00194 -0.00528
Cu3 -0.00422 -0.00027 -0.01230
Cu4 0.01302 0.00116 0.04318
Cu5 0.01888 -0.01681 0.07188
Cu6 -0.00078 0.00026 -0.00935
Cu7 -0.00073 -0.00145 -0.00476
Cu8 -0.00069 -0.00032 -0.00800
Cu9 -0.00113 -0.00088 -0.00456
Cu10 -0.00139 0.00080 -0.00359

O9 moved by 0.00023 0.00091 -0.01497; energy -94211.176658
O1 0.00187 0.00253 0.01262
O2 -0.00287 0.00070 0.03248
O3 0.01686 0.01556 0.00233
O4 -0.00048 0.00558 -0.00444
O5 -0.00103 0.00071 -0.00352
O6 0.00133 0.00078 -0.00551
O7 0.02203 -0.02160 -0.01457
O8 -0.00073 -0.00135 -0.00516
O9 -0.18598 0.01654 0.53855
O10 -0.00226 -0.00173 -0.00252
O11 0.02165 0.00161 0.01382
O12 0.01709 0.01959 -0.06726
O13 -0.00891 -0.01768 -0.00397
O14 -0.00152 0.00020 -0.00345
O15 -0.00179 0.00279 -0.00576
O16 0.00036 0.00182 -0.00900
O17 -0.00158 -0.00100 -0.00479
O18 0.00172 0.00006 -0.00776
O19 -0.00036 -0.00100 -0.00472
O20 -0.00086 0.00215 -0.00615
O21 -0.00032 -0.00049 -0.00452
O22 0.00168 -0.00042 -0.00529
O23 0.00015 -0.00144 -0.00498
O24 -0.00087 -0.00035 -0.00283
O25 0.00227 -0.00070 -0.00857
O26 -0.00008 0.00012 -0.00273
O27 -0.00151 -0.00190 -0.00658
O28 -0.00182 0.00272 -0.00976
O29 -0.00195 0.00265 -0.00880
O30 -0.00299 0.00023 -0.00204
O31 -0.00190 0.00621 -0.00663
O32 0.00120 0.00043 -0.00864
P1 0.00212 -0.00411 0.01009
P2 0.14299 -0.03402 -0.35599
P3 0.00188 -0.00272 0.01251
P4 0.00028 -0.00240 -0.03820
P5 0.00018 -0.00200 0.01047
P6 0.00077 -0.00005 0.01178
P7 -0.00012 -0.00547 0.01015
P8 0.00076 -0.00061 0.01414
Ca1 -0.00131 0.00009 -0.01816
Ca2 0.00020 -0.00064 0.01060
Cu1 0.00093 -0.00004 0.00810
Cu2 -0.00041 0.00000 0.00315
Cu3 0.00717 0.00188 0.01456
Cu4 -0.01012 -0.00202 -0.04329
Cu5 -0.01689 0.01431 -0.06367
Cu6 0.00121 0.00072 0.00361
Cu7 0.00046 0.00140 0.00384
Cu8 0.00103 -0.00068 0.00869
Cu9 0.00085 -0.00104 0.01173
Cu10 -0.00042 0.00410 0.00609

O10 moved by 0.01500 0.00002 0.00002; energy -94211.178996
O1 0.00020 0.00070 0.00205
O2 -0.00011 0.00075 0.00088
O3 -0.00039 0.00071 0.00116
O4 -0.01356 0.00851 0.00136
O5 0.00278 0.00138 0.00169
O6 -0.00511 -0.00293 -0.01266
O7 0.00344 -0.00176 -0.00182
O8 0.00159 -0.00082 0.00009
O9 0.00001 -0.00134 0.00101
O10 -0.22375 -0.17916 -0.09245
O11 0.00055 -0.00240 -0.00156
O12 0.01118 0.00039 0.01162
O13 0.00055 -0.00034 0.00281
O14 0.05730 0.03672 0.03545
O15 -0.00211 0.00245 -0.00055
O16 0.00027 0.00900 -0.01792
O17 0.00010 0.00030 0.00021
O18 -0.00025 0.00038 0.00143
O19 0.00001 -0.00015 0.00073
O20 0.00022 -0.00066 0.00132
O21 0.00152 -0.00048 -0.00028
O22 0.00021 -0.00023 0.00274
O23 0.00063 -0.00065 -0.00067
O24 -0.00035 -0.00023 0.00021
O25 0.00095 -0.00076 -0.00052
O26 0.00038 0.00095 0.00163
O27 0.00006 -0.00124 -0.00199
O28 -0.00067 0.00007 -0.00247
O29 -0.00007 -0.00007 0.00055
O30 -0.00160 0.00097 0.00231
O31 0.00004 -0.00086 0.00094
O32 -0.00034 -0.00008 0.00012
P1 0.12313 0.08909 0.08092
P2 -0.00470 0.00709 -0.00101
P3 -0.00511 -0.00099 0.00223
P4 -0.00053 -0.00056 -0.00229
P5 0.00020 -0.00028 -0.00264
P6 0.00009 0.00197 -0.00111
P7 -0.00021 0.00091 -0.00223
P8 0.00010 0.00076 -0.00088
Ca1 0.00548 -0.00061 0.00452
Ca2 -0.00024 -0.00057 -0.00005
Cu1 0.00026 -0.00058 -0.00128
Cu2 -0.00545 -0.00865 -0.00546
Cu3 0.05279 0.04243 -0.00455
Cu4 0.00155 -0.00034 -0.00088
Cu5 0.00018 0.00004 -0.00094
Cu6 0.00012 0.00050 -0.00373
Cu7 -0.00022 -0.00017 -0.00093
Cu8 0.00008 -0.00048 -0.00056
Cu9 -0.00024 -0.00095 0.00271
Cu10 -0.00096 0.00228 0.00072

O10 moved by -0.01500 -0.00002 -0.00002; energy -94211.179041
O1 -0.00004 0.00059 0.00131
O2 -0.00048 0.00048 -0.00034
O3 -0.00032 0.00063 0.00037
O4 0.01034 -0.00498 -0.00078
O5 -0.00271 0.00155 -0.00117
O6 0.00501 0.00396 0.01580
O7 -0.00353 0.00051 0.00014
O8 -0.00138 -0.00014 0.00031
O9 0.00052 0.00044 -0.00243
O10 0.21663 0.17766 0.09637
O11 -0.00109 -0.00019 0.00044
O12 -0.01128 -0.00135 -0.01297
O13 0.00032 0.00006 0.00157
O14 -0.05966 -0.03531 -0.03589
O15 -0.00154 0.00012 0.00089
O16 -0.00206 -0.00617 0.01550
O17 -0.00023 -0.00001 -0.00074
O18 0.00013 0.00025 -0.00028
O19 -0.00005 -0.00045 -0.00053
O20 0.00002 -0.00012 -0.00011
O21 0.00124 -0.00062 -0.00112
O22 0.00051 -0.00025 0.00116
O23 0.00053 -0.00081 -0.00150
O24 -0.00044 -0.00038 -0.00061
O25 0.00121 -0.00074 -0.00208
O26 0.00029 0.00078 0.00079
O27 -0.00024 -0.00137 -0.00288
O28 -0.00089 0.00058 -0.00387
O29 -0.00030 -0.00001 -0.00093
O30 -0.00187 0.00083 0.00147
O31 -0.00018 -0.00029 -0.00053
O32 -0.00003 -0.00009 -0.00147
P1 -0.11615 -0.09887 -0.08423
P2 0.00346 -0.00582 0.00143
P3 0.00970 -0.00426 -0.00166
P4 -0.00051 -0.00095 -0.00010
P5 0.00019 -0.00060 -0.00011
P6 0.00022 0.00159 0.00137
P7 -0.00022 0.00052 0.00030
P8 0.00018 0.00092 0.00210
Ca1 -0.00475 -0.00003 -0.00347
Ca2 -0.00019 -0.00066 0.00219
Cu1 -0.00007 0.00153 0.00047
Cu2 0.00322 0.00674 0.00336
Cu3 -0.04443 -0.03698 0.00579
Cu4 0.00082 -0.00002 0.00020
Cu5 0.00050 0.00002 0.00116
Cu6 0.00031 0.00049 -0.00207
Cu7 -0.00006 0.00011 -0.00001
Cu8 0.00026 -0.00052 0.00120
Cu9 -0.00005 -0.00097 0.00441
Cu10 -0.00085 0.00261 0.00175

O10 moved by -0.00535 0.01401 -0.00004; energy -94211.178700
O1 0.00027 0.00064 0.00185
O2 -0.00058 0.00110 -0.00104
O3 -0.00031 0.00054 0.00088
O4 0.02118 0.09744 0.00850
O5 0.00018 0.00180 -0.00112
O6 0.00484 0.00088 0.02296
O7 -0.00108 -0.00220 -0.00234
O8 -0.00067 -0.00161 -0.00082
O9 -0.00002 -0.00093 0.00033
O10 -0.08380 -0.31322 -0.17623
O11 -0.00061 -0.00327 0.00228
O12 0.00115 -0.00030 0.00341
O13 0.00054 -0.00010 0.00233
O14 -0.00585 -0.00853 0.00002
O15 -0.00099 0.00354 -0.00058
O16 0.00534 0.00442 -0.01033
O17 0.00007 0.00014 -0.00006
O18 -0.00015 0.00027 0.00108
O19 0.00000 -0.00035 0.00026
O20 0.00017 -0.00053 0.00098
O21 0.00145 -0.00052 -0.00048
O22 0.00028 -0.00023 0.00235
O23 0.00060 -0.00070 -0.00088
O24 -0.00037 -0.00027 0.00001
O25 0.00102 -0.00074 -0.00094
O26 0.00036 0.00091 0.00143
O27 -0.00001 -0.00127 -0.00222
O28 -0.00072 0.00020 -0.00282
O29 0.00009 -0.00050 0.00043
O30 -0.00166 0.00094 0.00211
O31 0.00000 -0.00073 0.00061
O32 -0.00027 -0.00008 -0.00025
P1 0.05887 0.22047 0.14390
P2 0.00110 0.00627 -0.00231
P3 0.00125 -0.00320 0.00443
P4 -0.00110 -0.00044 -0.00120
P5 0.00019 -0.00036 -0.00203
P6 0.00012 0.00188 -0.00048
P7 -0.00022 0.00084 -0.00163
P8 -0.00002 0.00128 -0.00011
Ca1 0.00033 0.00238 0.00752
Ca2 -0.00025 -0.00069 0.00077
Cu1 -0.00047 0.00262 -0.00383
Cu2 0.00305 -0.00777 -0.00017
Cu3 -0.00384 -0.00031 0.00528
Cu4 0.00121 -0.00101 -0.00124
Cu5 0.00030 0.00007 -0.00055
Cu6 0.00018 0.00049 -0.00332
Cu7 -0.00018 -0.00010 -0.00072
Cu8 0.00012 -0.00049 -0.00015
Cu9 -0.00019 -0.00095 0.00312
Cu10 -0.00091 0.00235 0.00098

O10 moved by 0.00535 -0.01401 0.00004; energy -94211.178659
O1 -0.00012 0.00065 0.00152
O2 -0.00001 0.00012 0.00160
O3 -0.00040 0.00080 0.00065
O4 -0.02514 -0.09743 -0.00834
O5 -0.00008 0.00115 0.00162
O6 -0.00497 0.00019 -0.02028
O7 0.00100 0.00098 0.00058
O8 0.00089 0.00066 0.00122
O9 0.00056 0.00003 -0.00176
O10 0.09055 0.32325 0.18589
O11 0.00005 0.00068 -0.00339
O12 -0.00138 -0.00080 -0.00498
O13 0.00033 -0.00019 0.00204
O14 0.00498 0.01128 0.00090
O15 -0.00267 -0.00098 0.00092
O16 -0.00707 -0.00166 0.00796
O17 -0.00021 0.00014 -0.00048
O18 0.00003 0.00036 0.00006
O19 -0.00004 -0.00026 -0.00006
O20 0.00006 -0.00024 0.00022
O21 0.00130 -0.00058 -0.00092
O22 0.00044 -0.00025 0.00153
O23 0.00057 -0.00076 -0.00130
O24 -0.00041 -0.00034 -0.00042
O25 0.00114 -0.00076 -0.00167
O26 0.00031 0.00082 0.00099
O27 -0.00017 -0.00133 -0.00266
O28 -0.00084 0.00045 -0.00353
O29 -0.00046 0.00042 -0.00082
O30 -0.00181 0.00086 0.00167
O31 -0.00014 -0.00042 -0.00020
O32 -0.00010 -0.00009 -0.00110
P1 -0.06057 -0.23473 -0.15464
P2 -0.00232 -0.00497 0.00279
P3 0.00333 -0.00202 -0.00382
P4 0.00007 -0.00107 -0.00119
P5 0.00019 -0.00053 -0.00071
P6 0.00019 0.00167 0.00075
P7 -0.00021 0.00060 -0.00029
P8 0.00030 0.00040 0.00134
Ca1 0.00036 -0.00343 -0.00632
Ca2 -0.00017 -0.00055 0.00138
Cu1 0.00067 -0.00169 0.00306
Cu2 -0.00546 0.00569 -0.00190
Cu3 0.00652 0.00161 -0.00288
Cu4 0.00116 0.00065 0.00057
Cu5 0.00038 0.00000 0.00078
Cu6 0.00025 0.00049 -0.00247
Cu7 -0.00010 0.00005 -0.00023
Cu8 0.00022 -0.00051 0.00079
Cu9 -0.00009 -0.00097 0.00401
Cu10 -0.00090 0.00254 0.00149

O10 moved by -0.00023 -0.00091 0.01497; energy -94211.178554
O1 0.00094 0.00103 0.00431
O2 -0.00106 0.00070 0.00608
O3 0.00010 0.00129 0.00339
O4 0.00085 0.00374 -0.02777
O5 0.00102 0.00278 0.00101
O6 -0.00298 0.03297 0.04093
O7 -0.00014 -0.00108 -0.00010
O8 0.00007 -0.00146 0.00138
O9 -0.00128 0.00036 0.00166
O10 -0.07655 -0.19515 -0.29512
O11 -0.00400 0.00025 0.00887
O12 0.00297 0.00557 -0.00315
O13 0.00096 -0.00186 0.00648
O14 0.01464 0.01599 -0.00558
O15 0.00039 0.00263 0.00318
O16 -0.00770 -0.00206 -0.00122
O17 0.00094 0.00079 0.00248
O18 -0.00115 0.00042 0.00578
O19 0.00020 0.00006 0.00300
O20 0.00071 -0.00200 0.00483
O21 0.00216 -0.00011 0.00178
O22 -0.00053 -0.00019 0.00660
O23 0.00084 -0.00030 0.00133
O24 -0.00010 0.00021 0.00226
O25 0.00035 -0.00077 0.00316
O26 0.00062 0.00136 0.00366
O27 0.00079 -0.00093 0.00012
O28 -0.00015 -0.00115 0.00090
O29 0.00110 -0.00213 0.00524
O30 -0.00095 0.00132 0.00436
O31 0.00048 -0.00214 0.00434
O32 -0.00107 -0.00001 0.00396
P1 0.08084 0.15172 0.24148
P2 0.00692 -0.00246 -0.00393
P3 -0.00255 -0.00456 0.00042
P4 -0.00054 0.00043 -0.00913
P5 0.00024 0.00050 -0.00880
P6 -0.00022 0.00290 -0.00705
P7 -0.00016 0.00156 -0.00839
P8 -0.00038 0.00207 -0.00774
Ca1 0.00103 0.00390 0.00467
Ca2 -0.00047 -0.00071 -0.00457
Cu1 -0.00119 0.00445 -0.01023
Cu2 0.00359 -0.00596 0.00300
Cu3 -0.01576 -0.01198 0.03950
Cu4 -0.00051 -0.00195 -0.00354
Cu5 -0.00008 0.00013 -0.00470
Cu6 -0.00035 0.00060 -0.00791
Cu7 -0.00063 -0.00086 -0.00317
Cu8 -0.00037 -0.00039 -0.00487
Cu9 -0.00070 -0.00088 -0.00139
Cu10 -0.00118 0.00142 -0.00176

O10 moved by 0.00023 0.00091 -0.01497; energy -94211.178526
O1 -0.00079 0.00026 -0.00095
O2 0.00047 0.00052 -0.00549
O3 -0.00080 0.00006 -0.00185
O4 -0.00411 -0.00063 0.02851
O5 -0.00093 0.00013 -0.00045
O6 0.00326 -0.03335 -0.03980
O7 0.00005 -0.00011 -0.00162
O8 0.00017 0.00055 -0.00093
O9 0.00180 -0.00123 -0.00316
O10 0.08216 0.20973 0.30174
O11 0.00335 -0.00277 -0.00978
O12 -0.00316 -0.00653 0.00141
O13 -0.00010 0.00157 -0.00211
O14 -0.01623 -0.01374 0.00652
O15 -0.00410 -0.00013 -0.00281
O16 0.00607 0.00496 -0.00107
O17 -0.00109 -0.00051 -0.00302
O18 0.00104 0.00021 -0.00467
O19 -0.00024 -0.00067 -0.00281
O20 -0.00049 0.00123 -0.00365
O21 0.00060 -0.00099 -0.00318
O22 0.00125 -0.00030 -0.00273
O23 0.00032 -0.00117 -0.00351
O24 -0.00068 -0.00082 -0.00268
O25 0.00181 -0.00073 -0.00579
O26 0.00005 0.00037 -0.00125
O27 -0.00098 -0.00167 -0.00500
O28 -0.00143 0.00181 -0.00726
O29 -0.00147 0.00208 -0.00566
O30 -0.00253 0.00047 -0.00059
O31 -0.00062 0.00100 -0.00395
O32 0.00071 -0.00016 -0.00533
P1 -0.08177 -0.17178 -0.24903
P2 -0.00804 0.00356 0.00453
P3 0.00723 -0.00062 0.00004
P4 -0.00049 -0.00194 0.00674
P5 0.00015 -0.00141 0.00609
P6 0.00054 0.00064 0.00736
P7 -0.00027 -0.00012 0.00649
P8 0.00067 -0.00040 0.00901
Ca1 -0.00028 -0.00510 -0.00311
Ca2 0.00005 -0.00052 0.00673
Cu1 0.00141 -0.00360 0.00958
Cu2 -0.00608 0.00407 -0.00528
Cu3 0.01826 0.01325 -0.03675
Cu4 0.00285 0.00159 0.00289
Cu5 0.00076 -0.00006 0.00497
Cu6 0.00078 0.00039 0.00214
Cu7 0.00036 0.00081 0.00224
Cu8 0.00071 -0.00062 0.00553
Cu9 0.00041 -0.00103 0.00854
Cu10 -0.00063 0.00347 0.00424

O11 moved by 0.01500 0.00002 0.00002; energy -94211.176092
O1 0.00110 0.00219 0.00352
O2 -0.00483 -0.00495 -0.00399
O3 0.00288 0.00101 0.00161
O4 -0.00305 -0.00060 -0.00058
O5 0.00019 0.00157 0.00094
O6 -0.00011 0.00001 0.00172
O7 0.04529 0.03194 0.01625
O8 0.00027 -0.00026 0.00124
O9 0.08738 -0.01226 -0.02120
O10 0.00032 0.00008 -0.00363
O11 -0.60189 -0.08077 -0.12453
O12 0.03725 -0.01460 0.01926
O13 -0.00038 -0.00149 0.00368
O14 -0.00118 0.00126 0.00153
O15 -0.00191 0.00093 0.00129
O16 -0.00143 0.00135 0.00064
O17 0.00020 0.00035 0.00055
O18 -0.00038 0.00036 0.00206
O19 0.00004 -0.00017 0.00096
O20 0.00029 -0.00086 0.00183
O21 0.00154 -0.00031 0.00005
O22 0.00009 -0.00024 0.00328
O23 0.00066 -0.00060 -0.00039
O24 -0.00031 -0.00006 0.00071
O25 0.00087 -0.00076 0.00000
O26 0.00042 0.00101 0.00192
O27 0.00017 -0.00119 -0.00170
O28 -0.00060 -0.00011 -0.00199
O29 0.00012 -0.00051 0.00134
O30 -0.00150 0.00102 0.00261
O31 -0.00014 -0.00056 0.00104
O32 -0.00045 0.00002 0.00061
P1 0.00481 -0.00190 -0.00149
P2 0.40552 0.05541 0.09006
P3 0.00264 -0.00256 -0.00209
P4 -0.00463 0.00315 -0.00427
P5 0.00020 -0.00017 -0.00352
P6 0.00005 0.00210 -0.00195
P7 -0.00018 0.00030 -0.00324
P8 0.00004 0.00108 -0.00180
Ca1 0.00955 -0.00861 0.00291
Ca2 -0.00029 -0.00061 -0.00064
Cu1 -0.00002 0.00048 -0.00177
Cu2 -0.00164 -0.00114 -0.00192
Cu3 0.00091 0.00046 -0.00537
Cu4 0.02222 0.03008 0.02359
Cu5 0.00136 -0.00200 0.00537
Cu6 0.00012 0.00066 -0.00454
Cu7 -0.00030 -0.00027 -0.00126
Cu8 0.00001 -0.00047 -0.00118
Cu9 -0.00029 -0.00093 0.00214
Cu10 -0.00099 0.00215 0.00037

O11 moved by -0.01500 -0.00002 -0.00002; energy -94211.175844
O1 -0.00096 -0.00071 -0.00009
O2 0.00434 0.00589 0.00439
O3 -0.00364 0.00031 -0.00011
O4 -0.00039 0.00308 0.00113
O5 -0.00009 0.00136 -0.00041
O6 0.00009 0.00079 0.00108
O7 -0.04630 -0.03435 -0.01862
O8 -0.00005 -0.00068 -0.00084
O9 -0.08802 0.01150 0.02110
O10 -0.00132 0.00016 0.00368
O11 0.65270 0.08416 0.13378
O12 -0.03810 0.01406 -0.02174
O13 0.00126 0.00123 0.00067
O14 -0.00003 0.00113 -0.00079
O15 -0.00176 0.00161 -0.00097
O16 -0.00033 0.00142 -0.00295
O17 -0.00034 -0.00007 -0.00110
O18 0.00026 0.00027 -0.00095
O19 -0.00008 -0.00043 -0.00078
O20 -0.00006 0.00009 -0.00065
O21 0.00122 -0.00080 -0.00147
O22 0.00064 -0.00025 0.00058
O23 0.00050 -0.00086 -0.00180
O24 -0.00048 -0.00055 -0.00113
O25 0.00130 -0.00074 -0.00263
O26 0.00024 0.00071 0.00049
O27 -0.00035 -0.00141 -0.00319
O28 -0.00097 0.00076 -0.00437
O29 -0.00050 0.00044 -0.00176
O30 -0.00197 0.00077 0.00115
O31 0.00000 -0.00059 -0.00064
O32 0.00008 -0.00020 -0.00199
P1 0.00067 -0.00522 0.00058
P2 -0.45667 -0.06074 -0.10103
P3 0.00194 -0.00265 0.00269
P4 0.00357 -0.00477 0.00200
P5 0.00019 -0.00072 0.00083
P6 0.00027 0.00145 0.00226
P7 -0.00025 0.00114 0.00136
P8 0.00025 0.00058 0.00308
Ca1 -0.00892 0.00771 -0.00225
Ca2 -0.00014 -0.00063 0.00282
Cu1 0.00023 0.00043 0.00105
Cu2 -0.00072 -0.00080 -0.00021
Cu3 0.00196 0.00112 0.00768
Cu4 -0.01844 -0.02889 -0.02281
Cu5 -0.00071 0.00211 -0.00522
Cu6 0.00031 0.00032 -0.00122
Cu7 0.00003 0.00022 0.00034
Cu8 0.00032 -0.00054 0.00185
Cu9 0.00001 -0.00099 0.00501
Cu10 -0.00082 0.00275 0.00212

O11 moved by -0.00535 0.01401 -0.00004; energy -94211.179112
O1 0.00118 -0.00010 -0.00101
O2 -0.01457 0.03243 0.01194
O3 -0.00129 0.00177 0.00240
O4 -0.00010 0.00316 0.00399
O5 0.00026 0.00153 0.00057
O6 -0.00038 0.00035 0.00248
O7 0.03802 0.01186 0.01375
O8 0.00021 -0.00049 0.00042
O9 -0.02818 -0.01519 0.00316
O10 -0.00180 -0.00223 0.00254
O11 0.14561 -0.16524 -0.04800
O12 -0.03678 0.00320 -0.03132
O13 0.00022 0.00018 0.00219
O14 -0.00033 0.00073 0.00093
O15 -0.00176 0.00131 0.00043
O16 -0.00055 0.00152 -0.00150
O17 0.00002 0.00021 0.00000
O18 -0.00017 0.00033 0.00107
O19 0.00000 -0.00026 0.00039
O20 0.00017 -0.00054 0.00101
O21 0.00146 -0.00056 -0.00046
O22 0.00028 -0.00023 0.00239
O23 0.00061 -0.00069 -0.00085
O24 -0.00033 -0.00026 -0.00012
O25 0.00101 -0.00075 -0.00088
O26 0.00036 0.00091 0.00144
O27 0.00000 -0.00127 -0.00219
O28 -0.00072 0.00018 -0.00278
O29 -0.00007 -0.00019 0.00032
O30 -0.00166 0.00094 0.00212
O31 0.00008 -0.00081 0.00070
O32 -0.00027 -0.00011 -0.00023
P1 0.00254 -0.00290 -0.00329
P2 -0.11291 0.06868 -0.00575
P3 0.00168 -0.00259 -0.00012
P4 0.00457 -0.00192 -0.00203
P5 0.00020 -0.00035 -0.00208
P6 0.00012 0.00189 -0.00056
P7 -0.00018 0.00104 -0.00160
P8 0.00010 0.00093 -0.00019
Ca1 -0.01017 0.02001 0.01647
Ca2 -0.00024 -0.00062 0.00052
Cu1 0.00005 0.00052 -0.00106
Cu2 -0.00092 -0.00135 -0.00167
Cu3 0.00073 0.00048 0.00804
Cu4 0.01629 0.04243 0.02992
Cu5 -0.00127 0.00083 -0.00128
Cu6 0.00009 0.00046 -0.00335
Cu7 -0.00018 -0.00011 -0.00074
Cu8 0.00012 -0.00049 -0.00017
Cu9 -0.00020 -0.00095 0.00309
Cu10 -0.00093 0.00235 0.00095

O11 moved by 0.00535 -0.01401 0.00004; energy -94211.179123
O1 -0.00103 0.00140 0.00443
O2 0.01392 -0.03065 -0.01079
O3 0.00059 -0.00038 -0.00081
O4 -0.00339 -0.00072 -0.00352
O5 -0.00016 0.00140 -0.00004
O6 0.00036 0.00045 0.00031
O7 -0.03825 -0.01302 -0.01556
O8 0.00001 -0.00044 -0.00001
O9 0.02890 0.01400 -0.00448
O10 0.00085 0.00249 -0.00254
O11 -0.14891 0.16647 0.04731
O12 0.03604 -0.00445 0.02915
O13 0.00063 -0.00049 0.00219
O14 -0.00089 0.00166 -0.00018
O15 -0.00191 0.00123 -0.00010
O16 -0.00121 0.00125 -0.00080
O17 -0.00017 0.00007 -0.00054
O18 0.00005 0.00030 0.00005
O19 -0.00004 -0.00035 -0.00020
O20 0.00006 -0.00023 0.00018
O21 0.00129 -0.00055 -0.00095
O22 0.00044 -0.00025 0.00148
O23 0.00055 -0.00077 -0.00133
O24 -0.00046 -0.00036 -0.00030
O25 0.00115 -0.00075 -0.00175
O26 0.00031 0.00082 0.00096
O27 -0.00018 -0.00134 -0.00269
O28 -0.00085 0.00047 -0.00358
O29 -0.00030 0.00013 -0.00073
O30 -0.00181 0.00086 0.00164
O31 -0.00022 -0.00033 -0.00032
O32 -0.00010 -0.00006 -0.00114
P1 0.00299 -0.00423 0.00241
P2 0.11262 -0.06921 0.00614
P3 0.00292 -0.00262 0.00071
P4 -0.00553 0.00045 -0.00047
P5 0.00019 -0.00054 -0.00063
P6 0.00020 0.00167 0.00085
P7 -0.00025 0.00038 -0.00029
P8 0.00019 0.00074 0.00146
Ca1 0.01197 -0.02334 -0.01718
Ca2 -0.00019 -0.00062 0.00166
Cu1 0.00016 0.00039 0.00033
Cu2 -0.00145 -0.00059 -0.00046
Cu3 0.00213 0.00109 -0.00588
Cu4 -0.01265 -0.04231 -0.02942
Cu5 0.00193 -0.00080 0.00160
Cu6 0.00033 0.00053 -0.00242
Cu7 -0.00009 0.00006 -0.00020
Cu8 0.00022 -0.00051 0.00084
Cu9 -0.00009 -0.00097 0.00406
Cu10 -0.00088 0.00255 0.00154

O11 moved by -0.00023 -0.00091 0.01497; energy -94211.179491
O1 0.00140 -0.00201 -0.00046
O2 -0.00519 0.01288 -0.00833
O3 0.00177 -0.00169 0.00304
O4 -0.00175 0.00136 0.00166
O5 0.00069 0.00190 0.00227
O6 -0.00088 0.00100 0.00624
O7 0.02907 0.01790 -0.01557
O8 0.00057 -0.00006 0.00295
O9 -0.02127 -0.00005 -0.01473
O10 -0.00139 0.00292 0.00932
O11 -0.11533 -0.08860 -0.16487
O12 0.03191 -0.00703 -0.00521
O13 0.00033 -0.00027 0.00389
O14 0.00058 0.00200 0.00216
O15 -0.00177 0.00055 0.00327
O16 -0.00188 0.00122 0.00249
O17 0.00073 0.00074 0.00212
O18 -0.00100 0.00044 0.00497
O19 0.00016 0.00007 0.00264
O20 0.00063 -0.00176 0.00420
O21 0.00199 -0.00015 0.00147
O22 -0.00041 -0.00019 0.00587
O23 0.00081 -0.00035 0.00098
O24 -0.00015 0.00017 0.00195
O25 0.00045 -0.00078 0.00253
O26 0.00058 0.00129 0.00329
O27 0.00066 -0.00099 -0.00025
O28 -0.00024 -0.00094 0.00030
O29 0.00076 -0.00147 0.00435
O30 -0.00106 0.00126 0.00400
O31 0.00038 -0.00169 0.00350
O32 -0.00095 0.00001 0.00325
P1 0.00092 -0.00713 -0.00750
P2 0.06405 0.01325 0.12737
P3 0.00210 -0.00259 -0.00584
P4 -0.00402 0.00466 -0.00193
P5 0.00021 0.00037 -0.00769
P6 -0.00016 0.00273 -0.00602
P7 -0.00012 0.00123 -0.00730
P8 -0.00019 0.00161 -0.00652
Ca1 -0.00372 0.01592 0.02870
Ca2 -0.00043 -0.00061 -0.00394
Cu1 -0.00035 0.00084 -0.00501
Cu2 -0.00133 -0.00164 -0.00332
Cu3 0.00351 0.00155 -0.00372
Cu4 0.02179 0.03181 0.04935
Cu5 0.00032 0.00009 -0.00382
Cu6 -0.00014 0.00068 -0.00722
Cu7 -0.00056 -0.00076 -0.00280
Cu8 -0.00029 -0.00040 -0.00410
Cu9 -0.00061 -0.00089 -0.00066
Cu10 -0.00116 0.00157 -0.00133

O11 moved by 0.00023 0.00091 -0.01497; energy -94211.179516
O1 -0.00116 0.00332 0.00386
O2 0.00463 -0.01163 0.00866
O3 -0.00242 0.00299 -0.00150
O4 -0.00172 0.00107 -0.00109
O5 -0.00059 0.00104 -0.00173
O6 0.00086 -0.00022 -0.00347
O7 -0.02914 -0.01936 0.01422
O8 -0.00032 -0.00086 -0.00254
O9 0.02158 -0.00085 0.01316
O10 0.00051 -0.00273 -0.00957
O11 0.11180 0.08420 0.16154
O12 -0.03267 0.00626 0.00360
O13 0.00052 0.00001 0.00047
O14 -0.00180 0.00038 -0.00139
O15 -0.00191 0.00195 -0.00292
O16 0.00012 0.00154 -0.00475
O17 -0.00087 -0.00046 -0.00266
O18 0.00089 0.00018 -0.00383
O19 -0.00020 -0.00068 -0.00245
O20 -0.00040 0.00099 -0.00300
O21 0.00076 -0.00095 -0.00287
O22 0.00113 -0.00029 -0.00198
O23 0.00036 -0.00110 -0.00315
O24 -0.00064 -0.00078 -0.00235
O25 0.00171 -0.00072 -0.00514
O26 0.00008 0.00044 -0.00089
O27 -0.00084 -0.00162 -0.00462
O28 -0.00132 0.00159 -0.00664
O29 -0.00112 0.00140 -0.00474
O30 -0.00241 0.00054 -0.00022
O31 -0.00052 0.00054 -0.00310
O32 0.00059 -0.00018 -0.00461
P1 0.00463 0.00013 0.00659
P2 -0.06321 -0.01164 -0.12526
P3 0.00250 -0.00263 0.00637
P4 0.00289 -0.00615 -0.00031
P5 0.00018 -0.00126 0.00496
P6 0.00048 0.00082 0.00628
P7 -0.00031 0.00020 0.00538
P8 0.00048 0.00006 0.00776
Ca1 0.00460 -0.01704 -0.02772
Ca2 0.00000 -0.00062 0.00609
Cu1 0.00053 0.00007 0.00428
Cu2 -0.00104 -0.00031 0.00118
Cu3 -0.00064 0.00000 0.00584
Cu4 -0.01815 -0.03032 -0.04948
Cu5 0.00039 -0.00004 0.00412
Cu6 0.00057 0.00031 0.00143
Cu7 0.00029 0.00070 0.00186
Cu8 0.00062 -0.00060 0.00474
Cu9 0.00032 -0.00103 0.00778
Cu10 -0.00065 0.00331 0.00380

O12 moved by 0.01500 0.00002 0.00002; energy -94211.179565
O1 -0.00020 0.00069 0.00239
O2 -0.00056 0.00168 0.00458
O3 0.00023 0.00114 0.00269
O4 -0.00647 0.00245 -0.00610
O5 0.00000 0.00161 0.00090
O6 0.00002 0.00089 0.00152
O7 -0.01438 -0.00999 -0.00235
O8 0.00021 -0.00015 0.00149
O9 -0.00661 0.00331 -0.01770
O10 0.01071 0.00570 0.00350
O11 0.03783 -0.02619 0.03147
O12 -0.14738 0.09903 -0.13871
O13 0.00030 -0.00141 0.00374
O14 0.00009 0.00229 0.00085
O15 -0.00195 0.00072 0.00154
O16 -0.00359 0.00159 0.00174
O17 0.00023 0.00038 0.00066
O18 -0.00042 0.00036 0.00227
O19 0.00005 -0.00016 0.00107
O20 0.00031 -0.00093 0.00200
O21 0.00160 -0.00038 0.00015
O22 0.00006 -0.00023 0.00349
O23 0.00067 -0.00058 -0.00029
O24 -0.00028 -0.00009 0.00064
O25 0.00084 -0.00076 0.00018
O26 0.00043 0.00103 0.00202
O27 0.00020 -0.00118 -0.00159
O28 -0.00058 -0.00017 -0.00183
O29 0.00017 -0.00059 0.00156
O30 -0.00147 0.00104 0.00271
O31 0.00010 -0.00086 0.00135
O32 -0.00048 -0.00002 0.00080
P1 0.00306 -0.00522 -0.00073
P2 0.11392 -0.08619 0.09754
P3 0.00348 -0.00266 -0.00256
P4 0.00111 0.00077 -0.00639
P5 0.00021 -0.00013 -0.00383
P6 0.00003 0.00215 -0.00225
P7 -0.00013 0.00075 -0.00341
P8 0.00003 0.00113 -0.00214
Ca1 0.00689 0.01121 0.01155
Ca2 -0.00030 -0.00061 -0.00088
Cu1 -0.00003 0.00052 -0.00175
Cu2 -0.00181 -0.00076 -0.00146
Cu3 0.01294 0.00406 0.01336
Cu4 -0.00673 -0.00509 0.00148
Cu5 -0.00072 -0.00112 -0.00007
Cu6 0.00003 0.00057 -0.00462
Cu7 -0.00032 -0.00030 -0.00137
Cu8 -0.00001 -0.00046 -0.00139
Cu9 -0.00032 -0.00093 0.00194
Cu10 -0.00101 0.00211 0.00024

O12 moved by -0.01500 -0.00002 -0.00002; energy -94211.179567
O1 0.00034 0.00061 0.00098
O2 -0.00004 -0.00044 -0.00398
O3 -0.00092 0.00022 -0.00115
O4 0.00299 -0.00008 0.00674
O5 0.00011 0.00132 -0.00038
O6 -0.00004 -0.00012 0.00127
O7 0.01405 0.00920 0.00049
O8 0.00001 -0.00079 -0.00111
O9 0.00714 -0.00403 0.01581
O10 -0.01176 -0.00562 -0.00370
O11 -0.03753 0.02289 -0.03140
O12 0.14760 -0.09799 0.13407
O13 0.00055 0.00111 0.00061
O14 -0.00133 0.00010 -0.00008
O15 -0.00172 0.00183 -0.00125
O16 0.00186 0.00120 -0.00420
O17 -0.00038 -0.00010 -0.00122
O18 0.00031 0.00026 -0.00118
O19 -0.00009 -0.00045 -0.00090
O20 -0.00008 0.00016 -0.00084
O21 0.00115 -0.00072 -0.00157
O22 0.00067 -0.00026 0.00035
O23 0.00049 -0.00088 -0.00191
O24 -0.00051 -0.00052 -0.00107
O25 0.00133 -0.00074 -0.00284
O26 0.00023 0.00069 0.00038
O27 -0.00039 -0.00143 -0.00331
O28 -0.00100 0.00083 -0.00455
O29 -0.00054 0.00053 -0.00201
O30 -0.00201 0.00075 0.00105
O31 -0.00025 -0.00027 -0.00099
O32 0.00012 -0.00015 -0.00220
P1 0.00246 -0.00177 -0.00019
P2 -0.11612 0.08503 -0.09448
P3 0.00108 -0.00255 0.00321
P4 -0.00213 -0.00228 0.00400
P5 0.00017 -0.00076 0.00116
P6 0.00028 0.00140 0.00259
P7 -0.00030 0.00066 0.00156
P8 0.00026 0.00054 0.00345
Ca1 -0.00621 -0.01138 -0.01077
Ca2 -0.00012 -0.00062 0.00309
Cu1 0.00025 0.00039 0.00105
Cu2 -0.00054 -0.00119 -0.00067
Cu3 -0.00994 -0.00236 -0.01097
Cu4 0.00900 0.00468 -0.00227
Cu5 0.00141 0.00116 0.00044
Cu6 0.00041 0.00041 -0.00112
Cu7 0.00005 0.00026 0.00045
Cu8 0.00035 -0.00054 0.00208
Cu9 0.00004 -0.00099 0.00524
Cu10 -0.00080 0.00279 0.00226

O12 moved by -0.00535 0.01401 -0.00004; energy -94211.177570
O1 -0.00087 0.00084 0.00042
O2 0.00303 0.00065 0.00495
O3 -0.00037 0.00170 0.00003
O4 0.00374 0.01379 -0.01209
O5 0.00007 0.00120 -0.00101
O6 -0.00013 0.00180 -0.00112
O7 -0.01364 0.07982 -0.01825
O8 0.00007 -0.00106 -0.00232
O9 0.00159 -0.00324 -0.01338
O10 -0.00363 -0.00128 0.00443
O11 -0.02689 0.00629 -0.01807
O12 0.13978 -0.38473 0.24897
O13 -0.00049 -0.00031 0.00054
O14 -0.00199 0.00253 0.00156
O15 -0.00173 0.00223 -0.00203
O16 0.00090 0.00034 -0.00879
O17 -0.00063 -0.00028 -0.00199
O18 0.00061 0.00022 -0.00258
O19 -0.00015 -0.00055 -0.00171
O20 -0.00025 0.00059 -0.00198
O21 0.00087 -0.00077 -0.00221
O22 0.00090 -0.00028 -0.00087
O23 0.00042 -0.00100 -0.00256
O24 -0.00055 -0.00057 -0.00167
O25 0.00153 -0.00073 -0.00405
O26 0.00016 0.00057 -0.00029
O27 -0.00063 -0.00153 -0.00400
O28 -0.00117 0.00123 -0.00566
O29 -0.00085 0.00096 -0.00346
O30 -0.00222 0.00064 0.00038
O31 -0.00050 0.00057 -0.00242
O32 0.00036 -0.00010 -0.00355
P1 0.00620 -0.01055 -0.00025
P2 -0.11739 0.26119 -0.18078
P3 0.00018 -0.00294 0.00564
P4 0.00234 -0.00252 -0.00147
P5 0.00018 -0.00102 0.00315
P6 0.00039 0.00109 0.00454
P7 -0.00023 -0.00006 0.00357
P8 0.00036 0.00027 0.00573
Ca1 0.00629 0.01373 -0.01451
Ca2 -0.00006 -0.00065 0.00466
Cu1 0.00056 0.00050 0.00246
Cu2 -0.00131 -0.00184 0.00004
Cu3 0.00072 0.01655 0.00442
Cu4 0.00285 0.00541 -0.00234
Cu5 0.00096 -0.00112 0.00552
Cu6 0.00051 0.00046 0.00004
Cu7 0.00015 0.00049 0.00118
Cu8 0.00049 -0.00057 0.00349
Cu9 0.00020 -0.00101 0.00660
Cu10 -0.00072 0.00307 0.00307

O12 moved by 0.00535 -0.01401 0.00004; energy -94211.177482
O1 0.00104 0.00047 0.00300
O2 -0.00366 0.00055 -0.00436
O3 -0.00032 -0.00034 0.00152
O4 -0.00708 -0.01144 0.01239
O5 0.00004 0.00174 0.00156
O6 0.00011 -0.00100 0.00394
O7 0.01369 -0.08352 0.01716
O8 0.00016 0.00013 0.00275
O9 -0.00112 0.00255 0.01178
O10 0.00282 0.00164 -0.00444
O11 0.02684 -0.00871 0.01737
O12 -0.15084 0.40137 -0.27383
O13 0.00135 0.00000 0.00386
O14 0.00078 -0.00008 -0.00078
O15 -0.00194 0.00030 0.00239
O16 -0.00267 0.00241 0.00641
O17 0.00049 0.00057 0.00148
O18 -0.00074 0.00041 0.00375
O19 0.00010 -0.00005 0.00192
O20 0.00049 -0.00138 0.00320
O21 0.00189 -0.00033 0.00082
O22 -0.00019 -0.00020 0.00478
O23 0.00075 -0.00046 0.00040
O24 -0.00023 -0.00004 0.00128
O25 0.00063 -0.00077 0.00147
O26 0.00051 0.00117 0.00272
O27 0.00045 -0.00107 -0.00086
O28 -0.00039 -0.00059 -0.00066
O29 0.00049 -0.00105 0.00310
O30 -0.00125 0.00116 0.00341
O31 0.00037 -0.00172 0.00284
O32 -0.00073 -0.00007 0.00221
P1 -0.00069 0.00340 -0.00067
P2 0.12538 -0.27761 0.20293
P3 0.00440 -0.00227 -0.00512
P4 -0.00341 0.00101 -0.00098
P5 0.00021 0.00014 -0.00593
P6 -0.00007 0.00247 -0.00431
P7 -0.00019 0.00150 -0.00553
P8 -0.00007 0.00141 -0.00454
Ca1 -0.00467 -0.01280 0.01578
Ca2 -0.00037 -0.00059 -0.00254
Cu1 -0.00035 0.00042 -0.00323
Cu2 -0.00107 -0.00011 -0.00218
Cu3 0.00211 -0.01454 -0.00159
Cu4 -0.00048 -0.00571 0.00158
Cu5 -0.00029 0.00117 -0.00528
Cu6 -0.00008 0.00052 -0.00585
Cu7 -0.00042 -0.00055 -0.00214
Cu8 -0.00016 -0.00043 -0.00287
Cu9 -0.00049 -0.00091 0.00050
Cu10 -0.00109 0.00181 -0.00062

O12 moved by -0.00023 -0.00091 0.01497; energy -94211.177251
O1 0.00102 0.00035 0.00239
O2 0.00141 0.00403 -0.00071
O3 -0.00239 -0.00095 0.00354
O4 -0.01066 -0.02498 0.01198
O5 0.00087 0.00222 0.00393
O6 -0.00076 -0.00088 0.00799
O7 0.00168 -0.01120 -0.02693
O8 0.00080 0.00051 0.00593
O9 0.00056 -0.03643 0.06505
O10 0.01149 0.00911 -0.00189
O11 0.02064 -0.02540 -0.00638
O12 -0.14296 0.25670 -0.44379
O13 0.00203 0.00009 0.00678
O14 0.00002 0.00488 0.00365
O15 -0.00203 -0.00039 0.00627
O16 -0.00316 0.00172 0.00569
O17 0.00149 0.00133 0.00445
O18 -0.00191 0.00057 0.00925
O19 0.00032 0.00042 0.00510
O20 0.00112 -0.00308 0.00769
O21 0.00281 -0.00002 0.00343
O22 -0.00111 -0.00011 0.00969
O23 0.00103 0.00001 0.00298
O24 0.00004 0.00036 0.00365
O25 -0.00016 -0.00080 0.00626
O26 0.00080 0.00169 0.00532
O27 0.00139 -0.00068 0.00187
O28 0.00029 -0.00217 0.00369
O29 0.00166 -0.00284 0.00876
O30 -0.00041 0.00161 0.00604
O31 0.00129 -0.00371 0.00788
O32 -0.00168 -0.00012 0.00725
P1 0.00147 -0.00147 -0.00580
P2 0.10074 -0.18489 0.28221
P3 0.00436 -0.00245 -0.01295
P4 -0.00101 0.00158 -0.00513
P5 0.00023 0.00115 -0.01381
P6 -0.00047 0.00367 -0.01200
P7 -0.00021 0.00336 -0.01338
P8 -0.00050 0.00237 -0.01346
Ca1 0.00218 0.00508 0.04382
Ca2 -0.00066 -0.00059 -0.00883
Cu1 -0.00081 0.00086 -0.00884
Cu2 -0.00224 -0.00130 -0.00439
Cu3 0.01189 0.00741 0.08210
Cu4 0.00677 -0.00661 0.00219
Cu5 -0.00246 0.00152 -0.01573
Cu6 -0.00070 0.00039 -0.01080
Cu7 -0.00090 -0.00145 -0.00502
Cu8 -0.00073 -0.00031 -0.00840
Cu9 -0.00110 -0.00084 -0.00481
Cu10 -0.00141 0.00072 -0.00382

O12 moved by 0.00023 0.00091 -0.01497; energy -94211.177299
O1 -0.00088 0.00092 0.00088
O2 -0.00193 -0.00274 0.00120
O3 0.00163 0.00225 -0.00206
O4 0.00748 0.02796 -0.01177
O5 -0.00076 0.00072 -0.00340
O6 0.00073 0.00170 -0.00518
O7 -0.00181 0.01030 0.02484
O8 -0.00055 -0.00145 -0.00555
O9 -0.00036 0.03429 -0.06393
O10 -0.01258 -0.00896 0.00204
O11 -0.02093 0.02263 0.00492
O12 0.13644 -0.23883 0.43844
O13 -0.00117 -0.00032 -0.00246
O14 -0.00118 -0.00254 -0.00292
O15 -0.00164 0.00292 -0.00596
O16 0.00136 0.00107 -0.00813
O17 -0.00164 -0.00105 -0.00501
O18 0.00180 0.00005 -0.00814
O19 -0.00037 -0.00103 -0.00492
O20 -0.00090 0.00232 -0.00652
O21 -0.00006 -0.00109 -0.00484
O22 0.00183 -0.00037 -0.00583
O23 0.00014 -0.00147 -0.00517
O24 -0.00083 -0.00097 -0.00408
O25 0.00232 -0.00070 -0.00891
O26 -0.00014 0.00003 -0.00293
O27 -0.00158 -0.00193 -0.00676
O28 -0.00186 0.00284 -0.01006
O29 -0.00203 0.00279 -0.00920
O30 -0.00306 0.00019 -0.00227
O31 -0.00142 0.00255 -0.00745
O32 0.00132 -0.00005 -0.00863
P1 0.00400 -0.00563 0.00477
P2 -0.09334 0.16865 -0.27022
P3 0.00020 -0.00276 0.01357
P4 0.00001 -0.00311 0.00295
P5 0.00015 -0.00205 0.01113
P6 0.00080 -0.00012 0.01231
P7 -0.00023 -0.00190 0.01150
P8 0.00078 -0.00070 0.01476
Ca1 -0.00164 -0.00604 -0.04317
Ca2 0.00023 -0.00064 0.01102
Cu1 0.00100 0.00005 0.00813
Cu2 -0.00011 -0.00066 0.00225
Cu3 -0.01123 -0.00628 -0.08904
Cu4 -0.00436 0.00622 -0.00264
Cu5 0.00310 -0.00143 0.01592
Cu6 0.00113 0.00059 0.00505
Cu7 0.00064 0.00140 0.00409
Cu8 0.00106 -0.00070 0.00907
Cu9 0.00082 -0.00109 0.01196
Cu10 -0.00040 0.00417 0.00631

O13 moved by 0.01500 0.00002 0.00002; energy -94211.179729
O1 0.03037 -0.03181 0.02818
O2 -0.01022 0.00786 -0.01675
O3 -0.00351 0.01873 -0.00103
O4 -0.00179 0.00096 0.00085
O5 0.00019 0.00156 0.00073
O6 -0.00019 0.00038 0.00228
O7 -0.00029 -0.00036 0.00103
O8 0.00022 -0.00037 0.00085
O9 0.00153 0.00178 0.00891
O10 -0.00035 0.00027 0.00054
O11 -0.00111 -0.00182 -0.00070
O12 -0.00023 -0.00156 0.00073
O13 -0.12620 0.03478 -0.09252
O14 -0.00049 0.00130 0.00089
O15 -0.00184 0.00109 0.00088
O16 -0.00106 0.00134 -0.00025
O17 0.00011 0.00028 0.00028
O18 -0.00027 0.00034 0.00159
O19 0.00002 -0.00021 0.00068
O20 0.00019 -0.00101 0.00192
O21 0.00191 0.00077 -0.00115
O22 -0.00270 0.00014 0.00449
O23 0.00065 -0.00062 -0.00063
O24 0.01665 0.00285 0.00360
O25 0.00094 -0.00074 -0.00045
O26 0.00039 0.00121 0.00176
O27 0.00007 -0.00121 -0.00194
O28 -0.00069 0.00004 -0.00245
O29 0.00003 -0.00036 0.00084
O30 -0.00186 0.00105 0.00233
O31 -0.00439 0.00155 -0.00708
O32 -0.00023 0.00020 -0.00139
P1 0.00283 -0.00356 -0.00187
P2 0.00282 0.00266 -0.00407
P3 0.00229 -0.00259 -0.00116
P4 0.07978 -0.05464 0.04186
P5 0.00124 -0.00096 -0.00348
P6 0.00009 0.00191 -0.00125
P7 -0.00061 -0.00296 0.00089
P8 0.00008 0.00101 -0.00102
Ca1 0.00054 -0.00063 -0.00019
Ca2 -0.00026 -0.00062 -0.00007
Cu1 0.00000 0.00052 -0.00141
Cu2 -0.00126 -0.00112 -0.00161
Cu3 0.00129 0.00087 -0.00006
Cu4 -0.00765 -0.00498 0.00197
Cu5 0.01348 0.02316 0.01495
Cu6 0.01123 0.00229 0.01709
Cu7 -0.00058 0.00040 -0.00055
Cu8 -0.00004 -0.00047 -0.00076
Cu9 -0.00018 -0.00095 0.00303
Cu10 -0.00097 0.00225 0.00066

O13 moved by -0.01500 -0.00002 -0.00002; energy -94211.179719
O1 -0.03091 0.03399 -0.02553
O2 0.00955 -0.00684 0.01757
O3 0.00254 -0.01786 0.00266
O4 -0.00168 0.00147 -0.00028
O5 -0.00009 0.00138 -0.00018
O6 0.00017 0.00041 0.00053
O7 0.00017 -0.00087 -0.00277
O8 0.00001 -0.00057 -0.00042
O9 -0.00098 -0.00271 -0.01043
O10 -0.00059 -0.00004 -0.00056
O11 0.00053 -0.00075 -0.00042
O12 0.00002 0.00051 -0.00236
O13 0.12665 -0.03331 0.09700
O14 -0.00073 0.00109 -0.00012
O15 -0.00184 0.00144 -0.00053
O16 -0.00071 0.00142 -0.00201
O17 -0.00025 0.00001 -0.00080
O18 0.00015 0.00029 -0.00043
O19 -0.00006 -0.00039 -0.00047
O20 0.00005 0.00022 -0.00069
O21 0.00086 -0.00186 -0.00028
O22 0.00337 -0.00065 -0.00047
O23 0.00051 -0.00084 -0.00154
O24 -0.01738 -0.00334 -0.00369
O25 0.00122 -0.00076 -0.00215
O26 0.00027 0.00053 0.00067
O27 -0.00025 -0.00139 -0.00293
O28 -0.00087 0.00060 -0.00389
O29 -0.00039 0.00028 -0.00122
O30 -0.00162 0.00075 0.00146
O31 0.00424 -0.00257 0.00735
O32 -0.00014 -0.00034 0.00003
P1 0.00268 -0.00350 0.00094
P2 -0.00398 -0.00142 0.00456
P3 0.00230 -0.00262 0.00170
P4 -0.07946 0.05246 -0.04384
P5 -0.00084 0.00007 0.00070
P6 0.00022 0.00165 0.00150
P7 0.00017 0.00428 -0.00275
P8 0.00021 0.00067 0.00223
Ca1 0.00014 -0.00002 0.00105
Ca2 -0.00016 -0.00062 0.00220
Cu1 0.00020 0.00039 0.00065
Cu2 -0.00110 -0.00082 -0.00054
Cu3 0.00158 0.00069 0.00221
Cu4 0.01006 0.00456 -0.00249
Cu5 -0.01255 -0.02435 -0.01496
Cu6 -0.01104 -0.00142 -0.02313
Cu7 0.00030 -0.00044 -0.00039
Cu8 0.00037 -0.00054 0.00139
Cu9 -0.00011 -0.00097 0.00409
Cu10 -0.00084 0.00264 0.00181

O13 moved by -0.00535 0.01401 -0.00004; energy -94211.177385
O1 -0.03035 0.02931 -0.02086
O2 0.00436 0.00398 -0.02090
O3 0.00623 0.08005 -0.00504
O4 -0.00183 0.00147 -0.00188
O5 -0.00033 0.00122 -0.00095
O6 0.00049 0.00047 -0.00099
O7 -0.00050 0.00144 -0.00234
O8 -0.00017 -0.00072 -0.00145
O9 0.00438 -0.00032 0.01252
O10 -0.00070 0.00002 -0.00185
O11 -0.00128 -0.00126 -0.00069
O12 -0.00125 -0.00075 -0.00127
O13 0.08196 -0.44171 0.24435
O14 -0.00103 0.00098 -0.00088
O15 -0.00185 0.00171 -0.00168
O16 -0.00043 0.00147 -0.00340
O17 -0.00055 -0.00022 -0.00169
O18 0.00049 0.00023 -0.00205
O19 -0.00013 -0.00052 -0.00142
O20 0.00002 0.00085 -0.00191
O21 -0.00107 0.00038 0.00155
O22 0.00227 -0.00243 -0.00554
O23 0.00044 -0.00097 -0.00229
O24 -0.00753 -0.00267 0.00285
O25 0.00145 -0.00074 -0.00358
O26 0.00051 0.00006 -0.00034
O27 -0.00053 -0.00150 -0.00375
O28 -0.00109 0.00110 -0.00523
O29 -0.00074 0.00081 -0.00291
O30 -0.00157 0.00067 0.00092
O31 0.00330 0.02293 -0.01730
O32 -0.00032 0.00119 -0.00310
P1 0.00283 -0.00364 0.00353
P2 0.00467 -0.00324 -0.00164
P3 0.00237 -0.00263 0.00402
P4 -0.07183 0.28727 -0.15902
P5 -0.00243 -0.00042 0.00327
P6 0.00034 0.00124 0.00378
P7 0.00466 -0.00522 -0.00110
P8 0.00034 0.00038 0.00487
Ca1 0.00096 -0.00138 0.00633
Ca2 -0.00008 -0.00062 0.00407
Cu1 0.00036 0.00028 0.00235
Cu2 -0.00104 -0.00058 0.00036
Cu3 0.00143 0.00053 0.00350
Cu4 0.00119 0.01054 -0.00164
Cu5 0.00553 0.00320 -0.01321
Cu6 -0.00186 0.01748 -0.01747
Cu7 -0.00015 -0.00116 -0.00027
Cu8 0.00052 -0.00055 0.00300
Cu9 0.00027 -0.00098 0.00557
Cu10 -0.00075 0.00296 0.00276

O13 moved by 0.00535 -0.01401 0.00004; energy -94211.177524
O1 0.02958 -0.02764 0.02339
O2 -0.00475 -0.00292 0.02141
O3 -0.00630 -0.07636 0.00640
O4 -0.00164 0.00097 0.00240
O5 0.00043 0.00172 0.00147
O6 -0.00050 0.00033 0.00375
O7 0.00038 -0.00265 0.00057
O8 0.00040 -0.00021 0.00184
O9 -0.00378 -0.00042 -0.01394
O10 -0.00025 0.00020 0.00179
O11 0.00068 -0.00132 -0.00045
O12 0.00103 -0.00029 -0.00041
O13 -0.07307 0.41685 -0.21921
O14 -0.00020 0.00141 0.00161
O15 -0.00182 0.00082 0.00200
O16 -0.00133 0.00129 0.00109
O17 0.00039 0.00049 0.00112
O18 -0.00059 0.00039 0.00313
O19 0.00008 -0.00009 0.00158
O20 0.00020 -0.00160 0.00306
O21 0.00384 -0.00160 -0.00296
O22 -0.00156 0.00200 0.00949
O23 0.00071 -0.00050 0.00009
O24 0.00656 0.00191 -0.00337
O25 0.00072 -0.00076 0.00091
O26 0.00015 0.00167 0.00273
O27 0.00033 -0.00111 -0.00116
O28 -0.00049 -0.00043 -0.00116
O29 0.00036 -0.00086 0.00245
O30 -0.00191 0.00112 0.00283
O31 -0.00360 -0.02443 0.01834
O32 -0.00004 -0.00141 0.00176
P1 0.00269 -0.00342 -0.00437
P2 -0.00579 0.00446 0.00218
P3 0.00222 -0.00259 -0.00341
P4 0.06503 -0.26381 0.13700
P5 0.00281 -0.00049 -0.00590
P6 -0.00001 0.00231 -0.00342
P7 -0.00507 0.00701 -0.00082
P8 -0.00004 0.00129 -0.00354
Ca1 -0.00026 0.00071 -0.00536
Ca2 -0.00034 -0.00061 -0.00187
Cu1 -0.00016 0.00062 -0.00304
Cu2 -0.00133 -0.00135 -0.00248
Cu3 0.00145 0.00103 -0.00128
Cu4 0.00122 -0.01088 0.00101
Cu5 -0.00680 -0.00563 0.01312
Cu6 0.00225 -0.01691 0.01129
Cu7 -0.00010 0.00110 -0.00067
Cu8 -0.00016 -0.00047 -0.00232
Cu9 -0.00057 -0.00094 0.00159
Cu10 -0.00106 0.00194 -0.00027

O13 moved by -0.00023 -0.00091 0.01497; energy -94211.177617
O1 0.01687 -0.02698 -0.00589
O2 -0.00726 -0.04431 0.05467
O3 -0.00194 -0.00485 -0.02252
O4 -0.00160 0.00034 0.00560
O5 0.00100 0.00209 0.00332
O6 -0.00124 0.00021 0.00738
O7 -0.00101 -0.00168 0.00245
O8 0.00081 0.00019 0.00438
O9 0.00664 0.00595 0.00474
O10 0.00015 0.00052 0.00442
O11 0.00130 -0.00069 0.00124
O12 0.00153 -0.00165 0.00375
O13 -0.09430 0.23058 -0.39879
O14 0.00045 0.00177 0.00348
O15 -0.00182 0.00014 0.00483
O16 -0.00200 0.00114 0.00462
O17 0.00113 0.00105 0.00331
O18 -0.00146 0.00051 0.00717
O19 0.00024 0.00026 0.00391
O20 0.00060 -0.00294 0.00672
O21 0.00005 0.00730 0.00359
O22 -0.00103 -0.00007 0.00903
O23 0.00095 -0.00012 0.00200
O24 0.00977 0.00644 0.00234
O25 0.00015 -0.00076 0.00442
O26 0.00069 0.00196 0.00450
O27 0.00102 -0.00079 0.00084
O28 -0.00004 -0.00158 0.00191
O29 0.00121 -0.00216 0.00661
O30 -0.00122 0.00154 0.00481
O31 -0.00750 -0.02359 0.00047
O32 -0.00080 0.00071 0.00224
P1 0.00256 -0.00327 -0.01031
P2 -0.00293 0.00364 -0.00572
P3 0.00217 -0.00255 -0.00915
P4 0.04315 -0.14582 0.20413
P5 0.00295 -0.00026 -0.01255
P6 -0.00031 0.00304 -0.00905
P7 0.00023 -0.01067 -0.00182
P8 -0.00034 0.00198 -0.01009
Ca1 -0.00147 0.00068 -0.01063
Ca2 -0.00054 -0.00060 -0.00645
Cu1 -0.00055 0.00088 -0.00719
Cu2 -0.00157 -0.00191 -0.00464
Cu3 0.00108 0.00129 -0.00539
Cu4 0.00824 -0.00582 0.00175
Cu5 0.01044 0.01284 0.04249
Cu6 0.02047 -0.00383 0.11550
Cu7 -0.00224 -0.00024 -0.00155
Cu8 -0.00069 -0.00032 -0.00643
Cu9 -0.00069 -0.00072 -0.00183
Cu10 -0.00130 0.00114 -0.00260

O13 moved by 0.00023 0.00091 -0.01497; energy -94211.177575
O1 -0.01692 0.02846 0.00962
O2 0.00727 0.04706 -0.05632
O3 0.00117 0.00615 0.02420
O4 -0.00187 0.00210 -0.00505
O5 -0.00090 0.00084 -0.00278
O6 0.00123 0.00058 -0.00457
O7 0.00093 0.00047 -0.00417
O8 -0.00058 -0.00111 -0.00395
O9 -0.00629 -0.00700 -0.00628
O10 -0.00110 -0.00029 -0.00444
O11 -0.00189 -0.00188 -0.00231
O12 -0.00175 0.00057 -0.00535
O13 0.09482 -0.24313 0.39757
O14 -0.00166 0.00062 -0.00272
O15 -0.00185 0.00238 -0.00447
O16 0.00023 0.00163 -0.00688
O17 -0.00126 -0.00076 -0.00384
O18 0.00134 0.00012 -0.00601
O19 -0.00029 -0.00086 -0.00371
O20 -0.00037 0.00214 -0.00548
O21 0.00261 -0.00824 -0.00492
O22 0.00177 -0.00048 -0.00497
O23 0.00022 -0.00134 -0.00417
O24 -0.01054 -0.00703 -0.00283
O25 0.00201 -0.00074 -0.00702
O26 -0.00002 -0.00021 -0.00206
O27 -0.00120 -0.00182 -0.00571
O28 -0.00153 0.00222 -0.00823
O29 -0.00158 0.00208 -0.00699
O30 -0.00226 0.00026 -0.00102
O31 0.00713 0.02197 -0.00002
O32 0.00045 -0.00089 -0.00365
P1 0.00297 -0.00380 0.00940
P2 0.00177 -0.00241 0.00613
P3 0.00242 -0.00266 0.00969
P4 -0.04711 0.15678 -0.21059
P5 -0.00252 -0.00064 0.00973
P6 0.00062 0.00052 0.00930
P7 -0.00058 0.01205 0.00004
P8 0.00062 -0.00030 0.01130
Ca1 0.00219 -0.00135 0.01155
Ca2 0.00011 -0.00063 0.00859
Cu1 0.00075 0.00003 0.00644
Cu2 -0.00080 -0.00003 0.00250
Cu3 0.00179 0.00027 0.00754
Cu4 -0.00595 0.00548 -0.00253
Cu5 -0.00940 -0.01265 -0.04168
Cu6 -0.01707 0.00338 -0.11056
Cu7 0.00192 0.00020 0.00062
Cu8 0.00102 -0.00068 0.00706
Cu9 0.00040 -0.00120 0.00896
Cu10 -0.00051 0.00374 0.00506

O14 moved by 0.01500 0.00002 0.00002; energy -94211.175697
O1 0.00024 0.00074 0.00225
O2 -0.00042 0.00053 0.00175
O3 -0.00028 0.00081 0.00139
O4 0.03374 -0.01938 0.00868
O5 -0.00006 0.00102 0.00024
O6 0.07953 -0.01517 -0.02026
O7 -0.00027 -0.00122 -0.00251
O8 0.00293 0.00058 0.00127
O9 0.00006 -0.00061 0.00017
O10 0.05861 0.01703 0.01782
O11 -0.00087 -0.00120 0.00066
O12 0.00061 -0.00174 -0.00028
O13 0.00055 -0.00054 0.00322
O14 -0.67247 0.02613 -0.10454
O15 -0.00484 0.00087 0.00270
O16 -0.00413 -0.00036 -0.00192
O17 0.00010 0.00041 0.00043
O18 -0.00033 0.00043 0.00175
O19 0.00003 -0.00006 0.00096
O20 0.00026 -0.00077 0.00161
O21 0.00157 -0.00045 -0.00011
O22 0.00014 -0.00023 0.00306
O23 0.00066 -0.00061 -0.00050
O24 -0.00032 -0.00018 0.00038
O25 0.00090 -0.00077 -0.00017
O26 0.00040 0.00098 0.00180
O27 0.00012 -0.00121 -0.00181
O28 -0.00063 -0.00004 -0.00218
O29 -0.00017 -0.00010 0.00087
O30 -0.00155 0.00100 0.00248
O31 0.00007 -0.00096 0.00120
O32 -0.00040 -0.00007 0.00043
P1 0.50830 -0.03418 0.07904
P2 0.00051 0.00220 -0.00105
P3 -0.00070 0.00128 -0.00253
P4 -0.00043 -0.00050 -0.00311
P5 0.00020 -0.00022 -0.00315
P6 0.00007 0.00204 -0.00164
P7 -0.00020 0.00093 -0.00274
P8 0.00018 0.00054 -0.00140
Ca1 -0.00003 0.00022 -0.00390
Ca2 -0.00025 -0.00053 -0.00077
Cu1 0.00179 -0.00118 0.00446
Cu2 0.00596 0.01546 0.00789
Cu3 -0.00881 0.00853 0.01347
Cu4 0.00083 -0.00059 -0.00112
Cu5 0.00022 0.00007 -0.00106
Cu6 0.00007 0.00051 -0.00409
Cu7 -0.00025 -0.00023 -0.00112
Cu8 0.00004 -0.00047 -0.00091
Cu9 -0.00028 -0.00094 0.00237
Cu10 -0.00101 0.00221 0.00050

O14 moved by -0.01500 -0.00002 -0.00002; energy -94211.175995
O1 -0.00009 0.00055 0.00111
O2 -0.00018 0.00070 -0.00120
O3 -0.00043 0.00053 0.00014
O4 -0.03680 0.02115 -0.00770
O5 0.00006 0.00166 0.00021
O6 -0.07842 0.01573 0.02193
O7 0.00019 -0.00001 0.00070
O8 -0.00270 -0.00148 -0.00085
O9 0.00047 -0.00028 -0.00164
O10 -0.05845 -0.01617 -0.01699
O11 0.00027 -0.00137 -0.00174
O12 -0.00081 0.00067 -0.00138
O13 0.00031 0.00026 0.00115
O14 0.61530 -0.01815 0.09686
O15 0.00110 0.00170 -0.00229
O16 0.00234 0.00350 -0.00022
O17 -0.00024 -0.00012 -0.00096
O18 0.00021 0.00020 -0.00061
O19 -0.00007 -0.00054 -0.00076
O20 -0.00003 0.00000 -0.00041
O21 0.00119 -0.00065 -0.00129
O22 0.00057 -0.00025 0.00082
O23 0.00051 -0.00085 -0.00168
O24 -0.00046 -0.00043 -0.00080
O25 0.00126 -0.00073 -0.00244
O26 0.00026 0.00074 0.00062
O27 -0.00030 -0.00140 -0.00307
O28 -0.00093 0.00069 -0.00417
O29 -0.00021 0.00003 -0.00127
O30 -0.00193 0.00079 0.00129
O31 -0.00020 -0.00019 -0.00081
O32 0.00003 -0.00010 -0.00180
P1 -0.44753 0.02270 -0.07067
P2 -0.00166 -0.00093 0.00158
P3 0.00538 -0.00651 0.00305
P4 -0.00060 -0.00101 0.00074
P5 0.00018 -0.00067 0.00042
P6 0.00024 0.00151 0.00190
P7 -0.00023 0.00050 0.00083
P8 0.00011 0.00112 0.00263
Ca1 0.00076 -0.00085 0.00475
Ca2 -0.00018 -0.00071 0.00291
Cu1 -0.00153 0.00208 -0.00513
Cu2 -0.00997 -0.01865 -0.01119
Cu3 0.01138 -0.00679 -0.01113
Cu4 0.00152 0.00022 0.00045
Cu5 0.00046 0.00000 0.00131
Cu6 0.00035 0.00047 -0.00169
Cu7 -0.00002 0.00017 0.00018
Cu8 0.00029 -0.00052 0.00156
Cu9 -0.00001 -0.00098 0.00476
Cu10 -0.00081 0.00267 0.00197

O14 moved by -0.00535 0.01401 -0.00004; energy -94211.179033
O1 0.00016 0.00065 0.00181
O2 -0.00035 0.00082 0.00013
O3 -0.00035 0.00065 0.00087
O4 -0.04665 0.02167 -0.02069
O5 -0.00031 0.00277 -0.00379
O6 -0.02341 -0.01095 0.00591
O7 -0.00002 -0.00198 -0.00077
O8 -0.00097 -0.00067 0.00100
O9 0.00021 -0.00079 -0.00015
O10 0.01201 -0.00293 0.00839
O11 -0.00002 -0.00176 -0.00025
O12 0.00065 0.00161 0.00261
O13 0.00048 -0.00017 0.00234
O14 0.24708 -0.14113 0.00713
O15 -0.00226 0.00259 0.00050
O16 -0.01287 0.02774 0.00153
O17 -0.00002 0.00014 -0.00011
O18 -0.00011 0.00028 0.00086
O19 -0.00001 -0.00036 0.00011
O20 0.00015 -0.00048 0.00084
O21 0.00142 -0.00053 -0.00056
O22 0.00031 -0.00024 0.00220
O23 0.00059 -0.00071 -0.00095
O24 -0.00038 -0.00028 -0.00007
O25 0.00104 -0.00075 -0.00105
O26 0.00035 0.00089 0.00134
O27 -0.00004 -0.00128 -0.00230
O28 -0.00075 0.00024 -0.00295
O29 -0.00002 -0.00025 0.00018
O30 -0.00169 0.00092 0.00203
O31 -0.00003 -0.00067 0.00045
O32 -0.00023 -0.00008 -0.00042
P1 -0.19380 0.09032 -0.01550
P2 -0.00125 0.00282 -0.00207
P3 0.00793 -0.00530 -0.00018
P4 -0.00067 -0.00065 -0.00140
P5 0.00019 -0.00039 -0.00178
P6 0.00014 0.00184 -0.00026
P7 -0.00021 0.00078 -0.00137
P8 0.00010 0.00117 0.00018
Ca1 0.00031 0.00225 0.00450
Ca2 -0.00026 -0.00066 0.00080
Cu1 -0.00113 0.00160 -0.00258
Cu2 0.00759 0.03040 0.01183
Cu3 0.00640 -0.02015 0.00186
Cu4 0.00133 -0.00036 -0.00058
Cu5 0.00030 0.00003 -0.00025
Cu6 0.00019 0.00049 -0.00316
Cu7 -0.00016 -0.00007 -0.00062
Cu8 0.00014 -0.00050 0.00003
Cu9 -0.00018 -0.00096 0.00329
Cu10 -0.00092 0.00238 0.00107

O14 moved by 0.00535 -0.01401 0.00004; energy -94211.178994
O1 -0.00001 0.00064 0.00155
O2 -0.00024 0.00041 0.00042
O3 -0.00036 0.00069 0.00066
O4 0.04445 -0.01965 0.02196
O5 0.00041 0.00020 0.00422
O6 0.02323 0.01208 -0.00323
O7 -0.00008 0.00075 -0.00100
O8 0.00118 -0.00028 -0.00064
O9 0.00033 -0.00010 -0.00129
O10 -0.01335 0.00302 -0.00846
O11 -0.00055 -0.00081 -0.00085
O12 -0.00088 -0.00266 -0.00417
O13 0.00038 -0.00011 0.00203
O14 -0.25394 0.14101 -0.00735
O15 -0.00142 0.00000 -0.00016
O16 0.01093 -0.02518 -0.00424
O17 -0.00012 0.00014 -0.00043
O18 -0.00001 0.00035 0.00028
O19 -0.00003 -0.00025 0.00008
O20 0.00008 -0.00030 0.00036
O21 0.00133 -0.00057 -0.00084
O22 0.00041 -0.00025 0.00168
O23 0.00057 -0.00075 -0.00122
O24 -0.00041 -0.00033 -0.00034
O25 0.00111 -0.00075 -0.00156
O26 0.00032 0.00084 0.00107
O27 -0.00014 -0.00132 -0.00257
O28 -0.00082 0.00041 -0.00340
O29 -0.00034 0.00018 -0.00058
O30 -0.00178 0.00087 0.00175
O31 -0.00011 -0.00048 -0.00005
O32 -0.00013 -0.00009 -0.00094
P1 0.20551 -0.09453 0.01586
P2 0.00006 -0.00152 0.00255
P3 -0.00337 0.00001 0.00089
P4 -0.00037 -0.00086 -0.00098
P5 0.00019 -0.00050 -0.00095
P6 0.00017 0.00171 0.00053
P7 -0.00022 0.00065 -0.00054
P8 0.00018 0.00051 0.00106
Ca1 0.00040 -0.00295 -0.00358
Ca2 -0.00017 -0.00058 0.00135
Cu1 0.00134 -0.00067 0.00179
Cu2 -0.01094 -0.03277 -0.01461
Cu3 -0.00356 0.02225 0.00056
Cu4 0.00103 -0.00001 -0.00008
Cu5 0.00038 0.00003 0.00049
Cu6 0.00024 0.00049 -0.00262
Cu7 -0.00011 0.00002 -0.00032
Cu8 0.00020 -0.00051 0.00061
Cu9 -0.00011 -0.00096 0.00384
Cu10 -0.00089 0.00251 0.00140

O14 moved by -0.00023 -0.00091 0.01497; energy -94211.179753
O1 0.00079 0.00093 0.00369
O2 -0.00097 0.00062 0.00337
O3 -0.00011 0.00101 0.00253
O4 0.02357 -0.00968 -0.01466
O5 0.00031 -0.00269 -0.00146
O6 -0.02513 0.00581 -0.00813
O7 -0.00025 0.00113 0.00559
O8 0.00154 -0.00148 0.00076
O9 -0.00072 0.00040 0.00306
O10 0.03216 0.01294 -0.00598
O11 0.00087 -0.00022 0.00123
O12 0.00027 0.00083 0.00233
O13 0.00092 -0.00125 0.00517
O14 -0.09049 -0.02108 -0.12557
O15 -0.00393 0.00523 0.00298
O16 -0.00218 0.00926 -0.01339
O17 0.00060 0.00071 0.00174
O18 -0.00086 0.00046 0.00428
O19 0.00013 0.00011 0.00230
O20 0.00055 -0.00156 0.00367
O21 0.00195 -0.00024 0.00110
O22 -0.00029 -0.00020 0.00532
O23 0.00078 -0.00040 0.00067
O24 -0.00019 0.00006 0.00158
O25 0.00055 -0.00079 0.00201
O26 0.00054 0.00122 0.00299
O27 0.00055 -0.00103 -0.00057
O28 -0.00032 -0.00076 -0.00020
O29 0.00047 -0.00114 0.00340
O30 -0.00116 0.00121 0.00369
O31 0.00035 -0.00174 0.00325
O32 -0.00083 -0.00004 0.00269
P1 0.05690 -0.00782 0.11299
P2 -0.00115 -0.00348 -0.00654
P3 -0.00390 -0.00217 0.00499
P4 -0.00100 0.00005 -0.00647
P5 0.00022 0.00024 -0.00676
P6 -0.00010 0.00259 -0.00513
P7 -0.00019 0.00138 -0.00635
P8 -0.00011 0.00127 -0.00544
Ca1 0.00002 0.00022 -0.00280
Ca2 -0.00042 -0.00066 -0.00356
Cu1 0.00116 0.00151 -0.00593
Cu2 0.00897 0.01161 0.03319
Cu3 0.00164 -0.00211 0.01795
Cu4 0.00108 -0.00074 -0.00255
Cu5 -0.00002 0.00014 -0.00367
Cu6 -0.00019 0.00055 -0.00650
Cu7 -0.00049 -0.00063 -0.00243
Cu8 -0.00022 -0.00042 -0.00344
Cu9 -0.00055 -0.00090 -0.00004
Cu10 -0.00113 0.00172 -0.00095

O14 moved by 0.00023 0.00091 -0.01497; energy -94211.179734
O1 -0.00064 0.00036 -0.00034
O2 0.00037 0.00061 -0.00283
O3 -0.00060 0.00032 -0.00100
O4 -0.02695 0.01197 0.01495
O5 -0.00029 0.00565 0.00195
O6 0.02535 -0.00495 0.01096
O7 0.00013 -0.00233 -0.00721
O8 -0.00134 0.00055 -0.00034
O9 0.00126 -0.00127 -0.00451
O10 -0.03283 -0.01239 0.00586
O11 -0.00145 -0.00235 -0.00234
O12 -0.00049 -0.00186 -0.00395
O13 -0.00006 0.00096 -0.00080
O14 0.09236 0.02403 0.12825
O15 0.00031 -0.00280 -0.00271
O16 0.00035 -0.00648 0.01128
O17 -0.00074 -0.00043 -0.00228
O18 0.00074 0.00016 -0.00316
O19 -0.00018 -0.00073 -0.00212
O20 -0.00032 0.00080 -0.00249
O21 0.00080 -0.00086 -0.00250
O22 0.00101 -0.00028 -0.00144
O23 0.00039 -0.00105 -0.00285
O24 -0.00060 -0.00066 -0.00199
O25 0.00162 -0.00071 -0.00465
O26 0.00012 0.00050 -0.00058
O27 -0.00073 -0.00158 -0.00431
O28 -0.00124 0.00142 -0.00616
O29 -0.00084 0.00107 -0.00380
O30 -0.00231 0.00059 0.00009
O31 -0.00049 0.00058 -0.00285
O32 0.00047 -0.00013 -0.00407
P1 -0.05427 0.00097 -0.11536
P2 -0.00004 0.00467 0.00704
P3 0.00862 -0.00304 -0.00460
P4 -0.00004 -0.00156 0.00411
P5 0.00017 -0.00114 0.00405
P6 0.00042 0.00096 0.00543
P7 -0.00025 0.00005 0.00445
P8 0.00040 0.00040 0.00671
Ca1 0.00065 -0.00088 0.00378
Ca2 0.00000 -0.00058 0.00573
Cu1 -0.00100 -0.00059 0.00516
Cu2 -0.01203 -0.01454 -0.03546
Cu3 0.00123 0.00369 -0.01583
Cu4 0.00129 0.00037 0.00189
Cu5 0.00071 -0.00006 0.00392
Cu6 0.00061 0.00044 0.00073
Cu7 0.00022 0.00058 0.00150
Cu8 0.00055 -0.00059 0.00410
Cu9 0.00026 -0.00102 0.00718
Cu10 -0.00068 0.00317 0.00342

O15 moved by 0.01500 0.00002 0.00002; energy -94211.179441
O1 0.00008 0.00065 0.00169
O2 -0.00030 0.00060 0.00033
O3 -0.00035 0.00068 0.00078
O4 -0.00243 -0.00016 0.00166
O5 0.03548 -0.03418 0.02420
O6 0.00827 0.00673 0.02123
O7 -0.00005 -0.00055 -0.00086
O8 -0.01184 0.02022 0.00360
O9 0.00026 -0.00041 -0.00077
O10 -0.00074 0.00093 0.00229
O11 -0.00036 -0.00123 -0.00047
O12 -0.00022 -0.00046 -0.00100
O13 0.00043 -0.00016 0.00221
O14 -0.00355 -0.00037 -0.00184
O15 -0.16243 0.02977 -0.06530
O16 -0.01038 0.01364 -0.02253
O17 -0.00140 0.00139 -0.00020
O18 0.00006 0.00051 -0.00063
O19 0.00186 0.00030 -0.00064
O20 0.00010 -0.00038 0.00058
O21 0.00138 -0.00055 -0.00069
O22 0.00035 -0.00024 0.00195
O23 0.00064 -0.00061 -0.00098
O24 -0.00039 -0.00030 -0.00020
O25 0.00135 -0.00111 -0.00048
O26 0.00034 0.00087 0.00122
O27 -0.00013 -0.00129 -0.00237
O28 -0.00084 0.00019 -0.00302
O29 -0.00482 0.00383 -0.00900
O30 -0.00174 0.00091 0.00190
O31 -0.00007 -0.00058 0.00021
O32 -0.00019 -0.00009 -0.00066
P1 0.01029 -0.00193 -0.00760
P2 -0.00043 0.00037 0.00030
P3 0.10287 -0.07474 0.03944
P4 -0.00051 -0.00076 -0.00124
P5 0.00020 -0.00048 -0.00139
P6 0.00043 0.00176 -0.00040
P7 -0.00021 0.00072 -0.00099
P8 0.00227 -0.00096 0.00207
Ca1 0.00037 -0.00024 0.00018
Ca2 0.00378 -0.00002 0.00432
Cu1 0.04450 0.04247 0.00423
Cu2 -0.01355 -0.00693 0.00427
Cu3 0.00142 0.00080 0.00297
Cu4 0.00115 -0.00019 -0.00035
Cu5 0.00034 0.00004 0.00012
Cu6 0.00021 0.00049 -0.00291
Cu7 -0.00014 -0.00003 -0.00048
Cu8 0.00021 -0.00054 0.00050
Cu9 -0.00015 -0.00095 0.00353
Cu10 -0.00141 0.00257 0.00118

O15 moved by -0.01500 -0.00002 -0.00002; energy -94211.179498
O1 0.00007 0.00064 0.00167
O2 -0.00029 0.00063 0.00022
O3 -0.00036 0.00066 0.00075
O4 -0.00105 0.00259 -0.00111
O5 -0.03463 0.03598 -0.02301
O6 -0.00828 -0.00575 -0.01820
O7 -0.00005 -0.00066 -0.00088
O8 0.01234 -0.02045 -0.00328
O9 0.00028 -0.00048 -0.00068
O10 -0.00016 -0.00067 -0.00231
O11 -0.00022 -0.00134 -0.00062
O12 0.00001 -0.00059 -0.00062
O13 0.00043 -0.00013 0.00216
O14 0.00238 0.00280 0.00267
O15 0.15830 -0.02970 0.06466
O16 0.00878 -0.01064 0.01998
O17 0.00124 -0.00111 -0.00034
O18 -0.00017 0.00010 0.00176
O19 -0.00190 -0.00096 0.00076
O20 0.00013 -0.00040 0.00061
O21 0.00138 -0.00055 -0.00071
O22 0.00036 -0.00025 0.00193
O23 0.00052 -0.00085 -0.00120
O24 -0.00040 -0.00031 -0.00022
O25 0.00081 -0.00040 -0.00212
O26 0.00033 0.00085 0.00119
O27 -0.00005 -0.00132 -0.00251
O28 -0.00073 0.00046 -0.00333
O29 0.00445 -0.00396 0.00862
O30 -0.00173 0.00089 0.00188
O31 -0.00007 -0.00057 0.00018
O32 -0.00018 -0.00008 -0.00070
P1 -0.00484 -0.00510 0.00670
P2 -0.00075 0.00087 0.00020
P3 -0.09980 0.06901 -0.03863
P4 -0.00052 -0.00076 -0.00113
P5 0.00019 -0.00041 -0.00134
P6 -0.00011 0.00179 0.00067
P7 -0.00022 0.00072 -0.00092
P8 -0.00200 0.00270 -0.00081
Ca1 0.00033 -0.00042 0.00073
Ca2 -0.00414 -0.00108 -0.00190
Cu1 -0.04349 -0.03871 -0.00503
Cu2 0.01113 0.00502 -0.00657
Cu3 0.00149 0.00076 -0.00072
Cu4 0.00121 -0.00018 -0.00032
Cu5 0.00034 0.00003 0.00013
Cu6 0.00022 0.00049 -0.00287
Cu7 -0.00013 -0.00003 -0.00046
Cu8 0.00013 -0.00046 0.00015
Cu9 -0.00014 -0.00097 0.00361
Cu10 -0.00040 0.00231 0.00130

O15 moved by -0.00535 0.01401 -0.00004; energy -94211.177029
O1 -0.00015 0.00055 0.00103
O2 -0.00011 0.00061 -0.00087
O3 -0.00042 0.00056 0.00014
O4 -0.00278 -0.00184 0.00070
O5 -0.03139 0.02732 -0.01756
O6 0.00737 0.00012 0.01726
O7 -0.00011 -0.00061 -0.00147
O8 0.00950 0.09048 0.00659
O9 0.00054 -0.00043 -0.00212
O10 0.00072 0.00251 0.00062
O11 -0.00058 -0.00138 -0.00125
O12 -0.00058 0.00021 -0.00227
O13 0.00027 0.00024 0.00114
O14 0.00005 0.00292 0.00503
O15 0.07785 -0.48563 0.16584
O16 0.00358 0.00874 -0.02934
O17 -0.00128 0.00096 -0.00002
O18 0.00000 0.00161 -0.00287
O19 -0.00121 0.00205 0.00191
O20 -0.00008 0.00007 -0.00058
O21 0.00118 -0.00066 -0.00133
O22 0.00059 -0.00024 0.00074
O23 0.00063 -0.00071 -0.00157
O24 -0.00047 -0.00043 -0.00083
O25 0.00117 -0.00118 -0.00113
O26 0.00027 0.00076 0.00060
O27 -0.00030 -0.00136 -0.00291
O28 -0.00099 0.00049 -0.00395
O29 0.00297 0.01142 -0.02076
O30 -0.00195 0.00081 0.00126
O31 -0.00022 -0.00017 -0.00087
O32 0.00004 -0.00010 -0.00186
P1 0.00403 -0.00400 -0.00747
P2 -0.00041 -0.00009 0.00242
P3 -0.09406 0.30564 -0.12192
P4 -0.00042 -0.00104 0.00066
P5 0.00019 -0.00079 0.00053
P6 0.00047 0.00136 0.00134
P7 -0.00022 0.00047 0.00093
P8 0.00411 -0.00782 0.00373
Ca1 0.00043 -0.00030 0.00178
Ca2 -0.00056 0.01185 0.00700
Cu1 0.01517 0.02261 -0.00906
Cu2 0.00294 0.01313 -0.00659
Cu3 0.00311 -0.00082 0.00802
Cu4 0.00124 0.00009 0.00044
Cu5 0.00048 0.00001 0.00147
Cu6 0.00036 0.00047 -0.00162
Cu7 -0.00002 0.00019 0.00022
Cu8 0.00040 -0.00057 0.00192
Cu9 -0.00001 -0.00095 0.00478
Cu10 -0.00137 0.00285 0.00212

O15 moved by 0.00535 -0.01401 0.00004; energy -94211.176794
O1 0.00030 0.00074 0.00234
O2 -0.00048 0.00061 0.00143
O3 -0.00029 0.00079 0.00139
O4 -0.00069 0.00428 -0.00014
O5 0.03249 -0.02483 0.01877
O6 -0.00748 0.00047 -0.01461
O7 0.00001 -0.00060 -0.00026
O8 -0.00985 -0.09448 -0.00657
O9 -0.00001 -0.00046 0.00069
O10 -0.00165 -0.00228 -0.00066
O11 0.00000 -0.00118 0.00016
O12 0.00037 -0.00127 0.00067
O13 0.00059 -0.00053 0.00324
O14 -0.00126 -0.00051 -0.00420
O15 -0.09378 0.52192 -0.18443
O16 -0.00548 -0.00575 0.02716
O17 0.00112 -0.00062 -0.00053
O18 -0.00012 -0.00096 0.00398
O19 0.00118 -0.00258 -0.00171
O20 0.00032 -0.00085 0.00179
O21 0.00158 -0.00044 -0.00006
O22 0.00013 -0.00024 0.00316
O23 0.00054 -0.00074 -0.00059
O24 -0.00032 -0.00018 0.00043
O25 0.00100 -0.00035 -0.00141
O26 0.00040 0.00097 0.00182
O27 0.00012 -0.00125 -0.00196
O28 -0.00057 0.00015 -0.00237
O29 -0.00323 -0.01151 0.02008
O30 -0.00152 0.00099 0.00252
O31 0.00008 -0.00099 0.00128
O32 -0.00041 -0.00007 0.00051
P1 0.00141 -0.00305 0.00659
P2 -0.00077 0.00133 -0.00195
P3 0.10859 -0.34379 0.14135
P4 -0.00061 -0.00047 -0.00306
P5 0.00019 -0.00010 -0.00329
P6 -0.00013 0.00220 -0.00112
P7 -0.00021 0.00096 -0.00287
P8 -0.00380 0.00934 -0.00244
Ca1 0.00027 -0.00036 -0.00088
Ca2 0.00007 -0.01293 -0.00476
Cu1 -0.01281 -0.01919 0.00811
Cu2 -0.00538 -0.01508 0.00450
Cu3 -0.00024 0.00239 -0.00584
Cu4 0.00112 -0.00046 -0.00112
Cu5 0.00019 0.00006 -0.00124
Cu6 0.00007 0.00051 -0.00418
Cu7 -0.00026 -0.00025 -0.00117
Cu8 -0.00007 -0.00043 -0.00128
Cu9 -0.00028 -0.00097 0.00233
Cu10 -0.00046 0.00205 0.00036

O15 moved by -0.00023 -0.00091 0.01497; energy -94211.178583
O1 0.00109 0.00108 0.00461
O2 -0.00113 0.00060 0.00540
O3 -0.00002 0.00120 0.00353
O4 -0.00021 0.00247 0.00154
O5 0.00932 -0.01853 -0.01530
O6 0.01394 0.01065 0.00393
O7 0.00018 -0.00021 0.00249
O8 0.00129 0.00218 -0.02778
O9 -0.00100 -0.00029 0.00525
O10 -0.00127 -0.00115 0.00276
O11 0.00085 -0.00056 0.00265
O12 0.00131 -0.00238 0.00530
O13 0.00115 -0.00185 0.00680
O14 0.00197 0.00247 0.00314
O15 -0.06669 0.19937 -0.26800
O16 -0.00527 -0.04492 0.04656
O17 -0.00082 0.00370 0.00127
O18 -0.00079 0.00075 0.00551
O19 0.00069 0.00200 0.00062
O20 0.00076 -0.00219 0.00530
O21 0.00226 -0.00007 0.00209
O22 -0.00065 -0.00017 0.00716
O23 0.00091 0.00010 0.00186
O24 -0.00008 0.00025 0.00256
O25 0.00078 -0.00256 0.00708
O26 0.00067 0.00145 0.00396
O27 0.00056 -0.00078 0.00041
O28 -0.00023 -0.00173 0.00197
O29 -0.00675 -0.01613 0.01185
O30 -0.00085 0.00139 0.00467
O31 0.00059 -0.00238 0.00494
O32 -0.00118 -0.00002 0.00457
P1 -0.00131 -0.00300 -0.00186
P2 -0.00109 0.00207 -0.00953
P3 0.04997 -0.14331 0.16602
P4 -0.00095 0.00048 -0.00944
P5 0.00025 0.00053 -0.00972
P6 0.00096 0.00261 -0.00951
P7 -0.00016 0.00178 -0.00933
P8 -0.00019 -0.00280 -0.00250
Ca1 0.00005 -0.00029 -0.00592
Ca2 0.00179 0.01072 0.04586
Cu1 -0.00077 0.00158 0.03453
Cu2 0.00558 -0.00351 0.00371
Cu3 -0.00173 0.00018 -0.01081
Cu4 0.00085 -0.00135 -0.00377
Cu5 -0.00029 0.00018 -0.00577
Cu6 -0.00040 0.00058 -0.00848
Cu7 -0.00069 -0.00097 -0.00350
Cu8 -0.00044 -0.00038 -0.00519
Cu9 -0.00083 -0.00085 -0.00208
Cu10 -0.00199 0.00203 -0.00143

O15 moved by 0.00023 0.00091 -0.01497; energy -94211.178572
O1 -0.00093 0.00021 -0.00126
O2 0.00054 0.00064 -0.00486
O3 -0.00068 0.00015 -0.00200
O4 -0.00324 -0.00001 -0.00107
O5 -0.00920 0.02152 0.01546
O6 -0.01365 -0.00963 -0.00116
O7 -0.00028 -0.00101 -0.00425
O8 -0.00088 -0.00267 0.02821
O9 0.00153 -0.00059 -0.00674
O10 0.00031 0.00136 -0.00283
O11 -0.00143 -0.00201 -0.00376
O12 -0.00153 0.00135 -0.00696
O13 -0.00028 0.00157 -0.00246
O14 -0.00316 -0.00005 -0.00236
O15 0.06152 -0.18634 0.27037
O16 0.00305 0.04608 -0.04711
O17 0.00073 -0.00350 -0.00180
O18 0.00068 -0.00014 -0.00436
O19 -0.00074 -0.00264 -0.00041
O20 -0.00053 0.00142 -0.00413
O21 0.00049 -0.00103 -0.00350
O22 0.00136 -0.00032 -0.00331
O23 0.00023 -0.00157 -0.00406
O24 -0.00072 -0.00087 -0.00298
O25 0.00138 0.00110 -0.00982
O26 0.00000 0.00028 -0.00156
O27 -0.00075 -0.00183 -0.00531
O28 -0.00134 0.00240 -0.00835
O29 0.00664 0.01644 -0.01253
O30 -0.00262 0.00040 -0.00091
O31 -0.00073 0.00124 -0.00456
O32 0.00082 -0.00015 -0.00596
P1 0.00678 -0.00406 0.00115
P2 -0.00008 -0.00084 0.01007
P3 -0.04309 0.12969 -0.16444
P4 -0.00008 -0.00201 0.00708
P5 0.00014 -0.00144 0.00703
P6 -0.00066 0.00095 0.00989
P7 -0.00027 -0.00034 0.00746
P8 0.00041 0.00466 0.00363
Ca1 0.00065 -0.00037 0.00689
Ca2 -0.00256 -0.01326 -0.04757
Cu1 0.00033 -0.00102 -0.03567
Cu2 -0.00797 0.00154 -0.00563
Cu3 0.00457 0.00135 0.01296
Cu4 0.00151 0.00099 0.00313
Cu5 0.00096 -0.00010 0.00606
Cu6 0.00084 0.00040 0.00273
Cu7 0.00042 0.00092 0.00258
Cu8 0.00079 -0.00063 0.00585
Cu9 0.00054 -0.00107 0.00924
Cu10 0.00020 0.00285 0.00391

O16 moved by 0.01500 0.00002 0.00002; energy -94211.178529
O1 -0.00017 0.00054 0.00098
O2 -0.00007 0.00055 -0.00087
O3 -0.00045 0.00055 0.00011
O4 0.00637 0.01266 0.01475
O5 0.07991 0.00667 -0.02436
O6 0.00344 0.01064 0.00564
O7 -0.00006 -0.00057 -0.00165
O8 -0.00515 0.00285 -0.00305
O9 0.00064 -0.00056 -0.00196
O10 0.00073 0.00714 -0.00640
O11 -0.00084 -0.00114 -0.00154
O12 -0.00282 0.00033 -0.00302
O13 0.00026 0.00026 0.00110
O14 -0.00375 -0.01279 -0.00178
O15 -0.01153 0.00238 -0.00395
O16 -0.28486 0.05068 0.15707
O17 -0.00014 -0.00027 -0.00109
O18 0.00027 0.00010 -0.00064
O19 -0.00020 -0.00067 -0.00118
O20 -0.00004 0.00003 -0.00051
O21 0.00117 -0.00066 -0.00135
O22 0.00059 -0.00026 0.00071
O23 0.00049 -0.00087 -0.00174
O24 -0.00047 -0.00044 -0.00086
O25 0.00129 -0.00071 -0.00259
O26 0.00026 0.00073 0.00056
O27 -0.00033 -0.00141 -0.00315
O28 -0.00095 0.00074 -0.00427
O29 -0.00009 -0.00025 -0.00080
O30 -0.00194 0.00078 0.00124
O31 -0.00022 -0.00015 -0.00090
O32 0.00005 -0.00010 -0.00191
P1 0.00348 -0.01365 -0.00133
P2 -0.00114 -0.00003 0.00260
P3 0.13689 -0.00633 -0.14237
P4 -0.00039 -0.00107 0.00076
P5 0.00018 -0.00068 0.00059
P6 0.00025 0.00149 0.00212
P7 -0.00023 0.00048 0.00100
P8 -0.00006 0.00176 0.00274
Ca1 0.00046 -0.00073 0.00138
Ca2 -0.00041 -0.00105 0.00305
Cu1 -0.00191 0.00325 -0.00472
Cu2 0.05731 -0.05772 -0.00731
Cu3 0.02243 -0.00448 0.01958
Cu4 0.00131 0.00017 0.00056
Cu5 0.00048 0.00000 0.00147
Cu6 0.00036 0.00047 -0.00158
Cu7 -0.00001 0.00019 0.00024
Cu8 0.00030 -0.00053 0.00167
Cu9 0.00000 -0.00098 0.00488
Cu10 -0.00076 0.00269 0.00204

O16 moved by -0.01500 -0.00002 -0.00002; energy -94211.178545
O1 0.00032 0.00075 0.00239
O2 -0.00053 0.00068 0.00143
O3 -0.00026 0.00079 0.00143
O4 -0.00989 -0.01012 -0.01391
O5 -0.07844 -0.00393 0.02328
O6 -0.00349 -0.00969 -0.00286
O7 -0.00004 -0.00065 -0.00009
O8 0.00519 -0.00375 0.00377
O9 -0.00012 -0.00033 0.00051
O10 -0.00158 -0.00698 0.00651
O11 0.00026 -0.00143 0.00045
O12 0.00262 -0.00138 0.00147
O13 0.00060 -0.00055 0.00327
O14 0.00267 0.01505 0.00256
O15 0.00765 0.00008 0.00456
O16 0.28519 -0.05318 -0.14941
O17 -0.00001 0.00056 0.00057
O18 -0.00038 0.00053 0.00178
O19 0.00015 0.00006 0.00137
O20 0.00027 -0.00081 0.00172
O21 0.00159 -0.00043 -0.00004
O22 0.00012 -0.00022 0.00317
O23 0.00067 -0.00059 -0.00043
O24 -0.00032 -0.00017 0.00045
O25 0.00087 -0.00079 -0.00002
O26 0.00041 0.00100 0.00186
O27 0.00015 -0.00120 -0.00172
O28 -0.00062 -0.00010 -0.00206
O29 -0.00029 0.00016 0.00040
O30 -0.00153 0.00101 0.00254
O31 0.00009 -0.00099 0.00130
O32 -0.00042 -0.00007 0.00055
P1 0.00207 0.00669 0.00033
P2 -0.00004 0.00127 -0.00211
P3 -0.13050 0.00135 0.13401
P4 -0.00065 -0.00044 -0.00315
P5 0.00020 -0.00021 -0.00334
P6 0.00006 0.00207 -0.00186
P7 -0.00020 0.00095 -0.00293
P8 0.00036 -0.00008 -0.00151
Ca1 0.00024 0.00007 -0.00047
Ca2 -0.00003 -0.00018 -0.00091
Cu1 0.00206 -0.00226 0.00411
Cu2 -0.06411 0.06071 0.00473
Cu3 -0.02015 0.00619 -0.01748
Cu4 0.00105 -0.00054 -0.00123
Cu5 0.00020 0.00006 -0.00123
Cu6 0.00007 0.00051 -0.00421
Cu7 -0.00027 -0.00025 -0.00119
Cu8 0.00003 -0.00047 -0.00104
Cu9 -0.00029 -0.00094 0.00224
Cu10 -0.00105 0.00219 0.00043

O16 moved by -0.00535 0.01401 -0.00004; energy -94211.179012
O1 0.00011 0.00066 0.00180
O2 -0.00034 0.00058 0.00051
O3 -0.00033 0.00070 0.00087
O4 0.00124 -0.00080 0.00513
O5 -0.04210 -0.01724 0.01262
O6 0.00802 0.01569 0.00274
O7 0.00000 -0.00029 -0.00046
O8 -0.00137 -0.00249 0.03214
O9 0.00015 -0.00027 -0.00068
O10 0.00625 0.00335 -0.00054
O11 -0.00013 -0.00121 -0.00034
O12 0.00106 -0.00179 0.00030
O13 0.00045 -0.00021 0.00235
O14 -0.00125 0.03216 0.01028
O15 0.01311 0.01247 -0.04039
O16 0.15399 -0.18186 -0.02166
O17 -0.00043 0.00008 0.00051
O18 -0.00021 0.00043 0.00052
O19 -0.00008 -0.00048 0.00047
O20 0.00013 -0.00044 0.00074
O21 0.00141 -0.00053 -0.00061
O22 0.00032 -0.00024 0.00210
O23 0.00061 -0.00072 -0.00100
O24 -0.00038 -0.00029 -0.00012
O25 0.00099 -0.00061 -0.00132
O26 0.00034 0.00088 0.00130
O27 -0.00003 -0.00130 -0.00233
O28 -0.00076 0.00027 -0.00305
O29 0.00022 0.00165 -0.00122
O30 -0.00171 0.00091 0.00197
O31 -0.00005 -0.00062 0.00034
O32 -0.00021 -0.00008 -0.00052
P1 -0.00563 -0.00478 -0.00505
P2 -0.00001 -0.00036 0.00030
P3 -0.04038 0.06019 0.02566
P4 -0.00053 -0.00072 -0.00151
P5 0.00019 -0.00042 -0.00163
P6 0.00006 0.00186 -0.00007
P7 -0.00021 0.00074 -0.00122
P8 0.00114 0.00036 0.00020
Ca1 0.00045 -0.00042 -0.00029
Ca2 0.00024 0.00237 0.00224
Cu1 -0.00630 -0.00869 -0.00095
Cu2 -0.07630 0.08020 -0.00412
Cu3 -0.01227 0.01025 -0.01646
Cu4 0.00110 -0.00022 -0.00048
Cu5 0.00033 0.00005 -0.00001
Cu6 0.00020 0.00050 -0.00307
Cu7 -0.00015 -0.00006 -0.00056
Cu8 0.00016 -0.00050 0.00014
Cu9 -0.00016 -0.00095 0.00339
Cu10 -0.00101 0.00226 0.00103

O16 moved by 0.00535 -0.01401 0.00004; energy -94211.179015
O1 0.00005 0.00063 0.00159
O2 -0.00026 0.00065 0.00007
O3 -0.00038 0.00065 0.00068
O4 -0.00470 0.00311 -0.00466
O5 0.04230 0.02040 -0.01218
O6 -0.00841 -0.01521 -0.00008
O7 -0.00010 -0.00093 -0.00126
O8 0.00134 0.00170 -0.03202
O9 0.00037 -0.00062 -0.00073
O10 -0.00716 -0.00315 0.00051
O11 -0.00044 -0.00136 -0.00074
O12 -0.00124 0.00073 -0.00177
O13 0.00042 -0.00008 0.00205
O14 0.00016 -0.02935 -0.00914
O15 -0.01660 -0.00985 0.04019
O16 -0.14637 0.17726 0.01822
O17 0.00029 0.00021 -0.00101
O18 0.00008 0.00021 0.00066
O19 0.00003 -0.00012 -0.00025
O20 0.00010 -0.00035 0.00049
O21 0.00136 -0.00056 -0.00077
O22 0.00038 -0.00024 0.00182
O23 0.00055 -0.00073 -0.00115
O24 -0.00040 -0.00032 -0.00027
O25 0.00116 -0.00089 -0.00125
O26 0.00033 0.00085 0.00114
O27 -0.00015 -0.00131 -0.00253
O28 -0.00080 0.00036 -0.00326
O29 -0.00059 -0.00174 0.00086
O30 -0.00176 0.00089 0.00182
O31 -0.00008 -0.00053 0.00009
O32 -0.00016 -0.00009 -0.00080
P1 0.01094 -0.00229 0.00417
P2 -0.00118 0.00165 0.00012
P3 0.04342 -0.06461 -0.02286
P4 -0.00051 -0.00079 -0.00092
P5 0.00019 -0.00046 -0.00116
P6 0.00026 0.00170 0.00028
P7 -0.00022 0.00070 -0.00076
P8 -0.00084 0.00131 0.00096
Ca1 0.00024 -0.00025 0.00119
Ca2 -0.00067 -0.00360 -0.00014
Cu1 0.00651 0.00954 0.00033
Cu2 0.06666 -0.07633 0.00134
Cu3 0.01488 -0.00826 0.01873
Cu4 0.00126 -0.00015 -0.00021
Cu5 0.00034 0.00002 0.00021
Cu6 0.00023 0.00049 -0.00275
Cu7 -0.00012 -0.00001 -0.00040
Cu8 0.00017 -0.00050 0.00046
Cu9 -0.00013 -0.00096 0.00370
Cu10 -0.00080 0.00262 0.00142

O16 moved by -0.00023 -0.00091 0.01497; energy -94211.176337
O1 0.00129 0.00117 0.00522
O2 -0.00129 0.00063 0.00637
O3 0.00000 0.00127 0.00415
O4 0.01790 0.02604 0.00351
O5 -0.02128 -0.00078 -0.00931
O6 0.00414 0.00146 -0.03537
O7 0.00024 -0.00091 0.00222
O8 -0.01369 0.01700 0.03942
O9 -0.00117 -0.00067 0.00711
O10 -0.01775 -0.01663 -0.00096
O11 0.00151 -0.00098 0.00315
O12 0.00292 -0.00747 0.00582
O13 0.00131 -0.00219 0.00784
O14 -0.00133 0.00244 -0.01245
O15 -0.02335 -0.03688 0.04640
O16 0.14200 0.04761 -0.56902
O17 0.00022 0.00145 0.00454
O18 -0.00163 0.00074 0.00730
O19 0.00020 0.00033 0.00352
O20 0.00094 -0.00263 0.00648
O21 0.00248 0.00004 0.00275
O22 -0.00088 -0.00016 0.00842
O23 0.00101 -0.00005 0.00234
O24 0.00000 0.00038 0.00321
O25 0.00004 -0.00088 0.00532
O26 0.00073 0.00156 0.00463
O27 0.00112 -0.00077 0.00116
O28 0.00007 -0.00181 0.00259
O29 -0.00026 -0.00264 0.00593
O30 -0.00064 0.00149 0.00534
O31 0.00076 -0.00281 0.00606
O32 -0.00142 0.00000 0.00580
P1 0.00061 -0.00672 0.04395
P2 -0.00185 0.00555 -0.01132
P3 -0.12333 -0.01818 0.35506
P4 -0.00104 0.00081 -0.01120
P5 0.00025 0.00085 -0.01172
P6 -0.00027 0.00333 -0.01017
P7 -0.00015 0.00204 -0.01131
P8 0.00138 0.00073 -0.01019
Ca1 -0.00017 -0.00063 -0.00585
Ca2 -0.00092 -0.00006 -0.00960
Cu1 -0.00118 0.00165 0.01706
Cu2 0.01517 -0.00529 0.04464
Cu3 0.02136 -0.00700 0.08029
Cu4 0.00092 -0.00171 -0.00451
Cu5 -0.00047 0.00018 -0.00733
Cu6 -0.00056 0.00060 -0.00980
Cu7 -0.00082 -0.00119 -0.00423
Cu8 -0.00056 -0.00034 -0.00684
Cu9 -0.00093 -0.00085 -0.00336
Cu10 -0.00166 0.00090 -0.00306

O16 moved by 0.00023 0.00091 -0.01497; energy -94211.176251
O1 -0.00115 0.00012 -0.00188
O2 0.00070 0.00060 -0.00585
O3 -0.00071 0.00007 -0.00263
O4 -0.02103 -0.02337 -0.00298
O5 0.02186 0.00385 0.01018
O6 -0.00414 -0.00048 0.03808
O7 -0.00034 -0.00032 -0.00398
O8 0.01436 -0.01881 -0.04045
O9 0.00171 -0.00023 -0.00858
O10 0.01651 0.01661 0.00110
O11 -0.00208 -0.00160 -0.00425
O12 -0.00306 0.00637 -0.00731
O13 -0.00045 0.00192 -0.00350
O14 0.00000 -0.00010 0.01299
O15 0.02027 0.04103 -0.04750
O16 -0.16841 -0.04343 0.59090
O17 -0.00036 -0.00116 -0.00510
O18 0.00152 -0.00012 -0.00619
O19 -0.00024 -0.00093 -0.00333
O20 -0.00071 0.00186 -0.00531
O21 0.00027 -0.00114 -0.00416
O22 0.00160 -0.00033 -0.00456
O23 0.00015 -0.00141 -0.00453
O24 -0.00079 -0.00100 -0.00363
O25 0.00212 -0.00062 -0.00796
O26 -0.00007 0.00017 -0.00223
O27 -0.00130 -0.00184 -0.00606
O28 -0.00164 0.00247 -0.00896
O29 -0.00011 0.00259 -0.00639
O30 -0.00284 0.00030 -0.00158
O31 -0.00090 0.00167 -0.00569
O32 0.00106 -0.00017 -0.00719
P1 0.00509 -0.00024 -0.04460
P2 0.00067 -0.00426 0.01185
P3 0.14821 0.01308 -0.38509
P4 0.00001 -0.00233 0.00887
P5 0.00013 -0.00174 0.00903
P6 0.00058 0.00022 0.01049
P7 -0.00028 -0.00061 0.00944
P8 -0.00111 0.00092 0.01148
Ca1 0.00087 -0.00004 0.00682
Ca2 0.00050 -0.00118 0.01182
Cu1 0.00141 -0.00083 -0.01804
Cu2 -0.01695 0.00277 -0.04618
Cu3 -0.01646 0.00667 -0.06979
Cu4 0.00145 0.00135 0.00386
Cu5 0.00116 -0.00011 0.00760
Cu6 0.00099 0.00039 0.00405
Cu7 0.00055 0.00114 0.00331
Cu8 0.00090 -0.00066 0.00752
Cu9 0.00064 -0.00108 0.01053
Cu10 -0.00014 0.00400 0.00556

O17 moved by 0.01500 0.00002 0.00002; energy -94211.175839
O1 0.00033 0.00076 0.00243
O2 -0.00051 0.00060 0.00160
O3 -0.00027 0.00081 0.00147
O4 -0.00181 0.00088 0.00142
O5 -0.00056 0.00153 0.00140
O6 -0.00058 0.00042 0.00318
O7 0.00001 -0.00048 0.00001
O8 0.00092 -0.00057 -0.00354
O9 -0.00006 -0.00039 0.00080
O10 -0.00031 0.00033 0.00103
O11 -0.00002 -0.00107 0.00028
O12 0.00020 -0.00101 0.00075
O13 0.00061 -0.00058 0.00337
O14 -0.00044 0.00131 0.00107
O15 -0.00316 -0.00054 -0.00072
O16 -0.00095 0.00096 -0.00087
O17 -0.65305 -0.08563 -0.13369
O18 0.08806 -0.01163 -0.02120
O19 0.04624 0.03350 0.01775
O20 0.00004 -0.00036 0.00140
O21 0.00161 -0.00043 0.00002
O22 0.00010 -0.00013 0.00322
O23 0.00388 -0.00033 -0.00020
O24 -0.00030 -0.00016 0.00050
O25 -0.00356 -0.00599 -0.00538
O26 0.00042 0.00111 0.00212
O27 0.00093 0.00004 -0.00068
O28 -0.00162 -0.00105 -0.00166
O29 0.03802 -0.01456 0.02058
O30 -0.00158 0.00115 0.00264
O31 0.00010 -0.00104 0.00142
O32 -0.00046 -0.00008 0.00066
P1 0.00309 -0.00351 -0.00287
P2 -0.00068 0.00087 -0.00222
P3 0.00443 -0.00091 -0.00063
P4 -0.00063 -0.00044 -0.00330
P5 0.00023 -0.00089 -0.00365
P6 -0.00389 0.00577 -0.00311
P7 -0.00021 0.00099 -0.00311
P8 0.45639 0.06246 0.10137
Ca1 0.00027 -0.00032 -0.00129
Ca2 0.00902 -0.00859 0.00382
Cu1 -0.00046 0.00011 -0.00689
Cu2 -0.00165 -0.00115 -0.00193
Cu3 0.00131 0.00082 -0.00033
Cu4 0.00109 -0.00048 -0.00122
Cu5 0.00019 0.00007 -0.00139
Cu6 0.00006 0.00052 -0.00431
Cu7 -0.00030 -0.00027 -0.00126
Cu8 0.00120 -0.00260 0.00563
Cu9 -0.00024 -0.00079 0.00191
Cu10 0.01854 0.03097 0.02359

O17 moved by -0.01500 -0.00002 -0.00002; energy -94211.176098
O1 -0.00018 0.00053 0.00094
O2 -0.00008 0.00062 -0.00104
O3 -0.00044 0.00054 0.00007
O4 -0.00166 0.00155 -0.00085
O5 0.00065 0.00141 -0.00085
O6 0.00056 0.00037 -0.00036
O7 -0.00011 -0.00074 -0.00175
O8 -0.00065 -0.00038 0.00387
O9 0.00059 -0.00049 -0.00223
O10 -0.00063 -0.00010 -0.00105
O11 -0.00056 -0.00149 -0.00137
O12 -0.00041 -0.00004 -0.00236
O13 0.00025 0.00029 0.00101
O14 -0.00078 0.00108 -0.00031
O15 -0.00054 0.00303 0.00106
O16 -0.00082 0.00179 -0.00142
O17 0.60151 0.07991 0.12289
O18 -0.08700 0.01213 0.02099
O19 -0.04538 -0.03291 -0.01694
O20 0.00020 -0.00041 -0.00020
O21 0.00115 -0.00067 -0.00142
O22 0.00062 -0.00035 0.00067
O23 -0.00267 -0.00110 -0.00195
O24 -0.00048 -0.00045 -0.00091
O25 0.00561 0.00479 0.00291
O26 0.00025 0.00062 0.00030
O27 -0.00110 -0.00285 -0.00427
O28 0.00004 0.00167 -0.00467
O29 -0.03776 0.01398 -0.02013
O30 -0.00189 0.00065 0.00114
O31 -0.00024 -0.00011 -0.00101
O32 0.00009 -0.00009 -0.00201
P1 0.00244 -0.00356 0.00194
P2 -0.00049 0.00037 0.00269
P3 0.00021 -0.00424 0.00121
P4 -0.00041 -0.00107 0.00091
P5 0.00015 -0.00001 0.00090
P6 0.00423 -0.00211 0.00328
P7 -0.00022 0.00045 0.00118
P8 -0.40610 -0.05419 -0.08871
Ca1 0.00043 -0.00034 0.00219
Ca2 -0.00938 0.00759 -0.00140
Cu1 0.00066 0.00079 0.00602
Cu2 -0.00073 -0.00079 -0.00022
Cu3 0.00156 0.00075 0.00249
Cu4 0.00127 0.00011 0.00054
Cu5 0.00049 0.00000 0.00162
Cu6 0.00036 0.00046 -0.00148
Cu7 0.00003 0.00021 0.00032
Cu8 -0.00083 0.00155 -0.00487
Cu9 -0.00005 -0.00113 0.00520
Cu10 -0.02177 -0.02763 -0.02255

O17 moved by -0.00535 0.01401 -0.00004; energy -94211.179111
O1 0.00016 0.00068 0.00194
O2 -0.00037 0.00061 0.00072
O3 -0.00033 0.00072 0.00101
O4 -0.00166 0.00125 0.00055
O5 0.00036 0.00100 0.00084
O6 0.00033 0.00049 0.00109
O7 -0.00003 -0.00057 -0.00057
O8 -0.00119 -0.00281 0.00274
O9 0.00016 -0.00043 -0.00021
O10 -0.00038 0.00010 0.00022
O11 -0.00019 -0.00122 -0.00027
O12 0.00000 -0.00069 -0.00028
O13 0.00049 -0.00029 0.00259
O14 -0.00042 0.00125 0.00068
O15 -0.00020 0.00314 0.00400
O16 -0.00125 0.00131 -0.00004
O17 0.14826 -0.16735 -0.04822
O18 -0.02871 -0.01408 0.00438
O19 0.03826 0.01217 0.01474
O20 0.00027 -0.00063 0.00111
O21 0.00145 -0.00051 -0.00046
O22 0.00028 -0.00027 0.00240
O23 -0.00038 0.00031 0.00048
O24 -0.00037 -0.00026 0.00004
O25 -0.01312 0.03050 0.00975
O26 0.00039 0.00091 0.00130
O27 0.00100 -0.00207 -0.00519
O28 -0.00099 0.00066 -0.00318
O29 -0.03633 0.00371 -0.02993
O30 -0.00165 0.00089 0.00214
O31 -0.00001 -0.00073 0.00061
O32 -0.00026 -0.00008 -0.00023
P1 0.00217 -0.00351 -0.00090
P2 -0.00063 0.00071 -0.00060
P3 0.00203 -0.00187 -0.00261
P4 -0.00055 -0.00065 -0.00190
P5 0.00023 -0.00011 -0.00202
P6 0.00516 0.00058 -0.00059
P7 -0.00021 0.00081 -0.00168
P8 -0.11285 0.07077 -0.00519
Ca1 0.00032 -0.00033 -0.00012
Ca2 -0.01173 0.02224 0.01863
Cu1 -0.00058 0.00018 0.00651
Cu2 -0.00092 -0.00133 -0.00167
Cu3 0.00137 0.00085 0.00038
Cu4 0.00115 -0.00028 -0.00063
Cu5 0.00029 0.00004 -0.00039
Cu6 0.00016 0.00050 -0.00338
Cu7 -0.00018 -0.00011 -0.00074
Cu8 -0.00136 0.00036 -0.00113
Cu9 -0.00026 -0.00100 0.00311
Cu10 0.01282 0.04441 0.03022

O17 moved by 0.00535 -0.01401 0.00004; energy -94211.179129
O1 -0.00001 0.00061 0.00143
O2 -0.00023 0.00062 -0.00017
O3 -0.00038 0.00063 0.00053
O4 -0.00181 0.00118 0.00001
O5 -0.00025 0.00193 -0.00031
O6 -0.00035 0.00030 0.00172
O7 -0.00007 -0.00065 -0.00117
O8 0.00142 0.00184 -0.00235
O9 0.00038 -0.00046 -0.00124
O10 -0.00056 0.00014 -0.00025
O11 -0.00039 -0.00135 -0.00082
O12 -0.00022 -0.00036 -0.00134
O13 0.00037 0.00000 0.00179
O14 -0.00079 0.00114 0.00008
O15 -0.00345 -0.00062 -0.00358
O16 -0.00051 0.00144 -0.00223
O17 -0.14567 0.16384 0.04729
O18 0.02841 0.01502 -0.00337
O19 -0.03817 -0.01283 -0.01448
O20 -0.00003 -0.00015 0.00010
O21 0.00130 -0.00059 -0.00094
O22 0.00044 -0.00021 0.00149
O23 0.00153 -0.00182 -0.00272
O24 -0.00042 -0.00035 -0.00044
O25 0.01533 -0.03255 -0.01298
O26 0.00027 0.00081 0.00112
O27 -0.00119 -0.00055 0.00025
O28 -0.00057 0.00002 -0.00318
O29 0.03649 -0.00358 0.03007
O30 -0.00182 0.00090 0.00164
O31 -0.00013 -0.00042 -0.00021
O32 -0.00011 -0.00010 -0.00113
P1 0.00335 -0.00356 -0.00002
P2 -0.00055 0.00053 0.00108
P3 0.00256 -0.00327 0.00317
P4 -0.00048 -0.00087 -0.00048
P5 0.00016 -0.00077 -0.00072
P6 -0.00493 0.00293 0.00100
P7 -0.00022 0.00063 -0.00024
P8 0.11224 -0.06733 0.00654
Ca1 0.00037 -0.00033 0.00103
Ca2 0.01021 -0.02080 -0.01485
Cu1 0.00081 0.00072 -0.00722
Cu2 -0.00144 -0.00061 -0.00048
Cu3 0.00150 0.00071 0.00178
Cu4 0.00121 -0.00009 -0.00004
Cu5 0.00039 0.00002 0.00063
Cu6 0.00027 0.00049 -0.00241
Cu7 -0.00009 0.00006 -0.00020
Cu8 0.00172 -0.00134 0.00171
Cu9 -0.00003 -0.00093 0.00402
Cu10 -0.01591 -0.04001 -0.02891

O17 moved by -0.00023 -0.00091 0.01497; energy -94211.179508
O1 0.00082 0.00097 0.00385
O2 -0.00092 0.00058 0.00410
O3 -0.00012 0.00106 0.00281
O4 -0.00167 0.00052 0.00335
O5 0.00120 0.00226 0.00199
O6 -0.00105 0.00031 0.00488
O7 0.00013 -0.00023 0.00168
O8 -0.00096 0.00234 0.00979
O9 -0.00068 -0.00030 0.00369
O10 -0.00002 0.00052 0.00271
O11 0.00051 -0.00069 0.00184
O12 0.00081 -0.00199 0.00374
O13 0.00096 -0.00141 0.00562
O14 0.00007 0.00163 0.00238
O15 -0.00182 0.00152 0.00151
O16 -0.00169 0.00192 0.00363
O17 -0.11127 -0.08512 -0.16180
O18 -0.02152 0.00076 -0.01306
O19 0.02897 0.01846 -0.01500
O20 0.00053 -0.00145 0.00378
O21 0.00204 -0.00019 0.00137
O22 -0.00040 -0.00014 0.00579
O23 0.00268 -0.00301 0.00119
O24 -0.00015 0.00011 0.00185
O25 -0.00384 0.01147 -0.00962
O26 0.00058 0.00133 0.00332
O27 0.00115 -0.00395 -0.00458
O28 -0.00089 0.00013 -0.00147
O29 0.03228 -0.00684 -0.00455
O30 -0.00114 0.00130 0.00402
O31 0.00043 -0.00192 0.00372
O32 -0.00094 -0.00004 0.00316
P1 0.00249 -0.00354 -0.00651
P2 -0.00089 0.00139 -0.00690
P3 0.00046 -0.00625 -0.00661
P4 -0.00083 0.00017 -0.00729
P5 0.00030 0.00002 -0.00758
P6 -0.00324 0.00713 -0.00086
P7 -0.00020 0.00151 -0.00716
P8 0.06233 0.01309 0.12569
Ca1 0.00013 -0.00032 -0.00454
Ca2 -0.00444 0.01602 0.02904
Cu1 0.00219 0.00119 -0.00513
Cu2 -0.00131 -0.00164 -0.00326
Cu3 0.00099 0.00120 -0.00354
Cu4 0.00092 -0.00104 -0.00288
Cu5 -0.00011 0.00013 -0.00424
Cu6 -0.00025 0.00056 -0.00703
Cu7 -0.00056 -0.00074 -0.00275
Cu8 0.00013 -0.00040 -0.00368
Cu9 -0.00048 -0.00077 -0.00069
Cu10 0.01830 0.03240 0.05025

O17 moved by 0.00023 0.00091 -0.01497; energy -94211.179506
O1 -0.00067 0.00032 -0.00050
O2 0.00033 0.00064 -0.00355
O3 -0.00060 0.00028 -0.00128
O4 -0.00180 0.00192 -0.00280
O5 -0.00109 0.00068 -0.00146
O6 0.00103 0.00048 -0.00209
O7 -0.00023 -0.00099 -0.00342
O8 0.00111 -0.00323 -0.00915
O9 0.00121 -0.00058 -0.00515
O10 -0.00093 -0.00029 -0.00274
O11 -0.00109 -0.00188 -0.00294
O12 -0.00103 0.00093 -0.00538
O13 -0.00010 0.00112 -0.00125
O14 -0.00128 0.00076 -0.00163
O15 -0.00185 0.00103 -0.00119
O16 -0.00007 0.00086 -0.00589
O17 0.11411 0.08724 0.16351
O18 0.02163 -0.00013 0.01430
O19 -0.02905 -0.01882 0.01479
O20 -0.00030 0.00069 -0.00259
O21 0.00071 -0.00091 -0.00278
O22 0.00111 -0.00034 -0.00192
O23 -0.00157 0.00159 -0.00338
O24 -0.00064 -0.00072 -0.00226
O25 0.00596 -0.01298 0.00720
O26 0.00009 0.00039 -0.00092
O27 -0.00141 0.00131 -0.00034
O28 -0.00066 0.00051 -0.00488
O29 -0.03211 0.00650 0.00409
O30 -0.00233 0.00050 -0.00025
O31 -0.00056 0.00077 -0.00332
O32 0.00058 -0.00014 -0.00454
P1 0.00303 -0.00352 0.00562
P2 -0.00028 -0.00015 0.00741
P3 0.00410 0.00098 0.00718
P4 -0.00020 -0.00168 0.00494
P5 0.00009 -0.00091 0.00486
P6 0.00365 -0.00361 0.00101
P7 -0.00023 -0.00007 0.00526
P8 -0.06409 -0.01180 -0.12603
Ca1 0.00057 -0.00034 0.00547
Ca2 0.00383 -0.01679 -0.02694
Cu1 -0.00198 -0.00028 0.00445
Cu2 -0.00106 -0.00030 0.00114
Cu3 0.00189 0.00036 0.00572
Cu4 0.00144 0.00068 0.00222
Cu5 0.00079 -0.00007 0.00450
Cu6 0.00067 0.00042 0.00127
Cu7 0.00029 0.00069 0.00182
Cu8 0.00018 -0.00058 0.00429
Cu9 0.00019 -0.00116 0.00783
Cu10 -0.02138 -0.02938 -0.04831

O18 moved by 0.01500 0.00002 0.00002; energy -94211.178470
O1 -0.00022 0.00051 0.00081
O2 -0.00005 0.00062 -0.00125
O3 -0.00045 0.00052 -0.00005
O4 -0.00174 0.00150 -0.00096
O5 -0.00012 0.00134 -0.00069
O6 0.00040 0.00038 -0.00001
O7 -0.00012 -0.00076 -0.00189
O8 -0.00007 -0.00082 -0.00132
O9 0.00064 -0.00050 -0.00249
O10 -0.00066 -0.00005 -0.00112
O11 -0.00061 -0.00152 -0.00150
O12 -0.00047 0.00005 -0.00263
O13 0.00023 0.00036 0.00082
O14 -0.00088 0.00103 -0.00043
O15 -0.00172 0.00137 -0.00055
O16 -0.00056 0.00135 -0.00271
O17 0.08675 0.00296 -0.01957
O18 -0.29417 0.08620 0.16939
O19 -0.00273 -0.00488 -0.01153
O20 -0.00250 0.00062 -0.00115
O21 0.00110 -0.00069 -0.00155
O22 0.00073 -0.00036 0.00052
O23 0.00315 0.00593 -0.00692
O24 -0.00051 -0.00047 -0.00104
O25 0.00743 0.00993 0.00283
O26 0.00039 0.00076 0.00043
O27 -0.00151 -0.01581 -0.00469
O28 0.00048 0.00523 0.00359
O29 -0.00698 -0.00130 0.00008
O30 -0.00228 0.00125 0.00083
O31 -0.00027 -0.00004 -0.00120
O32 0.00012 -0.00019 -0.00217
P1 0.00283 -0.00354 0.00201
P2 -0.00047 0.00032 0.00311
P3 0.00211 -0.00221 0.00284
P4 -0.00039 -0.00112 0.00126
P5 -0.00049 -0.00124 0.00137
P6 0.00133 -0.00558 -0.00262
P7 -0.00015 0.00035 0.00154
P8 0.14413 -0.03276 -0.13513
Ca1 0.00044 -0.00033 0.00246
Ca2 -0.00236 0.00085 -0.00557
Cu1 -0.00028 0.00022 0.00172
Cu2 -0.00105 -0.00066 -0.00010
Cu3 0.00161 0.00064 0.00291
Cu4 0.00128 0.00016 0.00069
Cu5 0.00051 -0.00001 0.00187
Cu6 0.00038 0.00045 -0.00124
Cu7 0.00006 0.00034 0.00059
Cu8 0.02073 -0.00680 0.01393
Cu9 -0.00017 -0.00030 0.00437
Cu10 0.04713 -0.04328 -0.00786

O18 moved by -0.01500 -0.00002 -0.00002; energy -94211.178478
O1 0.00037 0.00078 0.00255
O2 -0.00054 0.00060 0.00180
O3 -0.00026 0.00083 0.00158
O4 -0.00173 0.00093 0.00151
O5 0.00022 0.00159 0.00122
O6 -0.00042 0.00041 0.00280
O7 0.00002 -0.00046 0.00015
O8 0.00030 -0.00011 0.00175
O9 -0.00011 -0.00039 0.00103
O10 -0.00028 0.00029 0.00108
O11 0.00003 -0.00105 0.00040
O12 0.00026 -0.00110 0.00100
O13 0.00064 -0.00064 0.00355
O14 -0.00034 0.00136 0.00118
O15 -0.00195 0.00117 0.00089
O16 -0.00121 0.00142 0.00043
O17 -0.08827 -0.00260 0.02065
O18 0.29295 -0.08249 -0.17937
O19 0.00310 0.00423 0.01158
O20 0.00271 -0.00138 0.00229
O21 0.00166 -0.00041 0.00015
O22 -0.00001 -0.00012 0.00335
O23 -0.00205 -0.00730 0.00456
O24 -0.00028 -0.00015 0.00063
O25 -0.00518 -0.01163 -0.00552
O26 0.00028 0.00096 0.00198
O27 0.00124 0.01325 -0.00024
O28 -0.00199 -0.00452 -0.01002
O29 0.00676 0.00123 -0.00064
O30 -0.00120 0.00055 0.00294
O31 0.00013 -0.00111 0.00159
O32 -0.00049 0.00002 0.00080
P1 0.00268 -0.00352 -0.00291
P2 -0.00071 0.00093 -0.00260
P3 0.00247 -0.00301 -0.00227
P4 -0.00064 -0.00040 -0.00363
P5 0.00087 0.00037 -0.00409
P6 -0.00102 0.00907 0.00302
P7 -0.00028 0.00108 -0.00344
P8 -0.14678 0.03582 0.14638
Ca1 0.00026 -0.00033 -0.00154
Ca2 0.00193 -0.00215 0.00761
Cu1 0.00053 0.00069 -0.00243
Cu2 -0.00132 -0.00128 -0.00203
Cu3 0.00126 0.00092 -0.00073
Cu4 0.00108 -0.00053 -0.00135
Cu5 0.00017 0.00008 -0.00162
Cu6 0.00004 0.00053 -0.00453
Cu7 -0.00033 -0.00039 -0.00152
Cu8 -0.01975 0.00550 -0.01306
Cu9 -0.00012 -0.00163 0.00278
Cu10 -0.04471 0.04411 0.01027

O18 moved by -0.00535 0.01401 -0.00004; energy -94211.178936
O1 0.00022 0.00071 0.00209
O2 -0.00041 0.00061 0.00099
O3 -0.00031 0.00075 0.00115
O4 -0.00169 0.00117 0.00081
O5 -0.00002 0.00111 0.00139
O6 -0.00025 0.00052 0.00156
O7 -0.00002 -0.00054 -0.00039
O8 -0.00067 -0.00114 0.00152
O9 0.00009 -0.00042 0.00011
O10 -0.00035 0.00015 0.00045
O11 -0.00014 -0.00117 -0.00010
O12 0.00006 -0.00080 0.00004
O13 0.00053 -0.00038 0.00283
O14 -0.00041 0.00126 0.00079
O15 -0.00168 0.00261 0.00091
O16 -0.00119 0.00143 -0.00021
O17 -0.04233 -0.01976 0.00604
O18 0.18041 -0.17812 -0.08158
O19 -0.01573 0.01459 0.04014
O20 0.00137 -0.00287 0.00138
O21 0.00151 -0.00048 -0.00029
O22 0.00015 -0.00004 0.00254
O23 0.00549 0.00090 -0.00102
O24 -0.00033 -0.00022 0.00019
O25 0.01020 0.01260 -0.00184
O26 0.00050 0.00116 0.00188
O27 -0.00402 0.02704 0.00469
O28 0.00079 -0.00057 0.00049
O29 0.00536 -0.00117 -0.03341
O30 -0.00143 0.00092 0.00241
O31 0.00002 -0.00084 0.00089
O32 -0.00041 -0.00012 0.00006
P1 0.00233 -0.00351 -0.00137
P2 -0.00065 0.00076 -0.00110
P3 0.00330 -0.00247 -0.00198
P4 -0.00058 -0.00059 -0.00234
P5 0.00065 -0.00141 -0.00242
P6 -0.00276 -0.00015 -0.00529
P7 -0.00021 0.00086 -0.00217
P8 -0.07412 0.08240 0.07719
Ca1 0.00031 -0.00033 -0.00049
Ca2 -0.00199 -0.00642 0.00285
Cu1 0.00257 0.00056 0.00180
Cu2 -0.00121 -0.00139 -0.00183
Cu3 0.00136 0.00087 0.00013
Cu4 0.00113 -0.00035 -0.00081
Cu5 0.00026 0.00005 -0.00071
Cu6 0.00015 0.00053 -0.00363
Cu7 -0.00029 -0.00019 -0.00093
Cu8 -0.01418 0.01675 -0.02007
Cu9 -0.00016 -0.00041 0.00213
Cu10 -0.05126 0.05557 0.00449

O18 moved by 0.00535 -0.01401 0.00004; energy -94211.178886
O1 -0.00007 0.00058 0.00126
O2 -0.00018 0.00062 -0.00047
O3 -0.00040 0.00059 0.00037
O4 -0.00178 0.00127 -0.00028
O5 0.00011 0.00182 -0.00085
O6 0.00024 0.00027 0.00122
O7 -0.00009 -0.00069 -0.00137
O8 0.00089 0.00020 -0.00113
O9 0.00045 -0.00047 -0.00159
O10 -0.00060 0.00008 -0.00050
O11 -0.00045 -0.00140 -0.00101
O12 -0.00029 -0.00025 -0.00170
O13 0.00033 0.00011 0.00152
O14 -0.00081 0.00113 -0.00005
O15 -0.00199 -0.00006 -0.00060
O16 -0.00057 0.00133 -0.00210
O17 0.04218 0.01978 -0.00656
O18 -0.18661 0.18502 0.08129
O19 0.01566 -0.01483 -0.03887
O20 -0.00117 0.00212 -0.00029
O21 0.00125 -0.00062 -0.00112
O22 0.00057 -0.00044 0.00131
O23 -0.00443 -0.00239 -0.00117
O24 -0.00046 -0.00039 -0.00061
O25 -0.00802 -0.01410 -0.00078
O26 0.00017 0.00057 0.00052
O27 0.00368 -0.02987 -0.00998
O28 -0.00243 0.00133 -0.00688
O29 -0.00576 0.00119 0.03305
O30 -0.00206 0.00088 0.00135
O31 -0.00016 -0.00029 -0.00051
O32 0.00004 -0.00005 -0.00145
P1 0.00319 -0.00356 0.00050
P2 -0.00053 0.00047 0.00164
P3 0.00131 -0.00273 0.00258
P4 -0.00046 -0.00093 0.00000
P5 -0.00026 0.00050 -0.00026
P6 0.00326 0.00378 0.00567
P7 -0.00022 0.00056 0.00029
P8 0.07436 -0.08224 -0.07461
Ca1 0.00039 -0.00033 0.00143
Ca2 0.00154 0.00524 -0.00075
Cu1 -0.00235 0.00036 -0.00245
Cu2 -0.00116 -0.00055 -0.00029
Cu3 0.00151 0.00070 0.00207
Cu4 0.00123 -0.00002 0.00016
Cu5 0.00043 0.00001 0.00098
Cu6 0.00028 0.00045 -0.00212
Cu7 0.00002 0.00014 0.00001
Cu8 0.01483 -0.01829 0.02021
Cu9 -0.00013 -0.00151 0.00502
Cu10 0.05546 -0.05509 -0.00210

O18 moved by -0.00023 -0.00091 0.01497; energy -94211.176655
O1 0.00148 0.00125 0.00578
O2 -0.00147 0.00056 0.00748
O3 0.00010 0.00140 0.00462
O4 -0.00179 -0.00028 0.00616
O5 0.00086 0.00241 0.00398
O6 -0.00140 0.00023 0.00904
O7 0.00028 0.00010 0.00394
O8 0.00175 0.00125 0.00270
O9 -0.00151 -0.00018 0.00760
O10 0.00037 0.00100 0.00530
O11 0.00121 -0.00016 0.00396
O12 0.00161 -0.00324 0.00777
O13 0.00144 -0.00253 0.00867
O14 0.00057 0.00197 0.00417
O15 -0.00306 -0.00294 0.00481
O16 -0.00209 0.00086 0.00556
O17 -0.02196 -0.00267 -0.01437
O18 0.18566 -0.01699 -0.53884
O19 -0.02198 0.02060 0.01381
O20 0.00190 -0.00710 0.00720
O21 0.00260 0.00010 0.00314
O22 -0.00099 -0.00075 0.00972
O23 -0.01643 -0.01542 -0.00256
O24 0.00001 0.00043 0.00365
O25 0.00363 -0.00079 -0.03324
O26 0.00081 0.00091 0.00377
O27 -0.00187 -0.00307 -0.01325
O28 0.00854 0.01779 0.00310
O29 -0.01730 -0.02020 0.06694
O30 -0.00007 0.00084 0.00563
O31 0.00087 -0.00304 0.00677
O32 -0.00148 0.00009 0.00639
P1 0.00304 -0.00348 -0.01259
P2 -0.00115 0.00206 -0.01325
P3 0.00301 -0.00202 -0.00988
P4 -0.00111 0.00101 -0.01273
P5 0.00010 0.00563 -0.01222
P6 -0.00063 0.00322 0.03671
P7 -0.00020 0.00222 -0.01254
P8 -0.14317 0.03606 0.35607
Ca1 -0.00007 -0.00031 -0.00901
Ca2 0.00145 -0.00104 0.01937
Cu1 -0.00541 -0.00072 -0.01384
Cu2 -0.00192 -0.00198 -0.00526
Cu3 0.00061 0.00133 -0.00732
Cu4 0.00069 -0.00181 -0.00515
Cu5 -0.00050 0.00022 -0.00812
Cu6 -0.00076 0.00057 -0.01088
Cu7 -0.00072 -0.00143 -0.00468
Cu8 0.01721 -0.01496 0.06460
Cu9 -0.00112 -0.00116 -0.00281
Cu10 0.01033 0.00416 0.04407

O18 moved by 0.00023 0.00091 -0.01497; energy -94211.176738
O1 -0.00132 0.00004 -0.00240
O2 0.00087 0.00067 -0.00690
O3 -0.00081 -0.00006 -0.00307
O4 -0.00168 0.00270 -0.00558
O5 -0.00076 0.00053 -0.00344
O6 0.00139 0.00055 -0.00616
O7 -0.00038 -0.00132 -0.00566
O8 -0.00149 -0.00215 -0.00233
O9 0.00204 -0.00071 -0.00901
O10 -0.00131 -0.00076 -0.00530
O11 -0.00178 -0.00241 -0.00504
O12 -0.00182 0.00218 -0.00936
O13 -0.00057 0.00223 -0.00428
O14 -0.00178 0.00042 -0.00340
O15 -0.00065 0.00544 -0.00448
O16 0.00032 0.00190 -0.00783
O17 0.02138 0.00284 0.01338
O18 -0.16321 0.00935 0.52009
O19 0.02143 -0.02051 -0.01324
O20 -0.00174 0.00638 -0.00612
O21 0.00016 -0.00120 -0.00452
O22 0.00171 0.00027 -0.00582
O23 0.01777 0.01409 0.00026
O24 -0.00080 -0.00104 -0.00405
O25 -0.00136 -0.00071 0.03083
O26 -0.00014 0.00083 -0.00133
O27 0.00178 0.00046 0.00858
O28 -0.01034 -0.01746 -0.00960
O29 0.01639 0.01906 -0.06482
O30 -0.00341 0.00097 -0.00184
O31 -0.00101 0.00188 -0.00633
O32 0.00110 -0.00026 -0.00772
P1 0.00249 -0.00358 0.01162
P2 -0.00003 -0.00081 0.01368
P3 0.00160 -0.00319 0.01044
P4 0.00007 -0.00252 0.01031
P5 0.00029 -0.00656 0.00944
P6 0.00089 0.00046 -0.03672
P7 -0.00023 -0.00078 0.01057
P8 0.12422 -0.02868 -0.32883
Ca1 0.00077 -0.00035 0.00988
Ca2 -0.00185 -0.00012 -0.01692
Cu1 0.00550 0.00156 0.01303
Cu2 -0.00046 0.00005 0.00311
Cu3 0.00226 0.00024 0.00946
Cu4 0.00167 0.00143 0.00446
Cu5 0.00118 -0.00015 0.00832
Cu6 0.00118 0.00041 0.00506
Cu7 0.00045 0.00137 0.00372
Cu8 -0.01817 0.01656 -0.07192
Cu9 0.00083 -0.00076 0.00990
Cu10 -0.01266 0.00121 -0.04213

O19 moved by 0.01500 0.00002 0.00002; energy -94211.179492
O1 0.00014 0.00067 0.00185
O2 -0.00035 0.00061 0.00058
O3 -0.00034 0.00070 0.00093
O4 -0.00173 0.00115 0.00052
O5 -0.00017 0.00140 0.00008
O6 -0.00002 0.00045 0.00170
O7 -0.00004 -0.00058 -0.00067
O8 0.00356 -0.00031 0.00022
O9 0.00019 -0.00043 -0.00037
O10 -0.00044 0.00015 0.00022
O11 -0.00023 -0.00124 -0.00036
O12 -0.00004 -0.00064 -0.00046
O13 0.00047 -0.00024 0.00246
O14 -0.00055 0.00123 0.00054
O15 0.00007 0.00074 0.00095
O16 -0.00106 0.00125 -0.00091
O17 0.04539 0.05812 0.03270
O18 -0.00309 -0.01739 -0.02219
O19 -0.15758 -0.07974 -0.03466
O20 0.00010 -0.00008 0.00077
O21 0.00144 -0.00052 -0.00053
O22 0.00029 -0.00018 0.00224
O23 0.00223 -0.00057 -0.00071
O24 -0.00037 -0.00027 -0.00004
O25 0.00496 0.00374 -0.00885
O26 0.00028 0.00091 0.00156
O27 0.00302 -0.00225 0.00107
O28 -0.00099 -0.00022 -0.00420
O29 -0.01444 -0.01971 0.00009
O30 -0.00170 0.00097 0.00207
O31 -0.00003 -0.00068 0.00048
O32 -0.00026 -0.00008 -0.00040
P1 0.00277 -0.00353 -0.00099
P2 -0.00061 0.00068 -0.00032
P3 0.00088 -0.00230 0.00150
P4 -0.00054 -0.00068 -0.00167
P5 0.00020 -0.00070 -0.00203
P6 -0.00495 0.00508 0.00047
P7 -0.00024 0.00078 -0.00144
P8 0.09511 0.05212 0.02643
Ca1 0.00033 -0.00033 0.00006
Ca2 0.03417 0.00820 0.00760
Cu1 -0.00002 0.00143 -0.00184
Cu2 -0.00113 -0.00101 -0.00146
Cu3 0.00139 0.00079 0.00072
Cu4 0.00116 -0.00025 -0.00054
Cu5 0.00031 0.00004 -0.00023
Cu6 0.00018 0.00050 -0.00322
Cu7 -0.00017 -0.00009 -0.00067
Cu8 0.00046 -0.00273 0.00219
Cu9 -0.00003 -0.00095 0.00326
Cu10 -0.00797 -0.00401 -0.00451

O19 moved by -0.01500 -0.00002 -0.00002; energy -94211.179504
O1 0.00002 0.00062 0.00152
O2 -0.00025 0.00062 -0.00001
O3 -0.00037 0.00064 0.00061
O4 -0.00173 0.00128 0.00005
O5 0.00029 0.00152 0.00045
O6 0.00001 0.00034 0.00110
O7 -0.00006 -0.00064 -0.00106
O8 -0.00334 -0.00070 0.00028
O9 0.00034 -0.00045 -0.00106
O10 -0.00050 0.00008 -0.00024
O11 -0.00035 -0.00133 -0.00073
O12 -0.00018 -0.00042 -0.00116
O13 0.00039 -0.00005 0.00193
O14 -0.00066 0.00116 0.00022
O15 -0.00370 0.00185 -0.00049
O16 -0.00071 0.00151 -0.00134
O17 -0.04613 -0.05892 -0.03399
O18 0.00266 0.01837 0.02347
O19 0.15538 0.07576 0.03384
O20 0.00014 -0.00070 0.00045
O21 0.00132 -0.00058 -0.00086
O22 0.00042 -0.00030 0.00166
O23 -0.00108 -0.00092 -0.00149
O24 -0.00042 -0.00034 -0.00036
O25 -0.00271 -0.00512 0.00591
O26 0.00038 0.00082 0.00086
O27 -0.00316 -0.00039 -0.00594
O28 -0.00055 0.00091 -0.00218
O29 0.01391 0.02057 -0.00054
O30 -0.00177 0.00083 0.00171
O31 -0.00011 -0.00047 -0.00006
O32 -0.00011 -0.00009 -0.00095
P1 0.00274 -0.00353 0.00006
P2 -0.00057 0.00057 0.00079
P3 0.00365 -0.00287 -0.00104
P4 -0.00049 -0.00083 -0.00072
P5 0.00018 -0.00018 -0.00073
P6 0.00516 -0.00151 -0.00007
P7 -0.00020 0.00065 -0.00049
P8 -0.09341 -0.04801 -0.02391
Ca1 0.00037 -0.00033 0.00084
Ca2 -0.03302 -0.00875 -0.00500
Cu1 0.00029 -0.00056 0.00125
Cu2 -0.00122 -0.00093 -0.00070
Cu3 0.00148 0.00078 0.00143
Cu4 0.00120 -0.00012 -0.00014
Cu5 0.00037 0.00003 0.00045
Cu6 0.00024 0.00048 -0.00258
Cu7 -0.00010 0.00003 -0.00028
Cu8 -0.00013 0.00175 -0.00164
Cu9 -0.00026 -0.00097 0.00386
Cu10 0.00635 0.00885 0.00703

O19 moved by -0.00535 0.01401 -0.00004; energy -94211.177158
O1 0.00016 0.00068 0.00194
O2 -0.00037 0.00061 0.00073
O3 -0.00033 0.00072 0.00101
O4 -0.00168 0.00126 0.00055
O5 -0.00040 -0.00008 0.00184
O6 0.00006 0.00065 0.00100
O7 -0.00003 -0.00056 -0.00056
O8 -0.00216 -0.00249 -0.00035
O9 0.00016 -0.00043 -0.00020
O10 -0.00034 0.00011 0.00024
O11 -0.00019 -0.00121 -0.00026
O12 0.00000 -0.00069 -0.00028
O13 0.00050 -0.00029 0.00260
O14 -0.00040 0.00121 0.00071
O15 -0.00195 0.00397 0.00228
O16 -0.00115 0.00111 -0.00066
O17 0.01470 0.00394 0.00737
O18 -0.00335 0.01964 0.02829
O19 -0.01193 -0.50108 -0.17137
O20 0.00039 -0.00112 0.00138
O21 0.00146 -0.00051 -0.00046
O22 0.00027 -0.00033 0.00248
O23 -0.00107 -0.00273 -0.00192
O24 -0.00037 -0.00026 0.00004
O25 0.00514 0.00109 -0.00924
O26 0.00040 0.00085 0.00120
O27 -0.00209 -0.00095 -0.00921
O28 -0.00048 0.00267 -0.00370
O29 -0.00439 0.08411 -0.00547
O30 -0.00160 0.00083 0.00212
O31 -0.00001 -0.00072 0.00061
O32 -0.00025 -0.00007 -0.00026
P1 0.00207 -0.00345 -0.00087
P2 -0.00063 0.00071 -0.00061
P3 0.00500 0.00113 -0.00265
P4 -0.00055 -0.00064 -0.00191
P5 0.00016 0.00036 -0.00194
P6 0.00300 0.00146 0.00567
P7 -0.00022 0.00081 -0.00167
P8 0.00803 0.40158 0.14218
Ca1 0.00033 -0.00033 -0.00014
Ca2 -0.01107 0.00245 0.00240
Cu1 0.00300 -0.00309 0.00862
Cu2 -0.00112 -0.00144 -0.00224
Cu3 0.00140 0.00081 0.00042
Cu4 0.00115 -0.00029 -0.00064
Cu5 0.00029 0.00004 -0.00040
Cu6 0.00015 0.00049 -0.00340
Cu7 -0.00016 -0.00012 -0.00074
Cu8 -0.00053 0.00307 -0.00492
Cu9 -0.00024 -0.00101 0.00326
Cu10 0.00124 -0.01246 0.00714

O19 moved by 0.00535 -0.01401 0.00004; energy -94211.177014
O1 -0.00001 0.00061 0.00142
O2 -0.00022 0.00062 -0.00018
O3 -0.00038 0.00063 0.00052
O4 -0.00179 0.00117 0.00001
O5 0.00051 0.00301 -0.00134
O6 -0.00008 0.00013 0.00182
O7 -0.00007 -0.00066 -0.00118
O8 0.00241 0.00160 0.00072
O9 0.00038 -0.00046 -0.00125
O10 -0.00060 0.00012 -0.00027
O11 -0.00039 -0.00136 -0.00083
O12 -0.00021 -0.00037 -0.00135
O13 0.00037 0.00001 0.00177
O14 -0.00081 0.00118 0.00005
O15 -0.00177 -0.00151 -0.00189
O16 -0.00060 0.00164 -0.00162
O17 -0.01452 -0.00299 -0.00773
O18 0.00317 -0.01922 -0.02790
O19 0.01983 0.53616 0.18891
O20 -0.00016 0.00035 -0.00019
O21 0.00130 -0.00059 -0.00094
O22 0.00044 -0.00015 0.00140
O23 0.00224 0.00128 -0.00024
O24 -0.00042 -0.00035 -0.00045
O25 -0.00303 -0.00264 0.00668
O26 0.00027 0.00088 0.00121
O27 0.00191 -0.00168 0.00430
O28 -0.00109 -0.00203 -0.00263
O29 0.00390 -0.08664 0.00547
O30 -0.00187 0.00097 0.00166
O31 -0.00013 -0.00043 -0.00021
O32 -0.00012 -0.00010 -0.00110
P1 0.00346 -0.00361 -0.00005
P2 -0.00055 0.00054 0.00110
P3 -0.00045 -0.00626 0.00325
P4 -0.00048 -0.00087 -0.00046
P5 0.00022 -0.00125 -0.00080
P6 -0.00267 0.00210 -0.00546
P7 -0.00021 0.00062 -0.00024
P8 -0.01507 -0.43363 -0.15819
Ca1 0.00037 -0.00033 0.00105
Ca2 0.01009 -0.00340 -0.00013
Cu1 -0.00280 0.00390 -0.00949
Cu2 -0.00124 -0.00048 0.00010
Cu3 0.00147 0.00075 0.00176
Cu4 0.00121 -0.00008 -0.00003
Cu5 0.00039 0.00002 0.00064
Cu6 0.00028 0.00049 -0.00238
Cu7 -0.00012 0.00007 -0.00020
Cu8 0.00087 -0.00411 0.00559
Cu9 -0.00005 -0.00091 0.00387
Cu10 -0.00320 0.01726 -0.00457

O19 moved by -0.00023 -0.00091 0.01497; energy -94211.179421
O1 0.00088 0.00099 0.00403
O2 -0.00097 0.00058 0.00441
O3 -0.00008 0.00110 0.00298
O4 -0.00174 0.00059 0.00356
O5 -0.00154 0.00107 0.00652
O6 -0.00084 0.00057 0.00439
O7 0.00014 -0.00019 0.00189
O8 -0.00091 -0.00232 0.00091
O9 -0.00076 -0.00029 0.00403
O10 0.00014 0.00053 0.00290
O11 0.00057 -0.00063 0.00203
O12 0.00087 -0.00206 0.00407
O13 0.00101 -0.00152 0.00589
O14 0.00024 0.00154 0.00259
O15 -0.00261 0.00280 0.00061
O16 -0.00214 0.00131 0.00222
O17 0.01447 0.01985 -0.01512
O18 -0.01109 0.03704 0.01495
O19 -0.02642 -0.16715 -0.17804
O20 0.00057 -0.00182 0.00425
O21 0.00209 -0.00017 0.00153
O22 -0.00045 -0.00017 0.00613
O23 0.00126 -0.00075 0.00014
O24 -0.00014 0.00014 0.00201
O25 -0.00505 -0.00182 -0.00247
O26 0.00056 0.00130 0.00353
O27 0.00296 -0.00106 0.00416
O28 0.00106 -0.00065 0.00018
O29 -0.00071 -0.02429 -0.02674
O30 -0.00101 0.00131 0.00410
O31 0.00047 -0.00202 0.00399
O32 -0.00100 -0.00003 0.00351
P1 0.00198 -0.00340 -0.00681
P2 -0.00091 0.00142 -0.00747
P3 0.00833 -0.00256 -0.00655
P4 -0.00086 0.00024 -0.00780
P5 0.00021 0.00025 -0.00814
P6 -0.00665 0.00183 -0.00303
P7 -0.00018 0.00157 -0.00765
P8 0.02246 0.13322 0.17031
Ca1 0.00011 -0.00032 -0.00495
Ca2 0.00215 0.00152 0.03043
Cu1 0.00020 0.00233 0.00044
Cu2 -0.00206 -0.00265 -0.00431
Cu3 0.00104 0.00113 -0.00390
Cu4 0.00090 -0.00111 -0.00308
Cu5 -0.00015 0.00014 -0.00458
Cu6 -0.00028 0.00056 -0.00736
Cu7 -0.00057 -0.00078 -0.00290
Cu8 0.00003 0.00032 -0.00630
Cu9 -0.00053 -0.00082 -0.00094
Cu10 0.00496 0.00332 0.00547

O19 moved by 0.00023 0.00091 -0.01497; energy -94211.179423
O1 -0.00072 0.00029 -0.00066
O2 0.00037 0.00065 -0.00384
O3 -0.00062 0.00025 -0.00144
O4 -0.00173 0.00185 -0.00301
O5 0.00161 0.00186 -0.00585
O6 0.00082 0.00022 -0.00159
O7 -0.00024 -0.00102 -0.00362
O8 0.00112 0.00135 -0.00048
O9 0.00128 -0.00060 -0.00548
O10 -0.00108 -0.00030 -0.00293
O11 -0.00115 -0.00193 -0.00312
O12 -0.00108 0.00101 -0.00569
O13 -0.00014 0.00122 -0.00151
O14 -0.00145 0.00085 -0.00184
O15 -0.00108 -0.00022 -0.00030
O16 0.00036 0.00146 -0.00451
O17 -0.01468 -0.01953 0.01500
O18 0.01149 -0.03744 -0.01445
O19 0.02666 0.17061 0.17742
O20 -0.00034 0.00104 -0.00305
O21 0.00067 -0.00093 -0.00293
O22 0.00116 -0.00032 -0.00225
O23 -0.00011 -0.00072 -0.00231
O24 -0.00065 -0.00075 -0.00241
O25 0.00735 0.00041 -0.00021
O26 0.00011 0.00044 -0.00112
O27 -0.00320 -0.00153 -0.00920
O28 -0.00265 0.00131 -0.00653
O29 0.00040 0.02452 0.02615
O30 -0.00246 0.00049 -0.00033
O31 -0.00060 0.00087 -0.00359
O32 0.00063 -0.00014 -0.00486
P1 0.00353 -0.00366 0.00590
P2 -0.00027 -0.00018 0.00795
P3 -0.00366 -0.00268 0.00711
P4 -0.00018 -0.00175 0.00540
P5 0.00017 -0.00115 0.00540
P6 0.00705 0.00174 0.00329
P7 -0.00025 -0.00012 0.00573
P8 -0.02271 -0.13500 -0.16772
Ca1 0.00059 -0.00034 0.00587
Ca2 -0.00283 -0.00280 -0.02827
Cu1 0.00002 -0.00138 -0.00104
Cu2 -0.00031 0.00070 0.00216
Cu3 0.00183 0.00044 0.00607
Cu4 0.00146 0.00074 0.00241
Cu5 0.00083 -0.00007 0.00483
Cu6 0.00072 0.00042 0.00158
Cu7 0.00030 0.00072 0.00196
Cu8 0.00032 -0.00132 0.00696
Cu9 0.00023 -0.00110 0.00807
Cu10 -0.00690 0.00154 -0.00313

O20 moved by 0.01500 0.00002 0.00002; energy -94211.179701
O1 0.00019 0.00075 0.00220
O2 -0.00043 0.00066 0.00106
O3 -0.00026 0.00082 0.00124
O4 -0.00174 0.00105 0.00097
O5 0.00018 0.00156 0.00070
O6 -0.00018 0.00037 0.00227
O7 -0.00001 -0.00052 -0.00030
O8 0.00023 -0.00035 0.00077
O9 0.00005 -0.00042 0.00026
O10 -0.00037 0.00022 0.00060
O11 -0.00011 -0.00115 -0.00002
O12 0.00009 -0.00085 0.00020
O13 0.00051 -0.00022 0.00268
O14 -0.00046 0.00129 0.00083
O15 -0.00185 0.00104 0.00082
O16 -0.00104 0.00134 -0.00030
O17 -0.00015 0.00027 0.00017
O18 -0.00270 0.00067 0.00245
O19 -0.00005 -0.00001 0.00058
O20 -0.12966 0.04041 -0.09764
O21 0.00030 -0.00103 -0.00073
O22 -0.00714 0.00750 -0.01590
O23 0.01823 0.00283 0.00387
O24 -0.00009 0.00038 0.00172
O25 0.00105 -0.00027 -0.00178
O26 -0.00398 0.01728 -0.00041
O27 0.00064 -0.00014 -0.00296
O28 -0.00509 0.00246 -0.01055
O29 -0.00007 -0.00043 0.00110
O30 0.02875 -0.03042 0.02832
O31 -0.00035 -0.00189 0.00142
O32 0.00161 0.00306 0.01082
P1 0.00275 -0.00353 -0.00186
P2 -0.00065 0.00079 -0.00135
P3 0.00229 -0.00259 -0.00106
P4 -0.00050 -0.00084 -0.00253
P5 0.08278 -0.05895 0.04579
P6 -0.00068 -0.00236 0.00162
P7 0.00338 0.00226 -0.00605
P8 0.00097 0.00033 -0.00118
Ca1 0.00030 -0.00033 -0.00065
Ca2 -0.00023 -0.00064 0.00035
Cu1 -0.00003 0.00052 -0.00138
Cu2 -0.00125 -0.00110 -0.00158
Cu3 0.00134 0.00085 0.00009
Cu4 0.00110 -0.00038 -0.00091
Cu5 0.00022 0.00012 -0.00094
Cu6 -0.00067 -0.00047 -0.00204
Cu7 -0.00886 -0.00477 0.00257
Cu8 0.01032 0.00196 0.01784
Cu9 0.01252 0.02003 0.01766
Cu10 -0.00120 0.00285 0.00113

O20 moved by -0.01500 -0.00002 -0.00002; energy -94211.179700
O1 -0.00003 0.00054 0.00117
O2 -0.00017 0.00056 -0.00049
O3 -0.00044 0.00053 0.00030
O4 -0.00173 0.00139 -0.00039
O5 -0.00008 0.00137 -0.00015
O6 0.00016 0.00042 0.00055
O7 -0.00009 -0.00069 -0.00142
O8 -0.00001 -0.00058 -0.00034
O9 0.00048 -0.00047 -0.00169
O10 -0.00057 0.00002 -0.00062
O11 -0.00046 -0.00141 -0.00106
O12 -0.00030 -0.00022 -0.00180
O13 0.00036 -0.00008 0.00172
O14 -0.00075 0.00111 -0.00006
O15 -0.00182 0.00148 -0.00046
O16 -0.00073 0.00142 -0.00195
O17 0.00000 0.00001 -0.00069
O18 0.00253 -0.00006 -0.00117
O19 0.00000 -0.00058 -0.00037
O20 0.12945 -0.03985 0.09924
O21 0.00245 -0.00008 -0.00070
O22 0.00778 -0.00815 0.02008
O23 -0.01697 -0.00417 -0.00572
O24 -0.00073 -0.00102 -0.00214
O25 0.00111 -0.00120 -0.00084
O26 0.00443 -0.01605 0.00291
O27 -0.00080 -0.00246 -0.00195
O28 0.00351 -0.00168 0.00406
O29 -0.00030 0.00034 -0.00146
O30 -0.03294 0.03309 -0.02528
O31 0.00022 0.00076 -0.00102
O32 -0.00195 -0.00329 -0.01229
P1 0.00277 -0.00353 0.00091
P2 -0.00053 0.00045 0.00179
P3 0.00231 -0.00262 0.00158
P4 -0.00054 -0.00065 0.00011
P5 -0.08099 0.05776 -0.04842
P6 0.00100 0.00579 -0.00128
P7 -0.00380 -0.00083 0.00416
P8 -0.00066 0.00134 0.00237
Ca1 0.00039 -0.00033 0.00153
Ca2 -0.00020 -0.00060 0.00178
Cu1 0.00024 0.00039 0.00062
Cu2 -0.00112 -0.00084 -0.00058
Cu3 0.00153 0.00072 0.00206
Cu4 0.00126 0.00000 0.00023
Cu5 0.00046 -0.00006 0.00116
Cu6 0.00108 0.00147 -0.00385
Cu7 0.00861 0.00469 -0.00336
Cu8 -0.01022 -0.00310 -0.01741
Cu9 -0.01258 -0.02311 -0.01071
Cu10 -0.00062 0.00206 0.00135

O20 moved by -0.00535 0.01401 -0.00004; energy -94211.177415
O1 -0.00045 0.00056 0.00030
O2 0.00012 0.00072 -0.00222
O3 -0.00047 0.00054 -0.00044
O4 -0.00173 0.00170 -0.00170
O5 -0.00033 0.00120 -0.00099
O6 0.00049 0.00046 -0.00108
O7 -0.00016 -0.00084 -0.00249
O8 -0.00020 -0.00076 -0.00147
O9 0.00087 -0.00055 -0.00347
O10 -0.00076 -0.00017 -0.00179
O11 -0.00080 -0.00166 -0.00206
O12 -0.00069 0.00038 -0.00369
O13 -0.00017 0.00089 -0.00034
O14 -0.00102 0.00093 -0.00091
O15 -0.00182 0.00181 -0.00174
O16 -0.00042 0.00150 -0.00355
O17 -0.00002 -0.00014 -0.00146
O18 0.00182 -0.00195 -0.00648
O19 0.00028 -0.00104 -0.00147
O20 0.08873 -0.43482 0.23793
O21 0.00069 0.00039 -0.00030
O22 0.00438 0.00270 -0.02006
O23 -0.00705 -0.00379 0.00167
O24 0.00004 0.00190 -0.00058
O25 0.00090 0.00048 -0.00381
O26 0.00573 0.08185 -0.00543
O27 -0.00277 -0.00038 -0.00007
O28 0.00259 0.02379 -0.02003
O29 -0.00047 0.00112 -0.00348
O30 -0.03163 0.02739 -0.02058
O31 -0.00121 -0.00186 0.00027
O32 0.00492 -0.00024 0.01430
P1 0.00279 -0.00354 0.00356
P2 -0.00036 0.00012 0.00476
P3 0.00232 -0.00265 0.00417
P4 -0.00030 -0.00196 0.00269
P5 -0.07758 0.28552 -0.15703
P6 0.00538 -0.00347 0.00021
P7 0.00416 -0.00282 -0.00494
P8 -0.00219 0.00104 0.00572
Ca1 0.00049 -0.00034 0.00366
Ca2 -0.00002 -0.00056 0.00363
Cu1 0.00044 0.00029 0.00250
Cu2 -0.00100 -0.00059 0.00039
Cu3 0.00171 0.00058 0.00395
Cu4 0.00131 0.00039 0.00131
Cu5 0.00040 0.00010 0.00256
Cu6 0.00171 -0.00088 0.00406
Cu7 0.00051 0.01006 -0.00268
Cu8 -0.00065 0.01511 -0.01223
Cu9 0.00248 0.00005 -0.01064
Cu10 -0.00098 0.00143 0.00159

O20 moved by 0.00535 -0.01401 0.00004; energy -94211.177556
O1 0.00060 0.00072 0.00304
O2 -0.00071 0.00050 0.00275
O3 -0.00025 0.00080 0.00195
O4 -0.00174 0.00075 0.00222
O5 0.00043 0.00173 0.00151
O6 -0.00051 0.00034 0.00383
O7 0.00006 -0.00037 0.00073
O8 0.00044 -0.00017 0.00186
O9 -0.00032 -0.00034 0.00198
O10 -0.00020 0.00039 0.00174
O11 0.00021 -0.00091 0.00095
O12 0.00047 -0.00143 0.00202
O13 0.00103 -0.00118 0.00469
O14 -0.00020 0.00146 0.00165
O15 -0.00186 0.00071 0.00206
O16 -0.00134 0.00126 0.00125
O17 -0.00013 0.00042 0.00090
O18 -0.00193 0.00262 0.00769
O19 -0.00033 0.00042 0.00164
O20 -0.07997 0.40961 -0.21596
O21 0.00204 -0.00152 -0.00115
O22 -0.00350 -0.00333 0.02391
O23 0.00803 0.00220 -0.00397
O24 -0.00086 -0.00250 0.00016
O25 0.00126 -0.00203 0.00119
O26 -0.00446 -0.07770 0.00763
O27 0.00260 -0.00234 -0.00483
O28 -0.00433 -0.02347 0.01430
O29 0.00009 -0.00118 0.00304
O30 0.02726 -0.02526 0.02354
O31 0.00107 0.00072 0.00010
O32 -0.00520 0.00023 -0.01559
P1 0.00273 -0.00352 -0.00441
P2 -0.00081 0.00111 -0.00421
P3 0.00227 -0.00257 -0.00358
P4 -0.00074 0.00045 -0.00501
P5 0.07157 -0.26167 0.13457
P6 -0.00503 0.00736 0.00009
P7 -0.00454 0.00424 0.00307
P8 0.00248 0.00064 -0.00439
Ca1 0.00021 -0.00032 -0.00270
Ca2 -0.00041 -0.00067 -0.00144
Cu1 -0.00024 0.00061 -0.00319
Cu2 -0.00137 -0.00135 -0.00251
Cu3 0.00117 0.00098 -0.00174
Cu4 0.00105 -0.00075 -0.00195
Cu5 0.00029 -0.00003 -0.00228
Cu6 -0.00126 0.00187 -0.00982
Cu7 -0.00074 -0.01008 0.00178
Cu8 0.00096 -0.01659 0.01254
Cu9 -0.00457 -0.00433 0.01748
Cu10 -0.00081 0.00347 0.00087

O20 moved by -0.00023 -0.00091 0.01497; energy -94211.177682
O1 0.00136 0.00094 0.00508
O2 -0.00130 0.00040 0.00642
O3 -0.00004 0.00108 0.00376
O4 -0.00172 0.00002 0.00521
O5 0.00099 0.00213 0.00339
O6 -0.00125 0.00024 0.00755
O7 0.00022 -0.00003 0.00315
O8 0.00086 0.00026 0.00441
O9 -0.00119 -0.00019 0.00616
O10 0.00026 0.00083 0.00438
O11 0.00097 -0.00035 0.00321
O12 0.00133 -0.00279 0.00635
O13 0.00175 -0.00237 0.00833
O14 0.00043 0.00185 0.00358
O15 -0.00186 -0.00002 0.00490
O16 -0.00201 0.00110 0.00484
O17 0.00072 0.00102 0.00305
O18 -0.00182 0.00067 0.00769
O19 0.00011 0.00065 0.00389
O20 -0.09829 0.22317 -0.38887
O21 0.00244 -0.00087 -0.00023
O22 -0.00484 -0.04052 0.06044
O23 0.01233 0.00622 0.00170
O24 -0.00248 -0.00182 0.00225
O25 0.00065 0.00036 0.00187
O26 -0.00092 -0.00544 -0.02169
O27 -0.00097 0.00677 0.00248
O28 -0.00811 -0.02315 -0.00306
O29 0.00086 -0.00237 0.00727
O30 0.01507 -0.02628 -0.00524
O31 0.00121 0.00008 0.00288
O32 0.00811 0.00768 0.00434
P1 0.00267 -0.00352 -0.01041
P2 -0.00111 0.00185 -0.01098
P3 0.00224 -0.00254 -0.00938
P4 -0.00110 0.00184 -0.01082
P5 0.04892 -0.14542 0.19998
P6 0.00003 -0.00974 -0.00141
P7 -0.00111 0.00350 -0.00306
P8 0.00222 0.00097 -0.01132
Ca1 -0.00001 -0.00030 -0.00746
Ca2 -0.00045 -0.00064 -0.00587
Cu1 -0.00066 0.00089 -0.00745
Cu2 -0.00164 -0.00191 -0.00469
Cu3 0.00073 0.00128 -0.00603
Cu4 0.00084 -0.00157 -0.00437
Cu5 -0.00013 -0.00006 -0.00626
Cu6 -0.00347 0.00078 -0.01639
Cu7 0.00579 -0.00498 0.00244
Cu8 0.01624 -0.00281 0.10800
Cu9 0.00986 0.01124 0.04645
Cu10 -0.00274 0.00187 -0.00042

O20 moved by 0.00023 0.00091 -0.01497; energy -94211.177683
O1 -0.00120 0.00035 -0.00171
O2 0.00070 0.00084 -0.00585
O3 -0.00065 0.00027 -0.00223
O4 -0.00174 0.00242 -0.00461
O5 -0.00090 0.00082 -0.00285
O6 0.00124 0.00055 -0.00471
O7 -0.00032 -0.00119 -0.00487
O8 -0.00064 -0.00119 -0.00401
O9 0.00174 -0.00070 -0.00758
O10 -0.00120 -0.00059 -0.00439
O11 -0.00155 -0.00222 -0.00430
O12 -0.00155 0.00172 -0.00794
O13 -0.00091 0.00207 -0.00397
O14 -0.00163 0.00054 -0.00281
O15 -0.00182 0.00255 -0.00456
O16 0.00026 0.00167 -0.00711
O17 -0.00087 -0.00072 -0.00358
O18 0.00170 -0.00010 -0.00637
O19 -0.00016 -0.00124 -0.00369
O20 0.09881 -0.23608 0.38540
O21 0.00029 -0.00022 -0.00112
O22 0.00613 0.04146 -0.05877
O23 -0.01118 -0.00768 -0.00394
O24 0.00173 0.00124 -0.00264
O25 0.00153 -0.00187 -0.00457
O26 0.00153 0.00709 0.02426
O27 0.00067 -0.00921 -0.00730
O28 0.00631 0.02334 -0.00326
O29 -0.00124 0.00228 -0.00765
O30 -0.01873 0.02826 0.00938
O31 -0.00137 -0.00131 -0.00238
O32 -0.00874 -0.00806 -0.00576
P1 0.00285 -0.00355 0.00947
P2 -0.00006 -0.00060 0.01145
P3 0.00236 -0.00267 0.00994
P4 0.00005 -0.00338 0.00842
P5 -0.05175 0.15706 -0.20699
P6 0.00041 0.01328 0.00185
P7 0.00068 -0.00206 0.00097
P8 -0.00188 0.00067 0.01249
Ca1 0.00070 -0.00035 0.00836
Ca2 0.00003 -0.00061 0.00802
Cu1 0.00086 0.00001 0.00669
Cu2 -0.00073 -0.00003 0.00255
Cu3 0.00212 0.00029 0.00817
Cu4 0.00152 0.00120 0.00371
Cu5 0.00079 0.00015 0.00648
Cu6 0.00396 0.00022 0.01065
Cu7 -0.00613 0.00494 -0.00352
Cu8 -0.01312 0.00037 -0.09734
Cu9 -0.00981 -0.01307 -0.03875
Cu10 0.00088 0.00305 0.00291

O21 moved by 0.01500 0.00002 0.00002; energy -94211.176196
O1 -0.00044 0.00075 0.00257
O2 -0.00035 0.00030 0.00070
O3 0.00072 0.00171 -0.00311
O4 -0.00174 0.00100 0.00117
O5 0.00022 0.00159 0.00084
O6 -0.00023 0.00038 0.00251
O7 -0.00002 -0.00044 -0.00011
O8 0.00025 -0.00033 0.00098
O9 -0.00028 -0.00032 0.00097
O10 -0.00035 0.00025 0.00078
O11 -0.00013 -0.00113 0.00008
O12 0.00011 -0.00099 0.00059
O13 0.00094 -0.00253 0.00081
O14 -0.00042 0.00132 0.00096
O15 -0.00183 0.00104 0.00106
O16 -0.00109 0.00132 -0.00003
O17 0.00016 0.00031 0.00041
O18 -0.00034 0.00035 0.00179
O19 0.00003 -0.00020 0.00081
O20 -0.00095 -0.00150 0.00158
O21 -0.58984 -0.00096 -0.12042
O22 -0.00189 -0.00591 -0.00056
O23 0.00063 -0.00055 -0.00032
O24 0.06354 0.02482 0.01573
O25 0.00091 -0.00064 -0.00029
O26 0.00385 0.00056 0.00289
O27 0.00002 -0.00112 -0.00176
O28 -0.00090 0.00047 -0.00266
O29 0.00007 -0.00044 0.00108
O30 -0.00048 0.00276 0.00301
O31 0.03057 -0.01996 0.01606
O32 0.08565 -0.01647 -0.02108
P1 0.00274 -0.00353 -0.00226
P2 -0.00031 0.00077 -0.00196
P3 0.00229 -0.00260 -0.00150
P4 0.00096 0.00060 -0.00119
P5 -0.00369 0.00538 -0.00391
P6 0.00014 0.00139 -0.00174
P7 0.41351 -0.01516 0.08675
P8 0.00003 0.00106 -0.00139
Ca1 0.00031 -0.00034 -0.00086
Ca2 -0.00027 -0.00061 -0.00034
Cu1 -0.00003 0.00053 -0.00166
Cu2 -0.00127 -0.00114 -0.00173
Cu3 0.00129 0.00086 -0.00023
Cu4 0.00079 -0.00045 -0.00114
Cu5 -0.00021 0.00055 -0.00617
Cu6 -0.01681 0.00818 0.01230
Cu7 0.01416 0.02048 0.01155
Cu8 0.00019 -0.00034 -0.00109
Cu9 0.00077 -0.00327 0.00902
Cu10 -0.00100 0.00219 0.00048

O21 moved by -0.01500 -0.00002 -0.00002; energy -94211.175898
O1 0.00061 0.00055 0.00079
O2 -0.00024 0.00094 -0.00012
O3 -0.00150 -0.00039 0.00471
O4 -0.00174 0.00146 -0.00064
O5 -0.00012 0.00135 -0.00031
O6 0.00023 0.00043 0.00025
O7 -0.00008 -0.00077 -0.00163
O8 0.00000 -0.00058 -0.00059
O9 0.00082 -0.00057 -0.00244
O10 -0.00062 -0.00003 -0.00081
O11 -0.00045 -0.00143 -0.00117
O12 -0.00033 -0.00007 -0.00225
O13 -0.00012 0.00232 0.00362
O14 -0.00080 0.00107 -0.00022
O15 -0.00183 0.00147 -0.00071
O16 -0.00068 0.00143 -0.00224
O17 -0.00031 -0.00004 -0.00096
O18 0.00024 0.00027 -0.00066
O19 -0.00008 -0.00041 -0.00063
O20 0.00119 0.00075 -0.00040
O21 0.64408 -0.00337 0.13056
O22 0.00263 0.00512 0.00436
O23 0.00053 -0.00090 -0.00187
O24 -0.06551 -0.02628 -0.01689
O25 0.00126 -0.00086 -0.00235
O26 -0.00323 0.00113 -0.00049
O27 -0.00021 -0.00149 -0.00313
O28 -0.00066 0.00018 -0.00370
O29 -0.00045 0.00037 -0.00148
O30 -0.00297 -0.00072 0.00080
O31 -0.03110 0.01943 -0.01625
O32 -0.08733 0.01673 0.02096
P1 0.00277 -0.00353 0.00141
P2 -0.00087 0.00045 0.00247
P3 0.00230 -0.00262 0.00208
P4 -0.00203 -0.00213 -0.00124
P5 0.00410 -0.00639 0.00124
P6 0.00018 0.00216 0.00204
P7 -0.46427 0.01895 -0.10110
P8 0.00025 0.00062 0.00265
Ca1 0.00039 -0.00032 0.00180
Ca2 -0.00015 -0.00061 0.00251
Cu1 0.00021 0.00038 0.00093
Cu2 -0.00110 -0.00079 -0.00040
Cu3 0.00160 0.00069 0.00242
Cu4 0.00158 0.00008 0.00050
Cu5 0.00091 -0.00048 0.00651
Cu6 0.01763 -0.00767 -0.01831
Cu7 -0.01295 -0.01930 -0.01133
Cu8 0.00014 -0.00068 0.00175
Cu9 -0.00112 0.00139 -0.00199
Cu10 -0.00081 0.00270 0.00199

O21 moved by -0.00535 0.01401 -0.00004; energy -94211.178977
O1 0.00039 -0.00085 0.00218
O2 -0.00046 -0.00038 0.00112
O3 -0.00143 -0.00155 -0.00103
O4 -0.00172 0.00121 0.00044
O5 0.00007 0.00149 0.00034
O6 -0.00004 0.00040 0.00158
O7 0.00000 -0.00072 -0.00076
O8 0.00013 -0.00045 0.00030
O9 0.00081 -0.00033 -0.00140
O10 -0.00045 0.00013 0.00011
O11 -0.00012 -0.00126 -0.00040
O12 -0.00003 -0.00052 -0.00083
O13 0.00147 0.00218 0.01005
O14 -0.00058 0.00120 0.00046
O15 -0.00184 0.00124 0.00028
O16 -0.00091 0.00138 -0.00100
O17 -0.00004 0.00017 -0.00018
O18 -0.00010 0.00032 0.00073
O19 -0.00002 -0.00029 0.00019
O20 0.00006 0.00081 -0.00005
O21 0.22438 -0.15483 0.00563
O22 -0.01346 0.02910 0.00381
O23 0.00062 -0.00074 -0.00119
O24 0.01535 -0.00029 0.00779
O25 0.00105 -0.00083 -0.00114
O26 -0.00115 0.00121 0.00140
O27 -0.00003 -0.00136 -0.00237
O28 -0.00060 0.00013 -0.00280
O29 -0.00015 -0.00009 -0.00004
O30 -0.00054 0.00143 -0.00248
O31 -0.04125 0.02154 -0.03107
O32 -0.03277 -0.00982 0.00623
P1 0.00275 -0.00353 -0.00073
P2 -0.00120 0.00091 0.00022
P3 0.00230 -0.00260 0.00005
P4 -0.00043 0.00575 -0.00403
P5 0.00435 -0.00256 0.00002
P6 0.00016 0.00226 -0.00002
P7 -0.17034 0.08683 -0.01625
P8 0.00013 0.00085 0.00034
Ca1 0.00032 -0.00031 0.00010
Ca2 -0.00022 -0.00062 0.00087
Cu1 0.00009 0.00046 -0.00055
Cu2 -0.00119 -0.00099 -0.00116
Cu3 0.00144 0.00081 0.00093
Cu4 0.00156 -0.00055 -0.00099
Cu5 -0.00101 -0.00246 0.00747
Cu6 0.00676 -0.01415 -0.00379
Cu7 0.01028 0.03797 0.01943
Cu8 0.00011 -0.00058 0.00021
Cu9 -0.00163 0.00047 0.00082
Cu10 -0.00090 0.00241 0.00113

O21 moved by 0.00535 -0.01401 0.00004; energy -94211.178999
O1 -0.00023 0.00213 0.00118
O2 -0.00014 0.00162 -0.00055
O3 0.00071 0.00288 0.00258
O4 -0.00173 0.00123 0.00015
O5 0.00002 0.00145 0.00018
O6 0.00002 0.00040 0.00124
O7 -0.00010 -0.00051 -0.00098
O8 0.00009 -0.00049 0.00010
O9 -0.00024 -0.00055 -0.00006
O10 -0.00048 0.00012 -0.00015
O11 -0.00046 -0.00131 -0.00070
O12 -0.00019 -0.00054 -0.00080
O13 -0.00059 -0.00249 -0.00569
O14 -0.00064 0.00118 0.00029
O15 -0.00184 0.00129 0.00004
O16 -0.00084 0.00140 -0.00129
O17 -0.00010 0.00012 -0.00036
O18 -0.00005 0.00030 0.00039
O19 -0.00003 -0.00031 -0.00001
O20 0.00018 -0.00157 0.00120
O21 -0.21859 0.15663 -0.00611
O22 0.01432 -0.02936 0.00048
O23 0.00053 -0.00072 -0.00096
O24 -0.01566 -0.00010 -0.00822
O25 0.00111 -0.00067 -0.00150
O26 0.00184 0.00053 0.00110
O27 -0.00016 -0.00125 -0.00252
O28 -0.00096 0.00056 -0.00360
O29 -0.00022 0.00002 -0.00038
O30 -0.00291 0.00034 0.00636
O31 0.04019 -0.02248 0.03060
O32 0.03233 0.00929 -0.00739
P1 0.00276 -0.00354 -0.00018
P2 0.00001 0.00035 0.00030
P3 0.00231 -0.00260 0.00054
P4 -0.00064 -0.00730 0.00164
P5 -0.00393 0.00171 -0.00286
P6 0.00019 0.00129 0.00030
P7 0.16565 -0.08815 0.01303
P8 0.00016 0.00080 0.00090
Ca1 0.00037 -0.00034 0.00084
Ca2 -0.00020 -0.00062 0.00128
Cu1 0.00013 0.00044 -0.00019
Cu2 -0.00117 -0.00094 -0.00097
Cu3 0.00141 0.00076 0.00124
Cu4 0.00081 0.00018 0.00034
Cu5 0.00165 0.00255 -0.00717
Cu6 -0.00606 0.01390 -0.00252
Cu7 -0.00928 -0.03722 -0.01931
Cu8 0.00024 -0.00045 0.00046
Cu9 0.00131 -0.00243 0.00639
Cu10 -0.00091 0.00248 0.00134

O21 moved by -0.00023 -0.00091 0.01497; energy -94211.179601
O1 0.00097 0.00155 0.00320
O2 -0.00086 0.00136 0.00391
O3 -0.00239 -0.00030 0.00951
O4 -0.00173 0.00055 0.00304
O5 0.00059 0.00183 0.00204
O6 -0.00071 0.00031 0.00483
O7 0.00012 -0.00027 0.00138
O8 0.00051 -0.00008 0.00264
O9 -0.00082 -0.00027 0.00306
O10 -0.00006 0.00051 0.00246
O11 0.00045 -0.00073 0.00163
O12 0.00073 -0.00179 0.00320
O13 -0.00008 0.00202 0.00608
O14 -0.00003 0.00157 0.00218
O15 -0.00183 0.00061 0.00288
O16 -0.00153 0.00122 0.00224
O17 0.00063 0.00067 0.00182
O18 -0.00090 0.00044 0.00434
O19 0.00014 0.00001 0.00231
O20 0.00014 0.00004 0.00107
O21 -0.11467 -0.03278 -0.14655
O22 -0.00143 0.00759 -0.00974
O23 0.00073 -0.00042 0.00082
O24 0.03017 0.01195 -0.00990
O25 0.00052 -0.00073 0.00204
O26 0.00290 -0.00262 0.00360
O27 0.00050 -0.00103 -0.00046
O28 -0.00036 -0.00049 -0.00036
O29 0.00063 -0.00127 0.00375
O30 -0.00072 -0.00352 0.00132
O31 0.02795 -0.01443 -0.00606
O32 -0.02328 0.00559 -0.01267
P1 0.00270 -0.00353 -0.00605
P2 -0.00104 0.00128 -0.00603
P3 0.00226 -0.00257 -0.00521
P4 -0.00191 -0.00400 -0.00844
P5 -0.00652 0.00666 0.00141
P6 -0.00006 0.00246 -0.00529
P7 0.07450 0.00077 0.11970
P8 -0.00019 0.00152 -0.00558
Ca1 0.00015 -0.00032 -0.00403
Ca2 -0.00040 -0.00061 -0.00330
Cu1 -0.00028 0.00070 -0.00432
Cu2 -0.00143 -0.00151 -0.00312
Cu3 0.00106 0.00107 -0.00292
Cu4 0.00106 -0.00084 -0.00254
Cu5 0.00244 0.00013 -0.00317
Cu6 -0.00058 0.00298 0.01861
Cu7 0.01274 0.01855 0.03580
Cu8 0.00013 -0.00033 -0.00351
Cu9 0.00019 -0.00113 -0.00055
Cu10 -0.00113 0.00166 -0.00104

O21 moved by 0.00023 0.00091 -0.01497; energy -94211.179632
O1 -0.00081 -0.00026 0.00018
O2 0.00026 -0.00014 -0.00335
O3 0.00178 0.00172 -0.00820
O4 -0.00174 0.00189 -0.00248
O5 -0.00049 0.00111 -0.00149
O6 0.00070 0.00048 -0.00203
O7 -0.00023 -0.00095 -0.00312
O8 -0.00029 -0.00084 -0.00222
O9 0.00135 -0.00061 -0.00451
O10 -0.00088 -0.00028 -0.00249
O11 -0.00103 -0.00183 -0.00273
O12 -0.00095 0.00074 -0.00483
O13 0.00098 -0.00237 -0.00178
O14 -0.00119 0.00083 -0.00143
O15 -0.00184 0.00192 -0.00254
O16 -0.00023 0.00154 -0.00452
O17 -0.00078 -0.00038 -0.00235
O18 0.00079 0.00019 -0.00320
O19 -0.00018 -0.00062 -0.00212
O20 0.00007 -0.00079 0.00011
O21 0.11576 0.03064 0.14312
O22 0.00220 -0.00810 0.01344
O23 0.00043 -0.00105 -0.00300
O24 -0.03110 -0.01281 0.00971
O25 0.00164 -0.00077 -0.00466
O26 -0.00216 0.00430 -0.00114
O27 -0.00069 -0.00158 -0.00442
O28 -0.00121 0.00114 -0.00598
O29 -0.00101 0.00119 -0.00415
O30 -0.00268 0.00529 0.00252
O31 -0.02842 0.01358 0.00664
O32 0.02273 -0.00575 0.01119
P1 0.00283 -0.00354 0.00514
P2 -0.00013 -0.00004 0.00652
P3 0.00233 -0.00264 0.00576
P4 0.00089 0.00252 0.00606
P5 0.00680 -0.00750 -0.00400
P6 0.00038 0.00110 0.00557
P7 -0.07357 0.00056 -0.11995
P8 0.00048 0.00015 0.00682
Ca1 0.00055 -0.00034 0.00494
Ca2 -0.00002 -0.00063 0.00546
Cu1 0.00048 0.00020 0.00358
Cu2 -0.00093 -0.00043 0.00098
Cu3 0.00182 0.00050 0.00509
Cu4 0.00129 0.00047 0.00188
Cu5 -0.00178 -0.00006 0.00336
Cu6 0.00098 -0.00206 -0.02425
Cu7 -0.01225 -0.01743 -0.03655
Cu8 0.00021 -0.00067 0.00416
Cu9 -0.00045 -0.00081 0.00774
Cu10 -0.00068 0.00323 0.00351

O22 moved by 0.01500 0.00002 0.00002; energy -94211.178380
O1 -0.00045 0.00110 0.00071
O2 -0.00002 0.00044 -0.00082
O3 -0.00021 0.00060 0.00007
O4 -0.00173 0.00146 -0.00072
O5 -0.00014 0.00134 -0.00037
O6 0.00024 0.00043 0.00015
O7 -0.00012 -0.00072 -0.00171
O8 -0.00003 -0.00060 -0.00069
O9 0.00057 -0.00058 -0.00205
O10 -0.00062 -0.00002 -0.00091
O11 -0.00056 -0.00147 -0.00133
O12 -0.00041 -0.00007 -0.00225
O13 -0.00261 0.00073 0.00076
O14 -0.00082 0.00106 -0.00028
O15 -0.00184 0.00150 -0.00082
O16 -0.00065 0.00144 -0.00237
O17 -0.00033 -0.00004 -0.00104
O18 0.00032 0.00023 -0.00077
O19 -0.00009 -0.00042 -0.00072
O20 -0.00727 0.00094 -0.00499
O21 -0.00094 -0.01621 -0.00353
O22 -0.30702 0.09969 0.15648
O23 0.00025 -0.00072 -0.00227
O24 0.00292 0.00793 -0.00721
O25 0.00130 -0.00091 -0.00241
O26 -0.00469 0.00150 -0.00494
O27 -0.00018 -0.00144 -0.00323
O28 -0.00083 0.00016 -0.00379
O29 -0.00049 0.00042 -0.00165
O30 0.08402 -0.00072 -0.01914
O31 0.00175 0.00560 0.00904
O32 0.00526 0.01025 0.00428
P1 0.00278 -0.00353 0.00157
P2 -0.00040 0.00031 0.00252
P3 0.00232 -0.00262 0.00228
P4 -0.00119 -0.00147 0.00116
P5 0.13162 -0.03051 -0.13052
P6 0.00016 0.00232 0.00237
P7 0.00254 -0.00824 -0.00562
P8 0.00027 0.00058 0.00288
Ca1 0.00041 -0.00033 0.00210
Ca2 -0.00015 -0.00062 0.00265
Cu1 0.00024 0.00037 0.00108
Cu2 -0.00109 -0.00078 -0.00032
Cu3 0.00157 0.00068 0.00255
Cu4 0.00132 0.00018 0.00067
Cu5 0.00012 0.00080 0.00066
Cu6 0.02233 -0.00931 0.01595
Cu7 0.07522 -0.06472 -0.00681
Cu8 0.00019 -0.00083 0.00221
Cu9 -0.00208 0.00211 -0.00093
Cu10 -0.00079 0.00274 0.00211

O22 moved by -0.01500 -0.00002 -0.00002; energy -94211.178387
O1 0.00061 0.00019 0.00265
O2 -0.00057 0.00079 0.00138
O3 -0.00049 0.00073 0.00144
O4 -0.00173 0.00098 0.00129
O5 0.00024 0.00160 0.00091
O6 -0.00027 0.00036 0.00265
O7 0.00002 -0.00050 -0.00003
O8 0.00026 -0.00033 0.00109
O9 -0.00002 -0.00031 0.00060
O10 -0.00032 0.00027 0.00087
O11 -0.00002 -0.00110 0.00024
O12 0.00019 -0.00099 0.00062
O13 0.00344 -0.00103 0.00358
O14 -0.00040 0.00133 0.00103
O15 -0.00184 0.00102 0.00115
O16 -0.00111 0.00133 0.00009
O17 0.00019 0.00033 0.00049
O18 -0.00044 0.00039 0.00190
O19 0.00004 -0.00018 0.00090
O20 0.00767 -0.00170 0.00603
O21 0.00355 0.01516 0.00209
O22 0.30414 -0.09560 -0.16270
O23 0.00090 -0.00074 0.00012
O24 -0.00377 -0.00842 0.00658
O25 0.00086 -0.00059 -0.00022
O26 0.00561 0.00004 0.00698
O27 0.00000 -0.00116 -0.00166
O28 -0.00073 0.00053 -0.00258
O29 0.00011 -0.00048 0.00123
O30 -0.08899 0.00303 0.02451
O31 -0.00182 -0.00671 -0.00871
O32 -0.00554 -0.01067 -0.00567
P1 0.00274 -0.00354 -0.00248
P2 -0.00078 0.00093 -0.00201
P3 0.00229 -0.00259 -0.00170
P4 0.00013 -0.00002 -0.00352
P5 -0.13328 0.03070 0.13678
P6 0.00016 0.00122 -0.00210
P7 -0.00300 0.00957 0.00384
P8 0.00002 0.00108 -0.00163
Ca1 0.00029 -0.00032 -0.00116
Ca2 -0.00028 -0.00062 -0.00050
Cu1 -0.00003 0.00054 -0.00180
Cu2 -0.00127 -0.00116 -0.00181
Cu3 0.00129 0.00089 -0.00037
Cu4 0.00104 -0.00055 -0.00132
Cu5 0.00055 -0.00072 -0.00040
Cu6 -0.02115 0.00994 -0.02141
Cu7 -0.06957 0.05926 0.00601
Cu8 0.00017 -0.00019 -0.00154
Cu9 0.00191 -0.00413 0.00794
Cu10 -0.00102 0.00215 0.00037

O22 moved by -0.00535 0.01401 -0.00004; energy -94211.178763
O1 0.00035 0.00067 0.00210
O2 -0.00042 0.00095 0.00060
O3 -0.00016 0.00099 0.00142
O4 -0.00173 0.00112 0.00067
O5 0.00013 0.00152 0.00053
O6 -0.00011 0.00039 0.00189
O7 -0.00002 -0.00055 -0.00054
O8 0.00016 -0.00042 0.00057
O9 0.00007 -0.00047 -0.00013
O10 -0.00041 0.00017 0.00034
O11 -0.00020 -0.00121 -0.00024
O12 0.00001 -0.00072 -0.00021
O13 0.00186 -0.00251 0.00267
O14 -0.00052 0.00125 0.00064
O15 -0.00183 0.00119 0.00057
O16 -0.00098 0.00136 -0.00065
O17 0.00012 0.00022 0.00008
O18 -0.00030 0.00050 0.00055
O19 0.00005 -0.00033 0.00043
O20 0.01012 0.00496 -0.03538
O21 -0.00308 0.03215 0.00903
O22 0.19680 -0.19553 -0.06622
O23 0.00014 -0.00136 -0.00045
O24 0.00563 0.00160 -0.00043
O25 0.00088 -0.00078 -0.00065
O26 -0.00496 0.01317 0.04244
O27 -0.00038 -0.00227 -0.00158
O28 -0.00052 0.00179 -0.00213
O29 -0.00001 -0.00018 0.00026
O30 -0.04822 -0.01406 0.01391
O31 0.00220 -0.00184 0.00450
O32 0.00768 0.01114 -0.00130
P1 0.00275 -0.00353 -0.00125
P2 -0.00060 0.00071 -0.00069
P3 0.00229 -0.00260 -0.00052
P4 -0.00005 -0.00208 -0.00195
P5 -0.06665 0.07281 0.06852
P6 0.00085 0.00313 -0.00146
P7 -0.00589 -0.00249 -0.00673
P8 -0.00035 0.00112 -0.00005
Ca1 0.00033 -0.00033 -0.00015
Ca2 -0.00023 -0.00061 0.00034
Cu1 0.00006 0.00049 -0.00093
Cu2 -0.00122 -0.00105 -0.00137
Cu3 0.00138 0.00082 0.00051
Cu4 0.00103 -0.00030 -0.00068
Cu5 0.00043 0.00071 -0.00123
Cu6 -0.01783 0.01929 -0.03545
Cu7 -0.07391 0.07019 -0.00025
Cu8 0.00309 -0.00166 0.00309
Cu9 -0.00702 -0.00957 0.00662
Cu10 -0.00084 0.00206 0.00033

O22 moved by 0.00535 -0.01401 0.00004; energy -94211.178727
O1 -0.00021 0.00063 0.00125
O2 -0.00017 0.00029 -0.00009
O3 -0.00055 0.00036 0.00010
O4 -0.00173 0.00132 -0.00014
O5 -0.00003 0.00141 0.00000
O6 0.00010 0.00041 0.00088
O7 -0.00009 -0.00067 -0.00122
O8 0.00005 -0.00052 -0.00017
O9 0.00047 -0.00042 -0.00136
O10 -0.00053 0.00005 -0.00039
O11 -0.00039 -0.00136 -0.00088
O12 -0.00023 -0.00032 -0.00145
O13 -0.00103 0.00224 0.00156
O14 -0.00070 0.00114 0.00010
O15 -0.00184 0.00135 -0.00025
O16 -0.00078 0.00141 -0.00166
O17 -0.00027 0.00006 -0.00064
O18 0.00019 0.00012 0.00056
O19 -0.00010 -0.00027 -0.00026
O20 -0.00999 -0.00567 0.03674
O21 0.00572 -0.03361 -0.01087
O22 -0.20373 0.20218 0.06904
O23 0.00102 -0.00010 -0.00175
O24 -0.00650 -0.00222 0.00002
O25 0.00129 -0.00072 -0.00200
O26 0.00584 -0.01133 -0.03914
O27 0.00019 -0.00034 -0.00332
O28 -0.00104 -0.00112 -0.00425
O29 -0.00036 0.00012 -0.00069
O30 0.04444 0.01555 -0.00996
O31 -0.00240 0.00080 -0.00409
O32 -0.00797 -0.01130 0.00001
P1 0.00277 -0.00353 0.00040
P2 -0.00057 0.00052 0.00124
P3 0.00230 -0.00261 0.00113
P4 -0.00097 0.00052 -0.00037
P5 0.06715 -0.07519 -0.07037
P6 -0.00054 0.00042 0.00179
P7 0.00568 0.00395 0.00486
P8 0.00064 0.00054 0.00135
Ca1 0.00037 -0.00033 0.00111
Ca2 -0.00019 -0.00063 0.00186
Cu1 0.00015 0.00041 0.00023
Cu2 -0.00115 -0.00089 -0.00076
Cu3 0.00150 0.00074 0.00170
Cu4 0.00133 -0.00006 0.00004
Cu5 0.00025 -0.00063 0.00149
Cu6 0.01852 -0.01893 0.02891
Cu7 0.08113 -0.07493 -0.00047
Cu8 -0.00277 0.00065 -0.00235
Cu9 0.00670 0.00768 0.00040
Cu10 -0.00097 0.00284 0.00216

O22 moved by -0.00023 -0.00091 0.01497; energy -94211.176382
O1 0.00187 0.00033 0.00517
O2 -0.00141 -0.00031 0.00726
O3 0.00007 0.00049 0.00289
O4 -0.00172 -0.00006 0.00560
O5 0.00109 0.00216 0.00365
O6 -0.00137 0.00022 0.00800
O7 0.00022 -0.00002 0.00345
O8 0.00089 0.00027 0.00484
O9 -0.00124 -0.00016 0.00650
O10 0.00032 0.00088 0.00472
O11 0.00106 -0.00028 0.00347
O12 0.00145 -0.00295 0.00686
O13 0.00289 -0.00706 0.00876
O14 0.00050 0.00191 0.00384
O15 -0.00184 -0.00002 0.00533
O16 -0.00211 0.00109 0.00534
O17 0.00119 0.00113 0.00368
O18 -0.00150 0.00043 0.00840
O19 0.00026 0.00040 0.00435
O20 -0.01858 -0.03167 0.06167
O21 -0.00066 -0.00124 -0.01269
O22 0.17088 -0.00839 -0.57631
O23 0.00198 0.00103 0.00110
O24 -0.01856 -0.01647 -0.00193
O25 0.00020 -0.00041 0.00422
O26 -0.01523 0.02879 0.03008
O27 0.00051 -0.00018 0.00144
O28 -0.00150 -0.00258 -0.00050
O29 0.00130 -0.00246 0.00747
O30 -0.02325 0.00112 -0.01053
O31 0.01105 0.01947 0.00597
O32 0.00415 -0.00008 -0.03661
P1 0.00264 -0.00352 -0.01119
P2 -0.00122 0.00197 -0.01179
P3 0.00224 -0.00254 -0.01022
P4 -0.00134 0.00605 -0.01056
P5 -0.13571 0.03197 0.34949
P6 0.00063 0.00041 -0.00860
P7 -0.00395 0.00268 0.04058
P8 0.00006 0.00201 -0.01153
Ca1 -0.00007 -0.00028 -0.00817
Ca2 -0.00054 -0.00063 -0.00713
Cu1 -0.00063 0.00093 -0.00796
Cu2 -0.00166 -0.00200 -0.00500
Cu3 0.00068 0.00133 -0.00659
Cu4 0.00099 -0.00175 -0.00463
Cu5 -0.00024 -0.00021 -0.00567
Cu6 0.02096 -0.02416 0.09074
Cu7 0.01411 -0.00080 0.04208
Cu8 -0.00518 0.00013 -0.01143
Cu9 -0.00299 0.00190 0.02506
Cu10 -0.00172 0.00113 -0.00293

O22 moved by 0.00023 0.00091 -0.01497; energy -94211.176415
O1 -0.00171 0.00097 -0.00179
O2 0.00082 0.00155 -0.00669
O3 -0.00076 0.00086 -0.00137
O4 -0.00173 0.00250 -0.00499
O5 -0.00099 0.00078 -0.00311
O6 0.00134 0.00056 -0.00515
O7 -0.00032 -0.00120 -0.00518
O8 -0.00067 -0.00121 -0.00443
O9 0.00180 -0.00073 -0.00793
O10 -0.00125 -0.00063 -0.00473
O11 -0.00164 -0.00230 -0.00456
O12 -0.00167 0.00187 -0.00844
O13 -0.00211 0.00680 -0.00448
O14 -0.00171 0.00048 -0.00306
O15 -0.00185 0.00254 -0.00500
O16 0.00036 0.00168 -0.00761
O17 -0.00134 -0.00083 -0.00420
O18 0.00135 0.00019 -0.00722
O19 -0.00030 -0.00100 -0.00415
O20 0.01812 0.02957 -0.05839
O21 0.00347 0.00018 0.01153
O22 -0.14731 -0.00132 0.56158
O23 -0.00082 -0.00248 -0.00327
O24 0.01798 0.01603 0.00136
O25 0.00196 -0.00109 -0.00685
O26 0.01548 -0.02603 -0.02681
O27 -0.00070 -0.00242 -0.00632
O28 -0.00007 0.00322 -0.00586
O29 -0.00167 0.00237 -0.00787
O30 0.01935 0.00056 0.01394
O31 -0.01148 -0.02099 -0.00570
O32 -0.00444 -0.00009 0.03535
P1 0.00287 -0.00355 0.01023
P2 0.00004 -0.00071 0.01226
P3 0.00238 -0.00267 0.01077
P4 0.00027 -0.00761 0.00816
P5 0.11751 -0.02756 -0.32547
P6 -0.00028 0.00315 0.00889
P7 0.00344 -0.00115 -0.04272
P8 0.00024 -0.00035 0.01273
Ca1 0.00076 -0.00037 0.00907
Ca2 0.00012 -0.00061 0.00926
Cu1 0.00085 -0.00003 0.00720
Cu2 -0.00071 0.00006 0.00285
Cu3 0.00216 0.00025 0.00872
Cu4 0.00137 0.00137 0.00397
Cu5 0.00089 0.00032 0.00587
Cu6 -0.02232 0.02877 -0.10649
Cu7 -0.01513 0.00139 -0.04361
Cu8 0.00548 -0.00120 0.01202
Cu9 0.00266 -0.00369 -0.01766
Cu10 -0.00009 0.00377 0.00538

O23 moved by 0.01500 0.00002 0.00002; energy -94211.178938
O1 0.00015 0.00067 0.00189
O2 -0.00036 0.00061 0.00065
O3 -0.00033 0.00070 0.00095
O4 -0.00173 0.00116 0.00057
O5 0.00012 0.00149 0.00051
O6 -0.00010 0.00041 0.00167
O7 -0.00003 -0.00057 -0.00062
O8 0.00004 -0.00045 0.00067
O9 0.00018 -0.00043 -0.00030
O10 -0.00042 0.00015 0.00024
O11 -0.00021 -0.00123 -0.00032
O12 -0.00002 -0.00067 -0.00037
O13 0.00050 -0.00027 0.00254
O14 -0.00053 0.00124 0.00058
O15 -0.00178 0.00134 0.00052
O16 -0.00097 0.00138 -0.00071
O17 0.00321 0.00038 0.00193
O18 0.00256 0.00652 -0.01597
O19 0.00164 -0.00143 0.00075
O20 0.01763 -0.00172 0.01227
O21 0.00143 -0.00048 -0.00054
O22 0.00004 -0.00081 0.00328
O23 -0.23010 -0.19418 -0.07821
O24 -0.00047 -0.00029 -0.00004
O25 -0.00593 -0.00877 -0.01623
O26 0.00145 0.00033 0.00154
O27 0.06709 0.03976 0.03304
O28 -0.00391 0.00554 -0.00443
O29 0.00034 0.00010 -0.00209
O30 -0.00067 0.00017 -0.00021
O31 0.00001 -0.00065 0.00046
O32 -0.00005 0.00017 -0.00028
P1 0.00270 -0.00353 -0.00102
P2 -0.00062 0.00070 -0.00045
P3 0.00230 -0.00267 -0.00046
P4 -0.00055 -0.00063 -0.00178
P5 -0.00432 0.00381 -0.00076
P6 0.11205 0.11439 0.06480
P7 -0.00024 0.00074 -0.00143
P8 -0.00801 0.00518 0.00322
Ca1 0.00033 -0.00033 -0.00003
Ca2 0.00035 -0.00122 0.00001
Cu1 0.00035 0.00057 -0.00070
Cu2 -0.00120 -0.00106 -0.00132
Cu3 0.00139 0.00082 0.00063
Cu4 0.00116 -0.00027 -0.00058
Cu5 0.00030 0.00003 -0.00028
Cu6 0.00005 0.00048 -0.00347
Cu7 0.00039 0.00014 -0.00081
Cu8 0.04802 0.03971 -0.00131
Cu9 0.00067 -0.00169 0.00604
Cu10 -0.00392 -0.00533 -0.00407

O23 moved by -0.01500 -0.00002 -0.00002; energy -94211.178877
O1 0.00000 0.00062 0.00146
O2 -0.00024 0.00062 -0.00011
O3 -0.00038 0.00064 0.00057
O4 -0.00175 0.00129 -0.00004
O5 -0.00003 0.00144 0.00002
O6 0.00009 0.00039 0.00112
O7 -0.00007 -0.00065 -0.00113
O8 0.00018 -0.00047 -0.00027
O9 0.00035 -0.00046 -0.00118
O10 -0.00053 0.00007 -0.00029
O11 -0.00037 -0.00134 -0.00079
O12 -0.00020 -0.00038 -0.00128
O13 0.00036 -0.00001 0.00180
O14 -0.00069 0.00115 0.00017
O15 -0.00189 0.00119 -0.00019
O16 -0.00079 0.00138 -0.00158
O17 -0.00333 -0.00010 -0.00246
O18 -0.00267 -0.00602 0.01752
O19 -0.00168 0.00086 -0.00055
O20 -0.01757 0.00091 -0.01172
O21 0.00133 -0.00062 -0.00086
O22 0.00068 0.00036 0.00055
O23 0.23993 0.19406 0.07338
O24 -0.00032 -0.00032 -0.00038
O25 0.00820 0.00683 0.01317
O26 -0.00078 0.00144 0.00087
O27 -0.06619 -0.04117 -0.03682
O28 0.00209 -0.00578 -0.00190
O29 -0.00074 -0.00020 0.00173
O30 -0.00288 0.00164 0.00402
O31 -0.00015 -0.00049 -0.00008
O32 -0.00032 -0.00035 -0.00109
P1 0.00283 -0.00353 0.00015
P2 -0.00056 0.00054 0.00097
P3 0.00229 -0.00255 0.00105
P4 -0.00048 -0.00089 -0.00057
P5 0.00478 -0.00488 -0.00191
P6 -0.11398 -0.10852 -0.06338
P7 -0.00018 0.00069 -0.00047
P8 0.00842 -0.00350 -0.00202
Ca1 0.00037 -0.00033 0.00096
Ca2 -0.00075 -0.00005 0.00225
Cu1 -0.00016 0.00033 -0.00003
Cu2 -0.00117 -0.00087 -0.00080
Cu3 0.00148 0.00074 0.00156
Cu4 0.00120 -0.00010 -0.00008
Cu5 0.00038 0.00003 0.00055
Cu6 0.00038 0.00050 -0.00228
Cu7 -0.00068 -0.00020 -0.00012
Cu8 -0.05480 -0.04404 0.00303
Cu9 -0.00098 -0.00015 0.00095
Cu10 0.00191 0.01024 0.00654

O23 moved by -0.00535 0.01401 -0.00004; energy -94211.178028
O1 0.00017 0.00067 0.00193
O2 -0.00037 0.00060 0.00071
O3 -0.00033 0.00071 0.00099
O4 -0.00173 0.00114 0.00062
O5 0.00015 0.00149 0.00050
O6 -0.00010 0.00040 0.00178
O7 -0.00003 -0.00057 -0.00058
O8 0.00015 -0.00060 0.00063
O9 0.00016 -0.00043 -0.00023
O10 -0.00042 0.00016 0.00029
O11 -0.00020 -0.00122 -0.00028
O12 0.00000 -0.00069 -0.00030
O13 0.00051 -0.00029 0.00261
O14 -0.00053 0.00124 0.00061
O15 -0.00175 0.00130 0.00082
O16 -0.00098 0.00134 -0.00067
O17 -0.00088 0.00124 -0.00312
O18 0.00520 0.00208 -0.00694
O19 -0.00045 -0.00183 -0.00027
O20 -0.00287 -0.00161 0.00278
O21 0.00152 -0.00052 -0.00046
O22 0.00048 -0.00066 0.00305
O23 -0.10231 -0.41875 -0.20982
O24 -0.00037 -0.00034 -0.00004
O25 0.00627 0.01595 0.03093
O26 -0.00050 0.00171 0.00051
O27 0.00037 -0.00762 -0.00227
O28 0.01754 0.08387 -0.00243
O29 0.00001 0.00104 -0.00086
O30 -0.00116 -0.00069 0.00160
O31 0.00003 -0.00061 0.00044
O32 -0.00029 0.00011 -0.00103
P1 0.00271 -0.00353 -0.00115
P2 -0.00062 0.00071 -0.00056
P3 0.00223 -0.00246 -0.00055
P4 -0.00056 -0.00061 -0.00189
P5 0.00018 0.00413 -0.00247
P6 0.08470 0.34857 0.17909
P7 -0.00064 0.00094 -0.00132
P8 -0.00037 0.00109 0.00389
Ca1 0.00032 -0.00033 -0.00011
Ca2 -0.00107 0.00157 -0.00246
Cu1 0.00016 0.00053 -0.00071
Cu2 -0.00119 -0.00105 -0.00135
Cu3 0.00139 0.00082 0.00056
Cu4 0.00115 -0.00028 -0.00062
Cu5 0.00031 0.00003 -0.00035
Cu6 0.00013 0.00048 -0.00351
Cu7 0.00015 -0.00009 -0.00168
Cu8 -0.01326 -0.01482 0.00043
Cu9 0.00318 -0.00620 0.00862
Cu10 0.00378 -0.00814 0.00463

O23 moved by 0.00535 -0.01401 0.00004; energy -94211.178128
O1 -0.00001 0.00062 0.00143
O2 -0.00023 0.00062 -0.00016
O3 -0.00038 0.00064 0.00054
O4 -0.00174 0.00130 -0.00008
O5 -0.00005 0.00145 0.00004
O6 0.00008 0.00040 0.00101
O7 -0.00007 -0.00065 -0.00117
O8 0.00007 -0.00033 -0.00021
O9 0.00037 -0.00046 -0.00122
O10 -0.00053 0.00007 -0.00033
O11 -0.00038 -0.00135 -0.00082
O12 -0.00021 -0.00036 -0.00134
O13 0.00036 0.00000 0.00176
O14 -0.00070 0.00115 0.00014
O15 -0.00192 0.00123 -0.00048
O16 -0.00079 0.00142 -0.00161
O17 0.00075 -0.00097 0.00261
O18 -0.00533 -0.00141 0.00805
O19 0.00040 0.00124 0.00045
O20 0.00318 0.00093 -0.00157
O21 0.00124 -0.00058 -0.00094
O22 0.00023 0.00018 0.00081
O23 0.09082 0.39673 0.19333
O24 -0.00041 -0.00027 -0.00037
O25 -0.00389 -0.01751 -0.03293
O26 0.00115 -0.00003 0.00187
O27 -0.00087 0.00451 -0.00277
O28 -0.01854 -0.08157 -0.00395
O29 -0.00038 -0.00111 0.00045
O30 -0.00235 0.00246 0.00223
O31 -0.00017 -0.00053 -0.00005
O32 -0.00008 -0.00028 -0.00035
P1 0.00281 -0.00353 0.00026
P2 -0.00055 0.00053 0.00106
P3 0.00236 -0.00275 0.00112
P4 -0.00048 -0.00090 -0.00049
P5 0.00027 -0.00498 -0.00028
P6 -0.07294 -0.32599 -0.16488
P7 0.00020 0.00050 -0.00059
P8 0.00064 0.00057 -0.00261
Ca1 0.00038 -0.00033 0.00104
Ca2 0.00064 -0.00281 0.00464
Cu1 0.00005 0.00038 -0.00001
Cu2 -0.00118 -0.00089 -0.00078
Cu3 0.00149 0.00075 0.00161
Cu4 0.00121 -0.00008 -0.00003
Cu5 0.00037 0.00003 0.00061
Cu6 0.00030 0.00050 -0.00227
Cu7 -0.00043 0.00002 0.00074
Cu8 0.01419 0.01403 0.00008
Cu9 -0.00346 0.00431 -0.00137
Cu10 -0.00551 0.01315 -0.00223

O23 moved by -0.00023 -0.00091 0.01497; energy -94211.179030
O1 0.00072 0.00093 0.00358
O2 -0.00084 0.00059 0.00361
O3 -0.00015 0.00100 0.00256
O4 -0.00173 0.00056 0.00298
O5 0.00062 0.00180 0.00199
O6 -0.00071 0.00033 0.00471
O7 0.00010 -0.00028 0.00135
O8 0.00047 -0.00020 0.00277
O9 -0.00056 -0.00032 0.00311
O10 -0.00007 0.00050 0.00241
O11 0.00040 -0.00076 0.00153
O12 0.00069 -0.00178 0.00315
O13 0.00088 -0.00123 0.00517
O14 -0.00003 0.00156 0.00215
O15 -0.00174 0.00078 0.00304
O16 -0.00153 0.00122 0.00223
O17 0.00073 0.00213 0.00228
O18 -0.00631 -0.00221 0.00011
O19 0.00033 -0.00090 0.00128
O20 0.00438 0.00454 0.00318
O21 0.00213 -0.00038 0.00121
O22 -0.00082 0.00006 0.00401
O23 -0.06058 -0.21547 -0.23241
O24 -0.00001 -0.00007 0.00159
O25 -0.00248 0.04275 0.02997
O26 0.00075 0.00030 0.00017
O27 0.01331 0.01190 -0.01276
O28 -0.00374 -0.01242 -0.02698
O29 0.00182 -0.00016 0.00277
O30 -0.00566 -0.00233 0.01042
O31 0.00038 -0.00165 0.00308
O32 -0.00087 0.00034 0.00144
P1 0.00266 -0.00353 -0.00592
P2 -0.00085 0.00129 -0.00598
P3 0.00219 -0.00253 -0.00522
P4 -0.00080 0.00004 -0.00653
P5 0.00631 0.00139 -0.00412
P6 0.06677 0.17895 0.19672
P7 -0.00098 0.00189 -0.00602
P8 -0.00620 0.00001 -0.00124
Ca1 0.00016 -0.00032 -0.00390
Ca2 -0.00125 0.00086 -0.00659
Cu1 -0.00008 0.00074 -0.00416
Cu2 -0.00140 -0.00150 -0.00310
Cu3 0.00105 0.00106 -0.00285
Cu4 0.00096 -0.00094 -0.00255
Cu5 -0.00001 0.00013 -0.00368
Cu6 -0.00004 0.00054 -0.00653
Cu7 -0.00107 -0.00191 -0.00395
Cu8 -0.01418 -0.00687 0.02932
Cu9 0.00048 -0.00078 0.00570
Cu10 0.00637 0.00036 0.00491

O23 moved by 0.00023 0.00091 -0.01497; energy -94211.179060
O1 -0.00057 0.00036 -0.00021
O2 0.00024 0.00064 -0.00305
O3 -0.00055 0.00034 -0.00103
O4 -0.00174 0.00187 -0.00242
O5 -0.00052 0.00113 -0.00146
O6 0.00069 0.00047 -0.00191
O7 -0.00020 -0.00094 -0.00309
O8 -0.00025 -0.00073 -0.00236
O9 0.00109 -0.00057 -0.00456
O10 -0.00088 -0.00027 -0.00243
O11 -0.00098 -0.00180 -0.00262
O12 -0.00090 0.00073 -0.00477
O13 -0.00001 0.00094 -0.00080
O14 -0.00118 0.00083 -0.00139
O15 -0.00194 0.00175 -0.00271
O16 -0.00023 0.00154 -0.00451
O17 -0.00086 -0.00181 -0.00278
O18 0.00603 0.00272 0.00110
O19 -0.00037 0.00030 -0.00109
O20 -0.00420 -0.00542 -0.00196
O21 0.00062 -0.00072 -0.00261
O22 0.00154 -0.00055 -0.00010
O23 0.05868 0.20561 0.22989
O24 -0.00078 -0.00054 -0.00200
O25 0.00432 -0.04293 -0.03150
O26 -0.00010 0.00142 0.00223
O27 -0.01325 -0.01448 0.00764
O28 0.00200 0.01254 0.02060
O29 -0.00218 0.00010 -0.00318
O30 0.00231 0.00420 -0.00688
O31 -0.00052 0.00049 -0.00266
O32 0.00050 -0.00051 -0.00279
P1 0.00285 -0.00354 0.00501
P2 -0.00032 -0.00004 0.00646
P3 0.00241 -0.00268 0.00579
P4 -0.00024 -0.00155 0.00415
P5 -0.00596 -0.00220 0.00131
P6 -0.06356 -0.16808 -0.19654
P7 0.00055 -0.00045 0.00409
P8 0.00641 0.00162 0.00250
Ca1 0.00054 -0.00034 0.00482
Ca2 0.00082 -0.00208 0.00872
Cu1 0.00029 0.00017 0.00342
Cu2 -0.00096 -0.00043 0.00096
Cu3 0.00182 0.00051 0.00502
Cu4 0.00140 0.00057 0.00189
Cu5 0.00068 -0.00006 0.00392
Cu6 0.00046 0.00044 0.00075
Cu7 0.00080 0.00186 0.00301
Cu8 0.01503 0.00615 -0.02892
Cu9 -0.00079 -0.00115 0.00136
Cu10 -0.00807 0.00457 -0.00233

O24 moved by 0.01500 0.00002 0.00002; energy -94211.178975
O1 0.00094 -0.00003 -0.00025
O2 -0.00067 0.00000 0.00149
O3 0.00076 0.00023 0.00117
O4 -0.00173 0.00116 0.00061
O5 0.00012 0.00151 0.00048
O6 -0.00009 0.00039 0.00179
O7 -0.00010 -0.00055 -0.00064
O8 0.00018 -0.00041 0.00049
O9 0.00032 -0.00024 -0.00023
O10 -0.00044 0.00015 0.00029
O11 -0.00021 -0.00118 -0.00029
O12 0.00001 -0.00066 -0.00038
O13 0.01738 -0.00120 0.01229
O14 -0.00053 0.00124 0.00059
O15 -0.00184 0.00117 0.00049
O16 -0.00096 0.00136 -0.00073
O17 0.00002 0.00020 -0.00002
O18 -0.00017 0.00034 0.00096
O19 0.00000 -0.00027 0.00035
O20 0.00042 0.00021 -0.00146
O21 0.06636 0.04139 0.03407
O22 0.00372 0.00742 -0.01568
O23 0.00051 -0.00073 -0.00071
O24 -0.22418 -0.19099 -0.07637
O25 0.00101 -0.00072 -0.00090
O26 0.00196 0.00004 0.00116
O27 -0.00002 -0.00128 -0.00220
O28 -0.00072 0.00055 -0.00282
O29 -0.00009 -0.00017 0.00025
O30 0.00181 0.00066 0.00447
O31 -0.00437 0.00292 -0.00088
O32 -0.00523 -0.00799 -0.01673
P1 0.00275 -0.00352 -0.00112
P2 -0.00069 0.00062 -0.00048
P3 0.00229 -0.00261 -0.00038
P4 -0.00481 0.00296 -0.00051
P5 -0.00815 0.00361 0.00151
P6 0.00011 0.00179 -0.00066
P7 0.11228 0.11630 0.06498
P8 0.00007 0.00093 -0.00007
Ca1 0.00026 -0.00031 -0.00016
Ca2 -0.00024 -0.00061 0.00056
Cu1 0.00005 0.00048 -0.00083
Cu2 -0.00121 -0.00103 -0.00131
Cu3 0.00141 0.00082 0.00063
Cu4 0.00170 -0.00007 -0.00076
Cu5 0.00110 -0.00052 0.00227
Cu6 0.04256 0.03577 -0.00310
Cu7 -0.00318 -0.00817 -0.00551
Cu8 0.00041 -0.00052 -0.00003
Cu9 0.00003 -0.00277 0.00334
Cu10 -0.00092 0.00234 0.00095

O24 moved by -0.01500 -0.00002 -0.00002; energy -94211.178945
O1 -0.00084 0.00133 0.00365
O2 0.00008 0.00126 -0.00098
O3 -0.00148 0.00114 0.00034
O4 -0.00174 0.00129 -0.00007
O5 -0.00002 0.00142 0.00006
O6 0.00008 0.00041 0.00098
O7 0.00000 -0.00066 -0.00111
O8 0.00006 -0.00051 -0.00009
O9 0.00021 -0.00065 -0.00123
O10 -0.00052 0.00007 -0.00032
O11 -0.00038 -0.00139 -0.00081
O12 -0.00023 -0.00040 -0.00126
O13 -0.01665 0.00085 -0.00850
O14 -0.00068 0.00115 0.00016
O15 -0.00184 0.00134 -0.00016
O16 -0.00080 0.00140 -0.00155
O17 -0.00016 0.00008 -0.00053
O18 0.00006 0.00028 0.00015
O19 -0.00004 -0.00034 -0.00017
O20 -0.00022 -0.00101 0.00267
O21 -0.06259 -0.04128 -0.03438
O22 -0.00300 -0.00806 0.01994
O23 0.00066 -0.00072 -0.00147
O24 0.23174 0.19151 0.07349
O25 0.00115 -0.00077 -0.00174
O26 -0.00128 0.00172 0.00127
O27 -0.00017 -0.00132 -0.00269
O28 -0.00085 0.00012 -0.00356
O29 -0.00029 0.00011 -0.00067
O30 -0.00527 0.00115 -0.00068
O31 0.00400 -0.00497 0.00129
O32 0.00502 0.00740 0.01496
P1 0.00277 -0.00354 0.00023
P2 -0.00048 0.00061 0.00099
P3 0.00230 -0.00261 0.00095
P4 0.00386 -0.00462 -0.00180
P5 0.00863 -0.00449 -0.00429
P6 0.00021 0.00175 0.00097
P7 -0.11504 -0.11263 -0.06579
P8 0.00021 0.00074 0.00136
Ca1 0.00044 -0.00035 0.00110
Ca2 -0.00019 -0.00062 0.00162
Cu1 0.00015 0.00042 0.00011
Cu2 -0.00115 -0.00090 -0.00082
Cu3 0.00147 0.00075 0.00156
Cu4 0.00064 -0.00030 0.00011
Cu5 -0.00044 0.00066 -0.00215
Cu6 -0.04884 -0.03782 -0.00180
Cu7 0.00272 0.00812 0.00455
Cu8 -0.00008 -0.00049 0.00069
Cu9 -0.00031 0.00080 0.00390
Cu10 -0.00089 0.00255 0.00153

O24 moved by -0.00535 0.01401 -0.00004; energy -94211.177980
O1 0.00063 -0.00099 0.00144
O2 -0.00016 0.00006 0.00142
O3 -0.00129 0.00148 0.00011
O4 -0.00173 0.00113 0.00069
O5 0.00013 0.00152 0.00053
O6 -0.00011 0.00038 0.00190
O7 0.00001 -0.00062 -0.00055
O8 0.00017 -0.00041 0.00057
O9 0.00016 -0.00025 -0.00086
O10 -0.00042 0.00017 0.00036
O11 -0.00010 -0.00118 -0.00019
O12 0.00005 -0.00066 -0.00037
O13 -0.00272 -0.00092 0.00475
O14 -0.00052 0.00125 0.00064
O15 -0.00184 0.00117 0.00057
O16 -0.00098 0.00136 -0.00065
O17 0.00003 0.00022 0.00003
O18 -0.00016 0.00033 0.00109
O19 0.00000 -0.00026 0.00042
O20 0.00065 0.00185 0.00005
O21 0.00202 -0.00653 -0.00045
O22 0.00682 0.00182 -0.00651
O23 0.00062 -0.00076 -0.00101
O24 -0.10320 -0.42681 -0.20682
O25 0.00099 -0.00087 -0.00075
O26 -0.00103 -0.00095 0.00026
O27 0.00007 -0.00137 -0.00218
O28 -0.00049 -0.00043 -0.00234
O29 -0.00006 -0.00021 0.00037
O30 -0.00326 0.00122 -0.00225
O31 0.01716 0.08461 0.00020
O32 0.00237 0.01510 0.03168
P1 0.00275 -0.00353 -0.00128
P2 -0.00109 0.00086 -0.00046
P3 0.00229 -0.00260 -0.00052
P4 -0.00055 0.00416 -0.00244
P5 0.00086 -0.00058 0.00359
P6 0.00006 0.00255 -0.00050
P7 0.08736 0.35375 0.17707
P8 0.00008 0.00094 -0.00027
Ca1 0.00030 -0.00031 -0.00029
Ca2 -0.00025 -0.00061 0.00042
Cu1 0.00005 0.00049 -0.00095
Cu2 -0.00122 -0.00105 -0.00137
Cu3 0.00140 0.00083 0.00052
Cu4 0.00150 -0.00027 -0.00164
Cu5 0.00369 -0.00538 0.00506
Cu6 -0.01366 -0.01377 -0.00275
Cu7 0.00404 -0.01065 0.00378
Cu8 0.00011 -0.00054 -0.00005
Cu9 -0.00068 0.00294 -0.00099
Cu10 -0.00090 0.00232 0.00091

O24 moved by 0.00535 -0.01401 0.00004; energy -94211.178060
O1 -0.00051 0.00225 0.00198
O2 -0.00044 0.00117 -0.00088
O3 0.00056 -0.00019 0.00139
O4 -0.00174 0.00131 -0.00014
O5 -0.00003 0.00141 0.00001
O6 0.00010 0.00041 0.00089
O7 -0.00011 -0.00060 -0.00119
O8 0.00005 -0.00052 -0.00015
O9 0.00038 -0.00064 -0.00061
O10 -0.00053 0.00007 -0.00039
O11 -0.00048 -0.00139 -0.00091
O12 -0.00027 -0.00039 -0.00128
O13 0.00366 0.00072 -0.00038
O14 -0.00070 0.00114 0.00011
O15 -0.00184 0.00136 -0.00023
O16 -0.00079 0.00140 -0.00164
O17 -0.00018 0.00007 -0.00057
O18 0.00005 0.00029 0.00003
O19 -0.00004 -0.00034 -0.00023
O20 -0.00042 -0.00262 0.00114
O21 0.00040 0.00493 -0.00110
O22 -0.00612 -0.00225 0.01038
O23 0.00054 -0.00071 -0.00117
O24 0.08961 0.40511 0.19194
O25 0.00117 -0.00063 -0.00188
O26 0.00169 0.00268 0.00214
O27 -0.00025 -0.00123 -0.00270
O28 -0.00108 0.00108 -0.00401
O29 -0.00031 0.00014 -0.00078
O30 -0.00021 0.00058 0.00606
O31 -0.01673 -0.08403 0.00015
O32 -0.00257 -0.01534 -0.03238
P1 0.00277 -0.00354 0.00039
P2 -0.00009 0.00039 0.00097
P3 0.00231 -0.00261 0.00110
P4 -0.00043 -0.00564 0.00004
P5 -0.00048 -0.00032 -0.00629
P6 0.00025 0.00100 0.00080
P7 -0.07611 -0.33278 -0.16489
P8 0.00020 0.00073 0.00153
Ca1 0.00040 -0.00034 0.00122
Ca2 -0.00018 -0.00062 0.00174
Cu1 0.00016 0.00042 0.00022
Cu2 -0.00115 -0.00089 -0.00076
Cu3 0.00147 0.00073 0.00166
Cu4 0.00086 -0.00011 0.00097
Cu5 -0.00300 0.00549 -0.00471
Cu6 0.01463 0.01487 -0.00318
Cu7 -0.00423 0.01072 -0.00481
Cu8 0.00023 -0.00047 0.00071
Cu9 0.00039 -0.00483 0.00814
Cu10 -0.00091 0.00257 0.00157

O24 moved by -0.00023 -0.00091 0.01497; energy -94211.179072
O1 -0.00373 -0.00284 0.01034
O2 -0.00133 0.00092 0.00232
O3 -0.00001 0.00004 -0.00026
O4 -0.00173 0.00056 0.00301
O5 0.00059 0.00183 0.00202
O6 -0.00071 0.00031 0.00481
O7 0.00029 -0.00046 0.00148
O8 0.00051 -0.00009 0.00262
O9 -0.00052 -0.00001 0.00190
O10 -0.00007 0.00050 0.00245
O11 0.00061 -0.00085 0.00161
O12 0.00073 -0.00175 0.00294
O13 0.00358 0.00461 0.00455
O14 -0.00003 0.00156 0.00217
O15 -0.00183 0.00061 0.00286
O16 -0.00153 0.00123 0.00221
O17 0.00062 0.00066 0.00180
O18 -0.00089 0.00043 0.00436
O19 0.00013 0.00002 0.00230
O20 0.00200 -0.00021 0.00322
O21 0.01522 0.01299 -0.01081
O22 -0.00717 -0.00363 0.00128
O23 0.00075 -0.00048 0.00070
O24 -0.06093 -0.21177 -0.22741
O25 0.00053 -0.00081 0.00205
O26 0.00031 -0.00001 0.00172
O27 0.00060 -0.00107 -0.00058
O28 -0.00026 -0.00105 -0.00005
O29 0.00063 -0.00126 0.00372
O30 -0.00007 0.00170 0.00453
O31 -0.00270 -0.01409 -0.02324
O32 -0.00638 0.04121 0.02924
P1 0.00270 -0.00353 -0.00602
P2 -0.00164 0.00187 -0.00564
P3 0.00226 -0.00257 -0.00517
P4 0.00526 0.00133 -0.00404
P5 -0.00583 -0.00085 -0.00154
P6 -0.00016 0.00286 -0.00518
P7 0.06690 0.17746 0.19142
P8 -0.00016 0.00150 -0.00554
Ca1 0.00027 -0.00032 -0.00408
Ca2 -0.00041 -0.00061 -0.00327
Cu1 -0.00027 0.00070 -0.00429
Cu2 -0.00143 -0.00151 -0.00311
Cu3 0.00109 0.00108 -0.00288
Cu4 0.00035 -0.00214 -0.00413
Cu5 0.00096 0.00004 0.00204
Cu6 -0.01206 -0.00485 0.02613
Cu7 0.00663 -0.00191 0.00365
Cu8 0.00000 -0.00040 -0.00342
Cu9 -0.00057 0.00133 -0.00384
Cu10 -0.00111 0.00169 -0.00098

O24 moved by 0.00023 0.00091 -0.01497; energy -94211.179076
O1 0.00401 0.00421 -0.00722
O2 0.00075 0.00030 -0.00174
O3 -0.00072 0.00130 0.00179
O4 -0.00174 0.00187 -0.00246
O5 -0.00049 0.00111 -0.00148
O6 0.00069 0.00048 -0.00201
O7 -0.00040 -0.00075 -0.00322
O8 -0.00028 -0.00084 -0.00220
O9 0.00104 -0.00088 -0.00334
O10 -0.00087 -0.00027 -0.00248
O11 -0.00119 -0.00172 -0.00271
O12 -0.00095 0.00070 -0.00457
O13 -0.00276 -0.00500 -0.00016
O14 -0.00119 0.00083 -0.00142
O15 -0.00184 0.00191 -0.00251
O16 -0.00024 0.00154 -0.00448
O17 -0.00076 -0.00038 -0.00233
O18 0.00078 0.00020 -0.00323
O19 -0.00017 -0.00062 -0.00210
O20 -0.00176 -0.00057 -0.00202
O21 -0.01222 -0.01404 0.00918
O22 0.00770 0.00300 0.00268
O23 0.00041 -0.00098 -0.00288
O24 0.05718 0.20308 0.22679
O25 0.00163 -0.00069 -0.00468
O26 0.00036 0.00173 0.00068
O27 -0.00078 -0.00154 -0.00431
O28 -0.00131 0.00169 -0.00629
O29 -0.00100 0.00119 -0.00413
O30 -0.00336 0.00011 -0.00069
O31 0.00241 0.01239 0.02363
O32 0.00564 -0.04011 -0.02958
P1 0.00282 -0.00354 0.00511
P2 0.00047 -0.00064 0.00612
P3 0.00234 -0.00264 0.00572
P4 -0.00634 -0.00277 0.00158
P5 0.00614 -0.00006 -0.00116
P6 0.00048 0.00069 0.00547
P7 -0.06452 -0.16891 -0.19355
P8 0.00044 0.00017 0.00679
Ca1 0.00042 -0.00034 0.00499
Ca2 -0.00002 -0.00063 0.00542
Cu1 0.00048 0.00020 0.00355
Cu2 -0.00094 -0.00043 0.00097
Cu3 0.00178 0.00049 0.00504
Cu4 0.00202 0.00178 0.00347
Cu5 -0.00031 0.00002 -0.00187
Cu6 0.01301 0.00611 -0.03214
Cu7 -0.00678 0.00188 -0.00448
Cu8 0.00035 -0.00061 0.00407
Cu9 0.00028 -0.00324 0.01094
Cu10 -0.00070 0.00320 0.00344

O25 moved by 0.01500 0.00002 0.00002; energy -94211.178445
O1 -0.00012 0.00056 0.00111
O2 -0.00013 0.00062 -0.00073
O3 -0.00042 0.00057 0.00023
O4 -0.00174 0.00141 -0.00054
O5 -0.00005 0.00137 -0.00039
O6 0.00023 0.00041 0.00044
O7 -0.00010 -0.00071 -0.00154
O8 0.00030 -0.00069 -0.00056
O9 0.00052 -0.00048 -0.00189
O10 -0.00060 0.00000 -0.00074
O11 -0.00050 -0.00144 -0.00118
O12 -0.00035 -0.00015 -0.00201
O13 0.00030 0.00019 0.00129
O14 -0.00079 0.00109 -0.00016
O15 -0.00157 0.00145 -0.00011
O16 -0.00068 0.00137 -0.00216
O17 -0.00453 -0.01679 -0.00627
O18 0.00620 0.01261 0.00385
O19 0.00378 0.00546 -0.00561
O20 0.00009 -0.00060 0.00015
O21 0.00121 -0.00064 -0.00126
O22 0.00057 -0.00038 0.00107
O23 -0.00662 0.00217 -0.00412
O24 -0.00046 -0.00043 -0.00075
O25 -0.29780 0.08658 0.20159
O26 -0.00004 0.00087 0.00016
O27 0.09069 -0.00414 -0.02978
O28 -0.01078 0.00132 -0.01038
O29 -0.00051 0.00346 0.00167
O30 -0.00179 0.00070 0.00133
O31 -0.00020 -0.00020 -0.00075
O32 0.00009 -0.00012 -0.00177
P1 0.00282 -0.00354 0.00117
P2 -0.00051 0.00042 0.00213
P3 0.00205 -0.00229 0.00202
P4 -0.00043 -0.00099 0.00042
P5 0.00017 0.00028 0.00051
P6 0.14684 -0.02723 -0.16094
P7 -0.00027 0.00053 0.00072
P8 0.00655 -0.00736 -0.00252
Ca1 0.00041 -0.00033 0.00178
Ca2 0.00333 -0.00407 0.01208
Cu1 -0.00001 0.00043 0.00065
Cu2 -0.00108 -0.00076 -0.00043
Cu3 0.00155 0.00069 0.00228
Cu4 0.00125 0.00004 0.00034
Cu5 0.00046 0.00000 0.00128
Cu6 0.00032 0.00047 -0.00183
Cu7 0.00001 0.00014 0.00012
Cu8 -0.00325 0.00247 -0.00355
Cu9 0.00011 -0.00128 0.00536
Cu10 0.06551 -0.05306 -0.00179

O25 moved by -0.01500 -0.00002 -0.00002; energy -94211.178392
O1 0.00027 0.00073 0.00226
O2 -0.00046 0.00061 0.00130
O3 -0.00029 0.00078 0.00132
O4 -0.00173 0.00102 0.00111
O5 0.00015 0.00157 0.00094
O6 -0.00025 0.00038 0.00238
O7 0.00000 -0.00051 -0.00019
O8 -0.00008 -0.00023 0.00098
O9 0.00001 -0.00041 0.00046
O10 -0.00034 0.00023 0.00073
O11 -0.00008 -0.00112 0.00009
O12 0.00014 -0.00091 0.00041
O13 0.00057 -0.00048 0.00310
O14 -0.00042 0.00130 0.00092
O15 -0.00211 0.00106 0.00044
O16 -0.00109 0.00139 -0.00010
O17 0.00460 0.01705 0.00574
O18 -0.00641 -0.01177 -0.00274
O19 -0.00389 -0.00618 0.00600
O20 0.00014 -0.00020 0.00105
O21 0.00155 -0.00045 -0.00013
O22 0.00014 -0.00010 0.00282
O23 0.00757 -0.00341 0.00236
O24 -0.00032 -0.00018 0.00035
O25 0.30412 -0.09217 -0.19395
O26 0.00071 0.00086 0.00224
O27 -0.08928 0.00096 0.02321
O28 0.00897 -0.00078 0.00434
O29 0.00013 -0.00355 -0.00204
O30 -0.00169 0.00109 0.00246
O31 0.00006 -0.00095 0.00117
O32 -0.00046 -0.00005 0.00043
P1 0.00270 -0.00352 -0.00211
P2 -0.00067 0.00083 -0.00167
P3 0.00256 -0.00293 -0.00148
P4 -0.00060 -0.00052 -0.00283
P5 0.00024 -0.00117 -0.00325
P6 -0.14482 0.02969 0.15196
P7 -0.00016 0.00091 -0.00267
P8 -0.00627 0.00923 0.00378
Ca1 0.00029 -0.00033 -0.00089
Ca2 -0.00403 0.00294 -0.01011
Cu1 0.00022 0.00049 -0.00142
Cu2 -0.00129 -0.00118 -0.00172
Cu3 0.00132 0.00088 -0.00014
Cu4 0.00111 -0.00042 -0.00102
Cu5 0.00022 0.00006 -0.00106
Cu6 0.00011 0.00052 -0.00397
Cu7 -0.00028 -0.00020 -0.00108
Cu8 0.00347 -0.00335 0.00441
Cu9 -0.00044 -0.00064 0.00173
Cu10 -0.07387 0.06311 0.00406

O25 moved by -0.00535 0.01401 -0.00004; energy -94211.178793
O1 0.00014 0.00067 0.00186
O2 -0.00035 0.00061 0.00060
O3 -0.00034 0.00070 0.00094
O4 -0.00175 0.00114 0.00056
O5 0.00001 0.00168 0.00052
O6 -0.00016 0.00034 0.00177
O7 -0.00004 -0.00058 -0.00066
O8 0.00017 0.00016 0.00059
O9 0.00019 -0.00043 -0.00035
O10 -0.00043 0.00016 0.00023
O11 -0.00022 -0.00123 -0.00034
O12 -0.00003 -0.00065 -0.00043
O13 0.00049 -0.00025 0.00250
O14 -0.00056 0.00122 0.00053
O15 -0.00226 0.00064 -0.00148
O16 -0.00092 0.00154 -0.00089
O17 -0.00356 0.03612 0.01536
O18 0.00768 0.01316 0.00058
O19 0.00278 0.00109 0.00140
O20 0.00056 0.00110 0.00190
O21 0.00154 -0.00055 -0.00048
O22 0.00013 -0.00028 0.00257
O23 -0.00431 0.01215 0.04037
O24 -0.00035 -0.00037 -0.00007
O25 0.19554 -0.19423 -0.10358
O26 -0.00012 0.00009 0.00182
O27 -0.04814 -0.01693 0.01186
O28 0.00974 0.00586 -0.04293
O29 0.00095 -0.00087 0.00228
O30 -0.00201 -0.00014 0.00272
O31 0.00002 -0.00058 0.00035
O32 -0.00045 0.00020 -0.00115
P1 0.00282 -0.00353 -0.00100
P2 -0.00062 0.00069 -0.00036
P3 0.00254 -0.00368 0.00000
P4 -0.00055 -0.00066 -0.00171
P5 0.00091 0.00118 -0.00295
P6 -0.06949 0.08089 0.08613
P7 -0.00074 0.00098 -0.00112
P8 -0.00926 -0.00354 -0.00413
Ca1 0.00033 -0.00033 0.00003
Ca2 -0.00470 0.00668 -0.01683
Cu1 0.00015 0.00090 -0.00176
Cu2 -0.00131 -0.00103 -0.00122
Cu3 0.00141 0.00082 0.00072
Cu4 0.00116 -0.00026 -0.00055
Cu5 0.00033 0.00004 -0.00023
Cu6 0.00018 0.00049 -0.00338
Cu7 -0.00003 -0.00042 -0.00131
Cu8 -0.00743 -0.00998 0.00297
Cu9 0.00330 -0.00220 0.00686
Cu10 -0.07293 0.07143 0.00090

O25 moved by 0.00535 -0.01401 0.00004; energy -94211.178867
O1 0.00002 0.00062 0.00151
O2 -0.00025 0.00062 -0.00003
O3 -0.00037 0.00065 0.00060
O4 -0.00172 0.00129 0.00002
O5 0.00010 0.00126 0.00003
O6 0.00013 0.00045 0.00105
O7 -0.00006 -0.00064 -0.00107
O8 0.00005 -0.00109 -0.00015
O9 0.00034 -0.00046 -0.00106
O10 -0.00050 0.00008 -0.00024
O11 -0.00035 -0.00133 -0.00073
O12 -0.00018 -0.00041 -0.00117
O13 0.00038 -0.00005 0.00190
O14 -0.00065 0.00117 0.00024
O15 -0.00141 0.00188 0.00186
O16 -0.00085 0.00122 -0.00137
O17 0.00337 -0.03517 -0.01530
O18 -0.00790 -0.01253 0.00047
O19 -0.00278 -0.00169 -0.00121
O20 -0.00033 -0.00190 -0.00068
O21 0.00122 -0.00054 -0.00091
O22 0.00058 -0.00021 0.00134
O23 0.00529 -0.01380 -0.04353
O24 -0.00044 -0.00024 -0.00032
O25 -0.18609 0.18655 0.10222
O26 0.00079 0.00164 0.00061
O27 0.04827 0.01467 -0.01696
O28 -0.01123 -0.00537 0.03657
O29 -0.00127 0.00078 -0.00268
O30 -0.00145 0.00195 0.00107
O31 -0.00016 -0.00057 0.00007
O32 0.00007 -0.00036 -0.00019
P1 0.00270 -0.00354 0.00005
P2 -0.00056 0.00056 0.00080
P3 0.00205 -0.00153 0.00052
P4 -0.00049 -0.00085 -0.00071
P5 -0.00053 -0.00208 0.00017
P6 0.06956 -0.07590 -0.08675
P7 0.00030 0.00046 -0.00084
P8 0.00929 0.00521 0.00542
Ca1 0.00037 -0.00033 0.00085
Ca2 0.00419 -0.00773 0.01932
Cu1 0.00006 0.00001 0.00100
Cu2 -0.00106 -0.00091 -0.00094
Cu3 0.00146 0.00075 0.00142
Cu4 0.00120 -0.00012 -0.00013
Cu5 0.00035 0.00003 0.00044
Cu6 0.00025 0.00049 -0.00243
Cu7 -0.00025 0.00036 0.00036
Cu8 0.00783 0.00897 -0.00218
Cu9 -0.00360 0.00028 0.00018
Cu10 0.06428 -0.06261 0.00147

O25 moved by -0.00023 -0.00091 0.01497; energy -94211.176475
O1 0.00130 0.00119 0.00526
O2 -0.00132 0.00057 0.00656
O3 0.00004 0.00132 0.00413
O4 -0.00169 0.00004 0.00534
O5 0.00146 0.00184 0.00336
O6 -0.00124 0.00035 0.00735
O7 0.00024 0.00002 0.00333
O8 0.00064 -0.00174 0.00592
O9 -0.00128 -0.00021 0.00654
O10 0.00029 0.00081 0.00453
O11 0.00102 -0.00030 0.00338
O12 0.00140 -0.00290 0.00667
O13 0.00128 -0.00223 0.00781
O14 0.00053 0.00191 0.00377
O15 -0.00101 0.00178 0.00882
O16 -0.00219 0.00085 0.00549
O17 -0.00389 0.00900 -0.00906
O18 0.00338 -0.00008 -0.03160
O19 -0.00782 -0.01205 -0.00170
O20 -0.00039 -0.00330 0.00357
O21 0.00239 0.00005 0.00270
O22 -0.00074 0.00008 0.00747
O23 -0.01338 0.02641 0.02819
O24 0.00003 0.00049 0.00322
O25 0.18686 -0.02382 -0.55332
O26 0.00158 0.00260 0.00334
O27 -0.02353 -0.00120 -0.01475
O28 -0.01792 -0.02849 0.05213
O29 0.00416 0.00643 -0.00082
O30 -0.00133 0.00202 0.00552
O31 0.00068 -0.00290 0.00612
O32 -0.00126 -0.00014 0.00625
P1 0.00234 -0.00354 -0.01070
P2 -0.00108 0.00187 -0.01153
P3 0.00127 -0.00105 -0.01129
P4 -0.00104 0.00073 -0.01125
P5 0.00123 -0.00190 -0.00999
P6 -0.13765 0.03615 0.37735
P7 0.00025 0.00191 -0.01152
P8 -0.00966 0.00325 0.02949
Ca1 -0.00002 -0.00031 -0.00779
Ca2 0.01110 -0.01892 0.05633
Cu1 0.00021 0.00076 -0.00542
Cu2 -0.00136 -0.00199 -0.00502
Cu3 0.00071 0.00130 -0.00642
Cu4 0.00075 -0.00160 -0.00452
Cu5 -0.00042 0.00021 -0.00709
Cu6 -0.00049 0.00062 -0.00951
Cu7 -0.00118 -0.00107 -0.00410
Cu8 -0.00356 0.00247 0.02234
Cu9 -0.00518 -0.00045 -0.00755
Cu10 0.01546 0.00314 0.04265

O25 moved by 0.00023 0.00091 -0.01497; energy -94211.176365
O1 -0.00114 0.00010 -0.00190
O2 0.00072 0.00066 -0.00600
O3 -0.00076 0.00002 -0.00260
O4 -0.00178 0.00242 -0.00479
O5 -0.00135 0.00109 -0.00282
O6 0.00122 0.00045 -0.00457
O7 -0.00034 -0.00123 -0.00507
O8 -0.00040 0.00076 -0.00549
O9 0.00182 -0.00067 -0.00799
O10 -0.00125 -0.00059 -0.00455
O11 -0.00160 -0.00227 -0.00448
O12 -0.00161 0.00184 -0.00830
O13 -0.00042 0.00194 -0.00344
O14 -0.00174 0.00048 -0.00302
O15 -0.00266 0.00077 -0.00842
O16 0.00042 0.00190 -0.00776
O17 0.00359 -0.00875 0.00813
O18 -0.00354 0.00062 0.03250
O19 0.00753 0.01121 0.00186
O20 0.00062 0.00257 -0.00238
O21 0.00036 -0.00115 -0.00410
O22 0.00146 -0.00056 -0.00359
O23 0.01495 -0.02881 -0.03109
O24 -0.00081 -0.00109 -0.00364
O25 -0.20864 0.02999 0.58040
O26 -0.00094 -0.00089 -0.00091
O27 0.02381 -0.00131 0.01027
O28 0.01704 0.03039 -0.06048
O29 -0.00448 -0.00636 0.00036
O30 -0.00214 -0.00024 -0.00173
O31 -0.00082 0.00174 -0.00571
O32 0.00089 -0.00002 -0.00764
P1 0.00317 -0.00353 0.00979
P2 -0.00009 -0.00064 0.01202
P3 0.00330 -0.00414 0.01180
P4 0.00000 -0.00224 0.00888
P5 -0.00084 0.00102 0.00724
P6 0.15889 -0.03841 -0.40904
P7 -0.00070 -0.00048 0.00962
P8 0.01004 -0.00148 -0.02762
Ca1 0.00071 -0.00035 0.00870
Ca2 -0.01045 0.01608 -0.04992
Cu1 0.00000 0.00014 0.00475
Cu2 -0.00101 0.00005 0.00289
Cu3 0.00218 0.00026 0.00860
Cu4 0.00161 0.00123 0.00386
Cu5 0.00110 -0.00014 0.00734
Cu6 0.00092 0.00037 0.00373
Cu7 0.00091 0.00101 0.00316
Cu8 0.00389 -0.00366 -0.02195
Cu9 0.00498 -0.00145 0.01474
Cu10 -0.01662 0.00131 -0.03966

O26 moved by 0.01500 0.00002 0.00002; energy -94211.178945
O1 0.00016 0.00067 0.00193
O2 -0.00037 0.00064 0.00071
O3 -0.00043 0.00066 0.00115
O4 -0.00173 0.00114 0.00061
O5 0.00012 0.00151 0.00048
O6 -0.00009 0.00039 0.00181
O7 -0.00003 -0.00057 -0.00060
O8 0.00016 -0.00043 0.00051
O9 0.00015 -0.00041 -0.00030
O10 -0.00042 0.00016 0.00028
O11 -0.00020 -0.00122 -0.00029
O12 -0.00001 -0.00068 -0.00034
O13 0.00049 0.00007 0.00257
O14 -0.00054 0.00124 0.00059
O15 -0.00183 0.00119 0.00051
O16 -0.00096 0.00136 -0.00073
O17 0.00002 0.00024 -0.00001
O18 -0.00001 0.00052 0.00107
O19 -0.00007 -0.00025 0.00033
O20 -0.00395 0.00401 -0.00050
O21 0.00491 -0.00080 0.00187
O22 -0.00484 -0.00774 -0.01371
O23 0.00170 -0.00120 -0.00067
O24 0.00122 -0.00116 -0.00027
O25 0.00070 -0.00139 -0.00006
O26 -0.23179 -0.19099 -0.07248
O27 0.00083 -0.00199 -0.00441
O28 0.01629 -0.00068 0.00749
O29 -0.00005 -0.00016 0.00024
O30 0.06222 0.04163 0.03555
O31 0.00027 0.00006 -0.00188
O32 0.00319 0.00773 -0.01869
P1 0.00275 -0.00353 -0.00112
P2 -0.00066 0.00071 -0.00050
P3 0.00229 -0.00260 -0.00038
P4 -0.00057 -0.00073 -0.00202
P5 0.11503 0.11296 0.06347
P6 -0.00421 0.00564 0.00076
P7 -0.00865 0.00476 0.00198
P8 0.00003 0.00085 -0.00011
Ca1 0.00033 -0.00033 -0.00008
Ca2 -0.00031 -0.00059 0.00045
Cu1 0.00006 0.00048 -0.00084
Cu2 -0.00121 -0.00103 -0.00132
Cu3 0.00139 0.00082 0.00061
Cu4 0.00117 -0.00029 -0.00063
Cu5 0.00059 0.00002 -0.00025
Cu6 0.00038 -0.00127 -0.00322
Cu7 -0.00299 -0.00818 -0.00548
Cu8 0.00095 -0.00113 0.00260
Cu9 0.04889 0.03734 0.00251
Cu10 -0.00037 0.00256 0.00080

O26 moved by -0.01500 -0.00002 -0.00002; energy -94211.178976
O1 0.00001 0.00062 0.00144
O2 -0.00023 0.00059 -0.00013
O3 -0.00027 0.00068 0.00039
O4 -0.00174 0.00130 -0.00006
O5 -0.00001 0.00143 0.00007
O6 0.00007 0.00041 0.00099
O7 -0.00007 -0.00064 -0.00113
O8 0.00007 -0.00050 -0.00008
O9 0.00037 -0.00047 -0.00114
O10 -0.00052 0.00007 -0.00030
O11 -0.00038 -0.00134 -0.00080
O12 -0.00020 -0.00038 -0.00128
O13 0.00038 -0.00037 0.00182
O14 -0.00068 0.00115 0.00016
O15 -0.00184 0.00132 -0.00015
O16 -0.00081 0.00140 -0.00153
O17 -0.00016 0.00004 -0.00053
O18 -0.00009 0.00011 0.00007
O19 0.00002 -0.00036 -0.00013
O20 0.00442 -0.00390 0.00169
O21 -0.00217 -0.00032 -0.00328
O22 0.00540 0.00767 0.01799
O23 -0.00055 -0.00029 -0.00150
O24 -0.00203 0.00051 -0.00016
O25 0.00145 -0.00014 -0.00253
O26 0.22412 0.19161 0.07735
O27 -0.00096 -0.00063 -0.00052
O28 -0.01774 0.00139 -0.01326
O29 -0.00031 0.00009 -0.00064
O30 -0.06671 -0.04105 -0.03287
O31 -0.00037 -0.00116 0.00225
O32 -0.00354 -0.00775 0.01695
P1 0.00277 -0.00353 0.00020
P2 -0.00052 0.00052 0.00096
P3 0.00230 -0.00262 0.00091
P4 -0.00048 -0.00077 -0.00039
P5 -0.11231 -0.11611 -0.06730
P6 0.00445 -0.00193 -0.00052
P7 0.00813 -0.00332 -0.00382
P8 0.00026 0.00083 0.00135
Ca1 0.00037 -0.00033 0.00100
Ca2 -0.00012 -0.00064 0.00168
Cu1 0.00014 0.00043 0.00009
Cu2 -0.00116 -0.00091 -0.00083
Cu3 0.00149 0.00075 0.00156
Cu4 0.00119 -0.00008 -0.00004
Cu5 0.00008 0.00006 0.00049
Cu6 0.00005 0.00229 -0.00266
Cu7 0.00290 0.00811 0.00457
Cu8 -0.00057 0.00005 -0.00183
Cu9 -0.04248 -0.03621 0.00375
Cu10 -0.00143 0.00234 0.00166

O26 moved by -0.00535 0.01401 -0.00004; energy -94211.178067
O1 0.00024 0.00058 0.00194
O2 -0.00039 0.00050 0.00085
O3 -0.00031 0.00065 0.00085
O4 -0.00173 0.00112 0.00068
O5 0.00013 0.00152 0.00053
O6 -0.00011 0.00038 0.00190
O7 -0.00003 -0.00057 -0.00054
O8 0.00016 -0.00042 0.00058
O9 0.00016 -0.00042 -0.00019
O10 -0.00041 0.00017 0.00035
O11 -0.00018 -0.00121 -0.00024
O12 0.00001 -0.00071 -0.00023
O13 0.00073 -0.00089 0.00302
O14 -0.00052 0.00125 0.00064
O15 -0.00183 0.00119 0.00058
O16 -0.00098 0.00136 -0.00064
O17 0.00012 0.00025 0.00009
O18 -0.00017 0.00050 0.00045
O19 0.00003 -0.00031 0.00041
O20 0.01678 0.08307 0.00064
O21 -0.00015 -0.00024 -0.00488
O22 0.00274 0.01503 0.03364
O23 -0.00033 0.00013 -0.00171
O24 -0.00175 -0.00212 -0.00115
O25 0.00122 -0.00130 -0.00015
O26 -0.08972 -0.40473 -0.19093
O27 0.00049 -0.00291 -0.00274
O28 -0.00402 -0.00055 -0.00062
O29 -0.00001 -0.00017 0.00026
O30 -0.00076 -0.00458 0.00228
O31 0.00046 0.00166 -0.00035
O32 0.00630 0.00193 -0.00913
P1 0.00275 -0.00353 -0.00127
P2 -0.00064 0.00073 -0.00067
P3 0.00229 -0.00260 -0.00054
P4 -0.00061 0.00002 -0.00185
P5 0.07613 0.33323 0.16255
P6 0.00006 0.00665 -0.00108
P7 0.00046 0.00059 0.00398
P8 -0.00036 0.00108 -0.00009
Ca1 0.00032 -0.00032 -0.00021
Ca2 -0.00026 -0.00061 0.00032
Cu1 0.00006 0.00049 -0.00094
Cu2 -0.00122 -0.00105 -0.00137
Cu3 0.00138 0.00083 0.00050
Cu4 0.00118 -0.00031 -0.00066
Cu5 0.00028 0.00000 -0.00026
Cu6 -0.00032 0.00436 -0.00746
Cu7 0.00396 -0.01078 0.00388
Cu8 0.00350 -0.00594 0.00516
Cu9 -0.01456 -0.01535 0.00387
Cu10 -0.00058 0.00237 -0.00006

O26 moved by 0.00535 -0.01401 0.00004; energy -94211.177971
O1 -0.00009 0.00071 0.00142
O2 -0.00021 0.00073 -0.00029
O3 -0.00040 0.00070 0.00069
O4 -0.00174 0.00132 -0.00013
O5 -0.00003 0.00142 0.00001
O6 0.00010 0.00041 0.00090
O7 -0.00007 -0.00065 -0.00120
O8 0.00006 -0.00051 -0.00016
O9 0.00038 -0.00046 -0.00126
O10 -0.00053 0.00006 -0.00038
O11 -0.00039 -0.00136 -0.00085
O12 -0.00023 -0.00034 -0.00140
O13 0.00014 0.00061 0.00135
O14 -0.00069 0.00114 0.00011
O15 -0.00185 0.00134 -0.00024
O16 -0.00079 0.00140 -0.00164
O17 -0.00027 0.00004 -0.00063
O18 0.00005 0.00013 0.00070
O19 -0.00008 -0.00029 -0.00022
O20 -0.01711 -0.08557 0.00060
O21 0.00290 -0.00087 0.00344
O22 -0.00219 -0.01544 -0.03043
O23 0.00151 -0.00154 -0.00044
O24 0.00097 0.00151 0.00074
O25 0.00095 -0.00020 -0.00246
O26 0.10318 0.42756 0.20781
O27 -0.00064 0.00033 -0.00220
O28 0.00237 0.00111 -0.00574
O29 -0.00036 0.00009 -0.00065
O30 -0.00239 0.00687 0.00164
O31 -0.00060 -0.00281 0.00075
O32 -0.00665 -0.00215 0.00778
P1 0.00277 -0.00353 0.00037
P2 -0.00053 0.00051 0.00116
P3 0.00230 -0.00261 0.00109
P4 -0.00042 -0.00153 -0.00053
P5 -0.08744 -0.35367 -0.17937
P6 0.00020 -0.00313 0.00139
P7 -0.00088 0.00085 -0.00591
P8 0.00065 0.00059 0.00132
Ca1 0.00038 -0.00033 0.00112
Ca2 -0.00017 -0.00063 0.00183
Cu1 0.00014 0.00042 0.00020
Cu2 -0.00115 -0.00089 -0.00077
Cu3 0.00149 0.00074 0.00167
Cu4 0.00118 -0.00006 0.00000
Cu5 0.00040 0.00007 0.00050
Cu6 0.00075 -0.00341 0.00167
Cu7 -0.00431 0.01061 -0.00473
Cu8 -0.00318 0.00490 -0.00462
Cu9 0.01373 0.01331 0.00343
Cu10 -0.00123 0.00253 0.00254

O26 moved by -0.00023 -0.00091 0.01497; energy -94211.179091
O1 0.00078 0.00089 0.00357
O2 -0.00085 0.00055 0.00368
O3 -0.00017 0.00094 0.00258
O4 -0.00173 0.00055 0.00301
O5 0.00059 0.00182 0.00203
O6 -0.00071 0.00031 0.00479
O7 0.00010 -0.00028 0.00137
O8 0.00051 -0.00009 0.00263
O9 -0.00059 -0.00032 0.00314
O10 -0.00007 0.00051 0.00243
O11 0.00041 -0.00076 0.00155
O12 0.00069 -0.00179 0.00318
O13 0.00095 -0.00153 0.00531
O14 -0.00003 0.00157 0.00216
O15 -0.00182 0.00063 0.00286
O16 -0.00153 0.00123 0.00222
O17 0.00082 0.00057 0.00186
O18 -0.00083 0.00073 0.00311
O19 0.00033 -0.00017 0.00240
O20 -0.00236 -0.01338 -0.02283
O21 0.00300 0.00024 0.00188
O22 -0.00547 0.03979 0.03083
O23 0.00094 -0.00137 -0.00213
O24 -0.00042 -0.00117 0.00032
O25 0.00004 -0.00043 0.00067
O26 -0.05723 -0.20250 -0.22567
O27 -0.00402 -0.00487 0.00642
O28 0.00241 0.00519 -0.00084
O29 0.00068 -0.00122 0.00348
O30 0.01186 0.01439 -0.00800
O31 0.00180 -0.00039 0.00280
O32 -0.00753 -0.00333 -0.00143
P1 0.00270 -0.00353 -0.00600
P2 -0.00086 0.00129 -0.00603
P3 0.00227 -0.00258 -0.00518
P4 -0.00084 0.00031 -0.00658
P5 0.06449 0.16917 0.19115
P6 0.00596 0.00380 -0.00258
P7 -0.00616 0.00032 -0.00115
P8 -0.00094 0.00210 -0.00514
Ca1 0.00015 -0.00032 -0.00395
Ca2 -0.00028 -0.00061 -0.00339
Cu1 -0.00025 0.00070 -0.00428
Cu2 -0.00143 -0.00150 -0.00310
Cu3 0.00105 0.00106 -0.00288
Cu4 0.00097 -0.00095 -0.00257
Cu5 0.00016 0.00014 -0.00364
Cu6 -0.00021 0.00277 -0.01026
Cu7 0.00651 -0.00193 0.00355
Cu8 0.00082 -0.00048 0.00235
Cu9 -0.01292 -0.00657 0.03282
Cu10 -0.00173 0.00048 -0.00254

O26 moved by 0.00023 0.00091 -0.01497; energy -94211.179058
O1 -0.00062 0.00040 -0.00021
O2 0.00026 0.00068 -0.00313
O3 -0.00054 0.00040 -0.00104
O4 -0.00174 0.00189 -0.00246
O5 -0.00049 0.00111 -0.00149
O6 0.00069 0.00048 -0.00200
O7 -0.00020 -0.00094 -0.00312
O8 -0.00028 -0.00084 -0.00222
O9 0.00111 -0.00057 -0.00460
O10 -0.00088 -0.00028 -0.00247
O11 -0.00099 -0.00181 -0.00265
O12 -0.00091 0.00074 -0.00482
O13 -0.00009 0.00125 -0.00095
O14 -0.00118 0.00083 -0.00141
O15 -0.00185 0.00190 -0.00252
O16 -0.00024 0.00154 -0.00450
O17 -0.00096 -0.00029 -0.00240
O18 0.00072 -0.00010 -0.00200
O19 -0.00037 -0.00044 -0.00221
O20 0.00275 0.01316 0.02403
O21 -0.00028 -0.00136 -0.00334
O22 0.00655 -0.04154 -0.02797
O23 0.00024 -0.00009 -0.00005
O24 -0.00037 0.00057 -0.00072
O25 0.00211 -0.00106 -0.00333
O26 0.06086 0.21230 0.22828
O27 0.00371 0.00218 -0.01106
O28 -0.00394 -0.00443 -0.00553
O29 -0.00105 0.00115 -0.00390
O30 -0.01558 -0.01264 0.01200
O31 -0.00195 -0.00076 -0.00240
O32 0.00735 0.00330 -0.00003
P1 0.00282 -0.00354 0.00510
P2 -0.00031 -0.00005 0.00654
P3 0.00233 -0.00263 0.00575
P4 -0.00019 -0.00183 0.00421
P5 -0.06690 -0.17717 -0.19364
P6 -0.00560 -0.00032 0.00296
P7 0.00581 0.00113 -0.00079
P8 0.00122 -0.00042 0.00641
Ca1 0.00055 -0.00034 0.00488
Ca2 -0.00014 -0.00063 0.00555
Cu1 0.00045 0.00020 0.00355
Cu2 -0.00094 -0.00043 0.00097
Cu3 0.00182 0.00050 0.00506
Cu4 0.00139 0.00058 0.00191
Cu5 0.00052 -0.00008 0.00389
Cu6 0.00064 -0.00180 0.00452
Cu7 -0.00690 0.00185 -0.00460
Cu8 -0.00045 -0.00052 -0.00162
Cu9 0.01211 0.00437 -0.02545
Cu10 -0.00008 0.00440 0.00501

O27 moved by 0.01500 0.00002 0.00002; energy -94211.176229
O1 0.00031 0.00075 0.00238
O2 -0.00050 0.00061 0.00150
O3 -0.00027 0.00080 0.00142
O4 -0.00173 0.00098 0.00127
O5 0.00020 0.00162 0.00098
O6 -0.00027 0.00037 0.00262
O7 0.00000 -0.00049 -0.00005
O8 0.00022 -0.00023 0.00106
O9 -0.00003 -0.00040 0.00069
O10 -0.00032 0.00026 0.00088
O11 -0.00003 -0.00109 0.00022
O12 0.00018 -0.00099 0.00064
O13 0.00059 -0.00055 0.00327
O14 -0.00040 0.00133 0.00103
O15 -0.00188 0.00103 0.00082
O16 -0.00112 0.00136 0.00007
O17 0.00094 0.00181 0.00117
O18 -0.00146 -0.00441 -0.00160
O19 0.00304 -0.00126 0.00317
O20 0.00082 -0.00295 -0.00031
O21 0.00150 -0.00043 -0.00010
O22 0.00027 -0.00057 0.00253
O23 0.06665 0.02500 0.01448
O24 -0.00032 -0.00010 0.00050
O25 0.09035 -0.01780 -0.02404
O26 0.00119 0.00180 -0.00256
O27 -0.58424 0.00030 -0.11851
O28 0.02965 -0.01969 0.01271
O29 -0.00042 -0.00113 0.00069
O30 -0.00226 0.00103 0.00277
O31 0.00004 -0.00108 0.00143
O32 -0.00071 0.00002 0.00109
P1 0.00273 -0.00353 -0.00247
P2 -0.00068 0.00086 -0.00205
P3 0.00243 -0.00278 -0.00167
P4 -0.00062 -0.00048 -0.00314
P5 0.00172 0.00106 -0.00152
P6 0.39592 -0.02168 0.07799
P7 0.00018 0.00087 -0.00317
P8 -0.00375 0.00683 -0.00053
Ca1 0.00028 -0.00033 -0.00115
Ca2 0.00125 -0.00246 0.00441
Cu1 -0.00001 0.00062 -0.00187
Cu2 -0.00130 -0.00119 -0.00182
Cu3 0.00130 0.00089 -0.00036
Cu4 0.00109 -0.00046 -0.00115
Cu5 0.00017 0.00007 -0.00129
Cu6 0.00008 0.00050 -0.00408
Cu7 -0.00058 -0.00027 -0.00125
Cu8 -0.01725 0.00580 0.01528
Cu9 -0.00071 -0.00063 -0.00283
Cu10 0.01775 0.03043 0.02048

O27 moved by -0.01500 -0.00002 -0.00002; energy -94211.175982
O1 -0.00016 0.00054 0.00098
O2 -0.00010 0.00062 -0.00096
O3 -0.00044 0.00054 0.00011
O4 -0.00173 0.00146 -0.00073
O5 -0.00010 0.00132 -0.00045
O6 0.00026 0.00043 0.00017
O7 -0.00011 -0.00073 -0.00170
O8 0.00001 -0.00070 -0.00065
O9 0.00057 -0.00049 -0.00215
O10 -0.00062 -0.00003 -0.00092
O11 -0.00055 -0.00148 -0.00132
O12 -0.00040 -0.00006 -0.00229
O13 0.00027 0.00026 0.00109
O14 -0.00082 0.00106 -0.00028
O15 -0.00180 0.00151 -0.00048
O16 -0.00064 0.00141 -0.00236
O17 -0.00109 -0.00130 -0.00161
O18 0.00133 0.00480 0.00269
O19 -0.00314 0.00067 -0.00301
O20 -0.00063 0.00225 0.00157
O21 0.00126 -0.00067 -0.00131
O22 0.00045 0.00009 0.00135
O23 -0.06672 -0.02734 -0.01742
O24 -0.00047 -0.00051 -0.00092
O25 -0.08965 0.01678 0.02271
O26 -0.00058 -0.00008 0.00503
O27 0.63396 -0.00716 0.12367
O28 -0.03161 0.02100 -0.01961
O29 0.00006 0.00108 -0.00109
O30 -0.00120 0.00077 0.00099
O31 -0.00018 -0.00007 -0.00104
O32 0.00035 -0.00019 -0.00248
P1 0.00279 -0.00354 0.00158
P2 -0.00049 0.00037 0.00256
P3 0.00216 -0.00243 0.00226
P4 -0.00042 -0.00103 0.00078
P5 -0.00136 -0.00197 -0.00125
P6 -0.44407 0.02841 -0.08905
P7 -0.00061 0.00056 0.00128
P8 0.00402 -0.00529 0.00181
Ca1 0.00042 -0.00033 0.00209
Ca2 -0.00174 0.00125 -0.00225
Cu1 0.00022 0.00029 0.00115
Cu2 -0.00107 -0.00075 -0.00031
Cu3 0.00158 0.00068 0.00255
Cu4 0.00126 0.00009 0.00049
Cu5 0.00051 0.00000 0.00155
Cu6 0.00035 0.00048 -0.00169
Cu7 0.00032 0.00022 0.00032
Cu8 0.01794 -0.00731 -0.01486
Cu9 0.00043 -0.00130 0.01006
Cu10 -0.01803 -0.02416 -0.01666

O27 moved by -0.00535 0.01401 -0.00004; energy -94211.178923
O1 0.00009 0.00064 0.00170
O2 -0.00030 0.00061 0.00032
O3 -0.00036 0.00066 0.00079
O4 -0.00173 0.00122 0.00030
O5 0.00008 0.00145 0.00028
O6 -0.00002 0.00040 0.00140
O7 -0.00005 -0.00061 -0.00085
O8 0.00010 -0.00056 0.00026
O9 0.00026 -0.00044 -0.00069
O10 -0.00047 0.00012 0.00001
O11 -0.00028 -0.00128 -0.00052
O12 -0.00010 -0.00054 -0.00077
O13 0.00046 -0.00015 0.00226
O14 -0.00060 0.00120 0.00040
O15 -0.00181 0.00130 0.00042
O16 -0.00089 0.00136 -0.00108
O17 0.00093 -0.00066 -0.00318
O18 -0.01310 0.02524 0.00107
O19 -0.00200 0.00011 -0.00078
O20 0.00095 0.00195 0.00849
O21 0.00151 -0.00058 -0.00066
O22 0.00026 -0.00113 0.00271
O23 0.01476 -0.00158 0.00669
O24 -0.00040 -0.00044 -0.00025
O25 -0.03337 -0.01150 0.00618
O26 -0.00062 -0.00134 -0.00086
O27 0.22266 -0.16307 -0.00715
O28 -0.04301 0.02444 -0.03484
O29 -0.00011 0.00053 -0.00072
O30 -0.00146 -0.00060 0.00232
O31 -0.00002 -0.00042 0.00000
O32 0.00044 0.00006 -0.00164
P1 0.00274 -0.00353 -0.00050
P2 -0.00059 0.00063 0.00018
P3 0.00225 -0.00248 0.00015
P4 -0.00052 -0.00070 -0.00126
P5 0.00027 0.00617 -0.00405
P6 -0.16857 0.09220 -0.01146
P7 -0.00080 0.00096 -0.00060
P8 0.00278 -0.00122 0.00234
Ca1 0.00035 -0.00033 0.00041
Ca2 -0.00140 0.00082 -0.00087
Cu1 0.00018 0.00044 -0.00042
Cu2 -0.00117 -0.00098 -0.00110
Cu3 0.00143 0.00079 0.00104
Cu4 0.00118 -0.00019 -0.00036
Cu5 0.00037 0.00002 0.00011
Cu6 0.00017 0.00046 -0.00315
Cu7 0.00026 -0.00037 -0.00104
Cu8 0.00613 -0.01277 -0.00021
Cu9 -0.00151 -0.00324 0.01135
Cu10 0.01466 0.04694 0.02784

O27 moved by 0.00535 -0.01401 0.00004; energy -94211.178950
O1 0.00006 0.00065 0.00166
O2 -0.00029 0.00062 0.00023
O3 -0.00035 0.00068 0.00074
O4 -0.00174 0.00122 0.00025
O5 0.00002 0.00149 0.00026
O6 0.00000 0.00039 0.00139
O7 -0.00005 -0.00061 -0.00090
O8 0.00012 -0.00037 0.00015
O9 0.00028 -0.00045 -0.00077
O10 -0.00048 0.00011 -0.00004
O11 -0.00030 -0.00129 -0.00057
O12 -0.00012 -0.00051 -0.00086
O13 0.00040 -0.00013 0.00211
O14 -0.00062 0.00119 0.00035
O15 -0.00187 0.00123 -0.00009
O16 -0.00087 0.00140 -0.00120
O17 -0.00105 0.00094 0.00272
O18 0.01313 -0.02455 0.00040
O19 0.00196 -0.00068 0.00103
O20 -0.00068 -0.00271 -0.00733
O21 0.00125 -0.00052 -0.00074
O22 0.00045 0.00066 0.00118
O23 -0.01307 0.00035 -0.00887
O24 -0.00039 -0.00017 -0.00016
O25 0.03547 0.00961 -0.00856
O26 0.00127 0.00306 0.00332
O27 -0.21946 0.16357 0.00324
O28 0.04048 -0.02351 0.02754
O29 -0.00025 -0.00061 0.00033
O30 -0.00201 0.00240 0.00146
O31 -0.00012 -0.00072 0.00039
O32 -0.00080 -0.00023 0.00025
P1 0.00278 -0.00353 -0.00040
P2 -0.00058 0.00061 0.00032
P3 0.00234 -0.00274 0.00043
P4 -0.00051 -0.00082 -0.00111
P5 0.00010 -0.00708 0.00129
P6 0.16404 -0.09121 0.01035
P7 0.00036 0.00047 -0.00130
P8 -0.00249 0.00292 -0.00118
Ca1 0.00035 -0.00033 0.00051
Ca2 0.00096 -0.00208 0.00308
Cu1 0.00003 0.00046 -0.00031
Cu2 -0.00120 -0.00096 -0.00103
Cu3 0.00144 0.00078 0.00114
Cu4 0.00118 -0.00017 -0.00030
Cu5 0.00031 0.00004 0.00014
Cu6 0.00026 0.00053 -0.00263
Cu7 -0.00052 0.00031 0.00010
Cu8 -0.00541 0.01030 0.00027
Cu9 0.00120 0.00132 -0.00413
Cu10 -0.01504 -0.04130 -0.02414

O27 moved by -0.00023 -0.00091 0.01497; energy -94211.179527
O1 0.00076 0.00094 0.00368
O2 -0.00087 0.00058 0.00380
O3 -0.00014 0.00102 0.00265
O4 -0.00173 0.00055 0.00312
O5 0.00057 0.00181 0.00225
O6 -0.00076 0.00034 0.00482
O7 0.00011 -0.00025 0.00148
O8 0.00045 -0.00018 0.00280
O9 -0.00060 -0.00031 0.00334
O10 -0.00005 0.00051 0.00254
O11 0.00044 -0.00073 0.00165
O12 0.00073 -0.00186 0.00337
O13 0.00091 -0.00132 0.00536
O14 0.00001 0.00158 0.00225
O15 -0.00177 0.00078 0.00297
O16 -0.00159 0.00122 0.00241
O17 0.00168 -0.00208 -0.00233
O18 -0.00134 0.00582 -0.00998
O19 0.00354 -0.00621 0.00649
O20 -0.00046 0.00189 0.00511
O21 0.00204 -0.00021 0.00128
O22 -0.00042 0.00047 0.00577
O23 0.03188 0.01175 -0.01093
O24 -0.00016 0.00008 0.00166
O25 -0.02671 0.00589 -0.01355
O26 -0.00155 -0.00001 0.01003
O27 -0.11228 -0.04354 -0.15546
O28 0.02740 -0.01375 -0.00981
O29 0.00057 -0.00116 0.00056
O30 -0.00086 0.00186 0.00339
O31 0.00042 -0.00181 0.00343
O32 -0.00117 -0.00001 0.00274
P1 0.00262 -0.00352 -0.00622
P2 -0.00086 0.00132 -0.00634
P3 0.00245 -0.00260 -0.00559
P4 -0.00081 0.00010 -0.00682
P5 -0.00097 -0.00386 -0.00894
P6 0.06493 0.00027 0.11761
P7 -0.00040 0.00145 -0.00660
P8 -0.00646 0.01158 0.00337
Ca1 0.00015 -0.00032 -0.00416
Ca2 0.00127 -0.00011 -0.00505
Cu1 -0.00004 0.00087 -0.00432
Cu2 -0.00145 -0.00159 -0.00326
Cu3 0.00104 0.00108 -0.00309
Cu4 0.00094 -0.00097 -0.00268
Cu5 -0.00006 0.00013 -0.00391
Cu6 -0.00018 0.00060 -0.00675
Cu7 -0.00037 -0.00055 -0.00251
Cu8 -0.00114 0.00305 0.02235
Cu9 0.00176 -0.00090 0.00040
Cu10 0.01849 0.03030 0.04560

O27 moved by 0.00023 0.00091 -0.01497; energy -94211.179607
O1 -0.00061 0.00035 -0.00032
O2 0.00028 0.00064 -0.00324
O3 -0.00058 0.00031 -0.00112
O4 -0.00174 0.00190 -0.00258
O5 -0.00047 0.00113 -0.00170
O6 0.00074 0.00046 -0.00203
O7 -0.00021 -0.00096 -0.00322
O8 -0.00021 -0.00075 -0.00239
O9 0.00113 -0.00057 -0.00479
O10 -0.00090 -0.00029 -0.00257
O11 -0.00102 -0.00183 -0.00274
O12 -0.00095 0.00080 -0.00500
O13 -0.00005 0.00103 -0.00098
O14 -0.00122 0.00081 -0.00150
O15 -0.00190 0.00173 -0.00262
O16 -0.00018 0.00153 -0.00468
O17 -0.00172 0.00239 0.00184
O18 0.00128 -0.00522 0.01095
O19 -0.00347 0.00550 -0.00615
O20 0.00073 -0.00273 -0.00399
O21 0.00071 -0.00089 -0.00268
O22 0.00114 -0.00096 -0.00189
O23 -0.03085 -0.01347 0.00896
O24 -0.00063 -0.00068 -0.00207
O25 0.02864 -0.00735 0.01081
O26 0.00231 0.00181 -0.00784
O27 0.10993 0.03942 0.14850
O28 -0.02928 0.01470 0.00363
O29 -0.00094 0.00109 -0.00098
O30 -0.00261 -0.00007 0.00040
O31 -0.00056 0.00065 -0.00302
O32 0.00080 -0.00016 -0.00409
P1 0.00290 -0.00354 0.00531
P2 -0.00031 -0.00008 0.00683
P3 0.00214 -0.00262 0.00613
P4 -0.00023 -0.00161 0.00444
P5 0.00137 0.00301 0.00621
P6 -0.06311 0.00315 -0.11586
P7 -0.00003 -0.00001 0.00468
P8 0.00663 -0.00980 -0.00198
Ca1 0.00055 -0.00034 0.00507
Ca2 -0.00164 -0.00113 0.00722
Cu1 0.00023 0.00005 0.00359
Cu2 -0.00092 -0.00035 0.00112
Cu3 0.00184 0.00049 0.00526
Cu4 0.00142 0.00061 0.00202
Cu5 0.00074 -0.00006 0.00414
Cu6 0.00061 0.00039 0.00096
Cu7 0.00009 0.00049 0.00157
Cu8 0.00144 -0.00412 -0.02152
Cu9 -0.00206 -0.00102 0.00667
Cu10 -0.01925 -0.02381 -0.04279

O28 moved by 0.01500 0.00002 0.00002; energy -94211.179714
O1 0.00024 0.00074 0.00218
O2 -0.00044 0.00062 0.00114
O3 -0.00028 0.00079 0.00123
O4 -0.00174 0.00104 0.00099
O5 0.00016 0.00157 0.00076
O6 -0.00019 0.00037 0.00231
O7 -0.00001 -0.00052 -0.00028
O8 0.00023 -0.00030 0.00073
O9 0.00006 -0.00041 0.00030
O10 -0.00036 0.00022 0.00063
O11 -0.00011 -0.00115 0.00000
O12 0.00010 -0.00086 0.00023
O13 0.00052 -0.00043 0.00291
O14 -0.00046 0.00129 0.00084
O15 -0.00189 0.00102 0.00070
O16 -0.00105 0.00135 -0.00029
O17 -0.00090 -0.00039 -0.00042
O18 0.00117 0.00255 0.01025
O19 -0.00024 -0.00005 0.00198
O20 -0.00418 0.00160 -0.00654
O21 0.00126 -0.00040 -0.00027
O22 0.00031 0.00001 0.00124
O23 -0.00232 0.01779 -0.00300
O24 -0.00033 0.00003 0.00033
O25 -0.00875 0.00671 -0.01863
O26 0.01731 0.00390 0.00469
O27 0.03090 -0.03467 0.02476
O28 -0.12686 0.03359 -0.09802
O29 -0.00026 -0.00104 0.00131
O30 -0.00122 0.00221 0.00147
O31 0.00000 -0.00118 0.00148
O32 -0.00319 0.00032 0.00173
P1 0.00276 -0.00353 -0.00191
P2 -0.00065 0.00079 -0.00140
P3 0.00238 -0.00263 -0.00108
P4 -0.00058 -0.00063 -0.00257
P5 -0.00020 -0.00400 0.00042
P6 0.07906 -0.05141 0.04280
P7 0.00081 0.00020 -0.00303
P8 0.00351 0.00289 -0.00363
Ca1 0.00030 -0.00033 -0.00069
Ca2 0.00000 -0.00093 0.00054
Cu1 -0.00008 0.00051 -0.00148
Cu2 -0.00127 -0.00111 -0.00160
Cu3 0.00134 0.00086 0.00005
Cu4 0.00111 -0.00038 -0.00091
Cu5 0.00013 0.00007 -0.00095
Cu6 0.00018 0.00050 -0.00342
Cu7 -0.00057 0.00038 -0.00055
Cu8 0.01293 0.02376 0.01541
Cu9 0.01112 0.00095 0.02385
Cu10 -0.00977 -0.00228 0.00340

O28 moved by -0.01500 -0.00002 -0.00002; energy -94211.179736
O1 -0.00009 0.00055 0.00117
O2 -0.00015 0.00061 -0.00061
O3 -0.00043 0.00055 0.00029
O4 -0.00173 0.00140 -0.00046
O5 -0.00006 0.00136 -0.00023
O6 0.00018 0.00042 0.00046
O7 -0.00009 -0.00070 -0.00147
O8 -0.00001 -0.00063 -0.00033
O9 0.00048 -0.00047 -0.00178
O10 -0.00058 0.00001 -0.00067
O11 -0.00048 -0.00142 -0.00111
O12 -0.00032 -0.00019 -0.00189
O13 0.00034 0.00015 0.00144
O14 -0.00076 0.00110 -0.00010
O15 -0.00179 0.00151 -0.00039
O16 -0.00071 0.00142 -0.00201
O17 0.00076 0.00069 -0.00010
O18 -0.00130 -0.00189 -0.00905
O19 0.00021 -0.00054 -0.00178
O20 0.00442 -0.00250 0.00786
O21 0.00150 -0.00071 -0.00115
O22 0.00040 -0.00052 0.00264
O23 0.00373 -0.01877 0.00073
O24 -0.00046 -0.00065 -0.00076
O25 0.01099 -0.00801 0.01574
O26 -0.01671 -0.00229 -0.00260
O27 -0.03038 0.03117 -0.02893
O28 0.12570 -0.03470 0.09156
O29 -0.00011 0.00096 -0.00172
O30 -0.00227 -0.00042 0.00233
O31 -0.00014 0.00005 -0.00112
O32 0.00288 -0.00047 -0.00324
P1 0.00276 -0.00354 0.00104
P2 -0.00053 0.00044 0.00194
P3 0.00221 -0.00258 0.00168
P4 -0.00045 -0.00089 0.00024
P5 0.00059 0.00322 -0.00319
P6 -0.08010 0.05563 -0.04291
P7 -0.00126 0.00123 0.00117
P8 -0.00323 -0.00122 0.00489
Ca1 0.00040 -0.00033 0.00164
Ca2 -0.00041 -0.00032 0.00168
Cu1 0.00029 0.00040 0.00077
Cu2 -0.00110 -0.00082 -0.00053
Cu3 0.00154 0.00071 0.00215
Cu4 0.00125 0.00001 0.00026
Cu5 0.00055 0.00000 0.00122
Cu6 0.00025 0.00048 -0.00235
Cu7 0.00031 -0.00045 -0.00038
Cu8 -0.01285 -0.02351 -0.01450
Cu9 -0.01117 -0.00275 -0.01646
Cu10 0.00792 0.00722 -0.00106

O28 moved by -0.00535 0.01401 -0.00004; energy -94211.177529
O1 -0.00035 0.00045 0.00040
O2 0.00006 0.00063 -0.00195
O3 -0.00049 0.00043 -0.00041
O4 -0.00174 0.00166 -0.00156
O5 -0.00033 0.00127 -0.00093
O6 0.00046 0.00044 -0.00081
O7 -0.00015 -0.00083 -0.00237
O8 -0.00007 -0.00052 -0.00157
O9 0.00082 -0.00053 -0.00333
O10 -0.00075 -0.00014 -0.00164
O11 -0.00076 -0.00163 -0.00195
O12 -0.00064 0.00032 -0.00350
O13 0.00014 0.00061 0.00019
O14 -0.00100 0.00095 -0.00083
O15 -0.00195 0.00145 -0.00195
O16 -0.00043 0.00149 -0.00343
O17 -0.00104 0.00017 -0.00040
O18 0.00398 0.00026 0.01372
O19 -0.00046 0.00175 -0.00137
O20 0.00368 0.02343 -0.01743
O21 0.00155 -0.00077 -0.00162
O22 0.00021 0.00107 -0.00045
O23 0.00651 0.07630 -0.00676
O24 -0.00022 -0.00110 -0.00172
O25 0.00552 0.00273 -0.02245
O26 -0.00663 -0.00137 0.00437
O27 -0.02962 0.02699 -0.02420
O28 0.07278 -0.41650 0.21835
O29 -0.00137 -0.00022 -0.00063
O30 -0.00418 0.00193 0.00417
O31 -0.00015 0.00063 -0.00221
O32 0.00173 -0.00232 -0.00820
P1 0.00285 -0.00353 0.00324
P2 -0.00041 0.00017 0.00446
P3 0.00235 -0.00275 0.00410
P4 -0.00035 -0.00128 0.00237
P5 0.00504 -0.00667 -0.00156
P6 -0.06528 0.26491 -0.13807
P7 -0.00284 0.00076 0.00354
P8 0.00539 -0.00308 -0.00125
Ca1 0.00048 -0.00034 0.00342
Ca2 0.00040 -0.00163 0.00694
Cu1 0.00010 0.00023 0.00203
Cu2 -0.00104 -0.00059 0.00032
Cu3 0.00170 0.00059 0.00377
Cu4 0.00134 0.00032 0.00118
Cu5 0.00067 0.00000 0.00275
Cu6 0.00063 0.00047 -0.00095
Cu7 -0.00017 -0.00117 -0.00028
Cu8 0.00720 0.00503 -0.01277
Cu9 -0.00219 0.01642 -0.01068
Cu10 -0.00097 0.01314 -0.00006

O28 moved by 0.00535 -0.01401 0.00004; energy -94211.177382
O1 0.00051 0.00084 0.00299
O2 -0.00067 0.00060 0.00255
O3 -0.00020 0.00092 0.00197
O4 -0.00173 0.00078 0.00213
O5 0.00044 0.00167 0.00149
O6 -0.00049 0.00036 0.00363
O7 0.00005 -0.00038 0.00065
O8 0.00031 -0.00040 0.00201
O9 -0.00029 -0.00036 0.00191
O10 -0.00019 0.00038 0.00164
O11 0.00019 -0.00093 0.00088
O12 0.00044 -0.00139 0.00191
O13 0.00073 -0.00092 0.00422
O14 -0.00021 0.00145 0.00160
O15 -0.00173 0.00105 0.00232
O16 -0.00134 0.00126 0.00119
O17 0.00091 0.00013 -0.00009
O18 -0.00417 0.00023 -0.01262
O19 0.00044 -0.00237 0.00158
O20 -0.00328 -0.02385 0.01798
O21 0.00120 -0.00032 0.00025
O22 0.00051 -0.00151 0.00432
O23 -0.00599 -0.08011 0.00476
O24 -0.00057 0.00050 0.00133
O25 -0.00357 -0.00406 0.01987
O26 0.00748 0.00324 -0.00185
O27 0.03037 -0.02999 0.02015
O28 -0.08235 0.44171 -0.24548
O29 0.00102 0.00014 0.00028
O30 0.00070 -0.00003 -0.00037
O31 0.00001 -0.00179 0.00267
O32 -0.00209 0.00210 0.00676
P1 0.00266 -0.00353 -0.00419
P2 -0.00076 0.00108 -0.00403
P3 0.00224 -0.00247 -0.00360
P4 -0.00069 -0.00023 -0.00483
P5 -0.00468 0.00543 -0.00116
P6 0.07136 -0.28631 0.15800
P7 0.00241 0.00068 -0.00554
P8 -0.00516 0.00478 0.00245
Ca1 0.00022 -0.00032 -0.00254
Ca2 -0.00082 0.00040 -0.00483
Cu1 0.00009 0.00068 -0.00280
Cu2 -0.00132 -0.00135 -0.00249
Cu3 0.00117 0.00098 -0.00163
Cu4 0.00102 -0.00070 -0.00186
Cu5 -0.00001 0.00008 -0.00254
Cu6 -0.00020 0.00052 -0.00486
Cu7 -0.00012 0.00111 -0.00064
Cu8 -0.00492 -0.00355 0.01375
Cu9 0.00194 -0.01793 0.01821
Cu10 -0.00089 -0.00828 0.00249

O28 moved by -0.00023 -0.00091 0.01497; energy -94211.177557
O1 0.00119 0.00117 0.00498
O2 -0.00123 0.00059 0.00603
O3 0.00004 0.00131 0.00386
O4 -0.00172 0.00009 0.00496
O5 0.00103 0.00202 0.00329
O6 -0.00120 0.00028 0.00714
O7 0.00021 -0.00003 0.00298
O8 0.00070 -0.00010 0.00457
O9 -0.00116 -0.00024 0.00595
O10 0.00023 0.00078 0.00418
O11 0.00091 -0.00038 0.00306
O12 0.00127 -0.00270 0.00607
O13 0.00117 -0.00206 0.00724
O14 0.00040 0.00183 0.00346
O15 -0.00167 0.00049 0.00540
O16 -0.00201 0.00108 0.00471
O17 0.00154 0.00074 0.00150
O18 0.00650 0.00686 0.00624
O19 -0.00101 -0.00140 0.00339
O20 -0.00709 -0.02288 0.00072
O21 0.00190 0.00009 0.00219
O22 -0.00026 0.00057 0.00487
O23 -0.00090 -0.00620 -0.02450
O24 -0.00004 0.00077 0.00305
O25 -0.00649 -0.04716 0.05527
O26 0.01046 0.00757 0.00381
O27 0.01694 -0.02913 -0.01034
O28 -0.09521 0.24344 -0.39889
O29 0.00161 -0.00111 0.00435
O30 -0.00298 0.00858 0.00609
O31 0.00040 -0.00307 0.00621
O32 -0.00159 0.00015 0.00618
P1 0.00259 -0.00352 -0.00995
P2 -0.00103 0.00177 -0.01057
P3 0.00214 -0.00232 -0.00934
P4 -0.00098 0.00047 -0.01041
P5 0.00056 -0.01180 -0.00229
P6 0.04668 -0.15596 0.20967
P7 0.00250 0.00089 -0.01198
P8 -0.00229 0.00396 -0.00527
Ca1 0.00001 -0.00031 -0.00713
Ca2 -0.00206 0.00040 -0.01002
Cu1 -0.00031 0.00085 -0.00676
Cu2 -0.00156 -0.00191 -0.00461
Cu3 0.00077 0.00126 -0.00577
Cu4 0.00078 -0.00148 -0.00419
Cu5 -0.00051 0.00021 -0.00661
Cu6 -0.00033 0.00074 -0.00824
Cu7 -0.00219 -0.00025 -0.00153
Cu8 0.00987 0.01217 0.04216
Cu9 0.01719 -0.00386 0.11140
Cu10 0.00624 -0.00324 0.00341

O28 moved by 0.00023 0.00091 -0.01497; energy -94211.177629
O1 -0.00104 0.00011 -0.00163
O2 0.00064 0.00063 -0.00550
O3 -0.00075 0.00003 -0.00233
O4 -0.00175 0.00236 -0.00443
O5 -0.00094 0.00091 -0.00276
O6 0.00119 0.00051 -0.00436
O7 -0.00032 -0.00119 -0.00474
O8 -0.00048 -0.00083 -0.00417
O9 0.00169 -0.00065 -0.00743
O10 -0.00118 -0.00055 -0.00423
O11 -0.00150 -0.00219 -0.00417
O12 -0.00149 0.00166 -0.00773
O13 -0.00030 0.00179 -0.00290
O14 -0.00162 0.00056 -0.00272
O15 -0.00200 0.00204 -0.00506
O16 0.00025 0.00169 -0.00701
O17 -0.00166 -0.00045 -0.00207
O18 -0.00643 -0.00607 -0.00503
O19 0.00094 0.00078 -0.00322
O20 0.00755 0.02258 0.00042
O21 0.00087 -0.00119 -0.00360
O22 0.00097 -0.00104 -0.00094
O23 0.00213 0.00478 0.02218
O24 -0.00075 -0.00140 -0.00348
O25 0.00805 0.04415 -0.05570
O26 -0.00982 -0.00587 -0.00133
O27 -0.01692 0.02633 0.00510
O28 0.09399 -0.23050 0.39812
O29 -0.00197 0.00105 -0.00479
O30 -0.00040 -0.00695 -0.00239
O31 -0.00054 0.00196 -0.00586
O32 0.00120 -0.00026 -0.00773
P1 0.00294 -0.00354 0.00908
P2 -0.00015 -0.00054 0.01111
P3 0.00245 -0.00289 0.00993
P4 -0.00005 -0.00199 0.00807
P5 -0.00026 0.01097 -0.00056
P6 -0.04344 0.14702 -0.20529
P7 -0.00297 0.00055 0.01017
P8 0.00256 -0.00228 0.00660
Ca1 0.00069 -0.00035 0.00807
Ca2 0.00162 -0.00162 0.01218
Cu1 0.00051 0.00006 0.00605
Cu2 -0.00080 -0.00003 0.00249
Cu3 0.00211 0.00030 0.00796
Cu4 0.00159 0.00112 0.00353
Cu5 0.00120 -0.00016 0.00688
Cu6 0.00075 0.00025 0.00247
Cu7 0.00196 0.00018 0.00058
Cu8 -0.00989 -0.01329 -0.04208
Cu9 -0.02046 0.00338 -0.11498
Cu10 -0.00799 0.00810 -0.00081

O29 moved by 0.01500 0.00002 0.00002; energy -94211.179559
O1 0.00038 0.00078 0.00256
O2 -0.00055 0.00060 0.00182
O3 -0.00026 0.00083 0.00159
O4 -0.00187 0.00063 0.00173
O5 0.00067 0.00254 0.00059
O6 -0.00283 0.00066 0.00455
O7 0.00002 -0.00046 0.00015
O8 0.01129 0.00515 0.00376
O9 -0.00011 -0.00039 0.00106
O10 -0.00036 0.00046 0.00131
O11 0.00002 -0.00104 0.00043
O12 0.00025 -0.00112 0.00103
O13 0.00064 -0.00065 0.00357
O14 -0.00059 0.00138 0.00105
O15 -0.00647 0.00282 -0.00657
O16 -0.00078 0.00187 -0.00118
O17 0.03739 -0.02395 0.03051
O18 -0.00690 0.00347 -0.01594
O19 -0.01409 -0.01025 -0.00128
O20 0.00023 -0.00065 0.00166
O21 0.00165 -0.00041 0.00014
O22 0.00006 -0.00016 0.00344
O23 0.00110 -0.00032 0.00095
O24 -0.00029 -0.00013 0.00063
O25 0.00076 0.00032 0.00307
O26 0.00046 0.00110 0.00210
O27 -0.00033 -0.00132 -0.00168
O28 -0.00085 -0.00097 -0.00145
O29 -0.14828 0.09853 -0.13508
O30 -0.00153 0.00109 0.00277
O31 0.00013 -0.00112 0.00163
O32 -0.00050 -0.00007 0.00092
P1 0.00396 -0.00365 -0.00339
P2 -0.00070 0.00092 -0.00264
P3 0.00271 -0.00446 0.00038
P4 -0.00064 -0.00039 -0.00367
P5 0.00029 -0.00051 -0.00388
P6 0.00175 0.00330 -0.00529
P7 -0.00019 0.00103 -0.00349
P8 0.11590 -0.08375 0.09580
Ca1 0.00026 -0.00032 -0.00159
Ca2 0.00628 0.01024 0.01244
Cu1 0.01133 0.00331 0.01118
Cu2 -0.00186 -0.00070 -0.00141
Cu3 0.00130 0.00086 -0.00034
Cu4 0.00107 -0.00053 -0.00137
Cu5 0.00016 0.00007 -0.00165
Cu6 0.00003 0.00052 -0.00456
Cu7 -0.00033 -0.00031 -0.00139
Cu8 -0.00082 -0.00154 0.00024
Cu9 -0.00033 -0.00084 0.00173
Cu10 -0.00866 -0.00248 0.00304

O29 moved by -0.01500 -0.00002 -0.00002; energy -94211.179567
O1 -0.00022 0.00051 0.00082
O2 -0.00005 0.00063 -0.00125
O3 -0.00045 0.00051 -0.00005
O4 -0.00161 0.00179 -0.00115
O5 -0.00055 0.00039 -0.00007
O6 0.00277 0.00011 -0.00159
O7 -0.00012 -0.00076 -0.00188
O8 -0.01098 -0.00595 -0.00317
O9 0.00064 -0.00050 -0.00248
O10 -0.00058 -0.00022 -0.00131
O11 -0.00060 -0.00152 -0.00150
O12 -0.00046 0.00005 -0.00262
O13 0.00022 0.00036 0.00082
O14 -0.00063 0.00102 -0.00028
O15 0.00281 -0.00022 0.00682
O16 -0.00098 0.00091 -0.00110
O17 -0.03840 0.02497 -0.03220
O18 0.00681 -0.00301 0.01752
O19 0.01428 0.00922 0.00160
O20 0.00001 -0.00014 -0.00044
O21 0.00111 -0.00069 -0.00153
O22 0.00065 -0.00032 0.00046
O23 0.00004 -0.00115 -0.00313
O24 -0.00049 -0.00048 -0.00102
O25 0.00140 -0.00184 -0.00573
O26 0.00021 0.00063 0.00033
O27 0.00015 -0.00129 -0.00320
O28 -0.00070 0.00164 -0.00488
O29 0.14745 -0.10074 0.13778
O30 -0.00194 0.00071 0.00102
O31 -0.00026 -0.00003 -0.00121
O32 0.00012 -0.00010 -0.00225
P1 0.00159 -0.00342 0.00243
P2 -0.00048 0.00032 0.00308
P3 0.00189 -0.00082 0.00022
P4 -0.00039 -0.00112 0.00125
P5 0.00009 -0.00037 0.00111
P6 -0.00144 0.00024 0.00558
P7 -0.00024 0.00041 0.00153
P8 -0.11463 0.08787 -0.09719
Ca1 0.00044 -0.00033 0.00247
Ca2 -0.00669 -0.01196 -0.01016
Cu1 -0.01121 -0.00253 -0.01216
Cu2 -0.00052 -0.00122 -0.00073
Cu3 0.00157 0.00071 0.00248
Cu4 0.00129 0.00016 0.00068
Cu5 0.00052 -0.00001 0.00186
Cu6 0.00039 0.00046 -0.00125
Cu7 0.00005 0.00025 0.00044
Cu8 0.00114 0.00056 0.00030
Cu9 0.00004 -0.00108 0.00537
Cu10 0.00694 0.00741 -0.00045

O29 moved by -0.00535 0.01401 -0.00004; energy -94211.177475
O1 -0.00046 0.00041 0.00012
O2 0.00015 0.00063 -0.00247
O3 -0.00053 0.00039 -0.00071
O4 -0.00163 0.00217 -0.00192
O5 -0.00123 0.00276 0.00148
O6 0.00173 -0.00082 -0.00596
O7 -0.00017 -0.00087 -0.00269
O8 -0.00300 -0.00186 0.00467
O9 0.00095 -0.00054 -0.00390
O10 -0.00054 -0.00048 -0.00250
O11 -0.00085 -0.00171 -0.00228
O12 -0.00077 0.00049 -0.00410
O13 0.00005 0.00077 -0.00029
O14 -0.00068 0.00089 -0.00092
O15 0.00342 0.01364 -0.01175
O16 -0.00111 0.00283 -0.00350
O17 -0.02722 0.00738 -0.01819
O18 0.00127 -0.00254 -0.01201
O19 -0.01396 0.08257 -0.01808
O20 -0.00028 0.00073 -0.00192
O21 0.00090 -0.00081 -0.00219
O22 0.00089 -0.00026 -0.00088
O23 0.00052 0.00025 -0.00189
O24 -0.00056 -0.00060 -0.00168
O25 0.00447 -0.00069 0.00316
O26 0.00017 0.00060 -0.00025
O27 -0.00105 -0.00113 -0.00380
O28 -0.00169 0.00026 -0.00487
O29 0.15175 -0.40144 0.27199
O30 -0.00223 0.00067 0.00040
O31 -0.00042 0.00039 -0.00233
O32 0.00035 -0.00013 -0.00346
P1 0.00081 -0.00378 0.00478
P2 -0.00039 0.00005 0.00539
P3 0.00562 -0.00945 0.00024
P4 -0.00029 -0.00143 0.00321
P5 0.00017 -0.00117 0.00310
P6 0.00305 0.00003 0.00013
P7 -0.00023 0.00015 0.00350
P8 -0.12664 0.27887 -0.20175
Ca1 0.00051 -0.00036 0.00405
Ca2 0.00473 0.01155 -0.01412
Cu1 -0.00068 0.01603 0.00260
Cu2 -0.00120 -0.00181 0.00000
Cu3 0.00188 0.00080 0.00392
Cu4 0.00137 0.00044 0.00150
Cu5 0.00066 -0.00004 0.00327
Cu6 0.00055 0.00045 0.00011
Cu7 0.00015 0.00048 0.00116
Cu8 0.00077 -0.00175 0.00568
Cu9 0.00014 -0.00100 0.00648
Cu10 0.00075 0.00797 -0.00056

O29 moved by 0.00535 -0.01401 0.00004; energy -94211.177577
O1 0.00060 0.00087 0.00322
O2 -0.00074 0.00060 0.00299
O3 -0.00018 0.00095 0.00222
O4 -0.00183 0.00027 0.00244
O5 0.00133 0.00010 -0.00097
O6 -0.00174 0.00162 0.00884
O7 0.00007 -0.00035 0.00092
O8 0.00309 0.00080 -0.00428
O9 -0.00040 -0.00035 0.00240
O10 -0.00041 0.00071 0.00245
O11 0.00026 -0.00087 0.00116
O12 0.00054 -0.00153 0.00243
O13 0.00081 -0.00104 0.00462
O14 -0.00054 0.00150 0.00166
O15 -0.00722 -0.01103 0.01234
O16 -0.00065 -0.00007 0.00120
O17 0.02656 -0.00725 0.01726
O18 -0.00131 0.00298 0.01328
O19 0.01375 -0.08069 0.01762
O20 0.00052 -0.00149 0.00309
O21 0.00185 -0.00030 0.00077
O22 -0.00017 -0.00022 0.00472
O23 0.00062 -0.00172 -0.00031
O24 -0.00023 -0.00001 0.00125
O25 -0.00228 -0.00079 -0.00582
O26 0.00049 0.00112 0.00264
O27 0.00085 -0.00150 -0.00114
O28 0.00012 0.00042 -0.00152
O29 -0.14125 0.38371 -0.24919
O30 -0.00125 0.00112 0.00336
O31 0.00028 -0.00152 0.00269
O32 -0.00071 -0.00004 0.00206
P1 0.00471 -0.00329 -0.00562
P2 -0.00078 0.00118 -0.00483
P3 -0.00102 0.00432 0.00035
P4 -0.00074 -0.00010 -0.00553
P5 0.00022 0.00028 -0.00577
P6 -0.00269 0.00351 0.00023
P7 -0.00020 0.00127 -0.00536
P8 0.11771 -0.25961 0.18136
Ca1 0.00019 -0.00030 -0.00309
Ca2 -0.00607 -0.01437 0.01593
Cu1 0.00095 -0.01556 -0.00400
Cu2 -0.00116 -0.00012 -0.00213
Cu3 0.00099 0.00076 -0.00171
Cu4 0.00099 -0.00080 -0.00215
Cu5 0.00002 0.00010 -0.00298
Cu6 -0.00012 0.00054 -0.00585
Cu7 -0.00042 -0.00053 -0.00208
Cu8 -0.00044 0.00076 -0.00503
Cu9 -0.00043 -0.00092 0.00070
Cu10 -0.00257 -0.00315 0.00312

O29 moved by -0.00023 -0.00091 0.01497; energy -94211.177289
O1 0.00155 0.00129 0.00598
O2 -0.00153 0.00056 0.00783
O3 0.00012 0.00144 0.00481
O4 -0.00193 -0.00042 0.00638
O5 0.00043 0.00508 0.00332
O6 -0.00253 0.00132 0.00808
O7 0.00029 0.00013 0.00414
O8 0.01193 0.00819 -0.00198
O9 -0.00160 -0.00017 0.00799
O10 0.00026 0.00111 0.00563
O11 0.00127 -0.00010 0.00418
O12 0.00170 -0.00338 0.00818
O13 0.00148 -0.00265 0.00898
O14 0.00045 0.00203 0.00411
O15 -0.01092 -0.02500 0.01190
O16 -0.00147 -0.00007 0.00508
O17 0.02041 -0.02357 -0.00563
O18 0.00062 -0.03424 0.06446
O19 0.00180 -0.01115 -0.02531
O20 0.00140 -0.00342 0.00802
O21 0.00268 0.00015 0.00338
O22 -0.00111 -0.00026 0.00972
O23 -0.00132 -0.00221 0.00176
O24 0.00007 0.00051 0.00385
O25 0.00268 0.00253 -0.00211
O26 0.00077 0.00153 0.00501
O27 0.00088 -0.00153 -0.00157
O28 0.00077 0.00045 0.00149
O29 -0.13675 0.23735 -0.43888
O30 -0.00035 0.00143 0.00595
O31 0.00091 -0.00321 0.00713
O32 -0.00162 0.00004 0.00694
P1 0.00456 -0.00352 -0.01363
P2 -0.00117 0.00214 -0.01388
P3 0.00127 -0.00051 -0.00422
P4 -0.00114 0.00108 -0.01328
P5 0.00021 0.00205 -0.01358
P6 -0.00036 0.00401 -0.00418
P7 -0.00017 0.00227 -0.01320
P8 0.09347 -0.16686 0.27007
Ca1 -0.00009 -0.00031 -0.00945
Ca2 0.00172 0.00504 0.04422
Cu1 0.01257 0.00749 0.09036
Cu2 -0.00223 -0.00143 -0.00442
Cu3 0.00054 0.00124 -0.00733
Cu4 0.00067 -0.00189 -0.00537
Cu5 -0.00055 0.00023 -0.00851
Cu6 -0.00072 0.00061 -0.01112
Cu7 -0.00090 -0.00143 -0.00494
Cu8 -0.00259 0.00096 -0.01549
Cu9 -0.00104 -0.00103 -0.00425
Cu10 0.00460 -0.00393 0.00342

O29 moved by 0.00023 0.00091 -0.01497; energy -94211.177271
O1 -0.00139 0.00001 -0.00260
O2 0.00093 0.00067 -0.00724
O3 -0.00083 -0.00010 -0.00326
O4 -0.00155 0.00284 -0.00579
O5 -0.00037 -0.00209 -0.00276
O6 0.00255 -0.00057 -0.00509
O7 -0.00039 -0.00134 -0.00587
O8 -0.01156 -0.00903 0.00221
O9 0.00212 -0.00071 -0.00941
O10 -0.00120 -0.00086 -0.00562
O11 -0.00185 -0.00246 -0.00525
O12 -0.00191 0.00231 -0.00977
O13 -0.00061 0.00235 -0.00458
O14 -0.00168 0.00036 -0.00334
O15 0.00695 0.02700 -0.01124
O16 -0.00028 0.00282 -0.00738
O17 -0.02084 0.02406 0.00544
O18 -0.00040 0.03609 -0.06596
O19 -0.00181 0.01022 0.02583
O20 -0.00118 0.00265 -0.00683
O21 0.00008 -0.00125 -0.00476
O22 0.00182 -0.00022 -0.00582
O23 0.00252 0.00078 -0.00390
O24 -0.00085 -0.00111 -0.00424
O25 -0.00060 -0.00409 -0.00046
O26 -0.00010 0.00020 -0.00258
O27 -0.00104 -0.00107 -0.00322
O28 -0.00235 0.00014 -0.00778
O29 0.14285 -0.25629 0.44209
O30 -0.00313 0.00037 -0.00216
O31 -0.00104 0.00205 -0.00670
O32 0.00125 -0.00021 -0.00827
P1 0.00102 -0.00355 0.01262
P2 0.00000 -0.00090 0.01431
P3 0.00337 -0.00467 0.00490
P4 0.00010 -0.00258 0.01086
P5 0.00018 -0.00297 0.01081
P6 0.00063 -0.00043 0.00429
P7 -0.00026 -0.00083 0.01123
P8 -0.10186 0.18600 -0.28023
Ca1 0.00079 -0.00035 0.01033
Ca2 -0.00199 -0.00598 -0.04175
Cu1 -0.01024 -0.00615 -0.08192
Cu2 -0.00017 -0.00048 0.00229
Cu3 0.00233 0.00033 0.00948
Cu4 0.00169 0.00151 0.00469
Cu5 0.00122 -0.00016 0.00872
Cu6 0.00115 0.00037 0.00531
Cu7 0.00062 0.00137 0.00398
Cu8 0.00299 -0.00197 0.01621
Cu9 0.00075 -0.00088 0.01134
Cu10 -0.00645 0.00884 -0.00115

O30 moved by 0.01500 0.00002 0.00002; energy -94211.175893
O1 0.00020 0.00084 0.00238
O2 -0.00048 0.00072 0.00133
O3 -0.00030 0.00085 0.00156
O4 -0.00173 0.00101 0.00118
O5 0.00022 0.00159 0.00085
O6 -0.00023 0.00038 0.00253
O7 0.00001 -0.00050 -0.00013
O8 0.00026 -0.00033 0.00097
O9 -0.00003 -0.00041 0.00054
O10 -0.00035 0.00024 0.00080
O11 -0.00005 -0.00111 0.00015
O12 0.00016 -0.00096 0.00051
O13 0.00031 0.00000 0.00271
O14 -0.00042 0.00132 0.00097
O15 -0.00183 0.00103 0.00106
O16 -0.00109 0.00132 -0.00002
O17 0.00008 0.00029 0.00034
O18 -0.00060 0.00045 0.00225
O19 0.00001 -0.00014 0.00084
O20 0.03115 -0.02038 0.01705
O21 0.00262 0.00107 0.00039
O22 0.08754 -0.01707 -0.01970
O23 0.00171 0.00033 -0.00503
O24 0.00317 -0.00057 0.00150
O25 0.00103 -0.00107 -0.00093
O26 0.06543 0.02684 0.01789
O27 -0.00063 -0.00121 -0.00156
O28 -0.00023 -0.00212 -0.00462
O29 0.00001 -0.00049 0.00118
O30 -0.64434 0.00367 -0.12950
O31 -0.00115 -0.00171 0.00120
O32 -0.00245 -0.00545 -0.00309
P1 0.00274 -0.00352 -0.00228
P2 -0.00069 0.00085 -0.00183
P3 0.00229 -0.00260 -0.00151
P4 -0.00054 -0.00115 -0.00311
P5 0.46411 -0.01869 0.09887
P6 0.00167 0.00315 0.00022
P7 -0.00412 0.00666 -0.00358
P8 0.00043 0.00097 -0.00155
Ca1 0.00029 -0.00033 -0.00099
Ca2 -0.00025 -0.00062 -0.00022
Cu1 -0.00005 0.00053 -0.00168
Cu2 -0.00127 -0.00114 -0.00173
Cu3 0.00132 0.00087 -0.00023
Cu4 0.00108 -0.00044 -0.00110
Cu5 0.00036 0.00021 -0.00131
Cu6 0.00119 -0.00186 0.00266
Cu7 0.01270 0.01928 0.01041
Cu8 -0.00039 0.00000 -0.00606
Cu9 -0.01756 0.00721 0.01898
Cu10 -0.00131 0.00218 0.00043

O30 moved by -0.01500 -0.00002 -0.00002; energy -94211.176202
O1 -0.00004 0.00046 0.00099
O2 -0.00013 0.00051 -0.00077
O3 -0.00041 0.00048 -0.00002
O4 -0.00174 0.00145 -0.00062
O5 -0.00013 0.00135 -0.00031
O6 0.00023 0.00043 0.00028
O7 -0.00011 -0.00072 -0.00161
O8 -0.00002 -0.00059 -0.00058
O9 0.00056 -0.00048 -0.00198
O10 -0.00061 -0.00002 -0.00082
O11 -0.00053 -0.00146 -0.00125
O12 -0.00037 -0.00012 -0.00213
O13 0.00055 -0.00027 0.00165
O14 -0.00080 0.00107 -0.00021
O15 -0.00183 0.00149 -0.00070
O16 -0.00067 0.00143 -0.00223
O17 -0.00022 -0.00001 -0.00087
O18 0.00048 0.00018 -0.00110
O19 -0.00005 -0.00046 -0.00064
O20 -0.03052 0.01899 -0.01528
O21 0.00012 -0.00241 -0.00182
O22 -0.08550 0.01615 0.02233
O23 -0.00049 -0.00176 0.00279
O24 -0.00391 0.00000 -0.00189
O25 0.00113 -0.00043 -0.00171
O26 -0.06359 -0.02427 -0.01474
O27 0.00043 -0.00140 -0.00331
O28 -0.00129 0.00270 -0.00180
O29 -0.00040 0.00040 -0.00157
O30 0.58941 0.00135 0.12172
O31 0.00100 0.00054 -0.00079
O32 0.00206 0.00558 0.00181
P1 0.00278 -0.00353 0.00137
P2 -0.00049 0.00039 0.00232
P3 0.00231 -0.00262 0.00207
P4 -0.00050 -0.00037 0.00073
P5 -0.41341 0.01543 -0.08915
P6 -0.00132 0.00041 0.00010
P7 0.00367 -0.00512 0.00160
P8 -0.00014 0.00069 0.00277
Ca1 0.00041 -0.00033 0.00190
Ca2 -0.00018 -0.00061 0.00237
Cu1 0.00023 0.00037 0.00092
Cu2 -0.00110 -0.00079 -0.00040
Cu3 0.00157 0.00069 0.00239
Cu4 0.00128 0.00008 0.00043
Cu5 0.00032 -0.00014 0.00155
Cu6 -0.00070 0.00280 -0.00833
Cu7 -0.01446 -0.02057 -0.01251
Cu8 0.00071 -0.00100 0.00662
Cu9 0.01687 -0.00866 -0.01161
Cu10 -0.00051 0.00270 0.00204

O30 moved by -0.00535 0.01401 -0.00004; energy -94211.179006
O1 0.00015 0.00058 0.00176
O2 -0.00032 0.00054 0.00046
O3 -0.00029 0.00067 0.00063
O4 -0.00172 0.00119 0.00042
O5 0.00008 0.00148 0.00035
O6 -0.00005 0.00039 0.00156
O7 -0.00005 -0.00060 -0.00077
O8 0.00012 -0.00047 0.00033
O9 0.00026 -0.00043 -0.00056
O10 -0.00045 0.00014 0.00009
O11 -0.00026 -0.00127 -0.00046
O12 -0.00008 -0.00059 -0.00063
O13 0.00062 -0.00037 0.00259
O14 -0.00058 0.00121 0.00046
O15 -0.00184 0.00126 0.00030
O16 -0.00090 0.00138 -0.00099
O17 0.00010 0.00018 -0.00011
O18 0.00044 0.00041 -0.00008
O19 0.00003 -0.00040 0.00021
O20 -0.04015 0.02150 -0.02982
O21 0.00254 0.00001 -0.00518
O22 -0.03217 -0.00961 0.00866
O23 -0.00049 -0.00294 -0.00290
O24 -0.00191 0.00002 -0.00010
O25 0.00092 -0.00175 -0.00048
O26 0.01562 0.00066 0.00922
O27 0.00021 -0.00279 -0.00194
O28 0.00023 0.00265 0.00471
O29 -0.00008 -0.00003 -0.00021
O30 0.21817 -0.15634 0.00732
O31 -0.00014 0.00062 -0.00041
O32 -0.01415 0.02904 0.00076
P1 0.00275 -0.00354 -0.00071
P2 -0.00060 0.00066 -0.00003
P3 0.00230 -0.00260 0.00003
P4 -0.00056 -0.00028 -0.00136
P5 -0.16563 0.08843 -0.01540
P6 0.00028 0.00833 -0.00269
P7 0.00391 -0.00144 0.00056
P8 -0.00047 0.00112 0.00057
Ca1 0.00033 -0.00033 0.00026
Ca2 -0.00023 -0.00061 0.00070
Cu1 0.00012 0.00046 -0.00053
Cu2 -0.00119 -0.00099 -0.00116
Cu3 0.00140 0.00080 0.00090
Cu4 0.00118 -0.00022 -0.00043
Cu5 0.00025 -0.00001 0.00000
Cu6 -0.00122 0.00195 -0.00570
Cu7 0.00903 0.03721 0.01840
Cu8 -0.00113 -0.00301 0.00762
Cu9 0.00612 -0.01437 0.00320
Cu10 -0.00053 0.00208 0.00056

O30 moved by 0.00535 -0.01401 0.00004; energy -94211.178971
O1 0.00002 0.00070 0.00161
O2 -0.00027 0.00069 0.00010
O3 -0.00039 0.00068 0.00087
O4 -0.00173 0.00125 0.00018
O5 0.00002 0.00146 0.00018
O6 0.00002 0.00040 0.00128
O7 -0.00006 -0.00062 -0.00097
O8 0.00010 -0.00047 0.00007
O9 0.00031 -0.00045 -0.00089
O10 -0.00048 0.00011 -0.00012
O11 -0.00032 -0.00132 -0.00064
O12 -0.00014 -0.00048 -0.00098
O13 0.00024 0.00005 0.00180
O14 -0.00063 0.00117 0.00030
O15 -0.00185 0.00127 0.00002
O16 -0.00084 0.00139 -0.00130
O17 -0.00024 0.00012 -0.00043
O18 -0.00060 0.00022 0.00123
O19 -0.00007 -0.00019 -0.00002
O20 0.04130 -0.02249 0.03188
O21 0.00018 -0.00108 0.00367
O22 0.03295 0.00950 -0.00498
O23 0.00165 0.00149 0.00071
O24 0.00109 -0.00065 -0.00039
O25 0.00124 0.00024 -0.00216
O26 -0.01542 0.00084 -0.00679
O27 -0.00041 0.00019 -0.00294
O28 -0.00182 -0.00198 -0.01104
O29 -0.00029 -0.00005 -0.00020
O30 -0.22467 0.15520 -0.00448
O31 -0.00002 -0.00177 0.00085
O32 0.01363 -0.02943 -0.00254
P1 0.00276 -0.00354 -0.00022
P2 -0.00058 0.00060 0.00053
P3 0.00231 -0.00261 0.00055
P4 -0.00052 -0.00124 -0.00103
P5 0.17026 -0.08658 0.01397
P6 0.00008 -0.00474 0.00300
P7 -0.00438 0.00284 -0.00235
P8 0.00076 0.00053 0.00066
Ca1 0.00036 -0.00033 0.00067
Ca2 -0.00019 -0.00063 0.00145
Cu1 0.00011 0.00044 -0.00022
Cu2 -0.00117 -0.00094 -0.00097
Cu3 0.00144 0.00077 0.00126
Cu4 0.00118 -0.00015 -0.00022
Cu5 0.00039 0.00012 0.00024
Cu6 0.00170 -0.00094 -0.00014
Cu7 -0.01058 -0.03807 -0.02039
Cu8 0.00152 0.00197 -0.00703
Cu9 -0.00669 0.01369 0.00447
Cu10 -0.00128 0.00281 0.00190

O30 moved by -0.00023 -0.00091 0.01497; energy -94211.179649
O1 0.00068 0.00093 0.00368
O2 -0.00086 0.00063 0.00367
O3 -0.00019 0.00100 0.00270
O4 -0.00173 0.00055 0.00304
O5 0.00060 0.00183 0.00203
O6 -0.00071 0.00031 0.00483
O7 0.00011 -0.00028 0.00139
O8 0.00052 -0.00008 0.00264
O9 -0.00060 -0.00031 0.00312
O10 -0.00006 0.00051 0.00245
O11 0.00042 -0.00075 0.00157
O12 0.00070 -0.00180 0.00321
O13 0.00086 -0.00098 0.00501
O14 -0.00003 0.00157 0.00218
O15 -0.00183 0.00061 0.00288
O16 -0.00153 0.00122 0.00224
O17 0.00065 0.00069 0.00187
O18 -0.00113 0.00047 0.00426
O19 0.00015 0.00002 0.00230
O20 0.02850 -0.01455 -0.00582
O21 0.00233 -0.00494 -0.00133
O22 -0.02256 0.00542 -0.00993
O23 -0.00156 -0.00179 0.00783
O24 0.00210 -0.00374 0.00215
O25 0.00053 0.00000 0.00227
O26 0.03102 0.01336 -0.00871
O27 0.00079 -0.00041 -0.00096
O28 -0.00133 0.00257 0.00077
O29 0.00066 -0.00126 0.00373
O30 -0.11624 -0.03030 -0.14195
O31 -0.00003 -0.00016 0.00067
O32 -0.00202 0.00777 -0.01219
P1 0.00270 -0.00353 -0.00605
P2 -0.00089 0.00131 -0.00607
P3 0.00226 -0.00257 -0.00521
P4 -0.00074 -0.00009 -0.00668
P5 0.07362 -0.00028 0.11767
P6 -0.00124 -0.00148 -0.00703
P7 -0.00682 0.00776 0.00169
P8 -0.00034 0.00149 -0.00552
Ca1 0.00015 -0.00032 -0.00399
Ca2 -0.00041 -0.00061 -0.00333
Cu1 -0.00027 0.00070 -0.00432
Cu2 -0.00143 -0.00151 -0.00312
Cu3 0.00105 0.00107 -0.00292
Cu4 0.00095 -0.00098 -0.00263
Cu5 0.00030 0.00021 -0.00374
Cu6 0.00052 0.00035 -0.00706
Cu7 0.01199 0.01740 0.03562
Cu8 0.00229 -0.00042 -0.00288
Cu9 -0.00090 0.00159 0.02493
Cu10 -0.00101 0.00180 -0.00094

O30 moved by 0.00023 0.00091 -0.01497; energy -94211.179584
O1 -0.00052 0.00036 -0.00032
O2 0.00027 0.00060 -0.00312
O3 -0.00052 0.00034 -0.00116
O4 -0.00174 0.00189 -0.00249
O5 -0.00049 0.00111 -0.00150
O6 0.00070 0.00048 -0.00204
O7 -0.00021 -0.00094 -0.00314
O8 -0.00029 -0.00085 -0.00223
O9 0.00113 -0.00058 -0.00458
O10 -0.00088 -0.00028 -0.00249
O11 -0.00101 -0.00182 -0.00267
O12 -0.00092 0.00075 -0.00485
O13 0.00001 0.00069 -0.00065
O14 -0.00119 0.00082 -0.00143
O15 -0.00185 0.00192 -0.00254
O16 -0.00023 0.00154 -0.00453
O17 -0.00080 -0.00040 -0.00241
O18 0.00102 0.00015 -0.00314
O19 -0.00020 -0.00063 -0.00211
O20 -0.02793 0.01348 0.00684
O21 0.00036 0.00386 -0.00013
O22 0.02345 -0.00591 0.01393
O23 0.00262 0.00025 -0.00979
O24 -0.00296 0.00318 -0.00260
O25 0.00164 -0.00149 -0.00489
O26 -0.03022 -0.01138 0.01091
O27 -0.00097 -0.00219 -0.00394
O28 -0.00027 -0.00185 -0.00705
O29 -0.00104 0.00119 -0.00414
O30 0.11442 0.03313 0.14776
O31 -0.00008 -0.00101 -0.00026
O32 0.00160 -0.00791 0.01100
P1 0.00282 -0.00354 0.00515
P2 -0.00028 -0.00007 0.00658
P3 0.00234 -0.00264 0.00578
P4 -0.00030 -0.00143 0.00432
P5 -0.07460 -0.00050 -0.12206
P6 0.00155 0.00500 0.00732
P7 0.00649 -0.00638 -0.00373
P8 0.00062 0.00018 0.00678
Ca1 0.00054 -0.00034 0.00492
Ca2 -0.00002 -0.00063 0.00549
Cu1 0.00048 0.00021 0.00359
Cu2 -0.00093 -0.00043 0.00098
Cu3 0.00183 0.00050 0.00510
Cu4 0.00141 0.00061 0.00198
Cu5 0.00038 -0.00014 0.00399
Cu6 -0.00012 0.00066 0.00123
Cu7 -0.01302 -0.01863 -0.03674
Cu8 -0.00194 -0.00059 0.00360
Cu9 0.00065 -0.00345 -0.01793
Cu10 -0.00080 0.00310 0.00342

O31 moved by 0.01500 0.00002 0.00002; energy -94211.179700
O1 0.00080 0.00181 0.00122
O2 -0.00033 0.00107 -0.00015
O3 0.01724 0.00413 0.00542
O4 -0.00174 0.00103 0.00091
O5 0.00018 0.00155 0.00069
O6 -0.00017 0.00038 0.00221
O7 -0.00007 -0.00033 -0.00037
O8 0.00021 -0.00037 0.00079
O9 -0.00232 -0.00010 0.00104
O10 -0.00036 0.00023 0.00054
O11 -0.00036 -0.00115 -0.00010
O12 0.00006 -0.00091 0.00050
O13 -0.00387 0.00184 -0.00505
O14 -0.00047 0.00129 0.00080
O15 -0.00184 0.00111 0.00082
O16 -0.00103 0.00134 -0.00033
O17 0.00009 0.00027 0.00023
O18 -0.00026 0.00033 0.00149
O19 0.00002 -0.00022 0.00063
O20 -0.00017 -0.00172 0.00181
O21 0.03257 -0.03274 0.02644
O22 0.00213 0.00297 0.01354
O23 0.00067 -0.00059 -0.00064
O24 -0.00449 0.01660 -0.00191
O25 0.00095 -0.00070 -0.00057
O26 0.00066 0.00157 0.00313
O27 0.00002 -0.00121 -0.00195
O28 -0.00072 0.00027 -0.00272
O29 0.00001 -0.00033 0.00075
O30 -0.00281 0.00043 0.00188
O31 -0.12941 0.03882 -0.09849
O32 -0.00761 0.00781 -0.01882
P1 0.00275 -0.00353 -0.00176
P2 0.00018 0.00017 -0.00157
P3 0.00230 -0.00260 -0.00103
P4 -0.00137 -0.00478 0.00015
P5 0.00377 0.00109 -0.00646
P6 0.00018 0.00167 -0.00112
P7 0.08094 -0.05745 0.04610
P8 0.00008 0.00100 -0.00087
Ca1 0.00033 -0.00035 -0.00030
Ca2 -0.00026 -0.00062 0.00004
Cu1 0.00001 0.00051 -0.00131
Cu2 -0.00125 -0.00109 -0.00155
Cu3 0.00127 0.00082 0.00008
Cu4 0.00090 0.00019 -0.00048
Cu5 0.01070 0.00265 0.01794
Cu6 0.01267 0.02265 0.01141
Cu7 -0.00887 -0.00474 0.00243
Cu8 0.00005 -0.00041 -0.00069
Cu9 -0.00101 -0.00194 0.00454
Cu10 -0.00098 0.00226 0.00070

O31 moved by -0.01500 -0.00002 -0.00002; energy -94211.179701
O1 -0.00067 -0.00053 0.00217
O2 -0.00027 0.00013 0.00071
O3 -0.01805 -0.00291 -0.00421
O4 -0.00173 0.00142 -0.00038
O5 -0.00008 0.00138 -0.00016
O6 0.00017 0.00042 0.00055
O7 -0.00003 -0.00090 -0.00139
O8 0.00001 -0.00056 -0.00039
O9 0.00289 -0.00077 -0.00264
O10 -0.00058 0.00000 -0.00059
O11 -0.00022 -0.00142 -0.00101
O12 -0.00029 -0.00012 -0.00219
O13 0.00476 -0.00225 0.00956
O14 -0.00075 0.00110 -0.00007
O15 -0.00184 0.00143 -0.00049
O16 -0.00073 0.00142 -0.00198
O17 -0.00024 0.00001 -0.00078
O18 0.00016 0.00029 -0.00040
O19 -0.00006 -0.00038 -0.00045
O20 0.00039 0.00093 -0.00062
O21 -0.02911 0.03076 -0.02710
O22 -0.00144 -0.00339 -0.00956
O23 0.00049 -0.00087 -0.00156
O24 0.00392 -0.01671 0.00142
O25 0.00121 -0.00080 -0.00208
O26 0.00003 0.00017 -0.00072
O27 -0.00021 -0.00140 -0.00295
O28 -0.00087 0.00040 -0.00367
O29 -0.00038 0.00027 -0.00118
O30 -0.00066 0.00138 0.00192
O31 0.12971 -0.04133 0.09850
O32 0.00731 -0.00782 0.01715
P1 0.00277 -0.00353 0.00091
P2 -0.00137 0.00107 0.00212
P3 0.00230 -0.00261 0.00164
P4 0.00034 0.00340 -0.00259
P5 -0.00340 -0.00199 0.00372
P6 0.00014 0.00186 0.00146
P7 -0.08278 0.05919 -0.04811
P8 0.00020 0.00067 0.00217
Ca1 0.00037 -0.00031 0.00125
Ca2 -0.00017 -0.00062 0.00215
Cu1 0.00019 0.00039 0.00061
Cu2 -0.00112 -0.00084 -0.00057
Cu3 0.00161 0.00074 0.00213
Cu4 0.00147 -0.00057 -0.00018
Cu5 -0.00978 -0.00246 -0.01747
Cu6 -0.01246 -0.02051 -0.01699
Cu7 0.00857 0.00471 -0.00351
Cu8 0.00029 -0.00059 0.00137
Cu9 0.00074 0.00001 0.00270
Cu10 -0.00082 0.00263 0.00179

O31 moved by -0.00535 0.01401 -0.00004; energy -94211.177544
O1 -0.00264 0.00167 0.00403
O2 -0.00047 0.00188 -0.00231
O3 -0.00785 -0.00229 0.00363
O4 -0.00172 0.00175 -0.00167
O5 -0.00033 0.00122 -0.00097
O6 0.00049 0.00047 -0.00102
O7 0.00026 -0.00135 -0.00248
O8 -0.00015 -0.00073 -0.00150
O9 0.00217 -0.00266 -0.00794
O10 -0.00079 -0.00019 -0.00171
O11 -0.00025 -0.00157 -0.00177
O12 -0.00044 0.00065 -0.00419
O13 0.00399 0.02371 -0.01534
O14 -0.00101 0.00093 -0.00089
O15 -0.00184 0.00171 -0.00172
O16 -0.00043 0.00149 -0.00351
O17 -0.00056 -0.00023 -0.00173
O18 0.00052 0.00021 -0.00206
O19 -0.00013 -0.00052 -0.00146
O20 -0.00103 -0.00168 0.00072
O21 -0.02763 0.02561 -0.02233
O22 0.00537 -0.00056 0.01686
O23 0.00049 -0.00084 -0.00225
O24 0.00439 0.07826 -0.00660
O25 0.00148 -0.00064 -0.00373
O26 0.00080 0.00307 0.00085
O27 -0.00060 -0.00137 -0.00377
O28 -0.00138 0.00134 -0.00565
O29 -0.00076 0.00083 -0.00295
O30 -0.00240 0.00187 0.00235
O31 0.07996 -0.41036 0.21667
O32 0.00368 0.00302 -0.02266
P1 0.00280 -0.00354 0.00347
P2 -0.00291 0.00075 0.00544
P3 0.00231 -0.00264 0.00412
P4 0.00470 -0.00633 -0.00100
P5 0.00451 -0.00397 -0.00542
P6 0.00038 0.00057 0.00388
P7 -0.07153 0.26169 -0.13671
P8 0.00038 0.00036 0.00495
Ca1 0.00055 -0.00027 0.00307
Ca2 -0.00008 -0.00062 0.00417
Cu1 0.00035 0.00028 0.00240
Cu2 -0.00101 -0.00060 0.00037
Cu3 0.00182 0.00063 0.00397
Cu4 0.00109 -0.00119 0.00008
Cu5 -0.00042 0.01606 -0.01214
Cu6 0.00464 0.00387 -0.01684
Cu7 0.00046 0.01002 -0.00272
Cu8 0.00021 -0.00043 0.00269
Cu9 0.00133 -0.00234 0.01048
Cu10 -0.00079 0.00300 0.00283

O31 moved by 0.00535 -0.01401 0.00004; energy -94211.177431
O1 0.00278 -0.00027 -0.00065
O2 -0.00012 -0.00060 0.00284
O3 0.00733 0.00376 -0.00198
O4 -0.00175 0.00070 0.00223
O5 0.00043 0.00172 0.00153
O6 -0.00051 0.00033 0.00383
O7 -0.00035 0.00014 0.00075
O8 0.00040 -0.00020 0.00194
O9 -0.00164 0.00172 0.00640
O10 -0.00017 0.00041 0.00170
O11 -0.00032 -0.00099 0.00069
O12 0.00023 -0.00171 0.00257
O13 -0.00295 -0.02366 0.01908
O14 -0.00020 0.00146 0.00166
O15 -0.00183 0.00080 0.00210
O16 -0.00134 0.00127 0.00127
O17 0.00043 0.00052 0.00121
O18 -0.00064 0.00041 0.00323
O19 0.00009 -0.00008 0.00167
O20 0.00126 0.00090 0.00052
O21 0.03128 -0.02706 0.02174
O22 -0.00474 -0.00008 -0.01305
O23 0.00068 -0.00061 0.00010
O24 -0.00578 -0.08129 0.00640
O25 0.00067 -0.00085 0.00114
O26 -0.00011 -0.00134 0.00158
O27 0.00043 -0.00123 -0.00109
O28 -0.00018 -0.00069 -0.00067
O29 0.00040 -0.00091 0.00260
O30 -0.00105 -0.00005 0.00148
O31 -0.08863 0.43365 -0.23702
O32 -0.00421 -0.00304 0.02133
P1 0.00272 -0.00352 -0.00440
P2 0.00174 0.00048 -0.00501
P3 0.00228 -0.00258 -0.00363
P4 -0.00576 0.00448 -0.00136
P5 -0.00418 0.00309 0.00264
P6 -0.00006 0.00298 -0.00366
P7 0.07750 -0.28499 0.15453
P8 -0.00010 0.00132 -0.00378
Ca1 0.00015 -0.00039 -0.00219
Ca2 -0.00035 -0.00061 -0.00205
Cu1 -0.00017 0.00063 -0.00317
Cu2 -0.00136 -0.00135 -0.00252
Cu3 0.00106 0.00093 -0.00183
Cu4 0.00125 0.00082 -0.00074
Cu5 0.00112 -0.01551 0.01273
Cu6 -0.00241 -0.00053 0.01136
Cu7 -0.00077 -0.01011 0.00175
Cu8 0.00011 -0.00057 -0.00208
Cu9 -0.00164 0.00041 -0.00336
Cu10 -0.00103 0.00188 -0.00037

O31 moved by -0.00023 -0.00091 0.01497; energy -94211.177696
O1 -0.00064 0.00860 0.00662
O2 -0.00076 0.00174 0.00370
O3 0.01150 0.00767 0.00367
O4 -0.00175 -0.00004 0.00509
O5 0.00100 0.00210 0.00338
O6 -0.00124 0.00024 0.00743
O7 0.00009 0.00034 0.00304
O8 0.00082 0.00021 0.00449
O9 -0.00158 -0.00008 0.00644
O10 0.00027 0.00085 0.00427
O11 0.00055 -0.00040 0.00288
O12 0.00107 -0.00292 0.00687
O13 -0.00668 -0.02329 0.00236
O14 0.00041 0.00186 0.00355
O15 -0.00183 0.00011 0.00494
O16 -0.00201 0.00110 0.00481
O17 0.00116 0.00107 0.00339
O18 -0.00149 0.00055 0.00723
O19 0.00025 0.00025 0.00400
O20 0.00142 0.00035 0.00318
O21 0.01836 -0.02790 -0.00821
O22 0.00892 0.00773 0.00701
O23 0.00085 -0.00036 0.00185
O24 -0.00158 -0.00652 -0.02327
O25 0.00010 -0.00097 0.00470
O26 -0.00179 -0.00068 0.00362
O27 0.00117 -0.00104 0.00088
O28 0.00056 -0.00185 0.00291
O29 0.00126 -0.00220 0.00674
O30 -0.00065 0.00056 0.00229
O31 -0.09881 0.23497 -0.38464
O32 -0.00595 -0.04179 0.05998
P1 0.00266 -0.00353 -0.01025
P2 0.00140 0.00090 -0.01198
P3 0.00225 -0.00254 -0.00939
P4 -0.00080 -0.01228 -0.00317
P5 -0.00071 0.00234 -0.00324
P6 -0.00040 0.00441 -0.00928
P7 0.05169 -0.15661 0.20453
P8 -0.00042 0.00203 -0.01029
Ca1 0.00009 -0.00035 -0.00670
Ca2 -0.00056 -0.00060 -0.00664
Cu1 -0.00056 0.00089 -0.00732
Cu2 -0.00163 -0.00191 -0.00467
Cu3 0.00059 0.00123 -0.00609
Cu4 -0.00061 -0.00082 -0.00212
Cu5 0.01366 -0.00081 0.09791
Cu6 0.00988 0.01260 0.03945
Cu7 0.00585 -0.00499 0.00260
Cu8 -0.00027 -0.00063 -0.00594
Cu9 -0.00388 -0.00070 -0.00992
Cu10 -0.00123 0.00108 -0.00272

O31 moved by 0.00023 0.00091 -0.01497; energy -94211.177669
O1 0.00092 -0.00748 -0.00333
O2 0.00016 -0.00050 -0.00308
O3 -0.01219 -0.00634 -0.00209
O4 -0.00171 0.00248 -0.00452
O5 -0.00091 0.00084 -0.00285
O6 0.00123 0.00055 -0.00462
O7 -0.00019 -0.00158 -0.00480
O8 -0.00060 -0.00114 -0.00410
O9 0.00213 -0.00075 -0.00809
O10 -0.00121 -0.00062 -0.00431
O11 -0.00112 -0.00218 -0.00398
O12 -0.00129 0.00189 -0.00854
O13 0.00778 0.02346 0.00198
O14 -0.00162 0.00052 -0.00279
O15 -0.00185 0.00243 -0.00463
O16 0.00026 0.00166 -0.00713
O17 -0.00131 -0.00077 -0.00394
O18 0.00136 0.00008 -0.00612
O19 -0.00029 -0.00085 -0.00381
O20 -0.00117 -0.00105 -0.00208
O21 -0.01543 0.02662 0.00644
O22 -0.00795 -0.00801 -0.00307
O23 0.00029 -0.00111 -0.00403
O24 0.00084 0.00598 0.02270
O25 0.00206 -0.00054 -0.00733
O26 0.00243 0.00238 -0.00123
O27 -0.00136 -0.00158 -0.00578
O28 -0.00211 0.00251 -0.00925
O29 -0.00163 0.00213 -0.00717
O30 -0.00279 0.00122 0.00143
O31 0.09839 -0.22400 0.38973
O32 0.00500 0.04020 -0.05915
P1 0.00286 -0.00354 0.00935
P2 -0.00264 0.00036 0.01257
P3 0.00235 -0.00267 0.01000
P4 -0.00035 0.01077 0.00063
P5 0.00108 -0.00325 0.00068
P6 0.00074 -0.00082 0.00960
P7 -0.04891 0.14553 -0.20216
P8 0.00071 -0.00038 0.01156
Ca1 0.00060 -0.00030 0.00762
Ca2 0.00014 -0.00064 0.00882
Cu1 0.00078 0.00001 0.00660
Cu2 -0.00074 -0.00003 0.00255
Cu3 0.00227 0.00034 0.00828
Cu4 0.00301 0.00043 0.00144
Cu5 -0.01579 0.00233 -0.10768
Cu6 -0.00977 -0.01172 -0.04579
Cu7 -0.00607 0.00492 -0.00339
Cu8 0.00064 -0.00041 0.00662
Cu9 0.00351 -0.00123 0.01703
Cu10 -0.00058 0.00381 0.00520

O32 moved by 0.01500 0.00002 0.00002; energy -94211.178389
O1 -0.00001 0.00050 0.00089
O2 -0.00008 0.00046 -0.00084
O3 -0.00068 0.00067 -0.00044
O4 -0.00173 0.00146 -0.00072
O5 -0.00015 0.00134 -0.00037
O6 0.00025 0.00043 0.00015
O7 -0.00012 -0.00073 -0.00169
O8 -0.00003 -0.00061 -0.00067
O9 0.00064 -0.00053 -0.00210
O10 -0.00062 -0.00003 -0.00091
O11 -0.00055 -0.00147 -0.00133
O12 -0.00040 -0.00006 -0.00228
O13 0.00038 -0.00032 0.00156
O14 -0.00082 0.00106 -0.00028
O15 -0.00184 0.00150 -0.00081
O16 -0.00065 0.00144 -0.00237
O17 -0.00034 -0.00004 -0.00104
O18 0.00024 0.00019 -0.00072
O19 -0.00009 -0.00040 -0.00073
O20 0.00186 0.00573 0.00951
O21 0.08861 -0.00268 -0.02333
O22 0.00570 0.01034 0.00692
O23 0.00072 -0.00079 -0.00177
O24 -0.00567 0.00051 -0.00597
O25 0.00135 -0.00093 -0.00239
O26 0.00372 0.00899 -0.00559
O27 -0.00062 -0.00085 -0.00340
O28 -0.00380 0.00119 -0.00454
O29 -0.00049 0.00041 -0.00161
O30 -0.00391 -0.01481 -0.00090
O31 -0.00762 0.00075 -0.00524
O32 -0.30399 0.09525 0.16412
P1 0.00278 -0.00353 0.00158
P2 -0.00048 0.00037 0.00254
P3 0.00231 -0.00262 0.00227
P4 -0.00051 -0.00019 0.00107
P5 0.00297 -0.00931 -0.00616
P6 -0.00050 0.00104 0.00247
P7 0.13335 -0.03043 -0.13923
P8 0.00035 0.00052 0.00285
Ca1 0.00041 -0.00033 0.00207
Ca2 -0.00015 -0.00062 0.00268
Cu1 0.00024 0.00036 0.00106
Cu2 -0.00109 -0.00077 -0.00032
Cu3 0.00158 0.00068 0.00254
Cu4 0.00129 0.00011 0.00054
Cu5 0.00034 -0.00029 0.00200
Cu6 -0.00184 0.00365 -0.00725
Cu7 0.06928 -0.05930 -0.00695
Cu8 -0.00004 0.00027 0.00084
Cu9 0.02121 -0.01039 0.02207
Cu10 -0.00077 0.00281 0.00222

O32 moved by -0.01500 -0.00002 -0.00002; energy -94211.178377
O1 0.00016 0.00079 0.00248
O2 -0.00052 0.00077 0.00140
O3 -0.00003 0.00067 0.00195
O4 -0.00173 0.00097 0.00128
O5 0.00025 0.00160 0.00091
O6 -0.00027 0.00037 0.00265
O7 0.00002 -0.00049 -0.00005
O8 0.00026 -0.00033 0.00108
O9 -0.00011 -0.00036 0.00064
O10 -0.00032 0.00027 0.00089
O11 -0.00003 -0.00110 0.00023
O12 0.00019 -0.00099 0.00066
O13 0.00047 0.00001 0.00281
O14 -0.00040 0.00133 0.00103
O15 -0.00184 0.00103 0.00115
O16 -0.00112 0.00132 0.00009
O17 0.00019 0.00033 0.00050
O18 -0.00036 0.00044 0.00186
O19 0.00005 -0.00020 0.00092
O20 -0.00170 -0.00656 -0.00823
O21 -0.08436 0.00107 0.02033
O22 -0.00508 -0.01058 -0.00302
O23 0.00044 -0.00067 -0.00040
O24 0.00463 -0.00095 0.00594
O25 0.00081 -0.00057 -0.00023
O26 -0.00299 -0.00738 0.00822
O27 0.00043 -0.00176 -0.00148
O28 0.00226 -0.00054 -0.00176
O29 0.00012 -0.00048 0.00120
O30 0.00058 0.01656 0.00472
O31 0.00732 -0.00190 0.00578
O32 0.30723 -0.10001 -0.15536
P1 0.00273 -0.00353 -0.00249
P2 -0.00070 0.00088 -0.00205
P3 0.00229 -0.00259 -0.00171
P4 -0.00052 -0.00130 -0.00344
P5 -0.00257 0.00852 0.00330
P6 0.00083 0.00249 -0.00219
P7 -0.13173 0.03078 0.12833
P8 -0.00005 0.00114 -0.00160
Ca1 0.00029 -0.00033 -0.00114
Ca2 -0.00027 -0.00062 -0.00053
Cu1 -0.00003 0.00055 -0.00180
Cu2 -0.00128 -0.00117 -0.00181
Cu3 0.00130 0.00089 -0.00037
Cu4 0.00106 -0.00048 -0.00121
Cu5 0.00033 0.00036 -0.00177
Cu6 0.00215 -0.00257 0.00161
Cu7 -0.07549 0.06466 0.00588
Cu8 0.00038 -0.00127 -0.00019
Cu9 -0.02225 0.00883 -0.01526
Cu10 -0.00104 0.00208 0.00025

O32 moved by -0.00535 0.01401 -0.00004; energy -94211.178721
O1 -0.00021 -0.00032 0.00256
O2 -0.00051 0.00058 0.00096
O3 -0.00080 0.00004 0.00143
O4 -0.00173 0.00113 0.00070
O5 0.00013 0.00152 0.00054
O6 -0.00012 0.00038 0.00193
O7 0.00003 -0.00064 -0.00051
O8 0.00017 -0.00041 0.00058
O9 0.00003 -0.00024 -0.00072
O10 -0.00041 0.00017 0.00037
O11 -0.00009 -0.00120 -0.00018
O12 0.00006 -0.00068 -0.00033
O13 0.00069 0.00131 0.00326
O14 -0.00052 0.00125 0.00065
O15 -0.00184 0.00116 0.00058
O16 -0.00098 0.00136 -0.00063
O17 0.00003 0.00022 0.00005
O18 -0.00026 0.00029 0.00118
O19 0.00001 -0.00024 0.00044
O20 0.00245 -0.00176 0.00489
O21 -0.04478 -0.01520 0.01115
O22 0.00814 0.01098 0.00126
O23 0.00077 -0.00042 -0.00042
O24 -0.00589 0.01188 0.04014
O25 0.00095 -0.00042 -0.00096
O26 0.00644 0.00277 0.00098
O27 0.00020 -0.00129 -0.00201
O28 0.00068 -0.00205 -0.00255
O29 -0.00006 -0.00023 0.00042
O30 -0.00608 0.03396 0.01205
O31 0.01003 0.00473 -0.03595
O32 0.20390 -0.20248 -0.06785
P1 0.00275 -0.00353 -0.00131
P2 -0.00107 0.00090 -0.00048
P3 0.00229 -0.00260 -0.00055
P4 0.00018 0.00060 -0.00284
P5 -0.00569 -0.00367 -0.00718
P6 0.00062 0.00050 -0.00067
P7 -0.06721 0.07545 0.06812
P8 0.00012 0.00093 -0.00035
Ca1 0.00033 -0.00032 -0.00032
Ca2 -0.00023 -0.00062 0.00044
Cu1 0.00004 0.00049 -0.00097
Cu2 -0.00122 -0.00105 -0.00138
Cu3 0.00140 0.00083 0.00049
Cu4 0.00124 -0.00057 -0.00126
Cu5 0.00328 -0.00112 0.00280
Cu6 -0.00663 -0.00815 0.00027
Cu7 -0.08139 0.07487 -0.00046
Cu8 0.00026 0.00016 -0.00104
Cu9 -0.01843 0.01845 -0.02819
Cu10 -0.00105 0.00232 0.00087

O32 moved by 0.00535 -0.01401 0.00004; energy -94211.178769
O1 0.00036 0.00161 0.00082
O2 -0.00009 0.00065 -0.00038
O3 0.00009 0.00130 0.00012
O4 -0.00174 0.00131 -0.00013
O5 -0.00003 0.00141 0.00001
O6 0.00009 0.00041 0.00090
O7 -0.00013 -0.00058 -0.00121
O8 0.00005 -0.00052 -0.00014
O9 0.00050 -0.00064 -0.00071
O10 -0.00053 0.00006 -0.00038
O11 -0.00048 -0.00136 -0.00090
O12 -0.00027 -0.00038 -0.00128
O13 0.00016 -0.00161 0.00114
O14 -0.00069 0.00114 0.00011
O15 -0.00184 0.00136 -0.00022
O16 -0.00079 0.00140 -0.00163
O17 -0.00016 0.00007 -0.00058
O18 0.00014 0.00034 -0.00002
O19 -0.00005 -0.00036 -0.00023
O20 -0.00215 0.00088 -0.00371
O21 0.04785 0.01440 -0.01272
O22 -0.00750 -0.01147 0.00254
O23 0.00039 -0.00104 -0.00174
O24 0.00489 -0.01260 -0.04144
O25 0.00120 -0.00109 -0.00163
O26 -0.00569 -0.00104 0.00143
O27 -0.00036 -0.00132 -0.00286
O28 -0.00221 0.00269 -0.00366
O29 -0.00030 0.00015 -0.00079
O30 0.00273 -0.03180 -0.00784
O31 -0.01007 -0.00593 0.03618
O32 -0.19660 0.19516 0.06757
P1 0.00277 -0.00353 0.00037
P2 -0.00011 0.00034 0.00093
P3 0.00230 -0.00261 0.00108
P4 -0.00122 -0.00211 0.00041
P5 0.00586 0.00275 0.00441
P6 -0.00031 0.00310 0.00090
P7 0.06666 -0.07252 -0.07090
P8 0.00016 0.00075 0.00155
Ca1 0.00037 -0.00034 0.00120
Ca2 -0.00020 -0.00062 0.00168
Cu1 0.00016 0.00042 0.00021
Cu2 -0.00115 -0.00089 -0.00077
Cu3 0.00147 0.00073 0.00165
Cu4 0.00112 0.00020 0.00057
Cu5 -0.00259 0.00120 -0.00263
Cu6 0.00709 0.00910 -0.00594
Cu7 0.07362 -0.07023 -0.00069
Cu8 0.00008 -0.00118 0.00168
Cu9 0.01788 -0.01974 0.03609
Cu10 -0.00076 0.00256 0.00158

O32 moved by -0.00023 -0.00091 0.01497; energy -94211.176433
O1 0.00070 0.00178 0.00561
O2 -0.00119 0.00096 0.00591
O3 0.00108 0.00246 0.00298
O4 -0.00172 -0.00008 0.00555
O5 0.00108 0.00216 0.00364
O6 -0.00135 0.00024 0.00797
O7 0.00023 0.00011 0.00346
O8 0.00088 0.00026 0.00484
O9 -0.00119 -0.00031 0.00724
O10 0.00032 0.00089 0.00469
O11 0.00099 -0.00030 0.00346
O12 0.00138 -0.00302 0.00702
O13 -0.00029 -0.00308 0.00490
O14 0.00050 0.00190 0.00382
O15 -0.00183 0.00002 0.00535
O16 -0.00211 0.00108 0.00531
O17 0.00126 0.00115 0.00367
O18 -0.00156 0.00057 0.00761
O19 0.00025 0.00026 0.00432
O20 0.01153 0.02002 0.00650
O21 -0.01971 -0.00022 -0.01275
O22 0.00461 -0.00025 -0.03409
O23 0.00096 -0.00095 0.00101
O24 -0.01554 0.02658 0.02782
O25 -0.00003 -0.00168 0.00556
O26 -0.01805 -0.01548 -0.00036
O27 0.00169 -0.00165 0.00098
O28 0.00177 -0.00658 0.00345
O29 0.00138 -0.00236 0.00727
O30 -0.00382 0.00016 -0.01035
O31 -0.01806 -0.03055 0.05915
O32 0.14764 0.00096 -0.56045
P1 0.00264 -0.00353 -0.01113
P2 -0.00065 0.00183 -0.01211
P3 0.00224 -0.00253 -0.01019
P4 -0.00008 -0.00215 -0.01009
P5 -0.00347 0.00145 0.04041
P6 -0.00063 0.00865 -0.00906
P7 -0.11768 0.02784 0.32340
P8 -0.00053 0.00215 -0.01114
Ca1 0.00000 -0.00033 -0.00788
Ca2 -0.00062 -0.00058 -0.00738
Cu1 -0.00061 0.00092 -0.00791
Cu2 -0.00166 -0.00199 -0.00498
Cu3 0.00065 0.00131 -0.00659
Cu4 0.00035 -0.00152 -0.00455
Cu5 -0.00499 0.00074 -0.01162
Cu6 -0.00259 0.00322 0.01835
Cu7 0.01485 -0.00144 0.04266
Cu8 -0.00037 -0.00080 -0.00536
Cu9 0.02238 -0.02919 0.10707
Cu10 -0.00108 0.00090 -0.00300

O32 moved by 0.00023 0.00091 -0.01497; energy -94211.176361
O1 -0.00053 -0.00051 -0.00225
O2 0.00059 0.00028 -0.00536
O3 -0.00179 -0.00113 -0.00146
O4 -0.00172 0.00253 -0.00497
O5 -0.00099 0.00078 -0.00312
O6 0.00133 0.00055 -0.00516
O7 -0.00033 -0.00134 -0.00522
O8 -0.00066 -0.00120 -0.00446
O9 0.00175 -0.00057 -0.00874
O10 -0.00125 -0.00064 -0.00474
O11 -0.00158 -0.00228 -0.00458
O12 -0.00161 0.00196 -0.00866
O13 0.00115 0.00281 -0.00053
O14 -0.00172 0.00048 -0.00307
O15 -0.00186 0.00252 -0.00505
O16 0.00037 0.00169 -0.00763
O17 -0.00141 -0.00085 -0.00421
O18 0.00142 0.00005 -0.00651
O19 -0.00029 -0.00086 -0.00414
O20 -0.01101 -0.02042 -0.00519
O21 0.02289 -0.00077 0.01172
O22 -0.00398 -0.00024 0.03787
O23 0.00018 -0.00052 -0.00317
O24 0.01516 -0.02822 -0.02908
O25 0.00219 0.00017 -0.00821
O26 0.01851 0.01704 0.00294
O27 -0.00187 -0.00097 -0.00588
O28 -0.00325 0.00721 -0.00971
O29 -0.00176 0.00230 -0.00772
O30 0.00029 0.00160 0.01388
O31 0.01862 0.03072 -0.06083
O32 -0.17087 0.00808 0.57773
P1 0.00287 -0.00355 0.01025
P2 -0.00054 -0.00058 0.01267
P3 0.00238 -0.00267 0.01082
P4 -0.00099 0.00063 0.00771
P5 0.00393 -0.00244 -0.04291
P6 0.00098 -0.00505 0.00938
P7 0.13584 -0.03171 -0.35208
P8 0.00082 -0.00050 0.01242
Ca1 0.00069 -0.00032 0.00883
Ca2 0.00020 -0.00066 0.00957
Cu1 0.00084 -0.00003 0.00720
Cu2 -0.00070 0.00006 0.00286
Cu3 0.00219 0.00025 0.00877
Cu4 0.00201 0.00115 0.00391
Cu5 0.00570 -0.00061 0.01193
Cu6 0.00306 -0.00237 -0.02439
Cu7 -0.01438 0.00074 -0.04301
Cu8 0.00075 -0.00025 0.00606
Cu9 -0.02089 0.02365 -0.08996
Cu10 -0.00073 0.00400 0.00548

P1 moved by 0.01500 0.00002 0.00002; energy -94211.173863
O1 0.00019 0.00064 0.00179
O2 -0.00053 0.00077 -0.00080
O3 -0.00036 0.00060 0.00060
O4 0.09877 -0.06845 0.04474
O5 -0.00282 0.00638 -0.00545
O6 0.13385 0.00766 -0.13332
O7 -0.00145 0.00182 0.00522
O8 -0.00715 -0.00428 -0.00505
O9 0.00012 0.00059 -0.00007
O10 0.11815 0.11160 0.09159
O11 0.00176 -0.00076 -0.00236
O12 0.00016 0.00323 -0.00186
O13 0.00050 -0.00003 0.00196
O14 0.44863 -0.02778 0.05737
O15 0.00570 0.00555 -0.00345
O16 -0.00014 -0.00718 -0.00370
O17 0.00024 -0.00037 -0.00058
O18 0.00002 -0.00012 0.00078
O19 0.00000 -0.00104 -0.00074
O20 0.00011 -0.00035 0.00048
O21 0.00136 -0.00057 -0.00078
O22 0.00039 -0.00025 0.00179
O23 0.00051 -0.00081 -0.00121
O24 -0.00041 -0.00033 -0.00028
O25 0.00114 -0.00066 -0.00174
O26 0.00032 0.00084 0.00112
O27 -0.00012 -0.00134 -0.00260
O28 -0.00079 0.00044 -0.00337
O29 0.00098 -0.00164 0.00142
O30 -0.00176 0.00088 0.00181
O31 -0.00008 -0.00053 0.00008
O32 -0.00016 -0.00009 -0.00083
P1 -0.90092 -0.01967 -0.05281
P2 -0.00328 -0.00568 -0.00270
P3 0.00651 -0.00928 0.01672
P4 -0.00101 -0.00079 -0.00063
P5 0.00019 -0.00045 -0.00113
P6 0.00014 0.00178 0.00059
P7 -0.00022 0.00070 -0.00073
P8 -0.00075 0.00349 0.00084
Ca1 -0.00350 -0.00394 0.00948
Ca2 -0.00030 -0.00106 0.00333
Cu1 -0.00429 0.00768 -0.01511
Cu2 0.08050 0.00767 0.00760
Cu3 0.02815 -0.00672 -0.01045
Cu4 0.00184 0.00034 -0.00013
Cu5 0.00036 0.00005 0.00013
Cu6 0.00024 0.00049 -0.00272
Cu7 -0.00012 0.00000 -0.00038
Cu8 0.00017 -0.00050 0.00044
Cu9 -0.00013 -0.00097 0.00373
Cu10 -0.00072 0.00241 0.00139

P1 moved by -0.01500 -0.00002 -0.00002; energy -94211.173481
O1 -0.00004 0.00064 0.00155
O2 -0.00005 0.00045 0.00133
O3 -0.00036 0.00074 0.00092
O4 -0.10404 0.07082 -0.04402
O5 0.00269 -0.00372 0.00590
O6 -0.13216 -0.00616 0.12717
O7 0.00134 -0.00309 -0.00710
O8 0.00736 0.00337 0.00549
O9 0.00043 -0.00150 -0.00143
O10 -0.12106 -0.10912 -0.08949
O11 -0.00238 -0.00183 0.00126
O12 -0.00041 -0.00434 0.00022
O13 0.00036 -0.00025 0.00238
O14 -0.50731 0.03482 -0.06583
O15 -0.00942 -0.00298 0.00390
O16 -0.00157 0.01005 0.00170
O17 -0.00040 0.00066 0.00003
O18 -0.00013 0.00075 0.00031
O19 -0.00004 0.00044 0.00092
O20 0.00012 -0.00042 0.00068
O21 0.00139 -0.00054 -0.00064
O22 0.00034 -0.00024 0.00205
O23 0.00065 -0.00066 -0.00099
O24 -0.00038 -0.00029 -0.00015
O25 0.00102 -0.00084 -0.00090
O26 0.00034 0.00088 0.00127
O27 -0.00006 -0.00127 -0.00230
O28 -0.00078 0.00022 -0.00300
O29 -0.00139 0.00160 -0.00192
O30 -0.00172 0.00091 0.00195
O31 -0.00006 -0.00061 0.00029
O32 -0.00021 -0.00008 -0.00057
P1 0.96637 0.00536 0.06851
P2 0.00216 0.00704 0.00330
P3 -0.00168 0.00411 -0.01632
P4 -0.00001 -0.00073 -0.00169
P5 0.00020 -0.00045 -0.00155
P6 0.00018 0.00177 -0.00026
P7 -0.00021 0.00072 -0.00113
P8 0.00105 -0.00186 0.00047
Ca1 0.00406 0.00331 -0.00863
Ca2 -0.00013 -0.00017 -0.00116
Cu1 0.00466 -0.00682 0.01436
Cu2 -0.08333 -0.01037 -0.01042
Cu3 -0.02519 0.00886 0.01264
Cu4 0.00052 -0.00070 -0.00051
Cu5 0.00032 0.00002 0.00016
Cu6 0.00019 0.00050 -0.00302
Cu7 -0.00015 -0.00005 -0.00053
Cu8 0.00017 -0.00050 0.00026
Cu9 -0.00016 -0.00095 0.00344
Cu10 -0.00109 0.00249 0.00111

P1 moved by -0.00535 0.01401 -0.00004; energy -94211.174512
O1 -0.00014 0.00070 0.00164
O2 0.00008 -0.00039 0.00199
O3 -0.00042 0.00082 0.00089
O4 -0.09987 0.30727 -0.11730
O5 0.00453 -0.00181 0.00271
O6 -0.05182 0.05964 0.03771
O7 0.00070 0.00227 -0.00280
O8 0.00420 0.00094 0.00040
O9 0.00069 -0.00057 -0.00038
O10 0.04719 0.22549 0.14078
O11 0.00054 -0.00024 -0.00319
O12 -0.00178 -0.00944 0.00110
O13 0.00038 -0.00031 0.00250
O14 -0.20086 0.09335 -0.02172
O15 -0.00304 -0.00020 0.00204
O16 -0.01052 -0.00033 -0.00359
O17 -0.00016 0.00036 -0.00016
O18 -0.00010 0.00050 0.00054
O19 -0.00003 0.00005 0.00053
O20 0.00012 -0.00041 0.00066
O21 0.00139 -0.00054 -0.00066
O22 0.00035 -0.00024 0.00202
O23 0.00061 -0.00070 -0.00104
O24 -0.00038 -0.00029 -0.00018
O25 0.00105 -0.00078 -0.00115
O26 0.00034 0.00087 0.00125
O27 -0.00007 -0.00129 -0.00237
O28 -0.00078 0.00028 -0.00309
O29 -0.00072 0.00027 -0.00081
O30 -0.00173 0.00091 0.00193
O31 -0.00007 -0.00061 0.00025
O32 -0.00020 -0.00008 -0.00061
P1 0.32076 -0.74704 -0.04607
P2 -0.00373 0.00115 0.00453
P3 -0.00562 0.00656 0.00521
P4 0.00018 -0.00102 -0.00201
P5 0.00020 -0.00044 -0.00148
P6 0.00015 0.00178 -0.00004
P7 -0.00021 0.00072 -0.00106
P8 0.00046 -0.00038 0.00055
Ca1 -0.00213 -0.01709 -0.01867
Ca2 -0.00016 -0.00043 0.00019
Cu1 0.00432 0.00001 0.00324
Cu2 -0.04229 -0.00416 0.01489
Cu3 0.03797 0.08275 -0.00095
Cu4 0.00122 0.00060 0.00015
Cu5 0.00029 0.00005 0.00020
Cu6 0.00018 0.00050 -0.00298
Cu7 -0.00015 -0.00004 -0.00051
Cu8 0.00017 -0.00050 0.00026
Cu9 -0.00015 -0.00096 0.00349
Cu10 -0.00096 0.00246 0.00117

P1 moved by 0.00535 -0.01401 0.00004; energy -94211.174491
O1 0.00029 0.00059 0.00171
O2 -0.00067 0.00163 -0.00149
O3 -0.00030 0.00052 0.00063
O4 0.10688 -0.33859 0.13656
O5 -0.00446 0.00457 -0.00205
O6 0.05022 -0.05820 -0.03268
O7 -0.00080 -0.00355 0.00104
O8 -0.00395 -0.00180 0.00011
O9 -0.00016 -0.00033 -0.00106
O10 -0.04173 -0.21799 -0.13098
O11 -0.00110 -0.00236 0.00208
O12 0.00163 0.00843 -0.00259
O13 0.00048 0.00003 0.00184
O14 0.19316 -0.09348 0.02162
O15 -0.00064 0.00262 -0.00164
O16 0.00896 0.00327 0.00161
O17 0.00001 -0.00007 -0.00038
O18 -0.00001 0.00014 0.00057
O19 -0.00002 -0.00064 -0.00033
O20 0.00011 -0.00036 0.00053
O21 0.00137 -0.00056 -0.00075
O22 0.00037 -0.00024 0.00185
O23 0.00055 -0.00076 -0.00115
O24 -0.00041 -0.00032 -0.00024
O25 0.00111 -0.00072 -0.00148
O26 0.00033 0.00085 0.00116
O27 -0.00011 -0.00132 -0.00252
O28 -0.00079 0.00037 -0.00327
O29 0.00032 -0.00031 0.00034
O30 -0.00175 0.00089 0.00184
O31 -0.00008 -0.00053 0.00013
O32 -0.00017 -0.00009 -0.00076
P1 -0.32421 0.76864 0.01455
P2 0.00250 0.00020 -0.00404
P3 0.01010 -0.01175 -0.00520
P4 -0.00122 -0.00050 -0.00033
P5 0.00019 -0.00045 -0.00122
P6 0.00016 0.00177 0.00034
P7 -0.00022 0.00071 -0.00083
P8 -0.00016 0.00200 0.00072
Ca1 0.00277 0.01649 0.01981
Ca2 -0.00027 -0.00079 0.00195
Cu1 -0.00406 0.00076 -0.00391
Cu2 0.04025 0.00261 -0.01727
Cu3 -0.03537 -0.08187 0.00373
Cu4 0.00115 -0.00097 -0.00081
Cu5 0.00039 0.00002 0.00005
Cu6 0.00025 0.00049 -0.00278
Cu7 -0.00012 -0.00001 -0.00042
Cu8 0.00017 -0.00050 0.00041
Cu9 -0.00013 -0.00096 0.00366
Cu10 -0.00085 0.00244 0.00131

P1 moved by -0.00023 -0.00091 0.01497; energy -94211.173812
O1 -0.00193 -0.00030 -0.00441
O2 0.00149 0.00105 -0.01155
O3 -0.00112 -0.00056 -0.00497
O4 0.04126 -0.14586 0.16548
O5 -0.00332 -0.00023 0.00482
O6 -0.12905 -0.02967 0.35182
O7 0.00128 -0.00355 -0.00806
O8 0.00201 0.00491 0.00123
O9 0.00292 -0.00188 -0.01134
O10 0.07701 0.17940 0.24937
O11 -0.00141 -0.00486 -0.00760
O12 -0.00021 -0.00002 -0.00602
O13 -0.00096 0.00353 -0.00749
O14 0.06941 0.00824 0.11621
O15 -0.00913 -0.00898 -0.00202
O16 -0.00111 -0.00340 0.04310
O17 -0.00247 -0.00125 -0.00645
O18 0.00242 0.00023 -0.01152
O19 -0.00054 -0.00095 -0.00631
O20 -0.00126 0.00332 -0.00913
O21 -0.00043 -0.00154 -0.00638
O22 0.00240 -0.00037 -0.00875
O23 0.00001 -0.00171 -0.00663
O24 -0.00105 -0.00146 -0.00585
O25 0.00273 -0.00071 -0.01152
O26 -0.00032 -0.00028 -0.00442
O27 -0.00210 -0.00215 -0.00828
O28 -0.00225 0.00371 -0.01250
O29 -0.00310 0.00443 -0.01316
O30 -0.00355 -0.00007 -0.00380
O31 -0.00139 0.00309 -0.00941
O32 0.00186 -0.00023 -0.01135
P1 -0.05780 -0.01397 -0.91445
P2 -0.00366 0.00725 0.01886
P3 0.01967 0.00867 -0.01523
P4 0.00003 -0.00319 0.01629
P5 0.00009 -0.00262 0.01571
P6 0.00103 -0.00081 0.01658
P7 -0.00032 -0.00136 0.01610
P8 0.00179 -0.00288 0.02001
Ca1 0.01021 -0.01173 0.04491
Ca2 0.00041 -0.00016 0.01355
Cu1 -0.00154 -0.00720 0.04027
Cu2 -0.03092 0.02883 -0.03292
Cu3 0.01416 -0.00954 -0.04079
Cu4 0.00255 0.00199 0.00656
Cu5 0.00150 -0.00024 0.01182
Cu6 0.00151 0.00030 0.00856
Cu7 0.00098 0.00189 0.00573
Cu8 0.00140 -0.00077 0.01227
Cu9 0.00113 -0.00114 0.01495
Cu10 -0.00034 0.00480 0.00810

P1 moved by 0.00023 0.00091 -0.01497; energy -94211.173709
O1 0.00208 0.00159 0.00776
O2 -0.00208 0.00019 0.01205
O3 0.00041 0.00189 0.00650
O4 -0.04181 0.14061 -0.16392
O5 0.00336 0.00306 -0.00443
O6 0.14974 0.03090 -0.38094
O7 -0.00131 0.00226 0.00631
O8 -0.00179 -0.00581 -0.00092
O9 -0.00239 0.00096 0.00992
O10 -0.07164 -0.16611 -0.24226
O11 0.00090 0.00222 0.00646
O12 0.00011 -0.00111 0.00472
O13 0.00183 -0.00381 0.01184
O14 -0.06787 -0.00598 -0.11392
O15 0.00553 0.01167 0.00242
O16 -0.00055 0.00600 -0.04535
O17 0.00232 0.00153 0.00590
O18 -0.00252 0.00039 0.01264
O19 0.00049 0.00034 0.00649
O20 0.00149 -0.00409 0.01031
O21 0.00318 0.00044 0.00498
O22 -0.00168 -0.00011 0.01262
O23 0.00115 0.00025 0.00444
O24 0.00027 0.00085 0.00544
O25 -0.00057 -0.00079 0.00889
O26 0.00098 0.00200 0.00683
O27 0.00192 -0.00046 0.00340
O28 0.00068 -0.00305 0.00615
O29 0.00271 -0.00450 0.01268
O30 0.00008 0.00187 0.00757
O31 0.00125 -0.00424 0.00981
O32 -0.00222 0.00006 0.00998
P1 0.02940 0.00231 0.93509
P2 0.00236 -0.00572 -0.01842
P3 -0.01494 -0.01419 0.01587
P4 -0.00108 0.00168 -0.01862
P5 0.00029 0.00174 -0.01841
P6 -0.00071 0.00436 -0.01630
P7 -0.00011 0.00279 -0.01801
P8 -0.00152 0.00457 -0.01872
Ca1 -0.00917 0.01064 -0.04289
Ca2 -0.00084 -0.00108 -0.01137
Cu1 0.00200 0.00818 -0.04153
Cu2 0.02860 -0.03101 0.03129
Cu3 -0.01107 0.01097 0.04249
Cu4 -0.00016 -0.00236 -0.00723
Cu5 -0.00082 0.00031 -0.01157
Cu6 -0.00108 0.00069 -0.01433
Cu7 -0.00126 -0.00195 -0.00666
Cu8 -0.00107 -0.00024 -0.01161
Cu9 -0.00142 -0.00079 -0.00781
Cu10 -0.00147 0.00009 -0.00561

P2 moved by 0.01500 0.00002 0.00002; energy -94211.173807
O1 -0.00373 0.00204 -0.00478
O2 0.00605 -0.00696 -0.01003
O3 -0.00863 -0.00309 -0.00588
O4 0.00042 0.00640 0.00014
O5 0.00011 0.00145 0.00006
O6 -0.00021 0.00141 0.00267
O7 0.09505 0.05033 0.02749
O8 0.00008 -0.00063 -0.00029
O9 0.14429 -0.02385 -0.12833
O10 -0.00457 0.00044 0.00755
O11 0.45684 0.04611 0.07864
O12 0.11569 -0.08491 0.09208
O13 0.00384 0.00675 0.00027
O14 0.00050 0.00092 -0.00019
O15 -0.00167 0.00153 -0.00033
O16 -0.00143 0.00180 -0.00242
O17 -0.00017 0.00006 -0.00058
O18 0.00006 0.00029 0.00000
O19 -0.00004 -0.00035 -0.00023
O20 0.00006 -0.00016 0.00008
O21 0.00166 -0.00109 -0.00119
O22 0.00056 -0.00018 0.00131
O23 0.00055 -0.00078 -0.00136
O24 -0.00050 -0.00088 -0.00130
O25 0.00116 -0.00075 -0.00181
O26 0.00026 0.00078 0.00092
O27 -0.00018 -0.00135 -0.00273
O28 -0.00084 0.00049 -0.00361
O29 -0.00030 0.00013 -0.00079
O30 -0.00184 0.00084 0.00157
O31 0.00072 -0.00277 0.00212
O32 -0.00007 -0.00056 -0.00077
P1 -0.00002 -0.00798 -0.00381
P2 -0.92393 0.01419 -0.06062
P3 0.00147 -0.00263 0.00173
P4 0.00158 -0.01070 0.01850
P5 0.00016 -0.00054 -0.00043
P6 0.00020 0.00167 0.00094
P7 -0.00062 0.00387 0.00020
P8 0.00018 0.00075 0.00155
Ca1 0.03672 -0.01773 -0.02096
Ca2 -0.00018 -0.00062 0.00175
Cu1 0.00015 0.00059 -0.00006
Cu2 -0.00062 -0.00121 -0.00109
Cu3 0.01089 -0.00097 0.01191
Cu4 0.07131 0.01725 0.01503
Cu5 -0.00036 0.00969 -0.01809
Cu6 0.00008 -0.00015 -0.00119
Cu7 0.00008 0.00005 -0.00012
Cu8 0.00023 -0.00052 0.00091
Cu9 -0.00014 -0.00100 0.00403
Cu10 -0.00087 0.00256 0.00157

P2 moved by -0.01500 -0.00002 -0.00002; energy -94211.174089
O1 0.00401 -0.00050 0.00821
O2 -0.00667 0.00806 0.01026
O3 0.00793 0.00443 0.00735
O4 -0.00383 -0.00387 0.00045
O5 -0.00001 0.00148 0.00049
O6 0.00018 -0.00060 0.00019
O7 -0.09340 -0.04771 -0.02743
O8 0.00014 -0.00031 0.00071
O9 -0.14680 0.02410 0.13702
O10 0.00360 -0.00016 -0.00733
O11 -0.40549 -0.04202 -0.06851
O12 -0.11435 0.08607 -0.09559
O13 -0.00294 -0.00700 0.00405
O14 -0.00167 0.00148 0.00094
O15 -0.00200 0.00101 0.00067
O16 -0.00034 0.00098 0.00008
O17 0.00003 0.00023 0.00005
O18 -0.00018 0.00033 0.00115
O19 0.00000 -0.00025 0.00043
O20 0.00018 -0.00061 0.00113
O21 0.00111 -0.00001 -0.00021
O22 0.00016 -0.00030 0.00258
O23 0.00061 -0.00068 -0.00081
O24 -0.00029 0.00027 0.00089
O25 0.00100 -0.00075 -0.00080
O26 0.00040 0.00095 0.00150
O27 0.00001 -0.00126 -0.00215
O28 -0.00072 0.00016 -0.00273
O29 -0.00007 -0.00021 0.00040
O30 -0.00163 0.00095 0.00221
O31 -0.00083 0.00158 -0.00165
O32 -0.00030 0.00039 -0.00058
P1 0.00543 0.00077 0.00277
P2 0.86995 -0.02626 0.03971
P3 0.00309 -0.00258 -0.00115
P4 -0.00279 0.00904 -0.02065
P5 0.00022 -0.00035 -0.00231
P6 0.00012 0.00188 -0.00068
P7 0.00019 -0.00240 -0.00213
P8 0.00011 0.00093 -0.00033
Ca1 -0.03600 0.01568 0.02128
Ca2 -0.00024 -0.00061 0.00040
Cu1 0.00006 0.00032 -0.00069
Cu2 -0.00172 -0.00074 -0.00107
Cu3 -0.00784 0.00260 -0.00977
Cu4 -0.06834 -0.01698 -0.01510
Cu5 0.00092 -0.00949 0.01840
Cu6 0.00035 0.00112 -0.00458
Cu7 -0.00035 -0.00011 -0.00082
Cu8 0.00010 -0.00048 -0.00027
Cu9 -0.00015 -0.00092 0.00310
Cu10 -0.00094 0.00233 0.00090

P2 moved by -0.00535 0.01401 -0.00004; energy -94211.173466
O1 0.00708 0.00035 0.01390
O2 -0.01034 -0.00406 0.00508
O3 0.00664 0.00373 0.00242
O4 -0.00419 -0.01015 -0.00350
O5 -0.00036 0.00165 0.00073
O6 0.00089 -0.00010 0.00107
O7 0.00870 0.39964 0.13348
O8 0.00002 0.00000 0.00161
O9 -0.08335 0.07746 0.08010
O10 0.00700 0.00792 -0.00485
O11 -0.10062 0.07309 -0.00925
O12 -0.12638 0.27799 -0.19802
O13 0.00113 -0.00564 0.00548
O14 0.00048 0.00403 -0.00304
O15 -0.00213 0.00038 0.00166
O16 -0.00130 0.00002 0.00375
O17 0.00020 0.00036 0.00059
O18 -0.00039 0.00036 0.00213
O19 0.00004 -0.00018 0.00098
O20 0.00029 -0.00090 0.00191
O21 0.00143 -0.00003 0.00012
O22 -0.00001 -0.00028 0.00343
O23 0.00066 -0.00059 -0.00035
O24 -0.00035 0.00014 0.00137
O25 0.00086 -0.00076 0.00005
O26 0.00044 0.00103 0.00195
O27 0.00018 -0.00119 -0.00166
O28 -0.00060 -0.00013 -0.00195
O29 0.00014 -0.00055 0.00143
O30 -0.00149 0.00103 0.00266
O31 -0.00075 0.00016 -0.00019
O32 -0.00046 0.00027 0.00050
P1 -0.00223 -0.00376 0.00653
P2 0.34840 -0.89486 -0.01754
P3 0.00514 -0.00279 -0.00365
P4 -0.01606 0.00619 -0.00999
P5 0.00022 -0.00017 -0.00366
P6 0.00005 0.00210 -0.00204
P7 -0.00007 -0.00144 -0.00358
P8 0.00004 0.00111 -0.00190
Ca1 -0.01056 0.05311 0.02029
Ca2 -0.00030 -0.00061 -0.00072
Cu1 -0.00011 0.00040 -0.00127
Cu2 -0.00180 0.00089 0.00025
Cu3 -0.00884 0.00503 -0.02847
Cu4 -0.02064 0.01319 -0.00067
Cu5 0.00457 -0.00495 0.00808
Cu6 0.00038 0.00100 -0.00514
Cu7 -0.00037 -0.00025 -0.00129
Cu8 0.00000 -0.00046 -0.00125
Cu9 -0.00027 -0.00092 0.00212
Cu10 -0.00100 0.00213 0.00033

P2 moved by 0.00535 -0.01401 0.00004; energy -94211.173397
O1 -0.00694 0.00105 -0.01074
O2 0.00961 0.00517 -0.00503
O3 -0.00739 -0.00253 -0.00100
O4 0.00080 0.01259 0.00413
O5 0.00047 0.00129 -0.00020
O6 -0.00092 0.00089 0.00175
O7 -0.01598 -0.43517 -0.15283
O8 0.00020 -0.00094 -0.00122
O9 0.08363 -0.07995 -0.08013
O10 -0.00797 -0.00772 0.00493
O11 0.09880 -0.07477 0.00771
O12 0.11665 -0.26076 0.17489
O13 -0.00028 0.00550 -0.00123
O14 -0.00168 -0.00163 0.00379
O15 -0.00154 0.00217 -0.00136
O16 -0.00046 0.00277 -0.00622
O17 -0.00035 -0.00007 -0.00115
O18 0.00028 0.00027 -0.00102
O19 -0.00008 -0.00043 -0.00081
O20 -0.00006 0.00014 -0.00074
O21 0.00133 -0.00108 -0.00154
O22 0.00073 -0.00021 0.00042
O23 0.00050 -0.00087 -0.00184
O24 -0.00044 -0.00076 -0.00181
O25 0.00131 -0.00074 -0.00270
O26 0.00022 0.00069 0.00045
O27 -0.00036 -0.00142 -0.00323
O28 -0.00097 0.00078 -0.00443
O29 -0.00051 0.00049 -0.00186
O30 -0.00199 0.00076 0.00109
O31 0.00064 -0.00133 0.00061
O32 0.00010 -0.00045 -0.00189
P1 0.00771 -0.00330 -0.00749
P2 -0.33200 0.91281 0.05728
P3 -0.00058 -0.00242 0.00429
P4 0.01502 -0.00769 0.00824
P5 0.00017 -0.00073 0.00098
P6 0.00027 0.00144 0.00237
P7 -0.00036 0.00291 0.00173
P8 0.00024 0.00055 0.00319
Ca1 0.01241 -0.05370 -0.02014
Ca2 -0.00013 -0.00062 0.00291
Cu1 0.00032 0.00051 0.00056
Cu2 -0.00055 -0.00285 -0.00239
Cu3 0.01160 -0.00326 0.03046
Cu4 0.02283 -0.01396 0.00016
Cu5 -0.00398 0.00517 -0.00789
Cu6 0.00005 -0.00002 -0.00058
Cu7 0.00010 0.00020 0.00037
Cu8 0.00034 -0.00054 0.00193
Cu9 -0.00001 -0.00100 0.00504
Cu10 -0.00081 0.00276 0.00217

P2 moved by -0.00023 -0.00091 0.01497; energy -94211.173837
O1 -0.00139 0.00223 0.00405
O2 -0.00316 -0.00506 0.02873
O3 0.00228 0.00525 -0.00055
O4 -0.00011 0.00586 -0.00241
O5 -0.00180 0.00022 -0.00591
O6 0.00227 0.00056 -0.00970
O7 0.01991 0.13913 0.16987
O8 -0.00135 -0.00185 -0.00840
O9 -0.15134 0.02604 0.35553
O10 -0.00202 -0.00359 -0.00445
O11 0.08341 0.02242 0.12587
O12 0.09464 -0.17343 0.26918
O13 -0.00406 -0.00380 -0.00418
O14 -0.00202 -0.00194 -0.00635
O15 -0.00177 0.00365 -0.00956
O16 0.00153 0.00243 -0.01293
O17 -0.00253 -0.00171 -0.00762
O18 0.00283 -0.00010 -0.01295
O19 -0.00057 -0.00145 -0.00773
O20 -0.00145 0.00380 -0.01045
O21 -0.00083 -0.00146 -0.00710
O22 0.00266 -0.00043 -0.01013
O23 -0.00012 -0.00189 -0.00742
O24 -0.00111 -0.00136 -0.00622
O25 0.00300 -0.00067 -0.01310
O26 -0.00040 -0.00041 -0.00520
O27 -0.00239 -0.00228 -0.00916
O28 -0.00245 0.00422 -0.01387
O29 -0.00304 0.00432 -0.01416
O30 -0.00380 -0.00021 -0.00457
O31 -0.00188 0.00430 -0.01182
O32 0.00214 0.00001 -0.01310
P1 0.00020 0.00007 0.01799
P2 -0.02029 -0.01251 -0.91705
P3 0.00211 -0.00266 0.01995
P4 0.00904 0.00033 -0.00511
P5 0.00011 -0.00291 0.01803
P6 0.00114 -0.00117 0.01904
P7 -0.00007 -0.00351 0.01835
P8 0.00115 -0.00150 0.02257
Ca1 -0.01021 -0.01140 -0.06356
Ca2 0.00047 -0.00065 0.01655
Cu1 0.00139 -0.00042 0.01347
Cu2 0.00042 0.00099 0.00574
Cu3 0.00917 -0.01163 0.03089
Cu4 -0.02227 0.02312 -0.02691
Cu5 -0.00285 -0.00473 0.04001
Cu6 0.00154 0.00043 0.00961
Cu7 0.00104 0.00218 0.00658
Cu8 0.00157 -0.00079 0.01391
Cu9 0.00135 -0.00115 0.01662
Cu10 -0.00012 0.00512 0.00911

P2 moved by 0.00023 0.00091 -0.01497; energy -94211.173903
O1 0.00156 -0.00076 -0.00052
O2 0.00230 0.00634 -0.02811
O3 -0.00294 -0.00389 0.00215
O4 -0.00333 -0.00342 0.00288
O5 0.00191 0.00272 0.00645
O6 -0.00229 0.00024 0.01251
O7 -0.02060 -0.14394 -0.17028
O8 0.00158 0.00092 0.00881
O9 0.13204 -0.02140 -0.32981
O10 0.00104 0.00385 0.00439
O11 -0.08600 -0.02507 -0.12879
O12 -0.10381 0.19004 -0.28271
O13 0.00489 0.00342 0.00854
O14 0.00079 0.00436 0.00715
O15 -0.00191 -0.00111 0.00990
O16 -0.00330 0.00035 0.01058
O17 0.00238 0.00200 0.00708
O18 -0.00294 0.00072 0.01409
O19 0.00052 0.00085 0.00793
O20 0.00169 -0.00458 0.01165
O21 0.00359 0.00035 0.00570
O22 -0.00194 -0.00005 0.01402
O23 0.00128 0.00043 0.00525
O24 0.00032 0.00075 0.00582
O25 -0.00085 -0.00083 0.01050
O26 0.00106 0.00214 0.00762
O27 0.00222 -0.00033 0.00428
O28 0.00089 -0.00357 0.00753
O29 0.00268 -0.00440 0.01375
O30 0.00033 0.00200 0.00835
O31 0.00176 -0.00546 0.01228
O32 -0.00251 -0.00018 0.01174
P1 0.00539 -0.00725 -0.01895
P2 0.05123 -0.00641 0.90225
P3 0.00248 -0.00255 -0.01938
P4 -0.01004 -0.00176 0.00256
P5 0.00027 0.00204 -0.02076
P6 -0.00083 0.00472 -0.01877
P7 -0.00036 0.00492 -0.02029
P8 -0.00087 0.00319 -0.02133
Ca1 0.01089 0.01076 0.06507
Ca2 -0.00089 -0.00059 -0.01438
Cu1 -0.00118 0.00133 -0.01421
Cu2 -0.00280 -0.00295 -0.00788
Cu3 -0.00659 0.01344 -0.02907
Cu4 0.02468 -0.02324 0.02588
Cu5 0.00325 0.00475 -0.03911
Cu6 -0.00111 0.00056 -0.01540
Cu7 -0.00132 -0.00224 -0.00753
Cu8 -0.00123 -0.00020 -0.01327
Cu9 -0.00164 -0.00078 -0.00949
Cu10 -0.00169 -0.00024 -0.00664

P3 moved by 0.01500 0.00002 0.00002; energy -94211.173566
O1 0.00006 0.00063 0.00158
O2 -0.00025 0.00070 -0.00005
O3 -0.00040 0.00062 0.00070
O4 0.00610 0.00574 -0.00371
O5 0.50582 -0.03250 0.06647
O6 0.00077 -0.00837 -0.00188
O7 -0.00003 -0.00136 -0.00165
O8 0.12028 0.10916 0.08966
O9 0.00034 -0.00084 -0.00033
O10 -0.00786 -0.00384 -0.00529
O11 0.00007 -0.00182 -0.00078
O12 0.00111 -0.00233 0.00121
O13 0.00043 -0.00007 0.00206
O14 -0.00355 0.00619 -0.00561
O15 0.10039 -0.06787 0.04409
O16 0.13192 0.00699 -0.12950
O17 0.00206 0.00067 -0.00205
O18 -0.00024 0.00132 0.00134
O19 -0.00141 0.00213 0.00629
O20 0.00011 -0.00037 0.00053
O21 0.00137 -0.00056 -0.00074
O22 0.00037 -0.00024 0.00187
O23 0.00058 -0.00080 -0.00121
O24 -0.00040 -0.00032 -0.00025
O25 0.00082 -0.00058 -0.00233
O26 0.00032 0.00085 0.00118
O27 0.00005 -0.00130 -0.00228
O28 -0.00070 0.00041 -0.00332
O29 0.00024 0.00369 -0.00102
O30 -0.00175 0.00089 0.00185
O31 -0.00007 -0.00055 0.00015
O32 -0.00017 -0.00009 -0.00075
P1 0.00675 -0.01033 0.01664
P2 -0.00141 0.00339 0.00021
P3 -0.96003 -0.01125 -0.06712
P4 -0.00054 -0.00075 -0.00091
P5 0.00019 -0.00046 -0.00126
P6 -0.00036 0.00177 0.00056
P7 -0.00022 0.00072 -0.00084
P8 -0.00268 -0.00535 -0.00256
Ca1 0.00026 -0.00077 0.00259
Ca2 -0.00398 -0.00425 0.01019
Cu1 0.02669 -0.00840 -0.01177
Cu2 0.08057 0.00930 0.00961
Cu3 -0.00322 0.00843 -0.01348
Cu4 0.00134 -0.00024 -0.00026
Cu5 0.00031 0.00002 0.00009
Cu6 0.00022 0.00048 -0.00281
Cu7 -0.00013 -0.00002 -0.00043
Cu8 0.00019 -0.00048 0.00026
Cu9 -0.00012 -0.00096 0.00365
Cu10 -0.00024 0.00294 0.00137

P3 moved by -0.01500 -0.00002 -0.00002; energy -94211.173796
O1 0.00010 0.00066 0.00179
O2 -0.00035 0.00053 0.00063
O3 -0.00031 0.00072 0.00085
O4 -0.00951 -0.00333 0.00414
O5 -0.44843 0.03078 -0.05668
O6 -0.00082 0.00903 0.00436
O7 -0.00007 0.00013 -0.00008
O8 -0.11805 -0.11234 -0.09134
O9 0.00019 -0.00005 -0.00108
O10 0.00691 0.00404 0.00523
O11 -0.00063 -0.00076 -0.00030
O12 -0.00128 0.00124 -0.00273
O13 0.00044 -0.00023 0.00233
O14 0.00253 -0.00354 0.00643
O15 -0.10226 0.07045 -0.04391
O16 -0.13542 -0.00502 0.13617
O17 -0.00216 -0.00036 0.00150
O18 0.00012 -0.00067 -0.00016
O19 0.00138 -0.00268 -0.00596
O20 0.00013 -0.00042 0.00069
O21 0.00139 -0.00054 -0.00065
O22 0.00034 -0.00024 0.00204
O23 0.00058 -0.00066 -0.00095
O24 -0.00039 -0.00029 -0.00015
O25 0.00133 -0.00091 -0.00028
O26 0.00034 0.00088 0.00125
O27 -0.00022 -0.00130 -0.00258
O28 -0.00086 0.00023 -0.00300
O29 -0.00057 -0.00370 0.00062
O30 -0.00172 0.00091 0.00194
O31 -0.00007 -0.00060 0.00028
O32 -0.00020 -0.00008 -0.00058
P1 -0.00144 0.00322 -0.01733
P2 0.00022 -0.00210 0.00022
P3 0.90482 0.01336 0.05094
P4 -0.00050 -0.00075 -0.00151
P5 0.00020 -0.00043 -0.00152
P6 0.00066 0.00179 -0.00032
P7 -0.00021 0.00071 -0.00112
P8 0.00291 0.00690 0.00371
Ca1 0.00044 0.00010 -0.00168
Ca2 0.00369 0.00299 -0.00797
Cu1 -0.02657 0.00874 0.01100
Cu2 -0.08243 -0.01046 -0.01098
Cu3 0.00593 -0.00679 0.01569
Cu4 0.00102 -0.00014 -0.00043
Cu5 0.00037 0.00004 0.00011
Cu6 0.00020 0.00050 -0.00301
Cu7 -0.00015 -0.00004 -0.00053
Cu8 0.00014 -0.00052 0.00036
Cu9 -0.00017 -0.00096 0.00346
Cu10 -0.00157 0.00195 0.00108

P3 moved by -0.00535 0.01401 -0.00004; energy -94211.174369
O1 0.00010 0.00066 0.00177
O2 -0.00034 0.00058 0.00045
O3 -0.00034 0.00069 0.00083
O4 -0.00315 -0.00031 0.00225
O5 -0.19396 0.09614 -0.02134
O6 -0.00999 -0.00109 -0.00084
O7 -0.00005 -0.00027 -0.00044
O8 0.04185 0.21839 0.13235
O9 0.00022 -0.00029 -0.00072
O10 0.00367 0.00147 -0.00001
O11 -0.00036 -0.00107 -0.00043
O12 -0.00056 -0.00027 -0.00134
O13 0.00045 -0.00019 0.00230
O14 0.00414 -0.00172 0.00284
O15 -0.11096 0.34197 -0.13630
O16 -0.05116 0.05996 0.03334
O17 0.00073 0.00127 -0.00290
O18 0.00037 0.00024 0.00088
O19 0.00073 0.00267 -0.00178
O20 0.00013 -0.00044 0.00071
O21 0.00140 -0.00054 -0.00064
O22 0.00034 -0.00024 0.00205
O23 0.00053 -0.00057 -0.00095
O24 -0.00039 -0.00029 -0.00014
O25 0.00146 -0.00177 0.00049
O26 0.00035 0.00088 0.00126
O27 -0.00030 -0.00123 -0.00246
O28 -0.00084 0.00013 -0.00283
O29 -0.00205 -0.00891 0.00149
O30 -0.00172 0.00091 0.00195
O31 -0.00006 -0.00061 0.00030
O32 -0.00020 -0.00008 -0.00056
P1 -0.00496 0.00564 0.00482
P2 -0.00033 -0.00052 0.00014
P3 0.32901 -0.77617 -0.01462
P4 -0.00053 -0.00074 -0.00141
P5 0.00019 -0.00042 -0.00154
P6 0.00087 0.00153 -0.00075
P7 -0.00021 0.00073 -0.00114
P8 -0.00284 0.00109 0.00490
Ca1 0.00040 -0.00017 -0.00040
Ca2 -0.00260 -0.01742 -0.01843
Cu1 0.03692 0.08303 -0.00360
Cu2 -0.04207 -0.00537 0.01436
Cu3 0.00554 0.00063 0.00453
Cu4 0.00113 -0.00018 -0.00042
Cu5 0.00034 0.00004 0.00002
Cu6 0.00020 0.00050 -0.00302
Cu7 -0.00015 -0.00005 -0.00053
Cu8 0.00010 -0.00049 0.00035
Cu9 -0.00019 -0.00096 0.00343
Cu10 -0.00087 0.00322 0.00172

P3 moved by 0.00535 -0.01401 0.00004; energy -94211.174616
O1 0.00005 0.00063 0.00160
O2 -0.00026 0.00065 0.00010
O3 -0.00037 0.00065 0.00070
O4 -0.00031 0.00287 -0.00175
O5 0.20052 -0.09070 0.02272
O6 0.00977 0.00169 0.00333
O7 -0.00005 -0.00096 -0.00131
O8 -0.04805 -0.22666 -0.14177
O9 0.00032 -0.00061 -0.00072
O10 -0.00465 -0.00130 -0.00011
O11 -0.00021 -0.00151 -0.00066
O12 0.00038 -0.00082 -0.00022
O13 0.00042 -0.00009 0.00207
O14 -0.00533 0.00428 -0.00221
O15 0.09677 -0.30558 0.11784
O16 0.05105 -0.05786 -0.03798
O17 -0.00089 -0.00095 0.00237
O18 -0.00049 0.00040 0.00024
O19 -0.00078 -0.00322 0.00198
O20 0.00010 -0.00034 0.00049
O21 0.00136 -0.00056 -0.00076
O22 0.00038 -0.00024 0.00184
O23 0.00064 -0.00088 -0.00122
O24 -0.00040 -0.00032 -0.00026
O25 0.00070 0.00026 -0.00307
O26 0.00032 0.00085 0.00116
O27 0.00012 -0.00137 -0.00241
O28 -0.00073 0.00051 -0.00350
O29 0.00162 0.00879 -0.00204
O30 -0.00176 0.00089 0.00183
O31 -0.00008 -0.00054 0.00010
O32 -0.00017 -0.00009 -0.00079
P1 0.01060 -0.01273 -0.00516
P2 -0.00086 0.00181 0.00034
P3 -0.31547 0.74230 0.04601
P4 -0.00051 -0.00078 -0.00098
P5 0.00019 -0.00047 -0.00120
P6 -0.00054 0.00202 0.00099
P7 -0.00022 0.00070 -0.00078
P8 0.00319 0.00047 -0.00365
Ca1 0.00030 -0.00049 0.00134
Ca2 0.00224 0.01613 0.02038
Cu1 -0.03644 -0.08144 0.00222
Cu2 0.03940 0.00304 -0.01622
Cu3 -0.00273 0.00107 -0.00240
Cu4 0.00123 -0.00019 -0.00025
Cu5 0.00034 0.00003 0.00021
Cu6 0.00023 0.00049 -0.00277
Cu7 -0.00012 -0.00001 -0.00041
Cu8 0.00023 -0.00052 0.00030
Cu9 -0.00010 -0.00096 0.00369
Cu10 -0.00095 0.00167 0.00075

P3 moved by -0.00023 -0.00091 0.01497; energy -94211.173699
O1 -0.00192 -0.00023 -0.00415
O2 0.00134 0.00067 -0.00993
O3 -0.00098 -0.00036 -0.00473
O4 -0.00929 -0.00916 -0.00191
O5 0.06706 0.00876 0.11421
O6 -0.00101 -0.00325 0.04503
O7 -0.00056 -0.00129 -0.00731
O8 0.07090 0.16615 0.24215
O9 0.00275 -0.00059 -0.01291
O10 0.00149 0.00531 0.00077
O11 -0.00267 -0.00265 -0.00677
O12 -0.00298 0.00415 -0.01385
O13 -0.00099 0.00324 -0.00705
O14 -0.00355 -0.00037 0.00516
O15 0.03846 -0.13819 0.16440
O16 -0.15181 -0.02894 0.38404
O17 -0.00114 -0.00337 -0.00712
O18 0.00248 -0.00118 -0.00971
O19 0.00123 -0.00323 -0.00698
O20 -0.00120 0.00321 -0.00887
O21 -0.00040 -0.00151 -0.00628
O22 0.00236 -0.00038 -0.00853
O23 -0.00015 -0.00192 -0.00668
O24 -0.00103 -0.00143 -0.00573
O25 0.00282 -0.00033 -0.01284
O26 -0.00032 -0.00027 -0.00433
O27 -0.00203 -0.00222 -0.00837
O28 -0.00215 0.00390 -0.01262
O29 -0.00005 0.00039 -0.00501
O30 -0.00351 -0.00007 -0.00369
O31 -0.00140 0.00304 -0.00928
O32 0.00182 -0.00021 -0.01117
P1 0.01950 0.00811 -0.01601
P2 0.00085 -0.00307 0.01970
P3 -0.02267 -0.00767 -0.93675
P4 0.00033 -0.00325 0.01523
P5 0.00009 -0.00249 0.01538
P6 0.00069 -0.00062 0.01716
P7 -0.00032 -0.00140 0.01578
P8 -0.00294 0.00759 0.01868
Ca1 0.00098 0.00009 0.01301
Ca2 0.00927 -0.01163 0.04436
Cu1 0.01282 -0.01059 -0.04160
Cu2 -0.03108 0.02813 -0.03367
Cu3 0.00022 -0.00765 0.04187
Cu4 0.00178 0.00214 0.00652
Cu5 0.00158 -0.00023 0.01197
Cu6 0.00147 0.00032 0.00830
Cu7 0.00096 0.00185 0.00561
Cu8 0.00133 -0.00073 0.01178
Cu9 0.00113 -0.00116 0.01479
Cu10 0.00044 0.00454 0.00796

P3 moved by 0.00023 0.00091 -0.01497; energy -94211.173800
O1 0.00207 0.00151 0.00751
O2 -0.00194 0.00056 0.01047
O3 0.00028 0.00170 0.00627
O4 0.00574 0.01142 0.00239
O5 -0.06977 -0.00572 -0.11524
O6 0.00095 0.00413 -0.04235
O7 0.00046 0.00007 0.00557
O8 -0.07698 -0.18012 -0.24878
O9 -0.00223 -0.00030 0.01144
O10 -0.00241 -0.00511 -0.00070
O11 0.00210 0.00008 0.00568
O12 0.00279 -0.00519 0.01229
O13 0.00186 -0.00352 0.01140
O14 0.00240 0.00287 -0.00426
O15 -0.04505 0.14843 -0.16509
O16 0.12922 0.03108 -0.35424
O17 0.00094 0.00372 0.00664
O18 -0.00260 0.00185 0.01082
O19 -0.00134 0.00270 0.00719
O20 0.00143 -0.00400 0.01007
O21 0.00316 0.00041 0.00488
O22 -0.00165 -0.00010 0.01242
O23 0.00132 0.00047 0.00451
O24 0.00025 0.00082 0.00532
O25 -0.00067 -0.00118 0.01028
O26 0.00098 0.00200 0.00675
O27 0.00186 -0.00039 0.00351
O28 0.00058 -0.00326 0.00630
O29 -0.00043 -0.00040 0.00427
O30 0.00004 0.00187 0.00747
O31 0.00126 -0.00419 0.00968
O32 -0.00218 0.00004 0.00980
P1 -0.01416 -0.01486 0.01508
P2 -0.00201 0.00430 -0.01921
P3 0.06132 0.00721 0.91553
P4 -0.00136 0.00174 -0.01759
P5 0.00029 0.00160 -0.01812
P6 -0.00036 0.00416 -0.01694
P7 -0.00011 0.00283 -0.01770
P8 0.00336 -0.00622 -0.01740
Ca1 -0.00027 -0.00074 -0.01209
Ca2 -0.01004 0.01083 -0.04330
Cu1 -0.01285 0.01167 0.04132
Cu2 0.02869 -0.02981 0.03113
Cu3 0.00237 0.00917 -0.03915
Cu4 0.00059 -0.00251 -0.00720
Cu5 -0.00090 0.00029 -0.01172
Cu6 -0.00104 0.00067 -0.01408
Cu7 -0.00124 -0.00191 -0.00656
Cu8 -0.00099 -0.00027 -0.01114
Cu9 -0.00142 -0.00077 -0.00767
Cu10 -0.00228 0.00034 -0.00548

P4 moved by 0.01500 0.00002 0.00002; energy -94211.174291
O1 0.39515 -0.01540 0.06610
O2 0.14619 -0.01862 -0.15091
O3 0.11131 0.12989 0.07667
O4 -0.00147 0.00164 0.00107
O5 -0.00003 0.00142 0.00000
O6 0.00010 0.00032 0.00094
O7 -0.00509 0.00045 -0.00774
O8 0.00004 -0.00053 -0.00019
O9 0.00140 -0.00325 -0.00154
O10 -0.00048 -0.00052 -0.00010
O11 -0.00445 0.00243 -0.00389
O12 0.00149 0.00316 -0.00109
O13 0.07926 -0.04194 0.04567
O14 -0.00052 0.00106 -0.00012
O15 -0.00183 0.00137 -0.00027
O16 -0.00075 0.00142 -0.00168
O17 -0.00018 0.00006 -0.00060
O18 0.00007 0.00030 -0.00004
O19 -0.00005 -0.00035 -0.00026
O20 0.00013 -0.00015 0.00004
O21 0.00285 0.00013 -0.00205
O22 -0.00030 -0.00001 0.00115
O23 0.00055 -0.00079 -0.00138
O24 -0.00470 -0.00200 0.00533
O25 0.00117 -0.00075 -0.00184
O26 0.00028 0.00075 0.00087
O27 -0.00019 -0.00135 -0.00275
O28 -0.00085 0.00049 -0.00365
O29 -0.00031 0.00016 -0.00083
O30 -0.00177 0.00087 0.00165
O31 -0.00095 0.00462 0.00022
O32 -0.00017 0.00066 -0.00023
P1 0.00226 -0.00297 0.00016
P2 0.00170 -0.01506 0.00883
P3 0.00228 -0.00262 0.00116
P4 -0.84164 -0.04459 -0.02287
P5 -0.00023 -0.00053 -0.00017
P6 0.00020 0.00167 0.00100
P7 -0.00037 -0.00292 -0.00845
P8 0.00019 0.00073 0.00162
Ca1 -0.00553 0.00396 -0.00627
Ca2 -0.00018 -0.00062 0.00178
Cu1 0.00016 0.00041 0.00026
Cu2 -0.00104 -0.00083 -0.00074
Cu3 0.00158 0.00061 0.00227
Cu4 0.07624 0.01677 0.01022
Cu5 0.04241 -0.01797 -0.01779
Cu6 0.00643 -0.00291 0.00366
Cu7 0.00033 0.00023 0.00020
Cu8 0.00025 -0.00052 0.00096
Cu9 -0.00009 -0.00093 0.00401
Cu10 -0.00087 0.00257 0.00160

P4 moved by -0.01500 -0.00002 -0.00002; energy -94211.174037
O1 -0.44536 0.01989 -0.07396
O2 -0.14538 0.01900 0.14222
O3 -0.11483 -0.12694 -0.07423
O4 -0.00200 0.00079 -0.00053
O5 0.00013 0.00151 0.00053
O6 -0.00011 0.00048 0.00185
O7 0.00498 -0.00172 0.00603
O8 0.00018 -0.00041 0.00059
O9 -0.00082 0.00241 0.00022
O10 -0.00046 0.00075 0.00005
O11 0.00375 -0.00522 0.00269
O12 -0.00173 -0.00423 -0.00056
O13 -0.07994 0.04292 -0.04213
O14 -0.00070 0.00132 0.00087
O15 -0.00185 0.00116 0.00060
O16 -0.00101 0.00135 -0.00062
O17 0.00004 0.00022 0.00006
O18 -0.00018 0.00033 0.00116
O19 0.00000 -0.00025 0.00044
O20 0.00010 -0.00063 0.00115
O21 -0.00014 -0.00125 0.00066
O22 0.00103 -0.00048 0.00277
O23 0.00061 -0.00067 -0.00081
O24 0.00397 0.00140 -0.00595
O25 0.00100 -0.00075 -0.00079
O26 0.00038 0.00099 0.00154
O27 0.00001 -0.00126 -0.00214
O28 -0.00072 0.00017 -0.00272
O29 -0.00006 -0.00023 0.00042
O30 -0.00172 0.00093 0.00211
O31 0.00079 -0.00591 0.00014
O32 -0.00019 -0.00085 -0.00120
P1 0.00326 -0.00409 -0.00104
P2 -0.00271 0.01648 -0.00843
P3 0.00232 -0.00259 -0.00057
P4 0.89444 0.03788 0.04171
P5 0.00064 -0.00037 -0.00255
P6 0.00012 0.00188 -0.00069
P7 0.00007 0.00448 0.00675
P8 0.00010 0.00094 -0.00034
Ca1 0.00626 -0.00463 0.00716
Ca2 -0.00024 -0.00062 0.00039
Cu1 0.00005 0.00050 -0.00098
Cu2 -0.00132 -0.00110 -0.00139
Cu3 0.00129 0.00095 -0.00009
Cu4 -0.07450 -0.01787 -0.01155
Cu5 -0.04165 0.01887 0.01802
Cu6 -0.00621 0.00388 -0.00948
Cu7 -0.00062 -0.00028 -0.00113
Cu8 0.00009 -0.00049 -0.00029
Cu9 -0.00019 -0.00099 0.00315
Cu10 -0.00094 0.00233 0.00089

P4 moved by -0.00535 0.01401 -0.00004; energy -94211.174010
O1 -0.17558 0.08868 -0.02058
O2 -0.07894 0.07637 0.09011
O3 0.06832 0.34176 0.16793
O4 -0.00184 0.00065 0.00078
O5 0.00031 0.00164 0.00112
O6 -0.00035 0.00043 0.00305
O7 0.00481 -0.00009 0.00180
O8 0.00031 -0.00028 0.00140
O9 -0.00699 -0.00395 0.00069
O10 -0.00029 0.00073 0.00117
O11 0.00485 -0.00247 0.00580
O12 0.00076 -0.00307 0.00144
O13 -0.07518 0.25850 -0.13127
O14 -0.00039 0.00144 0.00133
O15 -0.00184 0.00094 0.00150
O16 -0.00123 0.00129 0.00053
O17 0.00027 0.00040 0.00074
O18 -0.00045 0.00036 0.00245
O19 0.00005 -0.00014 0.00118
O20 0.00002 -0.00171 0.00319
O21 0.00213 0.00620 -0.00284
O22 -0.00008 -0.00187 0.00860
O23 0.00071 -0.00052 -0.00022
O24 0.00466 0.00654 0.00010
O25 0.00082 -0.00073 0.00028
O26 0.00037 0.00170 0.00239
O27 0.00021 -0.00113 -0.00151
O28 -0.00064 -0.00021 -0.00187
O29 0.00021 -0.00064 0.00173
O30 -0.00209 0.00126 0.00262
O31 -0.00353 -0.00937 -0.01102
O32 0.00033 0.00118 -0.00204
P1 0.00291 -0.00401 -0.00299
P2 -0.01068 0.00965 -0.00194
P3 0.00231 -0.00258 -0.00239
P4 0.26562 -0.84726 -0.09358
P5 0.00335 -0.00135 -0.00646
P6 0.00004 0.00198 -0.00243
P7 -0.00324 -0.01447 0.00714
P8 0.00002 0.00116 -0.00242
Ca1 0.00380 -0.00390 -0.00056
Ca2 -0.00031 -0.00062 -0.00105
Cu1 -0.00008 0.00058 -0.00229
Cu2 -0.00136 -0.00125 -0.00205
Cu3 0.00130 0.00099 -0.00121
Cu4 -0.02976 0.00140 0.00600
Cu5 0.04190 0.07828 0.00790
Cu6 -0.01239 0.01505 -0.03541
Cu7 -0.00171 0.00164 0.00186
Cu8 -0.00020 -0.00042 -0.00168
Cu9 -0.00023 -0.00085 0.00282
Cu10 -0.00103 0.00208 0.00016

P4 moved by 0.00535 -0.01401 0.00004; energy -94211.173970
O1 0.17093 -0.08937 0.02303
O2 0.07795 -0.07348 -0.09001
O3 -0.05792 -0.32072 -0.15200
O4 -0.00163 0.00179 -0.00024
O5 -0.00020 0.00130 -0.00058
O6 0.00033 0.00036 -0.00025
O7 -0.00490 -0.00105 -0.00353
O8 -0.00008 -0.00066 -0.00098
O9 0.00764 0.00318 -0.00199
O10 -0.00066 -0.00049 -0.00120
O11 -0.00547 -0.00021 -0.00682
O12 -0.00096 0.00199 -0.00306
O13 0.08248 -0.28469 0.15518
O14 -0.00083 0.00095 -0.00058
O15 -0.00183 0.00159 -0.00115
O16 -0.00054 0.00147 -0.00281
O17 -0.00041 -0.00012 -0.00128
O18 0.00034 0.00026 -0.00133
O19 -0.00010 -0.00046 -0.00098
O20 0.00020 0.00094 -0.00199
O21 0.00065 -0.00735 0.00137
O22 0.00081 0.00138 -0.00460
O23 0.00045 -0.00095 -0.00196
O24 -0.00549 -0.00718 -0.00061
O25 0.00134 -0.00077 -0.00291
O26 0.00030 0.00003 0.00002
O27 -0.00039 -0.00148 -0.00337
O28 -0.00094 0.00087 -0.00449
O29 -0.00058 0.00057 -0.00213
O30 -0.00139 0.00054 0.00115
O31 0.00345 0.00815 0.01156
O32 -0.00069 -0.00138 0.00067
P1 0.00261 -0.00306 0.00210
P2 0.00944 -0.00846 0.00212
P3 0.00229 -0.00263 0.00296
P4 -0.27885 0.85294 0.05793
P5 -0.00294 0.00045 0.00373
P6 0.00028 0.00156 0.00273
P7 0.00279 0.01600 -0.00900
P8 0.00026 0.00052 0.00367
Ca1 -0.00309 0.00316 0.00151
Ca2 -0.00012 -0.00062 0.00320
Cu1 0.00028 0.00033 0.00156
Cu2 -0.00101 -0.00069 -0.00008
Cu3 0.00158 0.00057 0.00337
Cu4 0.03235 -0.00140 -0.00680
Cu5 -0.04168 -0.07865 -0.00729
Cu6 0.01279 -0.01454 0.02999
Cu7 0.00144 -0.00167 -0.00279
Cu8 0.00054 -0.00058 0.00234
Cu9 -0.00006 -0.00108 0.00432
Cu10 -0.00078 0.00281 0.00231

P4 moved by -0.00023 -0.00091 0.01497; energy -94211.173863
O1 0.07884 0.01592 0.12051
O2 -0.14726 0.02722 0.37651
O3 0.05603 0.18628 0.19789
O4 -0.00219 0.00254 -0.00952
O5 -0.00163 0.00036 -0.00511
O6 0.00219 0.00074 -0.00918
O7 0.00009 0.00532 -0.00352
O8 -0.00111 -0.00160 -0.00713
O9 -0.00215 -0.00702 0.03584
O10 -0.00157 -0.00034 -0.00806
O11 -0.00363 -0.00347 -0.00190
O12 -0.00539 -0.00271 -0.00523
O13 0.04692 -0.16348 0.21150
O14 -0.00253 0.00022 -0.00505
O15 -0.00188 0.00322 -0.00802
O16 0.00110 0.00180 -0.01119
O17 -0.00218 -0.00145 -0.00657
O18 0.00242 -0.00004 -0.01103
O19 -0.00049 -0.00128 -0.00662
O20 -0.00119 0.00327 -0.00896
O21 0.00134 -0.00407 -0.00798
O22 0.00277 -0.00012 -0.00773
O23 -0.00001 -0.00173 -0.00654
O24 0.00012 -0.00177 -0.00329
O25 0.00273 -0.00069 -0.01142
O26 -0.00049 -0.00022 -0.00432
O27 -0.00206 -0.00215 -0.00820
O28 -0.00219 0.00366 -0.01230
O29 -0.00265 0.00371 -0.01218
O30 -0.00362 -0.00003 -0.00373
O31 0.00159 0.00040 -0.00071
O32 0.00206 -0.00111 -0.00951
P1 0.00327 -0.00418 0.01709
P2 0.01957 -0.00169 -0.00354
P3 0.00258 -0.00269 0.01682
P4 -0.02980 -0.03311 -0.90677
P5 0.00034 -0.00271 0.01541
P6 0.00100 -0.00069 0.01634
P7 -0.00845 0.00789 0.01692
P8 0.00101 -0.00119 0.01945
Ca1 0.00239 -0.00737 0.03723
Ca2 0.00036 -0.00064 0.01432
Cu1 0.00125 -0.00030 0.01165
Cu2 -0.00055 0.00070 0.00525
Cu3 0.00162 -0.00035 0.01216
Cu4 -0.02999 0.02601 -0.02040
Cu5 0.01219 -0.03121 -0.05955
Cu6 0.00505 -0.01540 0.02029
Cu7 0.00208 0.00276 0.00557
Cu8 0.00136 -0.00078 0.01200
Cu9 0.00094 -0.00119 0.01452
Cu10 -0.00023 0.00474 0.00799

P4 moved by 0.00023 0.00091 -0.01497; energy -94211.173762
O1 -0.07717 -0.01466 -0.11561
O2 0.16793 -0.03172 -0.40910
O3 -0.05417 -0.17789 -0.19641
O4 -0.00126 -0.00009 0.01011
O5 0.00173 0.00258 0.00565
O6 -0.00220 0.00005 0.01199
O7 -0.00020 -0.00658 0.00169
O8 0.00135 0.00068 0.00754
O9 0.00291 0.00611 -0.03744
O10 0.00062 0.00057 0.00805
O11 0.00297 0.00073 0.00062
O12 0.00520 0.00175 0.00356
O13 -0.04262 0.15056 -0.20252
O14 0.00131 0.00217 0.00581
O15 -0.00180 -0.00070 0.00837
O16 -0.00287 0.00097 0.00893
O17 0.00204 0.00173 0.00603
O18 -0.00253 0.00066 0.01216
O19 0.00045 0.00068 0.00681
O20 0.00142 -0.00405 0.01016
O21 0.00149 0.00292 0.00652
O22 -0.00205 -0.00037 0.01169
O23 0.00118 0.00027 0.00436
O24 -0.00087 0.00114 0.00293
O25 -0.00057 -0.00081 0.00880
O26 0.00115 0.00195 0.00674
O27 0.00188 -0.00046 0.00333
O28 0.00062 -0.00300 0.00595
O29 0.00228 -0.00378 0.01177
O30 0.00014 0.00184 0.00751
O31 -0.00166 -0.00173 0.00151
O32 -0.00241 0.00090 0.00820
P1 0.00224 -0.00287 -0.01801
P2 -0.02065 0.00282 0.00419
P3 0.00202 -0.00252 -0.01628
P4 -0.00092 0.04402 0.93153
P5 0.00007 0.00180 -0.01815
P6 -0.00069 0.00424 -0.01608
P7 0.00776 -0.00615 -0.01881
P8 -0.00074 0.00287 -0.01820
Ca1 -0.00163 0.00680 -0.03678
Ca2 -0.00080 -0.00059 -0.01216
Cu1 -0.00105 0.00121 -0.01239
Cu2 -0.00182 -0.00265 -0.00738
Cu3 0.00125 0.00190 -0.01000
Cu4 0.03248 -0.02668 0.02014
Cu5 -0.01121 0.03107 0.05926
Cu6 -0.00444 0.01593 -0.02580
Cu7 -0.00232 -0.00277 -0.00649
Cu8 -0.00103 -0.00023 -0.01136
Cu9 -0.00123 -0.00074 -0.00739
Cu10 -0.00158 0.00015 -0.00552

P5 moved by 0.01500 0.00002 0.00002; energy -94211.174239
O1 0.00047 0.00018 0.00146
O2 -0.00035 0.00004 0.00070
O3 -0.00038 0.00021 -0.00002
O4 -0.00174 0.00122 0.00031
O5 0.00005 0.00147 0.00029
O6 -0.00001 0.00040 0.00144
O7 -0.00007 -0.00062 -0.00085
O8 0.00012 -0.00046 0.00024
O9 0.00033 -0.00041 -0.00073
O10 -0.00047 0.00011 0.00001
O11 -0.00029 -0.00127 -0.00055
O12 -0.00010 -0.00053 -0.00080
O13 0.00145 -0.00251 0.00473
O14 -0.00060 0.00120 0.00040
O15 -0.00182 0.00127 0.00022
O16 -0.00089 0.00138 -0.00109
O17 -0.00004 0.00019 -0.00018
O18 -0.00072 0.00053 0.00049
O19 -0.00002 -0.00033 0.00010
O20 0.08116 -0.04805 0.04911
O21 -0.00258 0.00225 -0.00726
O22 0.13382 -0.02175 -0.12783
O23 -0.00394 -0.00248 0.00476
O24 -0.00876 -0.00279 -0.00645
O25 0.00105 0.00000 -0.00028
O26 0.11251 0.13336 0.07771
O27 0.00143 -0.00063 -0.00357
O28 -0.00121 0.00529 -0.00250
O29 -0.00009 -0.00003 -0.00020
O30 0.41092 -0.01014 0.07643
O31 0.00349 0.00542 -0.00026
O32 0.00260 -0.00517 -0.00449
P1 0.00276 -0.00353 -0.00051
P2 -0.00061 0.00062 0.00022
P3 0.00230 -0.00261 0.00020
P4 -0.00095 0.00242 -0.00084
P5 -0.84905 -0.04743 -0.05620
P6 0.00001 -0.00150 -0.00804
P7 0.00384 -0.01151 0.01596
P8 -0.00025 0.00084 0.00078
Ca1 0.00033 -0.00032 0.00037
Ca2 -0.00025 -0.00060 0.00090
Cu1 0.00010 0.00046 -0.00041
Cu2 -0.00119 -0.00098 -0.00109
Cu3 0.00144 0.00078 0.00104
Cu4 0.00134 -0.00020 -0.00031
Cu5 0.00005 -0.00058 0.00111
Cu6 -0.00211 0.01044 -0.01968
Cu7 0.07145 0.01770 0.01164
Cu8 0.00672 -0.00405 0.00629
Cu9 0.03926 -0.01990 -0.01438
Cu10 -0.00052 0.00258 0.00159

P5 moved by -0.01500 -0.00002 -0.00002; energy -94211.173956
O1 -0.00032 0.00112 0.00190
O2 -0.00024 0.00119 -0.00016
O3 -0.00032 0.00114 0.00155
O4 -0.00173 0.00123 0.00023
O5 0.00004 0.00146 0.00024
O6 0.00000 0.00040 0.00135
O7 -0.00003 -0.00060 -0.00090
O8 0.00011 -0.00047 0.00015
O9 0.00021 -0.00047 -0.00074
O10 -0.00047 0.00012 -0.00006
O11 -0.00030 -0.00130 -0.00056
O12 -0.00013 -0.00052 -0.00086
O13 -0.00063 0.00226 -0.00043
O14 -0.00062 0.00119 0.00035
O15 -0.00185 0.00126 0.00011
O16 -0.00087 0.00139 -0.00120
O17 -0.00011 0.00009 -0.00037
O18 0.00061 0.00008 0.00067
O19 -0.00003 -0.00027 0.00008
O20 -0.08257 0.04819 -0.04849
O21 0.00520 -0.00361 0.00581
O22 -0.13102 0.02054 0.12285
O23 0.00515 0.00104 -0.00716
O24 0.00797 0.00219 0.00609
O25 0.00112 -0.00152 -0.00242
O26 -0.11475 -0.13016 -0.07447
O27 -0.00166 -0.00199 -0.00131
O28 -0.00039 -0.00477 -0.00391
O29 -0.00029 -0.00005 -0.00021
O30 -0.46667 0.01428 -0.08513
O31 -0.00367 -0.00661 0.00071
O32 -0.00295 0.00513 0.00336
P1 0.00276 -0.00354 -0.00036
P2 -0.00056 0.00061 0.00032
P3 0.00231 -0.00260 0.00039
P4 -0.00009 -0.00397 -0.00151
P5 0.90470 0.04265 0.07537
P6 0.00046 0.00518 0.00854
P7 -0.00413 0.01308 -0.01805
P8 0.00056 0.00082 0.00048
Ca1 0.00037 -0.00034 0.00058
Ca2 -0.00017 -0.00064 0.00129
Cu1 0.00010 0.00045 -0.00031
Cu2 -0.00118 -0.00096 -0.00103
Cu3 0.00143 0.00078 0.00114
Cu4 0.00101 -0.00017 -0.00034
Cu5 0.00063 0.00066 -0.00086
Cu6 0.00267 -0.00958 0.01384
Cu7 -0.07236 -0.01853 -0.01334
Cu8 -0.00657 0.00301 -0.00565
Cu9 -0.03946 0.01882 0.02154
Cu10 -0.00131 0.00232 0.00089

P5 moved by -0.00535 0.01401 -0.00004; energy -94211.174043
O1 0.00010 0.00112 0.00249
O2 -0.00046 0.00102 0.00130
O3 -0.00031 0.00108 0.00217
O4 -0.00173 0.00097 0.00129
O5 0.00023 0.00162 0.00089
O6 -0.00026 0.00036 0.00270
O7 0.00002 -0.00048 -0.00005
O8 0.00030 -0.00028 0.00098
O9 -0.00010 -0.00043 0.00074
O10 -0.00032 0.00027 0.00089
O11 -0.00003 -0.00110 0.00023
O12 0.00018 -0.00100 0.00068
O13 -0.00043 0.00054 0.00143
O14 -0.00040 0.00133 0.00103
O15 -0.00188 0.00091 0.00106
O16 -0.00110 0.00132 0.00006
O17 -0.00049 0.00031 0.00016
O18 -0.00060 -0.00100 0.00630
O19 -0.00027 0.00043 0.00081
O20 -0.08048 0.25677 -0.13476
O21 0.00826 -0.00168 0.00842
O22 -0.07541 0.07114 0.07683
O23 0.00621 0.00600 -0.00113
O24 0.00638 0.00194 0.00183
O25 0.00177 0.00085 -0.00293
O26 0.07175 0.34826 0.16828
O27 0.00077 0.00560 -0.00482
O28 -0.00396 -0.00883 -0.01454
O29 -0.00029 -0.00079 0.00212
O30 -0.17632 0.08554 -0.02272
O31 0.00011 -0.00575 0.00287
O32 -0.00945 -0.00455 0.00206
P1 0.00276 -0.00353 -0.00250
P2 -0.00067 0.00087 -0.00207
P3 0.00230 -0.00259 -0.00162
P4 -0.00046 -0.00286 -0.00351
P5 0.26508 -0.84268 -0.07949
P6 -0.00314 -0.01352 0.00873
P7 -0.01323 0.01056 -0.00716
P8 0.00327 -0.00032 -0.00330
Ca1 0.00029 -0.00033 -0.00112
Ca2 -0.00025 -0.00072 0.00041
Cu1 -0.00014 0.00053 -0.00189
Cu2 -0.00128 -0.00115 -0.00180
Cu3 0.00128 0.00089 -0.00037
Cu4 0.00100 -0.00045 -0.00115
Cu5 0.00056 0.00057 -0.00199
Cu6 0.00537 -0.00424 0.00332
Cu7 -0.02958 0.00218 0.00417
Cu8 -0.01204 0.01486 -0.03009
Cu9 0.03945 0.07636 0.01094
Cu10 -0.00234 0.00411 0.00382

P5 moved by 0.00535 -0.01401 0.00004; energy -94211.174000
O1 0.00006 0.00017 0.00087
O2 -0.00013 0.00022 -0.00075
O3 -0.00040 0.00026 -0.00064
O4 -0.00173 0.00147 -0.00073
O5 -0.00014 0.00132 -0.00036
O6 0.00025 0.00044 0.00011
O7 -0.00012 -0.00074 -0.00170
O8 -0.00008 -0.00065 -0.00058
O9 0.00065 -0.00046 -0.00219
O10 -0.00062 -0.00003 -0.00092
O11 -0.00055 -0.00147 -0.00133
O12 -0.00040 -0.00006 -0.00231
O13 0.00127 -0.00081 0.00291
O14 -0.00082 0.00106 -0.00028
O15 -0.00179 0.00163 -0.00073
O16 -0.00066 0.00144 -0.00235
O17 0.00034 -0.00002 -0.00070
O18 0.00047 0.00162 -0.00505
O19 0.00022 -0.00103 -0.00062
O20 0.08779 -0.28312 0.15564
O21 -0.00550 0.00045 -0.00966
O22 0.07603 -0.07016 -0.07361
O23 -0.00511 -0.00748 -0.00114
O24 -0.00715 -0.00245 -0.00218
O25 0.00040 -0.00238 0.00028
O26 -0.05972 -0.32633 -0.15131
O27 -0.00094 -0.00826 -0.00014
O28 0.00244 0.00945 0.00828
O29 -0.00009 0.00072 -0.00253
O30 0.16864 -0.08594 0.02564
O31 -0.00023 0.00448 -0.00240
O32 0.00918 0.00453 -0.00317
P1 0.00276 -0.00353 0.00160
P2 -0.00051 0.00038 0.00258
P3 0.00231 -0.00262 0.00221
P4 -0.00059 0.00130 0.00114
P5 -0.27871 0.84865 0.04328
P6 0.00346 0.01716 -0.00838
P7 0.01268 -0.00912 0.00481
P8 -0.00295 0.00198 0.00453
Ca1 0.00041 -0.00033 0.00206
Ca2 -0.00017 -0.00052 0.00176
Cu1 0.00035 0.00037 0.00115
Cu2 -0.00108 -0.00078 -0.00033
Cu3 0.00158 0.00068 0.00254
Cu4 0.00136 0.00008 0.00050
Cu5 0.00012 -0.00048 0.00222
Cu6 -0.00483 0.00508 -0.00907
Cu7 0.02955 -0.00186 -0.00533
Cu8 0.01239 -0.01636 0.03112
Cu9 -0.04021 -0.07875 -0.00338
Cu10 0.00052 0.00081 -0.00135

P5 moved by -0.00023 -0.00091 0.01497; energy -94211.174266
O1 -0.00217 0.00012 -0.00414
O2 0.00144 0.00109 -0.01047
O3 -0.00088 0.00002 -0.00444
O4 -0.00174 0.00329 -0.00821
O5 -0.00162 0.00035 -0.00516
O6 0.00217 0.00066 -0.00915
O7 -0.00052 -0.00161 -0.00782
O8 -0.00113 -0.00165 -0.00727
O9 0.00284 -0.00087 -0.01262
O10 -0.00173 -0.00110 -0.00761
O11 -0.00247 -0.00292 -0.00706
O12 -0.00261 0.00337 -0.01317
O13 -0.00164 0.00400 -0.00882
O14 -0.00239 0.00005 -0.00516
O15 -0.00185 0.00330 -0.00814
O16 0.00111 0.00187 -0.01154
O17 -0.00230 -0.00144 -0.00665
O18 0.00274 0.00025 -0.01056
O19 -0.00065 -0.00121 -0.00679
O20 0.05126 -0.15939 0.20639
O21 -0.00154 -0.00012 0.00159
O22 -0.12446 0.01746 0.32468
O23 0.00098 -0.00207 -0.00406
O24 0.00235 0.00602 0.00012
O25 0.00294 -0.00188 -0.00988
O26 0.05764 0.18504 0.19382
O27 -0.00029 -0.00473 -0.01004
O28 0.00128 0.00112 -0.00307
O29 -0.00266 0.00377 -0.01237
O30 0.08652 0.01606 0.12373
O31 -0.00525 -0.00667 -0.00237
O32 -0.00434 -0.00746 0.04035
P1 0.00294 -0.00356 0.01675
P2 0.00033 -0.00148 0.01969
P3 0.00241 -0.00270 0.01716
P4 0.00067 -0.00569 0.01545
P5 -0.06119 -0.03041 -0.85381
P6 -0.00736 0.00880 0.01779
P7 0.01747 0.00058 -0.01335
P8 0.00117 -0.00142 0.01968
Ca1 0.00097 -0.00037 0.01418
Ca2 0.00026 -0.00063 0.01444
Cu1 0.00127 -0.00032 0.01180
Cu2 -0.00041 0.00068 0.00524
Cu3 0.00263 -0.00008 0.01339
Cu4 0.00173 0.00221 0.00665
Cu5 0.00080 0.00001 0.01120
Cu6 -0.00127 -0.00489 0.03861
Cu7 -0.02918 0.02628 -0.02477
Cu8 0.00504 -0.01614 0.02348
Cu9 0.00970 -0.03127 -0.05574
Cu10 0.00099 0.00566 0.00805

P5 moved by 0.00023 0.00091 -0.01497; energy -94211.174198
O1 0.00232 0.00118 0.00751
O2 -0.00204 0.00013 0.01102
O3 0.00016 0.00132 0.00596
O4 -0.00172 -0.00085 0.00878
O5 0.00171 0.00258 0.00570
O6 -0.00218 0.00013 0.01196
O7 0.00042 0.00039 0.00608
O8 0.00135 0.00071 0.00766
O9 -0.00229 -0.00002 0.01117
O10 0.00079 0.00134 0.00758
O11 0.00189 0.00035 0.00596
O12 0.00239 -0.00443 0.01156
O13 0.00247 -0.00429 0.01315
O14 0.00118 0.00234 0.00592
O15 -0.00183 -0.00077 0.00847
O16 -0.00287 0.00090 0.00925
O17 0.00216 0.00173 0.00611
O18 -0.00287 0.00037 0.01175
O19 0.00060 0.00062 0.00697
O20 -0.04730 0.14603 -0.20039
O21 0.00421 -0.00115 -0.00316
O22 0.14424 -0.02312 -0.34892
O23 0.00021 0.00058 0.00194
O24 -0.00318 -0.00664 -0.00061
O25 -0.00076 0.00033 0.00729
O26 -0.05443 -0.17648 -0.19156
O27 0.00018 0.00206 0.00509
O28 -0.00277 -0.00061 -0.00290
O29 0.00230 -0.00385 0.01194
O30 -0.08867 -0.01437 -0.11823
O31 0.00516 0.00560 0.00282
O32 0.00418 0.00735 -0.04181
P1 0.00257 -0.00351 -0.01765
P2 -0.00150 0.00272 -0.01917
P3 0.00220 -0.00251 -0.01658
P4 -0.00172 0.00419 -0.01780
P5 0.03403 0.04153 0.87313
P6 0.00743 -0.00492 -0.01749
P7 -0.01786 0.00070 0.01157
P8 -0.00088 0.00309 -0.01845
Ca1 -0.00027 -0.00029 -0.01326
Ca2 -0.00069 -0.00060 -0.01227
Cu1 -0.00106 0.00122 -0.01253
Cu2 -0.00195 -0.00262 -0.00737
Cu3 0.00023 0.00165 -0.01123
Cu4 0.00063 -0.00257 -0.00730
Cu5 -0.00014 0.00006 -0.01098
Cu6 0.00202 0.00596 -0.04509
Cu7 0.02894 -0.02659 0.02420
Cu8 -0.00448 0.01468 -0.02255
Cu9 -0.00977 0.02910 0.06233
Cu10 -0.00277 -0.00074 -0.00556

P6 moved by 0.01500 0.00002 0.00002; energy -94211.174034
O1 -0.00002 0.00060 0.00138
O2 -0.00021 0.00061 -0.00025
O3 -0.00039 0.00061 0.00048
O4 -0.00173 0.00133 -0.00017
O5 0.00015 0.00134 -0.00021
O6 0.00014 0.00042 0.00084
O7 -0.00008 -0.00066 -0.00123
O8 0.00011 -0.00110 0.00017
O9 0.00040 -0.00046 -0.00133
O10 -0.00054 0.00005 -0.00041
O11 -0.00040 -0.00137 -0.00088
O12 -0.00023 -0.00033 -0.00145
O13 0.00037 0.00002 0.00173
O14 -0.00069 0.00115 0.00011
O15 -0.00157 0.00169 0.00100
O16 -0.00079 0.00131 -0.00157
O17 -0.00407 0.00409 -0.00350
O18 0.00108 -0.00251 -0.00037
O19 -0.00506 0.00081 -0.00681
O20 -0.00072 0.00493 0.00069
O21 0.00136 -0.00058 -0.00092
O22 0.00036 0.00052 0.00245
O23 0.11496 0.12680 0.07380
O24 -0.00044 -0.00043 -0.00054
O25 0.14618 -0.01919 -0.14325
O26 -0.00402 -0.00084 0.00693
O27 0.44510 -0.02055 0.07319
O28 0.07955 -0.04264 0.04107
O29 0.00142 0.00365 -0.00045
O30 -0.00022 0.00159 0.00053
O31 -0.00005 -0.00033 -0.00035
O32 -0.00085 0.00016 -0.00151
P1 0.00274 -0.00355 0.00043
P2 -0.00055 0.00051 0.00124
P3 0.00178 -0.00205 0.00084
P4 -0.00048 -0.00086 -0.00034
P5 -0.00009 -0.00418 -0.00906
P6 -0.89452 -0.03674 -0.04255
P7 -0.00066 0.00064 0.00024
P8 0.00228 -0.01503 0.00929
Ca1 0.00038 -0.00033 0.00116
Ca2 -0.00613 0.00367 -0.00567
Cu1 0.00026 0.00029 0.00080
Cu2 -0.00104 -0.00084 -0.00074
Cu3 0.00149 0.00073 0.00170
Cu4 0.00122 -0.00007 0.00002
Cu5 0.00042 0.00002 0.00074
Cu6 0.00026 0.00052 -0.00247
Cu7 0.00035 0.00022 0.00019
Cu8 0.04222 -0.01941 -0.01763
Cu9 0.00627 -0.00436 0.01016
Cu10 0.07471 0.02012 0.01247

P6 moved by -0.01500 -0.00002 -0.00002; energy -94211.174298
O1 0.00018 0.00069 0.00199
O2 -0.00038 0.00061 0.00081
O3 -0.00032 0.00073 0.00106
O4 -0.00174 0.00111 0.00073
O5 -0.00004 0.00160 0.00075
O6 -0.00015 0.00037 0.00196
O7 -0.00003 -0.00056 -0.00051
O8 0.00012 0.00016 0.00026
O9 0.00013 -0.00042 -0.00010
O10 -0.00040 0.00018 0.00038
O11 -0.00018 -0.00120 -0.00021
O12 0.00002 -0.00073 -0.00017
O13 0.00050 -0.00031 0.00266
O14 -0.00052 0.00124 0.00065
O15 -0.00210 0.00084 -0.00065
O16 -0.00098 0.00145 -0.00070
O17 0.00405 -0.00359 0.00306
O18 -0.00125 0.00308 0.00136
O19 0.00503 -0.00138 0.00696
O20 0.00098 -0.00556 0.00054
O21 0.00141 -0.00052 -0.00047
O22 0.00035 -0.00098 0.00148
O23 -0.11099 -0.12986 -0.07690
O24 -0.00035 -0.00019 0.00013
O25 -0.14543 0.01854 0.14987
O26 0.00463 0.00256 -0.00431
O27 -0.39494 0.01473 -0.06685
O28 -0.07957 0.04202 -0.04660
O29 -0.00176 -0.00370 0.00005
O30 -0.00321 0.00022 0.00323
O31 -0.00009 -0.00081 0.00075
O32 0.00047 -0.00032 0.00010
P1 0.00278 -0.00352 -0.00135
P2 -0.00063 0.00073 -0.00077
P3 0.00281 -0.00316 -0.00030
P4 -0.00056 -0.00065 -0.00205
P5 0.00034 0.00315 0.00613
P6 0.84102 0.04550 0.02161
P7 0.00020 0.00080 -0.00215
P8 -0.00216 0.01652 -0.00794
Ca1 0.00032 -0.00033 -0.00025
Ca2 0.00568 -0.00490 0.00786
Cu1 -0.00005 0.00062 -0.00154
Cu2 -0.00133 -0.00110 -0.00140
Cu3 0.00138 0.00083 0.00046
Cu4 0.00114 -0.00031 -0.00070
Cu5 0.00026 0.00005 -0.00051
Cu6 0.00016 0.00047 -0.00333
Cu7 -0.00060 -0.00028 -0.00114
Cu8 -0.04195 0.01758 0.01832
Cu9 -0.00636 0.00246 -0.00298
Cu10 -0.07590 -0.01450 -0.00932

P6 moved by -0.00535 0.01401 -0.00004; energy -94211.173986
O1 0.00038 0.00083 0.00263
O2 -0.00056 0.00063 0.00191
O3 -0.00021 0.00090 0.00165
O4 -0.00174 0.00088 0.00165
O5 0.00024 0.00171 0.00121
O6 -0.00039 0.00033 0.00315
O7 0.00002 -0.00044 0.00024
O8 0.00030 0.00014 0.00134
O9 -0.00014 -0.00039 0.00122
O10 -0.00027 0.00032 0.00121
O11 0.00005 -0.00102 0.00050
O12 0.00029 -0.00116 0.00118
O13 0.00058 -0.00069 0.00352
O14 -0.00033 0.00137 0.00126
O15 -0.00195 0.00069 0.00065
O16 -0.00119 0.00138 0.00048
O17 0.00508 -0.00093 0.00597
O18 -0.00737 -0.00331 0.00163
O19 0.00485 0.00011 0.00270
O20 -0.00339 -0.00912 -0.01075
O21 0.00103 -0.00019 0.00004
O22 0.00086 0.00105 0.00060
O23 0.05813 0.32066 0.15160
O24 -0.00036 0.00052 0.00098
O25 -0.07720 0.07340 0.08898
O26 0.00542 0.00773 0.00163
O27 -0.17092 0.08872 -0.02381
O28 -0.08277 0.28491 -0.15632
O29 0.00068 -0.00252 0.00192
O30 -0.00101 0.00770 -0.00016
O31 -0.00016 -0.00190 0.00279
O32 -0.00064 -0.00171 0.00587
P1 0.00277 -0.00352 -0.00322
P2 -0.00070 0.00095 -0.00289
P3 0.00247 -0.00305 -0.00221
P4 -0.00063 -0.00055 -0.00382
P5 -0.00281 -0.01572 0.00665
P6 0.27849 -0.85194 -0.05872
P7 0.00292 -0.00019 -0.00607
P8 -0.00998 0.00992 -0.00107
Ca1 0.00025 -0.00033 -0.00173
Ca2 0.00323 -0.00412 0.00014
Cu1 -0.00004 0.00066 -0.00264
Cu2 -0.00137 -0.00125 -0.00206
Cu3 0.00125 0.00093 -0.00088
Cu4 0.00105 -0.00055 -0.00144
Cu5 -0.00003 0.00012 -0.00192
Cu6 0.00013 0.00061 -0.00367
Cu7 -0.00171 0.00161 0.00184
Cu8 0.04210 0.07808 0.00784
Cu9 -0.01272 0.01410 -0.02930
Cu10 -0.03200 0.00366 0.00771

P6 moved by 0.00535 -0.01401 0.00004; energy -94211.173994
O1 -0.00023 0.00046 0.00073
O2 -0.00003 0.00060 -0.00136
O3 -0.00050 0.00045 -0.00012
O4 -0.00173 0.00156 -0.00109
O5 -0.00014 0.00122 -0.00067
O6 0.00037 0.00046 -0.00035
O7 -0.00013 -0.00078 -0.00199
O8 -0.00008 -0.00108 -0.00093
O9 0.00067 -0.00050 -0.00268
O10 -0.00067 -0.00008 -0.00124
O11 -0.00063 -0.00154 -0.00159
O12 -0.00050 0.00010 -0.00281
O13 0.00028 0.00041 0.00085
O14 -0.00089 0.00102 -0.00050
O15 -0.00173 0.00184 -0.00030
O16 -0.00057 0.00138 -0.00277
O17 -0.00518 0.00133 -0.00658
O18 0.00714 0.00382 -0.00066
O19 -0.00490 -0.00080 -0.00252
O20 0.00357 0.00841 0.01180
O21 0.00173 -0.00091 -0.00144
O22 -0.00015 -0.00151 0.00328
O23 -0.06808 -0.34183 -0.16817
O24 -0.00043 -0.00114 -0.00140
O25 0.07975 -0.07656 -0.09113
O26 -0.00472 -0.00598 0.00089
O27 0.17555 -0.08934 0.01983
O28 0.07479 -0.25836 0.13042
O29 -0.00107 0.00248 -0.00234
O30 -0.00248 -0.00586 0.00401
O31 0.00003 0.00076 -0.00240
O32 0.00026 0.00155 -0.00736
P1 0.00275 -0.00354 0.00232
P2 -0.00048 0.00029 0.00338
P3 0.00213 -0.00215 0.00277
P4 -0.00040 -0.00096 0.00145
P5 0.00321 0.01474 -0.00944
P6 -0.26600 0.84833 0.09228
P7 -0.00337 0.00162 0.00418
P8 0.01032 -0.00820 0.00264
Ca1 0.00045 -0.00033 0.00265
Ca2 -0.00367 0.00296 0.00199
Cu1 0.00025 0.00025 0.00191
Cu2 -0.00100 -0.00069 -0.00008
Cu3 0.00163 0.00064 0.00305
Cu4 0.00131 0.00018 0.00077
Cu5 0.00071 -0.00005 0.00217
Cu6 0.00030 0.00038 -0.00212
Cu7 0.00144 -0.00169 -0.00279
Cu8 -0.04132 -0.07866 -0.00755
Cu9 0.01246 -0.01554 0.03608
Cu10 0.02997 0.00086 -0.00510

P6 moved by -0.00023 -0.00091 0.01497; energy -94211.173748
O1 -0.00189 -0.00023 -0.00409
O2 0.00135 0.00068 -0.00985
O3 -0.00100 -0.00037 -0.00467
O4 -0.00177 0.00319 -0.00794
O5 -0.00175 0.00054 -0.00503
O6 0.00211 0.00057 -0.00850
O7 -0.00051 -0.00161 -0.00763
O8 -0.00085 -0.00081 -0.00781
O9 0.00276 -0.00081 -0.01243
O10 -0.00171 -0.00104 -0.00736
O11 -0.00240 -0.00287 -0.00688
O12 -0.00253 0.00329 -0.01288
O13 -0.00094 0.00320 -0.00688
O14 -0.00239 0.00008 -0.00504
O15 -0.00237 0.00237 -0.00957
O16 0.00113 0.00194 -0.01150
O17 -0.00339 -0.00192 -0.00157
O18 -0.00261 -0.00619 0.03683
O19 0.00013 0.00569 -0.00256
O20 0.00180 0.00069 -0.00044
O21 -0.00047 -0.00148 -0.00625
O22 0.00256 -0.00124 -0.00679
O23 0.05423 0.17765 0.19591
O24 -0.00120 -0.00138 -0.00567
O25 -0.16712 0.03162 0.40784
O26 0.00081 -0.00058 -0.00188
O27 0.07708 0.01397 0.11475
O28 0.04228 -0.15040 0.20165
O29 -0.00572 -0.00220 -0.00478
O30 -0.00181 -0.00258 -0.00526
O31 -0.00134 0.00302 -0.00919
O32 0.00220 0.00005 -0.01030
P1 0.00316 -0.00354 0.01615
P2 0.00021 -0.00141 0.01921
P3 0.00273 -0.00333 0.01743
P4 0.00032 -0.00316 0.01503
P5 -0.00778 0.00655 0.01627
P6 0.00075 -0.04265 -0.93229
P7 -0.00010 -0.00148 0.01561
P8 0.02030 -0.00162 -0.00300
Ca1 0.00094 -0.00036 0.01375
Ca2 0.00179 -0.00770 0.03853
Cu1 0.00034 -0.00049 0.01067
Cu2 -0.00058 0.00070 0.00518
Cu3 0.00261 -0.00007 0.01312
Cu4 0.00187 0.00210 0.00643
Cu5 0.00153 -0.00025 0.01174
Cu6 0.00128 0.00027 0.00793
Cu7 0.00204 0.00269 0.00547
Cu8 0.01169 -0.03166 -0.05885
Cu9 0.00448 -0.01644 0.02639
Cu10 -0.03223 0.02900 -0.01905

P6 moved by 0.00023 0.00091 -0.01497; energy -94211.173881
O1 0.00205 0.00152 0.00745
O2 -0.00195 0.00055 0.01040
O3 0.00029 0.00172 0.00621
O4 -0.00170 -0.00075 0.00848
O5 0.00185 0.00239 0.00557
O6 -0.00212 0.00022 0.01130
O7 0.00041 0.00040 0.00589
O8 0.00109 -0.00010 0.00821
O9 -0.00224 -0.00007 0.01097
O10 0.00077 0.00127 0.00733
O11 0.00182 0.00030 0.00579
O12 0.00231 -0.00434 0.01125
O13 0.00181 -0.00349 0.01125
O14 0.00117 0.00232 0.00579
O15 -0.00131 0.00015 0.00987
O16 -0.00290 0.00083 0.00921
O17 0.00333 0.00236 0.00120
O18 0.00227 0.00683 -0.03558
O19 -0.00016 -0.00625 0.00283
O20 -0.00163 -0.00129 0.00124
O21 0.00324 0.00037 0.00485
O22 -0.00185 0.00080 0.01061
O23 -0.05565 -0.18615 -0.19805
O24 0.00042 0.00076 0.00525
O25 0.14802 -0.02739 -0.37735
O26 -0.00018 0.00233 0.00425
O27 -0.07878 -0.01655 -0.12117
O28 -0.04729 0.16370 -0.21264
O29 0.00535 0.00204 0.00439
O30 -0.00174 0.00442 0.00909
O31 0.00120 -0.00417 0.00959
O32 -0.00257 -0.00021 0.00886
P1 0.00236 -0.00352 -0.01704
P2 -0.00138 0.00263 -0.01872
P3 0.00187 -0.00190 -0.01687
P4 -0.00136 0.00165 -0.01742
P5 0.00842 -0.00775 -0.01901
P6 0.02925 0.03375 0.90552
P7 -0.00036 0.00293 -0.01751
P8 -0.02013 0.00341 0.00413
Ca1 -0.00024 -0.00030 -0.01283
Ca2 -0.00228 0.00637 -0.03590
Cu1 -0.00014 0.00141 -0.01139
Cu2 -0.00179 -0.00264 -0.00731
Cu3 0.00027 0.00163 -0.01094
Cu4 0.00049 -0.00247 -0.00709
Cu5 -0.00086 0.00032 -0.01148
Cu6 -0.00085 0.00071 -0.01370
Cu7 -0.00234 -0.00279 -0.00642
Cu8 -0.01163 0.03086 0.06003
Cu9 -0.00496 0.01497 -0.01952
Cu10 0.03030 -0.02380 0.02112

P7 moved by 0.01500 0.00002 0.00002; energy -94211.173954
O1 0.00165 0.00133 0.00054
O2 -0.00033 0.00139 0.00138
O3 -0.00494 -0.00110 0.00684
O4 -0.00173 0.00122 0.00034
O5 0.00006 0.00148 0.00030
O6 -0.00002 0.00039 0.00147
O7 -0.00004 -0.00064 -0.00086
O8 0.00012 -0.00047 0.00025
O9 -0.00038 -0.00021 -0.00084
O10 -0.00046 0.00012 0.00003
O11 -0.00025 -0.00123 -0.00045
O12 -0.00003 -0.00052 -0.00081
O13 0.00004 0.00496 0.00292
O14 -0.00060 0.00120 0.00041
O15 -0.00184 0.00126 0.00022
O16 -0.00089 0.00138 -0.00108
O17 -0.00007 0.00015 -0.00025
O18 0.00000 0.00034 0.00058
O19 -0.00004 -0.00031 0.00013
O20 0.00371 0.00565 0.00008
O21 0.46645 -0.01395 0.08624
O22 0.00312 -0.00547 -0.00209
O23 0.00055 -0.00119 -0.00187
O24 0.11468 0.13066 0.07548
O25 0.00102 -0.00133 -0.00087
O26 -0.00803 -0.00163 -0.00509
O27 0.00030 -0.00178 -0.00266
O28 0.00027 -0.00208 -0.00056
O29 -0.00016 -0.00004 -0.00016
O30 -0.00555 0.00396 -0.00462
O31 0.08259 -0.04909 0.04926
O32 0.13128 -0.02088 -0.12174
P1 0.00275 -0.00353 -0.00056
P2 -0.00100 0.00062 0.00040
P3 0.00230 -0.00260 0.00019
P4 -0.00082 -0.00416 -0.00959
P5 0.00411 -0.01280 0.01572
P6 -0.00027 0.00499 0.00046
P7 -0.90493 -0.04235 -0.07743
P8 0.00011 0.00085 0.00055
Ca1 0.00031 -0.00031 0.00026
Ca2 -0.00024 -0.00061 0.00096
Cu1 0.00010 0.00045 -0.00043
Cu2 -0.00119 -0.00098 -0.00110
Cu3 0.00144 0.00080 0.00103
Cu4 0.00158 -0.00006 0.00002
Cu5 0.00709 -0.00348 0.00610
Cu6 0.03954 -0.01928 -0.02087
Cu7 0.07209 0.01848 0.01240
Cu8 -0.00012 -0.00113 0.00131
Cu9 -0.00259 0.00911 -0.01317
Cu10 -0.00074 0.00243 0.00124

P7 moved by -0.01500 -0.00002 -0.00002; energy -94211.174237
O1 -0.00144 -0.00003 0.00281
O2 -0.00027 -0.00013 -0.00075
O3 0.00417 0.00243 -0.00509
O4 -0.00174 0.00123 0.00023
O5 0.00004 0.00147 0.00025
O6 0.00001 0.00040 0.00136
O7 -0.00005 -0.00058 -0.00087
O8 0.00012 -0.00046 0.00018
O9 0.00092 -0.00067 -0.00064
O10 -0.00048 0.00011 -0.00006
O11 -0.00032 -0.00133 -0.00063
O12 -0.00019 -0.00054 -0.00081
O13 0.00086 -0.00511 0.00151
O14 -0.00061 0.00119 0.00035
O15 -0.00183 0.00126 0.00015
O16 -0.00087 0.00138 -0.00117
O17 -0.00007 0.00013 -0.00027
O18 -0.00012 0.00029 0.00057
O19 0.00000 -0.00029 0.00008
O20 -0.00344 -0.00638 0.00105
O21 -0.41140 0.01049 -0.07518
O22 -0.00243 0.00486 0.00574
O23 0.00061 -0.00027 -0.00030
O24 -0.11256 -0.13275 -0.07672
O25 0.00113 -0.00018 -0.00174
O26 0.00869 0.00334 0.00745
O27 -0.00048 -0.00084 -0.00222
O28 -0.00180 0.00270 -0.00573
O29 -0.00020 -0.00004 -0.00022
O30 0.00221 -0.00191 0.00845
O31 -0.08108 0.04704 -0.04829
O32 -0.13373 0.02143 0.12923
P1 0.00277 -0.00353 -0.00037
P2 -0.00020 0.00062 0.00009
P3 0.00230 -0.00261 0.00034
P4 -0.00037 0.00252 0.00699
P5 -0.00387 0.01177 -0.01827
P6 0.00059 -0.00140 -0.00021
P7 0.84921 0.04767 0.05364
P8 0.00017 0.00083 0.00066
Ca1 0.00039 -0.00035 0.00063
Ca2 -0.00019 -0.00062 0.00117
Cu1 0.00010 0.00045 -0.00033
Cu2 -0.00118 -0.00096 -0.00104
Cu3 0.00143 0.00077 0.00112
Cu4 0.00080 -0.00032 -0.00069
Cu5 -0.00622 0.00358 -0.00585
Cu6 -0.03919 0.01942 0.01507
Cu7 -0.07172 -0.01775 -0.01258
Cu8 0.00046 0.00011 -0.00065
Cu9 0.00217 -0.01090 0.02036
Cu10 -0.00107 0.00246 0.00121

P7 moved by -0.00535 0.01401 -0.00004; energy -94211.174008
O1 0.00096 0.00762 -0.00059
O2 0.00037 0.00225 -0.00124
O3 0.00540 0.00745 0.00083
O4 -0.00177 0.00090 0.00119
O5 0.00024 0.00160 0.00090
O6 -0.00025 0.00037 0.00262
O7 -0.00029 0.00012 -0.00010
O8 0.00026 -0.00031 0.00109
O9 -0.00033 -0.00180 0.00499
O10 -0.00030 0.00030 0.00078
O11 -0.00069 -0.00111 -0.00008
O12 -0.00009 -0.00130 0.00162
O13 -0.00280 -0.00934 -0.00926
O14 -0.00041 0.00134 0.00101
O15 -0.00183 0.00101 0.00116
O16 -0.00110 0.00132 0.00011
O17 0.00019 0.00033 0.00049
O18 -0.00042 0.00033 0.00199
O19 0.00005 -0.00018 0.00090
O20 0.00028 -0.00543 0.00319
O21 -0.16905 0.08628 -0.02443
O22 -0.00900 -0.00486 0.00440
O23 0.00061 -0.00033 0.00030
O24 0.05960 0.32670 0.15231
O25 0.00092 -0.00036 -0.00032
O26 0.00708 0.00300 0.00316
O27 -0.00008 -0.00084 -0.00165
O28 -0.00162 0.00100 -0.00391
O29 0.00010 -0.00049 0.00125
O30 0.00514 -0.00011 0.01084
O31 -0.08770 0.28191 -0.15468
O32 -0.07588 0.06981 0.07492
P1 0.00276 -0.00354 -0.00239
P2 0.00247 -0.00045 -0.00380
P3 0.00230 -0.00259 -0.00172
P4 -0.00386 -0.01616 0.00721
P5 -0.01271 0.00939 -0.00709
P6 0.00023 -0.00027 -0.00213
P7 0.27877 -0.84789 -0.04589
P8 0.00005 0.00107 -0.00163
Ca1 0.00030 -0.00044 -0.00030
Ca2 -0.00027 -0.00062 -0.00047
Cu1 -0.00004 0.00054 -0.00179
Cu2 -0.00128 -0.00115 -0.00179
Cu3 0.00112 0.00082 -0.00048
Cu4 -0.00024 0.00143 0.00219
Cu5 -0.01192 0.01594 -0.03067
Cu6 0.04030 0.07827 0.00411
Cu7 -0.02981 0.00180 0.00440
Cu8 0.00039 0.00000 -0.00174
Cu9 0.00489 -0.00555 0.00977
Cu10 -0.00108 0.00219 0.00043

P7 moved by 0.00535 -0.01401 0.00004; energy -94211.174043
O1 -0.00080 -0.00629 0.00403
O2 -0.00098 -0.00100 0.00183
O3 -0.00604 -0.00608 0.00080
O4 -0.00170 0.00154 -0.00063
O5 -0.00015 0.00134 -0.00037
O6 0.00024 0.00043 0.00020
O7 0.00020 -0.00135 -0.00164
O8 -0.00003 -0.00061 -0.00068
O9 0.00086 0.00092 -0.00657
O10 -0.00065 -0.00007 -0.00082
O11 0.00011 -0.00146 -0.00102
O12 -0.00012 0.00024 -0.00325
O13 0.00363 0.00908 0.01353
O14 -0.00080 0.00104 -0.00026
O15 -0.00184 0.00151 -0.00081
O16 -0.00065 0.00145 -0.00238
O17 -0.00032 -0.00004 -0.00103
O18 0.00030 0.00030 -0.00085
O19 -0.00009 -0.00043 -0.00070
O20 -0.00006 0.00478 -0.00206
O21 0.17601 -0.08518 0.02388
O22 0.00961 0.00423 -0.00078
O23 0.00054 -0.00113 -0.00248
O24 -0.07174 -0.34750 -0.16727
O25 0.00124 -0.00115 -0.00230
O26 -0.00644 -0.00138 -0.00081
O27 -0.00010 -0.00178 -0.00323
O28 0.00008 -0.00037 -0.00240
O29 -0.00048 0.00041 -0.00165
O30 -0.00861 0.00204 -0.00722
O31 0.08048 -0.25748 0.13541
O32 0.07562 -0.07145 -0.07564
P1 0.00276 -0.00353 0.00148
P2 -0.00368 0.00169 0.00432
P3 0.00230 -0.00262 0.00227
P4 0.00282 0.01455 -0.00966
P5 0.01321 -0.01029 0.00480
P6 0.00010 0.00387 0.00241
P7 -0.26520 0.84246 0.07745
P8 0.00023 0.00060 0.00286
Ca1 0.00040 -0.00022 0.00122
Ca2 -0.00016 -0.00062 0.00261
Cu1 0.00025 0.00036 0.00104
Cu2 -0.00109 -0.00079 -0.00034
Cu3 0.00174 0.00075 0.00264
Cu4 0.00260 -0.00183 -0.00286
Cu5 0.01258 -0.01538 0.03055
Cu6 -0.03939 -0.07682 -0.01030
Cu7 0.02930 -0.00223 -0.00512
Cu8 -0.00005 -0.00103 0.00241
Cu9 -0.00529 0.00377 -0.00266
Cu10 -0.00073 0.00270 0.00204

P7 moved by -0.00023 -0.00091 0.01497; energy -94211.174162
O1 -0.00022 -0.00276 -0.00593
O2 0.00156 -0.00045 -0.00848
O3 -0.00003 -0.00069 -0.00232
O4 -0.00173 0.00330 -0.00817
O5 -0.00162 0.00036 -0.00516
O6 0.00216 0.00065 -0.00914
O7 -0.00067 -0.00157 -0.00789
O8 -0.00113 -0.00164 -0.00727
O9 0.00314 -0.00053 -0.01217
O10 -0.00173 -0.00110 -0.00760
O11 -0.00255 -0.00289 -0.00705
O12 -0.00259 0.00340 -0.01321
O13 0.00243 0.00086 0.00185
O14 -0.00239 0.00005 -0.00516
O15 -0.00187 0.00328 -0.00817
O16 0.00111 0.00187 -0.01153
O17 -0.00222 -0.00147 -0.00666
O18 0.00244 -0.00008 -0.01107
O19 -0.00049 -0.00127 -0.00671
O20 -0.00514 -0.00655 -0.00207
O21 0.08823 0.01473 0.11939
O22 -0.00400 -0.00768 0.04306
O23 0.00011 -0.00132 -0.00622
O24 0.05437 0.17707 0.19265
O25 0.00280 -0.00028 -0.01191
O26 0.00312 0.00720 0.00162
O27 -0.00232 -0.00180 -0.00819
O28 -0.00283 0.00442 -0.01408
O29 -0.00270 0.00374 -0.01233
O30 -0.00458 0.00151 0.00434
O31 0.04734 -0.14679 0.20106
O32 -0.14420 0.02281 0.35044
P1 0.00293 -0.00355 0.01673
P2 0.00036 -0.00166 0.01971
P3 0.00242 -0.00271 0.01715
P4 -0.00779 0.00596 0.01668
P5 0.01784 -0.00047 -0.01390
P6 0.00136 -0.00320 0.01653
P7 -0.03380 -0.04150 -0.87560
P8 0.00113 -0.00124 0.01966
Ca1 0.00084 -0.00035 0.01404
Ca2 0.00039 -0.00066 0.01457
Cu1 0.00127 -0.00031 0.01177
Cu2 -0.00041 0.00068 0.00523
Cu3 0.00263 -0.00009 0.01340
Cu4 0.00307 0.00302 0.00657
Cu5 0.00500 -0.01516 0.02309
Cu6 0.00985 -0.02957 -0.06166
Cu7 -0.02923 0.02652 -0.02511
Cu8 0.00064 -0.00052 0.01134
Cu9 -0.00196 -0.00642 0.04575
Cu10 -0.00038 0.00482 0.00811

P7 moved by 0.00023 0.00091 -0.01497; energy -94211.174300
O1 0.00030 0.00411 0.00935
O2 -0.00217 0.00173 0.00899
O3 -0.00071 0.00206 0.00380
O4 -0.00173 -0.00086 0.00873
O5 0.00172 0.00258 0.00570
O6 -0.00217 0.00013 0.01195
O7 0.00058 0.00034 0.00615
O8 0.00135 0.00071 0.00767
O9 -0.00260 -0.00035 0.01066
O10 0.00079 0.00134 0.00757
O11 0.00197 0.00032 0.00595
O12 0.00236 -0.00446 0.01160
O13 -0.00165 -0.00100 0.00214
O14 0.00117 0.00234 0.00592
O15 -0.00181 -0.00075 0.00851
O16 -0.00287 0.00090 0.00925
O17 0.00208 0.00176 0.00612
O18 -0.00258 0.00070 0.01220
O19 0.00044 0.00066 0.00690
O20 0.00532 0.00569 0.00321
O21 -0.08679 -0.01573 -0.12250
O22 0.00451 0.00713 -0.03908
O23 0.00106 -0.00014 0.00406
O24 -0.05771 -0.18451 -0.19292
O25 -0.00064 -0.00122 0.00928
O26 -0.00241 -0.00547 0.00088
O27 0.00214 -0.00081 0.00330
O28 0.00130 -0.00376 0.00776
O29 0.00233 -0.00382 0.01191
O30 0.00118 0.00046 -0.00040
O31 -0.05120 0.15822 -0.20546
O32 0.12475 -0.01780 -0.32368
P1 0.00258 -0.00352 -0.01763
P2 -0.00155 0.00291 -0.01919
P3 0.00218 -0.00250 -0.01658
P4 0.00701 -0.00780 -0.01906
P5 -0.01750 -0.00027 0.01104
P6 -0.00103 0.00674 -0.01627
P7 0.06093 0.03094 0.85162
P8 -0.00085 0.00292 -0.01842
Ca1 -0.00014 -0.00031 -0.01313
Ca2 -0.00082 -0.00058 -0.01240
Cu1 -0.00106 0.00121 -0.01251
Cu2 -0.00195 -0.00262 -0.00737
Cu3 0.00023 0.00165 -0.01124
Cu4 -0.00074 -0.00342 -0.00724
Cu5 -0.00454 0.01569 -0.02311
Cu6 -0.00965 0.03079 0.05642
Cu7 0.02892 -0.02632 0.02380
Cu8 -0.00028 -0.00049 -0.01066
Cu9 0.00135 0.00442 -0.03791
Cu10 -0.00144 0.00007 -0.00564

P8 moved by 0.01500 0.00002 0.00002; energy -94211.174081
O1 -0.00003 0.00059 0.00136
O2 -0.00021 0.00062 -0.00029
O3 -0.00039 0.00061 0.00046
O4 -0.00156 0.00151 -0.00030
O5 0.00115 0.00117 -0.00026
O6 -0.00045 0.00068 -0.00018
O7 -0.00008 -0.00067 -0.00125
O8 -0.00398 -0.00019 0.00771
O9 0.00041 -0.00047 -0.00137
O10 -0.00051 -0.00007 -0.00057
O11 -0.00040 -0.00138 -0.00090
O12 -0.00023 -0.00033 -0.00147
O13 0.00036 0.00004 0.00169
O14 -0.00058 0.00116 0.00011
O15 0.00026 0.00626 0.00017
O16 -0.00109 0.00235 0.00011
O17 0.40527 0.04115 0.06731
O18 0.14687 -0.02430 -0.13689
O19 0.09337 0.04691 0.02670
O20 0.00091 -0.00254 0.00247
O21 0.00127 -0.00061 -0.00105
O22 0.00048 -0.00072 0.00179
O23 -0.00761 -0.00441 -0.00773
O24 -0.00047 -0.00040 -0.00052
O25 0.00751 -0.00820 -0.01134
O26 0.00022 0.00028 0.00008
O27 -0.00402 -0.00010 -0.00900
O28 0.00256 0.00722 -0.00511
O29 0.11432 -0.08741 0.09519
O30 -0.00146 0.00035 0.00137
O31 -0.00013 -0.00033 -0.00037
O32 0.00002 -0.00003 -0.00137
P1 0.00188 -0.00354 0.00121
P2 -0.00055 0.00053 0.00130
P3 -0.00045 -0.00684 -0.00307
P4 -0.00047 -0.00087 -0.00028
P5 -0.00021 0.00270 -0.00012
P6 0.00245 -0.00812 0.01971
P7 -0.00025 0.00061 0.00006
P8 -0.87048 0.02790 -0.03924
Ca1 0.00038 -0.00033 0.00122
Ca2 0.03604 -0.01662 -0.02001
Cu1 0.00947 -0.00108 0.01049
Cu2 -0.00062 -0.00117 -0.00099
Cu3 0.00148 0.00092 0.00145
Cu4 0.00122 -0.00006 0.00004
Cu5 0.00041 0.00001 0.00077
Cu6 0.00022 0.00045 -0.00237
Cu7 0.00009 0.00006 -0.00009
Cu8 -0.00064 0.00896 -0.01797
Cu9 -0.00028 -0.00161 0.00533
Cu10 0.06853 0.01934 0.01599

P8 moved by -0.01500 -0.00002 -0.00002; energy -94211.173813
O1 0.00018 0.00070 0.00199
O2 -0.00039 0.00061 0.00082
O3 -0.00032 0.00073 0.00106
O4 -0.00191 0.00092 0.00085
O5 -0.00109 0.00175 0.00079
O6 0.00044 0.00010 0.00303
O7 -0.00003 -0.00055 -0.00051
O8 0.00423 -0.00079 -0.00755
O9 0.00013 -0.00042 -0.00010
O10 -0.00043 0.00031 0.00053
O11 -0.00018 -0.00119 -0.00020
O12 0.00001 -0.00071 -0.00018
O13 0.00050 -0.00032 0.00266
O14 -0.00065 0.00123 0.00064
O15 -0.00400 -0.00382 0.00012
O16 -0.00067 0.00039 -0.00247
O17 -0.45737 -0.04757 -0.07901
O18 -0.14398 0.02378 0.12795
O19 -0.09516 -0.05136 -0.02831
O20 -0.00071 0.00181 -0.00136
O21 0.00149 -0.00049 -0.00036
O22 0.00024 0.00024 0.00206
O23 0.00876 0.00295 0.00561
O24 -0.00032 -0.00021 0.00010
O25 -0.00533 0.00683 0.00903
O26 0.00044 0.00145 0.00233
O27 0.00372 -0.00275 0.00404
O28 -0.00416 -0.00661 -0.00119
O29 -0.11621 0.08507 -0.09365
O30 -0.00202 0.00145 0.00241
O31 -0.00001 -0.00081 0.00075
O32 -0.00039 -0.00014 -0.00001
P1 0.00367 -0.00352 -0.00211
P2 -0.00062 0.00071 -0.00077
P3 0.00515 0.00177 0.00378
P4 -0.00056 -0.00065 -0.00207
P5 0.00060 -0.00363 -0.00259
P6 -0.00195 0.01181 -0.01964
P7 -0.00019 0.00082 -0.00195
P8 0.92362 -0.01280 0.06172
Ca1 0.00032 -0.00033 -0.00028
Ca2 -0.03649 0.01677 0.02277
Cu1 -0.00944 0.00192 -0.01119
Cu2 -0.00176 -0.00076 -0.00113
Cu3 0.00139 0.00064 0.00075
Cu4 0.00114 -0.00031 -0.00070
Cu5 0.00027 0.00005 -0.00051
Cu6 0.00021 0.00053 -0.00339
Cu7 -0.00036 -0.00011 -0.00084
Cu8 0.00110 -0.01009 0.01856
Cu9 -0.00001 -0.00030 0.00180
Cu10 -0.07095 -0.01509 -0.01411

P8 moved by -0.00535 0.01401 -0.00004; energy -94211.173417
O1 0.00035 0.00077 0.00248
O2 -0.00053 0.00060 0.00168
O3 -0.00027 0.00082 0.00152
O4 -0.00204 0.00030 0.00184
O5 0.00097 0.00426 -0.00329
O6 -0.00063 -0.00065 0.00666
O7 0.00001 -0.00048 0.00005
O8 0.00748 0.00715 -0.00500
O9 -0.00008 -0.00039 0.00089
O10 -0.00053 0.00060 0.00139
O11 -0.00001 -0.00106 0.00034
O12 0.00022 -0.00107 0.00087
O13 0.00062 -0.00061 0.00344
O14 -0.00089 0.00144 0.00091
O15 -0.00433 -0.00978 -0.00396
O16 0.00006 0.00089 -0.00168
O17 -0.09898 0.07372 -0.00836
O18 -0.08374 0.07979 0.08038
O19 0.01601 0.43483 0.15177
O20 -0.00065 0.00042 0.00006
O21 0.00163 -0.00041 0.00009
O22 0.00008 0.00014 0.00313
O23 0.00757 0.00245 0.00078
O24 -0.00028 -0.00013 0.00056
O25 -0.00888 -0.00534 0.00417
O26 0.00038 0.00133 0.00283
O27 0.00695 -0.00172 0.01009
O28 -0.00005 -0.00540 0.00035
O29 -0.11718 0.26026 -0.17583
O30 -0.00170 0.00145 0.00273
O31 0.00011 -0.00110 0.00153
O32 -0.00056 -0.00012 0.00084
P1 0.00560 -0.00377 -0.00458
P2 -0.00068 0.00090 -0.00237
P3 -0.00241 -0.00294 0.00777
P4 -0.00063 -0.00043 -0.00344
P5 0.00035 -0.00274 -0.00404
P6 -0.01540 0.00874 -0.00956
P7 -0.00019 0.00099 -0.00330
P8 0.33167 -0.91163 -0.05672
Ca1 0.00026 -0.00033 -0.00141
Ca2 -0.01233 0.05264 0.02172
Cu1 -0.01002 0.00400 -0.02954
Cu2 -0.00180 0.00079 0.00015
Cu3 0.00124 0.00073 0.00018
Cu4 0.00108 -0.00050 -0.00127
Cu5 0.00017 0.00007 -0.00149
Cu6 0.00008 0.00054 -0.00436
Cu7 -0.00038 -0.00026 -0.00130
Cu8 0.00470 -0.00563 0.00843
Cu9 0.00002 -0.00041 0.00122
Cu10 -0.02248 0.01629 0.00064

P8 moved by 0.00535 -0.01401 0.00004; energy -94211.173442
O1 -0.00019 0.00052 0.00089
O2 -0.00007 0.00062 -0.00111
O3 -0.00044 0.00053 0.00002
O4 -0.00144 0.00212 -0.00126
O5 -0.00088 -0.00134 0.00384
O6 0.00061 0.00141 -0.00369
O7 -0.00011 -0.00074 -0.00178
O8 -0.00723 -0.00806 0.00530
O9 0.00061 -0.00049 -0.00232
O10 -0.00041 -0.00036 -0.00140
O11 -0.00057 -0.00150 -0.00142
O12 -0.00043 0.00001 -0.00248
O13 0.00025 0.00032 0.00095
O14 -0.00033 0.00095 -0.00014
O15 0.00058 0.01231 0.00421
O16 -0.00181 0.00188 -0.00064
O17 0.10008 -0.07432 0.00827
O18 0.08388 -0.07756 -0.08069
O19 -0.00887 -0.40105 -0.13398
O20 0.00086 -0.00116 0.00109
O21 0.00113 -0.00069 -0.00148
O22 0.00064 -0.00061 0.00077
O23 -0.00638 -0.00377 -0.00284
O24 -0.00050 -0.00048 -0.00095
O25 0.01118 0.00395 -0.00628
O26 0.00029 0.00041 -0.00039
O27 -0.00712 -0.00100 -0.01476
O28 -0.00151 0.00591 -0.00659
O29 0.12638 -0.27855 0.19690
O30 -0.00177 0.00036 0.00106
O31 -0.00024 -0.00006 -0.00111
O32 0.00019 -0.00005 -0.00217
P1 -0.00004 -0.00329 0.00361
P2 -0.00049 0.00034 0.00282
P3 0.00705 -0.00228 -0.00713
P4 -0.00040 -0.00108 0.00103
P5 0.00004 0.00180 0.00127
P6 0.01572 -0.00521 0.00922
P7 -0.00024 0.00045 0.00135
P8 -0.34906 0.89646 0.01879
Ca1 0.00044 -0.00033 0.00230
Ca2 0.01075 -0.05394 -0.01880
Cu1 0.01035 -0.00330 0.02899
Cu2 -0.00059 -0.00271 -0.00228
Cu3 0.00163 0.00084 0.00198
Cu4 0.00128 0.00013 0.00059
Cu5 0.00050 -0.00001 0.00171
Cu6 0.00034 0.00045 -0.00144
Cu7 0.00010 0.00020 0.00035
Cu8 -0.00427 0.00447 -0.00772
Cu9 -0.00031 -0.00149 0.00587
Cu10 0.02085 -0.01100 0.00168

P8 moved by -0.00023 -0.00091 0.01497; energy -94211.173929
O1 -0.00221 -0.00035 -0.00499
O2 0.00161 0.00071 -0.01146
O3 -0.00110 -0.00053 -0.00551
O4 -0.00166 0.00356 -0.00939
O5 -0.00117 -0.00161 -0.00631
O6 0.00269 0.00100 -0.00997
O7 -0.00059 -0.00178 -0.00870
O8 -0.00111 -0.00391 -0.00415
O9 0.00316 -0.00087 -0.01427
O10 -0.00194 -0.00127 -0.00855
O11 -0.00273 -0.00312 -0.00788
O12 -0.00290 0.00390 -0.01477
O13 -0.00119 0.00374 -0.00837
O14 -0.00261 -0.00007 -0.00582
O15 -0.00035 0.00562 -0.00235
O16 0.00120 0.00176 -0.01194
O17 0.08514 0.02381 0.12748
O18 -0.13157 0.02158 0.32878
O19 0.02046 0.14252 0.16879
O20 -0.00164 0.00435 -0.01112
O21 -0.00064 -0.00164 -0.00703
O22 0.00263 -0.00016 -0.01022
O23 0.00302 0.00366 -0.00254
O24 -0.00111 -0.00157 -0.00649
O25 -0.00156 -0.00643 0.02682
O26 -0.00037 -0.00018 -0.00471
O27 -0.00158 0.00001 -0.00033
O28 -0.00518 -0.00313 -0.00953
O29 0.10408 -0.19003 0.28060
O30 -0.00390 0.00000 -0.00439
O31 -0.00159 0.00352 -0.01056
O32 0.00207 -0.00027 -0.01251
P1 0.00278 -0.00350 0.01910
P2 0.00033 -0.00171 0.02219
P3 -0.00048 0.00105 0.01814
P4 0.00045 -0.00361 0.01759
P5 0.00032 -0.00449 0.01757
P6 0.00966 0.00297 -0.00326
P7 -0.00029 -0.00168 0.01805
P8 -0.05203 0.00742 -0.89954
Ca1 0.00103 -0.00036 0.01587
Ca2 -0.01070 -0.01163 -0.06282
Cu1 0.00784 -0.01196 0.02993
Cu2 0.00033 0.00107 0.00570
Cu3 0.00273 -0.00019 0.01484
Cu4 0.00198 0.00246 0.00750
Cu5 0.00172 -0.00027 0.01353
Cu6 0.00167 0.00031 0.00991
Cu7 0.00103 0.00214 0.00644
Cu8 -0.00259 -0.00524 0.03967
Cu9 0.00114 -0.00106 0.01586
Cu10 -0.02432 0.02546 -0.02493

P8 moved by 0.00023 0.00091 -0.01497; energy -94211.173838
O1 0.00236 0.00164 0.00835
O2 -0.00221 0.00052 0.01200
O3 0.00038 0.00187 0.00704
O4 -0.00181 -0.00114 0.00996
O5 0.00129 0.00452 0.00681
O6 -0.00269 -0.00024 0.01287
O7 0.00049 0.00056 0.00696
O8 0.00139 0.00296 0.00458
O9 -0.00263 -0.00001 0.01282
O10 0.00099 0.00150 0.00854
O11 0.00215 0.00055 0.00679
O12 0.00268 -0.00494 0.01315
O13 0.00206 -0.00403 0.01273
O14 0.00138 0.00246 0.00658
O15 -0.00336 -0.00309 0.00275
O16 -0.00296 0.00100 0.00965
O17 -0.08324 -0.02344 -0.12623
O18 0.15124 -0.02658 -0.35489
O19 -0.01992 -0.13960 -0.16998
O20 0.00185 -0.00513 0.01226
O21 0.00340 0.00054 0.00563
O22 -0.00191 -0.00032 0.01410
O23 -0.00192 -0.00516 0.00029
O24 0.00032 0.00095 0.00608
O25 0.00398 0.00487 -0.02952
O26 0.00104 0.00191 0.00712
O27 0.00138 -0.00281 -0.00472
O28 0.00365 0.00389 0.00319
O29 -0.09537 0.17237 -0.26919
O30 0.00042 0.00180 0.00816
O31 0.00144 -0.00466 0.01097
O32 -0.00244 0.00010 0.01115
P1 0.00276 -0.00357 -0.02004
P2 -0.00150 0.00294 -0.02171
P3 0.00501 -0.00614 -0.01753
P4 -0.00148 0.00210 -0.01996
P5 0.00006 0.00362 -0.02030
P6 -0.00938 0.00051 0.00375
P7 -0.00014 0.00311 -0.01997
P8 0.02013 0.01448 0.91621
Ca1 -0.00033 -0.00030 -0.01497
Ca2 0.01030 0.01037 0.06444
Cu1 -0.00740 0.01262 -0.03029
Cu2 -0.00269 -0.00298 -0.00783
Cu3 0.00014 0.00175 -0.01267
Cu4 0.00038 -0.00283 -0.00817
Cu5 -0.00104 0.00034 -0.01329
Cu6 -0.00125 0.00068 -0.01570
Cu7 -0.00130 -0.00219 -0.00738
Cu8 0.00323 0.00430 -0.03965
Cu9 -0.00143 -0.00087 -0.00873
Cu10 0.02247 -0.02082 0.02778

Ca1 moved by 0.01500 0.00002 0.00002; energy -94211.179964
O1 0.00154 -0.00004 0.00309
O2 0.00332 -0.00270 0.01088
O3 0.00019 -0.00002 -0.00029
O4 0.00226 0.00249 0.00277
O5 0.00001 0.00140 0.00004
O6 -0.00018 0.00082 0.00064
O7 0.03455 0.00139 0.00248
O8 0.00008 -0.00052 -0.00007
O9 -0.00189 -0.00328 0.00067
O10 0.00464 0.00210 0.00083
O11 0.00886 -0.00947 -0.00497
O12 0.00640 0.00739 0.00180
O13 0.00062 0.00058 0.00039
O14 -0.00105 0.00101 0.00007
O15 -0.00182 0.00136 -0.00014
O16 -0.00078 0.00153 -0.00167
O17 -0.00015 0.00008 -0.00051
O18 0.00003 0.00030 0.00013
O19 -0.00004 -0.00034 -0.00016
O20 0.00007 -0.00025 0.00023
O21 0.00133 -0.00059 -0.00091
O22 0.00043 -0.00024 0.00150
O23 0.00056 -0.00077 -0.00129
O24 -0.00049 -0.00039 -0.00030
O25 0.00114 -0.00075 -0.00169
O26 0.00031 0.00082 0.00100
O27 -0.00016 -0.00134 -0.00266
O28 -0.00084 0.00045 -0.00352
O29 -0.00028 0.00010 -0.00066
O30 -0.00180 0.00086 0.00168
O31 -0.00009 -0.00036 -0.00007
O32 -0.00012 -0.00008 -0.00104
P1 -0.00089 -0.00768 0.00909
P2 0.03586 0.00312 -0.00950
P3 0.00222 -0.00258 0.00094
P4 -0.00632 0.00067 0.00078
P5 0.00017 -0.00052 -0.00071
P6 0.00019 0.00168 0.00075
P7 -0.00025 0.00064 -0.00044
P8 0.00018 0.00075 0.00134
Ca1 -0.09515 0.00002 -0.01985
Ca2 -0.00019 -0.00062 0.00158
Cu1 0.00016 0.00047 0.00005
Cu2 -0.00123 -0.00106 -0.00143
Cu3 0.00350 0.00584 0.00356
Cu4 0.00473 -0.00350 0.00140
Cu5 0.00080 -0.00036 0.00057
Cu6 0.00040 0.00047 -0.00236
Cu7 -0.00008 0.00004 -0.00025
Cu8 0.00021 -0.00051 0.00077
Cu9 -0.00010 -0.00097 0.00398
Cu10 -0.00088 0.00253 0.00149

Ca1 moved by -0.01500 -0.00002 -0.00002; energy -94211.179962
O1 -0.00145 0.00133 0.00020
O2 -0.00405 0.00400 -0.01044
O3 -0.00092 0.00139 0.00185
O4 -0.00570 0.00000 -0.00204
O5 0.00008 0.00153 0.00049
O6 0.00017 -0.00001 0.00208
O7 -0.03288 -0.00172 -0.00379
O8 0.00014 -0.00041 0.00048
O9 0.00246 0.00221 -0.00227
O10 -0.00559 -0.00180 -0.00090
O11 -0.00964 0.00704 0.00395
O12 -0.00672 -0.00934 -0.00338
O13 0.00022 -0.00088 0.00399
O14 -0.00024 0.00139 0.00074
O15 -0.00186 0.00118 0.00047
O16 -0.00099 0.00123 -0.00063
O17 0.00001 0.00020 -0.00004
O18 -0.00015 0.00033 0.00099
O19 0.00000 -0.00027 0.00034
O20 0.00016 -0.00052 0.00095
O21 0.00142 -0.00051 -0.00050
O22 0.00030 -0.00025 0.00236
O23 0.00060 -0.00069 -0.00089
O24 -0.00030 -0.00022 -0.00012
O25 0.00102 -0.00075 -0.00094
O26 0.00036 0.00091 0.00141
O27 -0.00002 -0.00127 -0.00223
O28 -0.00073 0.00020 -0.00284
O29 -0.00009 -0.00017 0.00024
O30 -0.00168 0.00093 0.00209
O31 -0.00005 -0.00078 0.00044
O32 -0.00025 -0.00009 -0.00034
P1 0.00667 0.00052 -0.00980
P2 -0.03678 -0.00022 0.01051
P3 0.00239 -0.00262 -0.00035
P4 0.00548 -0.00219 -0.00331
P5 0.00022 -0.00037 -0.00199
P6 0.00013 0.00187 -0.00045
P7 -0.00018 0.00078 -0.00144
P8 0.00011 0.00091 -0.00006
Ca1 0.09408 -0.00230 0.01975
Ca2 -0.00024 -0.00062 0.00060
Cu1 0.00006 0.00044 -0.00076
Cu2 -0.00117 -0.00089 -0.00070
Cu3 -0.00059 -0.00424 -0.00150
Cu4 -0.00252 0.00301 -0.00193
Cu5 -0.00013 0.00042 -0.00027
Cu6 0.00002 0.00051 -0.00340
Cu7 -0.00019 -0.00009 -0.00068
Cu8 0.00012 -0.00049 -0.00010
Cu9 -0.00019 -0.00095 0.00317
Cu10 -0.00093 0.00236 0.00099

Ca1 moved by -0.00535 0.01401 -0.00004; energy -94211.179778
O1 -0.00222 0.00168 0.00169
O2 -0.00491 0.00784 -0.01936
O3 -0.00111 0.00294 0.00267
O4 -0.00274 0.01346 0.01113
O5 0.00015 0.00148 0.00033
O6 -0.00033 0.00311 0.00234
O7 -0.00412 0.00495 0.00055
O8 0.00017 -0.00049 0.00023
O9 0.00246 -0.00479 -0.00204
O10 -0.00261 0.00246 0.00390
O11 -0.01185 0.02181 0.01816
O12 0.00762 0.01293 0.00458
O13 0.00007 -0.00159 0.00374
O14 0.00004 0.00408 0.00120
O15 -0.00176 0.00130 0.00033
O16 -0.00131 0.00109 -0.00125
O17 -0.00003 0.00017 -0.00017
O18 -0.00010 0.00032 0.00075
O19 -0.00001 -0.00028 0.00020
O20 0.00014 -0.00045 0.00076
O21 0.00138 -0.00052 -0.00061
O22 0.00033 -0.00025 0.00214
O23 0.00059 -0.00071 -0.00100
O24 -0.00034 -0.00025 -0.00016
O25 0.00105 -0.00075 -0.00115
O26 0.00034 0.00089 0.00130
O27 -0.00006 -0.00129 -0.00235
O28 -0.00076 0.00027 -0.00303
O29 -0.00014 -0.00012 -0.00001
O30 -0.00171 0.00091 0.00198
O31 -0.00009 -0.00060 0.00028
O32 -0.00021 -0.00007 -0.00055
P1 0.00077 -0.02035 -0.01549
P2 -0.02989 0.04713 -0.00371
P3 0.00192 -0.00261 0.00042
P4 0.00568 -0.00329 -0.00874
P5 0.00021 -0.00042 -0.00165
P6 0.00014 0.00182 -0.00012
P7 -0.00018 0.00064 -0.00117
P8 0.00013 0.00087 0.00033
Ca1 0.03708 -0.11353 -0.00536
Ca2 -0.00022 -0.00062 0.00087
Cu1 0.00014 0.00069 -0.00069
Cu2 -0.00159 -0.00143 -0.00027
Cu3 0.00953 0.00900 0.00796
Cu4 -0.00059 0.01164 -0.00167
Cu5 -0.00008 -0.00047 0.00179
Cu6 0.00010 0.00049 -0.00318
Cu7 -0.00017 -0.00005 -0.00056
Cu8 0.00015 -0.00050 0.00014
Cu9 -0.00016 -0.00096 0.00340
Cu10 -0.00092 0.00241 0.00113

Ca1 moved by 0.00535 -0.01401 0.00004; energy -94211.179804
O1 0.00235 -0.00038 0.00169
O2 0.00429 -0.00652 0.02055
O3 0.00039 -0.00156 -0.00113
O4 -0.00087 -0.01085 -0.01079
O5 -0.00005 0.00145 0.00020
O6 0.00033 -0.00227 0.00045
O7 0.00407 -0.00581 -0.00208
O8 0.00005 -0.00044 0.00018
O9 -0.00187 0.00393 0.00055
O10 0.00162 -0.00174 -0.00422
O11 0.01015 -0.02159 -0.01786
O12 -0.00872 -0.01577 -0.00625
O13 0.00078 0.00126 0.00066
O14 -0.00126 -0.00163 -0.00044
O15 -0.00192 0.00123 0.00000
O16 -0.00047 0.00166 -0.00104
O17 -0.00011 0.00012 -0.00037
O18 -0.00002 0.00031 0.00037
O19 -0.00003 -0.00032 -0.00002
O20 0.00010 -0.00032 0.00043
O21 0.00137 -0.00058 -0.00080
O22 0.00039 -0.00024 0.00172
O23 0.00057 -0.00075 -0.00118
O24 -0.00045 -0.00036 -0.00026
O25 0.00111 -0.00075 -0.00148
O26 0.00032 0.00084 0.00111
O27 -0.00012 -0.00132 -0.00254
O28 -0.00081 0.00038 -0.00333
O29 -0.00023 0.00005 -0.00041
O30 -0.00176 0.00088 0.00179
O31 -0.00006 -0.00055 0.00010
O32 -0.00015 -0.00010 -0.00082
P1 0.00479 0.01288 0.01467
P2 0.02731 -0.04648 0.00438
P3 0.00269 -0.00260 0.00017
P4 -0.00661 0.00174 0.00625
P5 0.00017 -0.00048 -0.00106
P6 0.00017 0.00174 0.00042
P7 -0.00025 0.00078 -0.00071
P8 0.00016 0.00080 0.00094
Ca1 -0.03304 0.11132 0.00430
Ca2 -0.00020 -0.00062 0.00131
Cu1 0.00007 0.00022 -0.00002
Cu2 -0.00079 -0.00051 -0.00184
Cu3 -0.00665 -0.00733 -0.00599
Cu4 0.00304 -0.01177 0.00123
Cu5 0.00076 0.00053 -0.00150
Cu6 0.00033 0.00049 -0.00258
Cu7 -0.00010 0.00000 -0.00037
Cu8 0.00019 -0.00051 0.00053
Cu9 -0.00013 -0.00096 0.00375
Cu10 -0.00089 0.00248 0.00135

Ca1 moved by -0.00023 -0.00091 0.01497; energy -94211.179232
O1 0.00355 -0.00018 -0.00448
O2 0.01140 -0.01556 0.05589
O3 -0.00136 -0.00361 -0.00723
O4 0.00106 0.00747 0.04455
O5 -0.00177 0.00044 -0.00448
O6 0.00220 0.00200 -0.00933
O7 0.00502 0.00281 0.02876
O8 -0.00101 -0.00121 -0.00549
O9 -0.00657 -0.00053 0.01779
O10 0.00336 0.00889 0.00386
O11 0.00250 0.01695 0.02799
O12 0.01022 -0.01343 0.04165
O13 -0.00018 0.00592 -0.00858
O14 -0.00494 0.00366 -0.00285
O15 -0.00211 0.00256 -0.00617
O16 0.00008 0.00095 -0.00749
O17 -0.00180 -0.00115 -0.00538
O18 0.00195 0.00003 -0.00887
O19 -0.00040 -0.00110 -0.00537
O20 -0.00097 0.00258 -0.00715
O21 0.00006 -0.00146 -0.00526
O22 0.00200 -0.00031 -0.00665
O23 0.00010 -0.00154 -0.00551
O24 -0.00101 -0.00136 -0.00481
O25 0.00243 -0.00070 -0.00953
O26 -0.00020 -0.00006 -0.00328
O27 -0.00170 -0.00199 -0.00713
O28 -0.00194 0.00304 -0.01063
O29 -0.00220 0.00298 -0.00995
O30 -0.00317 0.00012 -0.00264
O31 -0.00083 0.00192 -0.00682
O32 0.00143 -0.00031 -0.00903
P1 0.01193 -0.01912 0.04269
P2 -0.02109 0.01072 -0.06330
P3 0.00442 -0.00269 0.01284
P4 -0.00743 -0.00430 0.03618
P5 0.00007 -0.00215 0.01225
P6 0.00085 -0.00027 0.01331
P7 -0.00042 -0.00013 0.01258
P8 0.00086 -0.00082 0.01595
Ca1 -0.01779 -0.00521 -0.19353
Ca2 0.00025 -0.00063 0.01182
Cu1 0.00108 -0.00013 0.00988
Cu2 -0.00270 0.00082 0.00602
Cu3 0.00007 0.00909 -0.01363
Cu4 0.00939 -0.00889 -0.00432
Cu5 0.00146 0.00178 0.00471
Cu6 0.00136 0.00015 0.00655
Cu7 0.00081 0.00148 0.00446
Cu8 0.00114 -0.00070 0.00981
Cu9 0.00086 -0.00111 0.01260
Cu10 -0.00036 0.00431 0.00673

Ca1 moved by 0.00023 0.00091 -0.01497; energy -94211.179214
O1 -0.00329 0.00150 0.00778
O2 -0.01092 0.01520 -0.05084
O3 0.00064 0.00492 0.00869
O4 -0.00495 -0.00598 -0.04777
O5 0.00188 0.00249 0.00501
O6 -0.00220 -0.00122 0.01216
O7 -0.00536 -0.00410 -0.03051
O8 0.00124 0.00028 0.00589
O9 0.00697 -0.00033 -0.01897
O10 -0.00445 -0.00852 -0.00455
O11 -0.00323 -0.01886 -0.02882
O12 -0.01041 0.01274 -0.04334
O13 0.00101 -0.00621 0.01298
O14 0.00375 -0.00131 0.00363
O15 -0.00157 -0.00003 0.00649
O16 -0.00183 0.00184 0.00515
O17 0.00165 0.00143 0.00484
O18 -0.00208 0.00059 0.00998
O19 0.00036 0.00049 0.00556
O20 0.00120 -0.00333 0.00831
O21 0.00268 0.00036 0.00385
O22 -0.00126 -0.00017 0.01053
O23 0.00107 0.00008 0.00334
O24 0.00022 0.00075 0.00439
O25 -0.00026 -0.00080 0.00690
O26 0.00086 0.00178 0.00569
O27 0.00151 -0.00062 0.00224
O28 0.00038 -0.00237 0.00424
O29 0.00183 -0.00305 0.00952
O30 -0.00029 0.00167 0.00641
O31 0.00069 -0.00309 0.00724
O32 -0.00182 0.00013 0.00765
P1 -0.00664 0.01242 -0.04455
P2 0.02004 -0.00988 0.06306
P3 0.00015 -0.00251 -0.01224
P4 0.00638 0.00265 -0.03800
P5 0.00033 0.00126 -0.01498
P6 -0.00052 0.00381 -0.01304
P7 -0.00003 0.00157 -0.01447
P8 -0.00059 0.00249 -0.01470
Ca1 0.01844 0.00646 0.19525
Ca2 -0.00068 -0.00060 -0.00965
Cu1 -0.00087 0.00104 -0.01062
Cu2 0.00035 -0.00278 -0.00820
Cu3 0.00277 -0.00767 0.01599
Cu4 -0.00699 0.00838 0.00348
Cu5 -0.00077 -0.00167 -0.00449
Cu6 -0.00095 0.00084 -0.01233
Cu7 -0.00108 -0.00153 -0.00539
Cu8 -0.00081 -0.00030 -0.00914
Cu9 -0.00115 -0.00083 -0.00544
Cu10 -0.00145 0.00058 -0.00426

Ca2 moved by 0.01500 0.00002 0.00002; energy -94211.179967
O1 0.00000 0.00061 0.00147
O2 -0.00024 0.00062 -0.00009
O3 -0.00038 0.00063 0.00057
O4 -0.00172 0.00131 -0.00003
O5 -0.00030 0.00127 -0.00009
O6 0.00012 0.00052 0.00089
O7 -0.00007 -0.00064 -0.00111
O8 0.00523 0.00145 0.00109
O9 0.00036 -0.00046 -0.00115
O10 -0.00050 0.00006 -0.00029
O11 -0.00037 -0.00134 -0.00078
O12 -0.00020 -0.00039 -0.00126
O13 0.00038 -0.00002 0.00186
O14 -0.00064 0.00114 0.00016
O15 0.00211 0.00245 0.00246
O16 -0.00107 0.00180 -0.00181
O17 0.00924 -0.00809 -0.00474
O18 -0.00223 -0.00231 0.00212
O19 0.03271 0.00076 0.00303
O20 0.00010 -0.00018 0.00037
O21 0.00132 -0.00058 -0.00090
O22 0.00042 -0.00024 0.00160
O23 0.00114 -0.00145 -0.00218
O24 -0.00042 -0.00035 -0.00040
O25 0.00483 -0.00413 0.00942
O26 0.00024 0.00078 0.00113
O27 0.00143 -0.00199 -0.00097
O28 -0.00057 0.00107 -0.00499
O29 0.00637 0.00868 0.00231
O30 -0.00177 0.00086 0.00169
O31 -0.00011 -0.00044 -0.00014
O32 -0.00012 -0.00008 -0.00109
P1 0.00267 -0.00351 0.00019
P2 -0.00056 0.00054 0.00093
P3 -0.00167 -0.00664 0.00959
P4 -0.00049 -0.00085 -0.00060
P5 0.00015 -0.00050 -0.00089
P6 -0.00585 0.00321 0.00229
P7 -0.00024 0.00065 -0.00034
P8 0.03624 0.00158 -0.00960
Ca1 0.00037 -0.00033 0.00094
Ca2 -0.09363 0.00149 -0.01825
Cu1 0.00211 0.00546 0.00220
Cu2 -0.00120 -0.00104 -0.00142
Cu3 0.00148 0.00080 0.00148
Cu4 0.00120 -0.00010 -0.00009
Cu5 0.00038 0.00002 0.00054
Cu6 0.00026 0.00049 -0.00250
Cu7 -0.00008 0.00003 -0.00026
Cu8 0.00064 -0.00088 0.00071
Cu9 0.00005 -0.00098 0.00408
Cu10 0.00282 -0.00074 0.00285

Ca2 moved by -0.01500 -0.00002 -0.00002; energy -94211.179964
O1 0.00015 0.00068 0.00190
O2 -0.00036 0.00061 0.00065
O3 -0.00033 0.00071 0.00097
O4 -0.00175 0.00113 0.00059
O5 0.00048 0.00165 0.00058
O6 -0.00013 0.00027 0.00192
O7 -0.00003 -0.00057 -0.00062
O8 -0.00501 -0.00246 -0.00064
O9 0.00017 -0.00043 -0.00029
O10 -0.00044 0.00017 0.00026
O11 -0.00021 -0.00123 -0.00031
O12 -0.00002 -0.00067 -0.00036
O13 0.00048 -0.00027 0.00252
O14 -0.00057 0.00126 0.00060
O15 -0.00581 0.00003 -0.00231
O16 -0.00070 0.00095 -0.00041
O17 -0.00918 0.00824 0.00413
O18 0.00207 0.00311 -0.00083
O19 -0.03451 -0.00225 -0.00328
O20 0.00014 -0.00060 0.00084
O21 0.00144 -0.00051 -0.00050
O22 0.00029 -0.00024 0.00229
O23 0.00004 -0.00004 -0.00003
O24 -0.00037 -0.00026 0.00000
O25 -0.00254 0.00256 -0.01193
O26 0.00043 0.00095 0.00130
O27 -0.00155 -0.00061 -0.00384
O28 -0.00098 -0.00040 -0.00138
O29 -0.00663 -0.00785 -0.00275
O30 -0.00170 0.00094 0.00209
O31 -0.00002 -0.00071 0.00055
O32 -0.00025 -0.00009 -0.00026
P1 0.00284 -0.00356 -0.00111
P2 -0.00062 0.00070 -0.00046
P3 0.00600 0.00153 -0.00922
P4 -0.00055 -0.00067 -0.00179
P5 0.00023 -0.00038 -0.00187
P6 0.00597 0.00035 -0.00185
P7 -0.00019 0.00079 -0.00159
P8 -0.03621 -0.00157 0.01033
Ca1 0.00033 -0.00033 -0.00003
Ca2 0.09495 -0.00111 0.02144
Cu1 -0.00193 -0.00459 -0.00282
Cu2 -0.00113 -0.00089 -0.00072
Cu3 0.00139 0.00077 0.00068
Cu4 0.00115 -0.00027 -0.00059
Cu5 0.00029 0.00004 -0.00031
Cu6 0.00017 0.00050 -0.00329
Cu7 -0.00019 -0.00009 -0.00068
Cu8 -0.00029 -0.00012 -0.00011
Cu9 -0.00033 -0.00094 0.00305
Cu10 -0.00448 0.00575 -0.00051

Ca2 moved by -0.00535 0.01401 -0.00004; energy -94211.179794
O1 0.00011 0.00066 0.00178
O2 -0.00032 0.00061 0.00044
O3 -0.00034 0.00069 0.00086
O4 -0.00166 0.00125 0.00043
O5 0.00068 0.00430 0.00108
O6 -0.00038 0.00008 0.00124
O7 -0.00004 -0.00059 -0.00076
O8 -0.00194 0.00139 0.00451
O9 0.00023 -0.00044 -0.00053
O10 -0.00042 0.00009 0.00000
O11 -0.00025 -0.00126 -0.00044
O12 -0.00007 -0.00061 -0.00061
O13 0.00045 -0.00020 0.00233
O14 -0.00051 0.00121 0.00044
O15 -0.00272 0.01334 0.01131
O16 -0.00124 0.00403 -0.00018
O17 -0.01043 0.02030 0.01696
O18 0.00210 -0.00403 -0.00071
O19 -0.00413 0.00493 0.00131
O20 0.00011 -0.00042 0.00069
O21 0.00140 -0.00053 -0.00061
O22 0.00033 -0.00023 0.00208
O23 -0.00016 0.00150 0.00080
O24 -0.00038 -0.00028 -0.00011
O25 -0.00350 0.00634 -0.02160
O26 0.00039 0.00092 0.00126
O27 -0.00235 -0.00027 -0.00245
O28 -0.00114 -0.00106 -0.00166
O29 0.00826 0.01486 0.00518
O30 -0.00173 0.00093 0.00198
O31 -0.00005 -0.00064 0.00036
O32 -0.00022 -0.00009 -0.00047
P1 0.00236 -0.00352 -0.00029
P2 -0.00060 0.00066 -0.00007
P3 0.00028 -0.01900 -0.01486
P4 -0.00053 -0.00072 -0.00146
P5 0.00022 -0.00051 -0.00160
P6 0.00624 -0.00073 -0.00726
P7 -0.00020 0.00075 -0.00125
P8 -0.02771 0.04785 -0.00346
Ca1 0.00034 -0.00033 0.00024
Ca2 0.03319 -0.11170 -0.00274
Cu1 0.00817 0.00860 0.00666
Cu2 -0.00156 -0.00144 -0.00028
Cu3 0.00148 0.00103 0.00075
Cu4 0.00117 -0.00022 -0.00045
Cu5 0.00032 0.00004 -0.00007
Cu6 0.00019 0.00050 -0.00306
Cu7 -0.00017 -0.00005 -0.00057
Cu8 -0.00026 -0.00100 0.00193
Cu9 -0.00026 -0.00096 0.00327
Cu10 -0.00278 0.01402 -0.00035

Ca2 moved by 0.00535 -0.01401 0.00004; energy -94211.179796
O1 0.00005 0.00063 0.00159
O2 -0.00027 0.00062 0.00012
O3 -0.00037 0.00065 0.00068
O4 -0.00181 0.00119 0.00012
O5 -0.00057 -0.00143 -0.00055
O6 0.00038 0.00072 0.00156
O7 -0.00006 -0.00063 -0.00098
O8 0.00221 -0.00281 -0.00381
O9 0.00031 -0.00045 -0.00091
O10 -0.00052 0.00015 -0.00003
O11 -0.00033 -0.00131 -0.00064
O12 -0.00015 -0.00044 -0.00101
O13 0.00041 -0.00009 0.00204
O14 -0.00070 0.00118 0.00033
O15 -0.00081 -0.01098 -0.01076
O16 -0.00054 -0.00132 -0.00209
O17 0.01141 -0.02279 -0.01889
O18 -0.00228 0.00463 0.00188
O19 0.00404 -0.00589 -0.00133
O20 0.00013 -0.00036 0.00052
O21 0.00135 -0.00057 -0.00079
O22 0.00038 -0.00025 0.00181
O23 0.00133 -0.00300 -0.00298
O24 -0.00041 -0.00033 -0.00029
O25 0.00569 -0.00794 0.01835
O26 0.00028 0.00081 0.00116
O27 0.00220 -0.00234 -0.00244
O28 -0.00042 0.00175 -0.00473
O29 -0.00775 -0.01316 -0.00555
O30 -0.00174 0.00087 0.00180
O31 -0.00009 -0.00051 0.00005
O32 -0.00016 -0.00008 -0.00088
P1 0.00315 -0.00354 -0.00063
P2 -0.00057 0.00059 0.00054
P3 0.00427 0.01420 0.01535
P4 -0.00050 -0.00080 -0.00093
P5 0.00016 -0.00037 -0.00115
P6 -0.00603 0.00432 0.00766
P7 -0.00024 0.00069 -0.00068
P8 0.02940 -0.04559 0.00452
Ca1 0.00036 -0.00033 0.00067
Ca2 -0.03695 0.11202 0.00688
Cu1 -0.00797 -0.00779 -0.00719
Cu2 -0.00079 -0.00050 -0.00188
Cu3 0.00139 0.00054 0.00141
Cu4 0.00119 -0.00015 -0.00023
Cu5 0.00036 0.00003 0.00031
Cu6 0.00023 0.00049 -0.00273
Cu7 -0.00011 -0.00001 -0.00038
Cu8 0.00060 0.00001 -0.00132
Cu9 -0.00003 -0.00096 0.00386
Cu10 0.00088 -0.00937 0.00260

Ca2 moved by -0.00023 -0.00091 0.01497; energy -94211.179237
O1 -0.00152 -0.00005 -0.00298
O2 0.00103 0.00067 -0.00791
O3 -0.00087 -0.00017 -0.00364
O4 -0.00201 0.00249 -0.00600
O5 -0.00427 0.00403 -0.00299
O6 0.00096 -0.00006 -0.00456
O7 -0.00043 -0.00142 -0.00635
O8 0.00418 0.00826 0.00461
O9 0.00231 -0.00074 -0.01019
O10 -0.00158 -0.00063 -0.00573
O11 -0.00201 -0.00256 -0.00566
O12 -0.00208 0.00253 -0.01057
O13 -0.00070 0.00255 -0.00516
O14 -0.00244 0.00020 -0.00435
O15 0.00131 0.00848 0.04848
O16 0.00114 0.00321 -0.01174
O17 0.00289 0.01765 0.02779
O18 -0.00666 0.00012 0.01846
O19 0.00530 0.00314 0.02956
O20 -0.00059 0.00205 -0.00622
O21 -0.00004 -0.00131 -0.00515
O22 0.00196 -0.00046 -0.00624
O23 -0.00049 -0.00508 -0.00906
O24 -0.00091 -0.00121 -0.00462
O25 0.01174 -0.01527 0.04970
O26 -0.00028 -0.00019 -0.00332
O27 0.00328 -0.00221 -0.00860
O28 -0.00131 0.00645 -0.01398
O29 0.01027 -0.01310 0.04182
O30 -0.00301 -0.00001 -0.00259
O31 -0.00112 0.00230 -0.00734
O32 0.00141 -0.00016 -0.00913
P1 0.00503 -0.00360 0.01198
P2 0.00007 -0.00103 0.01562
P3 0.01173 -0.01873 0.04431
P4 0.00015 -0.00273 0.01194
P5 0.00000 -0.00121 0.01192
P6 -0.00679 -0.00154 0.03717
P7 -0.00035 -0.00094 0.01242
P8 -0.02076 0.01129 -0.06150
Ca1 0.00082 -0.00035 0.01119
Ca2 -0.01836 -0.00745 -0.19379
Cu1 -0.00138 0.00889 -0.01516
Cu2 -0.00271 0.00077 0.00591
Cu3 0.00244 0.00011 0.01132
Cu4 0.00173 0.00167 0.00515
Cu5 0.00131 -0.00017 0.00950
Cu6 0.00120 0.00036 0.00597
Cu7 0.00080 0.00145 0.00436
Cu8 0.00128 0.00121 0.00497
Cu9 0.00099 -0.00133 0.01288
Cu10 0.00735 -0.00616 -0.00248

Ca2 moved by 0.00023 0.00091 -0.01497; energy -94211.179207
O1 0.00167 0.00135 0.00635
O2 -0.00163 0.00055 0.00847
O3 0.00016 0.00151 0.00516
O4 -0.00146 -0.00005 0.00659
O5 0.00434 -0.00104 0.00351
O6 -0.00097 0.00083 0.00745
O7 0.00033 0.00020 0.00462
O8 -0.00380 -0.00931 -0.00356
O9 -0.00176 -0.00014 0.00875
O10 0.00064 0.00087 0.00570
O11 0.00143 -0.00001 0.00457
O12 0.00186 -0.00360 0.00896
O13 0.00156 -0.00285 0.00955
O14 0.00122 0.00220 0.00511
O15 -0.00457 -0.00499 -0.04434
O16 -0.00290 -0.00042 0.00944
O17 -0.00289 -0.01802 -0.02860
O18 0.00668 0.00046 -0.01762
O19 -0.00511 -0.00367 -0.02937
O20 0.00082 -0.00279 0.00740
O21 0.00278 0.00022 0.00375
O22 -0.00123 -0.00001 0.01013
O23 0.00166 0.00364 0.00695
O24 0.00013 0.00061 0.00421
O25 -0.01065 0.01537 -0.05683
O26 0.00094 0.00191 0.00575
O27 -0.00357 -0.00042 0.00378
O28 -0.00022 -0.00579 0.00759
O29 -0.01066 0.01266 -0.04219
O30 -0.00045 0.00180 0.00637
O31 0.00098 -0.00348 0.00777
O32 -0.00180 -0.00002 0.00777
P1 0.00053 -0.00348 -0.01293
P2 -0.00124 0.00227 -0.01512
P3 -0.00690 0.01315 -0.04278
P4 -0.00119 0.00123 -0.01431
P5 0.00040 0.00031 -0.01467
P6 0.00712 0.00523 -0.03743
P7 -0.00009 0.00237 -0.01434
P8 0.02090 -0.00923 0.06352
Ca1 -0.00012 -0.00031 -0.01028
Ca2 0.01798 0.00429 0.19515
Cu1 0.00158 -0.00785 0.01423
Cu2 0.00032 -0.00268 -0.00800
Cu3 0.00042 0.00145 -0.00916
Cu4 0.00062 -0.00203 -0.00581
Cu5 -0.00062 0.00024 -0.00927
Cu6 -0.00078 0.00064 -0.01177
Cu7 -0.00107 -0.00151 -0.00531
Cu8 -0.00096 -0.00226 -0.00429
Cu9 -0.00127 -0.00061 -0.00575
Cu10 -0.00919 0.01120 0.00513

Cu1 moved by 0.01500 0.00002 0.00002; energy -94211.179547
O1 -0.00006 0.00058 0.00127
O2 -0.00018 0.00063 -0.00046
O3 -0.00040 0.00060 0.00038
O4 -0.00183 0.00288 -0.00267
O5 -0.00973 0.00300 0.00024
O6 0.02093 -0.00517 0.02220
O7 -0.00009 -0.00066 -0.00127
O8 0.05099 0.01341 -0.01520
O9 0.00044 -0.00046 -0.00156
O10 -0.00032 -0.00042 -0.00133
O11 -0.00041 -0.00140 -0.00101
O12 -0.00025 -0.00009 -0.00172
O13 0.00033 0.00010 0.00153
O14 0.00101 0.00050 0.00142
O15 0.04169 0.03145 0.00233
O16 -0.00283 -0.00628 -0.00297
O17 -0.00067 -0.00079 0.00177
O18 -0.00044 0.00281 -0.00480
O19 -0.00018 0.00279 0.00039
O20 -0.00002 -0.00008 -0.00016
O21 0.00125 -0.00062 -0.00109
O22 0.00050 -0.00024 0.00119
O23 0.00084 -0.00058 -0.00126
O24 -0.00044 -0.00038 -0.00059
O25 0.00096 -0.00075 -0.00121
O26 0.00029 0.00080 0.00085
O27 -0.00021 -0.00127 -0.00257
O28 -0.00097 0.00027 -0.00360
O29 0.01109 0.00344 0.01164
O30 -0.00187 0.00085 0.00150
O31 -0.00016 -0.00032 -0.00047
O32 -0.00005 -0.00010 -0.00141
P1 -0.00156 -0.00075 -0.00216
P2 -0.00054 0.00040 0.00154
P3 0.02887 0.04723 0.01649
P4 -0.00046 -0.00093 -0.00002
P5 0.00019 -0.00071 -0.00019
P6 0.00031 0.00168 0.00039
P7 -0.00022 0.00057 0.00022
P8 0.00966 -0.00657 0.00797
Ca1 0.00040 -0.00027 0.00146
Ca2 0.00184 0.00882 0.00014
Cu1 -0.15086 -0.09022 -0.03484
Cu2 0.00147 -0.00509 0.00009
Cu3 0.00161 -0.00003 0.00171
Cu4 0.00123 -0.00002 0.00015
Cu5 0.00043 0.00001 0.00095
Cu6 0.00030 0.00048 -0.00210
Cu7 -0.00006 0.00011 -0.00004
Cu8 0.00034 -0.00058 0.00157
Cu9 -0.00005 -0.00094 0.00431
Cu10 -0.00212 0.00230 0.00102

Cu1 moved by -0.01500 -0.00002 -0.00002; energy -94211.179570
O1 0.00021 0.00071 0.00209
O2 -0.00041 0.00060 0.00101
O3 -0.00031 0.00075 0.00115
O4 -0.00169 -0.00053 0.00329
O5 0.00998 -0.00011 0.00028
O6 -0.02135 0.00587 -0.01907
O7 -0.00001 -0.00057 -0.00048
O8 -0.04474 -0.01032 0.01501
O9 0.00009 -0.00043 0.00011
O10 -0.00065 0.00069 0.00136
O11 -0.00017 -0.00117 -0.00008
O12 0.00003 -0.00096 0.00009
O13 0.00053 -0.00038 0.00283
O14 -0.00230 0.00188 -0.00069
O15 -0.04633 -0.03219 -0.00191
O16 0.00112 0.00898 0.00056
O17 0.00047 0.00111 -0.00227
O18 0.00035 -0.00213 0.00588
O19 0.00013 -0.00332 -0.00018
O20 0.00025 -0.00069 0.00135
O21 0.00150 -0.00048 -0.00031
O22 0.00022 -0.00025 0.00269
O23 0.00033 -0.00088 -0.00092
O24 -0.00035 -0.00023 0.00018
O25 0.00119 -0.00076 -0.00141
O26 0.00037 0.00092 0.00157
O27 0.00003 -0.00133 -0.00231
O28 -0.00060 0.00039 -0.00275
O29 -0.01143 -0.00355 -0.01217
O30 -0.00160 0.00095 0.00227
O31 0.00002 -0.00083 0.00086
O32 -0.00032 -0.00007 0.00005
P1 0.00741 -0.00629 0.00108
P2 -0.00063 0.00083 -0.00104
P3 -0.02415 -0.05190 -0.01592
P4 -0.00057 -0.00058 -0.00235
P5 0.00019 -0.00018 -0.00253
P6 0.00000 0.00188 -0.00011
P7 -0.00021 0.00086 -0.00213
P8 -0.00927 0.00804 -0.00676
Ca1 0.00030 -0.00039 -0.00054
Ca2 -0.00220 -0.01004 0.00192
Cu1 0.14585 0.09017 0.03460
Cu2 -0.00392 0.00313 -0.00211
Cu3 0.00126 0.00159 0.00052
Cu4 0.00112 -0.00035 -0.00081
Cu5 0.00025 0.00005 -0.00070
Cu6 0.00012 0.00050 -0.00368
Cu7 -0.00021 -0.00016 -0.00090
Cu8 0.00000 -0.00043 -0.00090
Cu9 -0.00024 -0.00098 0.00283
Cu10 0.00030 0.00259 0.00145

Cu1 moved by -0.00535 0.01401 -0.00004; energy -94211.179960
O1 0.00021 0.00070 0.00208
O2 -0.00042 0.00062 0.00098
O3 -0.00031 0.00074 0.00114
O4 -0.00169 -0.00102 0.00072
O5 0.01111 -0.01683 -0.00301
O6 -0.01166 0.01018 -0.01257
O7 -0.00003 -0.00056 -0.00043
O8 0.01990 0.00782 -0.00434
O9 0.00008 -0.00040 0.00004
O10 -0.00153 0.00212 0.00434
O11 -0.00022 -0.00117 -0.00001
O12 0.00000 -0.00062 -0.00010
O13 0.00053 -0.00038 0.00282
O14 -0.00276 0.00201 0.00101
O15 0.01948 0.02411 0.00349
O16 0.00246 -0.00402 0.00018
O17 -0.00018 0.00012 -0.00033
O18 -0.00013 -0.00052 0.00138
O19 0.00097 -0.00448 0.00161
O20 0.00022 -0.00064 0.00128
O21 0.00150 -0.00048 -0.00032
O22 0.00022 -0.00024 0.00266
O23 0.00060 -0.00066 -0.00075
O24 -0.00035 -0.00023 0.00017
O25 0.00109 -0.00031 -0.00102
O26 0.00037 0.00093 0.00158
O27 0.00011 -0.00126 -0.00200
O28 -0.00066 0.00014 -0.00266
O29 -0.00149 0.01559 0.00303
O30 -0.00161 0.00096 0.00227
O31 0.00002 -0.00082 0.00084
O32 -0.00032 -0.00007 0.00003
P1 0.01129 -0.00238 -0.00701
P2 -0.00048 0.00069 -0.00104
P3 -0.01584 0.05868 -0.01130
P4 -0.00058 -0.00058 -0.00231
P5 0.00020 -0.00027 -0.00251
P6 -0.00005 0.00196 -0.00085
P7 -0.00021 0.00086 -0.00209
P8 -0.00461 0.00635 -0.01340
Ca1 0.00035 -0.00011 -0.00044
Ca2 0.00373 0.00601 0.00989
Cu1 -0.02994 -0.11312 0.03335
Cu2 -0.00061 0.00999 -0.00533
Cu3 0.00066 -0.00032 0.00181
Cu4 0.00111 -0.00036 -0.00081
Cu5 0.00026 0.00005 -0.00068
Cu6 0.00013 0.00050 -0.00365
Cu7 -0.00021 -0.00016 -0.00088
Cu8 0.00007 -0.00055 -0.00053
Cu9 -0.00022 -0.00096 0.00282
Cu10 -0.00056 0.00242 0.00085

Cu1 moved by 0.00535 -0.01401 0.00004; energy -94211.179937
O1 -0.00007 0.00058 0.00127
O2 -0.00018 0.00061 -0.00044
O3 -0.00040 0.00060 0.00038
O4 -0.00182 0.00336 -0.00008
O5 -0.01087 0.02008 0.00366
O6 0.01158 -0.00928 0.01604
O7 -0.00007 -0.00066 -0.00132
O8 -0.01941 -0.00938 0.00482
O9 0.00045 -0.00048 -0.00151
O10 0.00057 -0.00185 -0.00438
O11 -0.00036 -0.00140 -0.00109
O12 -0.00023 -0.00043 -0.00155
O13 0.00033 0.00010 0.00154
O14 0.00149 0.00041 -0.00025
O15 -0.02485 -0.02399 -0.00278
O16 -0.00414 0.00679 -0.00242
O17 0.00002 0.00024 -0.00022
O18 0.00003 0.00123 -0.00034
O19 -0.00101 0.00402 -0.00131
O20 0.00001 -0.00013 -0.00010
O21 0.00125 -0.00062 -0.00109
O22 0.00050 -0.00025 0.00121
O23 0.00056 -0.00080 -0.00143
O24 -0.00044 -0.00038 -0.00059
O25 0.00107 -0.00119 -0.00160
O26 0.00029 0.00079 0.00083
O27 -0.00029 -0.00134 -0.00288
O28 -0.00090 0.00051 -0.00370
O29 0.00121 -0.01559 -0.00303
O30 -0.00186 0.00084 0.00150
O31 -0.00016 -0.00032 -0.00046
O32 -0.00005 -0.00010 -0.00141
P1 -0.00554 -0.00481 0.00591
P2 -0.00070 0.00055 0.00157
P3 0.01928 -0.06433 0.01157
P4 -0.00045 -0.00094 -0.00003
P5 0.00019 -0.00062 -0.00020
P6 0.00036 0.00159 0.00114
P7 -0.00022 0.00057 0.00021
P8 0.00497 -0.00516 0.01466
Ca1 0.00035 -0.00055 0.00138
Ca2 -0.00417 -0.00723 -0.00783
Cu1 0.03218 0.11713 -0.03555
Cu2 -0.00163 -0.01171 0.00339
Cu3 0.00221 0.00189 0.00041
Cu4 0.00125 0.00000 0.00016
Cu5 0.00042 0.00001 0.00094
Cu6 0.00030 0.00048 -0.00211
Cu7 -0.00006 0.00010 -0.00005
Cu8 0.00027 -0.00045 0.00120
Cu9 -0.00006 -0.00096 0.00433
Cu10 -0.00125 0.00249 0.00164

Cu1 moved by -0.00023 -0.00091 0.01497; energy -94211.178833
O1 -0.00136 0.00001 -0.00255
O2 0.00092 0.00069 -0.00721
O3 -0.00083 -0.00010 -0.00321
O4 0.00014 0.00945 -0.01107
O5 0.01184 0.00795 0.01773
O6 0.01979 -0.01299 0.07822
O7 -0.00040 -0.00148 -0.00595
O8 -0.00781 0.00150 0.03945
O9 0.00211 -0.00080 -0.00918
O10 -0.00126 -0.00402 -0.01041
O11 -0.00169 -0.00257 -0.00530
O12 -0.00150 0.00194 -0.00917
O13 -0.00058 0.00232 -0.00451
O14 0.00430 0.00066 -0.00522
O15 -0.00023 -0.00870 0.03464
O16 -0.00547 -0.00030 0.01629
O17 -0.00649 0.00503 -0.00493
O18 0.00206 0.00331 -0.01251
O19 -0.00162 0.00888 0.00124
O20 -0.00088 0.00226 -0.00634
O21 0.00010 -0.00124 -0.00472
O22 0.00180 -0.00033 -0.00564
O23 0.00023 -0.00125 -0.00494
O24 -0.00086 -0.00112 -0.00419
O25 0.00212 -0.00187 -0.00648
O26 -0.00012 0.00008 -0.00277
O27 -0.00160 -0.00194 -0.00648
O28 -0.00191 0.00247 -0.00948
O29 0.00989 0.00689 0.08139
O30 -0.00304 0.00022 -0.00213
O31 -0.00102 0.00203 -0.00663
O32 0.00126 -0.00019 -0.00822
P1 -0.01235 -0.00551 0.04084
P2 -0.00030 -0.00021 0.01406
P3 -0.00895 -0.01615 -0.04207
P4 0.00008 -0.00255 0.01074
P5 0.00013 -0.00208 0.01073
P6 0.00132 -0.00020 0.01113
P7 -0.00028 -0.00078 0.01111
P8 0.01083 -0.02626 0.02967
Ca1 0.00074 -0.00053 0.01072
Ca2 0.00196 0.00688 -0.01351
Cu1 -0.02669 0.03577 -0.24353
Cu2 0.00880 -0.01320 -0.00573
Cu3 0.00198 0.00192 0.00546
Cu4 0.00174 0.00149 0.00464
Cu5 0.00120 -0.00016 0.00860
Cu6 0.00113 0.00036 0.00519
Cu7 0.00065 0.00133 0.00392
Cu8 0.00118 -0.00084 0.00937
Cu9 0.00073 -0.00107 0.01159
Cu10 -0.00182 0.00499 0.00734

Cu1 moved by 0.00023 0.00091 -0.01497; energy -94211.178841
O1 0.00152 0.00128 0.00593
O2 -0.00152 0.00053 0.00779
O3 0.00012 0.00144 0.00475
O4 -0.00363 -0.00699 0.01162
O5 -0.01161 -0.00491 -0.01700
O6 -0.01787 0.01172 -0.06729
O7 0.00030 0.00027 0.00421
O8 0.00826 -0.00262 -0.03889
O9 -0.00158 -0.00008 0.00774
O10 0.00030 0.00425 0.01037
O11 0.00111 0.00001 0.00421
O12 0.00128 -0.00300 0.00754
O13 0.00145 -0.00262 0.00890
O14 -0.00543 0.00175 0.00594
O15 -0.00312 0.01152 -0.03423
O16 0.00367 0.00305 -0.01835
O17 0.00635 -0.00478 0.00442
O18 -0.00216 -0.00268 0.01363
O19 0.00161 -0.00960 -0.00108
O20 0.00111 -0.00303 0.00754
O21 0.00266 0.00014 0.00333
O22 -0.00109 -0.00016 0.00953
O23 0.00094 -0.00020 0.00276
O24 0.00007 0.00051 0.00379
O25 0.00004 0.00038 0.00384
O26 0.00078 0.00165 0.00519
O27 0.00142 -0.00066 0.00161
O28 0.00034 -0.00183 0.00314
O29 -0.01252 -0.00715 -0.09089
O30 -0.00043 0.00158 0.00592
O31 0.00089 -0.00319 0.00705
O32 -0.00163 0.00002 0.00688
P1 0.01791 -0.00170 -0.04122
P2 -0.00087 0.00143 -0.01358
P3 0.01342 0.01072 0.04189
P4 -0.00112 0.00105 -0.01314
P5 0.00025 0.00117 -0.01347
P6 -0.00101 0.00375 -0.01087
P7 -0.00015 0.00223 -0.01304
P8 -0.01071 0.02804 -0.02888
Ca1 -0.00004 -0.00013 -0.00981
Ca2 -0.00240 -0.00817 0.01587
Cu1 0.02667 -0.03230 0.24379
Cu2 -0.01112 0.01116 0.00353
Cu3 0.00091 -0.00033 -0.00331
Cu4 0.00062 -0.00185 -0.00531
Cu5 -0.00052 0.00023 -0.00837
Cu6 -0.00070 0.00063 -0.01098
Cu7 -0.00092 -0.00139 -0.00487
Cu8 -0.00084 -0.00016 -0.00874
Cu9 -0.00103 -0.00086 -0.00448
Cu10 0.00001 -0.00011 -0.00490

Cu2 moved by 0.01500 0.00002 0.00002; energy -94211.178612
O1 -0.00004 0.00061 0.00140
O2 -0.00019 0.00052 0.00007
O3 -0.00038 0.00065 0.00053
O4 -0.01444 0.00047 0.00688
O5 0.00767 0.01274 0.01079
O6 0.05869 -0.04932 0.01581
O7 0.00000 -0.00052 -0.00177
O8 -0.00448 0.00243 0.00522
O9 0.00040 -0.00044 -0.00150
O10 -0.00474 0.00301 0.00495
O11 -0.00075 -0.00118 -0.00070
O12 -0.00074 -0.00089 -0.00192
O13 0.00035 -0.00002 0.00180
O14 0.00806 0.01496 0.01257
O15 -0.01414 0.00105 0.00676
O16 0.06212 -0.05426 0.01297
O17 -0.00053 0.00024 -0.00040
O18 0.00008 0.00033 -0.00017
O19 0.00003 -0.00022 -0.00079
O20 0.00005 -0.00022 0.00015
O21 0.00129 -0.00059 -0.00096
O22 0.00045 -0.00025 0.00145
O23 0.00057 -0.00074 -0.00131
O24 -0.00042 -0.00036 -0.00046
O25 0.00118 -0.00084 -0.00149
O26 0.00030 0.00081 0.00095
O27 -0.00021 -0.00133 -0.00271
O28 -0.00087 0.00044 -0.00355
O29 -0.00086 -0.00033 -0.00126
O30 -0.00182 0.00086 0.00163
O31 -0.00013 -0.00040 -0.00025
O32 -0.00009 -0.00009 -0.00117
P1 0.08448 -0.01584 -0.02950
P2 -0.00004 0.00017 0.00185
P3 0.08419 -0.01570 -0.02946
P4 -0.00038 -0.00089 -0.00055
P5 0.00019 -0.00055 -0.00059
P6 0.00030 0.00164 0.00075
P7 -0.00022 0.00061 -0.00018
P8 0.00071 0.00042 0.00213
Ca1 0.00033 -0.00076 -0.00107
Ca2 -0.00025 -0.00106 -0.00047
Cu1 0.00280 0.00214 0.00969
Cu2 -0.27370 0.09817 -0.03215
Cu3 0.00436 0.00296 0.01128
Cu4 0.00108 -0.00008 0.00000
Cu5 0.00041 0.00002 0.00073
Cu6 0.00027 0.00049 -0.00238
Cu7 -0.00009 0.00006 -0.00019
Cu8 0.00023 -0.00052 0.00091
Cu9 -0.00009 -0.00097 0.00408
Cu10 -0.00101 0.00255 0.00155

Cu2 moved by -0.01500 -0.00002 -0.00002; energy -94211.178647
O1 0.00019 0.00068 0.00196
O2 -0.00040 0.00071 0.00048
O3 -0.00033 0.00069 0.00100
O4 0.01087 0.00193 -0.00634
O5 -0.00900 -0.01117 -0.01162
O6 -0.06344 0.05511 -0.01347
O7 -0.00010 -0.00070 0.00003
O8 0.00452 -0.00338 -0.00486
O9 0.00013 -0.00045 0.00005
O10 0.00399 -0.00277 -0.00494
O11 0.00017 -0.00139 -0.00040
O12 0.00053 -0.00014 0.00029
O13 0.00051 -0.00027 0.00257
O14 -0.00787 -0.01117 -0.01045
O15 0.01055 0.00151 -0.00641
O16 -0.05922 0.05203 -0.01479
O17 0.00039 0.00004 -0.00014
O18 -0.00019 0.00029 0.00130
O19 -0.00007 -0.00038 0.00097
O20 0.00018 -0.00056 0.00105
O21 0.00146 -0.00051 -0.00044
O22 0.00027 -0.00024 0.00242
O23 0.00059 -0.00072 -0.00086
O24 -0.00037 -0.00026 0.00005
O25 0.00098 -0.00066 -0.00112
O26 0.00036 0.00091 0.00146
O27 0.00003 -0.00127 -0.00217
O28 -0.00070 0.00021 -0.00280
O29 0.00048 0.00024 0.00086
O30 -0.00165 0.00094 0.00215
O31 -0.00001 -0.00074 0.00064
O32 -0.00028 -0.00008 -0.00020
P1 -0.07954 0.00998 0.02916
P2 -0.00114 0.00107 -0.00136
P3 -0.07900 0.00930 0.02942
P4 -0.00066 -0.00062 -0.00183
P5 0.00020 -0.00034 -0.00214
P6 0.00002 0.00192 -0.00047
P7 -0.00021 0.00082 -0.00173
P8 -0.00043 0.00126 -0.00088
Ca1 0.00038 0.00012 0.00202
Ca2 -0.00019 -0.00020 0.00260
Cu1 -0.00255 -0.00106 -0.01049
Cu2 0.27137 -0.10016 0.03005
Cu3 -0.00149 -0.00156 -0.00905
Cu4 0.00128 -0.00029 -0.00066
Cu5 0.00027 0.00004 -0.00048
Cu6 0.00016 0.00050 -0.00340
Cu7 -0.00019 -0.00012 -0.00075
Cu8 0.00011 -0.00049 -0.00025
Cu9 -0.00020 -0.00095 0.00306
Cu10 -0.00080 0.00234 0.00092

Cu2 moved by -0.00535 0.01401 -0.00004; energy -94211.178422
O1 -0.00008 0.00057 0.00120
O2 -0.00014 0.00066 -0.00060
O3 -0.00043 0.00057 0.00034
O4 -0.00279 0.01358 -0.00405
O5 0.01157 0.03421 0.01028
O6 -0.08022 0.07932 -0.00692
O7 -0.00011 -0.00117 -0.00216
O8 -0.00516 -0.01040 -0.00668
O9 0.00052 -0.00076 -0.00136
O10 -0.00598 -0.01038 -0.00717
O11 -0.00028 -0.00176 -0.00115
O12 0.00032 -0.00118 -0.00076
O13 0.00032 0.00014 0.00146
O14 0.01301 0.03463 0.01147
O15 -0.00303 0.01331 -0.00387
O16 -0.07413 0.07456 -0.00713
O17 -0.00007 -0.00031 -0.00087
O18 0.00018 -0.00001 -0.00013
O19 -0.00007 -0.00083 -0.00119
O20 0.00002 -0.00012 -0.00010
O21 0.00125 -0.00062 -0.00112
O22 0.00051 -0.00025 0.00116
O23 0.00050 -0.00084 -0.00151
O24 -0.00044 -0.00039 -0.00062
O25 0.00124 -0.00071 -0.00218
O26 0.00028 0.00078 0.00079
O27 -0.00025 -0.00138 -0.00293
O28 -0.00089 0.00061 -0.00390
O29 0.00030 -0.00070 -0.00031
O30 -0.00187 0.00082 0.00147
O31 -0.00016 -0.00031 -0.00050
O32 -0.00003 -0.00010 -0.00146
P1 -0.01864 0.00100 0.03833
P2 -0.00101 0.00256 0.00161
P3 -0.01715 0.00111 0.03798
P4 -0.00044 -0.00094 0.00013
P5 0.00018 -0.00059 -0.00012
P6 0.00023 0.00160 0.00147
P7 -0.00022 0.00057 0.00029
P8 -0.00026 0.00267 0.00207
Ca1 0.00028 -0.00066 0.00265
Ca2 -0.00027 -0.00096 0.00320
Cu1 -0.00477 0.00926 -0.01492
Cu2 0.18927 -0.24860 -0.03480
Cu3 -0.00250 0.00980 -0.01382
Cu4 0.00132 -0.00006 0.00020
Cu5 0.00041 0.00001 0.00094
Cu6 0.00031 0.00047 -0.00205
Cu7 -0.00005 0.00011 -0.00002
Cu8 0.00025 -0.00052 0.00117
Cu9 -0.00005 -0.00098 0.00441
Cu10 -0.00077 0.00257 0.00178

Cu2 moved by 0.00535 -0.01401 0.00004; energy -94211.178436
O1 0.00024 0.00072 0.00216
O2 -0.00046 0.00057 0.00115
O3 -0.00028 0.00077 0.00119
O4 -0.00070 -0.01110 0.00451
O5 -0.01267 -0.03213 -0.01070
O6 0.07252 -0.07267 0.00916
O7 0.00001 -0.00005 0.00043
O8 0.00521 0.00943 0.00710
O9 0.00002 -0.00013 -0.00009
O10 0.00523 0.01066 0.00714
O11 -0.00029 -0.00081 0.00005
O12 -0.00053 0.00014 -0.00086
O13 0.00054 -0.00043 0.00290
O14 -0.01300 -0.03138 -0.00975
O15 -0.00062 -0.01081 0.00430
O16 0.08008 -0.07765 0.00532
O17 -0.00007 0.00060 0.00034
O18 -0.00030 0.00063 0.00126
O19 0.00003 0.00022 0.00137
O20 0.00021 -0.00065 0.00130
O21 0.00151 -0.00048 -0.00029
O22 0.00021 -0.00023 0.00272
O23 0.00066 -0.00062 -0.00066
O24 -0.00035 -0.00022 0.00021
O25 0.00092 -0.00079 -0.00044
O26 0.00038 0.00095 0.00162
O27 0.00007 -0.00123 -0.00196
O28 -0.00068 0.00004 -0.00245
O29 -0.00067 0.00062 -0.00011
O30 -0.00161 0.00097 0.00230
O31 0.00002 -0.00084 0.00090
O32 -0.00033 -0.00007 0.00010
P1 0.02314 -0.00791 -0.03902
P2 -0.00017 -0.00133 -0.00111
P3 0.02273 -0.00649 -0.03763
P4 -0.00059 -0.00058 -0.00250
P5 0.00020 -0.00030 -0.00261
P6 0.00009 0.00195 -0.00119
P7 -0.00021 0.00086 -0.00220
P8 0.00055 -0.00099 -0.00082
Ca1 0.00042 0.00000 -0.00173
Ca2 -0.00016 -0.00027 -0.00104
Cu1 0.00484 -0.00834 0.01406
Cu2 -0.19164 0.24665 0.03274
Cu3 0.00548 -0.00827 0.01613
Cu4 0.00105 -0.00031 -0.00086
Cu5 0.00027 0.00006 -0.00069
Cu6 0.00012 0.00051 -0.00373
Cu7 -0.00022 -0.00017 -0.00092
Cu8 0.00009 -0.00048 -0.00052
Cu9 -0.00024 -0.00094 0.00273
Cu10 -0.00104 0.00232 0.00070

Cu2 moved by -0.00023 -0.00091 0.01497; energy -94211.179893
O1 -0.00067 0.00031 -0.00052
O2 0.00035 0.00071 -0.00365
O3 -0.00062 0.00026 -0.00127
O4 0.00425 -0.00388 0.00482
O5 0.00718 0.01546 0.03435
O6 -0.00130 -0.00857 0.04463
O7 -0.00043 -0.00203 -0.00413
O8 -0.00391 -0.00037 0.00456
O9 0.00124 -0.00090 -0.00488
O10 -0.00431 -0.00005 0.00435
O11 -0.00112 -0.00224 -0.00282
O12 -0.00050 0.00056 -0.00402
O13 -0.00009 0.00114 -0.00125
O14 0.00808 0.01686 0.03501
O15 0.00409 -0.00326 0.00460
O16 -0.00436 -0.00651 0.04359
O17 -0.00090 -0.00079 -0.00250
O18 0.00089 -0.00013 -0.00356
O19 -0.00039 -0.00166 -0.00311
O20 -0.00037 0.00094 -0.00289
O21 0.00073 -0.00090 -0.00275
O22 0.00109 -0.00029 -0.00190
O23 0.00033 -0.00113 -0.00311
O24 -0.00063 -0.00072 -0.00224
O25 0.00172 -0.00066 -0.00518
O26 0.00010 0.00045 -0.00082
O27 -0.00083 -0.00163 -0.00462
O28 -0.00131 0.00159 -0.00659
O29 -0.00053 0.00102 -0.00346
O30 -0.00239 0.00054 -0.00016
O31 -0.00055 0.00075 -0.00327
O32 0.00055 -0.00014 -0.00452
P1 0.00994 0.01737 -0.03294
P2 -0.00061 0.00195 0.00698
P3 0.01073 0.01766 -0.03161
P4 -0.00021 -0.00166 0.00497
P5 0.00016 -0.00121 0.00478
P6 0.00047 0.00087 0.00623
P7 -0.00025 -0.00004 0.00519
P8 0.00021 0.00205 0.00732
Ca1 -0.00002 0.00043 0.00754
Ca2 -0.00056 0.00015 0.00797
Cu1 0.00142 -0.00438 -0.00461
Cu2 -0.03377 -0.03689 -0.10597
Cu3 0.00358 -0.00421 -0.00413
Cu4 0.00149 0.00057 0.00220
Cu5 0.00077 -0.00007 0.00439
Cu6 0.00068 0.00042 0.00122
Cu7 0.00027 0.00066 0.00176
Cu8 0.00060 -0.00060 0.00459
Cu9 0.00032 -0.00103 0.00768
Cu10 -0.00061 0.00320 0.00374

Cu2 moved by 0.00023 0.00091 -0.01497; energy -94211.179922
O1 0.00082 0.00098 0.00388
O2 -0.00094 0.00052 0.00420
O3 -0.00009 0.00108 0.00281
O4 -0.00764 0.00614 -0.00408
O5 -0.00790 -0.01351 -0.03428
O6 0.00139 0.00921 -0.04163
O7 0.00033 0.00078 0.00237
O8 0.00405 -0.00060 -0.00432
O9 -0.00071 0.00001 0.00343
O10 0.00344 0.00030 -0.00424
O11 0.00054 -0.00033 0.00173
O12 0.00030 -0.00161 0.00243
O13 0.00095 -0.00143 0.00562
O14 -0.00849 -0.01349 -0.03384
O15 -0.00784 0.00599 -0.00446
O16 0.00250 0.00945 -0.04614
O17 0.00076 0.00109 0.00196
O18 -0.00101 0.00076 0.00469
O19 0.00035 0.00107 0.00331
O20 0.00060 -0.00172 0.00409
O21 0.00203 -0.00020 0.00135
O22 -0.00038 -0.00019 0.00579
O23 0.00083 -0.00033 0.00093
O24 -0.00016 0.00011 0.00183
O25 0.00044 -0.00084 0.00257
O26 0.00057 0.00128 0.00324
O27 0.00065 -0.00098 -0.00026
O28 -0.00026 -0.00094 0.00024
O29 0.00015 -0.00109 0.00304
O30 -0.00108 0.00125 0.00394
O31 0.00041 -0.00190 0.00367
O32 -0.00092 -0.00003 0.00316
P1 -0.00443 -0.02413 0.03125
P2 -0.00058 -0.00067 -0.00651
P3 -0.00612 -0.02319 0.03305
P4 -0.00083 0.00014 -0.00734
P5 0.00023 0.00032 -0.00751
P6 -0.00015 0.00268 -0.00595
P7 -0.00018 0.00147 -0.00710
P8 0.00008 -0.00042 -0.00607
Ca1 0.00071 -0.00108 -0.00659
Ca2 0.00015 -0.00140 -0.00585
Cu1 -0.00122 0.00538 0.00404
Cu2 0.03139 0.03497 0.10384
Cu3 -0.00070 0.00567 0.00619
Cu4 0.00087 -0.00094 -0.00287
Cu5 -0.00009 0.00014 -0.00415
Cu6 -0.00025 0.00056 -0.00701
Cu7 -0.00054 -0.00072 -0.00270
Cu8 -0.00027 -0.00041 -0.00394
Cu9 -0.00061 -0.00089 -0.00054
Cu10 -0.00121 0.00169 -0.00127

Cu3 moved by 0.01500 0.00002 0.00002; energy -94211.179582
O1 -0.00004 0.00063 0.00154
O2 -0.00044 0.00065 0.00040
O3 -0.00014 0.00078 0.00064
O4 0.04321 0.03453 0.00228
O5 0.00172 0.00071 0.00119
O6 -0.00201 -0.00739 -0.00029
O7 -0.00022 0.00243 -0.00066
O8 0.00021 -0.00110 -0.00117
O9 -0.00008 0.00187 -0.00629
O10 0.04517 0.01112 -0.01519
O11 -0.00079 -0.00224 0.00144
O12 0.01130 0.00318 0.01134
O13 0.00028 -0.00020 0.00182
O14 -0.01075 0.00268 0.00055
O15 -0.00185 0.00309 -0.00293
O16 0.02060 -0.00494 0.01766
O17 -0.00019 0.00002 -0.00074
O18 0.00012 0.00030 -0.00027
O19 -0.00007 -0.00035 -0.00031
O20 0.00002 -0.00013 -0.00009
O21 0.00123 -0.00059 -0.00109
O22 0.00050 -0.00026 0.00119
O23 0.00054 -0.00080 -0.00148
O24 -0.00043 -0.00036 -0.00056
O25 0.00120 -0.00074 -0.00206
O26 0.00029 0.00079 0.00081
O27 -0.00023 -0.00136 -0.00286
O28 -0.00089 0.00057 -0.00384
O29 -0.00032 0.00039 -0.00109
O30 -0.00186 0.00083 0.00149
O31 -0.00024 -0.00024 -0.00064
O32 -0.00004 -0.00007 -0.00146
P1 0.02925 0.04577 0.01552
P2 0.00874 -0.00666 0.00789
P3 -0.00245 0.00006 -0.00058
P4 -0.00037 -0.00086 -0.00099
P5 0.00019 -0.00060 -0.00016
P6 0.00021 0.00160 0.00132
P7 -0.00020 0.00038 0.00025
P8 0.00019 0.00065 0.00193
Ca1 0.00237 0.00913 -0.00025
Ca2 -0.00017 -0.00056 0.00212
Cu1 0.00028 -0.00031 0.00011
Cu2 0.00181 -0.00410 0.00084
Cu3 -0.14582 -0.08971 -0.03344
Cu4 0.00000 -0.00037 -0.00059
Cu5 0.00057 -0.00001 0.00160
Cu6 0.00031 0.00053 -0.00217
Cu7 -0.00007 0.00011 -0.00003
Cu8 0.00026 -0.00052 0.00117
Cu9 -0.00005 -0.00097 0.00438
Cu10 -0.00085 0.00261 0.00173

Cu3 moved by -0.01500 -0.00002 -0.00002; energy -94211.179513
O1 0.00019 0.00065 0.00181
O2 -0.00015 0.00058 0.00014
O3 -0.00057 0.00056 0.00089
O4 -0.04567 -0.02881 -0.00181
O5 -0.00156 0.00222 -0.00063
O6 0.00193 0.00825 0.00321
O7 0.00013 -0.00372 -0.00110
O8 0.00003 0.00013 0.00152
O9 0.00059 -0.00280 0.00488
O10 -0.05215 -0.01497 0.01577
O11 0.00028 -0.00036 -0.00258
O12 -0.01157 -0.00420 -0.01282
O13 0.00058 -0.00008 0.00255
O14 0.00939 -0.00023 0.00022
O15 -0.00178 -0.00048 0.00321
O16 -0.02199 0.00779 -0.02023
O17 0.00006 0.00026 0.00020
O18 -0.00023 0.00033 0.00141
O19 0.00002 -0.00025 0.00050
O20 0.00021 -0.00065 0.00128
O21 0.00153 -0.00051 -0.00031
O22 0.00022 -0.00023 0.00269
O23 0.00062 -0.00066 -0.00069
O24 -0.00036 -0.00026 0.00015
O25 0.00096 -0.00076 -0.00056
O26 0.00038 0.00094 0.00160
O27 0.00005 -0.00124 -0.00203
O28 -0.00068 0.00008 -0.00251
O29 -0.00005 -0.00046 0.00069
O30 -0.00161 0.00097 0.00229
O31 0.00010 -0.00091 0.00104
O32 -0.00033 -0.00010 0.00010
P1 -0.02386 -0.05337 -0.01645
P2 -0.01001 0.00809 -0.00734
P3 0.00672 -0.00530 0.00130
P4 -0.00066 -0.00066 -0.00138
P5 0.00020 -0.00029 -0.00257
P6 0.00010 0.00196 -0.00104
P7 -0.00023 0.00105 -0.00215
P8 0.00010 0.00102 -0.00068
Ca1 -0.00172 -0.00980 0.00127
Ca2 -0.00026 -0.00068 0.00005
Cu1 -0.00007 0.00122 -0.00089
Cu2 -0.00409 0.00219 -0.00312
Cu3 0.15392 0.09227 0.03507
Cu4 0.00237 0.00001 -0.00007
Cu5 0.00010 0.00007 -0.00136
Cu6 0.00011 0.00045 -0.00361
Cu7 -0.00021 -0.00017 -0.00091
Cu8 0.00008 -0.00048 -0.00052
Cu9 -0.00024 -0.00095 0.00276
Cu10 -0.00096 0.00227 0.00075

Cu3 moved by -0.00535 0.01401 -0.00004; energy -94211.179947
O1 0.00029 0.00069 0.00218
O2 -0.00029 0.00105 0.00065
O3 -0.00033 0.00075 0.00117
O4 0.02111 0.02656 0.00295
O5 -0.00204 0.00221 0.00099
O6 0.00326 -0.00507 0.00247
O7 0.00095 -0.00503 0.00054
O8 -0.00088 0.00157 0.00475
O9 0.00011 -0.00135 0.00033
O10 0.01912 0.00895 -0.00504
O11 -0.00039 -0.00142 -0.00056
O12 -0.00130 0.01481 0.00198
O13 0.00057 -0.00034 0.00279
O14 0.01008 -0.01795 -0.00348
O15 -0.00179 -0.00094 0.00060
O16 -0.01347 0.01097 -0.01436
O17 0.00001 0.00027 0.00031
O18 -0.00026 0.00036 0.00140
O19 0.00000 -0.00025 0.00058
O20 0.00022 -0.00066 0.00132
O21 0.00151 -0.00048 -0.00028
O22 0.00021 -0.00023 0.00273
O23 0.00063 -0.00065 -0.00067
O24 -0.00035 -0.00022 0.00021
O25 0.00095 -0.00075 -0.00054
O26 0.00038 0.00095 0.00163
O27 0.00006 -0.00124 -0.00200
O28 -0.00068 0.00007 -0.00248
O29 -0.00006 -0.00014 0.00057
O30 -0.00160 0.00097 0.00231
O31 0.00003 -0.00083 0.00093
O32 -0.00034 -0.00008 0.00011
P1 -0.01352 0.05853 -0.01083
P2 -0.00565 0.00704 -0.01408
P3 0.01097 -0.00102 -0.00698
P4 -0.00072 -0.00057 -0.00232
P5 0.00020 -0.00029 -0.00263
P6 0.00009 0.00197 -0.00110
P7 -0.00021 0.00088 -0.00223
P8 0.00026 0.00090 -0.00079
Ca1 0.00431 0.00625 0.00935
Ca2 -0.00022 -0.00039 0.00007
Cu1 -0.00072 -0.00067 0.00038
Cu2 -0.00023 0.00990 -0.00588
Cu3 -0.03084 -0.11594 0.03633
Cu4 0.00152 -0.00024 -0.00078
Cu5 0.00025 -0.00005 -0.00080
Cu6 0.00012 0.00050 -0.00373
Cu7 -0.00022 -0.00017 -0.00093
Cu8 0.00008 -0.00048 -0.00055
Cu9 -0.00024 -0.00095 0.00272
Cu10 -0.00098 0.00225 0.00071

Cu3 moved by 0.00535 -0.01401 0.00004; energy -94211.179951
O1 -0.00014 0.00059 0.00118
O2 -0.00030 0.00019 -0.00010
O3 -0.00038 0.00059 0.00037
O4 -0.02289 -0.02175 -0.00276
O5 0.00219 0.00070 -0.00045
O6 -0.00337 0.00587 0.00030
O7 -0.00106 0.00367 -0.00240
O8 0.00112 -0.00254 -0.00434
O9 0.00041 0.00039 -0.00169
O10 -0.02031 -0.00809 0.00495
O11 -0.00018 -0.00122 -0.00053
O12 0.00098 -0.01593 -0.00401
O13 0.00029 0.00006 0.00158
O14 -0.01143 0.02006 0.00414
O15 -0.00185 0.00357 -0.00035
O16 0.01178 -0.00829 0.01146
O17 -0.00015 0.00002 -0.00084
O18 0.00014 0.00027 -0.00025
O19 -0.00005 -0.00036 -0.00038
O20 0.00002 -0.00012 -0.00011
O21 0.00124 -0.00062 -0.00112
O22 0.00051 -0.00025 0.00116
O23 0.00053 -0.00081 -0.00150
O24 -0.00044 -0.00039 -0.00062
O25 0.00121 -0.00075 -0.00207
O26 0.00029 0.00078 0.00079
O27 -0.00024 -0.00137 -0.00287
O28 -0.00089 0.00058 -0.00386
O29 -0.00030 0.00007 -0.00096
O30 -0.00187 0.00083 0.00147
O31 -0.00017 -0.00032 -0.00052
O32 -0.00003 -0.00009 -0.00147
P1 0.02018 -0.06518 0.01019
P2 0.00440 -0.00531 0.01458
P3 -0.00660 -0.00407 0.00773
P4 -0.00031 -0.00094 -0.00005
P5 0.00019 -0.00060 -0.00012
P6 0.00022 0.00159 0.00136
P7 -0.00022 0.00055 0.00030
P8 0.00003 0.00078 0.00201
Ca1 -0.00360 -0.00693 -0.00832
Ca2 -0.00021 -0.00084 0.00207
Cu1 0.00093 0.00158 -0.00116
Cu2 -0.00229 -0.01207 0.00350
Cu3 0.03169 0.11441 -0.03272
Cu4 0.00085 -0.00014 0.00011
Cu5 0.00043 0.00012 0.00102
Cu6 0.00030 0.00048 -0.00206
Cu7 -0.00006 0.00011 -0.00001
Cu8 0.00026 -0.00052 0.00119
Cu9 -0.00005 -0.00097 0.00440
Cu10 -0.00083 0.00263 0.00176

Cu3 moved by -0.00023 -0.00091 0.01497; energy -94211.178847
O1 -0.00145 0.00001 -0.00239
O2 0.00075 -0.00052 -0.00491
O3 -0.00070 0.00016 -0.00311
O4 -0.00065 -0.00933 0.03481
O5 0.00497 0.00097 -0.00524
O6 -0.00489 -0.00089 0.01883
O7 -0.00168 0.00872 0.00039
O8 -0.00065 -0.00462 -0.01023
O9 0.00228 0.00259 -0.01379
O10 -0.00893 0.00163 0.03901
O11 -0.00678 0.00371 -0.00522
O12 0.01273 0.00646 0.08928
O13 -0.00070 0.00199 -0.00421
O14 0.01127 0.00773 0.01794
O15 0.00002 0.00942 -0.01111
O16 0.01660 -0.00958 0.06945
O17 -0.00147 -0.00116 -0.00502
O18 0.00178 -0.00005 -0.00784
O19 -0.00037 -0.00117 -0.00496
O20 -0.00087 0.00226 -0.00637
O21 0.00006 -0.00123 -0.00478
O22 0.00182 -0.00034 -0.00573
O23 0.00013 -0.00148 -0.00510
O24 -0.00085 -0.00111 -0.00424
O25 0.00230 -0.00068 -0.00883
O26 -0.00014 0.00005 -0.00284
O27 -0.00155 -0.00193 -0.00670
O28 -0.00183 0.00279 -0.00993
O29 -0.00159 0.00241 -0.00850
O30 -0.00304 0.00020 -0.00220
O31 -0.00109 0.00213 -0.00686
O32 0.00129 -0.00017 -0.00838
P1 -0.00856 -0.01634 -0.04228
P2 0.01028 -0.02682 0.02961
P3 -0.01273 -0.00452 0.04072
P4 0.00066 -0.00274 0.00988
P5 0.00012 -0.00200 0.01090
P6 0.00077 -0.00007 0.01212
P7 -0.00027 -0.00094 0.01132
P8 0.00046 0.00004 0.01439
Ca1 0.00255 0.00729 -0.01445
Ca2 0.00017 -0.00082 0.01135
Cu1 0.00073 0.00153 0.00403
Cu2 0.00878 -0.01363 -0.00654
Cu3 -0.02465 0.03385 -0.24351
Cu4 0.00025 0.00238 0.00584
Cu5 0.00140 -0.00029 0.00929
Cu6 0.00111 0.00038 0.00526
Cu7 0.00066 0.00136 0.00399
Cu8 0.00105 -0.00068 0.00887
Cu9 0.00078 -0.00109 0.01177
Cu10 -0.00035 0.00413 0.00622

Cu3 moved by 0.00023 0.00091 -0.01497; energy -94211.178820
O1 0.00160 0.00128 0.00573
O2 -0.00133 0.00175 0.00545
O3 -0.00001 0.00118 0.00464
O4 -0.00314 0.01144 -0.03431
O5 -0.00495 0.00193 0.00581
O6 0.00488 0.00169 -0.01623
O7 0.00154 -0.00982 -0.00211
O8 0.00088 0.00368 0.01065
O9 -0.00177 -0.00349 0.01233
O10 0.00780 -0.00119 -0.03920
O11 0.00620 -0.00625 0.00410
O12 -0.01065 -0.00732 -0.08188
O13 0.00156 -0.00226 0.00855
O14 -0.01261 -0.00545 -0.01736
O15 -0.00368 -0.00689 0.01143
O16 -0.02028 0.01438 -0.08001
O17 0.00132 0.00144 0.00447
O18 -0.00188 0.00067 0.00896
O19 0.00033 0.00056 0.00515
O20 0.00110 -0.00304 0.00756
O21 0.00269 0.00013 0.00337
O22 -0.00111 -0.00014 0.00959
O23 0.00103 0.00001 0.00291
O24 0.00006 0.00049 0.00382
O25 -0.00014 -0.00082 0.00619
O26 0.00080 0.00168 0.00525
O27 0.00136 -0.00068 0.00180
O28 0.00026 -0.00214 0.00357
O29 0.00122 -0.00247 0.00808
O30 -0.00044 0.00160 0.00596
O31 0.00095 -0.00326 0.00724
O32 -0.00165 0.00000 0.00700
P1 0.01421 0.00950 0.04207
P2 -0.01129 0.02796 -0.02864
P3 0.01728 -0.00056 -0.04065
P4 -0.00168 0.00122 -0.01222
P5 0.00026 0.00111 -0.01360
P6 -0.00045 0.00362 -0.01181
P7 -0.00016 0.00237 -0.01320
P8 -0.00018 0.00163 -0.01311
Ca1 -0.00184 -0.00789 0.01516
Ca2 -0.00060 -0.00042 -0.00917
Cu1 -0.00053 -0.00064 -0.00474
Cu2 -0.01120 0.01181 0.00448
Cu3 0.02766 -0.03480 0.24486
Cu4 0.00211 -0.00274 -0.00647
Cu5 -0.00072 0.00034 -0.00901
Cu6 -0.00068 0.00060 -0.01102
Cu7 -0.00093 -0.00141 -0.00492
Cu8 -0.00071 -0.00031 -0.00821
Cu9 -0.00107 -0.00083 -0.00462
Cu10 -0.00146 0.00076 -0.00374

Cu4 moved by 0.01500 0.00002 0.00002; energy -94211.178648
O1 0.01852 0.02439 0.02310
O2 0.06587 -0.04350 0.01467
O3 -0.00319 0.00455 0.00818
O4 -0.00223 0.00054 -0.00086
O5 -0.00005 0.00141 0.00002
O6 0.00015 0.00032 0.00062
O7 -0.00733 -0.00098 0.00495
O8 0.00005 -0.00050 -0.00008
O9 0.04841 -0.04203 0.00915
O10 -0.00010 0.00027 -0.00170
O11 0.01945 0.02132 0.02051
O12 -0.00799 -0.00170 0.00460
O13 -0.00843 -0.00352 0.00888
O14 -0.00096 0.00122 0.00026
O15 -0.00187 0.00132 -0.00017
O16 -0.00075 0.00134 -0.00142
O17 -0.00016 0.00008 -0.00054
O18 0.00005 0.00030 0.00007
O19 -0.00004 -0.00034 -0.00019
O20 0.00003 -0.00028 0.00025
O21 0.00098 -0.00031 -0.00081
O22 0.00050 -0.00035 0.00174
O23 0.00056 -0.00077 -0.00132
O24 0.00013 0.00023 -0.00101
O25 0.00115 -0.00074 -0.00175
O26 0.00032 0.00086 0.00099
O27 -0.00018 -0.00134 -0.00269
O28 -0.00085 0.00047 -0.00358
O29 -0.00029 0.00013 -0.00072
O30 -0.00184 0.00086 0.00165
O31 -0.00035 -0.00077 -0.00163
O32 -0.00007 0.00002 -0.00151
P1 0.00342 -0.00323 0.00095
P2 0.06951 0.00361 -0.02219
P3 0.00246 -0.00260 0.00090
P4 0.07468 -0.00478 -0.03135
P5 0.00036 -0.00058 -0.00079
P6 0.00020 0.00165 0.00084
P7 0.00017 -0.00064 0.00089
P8 0.00018 0.00075 0.00144
Ca1 0.00396 -0.00080 0.00864
Ca2 -0.00019 -0.00062 0.00165
Cu1 0.00016 0.00040 0.00020
Cu2 -0.00128 -0.00086 -0.00074
Cu3 0.00024 0.00069 0.00014
Cu4 -0.27076 0.04130 -0.05317
Cu5 -0.00068 0.00098 0.01076
Cu6 -0.00093 0.00107 -0.00418
Cu7 -0.00026 0.00009 -0.00015
Cu8 0.00021 -0.00051 0.00082
Cu9 -0.00007 -0.00096 0.00413
Cu10 -0.00088 0.00254 0.00153

Cu4 moved by -0.01500 -0.00002 -0.00002; energy -94211.178599
O1 -0.01728 -0.02145 -0.01822
O2 -0.07330 0.04988 -0.01417
O3 0.00271 -0.00317 -0.00664
O4 -0.00124 0.00189 0.00141
O5 0.00015 0.00153 0.00051
O6 -0.00016 0.00047 0.00217
O7 0.00705 -0.00028 -0.00673
O8 0.00017 -0.00044 0.00049
O9 -0.04353 0.03695 -0.01080
O10 -0.00083 -0.00004 0.00165
O11 -0.02121 -0.02553 -0.02322
O12 0.00776 0.00071 -0.00616
O13 0.00930 0.00322 -0.00464
O14 -0.00026 0.00117 0.00049
O15 -0.00181 0.00121 0.00050
O16 -0.00101 0.00142 -0.00087
O17 0.00002 0.00021 0.00000
O18 -0.00016 0.00033 0.00106
O19 0.00000 -0.00026 0.00038
O20 0.00020 -0.00049 0.00094
O21 0.00178 -0.00080 -0.00059
O22 0.00022 -0.00014 0.00213
O23 0.00060 -0.00069 -0.00086
O24 -0.00093 -0.00085 0.00060
O25 0.00101 -0.00076 -0.00088
O26 0.00035 0.00087 0.00142
O27 0.00000 -0.00127 -0.00220
O28 -0.00072 0.00018 -0.00277
O29 -0.00008 -0.00020 0.00031
O30 -0.00163 0.00093 0.00212
O31 0.00022 -0.00036 0.00203
O32 -0.00030 -0.00019 0.00015
P1 0.00210 -0.00383 -0.00184
P2 -0.07029 -0.00318 0.02226
P3 0.00214 -0.00261 -0.00032
P4 -0.07625 0.00419 0.02942
P5 0.00003 -0.00031 -0.00192
P6 0.00012 0.00190 -0.00055
P7 -0.00061 0.00208 -0.00280
P8 0.00010 0.00092 -0.00018
Ca1 -0.00327 0.00025 -0.00778
Ca2 -0.00024 -0.00062 0.00052
Cu1 0.00005 0.00051 -0.00093
Cu2 -0.00108 -0.00108 -0.00139
Cu3 0.00262 0.00088 0.00202
Cu4 0.27581 -0.04272 0.05285
Cu5 0.00135 -0.00107 -0.01045
Cu6 0.00138 -0.00010 -0.00156
Cu7 -0.00001 -0.00015 -0.00078
Cu8 0.00013 -0.00049 -0.00016
Cu9 -0.00022 -0.00096 0.00301
Cu10 -0.00093 0.00235 0.00095

Cu4 moved by -0.00535 0.01401 -0.00004; energy -94211.178619
O1 0.01990 0.04702 0.02402
O2 -0.08307 0.06556 -0.00207
O3 -0.00644 -0.01410 -0.00478
O4 -0.00143 0.00192 0.00031
O5 -0.00011 0.00135 -0.00032
O6 0.00019 0.00030 0.00019
O7 -0.00355 -0.01767 -0.00335
O8 -0.00002 -0.00061 -0.00065
O9 -0.05402 0.05117 -0.00129
O10 -0.00074 -0.00083 -0.00113
O11 0.01907 0.04275 0.02355
O12 -0.00186 0.00369 -0.00856
O13 -0.00088 0.01009 -0.00507
O14 -0.00086 0.00087 -0.00012
O15 -0.00183 0.00151 -0.00078
O16 -0.00060 0.00148 -0.00246
O17 -0.00031 -0.00004 -0.00099
O18 0.00023 0.00027 -0.00076
O19 -0.00007 -0.00041 -0.00067
O20 -0.00003 0.00007 -0.00054
O21 0.00128 -0.00109 -0.00131
O22 0.00065 -0.00020 0.00057
O23 0.00051 -0.00085 -0.00171
O24 -0.00048 -0.00054 -0.00175
O25 0.00127 -0.00074 -0.00247
O26 0.00024 0.00070 0.00056
O27 -0.00031 -0.00140 -0.00310
O28 -0.00094 0.00071 -0.00422
O29 -0.00047 0.00040 -0.00157
O30 -0.00194 0.00078 0.00122
O31 0.00039 -0.00137 0.00023
O32 0.00005 -0.00041 -0.00164
P1 0.00301 -0.00266 0.00114
P2 -0.00922 0.01907 0.03133
P3 0.00219 -0.00262 0.00223
P4 -0.01178 0.00848 0.03512
P5 0.00012 -0.00066 0.00065
P6 0.00025 0.00150 0.00200
P7 -0.00025 0.00287 0.00148
P8 0.00024 0.00060 0.00278
Ca1 -0.00405 0.01038 -0.01002
Ca2 -0.00015 -0.00062 0.00260
Cu1 0.00024 0.00036 0.00098
Cu2 -0.00105 -0.00084 -0.00047
Cu3 0.00167 0.00070 0.00379
Cu4 0.13900 -0.23964 -0.06627
Cu5 -0.00409 0.01133 -0.01459
Cu6 0.00050 0.00007 -0.00074
Cu7 0.00008 0.00012 0.00018
Cu8 0.00031 -0.00053 0.00167
Cu9 -0.00003 -0.00100 0.00478
Cu10 -0.00083 0.00271 0.00201

Cu4 moved by 0.00535 -0.01401 0.00004; energy -94211.178636
O1 -0.01810 -0.04443 -0.01910
O2 0.07526 -0.06043 0.00270
O3 0.00596 0.01552 0.00631
O4 -0.00204 0.00051 0.00025
O5 0.00021 0.00159 0.00086
O6 -0.00021 0.00049 0.00261
O7 0.00323 0.01632 0.00154
O8 0.00024 -0.00032 0.00107
O9 0.06079 -0.05660 -0.00054
O10 -0.00019 0.00106 0.00109
O11 -0.02119 -0.04629 -0.02611
O12 0.00165 -0.00479 0.00700
O13 0.00173 -0.01032 0.00940
O14 -0.00036 0.00152 0.00088
O15 -0.00184 0.00102 0.00112
O16 -0.00116 0.00128 0.00017
O17 0.00017 0.00033 0.00045
O18 -0.00034 0.00035 0.00190
O19 0.00003 -0.00019 0.00086
O20 0.00026 -0.00084 0.00173
O21 0.00148 -0.00001 -0.00010
O22 0.00007 -0.00029 0.00332
O23 0.00065 -0.00061 -0.00046
O24 -0.00032 -0.00007 0.00135
O25 0.00089 -0.00076 -0.00015
O26 0.00042 0.00102 0.00185
O27 0.00014 -0.00120 -0.00178
O28 -0.00063 -0.00006 -0.00213
O29 0.00010 -0.00047 0.00118
O30 -0.00153 0.00102 0.00255
O31 -0.00053 0.00024 0.00018
O32 -0.00042 0.00024 0.00028
P1 0.00252 -0.00440 -0.00204
P2 0.00885 -0.01795 -0.03095
P3 0.00240 -0.00259 -0.00166
P4 0.00984 -0.00995 -0.03742
P5 0.00027 -0.00023 -0.00337
P6 0.00006 0.00205 -0.00172
P7 -0.00019 -0.00146 -0.00340
P8 0.00004 0.00107 -0.00154
Ca1 0.00463 -0.01106 0.01080
Ca2 -0.00028 -0.00062 -0.00044
Cu1 -0.00003 0.00055 -0.00172
Cu2 -0.00132 -0.00110 -0.00167
Cu3 0.00119 0.00086 -0.00163
Cu4 -0.13571 0.23971 0.06583
Cu5 0.00492 -0.01128 0.01503
Cu6 -0.00007 0.00092 -0.00504
Cu7 -0.00036 -0.00017 -0.00111
Cu8 0.00003 -0.00047 -0.00102
Cu9 -0.00025 -0.00092 0.00236
Cu10 -0.00098 0.00218 0.00046

Cu4 moved by -0.00023 -0.00091 0.01497; energy -94211.179700
O1 0.01716 0.03258 0.04646
O2 -0.00071 -0.00309 0.04102
O3 -0.00506 0.00323 0.00460
O4 -0.00176 0.00221 -0.00235
O5 -0.00062 0.00102 -0.00190
O6 0.00086 0.00042 -0.00288
O7 -0.00537 0.00444 0.00344
O8 -0.00039 -0.00093 -0.00277
O9 -0.00707 -0.00222 0.04192
O10 -0.00100 -0.00100 -0.00317
O11 0.01990 0.03457 0.04880
O12 0.00213 -0.00208 0.00175
O13 0.00313 -0.00129 0.00462
O14 -0.00136 0.00065 -0.00185
O15 -0.00185 0.00206 -0.00316
O16 -0.00001 0.00156 -0.00520
O17 -0.00093 -0.00050 -0.00282
O18 0.00095 0.00017 -0.00413
O19 -0.00021 -0.00070 -0.00262
O20 -0.00044 0.00110 -0.00328
O21 0.00058 -0.00156 -0.00293
O22 0.00133 -0.00025 -0.00225
O23 0.00034 -0.00113 -0.00329
O24 -0.00084 -0.00188 -0.00398
O25 0.00175 -0.00073 -0.00540
O26 0.00005 0.00040 -0.00102
O27 -0.00089 -0.00165 -0.00477
O28 -0.00136 0.00168 -0.00687
O29 -0.00118 0.00148 -0.00506
O30 -0.00248 0.00050 -0.00041
O31 -0.00022 -0.00015 -0.00145
O32 0.00068 -0.00073 -0.00484
P1 0.00289 -0.00301 0.00632
P2 0.01241 0.00448 -0.02637
P3 0.00238 -0.00265 0.00699
P4 0.00814 0.00984 -0.02216
P5 0.00021 -0.00130 0.00542
P6 0.00051 0.00077 0.00670
P7 0.00011 0.00353 0.00589
P8 0.00050 0.00001 0.00824
Ca1 0.00214 -0.00189 -0.00302
Ca2 0.00003 -0.00063 0.00643
Cu1 0.00057 0.00014 0.00449
Cu2 -0.00086 -0.00029 0.00146
Cu3 0.00121 0.00023 0.00705
Cu4 -0.04969 -0.07703 -0.13502
Cu5 0.00420 -0.00235 -0.00871
Cu6 -0.00057 -0.00045 0.00312
Cu7 0.00035 0.00069 0.00193
Cu8 0.00066 -0.00061 0.00504
Cu9 0.00032 -0.00107 0.00804
Cu10 -0.00063 0.00337 0.00397

Cu4 moved by 0.00023 0.00091 -0.01497; energy -94211.179708
O1 -0.01590 -0.02963 -0.04247
O2 0.00045 0.00411 -0.04038
O3 0.00444 -0.00176 -0.00292
O4 -0.00172 0.00024 0.00287
O5 0.00073 0.00191 0.00244
O6 -0.00087 0.00039 0.00566
O7 0.00518 -0.00586 -0.00537
O8 0.00064 0.00001 0.00317
O9 0.00747 0.00140 -0.04356
O10 0.00004 0.00124 0.00315
O11 -0.02196 -0.03910 -0.05076
O12 -0.00245 0.00113 -0.00358
O13 -0.00218 0.00089 -0.00008
O14 0.00015 0.00175 0.00260
O15 -0.00182 0.00045 0.00350
O16 -0.00176 0.00119 0.00294
O17 0.00079 0.00078 0.00228
O18 -0.00106 0.00045 0.00527
O19 0.00017 0.00009 0.00281
O20 0.00066 -0.00187 0.00448
O21 0.00216 0.00045 0.00154
O22 -0.00061 -0.00023 0.00613
O23 0.00083 -0.00032 0.00112
O24 0.00005 0.00126 0.00355
O25 0.00041 -0.00077 0.00278
O26 0.00061 0.00132 0.00343
O27 0.00071 -0.00096 -0.00011
O28 -0.00021 -0.00103 0.00053
O29 0.00081 -0.00155 0.00466
O30 -0.00099 0.00129 0.00418
O31 0.00010 -0.00102 0.00191
O32 -0.00104 0.00054 0.00348
P1 0.00263 -0.00406 -0.00721
P2 -0.01347 -0.00335 0.02764
P3 0.00221 -0.00257 -0.00644
P4 -0.00917 -0.01120 0.01908
P5 0.00019 0.00040 -0.00814
P6 -0.00019 0.00278 -0.00644
P7 -0.00053 -0.00201 -0.00781
P8 -0.00021 0.00166 -0.00701
Ca1 -0.00147 0.00131 0.00412
Ca2 -0.00045 -0.00060 -0.00428
Cu1 -0.00038 0.00077 -0.00522
Cu2 -0.00150 -0.00165 -0.00360
Cu3 0.00169 0.00133 -0.00490
Cu4 0.05211 0.07716 0.13470
Cu5 -0.00349 0.00232 0.00880
Cu6 0.00097 0.00143 -0.00887
Cu7 -0.00063 -0.00075 -0.00286
Cu8 -0.00033 -0.00040 -0.00440
Cu9 -0.00062 -0.00086 -0.00092
Cu10 -0.00118 0.00151 -0.00149

Cu5 moved by 0.01500 0.00002 0.00002; energy -94211.179759
O1 -0.01757 0.00016 0.00014
O2 -0.00366 -0.00881 -0.00395
O3 0.04724 0.00393 -0.01241
O4 -0.00170 0.00145 -0.00031
O5 -0.00006 0.00139 -0.00012
O6 0.00014 0.00042 0.00066
O7 0.00025 -0.00125 -0.00107
O8 0.00002 -0.00056 -0.00035
O9 0.02046 -0.00808 0.01689
O10 -0.00063 0.00001 -0.00045
O11 0.00080 -0.00259 -0.00063
O12 -0.00115 -0.00023 -0.00370
O13 0.01338 0.01205 0.01325
O14 -0.00073 0.00110 0.00000
O15 -0.00183 0.00142 -0.00045
O16 -0.00074 0.00143 -0.00197
O17 -0.00023 0.00003 -0.00074
O18 0.00012 0.00028 -0.00029
O19 -0.00005 -0.00037 -0.00040
O20 0.00000 -0.00037 0.00014
O21 0.00086 -0.00220 0.00128
O22 0.00016 -0.00022 0.00137
O23 0.00054 -0.00078 -0.00144
O24 0.00036 0.00352 0.00066
O25 0.00121 -0.00071 -0.00208
O26 0.00058 0.00090 0.00103
O27 -0.00026 -0.00134 -0.00286
O28 -0.00099 0.00062 -0.00402
O29 -0.00037 0.00024 -0.00109
O30 -0.00172 0.00082 0.00184
O31 0.01018 0.00248 0.01555
O32 -0.00019 0.00302 -0.00584
P1 0.00278 -0.00357 0.00072
P2 -0.00147 0.00497 -0.00244
P3 0.00226 -0.00261 0.00154
P4 0.04122 0.05974 0.01470
P5 -0.00010 -0.00032 -0.00088
P6 0.00024 0.00141 0.00133
P7 0.00644 -0.00970 0.00334
P8 0.00021 0.00068 0.00202
Ca1 0.00082 -0.00059 0.00152
Ca2 -0.00017 -0.00062 0.00206
Cu1 0.00019 0.00040 0.00051
Cu2 -0.00112 -0.00087 -0.00063
Cu3 0.00169 0.00079 0.00217
Cu4 0.00023 -0.00537 0.00311
Cu5 -0.12073 -0.06033 -0.04840
Cu6 0.00450 0.00726 0.00441
Cu7 -0.00116 -0.00034 -0.00153
Cu8 0.00028 -0.00046 0.00111
Cu9 0.00034 -0.00082 0.00493
Cu10 -0.00086 0.00262 0.00174

Cu5 moved by -0.01500 -0.00002 -0.00002; energy -94211.179709
O1 0.01752 0.00124 0.00330
O2 0.00303 0.01017 0.00473
O3 -0.05551 -0.00593 0.01472
O4 -0.00177 0.00099 0.00087
O5 0.00016 0.00155 0.00066
O6 -0.00016 0.00037 0.00213
O7 -0.00030 -0.00003 -0.00069
O8 0.00020 -0.00038 0.00076
O9 -0.01940 0.00723 -0.01873
O10 -0.00031 0.00022 0.00043
O11 -0.00128 0.00004 -0.00042
O12 0.00098 -0.00076 0.00191
O13 -0.01269 -0.01109 -0.00861
O14 -0.00049 0.00129 0.00075
O15 -0.00184 0.00111 0.00078
O16 -0.00103 0.00134 -0.00032
O17 0.00008 0.00026 0.00020
O18 -0.00023 0.00034 0.00142
O19 0.00001 -0.00023 0.00059
O20 0.00024 -0.00040 0.00106
O21 0.00199 0.00104 -0.00273
O22 0.00057 -0.00025 0.00252
O23 0.00062 -0.00068 -0.00074
O24 -0.00118 -0.00424 -0.00112
O25 0.00095 -0.00079 -0.00054
O26 0.00008 0.00083 0.00139
O27 0.00008 -0.00127 -0.00203
O28 -0.00057 0.00004 -0.00233
O29 0.00000 -0.00031 0.00069
O30 -0.00176 0.00097 0.00194
O31 -0.01028 -0.00378 -0.01480
O32 -0.00021 -0.00325 0.00452
P1 0.00274 -0.00349 -0.00163
P2 -0.00016 -0.00367 0.00307
P3 0.00233 -0.00260 -0.00097
P4 -0.04253 -0.06208 -0.01719
P5 0.00049 -0.00058 -0.00185
P6 0.00008 0.00214 -0.00104
P7 -0.00690 0.01147 -0.00516
P8 0.00008 0.00099 -0.00077
Ca1 -0.00012 -0.00006 -0.00070
Ca2 -0.00026 -0.00062 0.00010
Cu1 0.00002 0.00051 -0.00124
Cu2 -0.00125 -0.00107 -0.00151
Cu3 0.00121 0.00079 0.00001
Cu4 0.00222 0.00503 -0.00391
Cu5 0.12930 0.06297 0.04737
Cu6 -0.00414 -0.00629 -0.00998
Cu7 0.00090 0.00029 0.00060
Cu8 0.00005 -0.00054 -0.00046
Cu9 -0.00064 -0.00111 0.00220
Cu10 -0.00095 0.00227 0.00074

Cu5 moved by -0.00535 0.01401 -0.00004; energy -94211.180074
O1 0.01269 -0.00901 0.00483
O2 0.00360 -0.00446 0.00417
O3 0.02058 -0.00021 -0.00005
O4 -0.00178 0.00104 0.00065
O5 0.00012 0.00151 0.00050
O6 -0.00010 0.00038 0.00185
O7 -0.00227 0.00242 0.00017
O8 0.00016 -0.00042 0.00053
O9 -0.01248 0.01707 -0.02149
O10 -0.00041 0.00019 0.00025
O11 -0.00255 -0.00074 -0.00046
O12 -0.00078 -0.00216 0.00140
O13 0.01845 0.00978 0.01134
O14 -0.00053 0.00124 0.00062
O15 -0.00184 0.00118 0.00052
O16 -0.00097 0.00137 -0.00070
O17 0.00002 0.00021 0.00000
O18 -0.00017 0.00033 0.00106
O19 0.00000 -0.00026 0.00039
O20 0.00025 -0.00030 0.00067
O21 0.00210 -0.00237 -0.00146
O22 0.00115 0.00070 0.00197
O23 0.00060 -0.00071 -0.00087
O24 -0.00120 -0.00740 -0.00095
O25 0.00101 -0.00077 -0.00086
O26 0.00023 0.00081 0.00138
O27 0.00001 -0.00129 -0.00220
O28 -0.00067 0.00018 -0.00268
O29 -0.00008 -0.00020 0.00032
O30 -0.00158 0.00092 0.00208
O31 -0.00138 0.01491 -0.00578
O32 -0.00050 -0.00253 0.00178
P1 0.00277 -0.00350 -0.00116
P2 0.00853 -0.00244 -0.00313
P3 0.00230 -0.00260 -0.00044
P4 -0.03212 0.04971 -0.03166
P5 -0.00028 -0.00019 -0.00156
P6 0.00011 0.00199 -0.00057
P7 -0.00589 0.01920 -0.01602
P8 0.00010 0.00092 -0.00019
Ca1 -0.00018 -0.00087 0.00159
Ca2 -0.00024 -0.00062 0.00050
Cu1 0.00005 0.00049 -0.00088
Cu2 -0.00122 -0.00104 -0.00134
Cu3 0.00132 0.00069 0.00039
Cu4 0.00236 0.01322 -0.00316
Cu5 -0.01394 -0.09078 0.04300
Cu6 0.00493 -0.00615 0.01312
Cu7 0.00085 -0.00017 -0.00102
Cu8 0.00016 -0.00051 -0.00012
Cu9 -0.00038 -0.00114 0.00272
Cu10 -0.00093 0.00234 0.00094

Cu5 moved by 0.00535 -0.01401 0.00004; energy -94211.180081
O1 -0.01204 0.00917 -0.00190
O2 -0.00428 0.00565 -0.00359
O3 -0.02091 0.00224 0.00141
O4 -0.00168 0.00140 -0.00009
O5 -0.00002 0.00142 0.00004
O6 0.00008 0.00042 0.00095
O7 0.00218 -0.00370 -0.00187
O8 0.00006 -0.00052 -0.00011
O9 0.01323 -0.01816 0.01892
O10 -0.00054 0.00004 -0.00027
O11 0.00205 -0.00184 -0.00063
O12 0.00058 0.00115 -0.00320
O13 -0.01653 -0.00784 -0.00684
O14 -0.00068 0.00115 0.00014
O15 -0.00184 0.00135 -0.00018
O16 -0.00080 0.00140 -0.00159
O17 -0.00016 0.00007 -0.00054
O18 0.00005 0.00030 0.00007
O19 -0.00004 -0.00034 -0.00019
O20 -0.00001 -0.00047 0.00052
O21 0.00071 0.00115 0.00005
O22 -0.00042 -0.00118 0.00190
O23 0.00057 -0.00075 -0.00131
O24 0.00044 0.00669 0.00038
O25 0.00115 -0.00073 -0.00176
O26 0.00044 0.00091 0.00103
O27 -0.00018 -0.00132 -0.00268
O28 -0.00089 0.00047 -0.00366
O29 -0.00029 0.00012 -0.00071
O30 -0.00189 0.00087 0.00169
O31 0.00127 -0.01626 0.00621
O32 0.00012 0.00227 -0.00307
P1 0.00275 -0.00357 0.00024
P2 -0.00996 0.00394 0.00385
P3 0.00229 -0.00261 0.00100
P4 0.03227 -0.05050 0.02962
P5 0.00066 -0.00069 -0.00116
P6 0.00020 0.00157 0.00084
P7 0.00551 -0.01723 0.01435
P8 0.00019 0.00075 0.00143
Ca1 0.00089 0.00022 -0.00075
Ca2 -0.00019 -0.00062 0.00165
Cu1 0.00015 0.00042 0.00015
Cu2 -0.00115 -0.00090 -0.00080
Cu3 0.00157 0.00089 0.00179
Cu4 -0.00019 -0.01387 0.00223
Cu5 0.01160 0.08875 -0.04151
Cu6 -0.00457 0.00698 -0.01884
Cu7 -0.00111 0.00010 0.00006
Cu8 0.00018 -0.00049 0.00077
Cu9 0.00008 -0.00078 0.00441
Cu10 -0.00088 0.00255 0.00153

Cu5 moved by -0.00023 -0.00091 0.01497; energy -94211.178806
O1 0.01481 0.00681 0.02394
O2 -0.00444 0.00256 0.02227
O3 -0.00575 0.00027 0.03037
O4 -0.00154 0.00300 -0.00518
O5 -0.00110 0.00070 -0.00351
O6 0.00148 0.00057 -0.00586
O7 0.00201 -0.00567 -0.00780
O8 -0.00075 -0.00130 -0.00503
O9 0.01321 -0.01601 0.06299
O10 -0.00151 -0.00101 -0.00493
O11 0.00507 -0.00082 -0.00439
O12 -0.00027 0.00521 -0.01636
O13 0.01358 -0.00945 0.04291
O14 -0.00178 0.00035 -0.00349
O15 -0.00183 0.00270 -0.00566
O16 0.00048 0.00176 -0.00856
O17 -0.00156 -0.00098 -0.00473
O18 0.00170 0.00006 -0.00763
O19 -0.00035 -0.00099 -0.00466
O20 -0.00094 0.00177 -0.00564
O21 -0.00498 0.00503 -0.00377
O22 0.00085 -0.00157 -0.00387
O23 0.00018 -0.00140 -0.00494
O24 0.00183 0.00611 0.00217
O25 0.00225 -0.00068 -0.00850
O26 -0.00003 0.00031 -0.00261
O27 -0.00151 -0.00187 -0.00652
O28 -0.00186 0.00271 -0.00979
O29 -0.00193 0.00261 -0.00868
O30 -0.00318 0.00021 -0.00206
O31 0.01859 -0.00885 0.10772
O32 0.00173 0.00354 -0.01216
P1 0.00273 -0.00344 0.01125
P2 -0.01943 0.00240 0.03968
P3 0.00227 -0.00269 0.01214
P4 -0.01776 -0.00512 -0.05912
P5 0.00121 -0.00232 0.00963
P6 0.00077 -0.00014 0.01165
P7 0.00595 -0.03048 0.02140
P8 0.00077 -0.00060 0.01395
Ca1 0.00077 0.00163 0.00505
Ca2 0.00020 -0.00064 0.01047
Cu1 0.00091 -0.00007 0.00809
Cu2 -0.00059 0.00014 0.00328
Cu3 0.00290 0.00040 0.01023
Cu4 0.01171 -0.01260 -0.00956
Cu5 -0.04232 0.03383 -0.24856
Cu6 0.00706 0.02003 -0.00767
Cu7 -0.00117 0.00160 0.00542
Cu8 0.00094 -0.00065 0.00851
Cu9 0.00100 -0.00105 0.01207
Cu10 -0.00044 0.00408 0.00603

Cu5 moved by 0.00023 0.00091 -0.01497; energy -94211.178815
O1 -0.01489 -0.00552 -0.02070
O2 0.00384 -0.00136 -0.02191
O3 0.00521 0.00144 -0.02887
O4 -0.00192 -0.00055 0.00576
O5 0.00119 0.00224 0.00405
O6 -0.00149 0.00021 0.00867
O7 -0.00211 0.00445 0.00610
O8 0.00097 0.00036 0.00544
O9 -0.01396 0.01758 -0.07228
O10 0.00057 0.00125 0.00490
O11 -0.00572 -0.00180 0.00332
O12 0.00005 -0.00627 0.01471
O13 -0.01291 0.00911 -0.03870
O14 0.00057 0.00204 0.00425
O15 -0.00185 -0.00017 0.00599
O16 -0.00223 0.00101 0.00627
O17 0.00142 0.00127 0.00420
O18 -0.00183 0.00056 0.00877
O19 0.00031 0.00039 0.00485
O20 0.00117 -0.00254 0.00681
O21 0.00772 -0.00611 0.00236
O22 -0.00011 0.00108 0.00777
O23 0.00098 -0.00006 0.00277
O24 -0.00261 -0.00663 -0.00258
O25 -0.00009 -0.00082 0.00587
O26 0.00070 0.00141 0.00503
O27 0.00132 -0.00074 0.00164
O28 0.00030 -0.00205 0.00344
O29 0.00156 -0.00268 0.00827
O30 -0.00029 0.00157 0.00583
O31 -0.01597 0.00610 -0.09721
O32 -0.00212 -0.00373 0.01081
P1 0.00278 -0.00364 -0.01216
P2 0.01825 -0.00098 -0.03973
P3 0.00233 -0.00252 -0.01155
P4 0.01688 0.00376 0.05735
P5 -0.00080 0.00142 -0.01236
P6 -0.00044 0.00371 -0.01136
P7 -0.00624 0.03180 -0.02293
P8 -0.00048 0.00227 -0.01271
Ca1 -0.00008 -0.00231 -0.00415
Ca2 -0.00062 -0.00060 -0.00831
Cu1 -0.00070 0.00098 -0.00883
Cu2 -0.00178 -0.00208 -0.00541
Cu3 -0.00004 0.00117 -0.00807
Cu4 -0.00942 0.01233 0.00898
Cu5 0.04149 -0.03543 0.24637
Cu6 -0.00652 -0.01886 0.00193
Cu7 0.00088 -0.00165 -0.00631
Cu8 -0.00059 -0.00036 -0.00786
Cu9 -0.00130 -0.00088 -0.00492
Cu10 -0.00137 0.00081 -0.00357

Cu6 moved by 0.01500 0.00002 0.00002; energy -94211.179761
O1 -0.00055 -0.00099 0.00350
O2 0.00000 0.00443 -0.00462
O3 0.00047 0.00458 0.00164
O4 -0.00173 0.00136 -0.00040
O5 -0.00008 0.00138 -0.00015
O6 0.00015 0.00042 0.00060
O7 0.00006 -0.00067 -0.00127
O8 0.00001 -0.00056 -0.00036
O9 0.00026 -0.00047 -0.00173
O10 -0.00056 0.00005 -0.00060
O11 -0.00039 -0.00145 -0.00091
O12 -0.00031 -0.00029 -0.00173
O13 0.01155 0.00200 0.02126
O14 -0.00075 0.00111 -0.00004
O15 -0.00184 0.00142 -0.00046
O16 -0.00073 0.00142 -0.00193
O17 -0.00022 0.00002 -0.00075
O18 0.00010 0.00030 -0.00042
O19 -0.00005 -0.00039 -0.00042
O20 -0.00078 0.00084 -0.00305
O21 -0.01576 -0.00032 -0.00174
O22 0.02182 -0.01135 0.02344
O23 0.00042 -0.00088 -0.00135
O24 0.04893 0.00351 -0.01221
O25 0.00119 -0.00074 -0.00204
O26 0.00049 0.00038 0.00077
O27 -0.00023 -0.00140 -0.00285
O28 -0.00081 0.00077 -0.00373
O29 -0.00036 0.00026 -0.00114
O30 -0.00083 -0.00031 0.00213
O31 0.01257 0.00740 0.01074
O32 -0.00215 -0.00827 -0.00412
P1 0.00278 -0.00356 0.00086
P2 -0.00073 0.00074 0.00161
P3 0.00231 -0.00261 0.00156
P4 0.00582 -0.01198 0.00298
P5 -0.00199 0.00407 -0.00280
P6 0.00022 0.00169 0.00122
P7 0.03914 0.05896 0.01291
P8 0.00015 0.00070 0.00209
Ca1 0.00054 -0.00038 0.00164
Ca2 -0.00017 -0.00062 0.00208
Cu1 0.00020 0.00039 0.00055
Cu2 -0.00113 -0.00084 -0.00059
Cu3 0.00152 0.00073 0.00199
Cu4 0.00002 -0.00032 -0.00112
Cu5 0.00469 0.00681 0.00733
Cu6 -0.12291 -0.05202 -0.06006
Cu7 -0.00012 -0.00570 0.00395
Cu8 0.00065 -0.00057 0.00149
Cu9 -0.00008 -0.00167 0.00451
Cu10 -0.00083 0.00259 0.00171

Cu6 moved by -0.01500 -0.00002 -0.00002; energy -94211.179791
O1 0.00062 0.00232 -0.00010
O2 -0.00055 -0.00314 0.00513
O3 -0.00115 -0.00315 -0.00010
O4 -0.00173 0.00108 0.00096
O5 0.00018 0.00155 0.00068
O6 -0.00017 0.00037 0.00219
O7 -0.00016 -0.00055 -0.00048
O8 0.00021 -0.00037 0.00077
O9 0.00027 -0.00042 0.00026
O10 -0.00038 0.00019 0.00056
O11 -0.00019 -0.00112 -0.00018
O12 0.00008 -0.00077 0.00009
O13 -0.01070 -0.00221 -0.01720
O14 -0.00047 0.00128 0.00079
O15 -0.00183 0.00111 0.00080
O16 -0.00103 0.00135 -0.00036
O17 0.00008 0.00026 0.00021
O18 -0.00023 0.00032 0.00156
O19 0.00001 -0.00022 0.00061
O20 0.00096 -0.00170 0.00434
O21 0.01860 -0.00087 0.00026
O22 -0.02167 0.01088 -0.01937
O23 0.00075 -0.00058 -0.00082
O24 -0.04261 -0.00110 0.01119
O25 0.00097 -0.00075 -0.00059
O26 0.00016 0.00141 0.00169
O27 0.00005 -0.00120 -0.00203
O28 -0.00075 -0.00011 -0.00265
O29 0.00000 -0.00033 0.00074
O30 -0.00273 0.00210 0.00161
O31 -0.01261 -0.00973 -0.01060
O32 0.00182 0.00797 0.00253
P1 0.00274 -0.00351 -0.00175
P2 -0.00046 0.00050 -0.00108
P3 0.00228 -0.00260 -0.00098
P4 -0.00683 0.01016 -0.00541
P5 0.00280 -0.00500 -0.00008
P6 0.00011 0.00185 -0.00094
P7 -0.03928 -0.05666 -0.01462
P8 0.00014 0.00097 -0.00086
Ca1 0.00016 -0.00028 -0.00071
Ca2 -0.00026 -0.00062 0.00008
Cu1 0.00001 0.00051 -0.00129
Cu2 -0.00124 -0.00109 -0.00155
Cu3 0.00134 0.00084 0.00018
Cu4 0.00233 -0.00005 0.00045
Cu5 -0.00395 -0.00673 -0.00728
Cu6 0.11608 0.05065 0.05543
Cu7 -0.00026 0.00557 -0.00474
Cu8 -0.00033 -0.00044 -0.00084
Cu9 -0.00023 -0.00026 0.00272
Cu10 -0.00098 0.00230 0.00076

Cu6 moved by -0.00535 0.01401 -0.00004; energy -94211.180070
O1 0.00059 -0.00088 0.00097
O2 -0.00068 -0.00205 0.00237
O3 -0.00139 -0.00621 0.00035
O4 -0.00173 0.00117 0.00062
O5 0.00011 0.00151 0.00048
O6 -0.00009 0.00039 0.00180
O7 -0.00008 -0.00063 -0.00061
O8 0.00016 -0.00042 0.00049
O9 0.00089 0.00037 -0.00052
O10 -0.00044 0.00014 0.00029
O11 -0.00010 -0.00119 -0.00023
O12 0.00004 -0.00062 -0.00057
O13 -0.00187 0.01701 -0.00714
O14 -0.00054 0.00123 0.00059
O15 -0.00183 0.00119 0.00049
O16 -0.00096 0.00137 -0.00075
O17 0.00001 0.00020 -0.00002
O18 -0.00015 0.00034 0.00101
O19 0.00000 -0.00027 0.00036
O20 -0.00050 -0.00262 0.00216
O21 0.01470 -0.01135 0.00160
O22 -0.01651 0.01953 -0.02910
O23 0.00063 -0.00069 -0.00095
O24 0.01747 -0.00261 -0.00068
O25 0.00102 -0.00076 -0.00093
O26 -0.00140 0.00433 0.00368
O27 -0.00003 -0.00130 -0.00220
O28 -0.00077 0.00015 -0.00275
O29 -0.00009 -0.00018 0.00027
O30 -0.00429 0.00196 0.00166
O31 0.01508 0.00530 0.00857
O32 0.00349 -0.00469 0.00264
P1 0.00275 -0.00352 -0.00112
P2 -0.00114 0.00086 -0.00031
P3 0.00228 -0.00260 -0.00035
P4 -0.00598 0.01654 -0.01674
P5 0.01057 -0.00329 -0.00607
P6 0.00017 0.00192 -0.00045
P7 -0.03292 0.05032 -0.03016
P8 0.00011 0.00092 -0.00010
Ca1 0.00026 -0.00032 -0.00029
Ca2 -0.00024 -0.00062 0.00057
Cu1 0.00005 0.00048 -0.00083
Cu2 -0.00121 -0.00103 -0.00131
Cu3 0.00144 0.00083 0.00065
Cu4 0.00214 -0.00035 -0.00094
Cu5 0.00512 -0.00645 0.01556
Cu6 -0.00354 -0.08759 0.05613
Cu7 0.00100 0.01372 -0.00391
Cu8 0.00012 -0.00061 -0.00020
Cu9 -0.00082 -0.00128 0.00496
Cu10 -0.00093 0.00235 0.00096

Cu6 moved by 0.00535 -0.01401 0.00004; energy -94211.180053
O1 -0.00048 0.00229 0.00239
O2 0.00011 0.00338 -0.00189
O3 0.00065 0.00764 0.00133
O4 -0.00174 0.00129 -0.00009
O5 -0.00001 0.00143 0.00006
O6 0.00008 0.00041 0.00097
O7 -0.00002 -0.00058 -0.00114
O8 0.00009 -0.00050 -0.00008
O9 -0.00038 -0.00126 -0.00095
O10 -0.00053 0.00008 -0.00032
O11 -0.00049 -0.00137 -0.00086
O12 -0.00025 -0.00044 -0.00108
O13 0.00273 -0.01720 0.01149
O14 -0.00068 0.00116 0.00016
O15 -0.00184 0.00132 -0.00014
O16 -0.00081 0.00139 -0.00151
O17 -0.00015 0.00008 -0.00052
O18 0.00005 0.00028 0.00013
O19 -0.00004 -0.00035 -0.00017
O20 0.00069 0.00175 -0.00080
O21 -0.01234 0.01124 -0.00264
O22 0.01704 -0.01976 0.03439
O23 0.00054 -0.00076 -0.00124
O24 -0.01863 0.00143 0.00043
O25 0.00115 -0.00074 -0.00170
O26 0.00206 -0.00256 -0.00130
O27 -0.00015 -0.00131 -0.00269
O28 -0.00081 0.00050 -0.00361
O29 -0.00028 0.00012 -0.00066
O30 0.00075 -0.00014 0.00212
O31 -0.01618 -0.00848 -0.00827
O32 -0.00376 0.00455 -0.00406
P1 0.00277 -0.00354 0.00023
P2 -0.00004 0.00037 0.00082
P3 0.00231 -0.00262 0.00091
P4 0.00491 -0.01860 0.01415
P5 -0.00995 0.00215 0.00311
P6 0.00015 0.00161 0.00075
P7 0.03133 -0.04961 0.02797
P8 0.00018 0.00075 0.00136
Ca1 0.00044 -0.00034 0.00122
Ca2 -0.00019 -0.00062 0.00159
Cu1 0.00013 0.00043 0.00011
Cu2 -0.00116 -0.00090 -0.00082
Cu3 0.00145 0.00073 0.00152
Cu4 0.00021 0.00000 0.00029
Cu5 -0.00439 0.00668 -0.01536
Cu6 0.00670 0.09060 -0.06345
Cu7 -0.00109 -0.01349 0.00325
Cu8 0.00019 -0.00040 0.00084
Cu9 0.00054 -0.00064 0.00224
Cu10 -0.00088 0.00254 0.00153

Cu6 moved by -0.00023 -0.00091 0.01497; energy -94211.178444
O1 -0.00638 0.00660 -0.00124
O2 0.00156 0.00491 -0.01062
O3 0.00218 0.00720 0.00333
O4 -0.00176 0.00257 -0.00542
O5 -0.00105 0.00073 -0.00333
O6 0.00143 0.00058 -0.00563
O7 -0.00034 -0.00108 -0.00548
O8 -0.00069 -0.00124 -0.00474
O9 0.00104 -0.00179 -0.00727
O10 -0.00131 -0.00067 -0.00510
O11 -0.00195 -0.00241 -0.00497
O12 -0.00185 0.00193 -0.00861
O13 0.01862 -0.00799 0.10952
O14 -0.00180 0.00044 -0.00331
O15 -0.00185 0.00259 -0.00534
O16 0.00044 0.00169 -0.00801
O17 -0.00147 -0.00093 -0.00451
O18 0.00160 0.00011 -0.00738
O19 -0.00034 -0.00099 -0.00442
O20 0.00109 0.00743 -0.01236
O21 0.01650 0.00537 0.02125
O22 0.02011 -0.02994 0.10535
O23 0.00001 -0.00161 -0.00480
O24 -0.00410 -0.00039 0.02941
O25 0.00216 -0.00086 -0.00793
O26 0.00017 -0.00433 -0.00666
O27 -0.00127 -0.00204 -0.00636
O28 -0.00131 0.00219 -0.00844
O29 -0.00182 0.00250 -0.00828
O30 0.00392 0.00001 -0.00224
O31 0.01265 -0.01089 0.04155
O32 -0.00480 0.00221 0.02071
P1 0.00290 -0.00356 0.01100
P2 0.00112 -0.00117 0.01267
P3 0.00238 -0.00268 0.01144
P4 0.00609 -0.03379 0.02064
P5 -0.01716 -0.00024 0.04088
P6 0.00057 0.00113 0.01092
P7 -0.01758 -0.00411 -0.05914
P8 0.00063 -0.00049 0.01334
Ca1 0.00086 -0.00043 0.00990
Ca2 0.00017 -0.00062 0.00995
Cu1 0.00086 -0.00005 0.00770
Cu2 -0.00068 0.00013 0.00312
Cu3 0.00216 0.00018 0.00920
Cu4 -0.00015 0.00164 0.00581
Cu5 0.00697 0.01990 -0.00468
Cu6 -0.05161 0.05095 -0.29253
Cu7 0.01116 -0.01265 -0.00873
Cu8 0.00148 -0.00085 0.00877
Cu9 0.00079 0.00090 0.00530
Cu10 -0.00037 0.00395 0.00575

Cu6 moved by 0.00023 0.00091 -0.01497; energy -94211.178527
O1 0.00653 -0.00532 0.00462
O2 -0.00213 -0.00365 0.01113
O3 -0.00292 -0.00595 -0.00180
O4 -0.00171 -0.00011 0.00595
O5 0.00116 0.00221 0.00387
O6 -0.00145 0.00022 0.00841
O7 0.00025 -0.00014 0.00374
O8 0.00094 0.00031 0.00515
O9 -0.00051 0.00092 0.00578
O10 0.00035 0.00089 0.00506
O11 0.00137 -0.00015 0.00388
O12 0.00163 -0.00298 0.00696
O13 -0.02079 0.00933 -0.11597
O14 0.00058 0.00195 0.00405
O15 -0.00183 -0.00008 0.00569
O16 -0.00221 0.00106 0.00574
O17 0.00133 0.00121 0.00397
O18 -0.00171 0.00051 0.00852
O19 0.00029 0.00038 0.00461
O20 -0.00087 -0.00821 0.01360
O21 -0.01354 -0.00645 -0.02252
O22 -0.01754 0.02594 -0.09161
O23 0.00117 0.00016 0.00261
O24 0.00312 -0.00058 -0.02980
O25 0.00000 -0.00064 0.00530
O26 0.00048 0.00607 0.00903
O27 0.00110 -0.00057 0.00147
O28 -0.00025 -0.00154 0.00209
O29 0.00146 -0.00257 0.00788
O30 -0.00732 0.00182 0.00598
O31 -0.01261 0.00979 -0.04101
O32 0.00443 -0.00236 -0.02192
P1 0.00263 -0.00350 -0.01189
P2 -0.00231 0.00241 -0.01215
P3 0.00221 -0.00254 -0.01089
P4 -0.00727 0.03237 -0.02340
P5 0.01757 -0.00087 -0.04302
P6 -0.00026 0.00242 -0.01064
P7 0.01700 0.00541 0.05669
P8 -0.00035 0.00217 -0.01209
Ca1 -0.00016 -0.00023 -0.00898
Ca2 -0.00060 -0.00061 -0.00779
Cu1 -0.00067 0.00096 -0.00843
Cu2 -0.00169 -0.00207 -0.00525
Cu3 0.00073 0.00138 -0.00702
Cu4 0.00252 -0.00201 -0.00651
Cu5 -0.00639 -0.02001 0.00487
Cu6 0.05326 -0.04724 0.28783
Cu7 -0.01137 0.01250 0.00774
Cu8 -0.00116 -0.00015 -0.00811
Cu9 -0.00106 -0.00279 0.00184
Cu10 -0.00144 0.00094 -0.00328

Cu7 moved by 0.01500 0.00002 0.00002; energy -94211.178489
O1 -0.00038 0.00089 0.00145
O2 -0.00015 0.00079 -0.00077
O3 0.00018 0.00118 -0.00015
O4 -0.00174 0.00135 -0.00029
O5 -0.00006 0.00140 -0.00009
O6 0.00013 0.00041 0.00070
O7 -0.00008 -0.00065 -0.00132
O8 0.00003 -0.00054 -0.00029
O9 0.00047 -0.00054 -0.00133
O10 -0.00055 0.00004 -0.00052
O11 -0.00046 -0.00140 -0.00099
O12 -0.00029 -0.00029 -0.00159
O13 -0.00001 -0.00035 0.00007
O14 -0.00073 0.00112 0.00001
O15 -0.00184 0.00139 -0.00039
O16 -0.00075 0.00141 -0.00183
O17 -0.00024 0.00003 -0.00070
O18 0.00014 0.00022 -0.00003
O19 -0.00005 -0.00034 -0.00035
O20 -0.00863 -0.00305 0.00622
O21 0.01439 0.01451 0.01243
O22 0.06963 -0.05269 0.01440
O23 0.00111 -0.00022 -0.00199
O24 -0.00348 0.00297 0.00666
O25 0.00123 -0.00058 -0.00234
O26 -0.00254 0.00418 0.00809
O27 -0.00054 -0.00106 -0.00267
O28 -0.00122 0.00013 -0.00526
O29 -0.00038 0.00019 -0.00096
O30 0.01239 0.01742 0.01631
O31 -0.00880 -0.00321 0.00592
O32 0.07525 -0.05799 0.01183
P1 0.00277 -0.00354 0.00068
P2 -0.00037 0.00045 0.00144
P3 0.00231 -0.00261 0.00140
P4 -0.00004 -0.00225 0.00095
P5 0.07196 -0.00419 -0.02941
P6 0.00063 0.00028 0.00226
P7 0.07202 -0.00394 -0.02941
P8 0.00036 0.00066 0.00179
Ca1 0.00040 -0.00034 0.00142
Ca2 -0.00016 -0.00063 0.00203
Cu1 0.00018 0.00040 0.00043
Cu2 -0.00113 -0.00086 -0.00065
Cu3 0.00151 0.00072 0.00189
Cu4 0.00105 0.00001 0.00017
Cu5 -0.00070 0.00069 -0.00089
Cu6 0.00026 0.00175 0.00840
Cu7 -0.29113 0.08374 -0.03875
Cu8 -0.00085 0.00014 -0.00065
Cu9 -0.00009 0.00015 0.01494
Cu10 -0.00103 0.00263 0.00174

Cu7 moved by -0.01500 -0.00002 -0.00002; energy -94211.178493
O1 0.00053 0.00040 0.00191
O2 -0.00044 0.00044 0.00131
O3 -0.00088 0.00016 0.00167
O4 -0.00173 0.00109 0.00084
O5 0.00016 0.00154 0.00063
O6 -0.00015 0.00038 0.00209
O7 -0.00002 -0.00057 -0.00042
O8 0.00019 -0.00039 0.00070
O9 0.00007 -0.00035 -0.00012
O10 -0.00039 0.00019 0.00049
O11 -0.00012 -0.00117 -0.00011
O12 0.00007 -0.00076 -0.00005
O13 0.00087 0.00005 0.00428
O14 -0.00049 0.00127 0.00074
O15 -0.00183 0.00114 0.00072
O16 -0.00101 0.00135 -0.00046
O17 0.00009 0.00026 0.00017
O18 -0.00026 0.00041 0.00116
O19 0.00001 -0.00027 0.00054
O20 0.00885 0.00224 -0.00513
O21 -0.01272 -0.01704 -0.01511
O22 -0.07508 0.05768 -0.01058
O23 0.00004 -0.00124 -0.00018
O24 0.00248 -0.00362 -0.00709
O25 0.00093 -0.00092 -0.00027
O26 0.00342 -0.00242 -0.00565
O27 0.00036 -0.00155 -0.00221
O28 -0.00035 0.00053 -0.00107
O29 0.00001 -0.00026 0.00056
O30 -0.01477 -0.01419 -0.01126
O31 0.00867 0.00209 -0.00542
O32 -0.06945 0.05236 -0.01314
P1 0.00274 -0.00353 -0.00158
P2 -0.00080 0.00079 -0.00094
P3 0.00229 -0.00260 -0.00083
P4 -0.00099 0.00073 -0.00331
P5 -0.07205 0.00422 0.02708
P6 -0.00032 0.00327 -0.00199
P7 -0.07198 0.00445 0.02711
P8 -0.00008 0.00101 -0.00055
Ca1 0.00030 -0.00032 -0.00050
Ca2 -0.00027 -0.00061 0.00013
Cu1 0.00003 0.00050 -0.00116
Cu2 -0.00123 -0.00108 -0.00148
Cu3 0.00137 0.00084 0.00028
Cu4 0.00130 -0.00037 -0.00084
Cu5 0.00136 -0.00061 0.00110
Cu6 0.00016 -0.00062 -0.01426
Cu7 0.29086 -0.08380 0.03781
Cu8 0.00121 -0.00116 0.00135
Cu9 -0.00019 -0.00222 -0.00772
Cu10 -0.00078 0.00226 0.00074

Cu7 moved by -0.00535 0.01401 -0.00004; energy -94211.178436
O1 0.00001 0.00012 0.00125
O2 -0.00019 0.00022 -0.00035
O3 -0.00038 0.00049 -0.00068
O4 -0.00173 0.00139 -0.00040
O5 -0.00008 0.00138 -0.00017
O6 0.00017 0.00042 0.00055
O7 -0.00009 -0.00072 -0.00143
O8 0.00001 -0.00056 -0.00039
O9 0.00054 -0.00045 -0.00184
O10 -0.00057 0.00002 -0.00062
O11 -0.00046 -0.00142 -0.00108
O12 -0.00030 -0.00020 -0.00185
O13 0.00098 -0.00106 0.00267
O14 -0.00075 0.00110 -0.00007
O15 -0.00184 0.00143 -0.00049
O16 -0.00072 0.00142 -0.00198
O17 -0.00023 0.00001 -0.00079
O18 0.00021 0.00031 -0.00052
O19 -0.00006 -0.00041 -0.00045
O20 -0.00121 0.00896 -0.00567
O21 0.01428 0.03784 0.01350
O22 -0.08735 0.07228 -0.00147
O23 0.00055 -0.00090 -0.00252
O24 -0.00701 -0.01512 -0.00539
O25 0.00118 -0.00114 -0.00192
O26 -0.00608 -0.01389 -0.00397
O27 -0.00015 -0.00182 -0.00287
O28 -0.00024 -0.00059 -0.00267
O29 -0.00038 0.00029 -0.00121
O30 0.01267 0.04067 0.01746
O31 -0.00138 0.00871 -0.00601
O32 -0.08014 0.06765 -0.00408
P1 0.00277 -0.00353 0.00093
P2 -0.00059 0.00049 0.00187
P3 0.00230 -0.00261 0.00164
P4 -0.00045 0.00152 0.00075
P5 -0.00908 0.00962 0.03436
P6 0.00021 0.00404 0.00204
P7 -0.00861 0.01068 0.03466
P8 0.00014 0.00071 0.00221
Ca1 0.00039 -0.00032 0.00152
Ca2 -0.00018 -0.00061 0.00212
Cu1 0.00020 0.00039 0.00061
Cu2 -0.00112 -0.00084 -0.00056
Cu3 0.00154 0.00072 0.00208
Cu4 0.00133 -0.00006 0.00017
Cu5 0.00041 -0.00044 0.00197
Cu6 -0.00517 0.01166 -0.01816
Cu7 0.18251 -0.24964 -0.04511
Cu8 0.00024 -0.00097 0.00217
Cu9 -0.00536 0.01018 -0.01153
Cu10 -0.00075 0.00256 0.00173

Cu7 moved by 0.00535 -0.01401 0.00004; energy -94211.178436
O1 0.00014 0.00116 0.00212
O2 -0.00040 0.00101 0.00090
O3 -0.00032 0.00085 0.00220
O4 -0.00174 0.00105 0.00095
O5 0.00018 0.00156 0.00071
O6 -0.00018 0.00037 0.00225
O7 -0.00001 -0.00050 -0.00031
O8 0.00021 -0.00037 0.00081
O9 -0.00001 -0.00044 0.00038
O10 -0.00037 0.00022 0.00059
O11 -0.00012 -0.00115 -0.00001
O12 0.00008 -0.00086 0.00022
O13 -0.00012 0.00076 0.00168
O14 -0.00047 0.00129 0.00082
O15 -0.00184 0.00110 0.00083
O16 -0.00104 0.00134 -0.00031
O17 0.00009 0.00027 0.00026
O18 -0.00033 0.00032 0.00165
O19 0.00002 -0.00020 0.00064
O20 0.00142 -0.00967 0.00681
O21 -0.01300 -0.04028 -0.01625
O22 0.08032 -0.06799 0.00535
O23 0.00060 -0.00056 0.00035
O24 0.00602 0.01444 0.00497
O25 0.00097 -0.00036 -0.00070
O26 0.00695 0.01569 0.00639
O27 -0.00002 -0.00079 -0.00201
O28 -0.00133 0.00125 -0.00367
O29 0.00001 -0.00035 0.00081
O30 -0.01467 -0.03753 -0.01232
O31 0.00125 -0.00993 0.00646
O32 0.08752 -0.07260 0.00271
P1 0.00275 -0.00353 -0.00183
P2 -0.00058 0.00076 -0.00137
P3 0.00229 -0.00260 -0.00107
P4 -0.00057 -0.00303 -0.00311
P5 0.00858 -0.01043 -0.03698
P6 0.00010 -0.00050 -0.00177
P7 0.00906 -0.00934 -0.03667
P8 0.00014 0.00097 -0.00096
Ca1 0.00031 -0.00034 -0.00060
Ca2 -0.00025 -0.00063 0.00004
Cu1 0.00001 0.00052 -0.00135
Cu2 -0.00125 -0.00110 -0.00157
Cu3 0.00133 0.00085 0.00009
Cu4 0.00102 -0.00030 -0.00083
Cu5 0.00026 0.00050 -0.00173
Cu6 0.00542 -0.01065 0.01221
Cu7 -0.18278 0.24958 0.04418
Cu8 0.00010 -0.00003 -0.00151
Cu9 0.00524 -0.01212 0.01883
Cu10 -0.00106 0.00233 0.00075

Cu7 moved by -0.00023 -0.00091 0.01497; energy -94211.179857
O1 -0.00069 -0.00025 -0.00042
O2 0.00030 -0.00003 -0.00336
O3 -0.00072 -0.00078 -0.00269
O4 -0.00174 0.00195 -0.00271
O5 -0.00054 0.00108 -0.00165
O6 0.00076 0.00049 -0.00233
O7 -0.00024 -0.00098 -0.00332
O8 -0.00033 -0.00088 -0.00243
O9 0.00132 -0.00056 -0.00492
O10 -0.00092 -0.00032 -0.00270
O11 -0.00107 -0.00187 -0.00287
O12 -0.00099 0.00086 -0.00520
O13 0.00033 0.00011 0.00113
O14 -0.00124 0.00079 -0.00158
O15 -0.00185 0.00198 -0.00277
O16 -0.00018 0.00155 -0.00481
O17 -0.00084 -0.00044 -0.00255
O18 0.00097 0.00021 -0.00353
O19 -0.00021 -0.00066 -0.00230
O20 0.00355 -0.00219 0.00381
O21 0.01090 0.02082 0.03544
O22 -0.00333 -0.00500 0.04439
O23 0.00022 -0.00219 -0.00455
O24 -0.00492 0.00314 0.00394
O25 0.00167 -0.00141 -0.00489
O26 -0.00411 0.00445 0.00552
O27 -0.00085 -0.00220 -0.00451
O28 -0.00088 0.00054 -0.00415
O29 -0.00107 0.00130 -0.00450
O30 0.00860 0.02351 0.03850
O31 0.00326 -0.00228 0.00327
O32 -0.00416 -0.00462 0.04154
P1 0.00282 -0.00354 0.00562
P2 -0.00025 -0.00010 0.00711
P3 0.00234 -0.00264 0.00624
P4 0.00011 0.00186 0.00482
P5 0.01045 0.00894 -0.02666
P6 0.00079 0.00447 0.00606
P7 0.01006 0.00993 -0.02546
P8 0.00050 0.00013 0.00735
Ca1 0.00056 -0.00034 0.00528
Ca2 -0.00001 -0.00063 0.00582
Cu1 0.00052 0.00018 0.00392
Cu2 -0.00091 -0.00039 0.00115
Cu3 0.00186 0.00048 0.00543
Cu4 0.00149 0.00061 0.00207
Cu5 -0.00068 -0.00092 0.00582
Cu6 0.00488 -0.00240 -0.01055
Cu7 -0.03865 -0.04957 -0.11214
Cu8 -0.00088 -0.00147 0.00601
Cu9 0.00457 -0.00398 -0.00428
Cu10 -0.00061 0.00324 0.00360

Cu7 moved by 0.00023 0.00091 -0.01497; energy -94211.179871
O1 0.00085 0.00155 0.00378
O2 -0.00090 0.00127 0.00391
O3 0.00002 0.00215 0.00425
O4 -0.00173 0.00049 0.00327
O5 0.00064 0.00186 0.00219
O6 -0.00077 0.00030 0.00512
O7 0.00013 -0.00024 0.00158
O8 0.00055 -0.00005 0.00284
O9 -0.00079 -0.00033 0.00346
O10 -0.00003 0.00055 0.00267
O11 0.00049 -0.00070 0.00178
O12 0.00078 -0.00191 0.00357
O13 0.00052 -0.00038 0.00318
O14 0.00002 0.00160 0.00233
O15 -0.00183 0.00055 0.00310
O16 -0.00158 0.00121 0.00253
O17 0.00070 0.00072 0.00201
O18 -0.00109 0.00042 0.00466
O19 0.00016 0.00005 0.00250
O20 -0.00321 0.00131 -0.00246
O21 -0.00894 -0.02313 -0.03731
O22 0.00433 0.00430 -0.04030
O23 0.00093 0.00070 0.00234
O24 0.00406 -0.00388 -0.00451
O25 0.00049 -0.00010 0.00227
O26 0.00486 -0.00260 -0.00294
O27 0.00067 -0.00042 -0.00037
O28 -0.00068 0.00010 -0.00215
O29 0.00071 -0.00137 0.00410
O30 -0.01127 -0.02050 -0.03426
O31 -0.00351 0.00123 -0.00303
O32 0.00350 0.00467 -0.04312
P1 0.00269 -0.00353 -0.00652
P2 -0.00092 0.00134 -0.00661
P3 0.00226 -0.00257 -0.00567
P4 -0.00115 -0.00346 -0.00718
P5 -0.01009 -0.00965 0.02317
P6 -0.00047 -0.00083 -0.00578
P7 -0.01047 -0.00868 0.02432
P8 -0.00022 0.00155 -0.00610
Ca1 0.00014 -0.00032 -0.00436
Ca2 -0.00041 -0.00061 -0.00366
Cu1 -0.00031 0.00072 -0.00466
Cu2 -0.00146 -0.00155 -0.00329
Cu3 0.00101 0.00109 -0.00326
Cu4 0.00087 -0.00098 -0.00273
Cu5 0.00139 0.00101 -0.00560
Cu6 -0.00450 0.00351 0.00495
Cu7 0.03837 0.04952 0.11121
Cu8 0.00119 0.00045 -0.00533
Cu9 -0.00482 0.00193 0.01124
Cu10 -0.00120 0.00165 -0.00113

Cu8 moved by 0.01500 0.00002 0.00002; energy -94211.179715
O1 -0.00009 0.00061 0.00126
O2 -0.00017 0.00065 -0.00050
O3 -0.00040 0.00062 0.00041
O4 -0.00173 0.00137 -0.00034
O5 -0.00007 0.00138 -0.00011
O6 0.00015 0.00041 0.00062
O7 -0.00008 -0.00068 -0.00138
O8 -0.00005 -0.00056 -0.00026
O9 0.00045 -0.00047 -0.00160
O10 -0.00056 0.00003 -0.00057
O11 -0.00045 -0.00140 -0.00102
O12 -0.00029 -0.00024 -0.00172
O13 0.00022 0.00015 0.00133
O14 -0.00074 0.00111 -0.00002
O15 -0.00180 0.00153 -0.00045
O16 -0.00075 0.00143 -0.00188
O17 0.00090 -0.00113 -0.00038
O18 0.01992 -0.00745 0.01837
O19 0.00025 -0.00091 -0.00009
O20 0.01036 0.00279 0.01556
O21 0.00140 -0.00062 -0.00075
O22 0.00038 0.00291 -0.00325
O23 0.05585 0.00587 -0.01500
O24 -0.00014 -0.00027 -0.00038
O25 -0.00224 -0.01029 -0.00574
O26 0.00111 0.00478 0.00211
O27 -0.01755 -0.00190 -0.00404
O28 0.01222 0.01112 0.00756
O29 -0.00119 0.00021 -0.00294
O30 -0.00235 -0.00069 0.00391
O31 -0.00019 -0.00056 -0.00025
O32 -0.00040 -0.00008 -0.00126
P1 0.00276 -0.00353 0.00080
P2 -0.00053 0.00047 0.00166
P3 0.00232 -0.00266 0.00146
P4 -0.00044 -0.00112 0.00001
P5 0.00686 -0.01116 0.00284
P6 0.04222 0.06303 0.01611
P7 -0.00051 0.00085 -0.00047
P8 -0.00051 0.00527 -0.00206
Ca1 0.00039 -0.00033 0.00146
Ca2 0.00025 -0.00090 0.00224
Cu1 0.00027 0.00041 0.00064
Cu2 -0.00113 -0.00086 -0.00062
Cu3 0.00152 0.00072 0.00198
Cu4 0.00122 -0.00001 0.00017
Cu5 0.00046 0.00007 0.00091
Cu6 0.00071 0.00064 -0.00153
Cu7 -0.00117 -0.00035 -0.00154
Cu8 -0.12897 -0.06326 -0.04672
Cu9 0.00420 0.00580 0.01064
Cu10 -0.00195 -0.00279 0.00479

Cu8 moved by -0.01500 -0.00002 -0.00002; energy -94211.179750
O1 0.00024 0.00068 0.00210
O2 -0.00042 0.00058 0.00105
O3 -0.00031 0.00072 0.00112
O4 -0.00174 0.00107 0.00089
O5 0.00017 0.00156 0.00065
O6 -0.00017 0.00038 0.00218
O7 -0.00002 -0.00054 -0.00037
O8 0.00027 -0.00037 0.00066
O9 0.00009 -0.00041 0.00014
O10 -0.00038 0.00021 0.00054
O11 -0.00013 -0.00117 -0.00008
O12 0.00007 -0.00081 0.00008
O13 0.00064 -0.00043 0.00303
O14 -0.00048 0.00128 0.00078
O15 -0.00188 0.00099 0.00078
O16 -0.00102 0.00133 -0.00041
O17 -0.00114 0.00140 -0.00021
O18 -0.02055 0.00806 -0.01686
O19 -0.00034 0.00037 0.00029
O20 -0.01017 -0.00342 -0.01472
O21 0.00136 -0.00048 -0.00065
O22 0.00037 -0.00334 0.00708
O23 -0.04712 -0.00399 0.01205
O24 -0.00064 -0.00034 -0.00003
O25 0.00444 0.00865 0.00289
O26 -0.00042 -0.00295 0.00034
O27 0.01757 -0.00082 -0.00092
O28 -0.01361 -0.01170 -0.01419
O29 0.00076 -0.00034 0.00269
O30 -0.00122 0.00255 -0.00010
O31 0.00005 -0.00059 0.00065
O32 0.00001 -0.00011 -0.00012
P1 0.00276 -0.00353 -0.00171
P2 -0.00065 0.00077 -0.00116
P3 0.00227 -0.00255 -0.00088
P4 -0.00059 -0.00040 -0.00238
P5 -0.00645 0.00994 -0.00565
P6 -0.04163 -0.05866 -0.01570
P7 0.00008 0.00059 -0.00143
P8 0.00125 -0.00366 0.00317
Ca1 0.00030 -0.00033 -0.00053
Ca2 -0.00068 -0.00034 0.00001
Cu1 -0.00007 0.00050 -0.00138
Cu2 -0.00124 -0.00108 -0.00152
Cu3 0.00135 0.00084 0.00020
Cu4 0.00114 -0.00036 -0.00084
Cu5 0.00022 0.00000 -0.00066
Cu6 -0.00027 0.00035 -0.00424
Cu7 0.00089 0.00029 0.00059
Cu8 0.12140 0.05966 0.04865
Cu9 -0.00442 -0.00772 -0.00371
Cu10 0.00004 0.00765 -0.00218

Cu8 moved by -0.00535 0.01401 -0.00004; energy -94211.180069
O1 0.00017 0.00066 0.00192
O2 -0.00037 0.00060 0.00072
O3 -0.00034 0.00069 0.00098
O4 -0.00174 0.00113 0.00063
O5 0.00012 0.00151 0.00049
O6 -0.00010 0.00039 0.00184
O7 -0.00003 -0.00057 -0.00059
O8 0.00017 -0.00040 0.00044
O9 0.00016 -0.00043 -0.00024
O10 -0.00042 0.00017 0.00030
O11 -0.00020 -0.00122 -0.00028
O12 -0.00001 -0.00069 -0.00031
O13 0.00054 -0.00028 0.00266
O14 -0.00054 0.00124 0.00060
O15 -0.00189 0.00108 0.00051
O16 -0.00096 0.00135 -0.00072
O17 -0.00242 0.00071 -0.00017
O18 -0.01316 0.01851 -0.01916
O19 -0.00224 0.00276 0.00107
O20 -0.00126 0.01537 -0.00542
O21 0.00153 -0.00053 -0.00051
O22 0.00006 -0.00259 0.00431
O23 0.02115 -0.00232 -0.00170
O24 -0.00050 -0.00036 -0.00004
O25 0.00506 -0.00579 0.00258
O26 -0.00050 -0.00611 0.00063
O27 0.01202 -0.00974 0.00119
O28 0.01611 0.00792 0.00584
O29 -0.00084 -0.00180 0.00217
O30 -0.00108 -0.00079 0.00113
O31 0.00006 -0.00049 0.00026
O32 0.00059 0.00085 -0.00066
P1 0.00276 -0.00353 -0.00116
P2 -0.00063 0.00071 -0.00055
P3 0.00231 -0.00256 -0.00036
P4 -0.00056 -0.00055 -0.00188
P5 -0.00553 0.01744 -0.01666
P6 -0.03272 0.05142 -0.03077
P7 -0.00068 0.00096 -0.00114
P8 0.00954 -0.00255 -0.00307
Ca1 0.00032 -0.00033 -0.00011
Ca2 -0.00074 -0.00117 0.00230
Cu1 -0.00004 0.00039 -0.00107
Cu2 -0.00122 -0.00103 -0.00133
Cu3 0.00139 0.00082 0.00058
Cu4 0.00116 -0.00028 -0.00062
Cu5 0.00033 0.00002 -0.00031
Cu6 -0.00001 0.00031 -0.00372
Cu7 0.00084 -0.00015 -0.00099
Cu8 -0.01085 -0.08947 0.04220
Cu9 0.00464 -0.00743 0.01950
Cu10 0.00051 0.01612 -0.00132

Cu8 moved by 0.00535 -0.01401 0.00004; energy -94211.180081
O1 -0.00002 0.00063 0.00144
O2 -0.00022 0.00063 -0.00018
O3 -0.00037 0.00065 0.00055
O4 -0.00173 0.00131 -0.00008
O5 -0.00002 0.00142 0.00004
O6 0.00008 0.00040 0.00095
O7 -0.00007 -0.00065 -0.00116
O8 0.00005 -0.00053 -0.00003
O9 0.00037 -0.00046 -0.00122
O10 -0.00052 0.00006 -0.00033
O11 -0.00038 -0.00135 -0.00082
O12 -0.00021 -0.00036 -0.00133
O13 0.00032 0.00000 0.00169
O14 -0.00068 0.00115 0.00015
O15 -0.00179 0.00144 -0.00018
O16 -0.00080 0.00141 -0.00157
O17 0.00220 -0.00041 -0.00037
O18 0.01283 -0.01767 0.02143
O19 0.00218 -0.00330 -0.00091
O20 0.00146 -0.01594 0.00658
O21 0.00122 -0.00057 -0.00089
O22 0.00068 0.00220 -0.00051
O23 -0.02037 0.00017 -0.00031
O24 -0.00029 -0.00025 -0.00037
O25 -0.00280 0.00433 -0.00523
O26 0.00114 0.00793 0.00194
O27 -0.01271 0.00827 -0.00564
O28 -0.01874 -0.00948 -0.01233
O29 0.00043 0.00168 -0.00241
O30 -0.00245 0.00270 0.00265
O31 -0.00020 -0.00066 0.00013
O32 -0.00098 -0.00103 -0.00070
P1 0.00276 -0.00353 0.00027
P2 -0.00055 0.00053 0.00106
P3 0.00228 -0.00265 0.00095
P4 -0.00047 -0.00097 -0.00048
P5 0.00586 -0.01887 0.01369
P6 0.03186 -0.04860 0.03073
P7 0.00025 0.00047 -0.00077
P8 -0.00898 0.00396 0.00408
Ca1 0.00038 -0.00033 0.00103
Ca2 0.00031 -0.00008 -0.00007
Cu1 0.00023 0.00052 0.00033
Cu2 -0.00115 -0.00090 -0.00081
Cu3 0.00149 0.00075 0.00160
Cu4 0.00120 -0.00008 -0.00004
Cu5 0.00035 0.00004 0.00056
Cu6 0.00045 0.00067 -0.00205
Cu7 -0.00112 0.00011 0.00007
Cu8 0.01421 0.09055 -0.04280
Cu9 -0.00486 0.00566 -0.01242
Cu10 -0.00214 -0.01096 0.00406

Cu8 moved by -0.00023 -0.00091 0.01497; energy -94211.178818
O1 -0.00134 0.00006 -0.00242
O2 0.00088 0.00069 -0.00696
O3 -0.00079 -0.00003 -0.00309
O4 -0.00173 0.00267 -0.00561
O5 -0.00104 0.00065 -0.00352
O6 0.00150 0.00058 -0.00597
O7 -0.00038 -0.00132 -0.00569
O8 -0.00084 -0.00150 -0.00469
O9 0.00205 -0.00071 -0.00905
O10 -0.00135 -0.00073 -0.00529
O11 -0.00180 -0.00241 -0.00506
O12 -0.00184 0.00219 -0.00942
O13 -0.00063 0.00227 -0.00443
O14 -0.00184 0.00041 -0.00346
O15 -0.00165 0.00302 -0.00522
O16 0.00047 0.00171 -0.00827
O17 0.00532 0.00064 -0.00416
O18 0.01407 -0.01807 0.07260
O19 0.00204 -0.00538 -0.00688
O20 0.01594 -0.00703 0.09790
O21 -0.00005 -0.00123 -0.00460
O22 0.00227 0.00340 -0.00951
O23 -0.00502 -0.00159 0.02854
O24 -0.00074 -0.00085 -0.00399
O25 -0.00305 0.00124 0.02085
O26 0.00254 0.00719 0.00360
O27 0.01492 0.00482 0.01996
O28 0.01256 -0.00902 0.03772
O29 -0.00012 0.00574 -0.01573
O30 -0.00809 0.00647 -0.00114
O31 -0.00110 0.00156 -0.00595
O32 0.00029 -0.00141 -0.00645
P1 0.00284 -0.00355 0.01149
P2 -0.00001 -0.00084 0.01377
P3 0.00222 -0.00257 0.01173
P4 0.00009 -0.00264 0.01040
P5 0.00621 -0.03153 0.02053
P6 -0.01733 -0.00266 -0.05844
P7 0.00078 -0.00112 0.00994
P8 -0.01871 0.00254 0.04071
Ca1 0.00077 -0.00035 0.00994
Ca2 0.00020 0.00134 0.00571
Cu1 0.00132 0.00002 0.00869
Cu2 -0.00061 0.00017 0.00328
Cu3 0.00227 0.00019 0.00960
Cu4 0.00166 0.00145 0.00450
Cu5 0.00111 -0.00013 0.00831
Cu6 0.00136 0.00040 0.00556
Cu7 -0.00116 0.00159 0.00534
Cu8 -0.04082 0.03534 -0.24633
Cu9 0.00659 0.01839 -0.00132
Cu10 0.00975 -0.01006 -0.00804

Cu8 moved by 0.00023 0.00091 -0.01497; energy -94211.178796
O1 0.00150 0.00123 0.00578
O2 -0.00148 0.00054 0.00751
O3 0.00008 0.00138 0.00463
O4 -0.00174 -0.00022 0.00615
O5 0.00115 0.00229 0.00405
O6 -0.00151 0.00021 0.00876
O7 0.00028 0.00010 0.00394
O8 0.00108 0.00058 0.00509
O9 -0.00152 -0.00018 0.00759
O10 0.00040 0.00096 0.00525
O11 0.00121 -0.00016 0.00396
O12 0.00162 -0.00324 0.00778
O13 0.00150 -0.00255 0.00879
O14 0.00062 0.00198 0.00421
O15 -0.00202 -0.00050 0.00557
O16 -0.00224 0.00105 0.00600
O17 -0.00539 -0.00032 0.00359
O18 -0.01290 0.01621 -0.06361
O19 -0.00208 0.00476 0.00702
O20 -0.01847 0.00786 -0.10679
O21 0.00281 0.00013 0.00321
O22 -0.00154 -0.00387 0.01336
O23 0.00603 -0.00023 -0.03069
O24 -0.00004 0.00024 0.00359
O25 0.00521 -0.00271 -0.02328
O26 -0.00189 -0.00556 -0.00119
O27 -0.01486 -0.00744 -0.02472
O28 -0.01394 0.00972 -0.04393
O29 -0.00025 -0.00581 0.01536
O30 0.00461 -0.00469 0.00493
O31 0.00096 -0.00270 0.00635
O32 -0.00066 0.00125 0.00506
P1 0.00269 -0.00351 -0.01239
P2 -0.00116 0.00206 -0.01326
P3 0.00236 -0.00264 -0.01116
P4 -0.00113 0.00113 -0.01276
P5 -0.00597 0.03075 -0.02363
P6 0.01746 0.00605 0.05810
P7 -0.00123 0.00256 -0.01186
P8 0.01899 -0.00103 -0.03892
Ca1 -0.00007 -0.00031 -0.00903
Ca2 -0.00062 -0.00255 -0.00354
Cu1 -0.00113 0.00088 -0.00942
Cu2 -0.00176 -0.00210 -0.00541
Cu3 0.00061 0.00138 -0.00743
Cu4 0.00070 -0.00182 -0.00516
Cu5 -0.00043 0.00019 -0.00806
Cu6 -0.00092 0.00058 -0.01134
Cu7 0.00090 -0.00165 -0.00632
Cu8 0.04263 -0.03463 0.24938
Cu9 -0.00698 -0.02050 0.00842
Cu10 -0.01150 0.01484 0.01044

Cu9 moved by 0.01500 0.00002 0.00002; energy -94211.179792
O1 -0.00006 0.00054 0.00126
O2 -0.00019 0.00062 -0.00045
O3 -0.00052 0.00051 0.00050
O4 -0.00174 0.00138 -0.00037
O5 -0.00008 0.00139 -0.00014
O6 0.00016 0.00042 0.00060
O7 -0.00008 -0.00070 -0.00140
O8 0.00002 -0.00054 -0.00036
O9 0.00044 -0.00045 -0.00174
O10 -0.00057 0.00002 -0.00059
O11 -0.00045 -0.00141 -0.00104
O12 -0.00029 -0.00022 -0.00178
O13 0.00040 0.00030 0.00165
O14 -0.00075 0.00111 -0.00004
O15 -0.00184 0.00141 -0.00050
O16 -0.00073 0.00142 -0.00193
O17 -0.00017 -0.00002 -0.00062
O18 -0.00007 0.00029 -0.00040
O19 0.00009 -0.00036 -0.00028
O20 0.01265 0.00876 0.01140
O21 0.00237 -0.00176 -0.00043
O22 -0.00165 -0.00829 -0.00127
O23 0.00139 0.00309 -0.00022
O24 -0.00022 -0.00085 -0.00069
O25 0.00133 0.00300 -0.00615
O26 0.04253 0.00165 -0.01018
O27 -0.00063 -0.00298 -0.00066
O28 0.01036 0.00238 0.01626
O29 -0.00037 0.00019 -0.00108
O30 -0.01896 0.00122 0.00093
O31 -0.00091 0.00074 -0.00354
O32 0.02183 -0.01119 0.02062
P1 0.00278 -0.00353 0.00085
P2 -0.00059 0.00048 0.00176
P3 0.00231 -0.00264 0.00158
P4 -0.00047 -0.00083 -0.00009
P5 0.03925 0.05691 0.01228
P6 0.00647 -0.00914 0.00433
P7 -0.00282 0.00526 -0.00225
P8 0.00001 0.00097 0.00192
Ca1 0.00039 -0.00033 0.00148
Ca2 -0.00003 -0.00066 0.00223
Cu1 0.00019 0.00041 0.00053
Cu2 -0.00113 -0.00084 -0.00059
Cu3 0.00153 0.00072 0.00202
Cu4 0.00126 -0.00003 0.00015
Cu5 0.00084 -0.00003 0.00129
Cu6 0.00029 -0.00021 -0.00204
Cu7 -0.00001 -0.00563 0.00380
Cu8 0.00444 0.00627 0.00772
Cu9 -0.11597 -0.05110 -0.05478
Cu10 -0.00206 0.00230 0.00045

Cu9 moved by -0.01500 -0.00002 -0.00002; energy -94211.179760
O1 0.00022 0.00075 0.00210
O2 -0.00041 0.00061 0.00101
O3 -0.00019 0.00082 0.00103
O4 -0.00173 0.00106 0.00093
O5 0.00018 0.00155 0.00067
O6 -0.00017 0.00037 0.00220
O7 -0.00002 -0.00052 -0.00034
O8 0.00020 -0.00040 0.00078
O9 0.00011 -0.00043 0.00028
O10 -0.00037 0.00022 0.00055
O11 -0.00014 -0.00116 -0.00006
O12 0.00007 -0.00084 0.00014
O13 0.00046 -0.00059 0.00274
O14 -0.00047 0.00128 0.00080
O15 -0.00183 0.00112 0.00084
O16 -0.00103 0.00135 -0.00035
O17 0.00003 0.00031 0.00008
O18 -0.00005 0.00034 0.00156
O19 -0.00014 -0.00024 0.00048
O20 -0.01250 -0.00835 -0.00994
O21 0.00047 0.00066 -0.00094
O22 0.00233 0.00794 0.00537
O23 -0.00025 -0.00465 -0.00197
O24 -0.00055 0.00018 0.00023
O25 0.00078 -0.00457 0.00357
O26 -0.04897 -0.00295 0.01319
O27 0.00053 0.00033 -0.00426
O28 -0.01191 -0.00180 -0.02230
O29 0.00000 -0.00027 0.00069
O30 0.01540 0.00066 0.00292
O31 0.00083 -0.00180 0.00384
O32 -0.02164 0.01101 -0.02218
P1 0.00274 -0.00354 -0.00175
P2 -0.00059 0.00076 -0.00125
P3 0.00228 -0.00257 -0.00100
P4 -0.00058 -0.00068 -0.00228
P5 -0.03916 -0.05867 -0.01522
P6 -0.00618 0.01299 -0.00399
P7 0.00196 -0.00379 0.00049
P8 0.00028 0.00070 -0.00071
Ca1 0.00030 -0.00033 -0.00055
Ca2 -0.00040 -0.00057 -0.00008
Cu1 0.00002 0.00050 -0.00127
Cu2 -0.00124 -0.00109 -0.00155
Cu3 0.00133 0.00085 0.00015
Cu4 0.00110 -0.00033 -0.00081
Cu5 -0.00014 0.00010 -0.00105
Cu6 0.00015 0.00119 -0.00383
Cu7 -0.00016 0.00565 -0.00489
Cu8 -0.00417 -0.00728 -0.00687
Cu9 0.12294 0.05153 0.06077
Cu10 0.00025 0.00259 0.00203

Cu9 moved by -0.00535 0.01401 -0.00004; energy -94211.180046
O1 0.00014 0.00065 0.00193
O2 -0.00036 0.00060 0.00067
O3 -0.00031 0.00071 0.00092
O4 -0.00174 0.00115 0.00059
O5 0.00012 0.00151 0.00048
O6 -0.00009 0.00039 0.00178
O7 -0.00003 -0.00056 -0.00060
O8 0.00017 -0.00043 0.00052
O9 0.00016 -0.00041 -0.00028
O10 -0.00044 0.00016 0.00028
O11 -0.00021 -0.00122 -0.00030
O12 -0.00001 -0.00068 -0.00035
O13 0.00045 -0.00032 0.00262
O14 -0.00054 0.00124 0.00059
O15 -0.00183 0.00120 0.00053
O16 -0.00096 0.00136 -0.00072
O17 0.00013 0.00023 0.00005
O18 0.00058 0.00111 0.00080
O19 -0.00005 -0.00033 0.00036
O20 0.01622 0.00751 0.00907
O21 -0.00111 0.00048 -0.00093
O22 0.00394 -0.00487 0.00531
O23 -0.00041 -0.00769 -0.00166
O24 -0.00212 0.00312 0.00230
O25 0.00067 -0.00352 0.00086
O26 0.01856 -0.00088 0.00057
O27 0.00047 -0.00295 -0.00315
O28 -0.00309 0.01736 -0.01252
O29 0.00000 -0.00011 0.00007
O30 0.01199 -0.01090 0.00382
O31 -0.00065 -0.00271 0.00159
O32 -0.01685 0.01942 -0.03309
P1 0.00275 -0.00353 -0.00111
P2 -0.00062 0.00070 -0.00050
P3 0.00229 -0.00260 -0.00041
P4 -0.00051 -0.00060 -0.00180
P5 -0.03136 0.04989 -0.03028
P6 -0.00528 0.01964 -0.01521
P7 0.00992 -0.00188 -0.00541
P8 -0.00042 0.00111 0.00005
Ca1 0.00033 -0.00033 -0.00006
Ca2 -0.00031 -0.00061 0.00031
Cu1 0.00007 0.00048 -0.00080
Cu2 -0.00121 -0.00104 -0.00131
Cu3 0.00141 0.00081 0.00061
Cu4 0.00115 -0.00028 -0.00062
Cu5 0.00031 -0.00007 -0.00039
Cu6 -0.00047 0.00017 -0.00156
Cu7 0.00081 0.01343 -0.00419
Cu8 0.00488 -0.00714 0.01582
Cu9 -0.00662 -0.09105 0.06412
Cu10 0.00007 0.00226 0.00061

Cu9 moved by 0.00535 -0.01401 0.00004; energy -94211.180077
O1 0.00002 0.00064 0.00144
O2 -0.00023 0.00063 -0.00011
O3 -0.00040 0.00062 0.00062
O4 -0.00174 0.00130 -0.00005
O5 -0.00002 0.00143 0.00006
O6 0.00008 0.00040 0.00101
O7 -0.00007 -0.00065 -0.00114
O8 0.00008 -0.00049 -0.00010
O9 0.00036 -0.00047 -0.00118
O10 -0.00052 0.00007 -0.00031
O11 -0.00038 -0.00134 -0.00080
O12 -0.00020 -0.00038 -0.00129
O13 0.00042 0.00004 0.00175
O14 -0.00068 0.00115 0.00017
O15 -0.00184 0.00130 -0.00017
O16 -0.00080 0.00140 -0.00154
O17 -0.00027 0.00005 -0.00059
O18 -0.00067 -0.00048 0.00034
O19 0.00000 -0.00028 -0.00017
O20 -0.01503 -0.00625 -0.00778
O21 0.00393 -0.00162 -0.00048
O22 -0.00332 0.00436 -0.00139
O23 0.00161 0.00615 -0.00067
O24 0.00134 -0.00377 -0.00268
O25 0.00146 0.00191 -0.00341
O26 -0.01753 0.00318 0.00168
O27 -0.00061 0.00022 -0.00174
O28 0.00153 -0.01681 0.00619
O29 -0.00037 0.00005 -0.00046
O30 -0.01506 0.01171 -0.00041
O31 0.00054 0.00166 -0.00136
O32 0.01667 -0.01983 0.03032
P1 0.00278 -0.00353 0.00020
P2 -0.00056 0.00054 0.00099
P3 0.00230 -0.00262 0.00095
P4 -0.00052 -0.00091 -0.00059
P5 0.03290 -0.05006 0.02784
P6 0.00563 -0.01554 0.01571
P7 -0.01058 0.00356 0.00375
P8 0.00071 0.00058 0.00119
Ca1 0.00037 -0.00033 0.00097
Ca2 -0.00013 -0.00063 0.00184
Cu1 0.00012 0.00043 0.00007
Cu2 -0.00116 -0.00090 -0.00083
Cu3 0.00148 0.00075 0.00155
Cu4 0.00121 -0.00009 -0.00005
Cu5 0.00039 0.00014 0.00066
Cu6 0.00089 0.00081 -0.00428
Cu7 -0.00127 -0.01377 0.00298
Cu8 -0.00461 0.00597 -0.01511
Cu9 0.00361 0.08710 -0.05545
Cu10 -0.00187 0.00262 0.00185

Cu9 moved by -0.00023 -0.00091 0.01497; energy -94211.178537
O1 -0.00112 -0.00011 -0.00228
O2 0.00079 0.00051 -0.00643
O3 -0.00098 -0.00026 -0.00297
O4 -0.00174 0.00259 -0.00534
O5 -0.00106 0.00074 -0.00333
O6 0.00143 0.00057 -0.00558
O7 -0.00037 -0.00131 -0.00548
O8 -0.00069 -0.00122 -0.00479
O9 0.00196 -0.00066 -0.00885
O10 -0.00131 -0.00069 -0.00504
O11 -0.00171 -0.00236 -0.00486
O12 -0.00175 0.00209 -0.00906
O13 -0.00009 0.00177 -0.00311
O14 -0.00179 0.00044 -0.00330
O15 -0.00187 0.00254 -0.00541
O16 0.00044 0.00170 -0.00804
O17 -0.00172 -0.00098 -0.00463
O18 0.00071 -0.00100 -0.00581
O19 -0.00032 -0.00075 -0.00444
O20 0.01265 -0.01072 0.04179
O21 0.00696 -0.00147 -0.00479
O22 -0.00425 0.00204 0.02317
O23 0.00315 0.00593 0.00150
O24 -0.00054 -0.00551 -0.00803
O25 0.00290 0.00350 -0.01210
O26 -0.00315 0.00116 0.03081
O27 -0.00653 0.00467 -0.00535
O28 0.02048 -0.00920 0.11514
O29 -0.00200 0.00233 -0.00786
O30 0.01318 0.00680 0.02370
O31 0.00093 0.00724 -0.01276
O32 0.01770 -0.02623 0.09277
P1 0.00289 -0.00354 0.01093
P2 -0.00014 -0.00074 0.01322
P3 0.00238 -0.00268 0.01150
P4 -0.00010 -0.00138 0.00973
P5 -0.01701 -0.00518 -0.05901
P6 0.00692 -0.03134 0.02226
P7 -0.01760 0.00116 0.04068
P8 0.00194 -0.00098 0.01282
Ca1 0.00074 -0.00034 0.00948
Ca2 0.00029 -0.00071 0.01040
Cu1 0.00083 -0.00005 0.00764
Cu2 -0.00068 0.00013 0.00311
Cu3 0.00224 0.00021 0.00925
Cu4 0.00173 0.00133 0.00425
Cu5 0.00168 -0.00033 0.00861
Cu6 0.00113 0.00232 -0.00116
Cu7 0.01109 -0.01255 -0.00868
Cu8 0.00688 0.01952 -0.00449
Cu9 -0.05323 0.04676 -0.28718
Cu10 -0.00226 0.00427 0.00737

Cu9 moved by 0.00023 0.00091 -0.01497; energy -94211.178433
O1 0.00127 0.00140 0.00565
O2 -0.00139 0.00072 0.00699
O3 0.00026 0.00159 0.00451
O4 -0.00174 -0.00014 0.00586
O5 0.00117 0.00220 0.00388
O6 -0.00144 0.00023 0.00835
O7 0.00027 0.00010 0.00374
O8 0.00094 0.00029 0.00521
O9 -0.00142 -0.00022 0.00739
O10 0.00035 0.00091 0.00501
O11 0.00113 -0.00020 0.00376
O12 0.00153 -0.00314 0.00741
O13 0.00095 -0.00205 0.00749
O14 0.00058 0.00195 0.00404
O15 -0.00180 -0.00003 0.00576
O16 -0.00221 0.00105 0.00577
O17 0.00158 0.00126 0.00409
O18 -0.00082 0.00161 0.00698
O19 0.00027 0.00014 0.00463
O20 -0.01259 0.00989 -0.04074
O21 -0.00429 0.00034 0.00342
O22 0.00497 -0.00254 -0.01944
O23 -0.00197 -0.00729 -0.00369
O24 -0.00023 0.00489 0.00766
O25 -0.00077 -0.00503 0.00951
O26 0.00401 0.00093 -0.02841
O27 0.00636 -0.00727 0.00045
O28 -0.01901 0.00823 -0.11066
O29 0.00163 -0.00240 0.00748
O30 -0.01686 -0.00502 -0.02006
O31 -0.00106 -0.00839 0.01312
O32 -0.01992 0.02958 -0.10398
P1 0.00263 -0.00352 -0.01180
P2 -0.00103 0.00196 -0.01271
P3 0.00221 -0.00254 -0.01096
P4 -0.00093 -0.00013 -0.01211
P5 0.01755 0.00443 0.05682
P6 -0.00646 0.03480 -0.02159
P7 0.01714 0.00050 -0.04318
P8 -0.00164 0.00266 -0.01159
Ca1 -0.00004 -0.00032 -0.00856
Ca2 -0.00072 -0.00052 -0.00824
Cu1 -0.00064 0.00096 -0.00837
Cu2 -0.00169 -0.00207 -0.00525
Cu3 0.00065 0.00135 -0.00708
Cu4 0.00063 -0.00170 -0.00491
Cu5 -0.00098 0.00040 -0.00837
Cu6 -0.00072 -0.00136 -0.00463
Cu7 -0.01143 0.01259 0.00780
Cu8 -0.00645 -0.02034 0.00519
Cu9 0.05171 -0.05140 0.29321
Cu10 0.00044 0.00062 -0.00485

Cu10 moved by 0.01500 0.00002 0.00002; energy -94211.178605
O1 -0.00001 0.00061 0.00144
O2 -0.00023 0.00062 -0.00015
O3 -0.00038 0.00063 0.00054
O4 -0.00177 0.00127 -0.00004
O5 -0.00030 0.00149 0.00015
O6 0.00012 0.00036 0.00119
O7 -0.00007 -0.00065 -0.00115
O8 0.00048 -0.00031 -0.00150
O9 0.00037 -0.00046 -0.00122
O10 -0.00053 0.00009 -0.00029
O11 -0.00038 -0.00135 -0.00081
O12 -0.00021 -0.00036 -0.00132
O13 0.00037 0.00000 0.00179
O14 -0.00071 0.00114 0.00014
O15 -0.00234 0.00059 -0.00098
O16 -0.00074 0.00133 -0.00191
O17 0.02068 0.02421 0.02225
O18 0.04366 -0.03704 0.01056
O19 -0.00712 -0.00065 0.00593
O20 -0.00017 -0.00060 -0.00124
O21 0.00128 -0.00058 -0.00093
O22 0.00047 -0.00013 0.00112
O23 -0.00248 0.00310 0.00632
O24 -0.00041 -0.00031 -0.00041
O25 0.07415 -0.05003 0.01309
O26 0.00086 0.00141 0.00041
O27 0.01726 0.02076 0.01747
O28 -0.00964 -0.00306 0.00367
O29 -0.00799 -0.00125 0.00510
O30 -0.00214 0.00115 0.00179
O31 -0.00015 -0.00047 -0.00013
O32 -0.00005 -0.00019 -0.00086
P1 0.00294 -0.00352 0.00012
P2 -0.00055 0.00053 0.00104
P3 0.00296 -0.00231 0.00168
P4 -0.00048 -0.00088 -0.00051
P5 0.00059 -0.00181 0.00046
P6 0.07582 -0.00312 -0.03049
P7 -0.00005 0.00059 -0.00042
P8 0.06976 0.00469 -0.02131
Ca1 0.00037 -0.00033 0.00101
Ca2 0.00343 -0.00120 0.00940
Cu1 -0.00110 0.00036 -0.00129
Cu2 -0.00129 -0.00087 -0.00076
Cu3 0.00149 0.00072 0.00165
Cu4 0.00121 -0.00009 -0.00005
Cu5 0.00038 0.00003 0.00060
Cu6 0.00029 0.00049 -0.00234
Cu7 -0.00026 0.00009 -0.00016
Cu8 -0.00084 0.00065 0.01096
Cu9 -0.00132 -0.00036 0.00222
Cu10 -0.27528 0.04505 -0.05183

Cu10 moved by -0.01500 -0.00002 -0.00002; energy -94211.178645
O1 0.00016 0.00068 0.00192
O2 -0.00037 0.00061 0.00070
O3 -0.00033 0.00071 0.00099
O4 -0.00170 0.00117 0.00060
O5 0.00040 0.00144 0.00039
O6 -0.00014 0.00043 0.00161
O7 -0.00003 -0.00057 -0.00059
O8 -0.00027 -0.00062 0.00192
O9 0.00016 -0.00043 -0.00023
O10 -0.00041 0.00014 0.00027
O11 -0.00020 -0.00122 -0.00028
O12 0.00000 -0.00069 -0.00030
O13 0.00050 -0.00029 0.00258
O14 -0.00051 0.00125 0.00062
O15 -0.00133 0.00195 0.00131
O16 -0.00103 0.00144 -0.00037
O17 -0.01964 -0.02229 -0.02119
O18 -0.04812 0.04186 -0.00924
O19 0.00725 0.00009 -0.00570
O20 0.00040 -0.00019 0.00242
O21 0.00148 -0.00052 -0.00047
O22 0.00024 -0.00035 0.00275
O23 0.00341 -0.00460 -0.00852
O24 -0.00038 -0.00030 0.00000
O25 -0.06514 0.04337 -0.01567
O26 -0.00019 0.00032 0.00200
O27 -0.01852 -0.02502 -0.02388
O28 0.00806 0.00373 -0.00989
O29 0.00763 0.00112 -0.00557
O30 -0.00134 0.00065 0.00199
O31 0.00001 -0.00068 0.00053
O32 -0.00032 0.00002 -0.00049
P1 0.00258 -0.00354 -0.00103
P2 -0.00062 0.00071 -0.00055
P3 0.00163 -0.00291 -0.00112
P4 -0.00055 -0.00064 -0.00187
P5 -0.00020 0.00092 -0.00318
P6 -0.07497 0.00575 0.03033
P7 -0.00038 0.00084 -0.00150
P8 -0.06987 -0.00220 0.02298
Ca1 0.00033 -0.00033 -0.00010
Ca2 -0.00384 -0.00015 -0.00718
Cu1 0.00132 0.00055 0.00057
Cu2 -0.00108 -0.00107 -0.00138
Cu3 0.00138 0.00084 0.00052
Cu4 0.00115 -0.00028 -0.00062
Cu5 0.00030 0.00004 -0.00036
Cu6 0.00014 0.00049 -0.00344
Cu7 -0.00001 -0.00014 -0.00078
Cu8 0.00119 -0.00150 -0.01037
Cu9 0.00100 -0.00155 0.00487
Cu10 0.27077 -0.03910 0.05398

Cu10 moved by -0.00535 0.01401 -0.00004; energy -94211.178668
O1 -0.00015 0.00054 0.00101
O2 -0.00011 0.00062 -0.00090
O3 -0.00043 0.00055 0.00013
O4 -0.00173 0.00148 -0.00069
O5 -0.00017 0.00115 -0.00020
O6 0.00029 0.00046 0.00005
O7 -0.00010 -0.00073 -0.00165
O8 -0.00015 -0.00140 -0.00084
O9 0.00056 -0.00049 -0.00208
O10 -0.00060 -0.00003 -0.00089
O11 -0.00053 -0.00147 -0.00128
O12 -0.00039 -0.00008 -0.00222
O13 0.00028 0.00025 0.00114
O14 -0.00078 0.00107 -0.00023
O15 -0.00154 0.00195 0.00022
O16 -0.00070 0.00131 -0.00232
O17 0.02072 0.04498 0.02517
O18 -0.06045 0.05639 0.00029
O19 -0.00332 -0.01727 -0.00226
O20 0.00059 -0.00120 0.00065
O21 0.00118 -0.00067 -0.00136
O22 0.00059 -0.00057 0.00099
O23 -0.00572 -0.01558 -0.00665
O24 -0.00049 -0.00047 -0.00085
O25 -0.07452 0.06026 -0.00375
O26 0.00025 0.00063 -0.00035
O27 0.01806 0.04372 0.01832
O28 -0.00207 0.01051 -0.01041
O29 -0.00203 0.00420 -0.00797
O30 -0.00184 0.00035 0.00129
O31 -0.00021 -0.00012 -0.00093
O32 0.00011 -0.00004 -0.00206
P1 0.00266 -0.00353 0.00154
P2 -0.00050 0.00039 0.00245
P3 0.00252 -0.00176 0.00180
P4 -0.00042 -0.00103 0.00069
P5 0.00017 0.00174 0.00108
P6 -0.01019 0.01095 0.03644
P7 -0.00029 0.00050 0.00105
P8 -0.00917 0.01950 0.03177
Ca1 0.00042 -0.00033 0.00200
Ca2 -0.00449 0.01010 -0.00934
Cu1 0.00040 0.00041 0.00234
Cu2 -0.00105 -0.00084 -0.00047
Cu3 0.00157 0.00068 0.00245
Cu4 0.00126 0.00008 0.00045
Cu5 0.00048 0.00000 0.00147
Cu6 0.00032 0.00046 -0.00168
Cu7 0.00008 0.00012 0.00017
Cu8 -0.00443 0.01078 -0.01459
Cu9 0.00013 -0.00140 0.00572
Cu10 0.13594 -0.23712 -0.06473

Cu10 moved by 0.00535 -0.01401 0.00004; energy -94211.178591
O1 0.00030 0.00075 0.00235
O2 -0.00049 0.00061 0.00144
O3 -0.00028 0.00079 0.00139
O4 -0.00174 0.00096 0.00124
O5 0.00027 0.00179 0.00074
O6 -0.00030 0.00033 0.00274
O7 0.00000 -0.00049 -0.00009
O8 0.00037 0.00047 0.00126
O9 -0.00002 -0.00040 0.00063
O10 -0.00034 0.00026 0.00085
O11 -0.00005 -0.00110 0.00019
O12 0.00017 -0.00097 0.00058
O13 0.00059 -0.00053 0.00323
O14 -0.00043 0.00132 0.00098
O15 -0.00214 0.00058 0.00011
O16 -0.00106 0.00146 0.00003
O17 -0.01933 -0.04374 -0.02424
O18 0.05411 -0.05124 0.00121
O19 0.00350 0.01680 0.00252
O20 -0.00035 0.00041 0.00053
O21 0.00158 -0.00043 -0.00004
O22 0.00013 0.00008 0.00289
O23 0.00666 0.01404 0.00447
O24 -0.00030 -0.00015 0.00044
O25 0.08390 -0.06566 0.00104
O26 0.00042 0.00110 0.00275
O27 -0.01989 -0.04763 -0.02476
O28 0.00052 -0.00992 0.00410
O29 0.00165 -0.00422 0.00750
O30 -0.00164 0.00144 0.00249
O31 0.00007 -0.00102 0.00132
O32 -0.00048 -0.00013 0.00069
P1 0.00286 -0.00353 -0.00243
P2 -0.00068 0.00086 -0.00194
P3 0.00208 -0.00346 -0.00123
P4 -0.00061 -0.00049 -0.00306
P5 0.00023 -0.00262 -0.00379
P6 0.01141 -0.00744 -0.03623
P7 -0.00014 0.00093 -0.00295
P8 0.00865 -0.01770 -0.03041
Ca1 0.00028 -0.00033 -0.00108
Ca2 0.00419 -0.01132 0.01164
Cu1 -0.00018 0.00050 -0.00306
Cu2 -0.00132 -0.00110 -0.00167
Cu3 0.00130 0.00089 -0.00027
Cu4 0.00110 -0.00045 -0.00111
Cu5 0.00020 0.00007 -0.00122
Cu6 0.00010 0.00053 -0.00410
Cu7 -0.00036 -0.00017 -0.00111
Cu8 0.00462 -0.01177 0.01505
Cu9 -0.00043 -0.00053 0.00142
Cu10 -0.13870 0.24159 0.06700

Cu10 moved by -0.00023 -0.00091 0.01497; energy -94211.179721
O1 -0.00072 0.00029 -0.00065
O2 0.00037 0.00064 -0.00382
O3 -0.00061 0.00025 -0.00143
O4 -0.00175 0.00202 -0.00305
O5 -0.00065 0.00093 -0.00190
O6 0.00092 0.00048 -0.00258
O7 -0.00024 -0.00102 -0.00361
O8 -0.00036 -0.00155 -0.00294
O9 0.00128 -0.00059 -0.00547
O10 -0.00098 -0.00035 -0.00299
O11 -0.00115 -0.00192 -0.00311
O12 -0.00109 0.00102 -0.00570
O13 -0.00012 0.00122 -0.00150
O14 -0.00132 0.00075 -0.00180
O15 -0.00189 0.00216 -0.00239
O16 -0.00009 0.00148 -0.00533
O17 0.02149 0.03782 0.04982
O18 -0.00716 -0.00153 0.04328
O19 -0.00525 0.00498 0.00458
O20 -0.00002 0.00002 -0.00100
O21 0.00064 -0.00094 -0.00296
O22 0.00121 -0.00087 -0.00215
O23 -0.00424 0.00167 0.00255
O24 -0.00067 -0.00076 -0.00240
O25 0.00037 -0.00426 0.03928
O26 -0.00010 -0.00069 -0.00252
O27 0.01585 0.02894 0.04165
O28 0.00182 -0.00066 -0.00093
O29 0.00202 -0.00161 0.00243
O30 -0.00251 -0.00010 -0.00032
O31 -0.00060 0.00089 -0.00360
O32 0.00078 -0.00010 -0.00481
P1 0.00289 -0.00354 0.00626
P2 -0.00027 -0.00020 0.00793
P3 0.00239 -0.00209 0.00690
P4 -0.00018 -0.00174 0.00539
P5 0.00050 0.00233 0.00539
P6 0.00882 0.01223 -0.01995
P7 -0.00021 -0.00011 0.00573
P8 0.01300 0.00467 -0.02675
Ca1 0.00059 -0.00034 0.00583
Ca2 0.00162 -0.00227 -0.00248
Cu1 -0.00010 -0.00004 0.00559
Cu2 -0.00088 -0.00028 0.00143
Cu3 0.00191 0.00043 0.00594
Cu4 0.00146 0.00074 0.00239
Cu5 0.00082 -0.00008 0.00482
Cu6 0.00068 0.00038 0.00153
Cu7 0.00035 0.00068 0.00189
Cu8 0.00397 -0.00278 -0.00833
Cu9 -0.00091 -0.00190 0.00950
Cu10 -0.05173 -0.07468 -0.13364

Cu10 moved by 0.00023 0.00091 -0.01497; energy -94211.179689
O1 0.00087 0.00100 0.00402
O2 -0.00097 0.00058 0.00438
O3 -0.00010 0.00109 0.00296
O4 -0.00173 0.00043 0.00359
O5 0.00076 0.00200 0.00245
O6 -0.00094 0.00032 0.00535
O7 0.00014 -0.00020 0.00186
O8 0.00060 0.00061 0.00335
O9 -0.00074 -0.00029 0.00401
O10 0.00002 0.00058 0.00296
O11 0.00056 -0.00064 0.00201
O12 0.00087 -0.00207 0.00405
O13 0.00099 -0.00151 0.00587
O14 0.00011 0.00164 0.00255
O15 -0.00178 0.00035 0.00275
O16 -0.00169 0.00127 0.00306
O17 -0.02015 -0.03558 -0.04949
O18 0.00719 0.00208 -0.04197
O19 0.00529 -0.00538 -0.00420
O20 0.00023 -0.00077 0.00213
O21 0.00210 -0.00016 0.00156
O22 -0.00049 0.00041 0.00604
O23 0.00532 -0.00325 -0.00488
O24 -0.00011 0.00016 0.00199
O25 0.00146 0.00296 -0.04200
O26 0.00077 0.00244 0.00496
O27 -0.01715 -0.03320 -0.04716
O28 -0.00348 0.00142 -0.00559
O29 -0.00229 0.00145 -0.00264
O30 -0.00095 0.00191 0.00409
O31 0.00047 -0.00204 0.00401
O32 -0.00114 -0.00007 0.00345
P1 0.00263 -0.00352 -0.00716
P2 -0.00090 0.00143 -0.00742
P3 0.00220 -0.00312 -0.00635
P4 -0.00086 0.00022 -0.00775
P5 -0.00013 -0.00331 -0.00811
P6 -0.00851 -0.00884 0.02094
P7 -0.00023 0.00155 -0.00764
P8 -0.01284 -0.00290 0.02723
Ca1 0.00011 -0.00032 -0.00491
Ca2 -0.00202 0.00096 0.00447
Cu1 0.00028 0.00094 -0.00629
Cu2 -0.00149 -0.00166 -0.00357
Cu3 0.00098 0.00113 -0.00376
Cu4 0.00090 -0.00111 -0.00305
Cu5 -0.00014 0.00015 -0.00457
Cu6 -0.00025 0.00060 -0.00731
Cu7 -0.00062 -0.00073 -0.00283
Cu8 -0.00367 0.00188 0.00914
Cu9 0.00065 0.00000 -0.00240
Cu10 0.04987 0.07908 0.13577
```

The force constants are Φ(iα, jβ) = −ΔF(jβ)/Δu(iα), with the forces at rest taken off. In the first cell the force on O1 changes by -0.63448 eV/Å along its shift, so its spring that way is 0.63448/0.015 = 42.299 eV/Å² from this one sense. The two senses are averaged, and symmetry supplies the other atoms.

An exact Φ is symmetric, and each row sums to zero over the atoms, since moving the whole crystal costs nothing. The raw one is asymmetric by 0.0022 eV/Å² in root mean square and 0.032 at most, and its sums miss zero by up to 0.00039. Both faults were taken out. That repair, weighted by the masses and applied to a mode's eigenvector, measures the mode's noise, which is taken as no less than the root-mean-square asymmetry divided by the mode's mean mass, weighted by the squared displacements. For the lowest mode its size is 7.61e-05 eV/Å²/amu, which is worth 521.47 × √7.61e-05 = 4.5 cm⁻¹. A mode whose frequency is under its own noise can't be told from zero.

Each site's own block of Φ gives the springs that hold it when all other atoms stand still, and the frequencies at which it would rattle alone:

| Site | Atoms | Principal springs (eV/Å²) | Lone frequencies (cm⁻¹) |
| --- | --- | --- | --- |
| O1 | 1 | 6.25 13.77 42.64 | 326 484 851 |
| O2 | 1 | 7.52 16.08 45.60 | 358 523 880 |
| O3 | 1 | 5.69 11.16 49.37 | 311 436 916 |
| O4 | 1 | 8.11 14.45 40.65 | 371 496 831 |
| O5 | 1 | 5.98 10.96 44.17 | 319 432 866 |
| O6 | 1 | 8.69 17.48 42.29 | 384 545 848 |
| O7 | 1 | 6.87 9.54 45.75 | 342 403 882 |
| O8 | 1 | 6.29 11.11 45.46 | 327 435 879 |
| O9 | 1 | 7.30 16.33 42.02 | 352 527 845 |
| O10 | 1 | 6.28 11.18 45.43 | 327 436 879 |
| O11 | 1 | 5.55 16.00 45.64 | 307 522 881 |
| O12 | 1 | 6.15 12.12 45.75 | 323 454 882 |
| O13 | 1 | 6.06 14.94 42.98 | 321 504 855 |
| O14 | 1 | 5.94 10.97 44.21 | 318 432 867 |
| O15 | 1 | 8.07 14.46 40.70 | 370 496 832 |
| O16 | 1 | 8.60 17.45 42.88 | 382 545 854 |
| O17 | 1 | 5.54 15.98 45.61 | 307 521 880 |
| O18 | 1 | 7.31 16.36 42.01 | 352 527 845 |
| O19 | 1 | 6.87 9.54 45.76 | 342 403 882 |
| O20 | 1 | 6.08 14.67 42.07 | 322 499 846 |
| O21 | 1 | 6.31 12.64 43.22 | 328 463 857 |
| O22 | 1 | 7.45 19.16 43.37 | 356 571 859 |
| O23 | 1 | 5.69 11.17 49.35 | 311 436 916 |
| O24 | 1 | 5.85 10.82 49.30 | 315 429 915 |
| O25 | 1 | 7.53 16.08 45.60 | 358 523 880 |
| O26 | 1 | 5.85 10.82 49.31 | 315 429 915 |
| O27 | 1 | 6.25 13.77 42.62 | 326 484 851 |
| O28 | 1 | 6.06 14.93 43.00 | 321 504 855 |
| O29 | 1 | 6.15 12.10 45.69 | 323 453 881 |
| O30 | 1 | 6.31 12.64 43.22 | 328 464 857 |
| O31 | 1 | 6.08 14.68 42.06 | 321 500 846 |
| O32 | 1 | 7.45 19.15 43.39 | 356 571 859 |
| P1 | 1 | 52.71 59.01 66.96 | 680 720 767 |
| P2 | 1 | 55.40 62.50 66.91 | 697 741 766 |
| P3 | 1 | 52.83 59.09 66.86 | 681 720 766 |
| P4 | 1 | 55.28 57.00 69.10 | 697 707 779 |
| P5 | 1 | 52.72 56.70 68.62 | 680 706 776 |
| P6 | 1 | 55.29 56.99 69.06 | 697 707 779 |
| P7 | 1 | 52.72 56.70 68.61 | 680 706 776 |
| P8 | 1 | 55.32 62.49 66.91 | 697 741 766 |
| Ca1 | 1 | 6.03 7.89 13.43 | 202 231 302 |
| Ca2 | 1 | 6.01 7.85 13.44 | 202 231 302 |
| Cu1 | 1 | 3.59 15.96 17.05 | 124 261 270 |
| Cu2 | 1 | 4.52 12.55 23.48 | 139 232 317 |
| Cu3 | 1 | 3.61 16.07 17.08 | 124 262 270 |
| Cu4 | 1 | 4.37 19.05 20.27 | 137 286 294 |
| Cu5 | 1 | 3.13 12.06 17.58 | 116 227 274 |
| Cu6 | 1 | 3.05 11.16 20.68 | 114 219 297 |
| Cu7 | 1 | 4.44 14.92 23.47 | 138 253 317 |
| Cu8 | 1 | 3.15 12.06 17.60 | 116 227 274 |
| Cu9 | 1 | 3.05 11.15 20.68 | 114 218 297 |
| Cu10 | 1 | 4.37 19.02 20.25 | 137 285 294 |

#### The modes

Dividing Φ by the square roots of the two masses gives the dynamical matrix, whose eigenvalues are the squared frequencies. Three are the crystal's rigid translations, which leaves 153 optical modes. The matrix was first split by the point group's representations, so that each mode has a label however close two frequencies lie. By symmetry the optical modes are 153A, allowed in both Raman and infrared spectra.

For the highest mode the eigenvalue is 4.6540 eV/Å²/amu, and 521.47 × √4.6540 = 1125.0 cm⁻¹. These are transverse frequencies, without the field of a long polar wave. The number of atoms that take part is the inverse of the sum of the squares of their shares of the kinetic energy.

| Mode | cm⁻¹ | THz | Symmetry | Allowed in | Atoms taking part | Kinetic energy and motion |
| --- | --- | --- | --- | --- | --- | --- |
| 1 | 32.7 | 0.98 | A | Raman and infrared | 18.0 | Cu 47%, O 36%, P 18% |
| 2 | 33.6 | 1.01 | A | Raman and infrared | 21.4 | Cu 38%, O 34%, P 16% |
| 3 | 46.6 | 1.40 | A | Raman and infrared | 20.4 | Cu 49%, O 34%, P 16% |
| 4 | 50.3 | 1.51 | A | Raman and infrared | 20.5 | Cu 41%, O 34%, P 16% |
| 5 | 59.3 | 1.78 | A | Raman and infrared | 24.7 | Cu 44%, O 33%, P 15% |
| 6 | 78.4 | 2.35 | A | Raman and infrared | 18.1 | Cu 58%, O 28% |
| 7 | 83.0 | 2.49 | A | Raman and infrared | 8.6 | Cu 70%, O 20% |
| 8 | 84.3 | 2.53 | A | Raman and infrared | 11.1 | Cu 68%, O 22% |
| 9 | 84.8 | 2.54 | A | Raman and infrared | 10.8 | Cu 63%, O 25% |
| 10 | 91.1 | 2.73 | A | Raman and infrared | 11.4 | Cu 68%, O 23% |
| 11 | 92.8 | 2.78 | A | Raman and infrared | 15.5 | Cu 63%, O 26% |
| 12 | 104.9 | 3.15 | A | Raman and infrared | 13.1 | Cu 68%, O 22% |
| 13 | 106.9 | 3.20 | A | Raman and infrared | 13.7 | Cu 67%, O 22% |
| 14 | 111.8 | 3.35 | A | Raman and infrared | 10.4 | Cu 73%, O 20% |
| 15 | 116.0 | 3.48 | A | Raman and infrared | 19.3 | Cu 44%, O 28%, Ca 17% |
| 16 | 119.3 | 3.58 | A | Raman and infrared | 14.3 | Cu 60%, O 26% |
| 17 | 125.2 | 3.75 | A | Raman and infrared | 13.8 | Cu 53%, O 33% |
| 18 | 130.3 | 3.91 | A | Raman and infrared | 15.2 | Cu 54%, O 27% |
| 19 | 131.6 | 3.94 | A | Raman and infrared | 14.4 | Cu 72%, O 23% |
| 20 | 132.7 | 3.98 | A | Raman and infrared | 23.6 | O 46%, Cu 33% |
| 21 | 138.2 | 4.14 | A | Raman and infrared | 14.6 | O 48%, Cu 36% |
| 22 | 141.8 | 4.25 | A | Raman and infrared | 21.1 | O 54%, Cu 32% |
| 23 | 143.8 | 4.31 | A | Raman and infrared | 26.5 | O 43%, Cu 34% |
| 24 | 152.2 | 4.56 | A | Raman and infrared | 19.5 | Cu 45%, O 27%, Ca 21% |
| 25 | 157.6 | 4.73 | A | Raman and infrared | 20.2 | Cu 50%, O 35% |
| 26 | 159.7 | 4.79 | A | Raman and infrared | 28.6 | O 47%, Cu 42% |
| 27 | 164.4 | 4.93 | A | Raman and infrared | 20.2 | Cu 38%, O 33%, Ca 20% |
| 28 | 166.1 | 4.98 | A | Raman and infrared | 28.9 | O 63%, Cu 32% |
| 29 | 174.5 | 5.23 | A | Raman and infrared | 22.8 | O 59%, Cu 24% |
| 30 | 178.2 | 5.34 | A | Raman and infrared | 21.4 | O 54%, Cu 36% |
| 31 | 178.8 | 5.36 | A | Raman and infrared | 21.8 | O 50%, Cu 35% |
| 32 | 186.8 | 5.60 | A | Raman and infrared | 24.4 | O 48%, Cu 34% |
| 33 | 193.0 | 5.79 | A | Raman and infrared | 25.7 | O 71%, Cu 24%; turns PO₄ groups |
| 34 | 194.9 | 5.84 | A | Raman and infrared | 24.6 | O 72%, Cu 21%; turns PO₄ groups |
| 35 | 195.1 | 5.85 | A | Raman and infrared | 20.6 | O 60%, Cu 16% |
| 36 | 201.3 | 6.03 | A | Raman and infrared | 16.9 | Cu 45%, O 44% |
| 37 | 201.8 | 6.05 | A | Raman and infrared | 16.1 | Cu 56%, O 34% |
| 38 | 211.0 | 6.33 | A | Raman and infrared | 8.7 | Cu 53%, O 36% |
| 39 | 212.2 | 6.36 | A | Raman and infrared | 21.8 | O 53%, Cu 30% |
| 40 | 214.8 | 6.44 | A | Raman and infrared | 25.0 | O 54%, Cu 34% |
| 41 | 219.4 | 6.58 | A | Raman and infrared | 17.5 | O 42%, Cu 35%, Ca 15% |
| 42 | 225.4 | 6.76 | A | Raman and infrared | 18.8 | Cu 41%, O 34%, Ca 20% |
| 43 | 231.3 | 6.93 | A | Raman and infrared | 25.1 | O 61%, Ca 18% |
| 44 | 235.7 | 7.07 | A | Raman and infrared | 28.2 | O 66% |
| 45 | 238.7 | 7.16 | A | Raman and infrared | 29.9 | O 76% |
| 46 | 244.3 | 7.33 | A | Raman and infrared | 16.6 | O 37%, Cu 29%, Ca 28% |
| 47 | 248.0 | 7.43 | A | Raman and infrared | 13.5 | O 74%, P 19% |
| 48 | 253.1 | 7.59 | A | Raman and infrared | 25.1 | O 65% |
| 49 | 253.9 | 7.61 | A | Raman and infrared | 16.9 | O 53%, Cu 29% |
| 50 | 255.0 | 7.64 | A | Raman and infrared | 22.8 | O 61%, Ca 21% |
| 51 | 256.1 | 7.68 | A | Raman and infrared | 28.7 | O 67%, Cu 24% |
| 52 | 258.3 | 7.74 | A | Raman and infrared | 21.2 | O 59%, Cu 31% |
| 53 | 258.6 | 7.75 | A | Raman and infrared | 20.9 | O 54%, Cu 35% |
| 54 | 264.9 | 7.94 | A | Raman and infrared | 26.6 | O 64%, Ca 16% |
| 55 | 266.8 | 8.00 | A | Raman and infrared | 21.1 | O 61%, Cu 28% |
| 56 | 272.9 | 8.18 | A | Raman and infrared | 28.2 | O 57%, Cu 26% |
| 57 | 276.9 | 8.30 | A | Raman and infrared | 27.9 | O 67%, Cu 25% |
| 58 | 277.6 | 8.32 | A | Raman and infrared | 31.2 | O 53%, Cu 20%, P 16% |
| 59 | 282.4 | 8.46 | A | Raman and infrared | 19.7 | O 63%, Cu 22% |
| 60 | 284.5 | 8.53 | A | Raman and infrared | 20.9 | O 53%, Cu 19%, Ca 17% |
| 61 | 289.4 | 8.67 | A | Raman and infrared | 26.1 | O 47%, Cu 21%, Ca 17% |
| 62 | 296.0 | 8.87 | A | Raman and infrared | 8.0 | O 75%, P 19% |
| 63 | 311.1 | 9.33 | A | Raman and infrared | 27.1 | Cu 43%, O 41% |
| 64 | 312.2 | 9.36 | A | Raman and infrared | 20.1 | O 51%, Cu 25% |
| 65 | 316.7 | 9.49 | A | Raman and infrared | 30.3 | O 56%, Cu 25% |
| 66 | 327.4 | 9.82 | A | Raman and infrared | 34.8 | O 61%, Cu 19%, P 17%; stretches Cu–O |
| 67 | 337.4 | 10.11 | A | Raman and infrared | 22.3 | O 61%, Cu 23%, P 15%; stretches Cu–O |
| 68 | 342.4 | 10.26 | A | Raman and infrared | 23.9 | Cu 39%, O 39% |
| 69 | 349.5 | 10.48 | A | Raman and infrared | 17.0 | O 59%, Cu 21%; stretches Cu–O |
| 70 | 363.3 | 10.89 | A | Raman and infrared | 18.2 | O 81% |
| 71 | 365.7 | 10.96 | A | Raman and infrared | 18.1 | O 71%, Cu 21% |
| 72 | 369.9 | 11.09 | A | Raman and infrared | 13.4 | O 64%, Cu 22%; stretches Cu–O |
| 73 | 375.0 | 11.24 | A | Raman and infrared | 19.0 | O 70%, Cu 17% |
| 74 | 378.7 | 11.35 | A | Raman and infrared | 22.7 | O 56%, Cu 24%, P 18%; stretches Cu–O |
| 75 | 378.9 | 11.36 | A | Raman and infrared | 20.6 | O 55%, Cu 29%; stretches Cu–O |
| 76 | 385.7 | 11.56 | A | Raman and infrared | 32.5 | O 84%; bends PO₄ groups |
| 77 | 387.7 | 11.62 | A | Raman and infrared | 16.8 | O 90%; bends PO₄ groups |
| 78 | 392.9 | 11.78 | A | Raman and infrared | 23.5 | O 61%, Cu 21% |
| 79 | 393.2 | 11.79 | A | Raman and infrared | 26.5 | O 78% |
| 80 | 395.8 | 11.87 | A | Raman and infrared | 27.1 | O 75% |
| 81 | 398.5 | 11.95 | A | Raman and infrared | 29.7 | O 67%, Cu 19% |
| 82 | 400.7 | 12.01 | A | Raman and infrared | 20.2 | O 66%, Cu 24%; stretches Cu–O |
| 83 | 402.8 | 12.07 | A | Raman and infrared | 22.5 | O 70%, Cu 22%; stretches Cu–O |
| 84 | 408.0 | 12.23 | A | Raman and infrared | 34.4 | O 68%, Cu 22%; stretches Cu–O |
| 85 | 418.6 | 12.55 | A | Raman and infrared | 9.2 | O 91%; bends PO₄ groups |
| 86 | 422.4 | 12.66 | A | Raman and infrared | 16.9 | O 91%; bends PO₄ groups |
| 87 | 431.7 | 12.94 | A | Raman and infrared | 36.4 | O 85%; bends PO₄ groups |
| 88 | 436.1 | 13.07 | A | Raman and infrared | 22.8 | O 85% |
| 89 | 443.0 | 13.28 | A | Raman and infrared | 19.2 | O 88%; bends PO₄ groups |
| 90 | 490.6 | 14.71 | A | Raman and infrared | 17.0 | O 86%; bends PO₄ groups |
| 91 | 495.4 | 14.85 | A | Raman and infrared | 26.0 | O 86%; bends PO₄ groups |
| 92 | 502.5 | 15.06 | A | Raman and infrared | 15.3 | O 89%; bends PO₄ groups |
| 93 | 509.5 | 15.28 | A | Raman and infrared | 23.0 | O 89%; bends PO₄ groups |
| 94 | 512.9 | 15.38 | A | Raman and infrared | 19.9 | O 75%, P 22%; bends PO₄ groups |
| 95 | 516.0 | 15.47 | A | Raman and infrared | 11.1 | O 74%, P 23%; bends PO₄ groups |
| 96 | 516.2 | 15.48 | A | Raman and infrared | 16.0 | O 79%, P 19%; bends PO₄ groups |
| 97 | 521.4 | 15.63 | A | Raman and infrared | 10.8 | O 73%, P 24%; bends PO₄ groups |
| 98 | 549.2 | 16.47 | A | Raman and infrared | 24.6 | O 75%, P 24%; bends PO₄ groups |
| 99 | 551.5 | 16.53 | A | Raman and infrared | 20.5 | O 79%, P 18%; bends PO₄ groups |
| 100 | 555.1 | 16.64 | A | Raman and infrared | 18.9 | O 80%, P 17%; bends PO₄ groups |
| 101 | 556.1 | 16.67 | A | Raman and infrared | 20.1 | O 81%; bends PO₄ groups |
| 102 | 558.6 | 16.75 | A | Raman and infrared | 21.9 | O 80%, P 17%; bends PO₄ groups |
| 103 | 562.9 | 16.87 | A | Raman and infrared | 19.7 | O 79%, P 16%; bends PO₄ groups |
| 104 | 564.9 | 16.94 | A | Raman and infrared | 12.6 | O 82%, P 17%; bends PO₄ groups |
| 105 | 566.8 | 16.99 | A | Raman and infrared | 24.0 | O 75%, P 22%; bends PO₄ groups |
| 106 | 595.8 | 17.86 | A | Raman and infrared | 25.0 | O 80%, P 17%; bends PO₄ groups |
| 107 | 596.3 | 17.88 | A | Raman and infrared | 18.6 | O 83%, P 16%; bends PO₄ groups |
| 108 | 598.1 | 17.93 | A | Raman and infrared | 23.2 | O 80%, P 19%; bends PO₄ groups |
| 109 | 607.2 | 18.20 | A | Raman and infrared | 9.1 | O 86%; bends PO₄ groups |
| 110 | 615.8 | 18.46 | A | Raman and infrared | 9.0 | O 84%; bends PO₄ groups |
| 111 | 618.5 | 18.54 | A | Raman and infrared | 24.2 | O 81%, P 17%; bends PO₄ groups |
| 112 | 623.9 | 18.70 | A | Raman and infrared | 19.6 | O 81%, P 15%; bends PO₄ groups |
| 113 | 626.6 | 18.79 | A | Raman and infrared | 11.0 | O 85%; bends PO₄ groups |
| 114 | 632.4 | 18.96 | A | Raman and infrared | 13.5 | O 76%, P 21%; bends PO₄ groups |
| 115 | 632.9 | 18.98 | A | Raman and infrared | 16.2 | O 76%, P 20%; bends PO₄ groups |
| 116 | 635.8 | 19.06 | A | Raman and infrared | 5.6 | O 80%, P 15%; bends PO₄ groups |
| 117 | 636.5 | 19.08 | A | Raman and infrared | 5.4 | O 79%, P 18%; bends PO₄ groups |
| 118 | 644.9 | 19.33 | A | Raman and infrared | 16.5 | O 78%, P 19%; bends PO₄ groups |
| 119 | 647.2 | 19.40 | A | Raman and infrared | 12.6 | O 77%, P 21%; bends PO₄ groups |
| 120 | 650.1 | 19.49 | A | Raman and infrared | 17.6 | O 77%, P 19%; bends PO₄ groups |
| 121 | 656.0 | 19.67 | A | Raman and infrared | 4.3 | O 82%; bends PO₄ groups |
| 122 | 927.1 | 27.79 | A | Raman and infrared | 11.4 | O 78%, P 22%; stretches P–O |
| 123 | 935.3 | 28.04 | A | Raman and infrared | 7.4 | O 94%; stretches P–O |
| 124 | 938.7 | 28.14 | A | Raman and infrared | 12.6 | O 93%; stretches P–O |
| 125 | 939.6 | 28.17 | A | Raman and infrared | 16.6 | O 93%; stretches P–O |
| 126 | 947.6 | 28.41 | A | Raman and infrared | 8.2 | O 88%; stretches P–O |
| 127 | 948.3 | 28.43 | A | Raman and infrared | 11.5 | O 87%; stretches P–O |
| 128 | 952.4 | 28.55 | A | Raman and infrared | 7.4 | O 65%, P 35%; stretches P–O out of phase |
| 129 | 954.8 | 28.62 | A | Raman and infrared | 8.5 | O 64%, P 35%; stretches P–O out of phase |
| 130 | 957.5 | 28.71 | A | Raman and infrared | 13.7 | O 91%; stretches P–O |
| 131 | 958.5 | 28.73 | A | Raman and infrared | 12.3 | O 94%; stretches P–O |
| 132 | 962.7 | 28.86 | A | Raman and infrared | 20.7 | O 83%, P 17%; stretches P–O |
| 133 | 985.6 | 29.55 | A | Raman and infrared | 14.8 | O 68%, P 32%; stretches P–O out of phase |
| 134 | 989.0 | 29.65 | A | Raman and infrared | 9.7 | O 71%, P 29%; stretches P–O out of phase |
| 135 | 991.0 | 29.71 | A | Raman and infrared | 16.5 | O 70%, P 30%; stretches P–O out of phase |
| 136 | 999.9 | 29.98 | A | Raman and infrared | 5.8 | O 63%, P 37%; stretches P–O out of phase |
| 137 | 1000.2 | 29.99 | A | Raman and infrared | 7.2 | O 62%, P 38%; stretches P–O out of phase |
| 138 | 1001.8 | 30.03 | A | Raman and infrared | 6.8 | O 64%, P 36%; stretches P–O out of phase |
| 139 | 1009.2 | 30.25 | A | Raman and infrared | 7.2 | O 63%, P 37%; stretches P–O out of phase |
| 140 | 1014.9 | 30.43 | A | Raman and infrared | 6.5 | O 64%, P 36%; stretches P–O out of phase |
| 141 | 1017.2 | 30.50 | A | Raman and infrared | 19.0 | O 66%, P 34%; stretches P–O out of phase |
| 142 | 1024.6 | 30.72 | A | Raman and infrared | 11.7 | O 65%, P 34%; stretches P–O out of phase |
| 143 | 1028.0 | 30.82 | A | Raman and infrared | 5.9 | O 60%, P 40%; stretches P–O out of phase |
| 144 | 1047.8 | 31.41 | A | Raman and infrared | 9.4 | O 61%, P 39%; stretches P–O out of phase |
| 145 | 1055.2 | 31.63 | A | Raman and infrared | 6.8 | O 59%, P 40%; stretches P–O out of phase |
| 146 | 1074.7 | 32.22 | A | Raman and infrared | 6.6 | O 57%, P 43%; stretches P–O out of phase |
| 147 | 1077.0 | 32.29 | A | Raman and infrared | 8.1 | O 58%, P 42%; stretches P–O out of phase |
| 148 | 1089.4 | 32.66 | A | Raman and infrared | 10.5 | O 58%, P 42%; stretches P–O out of phase |
| 149 | 1093.1 | 32.77 | A | Raman and infrared | 16.9 | O 59%, P 41%; stretches P–O out of phase |
| 150 | 1102.6 | 33.05 | A | Raman and infrared | 4.5 | O 59%, P 41%; stretches P–O out of phase |
| 151 | 1115.5 | 33.44 | A | Raman and infrared | 10.5 | O 59%, P 41%; stretches P–O out of phase |
| 152 | 1122.8 | 33.66 | A | Raman and infrared | 7.2 | O 59%, P 40%; stretches P–O out of phase |
| 153 | 1125.0 | 33.73 | A | Raman and infrared | 8.8 | O 59%, P 41%; stretches P–O out of phase |

The eigenvectors of the lowest and highest modes follow, weighted by mass and of unit length, with one partner of any degenerate set:

| Atom | 33 cm⁻¹ (A) | 34 cm⁻¹ (A) | 47 cm⁻¹ (A) | 1123 cm⁻¹ (A) | 1125 cm⁻¹ (A) |
| --- | --- | --- | --- | --- | --- |
| O1 | -0.035 0.026 -0.002 | 0.102 -0.083 -0.034 | 0.030 0.012 0.001 | -0.015 -0.001 -0.013 | -0.084 -0.014 -0.047 |
| O2 | -0.030 0.011 0.004 | 0.108 -0.095 -0.025 | 0.021 0.017 -0.016 | 0.028 -0.006 -0.061 | 0.107 -0.026 -0.223 |
| O3 | -0.039 0.037 -0.011 | 0.096 -0.072 -0.040 | 0.038 0.031 -0.015 | -0.024 -0.057 -0.034 | -0.137 -0.336 -0.205 |
| O4 | 0.131 -0.104 -0.016 | 0.025 -0.024 -0.026 | -0.091 -0.109 -0.008 | -0.002 0.009 -0.008 | -0.001 -0.003 0.001 |
| O5 | 0.133 -0.122 -0.044 | -0.023 0.010 -0.013 | -0.107 -0.119 0.010 | -0.015 0.000 -0.006 | 0.006 0.000 0.001 |
| O6 | 0.141 -0.121 -0.033 | 0.003 0.009 -0.002 | -0.108 -0.111 -0.004 | 0.010 0.002 -0.029 | -0.001 -0.001 0.004 |
| O7 | -0.003 -0.010 0.024 | 0.115 -0.088 -0.035 | -0.007 -0.035 0.031 | -0.008 -0.051 -0.027 | -0.023 -0.148 -0.075 |
| O8 | 0.111 -0.100 -0.040 | -0.043 0.035 -0.010 | -0.095 -0.113 -0.002 | -0.012 -0.024 -0.022 | 0.004 0.008 0.008 |
| O9 | -0.010 0.020 0.002 | 0.114 -0.091 -0.034 | 0.014 0.011 0.014 | 0.022 -0.006 -0.047 | 0.071 -0.013 -0.158 |
| O10 | 0.114 -0.102 -0.040 | 0.035 -0.028 0.013 | -0.095 -0.113 -0.003 | -0.011 -0.023 -0.022 | -0.002 -0.005 -0.005 |
| O11 | -0.004 0.002 0.003 | 0.115 -0.093 -0.025 | -0.003 0.004 -0.025 | -0.029 -0.007 -0.015 | -0.063 -0.014 -0.038 |
| O12 | 0.004 -0.017 -0.008 | 0.120 -0.085 -0.031 | -0.050 -0.053 -0.006 | -0.011 0.022 -0.030 | -0.026 0.053 -0.070 |
| O13 | -0.043 0.039 0.015 | 0.090 -0.072 -0.018 | 0.061 0.039 -0.004 | -0.008 0.021 -0.025 | -0.006 0.044 -0.051 |
| O14 | 0.134 -0.122 -0.043 | 0.014 -0.002 0.016 | -0.107 -0.119 0.010 | -0.014 0.000 -0.007 | -0.005 0.000 0.000 |
| O15 | 0.128 -0.102 -0.013 | -0.033 0.031 0.027 | -0.091 -0.109 -0.008 | -0.002 0.009 -0.007 | 0.001 0.000 0.000 |
| O16 | 0.141 -0.122 -0.032 | -0.012 -0.001 0.004 | -0.108 -0.111 -0.003 | 0.010 0.001 -0.029 | -0.001 0.001 0.002 |
| O17 | -0.012 0.008 0.005 | -0.114 0.093 0.025 | -0.002 0.005 -0.025 | -0.040 -0.009 -0.022 | 0.054 0.012 0.032 |
| O18 | -0.018 0.026 0.004 | -0.114 0.090 0.034 | 0.015 0.012 0.014 | 0.036 -0.008 -0.077 | -0.061 0.011 0.138 |
| O19 | -0.011 -0.005 0.026 | -0.115 0.089 0.033 | -0.006 -0.035 0.031 | -0.012 -0.080 -0.041 | 0.020 0.130 0.065 |
| O20 | -0.074 0.066 0.020 | -0.044 0.035 0.022 | 0.058 0.091 0.014 | 0.007 -0.045 0.048 | -0.004 -0.001 0.001 |
| O21 | -0.073 0.070 0.024 | 0.028 -0.019 0.011 | 0.078 0.104 0.004 | 0.106 0.011 0.053 | -0.006 -0.002 0.002 |
| O22 | -0.077 0.072 0.023 | -0.010 -0.011 0.008 | 0.078 0.097 0.012 | -0.084 0.012 0.193 | -0.011 0.004 0.020 |
| O23 | -0.046 0.042 -0.008 | -0.093 0.070 0.041 | 0.038 0.032 -0.015 | -0.052 -0.126 -0.076 | 0.122 0.300 0.184 |
| O24 | -0.071 0.064 0.028 | 0.037 -0.037 0.019 | 0.076 0.092 0.015 | 0.145 0.361 0.211 | -0.004 -0.012 -0.009 |
| O25 | -0.037 0.017 0.006 | -0.106 0.094 0.024 | 0.021 0.018 -0.016 | 0.050 -0.011 -0.105 | -0.095 0.024 0.196 |
| O26 | -0.073 0.066 0.027 | -0.032 0.033 -0.021 | 0.076 0.092 0.015 | 0.141 0.352 0.205 | 0.032 0.080 0.049 |
| O27 | -0.042 0.031 0.001 | -0.099 0.081 0.034 | 0.031 0.013 0.001 | -0.033 -0.003 -0.023 | 0.075 0.013 0.042 |
| O28 | -0.049 0.044 0.017 | -0.087 0.069 0.017 | 0.062 0.039 -0.004 | -0.009 0.030 -0.035 | 0.004 -0.037 0.044 |
| O29 | -0.005 -0.012 -0.007 | -0.120 0.086 0.031 | -0.050 -0.053 -0.006 | -0.016 0.031 -0.042 | 0.022 -0.044 0.059 |
| O30 | -0.075 0.071 0.023 | -0.022 0.014 -0.013 | 0.078 0.105 0.004 | 0.103 0.010 0.052 | 0.027 0.004 0.009 |
| O31 | -0.071 0.063 0.019 | 0.049 -0.040 -0.024 | 0.057 0.091 0.014 | 0.006 -0.044 0.048 | 0.006 -0.010 0.011 |
| O32 | -0.076 0.073 0.022 | 0.016 0.006 -0.009 | 0.078 0.097 0.012 | -0.085 0.013 0.193 | -0.007 -0.001 0.020 |
| P1 | 0.186 -0.160 -0.053 | 0.021 -0.014 0.008 | -0.146 -0.155 -0.004 | 0.012 0.009 0.039 | 0.006 0.005 0.000 |
| P2 | -0.006 -0.005 0.014 | 0.162 -0.124 -0.047 | -0.010 -0.032 0.008 | 0.016 0.030 0.071 | 0.022 0.093 0.198 |
| P3 | 0.183 -0.158 -0.053 | -0.033 0.025 -0.005 | -0.146 -0.155 -0.004 | 0.012 0.010 0.039 | -0.007 -0.006 -0.007 |
| P4 | -0.049 0.041 -0.002 | 0.141 -0.110 -0.042 | 0.046 0.040 -0.016 | 0.010 0.029 0.080 | 0.088 0.238 0.335 |
| P5 | -0.105 0.095 0.034 | -0.034 0.029 -0.007 | 0.107 0.132 0.017 | -0.119 -0.244 -0.307 | -0.036 -0.063 -0.054 |
| P6 | -0.059 0.049 0.001 | -0.138 0.107 0.042 | 0.046 0.041 -0.016 | 0.028 0.078 0.147 | -0.079 -0.214 -0.297 |
| P7 | -0.102 0.093 0.034 | 0.041 -0.035 0.005 | 0.107 0.132 0.017 | -0.124 -0.253 -0.312 | 0.013 0.017 -0.009 |
| P8 | -0.018 0.003 0.018 | -0.161 0.124 0.046 | -0.009 -0.031 0.008 | 0.020 0.049 0.107 | -0.018 -0.083 -0.171 |
| Ca1 | -0.009 -0.013 -0.014 | 0.190 -0.141 -0.038 | -0.040 -0.060 -0.033 | 0.001 0.000 0.008 | 0.003 -0.001 0.019 |
| Ca2 | -0.023 -0.004 -0.011 | -0.189 0.142 0.039 | -0.039 -0.059 -0.033 | 0.001 0.000 0.011 | -0.002 0.000 -0.016 |
| Cu1 | 0.206 -0.168 -0.038 | -0.104 0.095 0.037 | -0.191 -0.202 0.004 | 0.000 0.000 0.006 | 0.000 0.000 -0.004 |
| Cu2 | 0.279 -0.245 -0.076 | -0.009 0.008 0.004 | -0.234 -0.247 0.015 | 0.000 0.000 0.003 | 0.000 0.000 0.000 |
| Cu3 | 0.213 -0.174 -0.041 | 0.089 -0.082 -0.034 | -0.191 -0.203 0.004 | 0.000 0.000 0.005 | 0.000 0.000 0.004 |
| Cu4 | -0.041 0.035 -0.002 | 0.222 -0.187 -0.052 | 0.032 0.024 -0.033 | 0.001 0.001 0.007 | 0.003 -0.001 0.018 |
| Cu5 | -0.079 0.078 0.022 | 0.215 -0.170 -0.069 | 0.061 0.112 0.032 | -0.002 0.002 0.000 | -0.005 -0.001 0.020 |
| Cu6 | -0.150 0.136 0.045 | 0.067 -0.070 -0.012 | 0.166 0.159 -0.003 | 0.006 0.002 -0.020 | 0.001 -0.001 0.005 |
| Cu7 | -0.152 0.147 0.044 | 0.005 -0.005 -0.002 | 0.166 0.210 0.011 | -0.002 0.005 -0.018 | 0.000 0.000 -0.002 |
| Cu8 | -0.093 0.089 0.026 | -0.210 0.165 0.068 | 0.062 0.113 0.032 | -0.003 0.002 0.004 | 0.004 0.001 -0.019 |
| Cu9 | -0.155 0.141 0.046 | -0.057 0.060 0.008 | 0.166 0.160 -0.003 | 0.006 0.001 -0.019 | 0.000 0.002 -0.009 |
| Cu10 | -0.056 0.048 0.001 | -0.219 0.184 0.052 | 0.034 0.026 -0.033 | 0.002 0.001 0.010 | -0.003 0.001 -0.016 |

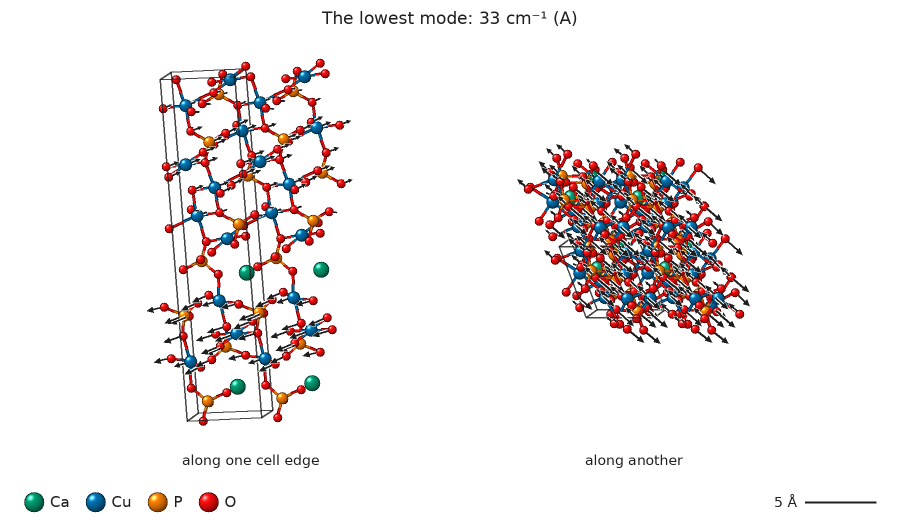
The lowest mode of ordering F2-2 (P1), at 33 cm⁻¹ (A). Its kinetic energy and motion: Cu 47%, O 36%, P 18%. The arrows give the atoms' displacements, much enlarged and seen along two edges of the cell. Those under 15% of the largest are left out.

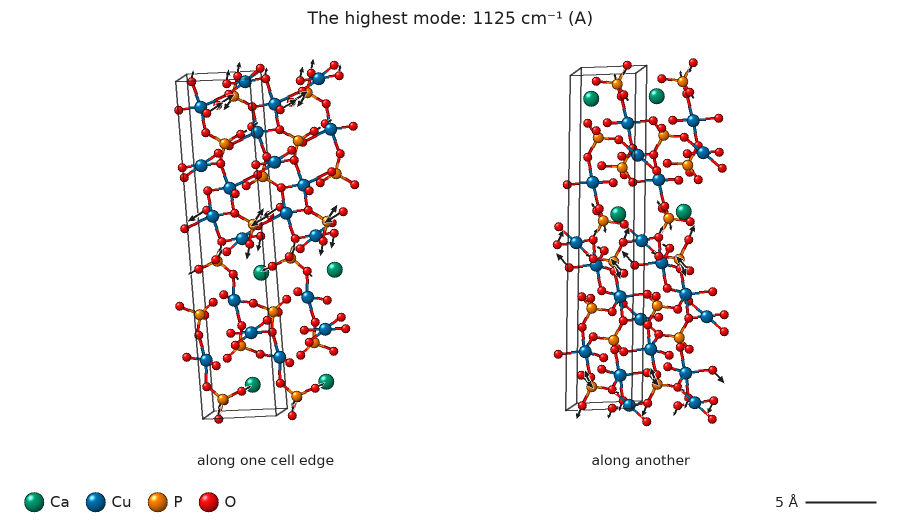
The highest mode of ordering F2-2 (P1), at 1125 cm⁻¹ (A). Its kinetic energy and motion: O 59%, P 41%; stretches P–O out of phase. The arrows give the atoms' displacements, much enlarged and seen along two edges of the cell. Those under 15% of the largest are left out.

#### Convergence and error bars

To test the settings, a mode was frozen in, by 0.03 Å for the atom that moves most, in both senses. The table has its normal coordinate Q in Å √amu, and the returned forces projected on it, in eV/(Å √amu). The frequency is 521.47 times the root of (F₋ − F₊)/2Q.

| Mode | k-mesh | Cutoff (eV) | Q | F₊ | F₋ | cm⁻¹ |
| --- | --- | --- | --- | --- | --- | --- |
| 166 cm⁻¹ (A) | 7×6×2 | 500 | 0.48994 | -0.049785 | 0.049922 | 166.34 |
| 166 cm⁻¹ (A) | 10×9×2 | 500 | 0.48994 | -0.049787 | 0.049923 | 166.35 |
| 166 cm⁻¹ (A) | 7×6×2 | 650 | 0.48994 | -0.049817 | 0.049959 | 166.40 |
| 1125 cm⁻¹ (A) | 7×6×2 | 500 | 0.28760 | -1.430345 | 1.266896 | 1129.22 |
| 1125 cm⁻¹ (A) | 10×9×2 | 500 | 0.28760 | -1.430338 | 1.266880 | 1129.21 |
| 1125 cm⁻¹ (A) | 7×6×2 | 650 | 0.28760 | -1.430752 | 1.267406 | 1129.41 |

So the mode at 166 cm⁻¹ (A) moves by 0.00 for the finer mesh, 0.06 for the higher cutoff, 0.22 for freezing the mode in place of single atoms and 0.34 for the noise in the force constants, which add in quadrature to ±0.5 cm⁻¹.

So the mode at 1125 cm⁻¹ (A) moves by 0.00 for the finer mesh, 0.19 for the higher cutoff, 4.24 for freezing the mode in place of single atoms and 0.10 for the noise in the force constants, which add in quadrature to ±4.3 cm⁻¹.

A frozen mode moves its atoms further than the force constants' step does, so in a stiff bond the change from freezing it is largely that longer step's anharmonicity, and overstates the error.

The error bars are numerical, and rounded up. They leave out the functional's own error, which is usually the larger, and all effects of temperature.

#### Against the learned potential

The search for structures calculated the same modes in its learned interatomic potential, which is neither PET-MAD nor PET-OMat, and returned the frequencies in the last column.

| Place | DFT (cm⁻¹) | Potential (cm⁻¹) |
| --- | --- | --- |
| 1 | 33 | 33 |
| 2 | 34 | 34 |
| 3 | 47 | 48 |
| 4 | 50 | 51 |
| 5 | 59 | 59 |
| 6 | 78 | 80 |
| 7 | 83 | 83 |
| 8 | 84 | 87 |
| 9 | 85 | 87 |
| 10 | 91 | 94 |
| 11 | 93 | 94 |
| 12 | 105 | 104 |
| 13 | 107 | 107 |
| 14 | 112 | 113 |
| 15 | 116 | 119 |
| 16 | 119 | 122 |
| 17 | 125 | 129 |
| 18 | 130 | 132 |
| 19 | 132 | 133 |
| 20 | 133 | 134 |
| 21 | 138 | 140 |
| 22 | 142 | 145 |
| 23 | 144 | 147 |
| 24 | 152 | 154 |
| 25 | 158 | 161 |
| 26 | 160 | 161 |
| 27 | 164 | 168 |
| 28 | 166 | 171 |
| 29 | 175 | 178 |
| 30 | 178 | 180 |
| 31 | 179 | 181 |
| 32 | 187 | 191 |
| 33 | 193 | 197 |
| 34 | 195 | 198 |
| 35 | 195 | 200 |
| 36 | 201 | 208 |
| 37 | 202 | 208 |
| 38 | 211 | 217 |
| 39 | 212 | 218 |
| 40 | 215 | 222 |
| 41 | 219 | 223 |
| 42 | 225 | 231 |
| 43 | 231 | 236 |
| 44 | 236 | 243 |
| 45 | 239 | 244 |
| 46 | 244 | 247 |
| 47 | 248 | 253 |
| 48 | 253 | 256 |
| 49 | 254 | 258 |
| 50 | 255 | 260 |
| 51 | 256 | 262 |
| 52 | 258 | 265 |
| 53 | 259 | 266 |
| 54 | 265 | 270 |
| 55 | 267 | 273 |
| 56 | 273 | 279 |
| 57 | 277 | 282 |
| 58 | 278 | 283 |
| 59 | 282 | 288 |
| 60 | 285 | 288 |
| 61 | 289 | 294 |
| 62 | 296 | 297 |
| 63 | 311 | 313 |
| 64 | 312 | 315 |
| 65 | 317 | 321 |
| 66 | 327 | 332 |
| 67 | 337 | 342 |
| 68 | 342 | 350 |
| 69 | 349 | 359 |
| 70 | 363 | 371 |
| 71 | 366 | 375 |
| 72 | 370 | 384 |
| 73 | 375 | 385 |
| 74 | 379 | 389 |
| 75 | 379 | 390 |
| 76 | 386 | 393 |
| 77 | 388 | 400 |
| 78 | 393 | 400 |
| 79 | 393 | 401 |
| 80 | 396 | 404 |
| 81 | 398 | 406 |
| 82 | 401 | 407 |
| 83 | 403 | 408 |
| 84 | 408 | 415 |
| 85 | 419 | 430 |
| 86 | 422 | 434 |
| 87 | 432 | 441 |
| 88 | 436 | 446 |
| 89 | 443 | 454 |
| 90 | 491 | 503 |
| 91 | 495 | 508 |
| 92 | 502 | 513 |
| 93 | 510 | 522 |
| 94 | 513 | 527 |
| 95 | 516 | 530 |
| 96 | 516 | 530 |
| 97 | 521 | 537 |
| 98 | 549 | 567 |
| 99 | 551 | 568 |
| 100 | 555 | 571 |
| 101 | 556 | 571 |
| 102 | 559 | 576 |
| 103 | 563 | 580 |
| 104 | 565 | 581 |
| 105 | 567 | 584 |
| 106 | 596 | 610 |
| 107 | 596 | 613 |
| 108 | 598 | 618 |
| 109 | 607 | 627 |
| 110 | 616 | 633 |
| 111 | 619 | 634 |
| 112 | 624 | 640 |
| 113 | 627 | 640 |
| 114 | 632 | 651 |
| 115 | 633 | 651 |
| 116 | 636 | 652 |
| 117 | 636 | 655 |
| 118 | 645 | 661 |
| 119 | 647 | 664 |
| 120 | 650 | 667 |
| 121 | 656 | 669 |
| 122 | 927 | 940 |
| 123 | 935 | 955 |
| 124 | 939 | 959 |
| 125 | 940 | 961 |
| 126 | 948 | 966 |
| 127 | 948 | 967 |
| 128 | 952 | 969 |
| 129 | 955 | 975 |
| 130 | 958 | 975 |
| 131 | 958 | 977 |
| 132 | 963 | 985 |
| 133 | 986 | 1004 |
| 134 | 989 | 1007 |
| 135 | 991 | 1008 |
| 136 | 1000 | 1017 |
| 137 | 1000 | 1019 |
| 138 | 1002 | 1023 |
| 139 | 1009 | 1027 |
| 140 | 1015 | 1030 |
| 141 | 1017 | 1035 |
| 142 | 1025 | 1039 |
| 143 | 1028 | 1046 |
| 144 | 1048 | 1062 |
| 145 | 1055 | 1068 |
| 146 | 1075 | 1091 |
| 147 | 1077 | 1093 |
| 148 | 1089 | 1101 |
| 149 | 1093 | 1114 |
| 150 | 1103 | 1122 |
| 151 | 1115 | 1131 |
| 152 | 1123 | 1137 |
| 153 | 1125 | 1141 |

Paired in order of frequency, the learned potential's 153 optical modes differ from DFT's by 12 cm⁻¹ in root mean square, and by 22 at most. Above 100 cm⁻¹ the potential is 2.1% higher at the median. Its lowest is 33 cm⁻¹ and its highest 1141. Each method is on its own relaxed cell.

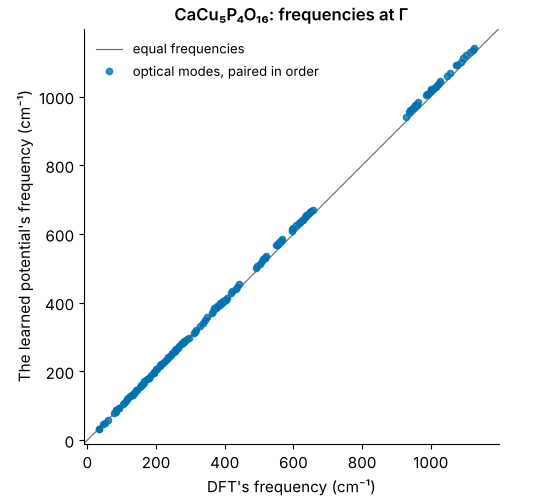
The optical frequencies at Γ of ordering F2-2 (P1), in the learned potential against DFT, paired in order of frequency and not by symmetry. An imaginary frequency is drawn as negative.

```
Our DFT code, r²SCAN+rVV10+U with spin, the search for a lower electronic state: 52 atoms (P-1 at rest), 4×4×1 k-points, 500 eV, 9 s on one NVIDIA GB200 GPU
Our DFT code, r²SCAN+rVV10+U with spin, a relaxation of the cell and the atoms: 52 atoms (P-1 at rest), 7×6×2 k-points, 500 eV, 171 s on one NVIDIA GB200 GPU
Our DFT code, r²SCAN+rVV10+U with spin, the forces and stress at rest: 52 atoms (P-1 at rest), 7×6×2 k-points, 500 eV, 29 s on one NVIDIA GB200 GPU
Our DFT code, r²SCAN+rVV10+U with spin, the forces of a displaced cell: 52 atoms (P-1 at rest), 7×6×2 k-points, 500 eV, 27 s (median of 156 runs) on one NVIDIA GB200 GPU
Our DFT code, r²SCAN+rVV10+U with spin, the forces of a frozen mode: 52 atoms (P-1 at rest), 7×6×2 k-points, 500 eV, 28 s (median of 4 runs) on one NVIDIA GB200 GPU
Our DFT code, r²SCAN+rVV10+U with spin, the forces of a frozen mode: 52 atoms (P-1 at rest), 10×9×2 k-points, 500 eV, 56 s (median of 4 runs) on one NVIDIA GB200 GPU
Our DFT code, r²SCAN+rVV10+U with spin, the forces of a frozen mode: 52 atoms (P-1 at rest), 7×6×2 k-points, 650 eV, 32 s (median of 4 runs) on one NVIDIA GB200 GPU
Our DFT code, r²SCAN+rVV10+U with spin, the search for a lower electronic state: 52 atoms (P1 at rest), 4×4×1 k-points, 500 eV, 10 s on one NVIDIA GB200 GPU
Our DFT code, r²SCAN+rVV10+U with spin, a relaxation of the cell and the atoms: 52 atoms (P1 at rest), 7×6×2 k-points, 500 eV, 4.7 min on one NVIDIA GB200 GPU
Our DFT code, r²SCAN+rVV10+U with spin, the forces and stress at rest: 52 atoms (P1 at rest), 7×6×2 k-points, 500 eV, 34 s on one NVIDIA GB200 GPU
Our DFT code, r²SCAN+rVV10+U with spin, the forces of a displaced cell: 52 atoms (P1 at rest), 7×6×2 k-points, 500 eV, 29 s (median of 312 runs) on one NVIDIA GB200 GPU
Our DFT code, r²SCAN+rVV10+U with spin, the forces of a frozen mode: 52 atoms (P1 at rest), 7×6×2 k-points, 500 eV, 30 s (median of 4 runs) on one NVIDIA GB200 GPU
Our DFT code, r²SCAN+rVV10+U with spin, the forces of a frozen mode: 52 atoms (P1 at rest), 10×9×2 k-points, 500 eV, 57 s (median of 4 runs) on one NVIDIA GB200 GPU
Our DFT code, r²SCAN+rVV10+U with spin, the forces of a frozen mode: 52 atoms (P1 at rest), 7×6×2 k-points, 650 eV, 34 s (median of 4 runs) on one NVIDIA GB200 GPU
```

### Limits

Only Γ was calculated, so these modes say nothing of distortions that enlarge the cell. They are harmonic, at 0 K.

## Permittivity and Born charges: polymorph F2 of CaCu5P4O16

Polymorph F2 of CaCu5P4O16 has several orderings, and each that is calculated stands for those nearest to it. At 300 K, ordering F2-1 (P-1) stands for 53% and ordering F2-2 (P1) stands for 45% of the polymorph. Orderings that stand for the other 2% weren't taken further.

### Ordering F2-1 (P-1)

#### The electrons' response

A steady field polarises the electrons while the nuclei stay where they are. Density-functional perturbation theory gives that response, local fields included, here in HSE06 in our DFT code, starting from a mesh of 4×3×1 k-points. The cell is the one that was relaxed for the vibrations, in r²SCAN+rVV10 with a Hubbard U of 2.56 eV on Cu, and the axes are its Cartesian ones. The gap in this run is 3.64 eV.

It printed the following, with the sites numbered from 0 in the order O1, O2, O3, O4, O5, O6, O7, O8, O9, O10, O11, O12, O13, O14, O15, O16, O17, O18, O19, O20, O21, O22, O23, O24, O25, O26, O27, O28, O29, O30, O31, O32, P1, P2, P3, P4, P5, P6, P7, P8, Ca1, Ca2, Cu1, Cu2, Cu3, Cu4, Cu5, Cu6, Cu7, Cu8, Cu9, Cu10.

```
  ε∞ (high-frequency dielectric tensor):
        3.262595     0.134784     0.136035
        0.134794     3.173672     0.051464
        0.136035     0.051457     3.098296
  Born effective charges Z* (e; rows j = field, columns β = displacement):
    site 0:
        -2.56385   -0.03307   -0.35494
        -0.07071   -1.52920   -0.30788
        -0.34079   -0.21925   -1.18596
    site 1:
        -1.66235    0.29157    0.50515
         0.25460   -1.27210    0.04573
         0.42647   -0.02328   -2.19945
    site 2:
        -1.87343   -0.69713   -0.16194
        -0.57072   -2.04931   -0.39470
        -0.13594   -0.24311   -1.19565
    site 3:
        -1.20803   -0.06360   -0.18337
         0.00098   -2.27778    0.54941
        -0.25312    0.70112   -1.97768
    site 4:
        -2.56385   -0.03306   -0.35494
        -0.07071   -1.52920   -0.30788
        -0.34079   -0.21925   -1.18596
    site 5:
        -1.66289    0.29169    0.50657
         0.25691   -1.27308    0.04303
         0.42708   -0.02801   -2.19755
    site 6:
        -1.87637   -0.69702   -0.15848
        -0.56390   -2.05232   -0.39025
        -0.13263   -0.24205   -1.18958
    site 7:
        -1.87343   -0.69713   -0.16194
        -0.57072   -2.04931   -0.39470
        -0.13594   -0.24311   -1.19565
    site 8:
        -1.66289    0.29169    0.50657
         0.25691   -1.27308    0.04303
         0.42708   -0.02801   -2.19755
    site 9:
        -1.87637   -0.69702   -0.15848
        -0.56390   -2.05232   -0.39025
        -0.13263   -0.24205   -1.18958
    site 10:
        -2.56886   -0.03530   -0.35387
        -0.07234   -1.53167   -0.30971
        -0.33904   -0.22397   -1.18344
    site 11:
        -1.20803   -0.06360   -0.18337
         0.00098   -2.27778    0.54941
        -0.25312    0.70112   -1.97768
    site 12:
        -1.20674   -0.06304   -0.18951
        -0.00344   -2.27866    0.54697
        -0.25423    0.70218   -1.96745
    site 13:
        -2.56886   -0.03530   -0.35387
        -0.07234   -1.53167   -0.30971
        -0.33904   -0.22397   -1.18344
    site 14:
        -1.20674   -0.06304   -0.18951
        -0.00344   -2.27866    0.54697
        -0.25423    0.70218   -1.96745
    site 15:
        -1.66235    0.29157    0.50515
         0.25460   -1.27210    0.04573
         0.42647   -0.02328   -2.19945
    site 16:
        -2.61728   -0.01407   -0.34782
        -0.02588   -1.49780   -0.29318
        -0.38304   -0.20799   -1.22323
    site 17:
        -1.77170    0.28004    0.46168
         0.24674   -1.32469   -0.05320
         0.34442   -0.00542   -2.09483
    site 18:
        -1.86954   -0.70882   -0.16421
        -0.55757   -2.05412   -0.42271
        -0.13786   -0.23457   -1.19960
    site 19:
        -1.21282    0.09711   -0.13386
         0.04725   -2.02601    0.32643
        -0.09704    0.39300   -2.15044
    site 20:
        -2.61728   -0.01407   -0.34782
        -0.02588   -1.49780   -0.29318
        -0.38304   -0.20799   -1.22323
    site 21:
        -1.63746    0.30446    0.54748
         0.24193   -1.22270    0.11700
         0.50005   -0.03191   -2.39971
    site 22:
        -1.71114   -0.18650   -0.15090
        -0.18607   -1.80125   -0.35158
        -0.13795   -0.36668   -1.78854
    site 23:
        -1.86954   -0.70882   -0.16421
        -0.55757   -2.05413   -0.42271
        -0.13786   -0.23457   -1.19960
    site 24:
        -1.63746    0.30446    0.54748
         0.24193   -1.22270    0.11700
         0.50005   -0.03191   -2.39971
    site 25:
        -1.71114   -0.18650   -0.15090
        -0.18606   -1.80125   -0.35158
        -0.13795   -0.36668   -1.78854
    site 26:
        -2.41657   -0.16092   -0.37364
        -0.14526   -1.39820   -0.34223
        -0.39109   -0.40524   -1.35803
    site 27:
        -1.21282    0.09711   -0.13386
         0.04725   -2.02601    0.32643
        -0.09704    0.39300   -2.15044
    site 28:
        -1.20486   -0.08554   -0.16945
        -0.01430   -2.29017    0.55294
        -0.25765    0.67554   -1.94888
    site 29:
        -2.41657   -0.16092   -0.37364
        -0.14526   -1.39820   -0.34223
        -0.39109   -0.40524   -1.35803
    site 30:
        -1.20486   -0.08554   -0.16945
        -0.01430   -2.29017    0.55294
        -0.25765    0.67554   -1.94888
    site 31:
        -1.77170    0.28004    0.46168
         0.24674   -1.32469   -0.05320
         0.34442   -0.00542   -2.09483
    site 32:
         3.90364    0.33923   -0.06601
        -0.01592    3.74779    0.06739
        -0.03936   -0.33841    3.49584
    site 33:
         3.90364    0.33923   -0.06601
        -0.01592    3.74779    0.06739
        -0.03936   -0.33841    3.49584
    site 34:
         3.90439    0.33161   -0.06249
        -0.00825    3.74663    0.07024
        -0.03518   -0.34676    3.50272
    site 35:
         3.90439    0.33160   -0.06249
        -0.00825    3.74663    0.07024
        -0.03518   -0.34676    3.50272
    site 36:
         3.62596   -0.08046   -0.14709
        -0.01541    3.12718    0.15225
         0.03033    0.17203    3.87263
    site 37:
         3.62596   -0.08046   -0.14709
        -0.01541    3.12718    0.15225
         0.03033    0.17203    3.87263
    site 38:
         3.89261    0.35409   -0.09187
        -0.08166    3.72889    0.13954
         0.12407   -0.41587    3.42454
    site 39:
         3.89261    0.35408   -0.09187
        -0.08166    3.72889    0.13954
         0.12407   -0.41587    3.42454
    site 40:
         2.20892    0.03017    0.14441
         0.12023    2.42070   -0.02100
         0.03159   -0.01368    2.96900
    site 41:
         2.20892    0.03017    0.14441
         0.12023    2.42070   -0.02100
         0.03159   -0.01368    2.96900
    site 42:
         2.12765    0.15971    0.08562
         0.40674    2.33183   -0.13939
         0.23309   -0.07475    2.36810
    site 43:
         2.55422    0.03249    0.33365
        -0.01228    2.10733    0.35570
         0.20152    0.42291    1.35445
    site 44:
         2.13512    0.14837    0.08958
         0.40015    2.33280   -0.13912
         0.23707   -0.08272    2.37616
    site 45:
         2.13512    0.14837    0.08958
         0.40015    2.33280   -0.13912
         0.23707   -0.08272    2.37616
    site 46:
         2.55422    0.03249    0.33365
        -0.01228    2.10733    0.35570
         0.20152    0.42291    1.35444
    site 47:
         2.12765    0.15971    0.08562
         0.40674    2.33183   -0.13939
         0.23309   -0.07475    2.36810
    site 48:
         2.12776    0.16001    0.08149
         0.40907    2.33435   -0.15660
         0.23787   -0.07624    2.43004
    site 49:
         2.58362    0.00494    0.35383
        -0.04090    2.00157    0.35493
         0.14135    0.51313    1.46653
    site 50:
         2.58362    0.00494    0.35383
        -0.04090    2.00157    0.35493
         0.14135    0.51313    1.46653
    site 51:
         2.12776    0.16001    0.08149
         0.40907    2.33435   -0.15660
         0.23787   -0.07624    2.43004
  Z* charge neutrality: 4.767e-4 e pre-enforcement
```

The principal values of the electronic permittivity ε∞ are 3.017, 3.096 and 3.422, with a mean of 3.178. Their square roots, 1.737, 1.760 and 1.850, are the refractive indices well below the gap and above the vibrations.

The log of the vibrations tells of the spins and the U.

With spin, this code has no perturbation theory for an electric field in r²SCAN, so that is in the hybrid HSE06, without a U, on the same structure and in the same spin order.

#### Born charges

A Born charge Z*(αβ) is the dipole along α that appears for each Å that the atom moves along β, which is also the force along β in a field along α. The charges have to sum to zero over the cell. Our DFT code's raw ones missed that by 0.00048 e, which it took off itself. The printed tensors come to the following in e, for one atom of each site:

| Site | Atoms | Mean | Principal values of the symmetric part |
| --- | --- | --- | --- |
| O1 | 2 | -1.760 | -2.66 -1.63 -0.99 |
| O2 | 2 | -1.711 | -2.48 -1.58 -1.08 |
| O3 | 2 | -1.706 | -2.68 -1.36 -1.08 |
| O4 | 2 | -1.821 | -2.78 -1.58 -1.10 |
| O6 | 2 | -1.711 | -2.48 -1.57 -1.08 |
| O7 | 2 | -1.706 | -2.68 -1.36 -1.08 |
| O11 | 2 | -1.761 | -2.66 -1.63 -0.99 |
| O13 | 2 | -1.818 | -2.77 -1.58 -1.10 |
| O17 | 2 | -1.779 | -2.71 -1.61 -1.01 |
| O18 | 2 | -1.730 | -2.40 -1.62 -1.17 |
| O19 | 2 | -1.708 | -2.68 -1.36 -1.08 |
| O20 | 2 | -1.796 | -2.47 -1.72 -1.20 |
| O22 | 2 | -1.753 | -2.67 -1.57 -1.02 |
| O23 | 2 | -1.767 | -2.26 -1.61 -1.43 |
| O27 | 2 | -1.724 | -2.60 -1.59 -0.98 |
| O29 | 2 | -1.815 | -2.76 -1.59 -1.10 |
| P1 | 2 | 3.716 | 3.44 3.68 4.03 |
| P3 | 2 | 3.718 | 3.44 3.68 4.03 |
| P5 | 2 | 3.542 | 3.09 3.61 3.92 |
| P7 | 2 | 3.682 | 3.36 3.71 3.98 |
| Ca1 | 2 | 2.533 | 2.17 2.44 2.98 |
| Cu1 | 2 | 2.276 | 1.86 2.44 2.53 |
| Cu2 | 2 | 2.005 | 1.15 2.24 2.63 |
| Cu3 | 2 | 2.281 | 1.87 2.45 2.53 |
| Cu7 | 2 | 2.297 | 1.86 2.50 2.53 |
| Cu8 | 2 | 2.017 | 1.19 2.22 2.65 |

The mean Born charges are -1.75 on O (nominally -2), +3.66 on P (nominally +5), +2.53 on Ca (nominally +2) and +2.18 on Cu (nominally +2). A Born charge differs from the ion's own charge because electrons shift along the bonds as their lengths change. The nominal charges are only those assumed for the formula, and needn't be the ions' own.

#### The lattice's part

In a slow field the ions move too, along the modes that were calculated for the vibrations at Γ. A mode with the mass-weighted eigenvector e has the dipole p(α) = Σ Z*(αβ) e(β)/√m, summed over the atoms, and adds 4π(e²/4πε₀) p(α) p(β)/(V ω²) to the permittivity, where e²/4πε₀ = 14.400 eV Å.

For the mode that adds most, at 158 cm⁻¹ (Au), |p|² is 0.62486 e²/amu, ω² is 0.09229 eV/Å²/amu and V is 581.49 Å³. So it adds 4π × 14.400 × 0.62486/(581.49 × 0.09229) = 2.107 to the trace, or 0.702 to the mean. All the real modes that carry a dipole follow.

| cm⁻¹ | Symmetry | Dipole p (e/√amu) | Δε xx | yy | zz | yz | xz | xy | Mean |
| --- | --- | --- | --- | --- | --- | --- | --- | --- | --- |
| 39.2 | Au | -0.0059 0.0131 -0.0022 | 0.002 | 0.009 | 0.000 | -0.002 | 0.001 | -0.004 | 0.004 |
| 51.2 | Au | 0.0132 -0.0091 0.0127 | 0.006 | 0.003 | 0.005 | -0.004 | 0.005 | -0.004 | 0.004 |
| 81.3 | Au | 0.0398 -0.0557 -0.0073 | 0.020 | 0.040 | 0.001 | 0.005 | -0.004 | -0.028 | 0.020 |
| 81.8 | Au | -0.0422 0.0642 -0.0152 | 0.023 | 0.052 | 0.003 | -0.012 | 0.008 | -0.034 | 0.026 |
| 95.2 | Au | -0.0797 0.1013 -0.0004 | 0.059 | 0.096 | 0.000 | 0.000 | 0.000 | -0.075 | 0.052 |
| 106.6 | Au | -0.2270 0.3506 0.0097 | 0.383 | 0.915 | 0.001 | 0.025 | -0.016 | -0.592 | 0.433 |
| 113.0 | Au | -0.0128 -0.0210 -0.0948 | 0.001 | 0.003 | 0.060 | 0.013 | 0.008 | 0.002 | 0.021 |
| 118.4 | Au | 0.0812 -0.1193 -0.0686 | 0.040 | 0.086 | 0.028 | 0.049 | -0.034 | -0.058 | 0.051 |
| 126.9 | Au | 0.0570 -0.0241 -0.1486 | 0.017 | 0.003 | 0.116 | 0.019 | -0.044 | -0.007 | 0.045 |
| 133.7 | Au | 0.1933 -0.1226 -0.3327 | 0.177 | 0.071 | 0.524 | 0.193 | -0.304 | -0.112 | 0.257 |
| 140.5 | Au | -0.0477 0.0058 0.0993 | 0.010 | 0.000 | 0.042 | 0.002 | -0.020 | -0.001 | 0.017 |
| 156.4 | Au | 0.0361 0.0098 0.0218 | 0.005 | 0.000 | 0.002 | 0.001 | 0.003 | 0.001 | 0.002 |
| 158.4 | Au | -0.5052 0.5433 -0.2729 | 0.861 | 0.995 | 0.251 | -0.500 | 0.465 | -0.925 | 0.702 |
| 175.4 | Au | -0.0887 0.0661 -0.0235 | 0.022 | 0.012 | 0.002 | -0.004 | 0.006 | -0.016 | 0.012 |
| 184.4 | Au | 0.0042 0.0235 -0.0113 | 0.000 | 0.001 | 0.000 | -0.001 | 0.000 | 0.000 | 0.001 |
| 201.2 | Au | -0.0788 0.0586 -0.0493 | 0.013 | 0.007 | 0.005 | -0.006 | 0.008 | -0.010 | 0.008 |
| 203.8 | Au | 0.2586 0.4253 -0.0916 | 0.136 | 0.368 | 0.017 | -0.079 | -0.048 | 0.224 | 0.174 |
| 210.3 | Au | 0.0828 -0.0390 0.0606 | 0.013 | 0.003 | 0.007 | -0.005 | 0.010 | -0.006 | 0.008 |
| 213.8 | Au | -0.0152 0.0319 0.1048 | 0.000 | 0.002 | 0.020 | 0.006 | -0.003 | -0.001 | 0.008 |
| 220.7 | Au | 0.1787 -0.1545 0.0748 | 0.055 | 0.041 | 0.010 | -0.020 | 0.023 | -0.048 | 0.036 |
| 239.2 | Au | -0.0369 0.1868 0.0750 | 0.002 | 0.052 | 0.008 | 0.021 | -0.004 | -0.010 | 0.021 |
| 245.8 | Au | 0.0292 0.0732 -0.0918 | 0.001 | 0.008 | 0.012 | -0.009 | -0.004 | 0.003 | 0.007 |
| 253.6 | Au | -0.0972 -0.1596 -0.0251 | 0.012 | 0.034 | 0.001 | 0.005 | 0.003 | 0.020 | 0.016 |
| 255.2 | Au | 0.0411 -0.1760 -0.0689 | 0.002 | 0.040 | 0.006 | 0.016 | -0.004 | -0.009 | 0.016 |
| 256.9 | Au | 0.5240 0.5579 0.1123 | 0.352 | 0.399 | 0.016 | 0.080 | 0.075 | 0.375 | 0.256 |
| 264.8 | Au | 0.1075 0.1269 -0.0800 | 0.014 | 0.019 | 0.008 | -0.012 | -0.010 | 0.016 | 0.014 |
| 273.8 | Au | -0.0467 -0.0344 0.1314 | 0.002 | 0.001 | 0.019 | -0.005 | -0.007 | 0.002 | 0.008 |
| 278.6 | Au | 0.1202 0.4095 -0.1082 | 0.016 | 0.183 | 0.013 | -0.048 | -0.014 | 0.054 | 0.070 |
| 281.0 | Au | 0.1939 -0.2344 0.3687 | 0.040 | 0.059 | 0.146 | -0.093 | 0.077 | -0.049 | 0.082 |
| 294.0 | Au | -0.6726 -0.1915 0.5544 | 0.443 | 0.036 | 0.301 | -0.104 | -0.365 | 0.126 | 0.260 |
| 313.7 | Au | 0.3154 0.0510 -1.0008 | 0.086 | 0.002 | 0.861 | -0.044 | -0.271 | 0.014 | 0.316 |
| 328.1 | Au | 0.1582 0.0639 0.1214 | 0.020 | 0.003 | 0.012 | 0.006 | 0.015 | 0.008 | 0.011 |
| 344.0 | Au | 0.3201 0.1183 0.2205 | 0.073 | 0.010 | 0.035 | 0.019 | 0.050 | 0.027 | 0.039 |
| 367.2 | Au | 0.4871 0.4658 0.1528 | 0.149 | 0.136 | 0.015 | 0.045 | 0.047 | 0.142 | 0.100 |
| 374.1 | Au | -0.2835 0.0855 -0.1087 | 0.049 | 0.004 | 0.007 | -0.006 | 0.019 | -0.015 | 0.020 |
| 374.7 | Au | -0.5051 -0.3462 -0.2793 | 0.154 | 0.072 | 0.047 | 0.058 | 0.085 | 0.105 | 0.091 |
| 388.3 | Au | -0.1259 0.1588 -0.1161 | 0.009 | 0.014 | 0.008 | -0.010 | 0.008 | -0.011 | 0.010 |
| 392.0 | Au | -0.0604 -0.1956 -0.0742 | 0.002 | 0.021 | 0.003 | 0.008 | 0.002 | 0.007 | 0.009 |
| 396.8 | Au | 0.3033 0.1168 0.1025 | 0.049 | 0.007 | 0.006 | 0.006 | 0.017 | 0.019 | 0.021 |
| 401.0 | Au | -0.1370 0.0532 -0.0862 | 0.010 | 0.001 | 0.004 | -0.002 | 0.006 | -0.004 | 0.005 |
| 410.2 | Au | 0.2871 -0.2172 0.2945 | 0.041 | 0.024 | 0.044 | -0.032 | 0.043 | -0.031 | 0.036 |
| 422.4 | Au | -0.1281 -0.5355 -0.0555 | 0.008 | 0.136 | 0.001 | 0.014 | 0.003 | 0.033 | 0.048 |
| 442.2 | Au | -0.0010 -0.0022 -0.0143 | 0.000 | 0.000 | 0.000 | 0.000 | 0.000 | 0.000 | 0.000 |
| 494.4 | Au | -0.1778 -0.1795 0.0458 | 0.011 | 0.011 | 0.001 | -0.003 | -0.003 | 0.011 | 0.008 |
| 506.3 | Au | -0.1073 -0.1472 0.0308 | 0.004 | 0.007 | 0.000 | -0.001 | -0.001 | 0.005 | 0.004 |
| 514.2 | Au | -0.2100 -0.3037 0.2689 | 0.014 | 0.030 | 0.023 | -0.026 | -0.018 | 0.020 | 0.022 |
| 536.1 | Au | 0.1686 0.4381 -0.1130 | 0.008 | 0.057 | 0.004 | -0.015 | -0.006 | 0.022 | 0.023 |
| 545.1 | Au | 0.2101 -0.1073 -0.1975 | 0.013 | 0.003 | 0.011 | 0.006 | -0.012 | -0.006 | 0.009 |
| 550.7 | Au | 0.2815 0.0429 -0.1758 | 0.022 | 0.001 | 0.009 | -0.002 | -0.014 | 0.003 | 0.010 |
| 559.4 | Au | -0.6077 -0.4054 -0.2895 | 0.100 | 0.044 | 0.023 | 0.032 | 0.048 | 0.067 | 0.056 |
| 567.6 | Au | -0.2627 -0.2129 -0.3774 | 0.018 | 0.012 | 0.037 | 0.021 | 0.026 | 0.015 | 0.022 |
| 601.9 | Au | -0.0429 0.6517 1.0296 | 0.000 | 0.099 | 0.248 | 0.157 | -0.010 | -0.007 | 0.116 |
| 608.9 | Au | 0.1499 0.0347 0.1631 | 0.005 | 0.000 | 0.006 | 0.001 | 0.006 | 0.001 | 0.004 |
| 610.9 | Au | 0.2240 0.0036 0.2398 | 0.011 | 0.000 | 0.013 | 0.000 | 0.012 | 0.000 | 0.008 |
| 623.9 | Au | -0.3408 0.1347 -0.2262 | 0.025 | 0.004 | 0.011 | -0.007 | 0.017 | -0.010 | 0.013 |
| 629.1 | Au | 0.7212 -0.7048 -0.0102 | 0.111 | 0.106 | 0.000 | 0.002 | -0.002 | -0.109 | 0.072 |
| 649.5 | Au | -0.3698 0.1155 0.1684 | 0.027 | 0.003 | 0.006 | 0.004 | -0.012 | -0.009 | 0.012 |
| 653.8 | Au | -0.2818 0.0814 0.1177 | 0.016 | 0.001 | 0.003 | 0.002 | -0.007 | -0.005 | 0.007 |
| 655.5 | Au | 0.7007 -0.5667 0.1242 | 0.097 | 0.063 | 0.003 | -0.014 | 0.017 | -0.078 | 0.054 |
| 917.8 | Au | -0.0878 -1.3675 1.5148 | 0.001 | 0.188 | 0.231 | -0.208 | -0.013 | 0.012 | 0.140 |
| 930.8 | Au | 0.0223 -0.1550 0.1406 | 0.000 | 0.002 | 0.002 | -0.002 | 0.000 | 0.000 | 0.001 |
| 946.3 | Au | 0.0125 -0.0782 0.1434 | 0.000 | 0.001 | 0.002 | -0.001 | 0.000 | 0.000 | 0.001 |
| 947.5 | Au | -0.1140 -0.0050 0.1767 | 0.001 | 0.000 | 0.003 | 0.000 | -0.002 | 0.000 | 0.001 |
| 949.4 | Au | 0.3707 0.1341 -0.7703 | 0.013 | 0.002 | 0.056 | -0.010 | -0.027 | 0.005 | 0.023 |
| 959.9 | Au | -0.5319 -0.3514 1.5961 | 0.026 | 0.011 | 0.234 | -0.052 | -0.078 | 0.017 | 0.090 |
| 987.4 | Au | 0.3216 0.2332 -0.0390 | 0.009 | 0.005 | 0.000 | -0.001 | -0.001 | 0.007 | 0.005 |
| 992.2 | Au | 1.5159 -0.2089 -0.0868 | 0.198 | 0.004 | 0.001 | 0.002 | -0.011 | -0.027 | 0.067 |
| 1000.9 | Au | -1.5713 0.5361 -0.2975 | 0.209 | 0.024 | 0.007 | -0.013 | 0.039 | -0.071 | 0.080 |
| 1008.9 | Au | 1.0638 0.4110 -0.0974 | 0.094 | 0.014 | 0.001 | -0.003 | -0.009 | 0.036 | 0.036 |
| 1012.9 | Au | 0.3501 0.1382 -0.0153 | 0.010 | 0.002 | 0.000 | 0.000 | 0.000 | 0.004 | 0.004 |
| 1047.7 | Au | 0.2213 -1.2322 -0.4396 | 0.004 | 0.117 | 0.015 | 0.042 | -0.008 | -0.021 | 0.045 |
| 1086.5 | Au | -0.9867 -0.6204 -1.0948 | 0.070 | 0.028 | 0.086 | 0.049 | 0.077 | 0.044 | 0.061 |
| 1101.6 | Au | -0.2341 -0.6510 -0.3137 | 0.004 | 0.030 | 0.007 | 0.014 | 0.005 | 0.011 | 0.013 |
| 1104.9 | Au | -0.5071 -1.3680 -0.5640 | 0.018 | 0.130 | 0.022 | 0.053 | 0.020 | 0.048 | 0.057 |
| 1123.5 | Au | 0.3493 0.6555 -0.0056 | 0.008 | 0.029 | 0.000 | 0.000 | 0.000 | 0.015 | 0.012 |

With ε∞, the static permittivity is:

```
 7.787  -0.740   0.004
-0.740   8.171  -0.329
 0.004  -0.329   6.827
```

Its principal values are 6.71, 7.29 and 8.78, with a mean of 7.59, of which the lattice gives 58%. It is the value at fixed cell shape, harmonic and at 0 K.

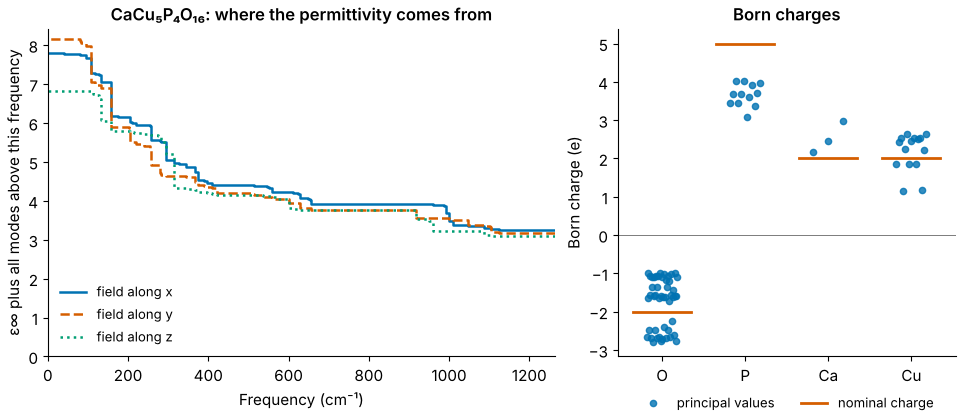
Left: the diagonal entries of the permittivity of ordering F2-1 (P-1), as ε∞ plus what each real polar mode adds, summed from the highest mode down, so that they reach the static values at zero frequency. Right: the three principal values of the Born charge of each site, by element.

#### Longitudinal modes

A long longitudinal wave of polarisation carries its own field, which stiffens it. For a wave along the unit vector q, the dynamical matrix gains 4π(e²/4πε₀) (q·p)(q·p)′/(V q·ε∞·q) between any two polar modes. The table has the polar modes' frequencies in cm⁻¹, in order, without that field and for waves along each axis. A row needn't be one mode throughout, since the field mixes them.

| No field | q along x | q along y | q along z |
| --- | --- | --- | --- |
| 39.2 | 39.2 | 39.2 | 39.2 |
| 51.2 | 51.2 | 51.2 | 51.2 |
| 81.3 | 81.4 | 81.4 | 81.3 |
| 81.8 | 81.9 | 82.0 | 81.8 |
| 95.2 | 95.4 | 95.5 | 95.2 |
| 106.6 | 108.9 | 111.8 | 106.6 |
| 113.0 | 113.0 | 113.1 | 113.4 |
| 118.4 | 118.7 | 119.3 | 118.5 |
| 126.9 | 127.0 | 126.9 | 127.5 |
| 133.7 | 135.0 | 134.3 | 138.1 |
| 140.5 | 140.6 | 140.5 | 141.6 |
| 156.4 | 156.4 | 156.4 | 156.4 |
| 158.4 | 168.0 | 169.5 | 162.3 |
| 175.4 | 176.0 | 175.8 | 175.5 |
| 184.4 | 184.4 | 184.4 | 184.4 |
| 201.2 | 201.3 | 201.2 | 201.3 |
| 203.8 | 206.0 | 209.7 | 204.1 |
| 210.3 | 210.6 | 210.7 | 210.4 |
| 213.8 | 213.8 | 213.9 | 214.2 |
| 220.7 | 221.7 | 221.7 | 220.9 |
| 239.2 | 239.2 | 240.0 | 239.3 |
| 245.8 | 245.8 | 245.9 | 246.0 |
| 253.6 | 253.6 | 253.7 | 253.6 |
| 255.2 | 255.2 | 255.4 | 255.3 |
| 256.9 | 262.4 | 263.7 | 257.1 |
| 264.8 | 265.5 | 267.2 | 264.9 |
| 273.8 | 273.8 | 273.8 | 274.0 |
| 278.6 | 278.8 | 280.3 | 278.7 |
| 281.0 | 281.6 | 289.1 | 282.7 |
| 294.0 | 304.6 | 298.1 | 297.7 |
| 313.7 | 318.0 | 313.8 | 327.8 |
| 328.1 | 329.0 | 328.3 | 340.1 |
| 344.0 | 346.4 | 344.3 | 352.0 |
| 367.2 | 369.6 | 370.4 | 368.1 |
| 374.1 | 374.3 | 374.2 | 374.2 |
| 374.7 | 385.1 | 379.6 | 379.5 |
| 388.3 | 389.4 | 389.0 | 389.0 |
| 392.0 | 392.1 | 393.3 | 392.3 |
| 396.8 | 399.7 | 397.4 | 397.3 |
| 401.0 | 403.0 | 401.1 | 401.3 |
| 410.2 | 415.0 | 411.2 | 414.0 |
| 422.4 | 423.5 | 431.9 | 422.6 |
| 442.2 | 442.2 | 442.2 | 442.2 |
| 494.4 | 495.0 | 495.0 | 494.5 |
| 506.3 | 506.5 | 506.7 | 506.3 |
| 514.2 | 515.0 | 515.9 | 515.5 |
| 536.1 | 536.5 | 539.4 | 536.3 |
| 545.1 | 545.6 | 545.4 | 545.7 |
| 550.7 | 551.6 | 550.8 | 551.2 |
| 559.4 | 564.5 | 562.2 | 560.4 |
| 567.6 | 570.5 | 568.7 | 569.7 |
| 601.9 | 602.0 | 607.9 | 608.6 |
| 608.9 | 609.1 | 609.0 | 610.3 |
| 610.9 | 611.5 | 610.9 | 620.8 |
| 623.9 | 624.5 | 624.0 | 629.0 |
| 629.1 | 636.1 | 638.3 | 629.8 |
| 649.5 | 650.5 | 649.7 | 650.4 |
| 653.8 | 654.0 | 653.8 | 654.2 |
| 655.5 | 672.4 | 666.0 | 656.2 |
| 917.8 | 917.8 | 930.3 | 929.4 |
| 930.8 | 930.8 | 936.6 | 931.5 |
| 946.3 | 946.3 | 946.4 | 946.3 |
| 947.5 | 947.5 | 947.5 | 947.5 |
| 949.4 | 950.0 | 949.7 | 951.4 |
| 959.9 | 961.2 | 961.7 | 987.4 |
| 987.4 | 987.6 | 987.9 | 992.0 |
| 992.2 | 995.8 | 992.5 | 997.8 |
| 1000.9 | 1006.6 | 1003.2 | 1008.3 |
| 1008.9 | 1012.7 | 1010.8 | 1012.9 |
| 1012.9 | 1046.4 | 1013.3 | 1014.9 |
| 1047.7 | 1059.3 | 1060.7 | 1051.3 |
| 1086.5 | 1099.1 | 1088.7 | 1098.1 |
| 1101.6 | 1102.5 | 1102.2 | 1102.6 |
| 1104.9 | 1119.6 | 1120.0 | 1123.5 |
| 1123.5 | 1144.9 | 1166.8 | 1133.6 |

The Lyddane–Sachs–Teller relation checks the bookkeeping: the product of the squared frequencies with the field, over that without it, has to equal ε(0)/ε∞ along q. Along x the product is 2.387, and 7.787/3.263 = 2.387. Along y the product is 2.575, and 8.171/3.174 = 2.575. Along z the product is 2.203, and 6.827/3.098 = 2.203.

Over all directions the highest polar vibration reaches 1182 cm⁻¹, against 1123 without the field.

#### Error bars

The response was calculated again on the same structure on a mesh of 5×4×1, to see how much rests on the k-points. That run printed:

```
  ε∞ (high-frequency dielectric tensor):
        3.266406     0.134421     0.136271
        0.134431     3.177975     0.051405
        0.136271     0.051399     3.098597
  Born effective charges Z* (e; rows j = field, columns β = displacement):
    site 0:
        -2.56378   -0.03315   -0.35477
        -0.07059   -1.52898   -0.30780
        -0.34076   -0.21924   -1.18590
    site 1:
        -1.66224    0.29159    0.50543
         0.25454   -1.27206    0.04567
         0.42646   -0.02328   -2.19942
    site 2:
        -1.87343   -0.69707   -0.16178
        -0.57065   -2.04932   -0.39465
        -0.13593   -0.24309   -1.19564
    site 3:
        -1.20811   -0.06369   -0.18338
         0.00103   -2.27754    0.54940
        -0.25313    0.70108   -1.97767
    site 4:
        -2.56378   -0.03315   -0.35477
        -0.07059   -1.52898   -0.30780
        -0.34076   -0.21924   -1.18590
    site 5:
        -1.66278    0.29171    0.50685
         0.25685   -1.27303    0.04296
         0.42707   -0.02801   -2.19752
    site 6:
        -1.87636   -0.69695   -0.15833
        -0.56382   -2.05234   -0.39022
        -0.13262   -0.24202   -1.18957
    site 7:
        -1.87343   -0.69707   -0.16178
        -0.57065   -2.04932   -0.39465
        -0.13593   -0.24309   -1.19564
    site 8:
        -1.66278    0.29171    0.50685
         0.25685   -1.27303    0.04296
         0.42707   -0.02801   -2.19752
    site 9:
        -1.87636   -0.69695   -0.15833
        -0.56382   -2.05234   -0.39022
        -0.13262   -0.24202   -1.18957
    site 10:
        -2.56879   -0.03538   -0.35370
        -0.07222   -1.53145   -0.30962
        -0.33901   -0.22396   -1.18337
    site 11:
        -1.20811   -0.06369   -0.18338
         0.00103   -2.27754    0.54940
        -0.25313    0.70108   -1.97767
    site 12:
        -1.20683   -0.06313   -0.18952
        -0.00341   -2.27840    0.54696
        -0.25424    0.70213   -1.96744
    site 13:
        -2.56879   -0.03538   -0.35370
        -0.07222   -1.53145   -0.30962
        -0.33901   -0.22396   -1.18337
    site 14:
        -1.20683   -0.06313   -0.18952
        -0.00340   -2.27840    0.54696
        -0.25424    0.70214   -1.96744
    site 15:
        -1.66224    0.29159    0.50543
         0.25454   -1.27206    0.04567
         0.42646   -0.02328   -2.19942
    site 16:
        -2.61713   -0.01419   -0.34762
        -0.02577   -1.49752   -0.29305
        -0.38301   -0.20797   -1.22320
    site 17:
        -1.77159    0.28016    0.46169
         0.24648   -1.32464   -0.05305
         0.34442   -0.00542   -2.09488
    site 18:
        -1.86950   -0.70876   -0.16404
        -0.55744   -2.05409   -0.42257
        -0.13786   -0.23455   -1.19961
    site 19:
        -1.21281    0.09707   -0.13396
         0.04718   -2.02598    0.32640
        -0.09701    0.39301   -2.15050
    site 20:
        -2.61713   -0.01420   -0.34762
        -0.02577   -1.49752   -0.29305
        -0.38301   -0.20797   -1.22320
    site 21:
        -1.63731    0.30431    0.54769
         0.24197   -1.22263    0.11685
         0.50006   -0.03192   -2.39973
    site 22:
        -1.71121   -0.18649   -0.15096
        -0.18613   -1.80121   -0.35168
        -0.13798   -0.36669   -1.78859
    site 23:
        -1.86950   -0.70876   -0.16404
        -0.55744   -2.05409   -0.42257
        -0.13786   -0.23455   -1.19961
    site 24:
        -1.63731    0.30431    0.54769
         0.24197   -1.22263    0.11685
         0.50006   -0.03192   -2.39973
    site 25:
        -1.71121   -0.18649   -0.15096
        -0.18613   -1.80121   -0.35168
        -0.13798   -0.36669   -1.78859
    site 26:
        -2.41663   -0.16094   -0.37366
        -0.14516   -1.39821   -0.34224
        -0.39108   -0.40524   -1.35805
    site 27:
        -1.21281    0.09707   -0.13396
         0.04718   -2.02598    0.32640
        -0.09701    0.39301   -2.15050
    site 28:
        -1.20495   -0.08562   -0.16948
        -0.01423   -2.29002    0.55301
        -0.25766    0.67553   -1.94890
    site 29:
        -2.41663   -0.16094   -0.37366
        -0.14516   -1.39821   -0.34224
        -0.39108   -0.40524   -1.35805
    site 30:
        -1.20495   -0.08562   -0.16948
        -0.01423   -2.29002    0.55301
        -0.25766    0.67553   -1.94890
    site 31:
        -1.77158    0.28016    0.46169
         0.24648   -1.32464   -0.05305
         0.34442   -0.00542   -2.09488
    site 32:
         3.90360    0.33927   -0.06648
        -0.01628    3.74736    0.06732
        -0.03936   -0.33843    3.49579
    site 33:
         3.90360    0.33927   -0.06648
        -0.01628    3.74736    0.06732
        -0.03936   -0.33842    3.49579
    site 34:
         3.90435    0.33165   -0.06296
        -0.00858    3.74618    0.07018
        -0.03519   -0.34678    3.50267
    site 35:
         3.90435    0.33165   -0.06296
        -0.00858    3.74618    0.07018
        -0.03519   -0.34678    3.50267
    site 36:
         3.62603   -0.08045   -0.14717
        -0.01546    3.12699    0.15245
         0.03032    0.17203    3.87270
    site 37:
         3.62603   -0.08045   -0.14717
        -0.01546    3.12699    0.15245
         0.03032    0.17203    3.87271
    site 38:
         3.89244    0.35420   -0.09232
        -0.08195    3.72852    0.13922
         0.12407   -0.41590    3.42456
    site 39:
         3.89244    0.35419   -0.09232
        -0.08195    3.72851    0.13922
         0.12407   -0.41590    3.42455
    site 40:
         2.20892    0.03014    0.14467
         0.12026    2.42067   -0.02097
         0.03158   -0.01368    2.96908
    site 41:
         2.20892    0.03014    0.14467
         0.12026    2.42067   -0.02097
         0.03158   -0.01368    2.96908
    site 42:
         2.12773    0.15972    0.08555
         0.40682    2.33181   -0.13944
         0.23308   -0.07474    2.36807
    site 43:
         2.55392    0.03254    0.33354
        -0.01209    2.10728    0.35577
         0.20149    0.42292    1.35442
    site 44:
         2.13520    0.14838    0.08951
         0.40022    2.33278   -0.13914
         0.23707   -0.08271    2.37612
    site 45:
         2.13520    0.14838    0.08951
         0.40022    2.33278   -0.13914
         0.23707   -0.08271    2.37612
    site 46:
         2.55392    0.03254    0.33354
        -0.01209    2.10728    0.35577
         0.20149    0.42292    1.35442
    site 47:
         2.12773    0.15972    0.08555
         0.40682    2.33181   -0.13944
         0.23308   -0.07474    2.36807
    site 48:
         2.12785    0.16003    0.08139
         0.40915    2.33432   -0.15670
         0.23787   -0.07623    2.43003
    site 49:
         2.58341    0.00504    0.35383
        -0.04073    2.00152    0.35494
         0.14134    0.51314    1.46655
    site 50:
         2.58341    0.00504    0.35383
        -0.04073    2.00152    0.35494
         0.14134    0.51314    1.46655
    site 51:
         2.12785    0.16003    0.08139
         0.40915    2.33432   -0.15670
         0.23787   -0.07623    2.43004
  Z* charge neutrality: 4.923e-4 e pre-enforcement
```

Its mean ε∞ is 3.1810, and its Born charges differ from the first run's by at most 0.001 e.

The mean of ε∞ is 3.18 ± 0.01. Worked out again, it changes by 0.003 with the field's response from the other k-mesh.

The mean static permittivity is 7.59 ± 0.03. Worked out again, it changes by 0.023 with every frequency raised by 0.16%, as the tests moved the first frozen mode, with its noise added in quadrature; by 0.003 with the field's response from the other k-mesh. In quadrature those give 0.024.

The error bars are numerical, and rounded up. They leave out the functional's own error, which is usually the larger, and all effects of temperature.

### Ordering F2-2 (P1)

#### The electrons' response

A steady field polarises the electrons while the nuclei stay where they are. Density-functional perturbation theory gives that response, local fields included, here in HSE06 in our DFT code, starting from a mesh of 4×3×1 k-points. The cell is the one that was relaxed for the vibrations, in r²SCAN+rVV10 with a Hubbard U of 2.56 eV on Cu, and the axes are its Cartesian ones. The gap in this run is 3.14 eV.

It printed the following, with the sites numbered from 0 in the order O1, O2, O3, O4, O5, O6, O7, O8, O9, O10, O11, O12, O13, O14, O15, O16, O17, O18, O19, O20, O21, O22, O23, O24, O25, O26, O27, O28, O29, O30, O31, O32, P1, P2, P3, P4, P5, P6, P7, P8, Ca1, Ca2, Cu1, Cu2, Cu3, Cu4, Cu5, Cu6, Cu7, Cu8, Cu9, Cu10.

```
  ε∞ (high-frequency dielectric tensor):
        3.228056     0.132457     0.129697
        0.132473     3.155375     0.035214
        0.129694     0.035212     3.109814
  Born effective charges Z* (e; rows j = field, columns β = displacement):
    site 0:
        -2.60410   -0.01314   -0.35919
        -0.02237   -1.50672   -0.27306
        -0.39160   -0.20931   -1.24347
    site 1:
        -1.78323    0.28609    0.46818
         0.24746   -1.31937   -0.02362
         0.36505   -0.01649   -2.14379
    site 2:
        -1.89267   -0.71823   -0.15138
        -0.56396   -2.05663   -0.38599
        -0.12890   -0.22447   -1.19325
    site 3:
        -1.26864   -0.22683    0.01891
        -0.03744   -2.27194    0.40590
        -0.01163    0.40833   -1.76462
    site 4:
        -2.52805   -0.05580   -0.30954
        -0.06988   -1.43208   -0.30680
        -0.34161   -0.24530   -1.16869
    site 5:
        -1.60969    0.22348    0.43167
         0.21711   -1.24402    0.13029
         0.42084    0.06226   -2.22033
    site 6:
        -1.75128   -0.14035   -0.04537
        -0.16266   -1.98024   -0.30764
        -0.07870   -0.21191   -1.41205
    site 7:
        -1.71543   -0.72847   -0.29799
        -0.65365   -1.95587   -0.46660
        -0.25396   -0.24734   -1.58454
    site 8:
        -1.66407    0.37056    0.55243
         0.28896   -1.26256    0.02192
         0.49520   -0.07936   -2.41818
    site 9:
        -1.71964   -0.73015   -0.30534
        -0.65824   -1.95748   -0.46939
        -0.25519   -0.25034   -1.59126
    site 10:
        -2.39550   -0.20190   -0.34733
        -0.22771   -1.44944   -0.34429
        -0.40916   -0.33472   -1.32909
    site 11:
        -1.19009    0.20285   -0.36873
         0.10287   -1.81458    0.47125
        -0.47062    0.73882   -2.47929
    site 12:
        -1.19583   -0.08178   -0.18044
        -0.01116   -2.30494    0.54226
        -0.27915    0.68740   -1.96032
    site 13:
        -2.54521   -0.06967   -0.31822
        -0.08151   -1.43486   -0.30657
        -0.34677   -0.24679   -1.17231
    site 14:
        -1.26605   -0.22984    0.02414
        -0.03608   -2.27431    0.40718
        -0.01524    0.40638   -1.75643
    site 15:
        -1.61739    0.21980    0.42940
         0.21321   -1.24188    0.12651
         0.40975    0.08152   -2.20789
    site 16:
        -2.39588   -0.20250   -0.34669
        -0.22905   -1.44974   -0.34612
        -0.40724   -0.33426   -1.32211
    site 17:
        -1.66217    0.37203    0.55017
         0.29004   -1.26216    0.01799
         0.49175   -0.07862   -2.40364
    site 18:
        -1.75074   -0.13960   -0.04451
        -0.16261   -1.98072   -0.30708
        -0.07896   -0.20838   -1.40378
    site 19:
        -1.20207   -0.05006   -0.20281
         0.00336   -2.29290    0.55203
        -0.26717    0.72689   -2.00731
    site 20:
        -2.56413   -0.03960   -0.36218
        -0.07907   -1.53825   -0.30495
        -0.35164   -0.22226   -1.20169
    site 21:
        -1.65234    0.28736    0.48868
         0.25286   -1.27563    0.04913
         0.42092   -0.03155   -2.21795
    site 22:
        -1.89269   -0.71778   -0.15110
        -0.56363   -2.05670   -0.38652
        -0.12542   -0.22126   -1.18987
    site 23:
        -1.88108   -0.69125   -0.15652
        -0.56547   -2.05430   -0.37445
        -0.12929   -0.23833   -1.20190
    site 24:
        -1.78370    0.28609    0.46890
         0.24752   -1.31904   -0.02575
         0.36400   -0.01686   -2.13572
    site 25:
        -1.88108   -0.69137   -0.15670
        -0.56543   -2.05444   -0.37413
        -0.12941   -0.23805   -1.20140
    site 26:
        -2.60445   -0.01192   -0.35877
        -0.02187   -1.50736   -0.27398
        -0.39022   -0.20695   -1.23899
    site 27:
        -1.19580   -0.08181   -0.18075
        -0.01111   -2.30445    0.54136
        -0.28003    0.68426   -1.95740
    site 28:
        -1.19322    0.20391   -0.36941
         0.10335   -1.81011    0.46747
        -0.47081    0.72997   -2.46689
    site 29:
        -2.56418   -0.03975   -0.36236
        -0.07928   -1.53818   -0.30486
        -0.35192   -0.22202   -1.20178
    site 30:
        -1.20211   -0.04959   -0.20296
         0.00322   -2.29283    0.55113
        -0.26625    0.72646   -2.00359
    site 31:
        -1.65237    0.28740    0.48870
         0.25290   -1.27557    0.04910
         0.42088   -0.03171   -2.21769
    site 32:
         3.80215    0.36914    0.00925
        -0.03410    3.51846    0.28327
         0.03551    0.01579    3.55801
    site 33:
         3.70451   -0.21901   -0.18312
         0.01869    3.31530    0.10518
         0.12776   -0.34427    3.90621
    site 34:
         3.78775    0.37895   -0.00873
        -0.04292    3.51743    0.27696
         0.03491    0.00428    3.54132
    site 35:
         3.89761    0.36521   -0.09647
        -0.07282    3.76084    0.07910
         0.12774   -0.42230    3.46021
    site 36:
         3.89576    0.33776   -0.05552
        -0.00577    3.76938    0.03913
        -0.02841   -0.36909    3.53916
    site 37:
         3.89798    0.36515   -0.09658
        -0.07302    3.76097    0.08131
         0.12767   -0.42462    3.44777
    site 38:
         3.89570    0.33745   -0.05553
        -0.00594    3.76955    0.03939
        -0.02830   -0.36838    3.53875
    site 39:
         3.70496   -0.22190   -0.18291
         0.01771    3.31226    0.11025
         0.13505   -0.34229    3.88510
    site 40:
         2.27724    0.02928    0.12230
         0.06085    2.37322    0.00091
         0.12025   -0.02997    2.78539
    site 41:
         2.27711    0.02961    0.12056
         0.06088    2.37165    0.00365
         0.11921   -0.02956    2.77358
    site 42:
         1.89587    0.36122    0.15602
         0.56515    2.23613   -0.28378
         0.23388   -0.16433    2.57396
    site 43:
         2.72348    0.02242    0.28297
        -0.01964    1.96023    0.33696
         0.13926    0.38596    1.39353
    site 44:
         1.88967    0.36811    0.16949
         0.57277    2.23161   -0.28382
         0.24157   -0.17311    2.57945
    site 45:
         2.53719    0.01895    0.37229
        -0.03865    2.07642    0.32916
         0.13971    0.50023    1.47570
    site 46:
         2.14749    0.14237    0.08764
         0.41070    2.34693   -0.14092
         0.23780   -0.08138    2.47835
    site 47:
         2.13269    0.14463    0.10077
         0.40204    2.33072   -0.13626
         0.24779   -0.07064    2.39047
    site 48:
         2.53967    0.03717    0.35445
        -0.00971    2.11295    0.35230
         0.20813    0.42988    1.35622
    site 49:
         2.14733    0.14179    0.08723
         0.40994    2.34616   -0.13863
         0.23670   -0.08020    2.47296
    site 50:
         2.13272    0.14435    0.10095
         0.40182    2.33075   -0.13623
         0.24797   -0.07070    2.39030
    site 51:
         2.53799    0.01919    0.37204
        -0.03868    2.07832    0.33036
         0.13827    0.49868    1.47077
  Z* charge neutrality: 5.179e-4 e pre-enforcement
```

The principal values of the electronic permittivity ε∞ are 3.007, 3.099 and 3.387, with a mean of 3.164. Their square roots, 1.734, 1.760 and 1.840, are the refractive indices well below the gap and above the vibrations.

The log of the vibrations tells of the spins and the U.

With spin, this code has no perturbation theory for an electric field in r²SCAN, so that is in the hybrid HSE06, without a U, on the same structure and in the same spin order.

#### Born charges

A Born charge Z*(αβ) is the dipole along α that appears for each Å that the atom moves along β, which is also the force along β in a field along α. The charges have to sum to zero over the cell. Our DFT code's raw ones missed that by 0.00052 e, which it took off itself. The printed tensors come to the following in e, for one atom of each site:

| Site | Atoms | Mean | Principal values of the symmetric part |
| --- | --- | --- | --- |
| O1 | 1 | -1.785 | -2.71 -1.61 -1.03 |
| O2 | 1 | -1.749 | -2.44 -1.64 -1.17 |
| O3 | 1 | -1.714 | -2.69 -1.36 -1.09 |
| O4 | 1 | -1.768 | -2.51 -1.55 -1.25 |
| O5 | 1 | -1.710 | -2.62 -1.56 -0.96 |
| O6 | 1 | -1.691 | -2.44 -1.57 -1.07 |
| O7 | 1 | -1.715 | -2.15 -1.68 -1.31 |
| O8 | 1 | -1.752 | -2.72 -1.41 -1.13 |
| O9 | 1 | -1.782 | -2.71 -1.61 -1.03 |
| O10 | 1 | -1.756 | -2.73 -1.41 -1.13 |
| O11 | 1 | -1.725 | -2.60 -1.55 -1.02 |
| O12 | 1 | -1.828 | -2.95 -1.47 -1.06 |
| O13 | 1 | -1.820 | -2.78 -1.60 -1.08 |
| O14 | 1 | -1.717 | -2.64 -1.56 -0.96 |
| O15 | 1 | -1.766 | -2.51 -1.55 -1.24 |
| O16 | 1 | -1.689 | -2.43 -1.57 -1.07 |
| O17 | 1 | -1.723 | -2.60 -1.55 -1.02 |
| O18 | 1 | -1.776 | -2.70 -1.60 -1.03 |
| O19 | 1 | -1.712 | -2.15 -1.68 -1.31 |
| O20 | 1 | -1.834 | -2.82 -1.59 -1.09 |
| O21 | 1 | -1.768 | -2.67 -1.64 -1.00 |
| O22 | 1 | -1.715 | -2.48 -1.58 -1.08 |
| O23 | 1 | -1.713 | -2.69 -1.37 -1.08 |
| O24 | 1 | -1.712 | -2.67 -1.37 -1.10 |
| O25 | 1 | -1.746 | -2.44 -1.63 -1.17 |
| O26 | 1 | -1.712 | -2.67 -1.37 -1.09 |
| O27 | 1 | -1.784 | -2.71 -1.61 -1.03 |
| O28 | 1 | -1.819 | -2.77 -1.60 -1.08 |
| O29 | 1 | -1.823 | -2.93 -1.47 -1.07 |
| O30 | 1 | -1.768 | -2.67 -1.64 -1.00 |
| O31 | 1 | -1.833 | -2.81 -1.59 -1.09 |
| O32 | 1 | -1.715 | -2.48 -1.58 -1.08 |
| P1 | 1 | 3.626 | 3.36 3.62 3.90 |
| P2 | 1 | 3.642 | 3.27 3.73 3.93 |
| P3 | 1 | 3.616 | 3.35 3.61 3.89 |
| P4 | 1 | 3.706 | 3.37 3.74 4.00 |
| P5 | 1 | 3.735 | 3.45 3.71 4.04 |
| P6 | 1 | 3.702 | 3.36 3.74 4.00 |
| P7 | 1 | 3.735 | 3.45 3.71 4.04 |
| P8 | 1 | 3.634 | 3.26 3.73 3.91 |
| Ca1 | 1 | 2.479 | 2.23 2.39 2.81 |
| Ca2 | 1 | 2.474 | 2.23 2.39 2.80 |
| Cu1 | 1 | 2.235 | 1.50 2.52 2.69 |
| Cu2 | 1 | 2.026 | 1.19 2.12 2.76 |
| Cu3 | 1 | 2.234 | 1.48 2.53 2.69 |
| Cu4 | 1 | 2.030 | 1.22 2.25 2.61 |
| Cu5 | 1 | 2.324 | 1.89 2.54 2.55 |
| Cu6 | 1 | 2.285 | 1.86 2.46 2.53 |
| Cu7 | 1 | 2.003 | 1.14 2.24 2.63 |
| Cu8 | 1 | 2.322 | 1.89 2.54 2.54 |
| Cu9 | 1 | 2.285 | 1.86 2.46 2.53 |
| Cu10 | 1 | 2.029 | 1.22 2.25 2.61 |

The mean Born charges are -1.75 on O (nominally -2), +3.67 on P (nominally +5), +2.48 on Ca (nominally +2) and +2.18 on Cu (nominally +2). A Born charge differs from the ion's own charge because electrons shift along the bonds as their lengths change. The nominal charges are only those assumed for the formula, and needn't be the ions' own.

#### The lattice's part

In a slow field the ions move too, along the modes that were calculated for the vibrations at Γ. A mode with the mass-weighted eigenvector e has the dipole p(α) = Σ Z*(αβ) e(β)/√m, summed over the atoms, and adds 4π(e²/4πε₀) p(α) p(β)/(V ω²) to the permittivity, where e²/4πε₀ = 14.400 eV Å.

For the mode that adds most, at 166 cm⁻¹ (A), |p|² is 0.46650 e²/amu, ω² is 0.10148 eV/Å²/amu and V is 581.27 Å³. So it adds 4π × 14.400 × 0.46650/(581.27 × 0.10148) = 1.431 to the trace, or 0.477 to the mean. All the real modes that carry a dipole follow.

| cm⁻¹ | Symmetry | Dipole p (e/√amu) | Δε xx | yy | zz | yz | xz | xy | Mean |
| --- | --- | --- | --- | --- | --- | --- | --- | --- | --- |
| 32.7 | A | -0.0237 0.0328 0.0007 | 0.044 | 0.085 | 0.000 | 0.002 | -0.001 | -0.062 | 0.043 |
| 33.6 | A | 0.0005 -0.0009 0.0008 | 0.000 | 0.000 | 0.000 | 0.000 | 0.000 | 0.000 | 0.000 |
| 46.6 | A | -0.0083 0.0237 -0.0332 | 0.003 | 0.022 | 0.043 | -0.031 | 0.011 | -0.008 | 0.023 |
| 50.3 | A | -0.0003 0.0003 0.0002 | 0.000 | 0.000 | 0.000 | 0.000 | 0.000 | 0.000 | 0.000 |
| 59.3 | A | -0.0279 0.0293 -0.0005 | 0.019 | 0.021 | 0.000 | 0.000 | 0.000 | -0.020 | 0.013 |
| 78.4 | A | -0.0049 -0.0263 -0.0016 | 0.000 | 0.010 | 0.000 | 0.001 | 0.000 | 0.002 | 0.003 |
| 83.0 | A | 0.0002 0.0006 -0.0008 | 0.000 | 0.000 | 0.000 | 0.000 | 0.000 | 0.000 | 0.000 |
| 84.3 | A | -0.0018 0.0017 0.0015 | 0.000 | 0.000 | 0.000 | 0.000 | 0.000 | 0.000 | 0.000 |
| 84.8 | A | -0.0103 -0.0189 0.0456 | 0.001 | 0.004 | 0.025 | -0.010 | -0.006 | 0.002 | 0.010 |
| 91.1 | A | -0.0076 0.0193 -0.0129 | 0.001 | 0.004 | 0.002 | -0.003 | 0.001 | -0.001 | 0.002 |
| 92.8 | A | 0.0007 0.0002 -0.0005 | 0.000 | 0.000 | 0.000 | 0.000 | 0.000 | 0.000 | 0.000 |
| 104.9 | A | 0.1426 -0.1964 0.0206 | 0.156 | 0.297 | 0.003 | -0.031 | 0.023 | -0.215 | 0.152 |
| 106.9 | A | -0.0119 0.0147 0.0038 | 0.001 | 0.002 | 0.000 | 0.000 | 0.000 | -0.001 | 0.001 |
| 111.8 | A | -0.1316 0.2749 0.0202 | 0.117 | 0.512 | 0.003 | 0.038 | -0.018 | -0.245 | 0.211 |
| 116.0 | A | -0.0007 0.0028 -0.0025 | 0.000 | 0.000 | 0.000 | 0.000 | 0.000 | 0.000 | 0.000 |
| 119.3 | A | 0.1216 -0.1208 -0.0329 | 0.088 | 0.087 | 0.006 | 0.024 | -0.024 | -0.087 | 0.060 |
| 125.2 | A | -0.0011 0.0022 0.0019 | 0.000 | 0.000 | 0.000 | 0.000 | 0.000 | 0.000 | 0.000 |
| 130.3 | A | -0.0184 0.0021 -0.0104 | 0.002 | 0.000 | 0.001 | 0.000 | 0.001 | 0.000 | 0.001 |
| 131.6 | A | 0.1999 -0.1066 -0.3398 | 0.195 | 0.056 | 0.565 | 0.177 | -0.332 | -0.104 | 0.272 |
| 132.7 | A | -0.0189 0.0108 0.0252 | 0.002 | 0.001 | 0.003 | 0.001 | -0.002 | -0.001 | 0.002 |
| 138.2 | A | 0.0057 -0.0034 -0.0070 | 0.000 | 0.000 | 0.000 | 0.000 | 0.000 | 0.000 | 0.000 |
| 141.8 | A | -0.0031 0.0010 0.0026 | 0.000 | 0.000 | 0.000 | 0.000 | 0.000 | 0.000 | 0.000 |
| 143.8 | A | 0.2051 -0.0637 -0.0591 | 0.172 | 0.017 | 0.014 | 0.015 | -0.050 | -0.053 | 0.068 |
| 152.2 | A | -0.0636 0.1618 -0.0505 | 0.015 | 0.096 | 0.009 | -0.030 | 0.012 | -0.038 | 0.040 |
| 157.6 | A | -0.0048 0.0073 -0.0015 | 0.000 | 0.000 | 0.000 | 0.000 | 0.000 | 0.000 | 0.000 |
| 159.7 | A | -0.0717 0.0583 0.0009 | 0.017 | 0.011 | 0.000 | 0.000 | 0.000 | -0.014 | 0.009 |
| 164.4 | A | -0.0030 0.0065 -0.0033 | 0.000 | 0.000 | 0.000 | 0.000 | 0.000 | 0.000 | 0.000 |
| 166.1 | A | 0.4148 -0.4641 0.2811 | 0.528 | 0.661 | 0.242 | -0.400 | 0.358 | -0.591 | 0.477 |
| 174.5 | A | -0.0049 0.0056 -0.0044 | 0.000 | 0.000 | 0.000 | 0.000 | 0.000 | 0.000 | 0.000 |
| 178.2 | A | 0.0607 -0.0480 0.0616 | 0.010 | 0.006 | 0.010 | -0.008 | 0.010 | -0.008 | 0.009 |
| 178.8 | A | -0.0064 0.0049 -0.0055 | 0.000 | 0.000 | 0.000 | 0.000 | 0.000 | 0.000 | 0.000 |
| 186.8 | A | 0.0911 0.2576 -0.0817 | 0.020 | 0.161 | 0.016 | -0.051 | -0.018 | 0.057 | 0.066 |
| 193.0 | A | 0.0024 -0.0011 0.0025 | 0.000 | 0.000 | 0.000 | 0.000 | 0.000 | 0.000 | 0.000 |
| 194.9 | A | 0.1770 0.0934 0.0672 | 0.070 | 0.019 | 0.010 | 0.014 | 0.027 | 0.037 | 0.033 |
| 195.1 | A | -0.0092 -0.0096 -0.0024 | 0.000 | 0.000 | 0.000 | 0.000 | 0.000 | 0.000 | 0.000 |
| 201.3 | A | 0.0034 0.0074 -0.0047 | 0.000 | 0.000 | 0.000 | 0.000 | 0.000 | 0.000 | 0.000 |
| 201.8 | A | -0.0345 -0.0956 0.0759 | 0.002 | 0.019 | 0.012 | -0.015 | -0.005 | 0.007 | 0.011 |
| 211.0 | A | -0.0121 -0.1930 0.0538 | 0.000 | 0.071 | 0.006 | -0.020 | -0.001 | 0.004 | 0.026 |
| 212.2 | A | -0.0244 -0.0764 0.0166 | 0.001 | 0.011 | 0.001 | -0.002 | -0.001 | 0.004 | 0.004 |
| 214.8 | A | 0.2441 0.0857 0.0143 | 0.109 | 0.013 | 0.000 | 0.002 | 0.006 | 0.038 | 0.041 |
| 219.4 | A | -0.0029 0.0020 0.0008 | 0.000 | 0.000 | 0.000 | 0.000 | 0.000 | 0.000 | 0.000 |
| 225.4 | A | -0.0977 0.2943 0.0033 | 0.016 | 0.144 | 0.000 | 0.002 | -0.001 | -0.048 | 0.053 |
| 231.3 | A | 0.0024 0.0040 -0.0011 | 0.000 | 0.000 | 0.000 | 0.000 | 0.000 | 0.000 | 0.000 |
| 235.7 | A | -0.0108 0.2690 -0.0122 | 0.000 | 0.110 | 0.000 | -0.005 | 0.000 | -0.004 | 0.037 |
| 238.7 | A | -0.0010 -0.0061 -0.0014 | 0.000 | 0.000 | 0.000 | 0.000 | 0.000 | 0.000 | 0.000 |
| 244.3 | A | -0.3462 -0.4258 0.0105 | 0.170 | 0.257 | 0.000 | -0.006 | -0.005 | 0.209 | 0.142 |
| 248.0 | A | 0.0033 0.0019 0.0029 | 0.000 | 0.000 | 0.000 | 0.000 | 0.000 | 0.000 | 0.000 |
| 253.1 | A | 0.0177 0.0077 0.0153 | 0.000 | 0.000 | 0.000 | 0.000 | 0.000 | 0.000 | 0.000 |
| 253.9 | A | -0.2347 -0.1593 -0.1770 | 0.072 | 0.033 | 0.041 | 0.037 | 0.055 | 0.049 | 0.049 |
| 255.0 | A | -0.0251 -0.0183 -0.0193 | 0.001 | 0.000 | 0.000 | 0.000 | 0.001 | 0.001 | 0.001 |
| 256.1 | A | 0.0691 0.0060 0.0238 | 0.006 | 0.000 | 0.001 | 0.000 | 0.002 | 0.001 | 0.002 |
| 258.3 | A | -0.2508 -0.4016 0.0015 | 0.080 | 0.205 | 0.000 | -0.001 | 0.000 | 0.128 | 0.095 |
| 258.6 | A | 0.0514 0.0804 -0.0017 | 0.003 | 0.008 | 0.000 | 0.000 | 0.000 | 0.005 | 0.004 |
| 264.9 | A | -0.2932 0.0756 0.1345 | 0.104 | 0.007 | 0.022 | 0.012 | -0.048 | -0.027 | 0.044 |
| 266.8 | A | -0.1881 0.0957 -0.1404 | 0.042 | 0.011 | 0.023 | -0.016 | 0.031 | -0.021 | 0.025 |
| 272.9 | A | -0.0019 -0.0043 0.0055 | 0.000 | 0.000 | 0.000 | 0.000 | 0.000 | 0.000 | 0.000 |
| 276.9 | A | -0.3912 -0.0745 0.0823 | 0.169 | 0.006 | 0.007 | -0.007 | -0.036 | 0.032 | 0.061 |
| 277.6 | A | -0.0179 0.0038 -0.0007 | 0.000 | 0.000 | 0.000 | 0.000 | 0.000 | 0.000 | 0.000 |
| 282.4 | A | 0.0215 0.3994 -0.1991 | 0.000 | 0.169 | 0.042 | -0.084 | -0.005 | 0.009 | 0.071 |
| 284.5 | A | -0.0103 -0.0247 0.0212 | 0.000 | 0.001 | 0.000 | -0.001 | 0.000 | 0.000 | 0.000 |
| 289.4 | A | 0.2735 0.1305 -0.4559 | 0.076 | 0.017 | 0.210 | -0.060 | -0.126 | 0.036 | 0.101 |
| 296.0 | A | -0.0017 0.0055 0.0108 | 0.000 | 0.000 | 0.000 | 0.000 | 0.000 | 0.000 | 0.000 |
| 311.1 | A | 0.4941 0.0719 -0.9133 | 0.214 | 0.005 | 0.729 | -0.057 | -0.395 | 0.031 | 0.316 |
| 312.2 | A | 0.0367 0.0061 -0.0848 | 0.001 | 0.000 | 0.006 | 0.000 | -0.003 | 0.000 | 0.002 |
| 316.7 | A | 0.0683 -0.0427 0.4053 | 0.004 | 0.002 | 0.139 | -0.015 | 0.023 | -0.002 | 0.048 |
| 327.4 | A | -0.0051 -0.0014 0.0054 | 0.000 | 0.000 | 0.000 | 0.000 | 0.000 | 0.000 | 0.000 |
| 337.4 | A | -0.0040 -0.0031 0.0030 | 0.000 | 0.000 | 0.000 | 0.000 | 0.000 | 0.000 | 0.000 |
| 342.4 | A | -0.3587 -0.2047 -0.4311 | 0.093 | 0.030 | 0.134 | 0.064 | 0.112 | 0.053 | 0.086 |
| 349.5 | A | 0.0125 0.0149 0.0028 | 0.000 | 0.000 | 0.000 | 0.000 | 0.000 | 0.000 | 0.000 |
| 363.3 | A | -0.0245 -0.0488 0.0003 | 0.000 | 0.002 | 0.000 | 0.000 | 0.000 | 0.001 | 0.001 |
| 365.7 | A | -0.2705 -0.5183 -0.0001 | 0.046 | 0.170 | 0.000 | 0.000 | 0.000 | 0.089 | 0.072 |
| 369.9 | A | -0.3402 -0.2457 -0.1315 | 0.072 | 0.037 | 0.011 | 0.020 | 0.028 | 0.052 | 0.040 |
| 375.0 | A | -0.3512 -0.1176 0.0220 | 0.074 | 0.008 | 0.000 | -0.002 | -0.005 | 0.025 | 0.028 |
| 378.7 | A | 0.0489 0.0107 0.0352 | 0.001 | 0.000 | 0.001 | 0.000 | 0.001 | 0.000 | 0.001 |
| 378.9 | A | -0.5466 -0.1215 -0.3575 | 0.176 | 0.009 | 0.075 | 0.026 | 0.115 | 0.039 | 0.087 |
| 385.7 | A | -0.0033 0.0028 -0.0017 | 0.000 | 0.000 | 0.000 | 0.000 | 0.000 | 0.000 | 0.000 |
| 387.7 | A | 0.0020 -0.1244 0.0698 | 0.000 | 0.009 | 0.003 | -0.005 | 0.000 | 0.000 | 0.004 |
| 392.9 | A | -0.0086 -0.0622 -0.0942 | 0.000 | 0.002 | 0.005 | 0.003 | 0.000 | 0.000 | 0.002 |
| 393.2 | A | -0.0007 0.0047 0.0086 | 0.000 | 0.000 | 0.000 | 0.000 | 0.000 | 0.000 | 0.000 |
| 395.8 | A | 0.0020 -0.0024 0.0020 | 0.000 | 0.000 | 0.000 | 0.000 | 0.000 | 0.000 | 0.000 |
| 398.5 | A | 0.4775 0.0880 0.3215 | 0.122 | 0.004 | 0.055 | 0.015 | 0.082 | 0.022 | 0.060 |
| 400.7 | A | -0.0252 0.0133 -0.0080 | 0.000 | 0.000 | 0.000 | 0.000 | 0.000 | 0.000 | 0.000 |
| 402.8 | A | 0.0002 -0.0004 0.0011 | 0.000 | 0.000 | 0.000 | 0.000 | 0.000 | 0.000 | 0.000 |
| 408.0 | A | 0.0681 0.6032 -0.1682 | 0.002 | 0.185 | 0.014 | -0.052 | -0.006 | 0.021 | 0.067 |
| 418.6 | A | 0.0151 -0.1495 -0.1615 | 0.000 | 0.011 | 0.013 | 0.012 | -0.001 | -0.001 | 0.008 |
| 422.4 | A | 0.0033 0.0159 0.0178 | 0.000 | 0.000 | 0.000 | 0.000 | 0.000 | 0.000 | 0.000 |
| 431.7 | A | 0.0019 0.0036 0.0051 | 0.000 | 0.000 | 0.000 | 0.000 | 0.000 | 0.000 | 0.000 |
| 436.1 | A | 0.1218 0.1874 0.0517 | 0.007 | 0.016 | 0.001 | 0.004 | 0.003 | 0.010 | 0.008 |
| 443.0 | A | 0.0001 -0.0005 0.0001 | 0.000 | 0.000 | 0.000 | 0.000 | 0.000 | 0.000 | 0.000 |
| 490.6 | A | 0.0011 0.0019 -0.0001 | 0.000 | 0.000 | 0.000 | 0.000 | 0.000 | 0.000 | 0.000 |
| 495.4 | A | -0.0010 -0.0012 -0.0011 | 0.000 | 0.000 | 0.000 | 0.000 | 0.000 | 0.000 | 0.000 |
| 502.5 | A | 0.1630 0.0308 -0.0011 | 0.009 | 0.000 | 0.000 | 0.000 | 0.000 | 0.002 | 0.003 |
| 509.5 | A | 0.0041 0.0020 -0.0071 | 0.000 | 0.000 | 0.000 | 0.000 | 0.000 | 0.000 | 0.000 |
| 512.9 | A | -0.2144 -0.2012 0.3097 | 0.015 | 0.013 | 0.031 | -0.020 | -0.021 | 0.014 | 0.020 |
| 516.0 | A | 0.1541 0.1844 -0.1380 | 0.008 | 0.011 | 0.006 | -0.008 | -0.007 | 0.009 | 0.008 |
| 516.2 | A | 0.0141 0.0137 -0.0105 | 0.000 | 0.000 | 0.000 | 0.000 | 0.000 | 0.000 | 0.000 |
| 521.4 | A | -0.2339 -0.4593 0.0750 | 0.017 | 0.066 | 0.002 | -0.011 | -0.005 | 0.033 | 0.028 |
| 549.2 | A | 0.0000 -0.0018 -0.0022 | 0.000 | 0.000 | 0.000 | 0.000 | 0.000 | 0.000 | 0.000 |
| 551.5 | A | -0.1607 0.0791 0.0887 | 0.007 | 0.002 | 0.002 | 0.002 | -0.004 | -0.004 | 0.004 |
| 555.1 | A | -0.0131 -0.0062 -0.0049 | 0.000 | 0.000 | 0.000 | 0.000 | 0.000 | 0.000 | 0.000 |
| 556.1 | A | -0.2336 -0.0911 -0.1251 | 0.015 | 0.002 | 0.004 | 0.003 | 0.008 | 0.006 | 0.007 |
| 558.6 | A | 0.3350 0.4050 0.2535 | 0.030 | 0.045 | 0.017 | 0.028 | 0.023 | 0.037 | 0.031 |
| 562.9 | A | -0.4551 -0.4472 -0.3354 | 0.055 | 0.053 | 0.030 | 0.040 | 0.041 | 0.054 | 0.046 |
| 564.9 | A | -0.0342 -0.0339 -0.0259 | 0.000 | 0.000 | 0.000 | 0.000 | 0.000 | 0.000 | 0.000 |
| 566.8 | A | 0.0047 0.0021 0.0022 | 0.000 | 0.000 | 0.000 | 0.000 | 0.000 | 0.000 | 0.000 |
| 595.8 | A | -0.1406 0.3632 0.8894 | 0.005 | 0.031 | 0.189 | 0.077 | -0.030 | -0.012 | 0.075 |
| 596.3 | A | 0.0043 -0.0003 0.0083 | 0.000 | 0.000 | 0.000 | 0.000 | 0.000 | 0.000 | 0.000 |
| 598.1 | A | -0.1140 -0.1119 -0.5934 | 0.003 | 0.003 | 0.083 | 0.016 | 0.016 | 0.003 | 0.030 |
| 607.2 | A | 0.0003 -0.0002 0.0004 | 0.000 | 0.000 | 0.000 | 0.000 | 0.000 | 0.000 | 0.000 |
| 615.8 | A | -0.0244 -0.0095 -0.0270 | 0.000 | 0.000 | 0.000 | 0.000 | 0.000 | 0.000 | 0.000 |
| 618.5 | A | -0.2500 -0.1404 -0.2594 | 0.014 | 0.004 | 0.015 | 0.008 | 0.014 | 0.008 | 0.011 |
| 623.9 | A | -0.8087 0.5787 -0.1215 | 0.142 | 0.073 | 0.003 | -0.015 | 0.021 | -0.102 | 0.073 |
| 626.6 | A | -0.0035 0.0005 -0.0021 | 0.000 | 0.000 | 0.000 | 0.000 | 0.000 | 0.000 | 0.000 |
| 632.4 | A | 0.0028 -0.0004 0.0014 | 0.000 | 0.000 | 0.000 | 0.000 | 0.000 | 0.000 | 0.000 |
| 632.9 | A | -0.6370 0.6893 0.1466 | 0.086 | 0.100 | 0.005 | 0.021 | -0.020 | -0.093 | 0.064 |
| 635.8 | A | 0.3331 -0.0204 0.0255 | 0.023 | 0.000 | 0.000 | 0.000 | 0.002 | -0.001 | 0.008 |
| 636.5 | A | -0.1442 0.0152 -0.0018 | 0.004 | 0.000 | 0.000 | 0.000 | 0.000 | 0.000 | 0.001 |
| 644.9 | A | -0.0016 0.0025 0.0007 | 0.000 | 0.000 | 0.000 | 0.000 | 0.000 | 0.000 | 0.000 |
| 647.2 | A | 0.1641 -0.1263 -0.1499 | 0.005 | 0.003 | 0.005 | 0.004 | -0.005 | -0.004 | 0.004 |
| 650.1 | A | 0.0014 -0.0018 0.0025 | 0.000 | 0.000 | 0.000 | 0.000 | 0.000 | 0.000 | 0.000 |
| 656.0 | A | 0.4520 -0.3247 0.1063 | 0.040 | 0.021 | 0.002 | -0.007 | 0.009 | -0.029 | 0.021 |
| 927.1 | A | 0.2155 1.3417 -1.6049 | 0.005 | 0.177 | 0.254 | -0.212 | -0.034 | 0.028 | 0.145 |
| 935.3 | A | -0.1438 0.5156 0.1047 | 0.002 | 0.026 | 0.001 | 0.005 | -0.001 | -0.007 | 0.010 |
| 938.7 | A | -0.0214 0.0998 0.0058 | 0.000 | 0.001 | 0.000 | 0.000 | 0.000 | 0.000 | 0.000 |
| 939.6 | A | -0.0110 0.0360 0.0090 | 0.000 | 0.000 | 0.000 | 0.000 | 0.000 | 0.000 | 0.000 |
| 947.6 | A | 0.3981 -0.0205 -0.4704 | 0.015 | 0.000 | 0.021 | 0.001 | -0.018 | -0.001 | 0.012 |
| 948.3 | A | -0.0425 -0.0454 0.0886 | 0.000 | 0.000 | 0.001 | 0.000 | 0.000 | 0.000 | 0.000 |
| 952.4 | A | 0.0087 0.0213 -0.0331 | 0.000 | 0.000 | 0.000 | 0.000 | 0.000 | 0.000 | 0.000 |
| 954.8 | A | -0.0864 -0.1519 0.2751 | 0.001 | 0.002 | 0.007 | -0.004 | -0.002 | 0.001 | 0.003 |
| 957.5 | A | 0.3349 0.3279 -0.7523 | 0.010 | 0.010 | 0.052 | -0.023 | -0.023 | 0.010 | 0.024 |
| 958.5 | A | 0.0155 0.0061 -0.0215 | 0.000 | 0.000 | 0.000 | 0.000 | 0.000 | 0.000 | 0.000 |
| 962.7 | A | 0.1926 0.6847 -1.3605 | 0.003 | 0.043 | 0.169 | -0.085 | -0.024 | 0.012 | 0.072 |
| 985.6 | A | 0.0453 -0.5484 -0.5571 | 0.000 | 0.026 | 0.027 | 0.027 | -0.002 | -0.002 | 0.018 |
| 989.0 | A | 0.0072 0.0283 0.0639 | 0.000 | 0.000 | 0.000 | 0.000 | 0.000 | 0.000 | 0.000 |
| 991.0 | A | 0.0963 0.1098 0.5404 | 0.001 | 0.001 | 0.025 | 0.005 | 0.004 | 0.001 | 0.009 |
| 999.9 | A | -0.3486 0.0648 0.0316 | 0.010 | 0.000 | 0.000 | 0.000 | -0.001 | -0.002 | 0.004 |
| 1000.2 | A | -1.7550 0.3251 0.1226 | 0.261 | 0.009 | 0.001 | 0.003 | -0.018 | -0.048 | 0.090 |
| 1001.8 | A | -0.8375 0.1904 -0.4115 | 0.059 | 0.003 | 0.014 | -0.007 | 0.029 | -0.013 | 0.025 |
| 1009.2 | A | -0.0183 0.0189 -0.0084 | 0.000 | 0.000 | 0.000 | 0.000 | 0.000 | 0.000 | 0.000 |
| 1014.9 | A | -0.0110 0.0021 0.0054 | 0.000 | 0.000 | 0.000 | 0.000 | 0.000 | 0.000 | 0.000 |
| 1017.2 | A | 0.6358 0.0399 -0.2911 | 0.033 | 0.000 | 0.007 | -0.001 | -0.015 | 0.002 | 0.013 |
| 1024.6 | A | -0.0232 0.0042 -0.0006 | 0.000 | 0.000 | 0.000 | 0.000 | 0.000 | 0.000 | 0.000 |
| 1028.0 | A | 1.0633 -0.4226 -0.0911 | 0.091 | 0.014 | 0.001 | 0.003 | -0.008 | -0.036 | 0.035 |
| 1047.8 | A | 1.1478 0.1398 0.5549 | 0.102 | 0.002 | 0.024 | 0.006 | 0.049 | 0.012 | 0.042 |
| 1055.2 | A | -0.0129 -0.0019 -0.0051 | 0.000 | 0.000 | 0.000 | 0.000 | 0.000 | 0.000 | 0.000 |
| 1074.7 | A | -0.0380 -0.0781 -0.0561 | 0.000 | 0.000 | 0.000 | 0.000 | 0.000 | 0.000 | 0.000 |
| 1077.0 | A | 0.6859 1.4884 0.8749 | 0.034 | 0.162 | 0.056 | 0.095 | 0.044 | 0.075 | 0.084 |
| 1089.4 | A | -0.0213 -0.0273 -0.0188 | 0.000 | 0.000 | 0.000 | 0.000 | 0.000 | 0.000 | 0.000 |
| 1093.1 | A | 0.4813 0.7551 0.4467 | 0.016 | 0.040 | 0.014 | 0.024 | 0.015 | 0.026 | 0.024 |
| 1102.6 | A | -0.0008 -0.0037 -0.0014 | 0.000 | 0.000 | 0.000 | 0.000 | 0.000 | 0.000 | 0.000 |
| 1115.5 | A | 0.2556 0.9805 0.4499 | 0.004 | 0.065 | 0.014 | 0.030 | 0.008 | 0.017 | 0.028 |
| 1122.8 | A | -0.3152 -0.4379 -0.1185 | 0.007 | 0.013 | 0.001 | 0.003 | 0.003 | 0.009 | 0.007 |
| 1125.0 | A | -0.0253 -0.0209 0.0038 | 0.000 | 0.000 | 0.000 | 0.000 | 0.000 | 0.000 | 0.000 |

With ε∞, the static permittivity is:

```
 7.490  -0.450  -0.009
-0.450   7.823  -0.397
-0.009  -0.397   6.701
```

Its principal values are 6.55, 7.26 and 8.21, with a mean of 7.34, of which the lattice gives 57%. It is the value at fixed cell shape, harmonic and at 0 K.

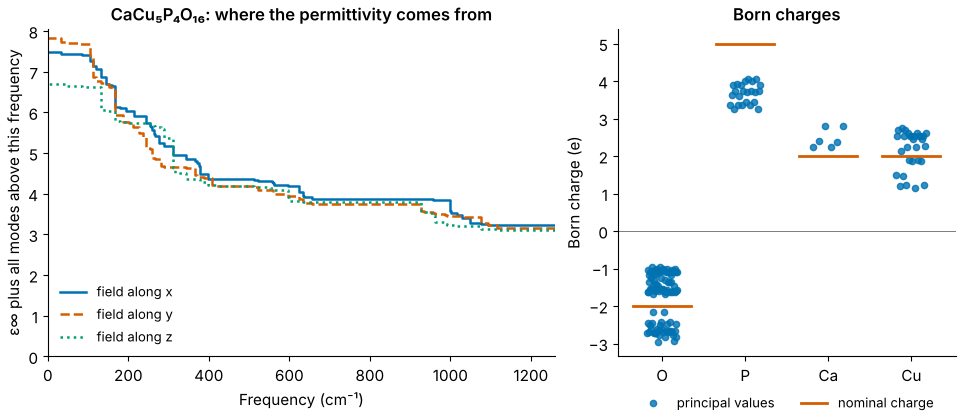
Left: the diagonal entries of the permittivity of ordering F2-2 (P1), as ε∞ plus what each real polar mode adds, summed from the highest mode down, so that they reach the static values at zero frequency. Right: the three principal values of the Born charge of each site, by element.

#### Longitudinal modes

A long longitudinal wave of polarisation carries its own field, which stiffens it. For a wave along the unit vector q, the dynamical matrix gains 4π(e²/4πε₀) (q·p)(q·p)′/(V q·ε∞·q) between any two polar modes. The table has the polar modes' frequencies in cm⁻¹, in order, without that field and for waves along each axis. A row needn't be one mode throughout, since the field mixes them.

| No field | q along x | q along y | q along z |
| --- | --- | --- | --- |
| 32.7 | 32.8 | 32.9 | 32.7 |
| 33.6 | 33.6 | 33.6 | 33.6 |
| 46.6 | 46.6 | 46.7 | 46.8 |
| 50.3 | 50.3 | 50.3 | 50.3 |
| 59.3 | 59.4 | 59.4 | 59.3 |
| 78.4 | 78.4 | 78.4 | 78.4 |
| 83.0 | 83.0 | 83.0 | 83.0 |
| 84.3 | 84.3 | 84.3 | 84.3 |
| 84.8 | 84.8 | 84.8 | 84.9 |
| 91.1 | 91.1 | 91.1 | 91.1 |
| 92.8 | 92.8 | 92.8 | 92.8 |
| 104.9 | 105.8 | 106.1 | 105.0 |
| 106.9 | 106.9 | 106.9 | 106.9 |
| 111.8 | 112.6 | 115.3 | 111.8 |
| 116.0 | 116.0 | 116.0 | 116.0 |
| 119.3 | 120.0 | 120.5 | 119.4 |
| 125.2 | 125.2 | 125.2 | 125.2 |
| 130.3 | 130.3 | 130.3 | 130.3 |
| 131.6 | 132.7 | 132.1 | 132.7 |
| 132.7 | 133.1 | 132.7 | 136.7 |
| 138.2 | 138.2 | 138.2 | 138.2 |
| 141.8 | 141.8 | 141.8 | 141.8 |
| 143.8 | 145.4 | 143.9 | 144.0 |
| 152.2 | 152.4 | 152.9 | 152.4 |
| 157.6 | 157.6 | 157.6 | 157.6 |
| 159.7 | 159.8 | 159.8 | 159.7 |
| 164.4 | 164.4 | 164.4 | 164.4 |
| 166.1 | 172.6 | 173.4 | 169.6 |
| 174.5 | 174.6 | 174.6 | 174.6 |
| 178.2 | 178.4 | 178.3 | 178.4 |
| 178.8 | 178.9 | 178.8 | 178.8 |
| 186.8 | 187.1 | 189.6 | 187.1 |
| 193.0 | 193.0 | 193.0 | 193.0 |
| 194.9 | 195.1 | 195.1 | 195.0 |
| 195.1 | 196.0 | 195.3 | 195.1 |
| 201.3 | 201.3 | 201.3 | 201.3 |
| 201.8 | 201.9 | 202.1 | 202.0 |
| 211.0 | 211.1 | 211.8 | 211.1 |
| 212.2 | 212.2 | 212.6 | 212.2 |
| 214.8 | 216.6 | 215.1 | 214.9 |
| 219.4 | 219.4 | 219.4 | 219.4 |
| 225.4 | 225.7 | 227.4 | 225.4 |
| 231.3 | 231.3 | 231.3 | 231.3 |
| 235.7 | 235.7 | 237.2 | 235.7 |
| 238.7 | 238.7 | 238.7 | 238.7 |
| 244.3 | 246.6 | 248.0 | 244.3 |
| 248.0 | 248.0 | 248.8 | 248.0 |
| 253.1 | 253.1 | 253.1 | 253.1 |
| 253.9 | 254.8 | 254.4 | 254.5 |
| 255.0 | 255.0 | 255.0 | 255.0 |
| 256.1 | 256.1 | 256.1 | 256.1 |
| 258.3 | 258.6 | 258.6 | 258.3 |
| 258.6 | 259.7 | 264.1 | 258.6 |
| 264.9 | 266.0 | 265.7 | 265.1 |
| 266.8 | 268.6 | 268.2 | 267.1 |
| 272.9 | 272.9 | 272.9 | 272.9 |
| 276.9 | 277.6 | 277.1 | 277.0 |
| 277.6 | 281.3 | 277.6 | 277.6 |
| 282.4 | 282.4 | 284.5 | 282.8 |
| 284.5 | 284.5 | 288.0 | 284.5 |
| 289.4 | 292.0 | 293.0 | 292.1 |
| 296.0 | 296.0 | 296.0 | 296.0 |
| 311.1 | 312.2 | 311.4 | 312.2 |
| 312.2 | 316.4 | 312.2 | 315.7 |
| 316.7 | 318.6 | 316.8 | 327.4 |
| 327.4 | 327.4 | 327.4 | 332.8 |
| 337.4 | 337.4 | 337.4 | 337.4 |
| 342.4 | 345.3 | 343.3 | 349.5 |
| 349.5 | 349.5 | 349.5 | 354.4 |
| 363.3 | 363.3 | 363.3 | 363.3 |
| 365.7 | 366.4 | 368.7 | 365.7 |
| 369.9 | 371.2 | 373.5 | 370.5 |
| 375.0 | 376.1 | 376.2 | 375.0 |
| 378.7 | 378.7 | 378.7 | 378.7 |
| 378.9 | 385.7 | 379.8 | 383.9 |
| 385.7 | 387.7 | 385.7 | 385.7 |
| 387.7 | 388.3 | 388.2 | 388.0 |
| 392.9 | 392.9 | 393.0 | 393.1 |
| 393.2 | 393.2 | 393.2 | 393.2 |
| 395.8 | 395.8 | 395.8 | 395.8 |
| 398.5 | 400.6 | 398.6 | 400.6 |
| 400.7 | 402.8 | 400.7 | 402.7 |
| 402.8 | 407.5 | 402.8 | 402.8 |
| 408.0 | 411.8 | 416.7 | 409.9 |
| 418.6 | 418.7 | 421.9 | 420.0 |
| 422.4 | 422.4 | 422.5 | 422.4 |
| 431.7 | 431.7 | 431.7 | 431.7 |
| 436.1 | 436.7 | 437.7 | 436.2 |
| 443.0 | 443.0 | 443.0 | 443.0 |
| 490.6 | 490.6 | 490.6 | 490.6 |
| 495.4 | 495.4 | 495.4 | 495.4 |
| 502.5 | 502.9 | 502.5 | 502.5 |
| 509.5 | 509.5 | 509.5 | 509.5 |
| 512.9 | 513.6 | 513.3 | 514.3 |
| 516.0 | 516.2 | 516.2 | 516.2 |
| 516.2 | 516.5 | 516.5 | 516.7 |
| 521.4 | 522.5 | 525.6 | 521.5 |
| 549.2 | 549.2 | 549.2 | 549.2 |
| 551.5 | 551.7 | 551.5 | 551.5 |
| 555.1 | 555.1 | 555.1 | 555.1 |
| 556.1 | 556.4 | 556.1 | 556.2 |
| 558.6 | 559.7 | 560.0 | 559.3 |
| 562.9 | 564.9 | 564.9 | 564.5 |
| 564.9 | 566.8 | 566.8 | 565.0 |
| 566.8 | 567.5 | 568.2 | 566.8 |
| 595.8 | 596.0 | 596.3 | 596.3 |
| 596.3 | 596.3 | 597.5 | 597.4 |
| 598.1 | 598.3 | 598.8 | 607.2 |
| 607.2 | 607.2 | 607.2 | 614.0 |
| 615.8 | 615.8 | 615.8 | 615.9 |
| 618.5 | 618.8 | 618.7 | 622.4 |
| 623.9 | 626.6 | 626.6 | 626.2 |
| 626.6 | 628.3 | 626.8 | 626.6 |
| 632.4 | 632.4 | 632.4 | 632.4 |
| 632.9 | 635.1 | 635.8 | 634.2 |
| 635.8 | 636.4 | 636.5 | 635.8 |
| 636.5 | 644.9 | 644.4 | 636.5 |
| 644.9 | 645.2 | 644.9 | 644.9 |
| 647.2 | 649.0 | 648.4 | 648.0 |
| 650.1 | 650.1 | 650.1 | 650.1 |
| 656.0 | 666.8 | 661.1 | 656.4 |
| 927.1 | 927.4 | 933.6 | 935.2 |
| 935.3 | 935.4 | 938.6 | 938.7 |
| 938.7 | 938.7 | 939.6 | 938.9 |
| 939.6 | 939.6 | 944.7 | 939.6 |
| 947.6 | 948.3 | 947.6 | 948.3 |
| 948.3 | 948.5 | 948.4 | 948.9 |
| 952.4 | 952.4 | 952.4 | 952.4 |
| 954.8 | 954.8 | 954.9 | 954.9 |
| 957.5 | 958.2 | 958.3 | 958.5 |
| 958.5 | 958.5 | 958.5 | 958.8 |
| 962.7 | 962.9 | 970.4 | 981.0 |
| 985.6 | 985.6 | 989.0 | 988.8 |
| 989.0 | 989.0 | 989.8 | 989.2 |
| 991.0 | 991.1 | 991.6 | 999.2 |
| 999.9 | 999.9 | 999.9 | 999.9 |
| 1000.2 | 1001.5 | 1001.2 | 1000.5 |
| 1001.8 | 1009.2 | 1003.5 | 1009.2 |
| 1009.2 | 1013.6 | 1009.2 | 1014.4 |
| 1014.9 | 1014.9 | 1014.9 | 1014.9 |
| 1017.2 | 1021.3 | 1017.2 | 1024.6 |
| 1024.6 | 1024.6 | 1024.6 | 1026.0 |
| 1028.0 | 1038.8 | 1030.0 | 1029.2 |
| 1047.8 | 1055.2 | 1048.0 | 1054.8 |
| 1055.2 | 1070.4 | 1055.2 | 1055.2 |
| 1074.7 | 1074.7 | 1074.7 | 1074.7 |
| 1077.0 | 1089.3 | 1088.1 | 1088.6 |
| 1089.4 | 1089.6 | 1089.4 | 1089.4 |
| 1093.1 | 1102.6 | 1102.6 | 1102.6 |
| 1102.6 | 1112.2 | 1103.6 | 1105.3 |
| 1115.5 | 1119.8 | 1121.7 | 1122.2 |
| 1122.8 | 1125.0 | 1125.0 | 1125.0 |
| 1125.0 | 1144.3 | 1162.7 | 1131.9 |

The Lyddane–Sachs–Teller relation checks the bookkeeping: the product of the squared frequencies with the field, over that without it, has to equal ε(0)/ε∞ along q. Along x the product is 2.320, and 7.490/3.228 = 2.320. Along y the product is 2.479, and 7.823/3.155 = 2.479. Along z the product is 2.155, and 6.701/3.110 = 2.155.

Over all directions the highest polar vibration reaches 1180 cm⁻¹, against 1125 without the field.

#### Error bars

The response was calculated again on the same structure on a mesh of 5×4×1, to see how much rests on the k-points. That run printed:

```
  ε∞ (high-frequency dielectric tensor):
        3.231552     0.132119     0.129877
        0.132135     3.159902     0.035188
        0.129873     0.035185     3.110099
  Born effective charges Z* (e; rows j = field, columns β = displacement):
    site 0:
        -2.60400   -0.01349   -0.35910
        -0.02240   -1.50628   -0.27294
        -0.39158   -0.20929   -1.24346
    site 1:
        -1.78298    0.28619    0.46809
         0.24713   -1.31936   -0.02334
         0.36506   -0.01650   -2.14383
    site 2:
        -1.89263   -0.71818   -0.15132
        -0.56393   -2.05654   -0.38582
        -0.12890   -0.22445   -1.19326
    site 3:
        -1.26866   -0.22694    0.01897
        -0.03737   -2.27165    0.40590
        -0.01162    0.40831   -1.76460
    site 4:
        -2.52788   -0.05584   -0.30933
        -0.06985   -1.43195   -0.30679
        -0.34157   -0.24529   -1.16865
    site 5:
        -1.60958    0.22339    0.43210
         0.21716   -1.24393    0.13003
         0.42084    0.06223   -2.22032
    site 6:
        -1.75136   -0.14030   -0.04536
        -0.16278   -1.98018   -0.30776
        -0.07872   -0.21190   -1.41207
    site 7:
        -1.71537   -0.72838   -0.29781
        -0.65356   -1.95588   -0.46668
        -0.25394   -0.24733   -1.58453
    site 8:
        -1.66397    0.37051    0.55246
         0.28892   -1.26250    0.02195
         0.49520   -0.07936   -2.41819
    site 9:
        -1.71960   -0.73008   -0.30526
        -0.65822   -1.95751   -0.46951
        -0.25520   -0.25032   -1.59127
    site 10:
        -2.39552   -0.20184   -0.34728
        -0.22765   -1.44945   -0.34436
        -0.40916   -0.33472   -1.32910
    site 11:
        -1.19011    0.20289   -0.36887
         0.10285   -1.81456    0.47122
        -0.47064    0.73884   -2.47936
    site 12:
        -1.19584   -0.08186   -0.18044
        -0.01116   -2.30472    0.54231
        -0.27917    0.68738   -1.96033
    site 13:
        -2.54514   -0.06982   -0.31813
        -0.08152   -1.43475   -0.30658
        -0.34673   -0.24679   -1.17228
    site 14:
        -1.26616   -0.22991    0.02427
        -0.03601   -2.27409    0.40716
        -0.01525    0.40636   -1.75641
    site 15:
        -1.61743    0.21983    0.42977
         0.21318   -1.24175    0.12627
         0.40973    0.08150   -2.20789
    site 16:
        -2.39590   -0.20242   -0.34664
        -0.22900   -1.44974   -0.34620
        -0.40724   -0.33425   -1.32211
    site 17:
        -1.66207    0.37198    0.55021
         0.29001   -1.26209    0.01799
         0.49174   -0.07861   -2.40364
    site 18:
        -1.75082   -0.13953   -0.04448
        -0.16273   -1.98066   -0.30721
        -0.07898   -0.20837   -1.40379
    site 19:
        -1.20210   -0.05015   -0.20273
         0.00337   -2.29264    0.55213
        -0.26719    0.72689   -2.00731
    site 20:
        -2.56408   -0.03978   -0.36204
        -0.07919   -1.53791   -0.30482
        -0.35161   -0.22224   -1.20165
    site 21:
        -1.65219    0.28745    0.48892
         0.25262   -1.27561    0.04941
         0.42092   -0.03156   -2.21792
    site 22:
        -1.89265   -0.71774   -0.15105
        -0.56361   -2.05661   -0.38636
        -0.12543   -0.22124   -1.18988
    site 23:
        -1.88109   -0.69118   -0.15638
        -0.56553   -2.05425   -0.37429
        -0.12928   -0.23829   -1.20190
    site 24:
        -1.78345    0.28620    0.46882
         0.24720   -1.31904   -0.02549
         0.36401   -0.01687   -2.13575
    site 25:
        -1.88110   -0.69130   -0.15657
        -0.56548   -2.05439   -0.37397
        -0.12940   -0.23801   -1.20140
    site 26:
        -2.60435   -0.01226   -0.35868
        -0.02190   -1.50693   -0.27387
        -0.39021   -0.20692   -1.23898
    site 27:
        -1.19581   -0.08189   -0.18074
        -0.01111   -2.30422    0.54141
        -0.28005    0.68425   -1.95741
    site 28:
        -1.19325    0.20395   -0.36961
         0.10331   -1.81006    0.46738
        -0.47081    0.72997   -2.46694
    site 29:
        -2.56412   -0.03993   -0.36222
        -0.07940   -1.53784   -0.30473
        -0.35190   -0.22200   -1.20174
    site 30:
        -1.20214   -0.04968   -0.20289
         0.00323   -2.29257    0.55122
        -0.26628    0.72645   -2.00359
    site 31:
        -1.65223    0.28749    0.48894
         0.25265   -1.27555    0.04938
         0.42089   -0.03172   -2.21766
    site 32:
         3.80216    0.36929    0.00880
        -0.03442    3.51815    0.28350
         0.03549    0.01578    3.55799
    site 33:
         3.70458   -0.21918   -0.18321
         0.01873    3.31507    0.10531
         0.12779   -0.34432    3.90625
    site 34:
         3.78780    0.37902   -0.00936
        -0.04324    3.51711    0.27712
         0.03490    0.00426    3.54129
    site 35:
         3.89736    0.36540   -0.09672
        -0.07295    3.76040    0.07872
         0.12775   -0.42233    3.46024
    site 36:
         3.89571    0.33782   -0.05601
        -0.00585    3.76889    0.03868
        -0.02841   -0.36914    3.53913
    site 37:
         3.89773    0.36534   -0.09683
        -0.07317    3.76053    0.08095
         0.12768   -0.42464    3.44779
    site 38:
         3.89565    0.33751   -0.05602
        -0.00602    3.76906    0.03894
        -0.02830   -0.36843    3.53872
    site 39:
         3.70503   -0.22213   -0.18300
         0.01777    3.31200    0.11044
         0.13507   -0.34234    3.88512
    site 40:
         2.27725    0.02928    0.12247
         0.06085    2.37319    0.00101
         0.12025   -0.02997    2.78543
    site 41:
         2.27712    0.02961    0.12066
         0.06088    2.37162    0.00376
         0.11920   -0.02956    2.77360
    site 42:
         1.89584    0.36125    0.15589
         0.56517    2.23605   -0.28374
         0.23387   -0.16429    2.57395
    site 43:
         2.72322    0.02247    0.28272
        -0.01941    1.96017    0.33715
         0.13923    0.38598    1.39352
    site 44:
         1.88966    0.36808    0.16951
         0.57286    2.23150   -0.28380
         0.24159   -0.17308    2.57946
    site 45:
         2.53695    0.01905    0.37236
        -0.03838    2.07629    0.32909
         0.13969    0.50025    1.47571
    site 46:
         2.14754    0.14242    0.08770
         0.41096    2.34681   -0.14105
         0.23782   -0.08139    2.47836
    site 47:
         2.13275    0.14468    0.10074
         0.40236    2.33066   -0.13644
         0.24780   -0.07063    2.39044
    site 48:
         2.53934    0.03717    0.35437
        -0.00931    2.11278    0.35221
         0.20810    0.42991    1.35620
    site 49:
         2.14738    0.14185    0.08729
         0.41019    2.34602   -0.13875
         0.23672   -0.08020    2.47297
    site 50:
         2.13278    0.14440    0.10092
         0.40214    2.33069   -0.13642
         0.24798   -0.07069    2.39027
    site 51:
         2.53774    0.01929    0.37211
        -0.03841    2.07820    0.33030
         0.13825    0.49869    1.47077
  Z* charge neutrality: 5.264e-4 e pre-enforcement
```

Its mean ε∞ is 3.1672, and its Born charges differ from the first run's by at most 0.001 e.

The mean of ε∞ is 3.16 ± 0.01. Worked out again, it changes by 0.003 with the field's response from the other k-mesh.

The mean static permittivity is 7.34 ± 0.03. Worked out again, it changes by 0.020 with every frequency raised by 0.14%, as the tests moved the first frozen mode, with its noise added in quadrature; by 0.002 with the field's response from the other k-mesh. In quadrature those give 0.020.

The error bars are numerical, and rounded up. They leave out the functional's own error, which is usually the larger, and all effects of temperature.

Weighted over these orderings, which stand for 98% of the polymorph, the mean of ε∞ is 3.17 ± 0.01, with a spread among them of 0.01, and that of the static permittivity is 7.5 ± 0.1, with a spread among them of 0.1.

```
Our DFT code, HSE06 with spin, ε∞ and the Born charges: 52 atoms (P-1 at rest), 4×3×1 k-points, 500 eV, 175 s on one NVIDIA GB200 GPU
Our DFT code, HSE06 with spin, ε∞ and the Born charges on the finer mesh: 52 atoms (P-1 at rest), 5×4×1 k-points, 500 eV, 4.7 min on one NVIDIA GB200 GPU
Our DFT code, HSE06 with spin, ε∞ and the Born charges: 52 atoms (P1 at rest), 4×3×1 k-points, 500 eV, 4.9 min (median of 2 runs) on one NVIDIA GB200 GPU
Our DFT code, HSE06 with spin, ε∞ and the Born charges on the finer mesh: 52 atoms (P1 at rest), 5×4×1 k-points, 500 eV, 6.7 min (median of 2 runs) on one NVIDIA GB200 GPU
```

### Limits

The static value is harmonic, at 0 K and fixed cell shape, and leaves out any conduction by ions or electrons.

## Piezoelectricity, polarisation and second harmonics: polymorph F2 of CaCu5P4O16

Polymorph F2 of CaCu5P4O16 has several orderings, and each that is calculated stands for those nearest to it. At 300 K, ordering F2-1 (P-1) stands for 53% and ordering F2-2 (P1) stands for 45% of the polymorph. Orderings that stand for the other 2% weren't taken further.

### Ordering F2-2 (P1)

#### Strained cells

The point group 1 has no inversion centre, so a strain can polarise the crystal. The relaxed cell was strained in each of the six ways, in both senses, with the atoms held at their fractional places. Each cell gave its polarisation as a Berry phase, its stress and its forces, in r²SCAN+rVV10 with a Hubbard U of 2.56 eV on Cu in our DFT code, on a mesh of 8×7×2 k-points. Shears are engineering strains, and a positive stress is a tension. The phases are along the cell's three vectors, in cycles, and only their changes mean anything. For each cell our DFT code printed the axis, the mesh, and the electronic, ionic and total phases, and returned the stress in GPa, as xx, yy, zz, yz, xz and xy, and the forces in eV/Å:

```
strain xx +1%
b1 8×7×2 0.29296343 239.70489235 239.99785578
b2 8×7×2 0.00293649 225.99954485 226.00248133
b3 8×7×2 0.00262760 240.99791004 241.00053764
stress 3.8415 0.9488 0.9480 0.2329 0.3652 0.0543
O1 0.49457 -0.04182 0.05682
O2 -0.03920 -0.02895 0.09800
O3 0.02232 -0.01716 -0.04560
O4 -0.10693 -0.00928 -0.02895
O5 -0.54791 0.05303 -0.04869
O6 -0.05109 -0.03818 0.06815
O7 0.00651 0.02749 0.02687
O8 0.00540 0.00520 0.05856
O9 0.06066 0.02082 -0.09165
O10 -0.00538 -0.00422 -0.05913
O11 -0.49994 -0.02929 -0.06315
O12 0.06099 -0.01824 0.02484
O13 -0.06032 -0.01004 0.00844
O14 0.54791 -0.05155 0.04918
O15 0.10314 0.01213 0.02919
O16 0.05033 0.04002 -0.06938
O17 0.50002 0.02833 0.06197
O18 -0.06059 -0.02088 0.09130
O19 -0.00692 -0.02849 -0.02746
O20 -0.05815 -0.00656 0.00044
O21 -0.50514 0.03356 -0.07178
O22 -0.03374 -0.03067 0.07668
O23 -0.02230 0.01706 0.04533
O24 -0.01727 0.02326 0.04876
O25 0.03986 0.02876 -0.09891
O26 0.01721 -0.02272 -0.04767
O27 -0.49426 0.04110 -0.05758
O28 0.05987 0.01009 -0.00930
O29 -0.06194 0.01817 -0.02620
O30 0.50466 -0.03323 0.07311
O31 0.05818 0.00553 0.00042
O32 0.03389 0.03035 -0.07532
P1 -0.32984 0.04278 -0.10378
P2 0.30406 0.00551 0.12521
P3 0.33448 -0.05113 0.10573
P4 -0.27676 0.07689 -0.13366
P5 -0.30448 0.07343 -0.12908
P6 0.27615 -0.07584 0.13252
P7 0.30455 -0.07316 0.12652
P8 -0.30454 -0.00464 -0.12365
Ca1 0.03350 0.05062 0.04261
Ca2 -0.03310 -0.05162 -0.04131
Cu1 0.02602 0.02254 0.01814
Cu2 -0.00163 0.00095 -0.00152
Cu3 -0.02409 -0.02145 -0.01620
Cu4 -0.03144 0.02239 0.00234
Cu5 -0.05918 -0.05442 -0.01412
Cu6 0.05435 0.04952 0.01479
Cu7 -0.00013 -0.00002 -0.00051
Cu8 0.06002 0.05432 0.01451
Cu9 -0.05428 -0.04996 -0.01431
Cu10 0.03187 -0.02032 -0.00152

strain xx -1%
b1 8×7×2 0.29308053 239.70489235 239.99797288
b2 8×7×2 0.00288239 225.99954485 226.00242724
b3 8×7×2 0.00265230 240.99791004 241.00056234
stress -4.1527 -1.0247 -1.0053 -0.2576 -0.4052 -0.0551
O1 -0.54812 0.04728 -0.06269
O2 0.03323 0.03514 -0.10259
O3 -0.03333 0.01432 0.04872
O4 0.10468 0.01315 0.03041
O5 0.60740 -0.05583 0.05649
O6 0.04860 0.04397 -0.07067
O7 -0.00320 -0.02601 -0.02765
O8 0.00109 -0.00192 -0.06016
O9 -0.05788 -0.02574 0.09610
O10 -0.00179 0.00021 0.06113
O11 0.55292 0.03130 0.07047
O12 -0.06221 0.01813 -0.02735
O13 0.06221 0.01055 -0.00481
O14 -0.60862 0.05971 -0.05568
O15 -0.10803 -0.01103 -0.02974
O16 -0.04963 -0.04224 0.07245
O17 -0.55378 -0.03265 -0.07088
O18 0.05822 0.02552 -0.09603
O19 0.00349 0.02519 0.02667
O20 0.05935 0.00664 -0.00003
O21 0.56245 -0.03805 0.08072
O22 0.03039 0.03513 -0.07814
O23 0.03378 -0.01435 -0.04909
O24 0.02653 -0.01995 -0.05052
O25 -0.03232 -0.03523 0.10142
O26 -0.02659 0.02053 0.05143
O27 0.54775 -0.04787 0.06193
O28 -0.06247 -0.01023 0.00369
O29 0.06259 -0.01921 0.02671
O30 -0.56266 0.03842 -0.07967
O31 -0.05928 -0.00754 0.00076
O32 -0.03019 -0.03547 0.07930
P1 0.39112 -0.05463 0.11492
P2 -0.35471 -0.00948 -0.13815
P3 -0.38553 0.05079 -0.11725
P4 0.32485 -0.08291 0.14503
P5 0.35516 -0.07803 0.14123
P6 -0.32492 0.08391 -0.14598
P7 -0.35530 0.07830 -0.14330
P8 0.35435 0.01158 0.13824
Ca1 -0.03709 -0.05612 -0.04401
Ca2 0.03693 0.05522 0.04581
Cu1 -0.03215 -0.02655 -0.01876
Cu2 -0.00072 -0.00299 -0.00058
Cu3 0.03324 0.02793 0.01819
Cu4 0.03747 -0.02505 -0.00314
Cu5 0.07081 0.06095 0.01376
Cu6 -0.06461 -0.05463 -0.02031
Cu7 -0.00014 -0.00004 -0.00043
Cu8 -0.07065 -0.06180 -0.01327
Cu9 0.06468 0.05413 0.02118
Cu10 -0.03735 0.02751 0.00414

strain yy +1%
b1 8×7×2 0.29294252 239.70489235 239.99783487
b2 8×7×2 0.00288840 225.99954485 226.00243325
b3 8×7×2 0.00263676 240.99791004 241.00054680
stress 0.9541 3.5154 1.1229 0.2264 0.3736 0.2034
O1 -0.00031 -0.05714 -0.02491
O2 0.06003 -0.05090 0.00389
O3 -0.09844 -0.41970 -0.19637
O4 -0.11132 0.36085 -0.11321
O5 -0.00425 0.06848 0.02327
O6 0.07556 -0.05250 -0.01061
O7 0.04960 0.53762 0.17385
O8 0.06187 0.30935 0.16474
O9 -0.03732 0.02276 0.01424
O10 -0.06191 -0.30882 -0.16447
O11 0.00446 -0.00328 0.02003
O12 0.08878 -0.21347 0.12257
O13 -0.06815 0.26669 -0.12528
O14 0.00349 -0.06604 -0.02351
O15 0.10816 -0.35941 0.11410
O16 -0.07709 0.05468 0.01121
O17 -0.00454 0.00254 -0.02077
O18 0.03737 -0.02253 -0.01421
O19 -0.04964 -0.53927 -0.17417
O20 -0.06969 0.26608 -0.12503
O21 -0.00685 0.05416 0.02201
O22 0.05259 -0.04315 -0.00393
O23 0.09860 0.41973 0.19602
O24 0.09788 0.42861 0.19527
O25 -0.05912 0.05080 -0.00493
O26 -0.09800 -0.42828 -0.19422
O27 0.00018 0.05640 0.02412
O28 0.06759 -0.26668 0.12445
O29 -0.08952 0.21272 -0.12277
O30 0.00645 -0.05387 -0.02082
O31 0.06972 -0.26687 0.12564
O32 -0.05243 0.04287 0.00521
P1 0.13262 -0.08471 0.24784
P2 -0.08000 -0.18940 -0.28819
P3 -0.12795 0.07917 -0.24844
P4 0.13568 0.06069 0.30252
P5 0.14554 0.07376 0.29584
P6 -0.13587 -0.05964 -0.30363
P7 -0.14547 -0.07351 -0.29811
P8 0.07979 0.19188 0.28795
Ca1 -0.04403 -0.01430 0.01607
Ca2 0.04391 0.01309 -0.01467
Cu1 -0.01462 -0.05656 0.00213
Cu2 -0.00082 -0.00062 -0.00116
Cu3 0.01651 0.05645 -0.00093
Cu4 -0.00268 -0.00200 0.00057
Cu5 0.00234 0.02710 0.01419
Cu6 0.00120 -0.02731 -0.01578
Cu7 -0.00011 0.00005 -0.00046
Cu8 -0.00169 -0.02756 -0.01371
Cu9 -0.00114 0.02683 0.01640
Cu10 0.00298 0.00414 0.00015

strain yy -1%
b1 8×7×2 0.29309810 239.70489235 239.99799046
b2 8×7×2 0.00292618 225.99954485 226.00247103
b3 8×7×2 0.00264348 240.99791004 241.00055352
stress -1.0192 -3.7670 -1.2085 -0.2568 -0.4152 -0.2246
O1 0.00424 0.05949 0.03138
O2 -0.06321 0.05400 -0.00175
O3 0.10840 0.45116 0.21388
O4 0.12118 -0.38394 0.12575
O5 0.00213 -0.06769 -0.02558
O6 -0.08040 0.05434 0.01480
O7 -0.05435 -0.58277 -0.19363
O8 -0.06632 -0.32756 -0.17469
O9 0.04047 -0.02540 -0.01712
O10 0.06559 0.32624 0.17476
O11 -0.00845 0.00100 -0.02301
O12 -0.09702 0.21980 -0.13384
O13 0.07761 -0.28367 0.14355
O14 -0.00247 0.07060 0.02714
O15 -0.12520 0.38743 -0.12579
O16 0.08022 -0.05296 -0.01493
O17 0.00780 -0.00257 0.02211
O18 -0.04010 0.02492 0.01676
O19 0.05425 0.58270 0.19238
O20 0.07853 -0.28332 0.13951
O21 0.00627 -0.05696 -0.02665
O22 -0.05453 0.04449 0.00937
O23 -0.10813 -0.45134 -0.21418
O24 -0.10950 -0.46017 -0.21182
O25 0.06385 -0.05417 0.00072
O26 0.10952 0.46098 0.21278
O27 -0.00414 -0.06006 -0.03210
O28 -0.07773 0.28404 -0.14471
O29 0.09714 -0.22017 0.13194
O30 -0.00659 0.05736 0.02784
O31 -0.07846 0.28218 -0.13853
O32 0.05471 -0.04487 -0.00814
P1 -0.14036 0.09388 -0.27280
P2 0.08772 0.21926 0.31679
P3 0.14585 -0.10058 0.27316
P4 -0.15164 -0.06626 -0.33539
P5 -0.16048 -0.08035 -0.32902
P6 0.15111 0.06728 0.33442
P7 0.16035 0.08062 0.32664
P8 -0.08840 -0.21901 -0.31474
Ca1 0.05036 0.01732 -0.01746
Ca2 -0.04995 -0.01795 0.01916
Cu1 0.01997 0.06415 -0.00482
Cu2 -0.00162 -0.00133 -0.00097
Cu3 -0.01874 -0.06148 0.00502
Cu4 0.00393 0.00152 -0.00126
Cu5 -0.00680 -0.03383 -0.01317
Cu6 0.00390 0.03512 0.00902
Cu7 -0.00016 -0.00011 -0.00048
Cu8 0.00717 0.03333 0.01357
Cu9 -0.00382 -0.03558 -0.00828
Cu10 -0.00369 0.00087 0.00235

strain zz +1%
b1 8×7×2 0.29318499 239.70489235 239.99807735
b2 8×7×2 0.00286434 225.99954485 226.00240918
b3 8×7×2 0.00266521 240.99791004 241.00057526
stress 0.9460 1.1269 3.3639 -0.0910 -0.1929 0.0132
O1 0.02215 -0.00973 0.02038
O2 -0.17192 0.05632 0.36384
O3 0.00923 -0.10820 -0.12561
O4 -0.03438 0.05967 -0.02250
O5 -0.02735 -0.00456 -0.01350
O6 -0.17386 -0.02926 0.33480
O7 -0.00750 0.07437 0.08815
O8 0.01335 0.11339 0.19714
O9 0.16400 -0.03840 -0.28676
O10 -0.01376 -0.11297 -0.19558
O11 -0.01699 0.00552 -0.02523
O12 0.05657 -0.12161 0.11805
O13 -0.01051 0.06103 -0.03273
O14 0.02626 0.00741 0.01493
O15 0.03113 -0.05796 0.02294
O16 0.17378 0.03051 -0.33316
O17 0.01638 -0.00664 0.02398
O18 -0.16320 0.03908 0.28585
O19 0.00748 -0.07456 -0.08861
O20 -0.02008 0.05995 -0.04583
O21 -0.02918 0.00157 -0.02919
O22 -0.16239 0.05603 0.26479
O23 -0.00889 0.10816 0.12503
O24 -0.00806 0.10631 0.12378
O25 0.17265 -0.05650 -0.36481
O26 0.00801 -0.10572 -0.12283
O27 -0.02224 0.00911 -0.02114
O28 0.01014 -0.06076 0.03160
O29 -0.05796 0.12107 -0.11931
O30 0.02886 -0.00125 0.03027
O31 0.02010 -0.06066 0.04627
O32 0.16269 -0.05635 -0.26408
P1 0.20714 0.01377 -0.12736
P2 -0.20041 0.13379 0.11281
P3 -0.20294 -0.01989 0.12661
P4 0.17285 -0.08037 -0.20421
P5 0.16088 -0.07851 -0.16435
P6 -0.17312 0.08139 0.20343
P7 -0.16109 0.07863 0.16257
P8 0.20026 -0.13323 -0.11155
Ca1 -0.00933 -0.03860 -0.00763
Ca2 0.00936 0.03786 0.00950
Cu1 0.00458 -0.01658 0.00358
Cu2 -0.00100 -0.00102 -0.00217
Cu3 -0.00235 0.01771 -0.00523
Cu4 -0.00066 -0.00620 -0.00790
Cu5 0.01082 0.02550 0.03251
Cu6 -0.00888 -0.03499 -0.01107
Cu7 -0.00011 0.00001 -0.00044
Cu8 -0.01042 -0.02642 -0.03094
Cu9 0.00901 0.03444 0.01222
Cu10 0.00087 0.00835 0.00868

strain zz -1%
b1 8×7×2 0.29285991 239.70489235 239.99775226
b2 8×7×2 0.00294659 225.99954485 226.00249144
b3 8×7×2 0.00261557 240.99791004 241.00052561
stress -1.0076 -1.2040 -3.6274 0.1051 0.2078 -0.0095
O1 -0.01969 0.01172 -0.01693
O2 0.19212 -0.06245 -0.38507
O3 -0.00914 0.11371 0.12907
O4 0.03017 -0.06118 0.01712
O5 0.02670 0.00718 0.01391
O6 0.19433 0.02796 -0.34866
O7 0.00779 -0.07700 -0.09108
O8 -0.01490 -0.12186 -0.20260
O9 -0.18207 0.04371 0.29840
O10 0.01463 0.12074 0.20138
O11 0.01454 -0.00869 0.02467
O12 -0.05562 0.12820 -0.11311
O13 0.00714 -0.06277 0.02496
O14 -0.02670 -0.00471 -0.01407
O15 -0.03408 0.06445 -0.01660
O16 -0.19609 -0.02573 0.34755
O17 -0.01466 0.00752 -0.02505
O18 0.18165 -0.04472 -0.29783
O19 -0.00791 0.07533 0.09000
O20 0.01660 -0.06208 0.03578
O21 0.03013 -0.00308 0.02804
O22 0.18256 -0.06467 -0.27278
O23 0.00925 -0.11379 -0.12913
O24 0.00671 -0.11091 -0.12615
O25 -0.19129 0.06236 0.38394
O26 -0.00679 0.11143 0.12721
O27 0.01975 -0.01241 0.01616
O28 -0.00748 0.06287 -0.02582
O29 0.05653 -0.12880 0.11227
O30 -0.03052 0.00345 -0.02674
O31 -0.01652 0.06085 -0.03461
O32 -0.18252 0.06433 0.27460
P1 -0.22160 -0.02476 0.14462
P2 0.21824 -0.14245 -0.12843
P3 0.22755 0.01869 -0.14434
P4 -0.19266 0.08361 0.22536
P5 -0.17723 0.08193 0.18141
P6 0.19221 -0.08260 -0.22665
P7 0.17739 -0.08150 -0.18428
P8 -0.21899 0.14485 0.12895
Ca1 0.00942 0.04310 0.01114
Ca2 -0.00916 -0.04426 -0.00996
Cu1 -0.00293 0.02010 -0.00227
Cu2 -0.00136 -0.00091 0.00002
Cu3 0.00366 -0.01873 0.00560
Cu4 0.00323 0.00581 0.00729
Cu5 -0.01366 -0.02569 -0.03536
Cu6 0.01236 0.03746 0.00717
Cu7 -0.00016 -0.00006 -0.00050
Cu8 0.01429 0.02572 0.03464
Cu9 -0.01235 -0.03785 -0.00697
Cu10 -0.00289 -0.00343 -0.00627

strain yz +2%
b1 8×7×2 0.29279478 239.70489235 239.99768713
b2 8×7×2 0.00288624 225.99954485 226.00243109
b3 8×7×2 0.00261898 240.99791004 241.00052902
stress 0.4604 0.3895 -0.2597 2.5971 0.0886 0.6607
O1 -0.00934 -0.01725 -0.05936
O2 -0.01722 0.08891 0.09522
O3 -0.14861 -0.40658 -0.31417
O4 0.10348 -0.26982 0.22522
O5 0.00084 0.02411 0.03496
O6 0.01086 0.08034 -0.05475
O7 0.06065 0.35925 0.25244
O8 0.16361 0.37626 0.32162
O9 0.05382 -0.04821 -0.06589
O10 -0.16450 -0.37582 -0.32069
O11 -0.00143 0.01121 0.01743
O12 -0.19692 0.33372 -0.37307
O13 0.09764 -0.32230 0.26674
O14 -0.00112 -0.02223 -0.03487
O15 -0.10682 0.27456 -0.22551
O16 -0.01372 -0.07787 0.05695
O17 0.00168 -0.01259 -0.01826
O18 -0.05442 0.04784 0.06705
O19 -0.06083 -0.35943 -0.25222
O20 0.10580 -0.31516 0.25669
O21 -0.00169 0.01822 0.04442
O22 -0.03090 0.06322 0.10120
O23 0.14849 0.40614 0.31378
O24 0.14708 0.40786 0.30503
O25 0.01812 -0.08912 -0.09648
O26 -0.14712 -0.40724 -0.30377
O27 0.00934 0.01641 0.05860
O28 -0.09794 0.32256 -0.26765
O29 0.19812 -0.33308 0.37205
O30 0.00130 -0.01784 -0.04312
O31 -0.10575 0.31366 -0.25537
O32 0.03103 -0.06351 -0.09958
P1 0.02932 0.46795 0.08649
P2 0.11085 -0.58061 0.22879
P3 -0.02371 -0.47571 -0.08799
P4 0.05959 0.57782 -0.09315
P5 0.03999 0.58944 -0.08962
P6 -0.05996 -0.57664 0.09251
P7 -0.04008 -0.58895 0.08660
P8 -0.11192 0.58081 -0.22832
Ca1 -0.04316 0.06969 -0.04372
Ca2 0.04305 -0.07071 0.04577
Cu1 -0.00665 0.01556 -0.06447
Cu2 -0.00006 -0.00152 -0.00142
Cu3 0.00810 -0.01484 0.06389
Cu4 -0.00081 -0.00757 -0.00505
Cu5 0.01950 -0.01797 0.01256
Cu6 -0.01545 0.02993 -0.04424
Cu7 -0.00009 -0.00005 -0.00050
Cu8 -0.01862 0.01806 -0.01288
Cu9 0.01549 -0.03029 0.04450
Cu10 0.00105 0.00935 0.00563

strain yz -2%
b1 8×7×2 0.29324844 239.70489235 239.99814079
b2 8×7×2 0.00292975 225.99954485 226.00247460
b3 8×7×2 0.00266171 240.99791004 241.00057176
stress -0.5200 -0.5761 0.1311 -2.6227 -0.1336 -0.6758
O1 0.01489 0.02486 0.06625
O2 0.01862 -0.08793 -0.09971
O3 0.16045 0.44502 0.33897
O4 -0.09626 0.24832 -0.21092
O5 -0.00381 -0.02504 -0.03768
O6 -0.00993 -0.07757 0.05282
O7 -0.06311 -0.39454 -0.26938
O8 -0.17967 -0.41203 -0.34993
O9 -0.05583 0.05094 0.06715
O10 0.17988 0.41087 0.34939
O11 -0.00595 -0.01686 -0.02326
O12 0.17677 -0.30847 0.34325
O13 -0.08422 0.29292 -0.23914
O14 0.00300 0.02850 0.03889
O15 0.09248 -0.24797 0.21203
O16 0.01112 0.07850 -0.05458
O17 0.00497 0.01595 0.02245
O18 0.05687 -0.05091 -0.06862
O19 0.06312 0.39279 0.26750
O20 -0.09179 0.28643 -0.23275
O21 0.00079 -0.02398 -0.04843
O22 0.03406 -0.06620 -0.10111
O23 -0.15989 -0.44471 -0.33921
O24 -0.15988 -0.44538 -0.32811
O25 -0.01796 0.08785 0.09888
O26 0.15980 0.44586 0.32883
O27 -0.01491 -0.02535 -0.06702
O28 0.08381 -0.29277 0.23802
O29 -0.17849 0.30688 -0.34446
O30 -0.00112 0.02429 0.04951
O31 0.09184 -0.28688 0.23305
O32 -0.03385 0.06583 0.10200
P1 -0.04994 -0.48211 -0.12512
P2 -0.08964 0.58231 -0.19286
P3 0.05439 0.47768 0.12639
P4 -0.08557 -0.58103 0.05457
P5 -0.06609 -0.59191 0.05175
P6 0.08521 0.58185 -0.05595
P7 0.06614 0.59201 -0.05335
P8 0.08973 -0.57961 0.19446
Ca1 0.04643 -0.07856 0.04623
Ca2 -0.04603 0.07766 -0.04522
Cu1 0.00710 -0.01465 0.06204
Cu2 -0.00234 -0.00043 -0.00062
Cu3 -0.00560 0.01642 -0.06009
Cu4 0.00315 0.00819 0.00428
Cu5 -0.02065 0.01796 -0.01169
Cu6 0.01721 -0.02860 0.03593
Cu7 -0.00019 -0.00001 -0.00043
Cu8 0.02081 -0.01898 0.01287
Cu9 -0.01711 0.02802 -0.03484
Cu10 -0.00282 -0.00544 -0.00303

strain xz +2%
b1 8×7×2 0.29285674 239.70489235 239.99774909
b2 8×7×2 0.00291731 225.99954485 226.00246215
b3 8×7×2 0.00263865 240.99791004 241.00054869
stress 0.7236 0.7564 -0.4538 0.1004 2.2169 0.4373
O1 0.12864 -0.00750 0.11191
O2 0.31712 -0.05218 -0.43583
O3 -0.15024 -0.15941 -0.05533
O4 -0.09752 0.05890 -0.08330
O5 -0.13011 0.00413 -0.13944
O6 0.27897 -0.02009 -0.44467
O7 0.10322 0.06646 0.00558
O8 0.17128 0.18391 0.10181
O9 -0.30422 0.08774 0.43863
O10 -0.17274 -0.18473 -0.10243
O11 -0.14429 -0.01014 -0.11438
O12 0.12784 -0.15112 0.13627
O13 -0.05092 0.05011 -0.03017
O14 0.12873 -0.00157 0.13942
O15 0.09443 -0.05601 0.08469
O16 -0.28012 0.02057 0.44765
O17 0.14325 0.00933 0.11305
O18 0.30404 -0.08888 -0.43759
O19 -0.10295 -0.06761 -0.00618
O20 -0.06082 0.05137 -0.04494
O21 -0.16180 -0.00143 -0.13390
O22 0.27935 -0.06132 -0.42976
O23 0.15051 0.15925 0.05488
O24 0.14935 0.15859 0.05547
O25 -0.31610 0.05214 0.43475
O26 -0.14934 -0.15804 -0.05440
O27 -0.12878 0.00685 -0.11269
O28 0.05053 -0.04993 0.02916
O29 -0.12895 0.15138 -0.13867
O30 0.16155 0.00171 0.13518
O31 0.06083 -0.05238 0.04569
O32 -0.27928 0.06100 0.43122
P1 -0.25912 0.11302 0.46871
P2 0.25841 0.04675 -0.42991
P3 0.26732 -0.11827 -0.47176
P4 -0.29323 0.12658 0.40347
P5 -0.29815 0.11752 0.37321
P6 0.29301 -0.12552 -0.40446
P7 0.29815 -0.11721 -0.37590
P8 -0.25739 -0.04479 0.43092
Ca1 0.04374 -0.04017 -0.03763
Ca2 -0.04393 0.03887 0.03902
Cu1 -0.01050 -0.00277 -0.02173
Cu2 -0.00274 0.00053 -0.00082
Cu3 0.01271 0.00293 0.02342
Cu4 -0.00372 -0.00577 -0.01120
Cu5 0.02798 0.03656 0.05715
Cu6 -0.02512 -0.03104 -0.05216
Cu7 -0.00017 0.00002 -0.00044
Cu8 -0.02753 -0.03696 -0.05649
Cu9 0.02515 0.03049 0.05294
Cu10 0.00364 0.00810 0.01194

strain xz -2%
b1 8×7×2 0.29319686 239.70489235 239.99808921
b2 8×7×2 0.00290443 225.99954485 226.00244928
b3 8×7×2 0.00264411 240.99791004 241.00055415
stress -0.8145 -0.8198 0.3492 -0.1215 -2.1829 -0.4398
O1 -0.13841 0.01368 -0.10575
O2 -0.30092 0.04668 0.40454
O3 0.15090 0.16482 0.05691
O4 0.09722 -0.05858 0.08543
O5 0.13500 -0.00386 0.13401
O6 -0.25889 0.02159 0.41770
O7 -0.10418 -0.06794 -0.00714
O8 -0.17511 -0.19307 -0.10598
O9 0.28451 -0.08093 -0.40697
O10 0.17591 0.19326 0.10708
O11 0.15207 0.00348 0.11021
O12 -0.13283 0.16074 -0.14050
O13 0.05408 -0.05423 0.03170
O14 -0.13469 0.00664 -0.13270
O15 -0.10129 0.06062 -0.08586
O16 0.25825 -0.01873 -0.42000
O17 -0.15166 -0.00495 -0.11046
O18 -0.28399 0.08175 0.40570
O19 0.10373 0.06725 0.00618
O20 0.06336 -0.05621 0.04397
O21 0.17536 -0.00380 0.12993
O22 -0.26133 0.05405 0.40363
O23 -0.15071 -0.16477 -0.05712
O24 -0.15146 -0.16291 -0.05625
O25 0.30147 -0.04690 -0.40555
O26 0.15133 0.16347 0.05718
O27 0.13851 -0.01435 0.10500
O28 -0.05440 0.05442 -0.03271
O29 0.13340 -0.16221 0.14102
O30 -0.17586 0.00421 -0.12886
O31 -0.06328 0.05530 -0.04314
O32 0.26160 -0.05438 -0.40258
P1 0.24800 -0.12447 -0.44107
P2 -0.24379 -0.06122 0.39916
P3 -0.24618 0.11758 0.44352
P4 0.28216 -0.12487 -0.37520
P5 0.28819 -0.11437 -0.34615
P6 -0.28265 0.12583 0.37412
P7 -0.28821 0.11461 0.34423
P8 0.24183 0.06227 -0.39859
Ca1 -0.04355 0.04008 0.03904
Ca2 0.04403 -0.04065 -0.03734
Cu1 0.01001 0.00452 0.02212
Cu2 0.00042 -0.00246 -0.00128
Cu3 -0.00920 -0.00217 -0.02265
Cu4 0.00596 0.00525 0.01070
Cu5 -0.02709 -0.03715 -0.06000
Cu6 0.02513 0.03297 0.04941
Cu7 -0.00010 -0.00007 -0.00049
Cu8 0.02764 0.03659 0.06027
Cu9 -0.02501 -0.03337 -0.04880
Cu10 -0.00531 -0.00304 -0.00964

strain xy +2%
b1 8×7×2 0.29311291 239.70489235 239.99800526
b2 8×7×2 0.00294535 225.99954485 226.00249019
b3 8×7×2 0.00266878 240.99791004 241.00057883
stress 0.0447 0.3632 -0.0038 0.6581 0.4201 2.1834
O1 -0.07965 0.10591 -0.02713
O2 -0.03002 0.02188 -0.06292
O3 -0.11821 -0.22915 -0.15878
O4 0.06239 -0.28653 0.06854
O5 0.09137 -0.12934 0.01689
O6 -0.06889 0.07207 -0.05142
O7 0.13770 0.12907 0.08986
O8 0.07546 0.13406 0.17128
O9 0.02555 0.01996 0.09180
O10 -0.07339 -0.13250 -0.17072
O11 -0.13006 -0.11684 -0.01636
O12 -0.13336 0.23435 -0.18222
O13 0.07083 -0.19640 0.07780
O14 -0.09264 0.13056 -0.01605
O15 -0.06513 0.28906 -0.06767
O16 0.06848 -0.07053 0.05203
O17 0.13031 0.11632 0.01572
O18 -0.02450 -0.02017 -0.09254
O19 -0.13816 -0.12995 -0.09093
O20 0.07616 -0.20075 0.08291
O21 0.05491 -0.12315 0.01418
O22 -0.03672 0.00810 -0.07691
O23 0.11851 0.22924 0.15812
O24 0.12172 0.23275 0.15956
O25 0.03094 -0.02168 0.06151
O26 -0.12186 -0.23240 -0.15870
O27 0.07957 -0.10669 0.02607
O28 -0.07133 0.19627 -0.07905
O29 0.13349 -0.23601 0.18149
O30 -0.05537 0.12340 -0.01324
O31 -0.07606 0.19980 -0.08216
O32 0.03695 -0.00845 0.07791
P1 0.04113 0.31739 0.15528
P2 0.12194 -0.20329 0.00315
P3 -0.03867 -0.32400 -0.15833
P4 0.06591 0.34949 0.19064
P5 0.04576 0.36743 0.17597
P6 -0.06645 -0.34843 -0.19100
P7 -0.04586 -0.36695 -0.17793
P8 -0.12369 0.20496 -0.00176
Ca1 0.08548 -0.08671 -0.06006
Ca2 -0.08525 0.08537 0.06169
Cu1 0.00455 0.00567 -0.02161
Cu2 0.00002 0.00008 0.00122
Cu3 -0.00432 -0.00486 0.02161
Cu4 0.03568 -0.01450 0.00564
Cu5 -0.04435 -0.00184 0.04027
Cu6 0.03799 0.00911 -0.04252
Cu7 -0.00004 0.00005 -0.00032
Cu8 0.04494 0.00144 -0.03985
Cu9 -0.03789 -0.00960 0.04348
Cu10 -0.03589 0.01691 -0.00445

strain xy -2%
b1 8×7×2 0.29292055 239.70489235 239.99781290
b2 8×7×2 0.00286900 225.99954485 226.00241384
b3 8×7×2 0.00261309 240.99791004 241.00052313
stress -0.1730 -0.4923 -0.0502 -0.6780 -0.4570 -2.1857
O1 0.08274 -0.10246 0.03001
O2 0.01508 -0.00878 0.06558
O3 0.11094 0.23804 0.17149
O4 -0.04980 0.29505 -0.06134
O5 -0.09443 0.12792 -0.01569
O6 0.05391 -0.05984 0.05522
O7 -0.14114 -0.13114 -0.09474
O8 -0.06527 -0.13270 -0.18170
O9 -0.01295 -0.03233 -0.09534
O10 0.06235 0.13038 0.18153
O11 0.12797 0.11368 0.01631
O12 0.12940 -0.23501 0.17055
O13 -0.06318 0.20384 -0.06555
O14 0.09473 -0.12369 0.01629
O15 0.04553 -0.29248 0.06137
O16 -0.05520 0.06180 -0.05562
O17 -0.12900 -0.11547 -0.01731
O18 0.01233 0.03224 0.09573
O19 0.14147 0.13022 0.09424
O20 -0.06937 0.20661 -0.07347
O21 -0.05566 0.12024 -0.01464
O22 0.02264 0.00462 0.08176
O23 -0.11082 -0.23825 -0.17146
O24 -0.11678 -0.24117 -0.17094
O25 -0.01443 0.00830 -0.06626
O26 0.11680 0.24195 0.17208
O27 -0.08267 0.10195 -0.03046
O28 0.06301 -0.20331 0.06483
O29 -0.12997 0.23546 -0.17171
O30 0.05540 -0.11979 0.01607
O31 0.06935 -0.20758 0.07428
O32 -0.02253 -0.00491 -0.08028
P1 -0.04207 -0.32472 -0.16973
P2 -0.12298 0.20044 0.00651
P3 0.04959 0.31908 0.17247
P4 -0.06922 -0.36034 -0.20204
P5 -0.04892 -0.37677 -0.18788
P6 0.06900 0.36132 0.20028
P7 0.04897 0.37679 0.18523
P8 0.12376 -0.19908 -0.00620
Ca1 -0.08076 0.08510 0.05724
Ca2 0.08079 -0.08567 -0.05577
Cu1 -0.00800 0.00011 0.02063
Cu2 -0.00256 -0.00215 -0.00331
Cu3 0.01088 0.00156 -0.01920
Cu4 -0.03263 0.01606 -0.00534
Cu5 0.05012 -0.00079 -0.04051
Cu6 -0.04215 -0.00548 0.03696
Cu7 -0.00024 -0.00011 -0.00062
Cu8 -0.04966 0.00022 0.04101
Cu9 0.04220 0.00503 -0.03656
Cu10 0.03338 -0.01394 0.00598
```

A change of one cycle is a polarisation of one electron's charge times that vector over the volume. For the strain zz the phases change by 0.00033, -0.00008, 0.00005 over 2%. Multiplying by the unstrained vectors, dividing by 581.27 Å³ and by the strain, and taking 1 e/Å² as 16.022 C/m² gives 0.002, -0.001, 0.002 C/m² along x, y and z. Here and below a 3×6 matrix has the polarisation along x, y and z as rows and the strains xx, yy, zz, yz, xz and xy as columns. With the atoms held, and averaged over the symmetry, the piezoelectric tensor e in C/m² is:

```
-0.001  -0.001   0.002  -0.001  -0.001   0.001
 0.000   0.000  -0.001   0.000   0.000   0.000
-0.001   0.000   0.002  -0.001   0.000   0.001
```

Real atoms don't stay put. The strain's forces on them, Λ, shift them by Φ⁻¹Λ, where Φ is the force constants, and the Born charges turn those shifts into a polarisation. The shifts, in Å for a strain of 1, are the following for one atom of each site, along x, y and z:

| Site | xx | yy | zz | yz | xz | xy |
| --- | --- | --- | --- | --- | --- | --- |
| O1 | 2.34 0.31 -1.35 | 0.85 -1.62 -1.03 | 0.23 -2.19 0.86 | -0.65 0.47 -0.34 | 1.24 -1.13 0.06 | 0.14 0.27 0.02 |
| O2 | 1.37 -0.33 0.41 | 0.91 -1.97 -0.44 | -0.31 -1.83 0.48 | -0.70 1.37 -0.56 | 1.87 -0.58 -0.70 | 0.15 0.09 -0.30 |
| O3 | 1.19 -0.73 0.24 | 1.54 -4.17 0.06 | 0.99 -1.93 -1.32 | -0.67 0.18 -0.84 | 0.61 -1.03 -0.20 | 0.13 -0.45 -0.07 |
| O4 | -1.32 -0.09 0.30 | -1.23 0.65 0.22 | -0.65 -0.10 0.82 | 0.35 -0.54 0.02 | -0.16 -0.46 -0.76 | 0.18 -0.55 -0.52 |
| O5 | -1.74 -0.47 1.28 | -0.35 0.02 1.13 | 0.22 0.21 -0.51 | 0.03 0.69 0.47 | 0.08 0.04 -0.82 | 0.19 -0.65 -0.13 |
| O6 | 0.77 -0.49 0.18 | 0.81 -0.54 -0.12 | -0.95 -1.06 0.75 | 0.06 0.32 -0.43 | 0.36 0.09 -0.41 | -0.26 0.18 -0.12 |
| O7 | -0.29 -0.15 0.34 | -0.76 2.28 -1.18 | -0.11 -1.53 1.70 | -0.81 1.60 1.09 | 2.62 -1.11 -0.21 | 1.48 0.08 0.06 |
| O8 | -0.63 0.24 0.35 | -0.86 1.47 0.34 | -0.45 0.02 1.57 | 0.40 0.90 0.66 | 0.13 0.69 -0.27 | -0.20 0.39 0.08 |
| O9 | -0.61 0.15 -0.30 | -0.17 -0.57 -0.14 | 0.87 -0.73 -0.57 | -0.61 1.12 0.45 | 1.41 -0.86 0.00 | 0.85 0.21 0.04 |
| O10 | 0.64 -0.23 -0.35 | 0.91 -1.52 -0.34 | 0.45 -0.04 -1.57 | -0.41 -0.88 -0.66 | -0.10 -0.71 0.25 | 0.21 -0.38 -0.09 |
| O11 | -1.50 -0.47 1.35 | -0.04 -0.75 0.35 | 0.34 -0.60 -1.22 | -0.81 1.73 -0.31 | 1.89 -0.60 -0.96 | 0.78 -0.16 -0.23 |
| O12 | 1.15 -0.05 -0.04 | 0.66 0.59 0.23 | 0.00 -1.88 -0.31 | -1.86 1.46 0.16 | 2.06 -1.36 -0.39 | 0.16 0.22 -0.13 |
| O13 | -0.84 -0.38 0.20 | -0.38 -1.72 -0.49 | 0.83 -1.63 -0.07 | 0.02 0.26 -0.32 | 1.17 -0.87 -0.58 | 0.74 -0.56 -0.50 |
| O14 | 1.77 0.45 -1.28 | 0.41 -0.07 -1.15 | -0.22 -0.22 0.52 | -0.03 -0.69 -0.47 | -0.04 -0.08 0.81 | -0.18 0.65 0.14 |
| O15 | 1.36 0.09 -0.30 | 1.27 -0.70 -0.22 | 0.66 0.08 -0.83 | -0.36 0.56 -0.02 | 0.20 0.44 0.77 | -0.16 0.55 0.52 |
| O16 | -0.75 0.49 -0.18 | -0.75 0.48 0.11 | 0.95 1.07 -0.74 | -0.07 -0.31 0.43 | -0.32 -0.14 0.40 | 0.27 -0.19 0.11 |
| O17 | 1.50 0.46 -1.34 | 0.02 0.77 -0.36 | -0.33 0.61 1.21 | 0.81 -1.74 0.31 | -1.90 0.61 0.95 | -0.78 0.17 0.23 |
| O18 | 0.60 -0.14 0.30 | 0.17 0.59 0.14 | -0.87 0.75 0.57 | 0.61 -1.13 -0.44 | -1.42 0.87 0.00 | -0.85 -0.21 -0.04 |
| O19 | 0.29 0.15 -0.34 | 0.76 -2.28 1.19 | 0.11 1.52 -1.69 | 0.80 -1.59 -1.10 | -2.63 1.11 0.21 | -1.48 -0.08 -0.07 |
| O20 | -0.89 -0.29 0.04 | -0.49 -0.32 -0.24 | 0.69 0.01 -0.31 | 0.62 -0.90 -0.15 | -0.30 -0.03 -0.28 | 0.29 -0.51 -0.36 |
| O21 | -1.96 -0.22 1.10 | -0.49 0.50 0.63 | -0.10 0.57 -0.64 | -0.03 0.63 0.17 | 0.24 0.26 -0.48 | 0.24 -0.39 -0.06 |
| O22 | 0.94 -0.28 0.22 | 0.53 -0.58 -0.27 | -0.54 -0.45 0.03 | 0.02 0.15 -0.29 | 0.28 0.20 -0.45 | -0.25 -0.04 -0.21 |
| O23 | -1.21 0.73 -0.24 | -1.56 4.20 -0.06 | -0.99 1.93 1.32 | 0.67 -0.19 0.84 | -0.62 1.04 0.19 | -0.14 0.45 0.07 |
| O24 | -0.94 0.59 -0.03 | -1.18 2.77 -0.23 | -0.82 0.34 1.65 | 0.02 0.96 0.63 | 0.86 0.22 -0.13 | 0.29 0.38 0.03 |
| O25 | -1.38 0.33 -0.41 | -0.92 1.99 0.44 | 0.30 1.84 -0.48 | 0.70 -1.37 0.56 | -1.88 0.59 0.70 | -0.15 -0.09 0.30 |
| O26 | 0.93 -0.59 0.02 | 1.17 -2.75 0.23 | 0.82 -0.33 -1.64 | -0.02 -0.97 -0.62 | -0.88 -0.21 0.13 | -0.30 -0.38 -0.03 |
| O27 | -2.35 -0.31 1.35 | -0.86 1.64 1.03 | -0.24 2.19 -0.85 | 0.65 -0.48 0.34 | -1.25 1.14 -0.06 | -0.14 -0.28 -0.02 |
| O28 | 0.83 0.39 -0.20 | 0.36 1.74 0.49 | -0.83 1.63 0.08 | -0.02 -0.27 0.32 | -1.19 0.88 0.59 | -0.75 0.56 0.50 |
| O29 | -1.14 0.05 0.04 | -0.69 -0.59 -0.23 | -0.01 1.87 0.29 | 1.87 -1.45 -0.16 | -2.08 1.37 0.39 | -0.16 -0.22 0.13 |
| O30 | 1.95 0.22 -1.10 | 0.48 -0.49 -0.63 | 0.10 -0.56 0.65 | 0.03 -0.64 -0.17 | -0.25 -0.25 0.48 | -0.24 0.39 0.06 |
| O31 | 0.87 0.29 -0.04 | 0.48 0.33 0.24 | -0.69 0.00 0.32 | -0.62 0.89 0.15 | 0.28 0.04 0.29 | -0.29 0.51 0.36 |
| O32 | -0.95 0.27 -0.22 | -0.55 0.59 0.27 | 0.54 0.46 -0.02 | -0.02 -0.16 0.29 | -0.30 -0.19 0.46 | 0.25 0.04 0.21 |
| P1 | 0.21 -0.04 -0.33 | 0.20 -0.31 -0.25 | -0.08 -0.47 0.09 | -0.03 -0.34 -0.55 | -0.15 -0.17 0.15 | -0.08 0.10 0.04 |
| P2 | -0.06 -0.20 0.35 | -0.08 0.49 -0.43 | 0.01 -0.95 0.02 | -0.89 1.27 0.53 | 2.08 -0.99 -0.42 | 0.86 0.04 -0.07 |
| P3 | -0.19 0.04 0.33 | -0.15 0.26 0.24 | 0.08 0.46 -0.09 | 0.03 0.35 0.55 | 0.20 0.14 -0.17 | 0.09 -0.10 -0.05 |
| P4 | 0.70 -0.26 -0.24 | 0.64 -2.40 -0.44 | 0.43 -2.05 -0.29 | -0.60 0.71 -0.61 | 1.02 -0.86 -0.38 | 0.22 -0.04 -0.12 |
| P5 | 0.38 -0.16 -0.36 | 0.28 -1.02 -0.22 | 0.32 -0.46 -0.61 | 0.06 -0.42 -0.42 | -0.47 -0.03 -0.06 | -0.19 -0.01 -0.04 |
| P6 | -0.71 0.26 0.24 | -0.65 2.43 0.44 | -0.43 2.05 0.29 | 0.60 -0.72 0.61 | -1.04 0.88 0.38 | -0.22 0.04 0.12 |
| P7 | -0.39 0.15 0.36 | -0.30 1.04 0.23 | -0.33 0.47 0.62 | -0.06 0.42 0.42 | 0.46 0.04 0.06 | 0.18 0.00 0.04 |
| P8 | 0.05 0.19 -0.35 | 0.07 -0.48 0.43 | -0.01 0.95 -0.03 | 0.89 -1.27 -0.52 | -2.09 1.00 0.42 | -0.87 -0.04 0.07 |
| Ca1 | 0.21 0.68 0.58 | -0.87 0.10 0.45 | -0.18 -1.84 0.47 | -1.29 1.79 -0.58 | 2.51 -1.26 -0.73 | 1.73 -0.58 -0.70 |
| Ca2 | -0.20 -0.69 -0.58 | 0.86 -0.10 -0.45 | 0.18 1.83 -0.47 | 1.28 -1.79 0.58 | -2.53 1.26 0.73 | -1.73 0.57 0.70 |
| Cu1 | 0.69 -0.19 0.02 | 0.57 -0.97 0.02 | -0.10 0.28 0.52 | 0.52 -0.15 -0.53 | -0.26 0.70 0.03 | -0.25 0.32 0.00 |
| Cu2 | 0.01 0.01 0.01 | 0.03 -0.02 0.01 | 0.00 -0.01 -0.02 | 0.00 0.01 -0.01 | 0.02 -0.01 0.02 | 0.01 0.00 0.02 |
| Cu3 | -0.67 0.20 -0.02 | -0.55 0.94 -0.01 | 0.14 -0.33 -0.55 | -0.53 0.16 0.52 | 0.28 -0.71 -0.02 | 0.26 -0.32 0.00 |
| Cu4 | 0.42 0.16 -0.23 | 0.48 -1.15 -0.38 | 0.32 -1.22 -0.49 | -0.73 1.17 -0.34 | 1.58 -0.83 -0.51 | 0.57 0.09 -0.23 |
| Cu5 | -0.88 0.09 0.14 | -0.38 -0.54 -0.01 | -0.17 -0.32 0.27 | -0.59 0.71 0.29 | 0.44 -0.27 0.29 | -0.36 0.30 0.36 |
| Cu6 | 1.09 -0.28 -0.08 | 0.74 -0.97 -0.39 | 0.22 -1.24 -0.16 | -0.02 0.44 -0.40 | 1.03 -0.54 -0.64 | 0.67 -0.22 -0.46 |
| Cu7 | -0.01 0.00 0.00 | -0.01 0.01 0.00 | 0.00 0.01 0.00 | 0.00 0.00 0.00 | -0.01 0.00 0.00 | 0.00 0.00 0.00 |
| Cu8 | 0.87 -0.08 -0.14 | 0.37 0.55 0.01 | 0.16 0.33 -0.26 | 0.59 -0.71 -0.29 | -0.46 0.28 -0.28 | 0.36 -0.31 -0.36 |
| Cu9 | -1.10 0.28 0.08 | -0.76 0.99 0.39 | -0.22 1.25 0.16 | 0.02 -0.44 0.40 | -1.05 0.55 0.65 | -0.68 0.22 0.46 |
| Cu10 | -0.43 -0.17 0.23 | -0.49 1.17 0.38 | -0.32 1.23 0.48 | 0.73 -1.17 0.34 | -1.59 0.84 0.51 | -0.57 -0.10 0.23 |

They add this to e, in C/m²:

```
 0.000   0.000   0.000   0.001  -0.001  -0.001
 0.000   0.001  -0.002   0.000   0.001   0.000
 0.002   0.001  -0.003  -0.001   0.003   0.002
```

So the whole tensor is:

```
-0.001   0.000   0.003  -0.001  -0.002   0.000
 0.001   0.001  -0.003   0.000   0.001   0.000
 0.001   0.001  -0.002  -0.002   0.003   0.003
```

Its largest entry has a size of 0.00 ± 0.01 C/m². None of the tests changes it in these digits.

The same shifts lower the elastic constants by ΛᵀΦ⁻¹Λ/V, from a mean of 371.1 GPa for C₁₁, C₂₂ and C₃₃ with the atoms held to 167.5. At zero field, in GPa, they are:

```
180.4   63.9   71.7   21.1   32.9   21.4
 63.9  117.7   63.7   -3.6   11.6   29.9
 71.7   63.7  204.3  -30.3   23.0    7.4
 21.1   -3.6  -30.3   46.3   10.5    5.7
 32.9   11.6   23.0   10.5   38.5    8.8
 21.4   29.9    7.4    5.7    8.8   66.8
```

The response to a stress is d = e C⁻¹, in pC/N:

```
 0.00  -0.01   0.03   0.02  -0.09   0.01
 0.01   0.02  -0.04  -0.05   0.06  -0.01
 0.00   0.01  -0.04  -0.10   0.12   0.03
```

Over all directions, the largest longitudinal coefficient, the charge on two faces for a force across them, is 0.1 ± 0.1 pC/N, along (0.48, -0.34, -0.81). None of the tests changes it in these digits. The strained cells' mesh, cutoff and step weren't tested, and aren't in these error bars. In Kelvin's form, which doubles the shear constants, the lowest eigenvalue of the elastic constants is 44.0 GPa.

The log of the vibrations tells of the spins and the U.

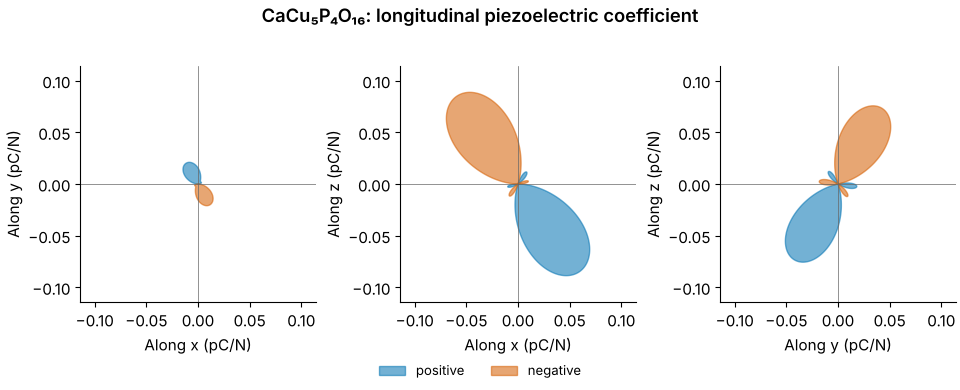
The longitudinal piezoelectric coefficient of ordering F2-2 (P1) in the three Cartesian planes. The distance from the centre is its size along that direction, and the colour its sign. A plane that looks empty has almost none.

#### Polarisation

The point group 1 is polar. No atom is more than 0.01 Å from a centrosymmetric arrangement in the same cell. The Born charges times the shifts from it, over the volume, give a polarisation of about 0.1 µC/cm², along (-0.56, 0.59, 0.59). That is a linear estimate, with no Berry phase along the path and no barrier, so it doesn't show that a field could reverse it.

#### Second harmonics

The second-harmonic coefficients weren't calculated, since third-order perturbation theory was used only without spin.

These values belong to single orderings and aren't averaged. A disordered crystal that holds each ordering and its inverse equally has no net piezoelectricity, polarisation or second harmonic.

The error bars are numerical, and rounded up. They leave out the functional's own error, which is usually the larger, and all effects of temperature.

```
Our DFT code, r²SCAN+rVV10+U with spin, the stress and forces of a strained cell: 52 atoms (P1 at rest), 8×7×2 k-points, 500 eV, 102 s (median of 12 runs) on one NVIDIA GB200 GPU
```

### Limits

All values are at 0 K, for a single domain.

## Infrared spectrum and reflectivity: polymorph F2 of CaCu5P4O16

Polymorph F2 of CaCu5P4O16 has several orderings, and each that is calculated stands for those nearest to it. At 300 K, ordering F2-1 (P-1) stands for 53% and ordering F2-2 (P1) stands for 45% of the polymorph. Orderings that stand for the other 2% weren't taken further.

### Ordering F2-1 (P-1)

#### The lines

A vibration absorbs infrared light if it moves charge. Its dipole p is the sum over the atoms of the Born charge times the mass-weighted eigenvector over the root of the mass. The modes are from r²SCAN+rVV10 with a Hubbard U of 2.56 eV on Cu and the Born charges from HSE06, both in our DFT code. A line's strength, averaged over directions, is 974.88 |p|² in km/mol of cells, with p in e/√amu. For the strongest, at 918 cm⁻¹ (Au), that is 974.88 × 4.17221 = 4067.4 km/mol, or 2033.7 for each of the cell's 2 formula units.

The log of the vibrations tells of the spins and the U.

| cm⁻¹ | µm | Symmetry | Strength (km/mol per formula unit) | Share of all (%) | Share along x, y, z (%) | Kinetic energy and motion |
| --- | --- | --- | --- | --- | --- | --- |
| 39.2 | 255.2 | Au | 0.103 | 0.0 | 17 81 2 | Cu 39%, O 35%, P 17% |
| 51.2 | 195.3 | Au | 0.204 | 0.0 | 42 20 38 | Cu 39%, O 34%, P 17% |
| 81.3 | 123.0 | Au | 2.31 | 0.0 | 33 65 1 | Cu 72%, O 19% |
| 81.8 | 122.3 | Au | 2.99 | 0.0 | 29 67 4 | Cu 65%, O 23% |
| 95.2 | 105.1 | Au | 8.09 | 0.0 | 38 62 0 | Cu 60%, O 27% |
| 106.6 | 93.8 | Au | 85.1 | 0.5 | 30 70 0 | Cu 74%, O 19% |
| 113.0 | 88.5 | Au | 4.68 | 0.0 | 2 5 94 | Cu 40%, O 31%, Ca 20% |
| 118.4 | 84.5 | Au | 12.4 | 0.1 | 26 56 18 | O 47%, Cu 39% |
| 126.9 | 78.8 | Au | 12.6 | 0.1 | 13 2 85 | Cu 59%, O 28% |
| 133.7 | 74.8 | Au | 79.5 | 0.5 | 23 9 68 | Cu 64%, O 29% |
| 140.5 | 71.2 | Au | 5.93 | 0.0 | 19 0 81 | O 56%, Cu 29% |
| 156.4 | 64.0 | Au | 0.915 | 0.0 | 69 5 25 | Cu 61%, O 23% |
| 158.4 | 63.1 | Au | 305 | 1.8 | 41 47 12 | O 67%, Cu 23% |
| 175.4 | 57.0 | Au | 6.24 | 0.0 | 62 34 4 | O 63%, Cu 28% |
| 184.4 | 54.2 | Au | 0.340 | 0.0 | 3 79 18 | O 69% |
| 201.2 | 49.7 | Au | 5.88 | 0.0 | 51 28 20 | O 46%, Cu 41% |
| 203.8 | 49.1 | Au | 125 | 0.7 | 26 71 3 | Cu 63%, O 27% |
| 210.3 | 47.6 | Au | 5.87 | 0.0 | 57 13 30 | O 44%, Cu 29%, Ca 18% |
| 213.8 | 46.8 | Au | 5.97 | 0.0 | 2 8 90 | O 63%, Cu 25% |
| 220.7 | 45.3 | Au | 29.9 | 0.2 | 52 39 9 | Cu 43%, O 25%, Ca 21% |
| 239.2 | 41.8 | Au | 20.4 | 0.1 | 3 83 13 | O 71% |
| 245.8 | 40.7 | Au | 7.13 | 0.0 | 6 37 58 | O 68%, P 23%; shifts PO₄ groups |
| 253.6 | 39.4 | Au | 17.3 | 0.1 | 27 72 2 | O 71%, Cu 24%; turns PO₄ groups |
| 255.2 | 39.2 | Au | 18.2 | 0.1 | 5 83 13 | O 67%, Cu 21% |
| 256.9 | 38.9 | Au | 292 | 1.7 | 46 52 2 | O 67%, Cu 28% |
| 264.8 | 37.8 | Au | 16.6 | 0.1 | 34 47 19 | O 59%, Cu 23% |
| 273.8 | 36.5 | Au | 10.1 | 0.1 | 11 6 84 | O 62%, Cu 23% |
| 278.6 | 35.9 | Au | 94.5 | 0.6 | 7 87 6 | O 60%, Ca 23% |
| 281.0 | 35.6 | Au | 111 | 0.7 | 16 24 59 | O 51%, Cu 31% |
| 294.0 | 34.0 | Au | 388 | 2.3 | 57 5 39 | O 48%, Cu 28%, Ca 17% |
| 313.7 | 31.9 | Au | 538 | 3.2 | 9 0 91 | O 44%, Cu 37% |
| 328.1 | 30.5 | Au | 21.4 | 0.1 | 57 9 34 | O 64%, Cu 16%; stretches Cu–O |
| 344.0 | 29.1 | Au | 80.5 | 0.5 | 62 8 29 | O 49%, Cu 25% |
| 367.2 | 27.2 | Au | 233 | 1.4 | 50 45 5 | O 65%, Cu 21%; stretches Cu–O |
| 374.1 | 26.7 | Au | 48.5 | 0.3 | 81 7 12 | O 66%, Cu 19% |
| 374.7 | 26.7 | Au | 221 | 1.3 | 56 26 17 | O 67%, Cu 19%; stretches Cu–O |
| 388.3 | 25.8 | Au | 26.6 | 0.2 | 29 46 25 | O 76% |
| 392.0 | 25.5 | Au | 23.1 | 0.1 | 8 81 12 | O 80%; bends PO₄ groups |
| 396.8 | 25.2 | Au | 56.6 | 0.3 | 79 12 9 | O 89%; bends PO₄ groups |
| 401.0 | 24.9 | Au | 14.2 | 0.1 | 65 10 26 | O 76%, Cu 16% |
| 410.2 | 24.4 | Au | 105 | 0.6 | 38 22 40 | O 57%, Cu 28%; stretches Cu–O |
| 422.4 | 23.7 | Au | 149 | 0.9 | 5 94 1 | O 81%; bends PO₄ groups |
| 442.2 | 22.6 | Au | 0.102 | 0.0 | 0 2 97 | O 86%; bends PO₄ groups |
| 494.4 | 20.2 | Au | 32.1 | 0.2 | 48 49 3 | O 88%; bends PO₄ groups |
| 506.3 | 19.8 | Au | 16.6 | 0.1 | 34 63 3 | O 89%; bends PO₄ groups |
| 514.2 | 19.4 | Au | 102 | 0.6 | 21 44 35 | O 74%, P 23%; bends PO₄ groups |
| 536.1 | 18.7 | Au | 114 | 0.7 | 12 82 5 | O 74%, P 22%; bends PO₄ groups |
| 545.1 | 18.3 | Au | 46.2 | 0.3 | 47 12 41 | O 81%, P 18%; bends PO₄ groups |
| 550.7 | 18.2 | Au | 54.6 | 0.3 | 71 2 28 | O 77%, P 21%; bends PO₄ groups |
| 559.4 | 17.9 | Au | 301 | 1.8 | 60 27 14 | O 77%, P 18%; bends PO₄ groups |
| 567.6 | 17.6 | Au | 125 | 0.7 | 27 18 55 | O 78%, P 19%; bends PO₄ groups |
| 601.9 | 16.6 | Au | 725 | 4.3 | 0 29 71 | O 80%, P 18%; bends PO₄ groups |
| 608.9 | 16.4 | Au | 24.5 | 0.1 | 45 2 53 | O 85%; bends PO₄ groups |
| 610.9 | 16.4 | Au | 52.5 | 0.3 | 47 0 53 | O 84%; bends PO₄ groups |
| 623.9 | 16.0 | Au | 90.4 | 0.5 | 63 10 28 | O 83%; bends PO₄ groups |
| 629.1 | 15.9 | Au | 496 | 2.9 | 51 49 0 | O 76%, P 20%; bends PO₄ groups |
| 649.5 | 15.4 | Au | 87.0 | 0.5 | 77 7 16 | O 78%, P 19%; bends PO₄ groups |
| 653.8 | 15.3 | Au | 48.7 | 0.3 | 79 7 14 | O 77%, P 19%; bends PO₄ groups |
| 655.5 | 15.3 | Au | 403 | 2.4 | 59 39 2 | O 83%; bends PO₄ groups |
| 917.8 | 10.9 | Au | 2034 | 12.0 | 0 45 55 | O 78%, P 22%; stretches P–O |
| 930.8 | 10.7 | Au | 21.6 | 0.1 | 1 54 45 | O 92%; stretches P–O |
| 946.3 | 10.6 | Au | 13.1 | 0.1 | 1 23 77 | O 92%; stretches P–O |
| 947.5 | 10.6 | Au | 21.6 | 0.1 | 29 0 71 | O 66%, P 34%; stretches P–O out of phase |
| 949.4 | 10.5 | Au | 365 | 2.2 | 18 2 79 | O 91%; stretches P–O |
| 959.9 | 10.4 | Au | 1440 | 8.5 | 10 4 86 | O 82%, P 18%; stretches P–O |
| 987.4 | 10.1 | Au | 77.7 | 0.5 | 65 34 1 | O 68%, P 32%; stretches P–O out of phase |
| 992.2 | 10.1 | Au | 1145 | 6.7 | 98 2 0 | O 63%, P 37%; stretches P–O out of phase |
| 1000.9 | 10.0 | Au | 1387 | 8.2 | 87 10 3 | O 64%, P 36%; stretches P–O out of phase |
| 1008.9 | 9.9 | Au | 639 | 3.8 | 86 13 1 | O 64%, P 36%; stretches P–O out of phase |
| 1012.9 | 9.9 | Au | 69.2 | 0.4 | 86 13 0 | O 64%, P 36%; stretches P–O out of phase |
| 1047.7 | 9.5 | Au | 858 | 5.1 | 3 86 11 | O 58%, P 42%; stretches P–O out of phase |
| 1086.5 | 9.2 | Au | 1246 | 7.3 | 38 15 47 | O 59%, P 40%; stretches P–O out of phase |
| 1101.6 | 9.1 | Au | 281 | 1.7 | 9 73 17 | O 59%, P 41%; stretches P–O out of phase |
| 1104.9 | 9.1 | Au | 1193 | 7.0 | 11 76 13 | O 59%, P 41%; stretches P–O out of phase |
| 1123.5 | 8.9 | Au | 269 | 1.6 | 22 78 0 | O 59%, P 41%; stretches P–O out of phase |

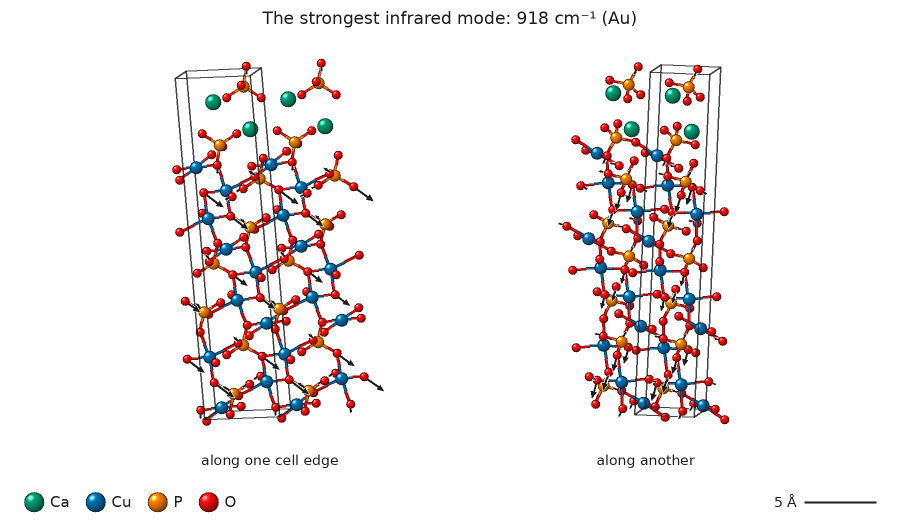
The strongest infrared mode of ordering F2-1 (P-1), at 918 cm⁻¹ (Au). Its kinetic energy and motion: O 78%, P 22%; stretches P–O. The arrows give the atoms' displacements, much enlarged and seen along two edges of the cell. Those under 15% of the largest are left out.

#### The spectrum

A line's oscillator tensor is S(αβ) = 4π(e²/4πε₀) p(α) p(β)/V, with e²/4πε₀ = 14.400 eV Å and V = 581.49 Å³, times 521.47² to put it in cm⁻². With ε∞, from the permittivity's run, in the last row:

| cm⁻¹ | S xx | yy | zz | yz | xz | xy |
| --- | --- | --- | --- | --- | --- | --- |
| 39.2 | 3 | 14 | 0 | -2 | 1 | -7 |
| 51.2 | 15 | 7 | 14 | -10 | 14 | -10 |
| 81.3 | 134 | 263 | 4 | 34 | -24 | -188 |
| 81.8 | 151 | 348 | 20 | -83 | 54 | -229 |
| 95.2 | 537 | 868 | 0 | -3 | 3 | -683 |
| 106.6 | 4361 | 10402 | 8 | 288 | -186 | -6735 |
| 113.0 | 14 | 37 | 760 | 168 | 103 | 23 |
| 118.4 | 558 | 1204 | 399 | 693 | -472 | -819 |
| 126.9 | 275 | 49 | 1868 | 303 | -717 | -116 |
| 133.7 | 3163 | 1272 | 9366 | 3452 | -5443 | -2006 |
| 140.5 | 193 | 3 | 834 | 49 | -401 | -24 |
| 156.4 | 110 | 8 | 40 | 18 | 67 | 30 |
| 158.4 | 21598 | 24976 | 6302 | -12546 | 11667 | -23226 |
| 175.4 | 666 | 370 | 47 | -131 | 176 | -496 |
| 184.4 | 1 | 47 | 11 | -22 | -4 | 8 |
| 201.2 | 526 | 290 | 206 | -244 | 329 | -391 |
| 203.8 | 5657 | 15304 | 710 | -3296 | -2004 | 9305 |
| 210.3 | 580 | 129 | 310 | -200 | 424 | -273 |
| 213.8 | 19 | 86 | 930 | 283 | -134 | -41 |
| 220.7 | 2703 | 2021 | 473 | -977 | 1131 | -2337 |
| 239.2 | 115 | 2951 | 476 | 1185 | -234 | -584 |
| 245.8 | 72 | 454 | 713 | -569 | -227 | 181 |
| 253.6 | 800 | 2156 | 53 | 339 | 206 | 1313 |
| 255.2 | 143 | 2623 | 402 | 1026 | -240 | -613 |
| 256.9 | 23233 | 26341 | 1067 | 5301 | 4979 | 24738 |
| 264.8 | 978 | 1364 | 542 | -860 | -728 | 1155 |
| 273.8 | 185 | 100 | 1461 | -383 | -520 | 136 |
| 278.6 | 1222 | 14193 | 991 | -3751 | -1101 | 4165 |
| 281.0 | 3181 | 4650 | 11506 | -7315 | 6050 | -3846 |
| 294.0 | 38285 | 3105 | 26007 | -8986 | -31554 | 10903 |
| 313.7 | 8417 | 220 | 84750 | -4321 | -26708 | 1362 |
| 328.1 | 2117 | 345 | 1248 | 656 | 1625 | 855 |
| 344.0 | 8672 | 1184 | 4113 | 2207 | 5972 | 3205 |
| 367.2 | 20079 | 18362 | 1976 | 6024 | 6299 | 19201 |
| 374.1 | 6799 | 618 | 1000 | -786 | 2608 | -2050 |
| 374.7 | 21587 | 10142 | 6602 | 8183 | 11938 | 14797 |
| 388.3 | 1341 | 2134 | 1141 | -1561 | 1237 | -1692 |
| 392.0 | 309 | 3238 | 466 | 1229 | 379 | 1000 |
| 396.8 | 7785 | 1154 | 889 | 1013 | 2631 | 2998 |
| 401.0 | 1589 | 240 | 629 | -388 | 1000 | -617 |
| 410.2 | 6973 | 3991 | 7340 | -5412 | 7154 | -5275 |
| 422.4 | 1389 | 24266 | 260 | 2513 | 601 | 5806 |
| 442.2 | 0 | 0 | 17 | 3 | 1 | 0 |
| 494.4 | 2674 | 2727 | 178 | -696 | -689 | 2700 |
| 506.3 | 974 | 1833 | 80 | -383 | -279 | 1336 |
| 514.2 | 3731 | 7806 | 6118 | -6911 | -4778 | 5397 |
| 536.1 | 2407 | 16245 | 1080 | -4190 | -1613 | 6252 |
| 545.1 | 3736 | 975 | 3300 | 1794 | -3512 | -1909 |
| 550.7 | 6707 | 156 | 2615 | -638 | -4188 | 1023 |
| 559.4 | 31252 | 13910 | 7090 | 9931 | 14885 | 20850 |
| 567.6 | 5838 | 3834 | 12054 | 6799 | 8389 | 4731 |
| 601.9 | 156 | 35935 | 89703 | 56776 | -3736 | -2365 |
| 608.9 | 1902 | 102 | 2251 | 479 | 2069 | 441 |
| 610.9 | 4246 | 1 | 4865 | 73 | 4545 | 68 |
| 623.9 | 9830 | 1535 | 4328 | -2577 | 6523 | -3884 |
| 629.1 | 44015 | 42040 | 9 | 607 | -621 | -43016 |
| 649.5 | 11574 | 1130 | 2399 | 1646 | -5269 | -3616 |
| 653.8 | 6721 | 561 | 1172 | 811 | -2807 | -1942 |
| 655.5 | 41545 | 27173 | 1305 | -5954 | 7362 | -33599 |
| 917.8 | 652 | 158234 | 194169 | -175283 | -11255 | 10160 |
| 930.8 | 42 | 2034 | 1672 | -1844 | 266 | -293 |
| 946.3 | 13 | 518 | 1740 | -949 | 152 | -83 |
| 947.5 | 1100 | 2 | 2641 | -74 | -1705 | 48 |
| 949.4 | 11630 | 1522 | 50212 | -8742 | -24165 | 4207 |
| 959.9 | 23938 | 10448 | 215567 | -47458 | -71836 | 15815 |
| 987.4 | 8753 | 4603 | 129 | -771 | -1063 | 6348 |
| 992.2 | 194456 | 3694 | 637 | 1535 | -11133 | -26803 |
| 1000.9 | 208925 | 24323 | 7488 | -13495 | 39552 | -71286 |
| 1008.9 | 95758 | 14292 | 802 | -3386 | -8764 | 36994 |
| 1012.9 | 10374 | 1617 | 20 | -179 | -453 | 4095 |
| 1047.7 | 4144 | 128474 | 16356 | 45840 | -8233 | -23073 |
| 1086.5 | 82377 | 32568 | 101425 | 57474 | 91406 | 51797 |
| 1101.6 | 4639 | 35865 | 8329 | 17283 | 6216 | 12898 |
| 1104.9 | 21759 | 158370 | 26914 | 65287 | 24199 | 58702 |
| 1123.5 | 10326 | 36359 | 3 | -313 | -167 | 19377 |
| ε∞ | 3.263 | 3.174 | 3.098 | 0.051 | 0.136 | 0.135 |

Each line is a damped oscillator, which adds S/(ω₀² − ω² − iγω) to ε∞. A harmonic calculation gives no γ, so for drawing and tabulating the curves it is set to 3 cm⁻¹ plus 2% of ω₀, which is a setting and not a result. The peaks' heights rest on that, and their areas don't. With the complex index N = √ε, the reflectivity at normal incidence is |(N − 1)/(N + 1)|² and the absorption coefficient is 4πω Im N, with ω in cm⁻¹. Where a line is strong enough for its longitudinal frequency to lie well above it compared with the damping, the real part of the permittivity along its polarisation is negative over much of the range between the two, so light of that polarisation is strongly reflected there (a reststrahlen band), with a peak reflectivity that depends on the assumed damping. The permittivity has off-diagonal entries, which mix the polarisations, so these curves from its diagonal are approximate.

| cm⁻¹ | ε xx (real, imaginary) | ε yy (real, imaginary) | ε zz (real, imaginary) | Reflectivity along x, y, z (%) | Mean absorption (cm⁻¹) |
| --- | --- | --- | --- | --- | --- |
| 15 | 7.81, 0.01 | 8.21, 0.02 | 6.84, 0.01 | 22.4 23.3 20.0 | 0.416 |
| 30 | 7.91, 0.03 | 8.36, 0.04 | 6.90, 0.02 | 22.6 23.6 20.1 | 1.88 |
| 45 | 8.07, 0.05 | 8.58, 0.08 | 7.01, 0.03 | 23.0 24.1 20.4 | 5.43 |
| 60 | 8.33, 0.08 | 9.06, 0.12 | 7.14, 0.05 | 23.6 25.1 20.7 | 10.8 |
| 75 | 8.97, 0.21 | 10.19, 0.39 | 7.41, 0.08 | 24.9 27.4 21.4 | 34.8 |
| 90 | 9.74, 0.55 | 11.44, 1.00 | 7.81, 0.13 | 26.5 29.7 22.4 | 97.1 |
| 105 | 12.12, 5.99 | 16.87, 13.99 | 8.83, 0.37 | 33.9 44.5 24.7 | 1094 |
| 120 | 7.79, 1.35 | 4.74, 2.36 | 9.73, 1.58 | 22.8 16.8 26.9 | 513 |
| 135 | 7.50, 4.05 | 7.64, 2.10 | 1.99, 10.84 | 25.4 23.1 40.4 | 1819 |
| 150 | 13.18, 2.92 | 14.03, 3.28 | 5.92, 1.32 | 33.0 34.3 18.1 | 694 |
| 165 | -1.60, 4.18 | -3.07, 4.81 | 2.82, 1.36 | 39.1 49.0 9.0 | 2924 |
| 180 | 4.10, 0.86 | 4.02, 0.99 | 5.11, 0.31 | 12.1 12.0 15.0 | 395 |
| 195 | 6.97, 0.99 | 8.28, 1.90 | 6.21, 0.32 | 20.6 24.2 18.3 | 473 |
| 210 | 4.97, 1.84 | 1.36, 3.18 | 6.59, 0.84 | 16.3 17.9 19.5 | 1401 |
| 225 | 5.77, 1.20 | 4.63, 1.34 | 6.71, 0.45 | 17.6 14.5 19.7 | 607 |
| 240 | 8.47, 1.05 | 7.27, 2.79 | 7.84, 0.73 | 24.1 23.1 22.6 | 822 |
| 255 | 11.11, 10.05 | 9.40, 13.22 | 8.94, 1.28 | 37.7 41.3 25.2 | 3686 |
| 270 | 5.23, 2.12 | 2.67, 3.13 | 11.15, 1.95 | 17.5 16.3 29.5 | 1805 |
| 285 | 9.10, 4.20 | -1.18, 3.53 | 10.34, 5.50 | 28.1 35.4 31.4 | 3668 |
| 300 | -1.76, 5.82 | 1.09, 1.01 | 7.72, 6.87 | 41.3 4.5 30.7 | 4482 |
| 315 | 1.71, 3.69 | 2.80, 0.47 | -5.53, 27.47 | 19.7 6.7 62.5 | 7020 |
| 330 | 3.65, 1.61 | 3.85, 0.47 | -4.16, 2.91 | 12.1 10.7 63.6 | 3704 |
| 345 | 4.42, 3.26 | 4.83, 0.85 | -0.60, 2.04 | 18.6 14.5 28.3 | 3026 |
| 360 | 7.47, 3.12 | 6.97, 2.20 | 1.50, 0.93 | 24.0 21.7 4.0 | 2015 |
| 375 | 0.65, 9.14 | 2.09, 4.52 | 1.51, 2.45 | 39.3 22.8 13.4 | 6432 |
| 390 | 1.35, 2.38 | 3.00, 2.07 | 1.96, 0.98 | 13.3 12.0 5.1 | 2844 |
| 405 | 1.43, 2.08 | 4.01, 1.48 | 2.75, 1.28 | 11.3 12.9 8.5 | 2509 |
| 420 | 1.45, 0.99 | 4.28, 4.71 | 1.91, 0.62 | 4.2 22.9 3.6 | 2875 |
| 435 | 2.33, 0.35 | 1.28, 1.05 | 2.66, 0.23 | 4.6 4.6 5.8 | 1132 |
| 450 | 3.04, 0.23 | 2.62, 0.37 | 3.14, 0.16 | 7.4 5.8 7.8 | 424 |
| 465 | 3.58, 0.21 | 3.35, 0.26 | 3.53, 0.15 | 9.5 8.7 9.4 | 324 |
| 480 | 4.10, 0.27 | 3.98, 0.31 | 3.91, 0.17 | 11.5 11.1 10.8 | 379 |
| 495 | 4.41, 0.70 | 4.42, 0.82 | 4.34, 0.28 | 12.9 13.1 12.4 | 887 |
| 510 | 4.74, 0.82 | 4.76, 1.39 | 4.83, 0.85 | 14.1 15.0 14.5 | 1490 |
| 525 | 5.02, 0.68 | 4.68, 1.20 | 4.55, 0.59 | 14.9 14.4 13.3 | 1236 |
| 540 | 5.95, 1.51 | 3.60, 2.23 | 5.34, 0.95 | 18.4 13.9 16.1 | 2434 |
| 555 | 5.71, 4.03 | 4.49, 1.94 | 5.60, 1.75 | 22.6 15.3 17.8 | 3755 |
| 570 | 2.24, 2.23 | 3.43, 1.43 | 4.69, 2.29 | 11.7 11.0 16.6 | 3750 |
| 585 | 3.72, 0.80 | 4.87, 1.12 | 6.58, 2.08 | 10.7 14.9 20.7 | 2102 |
| 600 | 5.11, 1.00 | 5.17, 4.24 | 5.89, 9.80 | 15.5 22.4 35.7 | 6928 |
| 615 | 6.13, 2.35 | 3.67, 2.28 | -1.08, 3.32 | 20.1 14.2 34.3 | 6568 |
| 630 | 3.57, 5.82 | 2.32, 4.92 | 0.59, 1.17 | 26.4 24.1 8.4 | 8242 |
| 645 | 3.78, 3.71 | 2.19, 2.09 | 1.77, 0.72 | 19.3 11.0 3.5 | 4823 |
| 660 | -0.43, 4.18 | 0.67, 2.41 | 1.98, 0.51 | 30.9 16.3 3.5 | 7356 |
| 675 | 0.72, 0.97 | 1.43, 0.61 | 2.47, 0.24 | 5.9 2.2 5.1 | 2325 |
| 690 | 1.77, 0.43 | 2.12, 0.30 | 2.84, 0.17 | 2.6 3.7 6.5 | 905 |
| 705 | 2.36, 0.26 | 2.55, 0.19 | 3.12, 0.14 | 4.6 5.4 7.7 | 552 |
| 720 | 2.76, 0.19 | 2.86, 0.15 | 3.36, 0.13 | 6.2 6.6 8.6 | 414 |
| 735 | 3.06, 0.16 | 3.10, 0.13 | 3.57, 0.12 | 7.5 7.6 9.5 | 351 |
| 750 | 3.32, 0.14 | 3.31, 0.12 | 3.78, 0.13 | 8.5 8.5 10.3 | 323 |
| 765 | 3.54, 0.13 | 3.51, 0.12 | 3.99, 0.13 | 9.4 9.2 11.1 | 316 |
| 780 | 3.74, 0.13 | 3.70, 0.12 | 4.21, 0.15 | 10.2 10.0 11.9 | 327 |
| 795 | 3.94, 0.13 | 3.89, 0.13 | 4.44, 0.17 | 10.9 10.7 12.7 | 353 |
| 810 | 4.15, 0.14 | 4.10, 0.15 | 4.72, 0.20 | 11.7 11.5 13.7 | 397 |
| 825 | 4.36, 0.15 | 4.34, 0.18 | 5.04, 0.25 | 12.4 12.4 14.8 | 466 |
| 840 | 4.59, 0.17 | 4.62, 0.23 | 5.45, 0.33 | 13.2 13.4 16.1 | 574 |
| 855 | 4.85, 0.20 | 4.99, 0.31 | 5.98, 0.46 | 14.1 14.6 17.7 | 750 |
| 870 | 5.15, 0.24 | 5.50, 0.48 | 6.74, 0.71 | 15.1 16.3 19.9 | 1067 |
| 885 | 5.52, 0.31 | 6.31, 0.89 | 7.93, 1.29 | 16.3 18.8 23.0 | 1744 |
| 900 | 5.99, 0.41 | 7.67, 2.30 | 9.93, 3.16 | 17.7 23.3 28.3 | 3731 |
| 915 | 6.60, 0.61 | 6.22, 7.79 | 8.73, 10.22 | 19.5 31.7 36.9 | 11587 |
| 930 | 7.46, 0.97 | 0.52, 3.82 | 2.82, 6.28 | 21.8 24.3 28.3 | 11269 |
| 945 | 8.60, 2.00 | 2.03, 1.60 | 5.68, 7.34 | 25.0 8.2 30.5 | 8733 |
| 960 | 9.19, 3.42 | 2.88, 1.37 | -0.37, 12.14 | 27.4 9.2 46.1 | 13869 |
| 975 | 11.52, 5.34 | 3.61, 1.08 | -3.95, 4.41 | 32.6 10.8 55.4 | 13362 |
| 990 | 10.94, 14.96 | 4.36, 1.67 | -1.61, 1.92 | 43.6 14.3 44.7 | 15660 |
| 1005 | -2.73, 16.09 | 3.98, 2.35 | -0.41, 1.31 | 53.7 15.1 26.2 | 19349 |
| 1020 | -5.92, 6.33 | 4.29, 1.83 | 0.57, 0.87 | 61.0 14.5 6.4 | 15466 |
| 1035 | -2.94, 2.60 | 5.67, 3.08 | 1.48, 0.94 | 55.6 20.4 4.0 | 12347 |
| 1050 | -0.95, 1.71 | 2.85, 5.62 | 1.80, 1.35 | 35.2 26.1 6.6 | 13173 |
| 1065 | 0.58, 1.63 | 2.35, 2.78 | 2.52, 1.48 | 11.9 14.6 8.6 | 8968 |
| 1080 | 1.39, 3.14 | 4.10, 3.25 | 2.92, 3.48 | 17.6 18.1 17.9 | 12056 |
| 1095 | -0.68, 3.10 | 4.17, 5.96 | -0.06, 3.55 | 30.3 26.7 26.6 | 18249 |
| 1110 | -0.87, 1.88 | -1.16, 6.88 | -0.73, 1.98 | 32.9 40.1 30.3 | 20563 |
| 1125 | -0.49, 1.10 | -2.05, 3.42 | -0.20, 0.79 | 29.7 43.4 23.9 | 15886 |
| 1140 | -0.04, 0.56 | -1.33, 1.43 | 0.37, 0.42 | 20.9 45.2 6.7 | 10188 |
| 1155 | 0.42, 0.34 | -0.40, 0.72 | 0.75, 0.27 | 5.3 33.2 1.1 | 5695 |
| 1170 | 0.75, 0.24 | 0.21, 0.44 | 1.02, 0.19 | 0.9 11.6 0.2 | 2942 |
| 1185 | 1.01, 0.18 | 0.63, 0.30 | 1.22, 0.14 | 0.2 2.1 0.4 | 1682 |
| 1200 | 1.21, 0.14 | 0.93, 0.22 | 1.39, 0.11 | 0.3 0.4 0.7 | 1142 |
| 1215 | 1.38, 0.12 | 1.17, 0.17 | 1.52, 0.09 | 0.7 0.3 1.1 | 850 |
| 1230 | 1.52, 0.10 | 1.35, 0.14 | 1.63, 0.08 | 1.1 0.7 1.5 | 668 |
| 1245 | 1.64, 0.09 | 1.51, 0.11 | 1.73, 0.07 | 1.5 1.1 1.9 | 545 |
| 1260 | 1.74, 0.07 | 1.63, 0.09 | 1.81, 0.06 | 1.9 1.5 2.2 | 456 |
| 1275 | 1.83, 0.06 | 1.74, 0.08 | 1.89, 0.05 | 2.3 1.9 2.5 | 390 |
| 1290 | 1.91, 0.06 | 1.84, 0.07 | 1.95, 0.05 | 2.6 2.3 2.7 | 338 |
| 1305 | 1.98, 0.05 | 1.92, 0.06 | 2.01, 0.04 | 2.9 2.6 3.0 | 298 |
| 1320 | 2.05, 0.05 | 1.99, 0.05 | 2.06, 0.04 | 3.2 2.9 3.2 | 264 |
| 1335 | 2.11, 0.04 | 2.05, 0.05 | 2.11, 0.03 | 3.4 3.2 3.4 | 237 |
| 1350 | 2.16, 0.04 | 2.11, 0.04 | 2.16, 0.03 | 3.6 3.4 3.6 | 214 |
| 1365 | 2.21, 0.03 | 2.16, 0.04 | 2.20, 0.03 | 3.8 3.6 3.8 | 195 |

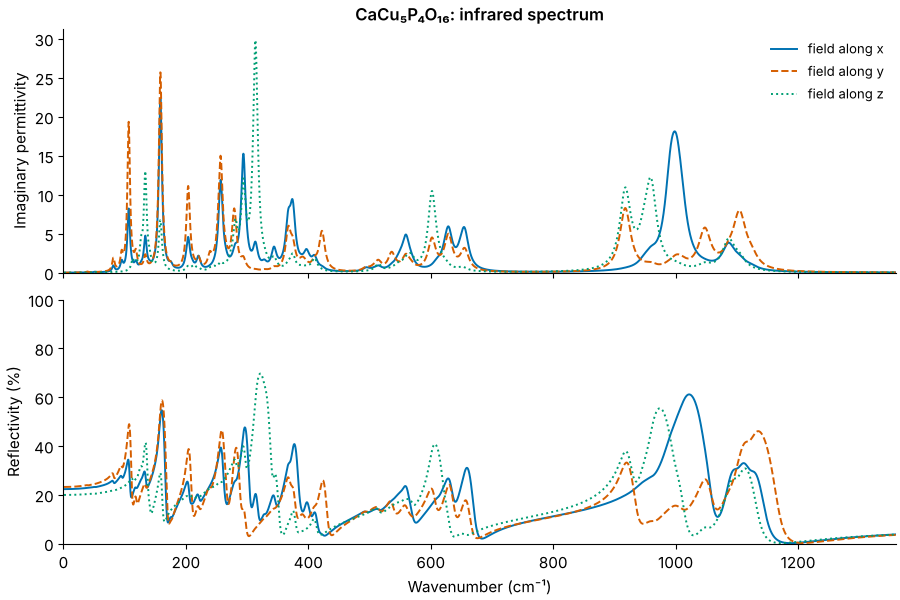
The imaginary permittivity (top) and the reflectivity at normal incidence (bottom) of ordering F2-1 (P-1), for light polarised along each Cartesian axis. Each line has an assumed width of 3 cm⁻¹ plus 2% of its frequency.

Without damping, the widest bands of negative permittivity are 1013–1046 cm⁻¹ along x; 1124–1167 cm⁻¹ along y; 960–998 cm⁻¹ along z.

#### Error bars

The whole strength is 16968 ± 1 km/mol per formula unit. Worked out again, it changes by 0.9 with the field's response from the other k-mesh.

The error bars are numerical, and rounded up. They leave out the functional's own error, which is usually the larger, and all effects of temperature.

### Ordering F2-2 (P1)

#### The lines

A vibration absorbs infrared light if it moves charge. Its dipole p is the sum over the atoms of the Born charge times the mass-weighted eigenvector over the root of the mass. The modes are from r²SCAN+rVV10 with a Hubbard U of 2.56 eV on Cu and the Born charges from HSE06, both in our DFT code. A line's strength, averaged over directions, is 974.88 |p|² in km/mol of cells, with p in e/√amu. For the strongest, at 927 cm⁻¹ (A), that is 974.88 × 4.42232 = 4311.2 km/mol, or 2155.6 for each of the cell's 2 formula units.

The log of the vibrations tells of the spins and the U.

| cm⁻¹ | µm | Symmetry | Strength (km/mol per formula unit) | Share of all (%) | Share along x, y, z (%) | Kinetic energy and motion |
| --- | --- | --- | --- | --- | --- | --- |
| 32.7 | 305.9 | A | 0.799 | 0.0 | 34 66 0 | Cu 47%, O 36%, P 18% |
| 33.6 | 298.0 | A | 0.0008 | 0.0 | 16 45 39 | Cu 38%, O 34%, P 16% |
| 46.6 | 214.4 | A | 0.846 | 0.0 | 4 32 64 | Cu 49%, O 34%, P 16% |
| 50.3 | 198.7 | A | 0.0001 | 0.0 | 49 33 18 | Cu 41%, O 34%, P 16% |
| 59.3 | 168.6 | A | 0.799 | 0.0 | 48 52 0 | Cu 44%, O 33%, P 15% |
| 78.4 | 127.5 | A | 0.351 | 0.0 | 3 96 0 | Cu 58%, O 28% |
| 83.0 | 120.4 | A | 0.0005 | 0.0 | 5 30 66 | Cu 70%, O 20% |
| 84.3 | 118.6 | A | 0.0041 | 0.0 | 37 36 27 | Cu 68%, O 22% |
| 84.8 | 118.0 | A | 1.24 | 0.0 | 4 14 82 | Cu 63%, O 25% |
| 91.1 | 109.8 | A | 0.290 | 0.0 | 10 62 28 | Cu 68%, O 23% |
| 92.8 | 107.7 | A | 0.0004 | 0.0 | 65 3 32 | Cu 63%, O 26% |
| 104.9 | 95.3 | A | 28.9 | 0.2 | 34 65 1 | Cu 68%, O 22% |
| 106.9 | 93.6 | A | 0.182 | 0.0 | 38 58 4 | Cu 67%, O 22% |
| 111.8 | 89.4 | A | 45.5 | 0.3 | 19 81 0 | Cu 73%, O 20% |
| 116.0 | 86.2 | A | 0.0071 | 0.0 | 4 53 43 | Cu 44%, O 28%, Ca 17% |
| 119.3 | 83.8 | A | 14.9 | 0.1 | 49 48 4 | Cu 60%, O 26% |
| 125.2 | 79.9 | A | 0.0047 | 0.0 | 12 52 36 | Cu 53%, O 33% |
| 130.3 | 76.7 | A | 0.221 | 0.0 | 75 1 24 | Cu 54%, O 27% |
| 131.6 | 76.0 | A | 81.3 | 0.5 | 24 7 69 | Cu 72%, O 23% |
| 132.7 | 75.3 | A | 0.541 | 0.0 | 32 10 57 | O 46%, Cu 33% |
| 138.2 | 72.4 | A | 0.0455 | 0.0 | 35 13 53 | O 48%, Cu 36% |
| 141.8 | 70.5 | A | 0.0085 | 0.0 | 56 6 38 | O 54%, Cu 32% |
| 143.8 | 69.5 | A | 24.2 | 0.1 | 85 8 7 | O 43%, Cu 34% |
| 152.2 | 65.7 | A | 16.0 | 0.1 | 12 80 8 | Cu 45%, O 27%, Ca 21% |
| 157.6 | 63.4 | A | 0.0380 | 0.0 | 29 68 3 | Cu 50%, O 35% |
| 159.7 | 62.6 | A | 4.17 | 0.0 | 60 40 0 | O 47%, Cu 42% |
| 164.4 | 60.8 | A | 0.0304 | 0.0 | 14 69 17 | Cu 38%, O 33%, Ca 20% |
| 166.1 | 60.2 | A | 227 | 1.3 | 37 46 17 | O 63%, Cu 32% |
| 174.5 | 57.3 | A | 0.0369 | 0.0 | 32 42 26 | O 59%, Cu 24% |
| 178.2 | 56.1 | A | 4.77 | 0.0 | 38 24 39 | O 54%, Cu 36% |
| 178.8 | 55.9 | A | 0.0466 | 0.0 | 43 25 32 | O 50%, Cu 35% |
| 186.8 | 53.5 | A | 39.6 | 0.2 | 10 82 8 | O 48%, Cu 34% |
| 193.0 | 51.8 | A | 0.0065 | 0.0 | 45 9 46 | O 71%, Cu 24%; turns PO₄ groups |
| 194.9 | 51.3 | A | 21.7 | 0.1 | 70 20 10 | O 72%, Cu 21%; turns PO₄ groups |
| 195.1 | 51.3 | A | 0.0891 | 0.0 | 46 50 3 | O 60%, Cu 16% |
| 201.3 | 49.7 | A | 0.0433 | 0.0 | 13 61 25 | Cu 45%, O 44% |
| 201.8 | 49.6 | A | 7.84 | 0.0 | 7 57 36 | Cu 56%, O 34% |
| 211.0 | 47.4 | A | 19.6 | 0.1 | 0 92 7 | Cu 53%, O 36% |
| 212.2 | 47.1 | A | 3.27 | 0.0 | 9 87 4 | O 53%, Cu 30% |
| 214.8 | 46.5 | A | 32.7 | 0.2 | 89 11 0 | O 54%, Cu 34% |
| 219.4 | 45.6 | A | 0.0063 | 0.0 | 64 31 5 | O 42%, Cu 35%, Ca 15% |
| 225.4 | 44.4 | A | 46.9 | 0.3 | 10 90 0 | Cu 41%, O 34%, Ca 20% |
| 231.3 | 43.2 | A | 0.0111 | 0.0 | 25 70 5 | O 61%, Ca 18% |
| 235.7 | 42.4 | A | 35.4 | 0.2 | 0 100 0 | O 66% |
| 238.7 | 41.9 | A | 0.0196 | 0.0 | 3 93 5 | O 76% |
| 244.3 | 40.9 | A | 147 | 0.9 | 40 60 0 | O 37%, Cu 29%, Ca 28% |
| 248.0 | 40.3 | A | 0.0112 | 0.0 | 48 16 36 | O 74%, P 19% |
| 253.1 | 39.5 | A | 0.296 | 0.0 | 52 10 39 | O 65% |
| 253.9 | 39.4 | A | 54.5 | 0.3 | 49 23 28 | O 53%, Cu 29% |
| 255.0 | 39.2 | A | 0.652 | 0.0 | 47 25 28 | O 61%, Ca 21% |
| 256.1 | 39.1 | A | 2.62 | 0.0 | 89 1 11 | O 67%, Cu 24% |
| 258.3 | 38.7 | A | 109 | 0.6 | 28 72 0 | O 59%, Cu 31% |
| 258.6 | 38.7 | A | 4.44 | 0.0 | 29 71 0 | O 54%, Cu 35% |
| 264.9 | 37.8 | A | 53.5 | 0.3 | 78 5 16 | O 64%, Ca 16% |
| 266.8 | 37.5 | A | 31.3 | 0.2 | 55 14 31 | O 61%, Cu 28% |
| 272.9 | 36.6 | A | 0.0259 | 0.0 | 7 35 58 | O 57%, Cu 26% |
| 276.9 | 36.1 | A | 80.6 | 0.5 | 93 3 4 | O 67%, Cu 25% |
| 277.6 | 36.0 | A | 0.164 | 0.0 | 96 4 0 | O 53%, Cu 20%, P 16% |
| 282.4 | 35.4 | A | 97.3 | 0.6 | 0 80 20 | O 63%, Cu 22% |
| 284.5 | 35.1 | A | 0.568 | 0.0 | 9 52 38 | O 53%, Cu 19%, Ca 17% |
| 289.4 | 34.6 | A | 146 | 0.9 | 25 6 69 | O 47%, Cu 21%, Ca 17% |
| 296.0 | 33.8 | A | 0.0734 | 0.0 | 2 20 78 | O 75%, P 19% |
| 311.1 | 32.1 | A | 528 | 3.1 | 23 0 77 | Cu 43%, O 41% |
| 312.2 | 32.0 | A | 4.18 | 0.0 | 16 0 84 | O 51%, Cu 25% |
| 316.7 | 31.6 | A | 83.2 | 0.5 | 3 1 96 | O 56%, Cu 25% |
| 327.4 | 30.5 | A | 0.0278 | 0.0 | 46 3 51 | O 61%, Cu 19%, P 17%; stretches Cu–O |
| 337.4 | 29.6 | A | 0.0169 | 0.0 | 47 27 26 | O 61%, Cu 23%, P 15%; stretches Cu–O |
| 342.4 | 29.2 | A | 174 | 1.0 | 36 12 52 | Cu 39%, O 39% |
| 349.5 | 28.6 | A | 0.189 | 0.0 | 40 58 2 | O 59%, Cu 21%; stretches Cu–O |
| 363.3 | 27.5 | A | 1.45 | 0.0 | 20 80 0 | O 81% |
| 365.7 | 27.3 | A | 167 | 1.0 | 21 79 0 | O 71%, Cu 21% |
| 369.9 | 27.0 | A | 94.3 | 0.6 | 60 31 9 | O 64%, Cu 22%; stretches Cu–O |
| 375.0 | 26.7 | A | 67.1 | 0.4 | 90 10 0 | O 70%, Cu 17% |
| 378.7 | 26.4 | A | 1.83 | 0.0 | 64 3 33 | O 56%, Cu 24%, P 18%; stretches Cu–O |
| 378.9 | 26.4 | A | 215 | 1.3 | 68 3 29 | O 55%, Cu 29%; stretches Cu–O |
| 385.7 | 25.9 | A | 0.0106 | 0.0 | 51 35 14 | O 84%; bends PO₄ groups |
| 387.7 | 25.8 | A | 9.92 | 0.1 | 0 76 24 | O 90%; bends PO₄ groups |
| 392.9 | 25.5 | A | 6.25 | 0.0 | 1 30 69 | O 61%, Cu 21% |
| 393.2 | 25.4 | A | 0.0469 | 0.0 | 1 23 76 | O 78% |
| 395.8 | 25.3 | A | 0.0069 | 0.0 | 30 41 29 | O 75% |
| 398.5 | 25.1 | A | 165 | 1.0 | 67 2 30 | O 67%, Cu 19% |
| 400.7 | 25.0 | A | 0.427 | 0.0 | 72 20 7 | O 66%, Cu 24%; stretches Cu–O |
| 402.8 | 24.8 | A | 0.0007 | 0.0 | 3 11 86 | O 70%, Cu 22%; stretches Cu–O |
| 408.0 | 24.5 | A | 193 | 1.1 | 1 92 7 | O 68%, Cu 22%; stretches Cu–O |
| 418.6 | 23.9 | A | 23.7 | 0.1 | 0 46 54 | O 91%; bends PO₄ groups |
| 422.4 | 23.7 | A | 0.284 | 0.0 | 2 44 55 | O 91%; bends PO₄ groups |
| 431.7 | 23.2 | A | 0.0208 | 0.0 | 9 31 60 | O 85%; bends PO₄ groups |
| 436.1 | 22.9 | A | 25.6 | 0.2 | 28 67 5 | O 85% |
| 443.0 | 22.6 | A | 0.0001 | 0.0 | 3 95 2 | O 88%; bends PO₄ groups |
| 490.6 | 20.4 | A | 0.0024 | 0.0 | 25 74 0 | O 86%; bends PO₄ groups |
| 495.4 | 20.2 | A | 0.0018 | 0.0 | 27 38 34 | O 86%; bends PO₄ groups |
| 502.5 | 19.9 | A | 13.4 | 0.1 | 97 3 0 | O 89%; bends PO₄ groups |
| 509.5 | 19.6 | A | 0.0345 | 0.0 | 24 6 70 | O 89%; bends PO₄ groups |
| 512.9 | 19.5 | A | 88.9 | 0.5 | 25 22 53 | O 75%, P 22%; bends PO₄ groups |
| 516.0 | 19.4 | A | 37.4 | 0.2 | 31 44 25 | O 74%, P 23%; bends PO₄ groups |
| 516.2 | 19.4 | A | 0.243 | 0.0 | 40 38 22 | O 79%, P 19%; bends PO₄ groups |
| 521.4 | 19.2 | A | 132 | 0.8 | 20 78 2 | O 73%, P 24%; bends PO₄ groups |
| 549.2 | 18.2 | A | 0.0040 | 0.0 | 0 41 59 | O 75%, P 24%; bends PO₄ groups |
| 551.5 | 18.1 | A | 19.5 | 0.1 | 65 16 20 | O 79%, P 18%; bends PO₄ groups |
| 555.1 | 18.0 | A | 0.114 | 0.0 | 74 16 10 | O 80%, P 17%; bends PO₄ groups |
| 556.1 | 18.0 | A | 38.3 | 0.2 | 69 11 20 | O 81%; bends PO₄ groups |
| 558.6 | 17.9 | A | 166 | 1.0 | 33 48 19 | O 80%, P 17%; bends PO₄ groups |
| 562.9 | 17.8 | A | 253 | 1.5 | 40 38 22 | O 79%, P 16%; bends PO₄ groups |
| 564.9 | 17.7 | A | 1.46 | 0.0 | 39 38 22 | O 82%, P 17%; bends PO₄ groups |
| 566.8 | 17.6 | A | 0.0152 | 0.0 | 71 14 15 | O 75%, P 22%; bends PO₄ groups |
| 595.8 | 16.8 | A | 460 | 2.7 | 2 14 84 | O 80%, P 17%; bends PO₄ groups |
| 596.3 | 16.8 | A | 0.0427 | 0.0 | 21 0 79 | O 83%, P 16%; bends PO₄ groups |
| 598.1 | 16.7 | A | 184 | 1.1 | 3 3 93 | O 80%, P 19%; bends PO₄ groups |
| 607.2 | 16.5 | A | 0.0001 | 0.0 | 34 18 48 | O 86%; bends PO₄ groups |
| 615.8 | 16.2 | A | 0.689 | 0.0 | 42 6 51 | O 84%; bends PO₄ groups |
| 618.5 | 16.2 | A | 72.9 | 0.4 | 42 13 45 | O 81%, P 17%; bends PO₄ groups |
| 623.9 | 16.0 | A | 489 | 2.9 | 65 33 1 | O 81%, P 15%; bends PO₄ groups |
| 626.6 | 16.0 | A | 0.0081 | 0.0 | 73 2 25 | O 85%; bends PO₄ groups |
| 632.4 | 15.8 | A | 0.0047 | 0.0 | 79 2 19 | O 76%, P 21%; bends PO₄ groups |
| 632.9 | 15.8 | A | 440 | 2.6 | 45 53 2 | O 76%, P 20%; bends PO₄ groups |
| 635.8 | 15.7 | A | 54.6 | 0.3 | 99 0 1 | O 80%, P 15%; bends PO₄ groups |
| 636.5 | 15.7 | A | 10.2 | 0.1 | 99 1 0 | O 79%, P 18%; bends PO₄ groups |
| 644.9 | 15.5 | A | 0.0046 | 0.0 | 27 68 5 | O 78%, P 19%; bends PO₄ groups |
| 647.2 | 15.5 | A | 31.8 | 0.2 | 41 24 34 | O 77%, P 21%; bends PO₄ groups |
| 650.1 | 15.4 | A | 0.0055 | 0.0 | 18 28 54 | O 77%, P 19%; bends PO₄ groups |
| 656.0 | 15.2 | A | 156 | 0.9 | 64 33 4 | O 82%; bends PO₄ groups |
| 927.1 | 10.8 | A | 2156 | 12.7 | 1 41 58 | O 78%, P 22%; stretches P–O |
| 935.3 | 10.7 | A | 145 | 0.9 | 7 89 4 | O 94%; stretches P–O |
| 938.7 | 10.7 | A | 5.09 | 0.0 | 4 95 0 | O 93%; stretches P–O |
| 939.6 | 10.6 | A | 0.729 | 0.0 | 8 86 5 | O 93%; stretches P–O |
| 947.6 | 10.6 | A | 185 | 1.1 | 42 0 58 | O 88%; stretches P–O |
| 948.3 | 10.5 | A | 5.71 | 0.0 | 15 18 67 | O 87%; stretches P–O |
| 952.4 | 10.5 | A | 0.793 | 0.0 | 5 28 67 | O 65%, P 35%; stretches P–O out of phase |
| 954.8 | 10.5 | A | 51.8 | 0.3 | 7 22 71 | O 64%, P 35%; stretches P–O out of phase |
| 957.5 | 10.4 | A | 383 | 2.3 | 14 14 72 | O 91%; stretches P–O |
| 958.5 | 10.4 | A | 0.360 | 0.0 | 33 5 62 | O 94%; stretches P–O |
| 962.7 | 10.4 | A | 1149 | 6.8 | 2 20 79 | O 83%, P 17%; stretches P–O |
| 985.6 | 10.1 | A | 299 | 1.8 | 0 49 51 | O 68%, P 32%; stretches P–O out of phase |
| 989.0 | 10.1 | A | 2.40 | 0.0 | 1 16 83 | O 71%, P 29%; stretches P–O out of phase |
| 991.0 | 10.1 | A | 153 | 0.9 | 3 4 93 | O 70%, P 30%; stretches P–O out of phase |
| 999.9 | 10.0 | A | 61.8 | 0.4 | 96 3 1 | O 63%, P 37%; stretches P–O out of phase |
| 1000.2 | 10.0 | A | 1560 | 9.2 | 96 3 0 | O 62%, P 38%; stretches P–O out of phase |
| 1001.8 | 10.0 | A | 442 | 2.6 | 77 4 19 | O 64%, P 36%; stretches P–O out of phase |
| 1009.2 | 9.9 | A | 0.371 | 0.0 | 44 47 9 | O 63%, P 37%; stretches P–O out of phase |
| 1014.9 | 9.9 | A | 0.0749 | 0.0 | 78 3 19 | O 64%, P 36%; stretches P–O out of phase |
| 1017.2 | 9.8 | A | 239 | 1.4 | 82 0 17 | O 66%, P 34%; stretches P–O out of phase |
| 1024.6 | 9.8 | A | 0.272 | 0.0 | 97 3 0 | O 65%, P 34%; stretches P–O out of phase |
| 1028.0 | 9.7 | A | 642 | 3.8 | 86 14 1 | O 60%, P 40%; stretches P–O out of phase |
| 1047.8 | 9.5 | A | 802 | 4.7 | 80 1 19 | O 61%, P 39%; stretches P–O out of phase |
| 1055.2 | 9.5 | A | 0.0964 | 0.0 | 85 2 13 | O 59%, P 40%; stretches P–O out of phase |
| 1074.7 | 9.3 | A | 5.21 | 0.0 | 13 57 29 | O 57%, P 43%; stretches P–O out of phase |
| 1077.0 | 9.3 | A | 1682 | 9.9 | 14 64 22 | O 58%, P 42%; stretches P–O out of phase |
| 1089.4 | 9.2 | A | 0.757 | 0.0 | 29 48 23 | O 58%, P 42%; stretches P–O out of phase |
| 1093.1 | 9.1 | A | 488 | 2.9 | 23 57 20 | O 59%, P 41%; stretches P–O out of phase |
| 1102.6 | 9.1 | A | 0.0081 | 0.0 | 4 84 12 | O 59%, P 41%; stretches P–O out of phase |
| 1115.5 | 9.0 | A | 599 | 3.5 | 5 78 16 | O 59%, P 41%; stretches P–O out of phase |
| 1122.8 | 8.9 | A | 149 | 0.9 | 33 63 5 | O 59%, P 40%; stretches P–O out of phase |
| 1125.0 | 8.9 | A | 0.531 | 0.0 | 59 40 1 | O 59%, P 41%; stretches P–O out of phase |

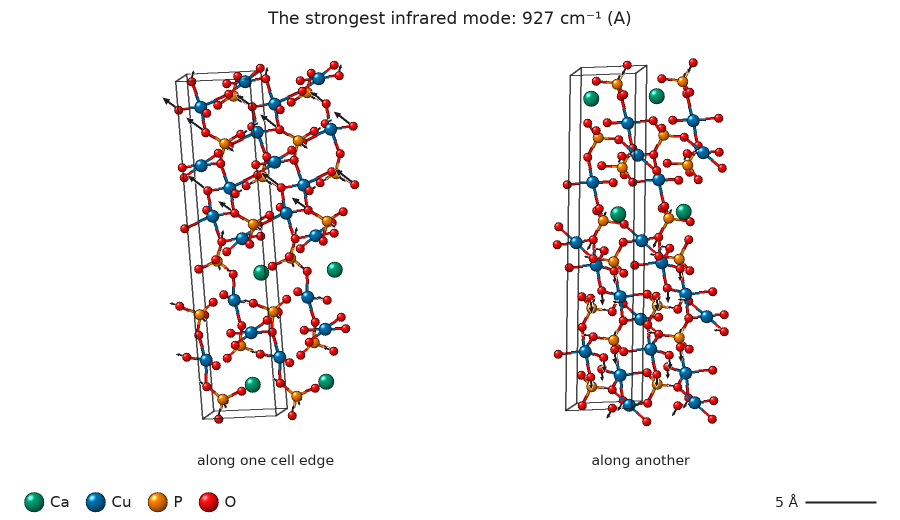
The strongest infrared mode of ordering F2-2 (P1), at 927 cm⁻¹ (A). Its kinetic energy and motion: O 78%, P 22%; stretches P–O. The arrows give the atoms' displacements, much enlarged and seen along two edges of the cell. Those under 15% of the largest are left out.

#### The spectrum

A line's oscillator tensor is S(αβ) = 4π(e²/4πε₀) p(α) p(β)/V, with e²/4πε₀ = 14.400 eV Å and V = 581.27 Å³, times 521.47² to put it in cm⁻². With ε∞, from the permittivity's run, in the last row:

| cm⁻¹ | S xx | yy | zz | yz | xz | xy |
| --- | --- | --- | --- | --- | --- | --- |
| 32.7 | 47 | 91 | 0 | 2 | -1 | -66 |
| 33.6 | 0 | 0 | 0 | 0 | 0 | 0 |
| 46.6 | 6 | 48 | 94 | -67 | 23 | -17 |
| 50.3 | 0 | 0 | 0 | 0 | 0 | 0 |
| 59.3 | 66 | 73 | 0 | -1 | 1 | -69 |
| 78.4 | 2 | 59 | 0 | 4 | 1 | 11 |
| 83.0 | 0 | 0 | 0 | 0 | 0 | 0 |
| 84.3 | 0 | 0 | 0 | 0 | 0 | 0 |
| 84.8 | 9 | 30 | 176 | -73 | -40 | 17 |
| 91.1 | 5 | 31 | 14 | -21 | 8 | -12 |
| 92.8 | 0 | 0 | 0 | 0 | 0 | 0 |
| 104.9 | 1722 | 3267 | 36 | -343 | 249 | -2372 |
| 106.9 | 12 | 18 | 1 | 5 | -4 | -15 |
| 111.8 | 1466 | 6397 | 34 | 469 | -224 | -3062 |
| 116.0 | 0 | 1 | 1 | -1 | 0 | 0 |
| 119.3 | 1252 | 1236 | 91 | 336 | -338 | -1244 |
| 125.2 | 0 | 0 | 0 | 0 | 0 | 0 |
| 130.3 | 29 | 0 | 9 | -2 | 16 | -3 |
| 131.6 | 3382 | 962 | 9775 | 3067 | -5750 | -1804 |
| 132.7 | 30 | 10 | 54 | 23 | -40 | -17 |
| 138.2 | 3 | 1 | 4 | 2 | -3 | -2 |
| 141.8 | 1 | 0 | 1 | 0 | -1 | 0 |
| 143.8 | 3560 | 343 | 295 | 318 | -1025 | -1105 |
| 152.2 | 342 | 2215 | 216 | -692 | 272 | -870 |
| 157.6 | 2 | 4 | 0 | -1 | 1 | -3 |
| 159.7 | 435 | 288 | 0 | 4 | -5 | -354 |
| 164.4 | 1 | 4 | 1 | -2 | 1 | -2 |
| 166.1 | 14567 | 18234 | 6689 | -11044 | 9871 | -16298 |
| 174.5 | 2 | 3 | 2 | -2 | 2 | -2 |
| 178.2 | 312 | 195 | 321 | -250 | 317 | -247 |
| 178.8 | 3 | 2 | 3 | -2 | 3 | -3 |
| 186.8 | 702 | 5617 | 565 | -1782 | -630 | 1986 |
| 193.0 | 1 | 0 | 1 | 0 | 1 | 0 |
| 194.9 | 2652 | 739 | 382 | 532 | 1007 | 1400 |
| 195.1 | 7 | 8 | 1 | 2 | 2 | 7 |
| 201.3 | 1 | 5 | 2 | -3 | -1 | 2 |
| 201.8 | 101 | 774 | 487 | -614 | -222 | 279 |
| 211.0 | 12 | 3152 | 245 | -879 | -55 | 197 |
| 212.2 | 50 | 494 | 23 | -108 | -34 | 158 |
| 214.8 | 5045 | 622 | 17 | 104 | 297 | 1772 |
| 219.4 | 1 | 0 | 0 | 0 | 0 | 0 |
| 225.4 | 808 | 7334 | 1 | 83 | -28 | -2434 |
| 231.3 | 0 | 1 | 0 | 0 | 0 | 1 |
| 235.7 | 10 | 6124 | 13 | -279 | 11 | -246 |
| 238.7 | 0 | 3 | 0 | 1 | 0 | 1 |
| 244.3 | 10144 | 15349 | 9 | -379 | -308 | 12478 |
| 248.0 | 1 | 0 | 1 | 0 | 1 | 1 |
| 253.1 | 27 | 5 | 20 | 10 | 23 | 12 |
| 253.9 | 4663 | 2148 | 2653 | 2387 | 3517 | 3165 |
| 255.0 | 53 | 28 | 31 | 30 | 41 | 39 |
| 256.1 | 404 | 3 | 48 | 12 | 139 | 35 |
| 258.3 | 5323 | 13656 | 0 | -52 | -33 | 8526 |
| 258.6 | 224 | 547 | 0 | -12 | -7 | 350 |
| 264.9 | 7278 | 483 | 1531 | 860 | -3339 | -1876 |
| 266.8 | 2994 | 775 | 1669 | -1137 | 2235 | -1523 |
| 272.9 | 0 | 2 | 3 | -2 | -1 | 1 |
| 276.9 | 12957 | 470 | 573 | -519 | -2725 | 2469 |
| 277.6 | 27 | 1 | 0 | 0 | 1 | -6 |
| 282.4 | 39 | 13506 | 3357 | -6734 | -362 | 725 |
| 284.5 | 9 | 52 | 38 | -44 | -18 | 22 |
| 289.4 | 6331 | 1442 | 17598 | -5037 | -10555 | 3021 |
| 296.0 | 0 | 3 | 10 | 5 | -2 | -1 |
| 311.1 | 20671 | 437 | 70611 | -5555 | -38205 | 3006 |
| 312.2 | 114 | 3 | 608 | -44 | -263 | 19 |
| 316.7 | 395 | 154 | 13903 | -1465 | 2345 | -247 |
| 327.4 | 2 | 0 | 2 | -1 | -2 | 1 |
| 337.4 | 1 | 1 | 1 | -1 | -1 | 1 |
| 342.4 | 10890 | 3548 | 15731 | 7471 | 13089 | 6216 |
| 349.5 | 13 | 19 | 1 | 4 | 3 | 16 |
| 363.3 | 51 | 202 | 0 | -1 | -1 | 101 |
| 365.7 | 6195 | 22743 | 0 | 5 | 3 | 11870 |
| 369.9 | 9800 | 5112 | 1463 | 2735 | 3787 | 7078 |
| 375.0 | 10442 | 1171 | 41 | -219 | -653 | 3497 |
| 378.7 | 202 | 10 | 105 | 32 | 146 | 44 |
| 378.9 | 25292 | 1250 | 10816 | 3677 | 16540 | 5622 |
| 385.7 | 1 | 1 | 0 | 0 | 0 | -1 |
| 387.7 | 0 | 1309 | 413 | -735 | 12 | -21 |
| 392.9 | 6 | 328 | 751 | 496 | 68 | 45 |
| 393.2 | 0 | 2 | 6 | 3 | -1 | 0 |
| 395.8 | 0 | 0 | 0 | 0 | 0 | 0 |
| 398.5 | 19300 | 656 | 8749 | 2396 | 12995 | 3559 |
| 400.7 | 54 | 15 | 5 | -9 | 17 | -28 |
| 402.8 | 0 | 0 | 0 | 0 | 0 | 0 |
| 408.0 | 393 | 30806 | 2394 | -8588 | -970 | 3478 |
| 418.6 | 19 | 1893 | 2207 | 2044 | -206 | -191 |
| 422.4 | 1 | 21 | 27 | 24 | 5 | 4 |
| 431.7 | 0 | 1 | 2 | 2 | 1 | 1 |
| 436.1 | 1256 | 2971 | 226 | 820 | 533 | 1932 |
| 443.0 | 0 | 0 | 0 | 0 | 0 | 0 |
| 490.6 | 0 | 0 | 0 | 0 | 0 | 0 |
| 495.4 | 0 | 0 | 0 | 0 | 0 | 0 |
| 502.5 | 2250 | 80 | 0 | -3 | -15 | 425 |
| 509.5 | 1 | 0 | 4 | -1 | -2 | 1 |
| 512.9 | 3890 | 3428 | 8121 | -5276 | -5620 | 3651 |
| 516.0 | 2010 | 2879 | 1612 | -2154 | -1800 | 2406 |
| 516.2 | 17 | 16 | 9 | -12 | -13 | 16 |
| 521.4 | 4633 | 17855 | 476 | -2916 | -1485 | 9095 |
| 549.2 | 0 | 0 | 0 | 0 | 0 | 0 |
| 551.5 | 2187 | 530 | 666 | 594 | -1207 | -1076 |
| 555.1 | 15 | 3 | 2 | 3 | 5 | 7 |
| 556.1 | 4618 | 703 | 1325 | 965 | 2473 | 1802 |
| 558.6 | 9497 | 13888 | 5439 | 8691 | 7187 | 11485 |
| 562.9 | 17536 | 16933 | 9521 | 12698 | 12922 | 17232 |
| 564.9 | 99 | 97 | 57 | 74 | 75 | 98 |
| 566.8 | 2 | 0 | 0 | 0 | 1 | 1 |
| 595.8 | 1674 | 11167 | 66969 | 27347 | -10588 | -4324 |
| 596.3 | 2 | 0 | 6 | 0 | 3 | 0 |
| 598.1 | 1101 | 1059 | 29806 | 5619 | 5728 | 1080 |
| 607.2 | 0 | 0 | 0 | 0 | 0 | 0 |
| 615.8 | 50 | 8 | 62 | 22 | 56 | 20 |
| 618.5 | 5290 | 1668 | 5695 | 3082 | 5489 | 2971 |
| 623.9 | 55368 | 28345 | 1251 | -5954 | 8321 | -39616 |
| 626.6 | 1 | 0 | 0 | 0 | 1 | 0 |
| 632.4 | 1 | 0 | 0 | 0 | 0 | 0 |
| 632.9 | 34349 | 40219 | 1820 | 8556 | -7907 | -37168 |
| 635.8 | 9392 | 35 | 55 | -44 | 720 | -575 |
| 636.5 | 1760 | 20 | 0 | -2 | 22 | -185 |
| 644.9 | 0 | 1 | 0 | 0 | 0 | 0 |
| 647.2 | 2279 | 1350 | 1902 | 1602 | -2082 | -1754 |
| 650.1 | 0 | 0 | 1 | 0 | 0 | 0 |
| 656.0 | 17298 | 8923 | 957 | -2922 | 4069 | -12424 |
| 927.1 | 3930 | 152388 | 218047 | -182285 | -29274 | 24472 |
| 935.3 | 1751 | 22504 | 929 | 4572 | -1275 | -6278 |
| 938.7 | 39 | 843 | 3 | 49 | -10 | -181 |
| 939.6 | 10 | 110 | 7 | 27 | -8 | -33 |
| 947.6 | 13418 | 35 | 18729 | 815 | -15853 | -690 |
| 948.3 | 153 | 174 | 665 | -340 | -319 | 163 |
| 952.4 | 6 | 38 | 93 | -60 | -24 | 16 |
| 954.8 | 632 | 1954 | 6405 | -3538 | -2011 | 1111 |
| 957.5 | 9496 | 9102 | 47914 | -20883 | -21331 | 9297 |
| 958.5 | 20 | 3 | 39 | -11 | -28 | 8 |
| 962.7 | 3141 | 39689 | 156700 | -78862 | -22185 | 11165 |
| 985.6 | 174 | 25463 | 26271 | 25864 | -2138 | -2105 |
| 989.0 | 4 | 68 | 345 | 153 | 39 | 17 |
| 991.0 | 784 | 1020 | 24724 | 5023 | 4404 | 895 |
| 999.9 | 10286 | 355 | 85 | 173 | -933 | -1911 |
| 1000.2 | 260748 | 8947 | 1273 | 3375 | -18221 | -48300 |
| 1001.8 | 59373 | 3068 | 14337 | -6632 | 29176 | -13496 |
| 1009.2 | 28 | 30 | 6 | -13 | 13 | -29 |
| 1014.9 | 10 | 0 | 2 | 1 | -5 | -2 |
| 1017.2 | 34218 | 135 | 7172 | -984 | -15665 | 2150 |
| 1024.6 | 46 | 1 | 0 | 0 | 1 | -8 |
| 1028.0 | 95703 | 15115 | 703 | 3260 | -8204 | -38034 |
| 1047.8 | 111519 | 1656 | 26066 | 6569 | 53915 | 13588 |
| 1055.2 | 14 | 0 | 2 | 1 | 6 | 2 |
| 1074.7 | 122 | 516 | 267 | 371 | 180 | 251 |
| 1077.0 | 39831 | 187529 | 64792 | 110229 | 50801 | 86426 |
| 1089.4 | 38 | 63 | 30 | 44 | 34 | 49 |
| 1093.1 | 19607 | 48265 | 16891 | 28552 | 18198 | 30763 |
| 1102.6 | 0 | 1 | 0 | 0 | 0 | 0 |
| 1115.5 | 5532 | 81387 | 17137 | 37346 | 9737 | 21219 |
| 1122.8 | 8411 | 16234 | 1188 | 4392 | 3162 | 11685 |
| 1125.0 | 54 | 37 | 1 | -7 | -8 | 45 |
| ε∞ | 3.228 | 3.155 | 3.110 | 0.035 | 0.130 | 0.132 |

Each line is a damped oscillator, which adds S/(ω₀² − ω² − iγω) to ε∞. A harmonic calculation gives no γ, so for drawing and tabulating the curves it is set to 3 cm⁻¹ plus 2% of ω₀, which is a setting and not a result. The peaks' heights rest on that, and their areas don't. With the complex index N = √ε, the reflectivity at normal incidence is |(N − 1)/(N + 1)|² and the absorption coefficient is 4πω Im N, with ω in cm⁻¹. Where a line is strong enough for its longitudinal frequency to lie well above it compared with the damping, the real part of the permittivity along its polarisation is negative over much of the range between the two, so light of that polarisation is strongly reflected there (a reststrahlen band), with a peak reflectivity that depends on the assumed damping. The permittivity has off-diagonal entries, which mix the polarisations, so these curves from its diagonal are approximate.

| cm⁻¹ | ε xx (real, imaginary) | ε yy (real, imaginary) | ε zz (real, imaginary) | Reflectivity along x, y, z (%) | Mean absorption (cm⁻¹) |
| --- | --- | --- | --- | --- | --- |
| 15 | 7.52, 0.01 | 7.88, 0.02 | 6.72, 0.01 | 21.7 22.5 19.6 | 0.496 |
| 30 | 7.74, 0.15 | 8.27, 0.28 | 6.79, 0.02 | 22.2 23.4 19.8 | 10.0 |
| 45 | 7.65, 0.07 | 8.10, 0.23 | 7.07, 0.33 | 22.0 23.1 20.6 | 21.6 |
| 60 | 7.75, 0.29 | 8.19, 0.35 | 6.89, 0.05 | 22.2 23.3 20.1 | 31.2 |
| 75 | 8.16, 0.10 | 8.91, 0.21 | 7.19, 0.08 | 23.2 24.8 20.9 | 21.8 |
| 90 | 8.89, 0.24 | 10.11, 0.49 | 7.27, 0.20 | 24.8 27.2 21.1 | 58.1 |
| 105 | 9.47, 3.77 | 11.82, 7.71 | 8.02, 0.28 | 28.2 35.5 22.9 | 757 |
| 120 | 7.78, 2.58 | 4.06, 3.22 | 9.81, 0.96 | 23.9 18.0 26.8 | 682 |
| 135 | 6.71, 2.59 | 6.76, 1.12 | 0.68, 5.43 | 21.7 20.2 29.7 | 1275 |
| 150 | 7.38, 1.79 | 10.38, 2.54 | 5.75, 0.81 | 22.2 28.6 17.2 | 557 |
| 165 | 10.33, 12.79 | 11.69, 16.00 | 7.54, 5.89 | 40.9 44.8 28.7 | 3298 |
| 180 | 4.18, 1.29 | 4.72, 2.14 | 4.76, 0.76 | 13.0 16.3 14.1 | 728 |
| 195 | 5.67, 2.52 | 4.38, 1.89 | 5.64, 0.63 | 19.3 14.9 16.8 | 892 |
| 210 | 7.64, 1.65 | 7.07, 3.14 | 6.14, 0.42 | 22.7 23.2 18.1 | 843 |
| 225 | 6.62, 1.38 | 7.46, 5.50 | 6.86, 0.25 | 20.0 27.9 20.0 | 1191 |
| 240 | 10.15, 3.15 | 7.43, 6.01 | 7.87, 0.40 | 28.7 28.8 22.5 | 1598 |
| 255 | 7.36, 5.62 | 4.61, 6.56 | 8.47, 1.84 | 28.1 28.4 24.6 | 2772 |
| 270 | 4.49, 4.54 | 1.96, 2.14 | 9.21, 1.79 | 22.6 11.1 26.0 | 2208 |
| 285 | 3.58, 3.17 | 0.06, 4.76 | 12.38, 5.59 | 17.1 30.0 33.9 | 3683 |
| 300 | 5.27, 1.91 | 1.95, 0.69 | 12.35, 5.22 | 17.2 4.0 33.5 | 1737 |
| 315 | 0.92, 4.82 | 3.33, 0.51 | -6.46, 19.11 | 26.7 8.8 60.3 | 6860 |
| 330 | 4.36, 1.22 | 4.54, 0.50 | -1.41, 2.74 | 13.5 13.2 38.2 | 2634 |
| 345 | 3.87, 3.21 | 5.00, 1.41 | -1.34, 4.37 | 17.7 15.7 37.3 | 4035 |
| 360 | 7.18, 2.53 | 7.65, 3.40 | 1.37, 1.01 | 22.6 24.7 4.3 | 2224 |
| 375 | 4.99, 8.85 | 1.61, 2.95 | 3.20, 2.44 | 33.9 16.0 13.9 | 5002 |
| 390 | 1.19, 3.15 | 3.85, 1.50 | 2.21, 1.62 | 18.3 12.5 8.6 | 3160 |
| 405 | -0.70, 2.41 | 5.55, 5.70 | 1.41, 1.61 | 29.6 26.5 8.2 | 5031 |
| 420 | 1.39, 0.59 | 0.61, 1.81 | 1.88, 0.85 | 2.1 12.9 4.3 | 2383 |
| 435 | 2.40, 0.53 | 2.13, 1.02 | 2.56, 0.31 | 5.2 5.7 5.5 | 1105 |
| 450 | 2.92, 0.25 | 2.67, 0.35 | 3.08, 0.19 | 6.9 6.0 7.6 | 441 |
| 465 | 3.47, 0.21 | 3.35, 0.24 | 3.52, 0.17 | 9.1 8.7 9.3 | 324 |
| 480 | 3.98, 0.23 | 3.92, 0.25 | 3.95, 0.19 | 11.1 10.9 10.9 | 345 |
| 495 | 4.60, 0.45 | 4.61, 0.41 | 4.47, 0.32 | 13.4 13.4 12.9 | 574 |
| 510 | 4.87, 1.17 | 5.58, 1.51 | 4.93, 1.34 | 15.0 17.4 15.4 | 1874 |
| 525 | 4.16, 1.07 | 3.04, 2.50 | 4.16, 0.67 | 12.6 13.8 12.0 | 2399 |
| 540 | 5.25, 0.81 | 4.22, 0.92 | 5.12, 0.58 | 15.7 12.6 15.2 | 1191 |
| 555 | 5.93, 3.00 | 5.42, 2.80 | 6.04, 1.76 | 20.8 19.3 19.0 | 3571 |
| 570 | 2.95, 1.89 | 2.37, 1.91 | 5.31, 1.72 | 11.2 10.3 17.0 | 3517 |
| 585 | 4.50, 0.87 | 3.97, 1.07 | 8.04, 3.54 | 13.4 12.0 25.6 | 2646 |
| 600 | 5.77, 1.35 | 3.91, 1.79 | -0.54, 9.06 | 17.8 13.4 41.8 | 7321 |
| 615 | 7.96, 3.88 | 5.54, 2.42 | 0.01, 2.22 | 25.9 18.8 20.7 | 5723 |
| 630 | 2.31, 7.74 | 2.83, 5.68 | 1.02, 1.06 | 33.1 26.3 5.0 | 9225 |
| 645 | 0.03, 3.08 | 0.57, 2.08 | 1.81, 0.64 | 24.1 15.0 3.3 | 6371 |
| 660 | 0.20, 2.08 | 1.06, 1.25 | 2.20, 0.37 | 18.2 6.3 4.1 | 4525 |
| 675 | 1.19, 0.63 | 1.80, 0.42 | 2.63, 0.21 | 2.0 2.6 5.7 | 1406 |
| 690 | 1.96, 0.33 | 2.34, 0.24 | 2.96, 0.16 | 3.1 4.5 7.0 | 690 |
| 705 | 2.44, 0.22 | 2.70, 0.17 | 3.22, 0.13 | 4.9 6.0 8.1 | 467 |
| 720 | 2.79, 0.17 | 2.97, 0.14 | 3.45, 0.12 | 6.3 7.1 9.0 | 371 |
| 735 | 3.06, 0.14 | 3.19, 0.12 | 3.65, 0.12 | 7.4 8.0 9.8 | 324 |
| 750 | 3.29, 0.13 | 3.39, 0.11 | 3.85, 0.12 | 8.4 8.8 10.6 | 304 |
| 765 | 3.49, 0.12 | 3.58, 0.11 | 4.06, 0.13 | 9.2 9.5 11.3 | 301 |
| 780 | 3.69, 0.12 | 3.76, 0.12 | 4.27, 0.14 | 9.9 10.2 12.1 | 313 |
| 795 | 3.87, 0.12 | 3.95, 0.13 | 4.50, 0.16 | 10.6 10.9 12.9 | 338 |
| 810 | 4.06, 0.13 | 4.15, 0.14 | 4.76, 0.19 | 11.4 11.7 13.8 | 379 |
| 825 | 4.26, 0.14 | 4.38, 0.17 | 5.07, 0.24 | 12.1 12.5 14.8 | 440 |
| 840 | 4.47, 0.16 | 4.65, 0.21 | 5.44, 0.30 | 12.8 13.5 16.0 | 533 |
| 855 | 4.71, 0.18 | 4.99, 0.28 | 5.93, 0.41 | 13.7 14.6 17.5 | 678 |
| 870 | 4.99, 0.22 | 5.44, 0.40 | 6.59, 0.60 | 14.6 16.1 19.4 | 919 |
| 885 | 5.32, 0.28 | 6.10, 0.65 | 7.58, 0.98 | 15.7 18.1 22.1 | 1371 |
| 900 | 5.75, 0.38 | 7.18, 1.32 | 9.19, 1.94 | 17.0 21.3 26.0 | 2423 |
| 915 | 6.31, 0.59 | 8.77, 3.89 | 11.59, 5.60 | 18.7 27.2 33.0 | 5980 |
| 930 | 6.89, 1.05 | 3.42, 8.46 | 4.58, 11.75 | 20.4 33.8 39.8 | 15164 |
| 945 | 7.52, 1.78 | 1.53, 3.67 | 3.95, 7.30 | 22.5 20.0 30.5 | 11491 |
| 960 | 7.95, 2.28 | 2.30, 3.55 | 1.69, 11.25 | 23.9 18.3 41.5 | 14413 |
| 975 | 9.92, 3.21 | 2.03, 2.33 | -2.58, 5.86 | 28.3 12.2 45.6 | 13685 |
| 990 | 12.48, 8.87 | 2.18, 2.17 | -1.68, 4.28 | 37.3 11.4 39.7 | 15053 |
| 1005 | 1.56, 14.36 | 2.49, 1.51 | -1.37, 2.53 | 46.4 8.7 38.2 | 18762 |
| 1020 | 0.01, 8.60 | 3.37, 1.33 | -0.32, 1.58 | 39.6 10.6 23.8 | 14574 |
| 1035 | -1.12, 7.06 | 3.82, 1.48 | 0.78, 1.38 | 40.2 12.3 8.7 | 13183 |
| 1050 | -2.43, 6.43 | 5.05, 1.86 | 1.01, 1.90 | 45.1 16.6 11.3 | 14599 |
| 1065 | -2.09, 3.27 | 6.54, 4.35 | 1.55, 2.02 | 44.1 24.5 10.7 | 14479 |
| 1080 | -1.59, 2.91 | 2.02, 8.06 | 0.34, 3.02 | 39.9 34.4 21.7 | 20367 |
| 1095 | -1.41, 1.93 | -0.19, 4.98 | -0.21, 1.79 | 41.5 31.8 22.1 | 18294 |
| 1110 | -0.77, 1.18 | 0.16, 4.29 | 0.14, 1.22 | 36.1 27.9 14.7 | 14951 |
| 1125 | -0.44, 0.91 | -1.69, 3.11 | 0.11, 0.79 | 30.8 40.4 14.4 | 14410 |
| 1140 | -0.03, 0.48 | -1.03, 1.23 | 0.49, 0.38 | 21.9 41.6 4.2 | 9135 |
| 1155 | 0.39, 0.31 | -0.20, 0.63 | 0.82, 0.24 | 5.8 27.0 0.7 | 4933 |
| 1170 | 0.71, 0.23 | 0.34, 0.39 | 1.06, 0.17 | 1.1 7.3 0.2 | 2512 |
| 1185 | 0.96, 0.18 | 0.72, 0.27 | 1.25, 0.13 | 0.2 1.2 0.4 | 1515 |
| 1200 | 1.16, 0.14 | 1.00, 0.20 | 1.40, 0.11 | 0.2 0.3 0.8 | 1061 |
| 1215 | 1.32, 0.12 | 1.22, 0.16 | 1.53, 0.09 | 0.6 0.4 1.2 | 804 |
| 1230 | 1.46, 0.10 | 1.39, 0.13 | 1.64, 0.08 | 0.9 0.7 1.5 | 640 |
| 1245 | 1.59, 0.09 | 1.53, 0.10 | 1.73, 0.06 | 1.3 1.2 1.9 | 527 |
| 1260 | 1.69, 0.08 | 1.66, 0.09 | 1.81, 0.06 | 1.7 1.6 2.2 | 444 |
| 1275 | 1.78, 0.07 | 1.76, 0.08 | 1.88, 0.05 | 2.1 2.0 2.5 | 382 |
| 1290 | 1.87, 0.06 | 1.85, 0.07 | 1.95, 0.04 | 2.4 2.3 2.7 | 333 |
| 1305 | 1.94, 0.05 | 1.93, 0.06 | 2.01, 0.04 | 2.7 2.6 3.0 | 293 |
| 1320 | 2.01, 0.05 | 2.00, 0.05 | 2.06, 0.04 | 3.0 2.9 3.2 | 262 |
| 1335 | 2.07, 0.04 | 2.06, 0.05 | 2.11, 0.03 | 3.2 3.2 3.4 | 235 |
| 1350 | 2.12, 0.04 | 2.11, 0.04 | 2.15, 0.03 | 3.4 3.4 3.6 | 213 |
| 1365 | 2.17, 0.04 | 2.16, 0.04 | 2.19, 0.03 | 3.7 3.6 3.8 | 194 |

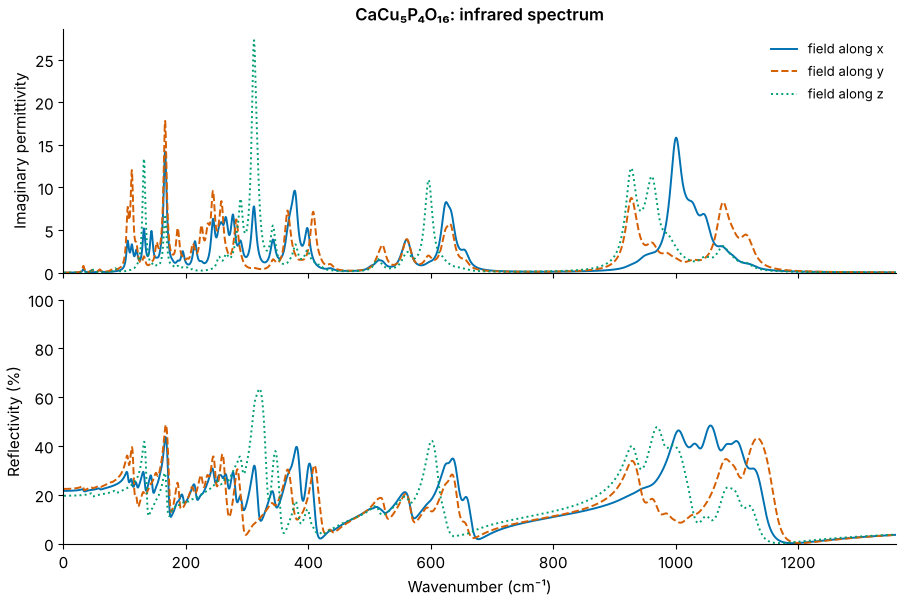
The imaginary permittivity (top) and the reflectivity at normal incidence (bottom) of ordering F2-2 (P1), for light polarised along each Cartesian axis. Each line has an assumed width of 3 cm⁻¹ plus 2% of its frequency.

Without damping, the widest bands of negative permittivity are 1048–1070 cm⁻¹ along x; 1123–1162 cm⁻¹ along y; 963–981 cm⁻¹ along z.

#### Error bars

The whole strength is 17008 ± 2 km/mol per formula unit. Worked out again, it changes by 1.1 with the field's response from the other k-mesh.

The error bars are numerical, and rounded up. They leave out the functional's own error, which is usually the larger, and all effects of temperature.

### The polymorph's average

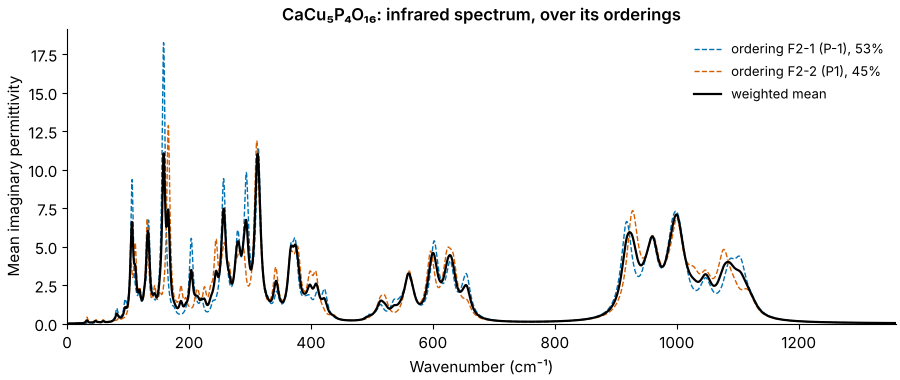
The infrared spectrum of each ordering that was calculated, with the share of the polymorph that it stands for at 300 K, and their mean, weighted by those shares alone. Real disorder would also widen the lines.

### Limits

Widths are assumed. Overtones, combinations, free carriers and the shifts that a powder's grains cause are left out.

## Raman spectrum: polymorph F2 of CaCu5P4O16

Polymorph F2 of CaCu5P4O16 has several orderings, and each that is calculated stands for those nearest to it. At 300 K, ordering F2-1 (P-1) stands for 53% and ordering F2-2 (P1) stands for 45% of the polymorph. Orderings that stand for the other 2% weren't taken further.

### Ordering F2-1 (P-1)

#### The Raman tensors

A vibration scatters light if it changes the polarisability. The modes are from r²SCAN+rVV10 with a Hubbard U of 2.56 eV on Cu. Each allowed mode was frozen in, by 0.03 Å for the atom that moves most and in both senses, and ε∞ was calculated for both in HSE06, in our DFT code, on a mesh of 4×3×1 k-points. The slope of the polarisability is V/4π times that of ε∞, and was averaged over the symmetry. This took the place of third-order perturbation theory, which was used only without spin.

The log of the vibrations tells of the spins and the U.

Our DFT code returned these values of ε∞, as xx, yy, zz, yz, xz and xy, with the normal coordinate Q in Å √amu:

| cm⁻¹ | Symmetry | Q | At +Q | At −Q |
| --- | --- | --- | --- | --- |
| 34.6 | Ag | 0.8563 | 3.261318 3.173136 3.097452 0.052109 0.135959 0.135041 | 3.263950 3.174304 3.099192 0.050809 0.136096 0.134514 |
| 47.0 | Ag | 0.9008 | 3.262398 3.174618 3.099077 0.050600 0.135173 0.133939 | 3.262925 3.172865 3.097638 0.052317 0.136905 0.135666 |
| 60.7 | Ag | 0.7975 | 3.263834 3.173494 3.099772 0.050825 0.136291 0.136237 | 3.261505 3.174140 3.096984 0.052100 0.135727 0.133313 |
| 76.5 | Ag | 0.6821 | 3.262662 3.174268 3.096859 0.051590 0.135854 0.133639 | 3.262580 3.173313 3.100044 0.051326 0.136198 0.135817 |
| 83.7 | Ag | 0.6715 | 3.264261 3.177454 3.101061 0.051251 0.134502 0.126268 | 3.260717 3.170160 3.095983 0.051642 0.137584 0.142799 |
| 86.8 | Ag | 0.5450 | 3.262914 3.174249 3.099842 0.051277 0.135651 0.133381 | 3.262226 3.173250 3.096965 0.051579 0.136441 0.135961 |
| 90.7 | Ag | 0.6508 | 3.260073 3.171484 3.092712 0.051215 0.136168 0.139881 | 3.265194 3.176163 3.104359 0.051680 0.135876 0.129389 |
| 95.8 | Ag | 0.6600 | 3.261584 3.174504 3.097678 0.051479 0.136457 0.135434 | 3.263719 3.173146 3.099364 0.051346 0.135653 0.133924 |
| 120.1 | Ag | 0.4357 | 3.262668 3.171583 3.099616 0.051760 0.135824 0.136039 | 3.262583 3.176035 3.097243 0.051100 0.136241 0.133462 |
| 123.0 | Ag | 0.6098 | 3.263555 3.174432 3.099231 0.051682 0.135879 0.133053 | 3.262131 3.173531 3.097955 0.051170 0.136268 0.136410 |
| 129.8 | Ag | 0.5964 | 3.263266 3.172792 3.100742 0.051417 0.136556 0.135911 | 3.262492 3.175237 3.096551 0.051447 0.135563 0.133628 |
| 141.6 | Ag | 0.5832 | 3.263588 3.177706 3.096375 0.051528 0.136113 0.133779 | 3.262169 3.170551 3.101016 0.051307 0.135984 0.135919 |
| 146.2 | Ag | 0.5592 | 3.262832 3.174502 3.098860 0.050709 0.135834 0.134443 | 3.262911 3.173317 3.098357 0.052193 0.136195 0.135152 |
| 157.4 | Ag | 0.5518 | 3.261285 3.173479 3.098047 0.051014 0.135743 0.134875 | 3.264586 3.174701 3.099273 0.051843 0.136451 0.134884 |
| 167.5 | Ag | 0.6122 | 3.265688 3.175134 3.102473 0.049544 0.136273 0.129976 | 3.260468 3.172648 3.095060 0.053316 0.136027 0.139692 |
| 170.8 | Ag | 0.4460 | 3.263970 3.173282 3.099142 0.052234 0.136162 0.134776 | 3.261877 3.174701 3.098065 0.050634 0.136027 0.134888 |
| 179.9 | Ag | 0.6860 | 3.264825 3.174022 3.103564 0.051676 0.137296 0.136259 | 3.261931 3.174896 3.094692 0.051096 0.134928 0.133643 |
| 193.4 | Ag | 0.4844 | 3.266534 3.174134 3.099647 0.048847 0.135444 0.133586 | 3.259653 3.173969 3.097964 0.054066 0.136793 0.136128 |
| 195.7 | Ag | 0.4121 | 3.260762 3.174725 3.097717 0.051970 0.136149 0.133646 | 3.265072 3.173181 3.099527 0.050947 0.135983 0.135996 |
| 199.6 | Ag | 0.6705 | 3.262846 3.174745 3.099865 0.049674 0.136714 0.133837 | 3.263492 3.173220 3.097889 0.053369 0.135576 0.135665 |
| 209.3 | Ag | 0.4272 | 3.260919 3.174793 3.098996 0.050735 0.137066 0.134293 | 3.264948 3.173134 3.098149 0.052112 0.135129 0.135413 |
| 218.7 | Ag | 0.3936 | 3.264758 3.173996 3.098686 0.051135 0.135873 0.135427 | 3.261284 3.174070 3.098650 0.051809 0.136287 0.134264 |
| 225.3 | Ag | 0.5062 | 3.263697 3.174214 3.100450 0.052257 0.135867 0.135475 | 3.262136 3.173560 3.096915 0.050588 0.136285 0.134133 |
| 231.7 | Ag | 0.5517 | 3.266633 3.175718 3.100817 0.051081 0.135556 0.135822 | 3.260081 3.172739 3.096898 0.051930 0.136590 0.133765 |
| 244.3 | Ag | 0.4070 | 3.259170 3.171098 3.093898 0.052548 0.137067 0.135375 | 3.266519 3.176722 3.103287 0.050474 0.135015 0.134137 |
| 247.0 | Ag | 0.5162 | 3.267408 3.177362 3.105680 0.053088 0.134346 0.133998 | 3.258450 3.170511 3.091566 0.049843 0.137702 0.135546 |
| 255.7 | Ag | 0.5085 | 3.261579 3.174128 3.097759 0.049742 0.136667 0.137554 | 3.264997 3.174309 3.099922 0.053410 0.135511 0.132186 |
| 256.9 | Ag | 0.4691 | 3.262716 3.174091 3.097121 0.051394 0.136149 0.134684 | 3.263801 3.174386 3.100511 0.051598 0.136111 0.135032 |
| 262.7 | Ag | 0.5181 | 3.263462 3.173025 3.094795 0.052131 0.136304 0.134128 | 3.262973 3.175596 3.103105 0.050917 0.135694 0.135603 |
| 274.7 | Ag | 0.5210 | 3.265365 3.174643 3.102118 0.050852 0.136376 0.132269 | 3.261368 3.174148 3.095943 0.052225 0.135915 0.137574 |
| 277.7 | Ag | 0.5292 | 3.266761 3.179183 3.107751 0.054350 0.131848 0.126567 | 3.259337 3.168973 3.089609 0.048818 0.140202 0.142927 |
| 283.0 | Ag | 0.4531 | 3.264226 3.175556 3.096679 0.053502 0.135431 0.134027 | 3.262056 3.172842 3.101091 0.049484 0.136793 0.135672 |
| 302.3 | Ag | 0.4065 | 3.263440 3.173016 3.097060 0.051573 0.134689 0.134594 | 3.262421 3.175072 3.100378 0.051390 0.137508 0.135051 |
| 316.7 | Ag | 0.4147 | 3.261029 3.174089 3.094569 0.049813 0.135262 0.133487 | 3.264519 3.173560 3.102304 0.053193 0.136933 0.136193 |
| 322.4 | Ag | 0.5641 | 3.259866 3.174488 3.100561 0.047801 0.135052 0.134030 | 3.266694 3.174393 3.098339 0.055191 0.137293 0.135712 |
| 336.2 | Ag | 0.4365 | 3.262038 3.176174 3.099045 0.048720 0.133495 0.134677 | 3.264064 3.172162 3.098689 0.054524 0.138774 0.134893 |
| 367.5 | Ag | 0.4287 | 3.262380 3.173670 3.099540 0.051201 0.136293 0.134514 | 3.263036 3.174018 3.097741 0.051583 0.135715 0.134759 |
| 375.8 | Ag | 0.4946 | 3.261252 3.170998 3.091840 0.053386 0.135494 0.134840 | 3.264792 3.177437 3.105919 0.049591 0.136368 0.134477 |
| 379.4 | Ag | 0.4499 | 3.261051 3.169274 3.098024 0.053073 0.138443 0.133928 | 3.265425 3.178981 3.099735 0.050013 0.133808 0.135640 |
| 388.6 | Ag | 0.4579 | 3.265608 3.177246 3.099965 0.051398 0.136074 0.134923 | 3.261861 3.171963 3.099394 0.051509 0.136093 0.134506 |
| 394.8 | Ag | 0.5110 | 3.265704 3.175271 3.099505 0.052360 0.137099 0.134300 | 3.261881 3.174335 3.099794 0.050523 0.135192 0.135011 |
| 399.5 | Ag | 0.4951 | 3.254465 3.163110 3.087219 0.049988 0.136732 0.138402 | 3.272461 3.186026 3.112342 0.052611 0.135515 0.130711 |
| 400.9 | Ag | 0.4985 | 3.269152 3.178890 3.106776 0.053551 0.135051 0.130374 | 3.257626 3.170032 3.092093 0.049221 0.136968 0.138901 |
| 405.7 | Ag | 0.4966 | 3.258712 3.172113 3.096259 0.048659 0.136656 0.138039 | 3.268010 3.176661 3.101999 0.054237 0.135229 0.131199 |
| 419.4 | Ag | 0.4175 | 3.262763 3.170349 3.102189 0.050766 0.136805 0.133754 | 3.264367 3.178423 3.095849 0.052320 0.135365 0.135799 |
| 439.5 | Ag | 0.4738 | 3.262574 3.171342 3.102101 0.049697 0.137253 0.133807 | 3.265789 3.178351 3.096515 0.053546 0.134847 0.135691 |
| 491.5 | Ag | 0.5124 | 3.260639 3.168485 3.099862 0.050441 0.137989 0.136975 | 3.268731 3.183085 3.099480 0.052616 0.135020 0.133893 |
| 501.3 | Ag | 0.4645 | 3.267422 3.177012 3.102505 0.051346 0.137603 0.135145 | 3.261192 3.173771 3.096362 0.051962 0.135042 0.135161 |
| 513.8 | Ag | 0.4057 | 3.263574 3.175388 3.099100 0.051450 0.136050 0.135121 | 3.264374 3.175471 3.099844 0.051559 0.136468 0.135014 |
| 533.6 | Ag | 0.3178 | 3.262033 3.171369 3.098251 0.051553 0.135955 0.136417 | 3.264616 3.177301 3.099908 0.051471 0.136162 0.132967 |
| 545.1 | Ag | 0.3768 | 3.265677 3.171867 3.098438 0.050884 0.136896 0.134373 | 3.261636 3.177795 3.100254 0.052255 0.135332 0.135337 |
| 554.5 | Ag | 0.3982 | 3.263916 3.171066 3.098785 0.050238 0.136788 0.133707 | 3.264145 3.179547 3.100511 0.052931 0.135969 0.136680 |
| 558.9 | Ag | 0.4401 | 3.265031 3.179731 3.100042 0.052206 0.135950 0.135908 | 3.263735 3.171377 3.099999 0.050973 0.136566 0.134038 |
| 567.8 | Ag | 0.4601 | 3.263522 3.180439 3.108620 0.056106 0.135116 0.138439 | 3.265796 3.171104 3.091744 0.047270 0.137421 0.131585 |
| 602.2 | Ag | 0.3746 | 3.265684 3.174409 3.100469 0.054101 0.135798 0.138672 | 3.262898 3.175880 3.098383 0.049045 0.136219 0.130835 |
| 607.1 | Ag | 0.4073 | 3.257670 3.170434 3.100865 0.049423 0.135752 0.131860 | 3.272237 3.181471 3.098971 0.053929 0.136924 0.138534 |
| 621.3 | Ag | 0.4585 | 3.266203 3.176510 3.100519 0.052179 0.136906 0.136026 | 3.266003 3.176939 3.101504 0.051796 0.136787 0.136132 |
| 627.4 | Ag | 0.3542 | 3.271253 3.180530 3.096893 0.055065 0.136823 0.137667 | 3.257803 3.169838 3.102992 0.048371 0.136189 0.133011 |
| 629.9 | Ag | 0.3137 | 3.270644 3.177446 3.101764 0.051986 0.137394 0.135043 | 3.256525 3.171466 3.096993 0.050850 0.134890 0.134623 |
| 645.4 | Ag | 0.3463 | 3.272816 3.180768 3.094425 0.057658 0.136635 0.136650 | 3.256444 3.170021 3.106380 0.045347 0.136542 0.133835 |
| 654.2 | Ag | 0.3244 | 3.261223 3.171643 3.097076 0.050306 0.135769 0.134727 | 3.266546 3.177980 3.102387 0.053145 0.137096 0.135612 |
| 661.1 | Ag | 0.2929 | 3.263385 3.174273 3.099299 0.051000 0.136058 0.134643 | 3.263382 3.174482 3.099353 0.051533 0.136150 0.134844 |
| 929.0 | Ag | 0.2971 | 3.262810 3.176093 3.098860 0.052444 0.138002 0.137102 | 3.264750 3.173015 3.099474 0.050394 0.134566 0.133004 |
| 942.3 | Ag | 0.3119 | 3.262751 3.178027 3.092116 0.056621 0.141158 0.143831 | 3.263866 3.171041 3.106173 0.046550 0.131769 0.126674 |
| 946.1 | Ag | 0.3268 | 3.261855 3.179799 3.103735 0.052296 0.138870 0.133082 | 3.266224 3.170229 3.094550 0.050323 0.133496 0.137456 |
| 948.8 | Ag | 0.2303 | 3.264510 3.179602 3.103916 0.052033 0.137557 0.133311 | 3.262359 3.169252 3.093747 0.050621 0.134717 0.136823 |
| 950.2 | Ag | 0.3031 | 3.255464 3.162628 3.083607 0.051886 0.135853 0.139038 | 3.271816 3.186469 3.115059 0.051168 0.136533 0.131236 |
| 987.9 | Ag | 0.3020 | 3.261999 3.170269 3.100144 0.048134 0.132180 0.129909 | 3.264056 3.177828 3.097399 0.054617 0.140207 0.139780 |
| 991.8 | Ag | 0.2414 | 3.257729 3.172205 3.099269 0.049610 0.135576 0.133181 | 3.268002 3.175831 3.097654 0.053395 0.136376 0.136383 |
| 996.7 | Ag | 0.4062 | 3.265066 3.176840 3.100359 0.052226 0.136202 0.135736 | 3.262579 3.175935 3.100680 0.051317 0.136296 0.135092 |
| 1004.2 | Ag | 0.4630 | 3.265369 3.175972 3.104830 0.049010 0.136205 0.136169 | 3.266147 3.175853 3.101350 0.051683 0.136076 0.135763 |
| 1009.7 | Ag | 0.4674 | 3.243938 3.169095 3.098670 0.049165 0.137459 0.129990 | 3.286497 3.181432 3.101222 0.054271 0.135082 0.140974 |
| 1012.7 | Ag | 0.3369 | 3.253832 3.170417 3.102857 0.046548 0.135127 0.131186 | 3.273814 3.178884 3.095074 0.056821 0.137077 0.138917 |
| 1057.2 | Ag | 0.3276 | 3.253040 3.169869 3.100595 0.046441 0.134104 0.127451 | 3.273685 3.179050 3.097551 0.056912 0.138482 0.142682 |
| 1098.7 | Ag | 0.3466 | 3.287776 3.195197 3.096098 0.057195 0.137345 0.154349 | 3.240068 3.154456 3.102334 0.046158 0.134907 0.115282 |
| 1101.5 | Ag | 0.3559 | 3.262583 3.180477 3.105431 0.049273 0.136671 0.135084 | 3.264964 3.169046 3.093655 0.053794 0.135748 0.134532 |
| 1119.9 | Ag | 0.3346 | 3.262141 3.174865 3.105176 0.049344 0.136087 0.132862 | 3.266618 3.176153 3.098580 0.052743 0.136246 0.136966 |
| 1128.6 | Ag | 0.3689 | 3.271707 3.177603 3.091574 0.056775 0.137339 0.141257 | 3.257637 3.173547 3.112752 0.045535 0.135487 0.128757 |

So the Raman tensors, in Å²/√amu, are as follows, with one for each partner of a degenerate mode.

| cm⁻¹ | Symmetry | xx | yy | zz | yz | xz | xy |
| --- | --- | --- | --- | --- | --- | --- | --- |
| 34.6 | Ag | -0.071 | -0.032 | -0.047 | 0.035 | -0.004 | 0.014 |
| 47.0 | Ag | -0.014 | 0.045 | 0.037 | -0.044 | -0.044 | -0.044 |
| 60.7 | Ag | 0.068 | -0.019 | 0.081 | -0.037 | 0.016 | 0.085 |
| 76.5 | Ag | 0.003 | 0.032 | -0.108 | 0.009 | -0.012 | -0.074 |
| 83.7 | Ag | 0.122 | 0.251 | 0.175 | -0.014 | -0.106 | -0.570 |
| 86.8 | Ag | 0.029 | 0.042 | 0.122 | -0.013 | -0.034 | -0.109 |
| 90.7 | Ag | -0.182 | -0.166 | -0.414 | -0.016 | 0.010 | 0.373 |
| 95.8 | Ag | -0.075 | 0.048 | -0.059 | 0.005 | 0.028 | 0.053 |
| 120.1 | Ag | 0.005 | -0.236 | 0.126 | 0.035 | -0.022 | 0.137 |
| 123.0 | Ag | 0.054 | 0.034 | 0.048 | 0.019 | -0.015 | -0.127 |
| 129.8 | Ag | 0.030 | -0.095 | 0.163 | -0.001 | 0.039 | 0.089 |
| 141.6 | Ag | 0.056 | 0.284 | -0.184 | 0.009 | 0.005 | -0.085 |
| 146.2 | Ag | -0.003 | 0.049 | 0.021 | -0.061 | -0.015 | -0.029 |
| 157.4 | Ag | -0.138 | -0.051 | -0.051 | -0.035 | -0.030 | 0.000 |
| 167.5 | Ag | 0.197 | 0.094 | 0.280 | -0.143 | 0.009 | -0.367 |
| 170.8 | Ag | 0.109 | -0.074 | 0.056 | 0.083 | 0.007 | -0.006 |
| 179.9 | Ag | 0.098 | -0.029 | 0.299 | 0.020 | 0.080 | 0.088 |
| 193.4 | Ag | 0.329 | 0.008 | 0.080 | -0.249 | -0.064 | -0.121 |
| 195.7 | Ag | -0.242 | 0.087 | -0.102 | 0.057 | 0.009 | -0.132 |
| 199.6 | Ag | -0.022 | 0.053 | 0.068 | -0.128 | 0.039 | -0.063 |
| 209.3 | Ag | -0.218 | 0.090 | 0.046 | -0.075 | 0.105 | -0.061 |
| 218.7 | Ag | 0.204 | -0.004 | 0.002 | -0.040 | -0.024 | 0.068 |
| 225.3 | Ag | 0.071 | 0.030 | 0.162 | 0.076 | -0.019 | 0.061 |
| 231.7 | Ag | 0.275 | 0.125 | 0.164 | -0.036 | -0.043 | 0.086 |
| 244.3 | Ag | -0.418 | -0.320 | -0.534 | 0.118 | 0.117 | 0.070 |
| 247.0 | Ag | 0.402 | 0.307 | 0.633 | 0.145 | -0.150 | -0.069 |
| 255.7 | Ag | -0.156 | -0.008 | -0.098 | -0.167 | 0.053 | 0.244 |
| 256.9 | Ag | -0.054 | -0.015 | -0.167 | -0.010 | 0.002 | -0.017 |
| 262.7 | Ag | 0.022 | -0.115 | -0.371 | 0.054 | 0.027 | -0.066 |
| 274.7 | Ag | 0.178 | 0.022 | 0.274 | -0.061 | 0.021 | -0.236 |
| 277.7 | Ag | 0.325 | 0.446 | 0.793 | 0.242 | -0.365 | -0.715 |
| 283.0 | Ag | 0.111 | 0.139 | -0.225 | 0.205 | -0.070 | -0.084 |
| 302.3 | Ag | 0.058 | -0.117 | -0.189 | 0.010 | -0.160 | -0.026 |
| 316.7 | Ag | -0.195 | 0.030 | -0.432 | -0.189 | -0.093 | -0.151 |
| 322.4 | Ag | -0.280 | 0.004 | 0.091 | -0.303 | -0.092 | -0.069 |
| 336.2 | Ag | -0.107 | 0.213 | 0.019 | -0.308 | -0.280 | -0.012 |
| 367.5 | Ag | -0.035 | -0.019 | 0.097 | -0.021 | 0.031 | -0.013 |
| 375.8 | Ag | -0.166 | -0.301 | -0.659 | 0.177 | -0.041 | 0.017 |
| 379.4 | Ag | -0.225 | -0.499 | -0.088 | 0.157 | 0.238 | -0.088 |
| 388.6 | Ag | 0.189 | 0.267 | 0.029 | -0.006 | -0.001 | 0.021 |
| 394.8 | Ag | 0.173 | 0.042 | -0.013 | 0.083 | 0.086 | -0.032 |
| 399.5 | Ag | -0.841 | -1.071 | -1.174 | -0.123 | 0.057 | 0.359 |
| 400.9 | Ag | 0.535 | 0.411 | 0.681 | 0.201 | -0.089 | -0.396 |
| 405.7 | Ag | -0.433 | -0.212 | -0.267 | -0.260 | 0.066 | 0.319 |
| 419.4 | Ag | -0.089 | -0.447 | 0.351 | -0.086 | 0.080 | -0.113 |
| 439.5 | Ag | -0.157 | -0.342 | 0.273 | -0.188 | 0.118 | -0.092 |
| 491.5 | Ag | -0.365 | -0.659 | 0.017 | -0.098 | 0.134 | 0.139 |
| 501.3 | Ag | 0.310 | 0.161 | 0.306 | -0.031 | 0.128 | -0.001 |
| 513.8 | Ag | -0.046 | -0.005 | -0.042 | -0.006 | -0.024 | 0.006 |
| 533.6 | Ag | -0.188 | -0.432 | -0.121 | 0.006 | -0.015 | 0.251 |
| 545.1 | Ag | 0.248 | -0.364 | -0.112 | -0.084 | 0.096 | -0.059 |
| 554.5 | Ag | -0.013 | -0.493 | -0.100 | -0.156 | 0.048 | -0.173 |
| 558.9 | Ag | 0.068 | 0.439 | 0.002 | 0.065 | -0.032 | 0.098 |
| 567.8 | Ag | -0.114 | 0.469 | 0.849 | 0.444 | -0.116 | 0.345 |
| 602.2 | Ag | 0.172 | -0.091 | 0.129 | 0.312 | -0.026 | 0.484 |
| 607.1 | Ag | -0.827 | -0.627 | 0.108 | -0.256 | -0.067 | -0.379 |
| 621.3 | Ag | 0.010 | -0.022 | -0.050 | 0.019 | 0.006 | -0.005 |
| 627.4 | Ag | 0.879 | 0.698 | -0.398 | 0.437 | 0.041 | 0.304 |
| 629.9 | Ag | 1.041 | 0.441 | 0.352 | 0.084 | 0.185 | 0.031 |
| 645.4 | Ag | 1.094 | 0.718 | -0.799 | 0.823 | 0.006 | 0.188 |
| 654.2 | Ag | -0.380 | -0.452 | -0.379 | -0.202 | -0.095 | -0.063 |
| 661.1 | Ag | 0.000 | -0.017 | -0.004 | -0.042 | -0.007 | -0.016 |
| 929.0 | Ag | -0.151 | 0.240 | -0.048 | 0.160 | 0.268 | 0.319 |
| 942.3 | Ag | -0.083 | 0.518 | -1.043 | 0.747 | 0.696 | 1.273 |
| 946.1 | Ag | -0.309 | 0.678 | 0.650 | 0.140 | 0.380 | -0.310 |
| 948.8 | Ag | 0.216 | 1.040 | 1.022 | 0.142 | 0.285 | -0.353 |
| 950.2 | Ag | -1.248 | -1.820 | -2.401 | 0.055 | -0.052 | 0.595 |
| 987.9 | Ag | -0.158 | -0.579 | 0.210 | -0.497 | -0.615 | -0.756 |
| 991.8 | Ag | -0.985 | -0.348 | 0.155 | -0.363 | -0.077 | -0.307 |
| 996.7 | Ag | 0.142 | 0.052 | -0.018 | 0.052 | -0.005 | 0.037 |
| 1004.2 | Ag | -0.039 | 0.006 | 0.174 | -0.134 | 0.006 | 0.020 |
| 1009.7 | Ag | -2.107 | -0.611 | -0.126 | -0.253 | 0.118 | -0.544 |
| 1012.7 | Ag | -1.372 | -0.581 | 0.534 | -0.705 | -0.134 | -0.531 |
| 1057.2 | Ag | -1.458 | -0.649 | 0.215 | -0.740 | -0.309 | -1.076 |
| 1098.7 | Ag | 3.185 | 2.719 | -0.416 | 0.737 | 0.163 | 2.608 |
| 1101.5 | Ag | -0.155 | 0.743 | 0.766 | -0.294 | 0.060 | 0.036 |
| 1119.9 | Ag | -0.310 | -0.089 | 0.456 | -0.235 | -0.011 | -0.284 |
| 1128.6 | Ag | 0.882 | 0.254 | -1.328 | 0.705 | 0.116 | 0.784 |

#### The lines of a powder

A powder sees only a tensor's mean a and its anisotropy γ, summed in squares over any partners. The activity, here for each primitive cell, is 45a² + 7γ², and the depolarisation ratio is 3γ²/(45a² + 4γ²), which is 0.75 unless the mode keeps the whole symmetry. For the strongest line, at 84 cm⁻¹ (Ag), a² = 0.0334 and γ² = 1.0205 Å⁴/amu, so 45a² + 7γ² = 8.65. A line's area is the activity times (ν₀ − ν)⁴ (n + 1)/ν, where ν₀ is the laser's 18,797 cm⁻¹ and n is the mode's occupation, here 2.024 at 300 K. As the share of the light that is sent straight back, this line's is 38.5 × 10⁻⁹ per cm and steradian.

| cm⁻¹ | Symmetry | a² | γ² | Activity (Å⁴/amu) | Depolarisation | Area (strongest = 100) | Kinetic energy and motion |
| --- | --- | --- | --- | --- | --- | --- | --- |
| 34.6 | Ag | 0.0025 | 0.0055 | 0.151 | 0.12 | 9.2 | Cu 46%, O 33%, P 16% |
| 47.0 | Ag | 0.0005 | 0.0207 | 0.168 | 0.58 | 5.7 | Cu 48%, O 34%, P 16% |
| 60.7 | Ag | 0.0019 | 0.0353 | 0.331 | 0.47 | 6.9 | Cu 42%, O 35%, P 16% |
| 76.5 | Ag | 0.0006 | 0.0334 | 0.261 | 0.63 | 3.6 | Cu 66%, O 22% |
| 83.7 | Ag | 0.0334 | 1.02 | 8.65 | 0.55 | 100.0 | Cu 56%, O 31% |
| 86.8 | Ag | 0.0042 | 0.0474 | 0.520 | 0.38 | 5.6 | Cu 70%, O 21% |
| 90.7 | Ag | 0.0646 | 0.476 | 6.24 | 0.30 | 62.4 | Cu 65%, O 26% |
| 95.8 | Ag | 0.0008 | 0.0242 | 0.207 | 0.54 | 1.9 | Cu 65%, O 22% |
| 120.1 | Ag | 0.0012 | 0.163 | 1.20 | 0.69 | 7.2 | Cu 41%, O 40% |
| 123.0 | Ag | 0.0021 | 0.0508 | 0.449 | 0.51 | 2.6 | Cu 52%, O 33% |
| 129.8 | Ag | 0.0011 | 0.0777 | 0.592 | 0.65 | 3.1 | Cu 59%, O 30% |
| 141.6 | Ag | 0.0027 | 0.186 | 1.42 | 0.64 | 6.5 | Cu 49%, O 41% |
| 146.2 | Ag | 0.0005 | 0.0166 | 0.138 | 0.56 | 0.6 | O 45%, Cu 27% |
| 157.4 | Ag | 0.0065 | 0.0139 | 0.388 | 0.12 | 1.5 | Cu 47%, O 43% |
| 167.5 | Ag | 0.0363 | 0.492 | 5.08 | 0.41 | 17.3 | Cu 43%, O 37% |
| 170.8 | Ag | 0.0009 | 0.0473 | 0.372 | 0.62 | 1.2 | O 58%, Cu 22% |
| 179.9 | Ag | 0.0150 | 0.126 | 1.56 | 0.32 | 4.7 | O 44%, Cu 34% |
| 193.4 | Ag | 0.0193 | 0.328 | 3.17 | 0.45 | 8.5 | O 57%, Cu 34% |
| 195.7 | Ag | 0.0073 | 0.144 | 1.34 | 0.48 | 3.5 | O 62%, Cu 28% |
| 199.6 | Ag | 0.0011 | 0.0724 | 0.555 | 0.64 | 1.4 | Cu 55%, O 33% |
| 209.3 | Ag | 0.0008 | 0.144 | 1.04 | 0.71 | 2.5 | O 49%, Cu 29% |
| 218.7 | Ag | 0.0045 | 0.0627 | 0.643 | 0.41 | 1.4 | O 68%, Cu 17% |
| 225.3 | Ag | 0.0077 | 0.0435 | 0.650 | 0.25 | 1.4 | Cu 35%, O 31%, Ca 28% |
| 231.7 | Ag | 0.0353 | 0.0498 | 1.94 | 0.08 | 3.9 | O 68% |
| 244.3 | Ag | 0.180 | 0.132 | 9.00 | 0.05 | 16.5 | O 65%, P 19% |
| 247.0 | Ag | 0.200 | 0.230 | 10.6 | 0.07 | 19.1 | Cu 32%, O 32%, Ca 27% |
| 255.7 | Ag | 0.0076 | 0.287 | 2.36 | 0.58 | 4.0 | O 53%, Cu 33% |
| 256.9 | Ag | 0.0062 | 0.0201 | 0.417 | 0.17 | 0.7 | O 71%, Cu 18% |
| 262.7 | Ag | 0.0239 | 0.143 | 2.08 | 0.26 | 3.4 | O 65%, Cu 24% |
| 274.7 | Ag | 0.0249 | 0.228 | 2.72 | 0.34 | 4.1 | O 70% |
| 277.7 | Ag | 0.272 | 2.29 | 28.3 | 0.32 | 42.5 | O 57%, Cu 24%, P 16% |
| 283.0 | Ag | 0.0001 | 0.285 | 2.00 | 0.75 | 2.9 | O 62%, Cu 25% |
| 302.3 | Ag | 0.0068 | 0.128 | 1.20 | 0.47 | 1.6 | O 46%, Ca 29%, Cu 16% |
| 316.7 | Ag | 0.0396 | 0.361 | 4.30 | 0.34 | 5.3 | O 56%, P 16% |
| 322.4 | Ag | 0.0038 | 0.428 | 3.17 | 0.68 | 3.8 | O 46%, Cu 37% |
| 336.2 | Ag | 0.0017 | 0.597 | 4.26 | 0.73 | 4.8 | O 62%, Cu 26%; stretches Cu–O |
| 367.5 | Ag | 0.0002 | 0.0203 | 0.152 | 0.67 | 0.2 | O 66%, Cu 21%; stretches Cu–O |
| 375.8 | Ag | 0.141 | 0.295 | 8.40 | 0.12 | 8.0 | O 66%, Cu 20% |
| 379.4 | Ag | 0.0733 | 0.400 | 6.09 | 0.24 | 5.8 | O 76%, Cu 16% |
| 388.6 | Ag | 0.0261 | 0.0456 | 1.50 | 0.10 | 1.4 | O 90%; bends PO₄ groups |
| 394.8 | Ag | 0.0046 | 0.0737 | 0.721 | 0.44 | 0.6 | O 75% |
| 399.5 | Ag | 1.06 | 0.530 | 51.3 | 0.03 | 45.1 | O 78%; bends PO₄ groups |
| 400.9 | Ag | 0.294 | 0.670 | 17.9 | 0.13 | 15.7 | O 65%, Cu 19% |
| 405.7 | Ag | 0.0925 | 0.560 | 8.09 | 0.26 | 6.9 | O 62%, Cu 20% |
| 419.4 | Ag | 0.0038 | 0.560 | 4.09 | 0.70 | 3.4 | O 83% |
| 439.5 | Ag | 0.0057 | 0.471 | 3.56 | 0.66 | 2.7 | O 82%; bends PO₄ groups |
| 491.5 | Ag | 0.113 | 0.486 | 8.48 | 0.21 | 5.6 | O 87%; bends PO₄ groups |
| 501.3 | Ag | 0.0672 | 0.0732 | 3.54 | 0.07 | 2.3 | O 87%; bends PO₄ groups |
| 513.8 | Ag | 0.0010 | 0.0035 | 0.0674 | 0.18 | 0.0 | O 76%, P 22%; bends PO₄ groups |
| 533.6 | Ag | 0.0610 | 0.270 | 4.64 | 0.21 | 2.7 | O 76%, P 20%; bends PO₄ groups |
| 545.1 | Ag | 0.0057 | 0.343 | 2.66 | 0.63 | 1.5 | O 84%; bends PO₄ groups |
| 554.5 | Ag | 0.0408 | 0.365 | 4.40 | 0.33 | 2.5 | O 80%, P 17%; bends PO₄ groups |
| 558.9 | Ag | 0.0288 | 0.211 | 2.78 | 0.30 | 1.5 | O 76%, P 22%; bends PO₄ groups |
| 567.8 | Ag | 0.161 | 1.70 | 19.1 | 0.36 | 10.4 | O 75%, P 22%; bends PO₄ groups |
| 602.2 | Ag | 0.0049 | 1.06 | 7.62 | 0.71 | 3.8 | O 82%, P 17%; bends PO₄ groups |
| 607.1 | Ag | 0.202 | 1.37 | 18.6 | 0.28 | 9.3 | O 86%; bends PO₄ groups |
| 621.3 | Ag | 0.0004 | 0.0040 | 0.0468 | 0.35 | 0.0 | O 79%, P 18%; bends PO₄ groups |
| 627.4 | Ag | 0.154 | 2.29 | 23.0 | 0.43 | 11.0 | O 83%; bends PO₄ groups |
| 629.9 | Ag | 0.374 | 0.548 | 20.7 | 0.09 | 9.8 | O 79%, P 17%; bends PO₄ groups |
| 645.4 | Ag | 0.114 | 5.15 | 41.2 | 0.60 | 18.9 | O 80%, P 18%; bends PO₄ groups |
| 654.2 | Ag | 0.163 | 0.167 | 8.49 | 0.06 | 3.8 | O 78%, P 20%; bends PO₄ groups |
| 661.1 | Ag | 0 | 0.0065 | 0.0473 | 0.69 | 0.0 | O 81%; bends PO₄ groups |
| 929.0 | Ag | 0.0002 | 0.720 | 5.05 | 0.75 | 1.5 | O 90%; stretches P–O |
| 942.3 | Ag | 0.0410 | 9.85 | 70.8 | 0.72 | 20.2 | O 66%, P 34%; stretches P–O out of phase |
| 946.1 | Ag | 0.115 | 1.73 | 17.3 | 0.43 | 4.9 | O 91%; stretches P–O |
| 948.8 | Ag | 0.576 | 1.34 | 35.3 | 0.13 | 10.0 | O 93%; stretches P–O |
| 950.2 | Ag | 3.32 | 2.08 | 164 | 0.04 | 46.2 | O 94%; stretches P–O |
| 987.9 | Ag | 0.0308 | 4.06 | 29.8 | 0.69 | 8.0 | O 69%, P 31%; stretches P–O out of phase |
| 991.8 | Ag | 0.154 | 1.67 | 18.6 | 0.37 | 5.0 | O 63%, P 37%; stretches P–O out of phase |
| 996.7 | Ag | 0.0034 | 0.0315 | 0.373 | 0.34 | 0.1 | O 61%, P 39%; stretches P–O out of phase |
| 1004.2 | Ag | 0.0022 | 0.0926 | 0.748 | 0.59 | 0.2 | O 68%, P 32%; stretches P–O out of phase |
| 1009.7 | Ag | 0.899 | 4.32 | 70.7 | 0.22 | 18.4 | O 64%, P 36%; stretches P–O out of phase |
| 1012.7 | Ag | 0.224 | 5.15 | 46.1 | 0.50 | 12.0 | O 64%, P 36%; stretches P–O out of phase |
| 1057.2 | Ag | 0.398 | 7.50 | 70.4 | 0.47 | 17.3 | O 58%, P 42%; stretches P–O out of phase |
| 1098.7 | Ag | 3.35 | 33.6 | 386 | 0.35 | 90.4 | O 59%, P 41%; stretches P–O out of phase |
| 1101.5 | Ag | 0.204 | 1.10 | 16.9 | 0.24 | 3.9 | O 59%, P 41%; stretches P–O out of phase |
| 1119.9 | Ag | 0.0004 | 0.874 | 6.13 | 0.75 | 1.4 | O 59%, P 40%; stretches P–O out of phase |
| 1128.6 | Ag | 0.0041 | 7.27 | 51.1 | 0.75 | 11.6 | O 59%, P 41%; stretches P–O out of phase |

The Raman tensors are static ones, which hold for a laser well below the crystal's electronic transitions. On its k-mesh, r²SCAN+rVV10+U gives a gap of 1.97 eV and a smallest direct gap of 2.03 eV. The HSE06 run for the field gives a gap of 3.64 eV on its own mesh. The laser's 2.33 eV lies within the range of these gaps, so the light may be absorbed, and the scattering may be resonant or nearly so.

These gaps are only a guide to where absorption starts, since semilocal functionals tend to make gaps too small, a k-mesh can miss the band edges, and excitons are left out. The modes' frequencies and symmetries don't depend on the laser, but the strengths are those of scattering far from resonance, and a spectrum measured with this laser may have different ones.

A band gap doesn't give the energies of any transitions within the d shell of Cu, which can lie below it. One near the laser's energy could change the lines' strengths.

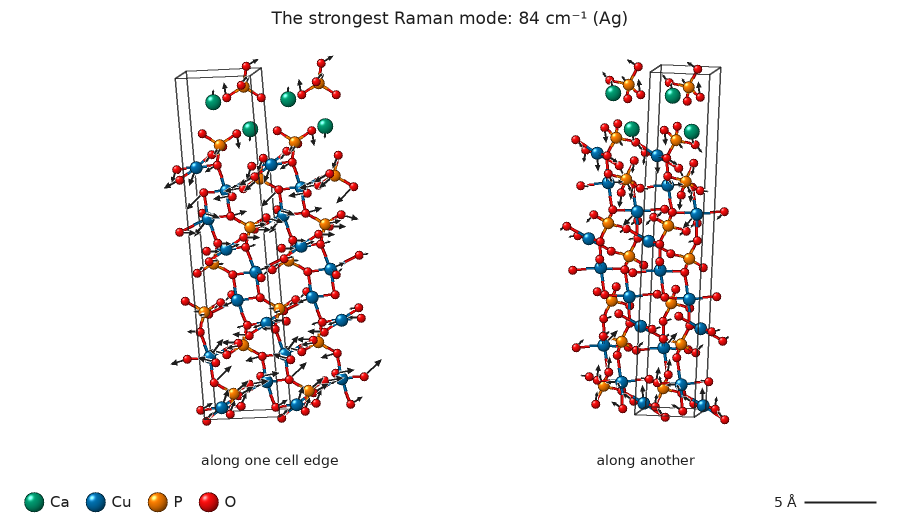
The strongest Raman mode of ordering F2-1 (P-1), at 84 cm⁻¹ (Ag). Its kinetic energy and motion: Cu 56%, O 31%. The arrows give the atoms' displacements, much enlarged and seen along two edges of the cell. Those under 15% of the largest are left out.

With each line a Lorentzian of 6 cm⁻¹, an assumed width, the spectrum's peaks are as follows, in % of the tallest.

| cm⁻¹ | Height |
| --- | --- |
| 35 | 9.0 |
| 47 | 6.7 |
| 61 | 8.8 |
| 84 | 100.0 |
| 90 | 72.0 |
| 120 | 9.4 |
| 130 | 5.1 |
| 142 | 7.1 |
| 168 | 16.7 |
| 180 | 6.0 |
| 194 | 10.7 |
| 209 | 3.5 |
| 219 | 2.8 |
| 232 | 5.7 |
| 246 | 27.3 |
| 255 | 8.4 |
| 262 | 6.6 |
| 278 | 40.5 |
| 302 | 2.6 |
| 317 | 6.1 |
| 322 | 5.1 |
| 336 | 4.9 |
| 376 | 10.5 |
| 400 | 53.3 |
| 419 | 4.7 |
| 440 | 3.0 |
| 492 | 5.3 |
| 501 | 2.6 |
| 534 | 2.8 |
| 545 | 2.1 |
| 555 | 3.4 |
| 559 | 3.3 |
| 568 | 9.6 |
| 607 | 9.7 |
| 628 | 16.4 |
| 646 | 17.7 |
| 654 | 5.6 |
| 943 | 26.9 |
| 950 | 52.4 |
| 988 | 9.7 |
| 1010 | 22.5 |
| 1057 | 15.9 |
| 1099 | 81.7 |
| 1120 | 4.1 |
| 1128 | 11.2 |

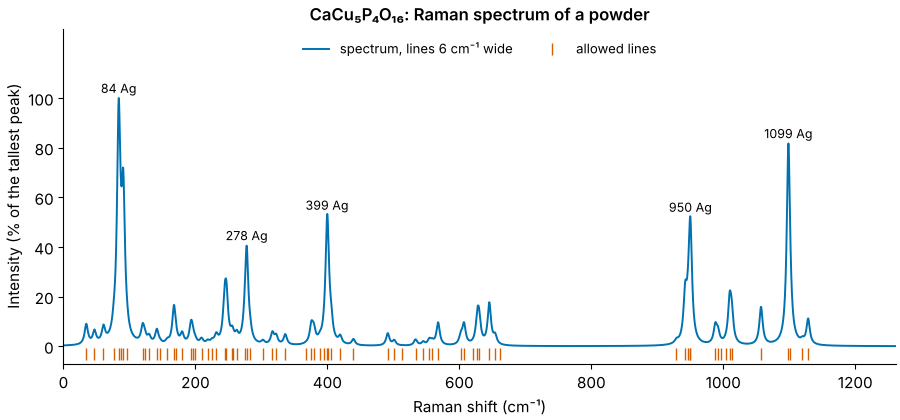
The Stokes Raman spectrum of a powder of ordering F2-1 (P-1), for a laser at 532 nm and 300 K, with resonance left out, with an assumed width of 6 cm⁻¹. The ticks mark every real line that symmetry allows.

#### Error bars

Strong modes were repeated from a mesh of 5×4×1, which returned:

| cm⁻¹ | Symmetry | Q | At +Q | At −Q |
| --- | --- | --- | --- | --- |
| 1098.7 | Ag | 0.3466 | 3.291629 3.199665 3.096403 0.057148 0.137590 0.154011 | 3.243869 3.158627 3.102632 0.046093 0.135135 0.114893 |
| 942.3 | Ag | 0.3119 | 3.266593 3.182349 3.092421 0.056560 0.141397 0.143464 | 3.267660 3.175343 3.106470 0.046494 0.132002 0.126319 |

For the mode at 1099 cm⁻¹ (Ag), the tensor above, which is averaged over the symmetry, has a summed square of 32.45 Å⁴/amu. Times (8πQ/V)², with V = 581.49 Å³, that is 0.007283 for the change in ε∞. The repeat gives 0.007321, which differs by 1%, rounded up. For the mode at 942 cm⁻¹ (Ag), the tensor above, which is averaged over the symmetry, has a summed square of 6.688 Å⁴/amu. Times (8πQ/V)², with V = 581.49 Å³, that is 0.001216 for the change in ε∞. The repeat gives 0.001215, which differs by 1%, rounded up. The areas are uncertain by about as much.

The error bars are numerical, and rounded up. They leave out the functional's own error, which is usually the larger, and all effects of temperature.

### Ordering F2-2 (P1)

#### The Raman tensors

A vibration scatters light if it changes the polarisability. The modes are from r²SCAN+rVV10 with a Hubbard U of 2.56 eV on Cu. Each allowed mode was frozen in, by 0.03 Å for the atom that moves most and in both senses, and ε∞ was calculated for both in HSE06, in our DFT code, on a mesh of 4×3×1 k-points. The slope of the polarisability is V/4π times that of ε∞, and was averaged over the symmetry. This took the place of third-order perturbation theory, which was used only without spin.

The log of the vibrations tells of the spins and the U.

Our DFT code returned these values of ε∞, as xx, yy, zz, yz, xz and xy, with the normal coordinate Q in Å √amu:

| cm⁻¹ | Symmetry | Q | At +Q | At −Q |
| --- | --- | --- | --- | --- |
| 32.7 | A | 0.6315 | 3.228059 3.155387 3.109743 0.035202 0.129679 0.132412 | 3.228101 3.155426 3.109939 0.035225 0.129697 0.132505 |
| 33.6 | A | 0.7933 | 3.227973 3.155569 3.109868 0.035492 0.129687 0.132063 | 3.228231 3.155281 3.109858 0.034931 0.129681 0.132843 |
| 46.6 | A | 0.7013 | 3.228116 3.155440 3.109815 0.035214 0.129709 0.132491 | 3.228069 3.155402 3.109918 0.035208 0.129697 0.132446 |
| 50.3 | A | 0.7460 | 3.228367 3.156167 3.110537 0.034751 0.129072 0.131435 | 3.227846 3.154714 3.109228 0.035663 0.130333 0.133518 |
| 59.3 | A | 0.8156 | 3.228184 3.155499 3.109859 0.035199 0.129628 0.132415 | 3.228210 3.155579 3.110080 0.035253 0.129670 0.132522 |
| 78.4 | A | 0.6484 | 3.227927 3.155429 3.109937 0.035193 0.129722 0.132423 | 3.228009 3.155510 3.109903 0.035219 0.129744 0.132361 |
| 83.0 | A | 0.5093 | 3.226349 3.153295 3.107930 0.035027 0.130207 0.136887 | 3.229677 3.157574 3.111905 0.035393 0.129205 0.127885 |
| 84.3 | A | 0.5704 | 3.227541 3.155282 3.109337 0.034648 0.129771 0.134094 | 3.228615 3.155664 3.110561 0.035735 0.129651 0.130687 |
| 84.8 | A | 0.4904 | 3.228051 3.155429 3.109910 0.035176 0.129713 0.132541 | 3.228147 3.155492 3.109886 0.035209 0.129698 0.132369 |
| 91.1 | A | 0.5105 | 3.228078 3.155377 3.109897 0.035198 0.129652 0.132346 | 3.228077 3.155474 3.109966 0.035192 0.129770 0.132417 |
| 92.8 | A | 0.6408 | 3.229199 3.156464 3.111485 0.035735 0.129614 0.130494 | 3.227164 3.154519 3.108534 0.034706 0.129759 0.134302 |
| 104.9 | A | 0.6045 | 3.228218 3.155576 3.110188 0.035146 0.129689 0.132181 | 3.227927 3.155466 3.109841 0.035239 0.129743 0.132586 |
| 106.9 | A | 0.6425 | 3.230145 3.156937 3.112192 0.034880 0.129069 0.129537 | 3.226094 3.154180 3.107922 0.035521 0.130339 0.135233 |
| 111.8 | A | 0.5484 | 3.228227 3.155427 3.110134 0.035103 0.129689 0.132293 | 3.228104 3.155558 3.110001 0.035235 0.129708 0.132448 |
| 116.0 | A | 0.6420 | 3.227164 3.156992 3.110312 0.034016 0.129125 0.132115 | 3.229399 3.154129 3.109669 0.036431 0.130267 0.132870 |
| 119.3 | A | 0.5563 | 3.228300 3.155619 3.110109 0.035193 0.129711 0.132489 | 3.228227 3.155616 3.110002 0.035189 0.129756 0.132378 |
| 125.2 | A | 0.5566 | 3.228750 3.154506 3.110265 0.035337 0.130195 0.133695 | 3.227748 3.156876 3.109956 0.035006 0.129250 0.131190 |
| 130.3 | A | 0.5762 | 3.228349 3.155588 3.110322 0.035173 0.129766 0.132467 | 3.228276 3.155677 3.109939 0.035202 0.129667 0.132480 |
| 131.6 | A | 0.6084 | 3.228289 3.156026 3.109739 0.035222 0.129709 0.132598 | 3.228348 3.155577 3.110647 0.035039 0.129813 0.132393 |
| 132.7 | A | 0.5754 | 3.228673 3.159982 3.106566 0.034865 0.129927 0.131024 | 3.227894 3.151459 3.113683 0.035534 0.129427 0.133950 |
| 138.2 | A | 0.3901 | 3.228863 3.157654 3.108545 0.036247 0.130065 0.131201 | 3.227518 3.153369 3.111518 0.034118 0.129332 0.133679 |
| 141.8 | A | 0.4324 | 3.227737 3.155170 3.110542 0.035805 0.129782 0.132190 | 3.228680 3.156043 3.109696 0.034547 0.129588 0.132752 |
| 143.8 | A | 0.4966 | 3.228285 3.155589 3.110152 0.035126 0.129702 0.132409 | 3.228228 3.155613 3.110055 0.035274 0.129669 0.132521 |
| 152.2 | A | 0.5868 | 3.228400 3.155744 3.110306 0.035308 0.129749 0.132723 | 3.228344 3.155707 3.110091 0.035132 0.129747 0.132383 |
| 157.6 | A | 0.6955 | 3.229062 3.155983 3.109091 0.034287 0.130093 0.131277 | 3.228080 3.155784 3.111858 0.036021 0.129378 0.133791 |
| 159.7 | A | 0.5703 | 3.228323 3.155786 3.110109 0.035117 0.129758 0.132479 | 3.228392 3.155855 3.110161 0.035249 0.129767 0.132673 |
| 164.4 | A | 0.6056 | 3.225953 3.156268 3.104768 0.036970 0.129505 0.136076 | 3.230937 3.155073 3.115688 0.033444 0.130025 0.128980 |
| 166.1 | A | 0.4899 | 3.228457 3.155836 3.110175 0.035285 0.129675 0.132573 | 3.228585 3.155882 3.110659 0.035039 0.129806 0.132488 |
| 174.5 | A | 0.3796 | 3.229806 3.155356 3.110550 0.036573 0.129328 0.131793 | 3.226803 3.155837 3.109733 0.033787 0.130183 0.133170 |
| 178.2 | A | 0.5205 | 3.228477 3.155876 3.110423 0.035153 0.129819 0.132376 | 3.228584 3.155771 3.110221 0.035171 0.129773 0.132639 |
| 178.8 | A | 0.4988 | 3.228688 3.157400 3.112327 0.034308 0.130621 0.130334 | 3.228128 3.154107 3.108215 0.035998 0.128920 0.134688 |
| 186.8 | A | 0.4961 | 3.228552 3.155776 3.110523 0.035193 0.129816 0.132541 | 3.228485 3.155759 3.110131 0.035236 0.129769 0.132479 |
| 193.0 | A | 0.4871 | 3.226224 3.156434 3.110299 0.036818 0.130812 0.132610 | 3.231024 3.155447 3.110592 0.033566 0.128759 0.132627 |
| 194.9 | A | 0.4057 | 3.228229 3.155660 3.109774 0.035182 0.129661 0.132392 | 3.228570 3.155717 3.110511 0.035211 0.129862 0.132631 |
| 195.1 | A | 0.3545 | 3.227075 3.155748 3.109231 0.034756 0.129468 0.131620 | 3.229421 3.155333 3.110698 0.035691 0.129963 0.133341 |
| 201.3 | A | 0.5667 | 3.230185 3.156693 3.112227 0.032615 0.129277 0.130988 | 3.227018 3.154909 3.108611 0.037820 0.130268 0.133984 |
| 201.8 | A | 0.6387 | 3.228837 3.155888 3.110839 0.034915 0.129759 0.132296 | 3.228615 3.155728 3.110350 0.035472 0.129902 0.132657 |
| 211.0 | A | 0.3516 | 3.228607 3.155540 3.109680 0.035333 0.129737 0.132415 | 3.228030 3.155645 3.110358 0.035097 0.129743 0.132548 |
| 212.2 | A | 0.3684 | 3.228449 3.156229 3.111831 0.034848 0.130226 0.132647 | 3.228188 3.154990 3.108233 0.035533 0.129248 0.132359 |
| 214.8 | A | 0.5452 | 3.229075 3.156272 3.111187 0.035137 0.129975 0.132572 | 3.228557 3.155806 3.109650 0.035334 0.129624 0.132546 |
| 219.4 | A | 0.5156 | 3.230922 3.157307 3.112889 0.035713 0.128945 0.133121 | 3.226040 3.154275 3.107976 0.034620 0.130548 0.131940 |
| 225.4 | A | 0.5600 | 3.228634 3.155831 3.110974 0.035028 0.129903 0.132490 | 3.228375 3.155633 3.109889 0.035228 0.129643 0.132525 |
| 231.3 | A | 0.4586 | 3.229259 3.157221 3.112252 0.035900 0.130316 0.131986 | 3.227691 3.154408 3.108188 0.034600 0.129134 0.133156 |
| 235.7 | A | 0.4524 | 3.228572 3.155815 3.110204 0.035210 0.129656 0.132411 | 3.228425 3.155719 3.110138 0.035283 0.129773 0.132509 |
| 238.7 | A | 0.4838 | 3.233617 3.158374 3.115866 0.035248 0.128474 0.133272 | 3.223562 3.153382 3.104577 0.035232 0.131001 0.131855 |
| 244.3 | A | 0.5028 | 3.228463 3.155750 3.109896 0.035349 0.129752 0.132665 | 3.228559 3.155865 3.110442 0.035090 0.129731 0.132484 |
| 248.0 | A | 0.3250 | 3.230311 3.157634 3.114253 0.034395 0.129048 0.131553 | 3.226177 3.153492 3.105811 0.036107 0.130360 0.133368 |
| 253.1 | A | 0.3992 | 3.228329 3.154328 3.111299 0.034431 0.129133 0.131500 | 3.228564 3.157189 3.108997 0.036012 0.130373 0.133519 |
| 253.9 | A | 0.4110 | 3.228510 3.155767 3.110113 0.035361 0.129717 0.132413 | 3.228441 3.155740 3.110218 0.035162 0.129723 0.132578 |
| 255.0 | A | 0.4847 | 3.227533 3.154051 3.109418 0.033571 0.128659 0.131700 | 3.229472 3.157617 3.110791 0.036982 0.130801 0.133396 |
| 256.1 | A | 0.4762 | 3.228389 3.155774 3.110413 0.034991 0.129553 0.132295 | 3.228985 3.156213 3.110420 0.035459 0.129835 0.132783 |
| 258.3 | A | 0.4153 | 3.228476 3.155842 3.110438 0.035204 0.129864 0.132723 | 3.228679 3.155808 3.110076 0.035346 0.129639 0.132286 |
| 258.6 | A | 0.4125 | 3.227459 3.155379 3.109797 0.035047 0.130056 0.133411 | 3.229731 3.156191 3.110786 0.035523 0.129488 0.131625 |
| 264.9 | A | 0.5519 | 3.228734 3.155967 3.110746 0.035197 0.129886 0.132668 | 3.228778 3.155977 3.110141 0.035319 0.129716 0.132438 |
| 266.8 | A | 0.4613 | 3.228793 3.156013 3.109981 0.035394 0.129859 0.132768 | 3.228419 3.155824 3.110587 0.035088 0.129665 0.132264 |
| 272.9 | A | 0.5334 | 3.225520 3.154074 3.104200 0.033331 0.129053 0.134324 | 3.232085 3.158204 3.117219 0.037138 0.130477 0.130908 |
| 276.9 | A | 0.4564 | 3.228719 3.156081 3.110930 0.035309 0.129681 0.132290 | 3.228733 3.155898 3.109925 0.035168 0.129822 0.132836 |
| 277.6 | A | 0.5667 | 3.224455 3.150184 3.104723 0.032309 0.133326 0.138859 | 3.232469 3.161296 3.115756 0.038353 0.126024 0.125926 |
| 282.4 | A | 0.3713 | 3.228793 3.155996 3.110165 0.035236 0.129686 0.132634 | 3.228182 3.155489 3.110165 0.035275 0.129788 0.132448 |
| 284.5 | A | 0.4159 | 3.228346 3.156003 3.106695 0.033847 0.129639 0.134498 | 3.228769 3.155475 3.113627 0.036680 0.129828 0.130571 |
| 289.4 | A | 0.6045 | 3.228543 3.155884 3.110486 0.035165 0.129743 0.132493 | 3.229169 3.156384 3.111576 0.035263 0.129902 0.132560 |
| 296.0 | A | 0.2864 | 3.225571 3.153123 3.105503 0.035272 0.131019 0.133378 | 3.230898 3.158028 3.114533 0.035213 0.128391 0.131565 |
| 311.1 | A | 0.6088 | 3.228500 3.155926 3.110503 0.035039 0.129978 0.132791 | 3.228869 3.155948 3.111060 0.035378 0.129620 0.131932 |
| 312.2 | A | 0.3782 | 3.231032 3.156284 3.110686 0.037580 0.129717 0.131457 | 3.225696 3.154949 3.109574 0.032926 0.129775 0.133469 |
| 316.7 | A | 0.4657 | 3.228601 3.155785 3.110236 0.035269 0.129851 0.132549 | 3.228245 3.155651 3.110178 0.035189 0.129650 0.132396 |
| 327.4 | A | 0.5859 | 3.228297 3.155355 3.113866 0.035559 0.129718 0.130781 | 3.228951 3.156547 3.107897 0.034924 0.129953 0.134304 |
| 337.4 | A | 0.3841 | 3.227506 3.156927 3.112967 0.032651 0.127485 0.131524 | 3.229113 3.154412 3.107578 0.037940 0.131975 0.133290 |
| 342.4 | A | 0.5896 | 3.229098 3.156442 3.111460 0.035162 0.130000 0.132725 | 3.228717 3.156126 3.112076 0.034907 0.129744 0.132331 |
| 349.5 | A | 0.3854 | 3.231678 3.156633 3.112476 0.038883 0.130901 0.132867 | 3.224971 3.154596 3.108043 0.031750 0.128737 0.132051 |
| 363.3 | A | 0.3472 | 3.227439 3.154906 3.117153 0.034794 0.130496 0.131757 | 3.229607 3.156562 3.103720 0.035661 0.128934 0.133019 |
| 365.7 | A | 0.3455 | 3.228463 3.155762 3.110243 0.035249 0.129696 0.132378 | 3.228270 3.155492 3.110177 0.035305 0.129740 0.132370 |
| 369.9 | A | 0.3403 | 3.228103 3.155449 3.109948 0.035203 0.129656 0.132355 | 3.228134 3.155515 3.110064 0.035163 0.129673 0.132341 |
| 375.0 | A | 0.3651 | 3.228227 3.155562 3.109985 0.035284 0.129620 0.132328 | 3.228481 3.155620 3.110460 0.035177 0.129760 0.132422 |
| 378.7 | A | 0.4335 | 3.227268 3.151428 3.110609 0.037811 0.130180 0.131002 | 3.229407 3.159985 3.110253 0.032484 0.129111 0.133695 |
| 378.9 | A | 0.3938 | 3.228081 3.155190 3.109815 0.035533 0.129668 0.132287 | 3.228297 3.156033 3.110353 0.034888 0.129601 0.132489 |
| 385.7 | A | 0.4960 | 3.230046 3.156562 3.109294 0.035961 0.128392 0.130336 | 3.228309 3.156170 3.113294 0.034515 0.131291 0.134379 |
| 387.7 | A | 0.3695 | 3.228884 3.155957 3.110487 0.035274 0.129716 0.132389 | 3.228896 3.155975 3.110781 0.035216 0.129740 0.132427 |
| 392.9 | A | 0.4545 | 3.228680 3.156069 3.111699 0.035077 0.129674 0.132396 | 3.228649 3.155943 3.109846 0.035300 0.129674 0.132481 |
| 393.2 | A | 0.4360 | 3.230886 3.158638 3.116382 0.036144 0.129297 0.131830 | 3.226922 3.153660 3.105537 0.034204 0.130348 0.132895 |
| 395.8 | A | 0.4541 | 3.237178 3.163907 3.115205 0.036703 0.127673 0.129403 | 3.220632 3.148100 3.106341 0.033635 0.131865 0.135267 |
| 398.5 | A | 0.4693 | 3.228720 3.156073 3.110683 0.035150 0.129810 0.132546 | 3.228895 3.156218 3.111146 0.035083 0.129684 0.132323 |
| 400.7 | A | 0.4293 | 3.228513 3.155891 3.110304 0.035220 0.129724 0.132376 | 3.228802 3.156193 3.110967 0.035122 0.129702 0.132207 |
| 402.8 | A | 0.4187 | 3.221954 3.148122 3.103034 0.032940 0.129267 0.134750 | 3.235253 3.163830 3.118016 0.037508 0.130279 0.129971 |
| 408.0 | A | 0.5547 | 3.229161 3.156252 3.110736 0.035404 0.129624 0.132277 | 3.229100 3.156167 3.110645 0.035403 0.129596 0.132220 |
| 418.6 | A | 0.2819 | 3.228468 3.155742 3.110603 0.035112 0.129610 0.132249 | 3.228420 3.155683 3.110108 0.035279 0.129755 0.132617 |
| 422.4 | A | 0.3557 | 3.231767 3.157050 3.115677 0.034129 0.129583 0.130132 | 3.225657 3.154796 3.105196 0.036278 0.129797 0.134762 |
| 431.7 | A | 0.5053 | 3.235520 3.165560 3.114461 0.035631 0.128514 0.134010 | 3.223259 3.147324 3.107254 0.034868 0.130877 0.130881 |
| 436.1 | A | 0.4405 | 3.229014 3.156139 3.110600 0.035247 0.129758 0.132428 | 3.229294 3.156315 3.110936 0.035283 0.129819 0.132491 |
| 443.0 | A | 0.4276 | 3.229522 3.156687 3.112282 0.034337 0.130013 0.132096 | 3.229230 3.156042 3.109638 0.036117 0.129554 0.132747 |
| 490.6 | A | 0.3407 | 3.229997 3.159235 3.111156 0.035407 0.128456 0.131083 | 3.227847 3.153084 3.109601 0.035147 0.131336 0.134328 |
| 495.4 | A | 0.4834 | 3.231504 3.161021 3.113180 0.036385 0.129945 0.132026 | 3.228193 3.153330 3.108828 0.034280 0.130281 0.134054 |
| 502.5 | A | 0.3727 | 3.228998 3.156362 3.110802 0.035251 0.129841 0.132601 | 3.228969 3.156370 3.110635 0.035264 0.129818 0.132631 |
| 509.5 | A | 0.4263 | 3.228793 3.158408 3.111898 0.035935 0.129415 0.132198 | 3.230170 3.155322 3.110063 0.034874 0.130395 0.133223 |
| 512.9 | A | 0.4078 | 3.229310 3.156666 3.111335 0.035166 0.129855 0.132412 | 3.229115 3.156724 3.111241 0.035176 0.129820 0.132390 |
| 516.0 | A | 0.3296 | 3.228902 3.156151 3.110095 0.035292 0.129732 0.132727 | 3.228979 3.156944 3.111226 0.035115 0.129886 0.132470 |
| 516.2 | A | 0.3447 | 3.229344 3.159153 3.115377 0.034594 0.130372 0.131465 | 3.228431 3.153328 3.106509 0.035772 0.129205 0.133288 |
| 521.4 | A | 0.3048 | 3.228659 3.156191 3.110483 0.035260 0.129800 0.132515 | 3.229040 3.156363 3.110737 0.035287 0.129836 0.132605 |
| 549.2 | A | 0.4519 | 3.231543 3.156505 3.111655 0.034935 0.130164 0.133468 | 3.228919 3.158114 3.112009 0.035916 0.129595 0.131851 |
| 551.5 | A | 0.4088 | 3.229341 3.156941 3.111066 0.035379 0.129926 0.132596 | 3.229378 3.156751 3.111377 0.035281 0.129913 0.132596 |
| 555.1 | A | 0.3531 | 3.229318 3.150483 3.106747 0.034167 0.129348 0.132187 | 3.228731 3.162449 3.115165 0.036402 0.130447 0.132918 |
| 556.1 | A | 0.3380 | 3.228927 3.156406 3.110777 0.035248 0.129859 0.132751 | 3.228884 3.156267 3.110319 0.035343 0.129857 0.132715 |
| 558.6 | A | 0.3553 | 3.229094 3.156601 3.110930 0.035229 0.129845 0.132631 | 3.229183 3.156706 3.111013 0.035324 0.129919 0.132612 |
| 562.9 | A | 0.3879 | 3.229405 3.156783 3.110682 0.035393 0.129994 0.132636 | 3.229123 3.156772 3.111208 0.035250 0.129840 0.132840 |
| 564.9 | A | 0.3198 | 3.226822 3.156393 3.113624 0.035046 0.129087 0.134196 | 3.231105 3.156377 3.108390 0.035423 0.130427 0.130699 |
| 566.8 | A | 0.4499 | 3.232509 3.154115 3.107022 0.031652 0.131615 0.128927 | 3.227505 3.160514 3.116338 0.039117 0.128102 0.136152 |
| 595.8 | A | 0.4237 | 3.230015 3.157248 3.111242 0.035529 0.129856 0.132936 | 3.230018 3.157218 3.111193 0.035438 0.129885 0.132733 |
| 596.3 | A | 0.4145 | 3.230477 3.156901 3.110452 0.037513 0.128778 0.136383 | 3.229928 3.157612 3.112068 0.033151 0.130639 0.128451 |
| 598.1 | A | 0.3815 | 3.229990 3.157123 3.111084 0.035364 0.129766 0.132763 | 3.229903 3.157123 3.110980 0.035362 0.129780 0.132705 |
| 607.2 | A | 0.2908 | 3.232300 3.159234 3.110102 0.036689 0.129958 0.134540 | 3.226228 3.153938 3.111394 0.033905 0.129790 0.130769 |
| 615.8 | A | 0.2704 | 3.234008 3.162227 3.116279 0.036641 0.131421 0.135485 | 3.223879 3.150802 3.105335 0.033859 0.128232 0.130232 |
| 618.5 | A | 0.4579 | 3.230467 3.157494 3.112012 0.035557 0.130150 0.133358 | 3.231404 3.158756 3.113147 0.035566 0.130449 0.133729 |
| 623.9 | A | 0.3639 | 3.229611 3.156662 3.111715 0.035173 0.129912 0.132617 | 3.229472 3.156577 3.111619 0.035165 0.129884 0.132646 |
| 626.6 | A | 0.3009 | 3.228093 3.154816 3.114470 0.033235 0.129983 0.131529 | 3.229656 3.157222 3.107412 0.036988 0.129484 0.133233 |
| 632.4 | A | 0.3785 | 3.219569 3.150573 3.112164 0.031818 0.128952 0.131069 | 3.241174 3.163880 3.111591 0.039092 0.131640 0.135326 |
| 632.9 | A | 0.3840 | 3.230361 3.157268 3.111832 0.035321 0.130208 0.133067 | 3.230162 3.157060 3.111514 0.035530 0.130158 0.133178 |
| 635.8 | A | 0.1948 | 3.227922 3.155602 3.110479 0.034706 0.129459 0.132522 | 3.229034 3.155914 3.109905 0.035643 0.129984 0.132473 |
| 636.5 | A | 0.1973 | 3.227431 3.155729 3.111786 0.033621 0.129269 0.132475 | 3.230025 3.156129 3.108827 0.036834 0.130384 0.132733 |
| 644.9 | A | 0.3526 | 3.223150 3.151845 3.118779 0.030661 0.130938 0.132046 | 3.236107 3.161806 3.105159 0.040043 0.129422 0.133628 |
| 647.2 | A | 0.3135 | 3.229096 3.156397 3.111322 0.035281 0.130060 0.132779 | 3.229207 3.156475 3.111567 0.035454 0.130068 0.132790 |
| 650.1 | A | 0.3346 | 3.229469 3.157463 3.112563 0.034362 0.130002 0.132632 | 3.229898 3.156231 3.111034 0.036211 0.130337 0.133060 |
| 656.0 | A | 0.2076 | 3.228446 3.155709 3.110346 0.035109 0.129740 0.132409 | 3.228430 3.155698 3.110367 0.035103 0.129731 0.132413 |
| 927.1 | A | 0.2919 | 3.228761 3.155731 3.110135 0.035466 0.129953 0.132738 | 3.228873 3.155775 3.110471 0.035246 0.130004 0.132294 |
| 935.3 | A | 0.2276 | 3.229371 3.156711 3.111135 0.035053 0.129792 0.132348 | 3.227899 3.155109 3.109298 0.035341 0.129759 0.132876 |
| 938.7 | A | 0.2639 | 3.227395 3.152938 3.108559 0.035220 0.129547 0.132289 | 3.230378 3.159203 3.112146 0.035210 0.130115 0.133090 |
| 939.6 | A | 0.3635 | 3.228349 3.154356 3.107064 0.036173 0.131437 0.136001 | 3.231396 3.158840 3.114806 0.034317 0.128484 0.129805 |
| 947.6 | A | 0.2375 | 3.228915 3.155938 3.110997 0.035130 0.129679 0.132317 | 3.228174 3.155749 3.110116 0.035323 0.130009 0.132975 |
| 948.3 | A | 0.2720 | 3.234535 3.159061 3.120986 0.032600 0.126828 0.126887 | 3.222912 3.153011 3.100278 0.037995 0.132863 0.138677 |
| 952.4 | A | 0.2750 | 3.226721 3.151955 3.111309 0.032997 0.127515 0.129872 | 3.230306 3.160046 3.109702 0.037556 0.132457 0.135693 |
| 954.8 | A | 0.3170 | 3.227367 3.149275 3.110087 0.034839 0.129930 0.129236 | 3.229754 3.162717 3.110804 0.035445 0.129800 0.136137 |
| 957.5 | A | 0.3332 | 3.229911 3.156336 3.111787 0.035031 0.129811 0.131956 | 3.229255 3.157019 3.109680 0.035101 0.129883 0.133875 |
| 958.5 | A | 0.3029 | 3.224923 3.145745 3.099291 0.034312 0.127946 0.136066 | 3.234208 3.167388 3.121992 0.035660 0.131719 0.129671 |
| 962.7 | A | 0.3950 | 3.229995 3.155560 3.111373 0.035285 0.129746 0.132428 | 3.229750 3.157615 3.111091 0.035201 0.130320 0.133468 |
| 985.6 | A | 0.3661 | 3.229247 3.156661 3.110802 0.034994 0.129937 0.132953 | 3.229071 3.155857 3.110950 0.034889 0.129425 0.132639 |
| 989.0 | A | 0.2775 | 3.231908 3.160976 3.110789 0.037385 0.133906 0.136865 | 3.224945 3.150434 3.109962 0.032725 0.125824 0.128085 |
| 991.0 | A | 0.3213 | 3.228273 3.155467 3.110319 0.035001 0.129497 0.132265 | 3.228893 3.156520 3.111062 0.035351 0.130310 0.133092 |
| 999.9 | A | 0.2313 | 3.231534 3.155715 3.108536 0.036937 0.129909 0.133642 | 3.224972 3.155739 3.111488 0.033567 0.129411 0.131348 |
| 1000.2 | A | 0.2447 | 3.227576 3.155850 3.110482 0.034854 0.129619 0.132273 | 3.229045 3.155828 3.109684 0.035666 0.129711 0.132788 |
| 1001.8 | A | 0.2561 | 3.228395 3.155982 3.110021 0.035420 0.129736 0.132668 | 3.228195 3.155881 3.109967 0.035252 0.129660 0.132521 |
| 1009.2 | A | 0.3122 | 3.218294 3.150964 3.109518 0.028666 0.125645 0.125402 | 3.238935 3.160401 3.110467 0.042060 0.133911 0.139608 |
| 1014.9 | A | 0.2662 | 3.239165 3.158624 3.109281 0.037949 0.129823 0.135703 | 3.218263 3.152742 3.110660 0.032543 0.129396 0.129306 |
| 1017.2 | A | 0.4022 | 3.230105 3.157031 3.112585 0.034936 0.129606 0.133348 | 3.230056 3.157185 3.112872 0.035104 0.129892 0.133495 |
| 1024.6 | A | 0.3286 | 3.236828 3.157616 3.115026 0.034033 0.128963 0.134576 | 3.221529 3.155472 3.107276 0.036948 0.130778 0.131431 |
| 1028.0 | A | 0.2609 | 3.228107 3.156095 3.110369 0.035250 0.129475 0.132578 | 3.228699 3.156401 3.110135 0.035461 0.130042 0.132860 |
| 1047.8 | A | 0.3168 | 3.228800 3.156125 3.110554 0.035210 0.129652 0.132698 | 3.228581 3.156054 3.110602 0.035152 0.129589 0.132544 |
| 1055.2 | A | 0.2963 | 3.236264 3.160877 3.103944 0.040218 0.129266 0.137709 | 3.220627 3.150938 3.117104 0.030033 0.129950 0.127392 |
| 1074.7 | A | 0.3048 | 3.223986 3.148467 3.108419 0.034338 0.129650 0.126203 | 3.233804 3.163368 3.112927 0.036123 0.129880 0.138679 |
| 1077.0 | A | 0.2815 | 3.228445 3.155745 3.110850 0.035223 0.129913 0.132356 | 3.228608 3.156294 3.110552 0.035128 0.129676 0.132780 |
| 1089.4 | A | 0.3415 | 3.217606 3.142900 3.114439 0.032316 0.129747 0.124365 | 3.240601 3.169975 3.108903 0.038109 0.130285 0.140871 |
| 1093.1 | A | 0.4200 | 3.230087 3.157157 3.114296 0.034625 0.130315 0.132629 | 3.230324 3.158220 3.114525 0.034279 0.129699 0.133274 |
| 1102.6 | A | 0.2333 | 3.218321 3.148096 3.112664 0.032505 0.129317 0.124694 | 3.239063 3.163654 3.107908 0.038123 0.130198 0.140286 |
| 1115.5 | A | 0.2976 | 3.229260 3.156694 3.112240 0.034877 0.129650 0.132772 | 3.229405 3.156521 3.111925 0.035157 0.130040 0.132562 |
| 1122.8 | A | 0.2712 | 3.229859 3.157005 3.111948 0.035325 0.129898 0.133229 | 3.228298 3.155930 3.112014 0.034658 0.129584 0.131836 |
| 1125.0 | A | 0.2876 | 3.222130 3.151602 3.115446 0.031649 0.128694 0.125949 | 3.236287 3.161371 3.109525 0.038429 0.131116 0.139136 |

So the Raman tensors, in Å²/√amu, are as follows, with one for each partner of a degenerate mode.

| cm⁻¹ | Symmetry | xx | yy | zz | yz | xz | xy |
| --- | --- | --- | --- | --- | --- | --- | --- |
| 32.7 | A | -0.002 | -0.001 | -0.007 | -0.001 | -0.001 | -0.003 |
| 33.6 | A | -0.008 | 0.008 | 0.000 | 0.016 | 0.000 | -0.023 |
| 46.6 | A | 0.002 | 0.001 | -0.003 | 0.000 | 0.000 | 0.001 |
| 50.3 | A | 0.016 | 0.045 | 0.041 | -0.028 | -0.039 | -0.065 |
| 59.3 | A | -0.001 | -0.002 | -0.006 | -0.002 | -0.001 | -0.003 |
| 78.4 | A | -0.003 | -0.003 | 0.001 | -0.001 | -0.001 | 0.002 |
| 83.0 | A | -0.151 | -0.194 | -0.181 | -0.017 | 0.046 | 0.409 |
| 84.3 | A | -0.044 | -0.015 | -0.050 | -0.044 | 0.005 | 0.138 |
| 84.8 | A | -0.005 | -0.003 | 0.001 | -0.002 | 0.001 | 0.008 |
| 91.1 | A | 0.000 | -0.004 | -0.003 | 0.000 | -0.005 | -0.003 |
| 92.8 | A | 0.073 | 0.070 | 0.107 | 0.037 | -0.005 | -0.137 |
| 104.9 | A | 0.011 | 0.004 | 0.013 | -0.004 | -0.002 | -0.015 |
| 106.9 | A | 0.146 | 0.099 | 0.154 | -0.023 | -0.046 | -0.205 |
| 111.8 | A | 0.005 | -0.006 | 0.006 | -0.006 | -0.001 | -0.007 |
| 116.0 | A | -0.081 | 0.103 | 0.023 | -0.087 | -0.041 | -0.027 |
| 119.3 | A | 0.003 | 0.000 | 0.004 | 0.000 | -0.002 | 0.005 |
| 125.2 | A | 0.042 | -0.098 | 0.013 | 0.014 | 0.039 | 0.104 |
| 130.3 | A | 0.003 | -0.004 | 0.015 | -0.001 | 0.004 | -0.001 |
| 131.6 | A | -0.002 | 0.017 | -0.035 | 0.007 | -0.004 | 0.008 |
| 132.7 | A | 0.031 | 0.343 | -0.286 | -0.027 | 0.020 | -0.118 |
| 138.2 | A | 0.080 | 0.254 | -0.176 | 0.126 | 0.043 | -0.147 |
| 141.8 | A | -0.050 | -0.047 | 0.045 | 0.067 | 0.010 | -0.030 |
| 143.8 | A | 0.003 | -0.001 | 0.005 | -0.007 | 0.002 | -0.005 |
| 152.2 | A | 0.002 | 0.001 | 0.008 | 0.007 | 0.000 | 0.013 |
| 157.6 | A | 0.033 | 0.007 | -0.092 | -0.058 | 0.024 | -0.083 |
| 159.7 | A | -0.003 | -0.003 | -0.002 | -0.005 | 0.000 | -0.008 |
| 164.4 | A | -0.190 | 0.046 | -0.417 | 0.135 | -0.020 | 0.271 |
| 166.1 | A | -0.006 | -0.002 | -0.023 | 0.012 | -0.006 | 0.004 |
| 174.5 | A | 0.183 | -0.029 | 0.050 | 0.170 | -0.052 | -0.084 |
| 178.2 | A | -0.005 | 0.005 | 0.009 | -0.001 | 0.002 | -0.012 |
| 178.8 | A | 0.026 | 0.153 | 0.191 | -0.078 | 0.079 | -0.202 |
| 186.8 | A | 0.003 | 0.001 | 0.018 | -0.002 | 0.002 | 0.003 |
| 193.0 | A | -0.228 | 0.047 | -0.014 | 0.154 | 0.097 | -0.001 |
| 194.9 | A | -0.019 | -0.003 | -0.042 | -0.002 | -0.011 | -0.014 |
| 195.1 | A | -0.153 | 0.027 | -0.096 | -0.061 | -0.032 | -0.112 |
| 201.3 | A | 0.129 | 0.073 | 0.148 | -0.212 | -0.040 | -0.122 |
| 201.8 | A | 0.008 | 0.006 | 0.018 | -0.020 | -0.005 | -0.013 |
| 211.0 | A | 0.038 | -0.007 | -0.045 | 0.016 | 0.000 | -0.009 |
| 212.2 | A | 0.016 | 0.078 | 0.226 | -0.043 | 0.061 | 0.018 |
| 214.8 | A | 0.022 | 0.020 | 0.065 | -0.008 | 0.015 | 0.001 |
| 219.4 | A | 0.219 | 0.136 | 0.220 | 0.049 | -0.072 | 0.053 |
| 225.4 | A | 0.011 | 0.008 | 0.045 | -0.008 | 0.011 | -0.001 |
| 231.3 | A | 0.079 | 0.142 | 0.205 | 0.066 | 0.060 | -0.059 |
| 235.7 | A | 0.008 | 0.005 | 0.003 | -0.004 | -0.006 | -0.005 |
| 238.7 | A | 0.481 | 0.239 | 0.540 | 0.001 | -0.121 | 0.068 |
| 244.3 | A | -0.004 | -0.005 | -0.025 | 0.012 | 0.001 | 0.008 |
| 248.0 | A | 0.294 | 0.295 | 0.601 | -0.122 | -0.093 | -0.129 |
| 253.1 | A | -0.014 | -0.166 | 0.133 | -0.092 | -0.072 | -0.117 |
| 253.9 | A | 0.004 | 0.002 | -0.006 | 0.011 | 0.000 | -0.009 |
| 255.0 | A | -0.093 | -0.170 | -0.066 | -0.163 | -0.102 | -0.081 |
| 256.1 | A | -0.029 | -0.021 | 0.000 | -0.023 | -0.014 | -0.024 |
| 258.3 | A | -0.011 | 0.002 | 0.020 | -0.008 | 0.013 | 0.024 |
| 258.6 | A | -0.127 | -0.046 | -0.055 | -0.027 | 0.032 | 0.100 |
| 264.9 | A | -0.002 | 0.000 | 0.025 | -0.005 | 0.007 | 0.010 |
| 266.8 | A | 0.019 | 0.009 | -0.030 | 0.015 | 0.010 | 0.025 |
| 272.9 | A | -0.285 | -0.179 | -0.564 | -0.165 | -0.062 | 0.148 |
| 276.9 | A | -0.001 | 0.009 | 0.051 | 0.007 | -0.007 | -0.028 |
| 277.6 | A | -0.327 | -0.454 | -0.450 | -0.247 | 0.298 | 0.528 |
| 282.4 | A | 0.038 | 0.032 | 0.000 | -0.002 | -0.006 | 0.012 |
| 284.5 | A | -0.024 | 0.029 | -0.385 | -0.158 | -0.010 | 0.218 |
| 289.4 | A | -0.024 | -0.019 | -0.042 | -0.004 | -0.006 | -0.003 |
| 296.0 | A | -0.430 | -0.396 | -0.729 | 0.005 | 0.212 | 0.147 |
| 311.1 | A | -0.014 | -0.001 | -0.021 | -0.013 | 0.014 | 0.033 |
| 312.2 | A | 0.326 | 0.082 | 0.068 | 0.285 | -0.004 | -0.123 |
| 316.7 | A | 0.018 | 0.007 | 0.003 | 0.004 | 0.010 | 0.008 |
| 327.4 | A | -0.026 | -0.047 | 0.236 | 0.025 | -0.009 | -0.139 |
| 337.4 | A | -0.097 | 0.151 | 0.324 | -0.318 | -0.270 | -0.107 |
| 342.4 | A | 0.015 | 0.012 | -0.024 | 0.010 | 0.010 | 0.015 |
| 349.5 | A | 0.402 | 0.122 | 0.266 | 0.428 | 0.130 | 0.049 |
| 363.3 | A | -0.144 | -0.110 | 0.895 | -0.058 | 0.104 | -0.084 |
| 365.7 | A | 0.013 | 0.018 | 0.004 | -0.004 | -0.003 | 0.001 |
| 369.9 | A | -0.002 | -0.004 | -0.008 | 0.003 | -0.001 | 0.001 |
| 375.0 | A | -0.016 | -0.004 | -0.030 | 0.007 | -0.009 | -0.006 |
| 378.7 | A | -0.114 | -0.456 | 0.019 | 0.284 | 0.057 | -0.144 |
| 378.9 | A | -0.013 | -0.050 | -0.032 | 0.038 | 0.004 | -0.012 |
| 385.7 | A | 0.081 | 0.018 | -0.187 | 0.067 | -0.135 | -0.189 |
| 387.7 | A | -0.001 | -0.001 | -0.018 | 0.004 | -0.002 | -0.002 |
| 392.9 | A | 0.002 | 0.006 | 0.094 | -0.011 | 0.000 | -0.004 |
| 393.2 | A | 0.210 | 0.264 | 0.575 | 0.103 | -0.056 | -0.057 |
| 395.8 | A | 0.843 | 0.805 | 0.451 | 0.156 | -0.214 | -0.299 |
| 398.5 | A | -0.009 | -0.007 | -0.023 | 0.003 | 0.006 | 0.011 |
| 400.7 | A | -0.016 | -0.016 | -0.036 | 0.005 | 0.001 | 0.009 |
| 402.8 | A | -0.735 | -0.868 | -0.828 | -0.252 | -0.056 | 0.264 |
| 408.0 | A | 0.003 | 0.004 | 0.004 | 0.000 | 0.001 | 0.002 |
| 418.6 | A | 0.004 | 0.005 | 0.041 | -0.014 | -0.012 | -0.030 |
| 422.4 | A | 0.397 | 0.147 | 0.681 | -0.140 | -0.014 | -0.301 |
| 431.7 | A | 0.561 | 0.835 | 0.330 | 0.035 | -0.108 | 0.143 |
| 436.1 | A | -0.015 | -0.009 | -0.018 | -0.002 | -0.003 | -0.003 |
| 443.0 | A | 0.016 | 0.035 | 0.143 | -0.096 | 0.025 | -0.035 |
| 490.6 | A | 0.146 | 0.418 | 0.106 | 0.018 | -0.196 | -0.220 |
| 495.4 | A | 0.158 | 0.368 | 0.208 | 0.101 | -0.016 | -0.097 |
| 502.5 | A | 0.002 | 0.000 | 0.010 | -0.001 | 0.001 | -0.002 |
| 509.5 | A | -0.075 | 0.167 | 0.100 | 0.058 | -0.053 | -0.056 |
| 512.9 | A | 0.011 | -0.003 | 0.005 | -0.001 | 0.002 | 0.001 |
| 516.0 | A | -0.005 | -0.056 | -0.079 | 0.012 | -0.011 | 0.018 |
| 516.2 | A | 0.061 | 0.391 | 0.595 | -0.079 | 0.078 | -0.122 |
| 521.4 | A | -0.029 | -0.013 | -0.019 | -0.002 | -0.003 | -0.007 |
| 549.2 | A | 0.134 | -0.082 | -0.018 | -0.050 | 0.029 | 0.083 |
| 551.5 | A | -0.002 | 0.011 | -0.018 | 0.006 | 0.001 | 0.000 |
| 555.1 | A | 0.038 | -0.784 | -0.551 | -0.146 | -0.072 | -0.048 |
| 556.1 | A | 0.003 | 0.010 | 0.031 | -0.007 | 0.000 | 0.002 |
| 558.6 | A | -0.006 | -0.007 | -0.005 | -0.006 | -0.005 | 0.001 |
| 562.9 | A | 0.017 | 0.001 | -0.031 | 0.009 | 0.009 | -0.012 |
| 564.9 | A | -0.310 | 0.001 | 0.378 | -0.027 | -0.097 | 0.253 |
| 566.8 | A | 0.257 | -0.329 | -0.479 | -0.384 | 0.181 | -0.372 |
| 595.8 | A | 0.000 | 0.002 | 0.003 | 0.005 | -0.002 | 0.011 |
| 596.3 | A | 0.031 | -0.040 | -0.090 | 0.243 | -0.104 | 0.443 |
| 598.1 | A | 0.005 | 0.000 | 0.006 | 0.000 | -0.001 | 0.004 |
| 607.2 | A | 0.483 | 0.421 | -0.103 | 0.221 | 0.013 | 0.300 |
| 615.8 | A | 0.866 | 0.977 | 0.936 | 0.238 | 0.273 | 0.449 |
| 618.5 | A | -0.047 | -0.064 | -0.057 | 0.000 | -0.015 | -0.019 |
| 623.9 | A | 0.009 | 0.005 | 0.006 | 0.001 | 0.002 | -0.002 |
| 626.6 | A | -0.120 | -0.185 | 0.542 | -0.288 | 0.038 | -0.131 |
| 632.4 | A | -1.320 | -0.813 | 0.035 | -0.444 | -0.164 | -0.260 |
| 632.9 | A | 0.012 | 0.013 | 0.019 | -0.013 | 0.003 | -0.007 |
| 635.8 | A | -0.132 | -0.037 | 0.068 | -0.111 | -0.062 | 0.006 |
| 636.5 | A | -0.304 | -0.047 | 0.347 | -0.377 | -0.131 | -0.030 |
| 644.9 | A | -0.850 | -0.653 | 0.893 | -0.615 | 0.099 | -0.104 |
| 647.2 | A | -0.008 | -0.006 | -0.018 | -0.013 | -0.001 | -0.001 |
| 650.1 | A | -0.030 | 0.085 | 0.106 | -0.128 | -0.023 | -0.029 |
| 656.0 | A | 0.002 | 0.001 | -0.002 | 0.001 | 0.001 | -0.001 |
| 927.1 | A | -0.009 | -0.003 | -0.027 | 0.017 | -0.004 | 0.035 |
| 935.3 | A | 0.150 | 0.163 | 0.187 | -0.029 | 0.003 | -0.054 |
| 938.7 | A | -0.261 | -0.549 | -0.314 | 0.001 | -0.050 | -0.070 |
| 939.6 | A | -0.194 | -0.285 | -0.493 | 0.118 | 0.188 | 0.394 |
| 947.6 | A | 0.072 | 0.018 | 0.086 | -0.019 | -0.032 | -0.064 |
| 948.3 | A | 0.988 | 0.514 | 1.761 | -0.459 | -0.513 | -1.002 |
| 952.4 | A | -0.302 | -0.681 | 0.135 | -0.383 | -0.416 | -0.490 |
| 954.8 | A | -0.174 | -0.981 | -0.052 | -0.044 | 0.009 | -0.504 |
| 957.5 | A | 0.046 | -0.047 | 0.146 | -0.005 | -0.005 | -0.133 |
| 958.5 | A | -0.709 | -1.653 | -1.733 | -0.103 | -0.288 | 0.489 |
| 962.7 | A | 0.014 | -0.120 | 0.017 | 0.005 | -0.034 | -0.061 |
| 985.6 | A | 0.011 | 0.051 | -0.009 | 0.007 | 0.032 | 0.020 |
| 989.0 | A | 0.580 | 0.879 | 0.069 | 0.388 | 0.673 | 0.732 |
| 991.0 | A | -0.045 | -0.076 | -0.053 | -0.025 | -0.059 | -0.060 |
| 999.9 | A | 0.656 | -0.002 | -0.295 | 0.337 | 0.050 | 0.230 |
| 1000.2 | A | -0.139 | 0.002 | 0.075 | -0.077 | -0.009 | -0.049 |
| 1001.8 | A | 0.018 | 0.009 | 0.005 | 0.015 | 0.007 | 0.013 |
| 1009.2 | A | -1.529 | -0.699 | -0.070 | -0.992 | -0.612 | -1.052 |
| 1014.9 | A | 1.816 | 0.511 | -0.120 | 0.470 | 0.037 | 0.556 |
| 1017.2 | A | 0.003 | -0.009 | -0.017 | -0.010 | -0.016 | -0.008 |
| 1024.6 | A | 1.077 | 0.151 | 0.545 | -0.205 | -0.128 | 0.222 |
| 1028.0 | A | -0.052 | -0.027 | 0.021 | -0.019 | -0.050 | -0.025 |
| 1047.8 | A | 0.016 | 0.005 | -0.004 | 0.004 | 0.005 | 0.011 |
| 1055.2 | A | 1.221 | 0.776 | -1.027 | 0.795 | -0.053 | 0.805 |
| 1074.7 | A | -0.745 | -1.131 | -0.342 | -0.135 | -0.017 | -0.947 |
| 1077.0 | A | -0.013 | -0.045 | 0.024 | 0.008 | 0.019 | -0.035 |
| 1089.4 | A | -1.557 | -1.834 | 0.375 | -0.392 | -0.036 | -1.118 |
| 1093.1 | A | -0.013 | -0.059 | -0.013 | 0.019 | 0.034 | -0.036 |
| 1102.6 | A | -2.056 | -1.542 | 0.471 | -0.557 | -0.087 | -1.546 |
| 1115.5 | A | -0.011 | 0.013 | 0.024 | -0.022 | -0.030 | 0.016 |
| 1122.8 | A | 0.133 | 0.092 | -0.006 | 0.057 | 0.027 | 0.119 |
| 1125.0 | A | -1.138 | -0.786 | 0.476 | -0.545 | -0.195 | -1.060 |

#### The lines of a powder

A powder sees only a tensor's mean a and its anisotropy γ, summed in squares over any partners. The activity, here for each primitive cell, is 45a² + 7γ², and the depolarisation ratio is 3γ²/(45a² + 4γ²), which is 0.75 unless the mode keeps the whole symmetry. For the strongest line, at 83 cm⁻¹ (A), a² = 0.0307 and γ² = 0.5096 Å⁴/amu, so 45a² + 7γ² = 4.95. A line's area is the activity times (ν₀ − ν)⁴ (n + 1)/ν, where ν₀ is the laser's 18,797 cm⁻¹ and n is the mode's occupation, here 2.044 at 300 K. These modes include polar ones. Light that is sent straight back makes a wave along its own path, whose field mixes those modes and moves some of their scattering to other frequencies. So the waves were found for 300 directions, and each one's scattering was shared among the modes that it is made of, with a weight of 1/(1 + (Δ/15 cm⁻¹)⁴) for its distance Δ from each. That usually lowers a polar line's activity, and mixing can raise it. The depolarisation ratios are those of the plain tensors. For this line the activity that is seen becomes 4.94. As the share of the light that is sent straight back, this line's is 22.3 × 10⁻⁹ per cm and steradian.

| cm⁻¹ | Symmetry | a² | γ² | Activity (Å⁴/amu) | Activity seen | Depolarisation | Area (strongest = 100) | Kinetic energy and motion |
| --- | --- | --- | --- | --- | --- | --- | --- | --- |
| 32.7 | A | 0 | 0.0001 | 0.0010 | 0.0010 | 0.27 | 0.1 | Cu 47%, O 36%, P 18% |
| 33.6 | A | 0 | 0.0025 | 0.0179 | 0.0178 | 0.75 | 2.0 | Cu 38%, O 34%, P 16% |
| 46.6 | A | 0 | 0 | 0.0002 | 0.0002 | 0.74 | 0.0 | Cu 49%, O 34%, P 16% |
| 50.3 | A | 0.0012 | 0.0202 | 0.193 | 0.193 | 0.46 | 9.9 | Cu 41%, O 34%, P 16% |
| 59.3 | A | 0 | 0.0001 | 0.0009 | 0.0009 | 0.28 | 0.0 | Cu 44%, O 33%, P 15% |
| 78.4 | A | 0 | 0 | 0.0004 | 0.0004 | 0.43 | 0.0 | Cu 58%, O 28% |
| 83.0 | A | 0.0307 | 0.510 | 4.95 | 4.94 | 0.45 | 100.0 | Cu 70%, O 20% |
| 84.3 | A | 0.0013 | 0.0641 | 0.508 | 0.507 | 0.61 | 10.0 | Cu 68%, O 22% |
| 84.8 | A | 0 | 0.0002 | 0.0018 | 0.0019 | 0.62 | 0.0 | Cu 63%, O 25% |
| 91.1 | A | 0 | 0.0001 | 0.0012 | 0.0012 | 0.49 | 0.0 | Cu 68%, O 23% |
| 92.8 | A | 0.0070 | 0.0619 | 0.746 | 0.745 | 0.33 | 12.3 | Cu 63%, O 26% |
| 104.9 | A | 0.0001 | 0.0008 | 0.0100 | 0.0368 | 0.34 | 0.5 | Cu 68%, O 22% |
| 106.9 | A | 0.0177 | 0.137 | 1.75 | 1.72 | 0.31 | 22.0 | Cu 67%, O 22% |
| 111.8 | A | 0 | 0.0003 | 0.0025 | 0.0050 | 0.68 | 0.1 | Cu 73%, O 20% |
| 116.0 | A | 0.0002 | 0.0554 | 0.399 | 0.399 | 0.72 | 4.4 | Cu 44%, O 28%, Ca 17% |
| 119.3 | A | 0 | 0.0001 | 0.0009 | 0.0015 | 0.41 | 0.0 | Cu 60%, O 26% |
| 125.2 | A | 0.0002 | 0.0541 | 0.388 | 0.388 | 0.72 | 3.8 | Cu 53%, O 33% |
| 130.3 | A | 0 | 0.0003 | 0.0034 | 0.0035 | 0.41 | 0.0 | Cu 54%, O 27% |
| 131.6 | A | 0 | 0.0024 | 0.0188 | 0.175 | 0.62 | 1.6 | Cu 72%, O 23% |
| 132.7 | A | 0.0009 | 0.341 | 2.43 | 2.29 | 0.73 | 20.0 | O 46%, Cu 33% |
| 138.2 | A | 0.0028 | 0.259 | 1.94 | 1.91 | 0.67 | 15.6 | O 48%, Cu 36% |
| 141.8 | A | 0.0003 | 0.0255 | 0.192 | 0.192 | 0.66 | 1.5 | O 54%, Cu 32% |
| 143.8 | A | 0 | 0.0003 | 0.0020 | 0.0054 | 0.64 | 0.0 | O 43%, Cu 34% |
| 152.2 | A | 0 | 0.0007 | 0.0058 | 0.0056 | 0.60 | 0.0 | Cu 45%, O 27%, Ca 21% |
| 157.6 | A | 0.0003 | 0.0455 | 0.333 | 0.332 | 0.70 | 2.2 | Cu 50%, O 35% |
| 159.7 | A | 0 | 0.0003 | 0.0022 | 0.0024 | 0.59 | 0.0 | O 47%, Cu 42% |
| 164.4 | A | 0.0351 | 0.436 | 4.63 | 4.63 | 0.39 | 28.0 | Cu 38%, O 33%, Ca 20% |
| 166.1 | A | 0.0001 | 0.0009 | 0.0113 | 0.0240 | 0.33 | 0.1 | O 63%, Cu 32% |
| 174.5 | A | 0.0046 | 0.150 | 1.26 | 1.24 | 0.56 | 6.8 | O 59%, Cu 24% |
| 178.2 | A | 0 | 0.0006 | 0.0044 | 0.0345 | 0.64 | 0.2 | O 54%, Cu 36% |
| 178.8 | A | 0.0152 | 0.182 | 1.95 | 1.92 | 0.39 | 10.1 | O 50%, Cu 35% |
| 186.8 | A | 0.0001 | 0.0003 | 0.0047 | 0.0076 | 0.26 | 0.0 | O 48%, Cu 34% |
| 193.0 | A | 0.0042 | 0.162 | 1.33 | 1.33 | 0.58 | 6.1 | O 71%, Cu 24%; turns PO₄ groups |
| 194.9 | A | 0.0005 | 0.0021 | 0.0356 | 0.0666 | 0.21 | 0.3 | O 72%, Cu 21%; turns PO₄ groups |
| 195.1 | A | 0.0055 | 0.0775 | 0.788 | 0.758 | 0.42 | 3.4 | O 60%, Cu 16% |
| 201.3 | A | 0.0136 | 0.190 | 1.94 | 1.94 | 0.42 | 8.4 | Cu 45%, O 44% |
| 201.8 | A | 0.0001 | 0.0019 | 0.0185 | 0.0153 | 0.46 | 0.1 | Cu 56%, O 34% |
| 211.0 | A | 0 | 0.0061 | 0.0435 | 0.159 | 0.72 | 0.6 | Cu 53%, O 36% |
| 212.2 | A | 0.0114 | 0.0526 | 0.880 | 0.772 | 0.22 | 3.1 | O 53%, Cu 30% |
| 214.8 | A | 0.0013 | 0.0028 | 0.0771 | 0.0676 | 0.12 | 0.3 | O 54%, Cu 34% |
| 219.4 | A | 0.0368 | 0.0382 | 1.92 | 1.92 | 0.06 | 7.2 | O 42%, Cu 35%, Ca 15% |
| 225.4 | A | 0.0005 | 0.0018 | 0.0330 | 0.0297 | 0.20 | 0.1 | Cu 41%, O 34%, Ca 20% |
| 231.3 | A | 0.0202 | 0.0459 | 1.23 | 1.23 | 0.13 | 4.2 | O 61%, Ca 18% |
| 235.7 | A | 0 | 0.0002 | 0.0029 | 0.0142 | 0.32 | 0.0 | O 66% |
| 238.7 | A | 0.176 | 0.134 | 8.86 | 8.85 | 0.05 | 29.0 | O 76% |
| 244.3 | A | 0.0001 | 0.0010 | 0.0134 | 0.110 | 0.31 | 0.3 | O 37%, Cu 29%, Ca 28% |
| 248.0 | A | 0.157 | 0.214 | 8.58 | 8.46 | 0.08 | 26.1 | O 74%, P 19% |
| 253.1 | A | 0.0002 | 0.149 | 1.05 | 1.05 | 0.74 | 3.1 | O 65% |
| 253.9 | A | 0 | 0.0007 | 0.0050 | 0.100 | 0.75 | 0.3 | O 53%, Cu 29% |
| 255.0 | A | 0.0120 | 0.139 | 1.51 | 1.43 | 0.38 | 4.2 | O 61%, Ca 21% |
| 256.1 | A | 0.0003 | 0.0045 | 0.0440 | 0.0465 | 0.44 | 0.1 | O 67%, Cu 24% |
| 258.3 | A | 0 | 0.0032 | 0.0229 | 0.0715 | 0.72 | 0.2 | O 59%, Cu 31% |
| 258.6 | A | 0.0058 | 0.0412 | 0.549 | 0.507 | 0.29 | 1.5 | O 54%, Cu 35% |
| 264.9 | A | 0.0001 | 0.0012 | 0.0112 | 0.0181 | 0.48 | 0.1 | O 64%, Ca 16% |
| 266.8 | A | 0 | 0.0049 | 0.0347 | 0.0265 | 0.75 | 0.1 | O 61%, Cu 28% |
| 272.9 | A | 0.117 | 0.278 | 7.23 | 7.23 | 0.13 | 19.2 | O 57%, Cu 26% |
| 276.9 | A | 0.0004 | 0.0049 | 0.0517 | 0.388 | 0.39 | 1.0 | O 67%, Cu 25% |
| 277.6 | A | 0.168 | 1.30 | 16.7 | 16.3 | 0.31 | 42.2 | O 53%, Cu 20%, P 16% |
| 282.4 | A | 0.0005 | 0.0018 | 0.0367 | 0.209 | 0.17 | 0.5 | O 63%, Cu 22% |
| 284.5 | A | 0.0160 | 0.371 | 3.32 | 3.11 | 0.50 | 7.8 | O 53%, Cu 19%, Ca 17% |
| 289.4 | A | 0.0008 | 0.0006 | 0.0401 | 0.0764 | 0.05 | 0.2 | O 47%, Cu 21%, Ca 17% |
| 296.0 | A | 0.269 | 0.300 | 14.2 | 14.2 | 0.07 | 33.3 | O 75%, P 19% |
| 311.1 | A | 0.0001 | 0.0046 | 0.0384 | 0.145 | 0.55 | 0.3 | Cu 43%, O 41% |
| 312.2 | A | 0.0252 | 0.352 | 3.59 | 3.47 | 0.42 | 7.5 | O 51%, Cu 25% |
| 316.7 | A | 0.0001 | 0.0007 | 0.0086 | 0.0205 | 0.32 | 0.0 | O 56%, Cu 25% |
| 327.4 | A | 0.0029 | 0.134 | 1.07 | 1.07 | 0.60 | 2.2 | O 61%, Cu 19%, P 17%; stretches Cu–O |
| 337.4 | A | 0.0160 | 0.692 | 5.56 | 5.55 | 0.60 | 10.7 | O 61%, Cu 23%, P 15%; stretches Cu–O |
| 342.4 | A | 0 | 0.0028 | 0.0194 | 0.0820 | 0.75 | 0.2 | Cu 39%, O 39% |
| 349.5 | A | 0.0695 | 0.666 | 7.79 | 7.71 | 0.35 | 14.1 | O 59%, Cu 21%; stretches Cu–O |
| 363.3 | A | 0.0455 | 1.11 | 9.81 | 9.76 | 0.51 | 16.9 | O 81% |
| 365.7 | A | 0.0001 | 0.0002 | 0.0078 | 0.0456 | 0.09 | 0.1 | O 71%, Cu 21% |
| 369.9 | A | 0 | 0.0001 | 0.0014 | 0.0148 | 0.13 | 0.0 | O 64%, Cu 22%; stretches Cu–O |
| 375.0 | A | 0.0003 | 0.0010 | 0.0195 | 0.0151 | 0.18 | 0.0 | O 70%, Cu 17% |
| 378.7 | A | 0.0338 | 0.495 | 4.98 | 5.02 | 0.42 | 8.2 | O 56%, Cu 24%, P 18%; stretches Cu–O |
| 378.9 | A | 0.0010 | 0.0058 | 0.0845 | 0.0631 | 0.26 | 0.1 | O 55%, Cu 29%; stretches Cu–O |
| 385.7 | A | 0.0008 | 0.234 | 1.68 | 1.67 | 0.72 | 2.6 | O 84%; bends PO₄ groups |
| 387.7 | A | 0 | 0.0004 | 0.0046 | 0.0073 | 0.31 | 0.0 | O 90%; bends PO₄ groups |
| 392.9 | A | 0.0012 | 0.0086 | 0.113 | 0.416 | 0.30 | 0.6 | O 61%, Cu 21% |
| 393.2 | A | 0.122 | 0.167 | 6.68 | 6.36 | 0.08 | 9.8 | O 78% |
| 395.8 | A | 0.490 | 0.617 | 26.4 | 26.3 | 0.08 | 40.4 | O 75% |
| 398.5 | A | 0.0002 | 0.0007 | 0.0126 | 0.0667 | 0.21 | 0.1 | O 67%, Cu 19% |
| 400.7 | A | 0.0005 | 0.0007 | 0.0279 | 0.0287 | 0.08 | 0.0 | O 66%, Cu 24%; stretches Cu–O |
| 402.8 | A | 0.656 | 0.424 | 32.5 | 32.4 | 0.04 | 48.5 | O 70%, Cu 22%; stretches Cu–O |
| 408.0 | A | 0 | 0 | 0.0006 | 0.186 | 0.12 | 0.3 | O 68%, Cu 22%; stretches Cu–O |
| 418.6 | A | 0.0003 | 0.0050 | 0.0475 | 0.480 | 0.47 | 0.7 | O 91%; bends PO₄ groups |
| 422.4 | A | 0.167 | 0.546 | 11.3 | 10.3 | 0.17 | 14.4 | O 91%; bends PO₄ groups |
| 431.7 | A | 0.331 | 0.292 | 16.9 | 16.9 | 0.05 | 23.0 | O 85%; bends PO₄ groups |
| 436.1 | A | 0.0002 | 0.0001 | 0.0095 | 0.0417 | 0.04 | 0.1 | O 85% |
| 443.0 | A | 0.0042 | 0.0475 | 0.520 | 0.520 | 0.38 | 0.7 | O 88%; bends PO₄ groups |
| 490.6 | A | 0.0497 | 0.348 | 4.67 | 4.67 | 0.29 | 5.3 | O 86%; bends PO₄ groups |
| 495.4 | A | 0.0600 | 0.0952 | 3.37 | 3.37 | 0.09 | 3.8 | O 86%; bends PO₄ groups |
| 502.5 | A | 0 | 0.0001 | 0.0015 | 0.0017 | 0.31 | 0.0 | O 89%; bends PO₄ groups |
| 509.5 | A | 0.0041 | 0.0745 | 0.706 | 0.706 | 0.46 | 0.8 | O 89%; bends PO₄ groups |
| 512.9 | A | 0 | 0.0002 | 0.0021 | 0.0066 | 0.34 | 0.0 | O 75%, P 22%; bends PO₄ groups |
| 516.0 | A | 0.0022 | 0.0061 | 0.141 | 0.428 | 0.15 | 0.5 | O 74%, P 23%; bends PO₄ groups |
| 516.2 | A | 0.122 | 0.300 | 7.58 | 7.29 | 0.13 | 7.7 | O 79%, P 19%; bends PO₄ groups |
| 521.4 | A | 0.0004 | 0.0004 | 0.0213 | 0.0192 | 0.05 | 0.0 | O 73%, P 24%; bends PO₄ groups |
| 549.2 | A | 0.0001 | 0.0678 | 0.480 | 0.480 | 0.73 | 0.5 | O 75%, P 24%; bends PO₄ groups |
| 551.5 | A | 0 | 0.0007 | 0.0053 | 0.0064 | 0.66 | 0.0 | O 79%, P 18%; bends PO₄ groups |
| 555.1 | A | 0.187 | 0.626 | 12.8 | 12.8 | 0.17 | 12.4 | O 80%, P 17%; bends PO₄ groups |
| 556.1 | A | 0.0002 | 0.0008 | 0.0152 | 0.0138 | 0.19 | 0.0 | O 81%; bends PO₄ groups |
| 558.6 | A | 0 | 0.0002 | 0.0030 | 0.0203 | 0.24 | 0.0 | O 80%, P 17%; bends PO₄ groups |
| 562.9 | A | 0 | 0.0027 | 0.0200 | 0.210 | 0.69 | 0.2 | O 79%, P 16%; bends PO₄ groups |
| 564.9 | A | 0.0005 | 0.578 | 4.07 | 3.90 | 0.74 | 3.7 | O 82%, P 17%; bends PO₄ groups |
| 566.8 | A | 0.0337 | 1.41 | 11.4 | 11.3 | 0.59 | 10.6 | O 75%, P 22%; bends PO₄ groups |
| 595.8 | A | 0 | 0.0005 | 0.0033 | 0.0306 | 0.72 | 0.0 | O 80%, P 17%; bends PO₄ groups |
| 596.3 | A | 0.0011 | 0.809 | 5.71 | 5.69 | 0.74 | 5.0 | O 83%, P 16%; bends PO₄ groups |
| 598.1 | A | 0 | 0.0001 | 0.0012 | 0.0140 | 0.23 | 0.0 | O 80%, P 19%; bends PO₄ groups |
| 607.2 | A | 0.0713 | 0.728 | 8.31 | 8.32 | 0.36 | 7.1 | O 86%; bends PO₄ groups |
| 615.8 | A | 0.858 | 1.01 | 45.7 | 45.6 | 0.07 | 38.4 | O 84%; bends PO₄ groups |
| 618.5 | A | 0.0032 | 0.0019 | 0.155 | 0.203 | 0.04 | 0.2 | O 81%, P 17%; bends PO₄ groups |
| 623.9 | A | 0 | 0 | 0.0023 | 0.0431 | 0.04 | 0.0 | O 81%, P 15%; bends PO₄ groups |
| 626.6 | A | 0.0063 | 0.792 | 5.82 | 5.80 | 0.69 | 4.8 | O 85%; bends PO₄ groups |
| 632.4 | A | 0.489 | 2.28 | 38.0 | 38.0 | 0.22 | 30.9 | O 76%, P 21%; bends PO₄ groups |
| 632.9 | A | 0.0002 | 0.0007 | 0.0143 | 0.117 | 0.17 | 0.1 | O 76%, P 20%; bends PO₄ groups |
| 635.8 | A | 0.0011 | 0.0789 | 0.604 | 0.685 | 0.65 | 0.6 | O 80%, P 15%; bends PO₄ groups |
| 636.5 | A | 0 | 0.802 | 5.61 | 5.44 | 0.75 | 4.4 | O 79%, P 18%; bends PO₄ groups |
| 644.9 | A | 0.0413 | 3.93 | 29.4 | 29.2 | 0.67 | 23.2 | O 78%, P 19%; bends PO₄ groups |
| 647.2 | A | 0.0001 | 0.0006 | 0.0095 | 0.0967 | 0.24 | 0.1 | O 77%, P 21%; bends PO₄ groups |
| 650.1 | A | 0.0029 | 0.0692 | 0.614 | 0.613 | 0.51 | 0.5 | O 77%, P 19%; bends PO₄ groups |
| 656.0 | A | 0 | 0 | 0.0001 | 0.0232 | 0.73 | 0.0 | O 82%; bends PO₄ groups |
| 927.1 | A | 0.0002 | 0.0051 | 0.0433 | 0.368 | 0.55 | 0.2 | O 78%, P 22%; stretches P–O |
| 935.3 | A | 0.0277 | 0.0123 | 1.33 | 1.55 | 0.03 | 0.8 | O 94%; stretches P–O |
| 938.7 | A | 0.141 | 0.0926 | 6.97 | 6.64 | 0.04 | 3.3 | O 93%; stretches P–O |
| 939.6 | A | 0.105 | 0.684 | 9.51 | 9.31 | 0.28 | 4.6 | O 93%; stretches P–O |
| 947.6 | A | 0.0035 | 0.0203 | 0.297 | 11.1 | 0.26 | 5.4 | O 88%; stretches P–O |
| 948.3 | A | 1.18 | 5.62 | 92.6 | 80.4 | 0.22 | 39.1 | O 87%; stretches P–O |
| 952.4 | A | 0.0797 | 2.18 | 18.8 | 19.0 | 0.53 | 9.2 | O 65%, P 35%; stretches P–O out of phase |
| 954.8 | A | 0.162 | 1.53 | 18.0 | 17.8 | 0.34 | 8.6 | O 64%, P 35%; stretches P–O out of phase |
| 957.5 | A | 0.0023 | 0.0815 | 0.675 | 3.78 | 0.57 | 1.8 | O 91%; stretches P–O |
| 958.5 | A | 1.86 | 1.97 | 97.6 | 94.5 | 0.06 | 45.4 | O 94%; stretches P–O |
| 962.7 | A | 0.0009 | 0.0330 | 0.271 | 0.808 | 0.58 | 0.4 | O 83%, P 17%; stretches P–O |
| 985.6 | A | 0.0003 | 0.0073 | 0.0646 | 1.01 | 0.51 | 0.5 | O 68%, P 32%; stretches P–O out of phase |
| 989.0 | A | 0.259 | 3.92 | 39.1 | 36.2 | 0.43 | 16.7 | O 71%, P 29%; stretches P–O out of phase |
| 991.0 | A | 0.0034 | 0.0236 | 0.316 | 2.01 | 0.29 | 0.9 | O 70%, P 30%; stretches P–O out of phase |
| 999.9 | A | 0.0143 | 1.22 | 9.17 | 9.24 | 0.66 | 4.2 | O 63%, P 37%; stretches P–O out of phase |
| 1000.2 | A | 0.0004 | 0.0606 | 0.443 | 0.908 | 0.70 | 0.4 | O 62%, P 38%; stretches P–O out of phase |
| 1001.8 | A | 0.0001 | 0.0015 | 0.0156 | 0.210 | 0.40 | 0.1 | O 64%, P 36%; stretches P–O out of phase |
| 1009.2 | A | 0.587 | 9.01 | 89.5 | 88.7 | 0.43 | 39.9 | O 63%, P 37%; stretches P–O out of phase |
| 1014.9 | A | 0.541 | 4.52 | 56.0 | 55.3 | 0.32 | 24.7 | O 64%, P 36%; stretches P–O out of phase |
| 1017.2 | A | 0.0001 | 0.0016 | 0.0137 | 0.590 | 0.54 | 0.3 | O 66%, P 34%; stretches P–O out of phase |
| 1024.6 | A | 0.349 | 0.970 | 22.5 | 22.4 | 0.15 | 9.9 | O 65%, P 34%; stretches P–O out of phase |
| 1028.0 | A | 0.0004 | 0.0146 | 0.120 | 0.182 | 0.58 | 0.1 | O 60%, P 40%; stretches P–O out of phase |
| 1047.8 | A | 0 | 0.0008 | 0.0070 | 0.149 | 0.50 | 0.1 | O 61%, P 39%; stretches P–O out of phase |
| 1055.2 | A | 0.104 | 8.10 | 61.4 | 61.3 | 0.66 | 26.0 | O 59%, P 40%; stretches P–O out of phase |
| 1074.7 | A | 0.547 | 3.21 | 47.1 | 46.2 | 0.26 | 19.2 | O 57%, P 43%; stretches P–O out of phase |
| 1077.0 | A | 0.0001 | 0.0086 | 0.0661 | 2.15 | 0.64 | 0.9 | O 58%, P 42%; stretches P–O out of phase |
| 1089.4 | A | 1.01 | 8.56 | 105 | 97.3 | 0.32 | 39.7 | O 58%, P 42%; stretches P–O out of phase |
| 1093.1 | A | 0.0008 | 0.0104 | 0.108 | 5.81 | 0.41 | 2.4 | O 59%, P 41%; stretches P–O out of phase |
| 1102.6 | A | 1.09 | 13.5 | 143 | 142 | 0.39 | 57.2 | O 59%, P 41%; stretches P–O out of phase |
| 1115.5 | A | 0.0001 | 0.0060 | 0.0454 | 0.916 | 0.65 | 0.4 | O 59%, P 41%; stretches P–O out of phase |
| 1122.8 | A | 0.0053 | 0.0695 | 0.726 | 1.58 | 0.40 | 0.6 | O 59%, P 40%; stretches P–O out of phase |
| 1125.0 | A | 0.233 | 6.54 | 56.3 | 54.3 | 0.54 | 21.3 | O 59%, P 41%; stretches P–O out of phase |

The Raman tensors are static ones, which hold for a laser well below the crystal's electronic transitions. On its k-mesh, r²SCAN+rVV10+U gives a gap of 1.38 eV and a smallest direct gap of 1.61 eV. The HSE06 run for the field gives a gap of 3.14 eV on its own mesh. The laser's 2.33 eV lies within the range of these gaps, so the light may be absorbed, and the scattering may be resonant or nearly so.

These gaps are only a guide to where absorption starts, since semilocal functionals tend to make gaps too small, a k-mesh can miss the band edges, and excitons are left out. The modes' frequencies and symmetries don't depend on the laser, but the strengths are those of scattering far from resonance, and a spectrum measured with this laser may have different ones.

A band gap doesn't give the energies of any transitions within the d shell of Cu, which can lie below it. One near the laser's energy could change the lines' strengths.

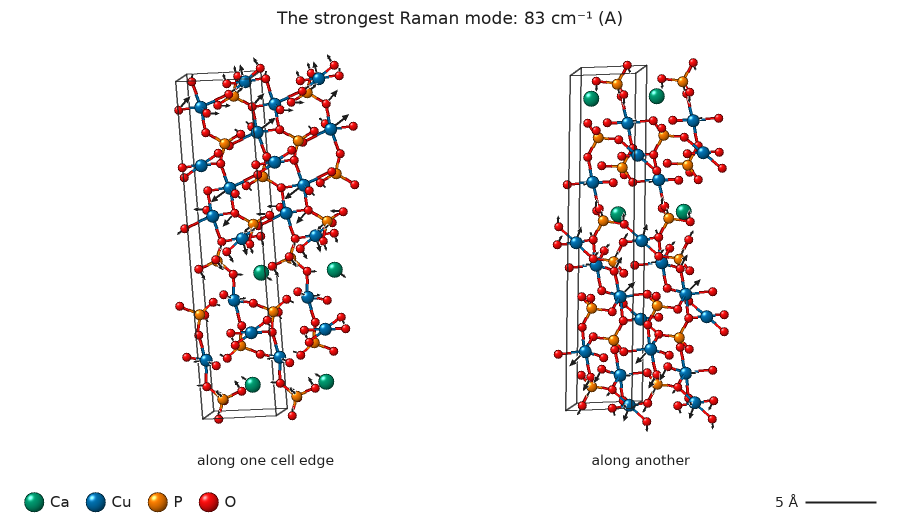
The strongest Raman mode of ordering F2-2 (P1), at 83 cm⁻¹ (A). Its kinetic energy and motion: Cu 70%, O 20%. The arrows give the atoms' displacements, much enlarged and seen along two edges of the cell. Those under 15% of the largest are left out.

With each line a Lorentzian of 6 cm⁻¹, an assumed width, the spectrum's peaks are as follows, in % of the tallest.

| cm⁻¹ | Height |
| --- | --- |
| 34 | 2.7 |
| 50 | 10.2 |
| 83 | 100.0 |
| 107 | 23.5 |
| 116 | 8.6 |
| 133 | 24.6 |
| 138 | 20.8 |
| 164 | 27.7 |
| 178 | 13.7 |
| 194 | 10.8 |
| 201 | 10.5 |
| 212 | 6.4 |
| 220 | 9.2 |
| 239 | 30.6 |
| 248 | 29.2 |
| 278 | 47.3 |
| 296 | 32.9 |
| 312 | 9.3 |
| 328 | 4.3 |
| 338 | 11.7 |
| 350 | 15.0 |
| 363 | 17.5 |
| 379 | 11.2 |
| 396 | 50.1 |
| 402 | 51.9 |
| 422 | 17.2 |
| 432 | 23.2 |
| 491 | 6.3 |
| 495 | 5.4 |
| 516 | 8.1 |
| 555 | 12.6 |
| 566 | 13.4 |
| 596 | 6.5 |
| 608 | 11.7 |
| 616 | 37.4 |
| 632 | 33.2 |
| 645 | 23.8 |
| 948 | 49.1 |
| 958 | 51.7 |
| 989 | 18.3 |
| 1009 | 42.8 |
| 1014 | 32.5 |
| 1024 | 13.2 |
| 1055 | 25.1 |
| 1075 | 20.9 |
| 1090 | 40.7 |
| 1102 | 54.7 |
| 1125 | 21.1 |

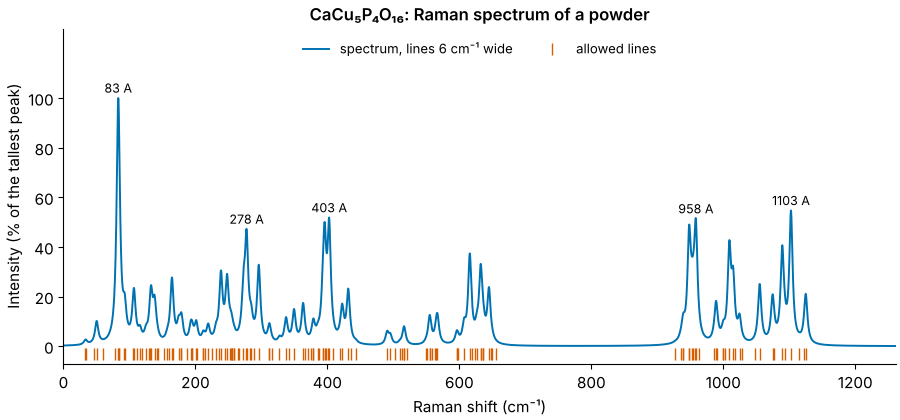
The Stokes Raman spectrum of a powder of ordering F2-2 (P1), for a laser at 532 nm and 300 K, with resonance left out, with an assumed width of 6 cm⁻¹. The ticks mark every real line that symmetry allows.

#### Error bars

Strong modes were repeated from a mesh of 5×4×1, which returned:

| cm⁻¹ | Symmetry | Q | At +Q | At −Q |
| --- | --- | --- | --- | --- |
| 1102.6 | A | 0.2333 | 3.221759 3.152515 3.112948 0.032462 0.129489 0.124320 | 3.242636 3.168313 3.108195 0.038117 0.130387 0.139989 |
| 1089.4 | A | 0.3415 | 3.221043 3.147316 3.114726 0.032268 0.129922 0.123987 | 3.244197 3.174654 3.109193 0.038103 0.130475 0.140578 |

For the mode at 1103 cm⁻¹ (A), the tensor above, which is averaged over the symmetry, has a summed square of 12.24 Å⁴/amu. Times (8πQ/V)², with V = 581.27 Å³, that is 0.001246 for the change in ε∞. The repeat gives 0.001265, which differs by 2%, rounded up. For the mode at 1089 cm⁻¹ (A), the tensor above, which is averaged over the symmetry, has a summed square of 8.738 Å⁴/amu. Times (8πQ/V)², with V = 581.27 Å³, that is 0.001905 for the change in ε∞. The repeat gives 0.001933, which differs by 2%, rounded up. The areas are uncertain by about as much.

The error bars are numerical, and rounded up. They leave out the functional's own error, which is usually the larger, and all effects of temperature.

### The polymorph's average

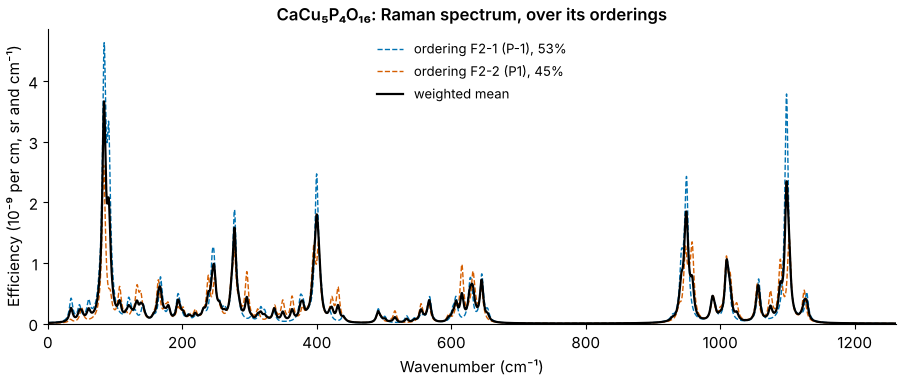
The Raman spectrum of each ordering that was calculated, with the share of the polymorph that it stands for at 300 K, and their mean, weighted by those shares alone. Real disorder would also widen the lines.

```
Our DFT code, HSE06 with spin, ε∞ of a frozen mode: 52 atoms (P-1 at rest), 4×3×1 k-points, 500 eV, 170 s (median of 91 runs) on one NVIDIA GB200 GPU
Our DFT code, HSE06 with spin, ε∞ of a frozen mode, from a finer mesh: 52 atoms (P-1 at rest), 5×4×1 k-points, 500 eV, 4.6 min (median of 4 runs) on one NVIDIA GB200 GPU
Our DFT code, HSE06 with spin, ε∞ of a frozen mode: 52 atoms (P1 at rest), 4×3×1 k-points, 500 eV, 6.4 min (median of 10 runs) on one NVIDIA GB200 GPU
Our DFT code, HSE06 with spin, ε∞ of a frozen mode, from a finer mesh: 52 atoms (P1 at rest), 5×4×1 k-points, 500 eV, 6.9 min (median of 4 runs) on one NVIDIA GB200 GPU
```

### Limits

The polarisability is the static one. Widths are assumed, and overtones and longitudinal lines are left out.

## The vibrations under pressure: polymorph F2 of CaCu5P4O16

### Ordering F2-1 (P-1)

It stands for 53% of the polymorph at 300 K. Its modes are its own, so what follows isn't averaged with other orderings.

The modes are from r²SCAN+rVV10 with a Hubbard U of 2.56 eV on Cu, in our DFT code. The log of the vibrations tells of the spins and the U.

Pressure shortens bonds and usually raises their frequencies, and a mode that falls instead may point to a coming distortion. The elastic constants and the atoms' shifts under strain, from strained cells, gave the cell and the atoms for a small pressure of each sign. Each of those cells then had its force constants calculated as the relaxed one had, by displacements of 0.015 Å in r²SCAN+rVV10 with a Hubbard U of 2.56 eV on Cu, in our DFT code.

### The squeezed cell

Its vectors, as rows in Å, are:

```
 4.7912   0.0130   0.0096
-1.8913   4.9976  -0.0084
-0.6553  -1.7405  23.9706
```

It returned this stress in GPa, positive in tension:

```
-0.9586   0.0134   0.0015
 0.0134  -0.9520  -0.0057
 0.0015  -0.0057  -0.9483
```

So its pressure is +0.9505 GPa from the relaxed cell's 0.0025, at a volume -1.20% from it. The largest force left on an atom is 6.0 meV/Å. Its displaced cells returned these forces in eV/Å, with the shifts in Å:

```
at rest
O1 0.00207 -0.00449 -0.00176
O2 -0.00060 -0.00079 0.00087
O3 -0.00002 -0.00107 -0.00108
O4 -0.00044 0.00249 -0.00191
O5 -0.00208 0.00448 0.00176
O6 -0.00037 -0.00064 0.00007
O7 0.00015 0.00146 0.00118
O8 0.00002 0.00108 0.00109
O9 0.00037 0.00063 -0.00008
O10 -0.00015 -0.00147 -0.00118
O11 -0.00206 0.00485 0.00229
O12 0.00044 -0.00247 0.00193
O13 -0.00019 0.00246 -0.00140
O14 0.00206 -0.00488 -0.00229
O15 0.00020 -0.00246 0.00138
O16 0.00061 0.00078 -0.00087
O17 0.00295 -0.00426 -0.00264
O18 -0.00140 0.00001 0.00071
O19 -0.00002 -0.00148 -0.00130
O20 -0.00209 0.00261 0.00116
O21 -0.00295 0.00425 0.00264
O22 -0.00023 -0.00111 0.00185
O23 0.00029 0.00038 0.00429
O24 0.00002 0.00148 0.00131
O25 0.00024 0.00110 -0.00183
O26 -0.00030 -0.00038 -0.00428
O27 -0.00218 0.00010 -0.00074
O28 0.00210 -0.00260 -0.00116
O29 -0.00060 0.00312 -0.00280
O30 0.00217 -0.00010 0.00074
O31 0.00059 -0.00313 0.00281
O32 0.00140 -0.00001 -0.00071
P1 0.00360 0.00074 0.00132
P2 -0.00360 -0.00075 -0.00132
P3 -0.00341 -0.00046 -0.00034
P4 0.00341 0.00046 0.00034
P5 0.00097 -0.00250 0.00012
P6 -0.00096 0.00250 -0.00012
P7 -0.00256 0.00026 -0.00213
P8 0.00255 -0.00026 0.00213
Ca1 0.00034 -0.00451 0.00399
Ca2 -0.00033 0.00451 -0.00399
Cu1 0.00230 -0.00311 -0.00120
Cu2 -0.00001 0.00000 0.00028
Cu3 0.00246 -0.00356 -0.00177
Cu4 -0.00246 0.00356 0.00177
Cu5 0.00001 0.00000 -0.00027
Cu6 -0.00230 0.00311 0.00120
Cu7 0.00189 -0.00334 -0.00252
Cu8 0.00057 0.00011 -0.00016
Cu9 -0.00057 -0.00011 0.00016
Cu10 -0.00189 0.00334 0.00252

O1 moved by 0.01500 0.00004 0.00003
O1 -0.64280 0.00104 -0.13096
O2 0.08546 -0.01708 -0.01966
O3 0.06635 0.02456 0.01608
O4 -0.00050 0.00261 -0.00127
O5 -0.00191 0.00457 0.00230
O6 -0.00057 -0.00055 0.00104
O7 0.00354 0.00110 0.00290
O8 0.00009 0.00119 0.00162
O9 -0.00170 -0.00522 -0.00285
O10 -0.00010 -0.00129 -0.00050
O11 -0.00144 0.00623 0.00300
O12 -0.00072 -0.00353 0.00292
O13 0.03134 -0.01810 0.01463
O14 0.00214 -0.00471 -0.00169
O15 0.00032 -0.00280 0.00228
O16 0.00040 0.00079 0.00010
O17 0.00313 -0.00418 -0.00208
O18 -0.00155 -0.00001 0.00171
O19 0.00005 -0.00137 -0.00076
O20 -0.00213 0.00235 0.00231
O21 -0.00359 0.00432 0.00348
O22 -0.00076 -0.00101 0.00345
O23 0.00037 0.00057 0.00518
O24 0.00092 0.00258 -0.00304
O25 -0.00002 0.00112 -0.00066
O26 -0.00024 -0.00015 -0.00336
O27 -0.00199 0.00030 -0.00008
O28 0.00213 -0.00280 -0.00010
O29 -0.00048 0.00279 -0.00191
O30 0.00231 0.00009 0.00133
O31 0.00108 -0.00510 0.00148
O32 0.00140 -0.00038 -0.00041
P1 0.00371 0.00040 -0.00040
P2 -0.00700 0.00516 -0.00347
P3 -0.00341 -0.00026 -0.00195
P4 0.46959 -0.01920 0.09774
P5 0.00133 -0.00263 -0.00194
P6 -0.00098 0.00240 -0.00202
P7 -0.00096 0.00161 -0.00191
P8 0.00248 -0.00002 0.00053
Ca1 0.00033 -0.00452 0.00251
Ca2 -0.00031 0.00451 -0.00536
Cu1 0.00220 -0.00309 -0.00227
Cu2 -0.00013 -0.00019 -0.00036
Cu3 0.00341 -0.00589 0.00378
Cu4 -0.00252 0.00368 0.00055
Cu5 0.01320 0.01936 0.01056
Cu6 -0.02019 0.01074 0.01623
Cu7 0.00122 -0.00294 -0.00862
Cu8 0.00016 -0.00014 -0.00095
Cu9 -0.00064 -0.00035 -0.00053
Cu10 -0.00200 0.00337 0.00139

O1 moved by -0.01500 -0.00004 -0.00003
O1 0.59514 -0.00661 0.11591
O2 -0.08531 0.01505 0.02013
O3 -0.06531 -0.02593 -0.01748
O4 -0.00037 0.00236 -0.00255
O5 -0.00224 0.00439 0.00122
O6 -0.00016 -0.00073 -0.00090
O7 -0.00319 0.00185 -0.00053
O8 -0.00005 0.00097 0.00056
O9 0.00244 0.00679 0.00281
O10 -0.00021 -0.00165 -0.00185
O11 -0.00269 0.00324 0.00154
O12 0.00157 -0.00142 0.00095
O13 -0.03134 0.02240 -0.01684
O14 0.00197 -0.00504 -0.00289
O15 0.00009 -0.00212 0.00049
O16 0.00081 0.00077 -0.00183
O17 0.00277 -0.00435 -0.00320
O18 -0.00125 0.00002 -0.00028
O19 -0.00008 -0.00158 -0.00184
O20 -0.00205 0.00286 0.00002
O21 -0.00232 0.00418 0.00182
O22 0.00029 -0.00121 0.00027
O23 0.00022 0.00019 0.00341
O24 -0.00081 0.00039 0.00558
O25 0.00049 0.00108 -0.00298
O26 -0.00035 -0.00061 -0.00520
O27 -0.00237 -0.00010 -0.00140
O28 0.00207 -0.00239 -0.00221
O29 -0.00072 0.00344 -0.00369
O30 0.00204 -0.00028 0.00014
O31 0.00014 -0.00124 0.00404
O32 0.00139 0.00035 -0.00102
P1 0.00350 0.00108 0.00303
P2 -0.00021 -0.00656 0.00074
P3 -0.00341 -0.00066 0.00125
P4 -0.41216 0.01768 -0.08454
P5 0.00061 -0.00237 0.00215
P6 -0.00095 0.00259 0.00177
P7 -0.00411 -0.00109 -0.00230
P8 0.00263 -0.00049 0.00371
Ca1 0.00035 -0.00450 0.00546
Ca2 -0.00035 0.00452 -0.00264
Cu1 0.00240 -0.00313 -0.00013
Cu2 0.00010 0.00019 0.00090
Cu3 0.00157 -0.00128 -0.00722
Cu4 -0.00240 0.00344 0.00297
Cu5 -0.01466 -0.02061 -0.01225
Cu6 0.01531 -0.00403 -0.01363
Cu7 0.00254 -0.00373 0.00349
Cu8 0.00097 0.00036 0.00062
Cu9 -0.00050 0.00012 0.00084
Cu10 -0.00178 0.00332 0.00363

O1 moved by -0.00531 0.01403 -0.00002
O1 0.22352 -0.16486 0.00238
O2 -0.03274 -0.01053 0.00704
O3 0.01367 -0.00161 0.00693
O4 -0.00026 0.00220 -0.00146
O5 -0.00205 0.00449 0.00185
O6 -0.00040 -0.00071 0.00028
O7 -0.00147 0.00176 0.00132
O8 0.00003 0.00109 0.00119
O9 -0.01367 0.03029 0.00182
O10 -0.00012 -0.00148 -0.00129
O11 -0.00086 0.00549 -0.00230
O12 0.00028 -0.00131 0.00143
O13 -0.04050 0.02517 -0.03132
O14 0.00212 -0.00493 -0.00220
O15 0.00023 -0.00252 0.00155
O16 0.00058 0.00079 -0.00070
O17 0.00298 -0.00425 -0.00254
O18 -0.00142 0.00000 0.00090
O19 -0.00001 -0.00146 -0.00120
O20 -0.00200 0.00268 0.00119
O21 -0.00263 0.00279 0.00318
O22 0.00031 -0.00099 0.00125
O23 0.00031 0.00042 0.00447
O24 -0.00079 -0.00074 -0.00077
O25 0.00019 0.00111 -0.00161
O26 -0.00024 -0.00043 -0.00413
O27 -0.00214 0.00014 -0.00062
O28 0.00211 -0.00262 -0.00095
O29 -0.00057 0.00305 -0.00263
O30 0.00233 -0.00007 0.00092
O31 0.00151 -0.00126 0.01018
O32 0.00124 -0.00098 0.00003
P1 0.00360 0.00124 0.00109
P2 0.00083 -0.00293 0.00023
P3 -0.00341 -0.00042 -0.00064
P4 -0.16217 0.08973 -0.01219
P5 0.00038 -0.00235 0.00000
P6 -0.00097 0.00247 -0.00049
P7 -0.00241 0.00669 -0.00492
P8 0.00254 -0.00021 0.00182
Ca1 0.00034 -0.00450 0.00373
Ca2 -0.00035 0.00451 -0.00442
Cu1 0.00228 -0.00311 -0.00140
Cu2 -0.00002 -0.00004 0.00016
Cu3 0.00122 -0.00189 -0.00454
Cu4 -0.00253 0.00350 0.00160
Cu5 0.00872 0.03706 0.01800
Cu6 0.00346 -0.00788 0.00169
Cu7 0.00054 -0.00565 0.00466
Cu8 0.00095 -0.00023 -0.00088
Cu9 -0.00058 -0.00016 0.00003
Cu10 -0.00191 0.00335 0.00230

O1 moved by 0.00531 -0.01403 0.00002
O1 -0.22235 0.15287 -0.00691
O2 0.03157 0.00932 -0.00554
O3 -0.01424 -0.00076 -0.00909
O4 -0.00061 0.00277 -0.00235
O5 -0.00210 0.00446 0.00166
O6 -0.00033 -0.00057 -0.00014
O7 0.00177 0.00115 0.00098
O8 0.00001 0.00107 0.00099
O9 0.01428 -0.02924 -0.00237
O10 -0.00019 -0.00146 -0.00107
O11 -0.00325 0.00424 0.00678
O12 0.00059 -0.00362 0.00242
O13 0.04103 -0.02049 0.02943
O14 0.00200 -0.00482 -0.00239
O15 0.00018 -0.00240 0.00122
O16 0.00063 0.00077 -0.00103
O17 0.00291 -0.00428 -0.00275
O18 -0.00137 0.00001 0.00053
O19 -0.00003 -0.00150 -0.00140
O20 -0.00218 0.00253 0.00114
O21 -0.00327 0.00571 0.00210
O22 -0.00077 -0.00124 0.00247
O23 0.00028 0.00035 0.00411
O24 0.00085 0.00372 0.00334
O25 0.00029 0.00109 -0.00204
O26 -0.00035 -0.00033 -0.00443
O27 -0.00222 0.00006 -0.00087
O28 0.00209 -0.00258 -0.00136
O29 -0.00062 0.00318 -0.00297
O30 0.00202 -0.00012 0.00055
O31 -0.00034 -0.00501 -0.00453
O32 0.00156 0.00095 -0.00145
P1 0.00360 0.00025 0.00155
P2 -0.00806 0.00138 -0.00278
P3 -0.00341 -0.00050 -0.00006
P4 0.17321 -0.08601 0.01425
P5 0.00156 -0.00265 0.00023
P6 -0.00096 0.00252 0.00024
P7 -0.00268 -0.00615 0.00069
P8 0.00257 -0.00030 0.00242
Ca1 0.00034 -0.00453 0.00425
Ca2 -0.00032 0.00452 -0.00358
Cu1 0.00232 -0.00311 -0.00099
Cu2 -0.00001 0.00004 0.00039
Cu3 0.00373 -0.00522 0.00096
Cu4 -0.00239 0.00362 0.00193
Cu5 -0.00993 -0.03788 -0.01958
Cu6 -0.00839 0.01546 0.00127
Cu7 0.00326 -0.00104 -0.00977
Cu8 0.00019 0.00046 0.00057
Cu9 -0.00056 -0.00007 0.00029
Cu10 -0.00187 0.00334 0.00272

O1 moved by -0.00041 -0.00109 0.01496
O1 -0.10283 -0.03361 -0.14404
O2 -0.02520 0.00529 -0.01014
O3 0.02957 0.01097 -0.01047
O4 -0.00010 0.00166 0.00084
O5 -0.00155 0.00478 0.00349
O6 -0.00104 -0.00057 0.00334
O7 0.00247 -0.00205 0.00351
O8 0.00021 0.00142 0.00282
O9 -0.00065 0.00766 -0.01165
O10 0.00000 -0.00112 0.00065
O11 -0.00148 0.00018 0.00143
O12 0.00045 -0.00194 0.00238
O13 0.02733 -0.01120 -0.00800
O14 0.00252 -0.00457 -0.00049
O15 0.00059 -0.00354 0.00429
O16 -0.00006 0.00082 0.00230
O17 0.00354 -0.00398 -0.00082
O18 -0.00189 -0.00005 0.00395
O19 0.00019 -0.00114 0.00046
O20 -0.00191 0.00200 0.00459
O21 -0.00210 0.00523 0.00406
O22 -0.00136 -0.00100 0.00536
O23 0.00054 0.00100 0.00719
O24 -0.00225 0.00021 0.01145
O25 -0.00061 0.00118 0.00195
O26 -0.00003 0.00023 -0.00140
O27 -0.00154 0.00076 0.00140
O28 0.00222 -0.00322 0.00230
O29 -0.00020 0.00204 0.00012
O30 0.00285 0.00059 0.00295
O31 -0.00002 -0.00075 0.00636
O32 0.00087 0.00080 0.00287
P1 0.00375 0.00121 -0.00393
P2 -0.00998 0.00601 0.00196
P3 -0.00339 0.00018 -0.00551
P4 0.07172 -0.00013 0.11642
P5 0.00065 -0.00283 -0.00595
P6 -0.00101 0.00218 -0.00630
P7 -0.00410 -0.00363 -0.00916
P8 0.00232 0.00053 -0.00306
Ca1 0.00032 -0.00451 -0.00079
Ca2 -0.00036 0.00451 -0.00882
Cu1 0.00197 -0.00304 -0.00468
Cu2 -0.00031 -0.00060 -0.00171
Cu3 0.00298 -0.00345 -0.00606
Cu4 -0.00258 0.00373 -0.00174
Cu5 0.01146 0.01635 0.03531
Cu6 -0.00349 0.00657 0.02199
Cu7 0.00409 -0.00320 -0.00547
Cu8 0.00050 -0.00055 -0.00231
Cu9 -0.00079 -0.00087 -0.00207
Cu10 -0.00224 0.00342 -0.00112

O1 moved by 0.00041 0.00109 -0.01496
O1 0.10889 0.02549 0.14245
O2 0.02423 -0.00689 0.01198
O3 -0.02948 -0.01286 0.00810
O4 -0.00077 0.00331 -0.00467
O5 -0.00260 0.00418 0.00002
O6 0.00030 -0.00071 -0.00321
O7 -0.00224 0.00502 -0.00120
O8 -0.00017 0.00074 -0.00064
O9 0.00133 -0.00635 0.01169
O10 -0.00031 -0.00182 -0.00301
O11 -0.00269 0.00956 0.00309
O12 0.00044 -0.00303 0.00149
O13 -0.02741 0.01584 0.00502
O14 0.00160 -0.00518 -0.00410
O15 -0.00018 -0.00137 -0.00152
O16 0.00127 0.00074 -0.00404
O17 0.00235 -0.00455 -0.00448
O18 -0.00090 0.00006 -0.00253
O19 -0.00023 -0.00182 -0.00307
O20 -0.00227 0.00321 -0.00228
O21 -0.00379 0.00328 0.00121
O22 0.00090 -0.00122 -0.00167
O23 0.00005 -0.00023 0.00138
O24 0.00218 0.00265 -0.00857
O25 0.00108 0.00102 -0.00561
O26 -0.00057 -0.00099 -0.00717
O27 -0.00282 -0.00056 -0.00289
O28 0.00198 -0.00197 -0.00463
O29 -0.00100 0.00419 -0.00573
O30 0.00150 -0.00078 -0.00148
O31 0.00116 -0.00544 -0.00067
O32 0.00192 -0.00082 -0.00429
P1 0.00345 0.00028 0.00659
P2 0.00289 -0.00755 -0.00476
P3 -0.00342 -0.00111 0.00483
P4 -0.06659 0.00121 -0.11737
P5 0.00127 -0.00217 0.00619
P6 -0.00092 0.00282 0.00608
P7 -0.00102 0.00411 0.00491
P8 0.00279 -0.00104 0.00733
Ca1 0.00036 -0.00451 0.00878
Ca2 -0.00031 0.00451 0.00084
Cu1 0.00264 -0.00318 0.00230
Cu2 0.00029 0.00060 0.00227
Cu3 0.00192 -0.00364 0.00248
Cu4 -0.00234 0.00339 0.00529
Cu5 -0.01212 -0.01739 -0.03599
Cu6 -0.00109 -0.00028 -0.01976
Cu7 -0.00030 -0.00350 0.00051
Cu8 0.00065 0.00078 0.00200
Cu9 -0.00035 0.00064 0.00239
Cu10 -0.00154 0.00327 0.00616

O2 moved by 0.01500 0.00004 0.00003
O1 0.08664 -0.00640 -0.02359
O2 -0.30913 0.09890 0.14937
O3 -0.00522 -0.00015 -0.00705
O4 -0.00362 0.00332 -0.00360
O5 -0.00228 0.00438 0.00108
O6 -0.00005 -0.00079 -0.00109
O7 0.00385 0.01018 -0.00580
O8 -0.00007 0.00095 0.00042
O9 0.00611 0.01029 0.00404
O10 0.00001 -0.00145 -0.00181
O11 -0.00420 -0.01073 0.00009
O12 0.00287 0.00374 0.01178
O13 -0.00813 0.00399 -0.00730
O14 0.00156 -0.00442 -0.00322
O15 0.00005 -0.00205 0.00030
O16 0.00082 0.00066 -0.00201
O17 0.00272 -0.00437 -0.00334
O18 -0.00121 0.00003 -0.00052
O19 -0.00010 -0.00161 -0.00197
O20 -0.00213 0.00285 -0.00017
O21 -0.00300 0.00411 0.00186
O22 0.00015 -0.00118 0.00041
O23 0.00020 0.00015 0.00318
O24 -0.00031 0.00146 0.00009
O25 0.00056 0.00107 -0.00327
O26 -0.00039 -0.00062 -0.00539
O27 -0.00242 -0.00016 -0.00156
O28 0.00205 -0.00235 -0.00248
O29 -0.00075 0.00353 -0.00392
O30 0.00193 -0.00034 -0.00009
O31 0.00061 -0.00351 0.00233
O32 0.00159 -0.00017 -0.00181
P1 0.00293 -0.00025 0.00374
P2 -0.00183 -0.00986 -0.00634
P3 -0.00334 -0.00077 0.00159
P4 0.13441 -0.02797 -0.12649
P5 0.00097 -0.00238 0.00248
P6 -0.00095 0.00262 0.00224
P7 -0.00259 0.00095 0.00007
P8 0.00265 -0.00056 0.00411
Ca1 0.00035 -0.00451 0.00582
Ca2 -0.00033 0.00452 -0.00218
Cu1 0.00243 -0.00314 0.00015
Cu2 0.00014 0.00030 0.00119
Cu3 0.02456 -0.01290 0.01874
Cu4 -0.00259 0.00444 0.00204
Cu5 0.07852 -0.06667 -0.00420
Cu6 -0.00458 0.00647 -0.00303
Cu7 0.00209 -0.00358 -0.00054
Cu8 0.00071 0.00041 0.00074
Cu9 -0.00048 0.00018 0.00101
Cu10 -0.00176 0.00332 0.00390

O2 moved by -0.01500 -0.00004 -0.00003
O1 -0.08408 -0.00212 0.02166
O2 0.30417 -0.09584 -0.15770
O3 0.00541 -0.00215 0.00451
O4 0.00272 0.00166 -0.00030
O5 -0.00187 0.00458 0.00243
O6 -0.00068 -0.00050 0.00121
O7 -0.00359 -0.00715 0.00795
O8 0.00011 0.00121 0.00175
O9 -0.00528 -0.00927 -0.00422
O10 -0.00032 -0.00150 -0.00056
O11 -0.00006 0.02051 0.00447
O12 -0.00194 -0.00868 -0.00803
O13 0.00788 0.00093 0.00435
O14 0.00255 -0.00533 -0.00137
O15 0.00036 -0.00286 0.00246
O16 0.00039 0.00090 0.00027
O17 0.00317 -0.00416 -0.00195
O18 -0.00158 -0.00001 0.00195
O19 0.00006 -0.00135 -0.00063
O20 -0.00205 0.00236 0.00248
O21 -0.00289 0.00440 0.00341
O22 -0.00061 -0.00105 0.00328
O23 0.00039 0.00062 0.00539
O24 0.00035 0.00149 0.00254
O25 -0.00008 0.00113 -0.00039
O26 -0.00020 -0.00014 -0.00318
O27 -0.00194 0.00035 0.00007
O28 0.00215 -0.00284 0.00015
O29 -0.00044 0.00271 -0.00169
O30 0.00242 0.00015 0.00156
O31 0.00057 -0.00273 0.00329
O32 0.00120 0.00015 0.00039
P1 0.00426 0.00175 -0.00108
P2 -0.00540 0.00828 0.00378
P3 -0.00348 -0.00015 -0.00227
P4 -0.12951 0.02988 0.13600
P5 0.00096 -0.00262 -0.00223
P6 -0.00098 0.00238 -0.00247
P7 -0.00254 -0.00045 -0.00433
P8 0.00246 0.00005 0.00016
Ca1 0.00033 -0.00451 0.00217
Ca2 -0.00033 0.00451 -0.00580
Cu1 0.00217 -0.00308 -0.00254
Cu2 -0.00016 -0.00030 -0.00063
Cu3 -0.01884 0.00549 -0.02195
Cu4 -0.00233 0.00268 0.00151
Cu5 -0.07246 0.06124 0.00393
Cu6 0.00008 -0.00034 0.00529
Cu7 0.00171 -0.00311 -0.00448
Cu8 0.00044 -0.00018 -0.00105
Cu9 -0.00065 -0.00040 -0.00069
Cu10 -0.00202 0.00337 0.00114

O2 moved by -0.00531 0.01403 -0.00002
O1 -0.04328 -0.01950 0.01052
O2 0.19547 -0.19940 -0.05788
O3 -0.00506 0.01038 0.04014
O4 0.00108 0.00011 -0.00125
O5 -0.00200 0.00453 0.00202
O6 -0.00052 -0.00041 0.00047
O7 0.00595 0.00308 0.00055
O8 0.00008 0.00114 0.00134
O9 0.00747 0.01141 -0.00006
O10 -0.00004 -0.00119 -0.00059
O11 -0.00712 0.03787 0.01133
O12 0.00267 -0.00364 0.00604
O13 0.00959 0.00807 -0.03826
O14 0.00232 -0.00487 -0.00191
O15 0.00025 -0.00263 0.00182
O16 0.00042 0.00075 -0.00043
O17 0.00303 -0.00422 -0.00238
O18 -0.00147 0.00000 0.00117
O19 0.00001 -0.00143 -0.00105
O20 -0.00200 0.00260 0.00153
O21 -0.00327 0.00333 0.00356
O22 -0.00048 -0.00093 0.00169
O23 0.00033 0.00047 0.00471
O24 -0.00036 0.00084 0.00204
O25 0.00012 0.00111 -0.00129
O26 -0.00021 -0.00036 -0.00388
O27 -0.00209 0.00019 -0.00044
O28 0.00212 -0.00268 -0.00067
O29 -0.00054 0.00296 -0.00239
O30 0.00235 -0.00001 0.00109
O31 0.00074 -0.00166 0.00368
O32 0.00119 -0.00003 -0.00009
P1 0.00408 -0.00034 0.00072
P2 -0.00856 -0.00383 -0.00663
P3 -0.00342 -0.00039 -0.00112
P4 -0.06111 0.07290 0.06576
P5 0.00047 -0.00241 -0.00047
P6 -0.00097 0.00245 -0.00100
P7 -0.00180 0.00149 -0.00375
P8 0.00252 -0.00015 0.00139
Ca1 0.00034 -0.00450 0.00332
Ca2 -0.00033 0.00452 -0.00477
Cu1 0.00226 -0.00309 -0.00168
Cu2 -0.00015 -0.00011 -0.00005
Cu3 -0.01548 0.01653 -0.03695
Cu4 -0.00235 0.00408 0.00065
Cu5 -0.07643 0.07357 -0.00156
Cu6 -0.00890 -0.00520 0.00396
Cu7 0.00499 -0.00433 0.00031
Cu8 0.00064 -0.00029 -0.00108
Cu9 -0.00060 -0.00022 -0.00016
Cu10 -0.00194 0.00336 0.00199

O2 moved by 0.00531 -0.01403 0.00002
O1 0.04711 0.01020 -0.01387
O2 -0.20458 0.20516 0.05894
O3 0.00524 -0.01244 -0.04145
O4 -0.00199 0.00490 -0.00272
O5 -0.00216 0.00443 0.00148
O6 -0.00021 -0.00087 -0.00038
O7 -0.00571 -0.00015 0.00182
O8 -0.00004 0.00102 0.00082
O9 -0.00664 -0.01011 -0.00002
O10 -0.00027 -0.00175 -0.00179
O11 0.00289 -0.02849 -0.00716
O12 -0.00185 -0.00118 -0.00216
O13 -0.01009 -0.00312 0.03566
O14 0.00179 -0.00488 -0.00269
O15 0.00015 -0.00228 0.00092
O16 0.00080 0.00081 -0.00133
O17 0.00286 -0.00431 -0.00292
O18 -0.00132 0.00001 0.00023
O19 -0.00005 -0.00153 -0.00157
O20 -0.00218 0.00262 0.00076
O21 -0.00263 0.00517 0.00171
O22 0.00003 -0.00130 0.00198
O23 0.00026 0.00029 0.00385
O24 0.00040 0.00212 0.00055
O25 0.00036 0.00109 -0.00240
O26 -0.00038 -0.00041 -0.00471
O27 -0.00228 0.00000 -0.00107
O28 0.00208 -0.00251 -0.00168
O29 -0.00066 0.00328 -0.00324
O30 0.00199 -0.00019 0.00037
O31 0.00044 -0.00459 0.00190
O32 0.00160 0.00000 -0.00136
P1 0.00313 0.00178 0.00198
P2 0.00157 0.00236 0.00401
P3 -0.00340 -0.00054 0.00047
P4 0.06821 -0.07347 -0.06453
P5 0.00147 -0.00258 0.00076
P6 -0.00096 0.00255 0.00082
P7 -0.00332 -0.00098 -0.00046
P8 0.00259 -0.00037 0.00291
Ca1 0.00034 -0.00452 0.00471
Ca2 -0.00034 0.00451 -0.00317
Cu1 0.00234 -0.00313 -0.00068
Cu2 0.00012 0.00012 0.00061
Cu3 0.02062 -0.02432 0.03250
Cu4 -0.00258 0.00306 0.00289
Cu5 0.08406 -0.07844 0.00132
Cu6 0.00427 0.01146 -0.00167
Cu7 -0.00122 -0.00236 -0.00526
Cu8 0.00050 0.00052 0.00078
Cu9 -0.00054 0.00000 0.00050
Cu10 -0.00183 0.00333 0.00307

O2 moved by -0.00041 -0.00109 0.01496
O1 -0.01916 -0.00408 -0.01331
O2 0.16680 0.00000 -0.58096
O3 -0.01521 0.02630 0.02819
O4 0.00169 -0.00446 0.00441
O5 -0.00111 0.00503 0.00501
O6 -0.00164 -0.00136 0.00681
O7 -0.01828 -0.01505 -0.00070
O8 0.00029 0.00165 0.00441
O9 0.00386 0.00070 -0.03446
O10 0.00021 -0.00163 0.00069
O11 -0.00427 0.00436 -0.00977
O12 0.01173 0.01645 0.00741
O13 -0.01895 -0.02995 0.06105
O14 0.00356 -0.00509 0.00075
O15 0.00097 -0.00451 0.00695
O16 -0.00055 0.00085 0.00512
O17 0.00410 -0.00371 0.00091
O18 -0.00235 -0.00010 0.00702
O19 0.00038 -0.00082 0.00212
O20 -0.00194 0.00131 0.00797
O21 -0.00244 0.00534 0.00653
O22 -0.00176 -0.00099 0.00959
O23 0.00077 0.00158 0.00992
O24 0.00125 0.00320 0.00355
O25 -0.00140 0.00125 0.00552
O26 0.00017 0.00087 0.00138
O27 -0.00094 0.00138 0.00344
O28 0.00233 -0.00383 0.00557
O29 0.00020 0.00102 0.00291
O30 0.00337 0.00117 0.00489
O31 -0.00031 -0.00595 0.00558
O32 0.00060 0.00023 0.00486
P1 0.00336 0.00713 -0.00761
P2 -0.00666 0.00163 0.03965
P3 -0.00335 0.00082 -0.01021
P4 -0.13294 0.02911 0.35196
P5 0.00128 -0.00313 -0.01215
P6 -0.00105 0.00188 -0.01215
P7 -0.00197 -0.00102 -0.01090
P8 0.00209 0.00130 -0.00797
Ca1 0.00030 -0.00452 -0.00533
Ca2 -0.00033 0.00450 -0.01318
Cu1 0.00160 -0.00299 -0.00804
Cu2 -0.00034 -0.00115 -0.00339
Cu3 0.02647 -0.03025 0.09419
Cu4 -0.00281 0.00348 -0.00292
Cu5 0.01464 -0.00160 0.04040
Cu6 -0.00517 0.00589 0.02165
Cu7 -0.00323 -0.00290 -0.01421
Cu8 -0.00026 -0.00128 -0.00447
Cu9 -0.00101 -0.00158 -0.00418
Cu10 -0.00257 0.00348 -0.00455

O2 moved by 0.00041 0.00109 -0.01496
O1 0.02279 -0.00499 0.00943
O2 -0.14467 -0.01076 0.56328
O3 0.01476 -0.02742 -0.02950
O4 -0.00263 0.00948 -0.00835
O5 -0.00303 0.00393 -0.00149
O6 0.00091 0.00008 -0.00666
O7 0.01882 0.01816 0.00290
O8 -0.00025 0.00051 -0.00222
O9 -0.00295 0.00054 0.03434
O10 -0.00052 -0.00131 -0.00303
O11 0.00026 0.00536 0.01459
O12 -0.01112 -0.02168 -0.00371
O13 0.01790 0.03345 -0.06166
O14 0.00055 -0.00465 -0.00532
O15 -0.00056 -0.00042 -0.00416
O16 0.00175 0.00072 -0.00684
O17 0.00180 -0.00481 -0.00619
O18 -0.00045 0.00012 -0.00557
O19 -0.00042 -0.00213 -0.00471
O20 -0.00224 0.00389 -0.00562
O21 -0.00345 0.00317 -0.00125
O22 0.00130 -0.00124 -0.00583
O23 -0.00018 -0.00081 -0.00132
O24 -0.00119 -0.00022 -0.00096
O25 0.00187 0.00095 -0.00914
O26 -0.00076 -0.00162 -0.00991
O27 -0.00341 -0.00118 -0.00491
O28 0.00187 -0.00136 -0.00786
O29 -0.00139 0.00520 -0.00849
O30 0.00098 -0.00136 -0.00340
O31 0.00148 -0.00035 0.00006
O32 0.00219 -0.00026 -0.00626
P1 0.00385 -0.00567 0.01021
P2 -0.00066 -0.00307 -0.04248
P3 -0.00347 -0.00174 0.00948
P4 0.12093 -0.02305 -0.32395
P5 0.00067 -0.00187 0.01232
P6 -0.00088 0.00311 0.01186
P7 -0.00314 0.00152 0.00663
P8 0.00302 -0.00181 0.01218
Ca1 0.00038 -0.00450 0.01327
Ca2 -0.00033 0.00453 0.00515
Cu1 0.00300 -0.00323 0.00562
Cu2 0.00032 0.00114 0.00393
Cu3 -0.02362 0.02691 -0.10766
Cu4 -0.00211 0.00365 0.00640
Cu5 -0.01542 0.00230 -0.04147
Cu6 0.00054 0.00047 -0.01901
Cu7 0.00691 -0.00383 0.00909
Cu8 0.00140 0.00150 0.00414
Cu9 -0.00014 0.00135 0.00448
Cu10 -0.00121 0.00321 0.00954

O3 moved by 0.01500 0.00004 0.00003
O1 0.06733 0.03479 0.03201
O2 -0.00595 -0.00800 -0.01451
O3 -0.23134 -0.19179 -0.07720
O4 -0.00035 0.00264 -0.00145
O5 -0.00201 0.00451 0.00196
O6 -0.00046 -0.00061 0.00050
O7 0.00161 0.00056 0.00110
O8 0.00004 0.00111 0.00129
O9 0.00401 0.00827 -0.01830
O10 -0.00022 -0.00148 -0.00079
O11 0.00126 0.00441 0.00464
O12 0.00067 -0.00179 -0.00015
O13 -0.00418 0.00527 -0.00242
O14 0.00213 -0.00486 -0.00206
O15 0.00026 -0.00258 0.00171
O16 0.00052 0.00081 -0.00058
O17 0.00302 -0.00423 -0.00243
O18 -0.00145 0.00000 0.00109
O19 0.00001 -0.00144 -0.00109
O20 -0.00203 0.00256 0.00153
O21 -0.00218 0.00370 0.00063
O22 -0.00013 -0.00093 0.00231
O23 0.00032 0.00045 0.00463
O24 0.00134 0.00120 0.00179
O25 0.00014 0.00111 -0.00139
O26 -0.00031 -0.00031 -0.00396
O27 -0.00210 0.00017 -0.00049
O28 0.00212 -0.00266 -0.00075
O29 -0.00055 0.00299 -0.00246
O30 0.00225 0.00002 0.00100
O31 0.01718 -0.00393 0.01244
O32 0.00104 -0.00055 0.00036
P1 0.00358 0.00079 0.00050
P2 -0.01164 0.00316 0.00193
P3 -0.00345 -0.00037 -0.00091
P4 0.11778 0.11503 0.06671
P5 0.00089 -0.00260 -0.00061
P6 -0.00097 0.00246 -0.00084
P7 -0.00679 0.00346 -0.00129
P8 0.00253 -0.00016 0.00152
Ca1 0.00034 -0.00451 0.00345
Ca2 -0.00041 0.00452 -0.00462
Cu1 0.00226 -0.00310 -0.00162
Cu2 -0.00002 -0.00009 0.00002
Cu3 0.00270 -0.00524 -0.00221
Cu4 -0.00222 0.00354 0.00146
Cu5 -0.00332 -0.00748 -0.00482
Cu6 0.04568 0.04159 0.00106
Cu7 0.00257 -0.00389 -0.00005
Cu8 0.00108 0.00024 -0.00061
Cu9 -0.00060 -0.00020 -0.00010
Cu10 -0.00193 0.00335 0.00209

O3 moved by -0.01500 -0.00004 -0.00003
O1 -0.06419 -0.04499 -0.03664
O2 0.00460 0.00683 0.01666
O3 0.22302 0.18868 0.07755
O4 -0.00051 0.00232 -0.00236
O5 -0.00214 0.00445 0.00156
O6 -0.00028 -0.00067 -0.00035
O7 -0.00132 0.00233 0.00124
O8 0.00000 0.00105 0.00090
O9 -0.00328 -0.00684 0.01776
O10 -0.00009 -0.00146 -0.00156
O11 -0.00539 0.00527 -0.00007
O12 0.00024 -0.00311 0.00398
O13 0.00404 0.00053 -0.00039
O14 0.00199 -0.00490 -0.00252
O15 0.00015 -0.00235 0.00107
O16 0.00070 0.00075 -0.00114
O17 0.00288 -0.00430 -0.00285
O18 -0.00134 0.00001 0.00035
O19 -0.00004 -0.00152 -0.00150
O20 -0.00215 0.00266 0.00080
O21 -0.00366 0.00479 0.00460
O22 -0.00033 -0.00129 0.00139
O23 0.00027 0.00032 0.00396
O24 -0.00129 0.00173 0.00084
O25 0.00033 0.00109 -0.00226
O26 -0.00028 -0.00045 -0.00459
O27 -0.00225 0.00002 -0.00099
O28 0.00209 -0.00253 -0.00156
O29 -0.00065 0.00324 -0.00313
O30 0.00210 -0.00021 0.00048
O31 -0.01589 -0.00228 -0.00625
O32 0.00175 0.00050 -0.00173
P1 0.00362 0.00071 0.00213
P2 0.00435 -0.00466 -0.00452
P3 -0.00336 -0.00055 0.00021
P4 -0.10863 -0.11644 -0.06720
P5 0.00104 -0.00240 0.00082
P6 -0.00096 0.00253 0.00059
P7 0.00160 -0.00280 -0.00304
P8 0.00258 -0.00035 0.00271
Ca1 0.00034 -0.00451 0.00452
Ca2 -0.00026 0.00450 -0.00339
Cu1 0.00234 -0.00312 -0.00079
Cu2 0.00000 0.00008 0.00053
Cu3 0.00221 -0.00184 -0.00143
Cu4 -0.00270 0.00358 0.00207
Cu5 0.00354 0.00749 0.00429
Cu6 -0.04365 -0.03240 0.00054
Cu7 0.00123 -0.00287 -0.00486
Cu8 0.00008 -0.00001 0.00027
Cu9 -0.00055 -0.00003 0.00041
Cu10 -0.00185 0.00334 0.00292

O3 moved by -0.00531 0.01403 -0.00002
O1 0.00253 -0.00985 -0.00137
O2 0.00204 0.01364 0.03214
O3 -0.08968 -0.40449 -0.19709
O4 -0.00017 0.00176 -0.00111
O5 -0.00200 0.00452 0.00201
O6 -0.00047 -0.00073 0.00063
O7 -0.00116 -0.00032 0.00025
O8 0.00004 0.00112 0.00134
O9 0.00709 0.00255 -0.00867
O10 -0.00012 -0.00149 -0.00110
O11 -0.00354 0.00516 -0.00179
O12 0.00095 -0.00033 0.00140
O13 0.01632 0.08676 -0.00131
O14 0.00220 -0.00493 -0.00206
O15 0.00027 -0.00261 0.00181
O16 0.00052 0.00079 -0.00044
O17 0.00304 -0.00422 -0.00237
O18 -0.00147 0.00000 0.00120
O19 0.00001 -0.00143 -0.00103
O20 -0.00200 0.00259 0.00154
O21 -0.00230 0.00265 0.00223
O22 -0.00029 -0.00088 0.00173
O23 0.00033 0.00047 0.00473
O24 -0.00073 0.00240 0.00071
O25 0.00011 0.00111 -0.00126
O26 -0.00023 -0.00033 -0.00386
O27 -0.00208 0.00020 -0.00042
O28 0.00212 -0.00268 -0.00064
O29 -0.00054 0.00295 -0.00236
O30 0.00235 0.00002 0.00111
O31 -0.00291 -0.00420 0.00560
O32 0.00155 -0.00056 0.00038
P1 0.00355 0.00146 0.00068
P2 -0.00304 -0.00085 0.00363
P3 -0.00342 -0.00036 -0.00109
P4 0.08016 0.33206 0.16767
P5 0.00051 -0.00243 -0.00057
P6 -0.00097 0.00245 -0.00105
P7 -0.00274 0.00523 -0.00358
P8 0.00252 -0.00013 0.00135
Ca1 0.00034 -0.00450 0.00328
Ca2 -0.00036 0.00451 -0.00480
Cu1 0.00225 -0.00310 -0.00173
Cu2 -0.00002 -0.00010 -0.00001
Cu3 0.00191 0.00025 -0.00625
Cu4 -0.00246 0.00356 0.00146
Cu5 0.00406 -0.01047 0.00398
Cu6 -0.01724 -0.01101 0.00244
Cu7 0.00486 -0.00946 0.00243
Cu8 0.00092 0.00007 -0.00152
Cu9 -0.00060 -0.00023 -0.00018
Cu10 -0.00194 0.00336 0.00197

O3 moved by 0.00531 -0.01403 0.00002
O1 0.00194 0.00137 -0.00199
O2 -0.00342 -0.01511 -0.03103
O3 0.10236 0.42295 0.20955
O4 -0.00070 0.00321 -0.00271
O5 -0.00215 0.00444 0.00151
O6 -0.00026 -0.00055 -0.00049
O7 0.00146 0.00325 0.00211
O8 0.00000 0.00104 0.00084
O9 -0.00632 -0.00135 0.00852
O10 -0.00019 -0.00146 -0.00125
O11 -0.00058 0.00455 0.00633
O12 -0.00007 -0.00462 0.00247
O13 -0.01729 -0.08361 -0.00148
O14 0.00192 -0.00482 -0.00253
O15 0.00014 -0.00231 0.00096
O16 0.00069 0.00077 -0.00130
O17 0.00286 -0.00431 -0.00292
O18 -0.00132 0.00002 0.00023
O19 -0.00005 -0.00153 -0.00156
O20 -0.00218 0.00262 0.00078
O21 -0.00357 0.00588 0.00300
O22 -0.00018 -0.00135 0.00199
O23 0.00026 0.00029 0.00385
O24 0.00080 0.00061 0.00193
O25 0.00036 0.00109 -0.00239
O26 -0.00036 -0.00043 -0.00469
O27 -0.00228 0.00000 -0.00106
O28 0.00208 -0.00252 -0.00168
O29 -0.00066 0.00328 -0.00324
O30 0.00200 -0.00021 0.00036
O31 0.00401 -0.00214 0.00002
O32 0.00125 0.00054 -0.00178
P1 0.00365 0.00003 0.00196
P2 -0.00415 -0.00063 -0.00630
P3 -0.00340 -0.00056 0.00040
P4 -0.08496 -0.35018 -0.18121
P5 0.00143 -0.00257 0.00079
P6 -0.00096 0.00255 0.00081
P7 -0.00243 -0.00476 -0.00066
P8 0.00259 -0.00038 0.00290
Ca1 0.00034 -0.00452 0.00469
Ca2 -0.00031 0.00452 -0.00319
Cu1 0.00236 -0.00312 -0.00067
Cu2 0.00000 0.00009 0.00056
Cu3 0.00302 -0.00740 0.00270
Cu4 -0.00246 0.00356 0.00207
Cu5 -0.00412 0.01035 -0.00444
Cu6 0.01211 0.01712 0.00009
Cu7 -0.00108 0.00274 -0.00758
Cu8 0.00022 0.00017 0.00120
Cu9 -0.00054 0.00000 0.00049
Cu10 -0.00184 0.00333 0.00305

O3 moved by -0.00041 -0.00109 0.01496
O1 0.01505 0.00859 -0.01130
O2 -0.00629 0.03917 0.03043
O3 -0.05476 -0.20058 -0.23067
O4 -0.00002 0.00120 0.00107
O5 -0.00156 0.00478 0.00349
O6 -0.00102 -0.00063 0.00338
O7 0.00010 0.00062 0.00165
O8 0.00021 0.00142 0.00283
O9 -0.00693 -0.00308 -0.00083
O10 0.00002 -0.00118 0.00056
O11 -0.00049 0.00572 0.00484
O12 0.00245 -0.00222 0.00448
O13 -0.00236 -0.01132 -0.02451
O14 0.00261 -0.00460 -0.00059
O15 0.00059 -0.00355 0.00431
O16 -0.00005 0.00081 0.00238
O17 0.00354 -0.00397 -0.00080
O18 -0.00189 -0.00005 0.00397
O19 0.00019 -0.00114 0.00047
O20 -0.00191 0.00211 0.00440
O21 -0.00705 0.00055 0.01209
O22 -0.00100 -0.00072 0.00420
O23 0.00054 0.00100 0.00721
O24 0.00047 0.00094 0.00016
O25 -0.00061 0.00118 0.00197
O26 0.00011 0.00010 -0.00134
O27 -0.00154 0.00076 0.00142
O28 0.00223 -0.00322 0.00231
O29 -0.00019 0.00204 0.00014
O30 0.00299 0.00044 0.00294
O31 0.00302 0.00191 0.00448
O32 0.00040 0.00031 0.00120
P1 0.00363 0.00155 -0.00389
P2 -0.00958 -0.00125 -0.00116
P3 -0.00336 0.00017 -0.00555
P4 0.06650 0.16825 0.19413
P5 0.00006 -0.00236 -0.00560
P6 -0.00100 0.00217 -0.00634
P7 0.00367 0.00188 -0.00466
P8 0.00231 0.00053 -0.00309
Ca1 0.00032 -0.00449 -0.00082
Ca2 -0.00022 0.00451 -0.00894
Cu1 0.00196 -0.00304 -0.00470
Cu2 -0.00030 -0.00057 -0.00167
Cu3 0.00203 -0.00136 -0.00914
Cu4 -0.00267 0.00367 -0.00167
Cu5 0.00635 -0.00203 0.00371
Cu6 -0.01548 -0.00279 0.03060
Cu7 0.00235 -0.00290 -0.00032
Cu8 -0.00036 -0.00194 -0.00398
Cu9 -0.00080 -0.00087 -0.00208
Cu10 -0.00224 0.00342 -0.00114

O3 moved by 0.00041 0.00109 -0.01496
O1 -0.01113 -0.01760 0.00800
O2 0.00545 -0.04202 -0.02976
O3 0.05763 0.20630 0.22874
O4 -0.00086 0.00378 -0.00490
O5 -0.00259 0.00418 0.00002
O6 0.00029 -0.00065 -0.00325
O7 0.00021 0.00231 0.00072
O8 -0.00017 0.00074 -0.00065
O9 0.00788 0.00450 0.00056
O10 -0.00032 -0.00177 -0.00292
O11 -0.00366 0.00398 -0.00031
O12 -0.00160 -0.00273 -0.00063
O13 0.00214 0.01677 0.02172
O14 0.00150 -0.00515 -0.00400
O15 -0.00018 -0.00136 -0.00154
O16 0.00127 0.00076 -0.00412
O17 0.00235 -0.00455 -0.00449
O18 -0.00090 0.00006 -0.00255
O19 -0.00023 -0.00182 -0.00307
O20 -0.00227 0.00311 -0.00209
O21 0.00103 0.00786 -0.00654
O22 0.00054 -0.00150 -0.00052
O23 0.00005 -0.00024 0.00136
O24 -0.00041 0.00202 0.00245
O25 0.00109 0.00102 -0.00563
O26 -0.00071 -0.00086 -0.00722
O27 -0.00282 -0.00057 -0.00291
O28 0.00197 -0.00197 -0.00463
O29 -0.00101 0.00420 -0.00574
O30 0.00136 -0.00063 -0.00147
O31 -0.00182 -0.00806 0.00112
O32 0.00238 -0.00032 -0.00264
P1 0.00357 -0.00006 0.00654
P2 0.00245 -0.00022 -0.00151
P3 -0.00346 -0.00110 0.00487
P4 -0.06248 -0.17424 -0.19320
P5 0.00186 -0.00263 0.00584
P6 -0.00092 0.00283 0.00611
P7 -0.00874 -0.00144 0.00048
P8 0.00279 -0.00104 0.00735
Ca1 0.00036 -0.00453 0.00881
Ca2 -0.00044 0.00452 0.00095
Cu1 0.00264 -0.00318 0.00231
Cu2 0.00027 0.00057 0.00223
Cu3 0.00290 -0.00577 0.00565
Cu4 -0.00225 0.00345 0.00521
Cu5 -0.00644 0.00200 -0.00437
Cu6 0.01040 0.00875 -0.02798
Cu7 0.00145 -0.00379 -0.00463
Cu8 0.00149 0.00215 0.00366
Cu9 -0.00034 0.00065 0.00240
Cu10 -0.00153 0.00327 0.00618

O4 moved by 0.01500 0.00004 0.00003
O1 0.00201 -0.00433 -0.00140
O2 -0.00381 -0.00036 0.00304
O3 0.00006 -0.00075 -0.00063
O4 -0.13178 0.04995 -0.10252
O5 -0.00322 0.00388 0.00168
O6 -0.00835 0.00665 -0.01791
O7 0.01684 0.00399 0.00439
O8 0.00021 0.00170 0.00317
O9 0.00041 0.00080 -0.00104
O10 -0.00445 0.01452 -0.00243
O11 -0.00162 0.00602 0.00174
O12 -0.00381 -0.00072 -0.00514
O13 -0.00023 0.00192 -0.00027
O14 0.03358 -0.03625 0.02352
O15 0.00000 -0.00375 0.00268
O16 0.00303 0.00410 0.01091
O17 0.00302 -0.00415 -0.00217
O18 -0.00150 0.00007 0.00139
O19 0.00007 -0.00132 -0.00085
O20 -0.00206 0.00246 0.00195
O21 -0.00283 0.00434 0.00306
O22 -0.00043 -0.00110 0.00273
O23 0.00035 0.00053 0.00496
O24 0.00008 0.00158 0.00171
O25 0.00004 0.00111 -0.00094
O26 -0.00024 -0.00024 -0.00362
O27 -0.00203 0.00025 -0.00025
O28 0.00212 -0.00274 -0.00036
O29 -0.00062 0.00309 -0.00253
O30 0.00232 0.00006 0.00123
O31 0.00064 -0.00338 0.00339
O32 0.00129 -0.00001 0.00002
P1 0.08754 -0.05975 0.04861
P2 -0.00371 -0.00373 0.00095
P3 0.00020 0.00111 -0.00563
P4 0.00439 -0.00015 -0.00141
P5 0.00096 -0.00257 -0.00130
P6 -0.00096 0.00243 -0.00154
P7 -0.00260 0.00034 -0.00329
P8 0.00261 -0.00048 0.00095
Ca1 0.00034 -0.00451 0.00291
Ca2 -0.00034 0.00451 -0.00509
Cu1 0.00161 -0.00386 -0.00004
Cu2 -0.00875 -0.00480 0.00364
Cu3 0.01444 -0.00181 0.01863
Cu4 0.00841 0.02193 0.01547
Cu5 -0.00048 0.00045 -0.00024
Cu6 -0.00231 0.00311 0.00085
Cu7 0.00177 -0.00329 -0.00340
Cu8 0.00051 -0.00006 -0.00066
Cu9 -0.00066 -0.00029 -0.00036
Cu10 -0.00202 0.00345 0.00150

O4 moved by -0.01500 -0.00004 -0.00003
O1 0.00214 -0.00465 -0.00210
O2 0.00256 -0.00123 -0.00117
O3 -0.00010 -0.00138 -0.00153
O4 0.13055 -0.04368 0.09912
O5 -0.00093 0.00507 0.00181
O6 0.00755 -0.00811 0.01836
O7 -0.01648 -0.00096 -0.00171
O8 -0.00020 0.00044 -0.00100
O9 0.00034 0.00048 0.00088
O10 0.00393 -0.01794 0.00017
O11 -0.00248 0.00369 0.00281
O12 0.00468 -0.00414 0.00891
O13 -0.00016 0.00298 -0.00250
O14 -0.03021 0.02740 -0.02883
O15 0.00042 -0.00116 0.00010
O16 -0.00179 -0.00261 -0.01275
O17 0.00288 -0.00438 -0.00311
O18 -0.00129 -0.00006 0.00006
O19 -0.00011 -0.00163 -0.00175
O20 -0.00211 0.00275 0.00038
O21 -0.00307 0.00416 0.00223
O22 -0.00004 -0.00112 0.00099
O23 0.00024 0.00024 0.00364
O24 -0.00004 0.00138 0.00092
O25 0.00043 0.00109 -0.00270
O26 -0.00035 -0.00052 -0.00493
O27 -0.00232 -0.00005 -0.00123
O28 0.00208 -0.00245 -0.00194
O29 -0.00057 0.00314 -0.00306
O30 0.00203 -0.00024 0.00026
O31 0.00054 -0.00288 0.00224
O32 0.00150 -0.00001 -0.00142
P1 -0.07891 0.06095 -0.04588
P2 -0.00350 0.00214 -0.00357
P3 -0.00699 -0.00206 0.00495
P4 0.00245 0.00107 0.00205
P5 0.00097 -0.00243 0.00151
P6 -0.00097 0.00257 0.00127
P7 -0.00251 0.00017 -0.00099
P8 0.00250 -0.00002 0.00328
Ca1 0.00034 -0.00451 0.00506
Ca2 -0.00033 0.00451 -0.00293
Cu1 0.00297 -0.00235 -0.00245
Cu2 0.00875 0.00478 -0.00295
Cu3 -0.00980 -0.00545 -0.02243
Cu4 -0.01313 -0.01591 -0.01214
Cu5 0.00049 -0.00044 -0.00030
Cu6 -0.00229 0.00311 0.00153
Cu7 0.00201 -0.00340 -0.00165
Cu8 0.00063 0.00028 0.00033
Cu9 -0.00048 0.00006 0.00067
Cu10 -0.00176 0.00324 0.00351

O4 moved by -0.00531 0.01403 -0.00002
O1 0.00221 -0.00479 -0.00268
O2 0.00132 -0.00302 -0.00652
O3 0.00010 -0.00185 -0.00251
O4 0.09504 -0.43146 0.23298
O5 -0.00267 0.00546 0.00229
O6 0.00403 0.00259 -0.02264
O7 -0.00674 -0.00104 0.00446
O8 0.00055 0.00324 0.00077
O9 -0.00002 0.00180 -0.00221
O10 0.00329 0.07983 -0.00816
O11 -0.00400 0.00543 0.00481
O12 0.00346 0.01750 -0.01267
O13 -0.00020 0.00367 -0.00381
O14 -0.02854 0.02196 -0.02404
O15 -0.00093 -0.00364 0.00148
O16 0.00557 0.00065 0.01313
O17 0.00248 -0.00435 -0.00392
O18 -0.00104 0.00012 -0.00160
O19 -0.00013 -0.00161 -0.00243
O20 -0.00217 0.00305 -0.00126
O21 -0.00335 0.00404 0.00137
O22 0.00036 -0.00116 -0.00080
O23 0.00012 -0.00004 0.00227
O24 -0.00014 0.00123 0.00010
O25 0.00082 0.00104 -0.00441
O26 -0.00047 -0.00081 -0.00630
O27 -0.00263 -0.00036 -0.00224
O28 0.00201 -0.00216 -0.00356
O29 -0.00109 0.00412 -0.00511
O30 0.00173 -0.00056 -0.00076
O31 0.00032 -0.00234 0.00079
O32 0.00174 0.00002 -0.00296
P1 -0.07568 0.29221 -0.15167
P2 0.00079 -0.00490 -0.00311
P3 0.00049 -0.00372 -0.00428
P4 0.00088 0.00074 0.00480
P5 0.00099 -0.00228 0.00444
P6 -0.00090 0.00271 0.00417
P7 -0.00240 -0.00026 0.00146
P8 0.00274 -0.00137 0.00573
Ca1 0.00036 -0.00451 0.00734
Ca2 -0.00032 0.00451 -0.00066
Cu1 0.00359 -0.00470 0.00553
Cu2 0.00116 0.01001 -0.00194
Cu3 -0.00136 0.01139 -0.01655
Cu4 -0.00034 0.00055 -0.00994
Cu5 0.00022 -0.00109 -0.00019
Cu6 -0.00190 0.00307 0.00308
Cu7 0.00219 -0.00340 0.00005
Cu8 0.00073 0.00064 0.00139
Cu9 -0.00045 0.00043 0.00173
Cu10 -0.00180 0.00338 0.00477

O4 moved by 0.00531 -0.01403 0.00002
O1 0.00193 -0.00419 -0.00085
O2 -0.00253 0.00150 0.00834
O3 -0.00014 -0.00029 0.00033
O4 -0.08723 0.41090 -0.21581
O5 -0.00149 0.00348 0.00117
O6 -0.00457 -0.00399 0.02270
O7 0.00685 0.00381 -0.00221
O8 -0.00053 -0.00107 0.00139
O9 0.00077 -0.00058 0.00206
O10 -0.00299 -0.08033 0.00562
O11 -0.00012 0.00417 -0.00025
O12 -0.00272 -0.02274 0.01715
O13 -0.00018 0.00126 0.00097
O14 0.03177 -0.03139 0.01865
O15 0.00133 -0.00127 0.00125
O16 -0.00426 0.00107 -0.01476
O17 0.00341 -0.00419 -0.00139
O18 -0.00175 -0.00011 0.00300
O19 0.00009 -0.00135 -0.00019
O20 -0.00201 0.00217 0.00354
O21 -0.00255 0.00446 0.00390
O22 -0.00081 -0.00106 0.00445
O23 0.00046 0.00080 0.00628
O24 0.00018 0.00173 0.00249
O25 -0.00034 0.00116 0.00071
O26 -0.00013 0.00004 -0.00229
O27 -0.00174 0.00055 0.00073
O28 0.00219 -0.00302 0.00121
O29 -0.00011 0.00213 -0.00053
O30 0.00261 0.00036 0.00221
O31 0.00085 -0.00390 0.00479
O32 0.00106 -0.00005 0.00150
P1 0.07606 -0.26531 0.13452
P2 -0.00798 0.00375 0.00046
P3 -0.00724 0.00278 0.00363
P4 0.00593 0.00019 -0.00403
P5 0.00094 -0.00272 -0.00414
P6 -0.00103 0.00229 -0.00434
P7 -0.00271 0.00077 -0.00567
P8 0.00237 0.00085 -0.00142
Ca1 0.00032 -0.00451 0.00070
Ca2 -0.00035 0.00451 -0.00728
Cu1 0.00102 -0.00152 -0.00790
Cu2 -0.00115 -0.00998 0.00252
Cu3 0.00631 -0.01893 0.01252
Cu4 -0.00626 0.00448 0.01313
Cu5 -0.00017 0.00110 -0.00037
Cu6 -0.00270 0.00314 -0.00066
Cu7 0.00160 -0.00329 -0.00504
Cu8 0.00041 -0.00040 -0.00169
Cu9 -0.00069 -0.00065 -0.00139
Cu10 -0.00198 0.00331 0.00030

O4 moved by -0.00041 -0.00109 0.01496
O1 0.00270 -0.00376 0.00112
O2 -0.00221 -0.00051 0.00774
O3 0.00042 0.00001 0.00208
O4 -0.10060 0.22668 -0.39871
O5 -0.00099 0.00428 0.00220
O6 -0.00583 -0.04201 0.06021
O7 0.00891 0.00793 0.00326
O8 -0.00208 -0.00045 0.00342
O9 -0.00008 0.00134 0.00282
O10 -0.00115 -0.00908 -0.02361
O11 -0.00343 0.01232 0.00635
O12 -0.00662 -0.02287 0.00102
O13 0.00007 0.00003 0.00449
O14 0.01848 -0.03161 -0.00988
O15 0.00160 -0.00165 0.00370
O16 0.00983 0.00862 0.00381
O17 0.00411 -0.00397 0.00058
O18 -0.00229 -0.00025 0.00658
O19 0.00028 -0.00108 0.00162
O20 -0.00188 0.00148 0.00732
O21 -0.00192 0.00482 0.00590
O22 -0.00173 -0.00098 0.00859
O23 0.00073 0.00146 0.00944
O24 0.00042 0.00213 0.00443
O25 -0.00124 0.00127 0.00479
O26 0.00014 0.00072 0.00088
O27 -0.00104 0.00127 0.00307
O28 0.00232 -0.00370 0.00497
O29 0.00059 0.00098 0.00310
O30 0.00330 0.00108 0.00455
O31 0.00122 -0.00505 0.00781
O32 0.00053 -0.00008 0.00502
P1 0.05174 -0.14427 0.19819
P2 -0.00302 -0.01214 -0.00085
P3 -0.00455 0.00220 -0.00174
P4 0.00609 0.00034 -0.01073
P5 0.00090 -0.00307 -0.01089
P6 -0.00110 0.00195 -0.01108
P7 -0.00296 0.00144 -0.01131
P8 0.00204 0.00228 -0.00712
Ca1 0.00030 -0.00451 -0.00453
Ca2 -0.00037 0.00452 -0.01249
Cu1 -0.00116 -0.00268 -0.01464
Cu2 0.00628 -0.00488 0.00322
Cu3 0.02434 -0.00610 0.11948
Cu4 0.00584 0.01497 0.04192
Cu5 -0.00218 -0.00019 -0.00151
Cu6 -0.00277 0.00335 -0.00404
Cu7 0.00118 -0.00313 -0.00909
Cu8 0.00015 -0.00122 -0.00411
Cu9 -0.00090 -0.00148 -0.00383
Cu10 -0.00238 0.00320 -0.00351

O4 moved by 0.00041 0.00109 -0.01496
O1 0.00145 -0.00522 -0.00463
O2 0.00105 -0.00114 -0.00586
O3 -0.00045 -0.00214 -0.00424
O4 0.09990 -0.23402 0.38947
O5 -0.00317 0.00468 0.00135
O6 0.00564 0.04218 -0.06239
O7 -0.00863 -0.00499 -0.00098
O8 0.00215 0.00264 -0.00121
O9 0.00084 -0.00010 -0.00301
O10 0.00073 0.00602 0.02141
O11 -0.00077 -0.00248 -0.00170
O12 0.00730 0.01748 0.00292
O13 -0.00046 0.00487 -0.00727
O14 -0.01456 0.02200 0.00567
O15 -0.00120 -0.00332 -0.00089
O16 -0.00884 -0.00725 -0.00558
O17 0.00178 -0.00455 -0.00587
O18 -0.00050 0.00028 -0.00517
O19 -0.00032 -0.00187 -0.00422
O20 -0.00230 0.00373 -0.00500
O21 -0.00397 0.00368 -0.00061
O22 0.00127 -0.00124 -0.00490
O23 -0.00014 -0.00070 -0.00086
O24 -0.00037 0.00083 -0.00182
O25 0.00171 0.00093 -0.00845
O26 -0.00073 -0.00148 -0.00944
O27 -0.00332 -0.00108 -0.00456
O28 0.00187 -0.00149 -0.00729
O29 -0.00180 0.00526 -0.00875
O30 0.00104 -0.00127 -0.00308
O31 -0.00004 -0.00120 -0.00220
O32 0.00226 0.00006 -0.00643
P1 -0.04789 0.15833 -0.19965
P2 -0.00413 0.01064 -0.00165
P3 -0.00225 -0.00312 0.00089
P4 0.00075 0.00057 0.01136
P5 0.00103 -0.00193 0.01113
P6 -0.00083 0.00305 0.01084
P7 -0.00215 -0.00094 0.00704
P8 0.00307 -0.00282 0.01139
Ca1 0.00039 -0.00451 0.01252
Ca2 -0.00030 0.00451 0.00450
Cu1 0.00583 -0.00352 0.01233
Cu2 -0.00635 0.00489 -0.00282
Cu3 -0.01637 -0.00229 -0.11224
Cu4 -0.01045 -0.00775 -0.03797
Cu5 0.00217 0.00021 0.00098
Cu6 -0.00183 0.00286 0.00644
Cu7 0.00259 -0.00356 0.00405
Cu8 0.00099 0.00145 0.00379
Cu9 -0.00024 0.00125 0.00415
Cu10 -0.00140 0.00350 0.00853

O6 moved by 0.01500 0.00004 0.00003
O1 0.00187 -0.00460 -0.00244
O2 -0.00029 -0.00083 -0.00039
O3 -0.00010 -0.00122 -0.00175
O4 -0.00832 0.00402 -0.00783
O5 -0.00419 -0.01111 -0.00045
O6 -0.30764 0.09901 0.14798
O7 -0.00017 0.00142 0.00003
O8 0.00362 0.00965 -0.00573
O9 0.00063 0.00046 -0.00119
O10 -0.00532 -0.00069 -0.00734
O11 -0.00208 0.00470 0.00154
O12 0.00047 -0.00288 0.00145
O13 -0.00033 0.00289 -0.00253
O14 0.08630 -0.00671 -0.02392
O15 0.00270 0.00374 0.01146
O16 0.00634 0.01040 0.00333
O17 0.00243 -0.00379 -0.00361
O18 -0.00114 -0.00010 -0.00045
O19 0.00017 -0.00144 -0.00195
O20 -0.00214 0.00285 -0.00017
O21 -0.00317 0.00414 0.00194
O22 0.00010 -0.00114 0.00039
O23 0.00019 0.00016 0.00317
O24 -0.00006 0.00135 0.00063
O25 0.00052 0.00097 -0.00316
O26 -0.00039 -0.00062 -0.00540
O27 -0.00243 -0.00015 -0.00157
O28 0.00204 -0.00237 -0.00245
O29 -0.00380 0.00392 -0.00450
O30 0.00193 -0.00035 -0.00009
O31 0.00044 -0.00272 0.00169
O32 0.00158 0.00001 -0.00195
P1 0.13413 -0.02784 -0.12505
P2 -0.00378 -0.00002 0.00085
P3 -0.00171 -0.00958 -0.00536
P4 0.00337 0.00023 0.00237
P5 0.00098 -0.00237 0.00250
P6 -0.00085 0.00256 0.00218
P7 -0.00247 -0.00004 -0.00014
P8 0.00202 -0.00135 0.00455
Ca1 0.00034 -0.00451 0.00584
Ca2 -0.00033 0.00451 -0.00217
Cu1 0.02418 -0.01211 0.01900
Cu2 0.07824 -0.06651 -0.00362
Cu3 0.00265 -0.00378 0.00018
Cu4 -0.00472 0.00693 -0.00253
Cu5 0.00018 0.00023 0.00051
Cu6 -0.00218 0.00308 0.00251
Cu7 0.00203 -0.00338 -0.00112
Cu8 0.00066 0.00041 0.00069
Cu9 -0.00045 0.00026 0.00119
Cu10 -0.00204 0.00424 0.00287

O6 moved by -0.01500 -0.00004 -0.00003
O1 0.00228 -0.00438 -0.00108
O2 -0.00091 -0.00074 0.00213
O3 0.00007 -0.00092 -0.00042
O4 0.00759 0.00095 0.00386
O5 -0.00010 0.02014 0.00393
O6 0.30319 -0.09566 -0.15792
O7 0.00046 0.00150 0.00234
O8 -0.00363 -0.00738 0.00771
O9 0.00012 0.00079 0.00102
O10 0.00524 -0.00242 0.00462
O11 -0.00204 0.00501 0.00302
O12 0.00041 -0.00206 0.00241
O13 -0.00005 0.00202 -0.00028
O14 -0.08375 -0.00259 0.02092
O15 -0.00223 -0.00865 -0.00879
O16 -0.00505 -0.00907 -0.00509
O17 0.00346 -0.00474 -0.00169
O18 -0.00165 0.00011 0.00187
O19 -0.00021 -0.00152 -0.00066
O20 -0.00204 0.00237 0.00247
O21 -0.00272 0.00436 0.00334
O22 -0.00055 -0.00108 0.00329
O23 0.00039 0.00061 0.00540
O24 0.00010 0.00161 0.00198
O25 -0.00005 0.00123 -0.00050
O26 -0.00020 -0.00015 -0.00318
O27 -0.00193 0.00034 0.00008
O28 0.00216 -0.00282 0.00012
O29 0.00257 0.00232 -0.00118
O30 0.00242 0.00016 0.00155
O31 0.00074 -0.00353 0.00391
O32 0.00121 -0.00003 0.00052
P1 -0.12885 0.03033 0.13651
P2 -0.00344 -0.00148 -0.00349
P3 -0.00513 0.00856 0.00476
P4 0.00344 0.00069 -0.00166
P5 0.00095 -0.00262 -0.00224
P6 -0.00109 0.00244 -0.00242
P7 -0.00264 0.00055 -0.00410
P8 0.00309 0.00084 -0.00027
Ca1 0.00034 -0.00451 0.00215
Ca2 -0.00034 0.00452 -0.00581
Cu1 -0.01879 0.00561 -0.02107
Cu2 -0.07225 0.06108 0.00447
Cu3 0.00231 -0.00334 -0.00370
Cu4 -0.00010 0.00011 0.00594
Cu5 -0.00015 -0.00022 -0.00106
Cu6 -0.00242 0.00314 -0.00010
Cu7 0.00176 -0.00331 -0.00390
Cu8 0.00048 -0.00017 -0.00101
Cu9 -0.00069 -0.00049 -0.00086
Cu10 -0.00173 0.00245 0.00217

O6 moved by -0.00531 0.01403 -0.00002
O1 0.00223 -0.00449 -0.00146
O2 -0.00084 -0.00059 0.00064
O3 0.00004 -0.00110 -0.00086
O4 0.00931 0.00786 -0.03870
O5 -0.00713 0.03749 0.01077
O6 0.19525 -0.19935 -0.05980
O7 -0.00014 0.00090 0.00186
O8 0.00579 0.00270 0.00045
O9 0.00013 0.00065 0.00061
O10 -0.00538 0.01034 0.04028
O11 -0.00236 0.00396 0.00323
O12 0.00058 -0.00107 0.00285
O13 -0.00008 0.00238 -0.00109
O14 -0.04300 -0.01991 0.00983
O15 0.00248 -0.00368 0.00552
O16 0.00774 0.01157 -0.00094
O17 0.00322 -0.00427 -0.00224
O18 -0.00152 0.00025 0.00114
O19 0.00010 -0.00121 -0.00069
O20 -0.00207 0.00251 0.00167
O21 -0.00286 0.00429 0.00291
O22 -0.00036 -0.00110 0.00240
O23 0.00034 0.00048 0.00472
O24 0.00005 0.00152 0.00157
O25 0.00004 0.00108 -0.00130
O26 -0.00026 -0.00029 -0.00385
O27 -0.00209 0.00019 -0.00042
O28 0.00211 -0.00269 -0.00064
O29 0.00095 0.00072 -0.00206
O30 0.00227 0.00000 0.00106
O31 0.00066 -0.00328 0.00326
O32 0.00132 -0.00002 -0.00022
P1 -0.06094 0.07342 0.06691
P2 -0.00278 0.00046 -0.00307
P3 -0.00840 -0.00350 -0.00564
P4 0.00295 0.00074 -0.00010
P5 0.00096 -0.00255 -0.00080
P6 -0.00098 0.00245 -0.00103
P7 -0.00259 0.00039 -0.00291
P8 0.00295 -0.00124 0.00145
Ca1 0.00035 -0.00451 0.00330
Ca2 -0.00034 0.00451 -0.00471
Cu1 -0.01532 0.01661 -0.03565
Cu2 -0.07640 0.07357 -0.00104
Cu3 0.00546 -0.00455 0.00111
Cu4 -0.00906 -0.00468 0.00461
Cu5 0.00007 -0.00038 -0.00115
Cu6 -0.00234 0.00312 0.00056
Cu7 0.00185 -0.00334 -0.00304
Cu8 0.00054 0.00000 -0.00049
Cu9 -0.00070 -0.00025 -0.00021
Cu10 -0.00178 0.00385 0.00140

O6 moved by 0.00531 -0.01403 0.00002
O1 0.00192 -0.00450 -0.00207
O2 -0.00035 -0.00098 0.00109
O3 -0.00007 -0.00104 -0.00133
O4 -0.01030 -0.00284 0.03507
O5 0.00286 -0.02886 -0.00767
O6 -0.20388 0.20542 0.05913
O7 0.00045 0.00203 0.00048
O8 -0.00582 -0.00054 0.00174
O9 0.00062 0.00061 -0.00081
O10 0.00528 -0.01319 -0.04177
O11 -0.00176 0.00574 0.00134
O12 0.00031 -0.00386 0.00097
O13 -0.00031 0.00254 -0.00174
O14 0.04681 0.00984 -0.01426
O15 -0.00213 -0.00112 -0.00273
O16 -0.00645 -0.00997 -0.00072
O17 0.00266 -0.00425 -0.00306
O18 -0.00126 -0.00022 0.00025
O19 -0.00014 -0.00174 -0.00193
O20 -0.00211 0.00271 0.00062
O21 -0.00304 0.00421 0.00235
O22 -0.00010 -0.00112 0.00125
O23 0.00025 0.00029 0.00384
O24 -0.00001 0.00143 0.00103
O25 0.00044 0.00112 -0.00238
O26 -0.00034 -0.00048 -0.00474
O27 -0.00228 -0.00001 -0.00108
O28 0.00209 -0.00250 -0.00171
O29 -0.00218 0.00554 -0.00369
O30 0.00207 -0.00020 0.00040
O31 0.00052 -0.00296 0.00233
O32 0.00147 0.00000 -0.00122
P1 0.06840 -0.07342 -0.06367
P2 -0.00443 -0.00195 0.00049
P3 0.00179 0.00260 0.00497
P4 0.00387 0.00018 0.00083
P5 0.00098 -0.00245 0.00110
P6 -0.00095 0.00255 0.00083
P7 -0.00252 0.00011 -0.00131
P8 0.00217 0.00068 0.00286
Ca1 0.00033 -0.00452 0.00473
Ca2 -0.00033 0.00452 -0.00324
Cu1 0.02015 -0.02349 0.03239
Cu2 0.08399 -0.07849 0.00192
Cu3 -0.00053 -0.00257 -0.00457
Cu4 0.00410 0.01184 -0.00118
Cu5 -0.00004 0.00039 0.00061
Cu6 -0.00226 0.00310 0.00186
Cu7 0.00193 -0.00335 -0.00196
Cu8 0.00060 0.00024 0.00019
Cu9 -0.00045 0.00003 0.00055
Cu10 -0.00200 0.00286 0.00364

O6 moved by -0.00041 -0.00109 0.01496
O1 0.00303 -0.00389 0.00161
O2 -0.00176 -0.00078 0.00769
O3 0.00040 -0.00030 0.00232
O4 -0.01921 -0.02965 0.06092
O5 -0.00433 0.00393 -0.01038
O6 0.16637 -0.00117 -0.58027
O7 0.00121 0.00314 0.00338
O8 -0.01844 -0.01537 -0.00092
O9 -0.00073 0.00098 0.00547
O10 -0.01541 0.02604 0.02778
O11 -0.00174 0.00599 0.00593
O12 -0.00053 -0.00521 0.00459
O13 0.00047 0.00023 0.00437
O14 -0.01900 -0.00447 -0.01381
O15 0.01166 0.01671 0.00718
O16 0.00401 0.00091 -0.03524
O17 0.00459 -0.00453 0.00061
O18 -0.00240 -0.00099 0.00743
O19 0.00040 -0.00163 0.00063
O20 -0.00186 0.00139 0.00788
O21 -0.00180 0.00482 0.00619
O22 -0.00187 -0.00097 0.00918
O23 0.00075 0.00153 0.00989
O24 0.00043 0.00215 0.00473
O25 -0.00133 0.00124 0.00519
O26 0.00018 0.00081 0.00135
O27 -0.00095 0.00138 0.00338
O28 0.00237 -0.00377 0.00550
O29 0.00152 -0.00369 0.00340
O30 0.00341 0.00119 0.00490
O31 0.00135 -0.00520 0.00843
O32 0.00045 -0.00011 0.00557
P1 -0.13239 0.02960 0.35225
P2 -0.00236 -0.00235 -0.00989
P3 -0.00627 0.00182 0.04073
P4 0.00391 0.00158 -0.01010
P5 0.00088 -0.00311 -0.01189
P6 -0.00116 0.00188 -0.01203
P7 -0.00301 0.00173 -0.01219
P8 0.00176 0.00648 -0.00670
Ca1 0.00026 -0.00450 -0.00537
Ca2 -0.00037 0.00452 -0.01326
Cu1 0.02614 -0.02922 0.09371
Cu2 0.01474 -0.00181 0.04104
Cu3 -0.00252 -0.00308 -0.01327
Cu4 -0.00528 0.00636 0.02225
Cu5 -0.00097 -0.00103 -0.00402
Cu6 -0.00292 0.00325 -0.00538
Cu7 0.00120 -0.00318 -0.00959
Cu8 0.00013 -0.00135 -0.00448
Cu9 -0.00073 -0.00164 -0.00410
Cu10 -0.00224 0.00329 -0.00257

O6 moved by 0.00041 0.00109 -0.01496
O1 0.00112 -0.00509 -0.00511
O2 0.00056 -0.00080 -0.00589
O3 -0.00043 -0.00184 -0.00448
O4 0.01767 0.03322 -0.06253
O5 0.00028 0.00504 0.01413
O6 -0.14385 -0.00928 0.56107
O7 -0.00089 -0.00019 -0.00104
O8 0.01871 0.01771 0.00293
O9 0.00148 0.00028 -0.00562
O10 0.01469 -0.02797 -0.02930
O11 -0.00237 0.00372 -0.00135
O12 0.00140 0.00023 -0.00071
O13 -0.00086 0.00466 -0.00714
O14 0.02261 -0.00538 0.00887
O15 -0.01152 -0.02193 -0.00457
O16 -0.00264 0.00063 0.03355
O17 0.00129 -0.00399 -0.00588
O18 -0.00039 0.00101 -0.00599
O19 -0.00044 -0.00133 -0.00321
O20 -0.00232 0.00382 -0.00553
O21 -0.00408 0.00368 -0.00089
O22 0.00140 -0.00126 -0.00546
O23 -0.00016 -0.00076 -0.00129
O24 -0.00038 0.00081 -0.00210
O25 0.00179 0.00096 -0.00882
O26 -0.00077 -0.00157 -0.00988
O27 -0.00340 -0.00118 -0.00485
O28 0.00183 -0.00142 -0.00780
O29 -0.00278 0.00997 -0.00913
O30 0.00094 -0.00137 -0.00341
O31 -0.00017 -0.00106 -0.00280
O32 0.00234 0.00009 -0.00696
P1 0.12082 -0.02294 -0.32237
P2 -0.00484 0.00085 0.00725
P3 -0.00066 -0.00269 -0.04160
P4 0.00291 -0.00065 0.01074
P5 0.00105 -0.00188 0.01208
P6 -0.00077 0.00312 0.01174
P7 -0.00210 -0.00121 0.00788
P8 0.00335 -0.00703 0.01093
Ca1 0.00042 -0.00453 0.01332
Ca2 -0.00029 0.00451 0.00524
Cu1 -0.02357 0.02673 -0.10599
Cu2 -0.01556 0.00250 -0.04100
Cu3 0.00735 -0.00408 0.00965
Cu4 0.00033 0.00091 -0.01847
Cu5 0.00099 0.00104 0.00346
Cu6 -0.00169 0.00297 0.00775
Cu7 0.00258 -0.00351 0.00453
Cu8 0.00101 0.00157 0.00414
Cu9 -0.00041 0.00140 0.00440
Cu10 -0.00154 0.00342 0.00755

O7 moved by 0.01500 0.00004 0.00003
O1 0.00545 -0.00493 0.00066
O2 0.00315 0.00675 -0.01694
O3 0.00146 -0.00191 -0.00115
O4 0.01617 0.00151 0.00701
O5 -0.00202 0.00454 0.00192
O6 -0.00068 -0.00106 0.00106
O7 -0.22153 -0.18670 -0.07602
O8 -0.00005 0.00109 0.00126
O9 -0.00478 -0.00716 -0.01594
O10 0.00102 -0.00162 -0.00083
O11 0.06452 0.04553 0.03689
O12 -0.00384 -0.00091 0.00096
O13 -0.00002 0.00310 -0.00344
O14 0.00275 -0.00544 -0.00416
O15 0.00029 -0.00253 0.00165
O16 0.00077 0.00097 -0.00048
O17 0.00302 -0.00424 -0.00244
O18 -0.00145 0.00000 0.00107
O19 0.00000 -0.00145 -0.00111
O20 -0.00207 0.00255 0.00153
O21 -0.00287 0.00427 0.00287
O22 -0.00034 -0.00108 0.00218
O23 0.00032 0.00045 0.00461
O24 -0.00006 0.00146 0.00170
O25 0.00014 0.00111 -0.00141
O26 -0.00026 -0.00032 -0.00396
O27 -0.00211 0.00017 -0.00051
O28 0.00211 -0.00266 -0.00078
O29 -0.00054 0.00299 -0.00246
O30 0.00225 -0.00002 0.00098
O31 0.00067 -0.00295 0.00324
O32 0.00133 0.00000 -0.00030
P1 -0.00045 0.00369 0.00235
P2 0.10747 0.11558 0.06495
P3 -0.00343 -0.00042 -0.00082
P4 -0.00454 0.00433 0.00351
P5 0.00090 -0.00252 -0.00053
P6 -0.00097 0.00246 -0.00080
P7 -0.00260 0.00031 -0.00291
P8 0.00253 -0.00014 0.00155
Ca1 0.00034 -0.00451 0.00347
Ca2 -0.00034 0.00451 -0.00454
Cu1 0.00218 -0.00310 -0.00168
Cu2 0.00042 0.00014 -0.00009
Cu3 0.04295 0.03128 -0.00096
Cu4 -0.00188 0.00309 0.00408
Cu5 -0.00350 -0.00744 -0.00486
Cu6 -0.00205 0.00138 0.00089
Cu7 0.00215 -0.00336 -0.00284
Cu8 0.00057 0.00001 -0.00044
Cu9 -0.00059 -0.00020 -0.00009
Cu10 -0.00193 0.00335 0.00212

O7 moved by -0.01500 -0.00004 -0.00003
O1 -0.00129 -0.00402 -0.00417
O2 -0.00433 -0.00850 0.01906
O3 -0.00147 -0.00020 -0.00100
O4 -0.01715 0.00342 -0.01141
O5 -0.00213 0.00441 0.00159
O6 -0.00005 -0.00019 -0.00098
O7 0.23008 0.19060 0.07596
O8 0.00009 0.00107 0.00091
O9 0.00569 0.00801 0.01537
O10 -0.00133 -0.00130 -0.00154
O11 -0.06764 -0.03457 -0.03120
O12 0.00447 -0.00491 0.00291
O13 -0.00040 0.00177 0.00066
O14 0.00131 -0.00430 -0.00038
O15 0.00012 -0.00238 0.00111
O16 0.00044 0.00059 -0.00126
O17 0.00288 -0.00429 -0.00285
O18 -0.00134 0.00002 0.00034
O19 -0.00004 -0.00151 -0.00150
O20 -0.00211 0.00267 0.00078
O21 -0.00303 0.00423 0.00240
O22 -0.00012 -0.00114 0.00151
O23 0.00026 0.00031 0.00396
O24 0.00010 0.00150 0.00091
O25 0.00033 0.00109 -0.00226
O26 -0.00033 -0.00044 -0.00461
O27 -0.00225 0.00002 -0.00099
O28 0.00209 -0.00252 -0.00156
O29 -0.00066 0.00325 -0.00316
O30 0.00209 -0.00017 0.00048
O31 0.00050 -0.00329 0.00235
O32 0.00147 -0.00003 -0.00113
P1 0.00774 -0.00235 0.00036
P2 -0.11702 -0.11482 -0.06647
P3 -0.00338 -0.00050 0.00015
P4 0.01144 -0.00340 -0.00288
P5 0.00103 -0.00247 0.00079
P6 -0.00096 0.00254 0.00059
P7 -0.00250 0.00019 -0.00132
P8 0.00258 -0.00037 0.00272
Ca1 0.00034 -0.00451 0.00454
Ca2 -0.00033 0.00451 -0.00343
Cu1 0.00242 -0.00311 -0.00070
Cu2 -0.00047 -0.00015 0.00065
Cu3 -0.04462 -0.04132 -0.00181
Cu4 -0.00307 0.00410 -0.00067
Cu5 0.00333 0.00743 0.00429
Cu6 -0.00254 0.00480 0.00161
Cu7 0.00163 -0.00333 -0.00218
Cu8 0.00057 0.00022 0.00013
Cu9 -0.00055 -0.00003 0.00042
Cu10 -0.00185 0.00334 0.00292

O7 moved by -0.00531 0.01403 -0.00002
O1 0.00054 -0.00416 -0.00591
O2 0.00620 0.00122 -0.00779
O3 -0.00136 -0.00287 -0.00203
O4 -0.00399 0.00132 0.00084
O5 -0.00193 0.00451 0.00203
O6 -0.00029 -0.00106 0.00122
O7 -0.10127 -0.42577 -0.20915
O8 0.00003 0.00105 0.00130
O9 0.00305 0.01532 0.03201
O10 -0.00073 -0.00066 -0.00169
O11 -0.00161 -0.00086 0.00263
O12 0.01717 0.08353 0.00183
O13 0.00032 0.00463 -0.00192
O14 0.00272 -0.00647 -0.00260
O15 0.00032 -0.00251 0.00166
O16 0.00058 0.00101 -0.00114
O17 0.00304 -0.00423 -0.00237
O18 -0.00147 -0.00001 0.00121
O19 0.00001 -0.00144 -0.00104
O20 -0.00207 0.00252 0.00167
O21 -0.00280 0.00419 0.00289
O22 -0.00035 -0.00110 0.00236
O23 0.00033 0.00048 0.00472
O24 0.00006 0.00147 0.00138
O25 0.00011 0.00111 -0.00127
O26 -0.00026 -0.00030 -0.00385
O27 -0.00208 0.00020 -0.00042
O28 0.00212 -0.00269 -0.00064
O29 -0.00052 0.00296 -0.00233
O30 0.00227 0.00000 0.00105
O31 0.00086 -0.00384 0.00361
O32 0.00131 -0.00013 -0.00015
P1 0.00347 0.00548 -0.00031
P2 0.08451 0.35332 0.17979
P3 -0.00382 -0.00019 -0.00077
P4 0.00403 0.00030 0.00534
P5 0.00094 -0.00255 -0.00079
P6 -0.00097 0.00245 -0.00104
P7 -0.00264 0.00102 -0.00276
P8 0.00251 -0.00010 0.00134
Ca1 0.00034 -0.00451 0.00328
Ca2 -0.00034 0.00452 -0.00472
Cu1 0.00223 -0.00312 -0.00186
Cu2 0.00031 -0.00006 -0.00100
Cu3 -0.01248 -0.01781 -0.00070
Cu4 0.00043 -0.00239 0.00696
Cu5 0.00412 -0.01054 0.00401
Cu6 -0.00284 0.00694 -0.00333
Cu7 0.00189 -0.00334 -0.00285
Cu8 0.00057 -0.00001 -0.00049
Cu9 -0.00060 -0.00023 -0.00018
Cu10 -0.00193 0.00334 0.00199

O7 moved by 0.00531 -0.01403 0.00002
O1 0.00361 -0.00481 0.00244
O2 -0.00742 -0.00273 0.00953
O3 0.00132 0.00073 -0.00015
O4 0.00319 0.00374 -0.00467
O5 -0.00222 0.00445 0.00148
O6 -0.00045 -0.00021 -0.00110
O7 0.08879 0.40769 0.19680
O8 0.00001 0.00110 0.00087
O9 -0.00212 -0.01416 -0.03152
O10 0.00040 -0.00234 -0.00069
O11 -0.00283 0.01006 0.00180
O12 -0.01571 -0.08672 0.00200
O13 -0.00070 0.00029 -0.00089
O14 0.00136 -0.00331 -0.00193
O15 0.00009 -0.00241 0.00110
O16 0.00064 0.00056 -0.00061
O17 0.00285 -0.00430 -0.00292
O18 -0.00132 0.00002 0.00022
O19 -0.00005 -0.00152 -0.00156
O20 -0.00211 0.00270 0.00064
O21 -0.00310 0.00431 0.00238
O22 -0.00011 -0.00112 0.00133
O23 0.00025 0.00029 0.00385
O24 -0.00002 0.00149 0.00123
O25 0.00036 0.00109 -0.00240
O26 -0.00033 -0.00047 -0.00472
O27 -0.00228 0.00000 -0.00107
O28 0.00208 -0.00250 -0.00168
O29 -0.00068 0.00328 -0.00328
O30 0.00208 -0.00020 0.00041
O31 0.00032 -0.00242 0.00200
O32 0.00148 0.00011 -0.00127
P1 0.00380 -0.00395 0.00293
P2 -0.08004 -0.33533 -0.16812
P3 -0.00300 -0.00073 0.00009
P4 0.00277 0.00062 -0.00463
P5 0.00099 -0.00245 0.00104
P6 -0.00095 0.00255 0.00082
P7 -0.00247 -0.00050 -0.00149
P8 0.00260 -0.00041 0.00292
Ca1 0.00034 -0.00451 0.00472
Ca2 -0.00033 0.00451 -0.00326
Cu1 0.00237 -0.00310 -0.00053
Cu2 -0.00034 0.00004 0.00155
Cu3 0.01793 0.01078 -0.00297
Cu4 -0.00534 0.00955 -0.00331
Cu5 -0.00401 0.01067 -0.00465
Cu6 -0.00176 -0.00069 0.00574
Cu7 0.00189 -0.00335 -0.00217
Cu8 0.00057 0.00024 0.00018
Cu9 -0.00054 0.00000 0.00050
Cu10 -0.00185 0.00335 0.00305

O7 moved by -0.00041 -0.00109 0.01496
O1 0.00373 -0.00365 0.00093
O2 -0.00828 -0.00471 0.00035
O3 -0.00006 -0.00190 -0.00062
O4 0.00194 0.00729 -0.00008
O5 -0.00142 0.00461 0.00358
O6 -0.00151 -0.00029 0.00213
O7 -0.05622 -0.20476 -0.22655
O8 0.00040 0.00131 0.00283
O9 -0.00586 0.04201 0.03023
O10 0.00018 -0.00193 -0.00240
O11 0.01103 0.01784 -0.00765
O12 -0.00192 -0.01727 -0.02113
O13 0.00184 0.00270 0.00114
O14 -0.00195 -0.00834 0.00675
O15 0.00063 -0.00344 0.00411
O16 -0.00003 0.00116 0.00101
O17 0.00354 -0.00397 -0.00081
O18 -0.00189 -0.00004 0.00395
O19 0.00018 -0.00114 0.00048
O20 -0.00197 0.00198 0.00462
O21 -0.00231 0.00450 0.00445
O22 -0.00109 -0.00104 0.00559
O23 0.00054 0.00100 0.00719
O24 0.00021 0.00177 0.00308
O25 -0.00061 0.00118 0.00194
O26 -0.00005 0.00023 -0.00139
O27 -0.00154 0.00076 0.00140
O28 0.00222 -0.00323 0.00230
O29 -0.00020 0.00207 0.00011
O30 0.00281 0.00057 0.00288
O31 0.00103 -0.00438 0.00575
O32 0.00090 -0.00010 0.00257
P1 0.01024 0.00245 -0.00131
P2 0.06111 0.17290 0.19011
P3 -0.00417 0.00065 -0.00516
P4 -0.00269 -0.00008 0.00053
P5 0.00091 -0.00282 -0.00605
P6 -0.00101 0.00218 -0.00630
P7 -0.00283 0.00122 -0.00732
P8 0.00232 0.00051 -0.00306
Ca1 0.00032 -0.00451 -0.00079
Ca2 -0.00036 0.00452 -0.00878
Cu1 0.00209 -0.00307 -0.00478
Cu2 -0.00097 -0.00188 -0.00319
Cu3 -0.00995 -0.00896 0.02732
Cu4 -0.00208 0.00401 0.00396
Cu5 0.00648 -0.00189 0.00392
Cu6 -0.00271 0.00526 -0.00616
Cu7 0.00168 -0.00324 -0.00609
Cu8 0.00037 -0.00064 -0.00238
Cu9 -0.00079 -0.00087 -0.00207
Cu10 -0.00221 0.00342 -0.00112

O7 moved by 0.00041 0.00109 -0.01496
O1 0.00045 -0.00532 -0.00438
O2 0.00687 0.00297 0.00150
O3 0.00002 -0.00025 -0.00156
O4 -0.00284 -0.00241 -0.00374
O5 -0.00273 0.00435 -0.00007
O6 0.00079 -0.00101 -0.00198
O7 0.05374 0.20004 0.22877
O8 -0.00036 0.00085 -0.00065
O9 0.00625 -0.03947 -0.02934
O10 -0.00050 -0.00102 0.00004
O11 -0.01493 -0.00811 0.01202
O12 0.00263 0.01179 0.02498
O13 -0.00221 0.00221 -0.00394
O14 0.00619 -0.00133 -0.01161
O15 -0.00022 -0.00148 -0.00134
O16 0.00124 0.00040 -0.00274
O17 0.00236 -0.00455 -0.00447
O18 -0.00091 0.00006 -0.00252
O19 -0.00022 -0.00181 -0.00307
O20 -0.00221 0.00323 -0.00229
O21 -0.00358 0.00400 0.00084
O22 0.00062 -0.00118 -0.00190
O23 0.00005 -0.00023 0.00140
O24 -0.00017 0.00119 -0.00046
O25 0.00108 0.00102 -0.00559
O26 -0.00054 -0.00099 -0.00717
O27 -0.00282 -0.00056 -0.00289
O28 0.00198 -0.00197 -0.00462
O29 -0.00099 0.00416 -0.00571
O30 0.00154 -0.00076 -0.00141
O31 0.00015 -0.00188 -0.00013
O32 0.00189 0.00007 -0.00398
P1 -0.00308 -0.00089 0.00387
P2 -0.06562 -0.16768 -0.19311
P3 -0.00264 -0.00158 0.00446
P4 0.00943 0.00098 0.00019
P5 0.00102 -0.00218 0.00628
P6 -0.00092 0.00281 0.00606
P7 -0.00228 -0.00071 0.00305
P8 0.00279 -0.00102 0.00732
Ca1 0.00036 -0.00451 0.00877
Ca2 -0.00031 0.00451 0.00079
Cu1 0.00251 -0.00315 0.00238
Cu2 0.00095 0.00190 0.00374
Cu3 0.01534 0.00208 -0.03107
Cu4 -0.00286 0.00312 -0.00051
Cu5 -0.00634 0.00193 -0.00437
Cu6 -0.00190 0.00097 0.00852
Cu7 0.00210 -0.00345 0.00106
Cu8 0.00077 0.00087 0.00206
Cu9 -0.00035 0.00064 0.00239
Cu10 -0.00156 0.00327 0.00615

O11 moved by 0.01500 0.00004 0.00003
O1 0.00271 -0.00286 -0.00102
O2 -0.00268 -0.00697 -0.00197
O3 0.00329 -0.00142 0.00057
O4 -0.00001 0.00062 -0.00330
O5 -0.00199 0.00458 0.00223
O6 -0.00039 -0.00097 0.00038
O7 0.06576 0.02677 0.01751
O8 0.00009 0.00125 0.00166
O9 0.08476 -0.01503 -0.01917
O10 0.00054 -0.00049 -0.00512
O11 -0.59326 0.00560 -0.11457
O12 0.03212 -0.02228 0.01753
O13 -0.00133 0.00141 -0.00043
O14 0.00138 -0.00477 -0.00152
O15 0.00025 -0.00287 0.00237
O16 0.00011 0.00088 0.00063
O17 0.00312 -0.00417 -0.00209
O18 -0.00154 0.00000 0.00169
O19 0.00005 -0.00137 -0.00076
O20 -0.00205 0.00242 0.00220
O21 -0.00284 0.00440 0.00326
O22 -0.00049 -0.00108 0.00295
O23 0.00037 0.00057 0.00517
O24 0.00008 0.00165 0.00200
O25 -0.00002 0.00112 -0.00067
O26 -0.00022 -0.00020 -0.00341
O27 -0.00198 0.00030 -0.00009
O28 0.00214 -0.00279 -0.00011
O29 -0.00049 0.00279 -0.00194
O30 0.00237 0.00010 0.00139
O31 0.00053 -0.00300 0.00344
O32 0.00125 0.00006 0.00024
P1 0.00528 0.00194 0.00162
P2 0.40977 -0.01703 0.08240
P3 -0.00303 -0.00038 -0.00217
P4 0.00000 0.00622 -0.00174
P5 0.00094 -0.00259 -0.00173
P6 -0.00098 0.00240 -0.00201
P7 -0.00256 -0.00003 -0.00383
P8 0.00249 -0.00005 0.00056
Ca1 0.00034 -0.00451 0.00255
Ca2 -0.00034 0.00451 -0.00544
Cu1 0.00222 -0.00309 -0.00210
Cu2 -0.00044 -0.00021 -0.00039
Cu3 -0.01530 0.00348 0.01295
Cu4 -0.00298 0.00395 -0.00424
Cu5 0.01479 0.02054 0.01168
Cu6 -0.00143 0.00086 0.00660
Cu7 0.00184 -0.00323 -0.00375
Cu8 0.00048 -0.00013 -0.00086
Cu9 -0.00064 -0.00034 -0.00051
Cu10 -0.00201 0.00338 0.00140

O11 moved by -0.01500 -0.00004 -0.00003
O1 0.00145 -0.00588 -0.00246
O2 0.00150 0.00509 0.00360
O3 -0.00337 -0.00075 -0.00276
O4 -0.00090 0.00443 -0.00043
O5 -0.00216 0.00438 0.00128
O6 -0.00035 -0.00031 -0.00023
O7 -0.06654 -0.02463 -0.01591
O8 -0.00005 0.00090 0.00051
O9 -0.08535 0.01674 0.02028
O10 -0.00090 -0.00247 0.00284
O11 0.64083 0.00092 0.13056
O12 -0.03164 0.01795 -0.01427
O13 0.00097 0.00351 -0.00239
O14 0.00274 -0.00498 -0.00308
O15 0.00015 -0.00204 0.00038
O16 0.00111 0.00068 -0.00238
O17 0.00277 -0.00436 -0.00321
O18 -0.00125 0.00002 -0.00027
O19 -0.00009 -0.00159 -0.00184
O20 -0.00213 0.00280 0.00010
O21 -0.00306 0.00410 0.00202
O22 0.00003 -0.00114 0.00073
O23 0.00022 0.00020 0.00340
O24 -0.00004 0.00131 0.00061
O25 0.00050 0.00108 -0.00299
O26 -0.00038 -0.00057 -0.00517
O27 -0.00238 -0.00011 -0.00140
O28 0.00206 -0.00240 -0.00222
O29 -0.00071 0.00344 -0.00367
O30 0.00197 -0.00030 0.00008
O31 0.00064 -0.00325 0.00218
O32 0.00155 -0.00009 -0.00167
P1 0.00188 -0.00046 0.00096
P2 -0.46745 0.01779 -0.09738
P3 -0.00380 -0.00054 0.00150
P4 0.00682 -0.00538 0.00251
P5 0.00100 -0.00241 0.00200
P6 -0.00095 0.00260 0.00178
P7 -0.00255 0.00055 -0.00042
P8 0.00262 -0.00047 0.00371
Ca1 0.00035 -0.00451 0.00545
Ca2 -0.00033 0.00451 -0.00253
Cu1 0.00239 -0.00313 -0.00029
Cu2 0.00042 0.00021 0.00095
Cu3 0.02050 -0.01111 -0.01669
Cu4 -0.00193 0.00316 0.00788
Cu5 -0.01328 -0.01927 -0.01110
Cu6 -0.00323 0.00540 -0.00429
Cu7 0.00195 -0.00346 -0.00127
Cu8 0.00066 0.00036 0.00055
Cu9 -0.00050 0.00012 0.00084
Cu10 -0.00177 0.00331 0.00364

O11 moved by -0.00531 0.01403 -0.00002
O1 0.00325 -0.00389 -0.00624
O2 -0.01449 0.02910 0.00320
O3 -0.00159 -0.00079 -0.00083
O4 0.00049 0.00422 0.00563
O5 -0.00195 0.00445 0.00187
O6 -0.00050 -0.00146 0.00095
O7 0.01441 0.00120 0.00911
O8 0.00001 0.00097 0.00114
O9 -0.03161 -0.00953 0.00627
O10 -0.00094 -0.00361 -0.00319
O11 0.22021 -0.15252 0.00644
O12 -0.04111 0.02016 -0.02902
O13 -0.00035 0.00360 -0.00188
O14 0.00240 -0.00634 -0.00174
O15 0.00030 -0.00236 0.00134
O16 0.00121 0.00091 -0.00160
O17 0.00299 -0.00426 -0.00253
O18 -0.00143 0.00000 0.00093
O19 -0.00001 -0.00147 -0.00119
O20 -0.00208 0.00257 0.00138
O21 -0.00288 0.00420 0.00275
O22 -0.00027 -0.00110 0.00207
O23 0.00031 0.00042 0.00447
O24 0.00007 0.00148 0.00120
O25 0.00018 0.00111 -0.00159
O26 -0.00028 -0.00034 -0.00410
O27 -0.00214 0.00014 -0.00061
O28 0.00211 -0.00263 -0.00094
O29 -0.00054 0.00305 -0.00256
O30 0.00222 -0.00005 0.00087
O31 0.00077 -0.00341 0.00326
O32 0.00136 -0.00009 -0.00048
P1 0.00368 0.00717 -0.00169
P2 -0.17098 0.08557 -0.01438
P3 -0.00395 -0.00016 -0.00025
P4 0.00786 -0.00160 0.00176
P5 0.00096 -0.00252 -0.00027
P6 -0.00097 0.00248 -0.00051
P7 -0.00257 0.00077 -0.00239
P8 0.00253 -0.00015 0.00179
Ca1 0.00034 -0.00451 0.00369
Ca2 -0.00034 0.00451 -0.00430
Cu1 0.00223 -0.00315 -0.00163
Cu2 0.00036 -0.00034 -0.00040
Cu3 0.00851 -0.01545 -0.00168
Cu4 -0.00394 0.00129 0.00913
Cu5 0.00984 0.03780 0.01898
Cu6 -0.00355 0.00472 -0.00154
Cu7 0.00182 -0.00340 -0.00272
Cu8 0.00057 0.00006 -0.00031
Cu9 -0.00058 -0.00016 0.00001
Cu10 -0.00189 0.00333 0.00231

O11 moved by 0.00531 -0.01403 0.00002
O1 0.00089 -0.00512 0.00283
O2 0.01342 -0.03046 -0.00107
O3 0.00157 -0.00134 -0.00128
O4 -0.00134 0.00078 -0.00949
O5 -0.00220 0.00451 0.00164
O6 -0.00023 0.00019 -0.00081
O7 -0.01357 0.00196 -0.00676
O8 0.00003 0.00119 0.00103
O9 0.03232 0.01043 -0.00620
O10 0.00061 0.00065 0.00088
O11 -0.22152 0.16534 -0.00084
O12 0.04107 -0.02488 0.03197
O13 -0.00003 0.00129 -0.00092
O14 0.00172 -0.00342 -0.00285
O15 0.00011 -0.00255 0.00142
O16 0.00001 0.00065 -0.00016
O17 0.00290 -0.00427 -0.00276
O18 -0.00136 0.00002 0.00049
O19 -0.00003 -0.00149 -0.00141
O20 -0.00210 0.00265 0.00094
O21 -0.00302 0.00431 0.00253
O22 -0.00019 -0.00112 0.00162
O23 0.00028 0.00034 0.00410
O24 -0.00002 0.00148 0.00141
O25 0.00029 0.00109 -0.00207
O26 -0.00031 -0.00042 -0.00447
O27 -0.00222 0.00005 -0.00088
O28 0.00209 -0.00256 -0.00139
O29 -0.00065 0.00319 -0.00305
O30 0.00213 -0.00014 0.00060
O31 0.00041 -0.00284 0.00234
O32 0.00143 0.00007 -0.00095
P1 0.00350 -0.00571 0.00430
P2 0.15969 -0.08984 0.01041
P3 -0.00288 -0.00076 -0.00043
P4 -0.00103 0.00259 -0.00116
P5 0.00097 -0.00248 0.00052
P6 -0.00096 0.00252 0.00028
P7 -0.00254 -0.00026 -0.00186
P8 0.00258 -0.00037 0.00248
Ca1 0.00034 -0.00451 0.00431
Ca2 -0.00033 0.00451 -0.00368
Cu1 0.00237 -0.00307 -0.00076
Cu2 -0.00038 0.00034 0.00095
Cu3 -0.00324 0.00691 -0.00244
Cu4 -0.00101 0.00584 -0.00553
Cu5 -0.00858 -0.03698 -0.01850
Cu6 -0.00107 0.00148 0.00398
Cu7 0.00196 -0.00329 -0.00230
Cu8 0.00057 0.00017 -0.00001
Cu9 -0.00056 -0.00006 0.00031
Cu10 -0.00188 0.00336 0.00272

O11 moved by -0.00041 -0.00109 0.01496
O1 0.00271 -0.00919 -0.00255
O2 -0.00155 0.00623 -0.01083
O3 0.00232 -0.00453 0.00122
O4 -0.00107 0.00491 0.00173
O5 -0.00150 0.00480 0.00357
O6 -0.00110 0.00017 0.00366
O7 0.02932 0.01324 -0.00819
O8 0.00024 0.00142 0.00280
O9 -0.02425 0.00665 -0.01117
O10 -0.00199 -0.00238 0.00812
O11 -0.10797 -0.02578 -0.14099
O12 0.02786 -0.01585 -0.00448
O13 -0.00021 0.00304 -0.00094
O14 0.00284 -0.00388 -0.00097
O15 0.00064 -0.00354 0.00428
O16 -0.00034 0.00084 0.00212
O17 0.00354 -0.00397 -0.00082
O18 -0.00188 -0.00005 0.00395
O19 0.00019 -0.00114 0.00046
O20 -0.00196 0.00199 0.00460
O21 -0.00241 0.00453 0.00455
O22 -0.00108 -0.00102 0.00552
O23 0.00054 0.00100 0.00719
O24 0.00019 0.00182 0.00318
O25 -0.00061 0.00118 0.00195
O26 -0.00005 0.00022 -0.00139
O27 -0.00154 0.00076 0.00140
O28 0.00222 -0.00323 0.00230
O29 -0.00020 0.00204 0.00011
O30 0.00282 0.00056 0.00288
O31 0.00095 -0.00392 0.00553
O32 0.00089 -0.00003 0.00254
P1 0.00237 -0.00322 -0.00575
P2 0.06531 -0.00117 0.11611
P3 -0.00362 0.00017 -0.00544
P4 -0.00308 0.00717 0.00368
P5 0.00087 -0.00280 -0.00601
P6 -0.00101 0.00218 -0.00630
P7 -0.00273 0.00088 -0.00738
P8 0.00232 0.00052 -0.00305
Ca1 0.00032 -0.00451 -0.00078
Ca2 -0.00035 0.00452 -0.00878
Cu1 0.00198 -0.00302 -0.00474
Cu2 -0.00016 -0.00046 -0.00162
Cu3 0.00125 -0.00004 0.01929
Cu4 -0.00039 0.00369 -0.00113
Cu5 0.01206 0.01727 0.03545
Cu6 -0.00176 0.00318 -0.00305
Cu7 0.00178 -0.00319 -0.00619
Cu8 0.00035 -0.00067 -0.00243
Cu9 -0.00080 -0.00087 -0.00206
Cu10 -0.00224 0.00342 -0.00111

O11 moved by 0.00041 0.00109 -0.01496
O1 0.00149 0.00018 -0.00090
O2 0.00042 -0.00785 0.01237
O3 -0.00228 0.00235 -0.00335
O4 0.00023 -0.00001 -0.00563
O5 -0.00265 0.00416 -0.00005
O6 0.00037 -0.00145 -0.00353
O7 -0.02913 -0.01056 0.01075
O8 -0.00020 0.00074 -0.00061
O9 0.02477 -0.00536 0.01091
O10 0.00178 -0.00047 -0.01073
O11 0.10192 0.03464 0.14368
O12 -0.02729 0.01118 0.00852
O13 -0.00019 0.00189 -0.00187
O14 0.00127 -0.00588 -0.00360
O15 -0.00023 -0.00138 -0.00150
O16 0.00155 0.00073 -0.00385
O17 0.00236 -0.00455 -0.00447
O18 -0.00091 0.00006 -0.00252
O19 -0.00023 -0.00182 -0.00306
O20 -0.00222 0.00323 -0.00228
O21 -0.00349 0.00397 0.00074
O22 0.00062 -0.00120 -0.00182
O23 0.00005 -0.00023 0.00140
O24 -0.00015 0.00114 -0.00057
O25 0.00108 0.00102 -0.00559
O26 -0.00055 -0.00099 -0.00717
O27 -0.00282 -0.00056 -0.00288
O28 0.00198 -0.00197 -0.00461
O29 -0.00100 0.00419 -0.00571
O30 0.00153 -0.00075 -0.00141
O31 0.00023 -0.00233 0.00009
O32 0.00190 0.00000 -0.00395
P1 0.00484 0.00474 0.00838
P2 -0.07080 -0.00047 -0.11713
P3 -0.00320 -0.00110 0.00473
P4 0.00978 -0.00619 -0.00284
P5 0.00106 -0.00219 0.00625
P6 -0.00092 0.00282 0.00605
P7 -0.00238 -0.00037 0.00311
P8 0.00279 -0.00103 0.00730
Ca1 0.00036 -0.00451 0.00876
Ca2 -0.00031 0.00451 0.00078
Cu1 0.00263 -0.00320 0.00234
Cu2 0.00013 0.00046 0.00216
Cu3 0.00364 -0.00716 -0.02267
Cu4 -0.00454 0.00344 0.00460
Cu5 -0.01135 -0.01623 -0.03587
Cu6 -0.00282 0.00302 0.00549
Cu7 0.00201 -0.00350 0.00115
Cu8 0.00079 0.00090 0.00211
Cu9 -0.00035 0.00064 0.00238
Cu10 -0.00154 0.00327 0.00614

O13 moved by 0.01500 0.00004 0.00003
O1 0.03305 -0.03572 0.02384
O2 -0.00863 0.00653 -0.01709
O3 -0.00427 0.01533 -0.00228
O4 -0.00047 0.00246 -0.00163
O5 -0.00196 0.00455 0.00216
O6 -0.00051 -0.00057 0.00075
O7 0.00032 0.00208 0.00327
O8 0.00007 0.00117 0.00149
O9 0.00285 0.00402 0.01186
O10 -0.00007 -0.00132 -0.00074
O11 -0.00321 0.00424 0.00219
O12 0.00023 -0.00376 0.00324
O13 -0.13259 0.04666 -0.10245
O14 0.00211 -0.00476 -0.00184
O15 0.00029 -0.00272 0.00207
O16 0.00045 0.00078 -0.00009
O17 0.00308 -0.00420 -0.00222
O18 -0.00151 -0.00001 0.00146
O19 0.00003 -0.00140 -0.00089
O20 -0.00221 0.00225 0.00230
O21 -0.00234 0.00540 0.00215
O22 -0.00330 -0.00081 0.00380
O23 0.00035 0.00053 0.00493
O24 0.01757 0.00439 0.00525
O25 0.00004 0.00111 -0.00096
O26 -0.00030 -0.00006 -0.00360
O27 -0.00204 0.00025 -0.00025
O28 0.00211 -0.00278 -0.00037
O29 -0.00051 0.00287 -0.00213
O30 0.00213 0.00008 0.00115
O31 -0.00376 -0.00138 -0.00432
O32 0.00143 0.00032 -0.00142
P1 0.00373 0.00049 0.00014
P2 0.00003 0.00083 -0.00659
P3 -0.00338 -0.00032 -0.00156
P4 0.08695 -0.05943 0.04717
P5 0.00193 -0.00308 -0.00155
P6 -0.00097 0.00244 -0.00153
P7 -0.00285 -0.00310 -0.00038
P8 0.00250 -0.00008 0.00093
Ca1 0.00034 -0.00455 0.00286
Ca2 -0.00029 0.00451 -0.00477
Cu1 0.00223 -0.00309 -0.00199
Cu2 -0.00012 -0.00013 -0.00019
Cu3 0.00178 -0.00430 -0.00061
Cu4 -0.00258 0.00367 0.00078
Cu5 -0.00869 -0.00479 0.00305
Cu6 0.00969 0.02289 0.01507
Cu7 0.01374 -0.00117 0.01839
Cu8 0.00013 0.00054 -0.00018
Cu9 -0.00062 -0.00029 -0.00035
Cu10 -0.00197 0.00336 0.00167

O13 moved by -0.01500 -0.00004 -0.00003
O1 -0.02965 0.02763 -0.02808
O2 0.00736 -0.00828 0.01915
O3 0.00402 -0.01795 0.00021
O4 -0.00040 0.00251 -0.00217
O5 -0.00219 0.00441 0.00136
O6 -0.00023 -0.00071 -0.00060
O7 -0.00005 0.00083 -0.00091
O8 -0.00003 0.00100 0.00070
O9 -0.00209 -0.00283 -0.01214
O10 -0.00023 -0.00163 -0.00161
O11 -0.00091 0.00545 0.00236
O12 0.00065 -0.00117 0.00062
O13 0.13183 -0.04037 0.09998
O14 0.00201 -0.00499 -0.00273
O15 0.00012 -0.00221 0.00072
O16 0.00076 0.00078 -0.00163
O17 0.00281 -0.00433 -0.00306
O18 -0.00129 0.00002 -0.00002
O19 -0.00007 -0.00156 -0.00170
O20 -0.00197 0.00295 0.00005
O21 -0.00354 0.00311 0.00310
O22 0.00279 -0.00143 0.00003
O23 0.00024 0.00024 0.00366
O24 -0.01746 -0.00131 -0.00230
O25 0.00042 0.00109 -0.00268
O26 -0.00029 -0.00069 -0.00494
O27 -0.00232 -0.00005 -0.00123
O28 0.00209 -0.00242 -0.00193
O29 -0.00069 0.00336 -0.00346
O30 0.00222 -0.00027 0.00033
O31 0.00493 -0.00478 0.00984
O32 0.00136 -0.00032 0.00000
P1 0.00347 0.00101 0.00247
P2 -0.00722 -0.00234 0.00395
P3 -0.00343 -0.00060 0.00085
P4 -0.07872 0.06003 -0.04639
P5 0.00002 -0.00192 0.00174
P6 -0.00095 0.00255 0.00126
P7 -0.00227 0.00352 -0.00385
P8 0.00261 -0.00043 0.00329
Ca1 0.00034 -0.00447 0.00509
Ca2 -0.00037 0.00451 -0.00324
Cu1 0.00237 -0.00313 -0.00043
Cu2 0.00009 0.00013 0.00072
Cu3 0.00311 -0.00281 -0.00301
Cu4 -0.00234 0.00346 0.00274
Cu5 0.00874 0.00477 -0.00345
Cu6 -0.01410 -0.01785 -0.01288
Cu7 -0.01024 -0.00567 -0.02365
Cu8 0.00100 -0.00030 -0.00014
Cu9 -0.00052 0.00006 0.00066
Cu10 -0.00181 0.00333 0.00333

O13 moved by -0.00531 0.01403 -0.00002
O1 -0.02847 0.02256 -0.02342
O2 0.00381 0.00268 -0.02207
O3 0.00376 0.08029 -0.00760
O4 -0.00092 0.00352 -0.00424
O5 -0.00243 0.00427 0.00056
O6 0.00010 -0.00059 -0.00226
O7 0.00069 0.00365 0.00085
O8 -0.00010 0.00085 -0.00011
O9 0.00530 0.00042 0.01409
O10 -0.00026 -0.00161 -0.00228
O11 -0.00264 0.00584 0.00286
O12 -0.00070 -0.00365 0.00207
O13 0.09259 -0.43321 0.23141
O14 0.00165 -0.00497 -0.00349
O15 -0.00007 -0.00171 -0.00063
O16 0.00105 0.00075 -0.00308
O17 0.00253 -0.00446 -0.00392
O18 -0.00106 0.00005 -0.00154
O19 -0.00017 -0.00171 -0.00253
O20 -0.00187 0.00349 -0.00160
O21 -0.00511 0.00492 0.00504
O22 0.00172 -0.00336 -0.00530
O23 0.00012 -0.00004 0.00230
O24 -0.00734 -0.00144 0.00464
O25 0.00082 0.00105 -0.00445
O26 -0.00009 -0.00117 -0.00647
O27 -0.00262 -0.00036 -0.00224
O28 0.00203 -0.00212 -0.00357
O29 -0.00088 0.00387 -0.00484
O30 0.00222 -0.00052 -0.00052
O31 0.00364 0.01732 -0.01234
O32 0.00105 0.00128 -0.00300
P1 0.00358 -0.00025 0.00493
P2 0.00030 -0.00409 -0.00531
P3 -0.00343 -0.00091 0.00323
P4 -0.07515 0.29146 -0.15143
P5 -0.00143 -0.00199 0.00516
P6 -0.00093 0.00270 0.00417
P7 0.00213 -0.00416 -0.00348
P8 0.00272 -0.00080 0.00574
Ca1 0.00035 -0.00448 0.00734
Ca2 -0.00026 0.00457 -0.00117
Cu1 0.00254 -0.00316 0.00123
Cu2 0.00017 0.00041 0.00164
Cu3 0.00379 -0.00519 0.00499
Cu4 -0.00237 0.00359 0.00389
Cu5 0.00114 0.01008 -0.00243
Cu6 0.00122 0.00214 -0.01046
Cu7 -0.00128 0.01129 -0.01728
Cu8 0.00064 -0.00085 0.00016
Cu9 -0.00041 0.00041 0.00171
Cu10 -0.00164 0.00329 0.00504

O13 moved by 0.00531 -0.01403 0.00002
O1 0.03172 -0.03120 0.01910
O2 -0.00481 -0.00438 0.02374
O3 -0.00318 -0.07997 0.00527
O4 0.00005 0.00146 0.00039
O5 -0.00172 0.00468 0.00293
O6 -0.00082 -0.00069 0.00236
O7 -0.00041 -0.00072 0.00149
O8 0.00014 0.00130 0.00227
O9 -0.00446 0.00101 -0.01414
O10 -0.00006 -0.00134 -0.00010
O11 -0.00149 0.00384 0.00167
O12 0.00157 -0.00128 0.00175
O13 -0.08426 0.41257 -0.21333
O14 0.00246 -0.00479 -0.00112
O15 0.00047 -0.00320 0.00336
O16 0.00017 0.00081 0.00130
O17 0.00335 -0.00407 -0.00139
O18 -0.00173 -0.00003 0.00294
O19 0.00012 -0.00125 -0.00009
O20 -0.00230 0.00173 0.00388
O21 -0.00079 0.00347 0.00022
O22 -0.00218 0.00119 0.00906
O23 0.00046 0.00080 0.00625
O24 0.00716 0.00423 -0.00214
O25 -0.00034 0.00115 0.00076
O26 -0.00051 0.00040 -0.00212
O27 -0.00175 0.00055 0.00073
O28 0.00217 -0.00307 0.00121
O29 -0.00032 0.00238 -0.00080
O30 0.00212 0.00033 0.00197
O31 -0.00260 -0.02386 0.01858
O32 0.00174 -0.00136 0.00160
P1 0.00362 0.00174 -0.00223
P2 -0.00743 0.00258 0.00270
P3 -0.00339 -0.00002 -0.00387
P4 0.07520 -0.26502 0.13242
P5 0.00336 -0.00299 -0.00484
P6 -0.00099 0.00230 -0.00434
P7 -0.00722 0.00503 -0.00075
P8 0.00239 0.00028 -0.00143
Ca1 0.00033 -0.00454 0.00070
Ca2 -0.00040 0.00445 -0.00678
Cu1 0.00207 -0.00306 -0.00359
Cu2 -0.00019 -0.00041 -0.00107
Cu3 0.00114 -0.00194 -0.00851
Cu4 -0.00255 0.00353 -0.00032
Cu5 -0.00107 -0.01003 0.00191
Cu6 -0.00758 0.00189 0.01249
Cu7 0.00510 -0.01841 0.01175
Cu8 0.00052 0.00108 -0.00048
Cu9 -0.00072 -0.00063 -0.00137
Cu10 -0.00213 0.00340 0.00003

O13 moved by -0.00041 -0.00109 0.01496
O1 0.01836 -0.03118 -0.00934
O2 -0.00604 -0.04225 0.06067
O3 -0.00108 -0.00853 -0.02361
O4 0.00070 0.00030 0.00399
O5 -0.00117 0.00500 0.00479
O6 -0.00153 -0.00072 0.00592
O7 -0.00193 -0.00004 0.00349
O8 0.00034 0.00167 0.00414
O9 0.00981 0.00858 0.00490
O10 0.00011 -0.00107 0.00164
O11 -0.00098 0.00467 0.00275
O12 0.00181 -0.00172 0.00424
O13 -0.10057 0.22471 -0.39561
O14 0.00307 -0.00454 0.00072
O15 0.00089 -0.00437 0.00650
O16 -0.00050 0.00086 0.00479
O17 0.00399 -0.00376 0.00058
O18 -0.00226 -0.00009 0.00644
O19 0.00035 -0.00088 0.00181
O20 -0.00237 0.00119 0.00782
O21 -0.00391 0.01180 0.00722
O22 -0.00221 -0.00094 0.00896
O23 0.00073 0.00147 0.00936
O24 0.01005 0.00835 0.00345
O25 -0.00125 0.00123 0.00484
O26 0.00004 0.00099 0.00077
O27 -0.00106 0.00127 0.00304
O28 0.00229 -0.00379 0.00494
O29 0.00012 0.00122 0.00236
O30 0.00300 0.00110 0.00424
O31 -0.00649 -0.02465 0.00267
O32 0.00117 0.00084 0.00256
P1 0.00363 0.00295 -0.00788
P2 -0.00472 0.00192 -0.00275
P3 -0.00334 0.00067 -0.00945
P4 0.05105 -0.14348 0.19561
P5 0.00349 -0.00386 -0.01204
P6 -0.00105 0.00198 -0.01101
P7 -0.00272 -0.01094 -0.00285
P8 0.00214 0.00113 -0.00703
Ca1 0.00031 -0.00459 -0.00452
Ca2 -0.00025 0.00454 -0.01176
Cu1 0.00170 -0.00299 -0.00736
Cu2 -0.00048 -0.00102 -0.00317
Cu3 -0.00105 -0.00309 -0.01512
Cu4 -0.00294 0.00343 -0.00391
Cu5 0.00625 -0.00481 0.00263
Cu6 0.00611 0.01463 0.04123
Cu7 0.02333 -0.00482 0.11793
Cu8 -0.00142 -0.00044 -0.00189
Cu9 -0.00097 -0.00145 -0.00377
Cu10 -0.00251 0.00348 -0.00390

O13 moved by 0.00041 0.00109 -0.01496
O1 -0.01441 0.02235 0.00620
O2 0.00539 0.04212 -0.06122
O3 0.00093 0.00628 0.02159
O4 -0.00159 0.00468 -0.00786
O5 -0.00298 0.00395 -0.00128
O6 0.00080 -0.00056 -0.00579
O7 0.00226 0.00299 -0.00110
O8 -0.00030 0.00049 -0.00196
O9 -0.00929 -0.00752 -0.00510
O10 -0.00042 -0.00187 -0.00400
O11 -0.00315 0.00504 0.00188
O12 -0.00095 -0.00328 -0.00034
O13 0.10019 -0.23200 0.38734
O14 0.00104 -0.00521 -0.00530
O15 -0.00048 -0.00055 -0.00372
O16 0.00172 0.00070 -0.00652
O17 0.00190 -0.00477 -0.00587
O18 -0.00053 0.00011 -0.00501
O19 -0.00039 -0.00208 -0.00441
O20 -0.00182 0.00401 -0.00547
O21 -0.00207 -0.00316 -0.00187
O22 0.00178 -0.00135 -0.00511
O23 -0.00014 -0.00071 -0.00078
O24 -0.01004 -0.00539 -0.00093
O25 0.00172 0.00097 -0.00849
O26 -0.00063 -0.00175 -0.00932
O27 -0.00330 -0.00107 -0.00453
O28 0.00191 -0.00140 -0.00726
O29 -0.00131 0.00501 -0.00796
O30 0.00134 -0.00129 -0.00276
O31 0.00745 0.01793 0.00303
O32 0.00164 -0.00088 -0.00402
P1 0.00358 -0.00149 0.01052
P2 -0.00246 -0.00341 -0.00006
P3 -0.00348 -0.00160 0.00876
P4 -0.04750 0.15683 -0.19888
P5 -0.00152 -0.00114 0.01221
P6 -0.00088 0.00302 0.01077
P7 -0.00233 0.01146 -0.00125
P8 0.00297 -0.00164 0.01129
Ca1 0.00037 -0.00443 0.01250
Ca2 -0.00041 0.00448 0.00378
Cu1 0.00290 -0.00323 0.00496
Cu2 0.00046 0.00102 0.00372
Cu3 0.00605 -0.00401 0.01166
Cu4 -0.00198 0.00370 0.00743
Cu5 -0.00627 0.00483 -0.00333
Cu6 -0.01037 -0.00829 -0.03839
Cu7 -0.01645 -0.00312 -0.11228
Cu8 0.00253 0.00069 0.00159
Cu9 -0.00017 0.00122 0.00409
Cu10 -0.00126 0.00321 0.00893

O17 moved by 0.01500 0.00004 0.00003
O1 0.00226 -0.00438 -0.00114
O2 -0.00083 -0.00078 0.00204
O3 0.00005 -0.00095 -0.00047
O4 -0.00037 0.00202 -0.00076
O5 -0.00271 0.00458 0.00260
O6 -0.00089 -0.00053 0.00173
O7 0.00022 0.00159 0.00179
O8 0.00079 0.00203 -0.00290
O9 0.00014 0.00064 0.00107
O10 -0.00007 -0.00128 -0.00052
O11 -0.00188 0.00497 0.00290
O12 0.00056 -0.00286 0.00295
O13 -0.00006 0.00207 -0.00036
O14 0.00217 -0.00476 -0.00173
O15 0.00083 -0.00457 0.00031
O16 0.00055 0.00042 -0.00038
O17 -0.63113 -0.00214 -0.12735
O18 0.09015 -0.01686 -0.02284
O19 0.06713 0.02436 0.01593
O20 -0.00204 0.00232 0.00213
O21 -0.00274 0.00435 0.00329
O22 -0.00053 -0.00106 0.00316
O23 0.00289 0.00038 0.00653
O24 0.00010 0.00160 0.00194
O25 -0.00066 -0.00398 -0.00385
O26 -0.00021 -0.00008 -0.00330
O27 -0.00161 0.00123 0.00020
O28 0.00076 -0.00310 -0.00014
O29 0.03081 -0.01806 0.01338
O30 0.00236 0.00017 0.00153
O31 0.00073 -0.00351 0.00385
O32 0.00122 -0.00004 0.00046
P1 0.00399 0.00085 -0.00077
P2 -0.00357 -0.00056 -0.00316
P3 -0.00174 0.00091 -0.00026
P4 0.00343 0.00068 -0.00151
P5 0.00104 -0.00273 -0.00199
P6 -0.00423 0.00788 -0.00111
P7 -0.00263 0.00053 -0.00398
P8 0.44416 -0.02448 0.08976
Ca1 0.00214 -0.00623 0.00666
Ca2 -0.00034 0.00468 -0.00592
Cu1 0.00167 -0.00280 -0.00741
Cu2 -0.00045 -0.00023 -0.00050
Cu3 0.00233 -0.00352 -0.00302
Cu4 -0.00257 0.00359 0.00068
Cu5 -0.00010 -0.00020 -0.00096
Cu6 -0.00242 0.00313 -0.00004
Cu7 0.00177 -0.00332 -0.00381
Cu8 0.00047 -0.00016 -0.00095
Cu9 0.01847 0.02831 0.01887
Cu10 -0.01935 0.00981 0.01738

O17 moved by -0.01500 -0.00004 -0.00003
O1 0.00189 -0.00460 -0.00236
O2 -0.00037 -0.00079 -0.00028
O3 -0.00008 -0.00119 -0.00169
O4 -0.00051 0.00295 -0.00305
O5 -0.00145 0.00438 0.00092
O6 0.00015 -0.00075 -0.00158
O7 0.00008 0.00133 0.00057
O8 -0.00069 0.00014 0.00501
O9 0.00060 0.00061 -0.00122
O10 -0.00023 -0.00166 -0.00183
O11 -0.00223 0.00474 0.00168
O12 0.00032 -0.00209 0.00092
O13 -0.00033 0.00284 -0.00243
O14 0.00195 -0.00500 -0.00285
O15 -0.00039 -0.00042 0.00237
O16 0.00067 0.00114 -0.00136
O17 0.58733 -0.00223 0.11204
O18 -0.09146 0.01643 0.02294
O19 -0.06606 -0.02654 -0.01775
O20 -0.00214 0.00289 0.00020
O21 -0.00315 0.00415 0.00200
O22 0.00007 -0.00116 0.00055
O23 -0.00228 0.00039 0.00207
O24 -0.00005 0.00136 0.00068
O25 0.00116 0.00644 0.00027
O26 -0.00038 -0.00068 -0.00525
O27 -0.00276 -0.00127 -0.00179
O28 0.00341 -0.00209 -0.00218
O29 -0.03163 0.02367 -0.01844
O30 0.00199 -0.00035 -0.00005
O31 0.00045 -0.00275 0.00177
O32 0.00157 0.00002 -0.00187
P1 0.00321 0.00064 0.00339
P2 -0.00363 -0.00093 0.00050
P3 -0.00503 -0.00183 -0.00038
P4 0.00338 0.00024 0.00218
P5 0.00089 -0.00227 0.00221
P6 0.00233 -0.00279 0.00084
P7 -0.00248 -0.00002 -0.00029
P8 -0.39067 0.02108 -0.07405
Ca1 -0.00139 -0.00281 0.00132
Ca2 -0.00033 0.00434 -0.00210
Cu1 0.00293 -0.00340 0.00491
Cu2 0.00042 0.00023 0.00104
Cu3 0.00259 -0.00360 -0.00053
Cu4 -0.00236 0.00353 0.00285
Cu5 0.00012 0.00020 0.00041
Cu6 -0.00218 0.00308 0.00242
Cu7 0.00201 -0.00337 -0.00124
Cu8 0.00067 0.00038 0.00062
Cu9 -0.02124 -0.03011 -0.01994
Cu10 0.01531 -0.00260 -0.01214

O17 moved by -0.00531 0.01403 -0.00002
O1 0.00209 -0.00448 -0.00170
O2 -0.00062 -0.00078 0.00098
O3 -0.00001 -0.00106 -0.00103
O4 -0.00036 0.00261 -0.00204
O5 -0.00178 0.00301 0.00227
O6 0.00026 -0.00052 -0.00074
O7 0.00015 0.00146 0.00124
O8 -0.00073 -0.00106 -0.00112
O9 0.00035 0.00062 0.00004
O10 -0.00017 -0.00159 -0.00118
O11 -0.00203 0.00485 0.00235
O12 0.00048 -0.00251 0.00209
O13 -0.00018 0.00242 -0.00130
O14 0.00216 -0.00492 -0.00223
O15 0.00103 -0.00060 0.00889
O16 0.00049 -0.00007 -0.00011
O17 0.21750 -0.17033 -0.00959
O18 -0.03466 -0.01135 0.00734
O19 0.01254 -0.00264 0.00661
O20 -0.00209 0.00263 0.00138
O21 -0.00293 0.00426 0.00270
O22 -0.00026 -0.00112 0.00198
O23 -0.00103 0.00064 0.00419
O24 0.00003 0.00149 0.00137
O25 -0.01378 0.02758 -0.00176
O26 -0.00029 -0.00042 -0.00419
O27 -0.00135 -0.00030 -0.00426
O28 0.00216 -0.00156 -0.00152
O29 -0.04143 0.02741 -0.03324
O30 0.00220 -0.00009 0.00081
O31 0.00060 -0.00316 0.00291
O32 0.00138 -0.00001 -0.00060
P1 0.00306 0.00103 0.00157
P2 -0.00361 -0.00067 -0.00151
P3 -0.00327 0.00607 -0.00312
P4 0.00340 0.00049 0.00017
P5 0.00095 -0.00244 -0.00014
P6 0.00221 -0.00007 0.00149
P7 -0.00256 0.00028 -0.00231
P8 -0.15711 0.09110 -0.00661
Ca1 -0.00101 -0.00316 0.00258
Ca2 -0.00033 0.00448 -0.00411
Cu1 0.00092 -0.00531 0.00630
Cu2 0.00036 -0.00032 -0.00034
Cu3 0.00247 -0.00358 -0.00186
Cu4 -0.00252 0.00352 0.00144
Cu5 0.00001 -0.00002 -0.00034
Cu6 -0.00231 0.00311 0.00108
Cu7 0.00188 -0.00334 -0.00264
Cu8 0.00057 0.00009 -0.00024
Cu9 0.01410 0.04426 0.02473
Cu10 0.00308 -0.00598 0.00337

O17 moved by 0.00531 -0.01403 0.00002
O1 0.00206 -0.00450 -0.00181
O2 -0.00058 -0.00079 0.00077
O3 -0.00002 -0.00108 -0.00114
O4 -0.00052 0.00236 -0.00177
O5 -0.00237 0.00595 0.00124
O6 -0.00100 -0.00076 0.00089
O7 0.00015 0.00147 0.00113
O8 0.00079 0.00323 0.00325
O9 0.00040 0.00063 -0.00020
O10 -0.00014 -0.00135 -0.00118
O11 -0.00209 0.00486 0.00223
O12 0.00040 -0.00243 0.00177
O13 -0.00021 0.00249 -0.00150
O14 0.00195 -0.00484 -0.00236
O15 -0.00064 -0.00433 -0.00610
O16 0.00072 0.00162 -0.00164
O17 -0.21449 0.15870 0.00324
O18 0.03188 0.01176 -0.00616
O19 -0.01314 -0.00055 -0.00919
O20 -0.00209 0.00258 0.00095
O21 -0.00297 0.00424 0.00258
O22 -0.00020 -0.00110 0.00172
O23 0.00161 0.00011 0.00434
O24 0.00001 0.00147 0.00125
O25 0.01405 -0.02543 -0.00222
O26 -0.00030 -0.00034 -0.00437
O27 -0.00303 0.00052 0.00269
O28 0.00204 -0.00361 -0.00080
O29 0.04121 -0.02144 0.02857
O30 0.00215 -0.00010 0.00066
O31 0.00057 -0.00309 0.00271
O32 0.00141 -0.00001 -0.00082
P1 0.00415 0.00046 0.00107
P2 -0.00360 -0.00082 -0.00114
P3 -0.00353 -0.00698 0.00246
P4 0.00341 0.00044 0.00051
P5 0.00098 -0.00256 0.00036
P6 -0.00415 0.00500 -0.00164
P7 -0.00255 0.00023 -0.00196
P8 0.16673 -0.08903 0.01225
Ca1 0.00170 -0.00584 0.00537
Ca2 -0.00034 0.00455 -0.00389
Cu1 0.00371 -0.00090 -0.00877
Cu2 -0.00039 0.00032 0.00089
Cu3 0.00246 -0.00354 -0.00168
Cu4 -0.00240 0.00360 0.00210
Cu5 0.00002 0.00002 -0.00021
Cu6 -0.00229 0.00311 0.00132
Cu7 0.00190 -0.00335 -0.00240
Cu8 0.00057 0.00014 -0.00008
Cu9 -0.01671 -0.04528 -0.02557
Cu10 -0.00727 0.01415 0.00228

O17 moved by -0.00041 -0.00109 0.01496
O1 0.00262 -0.00417 0.00007
O2 -0.00129 -0.00076 0.00433
O3 0.00018 -0.00071 0.00075
O4 0.00002 0.00134 0.00118
O5 -0.00124 0.00547 0.00317
O6 -0.00135 -0.00058 0.00326
O7 0.00035 0.00183 0.00300
O8 -0.00201 0.00000 0.01078
O9 -0.00031 0.00067 0.00337
O10 0.00007 -0.00111 0.00062
O11 -0.00152 0.00518 0.00411
O12 0.00084 -0.00364 0.00504
O13 0.00021 0.00130 0.00168
O14 0.00266 -0.00452 -0.00038
O15 -0.00040 -0.00006 0.00560
O16 -0.00017 0.00156 0.00297
O17 -0.09808 -0.04298 -0.14817
O18 -0.03021 0.00673 -0.01056
O19 0.03027 0.01073 -0.01041
O20 -0.00191 0.00202 0.00470
O21 -0.00232 0.00456 0.00458
O22 -0.00113 -0.00102 0.00582
O23 0.00248 -0.00250 0.00808
O24 0.00024 0.00184 0.00318
O25 0.00007 0.00589 -0.01284
O26 -0.00002 0.00027 -0.00123
O27 -0.00055 -0.00205 -0.00289
O28 0.00176 -0.00125 -0.00032
O29 0.02737 -0.01047 -0.01000
O30 0.00283 0.00061 0.00303
O31 0.00101 -0.00427 0.00590
O32 0.00088 -0.00007 0.00275
P1 0.00341 0.00140 -0.00407
P2 -0.00352 -0.00010 -0.00681
P3 -0.00469 -0.00427 -0.00778
P4 0.00348 0.00113 -0.00516
P5 0.00099 -0.00290 -0.00643
P6 -0.00755 0.00810 0.00292
P7 -0.00280 0.00108 -0.00764
P8 0.06116 -0.00194 0.11642
Ca1 0.00226 -0.00384 -0.00296
Ca2 -0.00034 0.00481 -0.00916
Cu1 0.00434 -0.00304 -0.00404
Cu2 -0.00017 -0.00050 -0.00174
Cu3 0.00210 -0.00347 -0.00546
Cu4 -0.00282 0.00368 -0.00200
Cu5 -0.00031 -0.00060 -0.00233
Cu6 -0.00266 0.00318 -0.00249
Cu7 0.00152 -0.00326 -0.00637
Cu8 0.00032 -0.00069 -0.00253
Cu9 0.01719 0.02382 0.04285
Cu10 -0.00320 0.00753 0.02364

O17 moved by 0.00041 0.00109 -0.01496
O1 0.00153 -0.00481 -0.00359
O2 0.00009 -0.00081 -0.00260
O3 -0.00022 -0.00144 -0.00292
O4 -0.00089 0.00364 -0.00502
O5 -0.00291 0.00348 0.00032
O6 0.00061 -0.00070 -0.00314
O7 -0.00004 0.00110 -0.00065
O8 0.00195 0.00207 -0.00835
O9 0.00106 0.00059 -0.00354
O10 -0.00038 -0.00183 -0.00298
O11 -0.00260 0.00452 0.00046
O12 0.00004 -0.00131 -0.00119
O13 -0.00060 0.00362 -0.00449
O14 0.00146 -0.00523 -0.00421
O15 0.00078 -0.00478 -0.00276
O16 0.00138 0.00001 -0.00470
O17 0.10615 0.03560 0.14457
O18 0.02767 -0.00675 0.01210
O19 -0.03017 -0.01343 0.00764
O20 -0.00227 0.00320 -0.00238
O21 -0.00358 0.00395 0.00070
O22 0.00067 -0.00120 -0.00214
O23 -0.00197 0.00331 0.00044
O24 -0.00020 0.00112 -0.00057
O25 0.00033 -0.00364 0.00938
O26 -0.00057 -0.00103 -0.00734
O27 -0.00390 0.00224 0.00134
O28 0.00246 -0.00396 -0.00199
O29 -0.02829 0.01645 0.00420
O30 0.00152 -0.00080 -0.00157
O31 0.00016 -0.00198 -0.00030
O32 0.00192 0.00005 -0.00417
P1 0.00379 0.00009 0.00673
P2 -0.00368 -0.00139 0.00418
P3 -0.00215 0.00331 0.00711
P4 0.00334 -0.00020 0.00586
P5 0.00094 -0.00209 0.00668
P6 0.00576 -0.00318 -0.00332
P7 -0.00231 -0.00057 0.00340
P8 -0.05772 0.00160 -0.11362
Ca1 -0.00164 -0.00517 0.01096
Ca2 -0.00032 0.00421 0.00119
Cu1 0.00028 -0.00318 0.00172
Cu2 0.00015 0.00050 0.00229
Cu3 0.00282 -0.00365 0.00193
Cu4 -0.00211 0.00345 0.00554
Cu5 0.00034 0.00061 0.00179
Cu6 -0.00194 0.00303 0.00489
Cu7 0.00226 -0.00342 0.00135
Cu8 0.00082 0.00092 0.00221
Cu9 -0.01923 -0.02535 -0.04264
Cu10 -0.00055 -0.00075 -0.01879

O18 moved by 0.01500 0.00004 0.00003
O1 0.00193 -0.00458 -0.00226
O2 -0.00041 -0.00079 -0.00008
O3 -0.00007 -0.00117 -0.00159
O4 -0.00054 0.00282 -0.00279
O5 -0.00206 0.00431 0.00121
O6 -0.00011 -0.00068 -0.00094
O7 0.00010 0.00136 0.00068
O8 -0.00034 0.00110 0.00010
O9 0.00056 0.00062 -0.00103
O10 -0.00022 -0.00159 -0.00169
O11 -0.00221 0.00476 0.00179
O12 0.00033 -0.00215 0.00108
O13 -0.00030 0.00277 -0.00225
O14 0.00191 -0.00497 -0.00281
O15 0.00024 -0.00281 0.00113
O16 0.00080 0.00063 -0.00166
O17 0.09292 -0.00530 -0.02845
O18 -0.30279 0.08783 0.18591
O19 -0.00682 0.00117 -0.00527
O20 -0.00213 0.00293 0.00074
O21 -0.00312 0.00417 0.00211
O22 0.00003 -0.00120 0.00078
O23 0.00134 0.00465 -0.00064
O24 -0.00004 0.00138 0.00079
O25 0.00639 0.01176 0.00075
O26 -0.00019 -0.00067 -0.00517
O27 -0.00757 -0.01682 -0.00652
O28 0.00340 0.00330 0.00364
O29 -0.01040 0.00439 -0.00986
O30 0.00203 -0.00029 0.00002
O31 0.00047 -0.00282 0.00196
O32 0.00156 0.00000 -0.00164
P1 0.00354 0.00059 0.00288
P2 -0.00362 -0.00091 0.00018
P3 -0.00351 0.00033 0.00134
P4 0.00339 0.00028 0.00185
P5 0.00076 -0.00208 0.00186
P6 0.00420 -0.00630 -0.00072
P7 -0.00248 0.00002 -0.00063
P8 0.14569 -0.02294 -0.14705
Ca1 0.00601 -0.00733 0.01296
Ca2 -0.00017 0.00396 -0.00239
Cu1 0.00256 -0.00336 0.00048
Cu2 0.00013 0.00016 0.00086
Cu3 0.00256 -0.00359 -0.00075
Cu4 -0.00237 0.00353 0.00275
Cu5 0.00010 0.00017 0.00029
Cu6 -0.00220 0.00309 0.00221
Cu7 0.00199 -0.00337 -0.00146
Cu8 0.00066 0.00036 0.00050
Cu9 0.07324 -0.06309 -0.00163
Cu10 -0.00513 0.00630 -0.00157

O18 moved by -0.01500 -0.00004 -0.00003
O1 0.00222 -0.00440 -0.00127
O2 -0.00079 -0.00078 0.00180
O3 0.00004 -0.00097 -0.00059
O4 -0.00034 0.00216 -0.00106
O5 -0.00208 0.00465 0.00228
O6 -0.00062 -0.00060 0.00104
O7 0.00020 0.00156 0.00167
O8 0.00037 0.00105 0.00209
O9 0.00019 0.00064 0.00084
O10 -0.00009 -0.00136 -0.00069
O11 -0.00192 0.00494 0.00278
O12 0.00054 -0.00278 0.00275
O13 -0.00009 0.00215 -0.00058
O14 0.00220 -0.00479 -0.00179
O15 0.00017 -0.00209 0.00163
O16 0.00042 0.00093 -0.00009
O17 -0.08863 -0.00272 0.02486
O18 0.29641 -0.08346 -0.19482
O19 0.00700 -0.00433 0.00225
O20 -0.00205 0.00229 0.00157
O21 -0.00278 0.00433 0.00316
O22 -0.00049 -0.00103 0.00289
O23 -0.00072 -0.00381 0.00909
O24 0.00008 0.00157 0.00181
O25 -0.00586 -0.00972 -0.00437
O26 -0.00041 -0.00010 -0.00341
O27 0.00299 0.01709 0.00504
O28 0.00085 -0.00851 -0.00603
O29 0.00943 0.00197 0.00393
O30 0.00231 0.00009 0.00143
O31 0.00070 -0.00343 0.00363
O32 0.00123 -0.00002 0.00020
P1 0.00366 0.00090 -0.00019
P2 -0.00358 -0.00058 -0.00279
P3 -0.00333 -0.00126 -0.00201
P4 0.00343 0.00064 -0.00113
P5 0.00116 -0.00291 -0.00159
P6 -0.00615 0.01111 0.00045
P7 -0.00263 0.00048 -0.00359
P8 -0.14232 0.02328 0.16055
Ca1 -0.00510 -0.00175 -0.00491
Ca2 -0.00049 0.00506 -0.00555
Cu1 0.00209 -0.00286 -0.00283
Cu2 -0.00015 -0.00015 -0.00029
Cu3 0.00236 -0.00353 -0.00276
Cu4 -0.00255 0.00359 0.00081
Cu5 -0.00007 -0.00016 -0.00083
Cu6 -0.00240 0.00313 0.00021
Cu7 0.00179 -0.00332 -0.00355
Cu8 0.00048 -0.00012 -0.00080
Cu9 -0.06815 0.05760 0.00236
Cu10 0.00148 0.00027 0.00640

O18 moved by -0.00531 0.01403 -0.00002
O1 0.00211 -0.00447 -0.00164
O2 -0.00064 -0.00078 0.00108
O3 0.00000 -0.00105 -0.00097
O4 -0.00034 0.00252 -0.00186
O5 -0.00242 0.00344 0.00260
O6 -0.00055 -0.00043 -0.00053
O7 0.00016 0.00148 0.00129
O8 -0.00035 0.00033 0.00166
O9 0.00033 0.00063 0.00013
O10 -0.00012 -0.00155 -0.00110
O11 -0.00202 0.00487 0.00240
O12 0.00047 -0.00254 0.00214
O13 -0.00017 0.00239 -0.00122
O14 0.00217 -0.00490 -0.00214
O15 0.00049 -0.00088 0.00237
O16 0.00040 0.00076 -0.00039
O17 -0.04483 -0.02142 0.01152
O18 0.18120 -0.18878 -0.09502
O19 -0.00476 0.00984 0.04082
O20 -0.00210 0.00192 0.00006
O21 -0.00292 0.00427 0.00276
O22 -0.00029 -0.00099 0.00201
O23 0.00337 0.00212 0.00585
O24 0.00004 0.00151 0.00143
O25 0.00760 0.01407 -0.00176
O26 -0.00033 0.00014 -0.00412
O27 -0.00554 0.03705 0.01438
O28 0.00371 -0.00279 0.00185
O29 0.00999 0.00925 -0.04250
O30 0.00212 0.00008 0.00094
O31 0.00061 -0.00321 0.00301
O32 0.00135 -0.00006 -0.00044
P1 0.00308 0.00099 0.00136
P2 -0.00360 -0.00068 -0.00167
P3 -0.00259 0.00105 -0.00178
P4 0.00341 0.00050 0.00001
P5 0.00132 -0.00319 0.00012
P6 -0.01056 -0.00213 -0.00465
P7 -0.00255 0.00031 -0.00249
P8 -0.06006 0.07437 0.07654
Ca1 -0.00426 0.00202 -0.00863
Ca2 -0.00026 0.00449 -0.00527
Cu1 0.00563 -0.00424 0.00238
Cu2 0.00011 -0.00037 -0.00048
Cu3 0.00245 -0.00356 -0.00198
Cu4 -0.00247 0.00356 0.00140
Cu5 -0.00001 -0.00004 -0.00040
Cu6 -0.00232 0.00311 0.00097
Cu7 0.00187 -0.00333 -0.00274
Cu8 0.00049 0.00006 -0.00029
Cu9 -0.06913 0.06966 -0.00133
Cu10 -0.00924 -0.00546 0.00435

O18 moved by 0.00531 -0.01403 0.00002
O1 0.00204 -0.00451 -0.00188
O2 -0.00055 -0.00079 0.00064
O3 -0.00003 -0.00110 -0.00121
O4 -0.00053 0.00247 -0.00199
O5 -0.00173 0.00551 0.00089
O6 -0.00017 -0.00086 0.00064
O7 0.00014 0.00145 0.00105
O8 0.00039 0.00183 0.00050
O9 0.00042 0.00063 -0.00033
O10 -0.00019 -0.00140 -0.00128
O11 -0.00210 0.00484 0.00216
O12 0.00040 -0.00239 0.00169
O13 -0.00022 0.00254 -0.00161
O14 0.00194 -0.00486 -0.00247
O15 -0.00007 -0.00401 0.00036
O16 0.00082 0.00080 -0.00138
O17 0.05047 0.01255 -0.01664
O18 -0.19189 0.19537 0.09566
O19 0.00490 -0.01267 -0.04251
O20 -0.00209 0.00330 0.00222
O21 -0.00298 0.00423 0.00251
O22 -0.00016 -0.00124 0.00165
O23 -0.00283 -0.00134 0.00272
O24 0.00000 0.00145 0.00117
O25 -0.00695 -0.01180 -0.00178
O26 -0.00027 -0.00091 -0.00447
O27 0.00124 -0.03758 -0.01650
O28 0.00044 -0.00237 -0.00416
O29 -0.01127 -0.00287 0.03699
O30 0.00222 -0.00028 0.00051
O31 0.00056 -0.00304 0.00257
O32 0.00145 0.00003 -0.00101
P1 0.00412 0.00049 0.00133
P2 -0.00360 -0.00082 -0.00093
P3 -0.00423 -0.00197 0.00115
P4 0.00340 0.00042 0.00073
P5 0.00062 -0.00180 0.00018
P6 0.00889 0.00713 0.00439
P7 -0.00256 0.00020 -0.00172
P8 0.06570 -0.07625 -0.07209
Ca1 0.00499 -0.01114 0.01631
Ca2 -0.00041 0.00454 -0.00267
Cu1 -0.00102 -0.00198 -0.00468
Cu2 -0.00013 0.00037 0.00105
Cu3 0.00247 -0.00356 -0.00152
Cu4 -0.00244 0.00356 0.00217
Cu5 0.00003 0.00004 -0.00013
Cu6 -0.00228 0.00310 0.00146
Cu7 0.00191 -0.00335 -0.00226
Cu8 0.00065 0.00018 0.00000
Cu9 0.07510 -0.07435 0.00198
Cu10 0.00541 0.01216 0.00055

O18 moved by -0.00041 -0.00109 0.01496
O1 0.00306 -0.00391 0.00157
O2 -0.00185 -0.00074 0.00717
O3 0.00035 -0.00041 0.00225
O4 0.00022 0.00027 0.00387
O5 -0.00175 0.00548 0.00537
O6 -0.00153 -0.00061 0.00686
O7 0.00051 0.00214 0.00450
O8 0.00111 0.00269 0.00314
O9 -0.00088 0.00070 0.00619
O10 0.00025 -0.00070 0.00218
O11 -0.00108 0.00546 0.00561
O12 0.00115 -0.00458 0.00755
O13 0.00054 0.00034 0.00422
O14 0.00300 -0.00426 0.00104
O15 -0.00053 -0.00530 0.00440
O16 -0.00049 0.00106 0.00469
O17 -0.02135 -0.00439 -0.01454
O18 0.20391 -0.02334 -0.56729
O19 -0.01446 0.02452 0.02874
O20 -0.00176 0.00285 0.00979
O21 -0.00179 0.00481 0.00619
O22 -0.00186 -0.00108 0.00931
O23 -0.00530 -0.00813 0.00201
O24 0.00042 0.00213 0.00469
O25 0.00222 0.00045 -0.03327
O26 0.00028 -0.00023 0.00220
O27 -0.00469 0.01011 -0.00963
O28 0.01012 0.00906 0.00088
O29 -0.01749 -0.02678 0.05226
O30 0.00376 0.00100 0.00465
O31 0.00138 -0.00518 0.00841
O32 0.00046 -0.00005 0.00540
P1 0.00412 0.00182 -0.00903
P2 -0.00346 0.00039 -0.01131
P3 -0.00220 -0.00168 -0.00887
P4 0.00353 0.00168 -0.00968
P5 0.00012 -0.00260 -0.01289
P6 -0.00949 -0.00157 0.02970
P7 -0.00309 0.00176 -0.01209
P8 -0.15837 0.02916 0.41329
Ca1 0.00877 -0.01553 0.03922
Ca2 -0.00039 0.00443 -0.01093
Cu1 -0.00244 -0.00282 -0.01218
Cu2 -0.00098 -0.00103 -0.00347
Cu3 0.00179 -0.00338 -0.00850
Cu4 -0.00309 0.00373 -0.00478
Cu5 -0.00058 -0.00109 -0.00402
Cu6 -0.00295 0.00324 -0.00550
Cu7 0.00120 -0.00320 -0.00956
Cu8 0.00029 -0.00129 -0.00449
Cu9 0.01653 -0.00180 0.04119
Cu10 -0.00523 0.00636 0.02349

O18 moved by 0.00041 0.00109 -0.01496
O1 0.00108 -0.00507 -0.00509
O2 0.00065 -0.00083 -0.00543
O3 -0.00038 -0.00173 -0.00442
O4 -0.00109 0.00470 -0.00769
O5 -0.00240 0.00348 -0.00186
O6 0.00080 -0.00067 -0.00670
O7 -0.00021 0.00079 -0.00214
O8 -0.00105 -0.00052 -0.00099
O9 0.00163 0.00056 -0.00635
O10 -0.00056 -0.00224 -0.00454
O11 -0.00303 0.00424 -0.00103
O12 -0.00028 -0.00036 -0.00369
O13 -0.00093 0.00457 -0.00702
O14 0.00112 -0.00549 -0.00562
O15 0.00093 0.00034 -0.00162
O16 0.00171 0.00050 -0.00643
O17 0.02678 -0.00426 0.00885
O18 -0.18252 0.01714 0.53754
O19 0.01402 -0.02656 -0.03056
O20 -0.00242 0.00233 -0.00750
O21 -0.00411 0.00369 -0.00091
O22 0.00140 -0.00114 -0.00561
O23 0.00608 0.00910 0.00660
O24 -0.00038 0.00083 -0.00208
O25 -0.00172 0.00175 0.02980
O26 -0.00087 -0.00050 -0.01079
O27 0.00044 -0.00985 0.00853
O28 -0.00606 -0.01442 -0.00320
O29 0.01564 0.03176 -0.05595
O30 0.00058 -0.00118 -0.00317
O31 -0.00020 -0.00107 -0.00280
O32 0.00233 0.00002 -0.00681
P1 0.00309 -0.00033 0.01167
P2 -0.00375 -0.00188 0.00866
P3 -0.00462 0.00074 0.00821
P4 0.00328 -0.00075 0.01037
P5 0.00183 -0.00239 0.01315
P6 0.00742 0.00641 -0.03053
P7 -0.00202 -0.00125 0.00782
P8 0.14241 -0.02480 -0.37647
Ca1 -0.00904 0.00776 -0.03459
Ca2 -0.00027 0.00460 0.00289
Cu1 0.00697 -0.00342 0.00973
Cu2 0.00095 0.00104 0.00402
Cu3 0.00313 -0.00374 0.00496
Cu4 -0.00183 0.00339 0.00832
Cu5 0.00060 0.00110 0.00347
Cu6 -0.00166 0.00297 0.00790
Cu7 0.00258 -0.00348 0.00453
Cu8 0.00085 0.00152 0.00417
Cu9 -0.01831 0.00208 -0.04141
Cu10 0.00144 0.00051 -0.01818

O19 moved by 0.01500 0.00004 0.00003
O1 0.00214 -0.00445 -0.00153
O2 -0.00068 -0.00078 0.00129
O3 0.00001 -0.00103 -0.00086
O4 -0.00034 0.00240 -0.00161
O5 -0.00118 0.00391 -0.00049
O6 -0.00018 -0.00043 0.00051
O7 0.00017 0.00150 0.00139
O8 0.00134 0.00074 0.00155
O9 0.00029 0.00063 0.00034
O10 -0.00023 -0.00146 -0.00099
O11 -0.00199 0.00489 0.00251
O12 0.00050 -0.00262 0.00233
O13 -0.00014 0.00232 -0.00103
O14 0.00212 -0.00481 -0.00211
O15 0.01778 -0.00355 0.01219
O16 0.00027 0.00023 0.00034
O17 0.06894 0.03412 0.03177
O18 -0.00832 -0.00744 -0.01397
O19 -0.23376 -0.18929 -0.07599
O20 -0.00202 0.00262 0.00156
O21 -0.00287 0.00429 0.00288
O22 -0.00035 -0.00108 0.00233
O23 0.00181 -0.00035 0.00454
O24 0.00005 0.00152 0.00153
O25 0.00350 0.00799 -0.01998
O26 -0.00028 -0.00026 -0.00384
O27 0.00104 0.00017 0.00119
O28 0.00256 -0.00180 -0.00320
O29 -0.00408 0.00712 -0.00406
O30 0.00227 -0.00001 0.00102
O31 0.00064 -0.00327 0.00318
O32 0.00133 -0.00002 -0.00030
P1 0.00357 0.00079 0.00078
P2 -0.00360 -0.00063 -0.00199
P3 -0.00801 0.00315 0.00050
P4 0.00341 0.00054 -0.00032
P5 0.00097 -0.00262 -0.00070
P6 -0.00894 0.00576 0.00291
P7 -0.00259 0.00036 -0.00279
P8 0.11352 0.10680 0.06709
Ca1 0.00091 -0.00518 0.00294
Ca2 -0.00036 0.00466 -0.00459
Cu1 0.00293 -0.00381 0.00148
Cu2 0.00051 0.00018 -0.00010
Cu3 0.00242 -0.00356 -0.00220
Cu4 -0.00260 0.00357 0.00121
Cu5 -0.00003 -0.00007 -0.00052
Cu6 -0.00235 0.00312 0.00075
Cu7 0.00185 -0.00333 -0.00298
Cu8 0.00054 0.00001 -0.00045
Cu9 -0.00408 -0.00728 -0.00417
Cu10 0.05159 0.04570 0.00069

O19 moved by -0.01500 -0.00004 -0.00003
O1 0.00201 -0.00453 -0.00197
O2 -0.00052 -0.00079 0.00047
O3 -0.00004 -0.00111 -0.00130
O4 -0.00053 0.00257 -0.00221
O5 -0.00290 0.00503 0.00395
O6 -0.00055 -0.00084 -0.00037
O7 0.00013 0.00143 0.00097
O8 -0.00129 0.00138 0.00064
O9 0.00046 0.00063 -0.00049
O10 -0.00008 -0.00149 -0.00137
O11 -0.00213 0.00482 0.00208
O12 0.00038 -0.00233 0.00154
O13 -0.00024 0.00259 -0.00176
O14 0.00200 -0.00495 -0.00247
O15 -0.01724 -0.00132 -0.00880
O16 0.00094 0.00130 -0.00203
O17 -0.06410 -0.04385 -0.03819
O18 0.00540 0.00789 0.01582
O19 0.22511 0.18479 0.07588
O20 -0.00216 0.00260 0.00078
O21 -0.00302 0.00422 0.00241
O22 -0.00012 -0.00114 0.00138
O23 -0.00123 0.00109 0.00402
O24 -0.00001 0.00144 0.00109
O25 -0.00306 -0.00564 0.01593
O26 -0.00031 -0.00050 -0.00471
O27 -0.00542 0.00002 -0.00268
O28 0.00168 -0.00335 0.00085
O29 0.00313 0.00000 -0.00156
O30 0.00208 -0.00018 0.00046
O31 0.00054 -0.00299 0.00244
O32 0.00146 -0.00001 -0.00111
P1 0.00362 0.00071 0.00185
P2 -0.00361 -0.00085 -0.00067
P3 0.00110 -0.00391 -0.00126
P4 0.00340 0.00038 0.00099
P5 0.00096 -0.00237 0.00091
P6 0.00690 -0.00079 -0.00311
P7 -0.00252 0.00016 -0.00148
P8 -0.10609 -0.10931 -0.06384
Ca1 -0.00025 -0.00381 0.00496
Ca2 -0.00030 0.00437 -0.00341
Cu1 0.00169 -0.00248 -0.00374
Cu2 -0.00052 -0.00018 0.00064
Cu3 0.00250 -0.00356 -0.00135
Cu4 -0.00233 0.00355 0.00231
Cu5 0.00005 0.00007 -0.00003
Cu6 -0.00226 0.00310 0.00163
Cu7 0.00193 -0.00335 -0.00206
Cu8 0.00060 0.00021 0.00012
Cu9 0.00314 0.00704 0.00451
Cu10 -0.04837 -0.03581 0.00338

O19 moved by -0.00531 0.01403 -0.00002
O1 0.00215 -0.00445 -0.00151
O2 -0.00069 -0.00078 0.00134
O3 0.00001 -0.00102 -0.00083
O4 -0.00032 0.00244 -0.00165
O5 -0.00133 0.00285 0.00125
O6 -0.00040 -0.00043 -0.00020
O7 0.00017 0.00150 0.00143
O8 -0.00068 0.00202 0.00049
O9 0.00028 0.00063 0.00039
O10 -0.00015 -0.00150 -0.00098
O11 -0.00198 0.00489 0.00254
O12 0.00051 -0.00263 0.00239
O13 -0.00014 0.00230 -0.00098
O14 0.00219 -0.00484 -0.00203
O15 -0.00338 -0.00394 0.00406
O16 0.00072 0.00033 0.00027
O17 0.00332 -0.00985 -0.00237
O18 0.00342 0.01499 0.03061
O19 -0.08614 -0.39509 -0.20247
O20 -0.00204 0.00262 0.00183
O21 -0.00286 0.00429 0.00291
O22 -0.00035 -0.00111 0.00240
O23 -0.00014 -0.00081 0.00371
O24 0.00005 0.00153 0.00156
O25 0.00624 0.00285 -0.01009
O26 -0.00024 -0.00039 -0.00381
O27 -0.00284 0.00137 -0.00365
O28 0.00272 -0.00075 -0.00153
O29 0.01628 0.08718 -0.00220
O30 0.00229 -0.00002 0.00103
O31 0.00065 -0.00328 0.00323
O32 0.00133 -0.00002 -0.00025
P1 0.00321 0.00101 0.00091
P2 -0.00360 -0.00062 -0.00208
P3 -0.00361 0.00443 -0.00188
P4 0.00341 0.00055 -0.00040
P5 0.00090 -0.00248 -0.00086
P6 -0.00160 0.00133 0.00338
P7 -0.00259 0.00037 -0.00287
P8 0.07309 0.32348 0.17442
Ca1 -0.00051 -0.00242 0.00072
Ca2 -0.00033 0.00450 -0.00450
Cu1 0.00526 -0.00917 0.00386
Cu2 0.00033 -0.00002 -0.00100
Cu3 0.00242 -0.00356 -0.00225
Cu4 -0.00253 0.00356 0.00113
Cu5 -0.00003 -0.00008 -0.00056
Cu6 -0.00235 0.00312 0.00069
Cu7 0.00184 -0.00333 -0.00304
Cu8 0.00055 0.00001 -0.00048
Cu9 0.00401 -0.01076 0.00397
Cu10 -0.01648 -0.01085 0.00399

O19 moved by 0.00531 -0.01403 0.00002
O1 0.00200 -0.00453 -0.00200
O2 -0.00051 -0.00079 0.00041
O3 -0.00004 -0.00112 -0.00133
O4 -0.00055 0.00253 -0.00217
O5 -0.00279 0.00614 0.00220
O6 -0.00034 -0.00085 0.00035
O7 0.00013 0.00142 0.00094
O8 0.00075 0.00019 0.00172
O9 0.00047 0.00063 -0.00055
O10 -0.00016 -0.00145 -0.00138
O11 -0.00214 0.00482 0.00205
O12 0.00037 -0.00231 0.00147
O13 -0.00025 0.00261 -0.00181
O14 0.00192 -0.00491 -0.00255
O15 0.00370 -0.00107 -0.00129
O16 0.00050 0.00123 -0.00200
O17 0.00288 0.00182 -0.00277
O18 -0.00642 -0.01486 -0.02975
O19 0.09835 0.41199 0.21462
O20 -0.00214 0.00260 0.00050
O21 -0.00303 0.00421 0.00238
O22 -0.00011 -0.00111 0.00130
O23 0.00073 0.00157 0.00487
O24 -0.00001 0.00143 0.00106
O25 -0.00575 -0.00071 0.00645
O26 -0.00035 -0.00037 -0.00475
O27 -0.00152 -0.00115 0.00213
O28 0.00148 -0.00444 -0.00078
O29 -0.01807 -0.08267 -0.00342
O30 0.00206 -0.00017 0.00045
O31 0.00053 -0.00298 0.00239
O32 0.00146 -0.00001 -0.00117
P1 0.00400 0.00048 0.00172
P2 -0.00361 -0.00087 -0.00058
P3 -0.00327 -0.00540 0.00121
P4 0.00340 0.00037 0.00108
P5 0.00103 -0.00252 0.00108
P6 -0.00031 0.00367 -0.00364
P7 -0.00252 0.00014 -0.00139
P8 -0.07903 -0.34232 -0.18455
Ca1 0.00119 -0.00660 0.00725
Ca2 -0.00034 0.00452 -0.00349
Cu1 -0.00066 0.00292 -0.00637
Cu2 -0.00035 0.00003 0.00155
Cu3 0.00250 -0.00356 -0.00129
Cu4 -0.00239 0.00357 0.00240
Cu5 0.00005 0.00008 0.00000
Cu6 -0.00225 0.00310 0.00169
Cu7 0.00194 -0.00335 -0.00200
Cu8 0.00059 0.00022 0.00016
Cu9 -0.00523 0.01040 -0.00356
Cu10 0.01214 0.01737 0.00117

O19 moved by -0.00041 -0.00109 0.01496
O1 0.00260 -0.00418 0.00001
O2 -0.00127 -0.00076 0.00421
O3 0.00018 -0.00072 0.00069
O4 0.00000 0.00148 0.00090
O5 -0.00655 0.00078 0.01167
O6 -0.00103 -0.00025 0.00199
O7 0.00034 0.00181 0.00296
O8 0.00049 0.00055 -0.00006
O9 -0.00029 0.00067 0.00326
O10 0.00024 -0.00124 0.00059
O11 -0.00154 0.00517 0.00406
O12 0.00082 -0.00357 0.00493
O13 0.00020 0.00133 0.00158
O14 0.00273 -0.00473 -0.00042
O15 0.00328 0.00280 0.00325
O16 -0.00062 0.00119 0.00122
O17 0.01594 0.00880 -0.01196
O18 -0.00517 0.04160 0.03128
O19 -0.05334 -0.20652 -0.24327
O20 -0.00193 0.00209 0.00483
O21 -0.00234 0.00455 0.00452
O22 -0.00110 -0.00103 0.00574
O23 0.00076 0.00021 0.00603
O24 0.00023 0.00183 0.00311
O25 -0.00710 -0.00228 -0.00170
O26 -0.00003 0.00022 -0.00122
O27 -0.00143 0.00237 0.00167
O28 0.00405 -0.00167 0.00160
O29 -0.00263 -0.00924 -0.02668
O30 0.00287 0.00057 0.00292
O31 0.00100 -0.00423 0.00580
O32 0.00089 -0.00006 0.00260
P1 0.00282 0.00188 -0.00360
P2 -0.00353 -0.00013 -0.00665
P3 0.00337 0.00094 -0.00282
P4 0.00347 0.00111 -0.00498
P5 0.00087 -0.00282 -0.00630
P6 -0.00720 -0.00018 -0.00133
P7 -0.00281 0.00106 -0.00744
P8 0.06463 0.17114 0.20547
Ca1 -0.00059 -0.00313 -0.00376
Ca2 -0.00035 0.00451 -0.00873
Cu1 0.00282 -0.00263 0.00131
Cu2 -0.00100 -0.00195 -0.00326
Cu3 0.00213 -0.00347 -0.00534
Cu4 -0.00268 0.00362 -0.00191
Cu5 -0.00030 -0.00058 -0.00227
Cu6 -0.00265 0.00318 -0.00237
Cu7 0.00153 -0.00327 -0.00625
Cu8 0.00035 -0.00066 -0.00245
Cu9 0.00615 -0.00262 0.00421
Cu10 -0.01725 -0.00360 0.03232

O19 moved by 0.00041 0.00109 -0.01496
O1 0.00155 -0.00480 -0.00353
O2 0.00007 -0.00081 -0.00247
O3 -0.00021 -0.00142 -0.00286
O4 -0.00087 0.00350 -0.00473
O5 0.00227 0.00808 -0.00787
O6 0.00029 -0.00103 -0.00187
O7 -0.00003 0.00111 -0.00060
O8 -0.00043 0.00161 0.00224
O9 0.00104 0.00059 -0.00343
O10 -0.00055 -0.00171 -0.00295
O11 -0.00258 0.00453 0.00052
O12 0.00006 -0.00137 -0.00108
O13 -0.00058 0.00358 -0.00439
O14 0.00138 -0.00503 -0.00417
O15 -0.00284 -0.00762 -0.00050
O16 0.00182 0.00039 -0.00298
O17 -0.01029 -0.01735 0.00688
O18 0.00271 -0.04290 -0.03101
O19 0.05646 0.21237 0.24145
O20 -0.00225 0.00313 -0.00252
O21 -0.00356 0.00396 0.00076
O22 0.00064 -0.00119 -0.00205
O23 -0.00018 0.00056 0.00255
O24 -0.00019 0.00113 -0.00050
O25 0.00778 0.00463 -0.00207
O26 -0.00056 -0.00098 -0.00735
O27 -0.00293 -0.00221 -0.00320
O28 0.00013 -0.00353 -0.00393
O29 0.00160 0.01603 0.02111
O30 0.00148 -0.00076 -0.00145
O31 0.00017 -0.00203 -0.00019
O32 0.00190 0.00004 -0.00402
P1 0.00438 -0.00038 0.00625
P2 -0.00368 -0.00136 0.00401
P3 -0.01014 -0.00195 0.00222
P4 0.00334 -0.00018 0.00567
P5 0.00106 -0.00217 0.00655
P6 0.00535 0.00521 0.00107
P7 -0.00230 -0.00055 0.00319
P8 -0.06258 -0.17946 -0.20154
Ca1 0.00128 -0.00591 0.01177
Ca2 -0.00032 0.00451 0.00074
Cu1 0.00181 -0.00359 -0.00363
Cu2 0.00097 0.00194 0.00381
Cu3 0.00279 -0.00365 0.00181
Cu4 -0.00223 0.00350 0.00545
Cu5 0.00032 0.00059 0.00172
Cu6 -0.00196 0.00304 0.00477
Cu7 0.00225 -0.00342 0.00122
Cu8 0.00079 0.00089 0.00213
Cu9 -0.00741 0.00236 -0.00399
Cu10 0.01301 0.01003 -0.02704

O20 moved by 0.01500 0.00004 0.00003
O1 0.00203 -0.00440 -0.00157
O2 -0.00064 -0.00071 0.00104
O3 0.00005 -0.00095 -0.00089
O4 -0.00041 0.00241 -0.00170
O5 -0.00204 0.00450 0.00189
O6 -0.00042 -0.00064 0.00031
O7 0.00017 0.00150 0.00131
O8 0.00004 0.00111 0.00122
O9 0.00031 0.00062 0.00019
O10 -0.00014 -0.00145 -0.00105
O11 -0.00202 0.00488 0.00243
O12 0.00046 -0.00256 0.00216
O13 -0.00031 0.00263 -0.00166
O14 0.00210 -0.00485 -0.00217
O15 0.00022 -0.00253 0.00158
O16 0.00056 0.00079 -0.00063
O17 0.00300 -0.00424 -0.00245
O18 -0.00144 -0.00001 0.00105
O19 0.00005 -0.00140 -0.00112
O20 -0.16263 0.12254 -0.10561
O21 -0.00428 0.00381 0.00221
O22 -0.00911 0.00832 -0.02201
O23 0.00206 0.00287 0.00522
O24 0.00044 0.00231 0.00335
O25 0.00017 0.00169 -0.00262
O26 -0.01801 -0.00967 -0.00275
O27 -0.00268 0.00130 -0.00025
O28 0.00014 0.00145 -0.00798
O29 -0.00059 0.00297 -0.00254
O30 0.03943 -0.02773 0.02796
O31 0.00023 -0.00448 0.00404
O32 0.00269 0.00222 0.00760
P1 0.00361 0.00078 0.00094
P2 -0.00358 -0.00071 -0.00174
P3 -0.00340 -0.00044 -0.00073
P4 0.00354 0.00002 -0.00003
P5 0.13834 -0.12236 0.09610
P6 0.00141 -0.00011 0.00029
P7 0.00155 0.00136 -0.00812
P8 0.00255 -0.00015 0.00154
Ca1 0.00648 -0.00649 0.00093
Ca2 0.01262 0.03131 0.00010
Cu1 0.00228 -0.00310 -0.00147
Cu2 -0.00004 -0.00004 0.00013
Cu3 0.00244 -0.00355 -0.00201
Cu4 -0.00249 0.00357 0.00151
Cu5 -0.00005 -0.00004 -0.00043
Cu6 -0.00237 0.00324 0.00068
Cu7 0.00115 -0.00406 -0.00057
Cu8 -0.01057 -0.00480 0.00409
Cu9 -0.00099 -0.00011 -0.00014
Cu10 -0.00187 0.00333 0.00237

O20 moved by -0.01500 -0.00004 -0.00003
O1 0.00211 -0.00458 -0.00194
O2 -0.00056 -0.00087 0.00071
O3 -0.00008 -0.00119 -0.00128
O4 -0.00046 0.00257 -0.00212
O5 -0.00211 0.00445 0.00163
O6 -0.00032 -0.00064 -0.00017
O7 0.00013 0.00143 0.00105
O8 0.00001 0.00105 0.00096
O9 0.00044 0.00064 -0.00035
O10 -0.00017 -0.00150 -0.00131
O11 -0.00210 0.00483 0.00216
O12 0.00041 -0.00238 0.00170
O13 -0.00007 0.00227 -0.00114
O14 0.00202 -0.00490 -0.00242
O15 0.00019 -0.00239 0.00119
O16 0.00066 0.00077 -0.00111
O17 0.00290 -0.00429 -0.00283
O18 -0.00136 0.00004 0.00036
O19 -0.00009 -0.00156 -0.00148
O20 0.15746 -0.12000 0.11105
O21 -0.00163 0.00468 0.00304
O22 0.00856 -0.01077 0.02614
O23 -0.00145 -0.00205 0.00343
O24 -0.00043 0.00063 -0.00075
O25 0.00029 0.00052 -0.00102
O26 0.01769 0.00836 -0.00566
O27 -0.00165 -0.00111 -0.00124
O28 0.00409 -0.00663 0.00569
O29 -0.00061 0.00326 -0.00306
O30 -0.03588 0.02853 -0.02753
O31 0.00096 -0.00176 0.00157
O32 0.00013 -0.00229 -0.00909
P1 0.00359 0.00070 0.00170
P2 -0.00362 -0.00078 -0.00092
P3 -0.00342 -0.00048 0.00004
P4 0.00328 0.00092 0.00071
P5 -0.13515 0.12078 -0.09852
P6 -0.00334 0.00506 -0.00054
P7 -0.00664 -0.00087 0.00390
P8 0.00255 -0.00036 0.00272
Ca1 -0.00571 -0.00266 0.00688
Ca2 -0.01318 -0.02311 -0.00805
Cu1 0.00233 -0.00312 -0.00093
Cu2 0.00001 0.00004 0.00042
Cu3 0.00248 -0.00357 -0.00152
Cu4 -0.00244 0.00355 0.00202
Cu5 0.00007 0.00005 -0.00012
Cu6 -0.00223 0.00298 0.00171
Cu7 0.00260 -0.00261 -0.00456
Cu8 0.01179 0.00505 -0.00419
Cu9 -0.00014 -0.00012 0.00045
Cu10 -0.00191 0.00336 0.00265

O20 moved by -0.00531 0.01403 -0.00002
O1 0.00185 -0.00454 -0.00240
O2 -0.00035 -0.00074 -0.00040
O3 -0.00009 -0.00115 -0.00163
O4 -0.00058 0.00290 -0.00303
O5 -0.00228 0.00438 0.00110
O6 -0.00012 -0.00065 -0.00116
O7 0.00009 0.00134 0.00053
O8 -0.00005 0.00096 0.00044
O9 0.00061 0.00061 -0.00129
O10 -0.00022 -0.00160 -0.00183
O11 -0.00225 0.00474 0.00164
O12 0.00029 -0.00206 0.00082
O13 -0.00047 0.00315 -0.00259
O14 0.00187 -0.00499 -0.00295
O15 0.00003 -0.00202 0.00021
O16 0.00086 0.00078 -0.00212
O17 0.00266 -0.00435 -0.00328
O18 -0.00108 -0.00055 0.00078
O19 -0.00004 -0.00150 -0.00186
O20 0.17706 -0.54007 0.27753
O21 -0.00297 0.00524 0.00406
O22 0.00205 -0.00274 -0.01751
O23 -0.00058 0.00165 0.00460
O24 0.00057 0.00329 0.00162
O25 0.00040 0.00214 -0.00480
O26 -0.01432 0.09970 -0.01363
O27 -0.00315 0.00093 -0.00093
O28 0.00655 0.00268 -0.01220
O29 -0.00081 0.00335 -0.00367
O30 -0.02643 0.01067 -0.01542
O31 -0.00015 -0.00426 0.00277
O32 0.00645 0.00111 0.00762
P1 0.00358 0.00051 0.00329
P2 -0.00362 -0.00098 0.00063
P3 -0.00342 -0.00077 0.00164
P4 0.00340 -0.00016 0.00224
P5 -0.16566 0.37571 -0.22991
P6 0.00170 -0.00377 0.00365
P7 -0.00067 -0.00130 -0.00670
P8 0.00302 -0.00067 0.00351
Ca1 -0.00309 0.01138 0.01478
Ca2 0.01503 0.03371 -0.01371
Cu1 0.00242 -0.00312 0.00009
Cu2 0.00010 0.00022 0.00101
Cu3 0.00260 -0.00359 -0.00044
Cu4 -0.00233 0.00353 0.00309
Cu5 0.00011 0.00022 0.00046
Cu6 -0.00221 0.00312 0.00234
Cu7 0.00268 -0.00509 0.00249
Cu8 0.00378 0.00906 -0.00498
Cu9 -0.00104 0.00025 0.00143
Cu10 -0.00171 0.00333 0.00410

O20 moved by 0.00531 -0.01403 0.00002
O1 0.00230 -0.00444 -0.00111
O2 -0.00085 -0.00083 0.00214
O3 0.00005 -0.00100 -0.00054
O4 -0.00029 0.00207 -0.00080
O5 -0.00187 0.00458 0.00240
O6 -0.00061 -0.00062 0.00129
O7 0.00022 0.00158 0.00183
O8 0.00009 0.00119 0.00173
O9 0.00014 0.00065 0.00112
O10 -0.00009 -0.00134 -0.00053
O11 -0.00187 0.00497 0.00293
O12 0.00058 -0.00288 0.00303
O13 0.00009 0.00176 -0.00021
O14 0.00225 -0.00476 -0.00164
O15 0.00038 -0.00289 0.00256
O16 0.00036 0.00078 0.00037
O17 0.00324 -0.00418 -0.00201
O18 -0.00171 0.00059 0.00062
O19 0.00000 -0.00146 -0.00075
O20 -0.16556 0.51702 -0.24954
O21 -0.00295 0.00323 0.00113
O22 -0.00248 0.00013 0.02156
O23 0.00114 -0.00094 0.00400
O24 -0.00057 -0.00036 0.00098
O25 0.00007 0.00006 0.00115
O26 0.01355 -0.09747 0.00484
O27 -0.00120 -0.00078 -0.00055
O28 -0.00244 -0.00775 0.00999
O29 -0.00039 0.00289 -0.00194
O30 0.03031 -0.01101 0.01647
O31 0.00133 -0.00197 0.00282
O32 -0.00364 -0.00107 -0.00909
P1 0.00363 0.00098 -0.00063
P2 -0.00358 -0.00051 -0.00326
P3 -0.00339 -0.00015 -0.00231
P4 0.00341 0.00110 -0.00155
P5 0.15396 -0.35271 0.20443
P6 -0.00364 0.00883 -0.00397
P7 -0.00438 0.00182 0.00253
P8 0.00208 0.00016 0.00077
Ca1 0.00385 -0.02042 -0.00643
Ca2 -0.01713 -0.02688 0.00571
Cu1 0.00219 -0.00310 -0.00247
Cu2 -0.00012 -0.00022 -0.00046
Cu3 0.00233 -0.00353 -0.00309
Cu4 -0.00259 0.00359 0.00045
Cu5 -0.00008 -0.00022 -0.00101
Cu6 -0.00240 0.00309 0.00007
Cu7 0.00108 -0.00159 -0.00759
Cu8 -0.00262 -0.00894 0.00475
Cu9 -0.00009 -0.00048 -0.00112
Cu10 -0.00206 0.00336 0.00094

O20 moved by -0.00041 -0.00109 0.01496
O1 0.00322 -0.00403 0.00179
O2 -0.00195 -0.00087 0.00772
O3 0.00034 -0.00052 0.00225
O4 0.00035 0.00020 0.00419
O5 -0.00101 0.00510 0.00534
O6 -0.00171 -0.00057 0.00683
O7 0.00052 0.00216 0.00474
O8 0.00042 0.00180 0.00467
O9 -0.00094 0.00073 0.00663
O10 0.00023 -0.00076 0.00239
O11 -0.00101 0.00549 0.00585
O12 0.00123 -0.00474 0.00800
O13 0.00094 -0.00010 0.00519
O14 0.00311 -0.00423 0.00128
O15 0.00099 -0.00473 0.00743
O16 -0.00074 0.00083 0.00591
O17 0.00392 -0.00366 0.00101
O18 -0.00184 -0.00126 0.00926
O19 0.00035 -0.00062 0.00249
O20 -0.11065 0.26666 -0.34982
O21 -0.00186 0.00421 0.00345
O22 0.00138 -0.04267 0.06046
O23 0.00225 0.00235 0.00273
O24 -0.00204 0.00015 0.00382
O25 -0.00082 0.00013 0.00561
O26 0.00007 -0.00117 -0.03716
O27 -0.00297 0.00363 0.00239
O28 -0.00506 -0.01775 0.01129
O29 0.00012 0.00071 0.00352
O30 0.01500 -0.02086 -0.01339
O31 0.00189 -0.00298 0.00658
O32 0.00568 0.00476 0.00076
P1 0.00375 0.00202 -0.00944
P2 -0.00347 0.00054 -0.01205
P3 -0.00327 0.00083 -0.01113
P4 0.00345 0.00277 -0.01042
P5 0.09818 -0.20520 0.26043
P6 -0.00137 0.00636 -0.00700
P7 -0.00247 0.00210 -0.00572
P8 0.00295 0.00120 -0.00948
Ca1 -0.00254 0.00351 0.03930
Ca2 -0.00260 0.00495 0.03040
Cu1 0.00157 -0.00297 -0.00843
Cu2 -0.00065 -0.00118 -0.00376
Cu3 0.00174 -0.00338 -0.00901
Cu4 -0.00318 0.00374 -0.00546
Cu5 -0.00057 -0.00119 -0.00431
Cu6 -0.00297 0.00304 -0.00558
Cu7 -0.00091 -0.00298 -0.01662
Cu8 0.00711 -0.00380 0.00393
Cu9 -0.00152 -0.00126 -0.00398
Cu10 -0.00266 0.00345 -0.00485

O20 moved by 0.00041 0.00109 -0.01496
O1 0.00092 -0.00495 -0.00529
O2 0.00075 -0.00070 -0.00596
O3 -0.00037 -0.00161 -0.00440
O4 -0.00122 0.00476 -0.00800
O5 -0.00314 0.00385 -0.00182
O6 0.00098 -0.00071 -0.00668
O7 -0.00022 0.00077 -0.00237
O8 -0.00037 0.00037 -0.00248
O9 0.00168 0.00053 -0.00677
O10 -0.00054 -0.00219 -0.00474
O11 -0.00311 0.00421 -0.00126
O12 -0.00035 -0.00021 -0.00413
O13 -0.00134 0.00502 -0.00801
O14 0.00101 -0.00552 -0.00586
O15 -0.00058 -0.00019 -0.00465
O16 0.00195 0.00073 -0.00762
O17 0.00197 -0.00486 -0.00629
O18 -0.00094 0.00125 -0.00778
O19 -0.00039 -0.00233 -0.00507
O20 0.11440 -0.28015 0.35816
O21 -0.00403 0.00431 0.00191
O22 -0.00156 0.04206 -0.05919
O23 -0.00164 -0.00157 0.00574
O24 0.00214 0.00285 -0.00116
O25 0.00130 0.00206 -0.00927
O26 -0.00055 -0.00028 0.02879
O27 -0.00145 -0.00336 -0.00389
O28 0.00902 0.01226 -0.01336
O29 -0.00132 0.00551 -0.00910
O30 -0.01076 0.02077 0.01532
O31 -0.00072 -0.00333 -0.00090
O32 -0.00301 -0.00488 -0.00211
P1 0.00345 -0.00052 0.01205
P2 -0.00373 -0.00203 0.00937
P3 -0.00355 -0.00176 0.01041
P4 0.00336 -0.00187 0.01107
P5 -0.10406 0.21653 -0.26765
P6 -0.00052 -0.00137 0.00688
P7 -0.00266 -0.00158 0.00123
P8 0.00217 -0.00170 0.01369
Ca1 0.00297 -0.01124 -0.02828
Ca2 0.00211 0.00445 -0.03828
Cu1 0.00302 -0.00325 0.00602
Cu2 0.00062 0.00117 0.00430
Cu3 0.00318 -0.00374 0.00546
Cu4 -0.00175 0.00338 0.00897
Cu5 0.00059 0.00119 0.00374
Cu6 -0.00164 0.00318 0.00794
Cu7 0.00474 -0.00370 0.01167
Cu8 -0.00602 0.00404 -0.00452
Cu9 0.00036 0.00103 0.00431
Cu10 -0.00112 0.00324 0.00987

O22 moved by 0.01500 0.00004 0.00003
O1 0.00155 -0.00411 -0.00287
O2 -0.00022 -0.00092 -0.00064
O3 0.00009 -0.00109 -0.00186
O4 -0.00063 0.00303 -0.00337
O5 -0.00233 0.00433 0.00090
O6 -0.00004 -0.00066 -0.00155
O7 0.00004 0.00129 0.00032
O8 -0.00007 0.00091 0.00023
O9 0.00066 0.00052 -0.00164
O10 -0.00024 -0.00164 -0.00203
O11 -0.00232 0.00471 0.00142
O12 0.00024 -0.00193 0.00050
O13 -0.00324 0.00337 -0.00343
O14 0.00181 -0.00503 -0.00315
O15 0.00002 -0.00192 -0.00006
O16 0.00093 0.00077 -0.00249
O17 0.00265 -0.00441 -0.00356
O18 -0.00114 0.00003 -0.00090
O19 -0.00013 -0.00165 -0.00218
O20 -0.01085 0.00163 0.00223
O21 -0.00389 -0.01083 0.00136
O22 -0.29050 0.05954 0.17023
O23 0.00020 -0.00014 0.00272
O24 0.00325 0.00914 -0.00562
O25 0.00068 0.00097 -0.00362
O26 -0.00356 -0.00025 -0.01302
O27 -0.00238 -0.00031 -0.00194
O28 0.00204 -0.00244 -0.00220
O29 -0.00080 0.00366 -0.00426
O30 0.08560 0.00494 -0.02010
O31 0.00301 0.00241 0.01077
O32 0.00756 0.01005 0.00207
P1 0.00356 0.00044 0.00390
P2 -0.00356 -0.00111 0.00122
P3 -0.00344 -0.00077 0.00224
P4 0.00276 -0.00060 0.00328
P5 0.14585 -0.01685 -0.14488
P6 -0.00123 0.00310 0.00279
P7 -0.00319 -0.00789 -0.00445
P8 0.00267 -0.00065 0.00472
Ca1 0.00020 -0.00511 0.00640
Ca2 -0.00250 0.00634 -0.01005
Cu1 0.00247 -0.00315 0.00053
Cu2 0.00014 0.00028 0.00124
Cu3 0.00263 -0.00360 -0.00002
Cu4 -0.00229 0.00352 0.00350
Cu5 0.00020 0.00036 0.00084
Cu6 -0.00230 0.00389 0.00191
Cu7 0.02345 -0.00998 0.01725
Cu8 0.04875 -0.04583 -0.00823
Cu9 -0.00041 0.00029 0.00127
Cu10 -0.00172 0.00330 0.00432

O22 moved by -0.01500 -0.00004 -0.00003
O1 0.00259 -0.00487 -0.00065
O2 -0.00098 -0.00066 0.00238
O3 -0.00012 -0.00105 -0.00032
O4 -0.00025 0.00195 -0.00045
O5 -0.00182 0.00463 0.00261
O6 -0.00069 -0.00062 0.00168
O7 0.00026 0.00163 0.00204
O8 0.00012 0.00125 0.00195
O9 0.00009 0.00074 0.00147
O10 -0.00006 -0.00130 -0.00033
O11 -0.00180 0.00500 0.00316
O12 0.00063 -0.00301 0.00335
O13 0.00283 0.00155 0.00057
O14 0.00231 -0.00472 -0.00144
O15 0.00039 -0.00300 0.00282
O16 0.00029 0.00079 0.00075
O17 0.00324 -0.00412 -0.00173
O18 -0.00165 -0.00002 0.00233
O19 0.00009 -0.00131 -0.00042
O20 0.00686 0.00358 -0.00012
O21 -0.00212 0.01943 0.00388
O22 0.28869 -0.05769 -0.17768
O23 0.00039 0.00092 0.00588
O24 -0.00326 -0.00609 0.00803
O25 -0.00021 0.00124 -0.00003
O26 0.00328 -0.00051 0.00433
O27 -0.00197 0.00050 0.00044
O28 0.00216 -0.00274 -0.00011
O29 -0.00040 0.00258 -0.00135
O30 -0.08266 -0.00517 0.02319
O31 -0.00179 -0.00865 -0.00527
O32 -0.00469 -0.01023 -0.00355
P1 0.00364 0.00105 -0.00125
P2 -0.00364 -0.00038 -0.00386
P3 -0.00338 -0.00016 -0.00292
P4 0.00405 0.00154 -0.00259
P5 -0.14637 0.01209 0.15503
P6 -0.00071 0.00189 -0.00303
P7 -0.00194 0.00835 0.00030
P8 0.00244 0.00014 -0.00045
Ca1 0.00048 -0.00391 0.00160
Ca2 0.00182 0.00260 0.00194
Cu1 0.00213 -0.00307 -0.00292
Cu2 -0.00016 -0.00028 -0.00069
Cu3 0.00229 -0.00352 -0.00351
Cu4 -0.00263 0.00360 0.00004
Cu5 -0.00018 -0.00035 -0.00139
Cu6 -0.00230 0.00232 0.00050
Cu7 -0.01888 0.00305 -0.02203
Cu8 -0.04358 0.04208 0.00804
Cu9 -0.00073 -0.00051 -0.00095
Cu10 -0.00206 0.00339 0.00072

O22 moved by -0.00531 0.01403 -0.00002
O1 0.00234 -0.00446 -0.00125
O2 -0.00079 -0.00057 0.00151
O3 0.00011 -0.00077 -0.00043
O4 -0.00036 0.00226 -0.00130
O5 -0.00197 0.00454 0.00212
O6 -0.00050 -0.00063 0.00075
O7 0.00022 0.00154 0.00155
O8 0.00006 0.00115 0.00146
O9 0.00015 0.00060 0.00057
O10 -0.00011 -0.00140 -0.00082
O11 -0.00195 0.00492 0.00267
O12 0.00051 -0.00271 0.00257
O13 0.00116 -0.00001 -0.00072
O14 0.00217 -0.00481 -0.00193
O15 0.00028 -0.00269 0.00199
O16 0.00047 0.00079 -0.00018
O17 0.00309 -0.00421 -0.00225
O18 -0.00157 0.00009 0.00130
O19 0.00004 -0.00141 -0.00093
O20 0.01004 0.00490 -0.03851
O21 -0.00769 0.03419 0.00903
O22 0.15355 -0.16597 -0.02419
O23 -0.00008 0.00033 0.00542
O24 0.00522 0.00298 0.00096
O25 -0.00004 0.00132 -0.00124
O26 -0.01068 0.00153 0.03120
O27 -0.00226 0.00013 0.00023
O28 0.00267 -0.00139 -0.00162
O29 -0.00051 0.00289 -0.00219
O30 -0.03861 -0.02039 0.00827
O31 0.00201 -0.00397 0.00642
O32 0.00930 0.01320 -0.00079
P1 0.00362 0.00087 0.00023
P2 -0.00361 -0.00063 -0.00244
P3 -0.00339 -0.00034 -0.00144
P4 0.00387 -0.00050 -0.00058
P5 -0.05404 0.06852 0.04391
P6 -0.00011 0.00150 -0.00166
P7 -0.00530 -0.00094 -0.00732
P8 0.00244 -0.00007 0.00107
Ca1 0.00003 -0.00090 0.00389
Ca2 -0.00277 -0.00299 -0.00279
Cu1 0.00223 -0.00309 -0.00193
Cu2 -0.00008 -0.00012 -0.00013
Cu3 0.00240 -0.00353 -0.00249
Cu4 -0.00253 0.00358 0.00103
Cu5 -0.00014 -0.00015 -0.00073
Cu6 -0.00226 0.00359 -0.00008
Cu7 -0.01353 0.01326 -0.03075
Cu8 -0.05041 0.05692 0.00117
Cu9 -0.00071 -0.00039 -0.00036
Cu10 -0.00195 0.00337 0.00175

O22 moved by 0.00531 -0.01403 0.00002
O1 0.00179 -0.00452 -0.00227
O2 -0.00040 -0.00099 0.00019
O3 -0.00014 -0.00137 -0.00176
O4 -0.00052 0.00273 -0.00255
O5 -0.00219 0.00441 0.00137
O6 -0.00022 -0.00065 -0.00065
O7 0.00008 0.00138 0.00080
O8 -0.00002 0.00100 0.00070
O9 0.00060 0.00066 -0.00076
O10 -0.00020 -0.00155 -0.00156
O11 -0.00218 0.00478 0.00189
O12 0.00036 -0.00222 0.00126
O13 -0.00158 0.00495 -0.00222
O14 0.00195 -0.00495 -0.00267
O15 0.00012 -0.00222 0.00075
O16 0.00075 0.00077 -0.00159
O17 0.00280 -0.00432 -0.00306
O18 -0.00122 -0.00008 0.00010
O19 -0.00008 -0.00155 -0.00169
O20 -0.01429 0.00034 0.04119
O21 0.00161 -0.02585 -0.00414
O22 -0.16160 0.17038 0.02925
O23 0.00066 0.00043 0.00313
O24 -0.00525 -0.00003 0.00166
O25 0.00052 0.00088 -0.00245
O26 0.01019 -0.00223 -0.03905
O27 -0.00211 0.00006 -0.00173
O28 0.00153 -0.00379 -0.00074
O29 -0.00069 0.00335 -0.00344
O30 0.04297 0.01997 -0.00678
O31 -0.00090 -0.00219 -0.00082
O32 -0.00638 -0.01310 -0.00061
P1 0.00358 0.00062 0.00247
P2 -0.00360 -0.00087 -0.00015
P3 -0.00342 -0.00059 0.00081
P4 0.00295 0.00138 0.00132
P5 0.05734 -0.07473 -0.04514
P6 -0.00181 0.00350 0.00149
P7 0.00037 0.00150 0.00310
P8 0.00267 -0.00045 0.00324
Ca1 0.00065 -0.00811 0.00417
Ca2 0.00208 0.01205 -0.00527
Cu1 0.00237 -0.00313 -0.00043
Cu2 0.00006 0.00012 0.00070
Cu3 0.00253 -0.00359 -0.00101
Cu4 -0.00238 0.00354 0.00254
Cu5 0.00016 0.00016 0.00020
Cu6 -0.00235 0.00264 0.00249
Cu7 0.01761 -0.02063 0.02516
Cu8 0.05752 -0.06147 -0.00141
Cu9 -0.00043 0.00017 0.00070
Cu10 -0.00182 0.00332 0.00332

O22 moved by -0.00041 -0.00109 0.01496
O1 0.00365 -0.00456 0.00183
O2 -0.00205 -0.00148 0.00854
O3 0.00042 -0.00106 0.00129
O4 0.00043 0.00001 0.00472
O5 -0.00092 0.00516 0.00564
O6 -0.00183 -0.00057 0.00740
O7 0.00048 0.00215 0.00501
O8 0.00045 0.00185 0.00498
O9 -0.00097 0.00072 0.00695
O10 0.00026 -0.00070 0.00268
O11 -0.00095 0.00552 0.00607
O12 0.00131 -0.00488 0.00844
O13 0.00172 -0.00431 0.00517
O14 0.00321 -0.00418 0.00158
O15 0.00106 -0.00492 0.00794
O16 -0.00085 0.00084 0.00648
O17 0.00425 -0.00362 0.00144
O18 -0.00247 -0.00020 0.00818
O19 0.00045 -0.00070 0.00269
O20 -0.02691 -0.02811 0.06231
O21 -0.00452 0.00222 -0.00890
O22 0.19081 0.04285 -0.60044
O23 0.00078 0.00157 0.00899
O24 -0.01830 -0.01454 0.00018
O25 -0.00157 0.00107 0.00652
O26 -0.02163 0.01484 0.01649
O27 -0.00136 0.00168 0.00432
O28 0.00125 -0.00617 0.00612
O29 0.00029 0.00069 0.00379
O30 -0.01960 -0.00412 -0.01393
O31 0.01057 0.01412 0.00795
O32 0.00313 -0.00067 -0.03218
P1 0.00376 0.00215 -0.01034
P2 -0.00347 0.00068 -0.01278
P3 -0.00326 0.00095 -0.01204
P4 0.00324 0.00680 -0.01017
P5 -0.15374 -0.00508 0.39421
P6 -0.00037 0.00283 -0.01313
P7 -0.00296 0.00243 0.03597
P8 0.00213 0.00151 -0.00963
Ca1 0.00049 -0.00602 -0.00897
Ca2 0.00228 0.00617 0.01208
Cu1 0.00154 -0.00295 -0.00903
Cu2 -0.00070 -0.00128 -0.00410
Cu3 0.00164 -0.00338 -0.00967
Cu4 -0.00324 0.00375 -0.00605
Cu5 -0.00044 -0.00131 -0.00452
Cu6 -0.00288 0.00303 -0.00454
Cu7 0.02652 -0.02370 0.08303
Cu8 0.01279 0.00124 0.04193
Cu9 -0.00123 -0.00187 -0.00486
Cu10 -0.00268 0.00351 -0.00565

O22 moved by 0.00041 0.00109 -0.01496
O1 0.00049 -0.00441 -0.00533
O2 0.00085 -0.00009 -0.00678
O3 -0.00046 -0.00108 -0.00344
O4 -0.00130 0.00496 -0.00852
O5 -0.00322 0.00380 -0.00212
O6 0.00109 -0.00071 -0.00724
O7 -0.00017 0.00078 -0.00264
O8 -0.00040 0.00031 -0.00279
O9 0.00172 0.00054 -0.00708
O10 -0.00057 -0.00224 -0.00502
O11 -0.00316 0.00419 -0.00147
O12 -0.00044 -0.00008 -0.00456
O13 -0.00217 0.00926 -0.00810
O14 0.00091 -0.00557 -0.00615
O15 -0.00065 -0.00001 -0.00515
O16 0.00206 0.00072 -0.00818
O17 0.00165 -0.00490 -0.00672
O18 -0.00033 0.00022 -0.00673
O19 -0.00049 -0.00225 -0.00527
O20 0.02208 0.03181 -0.05770
O21 -0.00128 0.00629 0.01439
O22 -0.16594 -0.04980 0.58145
O23 -0.00019 -0.00081 -0.00041
O24 0.01857 0.01768 0.00225
O25 0.00204 0.00113 -0.01015
O26 0.02048 -0.01496 -0.02429
O27 -0.00300 -0.00148 -0.00579
O28 0.00293 0.00096 -0.00841
O29 -0.00148 0.00554 -0.00937
O30 0.02342 0.00378 0.01497
O31 -0.00961 -0.02064 -0.00244
O32 -0.00022 0.00057 0.03090
P1 0.00344 -0.00066 0.01294
P2 -0.00373 -0.00217 0.01009
P3 -0.00355 -0.00187 0.01131
P4 0.00358 -0.00591 0.01081
P5 0.13455 0.00219 -0.36402
P6 -0.00155 0.00218 0.01285
P7 -0.00225 -0.00186 -0.04042
P8 0.00298 -0.00201 0.01384
Ca1 0.00019 -0.00302 0.01687
Ca2 -0.00290 0.00295 -0.01985
Cu1 0.00306 -0.00326 0.00660
Cu2 0.00067 0.00127 0.00463
Cu3 0.00328 -0.00374 0.00611
Cu4 -0.00169 0.00337 0.00956
Cu5 0.00046 0.00130 0.00396
Cu6 -0.00173 0.00320 0.00689
Cu7 -0.02479 0.02011 -0.09740
Cu8 -0.01218 -0.00047 -0.04269
Cu9 0.00009 0.00164 0.00516
Cu10 -0.00110 0.00318 0.01064

O23 moved by 0.01500 0.00004 0.00003
O1 0.00215 -0.00445 -0.00150
O2 -0.00069 -0.00078 0.00135
O3 0.00001 -0.00102 -0.00083
O4 -0.00038 0.00233 -0.00148
O5 -0.00202 0.00456 0.00203
O6 -0.00047 -0.00063 0.00052
O7 0.00018 0.00151 0.00143
O8 0.00000 0.00115 0.00151
O9 0.00028 0.00063 0.00039
O10 -0.00012 -0.00142 -0.00093
O11 -0.00199 0.00490 0.00254
O12 0.00049 -0.00263 0.00236
O13 -0.00014 0.00230 -0.00097
O14 0.00214 -0.00483 -0.00204
O15 0.00020 -0.00224 0.00174
O16 0.00051 0.00084 -0.00040
O17 0.00553 -0.00468 -0.00038
O18 -0.00039 0.00367 -0.00462
O19 0.00151 -0.00136 -0.00077
O20 -0.00036 0.00233 0.00309
O21 -0.00286 0.00429 0.00292
O22 -0.00032 -0.00154 0.00228
O23 -0.15566 -0.07127 -0.04510
O24 0.00004 0.00155 0.00158
O25 -0.00301 -0.01142 -0.02394
O26 0.00487 -0.00082 -0.00511
O27 0.04682 0.05353 0.04083
O28 -0.01564 -0.02454 -0.00298
O29 -0.00099 0.00257 -0.00337
O30 0.00239 -0.00008 0.00071
O31 0.00064 -0.00329 0.00323
O32 0.00150 -0.00001 -0.00012
P1 0.00359 0.00084 0.00056
P2 -0.00359 -0.00066 -0.00207
P3 -0.00339 -0.00065 -0.00127
P4 0.00342 0.00056 -0.00041
P5 -0.00042 -0.00030 -0.00041
P6 0.09383 0.04755 0.03194
P7 -0.00254 0.00038 -0.00295
P8 -0.00148 0.00242 0.00196
Ca1 0.02854 0.00409 0.01047
Ca2 0.00526 0.00535 -0.00474
Cu1 0.00234 -0.00310 -0.00173
Cu2 -0.00006 -0.00009 -0.00002
Cu3 0.00241 -0.00355 -0.00228
Cu4 -0.00251 0.00358 0.00126
Cu5 -0.00003 -0.00008 -0.00056
Cu6 -0.00235 0.00312 0.00069
Cu7 0.00183 -0.00336 -0.00305
Cu8 0.00062 0.00004 -0.00061
Cu9 -0.00817 -0.00653 -0.00478
Cu10 -0.00148 0.00119 0.00404

O23 moved by -0.01500 -0.00004 -0.00003
O1 0.00199 -0.00454 -0.00202
O2 -0.00050 -0.00079 0.00037
O3 -0.00004 -0.00112 -0.00135
O4 -0.00050 0.00266 -0.00236
O5 -0.00213 0.00439 0.00146
O6 -0.00026 -0.00065 -0.00041
O7 0.00012 0.00141 0.00092
O8 0.00004 0.00101 0.00066
O9 0.00047 0.00062 -0.00058
O10 -0.00019 -0.00153 -0.00144
O11 -0.00214 0.00481 0.00203
O12 0.00038 -0.00230 0.00148
O13 -0.00025 0.00262 -0.00185
O14 0.00197 -0.00493 -0.00256
O15 0.00020 -0.00267 0.00100
O16 0.00071 0.00073 -0.00137
O17 0.00036 -0.00383 -0.00491
O18 -0.00245 -0.00373 0.00625
O19 -0.00153 -0.00157 -0.00181
O20 -0.00387 0.00282 -0.00088
O21 -0.00304 0.00421 0.00235
O22 -0.00013 -0.00068 0.00136
O23 0.15835 0.07492 0.05434
O24 0.00000 0.00141 0.00102
O25 0.00371 0.01335 0.02010
O26 -0.00548 0.00010 -0.00357
O27 -0.05044 -0.05228 -0.04133
O28 0.01998 0.01822 0.00061
O29 -0.00023 0.00364 -0.00223
O30 0.00193 -0.00010 0.00076
O31 0.00053 -0.00295 0.00237
O32 0.00129 -0.00002 -0.00130
P1 0.00361 0.00065 0.00211
P2 -0.00361 -0.00084 -0.00053
P3 -0.00343 -0.00028 0.00061
P4 0.00340 0.00036 0.00114
P5 0.00240 -0.00469 0.00077
P6 -0.09706 -0.04422 -0.03328
P7 -0.00256 0.00013 -0.00128
P8 0.00666 -0.00293 0.00222
Ca1 -0.02953 -0.01393 -0.00266
Ca2 -0.00595 0.00368 -0.00345
Cu1 0.00226 -0.00312 -0.00064
Cu2 0.00004 0.00009 0.00059
Cu3 0.00251 -0.00357 -0.00123
Cu4 -0.00241 0.00355 0.00230
Cu5 0.00006 0.00009 0.00002
Cu6 -0.00225 0.00310 0.00173
Cu7 0.00195 -0.00333 -0.00196
Cu8 0.00051 0.00019 0.00031
Cu9 0.00686 0.00632 0.00508
Cu10 -0.00229 0.00547 0.00108

O23 moved by -0.00531 0.01403 -0.00002
O1 0.00222 -0.00440 -0.00126
O2 -0.00079 -0.00078 0.00181
O3 0.00004 -0.00097 -0.00058
O4 -0.00032 0.00218 -0.00108
O5 -0.00188 0.00448 0.00223
O6 -0.00054 -0.00062 0.00097
O7 0.00020 0.00156 0.00167
O8 0.00009 0.00113 0.00140
O9 0.00019 0.00064 0.00085
O10 -0.00011 -0.00138 -0.00069
O11 -0.00192 0.00494 0.00278
O12 0.00055 -0.00279 0.00277
O13 -0.00008 0.00215 -0.00056
O14 0.00220 -0.00479 -0.00181
O15 0.00050 -0.00321 0.00250
O16 0.00042 0.00070 0.00012
O17 0.00203 -0.00385 -0.00614
O18 0.00222 0.00192 -0.00510
O19 -0.00122 -0.00296 -0.00177
O20 -0.00042 0.00488 0.00248
O21 -0.00270 0.00430 0.00316
O22 -0.00069 -0.00119 0.00275
O23 -0.01426 -0.44856 -0.20405
O24 0.00013 0.00149 0.00178
O25 0.00156 0.00735 0.02029
O26 -0.00256 -0.00248 -0.00451
O27 0.00520 -0.00588 0.00426
O28 -0.00027 0.10203 0.00579
O29 -0.00023 0.00480 -0.00295
O30 0.00160 -0.00138 0.00321
O31 0.00073 -0.00334 0.00352
O32 0.00109 0.00041 -0.00077
P1 0.00361 0.00093 -0.00015
P2 -0.00358 -0.00057 -0.00281
P3 -0.00343 0.00027 -0.00171
P4 0.00342 0.00065 -0.00115
P5 0.00344 -0.00008 -0.00313
P6 0.01042 0.34487 0.16957
P7 -0.00300 0.00062 -0.00329
P8 0.00403 -0.00018 0.00584
Ca1 -0.00704 -0.00544 0.00778
Ca2 -0.00249 0.01045 0.00505
Cu1 0.00221 -0.00313 -0.00200
Cu2 -0.00008 -0.00017 -0.00027
Cu3 0.00236 -0.00354 -0.00277
Cu4 -0.00256 0.00359 0.00076
Cu5 -0.00007 -0.00016 -0.00084
Cu6 -0.00239 0.00313 0.00020
Cu7 0.00182 -0.00332 -0.00363
Cu8 0.00039 -0.00064 -0.00128
Cu9 0.00258 -0.00985 0.00259
Cu10 -0.00259 0.00615 -0.00183

O23 moved by 0.00531 -0.01403 0.00002
O1 0.00193 -0.00458 -0.00225
O2 -0.00041 -0.00079 -0.00007
O3 -0.00007 -0.00117 -0.00158
O4 -0.00055 0.00279 -0.00274
O5 -0.00227 0.00448 0.00128
O6 -0.00019 -0.00065 -0.00083
O7 0.00010 0.00136 0.00069
O8 -0.00005 0.00103 0.00078
O9 0.00056 0.00062 -0.00101
O10 -0.00020 -0.00156 -0.00167
O11 -0.00221 0.00476 0.00180
O12 0.00033 -0.00216 0.00108
O13 -0.00030 0.00276 -0.00224
O14 0.00191 -0.00496 -0.00278
O15 -0.00009 -0.00171 0.00027
O16 0.00080 0.00086 -0.00185
O17 0.00387 -0.00467 0.00090
O18 -0.00499 -0.00190 0.00654
O19 0.00118 0.00001 -0.00083
O20 -0.00376 0.00037 -0.00024
O21 -0.00320 0.00420 0.00212
O22 0.00023 -0.00102 0.00093
O23 0.00827 0.42555 0.19578
O24 -0.00008 0.00147 0.00084
O25 -0.00100 -0.00523 -0.02353
O26 0.00195 0.00174 -0.00399
O27 -0.00993 0.00548 -0.00602
O28 0.00455 -0.10392 -0.00806
O29 -0.00096 0.00143 -0.00265
O30 0.00274 0.00121 -0.00175
O31 0.00045 -0.00291 0.00209
O32 0.00170 -0.00043 -0.00064
P1 0.00359 0.00056 0.00279
P2 -0.00362 -0.00092 0.00016
P3 -0.00339 -0.00119 0.00102
P4 0.00339 0.00028 0.00184
P5 -0.00151 -0.00503 0.00338
P6 -0.00624 -0.31880 -0.15294
P7 -0.00212 -0.00011 -0.00097
P8 0.00106 -0.00033 -0.00158
Ca1 0.00834 -0.00393 0.00019
Ca2 0.00181 -0.00114 -0.01321
Cu1 0.00239 -0.00309 -0.00039
Cu2 0.00005 0.00017 0.00083
Cu3 0.00256 -0.00359 -0.00077
Cu4 -0.00236 0.00354 0.00278
Cu5 0.00010 0.00017 0.00028
Cu6 -0.00222 0.00309 0.00219
Cu7 0.00196 -0.00337 -0.00140
Cu8 0.00075 0.00087 0.00096
Cu9 -0.00361 0.00976 -0.00234
Cu10 -0.00119 0.00055 0.00685

O23 moved by -0.00041 -0.00109 0.01496
O1 0.00293 -0.00397 0.00115
O2 -0.00169 -0.00074 0.00636
O3 0.00031 -0.00048 0.00183
O4 0.00020 0.00064 0.00302
O5 -0.00119 0.00498 0.00464
O6 -0.00148 -0.00058 0.00553
O7 0.00046 0.00204 0.00407
O8 0.00032 0.00164 0.00403
O9 -0.00072 0.00069 0.00539
O10 0.00016 -0.00090 0.00171
O11 -0.00121 0.00538 0.00519
O12 0.00107 -0.00432 0.00687
O13 0.00042 0.00063 0.00345
O14 0.00291 -0.00435 0.00060
O15 0.00084 -0.00447 0.00618
O16 -0.00049 0.00082 0.00464
O17 0.00510 -0.00351 0.00146
O18 -0.00661 -0.00054 -0.00099
O19 0.00025 -0.00189 0.00041
O20 -0.00142 0.00310 -0.00044
O21 -0.00201 0.00471 0.00570
O22 -0.00177 -0.00045 0.00645
O23 -0.03954 -0.19854 -0.21937
O24 0.00043 0.00214 0.00437
O25 -0.00871 0.03598 0.02079
O26 -0.00116 -0.00075 -0.00087
O27 0.01937 0.02417 -0.00954
O28 0.00476 -0.01902 -0.03522
O29 0.00136 0.00238 0.00154
O30 0.00080 0.00154 0.00658
O31 0.00119 -0.00506 0.00786
O32 0.00052 -0.00018 0.00570
P1 0.00372 0.00177 -0.00739
P2 -0.00348 0.00028 -0.01003
P3 -0.00332 0.00064 -0.00909
P4 0.00353 0.00147 -0.00839
P5 0.00553 -0.00633 -0.00828
P6 0.02631 0.15194 0.21023
P7 -0.00262 0.00158 -0.01122
P8 -0.00281 0.00028 -0.00166
Ca1 -0.00076 -0.00431 0.03868
Ca2 -0.00058 0.01410 -0.00667
Cu1 0.00185 -0.00294 -0.00700
Cu2 -0.00052 -0.00096 -0.00298
Cu3 0.00188 -0.00341 -0.00762
Cu4 -0.00304 0.00371 -0.00409
Cu5 -0.00050 -0.00095 -0.00355
Cu6 -0.00287 0.00324 -0.00468
Cu7 0.00136 -0.00322 -0.00845
Cu8 -0.00066 -0.00154 -0.00381
Cu9 0.00414 -0.00180 0.00309
Cu10 -0.00257 0.00534 -0.00615

O23 moved by 0.00041 0.00109 -0.01496
O1 0.00121 -0.00501 -0.00468
O2 0.00049 -0.00084 -0.00463
O3 -0.00034 -0.00166 -0.00401
O4 -0.00108 0.00434 -0.00686
O5 -0.00297 0.00397 -0.00114
O6 0.00074 -0.00070 -0.00541
O7 -0.00016 0.00088 -0.00172
O8 -0.00028 0.00052 -0.00186
O9 0.00147 0.00057 -0.00558
O10 -0.00046 -0.00205 -0.00408
O11 -0.00292 0.00433 -0.00062
O12 -0.00020 -0.00062 -0.00303
O13 -0.00081 0.00428 -0.00627
O14 0.00120 -0.00540 -0.00520
O15 -0.00044 -0.00044 -0.00343
O16 0.00170 0.00075 -0.00640
O17 0.00081 -0.00502 -0.00671
O18 0.00375 0.00050 0.00239
O19 -0.00029 -0.00108 -0.00303
O20 -0.00276 0.00211 0.00286
O21 -0.00389 0.00379 -0.00042
O22 0.00132 -0.00178 -0.00275
O23 0.03854 0.18934 0.22545
O24 -0.00039 0.00082 -0.00178
O25 0.00871 -0.03272 -0.02350
O26 0.00060 0.00000 -0.00772
O27 -0.02351 -0.02382 0.00762
O28 -0.00065 0.01318 0.03288
O29 -0.00254 0.00387 -0.00717
O30 0.00357 -0.00175 -0.00517
O31 -0.00002 -0.00119 -0.00227
O32 0.00227 0.00017 -0.00717
P1 0.00348 -0.00028 0.01006
P2 -0.00373 -0.00178 0.00743
P3 -0.00350 -0.00157 0.00843
P4 0.00329 -0.00054 0.00912
P5 -0.00365 0.00141 0.00852
P6 -0.02664 -0.13792 -0.20790
P7 -0.00250 -0.00107 0.00700
P8 0.00786 -0.00082 0.00600
Ca1 0.00174 -0.00461 -0.03084
Ca2 -0.00011 -0.00481 -0.00190
Cu1 0.00276 -0.00328 0.00463
Cu2 0.00049 0.00096 0.00355
Cu3 0.00304 -0.00371 0.00411
Cu4 -0.00188 0.00341 0.00765
Cu5 0.00053 0.00096 0.00301
Cu6 -0.00173 0.00298 0.00710
Cu7 0.00242 -0.00347 0.00343
Cu8 0.00181 0.00177 0.00350
Cu9 -0.00514 0.00159 -0.00262
Cu10 -0.00121 0.00138 0.01115

O27 moved by 0.01500 0.00004 0.00003
O1 0.00227 -0.00437 -0.00110
O2 -0.00085 -0.00078 0.00211
O3 0.00006 -0.00094 -0.00043
O4 -0.00029 0.00207 -0.00079
O5 -0.00194 0.00469 0.00245
O6 -0.00062 -0.00063 0.00129
O7 0.00022 0.00159 0.00183
O8 0.00010 0.00130 0.00193
O9 0.00013 0.00064 0.00116
O10 -0.00007 -0.00134 -0.00053
O11 -0.00187 0.00497 0.00294
O12 0.00058 -0.00289 0.00304
O13 -0.00005 0.00204 -0.00030
O14 0.00226 -0.00476 -0.00163
O15 0.00016 -0.00243 0.00223
O16 0.00036 0.00088 0.00034
O17 0.00352 -0.00305 -0.00084
O18 -0.00666 -0.00565 -0.00247
O19 0.00319 -0.00098 -0.00043
O20 -0.00259 0.00139 0.00031
O21 -0.00276 0.00435 0.00331
O22 -0.00044 -0.00127 0.00267
O23 0.04851 0.02641 0.02863
O24 0.00011 0.00164 0.00202
O25 0.08382 -0.01069 -0.02136
O26 -0.00007 -0.00089 -0.00566
O27 -0.60822 -0.04552 -0.12548
O28 0.03947 -0.01839 0.01122
O29 -0.00162 0.00177 -0.00114
O30 0.00147 0.00020 0.00205
O31 0.00071 -0.00358 0.00396
O32 0.00125 -0.00012 0.00087
P1 0.00362 0.00097 -0.00066
P2 -0.00357 -0.00052 -0.00329
P3 -0.00334 -0.00083 -0.00245
P4 0.00343 0.00069 -0.00163
P5 0.00242 -0.00160 -0.00145
P6 0.40884 0.02985 0.08809
P7 -0.00249 0.00056 -0.00426
P8 -0.00117 0.00359 -0.00097
Ca1 0.01012 -0.01302 0.00460
Ca2 0.00038 0.00534 -0.00950
Cu1 0.00219 -0.00297 -0.00272
Cu2 -0.00015 -0.00022 -0.00048
Cu3 0.00233 -0.00353 -0.00309
Cu4 -0.00259 0.00360 0.00045
Cu5 -0.00010 -0.00021 -0.00101
Cu6 -0.00243 0.00314 -0.00013
Cu7 0.00177 -0.00333 -0.00382
Cu8 0.00018 -0.00027 -0.00107
Cu9 0.02124 0.03180 0.02330
Cu10 -0.00076 0.00121 0.00789

O27 moved by -0.01500 -0.00004 -0.00003
O1 0.00188 -0.00461 -0.00242
O2 -0.00035 -0.00080 -0.00038
O3 -0.00009 -0.00121 -0.00175
O4 -0.00058 0.00291 -0.00305
O5 -0.00221 0.00426 0.00105
O6 -0.00011 -0.00065 -0.00118
O7 0.00008 0.00133 0.00052
O8 -0.00006 0.00086 0.00024
O9 0.00062 0.00062 -0.00133
O10 -0.00024 -0.00161 -0.00184
O11 -0.00226 0.00473 0.00163
O12 0.00029 -0.00205 0.00080
O13 -0.00033 0.00287 -0.00251
O14 0.00186 -0.00500 -0.00297
O15 0.00025 -0.00249 0.00054
O16 0.00086 0.00068 -0.00209
O17 0.00237 -0.00527 -0.00438
O18 0.00397 0.00534 0.00374
O19 -0.00327 -0.00201 -0.00220
O20 -0.00158 0.00385 0.00201
O21 -0.00314 0.00415 0.00196
O22 -0.00002 -0.00095 0.00102
O23 -0.04895 -0.02672 -0.02100
O24 -0.00007 0.00132 0.00059
O25 -0.08452 0.01300 0.01899
O26 -0.00054 0.00015 -0.00286
O27 0.65589 0.04744 0.13401
O28 -0.03582 0.01375 -0.01417
O29 0.00045 0.00449 -0.00448
O30 0.00289 -0.00039 -0.00060
O31 0.00047 -0.00267 0.00163
O32 0.00154 0.00010 -0.00231
P1 0.00358 0.00051 0.00333
P2 -0.00363 -0.00098 0.00067
P3 -0.00348 -0.00009 0.00179
P4 0.00338 0.00023 0.00234
P5 -0.00052 -0.00343 0.00169
P6 -0.46144 -0.02744 -0.09932
P7 -0.00263 -0.00005 0.00003
P8 0.00626 -0.00420 0.00533
Ca1 -0.00955 0.00380 0.00314
Ca2 -0.00109 0.00367 0.00158
Cu1 0.00242 -0.00325 0.00034
Cu2 0.00013 0.00022 0.00104
Cu3 0.00259 -0.00360 -0.00043
Cu4 -0.00233 0.00353 0.00310
Cu5 0.00013 0.00022 0.00047
Cu6 -0.00217 0.00308 0.00254
Cu7 0.00201 -0.00336 -0.00120
Cu8 0.00097 0.00050 0.00076
Cu9 -0.02084 -0.03037 -0.02144
Cu10 -0.00305 0.00552 -0.00297

O27 moved by -0.00531 0.01403 -0.00002
O1 0.00219 -0.00442 -0.00136
O2 -0.00075 -0.00078 0.00162
O3 0.00003 -0.00099 -0.00069
O4 -0.00035 0.00224 -0.00124
O5 -0.00196 0.00450 0.00216
O6 -0.00050 -0.00063 0.00081
O7 0.00019 0.00154 0.00157
O8 0.00010 0.00116 0.00130
O9 0.00023 0.00064 0.00066
O10 -0.00011 -0.00139 -0.00079
O11 -0.00194 0.00492 0.00268
O12 0.00052 -0.00272 0.00260
O13 -0.00010 0.00220 -0.00073
O14 0.00217 -0.00481 -0.00190
O15 0.00038 -0.00283 0.00217
O16 0.00046 0.00075 -0.00013
O17 0.00391 -0.00463 -0.00521
O18 -0.01550 0.03356 0.01334
O19 -0.00110 -0.00035 0.00066
O20 -0.00081 0.00432 0.00481
O21 -0.00278 0.00432 0.00307
O22 -0.00053 -0.00116 0.00300
O23 0.03248 0.00410 0.02034
O24 0.00006 0.00153 0.00168
O25 -0.02464 -0.01325 0.00047
O26 -0.00037 -0.00148 -0.00234
O27 0.17826 -0.17253 -0.04418
O28 -0.03797 0.00393 -0.02614
O29 -0.00084 0.00329 -0.00239
O30 0.00269 -0.00030 0.00122
O31 0.00070 -0.00333 0.00342
O32 0.00127 0.00014 -0.00026
P1 0.00362 0.00089 0.00014
P2 -0.00359 -0.00061 -0.00251
P3 -0.00335 -0.00005 -0.00145
P4 0.00342 0.00061 -0.00085
P5 0.00025 -0.00222 -0.00271
P6 -0.14047 0.07674 -0.01286
P7 -0.00274 0.00045 -0.00317
P8 0.00846 -0.00129 0.00002
Ca1 -0.01306 0.01638 0.02439
Ca2 -0.00109 0.00813 -0.00072
Cu1 0.00214 -0.00314 -0.00197
Cu2 -0.00008 -0.00013 -0.00017
Cu3 0.00238 -0.00354 -0.00256
Cu4 -0.00254 0.00358 0.00097
Cu5 -0.00006 -0.00013 -0.00072
Cu6 -0.00237 0.00312 0.00041
Cu7 0.00180 -0.00333 -0.00341
Cu8 0.00070 -0.00012 -0.00068
Cu9 0.01452 0.04286 0.02678
Cu10 -0.00332 0.00420 0.00086

O27 moved by 0.00531 -0.01403 0.00002
O1 0.00195 -0.00456 -0.00216
O2 -0.00045 -0.00079 0.00011
O3 -0.00006 -0.00115 -0.00149
O4 -0.00052 0.00274 -0.00259
O5 -0.00220 0.00446 0.00134
O6 -0.00023 -0.00065 -0.00070
O7 0.00011 0.00138 0.00078
O8 -0.00006 0.00100 0.00087
O9 0.00053 0.00062 -0.00084
O10 -0.00020 -0.00155 -0.00158
O11 -0.00218 0.00478 0.00189
O12 0.00035 -0.00222 0.00124
O13 -0.00028 0.00271 -0.00209
O14 0.00194 -0.00495 -0.00269
O15 0.00002 -0.00208 0.00058
O16 0.00075 0.00081 -0.00162
O17 0.00198 -0.00390 0.00000
O18 0.01270 -0.03295 -0.01130
O19 0.00107 -0.00257 -0.00320
O20 -0.00339 0.00088 -0.00260
O21 -0.00312 0.00419 0.00220
O22 0.00007 -0.00106 0.00067
O23 -0.03184 -0.00319 -0.01177
O24 -0.00002 0.00143 0.00092
O25 0.02532 0.01516 -0.00401
O26 -0.00023 0.00074 -0.00622
O27 -0.18324 0.17676 0.04389
O28 0.04132 -0.00919 0.02324
O29 -0.00036 0.00292 -0.00321
O30 0.00164 0.00012 0.00025
O31 0.00047 -0.00292 0.00218
O32 0.00152 -0.00017 -0.00117
P1 0.00358 0.00060 0.00253
P2 -0.00362 -0.00089 -0.00011
P3 -0.00346 -0.00088 0.00079
P4 0.00339 0.00031 0.00156
P5 0.00170 -0.00283 0.00299
P6 0.13745 -0.07403 0.01213
P7 -0.00237 0.00006 -0.00106
P8 -0.00328 0.00083 0.00412
Ca1 0.01481 -0.02799 -0.01822
Ca2 0.00042 0.00092 -0.00730
Cu1 0.00246 -0.00308 -0.00041
Cu2 0.00006 0.00013 0.00073
Cu3 0.00254 -0.00358 -0.00096
Cu4 -0.00238 0.00354 0.00258
Cu5 0.00008 0.00013 0.00018
Cu6 -0.00223 0.00309 0.00200
Cu7 0.00198 -0.00336 -0.00161
Cu8 0.00044 0.00035 0.00037
Cu9 -0.01445 -0.04267 -0.02542
Cu10 -0.00047 0.00246 0.00424

O27 moved by -0.00041 -0.00109 0.01496
O1 0.00271 -0.00412 0.00037
O2 -0.00140 -0.00076 0.00490
O3 0.00022 -0.00065 0.00105
O4 0.00003 0.00113 0.00171
O5 -0.00150 0.00489 0.00395
O6 -0.00118 -0.00060 0.00404
O7 0.00038 0.00189 0.00330
O8 0.00026 0.00156 0.00327
O9 -0.00043 0.00067 0.00393
O10 0.00008 -0.00105 0.00094
O11 -0.00143 0.00524 0.00441
O12 0.00090 -0.00383 0.00555
O13 0.00028 0.00110 0.00219
O14 0.00269 -0.00449 -0.00017
O15 0.00060 -0.00360 0.00471
O16 -0.00020 0.00085 0.00314
O17 0.00389 -0.00761 -0.00485
O18 -0.00577 0.01198 -0.00838
O19 0.00185 -0.00395 0.00082
O20 -0.00167 0.00252 0.00408
O21 -0.00219 0.00462 0.00492
O22 -0.00139 -0.00050 0.00678
O23 0.03595 0.01940 -0.00409
O24 0.00029 0.00188 0.00346
O25 -0.02410 0.00266 -0.01599
O26 -0.00033 0.00235 0.00167
O27 -0.11175 -0.08026 -0.16274
O28 0.03063 -0.00865 -0.01395
O29 -0.00093 0.00333 -0.00090
O30 0.00348 0.00093 0.00323
O31 0.00111 -0.00443 0.00640
O32 0.00071 -0.00005 0.00306
P1 0.00367 0.00150 -0.00507
P2 -0.00351 0.00001 -0.00772
P3 -0.00326 0.00006 -0.00675
P4 0.00349 0.00124 -0.00607
P5 0.00045 -0.00548 -0.00765
P6 0.06060 0.00678 0.13007
P7 -0.00297 0.00122 -0.00845
P8 -0.00083 0.00463 0.00213
Ca1 -0.00574 0.01423 0.03311
Ca2 -0.00083 0.00441 -0.00952
Cu1 0.00196 -0.00289 -0.00561
Cu2 -0.00040 -0.00072 -0.00214
Cu3 0.00204 -0.00345 -0.00606
Cu4 -0.00288 0.00367 -0.00253
Cu5 -0.00036 -0.00070 -0.00267
Cu6 -0.00271 0.00320 -0.00309
Cu7 0.00146 -0.00322 -0.00705
Cu8 0.00039 -0.00079 -0.00287
Cu9 0.01928 0.03010 0.04917
Cu10 -0.00158 0.00371 -0.00203

O27 moved by 0.00041 0.00109 -0.01496
O1 0.00144 -0.00486 -0.00388
O2 0.00020 -0.00082 -0.00315
O3 -0.00025 -0.00149 -0.00322
O4 -0.00090 0.00384 -0.00553
O5 -0.00265 0.00407 -0.00044
O6 0.00044 -0.00068 -0.00390
O7 -0.00008 0.00104 -0.00094
O8 -0.00022 0.00060 -0.00109
O9 0.00117 0.00059 -0.00409
O10 -0.00039 -0.00190 -0.00329
O11 -0.00269 0.00447 0.00017
O12 -0.00003 -0.00112 -0.00168
O13 -0.00066 0.00381 -0.00498
O14 0.00143 -0.00526 -0.00442
O15 -0.00019 -0.00131 -0.00193
O16 0.00141 0.00071 -0.00487
O17 0.00209 -0.00089 -0.00040
O18 0.00304 -0.01198 0.00959
O19 -0.00183 0.00097 -0.00341
O20 -0.00251 0.00268 -0.00174
O21 -0.00370 0.00389 0.00036
O22 0.00093 -0.00173 -0.00308
O23 -0.03557 -0.01904 0.01298
O24 -0.00024 0.00108 -0.00085
O25 0.02432 -0.00051 0.01226
O26 -0.00023 -0.00315 -0.01032
O27 0.10430 0.07940 0.15908
O28 -0.02678 0.00369 0.01177
O29 -0.00029 0.00294 -0.00470
O30 0.00086 -0.00112 -0.00175
O31 0.00007 -0.00182 -0.00078
O32 0.00209 0.00002 -0.00447
P1 0.00353 -0.00001 0.00770
P2 -0.00369 -0.00150 0.00506
P3 -0.00356 -0.00099 0.00605
P4 0.00333 -0.00031 0.00675
P5 0.00150 0.00053 0.00788
P6 -0.06029 -0.00156 -0.12876
P7 -0.00214 -0.00071 0.00418
P8 0.00584 -0.00512 0.00226
Ca1 0.00669 -0.02388 -0.02514
Ca2 0.00020 0.00462 0.00149
Cu1 0.00264 -0.00332 0.00320
Cu2 0.00038 0.00072 0.00269
Cu3 0.00289 -0.00367 0.00252
Cu4 -0.00204 0.00345 0.00606
Cu5 0.00039 0.00070 0.00212
Cu6 -0.00189 0.00302 0.00548
Cu7 0.00232 -0.00347 0.00201
Cu8 0.00074 0.00101 0.00255
Cu9 -0.01923 -0.02863 -0.04846
Cu10 -0.00216 0.00296 0.00711

O29 moved by 0.01500 0.00004 0.00003
O1 0.00220 -0.00442 -0.00134
O2 -0.00076 -0.00078 0.00168
O3 0.00003 -0.00098 -0.00066
O4 -0.00046 0.00194 -0.00074
O5 -0.00160 0.00567 0.00126
O6 -0.00359 -0.00019 0.00223
O7 0.00021 0.00157 0.00159
O8 0.01658 0.00370 0.00433
O9 0.00022 0.00065 0.00069
O10 -0.00007 -0.00115 -0.00071
O11 -0.00195 0.00496 0.00271
O12 0.00049 -0.00274 0.00255
O13 -0.00010 0.00219 -0.00069
O14 0.00200 -0.00471 -0.00192
O15 -0.00415 -0.00071 -0.00570
O16 0.00063 0.00096 -0.00176
O17 0.03382 -0.03612 0.02338
O18 -0.01134 0.00743 -0.01547
O19 -0.00378 0.01551 -0.00231
O20 -0.00208 0.00238 0.00188
O21 -0.00281 0.00432 0.00309
O22 -0.00044 -0.00109 0.00275
O23 -0.00010 0.00063 0.00626
O24 0.00007 0.00156 0.00174
O25 0.00264 0.00356 0.00855
O26 -0.00024 -0.00021 -0.00364
O27 -0.00322 -0.00055 -0.00115
O28 0.00174 -0.00353 0.00009
O29 -0.12909 0.04093 -0.09598
O30 0.00230 0.00007 0.00128
O31 0.00068 -0.00339 0.00352
O32 0.00128 -0.00003 0.00009
P1 0.00458 0.00013 -0.00048
P2 -0.00357 -0.00069 -0.00256
P3 -0.00356 -0.00347 0.00180
P4 0.00343 0.00061 -0.00093
P5 0.00102 -0.00259 -0.00133
P6 0.00276 0.00447 -0.00473
P7 -0.00261 0.00045 -0.00339
P8 0.08407 -0.05375 0.04312
Ca1 0.00061 -0.00481 0.00331
Ca2 -0.00033 0.00458 -0.00528
Cu1 0.01463 -0.00106 0.01871
Cu2 -0.00051 0.00043 0.00027
Cu3 0.00234 -0.00351 -0.00267
Cu4 -0.00248 0.00357 0.00136
Cu5 -0.00007 -0.00013 -0.00074
Cu6 -0.00238 0.00313 0.00036
Cu7 0.00180 -0.00333 -0.00340
Cu8 0.00050 -0.00008 -0.00070
Cu9 -0.00983 -0.00499 0.00332
Cu10 0.01053 0.02354 0.01634

O29 moved by -0.01500 -0.00004 -0.00003
O1 0.00195 -0.00456 -0.00217
O2 -0.00044 -0.00079 0.00008
O3 -0.00006 -0.00116 -0.00150
O4 -0.00041 0.00302 -0.00306
O5 -0.00253 0.00330 0.00222
O6 0.00280 -0.00111 -0.00197
O7 0.00010 0.00136 0.00078
O8 -0.01649 -0.00143 -0.00183
O9 0.00053 0.00061 -0.00084
O10 -0.00024 -0.00179 -0.00164
O11 -0.00217 0.00475 0.00188
O12 0.00039 -0.00221 0.00132
O13 -0.00028 0.00272 -0.00210
O14 0.00211 -0.00505 -0.00266
O15 0.00455 -0.00411 0.00838
O16 0.00059 0.00062 0.00002
O17 -0.02864 0.02850 -0.02937
O18 0.00847 -0.00761 0.01714
O19 0.00350 -0.01895 -0.00020
O20 -0.00210 0.00283 0.00046
O21 -0.00309 0.00418 0.00221
O22 -0.00003 -0.00113 0.00097
O23 0.00067 0.00013 0.00232
O24 -0.00003 0.00140 0.00089
O25 -0.00216 -0.00142 -0.01230
O26 -0.00035 -0.00055 -0.00490
O27 -0.00115 0.00074 -0.00037
O28 0.00247 -0.00166 -0.00240
O29 0.12763 -0.03292 0.09051
O30 0.00206 -0.00026 0.00020
O31 0.00049 -0.00287 0.00211
O32 0.00151 0.00001 -0.00149
P1 0.00264 0.00135 0.00309
P2 -0.00363 -0.00080 -0.00012
P3 -0.00327 0.00245 -0.00247
P4 0.00338 0.00032 0.00159
P5 0.00091 -0.00241 0.00153
P6 -0.00468 0.00051 0.00448
P7 -0.00250 0.00007 -0.00089
P8 -0.07762 0.05261 -0.03852
Ca1 0.00005 -0.00420 0.00462
Ca2 -0.00034 0.00444 -0.00273
Cu1 -0.01029 -0.00530 -0.02134
Cu2 0.00047 -0.00042 0.00027
Cu3 0.00258 -0.00362 -0.00089
Cu4 -0.00245 0.00356 0.00216
Cu5 0.00009 0.00013 0.00018
Cu6 -0.00222 0.00309 0.00202
Cu7 0.00197 -0.00336 -0.00165
Cu8 0.00064 0.00030 0.00037
Cu9 0.00873 0.00472 -0.00285
Cu10 -0.01410 -0.01808 -0.01153

O29 moved by -0.00531 0.01403 -0.00002
O1 0.00172 -0.00470 -0.00294
O2 -0.00016 -0.00080 -0.00139
O3 -0.00015 -0.00131 -0.00228
O4 -0.00045 0.00367 -0.00429
O5 -0.00405 0.00519 0.00415
O6 0.00153 -0.00292 -0.00719
O7 0.00001 0.00122 0.00002
O8 -0.00671 -0.00123 0.00450
O9 0.00082 0.00060 -0.00231
O10 -0.00003 -0.00224 -0.00257
O11 -0.00240 0.00463 0.00111
O12 0.00019 -0.00168 -0.00007
O13 -0.00045 0.00321 -0.00341
O14 0.00219 -0.00518 -0.00320
O15 0.00325 0.01798 -0.01422
O16 0.00024 0.00202 -0.00309
O17 -0.02814 0.02441 -0.02432
O18 0.00340 0.00378 -0.02059
O19 0.00470 0.07981 -0.00649
O20 -0.00223 0.00286 -0.00136
O21 -0.00336 0.00405 0.00138
O22 0.00035 -0.00116 -0.00076
O23 -0.00008 0.00179 0.00297
O24 -0.00012 0.00125 0.00009
O25 0.00456 0.00137 0.01105
O26 -0.00047 -0.00073 -0.00636
O27 -0.00309 0.00002 -0.00050
O28 0.00096 -0.00389 -0.00161
O29 0.08431 -0.43233 0.22694
O30 0.00171 -0.00053 -0.00074
O31 0.00031 -0.00239 0.00080
O32 0.00173 0.00002 -0.00293
P1 0.00112 0.00102 0.00567
P2 -0.00366 -0.00114 0.00222
P3 0.00098 -0.00517 -0.00201
P4 0.00335 0.00003 0.00393
P5 0.00103 -0.00230 0.00448
P6 0.00379 0.00094 -0.00241
P7 -0.00238 -0.00028 0.00144
P8 -0.06839 0.28583 -0.14752
Ca1 0.00091 -0.00551 0.00998
Ca2 -0.00031 0.00439 -0.00092
Cu1 -0.00131 0.01231 -0.01496
Cu2 0.00016 -0.00106 0.00038
Cu3 0.00275 -0.00363 0.00066
Cu4 -0.00205 0.00351 0.00365
Cu5 0.00023 0.00039 0.00106
Cu6 -0.00207 0.00306 0.00359
Cu7 0.00213 -0.00340 -0.00001
Cu8 0.00072 0.00063 0.00138
Cu9 0.00031 0.01076 -0.00204
Cu10 0.00263 0.00276 -0.00893

O29 moved by 0.00531 -0.01403 0.00002
O1 0.00242 -0.00429 -0.00059
O2 -0.00104 -0.00077 0.00310
O3 0.00011 -0.00084 0.00009
O4 -0.00043 0.00132 0.00043
O5 -0.00010 0.00365 -0.00066
O6 -0.00227 0.00168 0.00740
O7 0.00029 0.00171 0.00232
O8 0.00656 0.00323 -0.00244
O9 -0.00006 0.00065 0.00211
O10 -0.00029 -0.00071 0.00020
O11 -0.00172 0.00507 0.00346
O12 0.00068 -0.00325 0.00390
O13 0.00006 0.00171 0.00058
O14 0.00192 -0.00458 -0.00141
O15 -0.00298 -0.02320 0.01761
O16 0.00098 -0.00051 0.00137
O17 0.03311 -0.03255 0.01821
O18 -0.00597 -0.00390 0.02190
O19 -0.00411 -0.08035 0.00377
O20 -0.00196 0.00236 0.00365
O21 -0.00254 0.00445 0.00388
O22 -0.00081 -0.00106 0.00442
O23 0.00065 -0.00103 0.00558
O24 0.00016 0.00171 0.00250
O25 -0.00401 0.00098 -0.01464
O26 -0.00012 -0.00004 -0.00223
O27 -0.00127 0.00016 -0.00103
O28 0.00324 -0.00129 -0.00075
O29 -0.07747 0.41325 -0.21212
O30 0.00264 0.00033 0.00218
O31 0.00086 -0.00385 0.00478
O32 0.00106 -0.00004 0.00148
P1 0.00608 0.00047 -0.00294
P2 -0.00355 -0.00035 -0.00481
P3 -0.00779 0.00458 0.00133
P4 0.00346 0.00089 -0.00319
P5 0.00090 -0.00270 -0.00418
P6 -0.00566 0.00405 0.00221
P7 -0.00272 0.00079 -0.00564
P8 0.06744 -0.26102 0.13255
Ca1 -0.00023 -0.00351 -0.00194
Ca2 -0.00035 0.00463 -0.00702
Cu1 0.00595 -0.01893 0.01209
Cu2 -0.00016 0.00106 0.00016
Cu3 0.00218 -0.00350 -0.00416
Cu4 -0.00287 0.00361 -0.00008
Cu5 -0.00020 -0.00038 -0.00159
Cu6 -0.00253 0.00316 -0.00116
Cu7 0.00165 -0.00329 -0.00498
Cu8 0.00043 -0.00040 -0.00167
Cu9 -0.00140 -0.01095 0.00238
Cu10 -0.00819 0.00173 0.01363

O29 moved by -0.00041 -0.00109 0.01496
O1 0.00298 -0.00396 0.00130
O2 -0.00175 -0.00075 0.00667
O3 0.00032 -0.00046 0.00198
O4 -0.00017 0.00009 0.00398
O5 -0.00329 0.01178 0.00565
O6 -0.00199 -0.00027 0.00682
O7 0.00050 0.00212 0.00421
O8 0.00891 0.00761 0.00302
O9 -0.00077 0.00071 0.00564
O10 0.00026 -0.00040 0.00193
O11 -0.00119 0.00546 0.00533
O12 0.00102 -0.00443 0.00693
O13 0.00048 0.00052 0.00376
O14 0.00267 -0.00413 0.00055
O15 -0.00691 -0.02351 0.00128
O16 0.00015 0.00144 0.00214
O17 0.01946 -0.03154 -0.01087
O18 -0.00779 -0.04482 0.05284
O19 -0.00142 -0.00850 -0.02468
O20 -0.00183 0.00178 0.00758
O21 -0.00190 0.00476 0.00588
O22 -0.00173 -0.00099 0.00856
O23 -0.00023 -0.00010 0.00860
O24 0.00039 0.00208 0.00442
O25 0.00766 0.00775 0.00250
O26 0.00013 0.00057 0.00099
O27 -0.00040 0.00120 0.00129
O28 0.00342 -0.00201 0.00262
O29 -0.09282 0.22576 -0.38915
O30 0.00335 0.00104 0.00452
O31 0.00130 -0.00502 0.00797
O32 0.00053 -0.00009 0.00500
P1 0.00628 0.00058 -0.00963
P2 -0.00345 0.00014 -0.01044
P3 -0.00300 -0.01164 -0.00005
P4 0.00354 0.00157 -0.00887
P5 0.00080 -0.00300 -0.01100
P6 -0.00390 0.00293 -0.00554
P7 -0.00299 0.00164 -0.01130
P8 0.04382 -0.13932 0.19992
Ca1 -0.00132 -0.00375 -0.00768
Ca2 -0.00039 0.00465 -0.01209
Cu1 0.02347 -0.00490 0.11671
Cu2 -0.00216 -0.00019 -0.00097
Cu3 0.00177 -0.00333 -0.00803
Cu4 -0.00295 0.00383 -0.00346
Cu5 -0.00054 -0.00100 -0.00370
Cu6 -0.00289 0.00323 -0.00494
Cu7 0.00126 -0.00321 -0.00896
Cu8 0.00019 -0.00122 -0.00411
Cu9 0.00665 -0.00580 0.00262
Cu10 0.00645 0.01505 0.04229

O29 moved by 0.00041 0.00109 -0.01496
O1 0.00117 -0.00502 -0.00481
O2 0.00055 -0.00082 -0.00492
O3 -0.00035 -0.00168 -0.00414
O4 -0.00070 0.00487 -0.00778
O5 -0.00094 -0.00269 -0.00206
O6 0.00129 -0.00108 -0.00655
O7 -0.00020 0.00081 -0.00185
O8 -0.00889 -0.00544 -0.00091
O9 0.00152 0.00055 -0.00580
O10 -0.00057 -0.00254 -0.00428
O11 -0.00293 0.00425 -0.00075
O12 -0.00015 -0.00052 -0.00307
O13 -0.00086 0.00439 -0.00656
O14 0.00144 -0.00562 -0.00513
O15 0.00711 0.01812 0.00158
O16 0.00107 0.00011 -0.00390
O17 -0.01376 0.02316 0.00596
O18 0.00557 0.04637 -0.05354
O19 0.00126 0.00544 0.02223
O20 -0.00235 0.00343 -0.00525
O21 -0.00400 0.00374 -0.00060
O22 0.00127 -0.00124 -0.00485
O23 0.00083 0.00088 -0.00001
O24 -0.00035 0.00088 -0.00181
O25 -0.00735 -0.00571 -0.00619
O26 -0.00072 -0.00133 -0.00954
O27 -0.00398 -0.00102 -0.00276
O28 0.00076 -0.00320 -0.00492
O29 0.09133 -0.23164 0.37790
O30 0.00099 -0.00123 -0.00304
O31 -0.00013 -0.00123 -0.00235
O32 0.00226 0.00007 -0.00641
P1 0.00095 0.00090 0.01221
P2 -0.00375 -0.00163 0.00778
P3 -0.00376 0.01070 -0.00051
P4 0.00327 -0.00064 0.00954
P5 0.00113 -0.00200 0.01123
P6 0.00200 0.00207 0.00522
P7 -0.00212 -0.00112 0.00703
P8 -0.04161 0.15095 -0.19950
Ca1 0.00202 -0.00528 0.01568
Ca2 -0.00028 0.00438 0.00409
Cu1 -0.01587 -0.00250 -0.10857
Cu2 0.00209 0.00020 0.00153
Cu3 0.00314 -0.00379 0.00448
Cu4 -0.00197 0.00329 0.00699
Cu5 0.00057 0.00100 0.00314
Cu6 -0.00171 0.00298 0.00733
Cu7 0.00252 -0.00348 0.00392
Cu8 0.00095 0.00144 0.00379
Cu9 -0.00786 0.00560 -0.00243
Cu10 -0.00986 -0.00821 -0.03680

P1 moved by 0.01500 0.00004 0.00003
O1 0.00217 -0.00445 -0.00162
O2 -0.00126 -0.00054 0.00064
O3 -0.00003 -0.00113 -0.00107
O4 0.08192 -0.04608 0.04647
O5 -0.00552 0.00780 -0.00454
O6 0.13207 -0.02026 -0.12816
O7 -0.00391 -0.00024 0.00751
O8 -0.00794 -0.00134 -0.00532
O9 0.00021 0.00144 0.00117
O10 0.11054 0.13101 0.07626
O11 -0.00038 0.00560 0.00114
O12 0.00030 0.00209 0.00277
O13 -0.00007 0.00249 -0.00138
O14 0.41447 -0.01453 0.07149
O15 0.00379 0.00301 0.00077
O16 0.00239 -0.00392 -0.00397
O17 0.00333 -0.00470 -0.00287
O18 -0.00145 -0.00056 0.00116
O19 -0.00004 -0.00191 -0.00212
O20 -0.00209 0.00259 0.00129
O21 -0.00292 0.00426 0.00271
O22 -0.00026 -0.00111 0.00198
O23 0.00028 0.00039 0.00439
O24 0.00003 0.00149 0.00137
O25 0.00028 0.00111 -0.00173
O26 -0.00029 -0.00036 -0.00418
O27 -0.00217 0.00012 -0.00068
O28 0.00212 -0.00260 -0.00105
O29 0.00035 0.00086 -0.00032
O30 0.00220 -0.00007 0.00081
O31 0.00061 -0.00317 0.00293
O32 0.00138 -0.00002 -0.00059
P1 -0.84617 -0.04450 -0.05427
P2 -0.00439 -0.00429 -0.01032
P3 0.00040 -0.01235 0.01599
P4 0.00292 0.00056 0.00058
P5 0.00096 -0.00251 -0.00010
P6 -0.00098 0.00247 -0.00032
P7 -0.00257 0.00031 -0.00232
P8 0.00208 0.00290 0.00243
Ca1 0.00031 -0.00451 0.00379
Ca2 -0.00033 0.00451 -0.00416
Cu1 0.00004 0.00647 -0.01796
Cu2 0.07227 0.01662 0.01103
Cu3 0.00851 -0.00792 0.00485
Cu4 0.03865 -0.01780 -0.01628
Cu5 0.00050 0.00015 0.00003
Cu6 -0.00234 0.00314 0.00089
Cu7 0.00189 -0.00335 -0.00263
Cu8 0.00056 0.00009 -0.00024
Cu9 -0.00040 -0.00012 0.00014
Cu10 -0.00201 0.00282 0.00365

P1 moved by -0.01500 -0.00004 -0.00003
O1 0.00197 -0.00453 -0.00190
O2 0.00007 -0.00104 0.00114
O3 0.00000 -0.00101 -0.00111
O4 -0.08445 0.05183 -0.05078
O5 0.00124 0.00089 0.00799
O6 -0.13083 0.01828 0.11945
O7 0.00426 0.00316 -0.00538
O8 0.00797 0.00350 0.00753
O9 0.00054 -0.00021 -0.00140
O10 -0.11382 -0.13248 -0.07777
O11 -0.00378 0.00409 0.00346
O12 0.00055 -0.00717 0.00104
O13 -0.00032 0.00242 -0.00143
O14 -0.46280 0.00709 -0.08841
O15 -0.00342 -0.00795 0.00204
O16 -0.00115 0.00562 0.00247
O17 0.00255 -0.00383 -0.00243
O18 -0.00134 0.00058 0.00025
O19 0.00000 -0.00104 -0.00048
O20 -0.00210 0.00263 0.00101
O21 -0.00298 0.00425 0.00257
O22 -0.00020 -0.00111 0.00169
O23 0.00030 0.00037 0.00418
O24 0.00002 0.00147 0.00123
O25 0.00020 0.00109 -0.00195
O26 -0.00031 -0.00040 -0.00440
O27 -0.00220 0.00007 -0.00081
O28 0.00208 -0.00258 -0.00129
O29 -0.00158 0.00541 -0.00535
O30 0.00215 -0.00012 0.00065
O31 0.00056 -0.00308 0.00267
O32 0.00142 -0.00001 -0.00084
P1 0.90890 0.04221 0.07849
P2 -0.00266 0.00294 0.00788
P3 -0.00705 0.01155 -0.01684
P4 0.00392 0.00036 0.00012
P5 0.00097 -0.00249 0.00037
P6 -0.00095 0.00253 0.00012
P7 -0.00254 0.00020 -0.00191
P8 0.00303 -0.00344 0.00185
Ca1 0.00037 -0.00452 0.00422
Ca2 -0.00033 0.00451 -0.00380
Cu1 0.00470 -0.01280 0.01553
Cu2 -0.07289 -0.01737 -0.01117
Cu3 -0.00378 0.00079 -0.00842
Cu4 -0.04347 0.02575 0.01985
Cu5 -0.00050 -0.00015 -0.00057
Cu6 -0.00226 0.00308 0.00154
Cu7 0.00189 -0.00334 -0.00238
Cu8 0.00058 0.00014 -0.00007
Cu9 -0.00074 -0.00010 0.00019
Cu10 -0.00176 0.00388 0.00137

P1 moved by -0.00531 0.01403 -0.00002
O1 0.00172 -0.00412 -0.00135
O2 -0.00131 -0.00228 0.00689
O3 0.00003 -0.00032 -0.00028
O4 -0.08326 0.26407 -0.13458
O5 0.00461 0.00311 0.01056
O6 -0.07433 0.07004 0.07174
O7 0.00437 0.00783 0.00092
O8 0.00650 0.00325 0.00310
O9 0.00112 0.00179 -0.00191
O10 0.07237 0.34708 0.16970
O11 -0.00155 0.01142 -0.00054
O12 -0.00220 -0.00951 -0.00946
O13 -0.00048 0.00136 0.00059
O14 -0.17146 0.07937 -0.02586
O15 0.00043 -0.00721 0.00397
O16 -0.00843 -0.00374 0.00188
O17 0.00290 -0.00378 -0.00193
O18 -0.00152 0.00042 0.00157
O19 0.00002 -0.00104 0.00008
O20 -0.00205 0.00240 0.00229
O21 -0.00278 0.00439 0.00324
O22 -0.00051 -0.00109 0.00311
O23 0.00038 0.00060 0.00524
O24 0.00012 0.00164 0.00187
O25 -0.00012 0.00109 -0.00054
O26 -0.00022 -0.00018 -0.00334
O27 -0.00197 0.00031 -0.00003
O28 0.00213 -0.00282 -0.00001
O29 -0.00152 0.00400 -0.00388
O30 0.00238 0.00012 0.00144
O31 0.00063 -0.00349 0.00357
O32 0.00125 0.00000 0.00031
P1 0.26850 -0.84442 -0.07964
P2 -0.00665 -0.01592 0.00885
P3 -0.01609 0.00931 -0.00583
P4 0.00651 -0.00073 -0.00384
P5 0.00097 -0.00261 -0.00191
P6 -0.00095 0.00239 -0.00215
P7 -0.00261 0.00031 -0.00378
P8 0.00270 -0.00254 0.00012
Ca1 0.00035 -0.00452 0.00246
Ca2 -0.00034 0.00451 -0.00555
Cu1 0.00755 -0.00809 0.00501
Cu2 -0.03028 0.00198 0.00594
Cu3 -0.00835 0.01168 -0.03312
Cu4 0.03561 0.07882 0.00637
Cu5 -0.00151 0.00173 0.00232
Cu6 -0.00235 0.00320 0.00109
Cu7 0.00168 -0.00325 -0.00381
Cu8 0.00048 -0.00012 -0.00087
Cu9 -0.00076 -0.00035 -0.00057
Cu10 -0.00170 0.00385 0.00056

P1 moved by 0.00531 -0.01403 0.00002
O1 0.00242 -0.00486 -0.00217
O2 0.00012 0.00071 -0.00506
O3 -0.00006 -0.00182 -0.00189
O4 0.08980 -0.28540 0.15060
O5 -0.00874 0.00570 -0.00689
O6 0.07340 -0.06987 -0.07208
O7 -0.00414 -0.00495 0.00135
O8 -0.00644 -0.00100 -0.00086
O9 -0.00036 -0.00056 0.00174
O10 -0.06132 -0.32986 -0.15730
O11 -0.00256 -0.00177 0.00505
O12 0.00314 0.00452 0.01347
O13 0.00009 0.00356 -0.00341
O14 0.17156 -0.09134 0.02049
O15 0.00000 0.00220 -0.00116
O16 0.00977 0.00547 -0.00337
O17 0.00298 -0.00474 -0.00337
O18 -0.00127 -0.00039 -0.00016
O19 -0.00006 -0.00191 -0.00267
O20 -0.00212 0.00282 0.00001
O21 -0.00312 0.00411 0.00203
O22 0.00005 -0.00113 0.00057
O23 0.00020 0.00017 0.00333
O24 -0.00008 0.00132 0.00073
O25 0.00060 0.00111 -0.00314
O26 -0.00038 -0.00059 -0.00524
O27 -0.00239 -0.00012 -0.00147
O28 0.00207 -0.00237 -0.00233
O29 0.00029 0.00228 -0.00179
O30 0.00197 -0.00031 0.00003
O31 0.00054 -0.00276 0.00203
O32 0.00155 -0.00002 -0.00175
P1 -0.27577 0.85351 0.04825
P2 -0.00058 0.01454 -0.01143
P3 0.00915 -0.01025 0.00470
P4 0.00032 0.00165 0.00455
P5 0.00096 -0.00239 0.00218
P6 -0.00097 0.00261 0.00194
P7 -0.00250 0.00020 -0.00046
P8 0.00241 0.00197 0.00416
Ca1 0.00033 -0.00451 0.00555
Ca2 -0.00033 0.00452 -0.00241
Cu1 -0.00286 0.00171 -0.00736
Cu2 0.03049 -0.00159 -0.00559
Cu3 0.01333 -0.01926 0.02992
Cu4 -0.04107 -0.07218 -0.00249
Cu5 0.00154 -0.00170 -0.00287
Cu6 -0.00226 0.00301 0.00132
Cu7 0.00210 -0.00344 -0.00120
Cu8 0.00066 0.00036 0.00056
Cu9 -0.00038 0.00013 0.00090
Cu10 -0.00207 0.00285 0.00447

P1 moved by -0.00041 -0.00109 0.01496
O1 0.00040 -0.00541 -0.00717
O2 0.00192 -0.00046 -0.00837
O3 -0.00082 -0.00212 -0.00646
O4 0.05078 -0.15646 0.19916
O5 -0.00452 0.00512 0.00471
O6 -0.12362 0.01315 0.32223
O7 0.00107 -0.00030 -0.00180
O8 0.00313 0.00754 0.00198
O9 0.00252 -0.00061 -0.00857
O10 0.05434 0.17847 0.19047
O11 -0.00180 0.00121 -0.00473
O12 0.00295 -0.00330 0.00337
O13 -0.00133 0.00589 -0.01054
O14 0.08126 0.00973 0.11649
O15 -0.00523 -0.00860 -0.00071
O16 -0.00382 -0.00609 0.03945
O17 0.00087 -0.00480 -0.00819
O18 0.00017 0.00059 -0.00965
O19 -0.00054 -0.00212 -0.00635
O20 -0.00246 0.00456 -0.00955
O21 -0.00477 0.00334 -0.00302
O22 0.00239 -0.00134 -0.00985
O23 -0.00046 -0.00149 -0.00467
O24 -0.00063 0.00041 -0.00417
O25 0.00281 0.00083 -0.01331
O26 -0.00105 -0.00228 -0.01325
O27 -0.00416 -0.00196 -0.00739
O28 0.00170 -0.00067 -0.01183
O29 -0.00236 0.00708 -0.01358
O30 0.00020 -0.00214 -0.00591
O31 -0.00063 0.00018 -0.00615
O32 0.00291 0.00014 -0.01072
P1 -0.04730 -0.01931 -0.84574
P2 -0.01259 0.00818 0.01632
P3 0.01367 0.00009 -0.01391
P4 0.00345 -0.00152 0.01661
P5 0.00110 -0.00151 0.01927
P6 -0.00071 0.00348 0.01894
P7 -0.00183 -0.00209 0.01391
P8 0.00370 -0.00516 0.01815
Ca1 0.00042 -0.00452 0.01884
Ca2 -0.00027 0.00451 0.01080
Cu1 -0.00053 -0.00884 0.04096
Cu2 -0.02901 0.02602 -0.02470
Cu3 0.00740 -0.02063 0.02146
Cu4 0.00770 -0.02686 -0.05581
Cu5 0.00214 0.00267 0.00568
Cu6 -0.00142 0.00285 0.01180
Cu7 0.00299 -0.00361 0.00877
Cu8 0.00127 0.00245 0.00673
Cu9 -0.00006 0.00226 0.00707
Cu10 -0.00131 0.00338 0.01295

P1 moved by 0.00041 0.00109 -0.01496
O1 0.00374 -0.00356 0.00366
O2 -0.00310 -0.00113 0.01018
O3 0.00078 -0.00002 0.00429
O4 -0.04776 0.14892 -0.19844
O5 0.00035 0.00367 -0.00135
O6 0.14206 -0.01949 -0.35064
O7 -0.00072 0.00320 0.00420
O8 -0.00313 -0.00540 0.00012
O9 -0.00176 0.00182 0.00846
O10 -0.05220 -0.17497 -0.19312
O11 -0.00224 0.00845 0.00926
O12 -0.00199 -0.00179 0.00091
O13 0.00095 -0.00099 0.00774
O14 -0.07557 -0.01967 -0.11948
O15 0.00567 0.00378 0.00350
O16 0.00519 0.00775 -0.04125
O17 0.00502 -0.00372 0.00289
O18 -0.00295 -0.00058 0.01106
O19 0.00050 -0.00084 0.00375
O20 -0.00172 0.00066 0.01188
O21 -0.00112 0.00516 0.00831
O22 -0.00284 -0.00088 0.01355
O23 0.00105 0.00226 0.01324
O24 0.00067 0.00255 0.00678
O25 -0.00235 0.00137 0.00965
O26 0.00046 0.00152 0.00470
O27 -0.00019 0.00215 0.00590
O28 0.00249 -0.00451 0.00951
O29 0.00114 -0.00085 0.00791
O30 0.00415 0.00195 0.00739
O31 0.00180 -0.00643 0.01178
O32 -0.00012 -0.00017 0.00931
P1 0.02651 0.03294 0.87132
P2 0.00511 -0.00934 -0.01893
P3 -0.02044 -0.00117 0.01332
P4 0.00337 0.00245 -0.01593
P5 0.00083 -0.00348 -0.01903
P6 -0.00122 0.00152 -0.01918
P7 -0.00329 0.00260 -0.01819
P8 0.00141 0.00465 -0.01388
Ca1 0.00026 -0.00450 -0.01086
Ca2 -0.00040 0.00452 -0.01879
Cu1 0.00545 0.00272 -0.04402
Cu2 0.02907 -0.02624 0.02560
Cu3 -0.00229 0.01307 -0.02474
Cu4 -0.01243 0.03376 0.05885
Cu5 -0.00208 -0.00263 -0.00622
Cu6 -0.00319 0.00336 -0.00940
Cu7 0.00079 -0.00308 -0.01380
Cu8 -0.00013 -0.00223 -0.00705
Cu9 -0.00108 -0.00249 -0.00675
Cu10 -0.00247 0.00332 -0.00794

P3 moved by 0.01500 0.00004 0.00003
O1 0.00207 -0.00449 -0.00174
O2 -0.00053 -0.00077 0.00093
O3 -0.00006 -0.00110 -0.00104
O4 0.00316 0.00796 -0.00259
O5 0.46512 -0.00925 0.08899
O6 0.00131 -0.00554 -0.00308
O7 0.00013 0.00101 0.00038
O8 0.11463 0.13270 0.07885
O9 0.00034 0.00013 0.00037
O10 -0.00810 -0.00381 -0.00766
O11 -0.00167 0.00442 0.00205
O12 0.00142 -0.00481 0.00447
O13 -0.00017 0.00245 -0.00134
O14 -0.00127 -0.00130 -0.00853
O15 0.08383 -0.05122 0.04975
O16 0.13154 -0.01796 -0.12055
O17 0.00462 -0.00348 -0.00385
O18 -0.00149 0.00087 0.00199
O19 -0.00460 -0.00337 0.00533
O20 -0.00208 0.00260 0.00129
O21 -0.00292 0.00426 0.00271
O22 -0.00026 -0.00111 0.00198
O23 0.00031 0.00037 0.00437
O24 0.00003 0.00149 0.00137
O25 -0.00041 0.00134 -0.00202
O26 -0.00029 -0.00036 -0.00417
O27 -0.00211 0.00018 -0.00059
O28 0.00223 -0.00255 -0.00112
O29 -0.00075 0.00780 -0.00210
O30 0.00220 -0.00007 0.00081
O31 0.00061 -0.00317 0.00293
O32 0.00138 -0.00002 -0.00059
P1 0.00725 -0.01135 0.01772
P2 -0.00411 0.00237 -0.00105
P3 -0.91144 -0.04216 -0.07944
P4 0.00341 0.00049 0.00025
P5 0.00096 -0.00251 -0.00011
P6 -0.00148 0.00247 0.00001
P7 -0.00257 0.00031 -0.00232
P8 0.00176 -0.00386 -0.00673
Ca1 0.00029 -0.00450 0.00368
Ca2 -0.00033 0.00452 -0.00416
Cu1 0.04303 -0.02456 -0.01923
Cu2 0.07295 0.01738 0.01178
Cu3 0.00234 -0.00411 -0.00057
Cu4 -0.00500 0.01333 -0.01492
Cu5 0.00017 0.00000 -0.00026
Cu6 -0.00235 0.00310 0.00103
Cu7 0.00188 -0.00335 -0.00264
Cu8 0.00056 0.00008 -0.00024
Cu9 -0.00007 -0.00001 0.00053
Cu10 0.00457 -0.00093 0.00906

P3 moved by -0.01500 -0.00004 -0.00003
O1 0.00208 -0.00449 -0.00176
O2 -0.00068 -0.00080 0.00083
O3 0.00003 -0.00104 -0.00112
O4 -0.00399 -0.00297 -0.00128
O5 -0.41669 0.01568 -0.07299
O6 -0.00208 0.00412 0.00298
O7 0.00018 0.00191 0.00199
O8 -0.11164 -0.13211 -0.07759
O9 0.00041 0.00113 -0.00052
O10 0.00780 0.00087 0.00526
O11 -0.00244 0.00528 0.00253
O12 -0.00051 -0.00017 -0.00056
O13 -0.00022 0.00246 -0.00145
O14 0.00552 -0.00820 0.00401
O15 -0.08177 0.04550 -0.04648
O16 -0.13229 0.02020 0.12766
O17 0.00132 -0.00503 -0.00146
O18 -0.00131 -0.00083 -0.00051
O19 0.00451 0.00041 -0.00770
O20 -0.00210 0.00262 0.00105
O21 -0.00297 0.00425 0.00258
O22 -0.00020 -0.00112 0.00173
O23 0.00028 0.00040 0.00422
O24 0.00002 0.00147 0.00125
O25 0.00087 0.00086 -0.00167
O26 -0.00030 -0.00040 -0.00438
O27 -0.00224 0.00002 -0.00088
O28 0.00197 -0.00264 -0.00119
O29 -0.00042 -0.00142 -0.00347
O30 0.00215 -0.00012 0.00067
O31 0.00057 -0.00309 0.00270
O32 0.00141 -0.00001 -0.00081
P1 -0.00021 0.01271 -0.01490
P2 -0.00310 -0.00384 -0.00161
P3 0.84900 0.04536 0.05706
P4 0.00340 0.00043 0.00041
P5 0.00097 -0.00248 0.00032
P6 -0.00047 0.00252 -0.00026
P7 -0.00255 0.00021 -0.00196
P8 0.00319 0.00321 0.01078
Ca1 0.00039 -0.00453 0.00427
Ca2 -0.00033 0.00451 -0.00385
Cu1 -0.03853 0.01752 0.01681
Cu2 -0.07239 -0.01663 -0.01053
Cu3 0.00258 -0.00302 -0.00296
Cu4 -0.00007 -0.00610 0.01849
Cu5 -0.00015 0.00000 -0.00030
Cu6 -0.00226 0.00312 0.00135
Cu7 0.00190 -0.00334 -0.00241
Cu8 0.00058 0.00014 -0.00009
Cu9 -0.00104 -0.00023 -0.00022
Cu10 -0.00815 0.00763 -0.00401

P3 moved by -0.00531 0.01403 -0.00002
O1 0.00226 -0.00438 -0.00113
O2 -0.00092 -0.00082 0.00206
O3 0.00008 -0.00093 -0.00048
O4 -0.00022 -0.00208 0.00065
O5 -0.17326 0.09134 -0.02171
O6 -0.00951 -0.00527 0.00241
O7 0.00020 0.00191 0.00253
O8 0.06139 0.32643 0.15750
O9 0.00016 0.00100 0.00084
O10 0.00626 0.00051 0.00077
O11 -0.00212 0.00533 0.00300
O12 -0.00046 -0.00162 0.00096
O13 -0.00007 0.00205 -0.00037
O14 0.00867 -0.00606 0.00626
O15 -0.08930 0.28497 -0.14982
O16 -0.07316 0.06977 0.07118
O17 0.00363 0.00250 -0.00519
O18 -0.00063 0.00151 -0.00070
O19 0.00491 0.00538 -0.00165
O20 -0.00208 0.00231 0.00233
O21 -0.00275 0.00435 0.00327
O22 -0.00052 -0.00109 0.00314
O23 0.00011 0.00106 0.00536
O24 0.00009 0.00160 0.00191
O25 -0.00056 -0.00030 0.00404
O26 -0.00021 -0.00017 -0.00334
O27 -0.00255 0.00035 -0.00028
O28 0.00163 -0.00340 0.00095
O29 -0.00331 -0.00443 -0.01412
O30 0.00238 0.00013 0.00147
O31 0.00072 -0.00349 0.00379
O32 0.00123 -0.00003 0.00040
P1 -0.00888 0.01057 -0.00353
P2 -0.00333 -0.00297 -0.00339
P3 0.27638 -0.85045 -0.04787
P4 0.00344 0.00066 -0.00150
P5 0.00095 -0.00257 -0.00196
P6 0.00233 0.00143 -0.00418
P7 -0.00263 0.00051 -0.00390
P8 -0.00062 -0.01559 0.01131
Ca1 0.00037 -0.00455 0.00314
Ca2 -0.00033 0.00443 -0.00570
Cu1 0.04102 0.07315 0.00322
Cu2 -0.03042 0.00115 0.00615
Cu3 0.00263 -0.00306 -0.00374
Cu4 0.00277 -0.00131 0.00771
Cu5 -0.00020 -0.00019 -0.00096
Cu6 -0.00239 0.00314 0.00004
Cu7 0.00177 -0.00331 -0.00376
Cu8 0.00049 -0.00014 -0.00092
Cu9 -0.00207 0.00153 0.00277
Cu10 -0.01339 0.01908 -0.02893

P3 moved by 0.00531 -0.01403 0.00002
O1 0.00189 -0.00460 -0.00237
O2 -0.00028 -0.00075 -0.00030
O3 -0.00011 -0.00121 -0.00168
O4 -0.00067 0.00715 -0.00451
O5 0.17328 -0.08015 0.02605
O6 0.00864 0.00382 -0.00253
O7 0.00011 0.00101 -0.00018
O8 -0.07263 -0.34401 -0.17001
O9 0.00058 0.00025 -0.00098
O10 -0.00660 -0.00356 -0.00319
O11 -0.00200 0.00437 0.00158
O12 0.00136 -0.00337 0.00296
O13 -0.00031 0.00285 -0.00242
O14 -0.00457 -0.00354 -0.01101
O15 0.08233 -0.26348 0.13286
O16 0.07459 -0.06966 -0.07249
O17 0.00225 -0.01097 -0.00002
O18 -0.00217 -0.00147 0.00214
O19 -0.00487 -0.00829 -0.00084
O20 -0.00210 0.00290 0.00001
O21 -0.00315 0.00415 0.00203
O22 0.00005 -0.00113 0.00057
O23 0.00048 -0.00029 0.00323
O24 -0.00005 0.00136 0.00071
O25 0.00101 0.00250 -0.00779
O26 -0.00038 -0.00059 -0.00521
O27 -0.00181 -0.00016 -0.00119
O28 0.00257 -0.00179 -0.00326
O29 0.00205 0.01070 0.00835
O30 0.00197 -0.00032 0.00001
O31 0.00046 -0.00277 0.00184
O32 0.00156 0.00001 -0.00180
P1 0.01620 -0.00906 0.00662
P2 -0.00388 0.00153 0.00073
P3 -0.26903 0.84136 0.08103
P4 0.00338 0.00027 0.00216
P5 0.00098 -0.00242 0.00217
P6 -0.00427 0.00355 0.00392
P7 -0.00248 0.00001 -0.00038
P8 0.00574 0.01495 -0.00712
Ca1 0.00031 -0.00447 0.00483
Ca2 -0.00033 0.00459 -0.00231
Cu1 -0.03588 -0.07888 -0.00598
Cu2 0.03016 -0.00155 -0.00540
Cu3 0.00228 -0.00408 0.00021
Cu4 -0.00778 0.00860 -0.00422
Cu5 0.00022 0.00019 0.00040
Cu6 -0.00221 0.00308 0.00234
Cu7 0.00201 -0.00337 -0.00129
Cu8 0.00065 0.00037 0.00059
Cu9 0.00092 -0.00178 -0.00246
Cu10 0.00955 -0.01192 0.03361

P3 moved by -0.00041 -0.00109 0.01496
O1 0.00048 -0.00541 -0.00709
O2 0.00137 -0.00091 -0.00902
O3 -0.00056 -0.00209 -0.00643
O4 -0.00592 -0.00371 -0.00399
O5 0.07683 0.01892 0.11921
O6 -0.00494 -0.00759 0.04054
O7 -0.00032 0.00081 -0.00375
O8 0.05319 0.17568 0.19505
O9 0.00242 0.00089 -0.01052
O10 0.00297 0.00502 -0.00021
O11 -0.00389 0.00424 -0.00293
O12 -0.00124 0.00163 -0.00890
O13 -0.00140 0.00580 -0.01038
O14 -0.00038 -0.00413 0.00071
O15 0.04707 -0.14789 0.19631
O16 -0.14233 0.01929 0.35051
O17 0.00285 -0.00776 -0.01001
O18 0.00023 -0.00107 -0.00784
O19 0.00072 -0.00321 -0.00424
O20 -0.00246 0.00458 -0.00957
O21 -0.00479 0.00336 -0.00304
O22 0.00239 -0.00135 -0.00988
O23 -0.00060 -0.00148 -0.00472
O24 -0.00062 0.00043 -0.00417
O25 0.00328 0.00129 -0.01271
O26 -0.00106 -0.00229 -0.01327
O27 -0.00425 -0.00193 -0.00739
O28 0.00178 -0.00066 -0.01195
O29 0.00171 0.00255 -0.00197
O30 0.00020 -0.00215 -0.00593
O31 -0.00067 0.00021 -0.00627
O32 0.00292 0.00016 -0.01077
P1 0.02073 0.00129 -0.01235
P2 -0.00338 -0.00511 0.01477
P3 -0.02805 -0.03391 -0.87231
P4 0.00330 -0.00152 0.01633
P5 0.00110 -0.00151 0.01931
P6 -0.00064 0.00341 0.01900
P7 -0.00182 -0.00219 0.01398
P8 -0.00506 0.00769 0.01985
Ca1 0.00028 -0.00452 0.01878
Ca2 -0.00027 0.00451 0.01088
Cu1 0.01249 -0.03309 -0.05819
Cu2 -0.02910 0.02622 -0.02461
Cu3 0.00304 -0.00354 0.00816
Cu4 -0.00553 -0.00242 0.04480
Cu5 0.00078 0.00179 0.00575
Cu6 -0.00123 0.00290 0.01205
Cu7 0.00298 -0.00357 0.00877
Cu8 0.00127 0.00246 0.00676
Cu9 0.00134 0.00312 0.00698
Cu10 0.00286 -0.01328 0.02594

P3 moved by 0.00041 0.00109 -0.01496
O1 0.00367 -0.00357 0.00357
O2 -0.00257 -0.00066 0.01077
O3 0.00053 -0.00005 0.00426
O4 0.00501 0.00859 0.00015
O5 -0.08252 -0.00978 -0.11731
O6 0.00405 0.00621 -0.04035
O7 0.00062 0.00212 0.00611
O8 -0.05569 -0.18018 -0.19269
O9 -0.00167 0.00038 0.01035
O10 -0.00324 -0.00795 -0.00207
O11 -0.00023 0.00546 0.00751
O12 0.00215 -0.00657 0.01282
O13 0.00101 -0.00089 0.00757
O14 0.00452 -0.00546 -0.00515
O15 -0.05048 0.15533 -0.19794
O16 0.12433 -0.01272 -0.32362
O17 0.00297 -0.00072 0.00477
O18 -0.00303 0.00114 0.00920
O19 -0.00080 0.00028 0.00160
O20 -0.00172 0.00064 0.01189
O21 -0.00111 0.00514 0.00832
O22 -0.00285 -0.00087 0.01357
O23 0.00119 0.00224 0.01328
O24 0.00067 0.00253 0.00677
O25 -0.00281 0.00092 0.00898
O26 0.00046 0.00154 0.00471
O27 -0.00011 0.00212 0.00590
O28 0.00242 -0.00452 0.00961
O29 -0.00299 0.00383 -0.00407
O30 0.00415 0.00196 0.00740
O31 0.00185 -0.00646 0.01189
O32 -0.00013 -0.00019 0.00935
P1 -0.01357 0.00036 0.01489
P2 -0.00381 0.00361 -0.01742
P3 0.04927 0.02125 0.84859
P4 0.00351 0.00245 -0.01563
P5 0.00083 -0.00348 -0.01908
P6 -0.00130 0.00160 -0.01920
P7 -0.00329 0.00270 -0.01823
P8 0.01044 -0.00855 -0.01561
Ca1 0.00041 -0.00450 -0.01079
Ca2 -0.00040 0.00451 -0.01886
Cu1 -0.00809 0.02710 0.05629
Cu2 0.02899 -0.02601 0.02481
Cu3 0.00188 -0.00359 -0.01168
Cu4 0.00030 0.00945 -0.04059
Cu5 -0.00075 -0.00179 -0.00630
Cu6 -0.00337 0.00331 -0.00965
Cu7 0.00080 -0.00311 -0.01379
Cu8 -0.00013 -0.00223 -0.00708
Cu9 -0.00251 -0.00338 -0.00666
Cu10 -0.00682 0.02042 -0.02117

P5 moved by 0.01500 0.00004 0.00003
O1 0.00242 -0.00499 -0.00211
O2 -0.00059 -0.00132 0.00110
O3 -0.00009 -0.00160 -0.00204
O4 -0.00044 0.00252 -0.00200
O5 -0.00209 0.00447 0.00169
O6 -0.00034 -0.00064 -0.00006
O7 0.00009 0.00140 0.00110
O8 0.00001 0.00106 0.00103
O9 0.00050 0.00066 -0.00031
O10 -0.00016 -0.00149 -0.00125
O11 -0.00210 0.00483 0.00217
O12 0.00044 -0.00239 0.00176
O13 0.00074 0.00029 0.00091
O14 0.00204 -0.00489 -0.00236
O15 0.00019 -0.00242 0.00127
O16 0.00063 0.00078 -0.00099
O17 0.00302 -0.00425 -0.00264
O18 -0.00158 0.00030 -0.00016
O19 -0.00002 -0.00155 -0.00142
O20 0.13372 -0.11719 0.09874
O21 -0.00628 0.00627 -0.00398
O22 0.14710 -0.00529 -0.14313
O23 -0.00114 0.00247 0.00892
O24 -0.00786 -0.00220 -0.00546
O25 -0.00002 0.00190 -0.00123
O26 0.09432 0.04453 0.02811
O27 -0.00073 -0.00013 -0.00127
O28 0.00445 0.00112 -0.00126
O29 -0.00055 0.00323 -0.00299
O30 0.41105 0.01478 0.06953
O31 0.00427 0.00330 0.00043
O32 0.00659 -0.00842 -0.00947
P1 0.00360 0.00074 0.00152
P2 -0.00362 -0.00075 -0.00101
P3 -0.00341 -0.00048 -0.00015
P4 0.00289 0.00377 0.00096
P5 -0.88347 0.06792 -0.03586
P6 -0.00272 -0.00109 -0.00166
P7 -0.00088 -0.00839 0.01735
P8 0.00220 -0.00027 0.00261
Ca1 -0.00515 -0.00349 0.01096
Ca2 0.02912 -0.01407 -0.02450
Cu1 0.00232 -0.00311 -0.00106
Cu2 0.00000 0.00002 0.00035
Cu3 0.00244 -0.00357 -0.00169
Cu4 -0.00245 0.00355 0.00191
Cu5 0.00021 0.00004 -0.00013
Cu6 -0.00234 0.00247 0.00279
Cu7 0.00040 0.00526 -0.02043
Cu8 0.07533 0.01286 0.01270
Cu9 -0.00016 -0.00002 0.00021
Cu10 -0.00188 0.00339 0.00253

P5 moved by -0.01500 -0.00004 -0.00003
O1 0.00171 -0.00399 -0.00141
O2 -0.00061 -0.00025 0.00062
O3 0.00006 -0.00054 -0.00014
O4 -0.00043 0.00246 -0.00184
O5 -0.00206 0.00449 0.00181
O6 -0.00039 -0.00064 0.00017
O7 0.00021 0.00152 0.00125
O8 0.00003 0.00109 0.00114
O9 0.00025 0.00060 0.00012
O10 -0.00015 -0.00146 -0.00112
O11 -0.00202 0.00488 0.00240
O12 0.00043 -0.00255 0.00207
O13 -0.00117 0.00466 -0.00379
O14 0.00207 -0.00486 -0.00224
O15 0.00022 -0.00249 0.00148
O16 0.00059 0.00078 -0.00077
O17 0.00287 -0.00428 -0.00267
O18 -0.00120 -0.00029 0.00158
O19 -0.00002 -0.00141 -0.00119
O20 -0.13974 0.11917 -0.09418
O21 0.00024 0.00198 0.00919
O22 -0.14502 0.00313 0.13662
O23 0.00171 -0.00176 -0.00046
O24 0.00790 0.00516 0.00812
O25 0.00050 0.00029 -0.00247
O26 -0.09658 -0.04798 -0.03852
O27 -0.00367 0.00031 -0.00022
O28 -0.00028 -0.00636 -0.00108
O29 -0.00065 0.00302 -0.00263
O30 -0.45943 -0.01751 -0.07882
O31 -0.00313 -0.00958 0.00522
O32 -0.00379 0.00852 0.00833
P1 0.00361 0.00074 0.00116
P2 -0.00358 -0.00075 -0.00160
P3 -0.00340 -0.00045 -0.00050
P4 0.00392 -0.00288 -0.00024
P5 0.93966 -0.06493 0.05694
P6 0.00083 0.00618 0.00149
P7 -0.00406 0.00903 -0.02176
P8 0.00292 -0.00025 0.00168
Ca1 0.00575 -0.00550 -0.00309
Ca2 -0.02979 0.02426 0.01700
Cu1 0.00228 -0.00311 -0.00131
Cu2 -0.00002 -0.00002 0.00022
Cu3 0.00248 -0.00355 -0.00182
Cu4 -0.00247 0.00357 0.00165
Cu5 -0.00019 -0.00003 -0.00041
Cu6 -0.00227 0.00375 -0.00039
Cu7 0.00354 -0.01205 0.01538
Cu8 -0.07476 -0.01327 -0.01364
Cu9 -0.00099 -0.00020 0.00013
Cu10 -0.00190 0.00329 0.00253

P5 moved by -0.00531 0.01403 -0.00002
O1 0.00183 -0.00420 -0.00193
O2 -0.00049 -0.00047 0.00022
O3 -0.00008 -0.00084 -0.00060
O4 -0.00050 0.00267 -0.00239
O5 -0.00215 0.00443 0.00148
O6 -0.00026 -0.00064 -0.00045
O7 0.00015 0.00143 0.00091
O8 -0.00001 0.00102 0.00080
O9 0.00038 0.00059 -0.00057
O10 -0.00018 -0.00153 -0.00145
O11 -0.00213 0.00481 0.00205
O12 0.00037 -0.00232 0.00149
O13 -0.00109 0.00354 -0.00352
O14 0.00198 -0.00492 -0.00257
O15 0.00016 -0.00230 0.00096
O16 0.00071 0.00077 -0.00139
O17 0.00270 -0.00429 -0.00303
O18 -0.00094 -0.00065 0.00091
O19 -0.00014 -0.00147 -0.00156
O20 -0.15812 0.35136 -0.19835
O21 0.00319 0.00279 0.01045
O22 -0.06610 0.06749 0.05263
O23 0.00286 0.00289 -0.00071
O24 0.00590 0.00283 0.00133
O25 0.00090 0.00003 -0.00177
O26 0.01064 0.34200 0.15489
O27 -0.00184 0.00081 -0.00330
O28 -0.00116 -0.01113 0.00189
O29 -0.00070 0.00324 -0.00318
O30 -0.12561 0.07888 -0.01468
O31 0.00114 -0.00633 0.00411
O32 -0.00847 -0.00463 -0.00185
P1 0.00359 0.00064 0.00215
P2 -0.00362 -0.00086 -0.00054
P3 -0.00342 -0.00053 0.00049
P4 0.00357 -0.00181 0.00087
P5 0.37942 -0.88136 -0.01589
P6 -0.00374 0.00769 0.00458
P7 -0.01683 0.00741 -0.00202
P8 0.00303 -0.00050 0.00263
Ca1 0.00381 -0.02859 -0.00628
Ca2 -0.00720 0.06918 0.00526
Cu1 0.00234 -0.00313 -0.00063
Cu2 0.00004 0.00009 0.00058
Cu3 0.00253 -0.00357 -0.00119
Cu4 -0.00241 0.00355 0.00232
Cu5 -0.00002 0.00009 0.00002
Cu6 -0.00195 0.00354 0.00103
Cu7 0.00654 -0.00589 0.00394
Cu8 -0.02633 0.00424 0.00801
Cu9 -0.00035 0.00061 0.00076
Cu10 -0.00190 0.00329 0.00314

P5 moved by 0.00531 -0.01403 0.00002
O1 0.00231 -0.00477 -0.00157
O2 -0.00071 -0.00110 0.00153
O3 0.00005 -0.00129 -0.00154
O4 -0.00037 0.00231 -0.00142
O5 -0.00200 0.00453 0.00204
O6 -0.00048 -0.00064 0.00060
O7 0.00015 0.00150 0.00146
O8 0.00005 0.00114 0.00138
O9 0.00036 0.00067 0.00042
O10 -0.00012 -0.00142 -0.00090
O11 -0.00199 0.00490 0.00254
O12 0.00050 -0.00263 0.00238
O13 0.00067 0.00141 0.00067
O14 0.00214 -0.00483 -0.00201
O15 0.00025 -0.00262 0.00182
O16 0.00050 0.00079 -0.00034
O17 0.00319 -0.00424 -0.00226
O18 -0.00185 0.00066 0.00053
O19 0.00010 -0.00148 -0.00103
O20 0.16788 -0.37469 0.22660
O21 -0.00909 0.00559 -0.00499
O22 0.06449 -0.06851 -0.04764
O23 -0.00226 -0.00212 0.00928
O24 -0.00582 0.00026 0.00141
O25 -0.00043 0.00217 -0.00188
O26 -0.00540 -0.32141 -0.14650
O27 -0.00253 -0.00061 0.00183
O28 0.00533 0.00595 -0.00426
O29 -0.00049 0.00299 -0.00241
O30 0.12895 -0.08073 0.01619
O31 0.00004 -0.00007 0.00162
O32 0.01145 0.00480 0.00096
P1 0.00361 0.00086 0.00048
P2 -0.00358 -0.00063 -0.00212
P3 -0.00340 -0.00039 -0.00120
P4 0.00325 0.00268 -0.00022
P5 -0.39456 0.88368 -0.02903
P6 0.00184 -0.00270 -0.00480
P7 0.01175 -0.00692 -0.00289
P8 0.00208 0.00000 0.00162
Ca1 -0.00315 0.01956 0.01428
Ca2 0.00558 -0.06014 -0.01249
Cu1 0.00226 -0.00309 -0.00178
Cu2 -0.00006 -0.00009 -0.00004
Cu3 0.00239 -0.00355 -0.00236
Cu4 -0.00252 0.00357 0.00120
Cu5 0.00004 -0.00009 -0.00058
Cu6 -0.00265 0.00269 0.00133
Cu7 -0.00269 -0.00097 -0.00888
Cu8 0.02763 -0.00361 -0.00842
Cu9 -0.00080 -0.00084 -0.00045
Cu10 -0.00188 0.00340 0.00187

P5 moved by -0.00041 -0.00109 0.01496
O1 0.00004 -0.00538 -0.00792
O2 0.00177 -0.00057 -0.01126
O3 -0.00071 -0.00207 -0.00689
O4 -0.00182 0.00650 -0.01264
O5 -0.00394 0.00337 -0.00455
O6 0.00201 -0.00077 -0.01183
O7 -0.00049 0.00024 -0.00508
O8 -0.00067 -0.00018 -0.00524
O9 0.00270 0.00049 -0.01188
O10 -0.00083 -0.00273 -0.00745
O11 -0.00391 0.00372 -0.00396
O12 -0.00096 0.00151 -0.00875
O13 -0.00182 0.00719 -0.01324
O14 0.00020 -0.00601 -0.00858
O15 -0.00118 0.00153 -0.00923
O16 0.00297 0.00069 -0.01279
O17 0.00088 -0.00533 -0.00932
O18 0.00033 0.00066 -0.01222
O19 -0.00080 -0.00282 -0.00782
O20 0.10423 -0.22114 0.26864
O21 -0.00423 0.00547 0.00552
O22 -0.14284 -0.01570 0.36437
O23 -0.00039 -0.00365 -0.00425
O24 0.00298 0.00645 0.00087
O25 0.00313 0.00055 -0.01483
O26 0.02633 0.16010 0.20691
O27 -0.00381 -0.00360 -0.00861
O28 0.00265 0.00211 -0.00799
O29 -0.00201 0.00717 -0.01364
O30 0.08229 0.01493 0.13234
O31 -0.00420 -0.00738 -0.00297
O32 0.00137 -0.00423 0.02962
P1 0.00333 -0.00149 0.02025
P2 -0.00385 -0.00299 0.01752
P3 -0.00365 -0.00273 0.01863
P4 0.00353 -0.00378 0.01909
P5 -0.04027 0.05520 -0.98656
P6 -0.00229 0.00674 0.02064
P7 0.00640 0.00299 -0.00811
P8 0.00301 -0.00301 0.02155
Ca1 0.00507 -0.00731 0.05366
Ca2 -0.01107 -0.00770 -0.05857
Cu1 0.00354 -0.00337 0.01152
Cu2 0.00110 0.00208 0.00737
Cu3 0.00374 -0.00387 0.01098
Cu4 -0.00120 0.00324 0.01447
Cu5 0.00101 0.00207 0.00677
Cu6 -0.00119 0.00299 0.01324
Cu7 -0.00189 -0.00931 0.03780
Cu8 -0.02465 0.02352 -0.02923
Cu9 0.00070 0.00250 0.00803
Cu10 -0.00061 0.00306 0.01565

P5 moved by 0.00041 0.00109 -0.01496
O1 0.00409 -0.00360 0.00439
O2 -0.00296 -0.00102 0.01297
O3 0.00068 -0.00008 0.00470
O4 0.00095 -0.00152 0.00879
O5 -0.00021 0.00558 0.00805
O6 -0.00273 -0.00052 0.01193
O7 0.00079 0.00269 0.00742
O8 0.00071 0.00234 0.00739
O9 -0.00194 0.00077 0.01169
O10 0.00052 -0.00022 0.00507
O11 -0.00022 0.00598 0.00853
O12 0.00182 -0.00644 0.01258
O13 0.00141 -0.00228 0.01035
O14 0.00391 -0.00374 0.00397
O15 0.00158 -0.00644 0.01197
O16 -0.00175 0.00088 0.01101
O17 0.00501 -0.00320 0.00401
O18 -0.00312 -0.00063 0.01358
O19 0.00075 -0.00015 0.00521
O20 -0.10023 0.21018 -0.25883
O21 -0.00168 0.00288 -0.00039
O22 0.16405 0.01170 -0.39193
O23 0.00099 0.00438 0.01287
O24 -0.00295 -0.00349 0.00165
O25 -0.00266 0.00165 0.01115
O26 -0.02522 -0.15175 -0.21280
O27 -0.00052 0.00376 0.00708
O28 0.00158 -0.00721 0.00573
O29 0.00081 -0.00092 0.00800
O30 -0.07569 -0.01510 -0.12907
O31 0.00542 0.00123 0.00858
O32 0.00167 0.00413 -0.03104
P1 0.00387 0.00299 -0.01755
P2 -0.00335 0.00148 -0.02012
P3 -0.00316 0.00179 -0.01927
P4 0.00328 0.00472 -0.01834
P5 0.00773 -0.05079 1.00596
P6 0.00034 -0.00169 -0.02086
P7 -0.01153 -0.00262 0.00400
P8 0.00209 0.00250 -0.01721
Ca1 -0.00419 -0.00186 -0.04456
Ca2 0.01037 0.01665 0.04989
Cu1 0.00106 -0.00285 -0.01388
Cu2 -0.00112 -0.00207 -0.00680
Cu3 0.00119 -0.00324 -0.01448
Cu4 -0.00371 0.00387 -0.01090
Cu5 -0.00098 -0.00206 -0.00729
Cu6 -0.00342 0.00323 -0.01082
Cu7 0.00597 0.00273 -0.04341
Cu8 0.02574 -0.02357 0.02933
Cu9 -0.00182 -0.00272 -0.00770
Cu10 -0.00316 0.00362 -0.01058

P7 moved by 0.01500 0.00004 0.00003
O1 0.00367 -0.00373 -0.00324
O2 -0.00063 0.00003 0.00152
O3 -0.00423 -0.00280 0.00501
O4 -0.00048 0.00264 -0.00232
O5 -0.00215 0.00443 0.00151
O6 -0.00027 -0.00065 -0.00040
O7 0.00010 0.00135 0.00089
O8 -0.00001 0.00103 0.00084
O9 -0.00016 0.00085 -0.00090
O10 -0.00018 -0.00153 -0.00143
O11 -0.00206 0.00484 0.00211
O12 0.00049 -0.00225 0.00142
O13 -0.00049 0.00739 -0.00126
O14 0.00199 -0.00493 -0.00254
O15 0.00015 -0.00230 0.00097
O16 0.00070 0.00078 -0.00134
O17 0.00287 -0.00430 -0.00290
O18 -0.00132 0.00004 0.00017
O19 -0.00005 -0.00153 -0.00156
O20 0.00201 0.00613 0.00162
O21 0.43960 -0.01241 0.07868
O22 -0.00090 -0.00443 0.00124
O23 0.00031 -0.00008 0.00419
O24 0.11122 0.12499 0.07759
O25 0.00036 0.00102 -0.00227
O26 -0.00434 -0.00032 -0.00976
O27 -0.00211 -0.00008 -0.00118
O28 0.00210 -0.00209 -0.00075
O29 -0.00065 0.00328 -0.00324
O30 -0.00148 0.00486 -0.00229
O31 0.08217 -0.04506 0.04517
O32 0.14465 -0.01235 -0.14275
P1 0.00359 0.00068 0.00207
P2 -0.00408 -0.00077 -0.00017
P3 -0.00342 -0.00055 0.00041
P4 0.00262 -0.00331 -0.00775
P5 0.00250 -0.01719 0.00814
P6 -0.00133 0.00287 0.00039
P7 -0.89407 -0.03935 -0.04638
P8 0.00256 -0.00037 0.00291
Ca1 0.00034 -0.00493 0.00562
Ca2 -0.00656 0.00858 -0.00951
Cu1 0.00235 -0.00312 -0.00069
Cu2 0.00003 0.00008 0.00056
Cu3 0.00249 -0.00354 -0.00145
Cu4 -0.00240 0.00354 0.00229
Cu5 0.00055 0.00025 0.00041
Cu6 0.00368 -0.00096 0.00814
Cu7 0.04416 -0.02360 -0.02042
Cu8 0.07845 0.01545 0.00917
Cu9 -0.00047 0.00002 0.00048
Cu10 -0.00184 0.00333 0.00303

P7 moved by -0.01500 -0.00004 -0.00003
O1 0.00052 -0.00523 -0.00029
O2 -0.00058 -0.00158 0.00028
O3 0.00415 0.00066 -0.00696
O4 -0.00039 0.00233 -0.00150
O5 -0.00200 0.00452 0.00201
O6 -0.00046 -0.00063 0.00054
O7 0.00020 0.00158 0.00147
O8 0.00005 0.00113 0.00134
O9 0.00090 0.00042 0.00069
O10 -0.00013 -0.00142 -0.00093
O11 -0.00205 0.00487 0.00248
O12 0.00039 -0.00270 0.00244
O13 0.00013 -0.00234 -0.00150
O14 0.00213 -0.00483 -0.00204
O15 0.00026 -0.00262 0.00181
O16 0.00051 0.00078 -0.00039
O17 0.00303 -0.00422 -0.00238
O18 -0.00148 -0.00003 0.00126
O19 0.00002 -0.00142 -0.00103
O20 -0.00614 -0.00090 0.00071
O21 -0.39527 0.01794 -0.06208
O22 0.00038 0.00215 0.00230
O23 0.00028 0.00085 0.00440
O24 -0.10826 -0.12333 -0.07577
O25 0.00011 0.00118 -0.00137
O26 0.00377 -0.00043 0.00118
O27 -0.00225 0.00027 -0.00031
O28 0.00210 -0.00310 -0.00156
O29 -0.00055 0.00295 -0.00236
O30 0.00596 -0.00485 0.00387
O31 -0.07945 0.03770 -0.03886
O32 -0.14328 0.01290 0.15058
P1 0.00361 0.00081 0.00056
P2 -0.00315 -0.00071 -0.00247
P3 -0.00340 -0.00037 -0.00111
P4 0.00405 0.00410 0.00824
P5 -0.00075 0.01206 -0.00780
P6 -0.00060 0.00213 -0.00064
P7 0.83520 0.04461 0.02087
P8 0.00255 -0.00014 0.00133
Ca1 0.00034 -0.00410 0.00236
Ca2 0.00585 0.00045 0.00156
Cu1 0.00225 -0.00310 -0.00171
Cu2 -0.00006 -0.00008 -0.00001
Cu3 0.00243 -0.00358 -0.00211
Cu4 -0.00252 0.00358 0.00124
Cu5 -0.00050 -0.00025 -0.00097
Cu6 -0.00810 0.00718 -0.00571
Cu7 -0.04047 0.01610 0.01537
Cu8 -0.07670 -0.01449 -0.00886
Cu9 -0.00067 -0.00025 -0.00016
Cu10 -0.00194 0.00336 0.00199

P7 moved by -0.00531 0.01403 -0.00002
O1 0.00276 0.00217 -0.00430
O2 0.00005 0.00042 -0.00041
O3 0.00441 0.00567 -0.00107
O4 -0.00034 0.00194 -0.00067
O5 -0.00183 0.00463 0.00260
O6 -0.00068 -0.00060 0.00162
O7 0.00023 0.00229 0.00225
O8 0.00011 0.00125 0.00194
O9 -0.00048 -0.00078 0.00637
O10 -0.00004 -0.00126 -0.00035
O11 -0.00233 0.00527 0.00297
O12 0.00020 -0.00374 0.00442
O13 -0.00318 -0.00501 -0.01255
O14 0.00228 -0.00467 -0.00145
O15 0.00039 -0.00300 0.00282
O16 0.00029 0.00078 0.00076
O17 0.00323 -0.00412 -0.00175
O18 -0.00164 -0.00003 0.00232
O19 0.00009 -0.00131 -0.00043
O20 -0.00249 0.00023 0.00268
O21 -0.16976 0.09261 -0.01816
O22 -0.00766 -0.00409 0.00344
O23 0.00040 0.00096 0.00561
O24 0.05572 0.31918 0.16100
O25 -0.00018 0.00118 -0.00001
O26 0.00364 0.00059 -0.00169
O27 -0.00192 0.00047 0.00035
O28 0.00220 -0.00315 0.00005
O29 -0.00040 0.00259 -0.00137
O30 0.00715 -0.00142 0.00650
O31 -0.08169 0.27929 -0.14127
O32 -0.07095 0.07079 0.08027
P1 0.00366 0.00084 -0.00115
P2 -0.00046 -0.00187 -0.00635
P3 -0.00336 -0.00016 -0.00290
P4 0.00040 -0.01481 0.00946
P5 -0.00776 0.00676 0.00016
P6 -0.00084 0.00212 -0.00293
P7 0.27230 -0.84278 -0.06855
P8 0.00245 0.00012 -0.00042
Ca1 0.00032 -0.00439 0.00117
Ca2 0.00321 0.00151 -0.00587
Cu1 0.00214 -0.00307 -0.00289
Cu2 -0.00018 -0.00027 -0.00066
Cu3 0.00236 -0.00345 -0.00243
Cu4 -0.00272 0.00368 -0.00005
Cu5 -0.00158 0.00163 0.00201
Cu6 -0.01358 0.01838 -0.03184
Cu7 0.04176 0.07222 0.00261
Cu8 -0.03291 0.00149 0.00838
Cu9 -0.00071 -0.00049 -0.00093
Cu10 -0.00206 0.00338 0.00074

P7 moved by 0.00531 -0.01403 0.00002
O1 0.00137 -0.01110 0.00085
O2 -0.00126 -0.00197 0.00215
O3 -0.00437 -0.00777 -0.00100
O4 -0.00053 0.00303 -0.00315
O5 -0.00232 0.00433 0.00091
O6 -0.00006 -0.00068 -0.00148
O7 0.00008 0.00064 0.00011
O8 -0.00007 0.00091 0.00024
O9 0.00121 0.00205 -0.00664
O10 -0.00027 -0.00169 -0.00201
O11 -0.00179 0.00443 0.00161
O12 0.00067 -0.00120 -0.00056
O13 0.00272 0.00998 0.00957
O14 0.00184 -0.00508 -0.00313
O15 0.00002 -0.00192 -0.00004
O16 0.00093 0.00078 -0.00250
O17 0.00266 -0.00440 -0.00353
O18 -0.00115 0.00005 -0.00089
O19 -0.00012 -0.00165 -0.00216
O20 -0.00171 0.00503 -0.00035
O21 0.16831 -0.08210 0.02429
O22 0.00707 0.00175 0.00011
O23 0.00018 -0.00020 0.00297
O24 -0.06636 -0.33522 -0.17321
O25 0.00066 0.00101 -0.00364
O26 -0.00423 -0.00141 -0.00688
O27 -0.00244 -0.00027 -0.00184
O28 0.00200 -0.00204 -0.00236
O29 -0.00079 0.00364 -0.00423
O30 -0.00276 0.00137 -0.00509
O31 0.07624 -0.25925 0.12768
O32 0.07444 -0.07242 -0.08184
P1 0.00354 0.00065 0.00379
P2 -0.00675 0.00038 0.00370
P3 -0.00346 -0.00076 0.00221
P4 0.00644 0.01561 -0.00882
P5 0.00977 -0.01174 0.00039
P6 -0.00109 0.00288 0.00268
P7 -0.26536 0.83498 0.09829
P8 0.00266 -0.00063 0.00467
Ca1 0.00036 -0.00463 0.00681
Ca2 -0.00389 0.00760 -0.00214
Cu1 0.00246 -0.00314 0.00049
Cu2 0.00016 0.00027 0.00121
Cu3 0.00256 -0.00367 -0.00111
Cu4 -0.00220 0.00345 0.00358
Cu5 0.00160 -0.00165 -0.00256
Cu6 0.00893 -0.01171 0.03389
Cu7 -0.03751 -0.07848 -0.00799
Cu8 0.03382 -0.00168 -0.00856
Cu9 -0.00043 0.00027 0.00124
Cu10 -0.00172 0.00330 0.00429

P7 moved by -0.00041 -0.00109 0.01496
O1 0.00211 -0.00794 -0.00869
O2 0.00156 -0.00183 -0.00787
O3 0.00073 -0.00271 -0.00407
O4 -0.00158 0.00587 -0.01096
O5 -0.00366 0.00354 -0.00360
O6 0.00165 -0.00076 -0.01002
O7 -0.00063 0.00042 -0.00416
O8 -0.00056 0.00001 -0.00428
O9 0.00288 0.00089 -0.00932
O10 -0.00073 -0.00255 -0.00652
O11 -0.00372 0.00389 -0.00311
O12 -0.00071 0.00097 -0.00728
O13 0.00175 0.00205 -0.00156
O14 0.00049 -0.00586 -0.00763
O15 -0.00098 0.00094 -0.00765
O16 0.00262 0.00071 -0.01100
O17 0.00110 -0.00516 -0.00834
O18 0.00012 0.00014 -0.00929
O19 -0.00067 -0.00253 -0.00677
O20 -0.00826 -0.00465 -0.00313
O21 0.06763 0.01923 0.11847
O22 -0.00213 -0.00710 0.03945
O23 -0.00053 -0.00119 -0.00506
O24 0.05222 0.18154 0.20497
O25 0.00286 0.00091 -0.01363
O26 -0.00050 0.00345 -0.00767
O27 -0.00433 -0.00186 -0.00732
O28 0.00152 -0.00135 -0.01280
O29 -0.00185 0.00644 -0.01186
O30 -0.00109 -0.00356 0.00015
O31 0.04127 -0.14891 0.19992
O32 -0.16606 0.01916 0.41016
P1 0.00337 -0.00108 0.01739
P2 -0.00356 -0.00269 0.01489
P3 -0.00361 -0.00241 0.01578
P4 -0.00497 0.00822 0.01803
P5 0.02099 0.00552 -0.00532
P6 -0.00053 0.00323 0.01953
P7 0.00801 -0.04039 -0.93215
P8 0.00332 -0.00268 0.01821
Ca1 0.00040 -0.00462 0.01787
Ca2 0.00171 -0.00189 0.03204
Cu1 0.00334 -0.00332 0.00958
Cu2 0.00094 0.00176 0.00630
Cu3 0.00339 -0.00387 0.00890
Cu4 -0.00139 0.00326 0.01259
Cu5 0.00205 0.00264 0.00572
Cu6 0.00213 -0.01316 0.02379
Cu7 0.01355 -0.03364 -0.05957
Cu8 -0.03091 0.02752 -0.02402
Cu9 0.00007 0.00221 0.00709
Cu10 -0.00079 0.00311 0.01381

P7 moved by 0.00041 0.00109 -0.01496
O1 0.00196 -0.00100 0.00523
O2 -0.00277 0.00030 0.00955
O3 -0.00081 0.00059 0.00185
O4 0.00071 -0.00090 0.00712
O5 -0.00049 0.00541 0.00711
O6 -0.00238 -0.00053 0.01014
O7 0.00094 0.00250 0.00651
O8 0.00061 0.00215 0.00645
O9 -0.00214 0.00039 0.00908
O10 0.00042 -0.00039 0.00416
O11 -0.00039 0.00581 0.00769
O12 0.00158 -0.00591 0.01113
O13 -0.00221 0.00303 -0.00164
O14 0.00362 -0.00390 0.00304
O15 0.00138 -0.00585 0.01041
O16 -0.00141 0.00086 0.00925
O17 0.00479 -0.00337 0.00304
O18 -0.00291 -0.00013 0.01070
O19 0.00063 -0.00043 0.00416
O20 0.00405 0.00974 0.00548
O21 -0.07525 -0.01064 -0.11463
O22 0.00152 0.00490 -0.03567
O23 0.00111 0.00196 0.01362
O24 -0.05493 -0.18612 -0.20273
O25 -0.00239 0.00130 0.00995
O26 -0.00007 -0.00419 -0.00077
O27 -0.00004 0.00206 0.00582
O28 0.00267 -0.00383 0.01044
O29 0.00065 -0.00020 0.00624
O30 0.00552 0.00350 0.00150
O31 -0.04354 0.15477 -0.19851
O32 0.14741 -0.01448 -0.37781
P1 0.00383 0.00257 -0.01473
P2 -0.00366 0.00120 -0.01751
P3 -0.00320 0.00148 -0.01645
P4 0.01205 -0.00760 -0.01737
P5 -0.01916 -0.01031 0.00543
P6 -0.00139 0.00175 -0.01973
P7 0.01706 0.03049 0.90019
P8 0.00179 0.00217 -0.01393
Ca1 0.00028 -0.00439 -0.00987
Ca2 -0.00244 0.01082 -0.03959
Cu1 0.00126 -0.00289 -0.01197
Cu2 -0.00096 -0.00176 -0.00574
Cu3 0.00154 -0.00325 -0.01242
Cu4 -0.00353 0.00385 -0.00905
Cu5 -0.00205 -0.00268 -0.00628
Cu6 -0.00691 0.01980 -0.02166
Cu7 -0.01002 0.02717 0.05505
Cu8 0.03188 -0.02701 0.02328
Cu9 -0.00120 -0.00244 -0.00676
Cu10 -0.00298 0.00358 -0.00877

Ca1 moved by 0.01500 0.00004 0.00003
O1 0.00206 -0.00450 -0.00179
O2 -0.00059 -0.00079 0.00081
O3 -0.00002 -0.00108 -0.00112
O4 -0.00044 0.00251 -0.00198
O5 -0.00206 0.00447 0.00172
O6 -0.00036 -0.00063 -0.00004
O7 0.00015 0.00146 0.00115
O8 -0.00005 0.00102 0.00118
O9 0.00039 0.00063 -0.00015
O10 -0.00016 -0.00149 -0.00122
O11 -0.00207 0.00485 0.00226
O12 0.00043 -0.00245 0.00187
O13 -0.00020 0.00248 -0.00146
O14 0.00205 -0.00488 -0.00233
O15 0.00024 -0.00236 0.00145
O16 0.00061 0.00078 -0.00090
O17 0.00468 -0.00504 -0.00074
O18 0.00410 -0.00283 0.00965
O19 0.00055 -0.00216 -0.00227
O20 0.00397 0.00129 -0.00139
O21 -0.00296 0.00425 0.00262
O22 -0.00037 -0.00148 0.00190
O23 0.03029 0.00368 0.00418
O24 -0.00001 0.00148 0.00128
O25 -0.00192 -0.00240 0.00042
O26 0.00531 -0.00049 -0.00438
O27 0.00761 -0.01090 -0.00736
O28 0.01497 0.01891 -0.00147
O29 -0.00033 0.00383 -0.00443
O30 0.00286 -0.00061 0.00022
O31 0.00059 -0.00310 0.00273
O32 0.00156 0.00012 -0.00077
P1 0.00357 0.00074 0.00145
P2 -0.00360 -0.00076 -0.00122
P3 -0.00346 -0.00045 -0.00036
P4 0.00341 0.00045 0.00044
P5 -0.00438 -0.00096 0.00495
P6 0.02854 0.00769 -0.00961
P7 -0.00254 0.00023 -0.00203
P8 -0.00357 0.00118 0.00413
Ca1 -0.09671 -0.01911 0.00491
Ca2 0.00366 0.00934 -0.00338
Cu1 0.00245 -0.00313 -0.00100
Cu2 0.00001 0.00000 0.00031
Cu3 0.00247 -0.00356 -0.00170
Cu4 -0.00245 0.00356 0.00183
Cu5 0.00002 0.00001 -0.00024
Cu6 -0.00229 0.00311 0.00127
Cu7 0.00187 -0.00333 -0.00250
Cu8 0.00083 0.00017 -0.00033
Cu9 0.00275 -0.00271 0.00098
Cu10 -0.00145 0.00288 0.00248

Ca1 moved by -0.01500 -0.00004 -0.00003
O1 0.00208 -0.00448 -0.00173
O2 -0.00061 -0.00079 0.00092
O3 -0.00001 -0.00106 -0.00106
O4 -0.00043 0.00246 -0.00186
O5 -0.00210 0.00449 0.00179
O6 -0.00037 -0.00065 0.00016
O7 0.00015 0.00147 0.00121
O8 0.00010 0.00114 0.00099
O9 0.00036 0.00063 -0.00003
O10 -0.00015 -0.00146 -0.00115
O11 -0.00205 0.00486 0.00232
O12 0.00044 -0.00249 0.00197
O13 -0.00019 0.00244 -0.00136
O14 0.00206 -0.00487 -0.00227
O15 0.00016 -0.00255 0.00131
O16 0.00061 0.00078 -0.00086
O17 0.00116 -0.00349 -0.00461
O18 -0.00700 0.00285 -0.00817
O19 -0.00061 -0.00078 -0.00030
O20 -0.00821 0.00397 0.00381
O21 -0.00294 0.00425 0.00266
O22 -0.00009 -0.00073 0.00172
O23 -0.02785 -0.00185 0.00455
O24 0.00005 0.00148 0.00133
O25 0.00241 0.00445 -0.00423
O26 -0.00592 -0.00021 -0.00423
O27 -0.01211 0.01121 0.00596
O28 -0.01087 -0.02537 -0.00079
O29 -0.00089 0.00238 -0.00115
O30 0.00141 0.00042 0.00130
O31 0.00058 -0.00316 0.00287
O32 0.00123 -0.00015 -0.00065
P1 0.00363 0.00075 0.00122
P2 -0.00360 -0.00074 -0.00140
P3 -0.00336 -0.00048 -0.00030
P4 0.00341 0.00047 0.00026
P5 0.00651 -0.00411 -0.00445
P6 -0.03020 -0.00127 0.00992
P7 -0.00256 0.00028 -0.00221
P8 0.00886 -0.00169 -0.00001
Ca1 0.09556 0.00874 0.00226
Ca2 -0.00429 -0.00011 -0.00483
Cu1 0.00215 -0.00309 -0.00138
Cu2 -0.00003 0.00000 0.00025
Cu3 0.00246 -0.00356 -0.00182
Cu4 -0.00247 0.00356 0.00172
Cu5 0.00001 -0.00001 -0.00031
Cu6 -0.00231 0.00311 0.00114
Cu7 0.00191 -0.00336 -0.00252
Cu8 0.00028 0.00004 0.00001
Cu9 -0.00402 0.00239 -0.00056
Cu10 -0.00233 0.00380 0.00260

Ca1 moved by -0.00531 0.01403 -0.00002
O1 0.00207 -0.00447 -0.00174
O2 -0.00060 -0.00078 0.00089
O3 -0.00001 -0.00106 -0.00105
O4 -0.00044 0.00248 -0.00189
O5 -0.00209 0.00448 0.00177
O6 -0.00037 -0.00064 0.00011
O7 0.00015 0.00147 0.00119
O8 0.00006 0.00110 0.00105
O9 0.00037 0.00063 -0.00006
O10 -0.00015 -0.00147 -0.00117
O11 -0.00206 0.00486 0.00230
O12 0.00044 -0.00248 0.00195
O13 -0.00023 0.00247 -0.00146
O14 0.00206 -0.00487 -0.00228
O15 0.00019 -0.00243 0.00139
O16 0.00061 0.00078 -0.00088
O17 0.00071 -0.00325 -0.00269
O18 -0.00596 0.00659 -0.01276
O19 -0.00088 0.00063 0.00048
O20 -0.00614 0.01826 0.00973
O21 -0.00279 0.00428 0.00293
O22 -0.00075 0.00243 0.00063
O23 -0.00154 0.00203 0.00498
O24 0.00017 0.00152 0.00132
O25 0.00280 -0.00452 -0.00162
O26 -0.00157 0.00592 0.00503
O27 -0.01418 0.02457 0.02149
O28 0.02211 0.02826 0.00281
O29 -0.00098 0.00173 -0.00156
O30 0.00269 0.00401 0.00114
O31 0.00065 -0.00324 0.00295
O32 0.00082 -0.00028 -0.00080
P1 0.00362 0.00074 0.00128
P2 -0.00360 -0.00074 -0.00136
P3 -0.00338 -0.00050 -0.00034
P4 0.00342 0.00039 0.00031
P5 0.00394 -0.02692 -0.00571
P6 -0.03008 0.05846 -0.00425
P7 -0.00295 0.00024 -0.00228
P8 0.00864 -0.00240 -0.00466
Ca1 0.02369 -0.14662 -0.01510
Ca2 0.00259 0.01718 -0.00327
Cu1 0.00222 -0.00313 -0.00131
Cu2 -0.00003 0.00000 0.00026
Cu3 0.00246 -0.00356 -0.00179
Cu4 -0.00246 0.00356 0.00175
Cu5 0.00001 0.00000 -0.00029
Cu6 -0.00230 0.00313 0.00114
Cu7 0.00199 -0.00328 -0.00243
Cu8 0.00013 0.00040 0.00052
Cu9 -0.00061 0.01130 -0.00078
Cu10 -0.00243 0.00269 0.00415

Ca1 moved by 0.00531 -0.01403 0.00002
O1 0.00207 -0.00451 -0.00178
O2 -0.00059 -0.00080 0.00084
O3 -0.00002 -0.00109 -0.00113
O4 -0.00044 0.00250 -0.00195
O5 -0.00207 0.00448 0.00173
O6 -0.00036 -0.00064 0.00000
O7 0.00015 0.00146 0.00116
O8 -0.00002 0.00106 0.00112
O9 0.00039 0.00063 -0.00012
O10 -0.00016 -0.00148 -0.00120
O11 -0.00207 0.00485 0.00227
O12 0.00043 -0.00246 0.00189
O13 -0.00016 0.00245 -0.00136
O14 0.00205 -0.00488 -0.00232
O15 0.00021 -0.00248 0.00136
O16 0.00061 0.00078 -0.00088
O17 0.00516 -0.00527 -0.00260
O18 0.00319 -0.00660 0.01478
O19 0.00083 -0.00356 -0.00308
O20 0.00187 -0.01312 -0.00799
O21 -0.00311 0.00423 0.00234
O22 0.00030 -0.00461 0.00303
O23 0.00217 -0.00087 0.00382
O24 -0.00013 0.00143 0.00128
O25 -0.00227 0.00677 -0.00208
O26 0.00091 -0.00636 -0.01373
O27 0.00876 -0.02168 -0.02135
O28 -0.01948 -0.03595 -0.00502
O29 -0.00023 0.00447 -0.00401
O30 0.00165 -0.00415 0.00033
O31 0.00052 -0.00302 0.00264
O32 0.00197 0.00025 -0.00063
P1 0.00359 0.00074 0.00140
P2 -0.00360 -0.00075 -0.00126
P3 -0.00344 -0.00043 -0.00031
P4 0.00340 0.00053 0.00041
P5 -0.00194 0.02162 0.00620
P6 0.02685 -0.05411 0.00420
P7 -0.00216 0.00027 -0.00195
P8 -0.00342 0.00184 0.00882
Ca1 -0.01913 0.13754 0.02090
Ca2 -0.00336 -0.00825 -0.00497
Cu1 0.00238 -0.00309 -0.00107
Cu2 0.00000 0.00000 0.00030
Cu3 0.00247 -0.00356 -0.00173
Cu4 -0.00246 0.00356 0.00180
Cu5 0.00002 0.00001 -0.00025
Cu6 -0.00230 0.00308 0.00127
Cu7 0.00179 -0.00341 -0.00258
Cu8 0.00100 -0.00017 -0.00082
Cu9 -0.00046 -0.01131 0.00133
Cu10 -0.00134 0.00400 0.00094

Ca1 moved by -0.00041 -0.00109 0.01496
O1 0.00061 -0.00533 -0.00664
O2 0.00124 -0.00085 -0.00837
O3 -0.00054 -0.00203 -0.00598
O4 -0.00150 0.00561 -0.01024
O5 -0.00341 0.00352 -0.00318
O6 0.00149 -0.00072 -0.00923
O7 -0.00037 0.00049 -0.00368
O8 -0.00058 -0.00001 -0.00395
O9 0.00221 0.00053 -0.00928
O10 -0.00069 -0.00246 -0.00604
O11 -0.00350 0.00397 -0.00258
O12 -0.00063 0.00063 -0.00637
O13 -0.00129 0.00556 -0.00970
O14 0.00062 -0.00576 -0.00717
O15 -0.00055 0.00022 -0.00621
O16 0.00243 0.00060 -0.00999
O17 0.00575 -0.00477 -0.00970
O18 0.00799 -0.01086 0.03950
O19 -0.00097 -0.00548 -0.00948
O20 -0.00510 0.01113 0.03357
O21 -0.00485 0.00341 -0.00267
O22 0.00224 -0.00062 -0.01085
O23 0.00516 0.00659 0.03964
O24 -0.00056 0.00071 -0.00350
O25 -0.00591 0.00079 0.01390
O26 -0.00119 0.00861 -0.00699
O27 -0.00134 0.02227 0.02894
O28 0.00388 -0.01481 0.03227
O29 -0.00124 0.00928 -0.01405
O30 -0.00340 0.00101 -0.00480
O31 -0.00068 -0.00036 -0.00512
O32 0.00302 -0.00079 -0.00763
P1 0.00336 -0.00097 0.01603
P2 -0.00380 -0.00247 0.01333
P3 -0.00373 -0.00146 0.01435
P4 0.00323 -0.00137 0.01506
P5 0.00790 -0.00889 0.04850
P6 -0.02092 -0.00059 -0.05431
P7 -0.00092 -0.00212 0.01161
P8 -0.00314 -0.00427 0.03814
Ca1 0.00528 -0.01080 -0.16030
Ca2 -0.00002 0.00445 -0.01846
Cu1 0.00336 -0.00346 0.00899
Cu2 0.00091 0.00160 0.00577
Cu3 0.00344 -0.00381 0.00809
Cu4 -0.00149 0.00331 0.01160
Cu5 0.00087 0.00161 0.00522
Cu6 -0.00138 0.00292 0.01099
Cu7 0.00288 -0.00355 0.00812
Cu8 -0.00008 0.00247 0.00694
Cu9 0.00680 -0.00777 -0.00263
Cu10 -0.00086 0.00502 0.00853

Ca1 moved by 0.00041 0.00109 -0.01496
O1 0.00353 -0.00365 0.00313
O2 -0.00244 -0.00073 0.01013
O3 0.00051 -0.00011 0.00382
O4 0.00063 -0.00064 0.00642
O5 -0.00073 0.00544 0.00670
O6 -0.00222 -0.00057 0.00938
O7 0.00068 0.00244 0.00605
O8 0.00062 0.00218 0.00613
O9 -0.00147 0.00073 0.00913
O10 0.00038 -0.00048 0.00370
O11 -0.00062 0.00574 0.00717
O12 0.00151 -0.00558 0.01024
O13 0.00091 -0.00066 0.00691
O14 0.00350 -0.00399 0.00259
O15 0.00096 -0.00515 0.00899
O16 -0.00122 0.00096 0.00827
O17 0.00024 -0.00373 0.00435
O18 -0.00986 0.00964 -0.03452
O19 0.00092 0.00250 0.00684
O20 0.00108 -0.00702 -0.03425
O21 -0.00104 0.00510 0.00796
O22 -0.00269 -0.00160 0.01458
O23 -0.00486 -0.00597 -0.03111
O24 0.00061 0.00225 0.00611
O25 0.00625 0.00139 -0.01728
O26 0.00056 -0.00941 -0.00212
O27 -0.00324 -0.02131 -0.03009
O28 0.00047 0.01010 -0.03479
O29 0.00002 -0.00304 0.00847
O30 0.00780 -0.00124 0.00631
O31 0.00185 -0.00590 0.01075
O32 -0.00024 0.00077 0.00620
P1 0.00384 0.00246 -0.01341
P2 -0.00340 0.00097 -0.01600
P3 -0.00309 0.00054 -0.01506
P4 0.00358 0.00231 -0.01440
P5 -0.00610 0.00403 -0.04930
P6 0.01906 0.00544 0.05334
P7 -0.00420 0.00263 -0.01589
P8 0.00827 0.00364 -0.03343
Ca1 -0.00528 0.00333 0.16919
Ca2 -0.00063 0.00460 0.01075
Cu1 0.00123 -0.00276 -0.01139
Cu2 -0.00093 -0.00160 -0.00523
Cu3 0.00148 -0.00331 -0.01164
Cu4 -0.00343 0.00381 -0.00808
Cu5 -0.00085 -0.00161 -0.00578
Cu6 -0.00323 0.00329 -0.00861
Cu7 0.00090 -0.00313 -0.01317
Cu8 0.00122 -0.00226 -0.00729
Cu9 -0.00791 0.00740 0.00279
Cu10 -0.00292 0.00170 -0.00355

Cu1 moved by 0.01500 0.00004 0.00003
O1 0.00197 -0.00455 -0.00211
O2 -0.00047 -0.00078 0.00016
O3 -0.00005 -0.00115 -0.00144
O4 -0.00115 0.00356 -0.00532
O5 -0.01971 0.00406 0.00005
O6 0.02080 -0.01145 0.02500
O7 0.00003 0.00134 0.00094
O8 0.04834 0.00377 -0.01082
O9 0.00050 0.00063 -0.00071
O10 0.00007 -0.00192 -0.00160
O11 -0.00215 0.00475 0.00195
O12 0.00043 -0.00205 0.00147
O13 -0.00027 0.00269 -0.00200
O14 0.00292 -0.00587 -0.00183
O15 0.01217 0.00612 0.01063
O16 -0.00166 -0.00722 -0.00443
O17 0.00226 -0.00596 -0.00074
O18 -0.00113 0.00368 -0.00377
O19 0.00061 0.00196 -0.00051
O20 -0.00211 0.00272 0.00042
O21 -0.00307 0.00419 0.00227
O22 -0.00006 -0.00112 0.00107
O23 0.00033 0.00030 0.00382
O24 -0.00002 0.00141 0.00095
O25 0.00023 0.00114 -0.00242
O26 -0.00035 -0.00049 -0.00488
O27 -0.00229 -0.00012 -0.00111
O28 0.00203 -0.00252 -0.00184
O29 0.01187 0.00408 0.01731
O30 0.00204 -0.00023 0.00030
O31 0.00051 -0.00291 0.00221
O32 0.00150 0.00000 -0.00137
P1 0.00148 0.00539 -0.00143
P2 -0.00364 -0.00081 -0.00041
P3 0.03724 0.05667 0.01510
P4 0.00336 0.00035 0.00143
P5 0.00099 -0.00245 0.00139
P6 -0.00100 0.00286 0.00105
P7 -0.00251 0.00010 -0.00107
P8 0.00849 -0.01024 0.00609
Ca1 0.00049 -0.00454 0.00509
Ca2 -0.00033 0.00452 -0.00304
Cu1 -0.12117 -0.05321 -0.06060
Cu2 0.00032 -0.00652 0.00332
Cu3 0.00270 -0.00365 -0.00089
Cu4 -0.00220 0.00282 0.00284
Cu5 0.00009 0.00011 0.00010
Cu6 -0.00223 0.00309 0.00190
Cu7 0.00196 -0.00336 -0.00177
Cu8 0.00061 0.00027 0.00030
Cu9 -0.00184 -0.00028 -0.00075
Cu10 0.00311 0.01076 0.00971

Cu1 moved by -0.01500 -0.00004 -0.00003
O1 0.00217 -0.00443 -0.00141
O2 -0.00073 -0.00079 0.00158
O3 0.00002 -0.00099 -0.00073
O4 0.00020 0.00132 0.00162
O5 0.01568 0.00484 0.00338
O6 -0.02215 0.01016 -0.02463
O7 0.00027 0.00159 0.00141
O8 -0.04124 0.00134 0.01246
O9 0.00025 0.00063 0.00054
O10 -0.00041 -0.00096 -0.00071
O11 -0.00198 0.00496 0.00263
O12 0.00044 -0.00290 0.00238
O13 -0.00012 0.00223 -0.00080
O14 0.00110 -0.00390 -0.00279
O15 -0.01171 -0.01226 -0.00811
O16 0.00294 0.00865 0.00247
O17 0.00354 -0.00252 -0.00451
O18 -0.00161 -0.00360 0.00515
O19 -0.00062 -0.00482 -0.00206
O20 -0.00207 0.00249 0.00189
O21 -0.00283 0.00431 0.00301
O22 -0.00040 -0.00110 0.00262
O23 0.00025 0.00047 0.00476
O24 0.00006 0.00155 0.00166
O25 0.00022 0.00105 -0.00126
O26 -0.00025 -0.00027 -0.00368
O27 -0.00206 0.00032 -0.00038
O28 0.00217 -0.00267 -0.00049
O29 -0.01304 0.00230 -0.02331
O30 0.00231 0.00004 0.00117
O31 0.00067 -0.00335 0.00340
O32 0.00130 -0.00002 -0.00005
P1 0.00617 -0.00395 0.00388
P2 -0.00356 -0.00069 -0.00223
P3 -0.04377 -0.05672 -0.01559
P4 0.00345 0.00058 -0.00074
P5 0.00095 -0.00255 -0.00116
P6 -0.00093 0.00214 -0.00128
P7 -0.00260 0.00041 -0.00318
P8 -0.00333 0.00940 -0.00187
Ca1 0.00019 -0.00448 0.00291
Ca2 -0.00034 0.00450 -0.00494
Cu1 0.11859 0.04468 0.05929
Cu2 -0.00046 0.00649 -0.00263
Cu3 0.00221 -0.00347 -0.00266
Cu4 -0.00273 0.00431 0.00078
Cu5 -0.00007 -0.00010 -0.00065
Cu6 -0.00237 0.00312 0.00050
Cu7 0.00182 -0.00333 -0.00326
Cu8 0.00053 -0.00004 -0.00061
Cu9 0.00069 0.00005 0.00106
Cu10 -0.00680 -0.00407 -0.00483

Cu1 moved by -0.00531 0.01403 -0.00002
O1 0.00213 -0.00446 -0.00156
O2 -0.00067 -0.00078 0.00124
O3 0.00001 -0.00103 -0.00089
O4 -0.00092 0.00018 -0.00035
O5 0.01086 -0.00387 0.00531
O6 -0.01635 0.02022 -0.03327
O7 0.00020 0.00150 0.00130
O8 0.01863 -0.00060 0.00071
O9 0.00030 0.00063 0.00027
O10 -0.00185 0.00194 0.00118
O11 -0.00201 0.00486 0.00249
O12 0.00044 -0.00266 0.00231
O13 -0.00015 0.00233 -0.00108
O14 -0.00043 -0.00369 -0.00238
O15 0.01455 0.00070 0.00982
O16 0.00467 -0.00351 0.00243
O17 0.00344 -0.00570 -0.00339
O18 -0.00170 -0.00244 0.00245
O19 -0.00085 -0.00891 -0.00152
O20 -0.00207 0.00256 0.00155
O21 -0.00288 0.00428 0.00285
O22 -0.00033 -0.00110 0.00227
O23 0.00029 0.00040 0.00462
O24 0.00005 0.00152 0.00150
O25 0.00096 0.00183 -0.00162
O26 -0.00027 -0.00032 -0.00394
O27 -0.00201 0.00019 -0.00041
O28 0.00225 -0.00256 -0.00098
O29 -0.00310 0.01924 -0.00995
O30 0.00225 -0.00002 0.00098
O31 0.00063 -0.00325 0.00313
O32 0.00134 -0.00002 -0.00035
P1 0.01360 -0.00253 -0.00320
P2 -0.00356 -0.00063 -0.00188
P3 -0.03815 0.04765 -0.02968
P4 0.00342 0.00053 -0.00024
P5 0.00096 -0.00254 -0.00059
P6 -0.00155 0.00257 -0.00065
P7 -0.00258 0.00034 -0.00271
P8 -0.00338 0.01654 -0.01400
Ca1 0.00027 -0.00453 0.00328
Ca2 -0.00034 0.00453 -0.00451
Cu1 0.00056 -0.09126 0.05745
Cu2 0.00030 0.01388 -0.00271
Cu3 0.00238 -0.00363 -0.00227
Cu4 -0.00324 0.00322 0.00311
Cu5 -0.00003 -0.00006 -0.00051
Cu6 -0.00234 0.00312 0.00081
Cu7 0.00185 -0.00334 -0.00292
Cu8 0.00055 0.00003 -0.00041
Cu9 0.00048 -0.00022 -0.00042
Cu10 0.00343 -0.00123 0.01730

Cu1 moved by 0.00531 -0.01403 0.00002
O1 0.00202 -0.00452 -0.00195
O2 -0.00053 -0.00080 0.00050
O3 -0.00004 -0.00111 -0.00128
O4 0.00001 0.00470 -0.00331
O5 -0.01548 0.01397 -0.00135
O6 0.01547 -0.02125 0.03491
O7 0.00010 0.00142 0.00105
O8 -0.01894 0.00221 0.00161
O9 0.00045 0.00063 -0.00044
O10 0.00154 -0.00484 -0.00356
O11 -0.00211 0.00485 0.00208
O12 0.00043 -0.00229 0.00153
O13 -0.00023 0.00258 -0.00173
O14 0.00448 -0.00603 -0.00220
O15 -0.01504 -0.00750 -0.00712
O16 -0.00336 0.00512 -0.00421
O17 0.00240 -0.00271 -0.00190
O18 -0.00106 0.00257 -0.00110
O19 0.00080 0.00606 -0.00093
O20 -0.00211 0.00265 0.00076
O21 -0.00302 0.00422 0.00243
O22 -0.00013 -0.00112 0.00142
O23 0.00029 0.00037 0.00396
O24 0.00000 0.00144 0.00111
O25 -0.00050 0.00036 -0.00203
O26 -0.00032 -0.00045 -0.00462
O27 -0.00235 0.00000 -0.00108
O28 0.00195 -0.00263 -0.00134
O29 0.00187 -0.01288 0.00436
O30 0.00210 -0.00017 0.00049
O31 0.00054 -0.00301 0.00248
O32 0.00145 -0.00001 -0.00108
P1 -0.00616 0.00377 0.00557
P2 -0.00364 -0.00088 -0.00075
P3 0.03016 -0.04932 0.02873
P4 0.00340 0.00039 0.00093
P5 0.00097 -0.00246 0.00083
P6 -0.00037 0.00243 0.00042
P7 -0.00253 0.00017 -0.00154
P8 0.00846 -0.01764 0.01803
Ca1 0.00041 -0.00449 0.00472
Ca2 -0.00033 0.00449 -0.00347
Cu1 0.00679 0.08674 -0.06163
Cu2 -0.00019 -0.01361 0.00351
Cu3 0.00254 -0.00349 -0.00127
Cu4 -0.00167 0.00390 0.00049
Cu5 0.00005 0.00007 -0.00004
Cu6 -0.00226 0.00310 0.00159
Cu7 0.00193 -0.00335 -0.00210
Cu8 0.00059 0.00020 0.00009
Cu9 -0.00164 0.00001 0.00076
Cu10 -0.00715 0.00808 -0.01232

Cu1 moved by -0.00041 -0.00109 0.01496
O1 0.00102 -0.00511 -0.00532
O2 0.00075 -0.00082 -0.00591
O3 -0.00042 -0.00180 -0.00465
O4 0.00084 0.01019 -0.01471
O5 0.01281 0.01105 0.02337
O6 0.02057 -0.03212 0.10464
O7 -0.00032 0.00058 -0.00248
O8 -0.00373 0.00234 0.03114
O9 0.00169 0.00042 -0.00662
O10 -0.00037 -0.00667 -0.00907
O11 -0.00295 0.00405 -0.00133
O12 0.00010 -0.00063 -0.00319
O13 -0.00096 0.00472 -0.00741
O14 0.00768 -0.00579 -0.00652
O15 0.01238 -0.01015 0.03998
O16 -0.00377 0.00301 0.01946
O17 -0.00321 0.00164 -0.00531
O18 0.00029 0.00439 -0.00980
O19 0.00258 0.00531 0.00169
O20 -0.00235 0.00386 -0.00597
O21 -0.00416 0.00366 -0.00112
O22 0.00150 -0.00127 -0.00592
O23 -0.00024 -0.00069 -0.00162
O24 -0.00041 0.00078 -0.00232
O25 0.00089 -0.00007 -0.00760
O26 -0.00080 -0.00164 -0.01027
O27 -0.00370 -0.00131 -0.00529
O28 0.00159 -0.00160 -0.00784
O29 0.01720 -0.00419 0.10397
O30 0.00086 -0.00145 -0.00368
O31 -0.00024 -0.00092 -0.00318
O32 0.00240 0.00010 -0.00736
P1 -0.01379 0.00092 0.04416
P2 -0.00395 -0.00099 0.00925
P3 -0.02091 -0.00935 -0.05707
P4 0.00323 -0.00081 0.01108
P5 0.00106 -0.00183 0.01285
P6 0.00063 0.00292 0.01197
P7 -0.00206 -0.00134 0.00853
P8 0.00957 -0.03338 0.02351
Ca1 0.00051 -0.00455 0.01418
Ca2 -0.00029 0.00448 0.00579
Cu1 -0.04979 0.04854 -0.29165
Cu2 0.01119 -0.01191 -0.00685
Cu3 0.00345 -0.00397 0.00611
Cu4 -0.00139 0.00542 0.00362
Cu5 0.00072 0.00116 0.00372
Cu6 -0.00162 0.00296 0.00831
Cu7 0.00262 -0.00350 0.00496
Cu8 0.00103 0.00167 0.00442
Cu9 -0.00219 0.00172 0.00649
Cu10 0.00451 0.02193 -0.00313

Cu1 moved by 0.00041 0.00109 -0.01496
O1 0.00313 -0.00387 0.00181
O2 -0.00195 -0.00076 0.00766
O3 0.00039 -0.00034 0.00248
O4 -0.00172 -0.00523 0.01094
O5 -0.01674 -0.00209 -0.01971
O6 -0.01933 0.02719 -0.09457
O7 0.00063 0.00235 0.00483
O8 0.00364 -0.00051 -0.02898
O9 -0.00094 0.00084 0.00646
O10 0.00005 0.00374 0.00667
O11 -0.00116 0.00566 0.00591
O12 0.00077 -0.00432 0.00705
O13 0.00058 0.00019 0.00461
O14 -0.00349 -0.00393 0.00190
O15 -0.01179 0.00531 -0.03707
O16 0.00498 -0.00142 -0.02105
O17 0.00910 -0.01018 0.00004
O18 -0.00305 -0.00434 0.01118
O19 -0.00263 -0.00835 -0.00429
O20 -0.00183 0.00136 0.00829
O21 -0.00173 0.00485 0.00640
O22 -0.00197 -0.00095 0.00962
O23 0.00083 0.00145 0.01020
O24 0.00045 0.00218 0.00493
O25 -0.00042 0.00228 0.00392
O26 0.00020 0.00088 0.00171
O27 -0.00066 0.00151 0.00381
O28 0.00261 -0.00359 0.00552
O29 -0.02145 0.01193 -0.12030
O30 0.00349 0.00126 0.00515
O31 0.00141 -0.00533 0.00880
O32 0.00039 -0.00012 0.00595
P1 0.02104 0.00033 -0.04092
P2 -0.00326 -0.00051 -0.01189
P3 0.01394 0.00823 0.05585
P4 0.00358 0.00174 -0.01040
P5 0.00087 -0.00317 -0.01262
P6 -0.00258 0.00208 -0.01220
P7 -0.00305 0.00185 -0.01279
P8 -0.00461 0.03294 -0.01966
Ca1 0.00018 -0.00447 -0.00620
Ca2 -0.00038 0.00455 -0.01379
Cu1 0.05544 -0.05182 0.29010
Cu2 -0.01117 0.01184 0.00737
Cu3 0.00146 -0.00316 -0.00965
Cu4 -0.00352 0.00174 -0.00008
Cu5 -0.00069 -0.00116 -0.00427
Cu6 -0.00298 0.00325 -0.00592
Cu7 0.00116 -0.00318 -0.01000
Cu8 0.00011 -0.00144 -0.00474
Cu9 0.00107 -0.00194 -0.00622
Cu10 -0.00837 -0.01541 0.00817

Cu2 moved by 0.01500 0.00004 0.00003
O1 0.00196 -0.00454 -0.00207
O2 -0.00045 -0.00087 0.00053
O3 -0.00003 -0.00109 -0.00138
O4 -0.00920 0.00043 0.00398
O5 0.01130 0.01918 0.01456
O6 0.07169 -0.05489 0.01319
O7 0.00060 0.00198 0.00026
O8 -0.00356 0.00411 0.00761
O9 0.00055 0.00075 -0.00107
O10 -0.00352 0.00157 0.00539
O11 -0.00249 0.00508 0.00214
O12 -0.00004 -0.00244 -0.00026
O13 -0.00030 0.00261 -0.00187
O14 0.01667 0.01118 0.01171
O15 -0.00852 -0.00454 0.00732
O16 0.07920 -0.05902 0.01228
O17 0.00251 -0.00402 -0.00281
O18 -0.00125 0.00018 -0.00025
O19 0.00050 -0.00093 -0.00225
O20 -0.00211 0.00272 0.00052
O21 -0.00306 0.00420 0.00231
O22 -0.00007 -0.00113 0.00115
O23 0.00025 0.00030 0.00377
O24 -0.00002 0.00142 0.00098
O25 0.00043 0.00101 -0.00229
O26 -0.00034 -0.00050 -0.00482
O27 -0.00232 -0.00003 -0.00115
O28 0.00204 -0.00252 -0.00175
O29 -0.00108 0.00309 -0.00496
O30 0.00205 -0.00022 0.00034
O31 0.00050 -0.00292 0.00225
O32 0.00149 0.00000 -0.00131
P1 0.07610 -0.00377 -0.02596
P2 -0.00310 -0.00218 0.00072
P3 0.06963 -0.00581 -0.02803
P4 0.00356 0.00029 0.00113
P5 0.00098 -0.00244 0.00127
P6 -0.00077 0.00254 0.00089
P7 -0.00251 0.00009 -0.00117
P8 0.00308 -0.00174 0.00412
Ca1 0.00036 -0.00452 0.00493
Ca2 -0.00033 0.00451 -0.00312
Cu1 0.00266 -0.00257 0.00998
Cu2 -0.29858 0.09015 -0.03894
Cu3 0.00131 -0.00291 -0.00311
Cu4 -0.00208 0.00397 0.01300
Cu5 -0.00013 0.00013 0.00012
Cu6 -0.00222 0.00310 0.00192
Cu7 0.00195 -0.00335 -0.00186
Cu8 0.00061 0.00026 0.00025
Cu9 -0.00073 0.00006 0.00062
Cu10 -0.00311 0.00398 0.00123

Cu2 moved by -0.01500 -0.00004 -0.00003
O1 0.00219 -0.00444 -0.00144
O2 -0.00075 -0.00070 0.00121
O3 0.00000 -0.00105 -0.00079
O4 0.00832 0.00453 -0.00790
O5 -0.01658 -0.01166 -0.01234
O6 -0.07869 0.05919 -0.01320
O7 -0.00030 0.00095 0.00211
O8 0.00341 -0.00198 -0.00547
O9 0.00020 0.00051 0.00090
O10 0.00341 -0.00448 -0.00772
O11 -0.00163 0.00462 0.00244
O12 0.00092 -0.00248 0.00413
O13 -0.00009 0.00230 -0.00093
O14 -0.01141 -0.01949 -0.01501
O15 0.00894 -0.00037 -0.00445
O16 -0.07166 0.05499 -0.01389
O17 0.00338 -0.00450 -0.00248
O18 -0.00154 -0.00017 0.00168
O19 -0.00053 -0.00203 -0.00036
O20 -0.00207 0.00250 0.00180
O21 -0.00284 0.00430 0.00298
O22 -0.00039 -0.00110 0.00254
O23 0.00034 0.00047 0.00481
O24 0.00006 0.00154 0.00163
O25 0.00004 0.00119 -0.00136
O26 -0.00025 -0.00027 -0.00374
O27 -0.00204 0.00023 -0.00033
O28 0.00216 -0.00268 -0.00057
O29 -0.00012 0.00313 -0.00066
O30 0.00229 0.00003 0.00113
O31 0.00067 -0.00333 0.00336
O32 0.00131 -0.00002 -0.00011
P1 -0.06936 0.00622 0.02902
P2 -0.00411 0.00068 -0.00337
P3 -0.07599 0.00392 0.02693
P4 0.00325 0.00063 -0.00043
P5 0.00096 -0.00256 -0.00102
P6 -0.00116 0.00246 -0.00114
P7 -0.00260 0.00042 -0.00309
P8 0.00203 0.00124 0.00015
Ca1 0.00032 -0.00451 0.00306
Ca2 -0.00034 0.00452 -0.00487
Cu1 0.00195 -0.00347 -0.01243
Cu2 0.29850 -0.09015 0.03952
Cu3 0.00364 -0.00422 -0.00039
Cu4 -0.00285 0.00298 -0.00941
Cu5 0.00015 -0.00013 -0.00067
Cu6 -0.00238 0.00312 0.00048
Cu7 0.00183 -0.00334 -0.00318
Cu8 0.00053 -0.00003 -0.00057
Cu9 -0.00041 -0.00029 -0.00029
Cu10 -0.00069 0.00272 0.00377

Cu2 moved by -0.00531 0.01403 -0.00002
O1 0.00194 -0.00458 -0.00222
O2 -0.00037 -0.00076 -0.00007
O3 -0.00009 -0.00119 -0.00153
O4 -0.00185 0.01153 -0.00815
O5 0.01080 0.04289 0.01588
O6 -0.09084 0.07549 -0.00446
O7 0.00014 0.00129 -0.00026
O8 -0.00581 -0.01310 -0.00427
O9 0.00052 0.00028 -0.00072
O10 -0.00575 -0.01575 -0.00644
O11 -0.00210 0.00436 0.00188
O12 0.00102 -0.00341 0.00247
O13 -0.00028 0.00276 -0.00217
O14 0.01629 0.03480 0.01308
O15 -0.00119 0.00662 -0.00472
O16 -0.08214 0.07185 -0.00511
O17 0.00289 -0.00475 -0.00309
O18 -0.00130 -0.00037 0.00007
O19 -0.00003 -0.00164 -0.00279
O20 -0.00212 0.00277 0.00030
O21 -0.00309 0.00418 0.00218
O22 -0.00002 -0.00113 0.00090
O23 0.00023 0.00021 0.00356
O24 -0.00003 0.00139 0.00086
O25 0.00050 0.00110 -0.00288
O26 -0.00036 -0.00054 -0.00500
O27 -0.00234 -0.00007 -0.00129
O28 0.00208 -0.00242 -0.00205
O29 -0.00002 0.00221 -0.00228
O30 0.00201 -0.00026 0.00020
O31 0.00049 -0.00286 0.00209
O32 0.00152 0.00000 -0.00152
P1 -0.00676 0.01037 0.03667
P2 -0.00365 0.00152 0.00056
P3 -0.01289 0.00860 0.03485
P4 0.00335 0.00034 0.00173
P5 0.00097 -0.00242 0.00166
P6 -0.00101 0.00259 0.00147
P7 -0.00250 0.00008 -0.00083
P8 0.00259 0.00201 0.00406
Ca1 0.00033 -0.00451 0.00516
Ca2 -0.00033 0.00452 -0.00280
Cu1 -0.00402 0.00818 -0.01573
Cu2 0.19083 -0.25629 -0.04283
Cu3 0.00266 -0.00396 0.00010
Cu4 -0.00871 0.01494 -0.01256
Cu5 0.00018 0.00010 0.00018
Cu6 -0.00224 0.00308 0.00203
Cu7 0.00198 -0.00337 -0.00160
Cu8 0.00063 0.00030 0.00040
Cu9 -0.00042 0.00003 0.00067
Cu10 -0.00170 0.00295 0.00437

Cu2 moved by 0.00531 -0.01403 0.00002
O1 0.00221 -0.00440 -0.00129
O2 -0.00083 -0.00081 0.00182
O3 0.00006 -0.00095 -0.00064
O4 0.00096 -0.00651 0.00428
O5 -0.01642 -0.03527 -0.01372
O6 0.08214 -0.07179 0.00451
O7 0.00017 0.00165 0.00263
O8 0.00565 0.01519 0.00643
O9 0.00022 0.00098 0.00056
O10 0.00564 0.01288 0.00410
O11 -0.00202 0.00535 0.00270
O12 -0.00016 -0.00152 0.00140
O13 -0.00011 0.00215 -0.00063
O14 -0.01070 -0.04321 -0.01632
O15 0.00161 -0.01158 0.00753
O16 0.09132 -0.07524 0.00343
O17 0.00301 -0.00378 -0.00220
O18 -0.00149 0.00038 0.00136
O19 -0.00001 -0.00132 0.00018
O20 -0.00206 0.00245 0.00202
O21 -0.00280 0.00433 0.00310
O22 -0.00044 -0.00109 0.00279
O23 0.00036 0.00056 0.00502
O24 0.00007 0.00157 0.00175
O25 -0.00003 0.00110 -0.00078
O26 -0.00023 -0.00023 -0.00356
O27 -0.00202 0.00026 -0.00019
O28 0.00212 -0.00277 -0.00027
O29 -0.00117 0.00401 -0.00333
O30 0.00233 0.00007 0.00127
O31 0.00068 -0.00339 0.00352
O32 0.00127 -0.00002 0.00010
P1 0.01306 -0.00879 -0.03393
P2 -0.00356 -0.00303 -0.00321
P3 0.00697 -0.00961 -0.03564
P4 0.00346 0.00059 -0.00105
P5 0.00096 -0.00258 -0.00143
P6 -0.00092 0.00241 -0.00170
P7 -0.00261 0.00044 -0.00342
P8 0.00252 -0.00250 0.00021
Ca1 0.00035 -0.00452 0.00283
Ca2 -0.00034 0.00451 -0.00519
Cu1 0.00843 -0.01438 0.01317
Cu2 -0.19086 0.25625 0.04340
Cu3 0.00227 -0.00316 -0.00364
Cu4 0.00399 -0.00783 0.01625
Cu5 -0.00016 -0.00009 -0.00073
Cu6 -0.00237 0.00313 0.00037
Cu7 0.00180 -0.00332 -0.00343
Cu8 0.00051 -0.00007 -0.00072
Cu9 -0.00072 -0.00026 -0.00036
Cu10 -0.00208 0.00374 0.00066

Cu2 moved by -0.00041 -0.00109 0.01496
O1 0.00147 -0.00484 -0.00374
O2 0.00029 -0.00080 -0.00267
O3 -0.00026 -0.00146 -0.00302
O4 0.00349 0.00070 0.00136
O5 0.00696 0.02440 0.03739
O6 -0.00176 -0.00638 0.04049
O7 -0.00023 -0.00007 -0.00226
O8 -0.00395 0.00471 0.00517
O9 0.00115 0.00000 -0.00375
O10 -0.00406 0.00242 0.00319
O11 -0.00270 0.00390 0.00035
O12 0.00046 -0.00230 0.00079
O13 -0.00063 0.00369 -0.00468
O14 0.01184 0.01611 0.03379
O15 0.00397 -0.00407 0.00444
O16 -0.00110 -0.00471 0.03924
O17 0.00221 -0.00518 -0.00471
O18 -0.00083 -0.00057 -0.00296
O19 -0.00040 -0.00299 -0.00478
O20 -0.00222 0.00332 -0.00272
O21 -0.00361 0.00393 0.00059
O22 0.00071 -0.00120 -0.00239
O23 0.00000 -0.00031 0.00105
O24 -0.00021 0.00110 -0.00067
O25 0.00132 0.00103 -0.00594
O26 -0.00057 -0.00107 -0.00753
O27 -0.00291 -0.00066 -0.00317
O28 0.00195 -0.00190 -0.00504
O29 -0.00062 0.00331 -0.00399
O30 0.00146 -0.00084 -0.00167
O31 0.00014 -0.00193 -0.00045
O32 0.00194 0.00005 -0.00434
P1 0.01145 0.01067 -0.02443
P2 -0.00334 0.00208 0.00459
P3 0.00455 0.00934 -0.02481
P4 0.00341 -0.00023 0.00616
P5 0.00101 -0.00214 0.00705
P6 -0.00085 0.00286 0.00677
P7 -0.00229 -0.00061 0.00368
P8 0.00319 0.00232 0.00809
Ca1 0.00036 -0.00452 0.00936
Ca2 -0.00031 0.00451 0.00137
Cu1 0.00573 -0.00615 -0.00778
Cu2 -0.03715 -0.04593 -0.10787
Cu3 0.00150 -0.00447 0.00387
Cu4 0.00103 0.00046 -0.00512
Cu5 0.00039 0.00062 0.00186
Cu6 -0.00195 0.00301 0.00509
Cu7 0.00228 -0.00343 0.00156
Cu8 0.00082 0.00096 0.00233
Cu9 -0.00028 0.00072 0.00259
Cu10 -0.00285 0.00246 0.00827

Cu2 moved by 0.00041 0.00109 -0.01496
O1 0.00268 -0.00414 0.00022
O2 -0.00149 -0.00078 0.00442
O3 0.00022 -0.00068 0.00085
O4 -0.00425 0.00414 -0.00501
O5 -0.01187 -0.01656 -0.03431
O6 0.00133 0.00489 -0.04014
O7 0.00053 0.00297 0.00459
O8 0.00390 -0.00268 -0.00317
O9 -0.00040 0.00125 0.00358
O10 0.00384 -0.00524 -0.00537
O11 -0.00142 0.00580 0.00423
O12 0.00043 -0.00266 0.00311
O13 0.00025 0.00122 0.00188
O14 -0.00697 -0.02476 -0.03795
O15 -0.00367 -0.00071 -0.00185
O16 0.00201 0.00649 -0.04120
O17 0.00368 -0.00333 -0.00058
O18 -0.00196 0.00060 0.00439
O19 0.00037 0.00006 0.00221
O20 -0.00196 0.00190 0.00504
O21 -0.00229 0.00458 0.00469
O22 -0.00118 -0.00103 0.00608
O23 0.00058 0.00107 0.00753
O24 0.00026 0.00186 0.00329
O25 -0.00085 0.00117 0.00228
O26 -0.00002 0.00031 -0.00103
O27 -0.00145 0.00085 0.00168
O28 0.00225 -0.00329 0.00272
O29 -0.00059 0.00294 -0.00166
O30 0.00289 0.00065 0.00314
O31 0.00103 -0.00433 0.00607
O32 0.00085 -0.00007 0.00292
P1 -0.00431 -0.00899 0.02624
P2 -0.00385 -0.00350 -0.00724
P3 -0.01131 -0.01046 0.02495
P4 0.00340 0.00116 -0.00548
P5 0.00092 -0.00285 -0.00681
P6 -0.00108 0.00213 -0.00700
P7 -0.00282 0.00112 -0.00794
P8 0.00191 -0.00291 -0.00383
Ca1 0.00032 -0.00451 -0.00137
Ca2 -0.00036 0.00451 -0.00935
Cu1 -0.00117 0.00003 0.00559
Cu2 0.03714 0.04593 0.10843
Cu3 0.00340 -0.00267 -0.00737
Cu4 -0.00591 0.00657 0.00844
Cu5 -0.00037 -0.00062 -0.00241
Cu6 -0.00266 0.00321 -0.00270
Cu7 0.00150 -0.00325 -0.00659
Cu8 0.00032 -0.00073 -0.00265
Cu9 -0.00086 -0.00095 -0.00227
Cu10 -0.00090 0.00425 -0.00327

Cu3 moved by 0.01500 0.00004 0.00003
O1 0.00295 -0.00549 -0.00130
O2 0.02078 -0.01186 0.02599
O3 0.00022 -0.00154 -0.00154
O4 0.01171 0.00310 0.01887
O5 -0.00214 0.00438 0.00162
O6 -0.00017 0.00265 -0.00468
O7 0.04757 0.00320 -0.01052
O8 0.00026 0.00117 0.00089
O9 -0.00188 -0.00736 -0.00360
O10 0.00045 0.00188 -0.00052
O11 -0.01985 0.00433 0.00058
O12 0.01127 0.00418 0.01091
O13 -0.00089 0.00358 -0.00486
O14 0.00148 -0.00660 -0.00034
O15 0.00008 -0.00241 0.00089
O16 0.00047 0.00085 -0.00123
O17 0.00281 -0.00431 -0.00302
O18 -0.00129 0.00003 0.00003
O19 -0.00006 -0.00153 -0.00164
O20 -0.00211 0.00275 0.00043
O21 -0.00306 0.00415 0.00227
O22 -0.00005 -0.00112 0.00102
O23 0.00024 0.00026 0.00369
O24 -0.00011 0.00135 0.00106
O25 0.00041 0.00108 -0.00262
O26 -0.00034 -0.00051 -0.00489
O27 -0.00231 -0.00004 -0.00119
O28 0.00208 -0.00246 -0.00188
O29 -0.00072 0.00338 -0.00349
O30 0.00205 -0.00023 0.00029
O31 0.00057 -0.00269 0.00233
O32 0.00149 0.00000 -0.00135
P1 0.00979 -0.00868 0.00566
P2 0.03733 0.05639 0.01392
P3 -0.00353 -0.00032 0.00027
P4 0.00115 0.00513 -0.00234
P5 0.00094 -0.00243 0.00143
P6 -0.00095 0.00256 0.00117
P7 -0.00253 0.00015 -0.00118
P8 0.00261 -0.00051 0.00321
Ca1 0.00035 -0.00451 0.00499
Ca2 -0.00033 0.00451 -0.00300
Cu1 0.00255 -0.00310 -0.00017
Cu2 -0.00118 -0.00024 -0.00072
Cu3 -0.11919 -0.04995 -0.06193
Cu4 0.00235 0.01079 0.00891
Cu5 0.00038 -0.00663 0.00279
Cu6 -0.00204 0.00237 0.00227
Cu7 0.00215 -0.00343 -0.00159
Cu8 0.00064 0.00026 0.00028
Cu9 -0.00053 0.00004 0.00062
Cu10 -0.00180 0.00335 0.00324

Cu3 moved by -0.01500 -0.00004 -0.00003
O1 0.00110 -0.00350 -0.00225
O2 -0.02260 0.01027 -0.02399
O3 -0.00027 -0.00054 -0.00059
O4 -0.01253 0.00202 -0.02306
O5 -0.00201 0.00458 0.00190
O6 -0.00052 -0.00388 0.00477
O7 -0.04025 0.00258 0.01235
O8 -0.00022 0.00099 0.00129
O9 0.00269 0.00849 0.00321
O10 -0.00073 -0.00473 -0.00182
O11 0.01584 0.00533 0.00392
O12 -0.01035 -0.01027 -0.00730
O13 0.00043 0.00123 0.00218
O14 0.00255 -0.00310 -0.00421
O15 0.00033 -0.00251 0.00188
O16 0.00072 0.00070 -0.00052
O17 0.00308 -0.00422 -0.00227
O18 -0.00150 -0.00002 0.00140
O19 0.00002 -0.00142 -0.00096
O20 -0.00207 0.00247 0.00189
O21 -0.00284 0.00436 0.00301
O22 -0.00041 -0.00110 0.00268
O23 0.00034 0.00051 0.00489
O24 0.00016 0.00161 0.00155
O25 0.00006 0.00112 -0.00104
O26 -0.00025 -0.00025 -0.00368
O27 -0.00205 0.00024 -0.00030
O28 0.00213 -0.00273 -0.00044
O29 -0.00047 0.00286 -0.00212
O30 0.00230 0.00004 0.00118
O31 0.00060 -0.00356 0.00327
O32 0.00130 -0.00003 -0.00007
P1 -0.00253 0.00986 -0.00306
P2 -0.04424 -0.05698 -0.01634
P3 -0.00329 -0.00060 -0.00095
P4 0.00611 -0.00425 0.00282
P5 0.00099 -0.00257 -0.00119
P6 -0.00097 0.00243 -0.00141
P7 -0.00258 0.00035 -0.00307
P8 0.00249 0.00000 0.00105
Ca1 0.00034 -0.00451 0.00299
Ca2 -0.00034 0.00451 -0.00498
Cu1 0.00206 -0.00312 -0.00221
Cu2 0.00115 0.00023 0.00126
Cu3 0.11696 0.04048 0.05940
Cu4 -0.00719 -0.00366 -0.00552
Cu5 -0.00047 0.00660 -0.00319
Cu6 -0.00257 0.00385 0.00021
Cu7 0.00162 -0.00325 -0.00345
Cu8 0.00050 -0.00003 -0.00060
Cu9 -0.00061 -0.00027 -0.00030
Cu10 -0.00198 0.00334 0.00179

Cu3 moved by -0.00531 0.01403 -0.00002
O1 -0.00045 -0.00327 -0.00182
O2 -0.01697 0.02042 -0.03306
O3 -0.00171 0.00236 0.00134
O4 -0.00310 0.01816 -0.01001
O5 -0.00194 0.00450 0.00197
O6 -0.00062 -0.00282 0.00210
O7 0.01841 -0.00036 0.00091
O8 -0.00008 0.00104 0.00126
O9 0.00444 -0.00360 0.00322
O10 -0.00083 -0.00874 -0.00138
O11 0.01083 -0.00297 0.00601
O12 0.01387 -0.00117 0.01014
O13 -0.00068 0.00009 0.00021
O14 0.00261 -0.00634 -0.00300
O15 0.00035 -0.00241 0.00144
O16 0.00147 0.00157 -0.00073
O17 0.00303 -0.00425 -0.00242
O18 -0.00146 -0.00001 0.00113
O19 0.00000 -0.00146 -0.00109
O20 -0.00208 0.00253 0.00159
O21 -0.00289 0.00426 0.00288
O22 -0.00033 -0.00109 0.00232
O23 0.00032 0.00046 0.00465
O24 0.00008 0.00153 0.00145
O25 0.00013 0.00111 -0.00137
O26 -0.00027 -0.00030 -0.00392
O27 -0.00210 0.00018 -0.00048
O28 0.00212 -0.00267 -0.00074
O29 -0.00050 0.00298 -0.00234
O30 0.00225 -0.00001 0.00100
O31 0.00059 -0.00333 0.00322
O32 0.00134 -0.00002 -0.00032
P1 -0.00269 0.01768 -0.01527
P2 -0.03912 0.04659 -0.03085
P3 -0.00387 -0.00019 -0.00054
P4 0.01353 -0.00284 -0.00435
P5 0.00096 -0.00254 -0.00065
P6 -0.00098 0.00246 -0.00088
P7 -0.00255 0.00040 -0.00275
P8 0.00251 -0.00006 0.00147
Ca1 0.00034 -0.00451 0.00340
Ca2 -0.00033 0.00451 -0.00458
Cu1 0.00213 -0.00322 -0.00195
Cu2 0.00101 -0.00008 -0.00021
Cu3 0.00354 -0.09012 0.05859
Cu4 0.00261 -0.00103 0.01664
Cu5 0.00036 0.01405 -0.00322
Cu6 -0.00309 0.00277 0.00253
Cu7 0.00179 -0.00341 -0.00308
Cu8 0.00054 0.00002 -0.00045
Cu9 -0.00059 -0.00021 -0.00012
Cu10 -0.00191 0.00332 0.00211

Cu3 moved by 0.00531 -0.01403 0.00002
O1 0.00453 -0.00568 -0.00168
O2 0.01563 -0.02175 0.03636
O3 0.00167 -0.00446 -0.00353
O4 0.00220 -0.01307 0.00619
O5 -0.00221 0.00446 0.00155
O6 -0.00009 0.00164 -0.00205
O7 -0.01847 0.00276 0.00160
O8 0.00013 0.00112 0.00091
O9 -0.00360 0.00490 -0.00343
O10 0.00050 0.00590 -0.00083
O11 -0.01546 0.01387 -0.00097
O12 -0.01382 -0.00555 -0.00634
O13 0.00025 0.00472 -0.00285
O14 0.00146 -0.00330 -0.00158
O15 0.00006 -0.00251 0.00133
O16 -0.00027 -0.00002 -0.00100
O17 0.00286 -0.00428 -0.00287
O18 -0.00133 0.00003 0.00029
O19 -0.00004 -0.00150 -0.00151
O20 -0.00210 0.00269 0.00073
O21 -0.00301 0.00425 0.00240
O22 -0.00013 -0.00113 0.00137
O23 0.00026 0.00031 0.00393
O24 -0.00003 0.00144 0.00116
O25 0.00034 0.00109 -0.00229
O26 -0.00033 -0.00046 -0.00465
O27 -0.00226 0.00001 -0.00101
O28 0.00208 -0.00252 -0.00159
O29 -0.00070 0.00326 -0.00327
O30 0.00209 -0.00018 0.00047
O31 0.00058 -0.00293 0.00238
O32 0.00146 0.00000 -0.00110
P1 0.00986 -0.01677 0.01770
P2 0.03076 -0.04884 0.02796
P3 -0.00294 -0.00073 -0.00015
P4 -0.00648 0.00353 0.00476
P5 0.00097 -0.00246 0.00089
P6 -0.00095 0.00254 0.00065
P7 -0.00256 0.00010 -0.00150
P8 0.00260 -0.00046 0.00279
Ca1 0.00034 -0.00451 0.00460
Ca2 -0.00033 0.00451 -0.00340
Cu1 0.00248 -0.00300 -0.00043
Cu2 -0.00105 0.00010 0.00078
Cu3 0.00409 0.08452 -0.06398
Cu4 -0.00748 0.00832 -0.01315
Cu5 -0.00020 -0.01377 0.00293
Cu6 -0.00151 0.00345 -0.00007
Cu7 0.00198 -0.00327 -0.00196
Cu8 0.00060 0.00021 0.00014
Cu9 -0.00055 -0.00002 0.00044
Cu10 -0.00186 0.00337 0.00293

Cu3 moved by -0.00041 -0.00109 0.01496
O1 0.00775 -0.00537 -0.00598
O2 0.02069 -0.03295 0.10655
O3 -0.00026 -0.00622 -0.00903
O4 0.01787 -0.00560 0.10795
O5 -0.00328 0.00385 -0.00184
O6 0.00160 0.00311 -0.01099
O7 -0.00337 0.00281 0.03112
O8 -0.00027 0.00064 -0.00239
O9 -0.00408 0.00291 0.02027
O10 0.00221 0.00524 0.00157
O11 0.01272 0.01153 0.02400
O12 0.01256 -0.01005 0.04066
O13 0.00107 0.01019 -0.01411
O14 -0.00401 0.00085 -0.00496
O15 -0.00077 -0.00060 -0.00415
O16 0.00082 -0.00038 -0.00560
O17 0.00171 -0.00483 -0.00641
O18 -0.00038 0.00014 -0.00598
O19 -0.00043 -0.00215 -0.00493
O20 -0.00232 0.00392 -0.00598
O21 -0.00402 0.00349 -0.00121
O22 0.00152 -0.00125 -0.00599
O23 -0.00021 -0.00088 -0.00168
O24 -0.00051 0.00060 -0.00246
O25 0.00197 0.00094 -0.00959
O26 -0.00080 -0.00165 -0.01025
O27 -0.00349 -0.00126 -0.00517
O28 0.00185 -0.00130 -0.00828
O29 -0.00148 0.00534 -0.00892
O30 0.00086 -0.00145 -0.00369
O31 0.00020 -0.00131 -0.00230
O32 0.00238 -0.00006 -0.00723
P1 0.01034 -0.03110 0.02318
P2 -0.02109 -0.00976 -0.05811
P3 -0.00220 -0.00214 0.00946
P4 -0.01394 0.00043 0.04339
P5 0.00101 -0.00184 0.01288
P6 -0.00086 0.00315 0.01261
P7 -0.00225 -0.00032 0.00850
P8 0.00306 -0.00199 0.01283
Ca1 0.00038 -0.00451 0.01385
Ca2 -0.00030 0.00452 0.00583
Cu1 0.00317 -0.00329 0.00669
Cu2 -0.00139 0.00150 0.00604
Cu3 -0.05064 0.04932 -0.29618
Cu4 0.00400 0.02202 -0.00430
Cu5 0.01121 -0.01187 -0.00749
Cu6 -0.00123 0.00498 0.00305
Cu7 0.00291 -0.00373 0.00567
Cu8 0.00111 0.00166 0.00443
Cu9 -0.00012 0.00145 0.00475
Cu10 -0.00120 0.00322 0.00994

Cu3 moved by 0.00041 0.00109 -0.01496
O1 -0.00352 -0.00357 0.00243
O2 -0.01987 0.02766 -0.09481
O3 0.00022 0.00409 0.00682
O4 -0.02185 0.01218 -0.12273
O5 -0.00087 0.00511 0.00537
O6 -0.00232 -0.00436 0.01109
O7 0.00351 -0.00021 -0.02879
O8 0.00032 0.00152 0.00458
O9 0.00483 -0.00162 -0.02030
O10 -0.00252 -0.00826 -0.00392
O11 -0.01663 -0.00183 -0.01928
O12 -0.01153 0.00517 -0.03669
O13 -0.00147 -0.00529 0.01135
O14 0.00812 -0.01062 0.00039
O15 0.00118 -0.00432 0.00693
O16 0.00039 0.00195 0.00385
O17 0.00418 -0.00370 0.00112
O18 -0.00241 -0.00012 0.00740
O19 0.00040 -0.00081 0.00233
O20 -0.00186 0.00129 0.00830
O21 -0.00188 0.00501 0.00650
O22 -0.00198 -0.00097 0.00970
O23 0.00080 0.00165 0.01026
O24 0.00056 0.00236 0.00506
O25 -0.00150 0.00126 0.00594
O26 0.00021 0.00090 0.00170
O27 -0.00087 0.00146 0.00368
O28 0.00235 -0.00389 0.00596
O29 0.00028 0.00090 0.00331
O30 0.00348 0.00126 0.00516
O31 0.00098 -0.00496 0.00792
O32 0.00041 0.00004 0.00582
P1 -0.00328 0.03266 -0.02095
P2 0.01374 0.00809 0.05496
P3 -0.00463 0.00121 -0.01017
P4 0.02081 0.00026 -0.04209
P5 0.00092 -0.00315 -0.01265
P6 -0.00107 0.00185 -0.01285
P7 -0.00286 0.00084 -0.01276
P8 0.00205 0.00147 -0.00857
Ca1 0.00030 -0.00451 -0.00587
Ca2 -0.00037 0.00451 -0.01382
Cu1 0.00144 -0.00292 -0.00909
Cu2 0.00138 -0.00151 -0.00554
Cu3 0.05666 -0.05354 0.29366
Cu4 -0.00900 -0.01507 0.00784
Cu5 -0.01114 0.01180 0.00692
Cu6 -0.00336 0.00127 -0.00065
Cu7 0.00086 -0.00296 -0.01071
Cu8 0.00003 -0.00143 -0.00475
Cu9 -0.00102 -0.00167 -0.00443
Cu10 -0.00258 0.00347 -0.00492

Cu7 moved by 0.01500 0.00004 0.00003
O1 0.00136 -0.00616 0.00032
O2 -0.00039 0.00263 -0.00400
O3 0.00066 0.00240 -0.00034
O4 -0.00056 0.00276 -0.00262
O5 -0.00218 0.00441 0.00139
O6 -0.00023 -0.00063 -0.00064
O7 0.00041 0.00156 0.00098
O8 -0.00002 0.00101 0.00072
O9 0.00021 0.00068 -0.00045
O10 -0.00019 -0.00153 -0.00152
O11 -0.00212 0.00475 0.00216
O12 0.00031 -0.00242 0.00142
O13 0.01181 0.00372 0.01894
O14 0.00194 -0.00493 -0.00266
O15 0.00012 -0.00223 0.00076
O16 0.00074 0.00077 -0.00156
O17 0.00282 -0.00433 -0.00303
O18 -0.00129 0.00002 0.00002
O19 -0.00006 -0.00155 -0.00168
O20 -0.00285 0.00314 -0.00161
O21 -0.02013 0.00320 0.00078
O22 0.02062 -0.00973 0.02781
O23 0.00023 0.00028 0.00373
O24 0.05387 0.00670 -0.01256
O25 0.00041 0.00110 -0.00263
O26 0.00009 -0.00095 -0.00499
O27 -0.00230 -0.00005 -0.00120
O28 0.00212 -0.00240 -0.00193
O29 -0.00068 0.00335 -0.00343
O30 0.00328 -0.00119 0.00095
O31 0.01299 0.00668 0.01208
O32 -0.00185 -0.00918 -0.00487
P1 0.00360 0.00052 0.00243
P2 -0.00373 -0.00059 -0.00071
P3 -0.00342 -0.00060 0.00076
P4 0.00981 -0.00957 0.00464
P5 -0.00038 0.00183 -0.00357
P6 -0.00096 0.00249 0.00118
P7 0.03962 0.05921 0.01497
P8 0.00260 -0.00042 0.00324
Ca1 0.00032 -0.00441 0.00501
Ca2 0.00010 0.00410 -0.00292
Cu1 0.00237 -0.00312 -0.00045
Cu2 0.00005 0.00012 0.00069
Cu3 0.00273 -0.00356 -0.00071
Cu4 -0.00237 0.00357 0.00247
Cu5 -0.00120 -0.00025 -0.00130
Cu6 0.00270 0.01067 0.00830
Cu7 -0.12867 -0.05928 -0.06041
Cu8 0.00008 -0.00603 0.00215
Cu9 -0.00052 0.00005 0.00064
Cu10 -0.00181 0.00333 0.00329

Cu7 moved by -0.01500 -0.00004 -0.00003
O1 0.00270 -0.00276 -0.00380
O2 -0.00077 -0.00415 0.00571
O3 -0.00066 -0.00444 -0.00180
O4 -0.00031 0.00221 -0.00121
O5 -0.00197 0.00454 0.00212
O6 -0.00051 -0.00065 0.00077
O7 -0.00010 0.00136 0.00138
O8 0.00006 0.00115 0.00146
O9 0.00051 0.00056 0.00027
O10 -0.00012 -0.00141 -0.00084
O11 -0.00200 0.00495 0.00243
O12 0.00056 -0.00252 0.00243
O13 -0.01216 0.00137 -0.02214
O14 0.00218 -0.00482 -0.00193
O15 0.00029 -0.00269 0.00201
O16 0.00047 0.00079 -0.00017
O17 0.00307 -0.00420 -0.00225
O18 -0.00150 -0.00001 0.00141
O19 0.00003 -0.00141 -0.00092
O20 -0.00141 0.00197 0.00406
O21 0.01442 0.00526 0.00443
O22 -0.02168 0.00749 -0.02374
O23 0.00035 0.00049 0.00484
O24 -0.04636 -0.00054 0.01449
O25 0.00006 0.00110 -0.00102
O26 -0.00073 0.00024 -0.00354
O27 -0.00206 0.00024 -0.00029
O28 0.00208 -0.00279 -0.00039
O29 -0.00051 0.00289 -0.00218
O30 0.00097 0.00098 0.00048
O31 -0.01173 -0.01420 -0.00671
O32 0.00470 0.00902 0.00323
P1 0.00360 0.00097 0.00022
P2 -0.00348 -0.00090 -0.00193
P3 -0.00339 -0.00033 -0.00145
P4 -0.00295 0.01017 -0.00400
P5 0.00279 -0.00684 0.00363
P6 -0.00097 0.00251 -0.00142
P7 -0.04446 -0.05788 -0.01907
P8 0.00251 -0.00009 0.00102
Ca1 0.00036 -0.00462 0.00297
Ca2 -0.00077 0.00493 -0.00499
Cu1 0.00223 -0.00310 -0.00194
Cu2 -0.00007 -0.00012 -0.00014
Cu3 0.00220 -0.00356 -0.00282
Cu4 -0.00255 0.00356 0.00106
Cu5 0.00121 0.00025 0.00074
Cu6 -0.00722 -0.00445 -0.00606
Cu7 0.12473 0.05007 0.05652
Cu8 0.00096 0.00626 -0.00233
Cu9 -0.00062 -0.00027 -0.00032
Cu10 -0.00196 0.00336 0.00174

Cu7 moved by -0.00531 0.01403 -0.00002
O1 0.00267 -0.00599 -0.00249
O2 -0.00087 -0.00300 0.00292
O3 -0.00072 -0.00851 -0.00132
O4 -0.00035 0.00235 -0.00146
O5 -0.00201 0.00451 0.00196
O6 -0.00045 -0.00065 0.00047
O7 0.00005 0.00143 0.00135
O8 0.00004 0.00112 0.00129
O9 0.00126 0.00141 0.00008
O10 -0.00014 -0.00145 -0.00099
O11 -0.00193 0.00488 0.00250
O12 0.00058 -0.00242 0.00198
O13 -0.00241 0.01778 -0.00835
O14 0.00213 -0.00486 -0.00209
O15 0.00025 -0.00259 0.00173
O16 0.00053 0.00079 -0.00049
O17 0.00302 -0.00423 -0.00243
O18 -0.00146 0.00000 0.00109
O19 0.00001 -0.00144 -0.00109
O20 -0.00253 0.00034 0.00242
O21 0.00869 -0.00265 0.00700
O22 -0.01393 0.01673 -0.02637
O23 0.00030 0.00044 0.00460
O24 0.02024 0.00019 0.00081
O25 0.00014 0.00111 -0.00139
O26 -0.00247 0.00190 -0.00208
O27 -0.00212 0.00017 -0.00046
O28 0.00208 -0.00269 -0.00079
O29 -0.00055 0.00299 -0.00245
O30 -0.00029 0.00040 0.00097
O31 0.01519 0.00011 0.01145
O32 0.00545 -0.00451 0.00296
P1 0.00360 0.00092 0.00069
P2 -0.00406 -0.00049 -0.00151
P3 -0.00341 -0.00039 -0.00096
P4 -0.00290 0.01767 -0.01624
P5 0.00979 -0.00354 -0.00414
P6 -0.00092 0.00246 -0.00085
P7 -0.03672 0.04748 -0.03235
P8 0.00252 -0.00016 0.00152
Ca1 0.00036 -0.00448 0.00343
Ca2 -0.00092 0.00384 -0.00284
Cu1 0.00226 -0.00310 -0.00161
Cu2 -0.00004 -0.00007 0.00004
Cu3 0.00229 -0.00366 -0.00251
Cu4 -0.00248 0.00354 0.00140
Cu5 0.00103 -0.00008 -0.00074
Cu6 0.00288 -0.00151 0.01621
Cu7 -0.00270 -0.08961 0.04982
Cu8 0.00160 0.01433 -0.00262
Cu9 -0.00060 -0.00021 -0.00011
Cu10 -0.00193 0.00335 0.00208

Cu7 moved by 0.00531 -0.01403 0.00002
O1 0.00143 -0.00286 -0.00102
O2 -0.00030 0.00153 -0.00125
O3 0.00067 0.00648 -0.00070
O4 -0.00053 0.00263 -0.00237
O5 -0.00214 0.00444 0.00155
O6 -0.00029 -0.00063 -0.00034
O7 0.00026 0.00150 0.00101
O8 0.00000 0.00104 0.00088
O9 -0.00052 -0.00016 -0.00023
O10 -0.00017 -0.00149 -0.00138
O11 -0.00219 0.00483 0.00209
O12 0.00029 -0.00252 0.00188
O13 0.00199 -0.01269 0.00557
O14 0.00198 -0.00489 -0.00250
O15 0.00016 -0.00233 0.00104
O16 0.00068 0.00077 -0.00125
O17 0.00287 -0.00430 -0.00287
O18 -0.00133 0.00001 0.00033
O19 -0.00004 -0.00152 -0.00151
O20 -0.00169 0.00478 0.00005
O21 -0.01514 0.01236 -0.00123
O22 0.01328 -0.01864 0.03128
O23 0.00028 0.00032 0.00397
O24 -0.02058 0.00213 0.00197
O25 0.00034 0.00109 -0.00228
O26 0.00185 -0.00261 -0.00651
O27 -0.00224 0.00002 -0.00103
O28 0.00212 -0.00251 -0.00154
O29 -0.00065 0.00325 -0.00316
O30 0.00456 -0.00059 0.00051
O31 -0.01493 -0.00830 -0.00590
O32 -0.00256 0.00454 -0.00440
P1 0.00360 0.00057 0.00197
P2 -0.00314 -0.00101 -0.00114
P3 -0.00341 -0.00054 0.00028
P4 0.00966 -0.01732 0.01669
P5 -0.00758 -0.00166 0.00414
P6 -0.00101 0.00254 0.00063
P7 0.03045 -0.04770 0.02780
P8 0.00259 -0.00035 0.00275
Ca1 0.00032 -0.00455 0.00456
Ca2 0.00025 0.00518 -0.00508
Cu1 0.00234 -0.00312 -0.00077
Cu2 0.00002 0.00007 0.00051
Cu3 0.00264 -0.00346 -0.00101
Cu4 -0.00244 0.00359 0.00214
Cu5 -0.00102 0.00009 0.00022
Cu6 -0.00743 0.00789 -0.01386
Cu7 0.00940 0.08455 -0.05641
Cu8 -0.00031 -0.01383 0.00256
Cu9 -0.00054 -0.00001 0.00043
Cu10 -0.00185 0.00334 0.00295

Cu7 moved by -0.00041 -0.00109 0.01496
O1 -0.00399 0.00112 -0.00456
O2 0.00140 0.00291 -0.01037
O3 0.00237 0.00552 0.00157
O4 -0.00130 0.00486 -0.00833
O5 -0.00318 0.00383 -0.00196
O6 0.00103 -0.00070 -0.00695
O7 -0.00017 0.00097 -0.00244
O8 -0.00038 0.00034 -0.00263
O9 0.00067 -0.00050 -0.00520
O10 -0.00054 -0.00219 -0.00487
O11 -0.00329 0.00416 -0.00147
O12 -0.00056 -0.00048 -0.00395
O13 0.01855 -0.00544 0.10772
O14 0.00095 -0.00552 -0.00599
O15 -0.00062 -0.00011 -0.00487
O16 0.00200 0.00072 -0.00787
O17 0.00168 -0.00488 -0.00658
O18 -0.00034 0.00014 -0.00629
O19 -0.00047 -0.00221 -0.00509
O20 -0.00003 0.00884 -0.01240
O21 0.01184 0.01103 0.02455
O22 0.02011 -0.02584 0.09649
O23 -0.00023 -0.00102 -0.00176
O24 -0.00572 0.00223 0.03180
O25 0.00204 0.00094 -0.00993
O26 0.00135 -0.00459 -0.01333
O27 -0.00347 -0.00136 -0.00541
O28 0.00197 -0.00097 -0.00839
O29 -0.00146 0.00543 -0.00909
O30 0.00776 0.00019 -0.00371
O31 0.01268 -0.01070 0.04113
O32 -0.00275 0.00139 0.02007
P1 0.00346 -0.00068 0.01249
P2 -0.00245 -0.00241 0.00900
P3 -0.00354 -0.00182 0.01082
P4 0.01003 -0.03113 0.02268
P5 -0.01752 -0.00265 0.04103
P6 -0.00100 0.00319 0.01303
P7 -0.02007 -0.00787 -0.05890
P8 0.00305 -0.00194 0.01330
Ca1 0.00033 -0.00443 0.01463
Ca2 -0.00039 0.00629 0.00203
Cu1 0.00302 -0.00326 0.00628
Cu2 0.00063 0.00122 0.00445
Cu3 0.00338 -0.00379 0.00643
Cu4 -0.00175 0.00341 0.00919
Cu5 -0.00128 0.00152 0.00564
Cu6 0.00420 0.02149 -0.00445
Cu7 -0.04808 0.04180 -0.28472
Cu8 0.01129 -0.01182 -0.00810
Cu9 -0.00006 0.00152 0.00495
Cu10 -0.00113 0.00318 0.01033

Cu7 moved by 0.00041 0.00109 -0.01496
O1 0.00813 -0.01011 0.00107
O2 -0.00258 -0.00447 0.01208
O3 -0.00241 -0.00774 -0.00374
O4 0.00043 0.00011 0.00450
O5 -0.00097 0.00513 0.00547
O6 -0.00177 -0.00058 0.00709
O7 0.00048 0.00196 0.00480
O8 0.00042 0.00182 0.00481
O9 0.00007 0.00177 0.00503
O10 0.00023 -0.00076 0.00252
O11 -0.00082 0.00555 0.00606
O12 0.00144 -0.00447 0.00781
O13 -0.02208 0.01195 -0.12138
O14 0.00317 -0.00423 0.00141
O15 0.00102 -0.00481 0.00765
O16 -0.00079 0.00084 0.00614
O17 0.00422 -0.00365 0.00129
O18 -0.00245 -0.00012 0.00771
O19 0.00043 -0.00074 0.00250
O20 -0.00417 -0.00365 0.01478
O21 -0.01751 -0.00254 -0.01914
O22 -0.01868 0.02062 -0.08343
O23 0.00082 0.00178 0.01034
O24 0.00567 0.00041 -0.02919
O25 -0.00157 0.00126 0.00627
O26 -0.00195 0.00385 0.00475
O27 -0.00089 0.00155 0.00392
O28 0.00223 -0.00422 0.00607
O29 0.00027 0.00080 0.00348
O30 -0.00334 -0.00034 0.00516
O31 -0.01131 0.00453 -0.03538
O32 0.00555 -0.00139 -0.02133
P1 0.00374 0.00217 -0.00985
P2 -0.00477 0.00093 -0.01167
P3 -0.00327 0.00089 -0.01151
P4 -0.00337 0.03214 -0.02240
P5 0.01951 -0.00255 -0.04025
P6 -0.00093 0.00181 -0.01327
P7 0.01478 0.00819 0.05408
P8 0.00206 0.00143 -0.00904
Ca1 0.00035 -0.00460 -0.00665
Ca2 -0.00027 0.00276 -0.01001
Cu1 0.00158 -0.00296 -0.00868
Cu2 -0.00066 -0.00123 -0.00391
Cu3 0.00155 -0.00333 -0.00997
Cu4 -0.00317 0.00371 -0.00566
Cu5 0.00132 -0.00152 -0.00624
Cu6 -0.00889 -0.01544 0.00687
Cu7 0.05301 -0.04632 0.28127
Cu8 -0.01010 0.01199 0.00773
Cu9 -0.00108 -0.00175 -0.00463
Cu10 -0.00265 0.00351 -0.00530

Cu8 moved by 0.01500 0.00004 0.00003
O1 0.00166 -0.00424 -0.00183
O2 -0.00046 -0.00067 0.00004
O3 0.00048 -0.00051 -0.00198
O4 -0.00050 0.00264 -0.00233
O5 -0.00215 0.00444 0.00152
O6 -0.00028 -0.00064 -0.00038
O7 0.00015 0.00146 0.00097
O8 0.00000 0.00103 0.00085
O9 0.00050 0.00054 -0.00026
O10 -0.00018 -0.00152 -0.00141
O11 -0.00215 0.00482 0.00206
O12 0.00035 -0.00237 0.00159
O13 -0.00063 0.00234 -0.00341
O14 0.00199 -0.00492 -0.00253
O15 0.00015 -0.00231 0.00098
O16 0.00070 0.00078 -0.00131
O17 0.00285 -0.00431 -0.00291
O18 -0.00130 -0.00005 0.00042
O19 -0.00005 -0.00151 -0.00153
O20 -0.01329 0.00179 0.00735
O21 0.01628 0.02755 0.02256
O22 0.04379 -0.03906 0.01287
O23 0.00035 0.00021 0.00303
O24 -0.00374 0.00500 0.00824
O25 0.00040 0.00101 -0.00250
O26 -0.00776 0.00007 0.00024
O27 -0.00257 0.00008 -0.00094
O28 0.00168 -0.00326 -0.00218
O29 -0.00067 0.00325 -0.00318
O30 0.02390 0.02445 0.02339
O31 -0.00870 -0.00569 0.00969
O32 0.07529 -0.05281 0.01529
P1 0.00359 0.00064 0.00203
P2 -0.00343 -0.00088 -0.00080
P3 -0.00342 -0.00055 0.00037
P4 0.00390 -0.00093 0.00221
P5 0.07592 -0.00244 -0.02289
P6 -0.00055 0.00290 0.00121
P7 0.07544 -0.00655 -0.03216
P8 0.00266 -0.00037 0.00278
Ca1 0.00062 -0.00486 0.00335
Ca2 0.00303 0.00569 0.00356
Cu1 0.00235 -0.00312 -0.00072
Cu2 0.00003 0.00008 0.00054
Cu3 0.00253 -0.00357 -0.00121
Cu4 -0.00242 0.00356 0.00223
Cu5 -0.00014 0.00011 0.00003
Cu6 -0.00358 0.00376 -0.00043
Cu7 0.00142 -0.00236 0.00819
Cu8 -0.28150 0.04794 -0.05422
Cu9 -0.00063 -0.00002 0.00048
Cu10 -0.00184 0.00333 0.00304

Cu8 moved by -0.01500 -0.00004 -0.00003
O1 0.00249 -0.00473 -0.00168
O2 -0.00074 -0.00091 0.00171
O3 -0.00051 -0.00163 -0.00020
O4 -0.00038 0.00233 -0.00149
O5 -0.00200 0.00452 0.00199
O6 -0.00046 -0.00064 0.00052
O7 0.00015 0.00146 0.00139
O8 0.00005 0.00113 0.00133
O9 0.00025 0.00072 0.00010
O10 -0.00013 -0.00143 -0.00095
O11 -0.00197 0.00489 0.00252
O12 0.00052 -0.00257 0.00227
O13 0.00024 0.00255 0.00060
O14 0.00213 -0.00484 -0.00206
O15 0.00026 -0.00261 0.00179
O16 0.00052 0.00078 -0.00042
O17 0.00305 -0.00422 -0.00238
O18 -0.00149 0.00006 0.00101
O19 0.00001 -0.00144 -0.00107
O20 0.00910 0.00337 -0.00510
O21 -0.02344 -0.02086 -0.01888
O22 -0.04844 0.04100 -0.00907
O23 0.00023 0.00056 0.00556
O24 0.00358 -0.00207 -0.00567
O25 0.00007 0.00119 -0.00115
O26 0.00735 -0.00080 -0.00872
O27 -0.00179 0.00011 -0.00055
O28 0.00253 -0.00192 -0.00015
O29 -0.00053 0.00298 -0.00242
O30 -0.01822 -0.02292 -0.02019
O31 0.00989 -0.00055 -0.00397
O32 -0.06598 0.04748 -0.01642
P1 0.00361 0.00085 0.00061
P2 -0.00377 -0.00061 -0.00185
P3 -0.00340 -0.00037 -0.00106
P4 0.00292 0.00187 -0.00152
P5 -0.07440 -0.00160 0.02360
P6 -0.00137 0.00209 -0.00145
P7 -0.07999 0.00604 0.02744
P8 0.00245 -0.00014 0.00147
Ca1 0.00006 -0.00414 0.00464
Ca2 -0.00369 0.00322 -0.01151
Cu1 0.00226 -0.00310 -0.00167
Cu2 -0.00005 -0.00008 0.00001
Cu3 0.00239 -0.00355 -0.00233
Cu4 -0.00250 0.00357 0.00130
Cu5 0.00017 -0.00010 -0.00058
Cu6 -0.00105 0.00247 0.00278
Cu7 0.00238 -0.00415 -0.01327
Cu8 0.28014 -0.04645 0.05333
Cu9 -0.00051 -0.00020 -0.00016
Cu10 -0.00194 0.00336 0.00199

Cu8 moved by -0.00531 0.01403 -0.00002
O1 0.00199 -0.00501 -0.00239
O2 -0.00037 -0.00113 -0.00015
O3 -0.00007 -0.00128 -0.00269
O4 -0.00057 0.00289 -0.00298
O5 -0.00227 0.00437 0.00112
O6 -0.00013 -0.00065 -0.00114
O7 0.00005 0.00130 0.00053
O8 -0.00005 0.00095 0.00045
O9 0.00068 0.00065 -0.00144
O10 -0.00022 -0.00160 -0.00182
O11 -0.00226 0.00472 0.00162
O12 0.00031 -0.00203 0.00080
O13 0.00036 0.00166 -0.00127
O14 0.00187 -0.00500 -0.00293
O15 0.00006 -0.00205 0.00031
O16 0.00085 0.00077 -0.00208
O17 0.00273 -0.00437 -0.00332
O18 -0.00120 0.00005 -0.00049
O19 -0.00010 -0.00161 -0.00195
O20 -0.00277 0.01017 -0.00436
O21 0.01630 0.05014 0.02237
O22 -0.06102 0.05914 0.00087
O23 0.00020 -0.00034 0.00313
O24 -0.00545 -0.01293 -0.00464
O25 0.00055 0.00099 -0.00323
O26 -0.00349 -0.01257 -0.00847
O27 -0.00240 -0.00027 -0.00155
O28 0.00226 -0.00200 -0.00185
O29 -0.00075 0.00352 -0.00389
O30 0.02433 0.04572 0.02593
O31 -0.00068 0.00689 -0.00441
O32 -0.07647 0.06618 -0.00597
P1 0.00357 0.00053 0.00324
P2 -0.00368 -0.00094 0.00070
P3 -0.00343 -0.00069 0.00158
P4 0.00333 0.00266 0.00285
P5 -0.01391 0.00629 0.03152
P6 -0.00103 0.00311 0.00191
P7 -0.01566 0.00934 0.03489
P8 0.00264 -0.00054 0.00405
Ca1 0.00030 -0.00407 0.00646
Ca2 -0.00387 0.01448 -0.01303
Cu1 0.00243 -0.00314 0.00009
Cu2 0.00010 0.00021 0.00099
Cu3 0.00257 -0.00360 -0.00052
Cu4 -0.00233 0.00353 0.00306
Cu5 0.00023 0.00017 0.00042
Cu6 -0.00202 0.00270 0.00346
Cu7 -0.00380 0.00824 -0.01686
Cu8 0.14453 -0.24908 -0.06373
Cu9 -0.00047 0.00016 0.00097
Cu10 -0.00176 0.00331 0.00386

Cu8 moved by 0.00531 -0.01403 0.00002
O1 0.00216 -0.00397 -0.00112
O2 -0.00083 -0.00044 0.00189
O3 0.00004 -0.00087 0.00051
O4 -0.00030 0.00208 -0.00084
O5 -0.00189 0.00459 0.00240
O6 -0.00061 -0.00062 0.00127
O7 0.00025 0.00163 0.00183
O8 0.00009 0.00121 0.00173
O9 0.00007 0.00061 0.00127
O10 -0.00008 -0.00134 -0.00054
O11 -0.00186 0.00498 0.00296
O12 0.00057 -0.00291 0.00306
O13 -0.00074 0.00323 -0.00154
O14 0.00225 -0.00476 -0.00166
O15 0.00034 -0.00287 0.00246
O16 0.00037 0.00079 0.00034
O17 0.00316 -0.00416 -0.00197
O18 -0.00159 -0.00004 0.00192
O19 0.00006 -0.00135 -0.00065
O20 -0.00143 -0.00490 0.00661
O21 -0.02389 -0.04293 -0.01857
O22 0.05422 -0.05648 0.00302
O23 0.00038 0.00111 0.00546
O24 0.00528 0.01582 0.00724
O25 -0.00008 0.00121 -0.00042
O26 0.00311 0.01191 -0.00003
O27 -0.00196 0.00046 0.00007
O28 0.00194 -0.00319 -0.00047
O29 -0.00045 0.00272 -0.00172
O30 -0.01850 -0.04505 -0.02310
O31 0.00187 -0.01319 0.01006
O32 0.08681 -0.07061 0.00471
P1 0.00363 0.00096 -0.00060
P2 -0.00353 -0.00055 -0.00334
P3 -0.00338 -0.00023 -0.00227
P4 0.00349 -0.00171 -0.00217
P5 0.01498 -0.01113 -0.03112
P6 -0.00090 0.00188 -0.00215
P7 0.01148 -0.00891 -0.03923
P8 0.00247 0.00003 0.00020
Ca1 0.00038 -0.00495 0.00153
Ca2 0.00331 -0.00544 0.00516
Cu1 0.00218 -0.00308 -0.00249
Cu2 -0.00013 -0.00021 -0.00044
Cu3 0.00235 -0.00352 -0.00302
Cu4 -0.00259 0.00360 0.00047
Cu5 -0.00020 -0.00016 -0.00097
Cu6 -0.00260 0.00351 -0.00106
Cu7 0.00740 -0.01492 0.01167
Cu8 -0.14439 0.24915 0.06312
Cu9 -0.00067 -0.00039 -0.00065
Cu10 -0.00202 0.00338 0.00117

Cu8 moved by -0.00041 -0.00109 0.01496
O1 0.00133 -0.00553 -0.00395
O2 0.00027 -0.00142 -0.00333
O3 -0.00046 -0.00269 -0.00484
O4 -0.00092 0.00389 -0.00566
O5 -0.00273 0.00409 -0.00046
O6 0.00047 -0.00069 -0.00411
O7 -0.00012 0.00101 -0.00102
O8 -0.00022 0.00064 -0.00113
O9 0.00137 0.00062 -0.00419
O10 -0.00039 -0.00192 -0.00339
O11 -0.00274 0.00444 0.00004
O12 -0.00006 -0.00105 -0.00186
O13 -0.00023 0.00286 -0.00304
O14 0.00141 -0.00528 -0.00450
O15 -0.00028 -0.00105 -0.00235
O16 0.00144 0.00075 -0.00506
O17 0.00219 -0.00464 -0.00500
O18 -0.00076 0.00010 -0.00348
O19 -0.00029 -0.00192 -0.00357
O20 0.00277 -0.00164 0.00542
O21 0.01309 0.03278 0.04548
O22 -0.00645 -0.00507 0.04339
O23 -0.00015 -0.00092 0.00068
O24 -0.00375 0.00471 0.00546
O25 0.00132 0.00096 -0.00667
O26 -0.00450 0.00137 -0.00132
O27 -0.00305 -0.00078 -0.00347
O28 0.00182 -0.00136 -0.00511
O29 -0.00111 0.00450 -0.00656
O30 0.02217 0.03225 0.05010
O31 0.00422 -0.00488 0.00542
O32 0.00161 -0.00491 0.03983
P1 0.00351 -0.00002 0.00797
P2 -0.00364 -0.00151 0.00534
P3 -0.00349 -0.00127 0.00632
P4 0.00374 0.00327 0.00709
P5 0.01106 0.01066 -0.02939
P6 -0.00096 0.00310 0.00756
P7 0.00325 0.01220 -0.02547
P8 0.00285 -0.00125 0.00880
Ca1 0.00014 -0.00386 0.01100
Ca2 0.00054 0.00280 -0.00653
Cu1 0.00273 -0.00320 0.00326
Cu2 0.00038 0.00073 0.00276
Cu3 0.00288 -0.00370 0.00270
Cu4 -0.00202 0.00344 0.00624
Cu5 0.00045 0.00071 0.00215
Cu6 -0.00315 0.00215 0.00735
Cu7 0.00459 -0.00617 -0.00989
Cu8 -0.04839 -0.07145 -0.12921
Cu9 -0.00027 0.00085 0.00303
Cu10 -0.00143 0.00324 0.00718

Cu8 moved by 0.00041 0.00109 -0.01496
O1 0.00282 -0.00344 0.00044
O2 -0.00148 -0.00015 0.00508
O3 0.00044 0.00058 0.00271
O4 0.00004 0.00108 0.00184
O5 -0.00142 0.00486 0.00397
O6 -0.00120 -0.00059 0.00424
O7 0.00042 0.00192 0.00338
O8 0.00026 0.00152 0.00331
O9 -0.00063 0.00064 0.00402
O10 0.00008 -0.00103 0.00103
O11 -0.00138 0.00527 0.00454
O12 0.00093 -0.00389 0.00572
O13 -0.00016 0.00207 0.00019
O14 0.00271 -0.00447 -0.00009
O15 0.00069 -0.00386 0.00512
O16 -0.00023 0.00081 0.00332
O17 0.00370 -0.00389 -0.00029
O18 -0.00203 -0.00008 0.00491
O19 0.00025 -0.00104 0.00097
O20 -0.00681 0.00668 -0.00290
O21 -0.01996 -0.02565 -0.04058
O22 0.00608 0.00279 -0.03952
O23 0.00073 0.00168 0.00790
O24 0.00371 -0.00188 -0.00301
O25 -0.00085 0.00124 0.00302
O26 0.00401 -0.00201 -0.00704
O27 -0.00131 0.00098 0.00199
O28 0.00238 -0.00382 0.00280
O29 -0.00008 0.00174 0.00095
O30 -0.01642 -0.03071 -0.04785
O31 -0.00315 -0.00123 0.00001
O32 0.00086 0.00513 -0.04139
P1 0.00370 0.00151 -0.00532
P2 -0.00357 0.00002 -0.00799
P3 -0.00332 0.00034 -0.00701
P4 0.00307 -0.00242 -0.00641
P5 -0.00926 -0.01540 0.02878
P6 -0.00097 0.00190 -0.00781
P7 -0.00836 -0.01187 0.02201
P8 0.00226 0.00074 -0.00455
Ca1 0.00053 -0.00514 -0.00300
Ca2 -0.00120 0.00614 -0.00162
Cu1 0.00187 -0.00302 -0.00566
Cu2 -0.00040 -0.00073 -0.00222
Cu3 0.00204 -0.00342 -0.00623
Cu4 -0.00290 0.00368 -0.00270
Cu5 -0.00043 -0.00070 -0.00270
Cu6 -0.00142 0.00409 -0.00499
Cu7 -0.00084 -0.00044 0.00506
Cu8 0.04942 0.07108 0.12843
Cu9 -0.00087 -0.00107 -0.00271
Cu10 -0.00234 0.00345 -0.00215
```

### The stretched cell

Its vectors, as rows in Å, are:

```
 4.8162  -0.0017  -0.0045
-1.9167   5.0637   0.0023
-0.7243  -1.7349  24.1346
```

It returned this stress in GPa, positive in tension:

```
 0.8930   0.0127   0.0008
 0.0127   0.9008  -0.0060
 0.0008  -0.0060   0.9024
```

So its pressure is -0.9012 GPa from the relaxed cell's 0.0025, at a volume +1.20% from it. The largest force left on an atom is 5.4 meV/Å. Its displaced cells returned these forces in eV/Å, with the shifts in Å:

```
at rest
O1 0.00191 -0.00393 -0.00160
O2 -0.00057 -0.00081 0.00089
O3 0.00006 -0.00069 -0.00093
O4 -0.00036 0.00242 -0.00201
O5 -0.00191 0.00395 0.00161
O6 -0.00036 -0.00069 0.00010
O7 0.00009 0.00105 0.00098
O8 -0.00006 0.00069 0.00093
O9 0.00034 0.00068 -0.00011
O10 -0.00009 -0.00105 -0.00098
O11 -0.00185 0.00426 0.00211
O12 0.00037 -0.00242 0.00203
O13 -0.00012 0.00235 -0.00154
O14 0.00185 -0.00427 -0.00212
O15 0.00011 -0.00236 0.00151
O16 0.00058 0.00082 -0.00089
O17 0.00285 -0.00384 -0.00251
O18 -0.00140 0.00003 0.00072
O19 0.00007 -0.00106 -0.00110
O20 -0.00142 0.00244 0.00085
O21 -0.00285 0.00385 0.00252
O22 -0.00018 -0.00106 0.00180
O23 0.00031 0.00060 0.00341
O24 -0.00008 0.00107 0.00110
O25 0.00019 0.00106 -0.00179
O26 -0.00032 -0.00059 -0.00340
O27 -0.00211 0.00011 -0.00069
O28 0.00141 -0.00244 -0.00084
O29 -0.00048 0.00307 -0.00293
O30 0.00210 -0.00011 0.00069
O31 0.00048 -0.00308 0.00293
O32 0.00139 -0.00003 -0.00072
P1 0.00325 0.00048 0.00129
P2 -0.00325 -0.00048 -0.00129
P3 -0.00307 -0.00022 -0.00033
P4 0.00307 0.00022 0.00033
P5 0.00078 -0.00262 0.00005
P6 -0.00078 0.00262 -0.00005
P7 -0.00222 0.00047 -0.00202
P8 0.00222 -0.00047 0.00202
Ca1 0.00038 -0.00373 0.00323
Ca2 -0.00037 0.00372 -0.00324
Cu1 0.00213 -0.00262 -0.00096
Cu2 -0.00001 0.00000 0.00028
Cu3 0.00223 -0.00297 -0.00149
Cu4 -0.00223 0.00297 0.00149
Cu5 0.00001 0.00001 -0.00028
Cu6 -0.00213 0.00262 0.00096
Cu7 0.00180 -0.00293 -0.00231
Cu8 0.00057 0.00016 -0.00016
Cu9 -0.00057 -0.00016 0.00016
Cu10 -0.00179 0.00293 0.00231

O1 moved by 0.01500 -0.00001 -0.00001
O1 -0.63799 0.00323 -0.13184
O2 0.08480 -0.01760 -0.02001
O3 0.06410 0.02436 0.01582
O4 -0.00040 0.00254 -0.00131
O5 -0.00172 0.00404 0.00216
O6 -0.00057 -0.00060 0.00111
O7 0.00365 0.00072 0.00270
O8 0.00002 0.00081 0.00148
O9 -0.00200 -0.00425 -0.00335
O10 -0.00003 -0.00087 -0.00027
O11 -0.00091 0.00560 0.00297
O12 -0.00071 -0.00351 0.00293
O13 0.03024 -0.01818 0.01485
O14 0.00195 -0.00410 -0.00151
O15 0.00023 -0.00272 0.00244
O16 0.00036 0.00083 0.00011
O17 0.00305 -0.00376 -0.00193
O18 -0.00155 0.00001 0.00174
O19 0.00015 -0.00095 -0.00054
O20 -0.00145 0.00217 0.00204
O21 -0.00341 0.00390 0.00337
O22 -0.00071 -0.00094 0.00340
O23 0.00040 0.00080 0.00431
O24 0.00110 0.00200 -0.00304
O25 -0.00009 0.00109 -0.00059
O26 -0.00025 -0.00035 -0.00247
O27 -0.00190 0.00031 -0.00001
O28 0.00145 -0.00267 0.00027
O29 -0.00036 0.00273 -0.00200
O30 0.00226 0.00007 0.00132
O31 0.00111 -0.00512 0.00193
O32 0.00138 -0.00042 -0.00039
P1 0.00333 0.00013 -0.00050
P2 -0.00725 0.00568 -0.00332
P3 -0.00308 -0.00002 -0.00199
P4 0.46895 -0.02128 0.09985
P5 0.00112 -0.00274 -0.00207
P6 -0.00080 0.00254 -0.00202
P7 -0.00072 0.00193 -0.00191
P8 0.00213 -0.00023 0.00036
Ca1 0.00036 -0.00373 0.00170
Ca2 -0.00037 0.00372 -0.00465
Cu1 0.00202 -0.00259 -0.00206
Cu2 -0.00013 -0.00021 -0.00036
Cu3 0.00303 -0.00534 0.00401
Cu4 -0.00227 0.00310 0.00024
Cu5 0.01232 0.01811 0.00922
Cu6 -0.01946 0.01189 0.01659
Cu7 0.00099 -0.00262 -0.00845
Cu8 0.00016 -0.00010 -0.00096
Cu9 -0.00065 -0.00040 -0.00053
Cu10 -0.00191 0.00296 0.00115

O1 moved by -0.01500 0.00001 0.00001
O1 0.59015 -0.00732 0.11690
O2 -0.08459 0.01551 0.02054
O3 -0.06290 -0.02497 -0.01692
O4 -0.00032 0.00231 -0.00271
O5 -0.00209 0.00386 0.00105
O6 -0.00014 -0.00078 -0.00091
O7 -0.00342 0.00141 -0.00073
O8 -0.00014 0.00058 0.00039
O9 0.00265 0.00591 0.00324
O10 -0.00015 -0.00123 -0.00169
O11 -0.00280 0.00268 0.00122
O12 0.00143 -0.00135 0.00115
O13 -0.03012 0.02231 -0.01736
O14 0.00175 -0.00444 -0.00272
O15 -0.00001 -0.00201 0.00058
O16 0.00080 0.00080 -0.00188
O17 0.00265 -0.00393 -0.00309
O18 -0.00124 0.00004 -0.00030
O19 -0.00001 -0.00117 -0.00165
O20 -0.00139 0.00272 -0.00034
O21 -0.00229 0.00379 0.00169
O22 0.00035 -0.00118 0.00021
O23 0.00023 0.00040 0.00251
O24 -0.00119 0.00015 0.00518
O25 0.00046 0.00103 -0.00299
O26 -0.00038 -0.00083 -0.00433
O27 -0.00231 -0.00010 -0.00137
O28 0.00136 -0.00221 -0.00195
O29 -0.00061 0.00342 -0.00385
O30 0.00195 -0.00030 0.00008
O31 -0.00012 -0.00111 0.00386
O32 0.00140 0.00036 -0.00107
P1 0.00318 0.00081 0.00306
P2 0.00073 -0.00656 0.00067
P3 -0.00306 -0.00042 0.00131
P4 -0.41227 0.01900 -0.08652
P5 0.00045 -0.00251 0.00214
P6 -0.00077 0.00271 0.00191
P7 -0.00368 -0.00098 -0.00209
P8 0.00230 -0.00072 0.00366
Ca1 0.00040 -0.00372 0.00475
Ca2 -0.00038 0.00373 -0.00183
Cu1 0.00223 -0.00265 0.00014
Cu2 0.00011 0.00020 0.00091
Cu3 0.00148 -0.00065 -0.00690
Cu4 -0.00219 0.00285 0.00272
Cu5 -0.01381 -0.01934 -0.01089
Cu6 0.01493 -0.00627 -0.01450
Cu7 0.00259 -0.00323 0.00374
Cu8 0.00096 0.00041 0.00063
Cu9 -0.00049 0.00009 0.00085
Cu10 -0.00168 0.00290 0.00346

O1 moved by -0.00531 0.01403 0.00001
O1 0.22205 -0.15728 0.00779
O2 -0.03254 -0.01020 0.00738
O3 0.01531 -0.00097 0.00715
O4 -0.00020 0.00216 -0.00162
O5 -0.00189 0.00396 0.00167
O6 -0.00038 -0.00076 0.00026
O7 -0.00160 0.00143 0.00110
O8 -0.00005 0.00070 0.00100
O9 -0.01265 0.02874 0.00244
O10 -0.00005 -0.00107 -0.00111
O11 -0.00081 0.00510 -0.00248
O12 0.00019 -0.00127 0.00157
O13 -0.03985 0.02428 -0.03195
O14 0.00191 -0.00433 -0.00205
O15 0.00013 -0.00241 0.00163
O16 0.00057 0.00083 -0.00077
O17 0.00288 -0.00383 -0.00243
O18 -0.00142 0.00003 0.00085
O19 0.00008 -0.00105 -0.00102
O20 -0.00132 0.00252 0.00083
O21 -0.00258 0.00253 0.00301
O22 0.00035 -0.00096 0.00117
O23 0.00032 0.00062 0.00354
O24 -0.00108 -0.00128 -0.00032
O25 0.00015 0.00106 -0.00163
O26 -0.00026 -0.00066 -0.00330
O27 -0.00207 0.00013 -0.00060
O28 0.00142 -0.00245 -0.00069
O29 -0.00047 0.00303 -0.00280
O30 0.00225 -0.00009 0.00085
O31 0.00131 -0.00098 0.00967
O32 0.00122 -0.00090 -0.00004
P1 0.00326 0.00096 0.00114
P2 0.00150 -0.00292 0.00006
P3 -0.00307 -0.00019 -0.00055
P4 -0.16562 0.09006 -0.01475
P5 0.00020 -0.00246 0.00002
P6 -0.00079 0.00261 -0.00032
P7 -0.00208 0.00627 -0.00480
P8 0.00220 -0.00044 0.00180
Ca1 0.00038 -0.00371 0.00304
Ca2 -0.00039 0.00372 -0.00359
Cu1 0.00211 -0.00262 -0.00111
Cu2 -0.00001 -0.00003 0.00019
Cu3 0.00105 -0.00132 -0.00425
Cu4 -0.00231 0.00291 0.00138
Cu5 0.00817 0.03649 0.01696
Cu6 0.00530 -0.01355 -0.00080
Cu7 0.00067 -0.00501 0.00504
Cu8 0.00092 -0.00018 -0.00080
Cu9 -0.00058 -0.00019 0.00007
Cu10 -0.00181 0.00293 0.00215

O1 moved by 0.00531 -0.01403 -0.00001
O1 -0.22170 0.14679 -0.01193
O2 0.03146 0.00893 -0.00583
O3 -0.01568 -0.00064 -0.00901
O4 -0.00052 0.00269 -0.00239
O5 -0.00193 0.00394 0.00154
O6 -0.00033 -0.00063 -0.00006
O7 0.00178 0.00065 0.00079
O8 -0.00006 0.00068 0.00086
O9 0.01321 -0.02761 -0.00303
O10 -0.00013 -0.00103 -0.00085
O11 -0.00289 0.00344 0.00660
O12 0.00055 -0.00356 0.00249
O13 0.04051 -0.01983 0.02978
O14 0.00180 -0.00421 -0.00218
O15 0.00009 -0.00232 0.00139
O16 0.00059 0.00081 -0.00101
O17 0.00282 -0.00386 -0.00259
O18 -0.00138 0.00003 0.00058
O19 0.00006 -0.00108 -0.00117
O20 -0.00152 0.00236 0.00087
O21 -0.00312 0.00516 0.00203
O22 -0.00072 -0.00117 0.00245
O23 0.00030 0.00057 0.00328
O24 0.00095 0.00343 0.00247
O25 0.00022 0.00105 -0.00195
O26 -0.00037 -0.00052 -0.00350
O27 -0.00214 0.00008 -0.00078
O28 0.00140 -0.00242 -0.00100
O29 -0.00050 0.00312 -0.00305
O30 0.00196 -0.00013 0.00054
O31 -0.00037 -0.00518 -0.00376
O32 0.00156 0.00083 -0.00141
P1 0.00325 0.00000 0.00143
P2 -0.00803 0.00190 -0.00255
P3 -0.00307 -0.00025 -0.00013
P4 0.17622 -0.08683 0.01684
P5 0.00138 -0.00279 0.00006
P6 -0.00078 0.00264 0.00022
P7 -0.00234 -0.00530 0.00078
P8 0.00223 -0.00051 0.00224
Ca1 0.00038 -0.00374 0.00342
Ca2 -0.00036 0.00372 -0.00289
Cu1 0.00214 -0.00262 -0.00081
Cu2 -0.00001 0.00002 0.00036
Cu3 0.00343 -0.00461 0.00122
Cu4 -0.00215 0.00304 0.00159
Cu5 -0.00938 -0.03728 -0.01851
Cu6 -0.00967 0.01974 0.00307
Cu7 0.00295 -0.00084 -0.00972
Cu8 0.00021 0.00050 0.00048
Cu9 -0.00056 -0.00013 0.00025
Cu10 -0.00178 0.00292 0.00246

O1 moved by -0.00045 -0.00108 0.01495
O1 -0.10308 -0.02848 -0.14070
O2 -0.02534 0.00552 -0.01021
O3 0.02962 0.01135 -0.01014
O4 -0.00003 0.00160 0.00071
O5 -0.00137 0.00423 0.00329
O6 -0.00102 -0.00062 0.00329
O7 0.00243 -0.00238 0.00311
O8 0.00016 0.00103 0.00260
O9 -0.00100 0.00831 -0.01173
O10 0.00010 -0.00070 0.00079
O11 -0.00115 -0.00037 0.00114
O12 0.00043 -0.00186 0.00243
O13 0.02817 -0.01240 -0.00725
O14 0.00234 -0.00399 -0.00038
O15 0.00048 -0.00344 0.00435
O16 -0.00008 0.00087 0.00221
O17 0.00346 -0.00358 -0.00073
O18 -0.00188 -0.00002 0.00384
O19 0.00031 -0.00072 0.00061
O20 -0.00122 0.00180 0.00426
O21 -0.00198 0.00476 0.00394
O22 -0.00129 -0.00095 0.00525
O23 0.00057 0.00121 0.00619
O24 -0.00231 0.00023 0.01026
O25 -0.00065 0.00115 0.00191
O26 -0.00004 0.00002 -0.00064
O27 -0.00146 0.00074 0.00140
O28 0.00155 -0.00310 0.00259
O29 -0.00009 0.00202 -0.00007
O30 0.00278 0.00055 0.00284
O31 -0.00006 -0.00112 0.00598
O32 0.00088 0.00076 0.00273
P1 0.00336 0.00094 -0.00386
P2 -0.00972 0.00615 0.00215
P3 -0.00307 0.00040 -0.00539
P4 0.07111 -0.00140 0.11639
P5 0.00050 -0.00290 -0.00589
P6 -0.00083 0.00235 -0.00610
P7 -0.00367 -0.00326 -0.00887
P8 0.00195 0.00029 -0.00305
Ca1 0.00032 -0.00372 -0.00144
Ca2 -0.00044 0.00373 -0.00795
Cu1 0.00178 -0.00254 -0.00436
Cu2 -0.00033 -0.00060 -0.00162
Cu3 0.00279 -0.00292 -0.00577
Cu4 -0.00236 0.00315 -0.00194
Cu5 0.01068 0.01485 0.03412
Cu6 -0.00268 0.00410 0.02047
Cu7 0.00388 -0.00265 -0.00542
Cu8 0.00045 -0.00053 -0.00220
Cu9 -0.00081 -0.00091 -0.00197
Cu10 -0.00215 0.00302 -0.00124

O1 moved by 0.00045 0.00108 -0.01495
O1 0.10872 0.02144 0.13935
O2 0.02443 -0.00718 0.01209
O3 -0.02938 -0.01250 0.00809
O4 -0.00070 0.00324 -0.00472
O5 -0.00245 0.00368 -0.00008
O6 0.00031 -0.00077 -0.00310
O7 -0.00231 0.00451 -0.00120
O8 -0.00028 0.00035 -0.00075
O9 0.00160 -0.00690 0.01169
O10 -0.00028 -0.00140 -0.00275
O11 -0.00262 0.00891 0.00303
O12 0.00033 -0.00301 0.00164
O13 -0.02809 0.01682 0.00400
O14 0.00137 -0.00456 -0.00387
O15 -0.00027 -0.00129 -0.00134
O16 0.00124 0.00077 -0.00399
O17 0.00223 -0.00410 -0.00430
O18 -0.00091 0.00007 -0.00242
O19 -0.00017 -0.00140 -0.00281
O20 -0.00162 0.00309 -0.00257
O21 -0.00371 0.00293 0.00109
O22 0.00093 -0.00118 -0.00167
O23 0.00005 -0.00002 0.00062
O24 0.00205 0.00183 -0.00783
O25 0.00103 0.00097 -0.00549
O26 -0.00060 -0.00120 -0.00617
O27 -0.00275 -0.00053 -0.00279
O28 0.00126 -0.00177 -0.00428
O29 -0.00088 0.00413 -0.00579
O30 0.00142 -0.00077 -0.00145
O31 0.00100 -0.00499 -0.00005
O32 0.00190 -0.00082 -0.00418
P1 0.00315 0.00002 0.00644
P2 0.00332 -0.00716 -0.00488
P3 -0.00307 -0.00085 0.00473
P4 -0.06660 0.00201 -0.11736
P5 0.00107 -0.00235 0.00600
P6 -0.00074 0.00289 0.00601
P7 -0.00077 0.00417 0.00483
P8 0.00248 -0.00124 0.00710
Ca1 0.00044 -0.00373 0.00791
Ca2 -0.00031 0.00372 0.00149
Cu1 0.00247 -0.00270 0.00245
Cu2 0.00031 0.00059 0.00217
Cu3 0.00164 -0.00301 0.00274
Cu4 -0.00210 0.00280 0.00493
Cu5 -0.01130 -0.01581 -0.03478
Cu6 -0.00153 0.00119 -0.01869
Cu7 -0.00028 -0.00321 0.00087
Cu8 0.00069 0.00085 0.00188
Cu9 -0.00032 0.00060 0.00229
Cu10 -0.00143 0.00283 0.00586

O2 moved by 0.01500 -0.00001 -0.00001
O1 0.08583 -0.00585 -0.02340
O2 -0.30360 0.09633 0.14998
O3 -0.00526 -0.00001 -0.00713
O4 -0.00347 0.00336 -0.00376
O5 -0.00213 0.00385 0.00092
O6 -0.00003 -0.00082 -0.00109
O7 0.00360 0.00948 -0.00544
O8 -0.00016 0.00056 0.00025
O9 0.00569 0.00984 0.00423
O10 0.00008 -0.00099 -0.00161
O11 -0.00428 -0.01042 -0.00033
O12 0.00253 0.00350 0.01174
O13 -0.00765 0.00408 -0.00779
O14 0.00135 -0.00382 -0.00304
O15 -0.00005 -0.00195 0.00040
O16 0.00081 0.00070 -0.00206
O17 0.00260 -0.00395 -0.00322
O18 -0.00120 0.00005 -0.00053
O19 -0.00003 -0.00120 -0.00178
O20 -0.00147 0.00271 -0.00053
O21 -0.00293 0.00368 0.00173
O22 0.00021 -0.00114 0.00034
O23 0.00021 0.00035 0.00230
O24 -0.00038 0.00102 -0.00012
O25 0.00052 0.00102 -0.00327
O26 -0.00043 -0.00084 -0.00451
O27 -0.00236 -0.00015 -0.00153
O28 0.00135 -0.00217 -0.00221
O29 -0.00065 0.00349 -0.00407
O30 0.00184 -0.00036 -0.00015
O31 0.00049 -0.00340 0.00242
O32 0.00158 -0.00019 -0.00185
P1 0.00261 -0.00058 0.00371
P2 -0.00122 -0.00954 -0.00664
P3 -0.00299 -0.00054 0.00164
P4 0.13415 -0.02893 -0.12406
P5 0.00079 -0.00252 0.00246
P6 -0.00076 0.00273 0.00237
P7 -0.00220 0.00118 0.00021
P8 0.00232 -0.00078 0.00405
Ca1 0.00040 -0.00373 0.00510
Ca2 -0.00036 0.00372 -0.00138
Cu1 0.00227 -0.00265 0.00041
Cu2 0.00015 0.00031 0.00118
Cu3 0.02379 -0.01166 0.01731
Cu4 -0.00237 0.00382 0.00175
Cu5 0.07418 -0.06368 -0.00483
Cu6 -0.00408 0.00566 -0.00335
Cu7 0.00208 -0.00315 -0.00028
Cu8 0.00071 0.00047 0.00073
Cu9 -0.00047 0.00014 0.00101
Cu10 -0.00165 0.00289 0.00372

O2 moved by -0.01500 0.00001 0.00001
O1 -0.08359 -0.00154 0.02174
O2 0.29916 -0.09355 -0.15841
O3 0.00562 -0.00153 0.00490
O4 0.00271 0.00149 -0.00033
O5 -0.00169 0.00405 0.00228
O6 -0.00067 -0.00056 0.00128
O7 -0.00348 -0.00729 0.00720
O8 0.00004 0.00082 0.00160
O9 -0.00493 -0.00872 -0.00448
O10 -0.00026 -0.00112 -0.00037
O11 0.00043 0.01899 0.00453
O12 -0.00173 -0.00833 -0.00777
O13 0.00756 0.00062 0.00458
O14 0.00235 -0.00472 -0.00120
O15 0.00027 -0.00278 0.00261
O16 0.00035 0.00093 0.00027
O17 0.00309 -0.00374 -0.00180
O18 -0.00159 0.00001 0.00196
O19 0.00016 -0.00093 -0.00042
O20 -0.00137 0.00217 0.00221
O21 -0.00276 0.00401 0.00330
O22 -0.00057 -0.00099 0.00325
O23 0.00042 0.00084 0.00451
O24 0.00022 0.00111 0.00234
O25 -0.00015 0.00109 -0.00032
O26 -0.00021 -0.00034 -0.00230
O27 -0.00185 0.00036 0.00014
O28 0.00147 -0.00270 0.00052
O29 -0.00032 0.00265 -0.00179
O30 0.00236 0.00014 0.00153
O31 0.00048 -0.00276 0.00345
O32 0.00120 0.00013 0.00040
P1 0.00390 0.00155 -0.00112
P2 -0.00532 0.00849 0.00414
P3 -0.00315 0.00009 -0.00230
P4 -0.13016 0.03042 0.13374
P5 0.00078 -0.00273 -0.00235
P6 -0.00080 0.00252 -0.00245
P7 -0.00225 -0.00025 -0.00426
P8 0.00211 -0.00017 0.00000
Ca1 0.00035 -0.00372 0.00138
Ca2 -0.00039 0.00373 -0.00508
Cu1 0.00199 -0.00259 -0.00232
Cu2 -0.00017 -0.00031 -0.00062
Cu3 -0.01855 0.00544 -0.01997
Cu4 -0.00209 0.00212 0.00124
Cu5 -0.06828 0.05842 0.00450
Cu6 -0.00007 -0.00049 0.00514
Cu7 0.00154 -0.00270 -0.00431
Cu8 0.00043 -0.00015 -0.00104
Cu9 -0.00066 -0.00046 -0.00068
Cu10 -0.00193 0.00296 0.00090

O2 moved by -0.00531 0.01403 0.00001
O1 -0.04372 -0.01875 0.01085
O2 0.19110 -0.19441 -0.06392
O3 -0.00497 0.01118 0.04051
O4 0.00120 0.00005 -0.00114
O5 -0.00182 0.00400 0.00189
O6 -0.00051 -0.00047 0.00055
O7 0.00603 0.00303 0.00016
O8 0.00000 0.00076 0.00119
O9 0.00714 0.01075 -0.00025
O10 0.00003 -0.00078 -0.00038
O11 -0.00581 0.03567 0.01172
O12 0.00270 -0.00365 0.00613
O13 0.00970 0.00720 -0.03672
O14 0.00214 -0.00428 -0.00173
O15 0.00016 -0.00254 0.00198
O16 0.00039 0.00079 -0.00043
O17 0.00294 -0.00380 -0.00223
O18 -0.00147 0.00002 0.00120
O19 0.00011 -0.00101 -0.00083
O20 -0.00133 0.00241 0.00127
O21 -0.00317 0.00302 0.00343
O22 -0.00043 -0.00088 0.00174
O23 0.00035 0.00069 0.00385
O24 -0.00051 0.00037 0.00185
O25 0.00006 0.00107 -0.00121
O26 -0.00023 -0.00056 -0.00298
O27 -0.00200 0.00020 -0.00037
O28 0.00143 -0.00253 -0.00031
O29 -0.00042 0.00291 -0.00249
O30 0.00229 -0.00002 0.00106
O31 0.00073 -0.00162 0.00382
O32 0.00119 -0.00005 -0.00010
P1 0.00369 -0.00047 0.00063
P2 -0.00887 -0.00385 -0.00686
P3 -0.00309 -0.00014 -0.00115
P4 -0.06230 0.07362 0.06581
P5 0.00031 -0.00254 -0.00061
P6 -0.00079 0.00258 -0.00099
P7 -0.00152 0.00163 -0.00364
P8 0.00218 -0.00036 0.00123
Ca1 0.00037 -0.00372 0.00251
Ca2 -0.00038 0.00373 -0.00406
Cu1 0.00208 -0.00260 -0.00148
Cu2 -0.00014 -0.00012 -0.00006
Cu3 -0.01497 0.01627 -0.03350
Cu4 -0.00213 0.00345 0.00038
Cu5 -0.07182 0.07093 -0.00104
Cu6 -0.00888 -0.00588 0.00378
Cu7 0.00477 -0.00375 0.00043
Cu8 0.00062 -0.00025 -0.00106
Cu9 -0.00061 -0.00028 -0.00017
Cu10 -0.00185 0.00294 0.00175

O2 moved by 0.00531 -0.01403 -0.00001
O1 0.04721 0.01058 -0.01389
O2 -0.19972 0.19990 0.06472
O3 0.00530 -0.01247 -0.04151
O4 -0.00195 0.00482 -0.00301
O5 -0.00200 0.00390 0.00131
O6 -0.00019 -0.00090 -0.00039
O7 -0.00590 -0.00094 0.00181
O8 -0.00012 0.00063 0.00065
O9 -0.00640 -0.00936 0.00011
O10 -0.00020 -0.00131 -0.00160
O11 0.00201 -0.02752 -0.00788
O12 -0.00202 -0.00108 -0.00204
O13 -0.01004 -0.00245 0.03381
O14 0.00155 -0.00426 -0.00252
O15 0.00005 -0.00218 0.00102
O16 0.00077 0.00084 -0.00138
O17 0.00275 -0.00389 -0.00280
O18 -0.00132 0.00003 0.00020
O19 0.00003 -0.00112 -0.00138
O20 -0.00152 0.00248 0.00039
O21 -0.00253 0.00467 0.00159
O22 0.00008 -0.00125 0.00183
O23 0.00027 0.00050 0.00294
O24 0.00035 0.00177 0.00032
O25 0.00033 0.00104 -0.00240
O26 -0.00041 -0.00063 -0.00385
O27 -0.00221 0.00000 -0.00104
O28 0.00138 -0.00234 -0.00141
O29 -0.00055 0.00325 -0.00339
O30 0.00192 -0.00021 0.00031
O31 0.00024 -0.00453 0.00202
O32 0.00160 -0.00002 -0.00138
P1 0.00282 0.00138 0.00200
P2 0.00256 0.00291 0.00430
P3 -0.00305 -0.00031 0.00053
P4 0.06858 -0.07462 -0.06434
P5 0.00126 -0.00271 0.00076
P6 -0.00078 0.00267 0.00095
P7 -0.00292 -0.00069 -0.00035
P8 0.00226 -0.00059 0.00286
Ca1 0.00039 -0.00374 0.00399
Ca2 -0.00037 0.00372 -0.00237
Cu1 0.00218 -0.00265 -0.00041
Cu2 0.00012 0.00012 0.00062
Cu3 0.01965 -0.02285 0.02971
Cu4 -0.00234 0.00252 0.00261
Cu5 0.07918 -0.07566 0.00074
Cu6 0.00459 0.01115 -0.00197
Cu7 -0.00117 -0.00210 -0.00496
Cu8 0.00052 0.00058 0.00076
Cu9 -0.00053 -0.00003 0.00051
Cu10 -0.00173 0.00291 0.00289

O2 moved by -0.00045 -0.00108 0.01495
O1 -0.01993 -0.00333 -0.01324
O2 0.16647 -0.00606 -0.56252
O3 -0.01525 0.02745 0.02872
O4 0.00143 -0.00426 0.00378
O5 -0.00091 0.00446 0.00479
O6 -0.00162 -0.00133 0.00664
O7 -0.01832 -0.01581 -0.00136
O8 0.00028 0.00128 0.00418
O9 0.00396 0.00077 -0.03423
O10 0.00035 -0.00115 0.00088
O11 -0.00466 0.00443 -0.01000
O12 0.01127 0.01627 0.00749
O13 -0.01925 -0.02828 0.05901
O14 0.00336 -0.00451 0.00087
O15 0.00086 -0.00441 0.00701
O16 -0.00058 0.00089 0.00504
O17 0.00405 -0.00334 0.00098
O18 -0.00234 -0.00007 0.00684
O19 0.00054 -0.00040 0.00224
O20 -0.00122 0.00107 0.00764
O21 -0.00228 0.00487 0.00633
O22 -0.00172 -0.00091 0.00935
O23 0.00082 0.00180 0.00885
O24 0.00124 0.00272 0.00331
O25 -0.00146 0.00123 0.00544
O26 0.00018 0.00066 0.00206
O27 -0.00084 0.00135 0.00340
O28 0.00169 -0.00376 0.00587
O29 0.00031 0.00100 0.00269
O30 0.00334 0.00111 0.00477
O31 -0.00020 -0.00596 0.00584
O32 0.00059 0.00020 0.00473
P1 0.00313 0.00656 -0.00754
P2 -0.00602 0.00224 0.03973
P3 -0.00302 0.00103 -0.01008
P4 -0.12924 0.02890 0.34218
P5 0.00104 -0.00316 -0.01200
P6 -0.00088 0.00210 -0.01188
P7 -0.00181 -0.00071 -0.01070
P8 0.00170 0.00105 -0.00791
Ca1 0.00025 -0.00372 -0.00592
Ca2 -0.00046 0.00372 -0.01227
Cu1 0.00140 -0.00248 -0.00766
Cu2 -0.00043 -0.00114 -0.00324
Cu3 0.02516 -0.02717 0.08859
Cu4 -0.00261 0.00299 -0.00318
Cu5 0.01392 -0.00094 0.04009
Cu6 -0.00523 0.00500 0.02109
Cu7 -0.00330 -0.00249 -0.01378
Cu8 -0.00027 -0.00125 -0.00432
Cu9 -0.00105 -0.00164 -0.00400
Cu10 -0.00250 0.00310 -0.00463

O2 moved by 0.00045 0.00108 -0.01495
O1 0.02322 -0.00461 0.00968
O2 -0.14478 -0.00465 0.54533
O3 0.01496 -0.02778 -0.02972
O4 -0.00222 0.00915 -0.00793
O5 -0.00291 0.00345 -0.00157
O6 0.00092 -0.00003 -0.00642
O7 0.01871 0.01807 0.00317
O8 -0.00039 0.00010 -0.00232
O9 -0.00312 0.00056 0.03404
O10 -0.00051 -0.00093 -0.00282
O11 0.00104 0.00410 0.01445
O12 -0.01080 -0.02140 -0.00357
O13 0.01834 0.03167 -0.05995
O14 0.00035 -0.00402 -0.00509
O15 -0.00064 -0.00033 -0.00396
O16 0.00173 0.00074 -0.00681
O17 0.00165 -0.00434 -0.00599
O18 -0.00046 0.00012 -0.00539
O19 -0.00040 -0.00172 -0.00442
O20 -0.00162 0.00380 -0.00591
O21 -0.00341 0.00283 -0.00128
O22 0.00137 -0.00123 -0.00569
O23 -0.00019 -0.00061 -0.00203
O24 -0.00137 -0.00056 -0.00113
O25 0.00183 0.00088 -0.00901
O26 -0.00082 -0.00183 -0.00884
O27 -0.00336 -0.00113 -0.00478
O28 0.00112 -0.00112 -0.00755
O29 -0.00127 0.00512 -0.00852
O30 0.00088 -0.00134 -0.00336
O31 0.00116 -0.00023 0.00006
O32 0.00218 -0.00027 -0.00616
P1 0.00339 -0.00567 0.01006
P2 -0.00060 -0.00313 -0.04247
P3 -0.00313 -0.00147 0.00936
P4 0.11689 -0.02329 -0.31490
P5 0.00054 -0.00208 0.01202
P6 -0.00069 0.00314 0.01176
P7 -0.00263 0.00165 0.00663
P8 0.00273 -0.00200 0.01191
Ca1 0.00051 -0.00375 0.01234
Ca2 -0.00030 0.00373 0.00577
Cu1 0.00285 -0.00275 0.00571
Cu2 0.00040 0.00112 0.00378
Cu3 -0.02259 0.02479 -0.10111
Cu4 -0.00187 0.00298 0.00612
Cu5 -0.01466 0.00161 -0.04115
Cu6 0.00095 0.00037 -0.01894
Cu7 0.00678 -0.00340 0.00909
Cu8 0.00139 0.00157 0.00399
Cu9 -0.00009 0.00132 0.00430
Cu10 -0.00109 0.00276 0.00922

O3 moved by 0.01500 -0.00001 -0.00001
O1 0.06490 0.03609 0.03228
O2 -0.00610 -0.00821 -0.01481
O3 -0.23139 -0.19423 -0.07729
O4 -0.00028 0.00256 -0.00150
O5 -0.00183 0.00399 0.00184
O6 -0.00046 -0.00066 0.00058
O7 0.00162 0.00015 0.00091
O8 -0.00003 0.00073 0.00115
O9 0.00379 0.00841 -0.01817
O10 -0.00015 -0.00105 -0.00058
O11 0.00164 0.00380 0.00449
O12 0.00067 -0.00179 -0.00002
O13 -0.00484 0.00751 -0.00293
O14 0.00194 -0.00425 -0.00186
O15 0.00017 -0.00250 0.00188
O16 0.00048 0.00085 -0.00055
O17 0.00293 -0.00381 -0.00227
O18 -0.00146 0.00002 0.00114
O19 0.00010 -0.00102 -0.00087
O20 -0.00135 0.00237 0.00128
O21 -0.00183 0.00322 0.00056
O22 -0.00008 -0.00088 0.00234
O23 0.00035 0.00068 0.00379
O24 0.00149 0.00044 0.00178
O25 0.00007 0.00107 -0.00129
O26 -0.00033 -0.00051 -0.00304
O27 -0.00202 0.00019 -0.00041
O28 0.00143 -0.00252 -0.00037
O29 -0.00043 0.00293 -0.00254
O30 0.00219 0.00001 0.00099
O31 0.01590 -0.00370 0.01339
O32 0.00107 -0.00062 0.00040
P1 0.00324 0.00054 0.00039
P2 -0.01160 0.00353 0.00199
P3 -0.00311 -0.00012 -0.00098
P4 0.12017 0.11464 0.06721
P5 0.00070 -0.00272 -0.00078
P6 -0.00079 0.00259 -0.00086
P7 -0.00658 0.00398 -0.00166
P8 0.00218 -0.00037 0.00134
Ca1 0.00037 -0.00372 0.00261
Ca2 -0.00046 0.00373 -0.00393
Cu1 0.00208 -0.00261 -0.00143
Cu2 -0.00003 -0.00010 0.00000
Cu3 0.00244 -0.00464 -0.00197
Cu4 -0.00199 0.00296 0.00113
Cu5 -0.00361 -0.00765 -0.00484
Cu6 0.04769 0.04132 0.00006
Cu7 0.00247 -0.00362 0.00033
Cu8 0.00109 0.00029 -0.00061
Cu9 -0.00060 -0.00026 -0.00013
Cu10 -0.00184 0.00294 0.00183

O3 moved by -0.01500 0.00001 0.00001
O1 -0.06214 -0.04510 -0.03657
O2 0.00481 0.00698 0.01698
O3 0.22331 0.19179 0.07805
O4 -0.00044 0.00228 -0.00250
O5 -0.00199 0.00392 0.00138
O6 -0.00026 -0.00072 -0.00037
O7 -0.00145 0.00192 0.00103
O8 -0.00009 0.00066 0.00072
O9 -0.00313 -0.00689 0.01759
O10 -0.00003 -0.00105 -0.00138
O11 -0.00536 0.00469 -0.00028
O12 0.00010 -0.00301 0.00405
O13 0.00483 -0.00192 -0.00017
O14 0.00177 -0.00430 -0.00237
O15 0.00005 -0.00223 0.00115
O16 0.00068 0.00079 -0.00122
O17 0.00277 -0.00388 -0.00274
O18 -0.00133 0.00003 0.00031
O19 0.00004 -0.00111 -0.00132
O20 -0.00149 0.00251 0.00043
O21 -0.00380 0.00446 0.00445
O22 -0.00028 -0.00124 0.00126
O23 0.00028 0.00052 0.00304
O24 -0.00164 0.00166 0.00044
O25 0.00030 0.00104 -0.00227
O26 -0.00031 -0.00067 -0.00375
O27 -0.00219 0.00002 -0.00097
O28 0.00139 -0.00236 -0.00130
O29 -0.00054 0.00321 -0.00330
O30 0.00202 -0.00023 0.00040
O31 -0.01480 -0.00241 -0.00699
O32 0.00171 0.00053 -0.00180
P1 0.00327 0.00043 0.00216
P2 0.00502 -0.00450 -0.00452
P3 -0.00302 -0.00032 0.00029
P4 -0.11175 -0.11668 -0.06781
P5 0.00086 -0.00253 0.00086
P6 -0.00078 0.00266 0.00075
P7 0.00208 -0.00288 -0.00245
P8 0.00225 -0.00058 0.00268
Ca1 0.00039 -0.00373 0.00383
Ca2 -0.00029 0.00372 -0.00256
Cu1 0.00217 -0.00263 -0.00050
Cu2 0.00001 0.00009 0.00055
Cu3 0.00200 -0.00127 -0.00112
Cu4 -0.00247 0.00299 0.00184
Cu5 0.00382 0.00766 0.00431
Cu6 -0.04529 -0.03291 0.00103
Cu7 0.00114 -0.00231 -0.00482
Cu8 0.00006 0.00003 0.00028
Cu9 -0.00054 -0.00006 0.00044
Cu10 -0.00175 0.00292 0.00277

O3 moved by -0.00531 0.01403 0.00001
O1 0.00266 -0.00949 -0.00123
O2 0.00202 0.01401 0.03298
O3 -0.09415 -0.39771 -0.19262
O4 -0.00011 0.00171 -0.00122
O5 -0.00183 0.00399 0.00185
O6 -0.00046 -0.00078 0.00065
O7 -0.00126 -0.00085 -0.00002
O8 -0.00003 0.00073 0.00118
O9 0.00685 0.00284 -0.00902
O10 -0.00005 -0.00107 -0.00091
O11 -0.00339 0.00468 -0.00190
O12 0.00087 -0.00022 0.00142
O13 0.01809 0.08538 -0.00191
O14 0.00199 -0.00433 -0.00188
O15 0.00017 -0.00252 0.00193
O16 0.00049 0.00083 -0.00046
O17 0.00294 -0.00381 -0.00224
O18 -0.00147 0.00002 0.00119
O19 0.00011 -0.00101 -0.00084
O20 -0.00133 0.00242 0.00123
O21 -0.00246 0.00210 0.00247
O22 -0.00021 -0.00084 0.00170
O23 0.00035 0.00069 0.00384
O24 -0.00124 0.00159 0.00006
O25 0.00006 0.00107 -0.00123
O26 -0.00025 -0.00055 -0.00299
O27 -0.00201 0.00020 -0.00037
O28 0.00143 -0.00253 -0.00032
O29 -0.00042 0.00291 -0.00249
O30 0.00228 -0.00001 0.00106
O31 -0.00203 -0.00396 0.00574
O32 0.00149 -0.00065 0.00027
P1 0.00322 0.00120 0.00064
P2 -0.00289 -0.00050 0.00394
P3 -0.00308 -0.00012 -0.00108
P4 0.08016 0.32441 0.16351
P5 0.00033 -0.00253 -0.00063
P6 -0.00079 0.00258 -0.00097
P7 -0.00196 0.00592 -0.00336
P8 0.00218 -0.00035 0.00125
Ca1 0.00037 -0.00371 0.00253
Ca2 -0.00040 0.00372 -0.00404
Cu1 0.00207 -0.00261 -0.00148
Cu2 -0.00003 -0.00010 0.00000
Cu3 0.00180 0.00084 -0.00609
Cu4 -0.00222 0.00298 0.00119
Cu5 0.00424 -0.01047 0.00375
Cu6 -0.01505 -0.01007 0.00198
Cu7 0.00452 -0.00877 0.00280
Cu8 0.00087 0.00004 -0.00150
Cu9 -0.00060 -0.00027 -0.00016
Cu10 -0.00185 0.00294 0.00177

O3 moved by 0.00531 -0.01403 -0.00001
O1 0.00147 0.00212 -0.00184
O2 -0.00332 -0.01555 -0.03186
O3 0.10694 0.41643 0.20496
O4 -0.00061 0.00313 -0.00279
O5 -0.00199 0.00391 0.00136
O6 -0.00025 -0.00060 -0.00045
O7 0.00145 0.00294 0.00198
O8 -0.00008 0.00065 0.00068
O9 -0.00615 -0.00153 0.00880
O10 -0.00013 -0.00103 -0.00106
O11 -0.00032 0.00384 0.00609
O12 -0.00013 -0.00463 0.00265
O13 -0.01889 -0.08240 -0.00114
O14 0.00171 -0.00421 -0.00235
O15 0.00005 -0.00221 0.00109
O16 0.00067 0.00081 -0.00132
O17 0.00276 -0.00388 -0.00278
O18 -0.00132 0.00003 0.00024
O19 0.00003 -0.00111 -0.00136
O20 -0.00151 0.00247 0.00047
O21 -0.00321 0.00562 0.00252
O22 -0.00016 -0.00130 0.00191
O23 0.00027 0.00051 0.00298
O24 0.00110 0.00059 0.00216
O25 0.00032 0.00104 -0.00235
O26 -0.00039 -0.00063 -0.00381
O27 -0.00221 0.00001 -0.00101
O28 0.00138 -0.00235 -0.00137
O29 -0.00055 0.00323 -0.00336
O30 0.00193 -0.00022 0.00034
O31 0.00292 -0.00229 0.00014
O32 0.00130 0.00059 -0.00171
P1 0.00329 -0.00024 0.00193
P2 -0.00360 -0.00045 -0.00655
P3 -0.00306 -0.00032 0.00040
P4 -0.08562 -0.34246 -0.17665
P5 0.00125 -0.00272 0.00071
P6 -0.00078 0.00266 0.00087
P7 -0.00254 -0.00500 -0.00067
P8 0.00226 -0.00059 0.00279
Ca1 0.00039 -0.00374 0.00393
Ca2 -0.00035 0.00373 -0.00244
Cu1 0.00218 -0.00263 -0.00043
Cu2 0.00001 0.00009 0.00055
Cu3 0.00266 -0.00682 0.00310
Cu4 -0.00224 0.00297 0.00178
Cu5 -0.00430 0.01036 -0.00422
Cu6 0.01028 0.01513 0.00007
Cu7 -0.00093 0.00288 -0.00752
Cu8 0.00027 0.00029 0.00118
Cu9 -0.00053 -0.00004 0.00048
Cu10 -0.00174 0.00291 0.00284

O3 moved by -0.00045 -0.00108 0.01495
O1 0.01444 0.00897 -0.01105
O2 -0.00624 0.03930 0.03081
O3 -0.05559 -0.19573 -0.22632
O4 0.00004 0.00115 0.00091
O5 -0.00137 0.00423 0.00329
O6 -0.00101 -0.00067 0.00332
O7 0.00004 0.00015 0.00138
O8 0.00016 0.00104 0.00261
O9 -0.00646 -0.00308 -0.00122
O10 0.00011 -0.00074 0.00069
O11 -0.00028 0.00510 0.00446
O12 0.00235 -0.00217 0.00455
O13 -0.00247 -0.01124 -0.02433
O14 0.00242 -0.00402 -0.00046
O15 0.00048 -0.00344 0.00438
O16 -0.00008 0.00085 0.00228
O17 0.00347 -0.00358 -0.00072
O18 -0.00188 -0.00002 0.00386
O19 0.00031 -0.00072 0.00061
O20 -0.00121 0.00190 0.00407
O21 -0.00671 0.00091 0.01102
O22 -0.00096 -0.00065 0.00414
O23 0.00057 0.00122 0.00621
O24 0.00057 0.00015 0.00030
O25 -0.00066 0.00115 0.00192
O26 0.00010 -0.00011 -0.00059
O27 -0.00146 0.00074 0.00141
O28 0.00156 -0.00310 0.00260
O29 -0.00008 0.00201 -0.00006
O30 0.00294 0.00041 0.00284
O31 0.00359 0.00224 0.00435
O32 0.00041 0.00031 0.00113
P1 0.00327 0.00126 -0.00380
P2 -0.00916 -0.00098 -0.00101
P3 -0.00303 0.00039 -0.00543
P4 0.06619 0.16385 0.19101
P5 -0.00011 -0.00246 -0.00552
P6 -0.00083 0.00234 -0.00613
P7 0.00344 0.00162 -0.00475
P8 0.00195 0.00029 -0.00308
Ca1 0.00031 -0.00370 -0.00146
Ca2 -0.00030 0.00373 -0.00807
Cu1 0.00177 -0.00254 -0.00437
Cu2 -0.00032 -0.00057 -0.00158
Cu3 0.00182 -0.00071 -0.00882
Cu4 -0.00245 0.00310 -0.00186
Cu5 0.00642 -0.00217 0.00356
Cu6 -0.01519 -0.00391 0.03025
Cu7 0.00236 -0.00237 -0.00034
Cu8 -0.00033 -0.00185 -0.00381
Cu9 -0.00082 -0.00092 -0.00198
Cu10 -0.00216 0.00302 -0.00126

O3 moved by 0.00045 0.00108 -0.01495
O1 -0.01085 -0.01686 0.00804
O2 0.00546 -0.04221 -0.03009
O3 0.05864 0.20205 0.22468
O4 -0.00076 0.00370 -0.00492
O5 -0.00244 0.00367 -0.00008
O6 0.00030 -0.00071 -0.00313
O7 0.00014 0.00195 0.00058
O8 -0.00027 0.00035 -0.00075
O9 0.00732 0.00459 0.00091
O10 -0.00029 -0.00136 -0.00266
O11 -0.00345 0.00340 -0.00029
O12 -0.00163 -0.00268 -0.00049
O13 0.00240 0.01649 0.02126
O14 0.00128 -0.00452 -0.00378
O15 -0.00027 -0.00128 -0.00136
O16 0.00124 0.00079 -0.00407
O17 0.00223 -0.00411 -0.00430
O18 -0.00091 0.00007 -0.00243
O19 -0.00017 -0.00141 -0.00282
O20 -0.00163 0.00299 -0.00238
O21 0.00090 0.00672 -0.00576
O22 0.00060 -0.00147 -0.00055
O23 0.00005 -0.00002 0.00060
O24 -0.00070 0.00198 0.00190
O25 0.00103 0.00096 -0.00551
O26 -0.00074 -0.00107 -0.00622
O27 -0.00276 -0.00053 -0.00280
O28 0.00126 -0.00178 -0.00429
O29 -0.00088 0.00414 -0.00580
O30 0.00127 -0.00064 -0.00145
O31 -0.00260 -0.00830 0.00150
O32 0.00235 -0.00036 -0.00259
P1 0.00323 -0.00031 0.00638
P2 0.00272 0.00004 -0.00160
P3 -0.00311 -0.00084 0.00476
P4 -0.06288 -0.17017 -0.19007
P5 0.00167 -0.00279 0.00562
P6 -0.00074 0.00290 0.00604
P7 -0.00783 -0.00075 0.00077
P8 0.00248 -0.00124 0.00712
Ca1 0.00044 -0.00375 0.00793
Ca2 -0.00044 0.00372 0.00160
Cu1 0.00248 -0.00270 0.00246
Cu2 0.00030 0.00056 0.00213
Cu3 0.00264 -0.00526 0.00588
Cu4 -0.00201 0.00285 0.00484
Cu5 -0.00652 0.00214 -0.00421
Cu6 0.01045 0.00889 -0.02810
Cu7 0.00125 -0.00348 -0.00420
Cu8 0.00145 0.00215 0.00349
Cu9 -0.00032 0.00060 0.00230
Cu10 -0.00143 0.00283 0.00588

O4 moved by 0.01500 -0.00001 -0.00001
O1 0.00187 -0.00377 -0.00126
O2 -0.00368 -0.00031 0.00273
O3 0.00015 -0.00039 -0.00050
O4 -0.12921 0.04404 -0.09829
O5 -0.00298 0.00335 0.00157
O6 -0.00801 0.00691 -0.01833
O7 0.01550 0.00420 0.00495
O8 0.00022 0.00133 0.00298
O9 0.00036 0.00095 -0.00084
O10 -0.00511 0.01623 -0.00225
O11 -0.00124 0.00535 0.00162
O12 -0.00381 -0.00035 -0.00499
O13 -0.00014 0.00186 -0.00047
O14 0.03216 -0.03545 0.02453
O15 -0.00012 -0.00362 0.00277
O16 0.00272 0.00411 0.01042
O17 0.00293 -0.00373 -0.00205
O18 -0.00150 0.00009 0.00137
O19 0.00017 -0.00091 -0.00066
O20 -0.00139 0.00229 0.00163
O21 -0.00272 0.00393 0.00293
O22 -0.00037 -0.00105 0.00265
O23 0.00037 0.00074 0.00405
O24 -0.00001 0.00117 0.00149
O25 -0.00001 0.00107 -0.00093
O26 -0.00026 -0.00045 -0.00277
O27 -0.00196 0.00025 -0.00021
O28 0.00144 -0.00259 -0.00005
O29 -0.00050 0.00304 -0.00265
O30 0.00225 0.00003 0.00117
O31 0.00053 -0.00333 0.00351
O32 0.00128 -0.00003 -0.00002
P1 0.08624 -0.05555 0.04621
P2 -0.00376 -0.00375 0.00066
P3 0.00038 0.00137 -0.00544
P4 0.00394 -0.00035 -0.00129
P5 0.00078 -0.00269 -0.00134
P6 -0.00078 0.00256 -0.00144
P7 -0.00227 0.00056 -0.00316
P8 0.00225 -0.00070 0.00087
Ca1 0.00037 -0.00373 0.00217
Ca2 -0.00039 0.00373 -0.00430
Cu1 0.00148 -0.00340 0.00026
Cu2 -0.00885 -0.00483 0.00348
Cu3 0.01426 -0.00102 0.01742
Cu4 0.01033 0.01995 0.01432
Cu5 -0.00040 0.00043 -0.00028
Cu6 -0.00215 0.00263 0.00058
Cu7 0.00167 -0.00288 -0.00317
Cu8 0.00050 -0.00001 -0.00064
Cu9 -0.00065 -0.00033 -0.00034
Cu10 -0.00192 0.00303 0.00131

O4 moved by -0.01500 0.00001 0.00001
O1 0.00195 -0.00408 -0.00194
O2 0.00250 -0.00134 -0.00082
O3 -0.00002 -0.00098 -0.00135
O4 0.12815 -0.03779 0.09461
O5 -0.00084 0.00454 0.00161
O6 0.00723 -0.00846 0.01882
O7 -0.01524 -0.00200 -0.00271
O8 -0.00036 0.00004 -0.00112
O9 0.00032 0.00043 0.00062
O10 0.00470 -0.01880 0.00038
O11 -0.00245 0.00317 0.00258
O12 0.00454 -0.00441 0.00896
O13 -0.00009 0.00283 -0.00258
O14 -0.02917 0.02777 -0.02950
O15 0.00035 -0.00109 0.00026
O16 -0.00154 -0.00254 -0.01230
O17 0.00278 -0.00395 -0.00296
O18 -0.00130 -0.00004 0.00008
O19 -0.00003 -0.00121 -0.00154
O20 -0.00145 0.00260 0.00008
O21 -0.00297 0.00377 0.00212
O22 0.00001 -0.00108 0.00096
O23 0.00025 0.00046 0.00279
O24 -0.00015 0.00097 0.00072
O25 0.00038 0.00104 -0.00263
O26 -0.00038 -0.00073 -0.00402
O27 -0.00225 -0.00003 -0.00116
O28 0.00138 -0.00228 -0.00161
O29 -0.00047 0.00309 -0.00319
O30 0.00196 -0.00025 0.00023
O31 0.00043 -0.00284 0.00237
O32 0.00149 -0.00003 -0.00141
P1 -0.07836 0.05610 -0.04346
P2 -0.00276 0.00270 -0.00321
P3 -0.00650 -0.00182 0.00478
P4 0.00222 0.00079 0.00192
P5 0.00079 -0.00256 0.00140
P6 -0.00079 0.00268 0.00131
P7 -0.00216 0.00038 -0.00091
P8 0.00219 -0.00023 0.00315
Ca1 0.00039 -0.00373 0.00427
Ca2 -0.00036 0.00372 -0.00220
Cu1 0.00275 -0.00183 -0.00227
Cu2 0.00885 0.00479 -0.00279
Cu3 -0.01008 -0.00507 -0.02064
Cu4 -0.01460 -0.01509 -0.01152
Cu5 0.00041 -0.00040 -0.00027
Cu6 -0.00211 0.00261 0.00132
Cu7 0.00192 -0.00298 -0.00147
Cu8 0.00063 0.00032 0.00031
Cu9 -0.00048 0.00001 0.00064
Cu10 -0.00167 0.00282 0.00328

O4 moved by -0.00531 0.01403 0.00001
O1 0.00202 -0.00421 -0.00252
O2 0.00139 -0.00303 -0.00611
O3 0.00016 -0.00145 -0.00232
O4 0.08756 -0.41891 0.22531
O5 -0.00254 0.00492 0.00215
O6 0.00401 0.00180 -0.02093
O7 -0.00617 -0.00140 0.00429
O8 0.00040 0.00289 0.00062
O9 0.00001 0.00184 -0.00238
O10 0.00594 0.07938 -0.00770
O11 -0.00391 0.00508 0.00419
O12 0.00367 0.01789 -0.01339
O13 -0.00014 0.00351 -0.00389
O14 -0.02826 0.02170 -0.02523
O15 -0.00099 -0.00349 0.00161
O16 0.00542 0.00054 0.01304
O17 0.00237 -0.00392 -0.00377
O18 -0.00105 0.00013 -0.00153
O19 -0.00007 -0.00120 -0.00221
O20 -0.00152 0.00292 -0.00157
O21 -0.00327 0.00366 0.00126
O22 0.00041 -0.00113 -0.00081
O23 0.00013 0.00017 0.00145
O24 -0.00026 0.00082 -0.00008
O25 0.00077 0.00098 -0.00435
O26 -0.00050 -0.00102 -0.00536
O27 -0.00256 -0.00034 -0.00216
O28 0.00130 -0.00197 -0.00325
O29 -0.00095 0.00404 -0.00517
O30 0.00165 -0.00056 -0.00078
O31 0.00021 -0.00230 0.00094
O32 0.00173 0.00000 -0.00291
P1 -0.07171 0.28046 -0.14649
P2 0.00105 -0.00491 -0.00262
P3 0.00086 -0.00363 -0.00431
P4 0.00067 0.00047 0.00466
P5 0.00081 -0.00244 0.00431
P6 -0.00072 0.00280 0.00419
P7 -0.00204 -0.00005 0.00153
P8 0.00241 -0.00154 0.00558
Ca1 0.00043 -0.00373 0.00653
Ca2 -0.00033 0.00372 0.00005
Cu1 0.00330 -0.00415 0.00559
Cu2 0.00151 0.01014 -0.00173
Cu3 -0.00098 0.01244 -0.01414
Cu4 -0.00145 0.00051 -0.01009
Cu5 0.00019 -0.00104 -0.00012
Cu6 -0.00171 0.00257 0.00285
Cu7 0.00210 -0.00300 0.00022
Cu8 0.00075 0.00069 0.00133
Cu9 -0.00042 0.00039 0.00167
Cu10 -0.00170 0.00294 0.00454

O4 moved by 0.00531 -0.01403 -0.00001
O1 0.00178 -0.00365 -0.00071
O2 -0.00253 0.00144 0.00797
O3 -0.00004 0.00007 0.00045
O4 -0.08024 0.39947 -0.20891
O5 -0.00128 0.00297 0.00101
O6 -0.00454 -0.00331 0.02108
O7 0.00615 0.00333 -0.00246
O8 -0.00054 -0.00150 0.00122
O9 0.00067 -0.00053 0.00218
O10 -0.00551 -0.07904 0.00556
O11 0.00021 0.00333 0.00002
O12 -0.00307 -0.02303 0.01807
O13 -0.00010 0.00121 0.00077
O14 0.03106 -0.02989 0.02017
O15 0.00120 -0.00123 0.00137
O16 -0.00418 0.00126 -0.01472
O17 0.00332 -0.00378 -0.00127
O18 -0.00174 -0.00008 0.00293
O19 0.00021 -0.00093 -0.00001
O20 -0.00132 0.00198 0.00323
O21 -0.00243 0.00403 0.00376
O22 -0.00076 -0.00100 0.00437
O23 0.00049 0.00102 0.00534
O24 0.00010 0.00132 0.00226
O25 -0.00039 0.00113 0.00073
O26 -0.00014 -0.00016 -0.00147
O27 -0.00165 0.00055 0.00076
O28 0.00151 -0.00289 0.00153
O29 -0.00003 0.00211 -0.00071
O30 0.00255 0.00033 0.00214
O31 0.00075 -0.00385 0.00491
O32 0.00106 -0.00006 0.00144
P1 0.07206 -0.25524 0.12984
P2 -0.00755 0.00428 0.00004
P3 -0.00693 0.00317 0.00368
P4 0.00546 -0.00002 -0.00391
P5 0.00076 -0.00281 -0.00415
P6 -0.00085 0.00244 -0.00422
P7 -0.00239 0.00099 -0.00552
P8 0.00202 0.00059 -0.00149
Ca1 0.00033 -0.00372 -0.00002
Ca2 -0.00042 0.00373 -0.00647
Cu1 0.00096 -0.00110 -0.00749
Cu2 -0.00149 -0.01011 0.00232
Cu3 0.00548 -0.01880 0.01067
Cu4 -0.00465 0.00328 0.01270
Cu5 -0.00015 0.00105 -0.00044
Cu6 -0.00254 0.00266 -0.00091
Cu7 0.00150 -0.00286 -0.00480
Cu8 0.00039 -0.00036 -0.00163
Cu9 -0.00071 -0.00070 -0.00133
Cu10 -0.00189 0.00291 0.00011

O4 moved by -0.00045 -0.00108 0.01495
O1 0.00260 -0.00324 0.00123
O2 -0.00223 -0.00036 0.00722
O3 0.00055 0.00038 0.00216
O4 -0.09591 0.22014 -0.38867
O5 -0.00091 0.00376 0.00200
O6 -0.00608 -0.04064 0.05851
O7 0.00986 0.00783 0.00281
O8 -0.00212 -0.00092 0.00321
O9 -0.00015 0.00137 0.00297
O10 -0.00168 -0.00928 -0.02318
O11 -0.00282 0.01106 0.00558
O12 -0.00672 -0.02374 0.00206
O13 0.00016 0.00000 0.00424
O14 0.01839 -0.03118 -0.00884
O15 0.00146 -0.00158 0.00376
O16 0.00972 0.00860 0.00379
O17 0.00405 -0.00359 0.00067
O18 -0.00228 -0.00021 0.00642
O19 0.00043 -0.00066 0.00176
O20 -0.00117 0.00124 0.00701
O21 -0.00177 0.00436 0.00572
O22 -0.00169 -0.00091 0.00845
O23 0.00077 0.00169 0.00840
O24 0.00038 0.00173 0.00416
O25 -0.00129 0.00125 0.00476
O26 0.00014 0.00051 0.00159
O27 -0.00094 0.00125 0.00306
O28 0.00168 -0.00363 0.00530
O29 0.00065 0.00097 0.00285
O30 0.00326 0.00103 0.00444
O31 0.00112 -0.00500 0.00790
O32 0.00053 -0.00009 0.00486
P1 0.04859 -0.13852 0.19633
P2 -0.00299 -0.01156 -0.00144
P3 -0.00420 0.00253 -0.00160
P4 0.00556 0.00013 -0.01051
P5 0.00071 -0.00311 -0.01082
P6 -0.00092 0.00216 -0.01086
P7 -0.00268 0.00166 -0.01109
P8 0.00169 0.00201 -0.00711
Ca1 0.00026 -0.00371 -0.00517
Ca2 -0.00049 0.00374 -0.01161
Cu1 -0.00122 -0.00216 -0.01424
Cu2 0.00616 -0.00500 0.00290
Cu3 0.02199 -0.00440 0.11255
Cu4 0.00624 0.01397 0.04226
Cu5 -0.00204 -0.00017 -0.00154
Cu6 -0.00265 0.00288 -0.00424
Cu7 0.00107 -0.00269 -0.00878
Cu8 0.00011 -0.00119 -0.00396
Cu9 -0.00095 -0.00154 -0.00368
Cu10 -0.00230 0.00282 -0.00362

O4 moved by 0.00045 0.00108 -0.01495
O1 0.00121 -0.00462 -0.00444
O2 0.00113 -0.00134 -0.00531
O3 -0.00042 -0.00175 -0.00401
O4 0.09530 -0.22766 0.37986
O5 -0.00291 0.00415 0.00126
O6 0.00593 0.04065 -0.06057
O7 -0.00969 -0.00573 -0.00093
O8 0.00204 0.00233 -0.00132
O9 0.00083 -0.00003 -0.00323
O10 0.00138 0.00709 0.02137
O11 -0.00097 -0.00243 -0.00131
O12 0.00726 0.01843 0.00209
O13 -0.00040 0.00470 -0.00729
O14 -0.01490 0.02280 0.00498
O15 -0.00126 -0.00320 -0.00070
O16 -0.00878 -0.00715 -0.00560
O17 0.00164 -0.00409 -0.00569
O18 -0.00051 0.00027 -0.00500
O19 -0.00029 -0.00146 -0.00395
O20 -0.00168 0.00365 -0.00532
O21 -0.00393 0.00333 -0.00068
O22 0.00133 -0.00122 -0.00486
O23 -0.00015 -0.00049 -0.00159
O24 -0.00054 0.00041 -0.00196
O25 0.00167 0.00086 -0.00834
O26 -0.00078 -0.00169 -0.00840
O27 -0.00327 -0.00103 -0.00444
O28 0.00114 -0.00125 -0.00699
O29 -0.00164 0.00519 -0.00875
O30 0.00095 -0.00125 -0.00305
O31 -0.00016 -0.00116 -0.00203
O32 0.00225 0.00003 -0.00631
P1 -0.04527 0.15201 -0.19807
P2 -0.00346 0.01059 -0.00101
P3 -0.00192 -0.00297 0.00077
P4 0.00061 0.00031 0.01112
P5 0.00085 -0.00214 0.01091
P6 -0.00065 0.00309 0.01078
P7 -0.00175 -0.00072 0.00704
P8 0.00275 -0.00299 0.01116
Ca1 0.00050 -0.00374 0.01163
Ca2 -0.00026 0.00371 0.00514
Cu1 0.00554 -0.00306 0.01241
Cu2 -0.00624 0.00500 -0.00249
Cu3 -0.01462 -0.00265 -0.10524
Cu4 -0.01039 -0.00795 -0.03887
Cu5 0.00202 0.00020 0.00100
Cu6 -0.00160 0.00236 0.00616
Cu7 0.00252 -0.00316 0.00416
Cu8 0.00102 0.00151 0.00364
Cu9 -0.00019 0.00122 0.00400
Cu10 -0.00129 0.00304 0.00823

O6 moved by 0.01500 -0.00001 -0.00001
O1 0.00169 -0.00404 -0.00229
O2 -0.00025 -0.00087 -0.00039
O3 -0.00004 -0.00084 -0.00160
O4 -0.00790 0.00413 -0.00823
O5 -0.00431 -0.01073 -0.00083
O6 -0.30228 0.09643 0.14872
O7 -0.00020 0.00097 -0.00019
O8 0.00338 0.00901 -0.00538
O9 0.00060 0.00051 -0.00125
O10 -0.00539 -0.00050 -0.00736
O11 -0.00189 0.00409 0.00136
O12 0.00039 -0.00276 0.00152
O13 -0.00026 0.00280 -0.00269
O14 0.08541 -0.00609 -0.02374
O15 0.00229 0.00355 0.01138
O16 0.00593 0.00994 0.00351
O17 0.00232 -0.00337 -0.00347
O18 -0.00114 -0.00007 -0.00046
O19 0.00026 -0.00099 -0.00175
O20 -0.00148 0.00271 -0.00052
O21 -0.00309 0.00374 0.00181
O22 0.00015 -0.00110 0.00032
O23 0.00020 0.00037 0.00229
O24 -0.00017 0.00093 0.00042
O25 0.00049 0.00092 -0.00317
O26 -0.00042 -0.00084 -0.00451
O27 -0.00238 -0.00014 -0.00154
O28 0.00133 -0.00218 -0.00218
O29 -0.00362 0.00397 -0.00467
O30 0.00185 -0.00037 -0.00014
O31 0.00032 -0.00266 0.00180
O32 0.00158 -0.00001 -0.00197
P1 0.13409 -0.02878 -0.12291
P2 -0.00339 0.00027 0.00091
P3 -0.00110 -0.00929 -0.00565
P4 0.00304 -0.00001 0.00238
P5 0.00080 -0.00252 0.00246
P6 -0.00066 0.00267 0.00231
P7 -0.00211 0.00018 0.00000
P8 0.00170 -0.00162 0.00444
Ca1 0.00040 -0.00373 0.00511
Ca2 -0.00035 0.00372 -0.00137
Cu1 0.02357 -0.01111 0.01776
Cu2 0.07388 -0.06350 -0.00429
Cu3 0.00249 -0.00318 0.00049
Cu4 -0.00414 0.00602 -0.00288
Cu5 0.00019 0.00024 0.00051
Cu6 -0.00200 0.00259 0.00229
Cu7 0.00194 -0.00297 -0.00089
Cu8 0.00067 0.00046 0.00069
Cu9 -0.00043 0.00023 0.00118
Cu10 -0.00196 0.00378 0.00265

O6 moved by -0.01500 0.00001 0.00001
O1 0.00212 -0.00382 -0.00092
O2 -0.00089 -0.00076 0.00216
O3 0.00016 -0.00054 -0.00026
O4 0.00732 0.00071 0.00410
O5 0.00035 0.01870 0.00402
O6 0.29836 -0.09345 -0.15872
O7 0.00038 0.00112 0.00216
O8 -0.00356 -0.00753 0.00704
O9 0.00007 0.00085 0.00102
O10 0.00545 -0.00177 0.00502
O11 -0.00181 0.00443 0.00285
O12 0.00035 -0.00208 0.00255
O13 0.00002 0.00191 -0.00039
O14 -0.08327 -0.00199 0.02105
O15 -0.00201 -0.00826 -0.00845
O16 -0.00469 -0.00855 -0.00532
O17 0.00337 -0.00432 -0.00156
O18 -0.00165 0.00012 0.00188
O19 -0.00012 -0.00114 -0.00046
O20 -0.00136 0.00218 0.00221
O21 -0.00260 0.00395 0.00323
O22 -0.00051 -0.00103 0.00326
O23 0.00042 0.00083 0.00452
O24 0.00002 0.00121 0.00178
O25 -0.00011 0.00119 -0.00043
O26 -0.00022 -0.00035 -0.00230
O27 -0.00184 0.00035 0.00015
O28 0.00148 -0.00269 0.00049
O29 0.00262 0.00218 -0.00126
O30 0.00236 0.00014 0.00153
O31 0.00063 -0.00350 0.00406
O32 0.00120 -0.00005 0.00052
P1 -0.12974 0.03080 0.13449
P2 -0.00314 -0.00124 -0.00349
P3 -0.00506 0.00875 0.00507
P4 0.00310 0.00046 -0.00171
P5 0.00077 -0.00273 -0.00235
P6 -0.00091 0.00258 -0.00239
P7 -0.00232 0.00077 -0.00403
P8 0.00273 0.00068 -0.00039
Ca1 0.00036 -0.00372 0.00136
Ca2 -0.00040 0.00373 -0.00509
Cu1 -0.01854 0.00560 -0.01935
Cu2 -0.06805 0.05824 0.00508
Cu3 0.00199 -0.00277 -0.00345
Cu4 -0.00021 -0.00014 0.00574
Cu5 -0.00016 -0.00023 -0.00105
Cu6 -0.00226 0.00266 -0.00037
Cu7 0.00165 -0.00289 -0.00372
Cu8 0.00047 -0.00014 -0.00100
Cu9 -0.00070 -0.00054 -0.00085
Cu10 -0.00163 0.00207 0.00197

O6 moved by -0.00531 0.01403 0.00001
O1 0.00207 -0.00393 -0.00130
O2 -0.00080 -0.00063 0.00073
O3 0.00012 -0.00071 -0.00069
O4 0.00943 0.00712 -0.03726
O5 -0.00586 0.03535 0.01116
O6 0.19097 -0.19446 -0.06517
O7 -0.00026 0.00042 0.00168
O8 0.00584 0.00266 0.00011
O9 0.00009 0.00070 0.00059
O10 -0.00527 0.01113 0.04067
O11 -0.00217 0.00346 0.00305
O12 0.00061 -0.00102 0.00296
O13 0.00000 0.00226 -0.00119
O14 -0.04346 -0.01912 0.01020
O15 0.00247 -0.00363 0.00564
O16 0.00742 0.01091 -0.00111
O17 0.00315 -0.00387 -0.00210
O18 -0.00153 0.00026 0.00117
O19 0.00019 -0.00081 -0.00048
O20 -0.00140 0.00233 0.00140
O21 -0.00275 0.00388 0.00281
O22 -0.00032 -0.00105 0.00239
O23 0.00037 0.00070 0.00386
O24 -0.00004 0.00112 0.00138
O25 -0.00002 0.00104 -0.00124
O26 -0.00028 -0.00049 -0.00296
O27 -0.00200 0.00021 -0.00035
O28 0.00143 -0.00255 -0.00028
O29 0.00110 0.00069 -0.00202
O30 0.00221 -0.00001 0.00103
O31 0.00055 -0.00325 0.00341
O32 0.00131 -0.00004 -0.00022
P1 -0.06217 0.07404 0.06690
P2 -0.00246 0.00063 -0.00301
P3 -0.00869 -0.00353 -0.00590
P4 0.00263 0.00050 -0.00017
P5 0.00077 -0.00267 -0.00092
P6 -0.00080 0.00258 -0.00101
P7 -0.00226 0.00061 -0.00284
P8 0.00258 -0.00135 0.00129
Ca1 0.00038 -0.00372 0.00249
Ca2 -0.00039 0.00373 -0.00399
Cu1 -0.01490 0.01644 -0.03268
Cu2 -0.07175 0.07088 -0.00049
Cu3 0.00511 -0.00381 0.00130
Cu4 -0.00900 -0.00548 0.00437
Cu5 0.00005 -0.00039 -0.00112
Cu6 -0.00217 0.00263 0.00030
Cu7 0.00175 -0.00292 -0.00287
Cu8 0.00053 0.00003 -0.00050
Cu9 -0.00069 -0.00030 -0.00021
Cu10 -0.00170 0.00339 0.00119

O6 moved by 0.00531 -0.01403 -0.00001
O1 0.00174 -0.00394 -0.00193
O2 -0.00033 -0.00100 0.00103
O3 0.00000 -0.00066 -0.00118
O4 -0.01026 -0.00222 0.03341
O5 0.00196 -0.02782 -0.00833
O6 -0.19910 0.20025 0.06429
O7 0.00044 0.00167 0.00026
O8 -0.00601 -0.00128 0.00177
O9 0.00059 0.00066 -0.00084
O10 0.00529 -0.01314 -0.04176
O11 -0.00154 0.00505 0.00116
O12 0.00014 -0.00382 0.00108
O13 -0.00024 0.00245 -0.00191
O14 0.04685 0.01027 -0.01427
O15 -0.00231 -0.00098 -0.00260
O16 -0.00620 -0.00924 -0.00060
O17 0.00254 -0.00381 -0.00293
O18 -0.00126 -0.00019 0.00022
O19 -0.00005 -0.00131 -0.00173
O20 -0.00145 0.00256 0.00027
O21 -0.00295 0.00381 0.00222
O22 -0.00004 -0.00108 0.00117
O23 0.00026 0.00049 0.00293
O24 -0.00011 0.00102 0.00081
O25 0.00040 0.00107 -0.00238
O26 -0.00036 -0.00070 -0.00387
O27 -0.00222 0.00000 -0.00105
O28 0.00139 -0.00232 -0.00143
O29 -0.00210 0.00549 -0.00399
O30 0.00199 -0.00022 0.00034
O31 0.00041 -0.00291 0.00243
O32 0.00147 -0.00002 -0.00126
P1 0.06880 -0.07454 -0.06350
P2 -0.00405 -0.00160 0.00049
P3 0.00275 0.00310 0.00525
P4 0.00351 -0.00006 0.00087
P5 0.00079 -0.00258 0.00107
P6 -0.00076 0.00267 0.00097
P7 -0.00217 0.00033 -0.00116
P8 0.00186 0.00035 0.00280
Ca1 0.00038 -0.00373 0.00401
Ca2 -0.00036 0.00372 -0.00244
Cu1 0.01938 -0.02232 0.02998
Cu2 0.07908 -0.07566 0.00131
Cu3 -0.00065 -0.00214 -0.00420
Cu4 0.00451 0.01146 -0.00150
Cu5 -0.00003 0.00041 0.00059
Cu6 -0.00208 0.00261 0.00165
Cu7 0.00184 -0.00294 -0.00172
Cu8 0.00061 0.00029 0.00020
Cu9 -0.00044 0.00000 0.00055
Cu10 -0.00190 0.00248 0.00343

O6 moved by -0.00045 -0.00108 0.01495
O1 0.00292 -0.00338 0.00168
O2 -0.00174 -0.00078 0.00751
O3 0.00054 0.00009 0.00239
O4 -0.01950 -0.02813 0.05900
O5 -0.00472 0.00404 -0.01058
O6 0.16618 -0.00652 -0.56327
O7 0.00125 0.00266 0.00314
O8 -0.01844 -0.01609 -0.00149
O9 -0.00079 0.00102 0.00538
O10 -0.01544 0.02722 0.02841
O11 -0.00148 0.00533 0.00567
O12 -0.00037 -0.00523 0.00488
O13 0.00054 0.00016 0.00413
O14 -0.01982 -0.00369 -0.01371
O15 0.01112 0.01653 0.00725
O16 0.00414 0.00097 -0.03501
O17 0.00451 -0.00414 0.00071
O18 -0.00238 -0.00089 0.00718
O19 0.00057 -0.00116 0.00081
O20 -0.00114 0.00114 0.00755
O21 -0.00165 0.00436 0.00600
O22 -0.00182 -0.00089 0.00901
O23 0.00079 0.00175 0.00882
O24 0.00040 0.00174 0.00444
O25 -0.00138 0.00122 0.00516
O26 0.00018 0.00060 0.00203
O27 -0.00086 0.00134 0.00335
O28 0.00172 -0.00370 0.00581
O29 0.00132 -0.00348 0.00279
O30 0.00337 0.00112 0.00477
O31 0.00124 -0.00514 0.00847
O32 0.00045 -0.00012 0.00537
P1 -0.12900 0.02926 0.34288
P2 -0.00217 -0.00198 -0.00980
P3 -0.00571 0.00240 0.04072
P4 0.00350 0.00132 -0.00992
P5 0.00069 -0.00314 -0.01176
P6 -0.00096 0.00210 -0.01178
P7 -0.00273 0.00192 -0.01192
P8 0.00153 0.00598 -0.00670
Ca1 0.00021 -0.00370 -0.00596
Ca2 -0.00050 0.00374 -0.01234
Cu1 0.02507 -0.02659 0.08893
Cu2 0.01399 -0.00111 0.04069
Cu3 -0.00275 -0.00253 -0.01275
Cu4 -0.00532 0.00537 0.02163
Cu5 -0.00098 -0.00103 -0.00388
Cu6 -0.00278 0.00278 -0.00550
Cu7 0.00108 -0.00274 -0.00925
Cu8 0.00008 -0.00132 -0.00431
Cu9 -0.00081 -0.00168 -0.00392
Cu10 -0.00217 0.00296 -0.00274

O6 moved by 0.00045 0.00108 -0.01495
O1 0.00089 -0.00448 -0.00488
O2 0.00061 -0.00086 -0.00568
O3 -0.00041 -0.00146 -0.00424
O4 0.01810 0.03164 -0.06086
O5 0.00101 0.00387 0.01401
O6 -0.14407 -0.00391 0.54458
O7 -0.00104 -0.00055 -0.00121
O8 0.01854 0.01765 0.00321
O9 0.00146 0.00034 -0.00559
O10 0.01485 -0.02829 -0.02954
O11 -0.00223 0.00319 -0.00145
O12 0.00111 0.00035 -0.00080
O13 -0.00077 0.00453 -0.00719
O14 0.02300 -0.00494 0.00912
O15 -0.01117 -0.02156 -0.00438
O16 -0.00283 0.00066 0.03327
O17 0.00118 -0.00353 -0.00571
O18 -0.00042 0.00096 -0.00573
O19 -0.00043 -0.00096 -0.00299
O20 -0.00170 0.00374 -0.00584
O21 -0.00403 0.00333 -0.00095
O22 0.00146 -0.00124 -0.00539
O23 -0.00016 -0.00055 -0.00199
O24 -0.00055 0.00040 -0.00223
O25 0.00175 0.00090 -0.00873
O26 -0.00082 -0.00178 -0.00881
O27 -0.00335 -0.00113 -0.00472
O28 0.00110 -0.00117 -0.00748
O29 -0.00236 0.00969 -0.00878
O30 0.00085 -0.00135 -0.00337
O31 -0.00028 -0.00103 -0.00258
O32 0.00232 0.00005 -0.00679
P1 0.11702 -0.02311 -0.31376
P2 -0.00434 0.00101 0.00721
P3 -0.00055 -0.00279 -0.04159
P4 0.00265 -0.00087 0.01054
P5 0.00087 -0.00211 0.01181
P6 -0.00061 0.00314 0.01164
P7 -0.00170 -0.00098 0.00783
P8 0.00291 -0.00698 0.01071
Ca1 0.00054 -0.00375 0.01239
Ca2 -0.00025 0.00371 0.00583
Cu1 -0.02271 0.02490 -0.10038
Cu2 -0.01476 0.00176 -0.04065
Cu3 0.00712 -0.00346 0.00969
Cu4 0.00084 0.00071 -0.01841
Cu5 0.00100 0.00105 0.00332
Cu6 -0.00148 0.00246 0.00739
Cu7 0.00250 -0.00312 0.00461
Cu8 0.00105 0.00163 0.00397
Cu9 -0.00032 0.00136 0.00423
Cu10 -0.00142 0.00291 0.00730

O7 moved by 0.01500 -0.00001 -0.00001
O1 0.00545 -0.00439 0.00085
O2 0.00297 0.00682 -0.01684
O3 0.00160 -0.00154 -0.00099
O4 0.01495 0.00163 0.00793
O5 -0.00185 0.00402 0.00180
O6 -0.00064 -0.00116 0.00118
O7 -0.22229 -0.19025 -0.07679
O8 -0.00012 0.00071 0.00113
O9 -0.00502 -0.00727 -0.01626
O10 0.00133 -0.00152 -0.00048
O11 0.06248 0.04566 0.03688
O12 -0.00465 0.00137 0.00069
O13 0.00015 0.00295 -0.00355
O14 0.00278 -0.00491 -0.00401
O15 0.00020 -0.00246 0.00182
O16 0.00075 0.00100 -0.00044
O17 0.00293 -0.00382 -0.00228
O18 -0.00146 0.00002 0.00112
O19 0.00010 -0.00102 -0.00088
O20 -0.00139 0.00237 0.00128
O21 -0.00275 0.00387 0.00278
O22 -0.00030 -0.00103 0.00219
O23 0.00035 0.00068 0.00377
O24 -0.00015 0.00106 0.00151
O25 0.00008 0.00107 -0.00131
O26 -0.00028 -0.00052 -0.00304
O27 -0.00202 0.00019 -0.00042
O28 0.00143 -0.00252 -0.00040
O29 -0.00042 0.00293 -0.00254
O30 0.00220 -0.00003 0.00097
O31 0.00056 -0.00293 0.00342
O32 0.00131 -0.00002 -0.00027
P1 -0.00098 0.00381 0.00183
P2 0.11071 0.11587 0.06571
P3 -0.00309 -0.00017 -0.00090
P4 -0.00522 0.00423 0.00354
P5 0.00072 -0.00265 -0.00070
P6 -0.00079 0.00259 -0.00083
P7 -0.00228 0.00054 -0.00289
P8 0.00218 -0.00035 0.00136
Ca1 0.00037 -0.00372 0.00263
Ca2 -0.00038 0.00373 -0.00385
Cu1 0.00200 -0.00262 -0.00149
Cu2 0.00045 0.00016 -0.00009
Cu3 0.04518 0.03219 -0.00141
Cu4 -0.00165 0.00236 0.00399
Cu5 -0.00379 -0.00762 -0.00490
Cu6 -0.00190 0.00091 0.00060
Cu7 0.00205 -0.00294 -0.00269
Cu8 0.00056 0.00004 -0.00047
Cu9 -0.00060 -0.00026 -0.00012
Cu10 -0.00184 0.00293 0.00186

O7 moved by -0.01500 0.00001 0.00001
O1 -0.00162 -0.00345 -0.00405
O2 -0.00409 -0.00862 0.01897
O3 -0.00146 0.00019 -0.00085
O4 -0.01581 0.00317 -0.01248
O5 -0.00197 0.00389 0.00140
O6 -0.00006 -0.00019 -0.00103
O7 0.23067 0.19342 0.07622
O8 0.00001 0.00067 0.00073
O9 0.00585 0.00822 0.01563
O10 -0.00151 -0.00055 -0.00150
O11 -0.06515 -0.03598 -0.03158
O12 0.00517 -0.00710 0.00339
O13 -0.00041 0.00172 0.00050
O14 0.00086 -0.00362 -0.00019
O15 0.00002 -0.00227 0.00119
O16 0.00040 0.00063 -0.00135
O17 0.00276 -0.00387 -0.00275
O18 -0.00133 0.00004 0.00030
O19 0.00004 -0.00110 -0.00132
O20 -0.00145 0.00252 0.00040
O21 -0.00294 0.00383 0.00225
O22 -0.00005 -0.00110 0.00139
O23 0.00028 0.00052 0.00304
O24 0.00000 0.00108 0.00068
O25 0.00030 0.00104 -0.00228
O26 -0.00036 -0.00067 -0.00377
O27 -0.00219 0.00002 -0.00097
O28 0.00139 -0.00235 -0.00130
O29 -0.00055 0.00322 -0.00333
O30 0.00201 -0.00020 0.00041
O31 0.00039 -0.00322 0.00243
O32 0.00147 -0.00004 -0.00119
P1 0.00756 -0.00300 0.00082
P2 -0.11951 -0.11442 -0.06709
P3 -0.00304 -0.00027 0.00024
P4 0.01144 -0.00377 -0.00293
P5 0.00085 -0.00260 0.00083
P6 -0.00078 0.00266 0.00076
P7 -0.00216 0.00039 -0.00114
P8 0.00225 -0.00061 0.00270
Ca1 0.00039 -0.00373 0.00386
Ca2 -0.00037 0.00372 -0.00260
Cu1 0.00226 -0.00263 -0.00040
Cu2 -0.00049 -0.00017 0.00065
Cu3 -0.04738 -0.04127 -0.00077
Cu4 -0.00283 0.00366 -0.00114
Cu5 0.00362 0.00763 0.00433
Cu6 -0.00234 0.00429 0.00142
Cu7 0.00154 -0.00292 -0.00192
Cu8 0.00058 0.00028 0.00015
Cu9 -0.00054 -0.00006 0.00045
Cu10 -0.00175 0.00292 0.00277

O7 moved by -0.00531 0.01403 0.00001
O1 0.00033 -0.00350 -0.00567
O2 0.00600 0.00143 -0.00808
O3 -0.00131 -0.00259 -0.00194
O4 -0.00287 0.00147 0.00073
O5 -0.00176 0.00397 0.00187
O6 -0.00032 -0.00117 0.00116
O7 -0.10602 -0.41868 -0.20476
O8 -0.00004 0.00066 0.00114
O9 0.00297 0.01574 0.03281
O10 -0.00106 -0.00064 -0.00191
O11 -0.00116 -0.00164 0.00245
O12 0.01880 0.08236 0.00144
O13 0.00038 0.00458 -0.00213
O14 0.00225 -0.00600 -0.00207
O15 0.00022 -0.00242 0.00178
O16 0.00058 0.00104 -0.00114
O17 0.00295 -0.00381 -0.00224
O18 -0.00147 0.00002 0.00120
O19 0.00010 -0.00102 -0.00084
O20 -0.00139 0.00235 0.00136
O21 -0.00269 0.00378 0.00277
O22 -0.00030 -0.00105 0.00232
O23 0.00035 0.00069 0.00383
O24 -0.00003 0.00105 0.00118
O25 0.00006 0.00107 -0.00123
O26 -0.00028 -0.00050 -0.00298
O27 -0.00201 0.00020 -0.00037
O28 0.00143 -0.00254 -0.00032
O29 -0.00041 0.00291 -0.00246
O30 0.00220 -0.00002 0.00101
O31 0.00073 -0.00378 0.00373
O32 0.00130 -0.00015 -0.00018
P1 0.00360 0.00565 -0.00023
P2 0.08518 0.34499 0.17539
P3 -0.00348 0.00007 -0.00076
P4 0.00347 0.00016 0.00560
P5 0.00076 -0.00266 -0.00086
P6 -0.00080 0.00258 -0.00097
P7 -0.00230 0.00124 -0.00266
P8 0.00217 -0.00032 0.00124
Ca1 0.00037 -0.00372 0.00252
Ca2 -0.00039 0.00373 -0.00396
Cu1 0.00206 -0.00263 -0.00161
Cu2 0.00026 -0.00014 -0.00099
Cu3 -0.01061 -0.01573 -0.00060
Cu4 0.00044 -0.00274 0.00686
Cu5 0.00431 -0.01051 0.00375
Cu6 -0.00255 0.00647 -0.00369
Cu7 0.00181 -0.00292 -0.00264
Cu8 0.00056 0.00003 -0.00049
Cu9 -0.00060 -0.00027 -0.00017
Cu10 -0.00184 0.00293 0.00178

O7 moved by 0.00531 -0.01403 -0.00001
O1 0.00349 -0.00437 0.00250
O2 -0.00716 -0.00301 0.00985
O3 0.00143 0.00122 0.00007
O4 0.00221 0.00346 -0.00475
O5 -0.00205 0.00393 0.00134
O6 -0.00039 -0.00021 -0.00097
O7 0.09349 0.40034 0.19243
O8 -0.00008 0.00072 0.00071
O9 -0.00212 -0.01446 -0.03237
O10 0.00086 -0.00149 -0.00008
O11 -0.00286 0.00966 0.00163
O12 -0.01750 -0.08547 0.00258
O13 -0.00062 0.00013 -0.00095
O14 0.00142 -0.00256 -0.00212
O15 0.00000 -0.00231 0.00123
O16 0.00058 0.00060 -0.00066
O17 0.00275 -0.00388 -0.00278
O18 -0.00132 0.00004 0.00023
O19 0.00004 -0.00111 -0.00136
O20 -0.00145 0.00254 0.00032
O21 -0.00300 0.00391 0.00226
O22 -0.00006 -0.00108 0.00127
O23 0.00027 0.00050 0.00298
O24 -0.00012 0.00109 0.00102
O25 0.00032 0.00104 -0.00236
O26 -0.00036 -0.00068 -0.00383
O27 -0.00221 0.00001 -0.00102
O28 0.00138 -0.00233 -0.00137
O29 -0.00056 0.00324 -0.00340
O30 0.00200 -0.00021 0.00037
O31 0.00023 -0.00238 0.00214
O32 0.00148 0.00009 -0.00127
P1 0.00297 -0.00466 0.00278
P2 -0.08003 -0.32710 -0.16409
P3 -0.00266 -0.00051 0.00010
P4 0.00266 0.00028 -0.00491
P5 0.00081 -0.00258 0.00097
P6 -0.00077 0.00266 0.00089
P7 -0.00214 -0.00029 -0.00137
P8 0.00226 -0.00063 0.00281
Ca1 0.00039 -0.00373 0.00395
Ca2 -0.00036 0.00372 -0.00250
Cu1 0.00220 -0.00261 -0.00030
Cu2 -0.00029 0.00011 0.00154
Cu3 0.01558 0.00994 -0.00251
Cu4 -0.00489 0.00872 -0.00377
Cu5 -0.00421 0.01065 -0.00438
Cu6 -0.00170 -0.00119 0.00561
Cu7 0.00179 -0.00293 -0.00197
Cu8 0.00057 0.00029 0.00017
Cu9 -0.00053 -0.00004 0.00049
Cu10 -0.00175 0.00293 0.00284

O7 moved by -0.00045 -0.00108 0.01495
O1 0.00355 -0.00311 0.00086
O2 -0.00767 -0.00477 -0.00005
O3 0.00002 -0.00159 -0.00053
O4 0.00275 0.00753 -0.00044
O5 -0.00121 0.00408 0.00337
O6 -0.00150 -0.00032 0.00212
O7 -0.05739 -0.20084 -0.22293
O8 0.00034 0.00093 0.00261
O9 -0.00586 0.04221 0.03061
O10 0.00040 -0.00184 -0.00189
O11 0.01080 0.01707 -0.00770
O12 -0.00216 -0.01693 -0.02071
O13 0.00188 0.00259 0.00097
O14 -0.00200 -0.00701 0.00615
O15 0.00052 -0.00333 0.00418
O16 -0.00005 0.00120 0.00097
O17 0.00346 -0.00359 -0.00073
O18 -0.00188 -0.00002 0.00384
O19 0.00031 -0.00072 0.00062
O20 -0.00127 0.00178 0.00427
O21 -0.00219 0.00407 0.00428
O22 -0.00103 -0.00098 0.00547
O23 0.00057 0.00121 0.00619
O24 0.00014 0.00136 0.00280
O25 -0.00065 0.00115 0.00189
O26 -0.00006 0.00002 -0.00063
O27 -0.00146 0.00074 0.00139
O28 0.00155 -0.00310 0.00258
O29 -0.00009 0.00204 -0.00009
O30 0.00275 0.00052 0.00278
O31 0.00090 -0.00432 0.00581
O32 0.00090 -0.00011 0.00243
P1 0.00941 0.00168 -0.00149
P2 0.06167 0.16907 0.18728
P3 -0.00384 0.00085 -0.00502
P4 -0.00294 -0.00030 0.00065
P5 0.00072 -0.00289 -0.00598
P6 -0.00084 0.00236 -0.00608
P7 -0.00251 0.00143 -0.00708
P8 0.00195 0.00028 -0.00306
Ca1 0.00032 -0.00372 -0.00143
Ca2 -0.00044 0.00373 -0.00790
Cu1 0.00189 -0.00256 -0.00445
Cu2 -0.00095 -0.00185 -0.00302
Cu3 -0.01011 -0.00905 0.02747
Cu4 -0.00176 0.00352 0.00349
Cu5 0.00655 -0.00204 0.00375
Cu6 -0.00252 0.00485 -0.00636
Cu7 0.00157 -0.00281 -0.00579
Cu8 0.00034 -0.00060 -0.00228
Cu9 -0.00081 -0.00091 -0.00197
Cu10 -0.00213 0.00302 -0.00124

O7 moved by 0.00045 0.00108 -0.01495
O1 0.00029 -0.00473 -0.00401
O2 0.00635 0.00298 0.00192
O3 0.00010 0.00020 -0.00133
O4 -0.00352 -0.00279 -0.00355
O5 -0.00260 0.00383 -0.00016
O6 0.00080 -0.00108 -0.00191
O7 0.05474 0.19540 0.22478
O8 -0.00046 0.00046 -0.00075
O9 0.00617 -0.03957 -0.02979
O10 -0.00060 -0.00026 -0.00007
O11 -0.01429 -0.00853 0.01172
O12 0.00273 0.01154 0.02476
O13 -0.00210 0.00212 -0.00404
O14 0.00581 -0.00147 -0.01062
O15 -0.00031 -0.00140 -0.00116
O16 0.00121 0.00043 -0.00274
O17 0.00224 -0.00410 -0.00429
O18 -0.00092 0.00007 -0.00241
O19 -0.00017 -0.00140 -0.00282
O20 -0.00157 0.00311 -0.00258
O21 -0.00350 0.00362 0.00076
O22 0.00067 -0.00115 -0.00187
O23 0.00006 -0.00001 0.00063
O24 -0.00030 0.00077 -0.00060
O25 0.00103 0.00097 -0.00547
O26 -0.00058 -0.00120 -0.00618
O27 -0.00275 -0.00053 -0.00278
O28 0.00126 -0.00177 -0.00427
O29 -0.00088 0.00410 -0.00577
O30 0.00146 -0.00075 -0.00139
O31 0.00006 -0.00184 0.00007
O32 0.00187 0.00005 -0.00388
P1 -0.00295 -0.00066 0.00399
P2 -0.06543 -0.16343 -0.19023
P3 -0.00229 -0.00130 0.00435
P4 0.00901 0.00073 0.00005
P5 0.00084 -0.00236 0.00607
P6 -0.00073 0.00289 0.00598
P7 -0.00193 -0.00048 0.00303
P8 0.00248 -0.00122 0.00709
Ca1 0.00044 -0.00373 0.00789
Ca2 -0.00031 0.00372 0.00143
Cu1 0.00236 -0.00268 0.00253
Cu2 0.00093 0.00185 0.00357
Cu3 0.01506 0.00336 -0.03068
Cu4 -0.00272 0.00242 -0.00059
Cu5 -0.00641 0.00209 -0.00420
Cu6 -0.00173 0.00041 0.00823
Cu7 0.00202 -0.00305 0.00118
Cu8 0.00079 0.00091 0.00196
Cu9 -0.00032 0.00060 0.00229
Cu10 -0.00146 0.00283 0.00585

O11 moved by 0.01500 -0.00001 -0.00001
O1 0.00286 -0.00234 -0.00072
O2 -0.00290 -0.00605 -0.00246
O3 0.00354 -0.00102 0.00073
O4 0.00022 0.00048 -0.00302
O5 -0.00180 0.00405 0.00210
O6 -0.00039 -0.00105 0.00045
O7 0.06335 0.02572 0.01690
O8 0.00003 0.00087 0.00152
O9 0.08400 -0.01546 -0.01961
O10 0.00084 -0.00025 -0.00479
O11 -0.58900 0.00627 -0.11556
O12 0.03084 -0.02223 0.01793
O13 -0.00118 0.00129 -0.00067
O14 0.00125 -0.00420 -0.00134
O15 0.00016 -0.00278 0.00253
O16 0.00008 0.00094 0.00060
O17 0.00304 -0.00375 -0.00194
O18 -0.00155 0.00002 0.00172
O19 0.00015 -0.00095 -0.00055
O20 -0.00137 0.00223 0.00194
O21 -0.00272 0.00400 0.00315
O22 -0.00046 -0.00103 0.00294
O23 0.00040 0.00080 0.00430
O24 -0.00001 0.00124 0.00182
O25 -0.00008 0.00109 -0.00060
O26 -0.00023 -0.00039 -0.00251
O27 -0.00190 0.00031 -0.00002
O28 0.00145 -0.00265 0.00026
O29 -0.00037 0.00274 -0.00203
O30 0.00232 0.00009 0.00137
O31 0.00045 -0.00297 0.00362
O32 0.00123 0.00004 0.00026
P1 0.00485 0.00182 0.00148
P2 0.41084 -0.01836 0.08443
P3 -0.00270 -0.00013 -0.00220
P4 -0.00093 0.00626 -0.00163
P5 0.00074 -0.00270 -0.00188
P6 -0.00080 0.00254 -0.00199
P7 -0.00226 0.00019 -0.00379
P8 0.00213 -0.00025 0.00039
Ca1 0.00036 -0.00372 0.00173
Ca2 -0.00039 0.00373 -0.00474
Cu1 0.00203 -0.00260 -0.00190
Cu2 -0.00043 -0.00021 -0.00041
Cu3 -0.01496 0.00593 0.01388
Cu4 -0.00291 0.00326 -0.00454
Cu5 0.01387 0.01924 0.01031
Cu6 -0.00138 0.00033 0.00632
Cu7 0.00176 -0.00281 -0.00357
Cu8 0.00047 -0.00010 -0.00087
Cu9 -0.00065 -0.00040 -0.00052
Cu10 -0.00192 0.00296 0.00115

O11 moved by -0.01500 0.00001 0.00001
O1 0.00097 -0.00528 -0.00246
O2 0.00179 0.00412 0.00412
O3 -0.00346 -0.00039 -0.00260
O4 -0.00098 0.00443 -0.00091
O5 -0.00201 0.00385 0.00111
O6 -0.00032 -0.00033 -0.00024
O7 -0.06424 -0.02439 -0.01571
O8 -0.00014 0.00051 0.00034
O9 -0.08465 0.01727 0.02062
O10 -0.00108 -0.00186 0.00288
O11 0.63693 -0.00133 0.13139
O12 -0.03047 0.01796 -0.01445
O13 0.00096 0.00343 -0.00243
O14 0.00247 -0.00434 -0.00292
O15 0.00005 -0.00194 0.00048
O16 0.00108 0.00070 -0.00241
O17 0.00265 -0.00394 -0.00309
O18 -0.00124 0.00004 -0.00029
O19 -0.00001 -0.00118 -0.00166
O20 -0.00147 0.00266 -0.00026
O21 -0.00298 0.00369 0.00188
O22 0.00010 -0.00110 0.00064
O23 0.00023 0.00040 0.00251
O24 -0.00014 0.00090 0.00037
O25 0.00046 0.00103 -0.00299
O26 -0.00041 -0.00079 -0.00430
O27 -0.00232 -0.00010 -0.00137
O28 0.00136 -0.00222 -0.00196
O29 -0.00060 0.00341 -0.00383
O30 0.00189 -0.00032 0.00001
O31 0.00051 -0.00320 0.00225
O32 0.00155 -0.00011 -0.00171
P1 0.00162 -0.00087 0.00106
P2 -0.46785 0.01996 -0.09952
P3 -0.00344 -0.00031 0.00155
P4 0.00708 -0.00590 0.00238
P5 0.00082 -0.00254 0.00200
P6 -0.00077 0.00271 0.00192
P7 -0.00218 0.00076 -0.00024
P8 0.00230 -0.00070 0.00366
Ca1 0.00040 -0.00373 0.00475
Ca2 -0.00036 0.00372 -0.00172
Cu1 0.00222 -0.00264 -0.00001
Cu2 0.00042 0.00021 0.00097
Cu3 0.01969 -0.01227 -0.01704
Cu4 -0.00154 0.00268 0.00762
Cu5 -0.01235 -0.01799 -0.00975
Cu6 -0.00293 0.00495 -0.00450
Cu7 0.00183 -0.00304 -0.00102
Cu8 0.00066 0.00042 0.00056
Cu9 -0.00049 0.00009 0.00085
Cu10 -0.00167 0.00289 0.00347

O11 moved by -0.00531 0.01403 0.00001
O1 0.00293 -0.00312 -0.00608
O2 -0.01342 0.02749 0.00388
O3 -0.00159 -0.00031 -0.00068
O4 0.00046 0.00439 0.00480
O5 -0.00179 0.00392 0.00170
O6 -0.00050 -0.00142 0.00091
O7 0.01594 0.00109 0.00899
O8 -0.00007 0.00058 0.00095
O9 -0.03145 -0.00912 0.00654
O10 -0.00105 -0.00329 -0.00236
O11 0.21993 -0.14612 0.01155
O12 -0.04051 0.01943 -0.02931
O13 -0.00030 0.00348 -0.00198
O14 0.00213 -0.00557 -0.00160
O15 0.00020 -0.00226 0.00142
O16 0.00118 0.00092 -0.00165
O17 0.00289 -0.00384 -0.00242
O18 -0.00142 0.00002 0.00088
O19 0.00007 -0.00106 -0.00102
O20 -0.00141 0.00241 0.00101
O21 -0.00279 0.00379 0.00260
O22 -0.00021 -0.00105 0.00196
O23 0.00033 0.00063 0.00354
O24 -0.00003 0.00106 0.00098
O25 0.00015 0.00106 -0.00162
O26 -0.00031 -0.00056 -0.00327
O27 -0.00207 0.00014 -0.00059
O28 0.00142 -0.00247 -0.00068
O29 -0.00044 0.00302 -0.00273
O30 0.00214 -0.00008 0.00080
O31 0.00064 -0.00334 0.00334
O32 0.00136 -0.00011 -0.00055
P1 0.00333 0.00620 -0.00169
P2 -0.17453 0.08630 -0.01704
P3 -0.00362 0.00007 -0.00016
P4 0.00784 -0.00210 0.00154
P5 0.00078 -0.00264 -0.00025
P6 -0.00079 0.00261 -0.00034
P7 -0.00222 0.00097 -0.00220
P8 0.00220 -0.00038 0.00176
Ca1 0.00037 -0.00372 0.00300
Ca2 -0.00038 0.00373 -0.00347
Cu1 0.00207 -0.00266 -0.00134
Cu2 0.00034 -0.00034 -0.00032
Cu3 0.00978 -0.01992 -0.00350
Cu4 -0.00348 0.00092 0.00901
Cu5 0.00928 0.03719 0.01791
Cu6 -0.00333 0.00422 -0.00176
Cu7 0.00171 -0.00299 -0.00245
Cu8 0.00057 0.00012 -0.00027
Cu9 -0.00058 -0.00020 0.00005
Cu10 -0.00179 0.00291 0.00216

O11 moved by 0.00531 -0.01403 -0.00001
O1 0.00087 -0.00477 0.00297
O2 0.01240 -0.02889 -0.00173
O3 0.00172 -0.00105 -0.00111
O4 -0.00117 0.00046 -0.00885
O5 -0.00203 0.00399 0.00151
O6 -0.00021 0.00004 -0.00071
O7 -0.01526 0.00123 -0.00704
O8 -0.00005 0.00081 0.00090
O9 0.03209 0.01013 -0.00654
O10 0.00085 0.00118 0.00044
O11 -0.22028 0.15727 -0.00643
O12 0.04035 -0.02402 0.03247
O13 0.00007 0.00120 -0.00110
O14 0.00157 -0.00298 -0.00264
O15 0.00002 -0.00247 0.00159
O16 -0.00002 0.00072 -0.00016
O17 0.00281 -0.00385 -0.00260
O18 -0.00137 0.00004 0.00055
O19 0.00007 -0.00107 -0.00118
O20 -0.00143 0.00247 0.00067
O21 -0.00291 0.00391 0.00243
O22 -0.00015 -0.00107 0.00162
O23 0.00030 0.00057 0.00327
O24 -0.00012 0.00108 0.00122
O25 0.00023 0.00105 -0.00197
O26 -0.00033 -0.00062 -0.00354
O27 -0.00214 0.00007 -0.00080
O28 0.00140 -0.00240 -0.00102
O29 -0.00053 0.00313 -0.00313
O30 0.00207 -0.00015 0.00059
O31 0.00032 -0.00282 0.00253
O32 0.00141 0.00005 -0.00090
P1 0.00316 -0.00528 0.00424
P2 0.16369 -0.09005 0.01307
P3 -0.00253 -0.00051 -0.00050
P4 -0.00168 0.00260 -0.00096
P5 0.00079 -0.00261 0.00035
P6 -0.00078 0.00263 0.00026
P7 -0.00221 -0.00003 -0.00184
P8 0.00224 -0.00057 0.00229
Ca1 0.00038 -0.00373 0.00347
Ca2 -0.00037 0.00372 -0.00300
Cu1 0.00218 -0.00259 -0.00057
Cu2 -0.00036 0.00033 0.00087
Cu3 -0.00520 0.01300 0.00015
Cu4 -0.00100 0.00503 -0.00597
Cu5 -0.00803 -0.03637 -0.01746
Cu6 -0.00095 0.00100 0.00372
Cu7 0.00188 -0.00287 -0.00216
Cu8 0.00057 0.00020 -0.00005
Cu9 -0.00056 -0.00012 0.00027
Cu10 -0.00179 0.00294 0.00246

O11 moved by -0.00045 -0.00108 0.01495
O1 0.00267 -0.00860 -0.00252
O2 -0.00184 0.00682 -0.01085
O3 0.00241 -0.00408 0.00119
O4 -0.00092 0.00440 0.00108
O5 -0.00132 0.00425 0.00335
O6 -0.00108 0.00011 0.00360
O7 0.02933 0.01287 -0.00820
O8 0.00019 0.00103 0.00259
O9 -0.02448 0.00696 -0.01127
O10 -0.00192 -0.00158 0.00752
O11 -0.10771 -0.02165 -0.13796
O12 0.02848 -0.01680 -0.00354
O13 -0.00008 0.00295 -0.00114
O14 0.00265 -0.00333 -0.00080
O15 0.00053 -0.00343 0.00435
O16 -0.00035 0.00087 0.00204
O17 0.00346 -0.00358 -0.00073
O18 -0.00188 -0.00002 0.00384
O19 0.00031 -0.00072 0.00061
O20 -0.00127 0.00178 0.00427
O21 -0.00228 0.00410 0.00437
O22 -0.00103 -0.00096 0.00540
O23 0.00057 0.00121 0.00619
O24 0.00013 0.00141 0.00291
O25 -0.00065 0.00115 0.00190
O26 -0.00005 0.00002 -0.00063
O27 -0.00146 0.00074 0.00139
O28 0.00155 -0.00310 0.00259
O29 -0.00009 0.00202 -0.00008
O30 0.00276 0.00052 0.00279
O31 0.00084 -0.00387 0.00562
O32 0.00089 -0.00004 0.00241
P1 0.00211 -0.00340 -0.00559
P2 0.06533 -0.00199 0.11610
P3 -0.00327 0.00039 -0.00532
P4 -0.00350 0.00684 0.00383
P5 0.00069 -0.00288 -0.00596
P6 -0.00083 0.00236 -0.00609
P7 -0.00243 0.00110 -0.00716
P8 0.00195 0.00028 -0.00305
Ca1 0.00032 -0.00372 -0.00143
Ca2 -0.00044 0.00373 -0.00791
Cu1 0.00179 -0.00251 -0.00441
Cu2 -0.00021 -0.00048 -0.00152
Cu3 0.00163 -0.00151 0.01818
Cu4 -0.00026 0.00324 -0.00155
Cu5 0.01125 0.01572 0.03426
Cu6 -0.00154 0.00264 -0.00328
Cu7 0.00167 -0.00276 -0.00590
Cu8 0.00033 -0.00063 -0.00233
Cu9 -0.00081 -0.00091 -0.00196
Cu10 -0.00215 0.00302 -0.00124

O11 moved by 0.00045 0.00108 -0.01495
O1 0.00120 0.00071 -0.00063
O2 0.00077 -0.00850 0.01243
O3 -0.00221 0.00266 -0.00301
O4 0.00022 0.00039 -0.00515
O5 -0.00250 0.00366 -0.00014
O6 0.00037 -0.00150 -0.00341
O7 -0.02924 -0.01100 0.01035
O8 -0.00031 0.00035 -0.00072
O9 0.02493 -0.00557 0.01094
O10 0.00184 -0.00045 -0.00970
O11 0.10216 0.02934 0.14030
O12 -0.02806 0.01224 0.00778
O13 -0.00017 0.00178 -0.00195
O14 0.00105 -0.00522 -0.00343
O15 -0.00031 -0.00130 -0.00133
O16 0.00151 0.00077 -0.00382
O17 0.00224 -0.00410 -0.00429
O18 -0.00092 0.00007 -0.00240
O19 -0.00017 -0.00140 -0.00281
O20 -0.00157 0.00310 -0.00257
O21 -0.00342 0.00359 0.00067
O22 0.00067 -0.00117 -0.00180
O23 0.00006 -0.00001 0.00063
O24 -0.00029 0.00073 -0.00071
O25 0.00103 0.00097 -0.00548
O26 -0.00058 -0.00120 -0.00618
O27 -0.00275 -0.00053 -0.00278
O28 0.00126 -0.00177 -0.00427
O29 -0.00088 0.00413 -0.00577
O30 0.00145 -0.00075 -0.00139
O31 0.00012 -0.00229 0.00025
O32 0.00188 -0.00002 -0.00386
P1 0.00441 0.00438 0.00817
P2 -0.07016 0.00086 -0.11707
P3 -0.00286 -0.00084 0.00464
P4 0.00952 -0.00634 -0.00301
P5 0.00088 -0.00237 0.00605
P6 -0.00074 0.00289 0.00599
P7 -0.00200 -0.00016 0.00310
P8 0.00248 -0.00123 0.00708
Ca1 0.00044 -0.00373 0.00789
Ca2 -0.00031 0.00372 0.00143
Cu1 0.00246 -0.00273 0.00249
Cu2 0.00018 0.00047 0.00206
Cu3 0.00278 -0.00449 -0.02102
Cu4 -0.00421 0.00271 0.00447
Cu5 -0.01058 -0.01475 -0.03471
Cu6 -0.00269 0.00257 0.00524
Cu7 0.00192 -0.00310 0.00128
Cu8 0.00081 0.00094 0.00200
Cu9 -0.00032 0.00060 0.00228
Cu10 -0.00144 0.00283 0.00584

O13 moved by 0.01500 -0.00001 -0.00001
O1 0.03174 -0.03502 0.02490
O2 -0.00821 0.00681 -0.01753
O3 -0.00489 0.01698 -0.00216
O4 -0.00038 0.00239 -0.00173
O5 -0.00178 0.00402 0.00199
O6 -0.00050 -0.00062 0.00076
O7 0.00036 0.00168 0.00303
O8 0.00000 0.00078 0.00132
O9 0.00250 0.00401 0.01131
O10 0.00000 -0.00089 -0.00055
O11 -0.00292 0.00365 0.00207
O12 0.00014 -0.00368 0.00330
O13 -0.12959 0.04078 -0.09777
O14 0.00191 -0.00416 -0.00169
O15 0.00019 -0.00262 0.00217
O16 0.00042 0.00082 -0.00014
O17 0.00299 -0.00378 -0.00210
O18 -0.00151 0.00002 0.00143
O19 0.00013 -0.00098 -0.00071
O20 -0.00152 0.00212 0.00193
O21 -0.00209 0.00494 0.00208
O22 -0.00312 -0.00068 0.00341
O23 0.00037 0.00074 0.00403
O24 0.01622 0.00463 0.00583
O25 0.00000 0.00107 -0.00095
O26 -0.00031 -0.00029 -0.00277
O27 -0.00196 0.00025 -0.00022
O28 0.00143 -0.00262 -0.00007
O29 -0.00040 0.00283 -0.00228
O30 0.00208 0.00007 0.00111
O31 -0.00378 -0.00099 -0.00412
O32 0.00142 0.00039 -0.00121
P1 0.00336 0.00022 0.00014
P2 0.00021 0.00110 -0.00637
P3 -0.00305 -0.00009 -0.00151
P4 0.08548 -0.05508 0.04473
P5 0.00161 -0.00318 -0.00150
P6 -0.00080 0.00257 -0.00141
P7 -0.00293 -0.00315 -0.00055
P8 0.00216 -0.00030 0.00086
Ca1 0.00036 -0.00376 0.00214
Ca2 -0.00035 0.00373 -0.00401
Cu1 0.00205 -0.00260 -0.00172
Cu2 -0.00012 -0.00014 -0.00016
Cu3 0.00160 -0.00375 -0.00026
Cu4 -0.00235 0.00308 0.00053
Cu5 -0.00879 -0.00480 0.00288
Cu6 0.01127 0.02088 0.01397
Cu7 0.01358 -0.00055 0.01661
Cu8 0.00021 0.00054 -0.00021
Cu9 -0.00062 -0.00033 -0.00032
Cu10 -0.00188 0.00295 0.00149

O13 moved by -0.01500 0.00001 0.00001
O1 -0.02864 0.02802 -0.02883
O2 0.00701 -0.00861 0.01960
O3 0.00477 -0.01883 0.00039
O4 -0.00034 0.00244 -0.00227
O5 -0.00203 0.00389 0.00123
O6 -0.00022 -0.00076 -0.00054
O7 -0.00020 0.00040 -0.00107
O8 -0.00011 0.00061 0.00056
O9 -0.00180 -0.00272 -0.01163
O10 -0.00018 -0.00120 -0.00141
O11 -0.00079 0.00485 0.00213
O12 0.00061 -0.00116 0.00077
O13 0.12902 -0.03455 0.09498
O14 0.00180 -0.00439 -0.00254
O15 0.00003 -0.00212 0.00087
O16 0.00073 0.00082 -0.00162
O17 0.00271 -0.00390 -0.00290
O18 -0.00129 0.00004 0.00002
O19 0.00002 -0.00114 -0.00148
O20 -0.00132 0.00275 -0.00020
O21 -0.00359 0.00276 0.00293
O22 0.00271 -0.00146 0.00032
O23 0.00026 0.00046 0.00281
O24 -0.01629 -0.00237 -0.00333
O25 0.00037 0.00104 -0.00261
O26 -0.00033 -0.00088 -0.00402
O27 -0.00225 -0.00004 -0.00115
O28 0.00139 -0.00226 -0.00160
O29 -0.00057 0.00331 -0.00356
O30 0.00212 -0.00029 0.00030
O31 0.00473 -0.00508 0.00989
O32 0.00136 -0.00043 -0.00024
P1 0.00314 0.00075 0.00240
P2 -0.00669 -0.00208 0.00379
P3 -0.00309 -0.00035 0.00081
P4 -0.07798 0.05507 -0.04386
P5 -0.00002 -0.00207 0.00155
P6 -0.00077 0.00267 0.00128
P7 -0.00151 0.00400 -0.00347
P8 0.00227 -0.00064 0.00315
Ca1 0.00039 -0.00370 0.00429
Ca2 -0.00040 0.00372 -0.00248
Cu1 0.00220 -0.00264 -0.00021
Cu2 0.00009 0.00012 0.00070
Cu3 0.00283 -0.00219 -0.00281
Cu4 -0.00211 0.00286 0.00243
Cu5 0.00883 0.00478 -0.00330
Cu6 -0.01533 -0.01678 -0.01224
Cu7 -0.01026 -0.00545 -0.02145
Cu8 0.00091 -0.00021 -0.00011
Cu9 -0.00051 0.00001 0.00063
Cu10 -0.00171 0.00291 0.00309

O13 moved by -0.00531 0.01403 0.00001
O1 -0.02817 0.02230 -0.02473
O2 0.00381 0.00183 -0.02022
O3 0.00652 0.07976 -0.00729
O4 -0.00081 0.00342 -0.00426
O5 -0.00228 0.00376 0.00043
O6 0.00011 -0.00066 -0.00218
O7 0.00056 0.00327 0.00066
O8 -0.00021 0.00046 -0.00025
O9 0.00516 0.00033 0.01397
O10 -0.00021 -0.00119 -0.00206
O11 -0.00248 0.00522 0.00267
O12 -0.00073 -0.00355 0.00217
O13 0.08497 -0.42057 0.22379
O14 0.00143 -0.00436 -0.00329
O15 -0.00016 -0.00162 -0.00048
O16 0.00103 0.00078 -0.00308
O17 0.00242 -0.00403 -0.00376
O18 -0.00106 0.00006 -0.00148
O19 -0.00010 -0.00130 -0.00230
O20 -0.00124 0.00331 -0.00189
O21 -0.00510 0.00473 0.00448
O22 0.00179 -0.00323 -0.00497
O23 0.00013 0.00017 0.00148
O24 -0.00676 -0.00183 0.00447
O25 0.00078 0.00100 -0.00439
O26 -0.00014 -0.00138 -0.00552
O27 -0.00256 -0.00034 -0.00216
O28 0.00132 -0.00193 -0.00325
O29 -0.00077 0.00382 -0.00494
O30 0.00212 -0.00054 -0.00055
O31 0.00380 0.01777 -0.01295
O32 0.00110 0.00126 -0.00313
P1 0.00323 -0.00047 0.00485
P2 0.00068 -0.00395 -0.00531
P3 -0.00308 -0.00066 0.00320
P4 -0.07097 0.27968 -0.14654
P5 -0.00147 -0.00214 0.00496
P6 -0.00075 0.00279 0.00419
P7 0.00235 -0.00416 -0.00298
P8 0.00240 -0.00101 0.00558
Ca1 0.00042 -0.00370 0.00653
Ca2 -0.00027 0.00377 -0.00043
Cu1 0.00238 -0.00268 0.00143
Cu2 0.00019 0.00040 0.00159
Cu3 0.00343 -0.00452 0.00507
Cu4 -0.00213 0.00299 0.00359
Cu5 0.00148 0.01019 -0.00222
Cu6 -0.00015 0.00211 -0.01053
Cu7 -0.00072 0.01217 -0.01468
Cu8 0.00062 -0.00075 0.00021
Cu9 -0.00039 0.00037 0.00165
Cu10 -0.00154 0.00286 0.00480

O13 moved by 0.00531 -0.01403 -0.00001
O1 0.03108 -0.02979 0.02070
O2 -0.00476 -0.00358 0.02195
O3 -0.00578 -0.07868 0.00526
O4 0.00008 0.00144 0.00022
O5 -0.00154 0.00414 0.00276
O6 -0.00081 -0.00072 0.00234
O7 -0.00039 -0.00116 0.00128
O8 0.00009 0.00092 0.00209
O9 -0.00439 0.00119 -0.01408
O10 0.00003 -0.00091 0.00008
O11 -0.00124 0.00328 0.00150
O12 0.00147 -0.00128 0.00185
O13 -0.07720 0.40104 -0.20654
O14 0.00226 -0.00419 -0.00096
O15 0.00037 -0.00310 0.00347
O16 0.00014 0.00085 0.00126
O17 0.00327 -0.00367 -0.00128
O18 -0.00173 -0.00001 0.00288
O19 0.00024 -0.00083 0.00008
O20 -0.00160 0.00158 0.00355
O21 -0.00059 0.00285 0.00053
O22 -0.00215 0.00115 0.00864
O23 0.00049 0.00102 0.00531
O24 0.00638 0.00380 -0.00239
O25 -0.00039 0.00112 0.00077
O26 -0.00051 0.00019 -0.00131
O27 -0.00166 0.00055 0.00076
O28 0.00150 -0.00293 0.00153
O29 -0.00021 0.00234 -0.00095
O30 0.00208 0.00030 0.00191
O31 -0.00298 -0.02422 0.01945
O32 0.00167 -0.00137 0.00170
P1 0.00328 0.00142 -0.00222
P2 -0.00712 0.00297 0.00276
P3 -0.00306 0.00021 -0.00382
P4 0.07106 -0.25492 0.12807
P5 0.00304 -0.00310 -0.00479
P6 -0.00082 0.00245 -0.00422
P7 -0.00676 0.00544 -0.00104
P8 0.00204 0.00006 -0.00149
Ca1 0.00033 -0.00375 -0.00002
Ca2 -0.00048 0.00367 -0.00600
Cu1 0.00188 -0.00257 -0.00331
Cu2 -0.00021 -0.00041 -0.00102
Cu3 0.00104 -0.00143 -0.00803
Cu4 -0.00232 0.00296 -0.00058
Cu5 -0.00143 -0.01014 0.00170
Cu6 -0.00582 0.00088 0.01206
Cu7 0.00436 -0.01845 0.00958
Cu8 0.00053 0.00107 -0.00054
Cu9 -0.00074 -0.00068 -0.00131
Cu10 -0.00204 0.00299 -0.00015

O13 moved by -0.00045 -0.00108 0.01495
O1 0.01838 -0.03087 -0.00828
O2 -0.00631 -0.04072 0.05888
O3 -0.00159 -0.00875 -0.02320
O4 0.00072 0.00027 0.00378
O5 -0.00095 0.00444 0.00458
O6 -0.00152 -0.00075 0.00586
O7 -0.00196 -0.00054 0.00324
O8 0.00032 0.00129 0.00392
O9 0.00963 0.00856 0.00483
O10 0.00023 -0.00063 0.00179
O11 -0.00087 0.00407 0.00251
O12 0.00171 -0.00169 0.00428
O13 -0.09536 0.21839 -0.38506
O14 0.00290 -0.00397 0.00084
O15 0.00078 -0.00427 0.00657
O16 -0.00054 0.00092 0.00470
O17 0.00394 -0.00338 0.00067
O18 -0.00225 -0.00006 0.00630
O19 0.00050 -0.00045 0.00195
O20 -0.00162 0.00099 0.00745
O21 -0.00346 0.01079 0.00657
O22 -0.00220 -0.00070 0.00836
O23 0.00078 0.00170 0.00833
O24 0.01095 0.00828 0.00302
O25 -0.00131 0.00121 0.00480
O26 0.00006 0.00078 0.00149
O27 -0.00096 0.00124 0.00303
O28 0.00165 -0.00370 0.00526
O29 0.00023 0.00119 0.00217
O30 0.00299 0.00106 0.00416
O31 -0.00660 -0.02548 0.00358
O32 0.00114 0.00081 0.00266
P1 0.00328 0.00262 -0.00781
P2 -0.00436 0.00226 -0.00258
P3 -0.00303 0.00089 -0.00935
P4 0.04784 -0.13809 0.19435
P5 0.00309 -0.00388 -0.01187
P6 -0.00087 0.00217 -0.01080
P7 -0.00263 -0.01049 -0.00322
P8 0.00175 0.00090 -0.00703
Ca1 0.00026 -0.00378 -0.00517
Ca2 -0.00038 0.00376 -0.01093
Cu1 0.00149 -0.00248 -0.00702
Cu2 -0.00053 -0.00103 -0.00305
Cu3 -0.00114 -0.00247 -0.01470
Cu4 -0.00274 0.00288 -0.00410
Cu5 0.00612 -0.00494 0.00232
Cu6 0.00649 0.01378 0.04167
Cu7 0.02068 -0.00331 0.10980
Cu8 -0.00129 -0.00042 -0.00190
Cu9 -0.00101 -0.00150 -0.00363
Cu10 -0.00244 0.00309 -0.00402

O13 moved by 0.00045 0.00108 -0.01495
O1 -0.01478 0.02317 0.00544
O2 0.00574 0.04047 -0.05934
O3 0.00159 0.00728 0.02149
O4 -0.00147 0.00458 -0.00783
O5 -0.00286 0.00347 -0.00137
O6 0.00082 -0.00063 -0.00566
O7 0.00218 0.00266 -0.00126
O8 -0.00043 0.00009 -0.00206
O9 -0.00918 -0.00739 -0.00510
O10 -0.00041 -0.00146 -0.00375
O11 -0.00284 0.00444 0.00176
O12 -0.00099 -0.00321 -0.00018
O13 0.09518 -0.22596 0.37726
O14 0.00080 -0.00457 -0.00508
O15 -0.00056 -0.00046 -0.00355
O16 0.00170 0.00072 -0.00648
O17 0.00176 -0.00431 -0.00569
O18 -0.00054 0.00012 -0.00487
O19 -0.00036 -0.00167 -0.00414
O20 -0.00123 0.00388 -0.00573
O21 -0.00232 -0.00298 -0.00148
O22 0.00187 -0.00150 -0.00462
O23 -0.00015 -0.00050 -0.00152
O24 -0.01113 -0.00615 -0.00091
O25 0.00169 0.00090 -0.00838
O26 -0.00070 -0.00196 -0.00828
O27 -0.00325 -0.00103 -0.00441
O28 0.00117 -0.00117 -0.00695
O29 -0.00120 0.00496 -0.00802
O30 0.00121 -0.00128 -0.00277
O31 0.00735 0.01883 0.00238
O32 0.00165 -0.00089 -0.00414
P1 0.00323 -0.00169 0.01038
P2 -0.00213 -0.00322 -0.00015
P3 -0.00311 -0.00134 0.00867
P4 -0.04481 0.15098 -0.19790
P5 -0.00148 -0.00137 0.01190
P6 -0.00069 0.00307 0.01071
P7 -0.00174 0.01144 -0.00067
P8 0.00269 -0.00184 0.01107
Ca1 0.00049 -0.00367 0.01162
Ca2 -0.00037 0.00368 0.00446
Cu1 0.00276 -0.00276 0.00510
Cu2 0.00051 0.00102 0.00359
Cu3 0.00567 -0.00346 0.01180
Cu4 -0.00172 0.00308 0.00707
Cu5 -0.00616 0.00496 -0.00301
Cu6 -0.01042 -0.00845 -0.03932
Cu7 -0.01416 -0.00362 -0.10427
Cu8 0.00239 0.00076 0.00160
Cu9 -0.00013 0.00119 0.00395
Cu10 -0.00115 0.00277 0.00863

O17 moved by 0.01500 -0.00001 -0.00001
O1 0.00211 -0.00383 -0.00097
O2 -0.00081 -0.00080 0.00209
O3 0.00014 -0.00056 -0.00030
O4 -0.00029 0.00194 -0.00083
O5 -0.00247 0.00402 0.00247
O6 -0.00088 -0.00056 0.00177
O7 0.00018 0.00119 0.00160
O8 0.00095 0.00147 -0.00284
O9 0.00010 0.00070 0.00108
O10 0.00001 -0.00085 -0.00031
O11 -0.00166 0.00437 0.00274
O12 0.00050 -0.00283 0.00309
O13 0.00002 0.00195 -0.00047
O14 0.00198 -0.00416 -0.00154
O15 0.00088 -0.00453 0.00076
O16 0.00050 0.00045 -0.00036
O17 -0.62371 0.00124 -0.12863
O18 0.08979 -0.01754 -0.02283
O19 0.06489 0.02413 0.01580
O20 -0.00136 0.00215 0.00186
O21 -0.00262 0.00394 0.00319
O22 -0.00050 -0.00100 0.00316
O23 0.00302 0.00045 0.00567
O24 0.00002 0.00120 0.00174
O25 -0.00105 -0.00311 -0.00434
O26 -0.00023 -0.00029 -0.00237
O27 -0.00142 0.00127 0.00029
O28 0.00014 -0.00301 0.00002
O29 0.02935 -0.01792 0.01353
O30 0.00231 0.00015 0.00151
O31 0.00063 -0.00348 0.00401
O32 0.00120 -0.00006 0.00047
P1 0.00362 0.00059 -0.00085
P2 -0.00323 -0.00028 -0.00319
P3 -0.00149 0.00123 -0.00038
P4 0.00309 0.00045 -0.00158
P5 0.00086 -0.00287 -0.00215
P6 -0.00435 0.00829 -0.00079
P7 -0.00231 0.00076 -0.00394
P8 0.44113 -0.02759 0.09210
Ca1 0.00222 -0.00550 0.00585
Ca2 -0.00039 0.00391 -0.00519
Cu1 0.00134 -0.00241 -0.00719
Cu2 -0.00045 -0.00024 -0.00051
Cu3 0.00208 -0.00293 -0.00278
Cu4 -0.00235 0.00300 0.00036
Cu5 -0.00011 -0.00021 -0.00097
Cu6 -0.00226 0.00265 -0.00032
Cu7 0.00166 -0.00289 -0.00364
Cu8 0.00046 -0.00013 -0.00096
Cu9 0.01750 0.02687 0.01721
Cu10 -0.01877 0.01116 0.01784

O17 moved by -0.01500 0.00001 0.00001
O1 0.00171 -0.00403 -0.00223
O2 -0.00032 -0.00083 -0.00030
O3 -0.00002 -0.00082 -0.00155
O4 -0.00044 0.00290 -0.00317
O5 -0.00135 0.00388 0.00076
O6 0.00017 -0.00082 -0.00155
O7 0.00001 0.00091 0.00035
O8 -0.00101 -0.00008 0.00464
O9 0.00058 0.00066 -0.00129
O10 -0.00018 -0.00125 -0.00165
O11 -0.00205 0.00414 0.00149
O12 0.00024 -0.00202 0.00098
O13 -0.00025 0.00275 -0.00260
O14 0.00172 -0.00439 -0.00270
O15 -0.00063 -0.00026 0.00218
O16 0.00066 0.00119 -0.00143
O17 0.58015 -0.00425 0.11330
O18 -0.09111 0.01713 0.02296
O19 -0.06364 -0.02548 -0.01722
O20 -0.00148 0.00273 -0.00016
O21 -0.00307 0.00375 0.00185
O22 0.00014 -0.00112 0.00045
O23 -0.00237 0.00075 0.00116
O24 -0.00017 0.00094 0.00046
O25 0.00145 0.00548 0.00084
O26 -0.00041 -0.00089 -0.00442
O27 -0.00280 -0.00129 -0.00176
O28 0.00265 -0.00186 -0.00170
O29 -0.02997 0.02348 -0.01886
O30 0.00190 -0.00038 -0.00011
O31 0.00033 -0.00268 0.00187
O32 0.00157 -0.00001 -0.00190
P1 0.00289 0.00037 0.00341
P2 -0.00328 -0.00068 0.00059
P3 -0.00461 -0.00168 -0.00025
P4 0.00305 0.00000 0.00223
P5 0.00071 -0.00238 0.00223
P6 0.00281 -0.00296 0.00067
P7 -0.00212 0.00019 -0.00012
P8 -0.38870 0.02332 -0.07638
Ca1 -0.00139 -0.00197 0.00061
Ca2 -0.00036 0.00354 -0.00131
Cu1 0.00290 -0.00282 0.00518
Cu2 0.00042 0.00023 0.00105
Cu3 0.00237 -0.00302 -0.00021
Cu4 -0.00211 0.00295 0.00261
Cu5 0.00013 0.00021 0.00041
Cu6 -0.00200 0.00259 0.00222
Cu7 0.00193 -0.00296 -0.00099
Cu8 0.00068 0.00044 0.00063
Cu9 -0.02028 -0.02872 -0.01825
Cu10 0.01492 -0.00491 -0.01304

O17 moved by -0.00531 0.01403 0.00001
O1 0.00192 -0.00393 -0.00158
O2 -0.00058 -0.00081 0.00094
O3 0.00006 -0.00068 -0.00090
O4 -0.00029 0.00256 -0.00218
O5 -0.00166 0.00263 0.00207
O6 0.00027 -0.00060 -0.00074
O7 0.00009 0.00104 0.00100
O8 -0.00098 -0.00155 -0.00065
O9 0.00033 0.00067 -0.00005
O10 -0.00010 -0.00118 -0.00101
O11 -0.00184 0.00425 0.00214
O12 0.00040 -0.00244 0.00213
O13 -0.00011 0.00234 -0.00149
O14 0.00195 -0.00432 -0.00208
O15 0.00085 -0.00029 0.00836
O16 0.00046 0.00006 -0.00019
O17 0.21631 -0.16352 -0.00356
O18 -0.03497 -0.01079 0.00760
O19 0.01411 -0.00211 0.00686
O20 -0.00142 0.00246 0.00102
O21 -0.00284 0.00385 0.00255
O22 -0.00019 -0.00108 0.00186
O23 -0.00109 0.00098 0.00324
O24 -0.00007 0.00107 0.00113
O25 -0.01263 0.02584 -0.00102
O26 -0.00032 -0.00064 -0.00338
O27 -0.00129 -0.00007 -0.00422
O28 0.00146 -0.00144 -0.00113
O29 -0.04059 0.02661 -0.03385
O30 0.00212 -0.00012 0.00073
O31 0.00049 -0.00310 0.00298
O32 0.00138 -0.00003 -0.00067
P1 0.00271 0.00075 0.00162
P2 -0.00326 -0.00042 -0.00139
P3 -0.00295 0.00569 -0.00306
P4 0.00307 0.00024 0.00025
P5 0.00077 -0.00254 -0.00009
P6 0.00266 -0.00012 0.00129
P7 -0.00222 0.00049 -0.00211
P8 -0.16057 0.09202 -0.00961
Ca1 -0.00108 -0.00229 0.00202
Ca2 -0.00037 0.00367 -0.00327
Cu1 0.00096 -0.00462 0.00673
Cu2 0.00035 -0.00032 -0.00026
Cu3 0.00224 -0.00299 -0.00152
Cu4 -0.00227 0.00294 0.00122
Cu5 0.00001 -0.00001 -0.00031
Cu6 -0.00213 0.00262 0.00090
Cu7 0.00179 -0.00293 -0.00237
Cu8 0.00057 0.00015 -0.00020
Cu9 0.01341 0.04359 0.02340
Cu10 0.00508 -0.01163 0.00083

O17 moved by 0.00531 -0.01403 -0.00001
O1 0.00190 -0.00393 -0.00163
O2 -0.00056 -0.00082 0.00084
O3 0.00006 -0.00069 -0.00095
O4 -0.00044 0.00228 -0.00182
O5 -0.00215 0.00527 0.00114
O6 -0.00099 -0.00079 0.00096
O7 0.00010 0.00106 0.00095
O8 0.00088 0.00295 0.00247
O9 0.00035 0.00069 -0.00017
O10 -0.00007 -0.00092 -0.00095
O11 -0.00187 0.00427 0.00209
O12 0.00034 -0.00240 0.00193
O13 -0.00012 0.00237 -0.00158
O14 0.00175 -0.00423 -0.00216
O15 -0.00066 -0.00444 -0.00531
O16 0.00071 0.00157 -0.00160
O17 -0.21411 0.15320 -0.00245
O18 0.03222 0.01123 -0.00642
O19 -0.01448 -0.00025 -0.00906
O20 -0.00142 0.00242 0.00068
O21 -0.00286 0.00384 0.00249
O22 -0.00017 -0.00105 0.00173
O23 0.00172 0.00021 0.00352
O24 -0.00008 0.00106 0.00107
O25 0.01284 -0.02380 -0.00288
O26 -0.00032 -0.00054 -0.00342
O27 -0.00293 0.00032 0.00274
O28 0.00136 -0.00341 -0.00055
O29 0.04057 -0.02076 0.02893
O30 0.00209 -0.00011 0.00066
O31 0.00047 -0.00306 0.00289
O32 0.00139 -0.00003 -0.00077
P1 0.00381 0.00020 0.00094
P2 -0.00325 -0.00054 -0.00120
P3 -0.00317 -0.00612 0.00242
P4 0.00307 0.00021 0.00041
P5 0.00080 -0.00271 0.00018
P6 -0.00425 0.00530 -0.00129
P7 -0.00221 0.00046 -0.00194
P8 0.16984 -0.09042 0.01512
Ca1 0.00185 -0.00513 0.00439
Ca2 -0.00037 0.00377 -0.00321
Cu1 0.00331 -0.00062 -0.00872
Cu2 -0.00038 0.00031 0.00081
Cu3 0.00222 -0.00296 -0.00146
Cu4 -0.00218 0.00301 0.00176
Cu5 0.00001 0.00002 -0.00024
Cu6 -0.00212 0.00262 0.00101
Cu7 0.00180 -0.00293 -0.00225
Cu8 0.00057 0.00017 -0.00012
Cu9 -0.01600 -0.04469 -0.02421
Cu10 -0.00888 0.01855 0.00420

O17 moved by -0.00045 -0.00108 0.01495
O1 0.00247 -0.00364 0.00018
O2 -0.00126 -0.00078 0.00428
O3 0.00029 -0.00032 0.00086
O4 0.00008 0.00128 0.00105
O5 -0.00105 0.00489 0.00303
O6 -0.00132 -0.00063 0.00325
O7 0.00032 0.00142 0.00275
O8 -0.00203 0.00002 0.00965
O9 -0.00035 0.00073 0.00327
O10 0.00017 -0.00068 0.00077
O11 -0.00129 0.00456 0.00389
O12 0.00076 -0.00357 0.00509
O13 0.00028 0.00120 0.00150
O14 0.00247 -0.00394 -0.00027
O15 -0.00042 -0.00043 0.00521
O16 -0.00019 0.00158 0.00286
O17 -0.09886 -0.03745 -0.14495
O18 -0.03024 0.00715 -0.01084
O19 0.03051 0.01114 -0.01002
O20 -0.00122 0.00182 0.00439
O21 -0.00219 0.00412 0.00442
O22 -0.00108 -0.00096 0.00570
O23 0.00261 -0.00245 0.00704
O24 0.00018 0.00144 0.00292
O25 -0.00043 0.00658 -0.01290
O26 -0.00004 0.00005 -0.00045
O27 -0.00049 -0.00222 -0.00281
O28 0.00120 -0.00123 -0.00010
O29 0.02813 -0.01167 -0.00911
O30 0.00277 0.00056 0.00294
O31 0.00090 -0.00421 0.00598
O32 0.00087 -0.00008 0.00262
P1 0.00306 0.00111 -0.00402
P2 -0.00320 0.00014 -0.00669
P3 -0.00424 -0.00388 -0.00761
P4 0.00312 0.00087 -0.00508
P5 0.00080 -0.00296 -0.00640
P6 -0.00746 0.00833 0.00326
P7 -0.00250 0.00128 -0.00743
P8 0.06110 -0.00338 0.11662
Ca1 0.00248 -0.00298 -0.00383
Ca2 -0.00043 0.00402 -0.00828
Cu1 0.00404 -0.00243 -0.00399
Cu2 -0.00022 -0.00052 -0.00164
Cu3 0.00185 -0.00287 -0.00510
Cu4 -0.00260 0.00311 -0.00220
Cu5 -0.00034 -0.00059 -0.00225
Cu6 -0.00250 0.00271 -0.00265
Cu7 0.00141 -0.00283 -0.00608
Cu8 0.00029 -0.00065 -0.00243
Cu9 0.01621 0.02211 0.04127
Cu10 -0.00249 0.00510 0.02232

O17 moved by 0.00045 0.00108 -0.01495
O1 0.00134 -0.00423 -0.00339
O2 0.00013 -0.00085 -0.00251
O3 -0.00017 -0.00106 -0.00272
O4 -0.00080 0.00357 -0.00507
O5 -0.00276 0.00301 0.00017
O6 0.00062 -0.00076 -0.00306
O7 -0.00014 0.00067 -0.00080
O8 0.00181 0.00129 -0.00758
O9 0.00103 0.00063 -0.00350
O10 -0.00035 -0.00142 -0.00274
O11 -0.00242 0.00395 0.00033
O12 -0.00002 -0.00127 -0.00103
O13 -0.00051 0.00350 -0.00459
O14 0.00123 -0.00460 -0.00398
O15 0.00061 -0.00425 -0.00213
O16 0.00134 0.00006 -0.00464
O17 0.10656 0.03086 0.14156
O18 0.02769 -0.00712 0.01239
O19 -0.03024 -0.01302 0.00765
O20 -0.00162 0.00307 -0.00270
O21 -0.00350 0.00357 0.00061
O22 0.00072 -0.00117 -0.00212
O23 -0.00206 0.00370 -0.00029
O24 -0.00034 0.00070 -0.00073
O25 0.00073 -0.00443 0.00950
O26 -0.00060 -0.00124 -0.00636
O27 -0.00381 0.00242 0.00137
O28 0.00163 -0.00366 -0.00157
O29 -0.02881 0.01755 0.00307
O30 0.00143 -0.00079 -0.00156
O31 0.00006 -0.00195 -0.00012
O32 0.00190 0.00002 -0.00407
P1 0.00344 -0.00015 0.00662
P2 -0.00331 -0.00111 0.00412
P3 -0.00191 0.00340 0.00695
P4 0.00302 -0.00043 0.00576
P5 0.00076 -0.00228 0.00651
P6 0.00602 -0.00316 -0.00351
P7 -0.00194 -0.00034 0.00340
P8 -0.05822 0.00261 -0.11403
Ca1 -0.00180 -0.00447 0.01031
Ca2 -0.00032 0.00342 0.00182
Cu1 0.00022 -0.00281 0.00215
Cu2 0.00021 0.00051 0.00219
Cu3 0.00261 -0.00308 0.00214
Cu4 -0.00186 0.00284 0.00518
Cu5 0.00036 0.00061 0.00170
Cu6 -0.00175 0.00253 0.00457
Cu7 0.00218 -0.00302 0.00148
Cu8 0.00084 0.00097 0.00211
Cu9 -0.01820 -0.02364 -0.04103
Cu10 -0.00106 0.00082 -0.01786

O18 moved by 0.01500 -0.00001 -0.00001
O1 0.00175 -0.00401 -0.00211
O2 -0.00037 -0.00083 -0.00007
O3 0.00000 -0.00079 -0.00143
O4 -0.00047 0.00276 -0.00289
O5 -0.00191 0.00377 0.00107
O6 -0.00010 -0.00074 -0.00090
O7 0.00003 0.00094 0.00048
O8 -0.00038 0.00067 -0.00005
O9 0.00053 0.00067 -0.00106
O10 -0.00017 -0.00117 -0.00149
O11 -0.00201 0.00417 0.00161
O12 0.00026 -0.00210 0.00118
O13 -0.00023 0.00268 -0.00239
O14 0.00169 -0.00436 -0.00263
O15 0.00014 -0.00264 0.00123
O16 0.00078 0.00067 -0.00171
O17 0.09251 -0.00527 -0.02814
O18 -0.30250 0.08857 0.18731
O19 -0.00688 0.00146 -0.00527
O20 -0.00143 0.00276 0.00046
O21 -0.00303 0.00377 0.00198
O22 0.00009 -0.00116 0.00072
O23 0.00132 0.00491 -0.00135
O24 -0.00015 0.00097 0.00059
O25 0.00593 0.01093 0.00087
O26 -0.00025 -0.00088 -0.00434
O27 -0.00749 -0.01622 -0.00649
O28 0.00240 0.00336 0.00390
O29 -0.00988 0.00452 -0.01041
O30 0.00195 -0.00031 -0.00002
O31 0.00036 -0.00276 0.00208
O32 0.00156 -0.00003 -0.00164
P1 0.00320 0.00032 0.00285
P2 -0.00327 -0.00065 0.00023
P3 -0.00313 0.00058 0.00135
P4 0.00305 0.00004 0.00186
P5 0.00058 -0.00216 0.00182
P6 0.00477 -0.00615 -0.00083
P7 -0.00212 0.00024 -0.00051
P8 0.14723 -0.02481 -0.14663
Ca1 0.00642 -0.00658 0.01144
Ca2 -0.00024 0.00321 -0.00167
Cu1 0.00249 -0.00285 0.00075
Cu2 0.00014 0.00016 0.00084
Cu3 0.00234 -0.00301 -0.00047
Cu4 -0.00213 0.00294 0.00248
Cu5 0.00011 0.00017 0.00028
Cu6 -0.00202 0.00260 0.00197
Cu7 0.00190 -0.00296 -0.00124
Cu8 0.00066 0.00041 0.00049
Cu9 0.07076 -0.06134 -0.00228
Cu10 -0.00476 0.00552 -0.00184

O18 moved by -0.01500 0.00001 0.00001
O1 0.00206 -0.00385 -0.00111
O2 -0.00076 -0.00081 0.00182
O3 0.00013 -0.00059 -0.00044
O4 -0.00026 0.00209 -0.00114
O5 -0.00189 0.00414 0.00212
O6 -0.00061 -0.00065 0.00107
O7 0.00016 0.00115 0.00147
O8 0.00026 0.00071 0.00192
O9 0.00015 0.00069 0.00082
O10 -0.00001 -0.00093 -0.00049
O11 -0.00170 0.00434 0.00260
O12 0.00048 -0.00274 0.00287
O13 -0.00001 0.00204 -0.00070
O14 0.00201 -0.00419 -0.00162
O15 0.00008 -0.00206 0.00179
O16 0.00039 0.00097 -0.00009
O17 -0.08841 -0.00190 0.02478
O18 0.29648 -0.08435 -0.19640
O19 0.00724 -0.00380 0.00263
O20 -0.00141 0.00214 0.00122
O21 -0.00266 0.00392 0.00304
O22 -0.00044 -0.00097 0.00285
O23 -0.00067 -0.00364 0.00803
O24 0.00000 0.00117 0.00160
O25 -0.00549 -0.00899 -0.00442
O26 -0.00039 -0.00031 -0.00249
O27 0.00306 0.01649 0.00511
O28 0.00047 -0.00824 -0.00565
O29 0.00914 0.00175 0.00426
O30 0.00225 0.00008 0.00139
O31 0.00060 -0.00339 0.00377
O32 0.00122 -0.00003 0.00017
P1 0.00330 0.00063 -0.00024
P2 -0.00324 -0.00032 -0.00277
P3 -0.00302 -0.00103 -0.00200
P4 0.00308 0.00040 -0.00116
P5 0.00098 -0.00308 -0.00169
P6 -0.00636 0.01121 0.00070
P7 -0.00231 0.00070 -0.00350
P8 -0.14481 0.02480 0.16024
Ca1 -0.00545 -0.00092 -0.00496
Ca2 -0.00051 0.00424 -0.00476
Cu1 0.00181 -0.00239 -0.00262
Cu2 -0.00015 -0.00016 -0.00027
Cu3 0.00212 -0.00294 -0.00249
Cu4 -0.00232 0.00301 0.00052
Cu5 -0.00009 -0.00016 -0.00082
Cu6 -0.00223 0.00264 -0.00004
Cu7 0.00169 -0.00290 -0.00335
Cu8 0.00047 -0.00009 -0.00080
Cu9 -0.06571 0.05585 0.00292
Cu10 0.00128 0.00023 0.00626

O18 moved by -0.00531 0.01403 0.00001
O1 0.00195 -0.00391 -0.00148
O2 -0.00061 -0.00081 0.00112
O3 0.00008 -0.00066 -0.00081
O4 -0.00027 0.00244 -0.00193
O5 -0.00227 0.00301 0.00244
O6 -0.00053 -0.00049 -0.00042
O7 0.00010 0.00107 0.00110
O8 -0.00048 -0.00013 0.00151
O9 0.00029 0.00068 0.00013
O10 -0.00005 -0.00112 -0.00089
O11 -0.00181 0.00427 0.00224
O12 0.00041 -0.00250 0.00226
O13 -0.00009 0.00228 -0.00133
O14 0.00197 -0.00429 -0.00196
O15 0.00049 -0.00079 0.00251
O16 0.00037 0.00080 -0.00041
O17 -0.04551 -0.02056 0.01192
O18 0.18165 -0.18631 -0.10053
O19 -0.00470 0.01072 0.04133
O20 -0.00148 0.00180 -0.00038
O21 -0.00281 0.00387 0.00265
O22 -0.00025 -0.00092 0.00197
O23 0.00348 0.00244 0.00491
O24 -0.00005 0.00110 0.00123
O25 0.00700 0.01307 -0.00175
O26 -0.00033 -0.00008 -0.00312
O27 -0.00490 0.03554 0.01442
O28 0.00323 -0.00272 0.00231
O29 0.01029 0.00853 -0.04122
O30 0.00206 0.00009 0.00091
O31 0.00051 -0.00317 0.00316
O32 0.00133 -0.00008 -0.00044
P1 0.00275 0.00073 0.00128
P2 -0.00325 -0.00042 -0.00167
P3 -0.00229 0.00122 -0.00174
P4 0.00307 0.00026 -0.00004
P5 0.00113 -0.00348 0.00000
P6 -0.01063 -0.00215 -0.00511
P7 -0.00222 0.00053 -0.00243
P8 -0.06292 0.07570 0.07868
Ca1 -0.00429 0.00314 -0.00818
Ca2 -0.00030 0.00374 -0.00454
Cu1 0.00536 -0.00360 0.00254
Cu2 0.00009 -0.00038 -0.00046
Cu3 0.00222 -0.00298 -0.00172
Cu4 -0.00225 0.00298 0.00110
Cu5 -0.00001 -0.00004 -0.00041
Cu6 -0.00215 0.00263 0.00070
Cu7 0.00177 -0.00291 -0.00255
Cu8 0.00048 0.00010 -0.00030
Cu9 -0.06631 0.06791 -0.00085
Cu10 -0.00931 -0.00618 0.00424

O18 moved by 0.00531 -0.01403 -0.00001
O1 0.00186 -0.00395 -0.00174
O2 -0.00051 -0.00082 0.00063
O3 0.00004 -0.00072 -0.00107
O4 -0.00046 0.00242 -0.00211
O5 -0.00155 0.00488 0.00075
O6 -0.00017 -0.00090 0.00059
O7 0.00008 0.00102 0.00083
O8 0.00036 0.00151 0.00033
O9 0.00039 0.00068 -0.00038
O10 -0.00013 -0.00098 -0.00109
O11 -0.00190 0.00424 0.00197
O12 0.00033 -0.00233 0.00177
O13 -0.00015 0.00244 -0.00177
O14 0.00172 -0.00425 -0.00230
O15 -0.00026 -0.00392 0.00048
O16 0.00080 0.00084 -0.00140
O17 0.05094 0.01254 -0.01675
O18 -0.19192 0.19278 0.10098
O19 0.00502 -0.01272 -0.04261
O20 -0.00137 0.00308 0.00202
O21 -0.00289 0.00383 0.00237
O22 -0.00010 -0.00121 0.00158
O23 -0.00289 -0.00123 0.00190
O24 -0.00010 0.00103 0.00095
O25 -0.00649 -0.01091 -0.00172
O26 -0.00031 -0.00110 -0.00371
O27 0.00074 -0.03605 -0.01639
O28 -0.00046 -0.00212 -0.00398
O29 -0.01134 -0.00224 0.03541
O30 0.00214 -0.00032 0.00045
O31 0.00045 -0.00298 0.00268
O32 0.00145 0.00002 -0.00104
P1 0.00376 0.00022 0.00134
P2 -0.00326 -0.00055 -0.00086
P3 -0.00385 -0.00165 0.00113
P4 0.00307 0.00018 0.00076
P5 0.00044 -0.00177 0.00017
P6 0.00931 0.00738 0.00499
P7 -0.00221 0.00041 -0.00157
P8 0.06772 -0.07802 -0.07414
Ca1 0.00508 -0.01065 0.01430
Ca2 -0.00045 0.00371 -0.00189
Cu1 -0.00110 -0.00164 -0.00436
Cu2 -0.00011 0.00038 0.00103
Cu3 0.00224 -0.00298 -0.00122
Cu4 -0.00221 0.00297 0.00191
Cu5 0.00004 0.00005 -0.00012
Cu6 -0.00210 0.00261 0.00124
Cu7 0.00182 -0.00294 -0.00202
Cu8 0.00065 0.00022 0.00000
Cu9 0.07214 -0.07256 0.00142
Cu10 0.00567 0.01205 0.00024

O18 moved by -0.00045 -0.00108 0.01495
O1 0.00293 -0.00340 0.00161
O2 -0.00181 -0.00075 0.00701
O3 0.00048 -0.00002 0.00229
O4 0.00028 0.00026 0.00362
O5 -0.00153 0.00490 0.00509
O6 -0.00151 -0.00064 0.00663
O7 0.00051 0.00173 0.00418
O8 0.00110 0.00223 0.00292
O9 -0.00090 0.00077 0.00598
O10 0.00037 -0.00028 0.00226
O11 -0.00084 0.00482 0.00532
O12 0.00107 -0.00449 0.00752
O13 0.00059 0.00028 0.00395
O14 0.00284 -0.00371 0.00110
O15 -0.00041 -0.00524 0.00464
O16 -0.00053 0.00109 0.00454
O17 -0.02169 -0.00369 -0.01468
O18 0.20441 -0.02867 -0.55190
O19 -0.01456 0.02574 0.02908
O20 -0.00101 0.00244 0.00961
O21 -0.00165 0.00435 0.00596
O22 -0.00180 -0.00105 0.00907
O23 -0.00526 -0.00793 0.00106
O24 0.00038 0.00172 0.00437
O25 0.00234 0.00073 -0.03259
O26 0.00028 -0.00029 0.00239
O27 -0.00467 0.00978 -0.00948
O28 0.00947 0.00922 0.00174
O29 -0.01800 -0.02523 0.05066
O30 0.00366 0.00089 0.00450
O31 0.00125 -0.00510 0.00839
O32 0.00049 -0.00005 0.00517
P1 0.00369 0.00151 -0.00878
P2 -0.00315 0.00061 -0.01102
P3 -0.00202 -0.00137 -0.00869
P4 0.00316 0.00140 -0.00943
P5 -0.00003 -0.00224 -0.01252
P6 -0.00907 -0.00130 0.02914
P7 -0.00278 0.00194 -0.01172
P8 -0.15648 0.03021 0.40445
Ca1 0.00770 -0.01374 0.03405
Ca2 -0.00050 0.00356 -0.01014
Cu1 -0.00264 -0.00234 -0.01165
Cu2 -0.00098 -0.00103 -0.00329
Cu3 0.00154 -0.00277 -0.00803
Cu4 -0.00288 0.00317 -0.00488
Cu5 -0.00062 -0.00107 -0.00383
Cu6 -0.00280 0.00277 -0.00554
Cu7 0.00109 -0.00276 -0.00915
Cu8 0.00023 -0.00125 -0.00427
Cu9 0.01562 -0.00127 0.04034
Cu10 -0.00538 0.00556 0.02294

O18 moved by 0.00045 0.00108 -0.01495
O1 0.00088 -0.00446 -0.00482
O2 0.00068 -0.00088 -0.00523
O3 -0.00036 -0.00135 -0.00415
O4 -0.00101 0.00458 -0.00762
O5 -0.00228 0.00301 -0.00189
O6 0.00081 -0.00074 -0.00641
O7 -0.00032 0.00037 -0.00223
O8 -0.00120 -0.00083 -0.00109
O9 0.00158 0.00060 -0.00620
O10 -0.00055 -0.00182 -0.00422
O11 -0.00286 0.00370 -0.00110
O12 -0.00033 -0.00035 -0.00345
O13 -0.00083 0.00442 -0.00702
O14 0.00086 -0.00484 -0.00534
O15 0.00062 0.00047 -0.00161
O16 0.00169 0.00055 -0.00633
O17 0.02690 -0.00410 0.00927
O18 -0.18321 0.02228 0.52278
O19 0.01429 -0.02693 -0.03049
O20 -0.00183 0.00241 -0.00795
O21 -0.00404 0.00334 -0.00092
O22 0.00144 -0.00107 -0.00548
O23 0.00607 0.00932 0.00579
O24 -0.00053 0.00042 -0.00217
O25 -0.00194 0.00139 0.02919
O26 -0.00091 -0.00087 -0.00921
O27 0.00056 -0.00949 0.00846
O28 -0.00680 -0.01427 -0.00344
O29 0.01637 0.03019 -0.05465
O30 0.00054 -0.00111 -0.00311
O31 -0.00029 -0.00106 -0.00252
O32 0.00229 -0.00002 -0.00661
P1 0.00282 -0.00055 0.01135
P2 -0.00335 -0.00158 0.00844
P3 -0.00412 0.00092 0.00804
P4 0.00298 -0.00095 0.01010
P5 0.00161 -0.00301 0.01264
P6 0.00737 0.00640 -0.02979
P7 -0.00166 -0.00099 0.00767
P8 0.14004 -0.02611 -0.36866
Ca1 -0.00784 0.00749 -0.03064
Ca2 -0.00025 0.00389 0.00362
Cu1 0.00682 -0.00293 0.00967
Cu2 0.00096 0.00102 0.00384
Cu3 0.00292 -0.00318 0.00505
Cu4 -0.00157 0.00278 0.00786
Cu5 0.00064 0.00108 0.00327
Cu6 -0.00146 0.00246 0.00745
Cu7 0.00250 -0.00310 0.00454
Cu8 0.00090 0.00157 0.00394
Cu9 -0.01738 0.00144 -0.04055
Cu10 0.00178 0.00046 -0.01807

O19 moved by 0.01500 -0.00001 -0.00001
O1 0.00199 -0.00389 -0.00135
O2 -0.00066 -0.00081 0.00136
O3 0.00009 -0.00064 -0.00068
O4 -0.00026 0.00231 -0.00165
O5 -0.00073 0.00329 -0.00062
O6 -0.00016 -0.00049 0.00062
O7 0.00012 0.00109 0.00122
O8 0.00151 0.00002 0.00158
O9 0.00024 0.00068 0.00036
O10 -0.00016 -0.00103 -0.00076
O11 -0.00177 0.00429 0.00236
O12 0.00044 -0.00259 0.00249
O13 -0.00006 0.00219 -0.00111
O14 0.00192 -0.00420 -0.00190
O15 0.01645 -0.00322 0.01329
O16 0.00028 0.00023 0.00039
O17 0.06659 0.03519 0.03219
O18 -0.00854 -0.00767 -0.01436
O19 -0.23397 -0.19208 -0.07623
O20 -0.00135 0.00244 0.00131
O21 -0.00275 0.00389 0.00279
O22 -0.00031 -0.00103 0.00235
O23 0.00190 -0.00019 0.00370
O24 -0.00004 0.00112 0.00135
O25 0.00317 0.00793 -0.01961
O26 -0.00029 -0.00047 -0.00292
O27 0.00120 0.00018 0.00132
O28 0.00196 -0.00170 -0.00286
O29 -0.00461 0.00966 -0.00460
O30 0.00221 -0.00002 0.00101
O31 0.00054 -0.00324 0.00336
O32 0.00131 -0.00003 -0.00026
P1 0.00323 0.00053 0.00065
P2 -0.00325 -0.00036 -0.00205
P3 -0.00780 0.00375 -0.00003
P4 0.00308 0.00031 -0.00042
P5 0.00079 -0.00275 -0.00088
P6 -0.00902 0.00605 0.00299
P7 -0.00226 0.00059 -0.00278
P8 0.11591 0.10669 0.06752
Ca1 0.00101 -0.00442 0.00205
Ca2 -0.00040 0.00387 -0.00390
Cu1 0.00275 -0.00349 0.00191
Cu2 0.00053 0.00019 -0.00011
Cu3 0.00218 -0.00297 -0.00198
Cu4 -0.00238 0.00298 0.00087
Cu5 -0.00004 -0.00008 -0.00055
Cu6 -0.00218 0.00263 0.00045
Cu7 0.00174 -0.00291 -0.00284
Cu8 0.00053 0.00004 -0.00048
Cu9 -0.00437 -0.00748 -0.00418
Cu10 0.05367 0.04558 -0.00041

O19 moved by -0.01500 0.00001 0.00001
O1 0.00183 -0.00397 -0.00185
O2 -0.00047 -0.00082 0.00043
O3 0.00003 -0.00074 -0.00117
O4 -0.00046 0.00253 -0.00235
O5 -0.00302 0.00459 0.00379
O6 -0.00054 -0.00089 -0.00042
O7 0.00006 0.00100 0.00074
O8 -0.00163 0.00133 0.00030
O9 0.00043 0.00068 -0.00057
O10 -0.00001 -0.00107 -0.00120
O11 -0.00193 0.00422 0.00187
O12 0.00030 -0.00226 0.00159
O13 -0.00017 0.00251 -0.00195
O14 0.00179 -0.00435 -0.00233
O15 -0.01607 -0.00146 -0.00970
O16 0.00088 0.00138 -0.00213
O17 -0.06198 -0.04400 -0.03831
O18 0.00561 0.00815 0.01620
O19 0.22558 0.18832 0.07665
O20 -0.00149 0.00245 0.00040
O21 -0.00294 0.00381 0.00226
O22 -0.00005 -0.00109 0.00126
O23 -0.00128 0.00136 0.00310
O24 -0.00011 0.00102 0.00085
O25 -0.00282 -0.00567 0.01566
O26 -0.00034 -0.00071 -0.00388
O27 -0.00544 0.00003 -0.00271
O28 0.00090 -0.00313 0.00115
O29 0.00387 -0.00263 -0.00128
O30 0.00200 -0.00020 0.00038
O31 0.00042 -0.00293 0.00252
O32 0.00146 -0.00003 -0.00117
P1 0.00327 0.00043 0.00191
P2 -0.00326 -0.00060 -0.00055
P3 0.00159 -0.00402 -0.00071
P4 0.00306 0.00013 0.00107
P5 0.00078 -0.00250 0.00095
P6 0.00735 -0.00084 -0.00305
P7 -0.00217 0.00036 -0.00129
P8 -0.10921 -0.10979 -0.06456
Ca1 -0.00028 -0.00300 0.00433
Ca2 -0.00035 0.00358 -0.00259
Cu1 0.00152 -0.00183 -0.00369
Cu2 -0.00053 -0.00020 0.00065
Cu3 0.00228 -0.00298 -0.00101
Cu4 -0.00209 0.00296 0.00209
Cu5 0.00006 0.00009 -0.00001
Cu6 -0.00208 0.00261 0.00145
Cu7 0.00185 -0.00294 -0.00179
Cu8 0.00060 0.00027 0.00015
Cu9 0.00343 0.00715 0.00451
Cu10 -0.05024 -0.03632 0.00401

O19 moved by -0.00531 0.01403 0.00001
O1 0.00198 -0.00389 -0.00136
O2 -0.00066 -0.00081 0.00134
O3 0.00009 -0.00064 -0.00069
O4 -0.00025 0.00237 -0.00175
O5 -0.00144 0.00217 0.00149
O6 -0.00035 -0.00048 -0.00015
O7 0.00012 0.00109 0.00122
O8 -0.00117 0.00123 -0.00013
O9 0.00024 0.00068 0.00035
O10 -0.00007 -0.00108 -0.00078
O11 -0.00177 0.00429 0.00235
O12 0.00044 -0.00258 0.00248
O13 -0.00006 0.00220 -0.00113
O14 0.00199 -0.00425 -0.00187
O15 -0.00241 -0.00367 0.00419
O16 0.00065 0.00031 0.00015
O17 0.00345 -0.00976 -0.00232
O18 0.00349 0.01553 0.03151
O19 -0.09087 -0.38872 -0.19810
O20 -0.00137 0.00244 0.00153
O21 -0.00276 0.00388 0.00278
O22 -0.00030 -0.00107 0.00234
O23 -0.00011 -0.00066 0.00280
O24 -0.00004 0.00112 0.00135
O25 0.00589 0.00306 -0.01028
O26 -0.00026 -0.00058 -0.00298
O27 -0.00281 0.00141 -0.00357
O28 0.00208 -0.00051 -0.00125
O29 0.01817 0.08566 -0.00276
O30 0.00222 -0.00004 0.00098
O31 0.00054 -0.00323 0.00335
O32 0.00132 -0.00003 -0.00027
P1 0.00286 0.00075 0.00089
P2 -0.00325 -0.00036 -0.00203
P3 -0.00280 0.00514 -0.00173
P4 0.00307 0.00031 -0.00040
P5 0.00072 -0.00256 -0.00090
P6 -0.00165 0.00149 0.00364
P7 -0.00226 0.00058 -0.00276
P8 0.07311 0.31638 0.17012
Ca1 -0.00054 -0.00152 -0.00003
Ca2 -0.00038 0.00371 -0.00375
Cu1 0.00485 -0.00844 0.00428
Cu2 0.00028 -0.00009 -0.00098
Cu3 0.00219 -0.00297 -0.00196
Cu4 -0.00230 0.00297 0.00087
Cu5 -0.00003 -0.00008 -0.00055
Cu6 -0.00218 0.00263 0.00047
Cu7 0.00174 -0.00291 -0.00282
Cu8 0.00054 0.00005 -0.00047
Cu9 0.00426 -0.01079 0.00369
Cu10 -0.01423 -0.00973 0.00358

O19 moved by 0.00531 -0.01403 -0.00001
O1 0.00183 -0.00397 -0.00184
O2 -0.00047 -0.00082 0.00044
O3 0.00003 -0.00074 -0.00117
O4 -0.00047 0.00247 -0.00225
O5 -0.00235 0.00576 0.00167
O6 -0.00036 -0.00090 0.00037
O7 0.00007 0.00101 0.00074
O8 0.00108 0.00020 0.00202
O9 0.00043 0.00068 -0.00057
O10 -0.00010 -0.00102 -0.00118
O11 -0.00194 0.00422 0.00187
O12 0.00030 -0.00227 0.00159
O13 -0.00017 0.00251 -0.00195
O14 0.00172 -0.00429 -0.00237
O15 0.00255 -0.00114 -0.00118
O16 0.00052 0.00133 -0.00192
O17 0.00255 0.00256 -0.00255
O18 -0.00650 -0.01538 -0.03068
O19 0.10322 0.40596 0.21022
O20 -0.00148 0.00245 0.00017
O21 -0.00294 0.00381 0.00226
O22 -0.00006 -0.00106 0.00126
O23 0.00074 0.00185 0.00402
O24 -0.00011 0.00102 0.00086
O25 -0.00549 -0.00100 0.00671
O26 -0.00037 -0.00060 -0.00382
O27 -0.00141 -0.00118 0.00215
O28 0.00073 -0.00436 -0.00043
O29 -0.01971 -0.08120 -0.00310
O30 0.00199 -0.00018 0.00041
O31 0.00042 -0.00293 0.00253
O32 0.00145 -0.00003 -0.00117
P1 0.00366 0.00020 0.00167
P2 -0.00326 -0.00060 -0.00056
P3 -0.00339 -0.00562 0.00108
P4 0.00307 0.00013 0.00106
P5 0.00085 -0.00269 0.00099
P6 0.00009 0.00375 -0.00375
P7 -0.00218 0.00036 -0.00130
P8 -0.07974 -0.33514 -0.18004
Ca1 0.00130 -0.00593 0.00647
Ca2 -0.00037 0.00374 -0.00273
Cu1 -0.00060 0.00317 -0.00630
Cu2 -0.00030 0.00010 0.00153
Cu3 0.00227 -0.00298 -0.00102
Cu4 -0.00216 0.00298 0.00211
Cu5 0.00005 0.00009 -0.00001
Cu6 -0.00208 0.00261 0.00144
Cu7 0.00185 -0.00294 -0.00180
Cu8 0.00059 0.00026 0.00015
Cu9 -0.00547 0.01035 -0.00329
Cu10 0.01010 0.01534 0.00118

O19 moved by -0.00045 -0.00108 0.01495
O1 0.00245 -0.00365 0.00011
O2 -0.00123 -0.00078 0.00414
O3 0.00028 -0.00033 0.00079
O4 0.00007 0.00143 0.00075
O5 -0.00616 0.00105 0.01056
O6 -0.00101 -0.00029 0.00199
O7 0.00031 0.00140 0.00269
O8 0.00062 -0.00018 0.00014
O9 -0.00032 0.00073 0.00314
O10 0.00033 -0.00081 0.00072
O11 -0.00131 0.00455 0.00382
O12 0.00074 -0.00350 0.00496
O13 0.00026 0.00125 0.00138
O14 0.00256 -0.00413 -0.00031
O15 0.00396 0.00321 0.00313
O16 -0.00064 0.00125 0.00116
O17 0.01549 0.00907 -0.01172
O18 -0.00510 0.04190 0.03142
O19 -0.05438 -0.20183 -0.23854
O20 -0.00124 0.00187 0.00449
O21 -0.00222 0.00411 0.00434
O22 -0.00104 -0.00098 0.00559
O23 0.00077 0.00039 0.00503
O24 0.00017 0.00142 0.00284
O25 -0.00650 -0.00223 -0.00213
O26 -0.00004 0.00001 -0.00049
O27 -0.00131 0.00230 0.00162
O28 0.00338 -0.00154 0.00197
O29 -0.00277 -0.00916 -0.02645
O30 0.00280 0.00052 0.00281
O31 0.00089 -0.00416 0.00585
O32 0.00090 -0.00007 0.00246
P1 0.00246 0.00156 -0.00350
P2 -0.00320 0.00011 -0.00649
P3 0.00316 0.00066 -0.00299
P4 0.00311 0.00085 -0.00486
P5 0.00068 -0.00287 -0.00620
P6 -0.00694 0.00001 -0.00120
P7 -0.00249 0.00125 -0.00721
P8 0.06430 0.16682 0.20217
Ca1 -0.00064 -0.00229 -0.00434
Ca2 -0.00043 0.00372 -0.00785
Cu1 0.00274 -0.00201 0.00132
Cu2 -0.00098 -0.00191 -0.00310
Cu3 0.00189 -0.00287 -0.00496
Cu4 -0.00247 0.00305 -0.00209
Cu5 -0.00032 -0.00057 -0.00217
Cu6 -0.00249 0.00270 -0.00251
Cu7 0.00142 -0.00283 -0.00594
Cu8 0.00033 -0.00061 -0.00234
Cu9 0.00629 -0.00281 0.00396
Cu10 -0.01715 -0.00477 0.03200

O19 moved by 0.00045 0.00108 -0.01495
O1 0.00136 -0.00421 -0.00332
O2 0.00010 -0.00085 -0.00236
O3 -0.00016 -0.00104 -0.00265
O4 -0.00079 0.00342 -0.00477
O5 0.00222 0.00679 -0.00711
O6 0.00030 -0.00109 -0.00181
O7 -0.00012 0.00069 -0.00074
O8 -0.00071 0.00156 0.00172
O9 0.00100 0.00063 -0.00337
O10 -0.00051 -0.00129 -0.00269
O11 -0.00240 0.00396 0.00040
O12 0.00000 -0.00134 -0.00090
O13 -0.00050 0.00346 -0.00446
O14 0.00114 -0.00441 -0.00393
O15 -0.00370 -0.00784 -0.00013
O16 0.00179 0.00040 -0.00296
O17 -0.01002 -0.01679 0.00690
O18 0.00264 -0.04315 -0.03112
O19 0.05769 0.20831 0.23712
O20 -0.00161 0.00302 -0.00281
O21 -0.00348 0.00358 0.00069
O22 0.00068 -0.00115 -0.00200
O23 -0.00015 0.00081 0.00179
O24 -0.00032 0.00072 -0.00065
O25 0.00706 0.00449 -0.00156
O26 -0.00060 -0.00119 -0.00632
O27 -0.00291 -0.00211 -0.00304
O28 -0.00059 -0.00334 -0.00367
O29 0.00198 0.01585 0.02063
O30 0.00141 -0.00075 -0.00143
O31 0.00007 -0.00200 0.00001
O32 0.00188 0.00001 -0.00392
P1 0.00405 -0.00060 0.00609
P2 -0.00331 -0.00107 0.00392
P3 -0.00926 -0.00119 0.00240
P4 0.00302 -0.00040 0.00554
P5 0.00088 -0.00238 0.00631
P6 0.00544 0.00527 0.00108
P7 -0.00194 -0.00031 0.00317
P8 -0.06296 -0.17537 -0.19838
Ca1 0.00141 -0.00517 0.01082
Ca2 -0.00032 0.00373 0.00138
Cu1 0.00153 -0.00322 -0.00316
Cu2 0.00095 0.00189 0.00365
Cu3 0.00257 -0.00308 0.00199
Cu4 -0.00198 0.00290 0.00508
Cu5 0.00034 0.00058 0.00162
Cu6 -0.00177 0.00254 0.00443
Cu7 0.00217 -0.00302 0.00133
Cu8 0.00081 0.00093 0.00202
Cu9 -0.00754 0.00246 -0.00374
Cu10 0.01310 0.01036 -0.02712

O20 moved by 0.01500 -0.00001 -0.00001
O1 0.00188 -0.00384 -0.00140
O2 -0.00062 -0.00074 0.00109
O3 0.00013 -0.00056 -0.00071
O4 -0.00033 0.00233 -0.00176
O5 -0.00186 0.00398 0.00175
O6 -0.00041 -0.00069 0.00037
O7 0.00012 0.00109 0.00113
O8 -0.00004 0.00073 0.00108
O9 0.00027 0.00067 0.00019
O10 -0.00007 -0.00102 -0.00084
O11 -0.00181 0.00428 0.00226
O12 0.00040 -0.00252 0.00229
O13 -0.00022 0.00251 -0.00173
O14 0.00190 -0.00425 -0.00197
O15 0.00013 -0.00245 0.00174
O16 0.00052 0.00082 -0.00062
O17 0.00291 -0.00382 -0.00231
O18 -0.00141 -0.00003 0.00111
O19 0.00014 -0.00098 -0.00091
O20 -0.15086 0.11560 -0.10223
O21 -0.00411 0.00342 0.00222
O22 -0.00861 0.00882 -0.02267
O23 0.00230 0.00262 0.00417
O24 0.00044 0.00198 0.00316
O25 0.00015 0.00151 -0.00239
O26 -0.01850 -0.00762 -0.00224
O27 -0.00262 0.00133 -0.00030
O28 -0.00094 0.00081 -0.00642
O29 -0.00047 0.00292 -0.00264
O30 0.03780 -0.02866 0.02870
O31 0.00008 -0.00445 0.00419
O32 0.00237 0.00228 0.00760
P1 0.00326 0.00052 0.00085
P2 -0.00324 -0.00044 -0.00176
P3 -0.00306 -0.00019 -0.00078
P4 0.00318 -0.00022 -0.00009
P5 0.13132 -0.11454 0.09015
P6 0.00112 0.00040 0.00036
P7 0.00181 0.00157 -0.00799
P8 0.00223 -0.00037 0.00139
Ca1 0.00635 -0.00514 0.00092
Ca2 0.01089 0.02785 0.00133
Cu1 0.00210 -0.00261 -0.00126
Cu2 -0.00004 -0.00005 0.00011
Cu3 0.00220 -0.00296 -0.00177
Cu4 -0.00226 0.00298 0.00119
Cu5 -0.00005 -0.00005 -0.00045
Cu6 -0.00220 0.00275 0.00041
Cu7 0.00108 -0.00372 -0.00025
Cu8 -0.01063 -0.00465 0.00370
Cu9 -0.00094 -0.00015 -0.00011
Cu10 -0.00179 0.00291 0.00211

O20 moved by -0.01500 0.00001 0.00001
O1 0.00194 -0.00402 -0.00180
O2 -0.00052 -0.00090 0.00069
O3 -0.00001 -0.00081 -0.00115
O4 -0.00039 0.00251 -0.00225
O5 -0.00195 0.00392 0.00146
O6 -0.00030 -0.00069 -0.00017
O7 0.00006 0.00101 0.00083
O8 -0.00008 0.00066 0.00078
O9 0.00041 0.00069 -0.00041
O10 -0.00011 -0.00108 -0.00113
O11 -0.00190 0.00423 0.00196
O12 0.00034 -0.00232 0.00177
O13 -0.00002 0.00219 -0.00135
O14 0.00181 -0.00430 -0.00226
O15 0.00009 -0.00228 0.00128
O16 0.00064 0.00081 -0.00116
O17 0.00279 -0.00387 -0.00271
O18 -0.00139 0.00010 0.00031
O19 0.00000 -0.00115 -0.00129
O20 0.14686 -0.11278 0.10654
O21 -0.00160 0.00426 0.00278
O22 0.00815 -0.01115 0.02665
O23 -0.00166 -0.00137 0.00272
O24 -0.00063 0.00013 -0.00097
O25 0.00022 0.00061 -0.00118
O26 0.01811 0.00590 -0.00442
O27 -0.00156 -0.00112 -0.00108
O28 0.00377 -0.00566 0.00475
O29 -0.00050 0.00322 -0.00322
O30 -0.03438 0.02939 -0.02833
O31 0.00089 -0.00170 0.00168
O32 0.00044 -0.00238 -0.00911
P1 0.00325 0.00043 0.00172
P2 -0.00327 -0.00053 -0.00083
P3 -0.00307 -0.00025 0.00010
P4 0.00296 0.00067 0.00075
P5 -0.12825 0.11192 -0.09213
P6 -0.00269 0.00479 -0.00047
P7 -0.00622 -0.00065 0.00397
P8 0.00220 -0.00058 0.00265
Ca1 -0.00552 -0.00242 0.00536
Ca2 -0.01148 -0.02104 -0.00776
Cu1 0.00216 -0.00263 -0.00066
Cu2 0.00002 0.00004 0.00043
Cu3 0.00225 -0.00298 -0.00121
Cu4 -0.00220 0.00296 0.00178
Cu5 0.00007 0.00006 -0.00010
Cu6 -0.00205 0.00249 0.00151
Cu7 0.00248 -0.00212 -0.00445
Cu8 0.01183 0.00498 -0.00381
Cu9 -0.00019 -0.00016 0.00042
Cu10 -0.00180 0.00294 0.00249

O20 moved by -0.00531 0.01403 0.00001
O1 0.00166 -0.00398 -0.00229
O2 -0.00030 -0.00078 -0.00046
O3 -0.00003 -0.00078 -0.00153
O4 -0.00052 0.00287 -0.00320
O5 -0.00214 0.00385 0.00091
O6 -0.00009 -0.00071 -0.00122
O7 0.00001 0.00091 0.00029
O8 -0.00014 0.00056 0.00024
O9 0.00060 0.00066 -0.00141
O10 -0.00018 -0.00119 -0.00167
O11 -0.00207 0.00414 0.00142
O12 0.00021 -0.00198 0.00084
O13 -0.00038 0.00305 -0.00278
O14 0.00163 -0.00439 -0.00281
O15 -0.00007 -0.00190 0.00026
O16 0.00085 0.00081 -0.00222
O17 0.00256 -0.00393 -0.00318
O18 -0.00111 -0.00047 0.00054
O19 0.00004 -0.00110 -0.00171
O20 0.16536 -0.53144 0.27517
O21 -0.00296 0.00476 0.00375
O22 0.00234 -0.00324 -0.01598
O23 -0.00066 0.00185 0.00401
O24 0.00038 0.00290 0.00138
O25 0.00040 0.00214 -0.00485
O26 -0.01113 0.09680 -0.01387
O27 -0.00305 0.00075 -0.00087
O28 0.00521 0.00388 -0.01198
O29 -0.00070 0.00335 -0.00390
O30 -0.02704 0.01191 -0.01648
O31 -0.00025 -0.00413 0.00279
O32 0.00649 0.00093 0.00760
P1 0.00323 0.00023 0.00339
P2 -0.00327 -0.00073 0.00080
P3 -0.00308 -0.00054 0.00178
P4 0.00305 -0.00038 0.00238
P5 -0.15434 0.37030 -0.22658
P6 0.00188 -0.00374 0.00344
P7 -0.00014 -0.00116 -0.00643
P8 0.00263 -0.00090 0.00361
Ca1 -0.00246 0.01080 0.01343
Ca2 0.01305 0.03211 -0.01310
Cu1 0.00226 -0.00264 0.00041
Cu2 0.00012 0.00023 0.00104
Cu3 0.00238 -0.00302 -0.00007
Cu4 -0.00208 0.00293 0.00290
Cu5 0.00013 0.00025 0.00049
Cu6 -0.00202 0.00262 0.00220
Cu7 0.00250 -0.00459 0.00264
Cu8 0.00376 0.00902 -0.00453
Cu9 -0.00097 0.00020 0.00138
Cu10 -0.00160 0.00290 0.00398

O20 moved by 0.00531 -0.01403 -0.00001
O1 0.00215 -0.00388 -0.00092
O2 -0.00084 -0.00085 0.00222
O3 0.00015 -0.00060 -0.00034
O4 -0.00021 0.00198 -0.00082
O5 -0.00168 0.00405 0.00229
O6 -0.00062 -0.00067 0.00140
O7 0.00018 0.00118 0.00166
O8 0.00003 0.00082 0.00161
O9 0.00008 0.00070 0.00117
O10 0.00000 -0.00091 -0.00029
O11 -0.00164 0.00437 0.00280
O12 0.00052 -0.00286 0.00321
O13 0.00015 0.00165 -0.00030
O14 0.00207 -0.00415 -0.00143
O15 0.00029 -0.00283 0.00275
O16 0.00031 0.00082 0.00043
O17 0.00314 -0.00376 -0.00184
O18 -0.00169 0.00055 0.00085
O19 0.00010 -0.00103 -0.00050
O20 -0.15395 0.50883 -0.24796
O21 -0.00276 0.00290 0.00120
O22 -0.00268 0.00074 0.01993
O23 0.00127 -0.00073 0.00282
O24 -0.00057 -0.00079 0.00080
O25 -0.00003 -0.00004 0.00128
O26 0.01039 -0.09504 0.00680
O27 -0.00115 -0.00059 -0.00051
O28 -0.00248 -0.00868 0.01046
O29 -0.00027 0.00280 -0.00197
O30 0.03077 -0.01227 0.01742
O31 0.00121 -0.00200 0.00305
O32 -0.00369 -0.00093 -0.00910
P1 0.00327 0.00072 -0.00080
P2 -0.00324 -0.00023 -0.00337
P3 -0.00306 0.00010 -0.00244
P4 0.00308 0.00084 -0.00170
P5 0.14359 -0.34808 0.20125
P6 -0.00347 0.00908 -0.00361
P7 -0.00423 0.00211 0.00247
P8 0.00179 -0.00004 0.00047
Ca1 0.00331 -0.01834 -0.00669
Ca2 -0.01518 -0.02699 0.00658
Cu1 0.00199 -0.00261 -0.00232
Cu2 -0.00014 -0.00024 -0.00049
Cu3 0.00208 -0.00293 -0.00290
Cu4 -0.00238 0.00301 0.00009
Cu5 -0.00011 -0.00023 -0.00104
Cu6 -0.00224 0.00262 -0.00027
Cu7 0.00108 -0.00126 -0.00732
Cu8 -0.00262 -0.00881 0.00430
Cu9 -0.00015 -0.00052 -0.00107
Cu10 -0.00199 0.00295 0.00064

O20 moved by -0.00045 -0.00108 0.01495
O1 0.00312 -0.00350 0.00192
O2 -0.00195 -0.00087 0.00772
O3 0.00049 -0.00012 0.00239
O4 0.00043 0.00012 0.00411
O5 -0.00078 0.00454 0.00517
O6 -0.00173 -0.00060 0.00686
O7 0.00054 0.00178 0.00452
O8 0.00041 0.00144 0.00449
O9 -0.00101 0.00079 0.00660
O10 0.00037 -0.00031 0.00256
O11 -0.00073 0.00486 0.00565
O12 0.00116 -0.00471 0.00812
O13 0.00097 -0.00021 0.00500
O14 0.00298 -0.00366 0.00144
O15 0.00089 -0.00466 0.00757
O16 -0.00080 0.00089 0.00587
O17 0.00388 -0.00328 0.00115
O18 -0.00179 -0.00137 0.00940
O19 0.00053 -0.00016 0.00267
O20 -0.10580 0.26559 -0.34860
O21 -0.00190 0.00382 0.00324
O22 0.00034 -0.04142 0.05870
O23 0.00216 0.00281 0.00237
O24 -0.00211 -0.00029 0.00366
O25 -0.00094 0.00030 0.00547
O26 0.00006 -0.00215 -0.03558
O27 -0.00271 0.00371 0.00239
O28 -0.00442 -0.01732 0.00996
O29 0.00023 0.00062 0.00344
O30 0.01575 -0.02159 -0.01233
O31 0.00175 -0.00300 0.00675
O32 0.00565 0.00487 0.00129
P1 0.00336 0.00174 -0.00950
P2 -0.00316 0.00079 -0.01204
P3 -0.00296 0.00106 -0.01114
P4 0.00311 0.00249 -0.01045
P5 0.09101 -0.20381 0.25975
P6 -0.00102 0.00523 -0.00666
P7 -0.00193 0.00238 -0.00579
P8 0.00262 0.00094 -0.00970
Ca1 -0.00171 0.00318 0.03821
Ca2 -0.00181 0.00548 0.03130
Cu1 0.00135 -0.00245 -0.00818
Cu2 -0.00071 -0.00120 -0.00366
Cu3 0.00146 -0.00276 -0.00872
Cu4 -0.00299 0.00318 -0.00573
Cu5 -0.00064 -0.00120 -0.00421
Cu6 -0.00284 0.00259 -0.00581
Cu7 -0.00094 -0.00245 -0.01633
Cu8 0.00695 -0.00393 0.00347
Cu9 -0.00162 -0.00127 -0.00376
Cu10 -0.00260 0.00307 -0.00502

O20 moved by 0.00045 0.00108 -0.01495
O1 0.00070 -0.00435 -0.00512
O2 0.00081 -0.00076 -0.00592
O3 -0.00037 -0.00125 -0.00423
O4 -0.00115 0.00472 -0.00810
O5 -0.00303 0.00336 -0.00195
O6 0.00101 -0.00078 -0.00664
O7 -0.00035 0.00032 -0.00255
O8 -0.00053 -0.00005 -0.00262
O9 0.00167 0.00057 -0.00680
O10 -0.00055 -0.00179 -0.00451
O11 -0.00297 0.00365 -0.00142
O12 -0.00042 -0.00014 -0.00404
O13 -0.00122 0.00491 -0.00810
O14 0.00073 -0.00488 -0.00566
O15 -0.00067 -0.00008 -0.00453
O16 0.00195 0.00075 -0.00763
O17 0.00182 -0.00441 -0.00616
O18 -0.00100 0.00139 -0.00791
O19 -0.00039 -0.00196 -0.00486
O20 0.11040 -0.27954 0.35644
O21 -0.00378 0.00389 0.00188
O22 -0.00037 0.04083 -0.05743
O23 -0.00152 -0.00159 0.00434
O24 0.00201 0.00248 -0.00141
O25 0.00132 0.00181 -0.00906
O26 -0.00060 0.00031 0.02898
O27 -0.00157 -0.00343 -0.00378
O28 0.00703 0.01216 -0.01144
O29 -0.00120 0.00552 -0.00927
O30 -0.01167 0.02148 0.01416
O31 -0.00080 -0.00322 -0.00082
O32 -0.00299 -0.00503 -0.00268
P1 0.00314 -0.00077 0.01204
P2 -0.00335 -0.00175 0.00942
P3 -0.00317 -0.00150 0.01043
P4 0.00303 -0.00206 0.01108
P5 -0.09689 0.21518 -0.26744
P6 -0.00051 -0.00001 0.00669
P7 -0.00252 -0.00142 0.00152
P8 0.00183 -0.00189 0.01369
Ca1 0.00232 -0.00944 -0.02862
Ca2 0.00123 0.00233 -0.03764
Cu1 0.00290 -0.00279 0.00624
Cu2 0.00068 0.00119 0.00420
Cu3 0.00299 -0.00318 0.00572
Cu4 -0.00147 0.00276 0.00868
Cu5 0.00066 0.00121 0.00365
Cu6 -0.00142 0.00265 0.00769
Cu7 0.00458 -0.00340 0.01180
Cu8 -0.00587 0.00426 -0.00404
Cu9 0.00047 0.00096 0.00408
Cu10 -0.00099 0.00278 0.00962

O22 moved by 0.01500 -0.00001 -0.00001
O1 0.00137 -0.00356 -0.00271
O2 -0.00017 -0.00094 -0.00066
O3 0.00016 -0.00068 -0.00171
O4 -0.00056 0.00298 -0.00350
O5 -0.00218 0.00381 0.00074
O6 -0.00002 -0.00071 -0.00155
O7 -0.00004 0.00087 0.00010
O8 -0.00017 0.00051 0.00006
O9 0.00064 0.00057 -0.00169
O10 -0.00020 -0.00123 -0.00185
O11 -0.00214 0.00412 0.00124
O12 0.00017 -0.00187 0.00057
O13 -0.00305 0.00337 -0.00363
O14 0.00158 -0.00442 -0.00298
O15 -0.00008 -0.00181 0.00003
O16 0.00091 0.00080 -0.00254
O17 0.00253 -0.00398 -0.00344
O18 -0.00113 0.00005 -0.00091
O19 -0.00006 -0.00124 -0.00199
O20 -0.00968 0.00198 0.00079
O21 -0.00416 -0.01020 0.00088
O22 -0.28590 0.05920 0.17001
O23 0.00020 0.00012 0.00184
O24 0.00289 0.00834 -0.00518
O25 0.00064 0.00092 -0.00362
O26 -0.00352 -0.00089 -0.01248
O27 -0.00232 -0.00030 -0.00190
O28 0.00138 -0.00221 -0.00197
O29 -0.00069 0.00363 -0.00441
O30 0.08627 0.00421 -0.01992
O31 0.00256 0.00215 0.01071
O32 0.00714 0.00925 0.00226
P1 0.00323 0.00017 0.00392
P2 -0.00320 -0.00085 0.00130
P3 -0.00309 -0.00053 0.00230
P4 0.00245 -0.00088 0.00329
P5 0.14432 -0.01861 -0.14073
P6 -0.00104 0.00319 0.00293
P7 -0.00252 -0.00767 -0.00460
P8 0.00236 -0.00087 0.00466
Ca1 0.00026 -0.00429 0.00568
Ca2 -0.00261 0.00544 -0.00949
Cu1 0.00231 -0.00266 0.00080
Cu2 0.00016 0.00029 0.00123
Cu3 0.00241 -0.00303 0.00028
Cu4 -0.00205 0.00292 0.00324
Cu5 0.00022 0.00037 0.00082
Cu6 -0.00213 0.00336 0.00166
Cu7 0.02276 -0.00897 0.01516
Cu8 0.04577 -0.04336 -0.00849
Cu9 -0.00040 0.00026 0.00126
Cu10 -0.00161 0.00288 0.00414

O22 moved by -0.01500 0.00001 0.00001
O1 0.00244 -0.00431 -0.00050
O2 -0.00096 -0.00070 0.00244
O3 -0.00004 -0.00070 -0.00015
O4 -0.00017 0.00186 -0.00052
O5 -0.00163 0.00410 0.00247
O6 -0.00069 -0.00067 0.00174
O7 0.00022 0.00123 0.00185
O8 0.00005 0.00087 0.00180
O9 0.00004 0.00079 0.00146
O10 0.00002 -0.00087 -0.00012
O11 -0.00157 0.00439 0.00299
O12 0.00057 -0.00297 0.00349
O13 0.00278 0.00135 0.00049
O14 0.00213 -0.00413 -0.00126
O15 0.00030 -0.00292 0.00298
O16 0.00025 0.00084 0.00075
O17 0.00317 -0.00371 -0.00158
O18 -0.00166 0.00001 0.00233
O19 0.00020 -0.00088 -0.00022
O20 0.00704 0.00290 0.00072
O21 -0.00166 0.01798 0.00412
O22 0.28456 -0.05745 -0.17765
O23 0.00043 0.00108 0.00498
O24 -0.00312 -0.00613 0.00720
O25 -0.00027 0.00119 0.00004
O26 0.00320 -0.00030 0.00553
O27 -0.00189 0.00051 0.00051
O28 0.00144 -0.00265 0.00029
O29 -0.00028 0.00252 -0.00145
O30 -0.08347 -0.00443 0.02289
O31 -0.00156 -0.00829 -0.00494
O32 -0.00428 -0.00948 -0.00377
P1 0.00328 0.00079 -0.00133
P2 -0.00331 -0.00012 -0.00387
P3 -0.00304 0.00009 -0.00296
P4 0.00368 0.00134 -0.00262
P5 -0.14547 0.01368 0.15088
P6 -0.00054 0.00205 -0.00302
P7 -0.00193 0.00857 0.00067
P8 0.00208 -0.00007 -0.00061
Ca1 0.00050 -0.00317 0.00079
Ca2 0.00185 0.00193 0.00290
Cu1 0.00194 -0.00258 -0.00271
Cu2 -0.00018 -0.00030 -0.00068
Cu3 0.00204 -0.00292 -0.00326
Cu4 -0.00241 0.00302 -0.00026
Cu5 -0.00020 -0.00036 -0.00137
Cu6 -0.00212 0.00187 0.00026
Cu7 -0.01842 0.00288 -0.01952
Cu8 -0.04070 0.03984 0.00825
Cu9 -0.00074 -0.00057 -0.00094
Cu10 -0.00198 0.00298 0.00048

O22 moved by -0.00531 0.01403 0.00001
O1 0.00220 -0.00391 -0.00110
O2 -0.00077 -0.00061 0.00158
O3 0.00019 -0.00040 -0.00025
O4 -0.00028 0.00217 -0.00135
O5 -0.00179 0.00402 0.00199
O6 -0.00050 -0.00068 0.00083
O7 0.00017 0.00114 0.00136
O8 -0.00001 0.00077 0.00132
O9 0.00011 0.00066 0.00058
O10 -0.00004 -0.00097 -0.00060
O11 -0.00173 0.00433 0.00251
O12 0.00045 -0.00268 0.00271
O13 0.00126 -0.00004 -0.00064
O14 0.00197 -0.00420 -0.00174
O15 0.00019 -0.00261 0.00216
O16 0.00043 0.00083 -0.00016
O17 0.00301 -0.00379 -0.00209
O18 -0.00158 0.00013 0.00129
O19 0.00014 -0.00099 -0.00071
O20 0.01080 0.00416 -0.03718
O21 -0.00649 0.03203 0.00964
O22 0.15175 -0.16207 -0.03320
O23 -0.00001 0.00048 0.00451
O24 0.00518 0.00294 0.00065
O25 -0.00010 0.00126 -0.00113
O26 -0.01103 0.00225 0.03267
O27 -0.00218 0.00011 0.00030
O28 0.00184 -0.00126 -0.00107
O29 -0.00039 0.00284 -0.00229
O30 -0.03958 -0.02005 0.00848
O31 0.00201 -0.00403 0.00657
O32 0.00873 0.01222 -0.00070
P1 0.00326 0.00061 0.00012
P2 -0.00327 -0.00036 -0.00248
P3 -0.00306 -0.00009 -0.00150
P4 0.00349 -0.00063 -0.00068
P5 -0.05578 0.06993 0.04593
P6 0.00004 0.00183 -0.00175
P7 -0.00556 -0.00112 -0.00767
P8 0.00208 -0.00027 0.00091
Ca1 0.00019 -0.00041 0.00327
Ca2 -0.00276 -0.00395 -0.00192
Cu1 0.00205 -0.00260 -0.00174
Cu2 -0.00009 -0.00013 -0.00015
Cu3 0.00215 -0.00294 -0.00226
Cu4 -0.00231 0.00300 0.00071
Cu5 -0.00014 -0.00016 -0.00074
Cu6 -0.00210 0.00307 -0.00034
Cu7 -0.01290 0.01305 -0.02717
Cu8 -0.04677 0.05463 0.00140
Cu9 -0.00070 -0.00046 -0.00040
Cu10 -0.00186 0.00295 0.00149

O22 moved by 0.00531 -0.01403 -0.00001
O1 0.00160 -0.00394 -0.00213
O2 -0.00036 -0.00101 0.00016
O3 -0.00007 -0.00098 -0.00162
O4 -0.00045 0.00268 -0.00269
O5 -0.00203 0.00388 0.00120
O6 -0.00020 -0.00070 -0.00066
O7 0.00001 0.00096 0.00058
O8 -0.00011 0.00061 0.00053
O9 0.00057 0.00070 -0.00083
O10 -0.00014 -0.00113 -0.00138
O11 -0.00199 0.00418 0.00169
O12 0.00028 -0.00216 0.00132
O13 -0.00153 0.00478 -0.00258
O14 0.00172 -0.00434 -0.00252
O15 0.00002 -0.00211 0.00083
O16 0.00074 0.00081 -0.00166
O17 0.00268 -0.00390 -0.00295
O18 -0.00121 -0.00008 0.00011
O19 -0.00001 -0.00113 -0.00151
O20 -0.01372 0.00075 0.03918
O21 0.00064 -0.02454 -0.00495
O22 -0.15928 0.16646 0.03777
O23 0.00063 0.00071 0.00228
O24 -0.00540 -0.00081 0.00156
O25 0.00048 0.00086 -0.00249
O26 0.01050 -0.00336 -0.03874
O27 -0.00204 0.00010 -0.00170
O28 0.00098 -0.00360 -0.00065
O29 -0.00059 0.00332 -0.00360
O30 0.04378 0.01959 -0.00706
O31 -0.00111 -0.00204 -0.00071
O32 -0.00586 -0.01218 -0.00073
P1 0.00324 0.00034 0.00251
P2 -0.00324 -0.00061 -0.00005
P3 -0.00308 -0.00036 0.00089
P4 0.00265 0.00103 0.00140
P5 0.05853 -0.07642 -0.04695
P6 -0.00161 0.00342 0.00172
P7 0.00129 0.00211 0.00365
P8 0.00236 -0.00069 0.00318
Ca1 0.00056 -0.00703 0.00326
Ca2 0.00198 0.01144 -0.00462
Cu1 0.00221 -0.00264 -0.00014
Cu2 0.00007 0.00013 0.00072
Cu3 0.00231 -0.00301 -0.00068
Cu4 -0.00214 0.00295 0.00231
Cu5 0.00016 0.00017 0.00021
Cu6 -0.00215 0.00218 0.00227
Cu7 0.01678 -0.01954 0.02206
Cu8 0.05366 -0.05894 -0.00169
Cu9 -0.00043 0.00016 0.00074
Cu10 -0.00172 0.00290 0.00316

O22 moved by -0.00045 -0.00108 0.01495
O1 0.00350 -0.00403 0.00193
O2 -0.00202 -0.00142 0.00836
O3 0.00059 -0.00062 0.00144
O4 0.00049 -0.00004 0.00454
O5 -0.00070 0.00458 0.00541
O6 -0.00182 -0.00060 0.00731
O7 0.00050 0.00176 0.00473
O8 0.00044 0.00148 0.00474
O9 -0.00102 0.00078 0.00685
O10 0.00040 -0.00026 0.00280
O11 -0.00070 0.00487 0.00582
O12 0.00123 -0.00482 0.00848
O13 0.00145 -0.00417 0.00450
O14 0.00305 -0.00363 0.00168
O15 0.00095 -0.00481 0.00799
O16 -0.00089 0.00090 0.00634
O17 0.00421 -0.00326 0.00151
O18 -0.00245 -0.00018 0.00800
O19 0.00062 -0.00027 0.00280
O20 -0.02677 -0.02685 0.06015
O21 -0.00505 0.00250 -0.00912
O22 0.18949 0.03357 -0.57608
O23 0.00082 0.00181 0.00812
O24 -0.01814 -0.01512 -0.00053
O25 -0.00164 0.00108 0.00645
O26 -0.02213 0.01597 0.01772
O27 -0.00120 0.00166 0.00424
O28 0.00077 -0.00605 0.00625
O29 0.00040 0.00065 0.00358
O30 -0.02005 -0.00393 -0.01416
O31 0.01003 0.01386 0.00825
O32 0.00317 -0.00054 -0.03156
P1 0.00337 0.00185 -0.01024
P2 -0.00315 0.00091 -0.01263
P3 -0.00296 0.00116 -0.01189
P4 0.00301 0.00623 -0.01008
P5 -0.14804 -0.00270 0.38025
P6 -0.00024 0.00282 -0.01288
P7 -0.00223 0.00286 0.03573
P8 0.00172 0.00126 -0.00958
Ca1 0.00023 -0.00513 -0.00960
Ca2 0.00203 0.00538 0.01304
Cu1 0.00133 -0.00243 -0.00865
Cu2 -0.00075 -0.00128 -0.00393
Cu3 0.00138 -0.00276 -0.00926
Cu4 -0.00304 0.00319 -0.00621
Cu5 -0.00054 -0.00129 -0.00436
Cu6 -0.00275 0.00265 -0.00479
Cu7 0.02472 -0.02058 0.07539
Cu8 0.01223 0.00177 0.04150
Cu9 -0.00127 -0.00192 -0.00466
Cu10 -0.00261 0.00313 -0.00573

O22 moved by 0.00045 0.00108 -0.01495
O1 0.00030 -0.00383 -0.00512
O2 0.00088 -0.00020 -0.00657
O3 -0.00046 -0.00075 -0.00328
O4 -0.00121 0.00487 -0.00853
O5 -0.00311 0.00333 -0.00219
O6 0.00111 -0.00078 -0.00709
O7 -0.00031 0.00034 -0.00277
O8 -0.00055 -0.00009 -0.00287
O9 0.00169 0.00058 -0.00705
O10 -0.00058 -0.00184 -0.00475
O11 -0.00301 0.00364 -0.00158
O12 -0.00049 -0.00003 -0.00439
O13 -0.00176 0.00893 -0.00771
O14 0.00065 -0.00492 -0.00590
O15 -0.00073 0.00008 -0.00495
O16 0.00204 0.00074 -0.00810
O17 0.00149 -0.00443 -0.00652
O18 -0.00034 0.00023 -0.00655
O19 -0.00048 -0.00185 -0.00498
O20 0.02325 0.03030 -0.05625
O21 -0.00055 0.00520 0.01436
O22 -0.16526 -0.04052 0.55753
O23 -0.00019 -0.00061 -0.00130
O24 0.01819 0.01742 0.00258
O25 0.00201 0.00103 -0.01001
O26 0.02093 -0.01647 -0.02377
O27 -0.00301 -0.00144 -0.00561
O28 0.00203 0.00115 -0.00791
O29 -0.00136 0.00548 -0.00942
O30 0.02374 0.00355 0.01511
O31 -0.00928 -0.02030 -0.00249
O32 -0.00028 0.00042 0.03026
P1 0.00314 -0.00088 0.01277
P2 -0.00336 -0.00187 0.01001
P3 -0.00317 -0.00161 0.01117
P4 0.00313 -0.00583 0.01071
P5 0.12902 -0.00020 -0.35123
P6 -0.00132 0.00243 0.01274
P7 -0.00230 -0.00185 -0.04000
P8 0.00271 -0.00220 0.01359
Ca1 0.00053 -0.00234 0.01599
Ca2 -0.00274 0.00217 -0.01929
Cu1 0.00292 -0.00280 0.00671
Cu2 0.00073 0.00127 0.00447
Cu3 0.00307 -0.00318 0.00626
Cu4 -0.00142 0.00275 0.00916
Cu5 0.00056 0.00130 0.00379
Cu6 -0.00151 0.00260 0.00665
Cu7 -0.02297 0.01763 -0.08876
Cu8 -0.01158 -0.00095 -0.04226
Cu9 0.00014 0.00160 0.00496
Cu10 -0.00098 0.00272 0.01031

O23 moved by 0.01500 -0.00001 -0.00001
O1 0.00199 -0.00389 -0.00135
O2 -0.00067 -0.00081 0.00137
O3 0.00009 -0.00064 -0.00067
O4 -0.00030 0.00226 -0.00157
O5 -0.00185 0.00403 0.00189
O6 -0.00046 -0.00068 0.00056
O7 0.00013 0.00110 0.00123
O8 -0.00007 0.00076 0.00135
O9 0.00024 0.00069 0.00037
O10 -0.00005 -0.00100 -0.00073
O11 -0.00177 0.00430 0.00237
O12 0.00043 -0.00259 0.00247
O13 -0.00006 0.00219 -0.00110
O14 0.00194 -0.00423 -0.00186
O15 0.00011 -0.00215 0.00189
O16 0.00048 0.00087 -0.00041
O17 0.00554 -0.00432 -0.00012
O18 -0.00042 0.00377 -0.00456
O19 0.00167 -0.00090 -0.00057
O20 0.00054 0.00213 0.00267
O21 -0.00276 0.00388 0.00280
O22 -0.00029 -0.00145 0.00225
O23 -0.15035 -0.07490 -0.04591
O24 -0.00005 0.00114 0.00137
O25 -0.00307 -0.01190 -0.02453
O26 0.00413 -0.00098 -0.00418
O27 0.04682 0.05288 0.04035
O28 -0.01685 -0.02146 -0.00239
O29 -0.00081 0.00249 -0.00353
O30 0.00226 -0.00012 0.00077
O31 0.00053 -0.00325 0.00337
O32 0.00146 -0.00002 -0.00013
P1 0.00324 0.00057 0.00052
P2 -0.00325 -0.00039 -0.00206
P3 -0.00306 -0.00041 -0.00127
P4 0.00308 0.00032 -0.00044
P5 -0.00049 -0.00057 -0.00036
P6 0.09530 0.04976 0.03327
P7 -0.00220 0.00059 -0.00285
P8 -0.00207 0.00228 0.00182
Ca1 0.02397 0.00471 0.00927
Ca2 0.00446 0.00484 -0.00440
Cu1 0.00217 -0.00261 -0.00150
Cu2 -0.00006 -0.00010 -0.00002
Cu3 0.00217 -0.00296 -0.00201
Cu4 -0.00228 0.00299 0.00097
Cu5 -0.00004 -0.00008 -0.00056
Cu6 -0.00218 0.00263 0.00044
Cu7 0.00173 -0.00293 -0.00284
Cu8 0.00059 0.00006 -0.00060
Cu9 -0.00818 -0.00668 -0.00474
Cu10 -0.00145 0.00074 0.00390

O23 moved by -0.01500 0.00001 0.00001
O1 0.00182 -0.00397 -0.00187
O2 -0.00046 -0.00082 0.00038
O3 0.00003 -0.00074 -0.00120
O4 -0.00042 0.00259 -0.00246
O5 -0.00197 0.00387 0.00131
O6 -0.00024 -0.00071 -0.00039
O7 0.00006 0.00099 0.00071
O8 -0.00005 0.00062 0.00050
O9 0.00044 0.00067 -0.00062
O10 -0.00013 -0.00111 -0.00125
O11 -0.00194 0.00421 0.00185
O12 0.00031 -0.00225 0.00157
O13 -0.00018 0.00252 -0.00200
O14 0.00176 -0.00432 -0.00239
O15 0.00010 -0.00256 0.00111
O16 0.00069 0.00076 -0.00140
O17 0.00015 -0.00335 -0.00489
O18 -0.00241 -0.00379 0.00618
O19 -0.00152 -0.00120 -0.00161
O20 -0.00342 0.00270 -0.00109
O21 -0.00294 0.00381 0.00223
O22 -0.00006 -0.00067 0.00130
O23 0.15312 0.07885 0.05330
O24 -0.00010 0.00100 0.00081
O25 0.00369 0.01373 0.02075
O26 -0.00478 -0.00017 -0.00272
O27 -0.05030 -0.05163 -0.04075
O28 0.01978 0.01546 0.00065
O29 -0.00018 0.00363 -0.00232
O30 0.00192 -0.00009 0.00061
O31 0.00042 -0.00290 0.00248
O32 0.00132 -0.00005 -0.00132
P1 0.00327 0.00038 0.00209
P2 -0.00326 -0.00057 -0.00048
P3 -0.00308 -0.00005 0.00064
P4 0.00306 0.00012 0.00115
P5 0.00211 -0.00469 0.00057
P6 -0.09823 -0.04607 -0.03439
P7 -0.00222 0.00034 -0.00116
P8 0.00658 -0.00324 0.00215
Ca1 -0.02486 -0.01291 -0.00297
Ca2 -0.00524 0.00263 -0.00227
Cu1 0.00208 -0.00263 -0.00039
Cu2 0.00004 0.00009 0.00059
Cu3 0.00229 -0.00299 -0.00095
Cu4 -0.00217 0.00296 0.00203
Cu5 0.00006 0.00010 0.00002
Cu6 -0.00207 0.00261 0.00150
Cu7 0.00186 -0.00292 -0.00174
Cu8 0.00053 0.00026 0.00030
Cu9 0.00687 0.00639 0.00505
Cu10 -0.00213 0.00509 0.00081

O23 moved by -0.00531 0.01403 0.00001
O1 0.00207 -0.00385 -0.00111
O2 -0.00076 -0.00081 0.00183
O3 0.00012 -0.00059 -0.00043
O4 -0.00025 0.00211 -0.00116
O5 -0.00170 0.00394 0.00208
O6 -0.00053 -0.00067 0.00101
O7 0.00016 0.00115 0.00147
O8 0.00002 0.00074 0.00124
O9 0.00015 0.00069 0.00083
O10 -0.00003 -0.00096 -0.00049
O11 -0.00170 0.00434 0.00261
O12 0.00048 -0.00274 0.00288
O13 -0.00001 0.00204 -0.00069
O14 0.00201 -0.00419 -0.00163
O15 0.00038 -0.00312 0.00262
O16 0.00039 0.00075 0.00009
O17 0.00176 -0.00334 -0.00619
O18 0.00225 0.00204 -0.00510
O19 -0.00122 -0.00264 -0.00161
O20 -0.00025 0.00456 0.00241
O21 -0.00260 0.00389 0.00304
O22 -0.00059 -0.00121 0.00273
O23 -0.02186 -0.44630 -0.20417
O24 0.00003 0.00110 0.00157
O25 0.00117 0.00826 0.02184
O26 -0.00228 -0.00257 -0.00380
O27 0.00478 -0.00639 0.00368
O28 0.00168 0.09924 0.00507
O29 -0.00013 0.00483 -0.00310
O30 0.00160 -0.00142 0.00289
O31 0.00062 -0.00332 0.00367
O32 0.00110 0.00037 -0.00063
P1 0.00326 0.00066 -0.00019
P2 -0.00324 -0.00030 -0.00279
P3 -0.00308 0.00052 -0.00171
P4 0.00308 0.00041 -0.00118
P5 0.00309 0.00024 -0.00327
P6 0.01410 0.34728 0.16818
P7 -0.00261 0.00083 -0.00322
P8 0.00384 -0.00040 0.00587
Ca1 -0.00522 -0.00452 0.00705
Ca2 -0.00190 0.00737 0.00686
Cu1 0.00203 -0.00263 -0.00176
Cu2 -0.00008 -0.00018 -0.00027
Cu3 0.00212 -0.00295 -0.00249
Cu4 -0.00234 0.00300 0.00048
Cu5 -0.00009 -0.00016 -0.00082
Cu6 -0.00222 0.00264 -0.00004
Cu7 0.00171 -0.00290 -0.00342
Cu8 0.00040 -0.00055 -0.00128
Cu9 0.00270 -0.01017 0.00280
Cu10 -0.00243 0.00584 -0.00225

O23 moved by 0.00531 -0.01403 -0.00001
O1 0.00175 -0.00401 -0.00210
O2 -0.00037 -0.00082 -0.00005
O3 0.00000 -0.00079 -0.00143
O4 -0.00047 0.00274 -0.00285
O5 -0.00211 0.00396 0.00113
O6 -0.00018 -0.00071 -0.00081
O7 0.00003 0.00095 0.00048
O8 -0.00014 0.00065 0.00063
O9 0.00053 0.00067 -0.00105
O10 -0.00014 -0.00114 -0.00147
O11 -0.00201 0.00417 0.00162
O12 0.00026 -0.00210 0.00118
O13 -0.00023 0.00267 -0.00239
O14 0.00170 -0.00435 -0.00261
O15 -0.00017 -0.00161 0.00040
O16 0.00077 0.00089 -0.00188
O17 0.00395 -0.00435 0.00122
O18 -0.00503 -0.00198 0.00655
O19 0.00136 0.00052 -0.00059
O20 -0.00258 0.00036 -0.00078
O21 -0.00310 0.00380 0.00200
O22 0.00023 -0.00091 0.00086
O23 0.01551 0.42358 0.19424
O24 -0.00019 0.00104 0.00063
O25 -0.00071 -0.00621 -0.02499
O26 0.00163 0.00140 -0.00295
O27 -0.00938 0.00600 -0.00535
O28 0.00128 -0.10088 -0.00675
O29 -0.00083 0.00131 -0.00276
O30 0.00260 0.00122 -0.00151
O31 0.00034 -0.00285 0.00220
O32 0.00168 -0.00044 -0.00081
P1 0.00324 0.00030 0.00277
P2 -0.00327 -0.00066 0.00021
P3 -0.00306 -0.00097 0.00104
P4 0.00306 0.00004 0.00184
P5 -0.00152 -0.00560 0.00337
P6 -0.00918 -0.32072 -0.15155
P7 -0.00182 0.00011 -0.00083
P8 0.00058 -0.00055 -0.00183
Ca1 0.00655 -0.00328 -0.00062
Ca2 0.00113 0.00033 -0.01343
Cu1 0.00222 -0.00261 -0.00015
Cu2 0.00006 0.00017 0.00082
Cu3 0.00233 -0.00300 -0.00049
Cu4 -0.00212 0.00295 0.00250
Cu5 0.00011 0.00017 0.00027
Cu6 -0.00203 0.00260 0.00195
Cu7 0.00188 -0.00295 -0.00120
Cu8 0.00074 0.00086 0.00096
Cu9 -0.00373 0.01000 -0.00256
Cu10 -0.00116 0.00003 0.00685

O23 moved by -0.00045 -0.00108 0.01495
O1 0.00279 -0.00346 0.00119
O2 -0.00164 -0.00075 0.00618
O3 0.00043 -0.00010 0.00187
O4 0.00026 0.00062 0.00277
O5 -0.00099 0.00441 0.00438
O6 -0.00144 -0.00062 0.00537
O7 0.00045 0.00163 0.00375
O8 0.00029 0.00125 0.00374
O9 -0.00074 0.00075 0.00517
O10 0.00027 -0.00047 0.00179
O11 -0.00097 0.00473 0.00489
O12 0.00099 -0.00422 0.00681
O13 0.00048 0.00057 0.00317
O14 0.00273 -0.00379 0.00066
O15 0.00071 -0.00433 0.00616
O16 -0.00050 0.00087 0.00442
O17 0.00504 -0.00315 0.00144
O18 -0.00645 -0.00054 -0.00106
O19 0.00038 -0.00149 0.00049
O20 -0.00090 0.00320 -0.00024
O21 -0.00185 0.00425 0.00547
O22 -0.00170 -0.00044 0.00641
O23 -0.04020 -0.19732 -0.21447
O24 0.00039 0.00169 0.00401
O25 -0.00887 0.03644 0.02114
O26 -0.00114 -0.00114 -0.00007
O27 0.01904 0.02342 -0.00967
O28 0.00344 -0.01996 -0.03422
O29 0.00144 0.00232 0.00133
O30 0.00087 0.00127 0.00633
O31 0.00109 -0.00492 0.00777
O32 0.00049 -0.00009 0.00499
P1 0.00333 0.00146 -0.00715
P2 -0.00317 0.00050 -0.00973
P3 -0.00301 0.00084 -0.00879
P4 0.00315 0.00120 -0.00813
P5 0.00516 -0.00590 -0.00856
P6 0.02810 0.15058 0.20726
P7 -0.00248 0.00178 -0.01069
P8 -0.00310 0.00001 -0.00155
Ca1 -0.00050 -0.00337 0.03724
Ca2 -0.00092 0.01482 -0.00829
Cu1 0.00165 -0.00243 -0.00656
Cu2 -0.00055 -0.00094 -0.00280
Cu3 0.00163 -0.00281 -0.00714
Cu4 -0.00282 0.00314 -0.00417
Cu5 -0.00054 -0.00093 -0.00336
Cu6 -0.00271 0.00277 -0.00470
Cu7 0.00125 -0.00278 -0.00807
Cu8 -0.00058 -0.00155 -0.00373
Cu9 0.00430 -0.00195 0.00308
Cu10 -0.00244 0.00494 -0.00618

O23 moved by 0.00045 0.00108 -0.01495
O1 0.00102 -0.00440 -0.00441
O2 0.00052 -0.00088 -0.00443
O3 -0.00031 -0.00127 -0.00374
O4 -0.00098 0.00423 -0.00680
O5 -0.00282 0.00350 -0.00118
O6 0.00074 -0.00076 -0.00519
O7 -0.00027 0.00046 -0.00181
O8 -0.00041 0.00013 -0.00189
O9 0.00142 0.00061 -0.00541
O10 -0.00045 -0.00163 -0.00376
O11 -0.00274 0.00378 -0.00068
O12 -0.00025 -0.00062 -0.00277
O13 -0.00072 0.00414 -0.00627
O14 0.00097 -0.00475 -0.00491
O15 -0.00050 -0.00040 -0.00315
O16 0.00166 0.00077 -0.00622
O17 0.00068 -0.00454 -0.00642
O18 0.00358 0.00054 0.00247
O19 -0.00024 -0.00065 -0.00271
O20 -0.00193 0.00167 0.00201
O21 -0.00385 0.00344 -0.00045
O22 0.00135 -0.00170 -0.00281
O23 0.03918 0.18906 0.21887
O24 -0.00055 0.00044 -0.00183
O25 0.00878 -0.03326 -0.02379
O26 0.00053 -0.00003 -0.00676
O27 -0.02303 -0.02307 0.00786
O28 -0.00071 0.01447 0.03253
O29 -0.00240 0.00384 -0.00720
O30 0.00336 -0.00151 -0.00500
O31 -0.00013 -0.00123 -0.00192
O32 0.00229 0.00004 -0.00648
P1 0.00317 -0.00050 0.00975
P2 -0.00334 -0.00147 0.00718
P3 -0.00313 -0.00129 0.00815
P4 0.00298 -0.00075 0.00883
P5 -0.00364 0.00073 0.00865
P6 -0.02802 -0.13666 -0.20509
P7 -0.00197 -0.00084 0.00668
P8 0.00748 -0.00098 0.00568
Ca1 0.00153 -0.00398 -0.03093
Ca2 0.00016 -0.00728 0.00146
Cu1 0.00261 -0.00281 0.00467
Cu2 0.00053 0.00093 0.00336
Cu3 0.00282 -0.00314 0.00418
Cu4 -0.00163 0.00281 0.00716
Cu5 0.00056 0.00095 0.00282
Cu6 -0.00154 0.00247 0.00664
Cu7 0.00234 -0.00307 0.00347
Cu8 0.00173 0.00187 0.00342
Cu9 -0.00530 0.00166 -0.00262
Cu10 -0.00115 0.00093 0.01077

O27 moved by 0.01500 -0.00001 -0.00001
O1 0.00211 -0.00382 -0.00095
O2 -0.00082 -0.00080 0.00214
O3 0.00015 -0.00055 -0.00027
O4 -0.00022 0.00200 -0.00087
O5 -0.00175 0.00416 0.00230
O6 -0.00062 -0.00068 0.00133
O7 0.00018 0.00119 0.00163
O8 0.00003 0.00091 0.00178
O9 0.00008 0.00070 0.00113
O10 0.00001 -0.00091 -0.00033
O11 -0.00165 0.00437 0.00277
O12 0.00051 -0.00285 0.00315
O13 0.00002 0.00193 -0.00043
O14 0.00207 -0.00416 -0.00145
O15 0.00009 -0.00235 0.00240
O16 0.00032 0.00092 0.00033
O17 0.00354 -0.00260 -0.00071
O18 -0.00661 -0.00515 -0.00249
O19 0.00337 -0.00057 -0.00018
O20 -0.00195 0.00124 0.00017
O21 -0.00264 0.00394 0.00320
O22 -0.00039 -0.00122 0.00268
O23 0.04833 0.02600 0.02736
O24 0.00003 0.00123 0.00180
O25 0.08445 -0.01132 -0.02146
O26 -0.00016 -0.00105 -0.00467
O27 -0.59593 -0.03858 -0.12543
O28 0.03722 -0.01940 0.01247
O29 -0.00142 0.00169 -0.00138
O30 0.00145 0.00017 0.00197
O31 0.00060 -0.00353 0.00410
O32 0.00124 -0.00014 0.00081
P1 0.00326 0.00071 -0.00071
P2 -0.00323 -0.00025 -0.00328
P3 -0.00302 -0.00057 -0.00246
P4 0.00309 0.00045 -0.00166
P5 0.00214 -0.00167 -0.00156
P6 0.39932 0.02566 0.08954
P7 -0.00217 0.00078 -0.00416
P8 -0.00180 0.00362 -0.00109
Ca1 0.00988 -0.01108 0.00426
Ca2 0.00017 0.00438 -0.00856
Cu1 0.00203 -0.00249 -0.00247
Cu2 -0.00016 -0.00023 -0.00047
Cu3 0.00209 -0.00293 -0.00282
Cu4 -0.00236 0.00302 0.00016
Cu5 -0.00012 -0.00021 -0.00100
Cu6 -0.00227 0.00265 -0.00038
Cu7 0.00167 -0.00290 -0.00363
Cu8 0.00019 -0.00023 -0.00106
Cu9 0.02048 0.02980 0.02080
Cu10 -0.00086 0.00075 0.00764

O27 moved by -0.01500 0.00001 0.00001
O1 0.00170 -0.00404 -0.00226
O2 -0.00031 -0.00083 -0.00037
O3 -0.00002 -0.00083 -0.00156
O4 -0.00051 0.00286 -0.00315
O5 -0.00207 0.00374 0.00089
O6 -0.00006 -0.00069 -0.00112
O7 0.00001 0.00090 0.00032
O8 -0.00015 0.00047 0.00004
O9 0.00057 0.00065 -0.00139
O10 -0.00019 -0.00119 -0.00165
O11 -0.00207 0.00415 0.00145
O12 0.00022 -0.00200 0.00090
O13 -0.00026 0.00278 -0.00269
O14 0.00164 -0.00439 -0.00279
O15 0.00012 -0.00239 0.00065
O16 0.00084 0.00072 -0.00213
O17 0.00216 -0.00488 -0.00426
O18 0.00392 0.00490 0.00378
O19 -0.00326 -0.00158 -0.00206
O20 -0.00088 0.00368 0.00152
O21 -0.00305 0.00375 0.00184
O22 0.00003 -0.00090 0.00090
O23 -0.04873 -0.02585 -0.02148
O24 -0.00019 0.00089 0.00040
O25 -0.08526 0.01357 0.01915
O26 -0.00050 -0.00012 -0.00211
O27 0.64267 0.03992 0.13446
O28 -0.03493 0.01508 -0.01477
O29 0.00046 0.00444 -0.00448
O30 0.00277 -0.00040 -0.00060
O31 0.00037 -0.00258 0.00175
O32 0.00154 0.00008 -0.00229
P1 0.00326 0.00025 0.00331
P2 -0.00329 -0.00071 0.00072
P3 -0.00312 0.00015 0.00182
P4 0.00305 -0.00001 0.00235
P5 -0.00059 -0.00361 0.00168
P6 -0.45053 -0.02240 -0.10095
P7 -0.00226 0.00018 0.00014
P8 0.00621 -0.00467 0.00523
Ca1 -0.00921 0.00342 0.00196
Ca2 -0.00096 0.00306 0.00216
Cu1 0.00223 -0.00274 0.00054
Cu2 0.00014 0.00023 0.00103
Cu3 0.00237 -0.00301 -0.00014
Cu4 -0.00210 0.00293 0.00283
Cu5 0.00014 0.00023 0.00046
Cu6 -0.00199 0.00257 0.00234
Cu7 0.00194 -0.00296 -0.00098
Cu8 0.00094 0.00056 0.00075
Cu9 -0.02008 -0.02851 -0.01901
Cu10 -0.00278 0.00515 -0.00312

O27 moved by -0.00531 0.01403 0.00001
O1 0.00203 -0.00387 -0.00123
O2 -0.00071 -0.00081 0.00160
O3 0.00011 -0.00061 -0.00056
O4 -0.00028 0.00218 -0.00137
O5 -0.00179 0.00396 0.00198
O6 -0.00049 -0.00068 0.00081
O7 0.00014 0.00113 0.00135
O8 0.00003 0.00076 0.00113
O9 0.00019 0.00069 0.00059
O10 -0.00004 -0.00097 -0.00061
O11 -0.00174 0.00432 0.00248
O12 0.00045 -0.00266 0.00267
O13 -0.00003 0.00211 -0.00090
O14 0.00197 -0.00421 -0.00175
O15 0.00028 -0.00272 0.00227
O16 0.00044 0.00079 -0.00019
O17 0.00380 -0.00399 -0.00522
O18 -0.01482 0.03210 0.01285
O19 -0.00103 0.00010 0.00076
O20 -0.00009 0.00398 0.00449
O21 -0.00267 0.00390 0.00292
O22 -0.00048 -0.00114 0.00291
O23 0.03206 0.00380 0.01892
O24 -0.00003 0.00111 0.00145
O25 -0.02573 -0.01298 0.00076
O26 -0.00039 -0.00174 -0.00174
O27 0.17988 -0.17172 -0.03846
O28 -0.03895 0.00546 -0.02685
O29 -0.00077 0.00329 -0.00252
O30 0.00260 -0.00041 0.00119
O31 0.00059 -0.00328 0.00351
O32 0.00126 0.00014 -0.00033
P1 0.00327 0.00061 0.00016
P2 -0.00324 -0.00035 -0.00241
P3 -0.00302 0.00018 -0.00138
P4 0.00308 0.00037 -0.00080
P5 0.00017 -0.00201 -0.00271
P6 -0.14043 0.07887 -0.01365
P7 -0.00241 0.00066 -0.00300
P8 0.00824 -0.00175 -0.00005
Ca1 -0.01252 0.01559 0.02254
Ca2 -0.00104 0.00700 0.00023
Cu1 0.00196 -0.00265 -0.00169
Cu2 -0.00008 -0.00013 -0.00014
Cu3 0.00215 -0.00295 -0.00224
Cu4 -0.00231 0.00299 0.00074
Cu5 -0.00006 -0.00012 -0.00069
Cu6 -0.00220 0.00264 0.00021
Cu7 0.00171 -0.00291 -0.00316
Cu8 0.00068 -0.00009 -0.00067
Cu9 0.01340 0.04221 0.02519
Cu10 -0.00315 0.00381 0.00060

O27 moved by 0.00531 -0.01403 -0.00001
O1 0.00178 -0.00399 -0.00198
O2 -0.00042 -0.00082 0.00017
O3 0.00001 -0.00076 -0.00131
O4 -0.00045 0.00267 -0.00266
O5 -0.00203 0.00394 0.00122
O6 -0.00022 -0.00070 -0.00062
O7 0.00004 0.00097 0.00060
O8 -0.00014 0.00062 0.00072
O9 0.00048 0.00067 -0.00083
O10 -0.00014 -0.00113 -0.00136
O11 -0.00197 0.00419 0.00173
O12 0.00029 -0.00218 0.00138
O13 -0.00020 0.00260 -0.00219
O14 0.00173 -0.00434 -0.00249
O15 -0.00007 -0.00200 0.00074
O16 0.00072 0.00085 -0.00161
O17 0.00190 -0.00370 0.00027
O18 0.01201 -0.03146 -0.01085
O19 0.00117 -0.00218 -0.00290
O20 -0.00277 0.00091 -0.00291
O21 -0.00302 0.00379 0.00211
O22 0.00012 -0.00097 0.00066
O23 -0.03136 -0.00245 -0.01210
O24 -0.00013 0.00102 0.00074
O25 0.02628 0.01479 -0.00421
O26 -0.00025 0.00058 -0.00506
O27 -0.18435 0.17585 0.03832
O28 0.04091 -0.01039 0.02456
O29 -0.00021 0.00283 -0.00333
O30 0.00160 0.00019 0.00019
O31 0.00037 -0.00288 0.00234
O32 0.00152 -0.00021 -0.00112
P1 0.00324 0.00034 0.00244
P2 -0.00326 -0.00062 -0.00014
P3 -0.00312 -0.00063 0.00074
P4 0.00306 0.00008 0.00149
P5 0.00142 -0.00330 0.00285
P6 0.13746 -0.07592 0.01299
P7 -0.00202 0.00028 -0.00103
P8 -0.00373 0.00085 0.00398
Ca1 0.01431 -0.02553 -0.01785
Ca2 0.00028 0.00048 -0.00673
Cu1 0.00229 -0.00259 -0.00021
Cu2 0.00006 0.00012 0.00070
Cu3 0.00231 -0.00300 -0.00072
Cu4 -0.00215 0.00295 0.00226
Cu5 0.00008 0.00013 0.00014
Cu6 -0.00205 0.00260 0.00172
Cu7 0.00188 -0.00295 -0.00144
Cu8 0.00045 0.00040 0.00036
Cu9 -0.01331 -0.04206 -0.02384
Cu10 -0.00046 0.00202 0.00407

O27 moved by -0.00045 -0.00108 0.01495
O1 0.00257 -0.00359 0.00047
O2 -0.00137 -0.00077 0.00483
O3 0.00033 -0.00026 0.00115
O4 0.00010 0.00109 0.00155
O5 -0.00130 0.00434 0.00373
O6 -0.00117 -0.00064 0.00399
O7 0.00036 0.00148 0.00304
O8 0.00023 0.00117 0.00306
O9 -0.00046 0.00073 0.00382
O10 0.00018 -0.00062 0.00108
O11 -0.00120 0.00461 0.00418
O12 0.00083 -0.00376 0.00558
O13 0.00034 0.00102 0.00199
O14 0.00251 -0.00392 -0.00005
O15 0.00050 -0.00350 0.00480
O16 -0.00023 0.00090 0.00303
O17 0.00380 -0.00721 -0.00468
O18 -0.00583 0.01211 -0.00824
O19 0.00200 -0.00348 0.00093
O20 -0.00110 0.00234 0.00370
O21 -0.00206 0.00418 0.00475
O22 -0.00134 -0.00044 0.00659
O23 0.03543 0.01880 -0.00513
O24 0.00023 0.00148 0.00319
O25 -0.02413 0.00302 -0.01613
O26 -0.00023 0.00188 0.00234
O27 -0.11165 -0.07466 -0.16043
O28 0.03064 -0.00925 -0.01250
O29 -0.00074 0.00325 -0.00114
O30 0.00338 0.00091 0.00313
O31 0.00099 -0.00438 0.00646
O32 0.00070 -0.00006 0.00295
P1 0.00330 0.00121 -0.00498
P2 -0.00319 0.00025 -0.00757
P3 -0.00296 0.00030 -0.00663
P4 0.00313 0.00098 -0.00596
P5 0.00029 -0.00562 -0.00759
P6 0.06162 0.00662 0.13035
P7 -0.00266 0.00142 -0.00823
P8 -0.00129 0.00444 0.00204
Ca1 -0.00522 0.01381 0.03186
Ca2 -0.00067 0.00362 -0.00859
Cu1 0.00178 -0.00240 -0.00527
Cu2 -0.00043 -0.00072 -0.00204
Cu3 0.00179 -0.00285 -0.00569
Cu4 -0.00267 0.00310 -0.00271
Cu5 -0.00039 -0.00069 -0.00257
Cu6 -0.00256 0.00272 -0.00323
Cu7 0.00135 -0.00278 -0.00673
Cu8 0.00036 -0.00074 -0.00275
Cu9 0.01752 0.02736 0.04631
Cu10 -0.00148 0.00319 -0.00211

O27 moved by 0.00045 0.00108 -0.01495
O1 0.00125 -0.00427 -0.00367
O2 0.00023 -0.00086 -0.00304
O3 -0.00021 -0.00112 -0.00300
O4 -0.00082 0.00376 -0.00555
O5 -0.00251 0.00357 -0.00052
O6 0.00045 -0.00075 -0.00378
O7 -0.00017 0.00062 -0.00108
O8 -0.00034 0.00022 -0.00119
O9 0.00114 0.00063 -0.00403
O10 -0.00036 -0.00148 -0.00304
O11 -0.00251 0.00390 0.00005
O12 -0.00009 -0.00109 -0.00152
O13 -0.00057 0.00369 -0.00506
O14 0.00119 -0.00463 -0.00419
O15 -0.00029 -0.00123 -0.00177
O16 0.00139 0.00074 -0.00481
O17 0.00199 -0.00046 -0.00031
O18 0.00308 -0.01205 0.00946
O19 -0.00181 0.00133 -0.00313
O20 -0.00174 0.00253 -0.00199
O21 -0.00363 0.00352 0.00029
O22 0.00098 -0.00170 -0.00300
O23 -0.03501 -0.01800 0.01224
O24 -0.00038 0.00066 -0.00099
O25 0.02426 -0.00095 0.01246
O26 -0.00039 -0.00310 -0.00923
O27 0.10470 0.07394 0.15693
O28 -0.02819 0.00461 0.01095
O29 -0.00026 0.00292 -0.00472
O30 0.00081 -0.00114 -0.00173
O31 -0.00004 -0.00179 -0.00058
O32 0.00207 0.00000 -0.00438
P1 0.00321 -0.00025 0.00755
P2 -0.00332 -0.00121 0.00497
P3 -0.00318 -0.00074 0.00595
P4 0.00301 -0.00053 0.00662
P5 0.00129 0.00042 0.00768
P6 -0.06116 -0.00120 -0.12891
P7 -0.00177 -0.00047 0.00417
P8 0.00563 -0.00537 0.00213
Ca1 0.00624 -0.02187 -0.02542
Ca2 -0.00005 0.00384 0.00208
Cu1 0.00247 -0.00284 0.00334
Cu2 0.00040 0.00071 0.00258
Cu3 0.00267 -0.00310 0.00271
Cu4 -0.00179 0.00285 0.00569
Cu5 0.00041 0.00070 0.00201
Cu6 -0.00170 0.00252 0.00514
Cu7 0.00224 -0.00307 0.00211
Cu8 0.00077 0.00105 0.00243
Cu9 -0.01757 -0.02613 -0.04568
Cu10 -0.00208 0.00265 0.00677

O29 moved by 0.01500 -0.00001 -0.00001
O1 0.00204 -0.00386 -0.00119
O2 -0.00073 -0.00081 0.00168
O3 0.00012 -0.00060 -0.00052
O4 -0.00038 0.00192 -0.00088
O5 -0.00128 0.00508 0.00116
O6 -0.00349 -0.00017 0.00195
O7 0.00016 0.00115 0.00138
O8 0.01532 0.00391 0.00486
O9 0.00018 0.00070 0.00065
O10 0.00000 -0.00074 -0.00053
O11 -0.00174 0.00435 0.00252
O12 0.00042 -0.00269 0.00266
O13 -0.00003 0.00209 -0.00084
O14 0.00182 -0.00411 -0.00175
O15 -0.00415 -0.00030 -0.00551
O16 0.00058 0.00109 -0.00155
O17 0.03218 -0.03556 0.02429
O18 -0.01096 0.00794 -0.01615
O19 -0.00430 0.01732 -0.00220
O20 -0.00140 0.00222 0.00155
O21 -0.00270 0.00391 0.00295
O22 -0.00038 -0.00104 0.00268
O23 -0.00001 0.00085 0.00534
O24 -0.00002 0.00115 0.00152
O25 0.00225 0.00347 0.00807
O26 -0.00026 -0.00042 -0.00277
O27 -0.00306 -0.00055 -0.00102
O28 0.00101 -0.00336 0.00036
O29 -0.12573 0.03487 -0.09170
O30 0.00223 0.00005 0.00123
O31 0.00057 -0.00334 0.00364
O32 0.00127 -0.00005 0.00005
P1 0.00412 -0.00010 -0.00041
P2 -0.00324 -0.00042 -0.00251
P3 -0.00360 -0.00349 0.00150
P4 0.00309 0.00037 -0.00092
P5 0.00084 -0.00272 -0.00138
P6 0.00276 0.00460 -0.00437
P7 -0.00228 0.00066 -0.00327
P8 0.08259 -0.04945 0.04060
Ca1 0.00073 -0.00404 0.00258
Ca2 -0.00038 0.00380 -0.00449
Cu1 0.01454 -0.00043 0.01781
Cu2 -0.00043 0.00040 0.00024
Cu3 0.00210 -0.00292 -0.00237
Cu4 -0.00226 0.00299 0.00106
Cu5 -0.00008 -0.00013 -0.00072
Cu6 -0.00221 0.00264 0.00013
Cu7 0.00171 -0.00290 -0.00317
Cu8 0.00049 -0.00003 -0.00068
Cu9 -0.00991 -0.00495 0.00307
Cu10 0.01183 0.02163 0.01536

O29 moved by -0.01500 0.00001 0.00001
O1 0.00178 -0.00400 -0.00201
O2 -0.00041 -0.00082 0.00012
O3 0.00001 -0.00077 -0.00133
O4 -0.00035 0.00291 -0.00310
O5 -0.00251 0.00283 0.00203
O6 0.00273 -0.00123 -0.00162
O7 0.00003 0.00094 0.00058
O8 -0.01537 -0.00241 -0.00271
O9 0.00049 0.00066 -0.00086
O10 -0.00018 -0.00135 -0.00142
O11 -0.00197 0.00417 0.00171
O12 0.00032 -0.00216 0.00142
O13 -0.00020 0.00261 -0.00223
O14 0.00188 -0.00443 -0.00248
O15 0.00436 -0.00434 0.00843
O16 0.00058 0.00057 -0.00023
O17 -0.02716 0.02874 -0.03000
O18 0.00807 -0.00807 0.01781
O19 0.00417 -0.01991 0.00009
O20 -0.00144 0.00267 0.00016
O21 -0.00299 0.00379 0.00209
O22 0.00002 -0.00109 0.00093
O23 0.00062 0.00034 0.00148
O24 -0.00014 0.00099 0.00069
O25 -0.00187 -0.00142 -0.01174
O26 -0.00037 -0.00076 -0.00402
O27 -0.00116 0.00076 -0.00039
O28 0.00182 -0.00150 -0.00203
O29 0.12451 -0.02686 0.08587
O30 0.00198 -0.00028 0.00017
O31 0.00039 -0.00283 0.00225
O32 0.00150 -0.00002 -0.00148
P1 0.00241 0.00105 0.00294
P2 -0.00327 -0.00054 -0.00010
P3 -0.00254 0.00296 -0.00214
P4 0.00305 0.00008 0.00156
P5 0.00073 -0.00252 0.00144
P6 -0.00432 0.00062 0.00427
P7 -0.00216 0.00029 -0.00081
P8 -0.07688 0.04772 -0.03609
Ca1 0.00001 -0.00340 0.00382
Ca2 -0.00037 0.00365 -0.00200
Cu1 -0.01055 -0.00494 -0.01994
Cu2 0.00040 -0.00040 0.00031
Cu3 0.00235 -0.00303 -0.00063
Cu4 -0.00220 0.00295 0.00191
Cu5 0.00010 0.00014 0.00016
Cu6 -0.00204 0.00260 0.00176
Cu7 0.00188 -0.00295 -0.00146
Cu8 0.00064 0.00034 0.00035
Cu9 0.00880 0.00459 -0.00260
Cu10 -0.01521 -0.01696 -0.01095

O29 moved by -0.00531 0.01403 0.00001
O1 0.00154 -0.00412 -0.00277
O2 -0.00012 -0.00084 -0.00134
O3 -0.00009 -0.00093 -0.00210
O4 -0.00038 0.00356 -0.00433
O5 -0.00399 0.00489 0.00360
O6 0.00157 -0.00294 -0.00680
O7 -0.00007 0.00080 -0.00016
O8 -0.00619 -0.00157 0.00438
O9 0.00079 0.00065 -0.00231
O10 0.00001 -0.00181 -0.00235
O11 -0.00222 0.00405 0.00095
O12 0.00012 -0.00163 0.00004
O13 -0.00038 0.00311 -0.00353
O14 0.00196 -0.00455 -0.00302
O15 0.00344 0.01849 -0.01487
O16 0.00028 0.00205 -0.00324
O17 -0.02748 0.02410 -0.02565
O18 0.00335 0.00300 -0.01882
O19 0.00767 0.07915 -0.00617
O20 -0.00157 0.00275 -0.00170
O21 -0.00328 0.00366 0.00127
O22 0.00041 -0.00112 -0.00079
O23 -0.00012 0.00207 0.00210
O24 -0.00025 0.00083 -0.00009
O25 0.00439 0.00111 0.01096
O26 -0.00050 -0.00095 -0.00539
O27 -0.00308 0.00006 -0.00051
O28 0.00027 -0.00365 -0.00133
O29 0.07641 -0.42112 0.22104
O30 0.00163 -0.00053 -0.00076
O31 0.00020 -0.00235 0.00095
O32 0.00172 -0.00001 -0.00289
P1 0.00089 0.00073 0.00553
P2 -0.00329 -0.00088 0.00222
P3 0.00121 -0.00515 -0.00156
P4 0.00303 -0.00020 0.00388
P5 0.00085 -0.00249 0.00435
P6 0.00401 0.00085 -0.00237
P7 -0.00203 -0.00006 0.00151
P8 -0.06414 0.27566 -0.14386
Ca1 0.00094 -0.00476 0.00913
Ca2 -0.00033 0.00361 -0.00019
Cu1 -0.00099 0.01327 -0.01303
Cu2 0.00014 -0.00102 0.00044
Cu3 0.00252 -0.00305 0.00090
Cu4 -0.00181 0.00291 0.00338
Cu5 0.00024 0.00040 0.00101
Cu6 -0.00188 0.00256 0.00331
Cu7 0.00205 -0.00299 0.00017
Cu8 0.00073 0.00068 0.00133
Cu9 0.00061 0.01077 -0.00168
Cu10 0.00117 0.00294 -0.00884

O29 moved by 0.00531 -0.01403 -0.00001
O1 0.00227 -0.00374 -0.00045
O2 -0.00101 -0.00079 0.00308
O3 0.00021 -0.00045 0.00023
O4 -0.00034 0.00130 0.00028
O5 0.00018 0.00290 -0.00041
O6 -0.00229 0.00160 0.00708
O7 0.00025 0.00130 0.00209
O8 0.00587 0.00279 -0.00264
O9 -0.00011 0.00071 0.00206
O10 -0.00020 -0.00030 0.00037
O11 -0.00150 0.00446 0.00326
O12 0.00062 -0.00320 0.00400
O13 0.00014 0.00161 0.00042
O14 0.00173 -0.00400 -0.00124
O15 -0.00337 -0.02352 0.01852
O16 0.00088 -0.00046 0.00148
O17 0.03225 -0.03138 0.01979
O18 -0.00593 -0.00308 0.02017
O19 -0.00689 -0.07887 0.00384
O20 -0.00127 0.00214 0.00336
O21 -0.00242 0.00403 0.00375
O22 -0.00076 -0.00101 0.00434
O23 0.00073 -0.00087 0.00469
O24 0.00009 0.00130 0.00227
O25 -0.00394 0.00114 -0.01448
O26 -0.00014 -0.00024 -0.00144
O27 -0.00114 0.00013 -0.00092
O28 0.00255 -0.00121 -0.00039
O29 -0.07006 0.40315 -0.20693
O30 0.00257 0.00030 0.00212
O31 0.00075 -0.00380 0.00489
O32 0.00106 -0.00005 0.00141
P1 0.00561 0.00023 -0.00287
P2 -0.00321 -0.00009 -0.00475
P3 -0.00734 0.00503 0.00090
P4 0.00311 0.00064 -0.00316
P5 0.00072 -0.00276 -0.00419
P6 -0.00552 0.00439 0.00231
P7 -0.00240 0.00100 -0.00550
P8 0.06325 -0.25238 0.12914
Ca1 -0.00019 -0.00269 -0.00262
Ca2 -0.00042 0.00384 -0.00624
Cu1 0.00528 -0.01891 0.01064
Cu2 -0.00014 0.00101 0.00010
Cu3 0.00194 -0.00290 -0.00384
Cu4 -0.00265 0.00303 -0.00038
Cu5 -0.00022 -0.00038 -0.00154
Cu6 -0.00237 0.00268 -0.00136
Cu7 0.00155 -0.00286 -0.00474
Cu8 0.00041 -0.00036 -0.00162
Cu9 -0.00169 -0.01105 0.00203
Cu10 -0.00651 0.00063 0.01309

O29 moved by -0.00045 -0.00108 0.01495
O1 0.00285 -0.00344 0.00138
O2 -0.00173 -0.00076 0.00659
O3 0.00045 -0.00007 0.00207
O4 -0.00009 0.00008 0.00377
O5 -0.00278 0.01066 0.00498
O6 -0.00200 -0.00017 0.00636
O7 0.00050 0.00172 0.00394
O8 0.00968 0.00751 0.00262
O9 -0.00081 0.00077 0.00552
O10 0.00039 0.00003 0.00206
O11 -0.00093 0.00482 0.00509
O12 0.00096 -0.00437 0.00699
O13 0.00054 0.00042 0.00355
O14 0.00253 -0.00357 0.00069
O15 -0.00701 -0.02425 0.00220
O16 0.00010 0.00147 0.00225
O17 0.01946 -0.03140 -0.00970
O18 -0.00820 -0.04356 0.05144
O19 -0.00199 -0.00867 -0.02420
O20 -0.00112 0.00151 0.00730
O21 -0.00175 0.00431 0.00570
O22 -0.00168 -0.00092 0.00841
O23 -0.00023 0.00007 0.00762
O24 0.00035 0.00168 0.00414
O25 0.00748 0.00768 0.00274
O26 0.00014 0.00038 0.00164
O27 -0.00043 0.00116 0.00123
O28 0.00277 -0.00196 0.00298
O29 -0.08800 0.22121 -0.38221
O30 0.00330 0.00098 0.00441
O31 0.00119 -0.00496 0.00802
O32 0.00053 -0.00010 0.00483
P1 0.00576 0.00032 -0.00945
P2 -0.00315 0.00039 -0.01029
P3 -0.00289 -0.01117 -0.00057
P4 0.00317 0.00131 -0.00875
P5 0.00062 -0.00298 -0.01090
P6 -0.00360 0.00327 -0.00542
P7 -0.00270 0.00183 -0.01106
P8 0.04053 -0.13507 0.19924
Ca1 -0.00142 -0.00287 -0.00824
Ca2 -0.00050 0.00385 -0.01121
Cu1 0.02163 -0.00365 0.11081
Cu2 -0.00203 -0.00017 -0.00097
Cu3 0.00152 -0.00272 -0.00764
Cu4 -0.00276 0.00327 -0.00368
Cu5 -0.00059 -0.00099 -0.00356
Cu6 -0.00275 0.00277 -0.00507
Cu7 0.00115 -0.00276 -0.00864
Cu8 0.00015 -0.00119 -0.00396
Cu9 0.00654 -0.00604 0.00224
Cu10 0.00681 0.01434 0.04268

O29 moved by 0.00045 0.00108 -0.01495
O1 0.00096 -0.00442 -0.00459
O2 0.00059 -0.00087 -0.00481
O3 -0.00033 -0.00131 -0.00392
O4 -0.00064 0.00475 -0.00775
O5 -0.00111 -0.00264 -0.00172
O6 0.00133 -0.00127 -0.00602
O7 -0.00031 0.00038 -0.00199
O8 -0.00981 -0.00612 -0.00084
O9 0.00149 0.00059 -0.00573
O10 -0.00057 -0.00212 -0.00402
O11 -0.00277 0.00370 -0.00086
O12 -0.00022 -0.00048 -0.00292
O13 -0.00077 0.00428 -0.00663
O14 0.00117 -0.00497 -0.00492
O15 0.00702 0.01903 0.00093
O16 0.00107 0.00016 -0.00406
O17 -0.01398 0.02388 0.00505
O18 0.00600 0.04509 -0.05209
O19 0.00200 0.00645 0.02215
O20 -0.00172 0.00337 -0.00560
O21 -0.00394 0.00338 -0.00066
O22 0.00132 -0.00121 -0.00481
O23 0.00087 0.00114 -0.00079
O24 -0.00051 0.00046 -0.00194
O25 -0.00727 -0.00572 -0.00637
O26 -0.00077 -0.00155 -0.00844
O27 -0.00379 -0.00095 -0.00260
O28 0.00003 -0.00293 -0.00465
O29 0.08667 -0.22732 0.37130
O30 0.00091 -0.00120 -0.00301
O31 -0.00023 -0.00120 -0.00214
O32 0.00225 0.00003 -0.00627
P1 0.00078 0.00062 0.01196
P2 -0.00335 -0.00136 0.00770
P3 -0.00319 0.01071 0.00002
P4 0.00297 -0.00086 0.00941
P5 0.00095 -0.00227 0.01099
P6 0.00206 0.00198 0.00525
P7 -0.00173 -0.00089 0.00700
P8 -0.03883 0.14636 -0.19930
Ca1 0.00220 -0.00459 0.01471
Ca2 -0.00025 0.00360 0.00472
Cu1 -0.01448 -0.00262 -0.10261
Cu2 0.00198 0.00018 0.00153
Cu3 0.00294 -0.00323 0.00466
Cu4 -0.00170 0.00268 0.00666
Cu5 0.00061 0.00100 0.00301
Cu6 -0.00150 0.00247 0.00698
Cu7 0.00244 -0.00309 0.00402
Cu8 0.00099 0.00150 0.00363
Cu9 -0.00775 0.00575 -0.00204
Cu10 -0.01005 -0.00837 -0.03762

P1 moved by 0.01500 -0.00001 -0.00001
O1 0.00198 -0.00390 -0.00149
O2 -0.00121 -0.00060 0.00078
O3 0.00004 -0.00073 -0.00091
O4 0.08113 -0.04270 0.04378
O5 -0.00597 0.00740 -0.00483
O6 0.13267 -0.02120 -0.12534
O7 -0.00415 -0.00023 0.00685
O8 -0.00838 -0.00208 -0.00546
O9 0.00022 0.00147 0.00101
O10 0.11359 0.13116 0.07588
O11 -0.00026 0.00495 0.00107
O12 -0.00014 0.00192 0.00255
O13 -0.00001 0.00237 -0.00151
O14 0.41500 -0.01791 0.07184
O15 0.00355 0.00311 0.00091
O16 0.00265 -0.00444 -0.00385
O17 0.00321 -0.00429 -0.00272
O18 -0.00145 -0.00053 0.00111
O19 0.00005 -0.00150 -0.00193
O20 -0.00142 0.00243 0.00096
O21 -0.00283 0.00385 0.00257
O22 -0.00021 -0.00106 0.00191
O23 0.00030 0.00060 0.00349
O24 -0.00007 0.00107 0.00115
O25 0.00024 0.00106 -0.00169
O26 -0.00031 -0.00057 -0.00332
O27 -0.00210 0.00013 -0.00065
O28 0.00142 -0.00245 -0.00075
O29 0.00036 0.00089 -0.00059
O30 0.00212 -0.00009 0.00076
O31 0.00050 -0.00312 0.00303
O32 0.00137 -0.00004 -0.00062
P1 -0.84579 -0.04750 -0.05547
P2 -0.00384 -0.00396 -0.00926
P3 0.00123 -0.01206 0.01591
P4 0.00268 0.00029 0.00053
P5 0.00078 -0.00263 -0.00014
P6 -0.00079 0.00260 -0.00023
P7 -0.00223 0.00051 -0.00218
P8 0.00185 0.00264 0.00234
Ca1 0.00035 -0.00372 0.00306
Ca2 -0.00038 0.00373 -0.00338
Cu1 0.00016 0.00714 -0.01795
Cu2 0.07233 0.01686 0.01135
Cu3 0.00800 -0.00696 0.00460
Cu4 0.03544 -0.01422 -0.01496
Cu5 0.00041 0.00015 0.00007
Cu6 -0.00216 0.00265 0.00070
Cu7 0.00179 -0.00293 -0.00240
Cu8 0.00056 0.00013 -0.00023
Cu9 -0.00042 -0.00016 0.00016
Cu10 -0.00194 0.00242 0.00346

P1 moved by -0.01500 0.00001 0.00001
O1 0.00182 -0.00397 -0.00173
O2 0.00009 -0.00104 0.00103
O3 0.00008 -0.00064 -0.00095
O4 -0.08348 0.04851 -0.04839
O5 0.00201 0.00023 0.00798
O6 -0.13118 0.01908 0.11657
O7 0.00439 0.00233 -0.00511
O8 0.00826 0.00347 0.00736
O9 0.00047 -0.00014 -0.00129
O10 -0.11666 -0.13162 -0.07690
O11 -0.00349 0.00354 0.00316
O12 0.00085 -0.00690 0.00146
O13 -0.00023 0.00234 -0.00158
O14 -0.46373 0.01202 -0.08855
O15 -0.00336 -0.00786 0.00215
O16 -0.00146 0.00622 0.00231
O17 0.00247 -0.00339 -0.00231
O18 -0.00134 0.00059 0.00030
O19 0.00009 -0.00063 -0.00028
O20 -0.00143 0.00247 0.00072
O21 -0.00287 0.00384 0.00245
O22 -0.00015 -0.00107 0.00166
O23 0.00032 0.00059 0.00331
O24 -0.00008 0.00106 0.00104
O25 0.00014 0.00105 -0.00192
O26 -0.00033 -0.00061 -0.00351
O27 -0.00212 0.00008 -0.00075
O28 0.00139 -0.00242 -0.00096
O29 -0.00136 0.00529 -0.00533
O30 0.00208 -0.00014 0.00062
O31 0.00046 -0.00304 0.00282
O32 0.00141 -0.00003 -0.00084
P1 0.90742 0.04408 0.07993
P2 -0.00253 0.00314 0.00688
P3 -0.00720 0.01174 -0.01675
P4 0.00349 0.00014 0.00015
P5 0.00079 -0.00262 0.00027
P6 -0.00078 0.00265 0.00017
P7 -0.00221 0.00043 -0.00183
P8 0.00259 -0.00362 0.00173
Ca1 0.00041 -0.00373 0.00343
Ca2 -0.00037 0.00372 -0.00307
Cu1 0.00423 -0.01249 0.01599
Cu2 -0.07293 -0.01763 -0.01150
Cu3 -0.00373 0.00100 -0.00760
Cu4 -0.03977 0.02094 0.01795
Cu5 -0.00041 -0.00013 -0.00061
Cu6 -0.00210 0.00258 0.00124
Cu7 0.00180 -0.00292 -0.00219
Cu8 0.00057 0.00019 -0.00008
Cu9 -0.00072 -0.00015 0.00017
Cu10 -0.00165 0.00344 0.00115

P1 moved by -0.00531 0.01403 0.00001
O1 0.00156 -0.00358 -0.00121
O2 -0.00132 -0.00220 0.00658
O3 0.00011 0.00007 -0.00015
O4 -0.07842 0.25412 -0.12892
O5 0.00524 0.00236 0.01035
O6 -0.07490 0.07089 0.07078
O7 0.00475 0.00784 0.00046
O8 0.00666 0.00312 0.00296
O9 0.00109 0.00177 -0.00180
O10 0.07294 0.33901 0.16555
O11 -0.00116 0.01020 -0.00071
O12 -0.00245 -0.00974 -0.00897
O13 -0.00041 0.00131 0.00038
O14 -0.17333 0.08134 -0.02685
O15 0.00039 -0.00725 0.00416
O16 -0.00851 -0.00379 0.00212
O17 0.00282 -0.00337 -0.00182
O18 -0.00152 0.00043 0.00154
O19 0.00013 -0.00061 0.00023
O20 -0.00138 0.00222 0.00196
O21 -0.00267 0.00398 0.00309
O22 -0.00045 -0.00104 0.00302
O23 0.00041 0.00081 0.00431
O24 0.00003 0.00123 0.00164
O25 -0.00017 0.00105 -0.00055
O26 -0.00024 -0.00039 -0.00251
O27 -0.00189 0.00031 -0.00001
O28 0.00145 -0.00267 0.00028
O29 -0.00134 0.00392 -0.00396
O30 0.00231 0.00009 0.00137
O31 0.00053 -0.00344 0.00368
O32 0.00124 -0.00002 0.00025
P1 0.26308 -0.82744 -0.07882
P2 -0.00636 -0.01461 0.00833
P3 -0.01579 0.00956 -0.00598
P4 0.00608 -0.00096 -0.00374
P5 0.00079 -0.00271 -0.00191
P6 -0.00078 0.00253 -0.00201
P7 -0.00229 0.00053 -0.00361
P8 0.00230 -0.00274 0.00009
Ca1 0.00037 -0.00373 0.00175
Ca2 -0.00039 0.00372 -0.00474
Cu1 0.00709 -0.00763 0.00573
Cu2 -0.03008 0.00143 0.00539
Cu3 -0.00859 0.01092 -0.03276
Cu4 0.03690 0.07855 0.00651
Cu5 -0.00138 0.00178 0.00215
Cu6 -0.00219 0.00271 0.00086
Cu7 0.00159 -0.00283 -0.00356
Cu8 0.00047 -0.00008 -0.00083
Cu9 -0.00075 -0.00039 -0.00053
Cu10 -0.00161 0.00343 0.00039

P1 moved by 0.00531 -0.01403 -0.00001
O1 0.00225 -0.00428 -0.00201
O2 0.00020 0.00056 -0.00472
O3 0.00000 -0.00144 -0.00172
O4 0.08447 -0.27436 0.14414
O5 -0.00904 0.00539 -0.00698
O6 0.07412 -0.07086 -0.07127
O7 -0.00464 -0.00579 0.00140
O8 -0.00675 -0.00164 -0.00104
O9 -0.00041 -0.00043 0.00157
O10 -0.06188 -0.32159 -0.15320
O11 -0.00253 -0.00174 0.00488
O12 0.00326 0.00485 0.01320
O13 0.00017 0.00340 -0.00347
O14 0.17278 -0.09204 0.02178
O15 -0.00015 0.00243 -0.00110
O16 0.00981 0.00559 -0.00366
O17 0.00287 -0.00432 -0.00320
O18 -0.00127 -0.00036 -0.00013
O19 0.00001 -0.00151 -0.00242
O20 -0.00146 0.00267 -0.00028
O21 -0.00302 0.00371 0.00193
O22 0.00010 -0.00109 0.00056
O23 0.00022 0.00038 0.00249
O24 -0.00019 0.00091 0.00055
O25 0.00055 0.00106 -0.00305
O26 -0.00040 -0.00080 -0.00431
O27 -0.00232 -0.00010 -0.00139
O28 0.00137 -0.00220 -0.00199
O29 0.00034 0.00226 -0.00197
O30 0.00190 -0.00032 0.00001
O31 0.00043 -0.00272 0.00217
O32 0.00154 -0.00004 -0.00172
P1 -0.27022 0.83544 0.04869
P2 -0.00018 0.01378 -0.01084
P3 0.00953 -0.01002 0.00487
P4 0.00007 0.00140 0.00443
P5 0.00078 -0.00253 0.00204
P6 -0.00079 0.00271 0.00195
P7 -0.00215 0.00042 -0.00040
P8 0.00214 0.00174 0.00397
Ca1 0.00038 -0.00372 0.00474
Ca2 -0.00036 0.00372 -0.00171
Cu1 -0.00275 0.00224 -0.00761
Cu2 0.03028 -0.00106 -0.00504
Cu3 0.01309 -0.01731 0.03012
Cu4 -0.04182 -0.07308 -0.00319
Cu5 0.00141 -0.00175 -0.00269
Cu6 -0.00206 0.00253 0.00107
Cu7 0.00201 -0.00302 -0.00103
Cu8 0.00066 0.00040 0.00052
Cu9 -0.00038 0.00008 0.00086
Cu10 -0.00197 0.00243 0.00422

P1 moved by -0.00045 -0.00108 0.01495
O1 0.00014 -0.00479 -0.00690
O2 0.00193 -0.00055 -0.00823
O3 -0.00084 -0.00176 -0.00618
O4 0.04791 -0.15162 0.19738
O5 -0.00423 0.00442 0.00473
O6 -0.12097 0.01352 0.31362
O7 0.00050 -0.00083 -0.00214
O8 0.00313 0.00748 0.00199
O9 0.00248 -0.00051 -0.00853
O10 0.05588 0.17514 0.18783
O11 -0.00176 0.00065 -0.00473
O12 0.00258 -0.00288 0.00285
O13 -0.00123 0.00577 -0.01057
O14 0.08245 0.00841 0.11666
O15 -0.00516 -0.00848 -0.00046
O16 -0.00410 -0.00645 0.03941
O17 0.00070 -0.00429 -0.00797
O18 0.00015 0.00058 -0.00935
O19 -0.00057 -0.00172 -0.00601
O20 -0.00187 0.00453 -0.00987
O21 -0.00475 0.00302 -0.00305
O22 0.00245 -0.00134 -0.00974
O23 -0.00049 -0.00129 -0.00528
O24 -0.00084 -0.00001 -0.00425
O25 0.00278 0.00074 -0.01316
O26 -0.00112 -0.00250 -0.01209
O27 -0.00413 -0.00188 -0.00722
O28 0.00093 -0.00037 -0.01154
O29 -0.00216 0.00698 -0.01350
O30 0.00009 -0.00209 -0.00583
O31 -0.00073 0.00021 -0.00592
O32 0.00289 0.00010 -0.01047
P1 -0.04890 -0.02059 -0.83412
P2 -0.01113 0.00815 0.01530
P3 0.01387 0.00011 -0.01441
P4 0.00317 -0.00170 0.01639
P5 0.00093 -0.00179 0.01893
P6 -0.00053 0.00345 0.01878
P7 -0.00139 -0.00184 0.01381
P8 0.00338 -0.00533 0.01783
Ca1 0.00060 -0.00375 0.01785
Ca2 -0.00018 0.00370 0.01134
Cu1 -0.00083 -0.00835 0.04070
Cu2 -0.02927 0.02597 -0.02313
Cu3 0.00709 -0.01956 0.02186
Cu4 0.00703 -0.02597 -0.05409
Cu5 0.00214 0.00258 0.00543
Cu6 -0.00117 0.00233 0.01137
Cu7 0.00293 -0.00323 0.00880
Cu8 0.00134 0.00252 0.00647
Cu9 0.00004 0.00223 0.00681
Cu10 -0.00118 0.00291 0.01256

P1 moved by 0.00045 0.00108 -0.01495
O1 0.00366 -0.00307 0.00370
O2 -0.00305 -0.00109 0.01007
O3 0.00095 0.00039 0.00433
O4 -0.04492 0.14399 -0.19662
O5 0.00038 0.00332 -0.00167
O6 0.13915 -0.02000 -0.34126
O7 -0.00027 0.00289 0.00413
O8 -0.00329 -0.00611 -0.00020
O9 -0.00180 0.00182 0.00836
O10 -0.05363 -0.17096 -0.19011
O11 -0.00187 0.00780 0.00890
O12 -0.00177 -0.00212 0.00162
O13 0.00100 -0.00107 0.00750
O14 -0.07717 -0.01713 -0.11926
O15 0.00541 0.00384 0.00351
O16 0.00542 0.00819 -0.04124
O17 0.00500 -0.00339 0.00295
O18 -0.00294 -0.00053 0.01078
O19 0.00070 -0.00041 0.00381
O20 -0.00097 0.00035 0.01158
O21 -0.00094 0.00467 0.00809
O22 -0.00281 -0.00079 0.01335
O23 0.00111 0.00249 0.01209
O24 0.00068 0.00215 0.00645
O25 -0.00241 0.00137 0.00957
O26 0.00049 0.00133 0.00529
O27 -0.00008 0.00209 0.00583
O28 0.00188 -0.00450 0.00984
O29 0.00116 -0.00083 0.00758
O30 0.00412 0.00187 0.00722
O31 0.00169 -0.00637 0.01180
O32 -0.00011 -0.00017 0.00904
P1 0.02783 0.03388 0.85869
P2 0.00438 -0.00878 -0.01787
P3 -0.01995 -0.00071 0.01383
P4 0.00299 0.00215 -0.01574
P5 0.00063 -0.00345 -0.01885
P6 -0.00104 0.00179 -0.01887
P7 -0.00304 0.00279 -0.01787
P8 0.00105 0.00439 -0.01379
Ca1 0.00016 -0.00370 -0.01140
Ca2 -0.00057 0.00375 -0.01781
Cu1 0.00540 0.00320 -0.04328
Cu2 0.02933 -0.02619 0.02401
Cu3 -0.00245 0.01317 -0.02456
Cu4 -0.01124 0.03168 0.05658
Cu5 -0.00209 -0.00253 -0.00597
Cu6 -0.00309 0.00291 -0.00947
Cu7 0.00066 -0.00262 -0.01342
Cu8 -0.00021 -0.00220 -0.00680
Cu9 -0.00117 -0.00255 -0.00649
Cu10 -0.00242 0.00295 -0.00797

P3 moved by 0.01500 -0.00001 -0.00001
O1 0.00191 -0.00394 -0.00159
O2 -0.00049 -0.00079 0.00098
O3 0.00001 -0.00071 -0.00087
O4 0.00310 0.00790 -0.00269
O5 0.46494 -0.01389 0.08915
O6 0.00162 -0.00611 -0.00297
O7 0.00006 0.00060 0.00017
O8 0.11735 0.13184 0.07786
O9 0.00030 0.00018 0.00029
O10 -0.00842 -0.00377 -0.00744
O11 -0.00150 0.00382 0.00190
O12 0.00124 -0.00468 0.00444
O13 -0.00008 0.00238 -0.00148
O14 -0.00207 -0.00057 -0.00849
O15 0.08264 -0.04780 0.04734
O16 0.13165 -0.01883 -0.11742
O17 0.00442 -0.00313 -0.00358
O18 -0.00145 0.00086 0.00186
O19 -0.00467 -0.00253 0.00497
O20 -0.00141 0.00243 0.00097
O21 -0.00282 0.00385 0.00259
O22 -0.00023 -0.00107 0.00191
O23 0.00032 0.00059 0.00349
O24 -0.00005 0.00108 0.00119
O25 -0.00041 0.00128 -0.00185
O26 -0.00031 -0.00057 -0.00331
O27 -0.00206 0.00018 -0.00057
O28 0.00152 -0.00241 -0.00079
O29 -0.00100 0.00752 -0.00243
O30 0.00213 -0.00010 0.00077
O31 0.00050 -0.00313 0.00303
O32 0.00137 -0.00004 -0.00061
P1 0.00739 -0.01153 0.01761
P2 -0.00366 0.00260 -0.00101
P3 -0.90865 -0.04418 -0.08075
P4 0.00310 0.00026 0.00024
P5 0.00078 -0.00263 -0.00016
P6 -0.00119 0.00259 0.00005
P7 -0.00224 0.00052 -0.00222
P8 0.00169 -0.00391 -0.00584
Ca1 0.00034 -0.00374 0.00297
Ca2 -0.00039 0.00375 -0.00339
Cu1 0.03957 -0.02005 -0.01742
Cu2 0.07295 0.01762 0.01207
Cu3 0.00210 -0.00350 -0.00029
Cu4 -0.00441 0.01290 -0.01543
Cu5 0.00015 0.00001 -0.00025
Cu6 -0.00217 0.00260 0.00081
Cu7 0.00177 -0.00294 -0.00240
Cu8 0.00056 0.00013 -0.00023
Cu9 -0.00016 -0.00005 0.00056
Cu10 0.00433 -0.00096 0.00825

P3 moved by -0.01500 0.00001 0.00001
O1 0.00192 -0.00393 -0.00160
O2 -0.00064 -0.00082 0.00083
O3 0.00011 -0.00066 -0.00096
O4 -0.00379 -0.00304 -0.00138
O5 -0.41630 0.01895 -0.07333
O6 -0.00235 0.00459 0.00293
O7 0.00012 0.00149 0.00179
O8 -0.11460 -0.13219 -0.07702
O9 0.00036 0.00116 -0.00050
O10 0.00826 0.00168 0.00544
O11 -0.00222 0.00470 0.00233
O12 -0.00047 -0.00020 -0.00030
O13 -0.00014 0.00235 -0.00158
O14 0.00594 -0.00771 0.00431
O15 -0.08082 0.04201 -0.04369
O16 -0.13269 0.02118 0.12459
O17 0.00131 -0.00454 -0.00146
O18 -0.00135 -0.00077 -0.00037
O19 0.00473 0.00040 -0.00697
O20 -0.00143 0.00245 0.00074
O21 -0.00287 0.00384 0.00247
O22 -0.00016 -0.00107 0.00169
O23 0.00031 0.00060 0.00334
O24 -0.00008 0.00106 0.00105
O25 0.00080 0.00085 -0.00176
O26 -0.00033 -0.00061 -0.00349
O27 -0.00215 0.00004 -0.00081
O28 0.00130 -0.00246 -0.00089
O29 0.00006 -0.00123 -0.00336
O30 0.00208 -0.00013 0.00063
O31 0.00046 -0.00305 0.00284
O32 0.00140 -0.00003 -0.00081
P1 -0.00105 0.01235 -0.01487
P2 -0.00285 -0.00353 -0.00159
P3 0.84737 0.04846 0.05808
P4 0.00305 0.00020 0.00040
P5 0.00079 -0.00262 0.00023
P6 -0.00040 0.00265 -0.00015
P7 -0.00221 0.00043 -0.00187
P8 0.00261 0.00282 0.00970
Ca1 0.00042 -0.00374 0.00347
Ca2 -0.00037 0.00372 -0.00311
Cu1 -0.03545 0.01405 0.01549
Cu2 -0.07239 -0.01687 -0.01083
Cu3 0.00237 -0.00246 -0.00269
Cu4 -0.00020 -0.00685 0.01846
Cu5 -0.00013 0.00000 -0.00030
Cu6 -0.00209 0.00263 0.00109
Cu7 0.00181 -0.00292 -0.00221
Cu8 0.00057 0.00018 -0.00010
Cu9 -0.00095 -0.00027 -0.00026
Cu10 -0.00771 0.00683 -0.00365

P3 moved by -0.00531 0.01403 0.00001
O1 0.00210 -0.00383 -0.00100
O2 -0.00089 -0.00084 0.00203
O3 0.00017 -0.00054 -0.00035
O4 -0.00010 -0.00230 0.00062
O5 -0.17412 0.09217 -0.02293
O6 -0.00956 -0.00539 0.00274
O7 0.00015 0.00151 0.00229
O8 0.06194 0.31876 0.15336
O9 0.00013 0.00105 0.00079
O10 0.00659 0.00122 0.00099
O11 -0.00190 0.00474 0.00280
O12 -0.00046 -0.00160 0.00113
O13 0.00000 0.00196 -0.00053
O14 0.00896 -0.00566 0.00641
O15 -0.08377 0.27391 -0.14369
O16 -0.07387 0.07081 0.07039
O17 0.00365 0.00235 -0.00501
O18 -0.00063 0.00148 -0.00060
O19 0.00541 0.00624 -0.00170
O20 -0.00139 0.00214 0.00199
O21 -0.00264 0.00394 0.00312
O22 -0.00046 -0.00104 0.00305
O23 0.00014 0.00128 0.00443
O24 0.00001 0.00119 0.00168
O25 -0.00064 -0.00024 0.00372
O26 -0.00023 -0.00038 -0.00250
O27 -0.00245 0.00036 -0.00023
O28 0.00095 -0.00321 0.00121
O29 -0.00336 -0.00468 -0.01397
O30 0.00231 0.00011 0.00140
O31 0.00061 -0.00344 0.00390
O32 0.00123 -0.00005 0.00035
P1 -0.00930 0.01029 -0.00379
P2 -0.00304 -0.00269 -0.00329
P3 0.27025 -0.83294 -0.04804
P4 0.00309 0.00041 -0.00146
P5 0.00077 -0.00270 -0.00198
P6 0.00238 0.00157 -0.00400
P7 -0.00230 0.00072 -0.00375
P8 -0.00091 -0.01494 0.01077
Ca1 0.00039 -0.00377 0.00240
Ca2 -0.00040 0.00366 -0.00490
Cu1 0.04170 0.07381 0.00390
Cu2 -0.03021 0.00068 0.00556
Cu3 0.00240 -0.00247 -0.00344
Cu4 0.00267 -0.00192 0.00798
Cu5 -0.00020 -0.00018 -0.00093
Cu6 -0.00223 0.00266 -0.00017
Cu7 0.00167 -0.00289 -0.00352
Cu8 0.00048 -0.00010 -0.00088
Cu9 -0.00194 0.00152 0.00260
Cu10 -0.01318 0.01728 -0.02900

P3 moved by 0.00531 -0.01403 -0.00001
O1 0.00171 -0.00403 -0.00220
O2 -0.00025 -0.00079 -0.00024
O3 -0.00005 -0.00083 -0.00150
O4 -0.00065 0.00724 -0.00468
O5 0.17470 -0.08209 0.02702
O6 0.00871 0.00384 -0.00278
O7 0.00004 0.00058 -0.00034
O8 -0.07323 -0.33653 -0.16574
O9 0.00054 0.00031 -0.00099
O10 -0.00679 -0.00342 -0.00302
O11 -0.00180 0.00377 0.00143
O12 0.00123 -0.00328 0.00300
O13 -0.00024 0.00274 -0.00253
O14 -0.00527 -0.00273 -0.01080
O15 0.07731 -0.25350 0.12758
O16 0.07511 -0.07058 -0.07151
O17 0.00204 -0.00999 0.00006
O18 -0.00217 -0.00139 0.00204
O19 -0.00518 -0.00831 -0.00039
O20 -0.00145 0.00274 -0.00028
O21 -0.00305 0.00376 0.00192
O22 0.00010 -0.00109 0.00056
O23 0.00049 -0.00008 0.00239
O24 -0.00016 0.00095 0.00052
O25 0.00099 0.00236 -0.00739
O26 -0.00041 -0.00080 -0.00430
O27 -0.00175 -0.00014 -0.00114
O28 0.00186 -0.00166 -0.00288
O29 0.00232 0.01087 0.00795
O30 0.00190 -0.00033 0.00000
O31 0.00035 -0.00273 0.00199
O32 0.00155 -0.00001 -0.00178
P1 0.01593 -0.00932 0.00681
P2 -0.00347 0.00178 0.00069
P3 -0.26306 0.82502 0.07991
P4 0.00305 0.00004 0.00210
P5 0.00080 -0.00255 0.00204
P6 -0.00397 0.00367 0.00389
P7 -0.00213 0.00023 -0.00032
P8 0.00537 0.01385 -0.00681
Ca1 0.00037 -0.00368 0.00403
Ca2 -0.00035 0.00379 -0.00160
Cu1 -0.03698 -0.07856 -0.00616
Cu2 0.02997 -0.00107 -0.00482
Cu3 0.00205 -0.00349 0.00047
Cu4 -0.00721 0.00802 -0.00504
Cu5 0.00022 0.00019 0.00037
Cu6 -0.00203 0.00258 0.00206
Cu7 0.00192 -0.00296 -0.00111
Cu8 0.00065 0.00041 0.00055
Cu9 0.00080 -0.00186 -0.00229
Cu10 0.00954 -0.01098 0.03325

P3 moved by -0.00045 -0.00108 0.01495
O1 0.00025 -0.00479 -0.00682
O2 0.00142 -0.00095 -0.00887
O3 -0.00059 -0.00173 -0.00615
O4 -0.00569 -0.00376 -0.00399
O5 0.07835 0.01653 0.11902
O6 -0.00516 -0.00804 0.04050
O7 -0.00048 0.00036 -0.00383
O8 0.05449 0.17146 0.19181
O9 0.00238 0.00089 -0.01037
O10 0.00312 0.00577 0.00016
O11 -0.00376 0.00372 -0.00301
O12 -0.00121 0.00161 -0.00857
O13 -0.00129 0.00570 -0.01044
O14 -0.00043 -0.00372 0.00106
O15 0.04412 -0.14327 0.19508
O16 -0.13916 0.01989 0.34069
O17 0.00259 -0.00727 -0.00973
O18 0.00021 -0.00100 -0.00765
O19 0.00025 -0.00288 -0.00420
O20 -0.00186 0.00455 -0.00989
O21 -0.00478 0.00304 -0.00307
O22 0.00245 -0.00135 -0.00978
O23 -0.00063 -0.00128 -0.00530
O24 -0.00084 -0.00001 -0.00424
O25 0.00321 0.00116 -0.01253
O26 -0.00112 -0.00251 -0.01211
O27 -0.00422 -0.00185 -0.00722
O28 0.00100 -0.00036 -0.01163
O29 0.00154 0.00287 -0.00261
O30 0.00009 -0.00211 -0.00585
O31 -0.00077 0.00025 -0.00603
O32 0.00290 0.00012 -0.01053
P1 0.02022 0.00086 -0.01287
P2 -0.00305 -0.00477 0.01461
P3 -0.02929 -0.03452 -0.85934
P4 0.00301 -0.00172 0.01614
P5 0.00092 -0.00177 0.01897
P6 -0.00047 0.00339 0.01878
P7 -0.00138 -0.00194 0.01389
P8 -0.00430 0.00720 0.01870
Ca1 0.00046 -0.00377 0.01779
Ca2 -0.00019 0.00372 0.01141
Cu1 0.01130 -0.03120 -0.05608
Cu2 -0.02933 0.02618 -0.02309
Cu3 0.00287 -0.00299 0.00827
Cu4 -0.00548 -0.00298 0.04391
Cu5 0.00087 0.00179 0.00552
Cu6 -0.00101 0.00236 0.01163
Cu7 0.00292 -0.00321 0.00881
Cu8 0.00134 0.00252 0.00650
Cu9 0.00133 0.00300 0.00671
Cu10 0.00284 -0.01320 0.02582

P3 moved by 0.00045 0.00108 -0.01495
O1 0.00357 -0.00308 0.00362
O2 -0.00254 -0.00066 0.01066
O3 0.00071 0.00035 0.00432
O4 0.00494 0.00850 -0.00008
O5 -0.08371 -0.00844 -0.11747
O6 0.00429 0.00657 -0.04024
O7 0.00067 0.00173 0.00578
O8 -0.05712 -0.17654 -0.18974
O9 -0.00171 0.00046 0.01012
O10 -0.00325 -0.00783 -0.00204
O11 0.00004 0.00480 0.00723
O12 0.00198 -0.00644 0.01271
O13 0.00106 -0.00099 0.00734
O14 0.00419 -0.00467 -0.00515
O15 -0.04755 0.15092 -0.19676
O16 0.12139 -0.01321 -0.31462
O17 0.00303 -0.00036 0.00475
O18 -0.00301 0.00111 0.00902
O19 -0.00015 0.00080 0.00196
O20 -0.00097 0.00034 0.01159
O21 -0.00093 0.00466 0.00811
O22 -0.00280 -0.00078 0.01337
O23 0.00126 0.00247 0.01211
O24 0.00068 0.00214 0.00644
O25 -0.00286 0.00096 0.00890
O26 0.00049 0.00134 0.00531
O27 0.00002 0.00207 0.00584
O28 0.00181 -0.00451 0.00993
O29 -0.00258 0.00342 -0.00367
O30 0.00412 0.00187 0.00724
O31 0.00173 -0.00639 0.01190
O32 -0.00012 -0.00018 0.00906
P1 -0.01377 0.00024 0.01535
P2 -0.00346 0.00380 -0.01718
P3 0.05070 0.02204 0.83666
P4 0.00313 0.00218 -0.01544
P5 0.00064 -0.00346 -0.01886
P6 -0.00113 0.00185 -0.01890
P7 -0.00305 0.00289 -0.01789
P8 0.00899 -0.00850 -0.01467
Ca1 0.00031 -0.00369 -0.01133
Ca2 -0.00058 0.00375 -0.01786
Cu1 -0.00728 0.02621 0.05464
Cu2 0.02923 -0.02597 0.02330
Cu3 0.00161 -0.00295 -0.01123
Cu4 0.00069 0.00881 -0.04026
Cu5 -0.00085 -0.00177 -0.00606
Cu6 -0.00325 0.00286 -0.00969
Cu7 0.00067 -0.00265 -0.01341
Cu8 -0.00021 -0.00220 -0.00682
Cu9 -0.00250 -0.00336 -0.00639
Cu10 -0.00661 0.01949 -0.02149

P5 moved by 0.01500 -0.00001 -0.00001
O1 0.00224 -0.00443 -0.00191
O2 -0.00056 -0.00132 0.00110
O3 -0.00001 -0.00121 -0.00186
O4 -0.00036 0.00245 -0.00207
O5 -0.00192 0.00394 0.00156
O6 -0.00034 -0.00069 0.00001
O7 0.00003 0.00099 0.00091
O8 -0.00007 0.00068 0.00088
O9 0.00046 0.00070 -0.00028
O10 -0.00010 -0.00106 -0.00104
O11 -0.00189 0.00424 0.00201
O12 0.00037 -0.00236 0.00190
O13 0.00068 0.00027 0.00060
O14 0.00184 -0.00428 -0.00217
O15 0.00010 -0.00234 0.00142
O16 0.00060 0.00082 -0.00098
O17 0.00292 -0.00383 -0.00249
O18 -0.00159 0.00032 -0.00008
O19 0.00007 -0.00113 -0.00121
O20 0.12733 -0.10871 0.09164
O21 -0.00650 0.00606 -0.00423
O22 0.14614 -0.00736 -0.13849
O23 -0.00099 0.00255 0.00788
O24 -0.00827 -0.00296 -0.00562
O25 -0.00006 0.00184 -0.00121
O26 0.09558 0.04674 0.03000
O27 -0.00076 -0.00005 -0.00116
O28 0.00330 0.00112 -0.00079
O29 -0.00043 0.00317 -0.00309
O30 0.40121 0.01083 0.07043
O31 0.00400 0.00335 0.00069
O32 0.00694 -0.00852 -0.00931
P1 0.00325 0.00048 0.00144
P2 -0.00326 -0.00048 -0.00104
P3 -0.00307 -0.00024 -0.00019
P4 0.00267 0.00345 0.00089
P5 -0.86701 0.06345 -0.03621
P6 -0.00243 -0.00088 -0.00163
P7 -0.00022 -0.00815 0.01742
P8 0.00187 -0.00047 0.00244
Ca1 -0.00384 -0.00301 0.01009
Ca2 0.02889 -0.01605 -0.02347
Cu1 0.00215 -0.00262 -0.00085
Cu2 0.00000 0.00001 0.00033
Cu3 0.00221 -0.00299 -0.00144
Cu4 -0.00222 0.00297 0.00160
Cu5 0.00019 0.00004 -0.00015
Cu6 -0.00218 0.00203 0.00248
Cu7 0.00070 0.00601 -0.02052
Cu8 0.07427 0.01374 0.01325
Cu9 -0.00019 -0.00008 0.00019
Cu10 -0.00178 0.00297 0.00229

P5 moved by -0.01500 0.00001 0.00001
O1 0.00156 -0.00343 -0.00130
O2 -0.00057 -0.00030 0.00064
O3 0.00014 -0.00017 -0.00001
O4 -0.00036 0.00240 -0.00196
O5 -0.00190 0.00396 0.00164
O6 -0.00037 -0.00069 0.00017
O7 0.00015 0.00110 0.00103
O8 -0.00005 0.00070 0.00096
O9 0.00022 0.00066 0.00004
O10 -0.00008 -0.00104 -0.00094
O11 -0.00182 0.00428 0.00220
O12 0.00037 -0.00248 0.00214
O13 -0.00096 0.00448 -0.00376
O14 0.00186 -0.00426 -0.00208
O15 0.00012 -0.00239 0.00158
O16 0.00057 0.00082 -0.00082
O17 0.00277 -0.00386 -0.00254
O18 -0.00119 -0.00027 0.00150
O19 0.00007 -0.00100 -0.00101
O20 -0.13223 0.11118 -0.08829
O21 0.00067 0.00138 0.00919
O22 -0.14368 0.00521 0.13179
O23 0.00160 -0.00141 -0.00117
O24 0.00811 0.00510 0.00786
O25 0.00044 0.00026 -0.00241
O26 -0.09796 -0.05052 -0.03856
O27 -0.00349 0.00025 -0.00023
O28 -0.00051 -0.00604 -0.00092
O29 -0.00054 0.00299 -0.00279
O30 -0.44863 -0.01298 -0.08012
O31 -0.00308 -0.00954 0.00522
O32 -0.00416 0.00858 0.00813
P1 0.00326 0.00047 0.00118
P2 -0.00325 -0.00049 -0.00151
P3 -0.00307 -0.00021 -0.00044
P4 0.00347 -0.00305 -0.00018
P5 0.92178 -0.06214 0.05806
P6 0.00090 0.00621 0.00161
P7 -0.00406 0.00923 -0.02162
P8 0.00257 -0.00048 0.00163
Ca1 0.00452 -0.00441 -0.00372
Ca2 -0.02966 0.02466 0.01747
Cu1 0.00211 -0.00262 -0.00103
Cu2 -0.00002 -0.00002 0.00024
Cu3 0.00225 -0.00296 -0.00152
Cu4 -0.00224 0.00298 0.00141
Cu5 -0.00016 -0.00002 -0.00039
Cu6 -0.00208 0.00322 -0.00057
Cu7 0.00306 -0.01196 0.01588
Cu8 -0.07371 -0.01406 -0.01419
Cu9 -0.00095 -0.00023 0.00015
Cu10 -0.00180 0.00288 0.00235

P5 moved by -0.00531 0.01403 0.00001
O1 0.00167 -0.00363 -0.00175
O2 -0.00047 -0.00051 0.00031
O3 0.00000 -0.00044 -0.00043
O4 -0.00042 0.00258 -0.00242
O5 -0.00198 0.00391 0.00137
O6 -0.00026 -0.00070 -0.00035
O7 0.00009 0.00102 0.00074
O8 -0.00009 0.00064 0.00068
O9 0.00033 0.00064 -0.00054
O10 -0.00012 -0.00110 -0.00122
O11 -0.00191 0.00423 0.00190
O12 0.00031 -0.00229 0.00165
O13 -0.00095 0.00340 -0.00351
O14 0.00178 -0.00431 -0.00236
O15 0.00007 -0.00222 0.00113
O16 0.00067 0.00081 -0.00134
O17 0.00259 -0.00385 -0.00284
O18 -0.00089 -0.00077 0.00132
O19 -0.00004 -0.00102 -0.00129
O20 -0.14715 0.34649 -0.19521
O21 0.00369 0.00224 0.01048
O22 -0.06705 0.06923 0.05329
O23 0.00271 0.00356 -0.00099
O24 0.00606 0.00265 0.00119
O25 0.00081 0.00019 -0.00185
O26 0.01375 0.34396 0.15433
O27 -0.00169 0.00115 -0.00326
O28 -0.00133 -0.01088 0.00099
O29 -0.00060 0.00314 -0.00320
O30 -0.12616 0.08075 -0.01536
O31 0.00109 -0.00650 0.00438
O32 -0.00861 -0.00475 -0.00179
P1 0.00325 0.00038 0.00201
P2 -0.00327 -0.00058 -0.00061
P3 -0.00308 -0.00029 0.00039
P4 0.00319 -0.00202 0.00078
P5 0.36754 -0.88295 -0.01645
P6 -0.00350 0.00629 0.00495
P7 -0.01668 0.00765 -0.00247
P8 0.00280 -0.00074 0.00227
Ca1 0.00279 -0.02556 -0.00853
Ca2 -0.00775 0.06855 0.00663
Cu1 0.00216 -0.00264 -0.00047
Cu2 0.00004 0.00008 0.00054
Cu3 0.00230 -0.00298 -0.00099
Cu4 -0.00218 0.00296 0.00197
Cu5 -0.00002 0.00008 -0.00003
Cu6 -0.00178 0.00305 0.00070
Cu7 0.00622 -0.00567 0.00465
Cu8 -0.02570 0.00324 0.00682
Cu9 -0.00042 0.00065 0.00086
Cu10 -0.00181 0.00288 0.00290

P5 moved by 0.00531 -0.01403 -0.00001
O1 0.00214 -0.00422 -0.00145
O2 -0.00066 -0.00112 0.00147
O3 0.00013 -0.00093 -0.00140
O4 -0.00030 0.00226 -0.00158
O5 -0.00183 0.00400 0.00185
O6 -0.00045 -0.00069 0.00056
O7 0.00010 0.00108 0.00122
O8 -0.00003 0.00074 0.00119
O9 0.00034 0.00072 0.00033
O10 -0.00006 -0.00100 -0.00074
O11 -0.00179 0.00429 0.00233
O12 0.00043 -0.00256 0.00242
O13 0.00068 0.00134 0.00038
O14 0.00193 -0.00423 -0.00187
O15 0.00015 -0.00251 0.00190
O16 0.00049 0.00083 -0.00043
O17 0.00311 -0.00384 -0.00217
O18 -0.00190 0.00082 0.00012
O19 0.00019 -0.00110 -0.00090
O20 0.15693 -0.36958 0.22246
O21 -0.00939 0.00533 -0.00527
O22 0.06570 -0.07013 -0.04871
O23 -0.00207 -0.00235 0.00780
O24 -0.00618 -0.00038 0.00114
O25 -0.00043 0.00193 -0.00173
O26 -0.00819 -0.32356 -0.14435
O27 -0.00253 -0.00093 0.00189
O28 0.00412 0.00602 -0.00272
O29 -0.00037 0.00300 -0.00265
O30 0.12907 -0.08262 0.01671
O31 -0.00012 0.00019 0.00161
O32 0.01157 0.00488 0.00087
P1 0.00326 0.00057 0.00055
P2 -0.00323 -0.00038 -0.00199
P3 -0.00306 -0.00015 -0.00108
P4 0.00295 0.00241 -0.00014
P5 -0.38197 0.88421 -0.02775
P6 0.00195 -0.00105 -0.00502
P7 0.01228 -0.00673 -0.00223
P8 0.00164 -0.00020 0.00175
Ca1 -0.00204 0.01811 0.01506
Ca2 0.00607 -0.06106 -0.01236
Cu1 0.00209 -0.00260 -0.00146
Cu2 -0.00006 -0.00009 0.00000
Cu3 0.00216 -0.00297 -0.00200
Cu4 -0.00228 0.00299 0.00100
Cu5 0.00004 -0.00007 -0.00053
Cu6 -0.00247 0.00221 0.00118
Cu7 -0.00256 -0.00035 -0.00919
Cu8 0.02697 -0.00254 -0.00723
Cu9 -0.00072 -0.00096 -0.00055
Cu10 -0.00178 0.00298 0.00170

P5 moved by -0.00045 -0.00108 0.01495
O1 -0.00020 -0.00474 -0.00765
O2 0.00182 -0.00064 -0.01103
O3 -0.00076 -0.00171 -0.00659
O4 -0.00173 0.00641 -0.01261
O5 -0.00386 0.00293 -0.00457
O6 0.00203 -0.00085 -0.01160
O7 -0.00067 -0.00021 -0.00515
O8 -0.00086 -0.00059 -0.00526
O9 0.00267 0.00052 -0.01174
O10 -0.00089 -0.00234 -0.00712
O11 -0.00379 0.00321 -0.00402
O12 -0.00101 0.00154 -0.00852
O13 -0.00165 0.00702 -0.01316
O14 -0.00010 -0.00533 -0.00828
O15 -0.00124 0.00161 -0.00898
O16 0.00296 0.00069 -0.01262
O17 0.00067 -0.00482 -0.00908
O18 0.00032 0.00065 -0.01181
O19 -0.00085 -0.00242 -0.00747
O20 0.09784 -0.22039 0.26805
O21 -0.00388 0.00485 0.00566
O22 -0.13809 -0.01253 0.35150
O23 -0.00026 -0.00348 -0.00538
O24 0.00292 0.00627 0.00075
O25 0.00311 0.00035 -0.01461
O26 0.02823 0.15846 0.20472
O27 -0.00382 -0.00356 -0.00842
O28 0.00192 0.00195 -0.00733
O29 -0.00189 0.00709 -0.01361
O30 0.08358 0.01459 0.13257
O31 -0.00407 -0.00727 -0.00281
O32 0.00123 -0.00489 0.02890
P1 0.00306 -0.00170 0.01998
P2 -0.00343 -0.00267 0.01733
P3 -0.00324 -0.00245 0.01839
P4 0.00320 -0.00395 0.01886
P5 -0.04120 0.05494 -0.96714
P6 -0.00208 0.00728 0.02045
P7 0.00629 0.00312 -0.00804
P8 0.00282 -0.00319 0.02116
Ca1 0.00509 -0.00724 0.04827
Ca2 -0.01121 -0.00921 -0.05791
Cu1 0.00343 -0.00292 0.01154
Cu2 0.00120 0.00207 0.00709
Cu3 0.00356 -0.00333 0.01105
Cu4 -0.00091 0.00260 0.01399
Cu5 0.00111 0.00207 0.00649
Cu6 -0.00093 0.00245 0.01280
Cu7 -0.00200 -0.00890 0.03724
Cu8 -0.02474 0.02356 -0.02727
Cu9 0.00076 0.00248 0.00773
Cu10 -0.00048 0.00258 0.01523

P5 moved by 0.00045 0.00108 -0.01495
O1 0.00401 -0.00313 0.00442
O2 -0.00294 -0.00100 0.01277
O3 0.00087 0.00032 0.00471
O4 0.00101 -0.00155 0.00856
O5 0.00005 0.00497 0.00776
O6 -0.00273 -0.00054 0.01177
O7 0.00086 0.00231 0.00709
O8 0.00075 0.00197 0.00710
O9 -0.00199 0.00085 0.01148
O10 0.00070 0.00023 0.00514
O11 0.00008 0.00530 0.00822
O12 0.00174 -0.00637 0.01256
O13 0.00138 -0.00231 0.00999
O14 0.00379 -0.00322 0.00402
O15 0.00145 -0.00632 0.01197
O16 -0.00180 0.00095 0.01080
O17 0.00502 -0.00287 0.00405
O18 -0.00311 -0.00059 0.01317
O19 0.00098 0.00029 0.00525
O20 -0.09287 0.20877 -0.25850
O21 -0.00184 0.00268 -0.00078
O22 0.15887 0.00835 -0.37809
O23 0.00091 0.00464 0.01223
O24 -0.00310 -0.00413 0.00136
O25 -0.00273 0.00176 0.01100
O26 -0.02712 -0.15088 -0.20919
O27 -0.00036 0.00373 0.00700
O28 0.00091 -0.00675 0.00572
O29 0.00092 -0.00093 0.00772
O30 -0.07731 -0.01483 -0.12938
O31 0.00506 0.00121 0.00867
O32 0.00180 0.00476 -0.03035
P1 0.00344 0.00266 -0.01734
P2 -0.00307 0.00169 -0.01986
P3 -0.00289 0.00198 -0.01902
P4 0.00293 0.00441 -0.01812
P5 0.00933 -0.04976 0.98545
P6 0.00049 -0.00197 -0.02053
P7 -0.01073 -0.00232 0.00415
P8 0.00160 0.00224 -0.01704
Ca1 -0.00414 -0.00038 -0.04088
Ca2 0.01043 0.01657 0.05077
Cu1 0.00083 -0.00231 -0.01342
Cu2 -0.00121 -0.00207 -0.00652
Cu3 0.00090 -0.00261 -0.01399
Cu4 -0.00354 0.00334 -0.01098
Cu5 -0.00109 -0.00205 -0.00702
Cu6 -0.00332 0.00278 -0.01086
Cu7 0.00589 0.00315 -0.04242
Cu8 0.02584 -0.02352 0.02735
Cu9 -0.00188 -0.00278 -0.00739
Cu10 -0.00310 0.00327 -0.01059

P7 moved by 0.01500 -0.00001 -0.00001
O1 0.00341 -0.00323 -0.00296
O2 -0.00055 -0.00004 0.00139
O3 -0.00429 -0.00202 0.00460
O4 -0.00042 0.00259 -0.00245
O5 -0.00199 0.00391 0.00134
O6 -0.00025 -0.00070 -0.00040
O7 0.00003 0.00094 0.00068
O8 -0.00009 0.00064 0.00066
O9 -0.00018 0.00087 -0.00082
O10 -0.00012 -0.00111 -0.00125
O11 -0.00189 0.00424 0.00190
O12 0.00040 -0.00221 0.00152
O13 -0.00081 0.00702 -0.00165
O14 0.00177 -0.00432 -0.00238
O15 0.00005 -0.00219 0.00106
O16 0.00068 0.00081 -0.00139
O17 0.00276 -0.00388 -0.00279
O18 -0.00131 0.00006 0.00017
O19 0.00003 -0.00112 -0.00138
O20 0.00262 0.00616 0.00153
O21 0.43698 -0.01790 0.07925
O22 -0.00049 -0.00486 0.00143
O23 0.00032 0.00018 0.00314
O24 0.11391 0.12416 0.07648
O25 0.00032 0.00096 -0.00227
O26 -0.00464 -0.00048 -0.00883
O27 -0.00206 -0.00008 -0.00114
O28 0.00142 -0.00198 -0.00040
O29 -0.00054 0.00325 -0.00339
O30 -0.00183 0.00488 -0.00250
O31 0.08097 -0.04158 0.04266
O32 0.14656 -0.01433 -0.14142
P1 0.00325 0.00040 0.00209
P2 -0.00364 -0.00053 -0.00015
P3 -0.00308 -0.00031 0.00047
P4 0.00254 -0.00337 -0.00672
P5 0.00260 -0.01745 0.00763
P6 -0.00114 0.00311 0.00056
P7 -0.89026 -0.03966 -0.04640
P8 0.00224 -0.00059 0.00285
Ca1 0.00039 -0.00417 0.00482
Ca2 -0.00714 0.00797 -0.00849
Cu1 0.00218 -0.00264 -0.00042
Cu2 0.00004 0.00008 0.00057
Cu3 0.00227 -0.00296 -0.00110
Cu4 -0.00216 0.00295 0.00204
Cu5 0.00046 0.00025 0.00046
Cu6 0.00352 -0.00114 0.00732
Cu7 0.04110 -0.01920 -0.01866
Cu8 0.07824 0.01571 0.00937
Cu9 -0.00046 -0.00001 0.00049
Cu10 -0.00174 0.00291 0.00285

P7 moved by -0.01500 0.00001 0.00001
O1 0.00045 -0.00462 -0.00026
O2 -0.00060 -0.00156 0.00044
O3 0.00436 0.00064 -0.00625
O4 -0.00031 0.00225 -0.00155
O5 -0.00182 0.00400 0.00187
O6 -0.00046 -0.00068 0.00061
O7 0.00015 0.00115 0.00128
O8 -0.00002 0.00075 0.00120
O9 0.00085 0.00049 0.00055
O10 -0.00005 -0.00099 -0.00071
O11 -0.00181 0.00428 0.00233
O12 0.00034 -0.00264 0.00254
O13 0.00060 -0.00218 -0.00139
O14 0.00193 -0.00422 -0.00185
O15 0.00017 -0.00254 0.00196
O16 0.00048 0.00083 -0.00038
O17 0.00294 -0.00380 -0.00223
O18 -0.00149 0.00000 0.00127
O19 0.00011 -0.00100 -0.00082
O20 -0.00542 -0.00126 0.00016
O21 -0.39287 0.02215 -0.06270
O22 0.00009 0.00267 0.00200
O23 0.00030 0.00102 0.00369
O24 -0.11124 -0.12349 -0.07518
O25 0.00005 0.00115 -0.00130
O26 0.00402 -0.00069 0.00201
O27 -0.00215 0.00029 -0.00024
O28 0.00140 -0.00289 -0.00128
O29 -0.00042 0.00290 -0.00246
O30 0.00618 -0.00489 0.00399
O31 -0.07852 0.03408 -0.03594
O32 -0.14550 0.01492 0.14952
P1 0.00326 0.00056 0.00047
P2 -0.00290 -0.00042 -0.00242
P3 -0.00306 -0.00013 -0.00115
P4 0.00347 0.00369 0.00719
P5 -0.00121 0.01207 -0.00744
P6 -0.00044 0.00213 -0.00068
P7 0.83295 0.04611 0.02054
P8 0.00220 -0.00035 0.00118
Ca1 0.00037 -0.00328 0.00164
Ca2 0.00635 -0.00051 0.00207
Cu1 0.00207 -0.00261 -0.00150
Cu2 -0.00006 -0.00009 -0.00002
Cu3 0.00219 -0.00299 -0.00190
Cu4 -0.00229 0.00300 0.00093
Cu5 -0.00042 -0.00024 -0.00102
Cu6 -0.00758 0.00639 -0.00537
Cu7 -0.03763 0.01259 0.01405
Cu8 -0.07650 -0.01466 -0.00906
Cu9 -0.00067 -0.00030 -0.00018
Cu10 -0.00185 0.00294 0.00175

P7 moved by -0.00531 0.01403 0.00001
O1 0.00273 0.00215 -0.00409
O2 0.00009 0.00034 -0.00027
O3 0.00484 0.00648 -0.00111
O4 -0.00026 0.00188 -0.00076
O5 -0.00165 0.00409 0.00243
O6 -0.00067 -0.00065 0.00163
O7 0.00019 0.00187 0.00204
O8 0.00005 0.00087 0.00176
O9 -0.00056 -0.00064 0.00603
O10 0.00005 -0.00083 -0.00016
O11 -0.00211 0.00466 0.00280
O12 0.00014 -0.00365 0.00446
O13 -0.00326 -0.00531 -0.01241
O14 0.00209 -0.00408 -0.00129
O15 0.00029 -0.00290 0.00292
O16 0.00026 0.00083 0.00071
O17 0.00315 -0.00372 -0.00163
O18 -0.00164 -0.00001 0.00228
O19 0.00019 -0.00089 -0.00025
O20 -0.00182 -0.00010 0.00233
O21 -0.17076 0.09410 -0.01966
O22 -0.00774 -0.00428 0.00349
O23 0.00043 0.00115 0.00477
O24 0.05646 0.31208 0.15691
O25 -0.00023 0.00116 0.00000
O26 0.00379 0.00039 -0.00087
O27 -0.00184 0.00047 0.00038
O28 0.00150 -0.00299 0.00031
O29 -0.00029 0.00255 -0.00151
O30 0.00742 -0.00161 0.00654
O31 -0.07622 0.26970 -0.13616
O32 -0.07319 0.07242 0.08137
P1 0.00330 0.00058 -0.00116
P2 -0.00021 -0.00159 -0.00624
P3 -0.00303 0.00007 -0.00286
P4 0.00010 -0.01419 0.00892
P5 -0.00797 0.00672 0.00014
P6 -0.00066 0.00218 -0.00284
P7 0.26741 -0.82848 -0.06831
P8 0.00209 -0.00010 -0.00049
Ca1 0.00035 -0.00358 0.00048
Ca2 0.00347 0.00051 -0.00527
Cu1 0.00195 -0.00258 -0.00262
Cu2 -0.00019 -0.00028 -0.00063
Cu3 0.00211 -0.00286 -0.00216
Cu4 -0.00249 0.00309 -0.00030
Cu5 -0.00147 0.00168 0.00185
Cu6 -0.01339 0.01665 -0.03202
Cu7 0.04230 0.07307 0.00319
Cu8 -0.03245 0.00109 0.00768
Cu9 -0.00072 -0.00054 -0.00089
Cu10 -0.00197 0.00298 0.00056

P7 moved by 0.00531 -0.01403 -0.00001
O1 0.00106 -0.00996 0.00094
O2 -0.00123 -0.00194 0.00204
O3 -0.00464 -0.00781 -0.00064
O4 -0.00047 0.00297 -0.00324
O5 -0.00217 0.00381 0.00078
O6 -0.00004 -0.00073 -0.00143
O7 0.00000 0.00022 -0.00009
O8 -0.00017 0.00052 0.00010
O9 0.00122 0.00201 -0.00636
O10 -0.00022 -0.00127 -0.00180
O11 -0.00160 0.00386 0.00143
O12 0.00060 -0.00119 -0.00040
O13 0.00295 0.01008 0.00914
O14 0.00162 -0.00446 -0.00294
O15 -0.00007 -0.00183 0.00010
O16 0.00090 0.00081 -0.00249
O17 0.00255 -0.00397 -0.00339
O18 -0.00115 0.00006 -0.00084
O19 -0.00005 -0.00123 -0.00194
O20 -0.00105 0.00502 -0.00063
O21 0.16983 -0.08449 0.02563
O22 0.00724 0.00204 -0.00003
O23 0.00020 0.00005 0.00205
O24 -0.06722 -0.32841 -0.16909
O25 0.00061 0.00095 -0.00357
O26 -0.00444 -0.00163 -0.00595
O27 -0.00238 -0.00026 -0.00177
O28 0.00131 -0.00188 -0.00198
O29 -0.00068 0.00360 -0.00434
O30 -0.00317 0.00152 -0.00522
O31 0.07127 -0.25073 0.12333
O32 0.07650 -0.07408 -0.08265
P1 0.00321 0.00038 0.00373
P2 -0.00631 0.00063 0.00366
P3 -0.00311 -0.00051 0.00218
P4 0.00607 0.01449 -0.00830
P5 0.00962 -0.01196 0.00027
P6 -0.00091 0.00306 0.00273
P7 -0.26072 0.82181 0.09692
P8 0.00234 -0.00085 0.00453
Ca1 0.00041 -0.00387 0.00598
Ca2 -0.00424 0.00702 -0.00123
Cu1 0.00230 -0.00266 0.00070
Cu2 0.00017 0.00026 0.00117
Cu3 0.00235 -0.00308 -0.00083
Cu4 -0.00196 0.00286 0.00328
Cu5 0.00149 -0.00168 -0.00240
Cu6 0.00910 -0.01098 0.03359
Cu7 -0.03830 -0.07849 -0.00813
Cu8 0.03337 -0.00117 -0.00787
Cu9 -0.00042 0.00022 0.00120
Cu10 -0.00162 0.00288 0.00405

P7 moved by -0.00045 -0.00108 0.01495
O1 0.00180 -0.00735 -0.00837
O2 0.00160 -0.00184 -0.00775
O3 0.00032 -0.00243 -0.00408
O4 -0.00150 0.00579 -0.01094
O5 -0.00357 0.00309 -0.00364
O6 0.00167 -0.00083 -0.00982
O7 -0.00078 -0.00003 -0.00424
O8 -0.00074 -0.00039 -0.00432
O9 0.00283 0.00088 -0.00921
O10 -0.00077 -0.00216 -0.00621
O11 -0.00360 0.00336 -0.00318
O12 -0.00076 0.00100 -0.00706
O13 0.00159 0.00228 -0.00216
O14 0.00020 -0.00518 -0.00735
O15 -0.00105 0.00101 -0.00742
O16 0.00261 0.00072 -0.01085
O17 0.00092 -0.00466 -0.00810
O18 0.00010 0.00014 -0.00902
O19 -0.00069 -0.00213 -0.00644
O20 -0.00761 -0.00464 -0.00364
O21 0.06962 0.01670 0.11864
O22 -0.00227 -0.00764 0.03900
O23 -0.00055 -0.00101 -0.00551
O24 0.05356 0.17724 0.20159
O25 0.00283 0.00084 -0.01343
O26 -0.00054 0.00338 -0.00656
O27 -0.00428 -0.00177 -0.00715
O28 0.00075 -0.00098 -0.01259
O29 -0.00173 0.00638 -0.01185
O30 -0.00117 -0.00354 0.00014
O31 0.03836 -0.14559 0.19938
O32 -0.16475 0.02129 0.40145
P1 0.00309 -0.00130 0.01715
P2 -0.00316 -0.00235 0.01472
P3 -0.00322 -0.00214 0.01557
P4 -0.00430 0.00781 0.01698
P5 0.02074 0.00485 -0.00543
P6 -0.00034 0.00305 0.01929
P7 0.00774 -0.04010 -0.92161
P8 0.00307 -0.00286 0.01787
Ca1 0.00056 -0.00382 0.01690
Ca2 0.00199 -0.00296 0.03242
Cu1 0.00322 -0.00287 0.00963
Cu2 0.00102 0.00175 0.00606
Cu3 0.00321 -0.00332 0.00900
Cu4 -0.00111 0.00264 0.01213
Cu5 0.00206 0.00256 0.00546
Cu6 0.00220 -0.01327 0.02373
Cu7 0.01242 -0.03195 -0.05775
Cu8 -0.03110 0.02750 -0.02168
Cu9 0.00015 0.00219 0.00682
Cu10 -0.00066 0.00264 0.01342

P7 moved by 0.00045 0.00108 -0.01495
O1 0.00193 -0.00046 0.00521
O2 -0.00274 0.00024 0.00947
O3 -0.00023 0.00108 0.00218
O4 0.00077 -0.00094 0.00691
O5 -0.00024 0.00482 0.00684
O6 -0.00237 -0.00055 0.01000
O7 0.00098 0.00212 0.00619
O8 0.00062 0.00178 0.00617
O9 -0.00217 0.00049 0.00891
O10 0.00059 0.00006 0.00424
O11 -0.00010 0.00515 0.00740
O12 0.00150 -0.00583 0.01111
O13 -0.00188 0.00259 -0.00130
O14 0.00350 -0.00336 0.00310
O15 0.00126 -0.00573 0.01043
O16 -0.00145 0.00092 0.00906
O17 0.00477 -0.00303 0.00307
O18 -0.00289 -0.00008 0.01043
O19 0.00082 0.00000 0.00423
O20 0.00473 0.00940 0.00535
O21 -0.07695 -0.00892 -0.11509
O22 0.00176 0.00552 -0.03533
O23 0.00117 0.00221 0.01231
O24 -0.05643 -0.18240 -0.19968
O25 -0.00245 0.00128 0.00983
O26 -0.00007 -0.00454 -0.00013
O27 0.00007 0.00198 0.00576
O28 0.00206 -0.00389 0.01086
O29 0.00076 -0.00023 0.00598
O30 0.00548 0.00345 0.00143
O31 -0.04065 0.15165 -0.19801
O32 0.14625 -0.01645 -0.36992
P1 0.00341 0.00226 -0.01455
P2 -0.00337 0.00139 -0.01727
P3 -0.00292 0.00168 -0.01622
P4 0.01067 -0.00767 -0.01631
P5 -0.01930 -0.00988 0.00540
P6 -0.00121 0.00218 -0.01935
P7 0.01757 0.03008 0.89088
P8 0.00137 0.00191 -0.01380
Ca1 0.00020 -0.00362 -0.01043
Ca2 -0.00279 0.01030 -0.03844
Cu1 0.00103 -0.00236 -0.01153
Cu2 -0.00104 -0.00176 -0.00550
Cu3 0.00125 -0.00263 -0.01196
Cu4 -0.00334 0.00331 -0.00914
Cu5 -0.00207 -0.00259 -0.00602
Cu6 -0.00664 0.01893 -0.02209
Cu7 -0.00912 0.02633 0.05362
Cu8 0.03207 -0.02691 0.02098
Cu9 -0.00128 -0.00250 -0.00649
Cu10 -0.00293 0.00321 -0.00879

Ca1 moved by 0.01500 -0.00001 -0.00001
O1 0.00189 -0.00394 -0.00166
O2 -0.00055 -0.00081 0.00076
O3 0.00006 -0.00070 -0.00096
O4 -0.00037 0.00248 -0.00212
O5 -0.00191 0.00393 0.00153
O6 -0.00031 -0.00067 -0.00004
O7 0.00009 0.00103 0.00091
O8 -0.00015 0.00063 0.00096
O9 0.00033 0.00066 -0.00025
O10 -0.00011 -0.00106 -0.00105
O11 -0.00187 0.00425 0.00205
O12 0.00035 -0.00239 0.00192
O13 -0.00013 0.00240 -0.00169
O14 0.00183 -0.00428 -0.00218
O15 0.00013 -0.00224 0.00155
O16 0.00060 0.00082 -0.00097
O17 0.00463 -0.00473 -0.00040
O18 0.00450 -0.00273 0.00850
O19 0.00073 -0.00177 -0.00215
O20 0.00449 0.00162 -0.00104
O21 -0.00287 0.00384 0.00247
O22 -0.00030 -0.00130 0.00160
O23 0.02565 0.00403 0.00337
O24 -0.00012 0.00105 0.00106
O25 -0.00202 -0.00240 0.00020
O26 0.00451 -0.00035 -0.00381
O27 0.00737 -0.01057 -0.00691
O28 0.01257 0.01632 -0.00065
O29 -0.00015 0.00375 -0.00466
O30 0.00263 -0.00061 0.00038
O31 0.00048 -0.00300 0.00281
O32 0.00152 0.00010 -0.00084
P1 0.00324 0.00047 0.00150
P2 -0.00327 -0.00051 -0.00110
P3 -0.00312 -0.00022 -0.00026
P4 0.00307 0.00019 0.00052
P5 -0.00329 -0.00165 0.00471
P6 0.02863 0.00700 -0.00946
P7 -0.00220 0.00047 -0.00185
P8 -0.00445 0.00108 0.00422
Ca1 -0.08889 -0.01555 0.00406
Ca2 0.00256 0.00828 -0.00252
Cu1 0.00230 -0.00262 -0.00074
Cu2 0.00002 0.00001 0.00034
Cu3 0.00224 -0.00297 -0.00135
Cu4 -0.00221 0.00296 0.00160
Cu5 0.00002 0.00002 -0.00021
Cu6 -0.00212 0.00261 0.00112
Cu7 0.00182 -0.00294 -0.00221
Cu8 0.00073 0.00019 -0.00029
Cu9 0.00273 -0.00268 0.00083
Cu10 -0.00136 0.00250 0.00238

Ca1 moved by -0.01500 0.00001 0.00001
O1 0.00192 -0.00392 -0.00155
O2 -0.00059 -0.00081 0.00100
O3 0.00007 -0.00068 -0.00087
O4 -0.00035 0.00238 -0.00190
O5 -0.00192 0.00397 0.00167
O6 -0.00037 -0.00070 0.00025
O7 0.00010 0.00106 0.00103
O8 0.00003 0.00075 0.00086
O9 0.00032 0.00068 0.00000
O10 -0.00008 -0.00103 -0.00092
O11 -0.00184 0.00427 0.00217
O12 0.00038 -0.00246 0.00213
O13 -0.00011 0.00232 -0.00144
O14 0.00187 -0.00426 -0.00206
O15 0.00008 -0.00248 0.00149
O16 0.00057 0.00081 -0.00082
O17 0.00102 -0.00296 -0.00468
O18 -0.00737 0.00278 -0.00698
O19 -0.00058 -0.00032 -0.00003
O20 -0.00738 0.00333 0.00284
O21 -0.00283 0.00385 0.00257
O22 -0.00006 -0.00081 0.00192
O23 -0.02318 -0.00184 0.00358
O24 -0.00005 0.00108 0.00115
O25 0.00243 0.00435 -0.00393
O26 -0.00518 -0.00076 -0.00305
O27 -0.01172 0.01091 0.00561
O28 -0.00979 -0.02230 -0.00098
O29 -0.00085 0.00233 -0.00117
O30 0.00150 0.00039 0.00104
O31 0.00048 -0.00312 0.00304
O32 0.00126 -0.00016 -0.00061
P1 0.00328 0.00049 0.00110
P2 -0.00325 -0.00046 -0.00146
P3 -0.00302 -0.00022 -0.00038
P4 0.00307 0.00024 0.00016
P5 0.00506 -0.00369 -0.00438
P6 -0.02995 -0.00035 0.00987
P7 -0.00222 0.00050 -0.00218
P8 0.00905 -0.00205 -0.00032
Ca1 0.08776 0.00669 0.00163
Ca2 -0.00327 -0.00066 -0.00414
Cu1 0.00196 -0.00260 -0.00120
Cu2 -0.00004 -0.00002 0.00022
Cu3 0.00222 -0.00297 -0.00160
Cu4 -0.00224 0.00298 0.00138
Cu5 0.00000 -0.00001 -0.00034
Cu6 -0.00214 0.00262 0.00084
Cu7 0.00180 -0.00294 -0.00239
Cu8 0.00038 0.00012 -0.00002
Cu9 -0.00398 0.00227 -0.00041
Cu10 -0.00227 0.00337 0.00229

Ca1 moved by -0.00531 0.01403 0.00001
O1 0.00191 -0.00392 -0.00158
O2 -0.00057 -0.00081 0.00093
O3 0.00007 -0.00067 -0.00089
O4 -0.00036 0.00240 -0.00196
O5 -0.00192 0.00396 0.00163
O6 -0.00036 -0.00069 0.00017
O7 0.00010 0.00105 0.00100
O8 -0.00002 0.00072 0.00091
O9 0.00033 0.00068 -0.00007
O10 -0.00008 -0.00104 -0.00096
O11 -0.00185 0.00426 0.00214
O12 0.00037 -0.00244 0.00207
O13 -0.00014 0.00236 -0.00157
O14 0.00186 -0.00427 -0.00210
O15 0.00010 -0.00235 0.00153
O16 0.00058 0.00082 -0.00087
O17 0.00055 -0.00273 -0.00256
O18 -0.00613 0.00687 -0.01132
O19 -0.00082 0.00116 0.00074
O20 -0.00483 0.01683 0.00819
O21 -0.00267 0.00387 0.00282
O22 -0.00066 0.00216 0.00073
O23 -0.00004 0.00225 0.00428
O24 0.00007 0.00111 0.00112
O25 0.00264 -0.00480 -0.00150
O26 -0.00102 0.00338 0.00739
O27 -0.01276 0.02321 0.02015
O28 0.01959 0.02762 0.00405
O29 -0.00092 0.00165 -0.00158
O30 0.00252 0.00358 0.00098
O31 0.00055 -0.00318 0.00308
O32 0.00086 -0.00025 -0.00087
P1 0.00327 0.00048 0.00121
P2 -0.00325 -0.00048 -0.00136
P3 -0.00304 -0.00026 -0.00037
P4 0.00307 0.00016 0.00026
P5 0.00294 -0.02475 -0.00619
P6 -0.03082 0.05861 -0.00506
P7 -0.00263 0.00047 -0.00217
P8 0.00861 -0.00280 -0.00505
Ca1 0.02300 -0.14128 -0.01745
Ca2 0.00274 0.01571 -0.00117
Cu1 0.00203 -0.00264 -0.00109
Cu2 -0.00003 -0.00001 0.00025
Cu3 0.00222 -0.00297 -0.00153
Cu4 -0.00223 0.00298 0.00145
Cu5 0.00000 0.00000 -0.00030
Cu6 -0.00212 0.00264 0.00088
Cu7 0.00189 -0.00288 -0.00226
Cu8 0.00024 0.00041 0.00042
Cu9 -0.00049 0.01152 -0.00049
Cu10 -0.00237 0.00228 0.00395

Ca1 moved by 0.00531 -0.01403 -0.00001
O1 0.00190 -0.00395 -0.00164
O2 -0.00055 -0.00082 0.00083
O3 0.00006 -0.00071 -0.00098
O4 -0.00037 0.00245 -0.00207
O5 -0.00190 0.00395 0.00157
O6 -0.00034 -0.00069 0.00001
O7 0.00009 0.00104 0.00094
O8 -0.00010 0.00067 0.00094
O9 0.00035 0.00068 -0.00018
O10 -0.00009 -0.00106 -0.00102
O11 -0.00187 0.00425 0.00208
O12 0.00036 -0.00240 0.00197
O13 -0.00010 0.00236 -0.00153
O14 0.00184 -0.00428 -0.00215
O15 0.00011 -0.00237 0.00146
O16 0.00059 0.00081 -0.00093
O17 0.00513 -0.00495 -0.00246
O18 0.00338 -0.00687 0.01336
O19 0.00095 -0.00326 -0.00294
O20 0.00189 -0.01195 -0.00695
O21 -0.00303 0.00383 0.00221
O22 0.00030 -0.00424 0.00282
O23 0.00074 -0.00068 0.00276
O24 -0.00022 0.00103 0.00107
O25 -0.00221 0.00696 -0.00213
O26 0.00032 -0.00429 -0.01423
O27 0.00754 -0.02039 -0.01997
O28 -0.01828 -0.03512 -0.00566
O29 -0.00006 0.00446 -0.00424
O30 0.00168 -0.00375 0.00041
O31 0.00041 -0.00298 0.00277
O32 0.00192 0.00017 -0.00058
P1 0.00324 0.00047 0.00140
P2 -0.00326 -0.00049 -0.00119
P3 -0.00310 -0.00019 -0.00027
P4 0.00306 0.00028 0.00044
P5 -0.00130 0.01915 0.00651
P6 0.02798 -0.05399 0.00515
P7 -0.00180 0.00047 -0.00185
P8 -0.00408 0.00181 0.00901
Ca1 -0.01856 0.13398 0.02161
Ca2 -0.00357 -0.00833 -0.00555
Cu1 0.00222 -0.00260 -0.00080
Cu2 0.00001 0.00000 0.00031
Cu3 0.00224 -0.00298 -0.00142
Cu4 -0.00222 0.00297 0.00155
Cu5 0.00002 0.00002 -0.00024
Cu6 -0.00213 0.00260 0.00105
Cu7 0.00171 -0.00297 -0.00233
Cu8 0.00088 -0.00009 -0.00072
Cu9 -0.00057 -0.01162 0.00103
Cu10 -0.00122 0.00357 0.00072

Ca1 moved by -0.00045 -0.00108 0.01495
O1 0.00038 -0.00471 -0.00637
O2 0.00128 -0.00090 -0.00819
O3 -0.00055 -0.00166 -0.00571
O4 -0.00141 0.00551 -0.01021
O5 -0.00331 0.00305 -0.00321
O6 0.00151 -0.00079 -0.00901
O7 -0.00052 0.00005 -0.00377
O8 -0.00074 -0.00041 -0.00400
O9 0.00218 0.00056 -0.00914
O10 -0.00072 -0.00206 -0.00573
O11 -0.00336 0.00344 -0.00265
O12 -0.00069 0.00065 -0.00614
O13 -0.00119 0.00544 -0.00973
O14 0.00034 -0.00509 -0.00689
O15 -0.00066 0.00030 -0.00601
O16 0.00241 0.00062 -0.00986
O17 0.00558 -0.00414 -0.00967
O18 0.00728 -0.00984 0.03479
O19 -0.00105 -0.00509 -0.00909
O20 -0.00365 0.01078 0.03288
O21 -0.00479 0.00309 -0.00266
O22 0.00230 -0.00037 -0.01075
O23 0.00495 0.00664 0.03807
O24 -0.00074 0.00028 -0.00359
O25 -0.00610 0.00079 0.01412
O26 -0.00161 0.00945 -0.00852
O27 -0.00080 0.02137 0.02854
O28 0.00395 -0.01448 0.03266
O29 -0.00111 0.00917 -0.01398
O30 -0.00328 0.00131 -0.00466
O31 -0.00077 -0.00032 -0.00487
O32 0.00295 -0.00084 -0.00760
P1 0.00308 -0.00118 0.01577
P2 -0.00339 -0.00216 0.01314
P3 -0.00331 -0.00118 0.01414
P4 0.00294 -0.00158 0.01483
P5 0.00772 -0.01091 0.04391
P6 -0.02063 0.00042 -0.05424
P7 -0.00060 -0.00186 0.01151
P8 -0.00310 -0.00460 0.03762
Ca1 0.00458 -0.01210 -0.14845
Ca2 0.00001 0.00519 -0.01670
Cu1 0.00324 -0.00300 0.00902
Cu2 0.00097 0.00159 0.00555
Cu3 0.00325 -0.00326 0.00818
Cu4 -0.00122 0.00269 0.01114
Cu5 0.00094 0.00161 0.00499
Cu6 -0.00115 0.00240 0.01056
Cu7 0.00282 -0.00318 0.00813
Cu8 0.00002 0.00250 0.00667
Cu9 0.00639 -0.00781 -0.00295
Cu10 -0.00065 0.00463 0.00811

Ca1 moved by 0.00045 0.00108 -0.01495
O1 0.00343 -0.00315 0.00317
O2 -0.00242 -0.00073 0.00998
O3 0.00067 0.00029 0.00386
O4 0.00069 -0.00068 0.00621
O5 -0.00049 0.00485 0.00643
O6 -0.00222 -0.00059 0.00923
O7 0.00071 0.00205 0.00573
O8 0.00063 0.00180 0.00586
O9 -0.00151 0.00081 0.00894
O10 0.00054 -0.00004 0.00378
O11 -0.00035 0.00508 0.00688
O12 0.00142 -0.00550 0.01022
O13 0.00096 -0.00074 0.00666
O14 0.00336 -0.00345 0.00266
O15 0.00088 -0.00504 0.00905
O16 -0.00126 0.00102 0.00809
O17 0.00022 -0.00352 0.00459
O18 -0.00920 0.00871 -0.03013
O19 0.00118 0.00295 0.00686
O20 0.00087 -0.00691 -0.03430
O21 -0.00089 0.00461 0.00771
O22 -0.00264 -0.00176 0.01438
O23 -0.00459 -0.00559 -0.03129
O24 0.00059 0.00186 0.00579
O25 0.00634 0.00130 -0.01743
O26 0.00096 -0.01077 0.00140
O27 -0.00363 -0.02040 -0.02960
O28 -0.00100 0.01009 -0.03453
O29 0.00012 -0.00302 0.00815
O30 0.00754 -0.00157 0.00609
O31 0.00173 -0.00585 0.01075
O32 -0.00018 0.00079 0.00615
P1 0.00343 0.00215 -0.01322
P2 -0.00311 0.00119 -0.01575
P3 -0.00283 0.00074 -0.01484
P4 0.00319 0.00203 -0.01418
P5 -0.00628 0.00579 -0.04468
P6 0.01913 0.00467 0.05345
P7 -0.00385 0.00281 -0.01558
P8 0.00757 0.00352 -0.03315
Ca1 -0.00440 0.00620 0.15587
Ca2 -0.00075 0.00226 0.01049
Cu1 0.00101 -0.00224 -0.01095
Cu2 -0.00099 -0.00160 -0.00501
Cu3 0.00121 -0.00269 -0.01118
Cu4 -0.00324 0.00326 -0.00818
Cu5 -0.00092 -0.00160 -0.00555
Cu6 -0.00310 0.00284 -0.00866
Cu7 0.00077 -0.00267 -0.01277
Cu8 0.00112 -0.00220 -0.00702
Cu9 -0.00752 0.00736 0.00311
Cu10 -0.00294 0.00126 -0.00355

Cu1 moved by 0.01500 -0.00001 -0.00001
O1 0.00180 -0.00399 -0.00196
O2 -0.00043 -0.00081 0.00017
O3 0.00002 -0.00077 -0.00129
O4 -0.00103 0.00338 -0.00527
O5 -0.01903 0.00540 0.00056
O6 0.02038 -0.01103 0.02393
O7 -0.00004 0.00093 0.00073
O8 0.04996 0.00637 -0.01055
O9 0.00047 0.00068 -0.00076
O10 0.00012 -0.00138 -0.00137
O11 -0.00195 0.00416 0.00177
O12 0.00035 -0.00199 0.00154
O13 -0.00019 0.00259 -0.00216
O14 0.00257 -0.00525 -0.00161
O15 0.01344 0.00507 0.01082
O16 -0.00140 -0.00720 -0.00474
O17 0.00203 -0.00537 -0.00071
O18 -0.00104 0.00363 -0.00377
O19 0.00070 0.00213 -0.00024
O20 -0.00145 0.00258 0.00008
O21 -0.00298 0.00379 0.00214
O22 0.00000 -0.00108 0.00100
O23 0.00036 0.00052 0.00292
O24 -0.00013 0.00100 0.00073
O25 0.00017 0.00107 -0.00242
O26 -0.00037 -0.00071 -0.00400
O27 -0.00220 -0.00011 -0.00105
O28 0.00133 -0.00235 -0.00155
O29 0.01207 0.00453 0.01532
O30 0.00196 -0.00025 0.00025
O31 0.00040 -0.00286 0.00233
O32 0.00149 -0.00002 -0.00139
P1 0.00145 0.00494 -0.00170
P2 -0.00328 -0.00057 -0.00034
P3 0.03461 0.05640 0.01425
P4 0.00303 0.00010 0.00144
P5 0.00080 -0.00258 0.00135
P6 -0.00084 0.00297 0.00117
P7 -0.00216 0.00031 -0.00094
P8 0.00778 -0.01053 0.00588
Ca1 0.00055 -0.00376 0.00435
Ca2 -0.00036 0.00373 -0.00226
Cu1 -0.12135 -0.05682 -0.05719
Cu2 0.00038 -0.00607 0.00346
Cu3 0.00247 -0.00306 -0.00061
Cu4 -0.00204 0.00223 0.00267
Cu5 0.00010 0.00011 0.00010
Cu6 -0.00205 0.00260 0.00167
Cu7 0.00187 -0.00295 -0.00155
Cu8 0.00062 0.00032 0.00029
Cu9 -0.00178 -0.00032 -0.00069
Cu10 0.00282 0.01026 0.00916

Cu1 moved by -0.01500 0.00001 0.00001
O1 0.00201 -0.00387 -0.00125
O2 -0.00070 -0.00082 0.00160
O3 0.00011 -0.00061 -0.00057
O4 0.00024 0.00137 0.00138
O5 0.01539 0.00238 0.00257
O6 -0.02173 0.00965 -0.02353
O7 0.00022 0.00117 0.00122
O8 -0.04298 -0.00177 0.01187
O9 0.00021 0.00068 0.00053
O10 -0.00032 -0.00065 -0.00055
O11 -0.00176 0.00435 0.00246
O12 0.00039 -0.00286 0.00251
O13 -0.00004 0.00212 -0.00092
O14 0.00103 -0.00330 -0.00267
O15 -0.01315 -0.01105 -0.00803
O16 0.00261 0.00872 0.00276
O17 0.00357 -0.00226 -0.00428
O18 -0.00171 -0.00352 0.00517
O19 -0.00053 -0.00415 -0.00194
O20 -0.00139 0.00231 0.00161
O21 -0.00272 0.00390 0.00290
O22 -0.00036 -0.00105 0.00258
O23 0.00027 0.00068 0.00389
O24 -0.00003 0.00114 0.00146
O25 0.00019 0.00103 -0.00118
O26 -0.00026 -0.00047 -0.00281
O27 -0.00201 0.00032 -0.00033
O28 0.00148 -0.00252 -0.00014
O29 -0.01301 0.00174 -0.02156
O30 0.00224 0.00002 0.00114
O31 0.00056 -0.00331 0.00354
O32 0.00129 -0.00004 -0.00006
P1 0.00549 -0.00404 0.00410
P2 -0.00322 -0.00041 -0.00223
P3 -0.04052 -0.05608 -0.01483
P4 0.00311 0.00034 -0.00077
P5 0.00076 -0.00267 -0.00125
P6 -0.00073 0.00227 -0.00125
P7 -0.00227 0.00063 -0.00310
P8 -0.00332 0.00926 -0.00186
Ca1 0.00021 -0.00369 0.00212
Ca2 -0.00039 0.00372 -0.00420
Cu1 0.11842 0.04917 0.05641
Cu2 -0.00050 0.00604 -0.00278
Cu3 0.00197 -0.00289 -0.00238
Cu4 -0.00243 0.00372 0.00039
Cu5 -0.00008 -0.00010 -0.00065
Cu6 -0.00220 0.00264 0.00025
Cu7 0.00172 -0.00291 -0.00306
Cu8 0.00052 0.00000 -0.00061
Cu9 0.00063 0.00000 0.00101
Cu10 -0.00632 -0.00439 -0.00468

Cu1 moved by -0.00531 0.01403 0.00001
O1 0.00197 -0.00390 -0.00140
O2 -0.00064 -0.00080 0.00127
O3 0.00009 -0.00065 -0.00072
O4 -0.00089 0.00022 -0.00048
O5 0.01257 -0.00965 0.00275
O6 -0.01571 0.01950 -0.03074
O7 0.00014 0.00109 0.00111
O8 0.01803 -0.00052 0.00003
O9 0.00026 0.00068 0.00026
O10 -0.00175 0.00233 0.00142
O11 -0.00180 0.00426 0.00233
O12 0.00039 -0.00262 0.00244
O13 -0.00007 0.00222 -0.00120
O14 -0.00062 -0.00312 -0.00228
O15 0.01259 0.00106 0.00963
O16 0.00421 -0.00377 0.00214
O17 0.00330 -0.00516 -0.00310
O18 -0.00172 -0.00225 0.00245
O19 -0.00094 -0.00822 -0.00122
O20 -0.00140 0.00239 0.00127
O21 -0.00277 0.00388 0.00273
O22 -0.00028 -0.00105 0.00224
O23 0.00031 0.00062 0.00375
O24 -0.00005 0.00111 0.00131
O25 0.00089 0.00176 -0.00147
O26 -0.00029 -0.00052 -0.00306
O27 -0.00195 0.00020 -0.00036
O28 0.00155 -0.00242 -0.00062
O29 -0.00280 0.01952 -0.00861
O30 0.00219 -0.00004 0.00095
O31 0.00053 -0.00321 0.00328
O32 0.00133 -0.00004 -0.00035
P1 0.01326 -0.00269 -0.00306
P2 -0.00321 -0.00036 -0.00188
P3 -0.03288 0.04967 -0.02801
P4 0.00308 0.00030 -0.00028
P5 0.00078 -0.00266 -0.00069
P6 -0.00132 0.00271 -0.00063
P7 -0.00225 0.00056 -0.00263
P8 -0.00329 0.01523 -0.01376
Ca1 0.00030 -0.00374 0.00249
Ca2 -0.00038 0.00374 -0.00378
Cu1 -0.00383 -0.08611 0.05507
Cu2 -0.00015 0.01305 -0.00295
Cu3 0.00214 -0.00304 -0.00201
Cu4 -0.00299 0.00265 0.00277
Cu5 -0.00003 -0.00006 -0.00051
Cu6 -0.00217 0.00263 0.00055
Cu7 0.00175 -0.00292 -0.00273
Cu8 0.00054 0.00007 -0.00042
Cu9 0.00037 -0.00031 -0.00039
Cu10 0.00358 -0.00163 0.01705

Cu1 moved by 0.00531 -0.01403 -0.00001
O1 0.00184 -0.00396 -0.00181
O2 -0.00049 -0.00083 0.00050
O3 0.00003 -0.00073 -0.00114
O4 0.00013 0.00453 -0.00338
O5 -0.01658 0.01828 0.00072
O6 0.01485 -0.02066 0.03235
O7 0.00004 0.00101 0.00084
O8 -0.01844 0.00129 0.00195
O9 0.00042 0.00068 -0.00049
O10 0.00156 -0.00439 -0.00340
O11 -0.00191 0.00425 0.00189
O12 0.00035 -0.00223 0.00161
O13 -0.00016 0.00249 -0.00189
O14 0.00425 -0.00539 -0.00195
O15 -0.01326 -0.00779 -0.00668
O16 -0.00296 0.00545 -0.00396
O17 0.00236 -0.00242 -0.00192
O18 -0.00105 0.00241 -0.00109
O19 0.00106 0.00620 -0.00083
O20 -0.00144 0.00250 0.00041
O21 -0.00292 0.00381 0.00230
O22 -0.00007 -0.00108 0.00134
O23 0.00032 0.00058 0.00306
O24 -0.00011 0.00103 0.00089
O25 -0.00052 0.00035 -0.00211
O26 -0.00035 -0.00066 -0.00376
O27 -0.00227 0.00001 -0.00103
O28 0.00126 -0.00245 -0.00107
O29 0.00183 -0.01327 0.00280
O30 0.00202 -0.00019 0.00044
O31 0.00043 -0.00295 0.00258
O32 0.00145 -0.00003 -0.00111
P1 -0.00652 0.00340 0.00538
P2 -0.00330 -0.00062 -0.00068
P3 0.02561 -0.05083 0.02701
P4 0.00306 0.00015 0.00096
P5 0.00079 -0.00259 0.00080
P6 -0.00024 0.00254 0.00054
P7 -0.00218 0.00038 -0.00140
P8 0.00769 -0.01674 0.01760
Ca1 0.00046 -0.00371 0.00399
Ca2 -0.00037 0.00371 -0.00268
Cu1 0.01039 0.08319 -0.05844
Cu2 0.00027 -0.01279 0.00374
Cu3 0.00231 -0.00291 -0.00098
Cu4 -0.00147 0.00330 0.00028
Cu5 0.00005 0.00008 -0.00003
Cu6 -0.00208 0.00261 0.00137
Cu7 0.00184 -0.00294 -0.00187
Cu8 0.00060 0.00025 0.00010
Cu9 -0.00152 0.00000 0.00073
Cu10 -0.00712 0.00764 -0.01248

Cu1 moved by -0.00045 -0.00108 0.01495
O1 0.00080 -0.00451 -0.00508
O2 0.00079 -0.00087 -0.00575
O3 -0.00041 -0.00142 -0.00440
O4 0.00096 0.00998 -0.01466
O5 0.01358 0.00873 0.02199
O6 0.01915 -0.02985 0.09926
O7 -0.00045 0.00015 -0.00259
O8 -0.00459 0.00121 0.03086
O9 0.00166 0.00046 -0.00652
O10 -0.00040 -0.00639 -0.00884
O11 -0.00280 0.00350 -0.00142
O12 0.00000 -0.00058 -0.00304
O13 -0.00087 0.00460 -0.00745
O14 0.00742 -0.00517 -0.00632
O15 0.01155 -0.01023 0.04079
O16 -0.00380 0.00310 0.01916
O17 -0.00331 0.00224 -0.00539
O18 0.00029 0.00433 -0.00949
O19 0.00291 0.00596 0.00167
O20 -0.00173 0.00378 -0.00626
O21 -0.00411 0.00331 -0.00116
O22 0.00156 -0.00125 -0.00583
O23 -0.00025 -0.00047 -0.00230
O24 -0.00058 0.00036 -0.00243
O25 0.00082 -0.00012 -0.00758
O26 -0.00085 -0.00185 -0.00917
O27 -0.00363 -0.00125 -0.00514
O28 0.00085 -0.00133 -0.00751
O29 0.01647 -0.00311 0.09820
O30 0.00076 -0.00142 -0.00362
O31 -0.00034 -0.00090 -0.00295
O32 0.00238 0.00006 -0.00717
P1 -0.01426 0.00104 0.04361
P2 -0.00352 -0.00070 0.00910
P3 -0.01951 -0.00822 -0.05525
P4 0.00294 -0.00102 0.01088
P5 0.00088 -0.00207 0.01255
P6 0.00078 0.00292 0.01183
P7 -0.00167 -0.00110 0.00844
P8 0.00858 -0.03367 0.02355
Ca1 0.00063 -0.00378 0.01321
Ca2 -0.00024 0.00368 0.00636
Cu1 -0.04694 0.04752 -0.28031
Cu2 0.01094 -0.01238 -0.00687
Cu3 0.00326 -0.00339 0.00623
Cu4 -0.00103 0.00480 0.00318
Cu5 0.00076 0.00116 0.00355
Cu6 -0.00141 0.00245 0.00792
Cu7 0.00254 -0.00312 0.00502
Cu8 0.00107 0.00172 0.00423
Cu9 -0.00200 0.00172 0.00619
Cu10 0.00430 0.02135 -0.00331

Cu1 moved by 0.00045 0.00108 -0.01495
O1 0.00302 -0.00335 0.00188
O2 -0.00193 -0.00076 0.00754
O3 0.00054 0.00005 0.00258
O4 -0.00169 -0.00514 0.01069
O5 -0.01720 -0.00083 -0.01862
O6 -0.01798 0.02500 -0.08947
O7 0.00065 0.00194 0.00454
O8 0.00437 -0.00015 -0.02904
O9 -0.00101 0.00088 0.00628
O10 0.00020 0.00431 0.00684
O11 -0.00090 0.00502 0.00564
O12 0.00074 -0.00428 0.00711
O13 0.00064 0.00010 0.00434
O14 -0.00364 -0.00335 0.00204
O15 -0.01115 0.00558 -0.03761
O16 0.00496 -0.00144 -0.02079
O17 0.00901 -0.00994 0.00038
O18 -0.00306 -0.00425 0.01089
O19 -0.00276 -0.00817 -0.00387
O20 -0.00112 0.00111 0.00795
O21 -0.00159 0.00439 0.00621
O22 -0.00192 -0.00088 0.00943
O23 0.00088 0.00167 0.00912
O24 0.00041 0.00176 0.00463
O25 -0.00045 0.00224 0.00396
O26 0.00021 0.00067 0.00236
O27 -0.00057 0.00146 0.00377
O28 0.00197 -0.00354 0.00583
O29 -0.02041 0.01055 -0.11433
O30 0.00344 0.00119 0.00501
O31 0.00131 -0.00522 0.00882
O32 0.00039 -0.00012 0.00572
P1 0.02081 -0.00031 -0.04044
P2 -0.00300 -0.00026 -0.01168
P3 0.01321 0.00760 0.05403
P4 0.00321 0.00146 -0.01023
P5 0.00069 -0.00318 -0.01245
P6 -0.00238 0.00233 -0.01193
P7 -0.00276 0.00206 -0.01249
P8 -0.00431 0.03280 -0.01992
Ca1 0.00013 -0.00366 -0.00675
Ca2 -0.00051 0.00377 -0.01284
Cu1 0.05224 -0.04984 0.27913
Cu2 -0.01092 0.01229 0.00738
Cu3 0.00118 -0.00255 -0.00921
Cu4 -0.00342 0.00118 -0.00021
Cu5 -0.00074 -0.00115 -0.00410
Cu6 -0.00285 0.00278 -0.00597
Cu7 0.00108 -0.00275 -0.00965
Cu8 0.00005 -0.00140 -0.00455
Cu9 0.00088 -0.00203 -0.00591
Cu10 -0.00799 -0.01565 0.00794

Cu2 moved by 0.01500 -0.00001 -0.00001
O1 0.00179 -0.00398 -0.00193
O2 -0.00041 -0.00090 0.00047
O3 0.00004 -0.00071 -0.00124
O4 -0.00921 0.00066 0.00377
O5 0.01058 0.01754 0.01340
O6 0.06757 -0.05178 0.01271
O7 0.00056 0.00152 0.00009
O8 -0.00385 0.00384 0.00751
O9 0.00051 0.00079 -0.00108
O10 -0.00369 0.00212 0.00565
O11 -0.00228 0.00447 0.00192
O12 -0.00003 -0.00239 -0.00001
O13 -0.00022 0.00253 -0.00205
O14 0.01553 0.01061 0.01082
O15 -0.00869 -0.00414 0.00732
O16 0.07490 -0.05567 0.01172
O17 0.00242 -0.00362 -0.00272
O18 -0.00125 0.00019 -0.00024
O19 0.00060 -0.00055 -0.00202
O20 -0.00145 0.00257 0.00016
O21 -0.00297 0.00380 0.00216
O22 -0.00001 -0.00108 0.00106
O23 0.00026 0.00050 0.00286
O24 -0.00012 0.00100 0.00076
O25 0.00039 0.00097 -0.00234
O26 -0.00037 -0.00071 -0.00396
O27 -0.00225 -0.00003 -0.00112
O28 0.00134 -0.00233 -0.00149
O29 -0.00090 0.00306 -0.00496
O30 0.00197 -0.00024 0.00028
O31 0.00039 -0.00287 0.00235
O32 0.00149 -0.00002 -0.00135
P1 0.07563 -0.00384 -0.02605
P2 -0.00284 -0.00182 0.00073
P3 0.06978 -0.00537 -0.02805
P4 0.00321 0.00005 0.00119
P5 0.00079 -0.00257 0.00126
P6 -0.00061 0.00266 0.00106
P7 -0.00216 0.00030 -0.00101
P8 0.00266 -0.00189 0.00400
Ca1 0.00041 -0.00373 0.00421
Ca2 -0.00036 0.00372 -0.00231
Cu1 0.00258 -0.00260 0.01000
Cu2 -0.28781 0.08584 -0.03560
Cu3 0.00113 -0.00242 -0.00270
Cu4 -0.00177 0.00286 0.01250
Cu5 -0.00009 0.00014 0.00012
Cu6 -0.00204 0.00261 0.00170
Cu7 0.00186 -0.00294 -0.00161
Cu8 0.00061 0.00031 0.00026
Cu9 -0.00069 0.00003 0.00062
Cu10 -0.00295 0.00348 0.00115

Cu2 moved by -0.01500 0.00001 0.00001
O1 0.00203 -0.00388 -0.00128
O2 -0.00073 -0.00073 0.00130
O3 0.00008 -0.00066 -0.00062
O4 0.00848 0.00417 -0.00788
O5 -0.01554 -0.01104 -0.01142
O6 -0.07439 0.05580 -0.01260
O7 -0.00038 0.00057 0.00187
O8 0.00355 -0.00249 -0.00569
O9 0.00016 0.00057 0.00086
O10 0.00370 -0.00418 -0.00758
O11 -0.00143 0.00404 0.00230
O12 0.00078 -0.00244 0.00408
O13 -0.00001 0.00218 -0.00103
O14 -0.01068 -0.01775 -0.01383
O15 0.00892 -0.00058 -0.00420
O16 -0.06759 0.05190 -0.01343
O17 0.00328 -0.00407 -0.00230
O18 -0.00154 -0.00013 0.00167
O19 -0.00046 -0.00157 -0.00020
O20 -0.00139 0.00231 0.00153
O21 -0.00272 0.00389 0.00287
O22 -0.00035 -0.00105 0.00253
O23 0.00037 0.00070 0.00395
O24 -0.00003 0.00113 0.00144
O25 -0.00002 0.00114 -0.00125
O26 -0.00027 -0.00047 -0.00285
O27 -0.00196 0.00024 -0.00026
O28 0.00147 -0.00254 -0.00020
O29 -0.00007 0.00307 -0.00091
O30 0.00223 0.00001 0.00111
O31 0.00057 -0.00329 0.00352
O32 0.00129 -0.00004 -0.00010
P1 -0.06956 0.00573 0.02903
P2 -0.00367 0.00086 -0.00333
P3 -0.07548 0.00399 0.02699
P4 0.00293 0.00039 -0.00052
P5 0.00077 -0.00268 -0.00116
P6 -0.00096 0.00259 -0.00115
P7 -0.00227 0.00064 -0.00303
P8 0.00178 0.00095 0.00005
Ca1 0.00035 -0.00372 0.00225
Ca2 -0.00039 0.00373 -0.00416
Cu1 0.00168 -0.00248 -0.01197
Cu2 0.28774 -0.08584 0.03617
Cu3 0.00335 -0.00354 -0.00024
Cu4 -0.00270 0.00292 -0.00946
Cu5 0.00012 -0.00013 -0.00067
Cu6 -0.00221 0.00264 0.00021
Cu7 0.00173 -0.00291 -0.00300
Cu8 0.00052 0.00001 -0.00058
Cu9 -0.00045 -0.00034 -0.00030
Cu10 -0.00066 0.00239 0.00343

Cu2 moved by -0.00531 0.01403 0.00001
O1 0.00176 -0.00401 -0.00206
O2 -0.00033 -0.00080 -0.00002
O3 -0.00002 -0.00081 -0.00136
O4 -0.00174 0.01149 -0.00831
O5 0.01028 0.04174 0.01460
O6 -0.08624 0.07248 -0.00373
O7 0.00008 0.00082 -0.00044
O8 -0.00601 -0.01359 -0.00459
O9 0.00049 0.00033 -0.00076
O10 -0.00582 -0.01541 -0.00643
O11 -0.00190 0.00378 0.00169
O12 0.00090 -0.00333 0.00254
O13 -0.00020 0.00265 -0.00230
O14 0.01538 0.03474 0.01211
O15 -0.00125 0.00671 -0.00468
O16 -0.07788 0.06914 -0.00453
O17 0.00278 -0.00432 -0.00295
O18 -0.00130 -0.00035 0.00007
O19 0.00007 -0.00127 -0.00256
O20 -0.00146 0.00261 -0.00002
O21 -0.00300 0.00378 0.00207
O22 0.00003 -0.00109 0.00086
O23 0.00024 0.00043 0.00270
O24 -0.00014 0.00098 0.00067
O25 0.00046 0.00105 -0.00281
O26 -0.00038 -0.00075 -0.00410
O27 -0.00227 -0.00006 -0.00123
O28 0.00138 -0.00225 -0.00173
O29 0.00004 0.00219 -0.00243
O30 0.00194 -0.00027 0.00017
O31 0.00038 -0.00282 0.00223
O32 0.00151 -0.00002 -0.00151
P1 -0.00674 0.00957 0.03656
P2 -0.00327 0.00180 0.00053
P3 -0.01218 0.00836 0.03481
P4 0.00303 0.00010 0.00169
P5 0.00079 -0.00256 0.00157
P6 -0.00082 0.00270 0.00151
P7 -0.00215 0.00029 -0.00075
P8 0.00230 0.00181 0.00387
Ca1 0.00038 -0.00372 0.00438
Ca2 -0.00036 0.00372 -0.00206
Cu1 -0.00380 0.00818 -0.01589
Cu2 0.18203 -0.24711 -0.04023
Cu3 0.00240 -0.00338 0.00036
Cu4 -0.00803 0.01381 -0.01325
Cu5 0.00018 0.00011 0.00016
Cu6 -0.00206 0.00259 0.00178
Cu7 0.00189 -0.00295 -0.00141
Cu8 0.00063 0.00035 0.00037
Cu9 -0.00042 -0.00001 0.00066
Cu10 -0.00163 0.00252 0.00414

Cu2 moved by 0.00531 -0.01403 -0.00001
O1 0.00205 -0.00385 -0.00115
O2 -0.00080 -0.00083 0.00180
O3 0.00014 -0.00057 -0.00050
O4 0.00100 -0.00660 0.00425
O5 -0.01555 -0.03516 -0.01270
O6 0.07784 -0.06904 0.00390
O7 0.00011 0.00129 0.00240
O8 0.00570 0.01490 0.00644
O9 0.00018 0.00103 0.00054
O10 0.00584 0.01338 0.00447
O11 -0.00181 0.00474 0.00253
O12 -0.00016 -0.00151 0.00153
O13 -0.00003 0.00205 -0.00078
O14 -0.01022 -0.04196 -0.01505
O15 0.00148 -0.01149 0.00774
O16 0.08673 -0.07230 0.00275
O17 0.00291 -0.00337 -0.00206
O18 -0.00150 0.00041 0.00136
O19 0.00008 -0.00086 0.00035
O20 -0.00139 0.00227 0.00171
O21 -0.00269 0.00391 0.00297
O22 -0.00039 -0.00104 0.00273
O23 0.00038 0.00077 0.00411
O24 -0.00002 0.00116 0.00153
O25 -0.00008 0.00106 -0.00078
O26 -0.00025 -0.00044 -0.00270
O27 -0.00194 0.00027 -0.00015
O28 0.00143 -0.00262 0.00004
O29 -0.00100 0.00394 -0.00343
O30 0.00227 0.00005 0.00122
O31 0.00057 -0.00335 0.00364
O32 0.00127 -0.00004 0.00006
P1 0.01235 -0.00851 -0.03390
P2 -0.00325 -0.00278 -0.00311
P3 0.00693 -0.00891 -0.03556
P4 0.00311 0.00035 -0.00103
P5 0.00077 -0.00269 -0.00147
P6 -0.00075 0.00254 -0.00160
P7 -0.00228 0.00065 -0.00330
P8 0.00214 -0.00274 0.00017
Ca1 0.00037 -0.00373 0.00208
Ca2 -0.00039 0.00372 -0.00441
Cu1 0.00786 -0.01341 0.01382
Cu2 -0.18205 0.24707 0.04080
Cu3 0.00206 -0.00256 -0.00333
Cu4 0.00377 -0.00788 0.01639
Cu5 -0.00016 -0.00010 -0.00071
Cu6 -0.00220 0.00265 0.00014
Cu7 0.00170 -0.00290 -0.00321
Cu8 0.00050 -0.00003 -0.00070
Cu9 -0.00072 -0.00031 -0.00034
Cu10 -0.00196 0.00333 0.00047

Cu2 moved by -0.00045 -0.00108 0.01495
O1 0.00129 -0.00425 -0.00349
O2 0.00030 -0.00084 -0.00251
O3 -0.00021 -0.00108 -0.00277
O4 0.00344 0.00079 0.00094
O5 0.00607 0.02237 0.03604
O6 -0.00261 -0.00587 0.04010
O7 -0.00031 -0.00046 -0.00229
O8 -0.00400 0.00407 0.00482
O9 0.00109 0.00008 -0.00363
O10 -0.00398 0.00253 0.00316
O11 -0.00251 0.00338 0.00028
O12 0.00035 -0.00219 0.00088
O13 -0.00054 0.00355 -0.00470
O14 0.01051 0.01513 0.03275
O15 0.00374 -0.00382 0.00427
O16 -0.00195 -0.00415 0.03886
O17 0.00210 -0.00468 -0.00446
O18 -0.00086 -0.00053 -0.00277
O19 -0.00034 -0.00254 -0.00441
O20 -0.00158 0.00318 -0.00293
O21 -0.00352 0.00356 0.00056
O22 0.00075 -0.00116 -0.00227
O23 0.00001 -0.00008 0.00036
O24 -0.00034 0.00069 -0.00078
O25 0.00124 0.00097 -0.00574
O26 -0.00060 -0.00127 -0.00646
O27 -0.00283 -0.00060 -0.00301
O28 0.00124 -0.00171 -0.00462
O29 -0.00054 0.00332 -0.00412
O30 0.00139 -0.00081 -0.00160
O31 0.00005 -0.00192 -0.00019
O32 0.00192 0.00002 -0.00416
P1 0.01119 0.01003 -0.02277
P2 -0.00292 0.00216 0.00436
P3 0.00495 0.00914 -0.02321
P4 0.00309 -0.00044 0.00592
P5 0.00083 -0.00233 0.00669
P6 -0.00067 0.00292 0.00656
P7 -0.00193 -0.00035 0.00355
P8 0.00292 0.00194 0.00771
Ca1 0.00044 -0.00374 0.00837
Ca2 -0.00031 0.00372 0.00190
Cu1 0.00563 -0.00579 -0.00755
Cu2 -0.03342 -0.04268 -0.10657
Cu3 0.00133 -0.00384 0.00389
Cu4 0.00134 -0.00026 -0.00537
Cu5 0.00040 0.00061 0.00172
Cu6 -0.00176 0.00251 0.00468
Cu7 0.00219 -0.00303 0.00160
Cu8 0.00084 0.00099 0.00217
Cu9 -0.00027 0.00066 0.00244
Cu10 -0.00269 0.00208 0.00779

Cu2 moved by 0.00045 0.00108 -0.01495
O1 0.00252 -0.00361 0.00028
O2 -0.00143 -0.00079 0.00428
O3 0.00033 -0.00030 0.00091
O4 -0.00405 0.00393 -0.00479
O5 -0.01059 -0.01550 -0.03322
O6 0.00219 0.00429 -0.03971
O7 0.00049 0.00253 0.00422
O8 0.00379 -0.00281 -0.00313
O9 -0.00041 0.00127 0.00341
O10 0.00390 -0.00450 -0.00496
O11 -0.00120 0.00512 0.00394
O12 0.00039 -0.00267 0.00323
O13 0.00030 0.00116 0.00162
O14 -0.00610 -0.02264 -0.03659
O15 -0.00364 -0.00078 -0.00141
O16 0.00281 0.00598 -0.04084
O17 0.00360 -0.00300 -0.00056
O18 -0.00193 0.00060 0.00420
O19 0.00048 0.00045 0.00224
O20 -0.00126 0.00171 0.00462
O21 -0.00217 0.00413 0.00448
O22 -0.00110 -0.00097 0.00586
O23 0.00061 0.00127 0.00646
O24 0.00019 0.00145 0.00298
O25 -0.00087 0.00114 0.00215
O26 -0.00004 0.00008 -0.00034
O27 -0.00138 0.00082 0.00163
O28 0.00158 -0.00317 0.00293
O29 -0.00044 0.00284 -0.00179
O30 0.00281 0.00058 0.00299
O31 0.00091 -0.00424 0.00606
O32 0.00086 -0.00008 0.00271
P1 -0.00474 -0.00888 0.02454
P2 -0.00357 -0.00306 -0.00695
P3 -0.01103 -0.00978 0.02334
P4 0.00305 0.00089 -0.00525
P5 0.00073 -0.00292 -0.00660
P6 -0.00090 0.00232 -0.00665
P7 -0.00251 0.00130 -0.00760
P8 0.00150 -0.00296 -0.00367
Ca1 0.00031 -0.00371 -0.00190
Ca2 -0.00044 0.00373 -0.00837
Cu1 -0.00142 0.00063 0.00583
Cu2 0.03341 0.04267 0.10713
Cu3 0.00310 -0.00213 -0.00684
Cu4 -0.00577 0.00612 0.00815
Cu5 -0.00038 -0.00060 -0.00227
Cu6 -0.00249 0.00273 -0.00277
Cu7 0.00140 -0.00282 -0.00621
Cu8 0.00030 -0.00067 -0.00250
Cu9 -0.00087 -0.00098 -0.00211
Cu10 -0.00087 0.00379 -0.00321

Cu3 moved by 0.01500 -0.00001 -0.00001
O1 0.00263 -0.00491 -0.00109
O2 0.02029 -0.01129 0.02471
O3 0.00027 -0.00103 -0.00133
O4 0.01182 0.00364 0.01648
O5 -0.00194 0.00385 0.00147
O6 -0.00009 0.00251 -0.00463
O7 0.04990 0.00617 -0.01031
O8 0.00018 0.00079 0.00072
O9 -0.00160 -0.00735 -0.00396
O10 0.00051 0.00207 -0.00025
O11 -0.01912 0.00566 0.00106
O12 0.01286 0.00340 0.01106
O13 -0.00077 0.00334 -0.00483
O14 0.00113 -0.00583 -0.00025
O15 -0.00001 -0.00231 0.00101
O16 0.00043 0.00087 -0.00128
O17 0.00271 -0.00389 -0.00289
O18 -0.00129 0.00005 0.00003
O19 0.00002 -0.00112 -0.00144
O20 -0.00145 0.00259 0.00009
O21 -0.00297 0.00376 0.00214
O22 0.00000 -0.00108 0.00096
O23 0.00026 0.00047 0.00280
O24 -0.00022 0.00094 0.00084
O25 0.00037 0.00104 -0.00259
O26 -0.00037 -0.00073 -0.00401
O27 -0.00225 -0.00003 -0.00115
O28 0.00138 -0.00229 -0.00159
O29 -0.00061 0.00334 -0.00362
O30 0.00197 -0.00025 0.00024
O31 0.00045 -0.00264 0.00243
O32 0.00148 -0.00001 -0.00137
P1 0.00913 -0.00902 0.00555
P2 0.03452 0.05620 0.01316
P3 -0.00321 -0.00009 0.00030
P4 0.00120 0.00469 -0.00262
P5 0.00076 -0.00256 0.00138
P6 -0.00077 0.00268 0.00127
P7 -0.00218 0.00035 -0.00105
P8 0.00228 -0.00073 0.00312
Ca1 0.00039 -0.00373 0.00425
Ca2 -0.00036 0.00372 -0.00223
Cu1 0.00238 -0.00262 0.00009
Cu2 -0.00113 -0.00025 -0.00067
Cu3 -0.12023 -0.05452 -0.05797
Cu4 0.00227 0.01014 0.00830
Cu5 0.00042 -0.00613 0.00294
Cu6 -0.00194 0.00188 0.00215
Cu7 0.00205 -0.00301 -0.00138
Cu8 0.00064 0.00031 0.00028
Cu9 -0.00052 0.00001 0.00062
Cu10 -0.00170 0.00293 0.00304

Cu3 moved by -0.01500 0.00001 0.00001
O1 0.00108 -0.00296 -0.00215
O2 -0.02205 0.00966 -0.02273
O3 -0.00017 -0.00028 -0.00048
O4 -0.01251 0.00134 -0.02084
O5 -0.00187 0.00405 0.00174
O6 -0.00058 -0.00384 0.00479
O7 -0.04261 -0.00090 0.01175
O8 -0.00030 0.00059 0.00114
O9 0.00234 0.00859 0.00353
O10 -0.00067 -0.00407 -0.00169
O11 0.01557 0.00274 0.00309
O12 -0.01206 -0.00944 -0.00722
O13 0.00047 0.00127 0.00187
O14 0.00248 -0.00266 -0.00396
O15 0.00023 -0.00242 0.00201
O16 0.00071 0.00075 -0.00052
O17 0.00299 -0.00380 -0.00213
O18 -0.00150 0.00000 0.00140
O19 0.00012 -0.00100 -0.00076
O20 -0.00140 0.00229 0.00160
O21 -0.00273 0.00394 0.00290
O22 -0.00036 -0.00105 0.00263
O23 0.00037 0.00073 0.00401
O24 0.00007 0.00120 0.00135
O25 0.00001 0.00108 -0.00099
O26 -0.00027 -0.00045 -0.00280
O27 -0.00197 0.00024 -0.00024
O28 0.00144 -0.00258 -0.00010
O29 -0.00036 0.00281 -0.00224
O30 0.00224 0.00002 0.00114
O31 0.00050 -0.00352 0.00343
O32 0.00129 -0.00005 -0.00008
P1 -0.00259 0.00967 -0.00300
P2 -0.04080 -0.05640 -0.01564
P3 -0.00293 -0.00035 -0.00096
P4 0.00537 -0.00429 0.00311
P5 0.00080 -0.00269 -0.00128
P6 -0.00080 0.00257 -0.00135
P7 -0.00226 0.00059 -0.00299
P8 0.00215 -0.00022 0.00093
Ca1 0.00036 -0.00372 0.00222
Ca2 -0.00039 0.00373 -0.00424
Cu1 0.00188 -0.00262 -0.00199
Cu2 0.00110 0.00023 0.00121
Cu3 0.11749 0.04614 0.05606
Cu4 -0.00664 -0.00418 -0.00545
Cu5 -0.00050 0.00612 -0.00335
Cu6 -0.00233 0.00336 -0.00015
Cu7 0.00153 -0.00284 -0.00324
Cu8 0.00050 0.00001 -0.00060
Cu9 -0.00062 -0.00032 -0.00030
Cu10 -0.00189 0.00292 0.00157

Cu3 moved by -0.00531 0.01403 0.00001
O1 -0.00059 -0.00275 -0.00175
O2 -0.01614 0.01953 -0.03016
O3 -0.00159 0.00270 0.00153
O4 -0.00277 0.01840 -0.00815
O5 -0.00178 0.00397 0.00182
O6 -0.00062 -0.00268 0.00209
O7 0.01789 -0.00033 0.00016
O8 -0.00016 0.00066 0.00112
O9 0.00396 -0.00386 0.00294
O10 -0.00091 -0.00804 -0.00110
O11 0.01268 -0.00913 0.00331
O12 0.01196 -0.00083 0.00990
O13 -0.00065 0.00012 0.00003
O14 0.00234 -0.00560 -0.00266
O15 0.00025 -0.00233 0.00160
O16 0.00142 0.00156 -0.00067
O17 0.00294 -0.00383 -0.00227
O18 -0.00146 0.00001 0.00114
O19 0.00009 -0.00104 -0.00088
O20 -0.00140 0.00235 0.00130
O21 -0.00278 0.00385 0.00277
O22 -0.00029 -0.00104 0.00229
O23 0.00035 0.00068 0.00378
O24 -0.00002 0.00111 0.00126
O25 0.00008 0.00107 -0.00131
O26 -0.00028 -0.00051 -0.00303
O27 -0.00202 0.00019 -0.00042
O28 0.00143 -0.00252 -0.00039
O29 -0.00039 0.00293 -0.00246
O30 0.00219 -0.00003 0.00097
O31 0.00050 -0.00329 0.00338
O32 0.00133 -0.00004 -0.00032
P1 -0.00257 0.01621 -0.01487
P2 -0.03359 0.04883 -0.02907
P3 -0.00350 0.00005 -0.00057
P4 0.01316 -0.00296 -0.00413
P5 0.00078 -0.00266 -0.00075
P6 -0.00080 0.00259 -0.00085
P7 -0.00222 0.00062 -0.00267
P8 0.00217 -0.00028 0.00133
Ca1 0.00037 -0.00372 0.00261
Ca2 -0.00038 0.00373 -0.00385
Cu1 0.00196 -0.00272 -0.00172
Cu2 0.00090 -0.00012 -0.00018
Cu3 -0.00162 -0.08443 0.05544
Cu4 0.00293 -0.00159 0.01633
Cu5 -0.00010 0.01314 -0.00348
Cu6 -0.00289 0.00229 0.00222
Cu7 0.00169 -0.00299 -0.00288
Cu8 0.00053 0.00006 -0.00046
Cu9 -0.00059 -0.00026 -0.00013
Cu10 -0.00182 0.00291 0.00188

Cu3 moved by 0.00531 -0.01403 -0.00001
O1 0.00433 -0.00508 -0.00145
O2 0.01487 -0.02095 0.03337
O3 0.00171 -0.00403 -0.00341
O4 0.00204 -0.01345 0.00418
O5 -0.00203 0.00394 0.00139
O6 -0.00006 0.00139 -0.00197
O7 -0.01801 0.00183 0.00192
O8 0.00004 0.00073 0.00074
O9 -0.00320 0.00526 -0.00320
O10 0.00072 0.00605 -0.00073
O11 -0.01660 0.01838 0.00118
O12 -0.01203 -0.00591 -0.00589
O13 0.00037 0.00450 -0.00296
O14 0.00132 -0.00283 -0.00158
O15 -0.00004 -0.00240 0.00142
O16 -0.00027 0.00007 -0.00111
O17 0.00275 -0.00386 -0.00275
O18 -0.00133 0.00005 0.00028
O19 0.00005 -0.00109 -0.00132
O20 -0.00144 0.00253 0.00038
O21 -0.00292 0.00384 0.00226
O22 -0.00007 -0.00109 0.00130
O23 0.00028 0.00052 0.00303
O24 -0.00014 0.00103 0.00094
O25 0.00030 0.00104 -0.00228
O26 -0.00035 -0.00067 -0.00378
O27 -0.00219 0.00002 -0.00098
O28 0.00139 -0.00235 -0.00131
O29 -0.00058 0.00322 -0.00341
O30 0.00202 -0.00020 0.00041
O31 0.00045 -0.00288 0.00248
O32 0.00145 -0.00002 -0.00114
P1 0.00905 -0.01581 0.01725
P2 0.02595 -0.05051 0.02618
P3 -0.00263 -0.00050 -0.00010
P4 -0.00678 0.00317 0.00454
P5 0.00079 -0.00259 0.00086
P6 -0.00077 0.00266 0.00077
P7 -0.00222 0.00031 -0.00136
P8 0.00226 -0.00068 0.00272
Ca1 0.00039 -0.00373 0.00387
Ca2 -0.00037 0.00372 -0.00261
Cu1 0.00230 -0.00253 -0.00018
Cu2 -0.00093 0.00013 0.00076
Cu3 0.00834 0.08066 -0.05991
Cu4 -0.00734 0.00770 -0.01340
Cu5 0.00027 -0.01286 0.00317
Cu6 -0.00136 0.00295 -0.00023
Cu7 0.00189 -0.00286 -0.00173
Cu8 0.00060 0.00026 0.00014
Cu9 -0.00054 -0.00005 0.00045
Cu10 -0.00176 0.00295 0.00274

Cu3 moved by -0.00045 -0.00108 0.01495
O1 0.00753 -0.00480 -0.00579
O2 0.01903 -0.03024 0.10026
O3 -0.00026 -0.00598 -0.00884
O4 0.01677 -0.00422 0.10120
O5 -0.00316 0.00337 -0.00192
O6 0.00162 0.00298 -0.01069
O7 -0.00425 0.00167 0.03081
O8 -0.00042 0.00024 -0.00247
O9 -0.00410 0.00300 0.01995
O10 0.00250 0.00591 0.00159
O11 0.01354 0.00912 0.02252
O12 0.01173 -0.01025 0.04141
O13 0.00121 0.00993 -0.01410
O14 -0.00420 0.00161 -0.00495
O15 -0.00085 -0.00051 -0.00395
O16 0.00077 -0.00034 -0.00562
O17 0.00157 -0.00436 -0.00620
O18 -0.00040 0.00014 -0.00577
O19 -0.00042 -0.00174 -0.00464
O20 -0.00170 0.00384 -0.00628
O21 -0.00397 0.00314 -0.00125
O22 0.00158 -0.00124 -0.00593
O23 -0.00022 -0.00067 -0.00235
O24 -0.00068 0.00018 -0.00257
O25 0.00193 0.00086 -0.00943
O26 -0.00085 -0.00187 -0.00917
O27 -0.00345 -0.00120 -0.00502
O28 0.00111 -0.00105 -0.00795
O29 -0.00136 0.00527 -0.00895
O30 0.00077 -0.00143 -0.00364
O31 0.00005 -0.00125 -0.00213
O32 0.00237 -0.00009 -0.00707
P1 0.00938 -0.03140 0.02322
P2 -0.01965 -0.00862 -0.05618
P3 -0.00183 -0.00188 0.00933
P4 -0.01442 0.00063 0.04272
P5 0.00083 -0.00206 0.01262
P6 -0.00068 0.00317 0.01245
P7 -0.00182 -0.00009 0.00843
P8 0.00278 -0.00218 0.01255
Ca1 0.00052 -0.00375 0.01291
Ca2 -0.00026 0.00372 0.00641
Cu1 0.00302 -0.00282 0.00676
Cu2 -0.00123 0.00152 0.00577
Cu3 -0.04724 0.04775 -0.28273
Cu4 0.00393 0.02128 -0.00464
Cu5 0.01095 -0.01234 -0.00748
Cu6 -0.00094 0.00446 0.00265
Cu7 0.00283 -0.00333 0.00574
Cu8 0.00115 0.00172 0.00424
Cu9 -0.00007 0.00141 0.00457
Cu10 -0.00108 0.00277 0.00959

Cu3 moved by 0.00045 0.00108 -0.01495
O1 -0.00362 -0.00303 0.00255
O2 -0.01831 0.02513 -0.08888
O3 0.00038 0.00462 0.00695
O4 -0.02046 0.01047 -0.11569
O5 -0.00066 0.00454 0.00513
O6 -0.00231 -0.00432 0.01088
O7 0.00432 0.00009 -0.02886
O8 0.00031 0.00114 0.00432
O9 0.00477 -0.00163 -0.02003
O10 -0.00268 -0.00808 -0.00354
O11 -0.01707 -0.00058 -0.01812
O12 -0.01084 0.00545 -0.03721
O13 -0.00145 -0.00522 0.01107
O14 0.00793 -0.01017 0.00074
O15 0.00107 -0.00424 0.00698
O16 0.00038 0.00196 0.00380
O17 0.00413 -0.00333 0.00118
O18 -0.00240 -0.00008 0.00721
O19 0.00055 -0.00038 0.00243
O20 -0.00113 0.00105 0.00797
O21 -0.00172 0.00456 0.00630
O22 -0.00193 -0.00089 0.00951
O23 0.00085 0.00187 0.00917
O24 0.00054 0.00195 0.00477
O25 -0.00155 0.00125 0.00585
O26 0.00022 0.00069 0.00236
O27 -0.00077 0.00143 0.00364
O28 0.00170 -0.00382 0.00626
O29 0.00039 0.00086 0.00309
O30 0.00344 0.00119 0.00503
O31 0.00091 -0.00491 0.00800
O32 0.00042 0.00003 0.00562
P1 -0.00302 0.03243 -0.02108
P2 0.01300 0.00749 0.05306
P3 -0.00434 0.00144 -0.01001
P4 0.02060 -0.00041 -0.04148
P5 0.00074 -0.00317 -0.01250
P6 -0.00089 0.00207 -0.01255
P7 -0.00262 0.00104 -0.01247
P8 0.00166 0.00123 -0.00850
Ca1 0.00025 -0.00372 -0.00644
Ca2 -0.00050 0.00375 -0.01288
Cu1 0.00124 -0.00240 -0.00871
Cu2 0.00122 -0.00154 -0.00528
Cu3 0.05281 -0.05080 0.28069
Cu4 -0.00849 -0.01550 0.00765
Cu5 -0.01089 0.01227 0.00690
Cu6 -0.00332 0.00080 -0.00073
Cu7 0.00073 -0.00253 -0.01035
Cu8 -0.00002 -0.00140 -0.00456
Cu9 -0.00107 -0.00172 -0.00425
Cu10 -0.00250 0.00309 -0.00499

Cu7 moved by 0.01500 -0.00001 -0.00001
O1 0.00107 -0.00543 0.00036
O2 -0.00029 0.00248 -0.00393
O3 0.00074 0.00252 -0.00011
O4 -0.00048 0.00270 -0.00271
O5 -0.00202 0.00389 0.00124
O6 -0.00021 -0.00069 -0.00060
O7 0.00035 0.00116 0.00077
O8 -0.00011 0.00062 0.00056
O9 0.00016 0.00072 -0.00049
O10 -0.00013 -0.00111 -0.00132
O11 -0.00189 0.00416 0.00199
O12 0.00025 -0.00237 0.00153
O13 0.01181 0.00423 0.01609
O14 0.00173 -0.00432 -0.00248
O15 0.00003 -0.00213 0.00088
O16 0.00072 0.00081 -0.00159
O17 0.00272 -0.00390 -0.00290
O18 -0.00129 0.00004 0.00002
O19 0.00002 -0.00114 -0.00148
O20 -0.00216 0.00288 -0.00183
O21 -0.01960 0.00488 0.00132
O22 0.02012 -0.00914 0.02581
O23 0.00025 0.00049 0.00286
O24 0.05562 0.00950 -0.01243
O25 0.00037 0.00105 -0.00260
O26 0.00000 -0.00111 -0.00405
O27 -0.00223 -0.00004 -0.00115
O28 0.00141 -0.00223 -0.00163
O29 -0.00057 0.00331 -0.00356
O30 0.00301 -0.00120 0.00093
O31 0.01405 0.00549 0.01231
O32 -0.00161 -0.00924 -0.00518
P1 0.00325 0.00025 0.00240
P2 -0.00340 -0.00034 -0.00067
P3 -0.00308 -0.00036 0.00078
P4 0.00908 -0.00979 0.00451
P5 -0.00015 0.00161 -0.00375
P6 -0.00077 0.00261 0.00126
P7 0.03731 0.05880 0.01420
P8 0.00227 -0.00064 0.00314
Ca1 0.00037 -0.00363 0.00425
Ca2 0.00010 0.00329 -0.00207
Cu1 0.00220 -0.00264 -0.00021
Cu2 0.00006 0.00012 0.00068
Cu3 0.00249 -0.00298 -0.00042
Cu4 -0.00214 0.00298 0.00220
Cu5 -0.00114 -0.00025 -0.00125
Cu6 0.00249 0.01006 0.00771
Cu7 -0.12860 -0.06339 -0.05539
Cu8 0.00006 -0.00552 0.00229
Cu9 -0.00051 0.00001 0.00063
Cu10 -0.00172 0.00291 0.00308

Cu7 moved by -0.01500 0.00001 0.00001
O1 0.00266 -0.00237 -0.00354
O2 -0.00081 -0.00406 0.00568
O3 -0.00059 -0.00380 -0.00172
O4 -0.00024 0.00215 -0.00130
O5 -0.00179 0.00401 0.00197
O6 -0.00050 -0.00070 0.00080
O7 -0.00016 0.00094 0.00118
O8 -0.00001 0.00077 0.00130
O9 0.00049 0.00063 0.00025
O10 -0.00004 -0.00099 -0.00064
O11 -0.00182 0.00436 0.00224
O12 0.00049 -0.00248 0.00254
O13 -0.01202 0.00064 -0.01953
O14 0.00198 -0.00422 -0.00176
O15 0.00019 -0.00260 0.00213
O16 0.00044 0.00083 -0.00019
O17 0.00298 -0.00379 -0.00212
O18 -0.00150 0.00001 0.00141
O19 0.00012 -0.00099 -0.00073
O20 -0.00076 0.00191 0.00365
O21 0.01413 0.00269 0.00365
O22 -0.02107 0.00699 -0.02189
O23 0.00038 0.00071 0.00395
O24 -0.04826 -0.00387 0.01394
O25 0.00001 0.00106 -0.00098
O26 -0.00069 -0.00002 -0.00272
O27 -0.00198 0.00025 -0.00024
O28 0.00140 -0.00265 -0.00006
O29 -0.00040 0.00284 -0.00230
O30 0.00111 0.00095 0.00041
O31 -0.01298 -0.01292 -0.00667
O32 0.00444 0.00905 0.00353
P1 0.00326 0.00070 0.00018
P2 -0.00311 -0.00062 -0.00191
P3 -0.00306 -0.00009 -0.00145
P4 -0.00293 0.00992 -0.00388
P5 0.00218 -0.00688 0.00370
P6 -0.00079 0.00264 -0.00135
P7 -0.04154 -0.05715 -0.01822
P8 0.00216 -0.00031 0.00091
Ca1 0.00038 -0.00382 0.00221
Ca2 -0.00084 0.00416 -0.00432
Cu1 0.00205 -0.00260 -0.00170
Cu2 -0.00008 -0.00013 -0.00013
Cu3 0.00197 -0.00297 -0.00255
Cu4 -0.00232 0.00297 0.00078
Cu5 0.00115 0.00026 0.00069
Cu6 -0.00666 -0.00481 -0.00593
Cu7 0.12446 0.05490 0.05198
Cu8 0.00098 0.00584 -0.00248
Cu9 -0.00062 -0.00032 -0.00030
Cu10 -0.00187 0.00295 0.00153

Cu7 moved by -0.00531 0.01403 0.00001
O1 0.00245 -0.00531 -0.00217
O2 -0.00086 -0.00284 0.00290
O3 -0.00080 -0.00781 -0.00107
O4 -0.00027 0.00228 -0.00154
O5 -0.00184 0.00399 0.00182
O6 -0.00044 -0.00070 0.00052
O7 -0.00001 0.00101 0.00116
O8 -0.00003 0.00074 0.00115
O9 0.00119 0.00142 0.00013
O10 -0.00007 -0.00102 -0.00078
O11 -0.00173 0.00428 0.00232
O12 0.00051 -0.00239 0.00211
O13 -0.00204 0.01797 -0.00641
O14 0.00193 -0.00426 -0.00191
O15 0.00016 -0.00250 0.00187
O16 0.00050 0.00083 -0.00049
O17 0.00293 -0.00381 -0.00228
O18 -0.00146 0.00002 0.00111
O19 0.00010 -0.00102 -0.00088
O20 -0.00195 0.00028 0.00217
O21 0.01049 -0.00839 0.00444
O22 -0.01311 0.01612 -0.02310
O23 0.00033 0.00066 0.00374
O24 0.01964 0.00031 0.00002
O25 0.00008 0.00107 -0.00132
O26 -0.00248 0.00176 -0.00121
O27 -0.00204 0.00018 -0.00040
O28 0.00139 -0.00255 -0.00044
O29 -0.00043 0.00294 -0.00256
O30 -0.00032 0.00039 0.00080
O31 0.01331 0.00061 0.01132
O32 0.00498 -0.00495 0.00269
P1 0.00325 0.00065 0.00062
P2 -0.00368 -0.00021 -0.00152
P3 -0.00307 -0.00014 -0.00098
P4 -0.00273 0.01618 -0.01577
P5 0.00973 -0.00371 -0.00410
P6 -0.00075 0.00259 -0.00082
P7 -0.03159 0.04976 -0.03068
P8 0.00218 -0.00037 0.00137
Ca1 0.00039 -0.00371 0.00264
Ca2 -0.00096 0.00307 -0.00210
Cu1 0.00208 -0.00261 -0.00139
Cu2 -0.00005 -0.00008 0.00003
Cu3 0.00206 -0.00307 -0.00224
Cu4 -0.00226 0.00295 0.00110
Cu5 0.00092 -0.00011 -0.00072
Cu6 0.00314 -0.00198 0.01594
Cu7 -0.00748 -0.08482 0.04593
Cu8 0.00111 0.01360 -0.00277
Cu9 -0.00060 -0.00026 -0.00012
Cu10 -0.00184 0.00294 0.00185

Cu7 moved by 0.00531 -0.01403 -0.00001
O1 0.00132 -0.00244 -0.00104
O2 -0.00025 0.00130 -0.00120
O3 0.00090 0.00654 -0.00064
O4 -0.00045 0.00257 -0.00248
O5 -0.00198 0.00392 0.00139
O6 -0.00027 -0.00068 -0.00033
O7 0.00019 0.00109 0.00079
O8 -0.00009 0.00065 0.00071
O9 -0.00052 -0.00007 -0.00034
O10 -0.00011 -0.00107 -0.00119
O11 -0.00197 0.00424 0.00191
O12 0.00023 -0.00246 0.00195
O13 0.00180 -0.01311 0.00339
O14 0.00177 -0.00429 -0.00234
O15 0.00006 -0.00222 0.00114
O16 0.00066 0.00081 -0.00130
O17 0.00277 -0.00388 -0.00274
O18 -0.00133 0.00003 0.00031
O19 0.00004 -0.00111 -0.00132
O20 -0.00095 0.00452 -0.00033
O21 -0.01645 0.01687 0.00090
O22 0.01257 -0.01798 0.02782
O23 0.00030 0.00053 0.00307
O24 -0.02012 0.00112 0.00232
O25 0.00030 0.00104 -0.00227
O26 0.00182 -0.00289 -0.00562
O27 -0.00217 0.00003 -0.00099
O28 0.00142 -0.00233 -0.00126
O29 -0.00054 0.00321 -0.00330
O30 0.00445 -0.00061 0.00059
O31 -0.01326 -0.00884 -0.00552
O32 -0.00211 0.00494 -0.00415
P1 0.00326 0.00030 0.00197
P2 -0.00282 -0.00075 -0.00106
P3 -0.00307 -0.00030 0.00033
P4 0.00883 -0.01628 0.01624
P5 -0.00789 -0.00174 0.00398
P6 -0.00082 0.00265 0.00074
P7 0.02604 -0.04952 0.02627
P8 0.00225 -0.00058 0.00269
Ca1 0.00037 -0.00375 0.00383
Ca2 0.00020 0.00437 -0.00431
Cu1 0.00217 -0.00263 -0.00051
Cu2 0.00003 0.00007 0.00052
Cu3 0.00240 -0.00288 -0.00072
Cu4 -0.00220 0.00299 0.00189
Cu5 -0.00091 0.00013 0.00019
Cu6 -0.00735 0.00738 -0.01407
Cu7 0.01355 0.08125 -0.05179
Cu8 0.00017 -0.01301 0.00270
Cu9 -0.00053 -0.00005 0.00044
Cu10 -0.00175 0.00291 0.00277

Cu7 moved by -0.00045 -0.00108 0.01495
O1 -0.00417 0.00183 -0.00459
O2 0.00145 0.00280 -0.01013
O3 0.00265 0.00611 0.00151
O4 -0.00121 0.00477 -0.00833
O5 -0.00306 0.00335 -0.00202
O6 0.00105 -0.00077 -0.00679
O7 -0.00030 0.00054 -0.00255
O8 -0.00053 -0.00006 -0.00270
O9 0.00061 -0.00044 -0.00520
O10 -0.00054 -0.00178 -0.00459
O11 -0.00313 0.00363 -0.00156
O12 -0.00062 -0.00044 -0.00376
O13 0.01699 -0.00401 0.09987
O14 0.00069 -0.00487 -0.00573
O15 -0.00069 -0.00003 -0.00466
O16 0.00198 0.00074 -0.00777
O17 0.00152 -0.00441 -0.00637
O18 -0.00035 0.00014 -0.00608
O19 -0.00046 -0.00180 -0.00480
O20 0.00073 0.00867 -0.01263
O21 0.01261 0.00877 0.02337
O22 0.01786 -0.02306 0.08796
O23 -0.00024 -0.00079 -0.00248
O24 -0.00674 0.00101 0.03148
O25 0.00200 0.00086 -0.00976
O26 0.00136 -0.00500 -0.01228
O27 -0.00343 -0.00131 -0.00525
O28 0.00121 -0.00073 -0.00803
O29 -0.00134 0.00537 -0.00911
O30 0.00763 0.00011 -0.00361
O31 0.01193 -0.01066 0.04187
O32 -0.00273 0.00149 0.01978
P1 0.00316 -0.00091 0.01229
P2 -0.00206 -0.00212 0.00887
P3 -0.00316 -0.00155 0.01066
P4 0.00905 -0.03134 0.02273
P5 -0.01791 -0.00239 0.04016
P6 -0.00080 0.00325 0.01289
P7 -0.01871 -0.00688 -0.05725
P8 0.00278 -0.00212 0.01301
Ca1 0.00048 -0.00367 0.01367
Ca2 -0.00030 0.00555 0.00257
Cu1 0.00289 -0.00280 0.00637
Cu2 0.00069 0.00122 0.00428
Cu3 0.00316 -0.00323 0.00655
Cu4 -0.00149 0.00279 0.00878
Cu5 -0.00112 0.00155 0.00536
Cu6 0.00407 0.02082 -0.00466
Cu7 -0.04347 0.03981 -0.26795
Cu8 0.01101 -0.01226 -0.00814
Cu9 -0.00001 0.00149 0.00476
Cu10 -0.00101 0.00273 0.00998

Cu7 moved by 0.00045 0.00108 -0.01495
O1 0.00798 -0.00970 0.00140
O2 -0.00257 -0.00441 0.01187
O3 -0.00254 -0.00758 -0.00337
O4 0.00049 0.00007 0.00431
O5 -0.00075 0.00455 0.00523
O6 -0.00176 -0.00061 0.00699
O7 0.00049 0.00155 0.00451
O8 0.00041 0.00144 0.00456
O9 0.00006 0.00181 0.00497
O10 0.00037 -0.00032 0.00263
O11 -0.00057 0.00489 0.00580
O12 0.00136 -0.00441 0.00782
O13 -0.02018 0.01014 -0.11324
O14 0.00301 -0.00368 0.00150
O15 0.00091 -0.00470 0.00769
O16 -0.00082 0.00090 0.00599
O17 0.00417 -0.00328 0.00135
O18 -0.00244 -0.00009 0.00751
O19 0.00059 -0.00032 0.00260
O20 -0.00359 -0.00380 0.01438
O21 -0.01809 -0.00107 -0.01818
O22 -0.01654 0.01814 -0.07560
O23 0.00087 0.00199 0.00929
O24 0.00654 0.00081 -0.02924
O25 -0.00163 0.00126 0.00618
O26 -0.00200 0.00383 0.00545
O27 -0.00078 0.00152 0.00387
O28 0.00160 -0.00414 0.00635
O29 0.00037 0.00078 0.00326
O30 -0.00335 -0.00030 0.00497
O31 -0.01079 0.00457 -0.03589
O32 0.00551 -0.00152 -0.02105
P1 0.00335 0.00187 -0.00971
P2 -0.00447 0.00116 -0.01146
P3 -0.00297 0.00110 -0.01134
P4 -0.00307 0.03190 -0.02247
P5 0.01953 -0.00306 -0.03953
P6 -0.00077 0.00199 -0.01299
P7 0.01410 0.00761 0.05262
P8 0.00166 0.00118 -0.00897
Ca1 0.00028 -0.00379 -0.00721
Ca2 -0.00044 0.00193 -0.00905
Cu1 0.00136 -0.00244 -0.00829
Cu2 -0.00071 -0.00123 -0.00373
Cu3 0.00130 -0.00272 -0.00954
Cu4 -0.00296 0.00315 -0.00580
Cu5 0.00115 -0.00154 -0.00596
Cu6 -0.00841 -0.01576 0.00660
Cu7 0.04821 -0.04352 0.26497
Cu8 -0.00982 0.01250 0.00776
Cu9 -0.00113 -0.00180 -0.00444
Cu10 -0.00258 0.00312 -0.00537

Cu8 moved by 0.01500 -0.00001 -0.00001
O1 0.00151 -0.00370 -0.00172
O2 -0.00043 -0.00071 0.00007
O3 0.00058 -0.00017 -0.00177
O4 -0.00042 0.00259 -0.00245
O5 -0.00199 0.00391 0.00136
O6 -0.00026 -0.00070 -0.00038
O7 0.00008 0.00104 0.00075
O8 -0.00009 0.00064 0.00068
O9 0.00047 0.00060 -0.00035
O10 -0.00012 -0.00110 -0.00123
O11 -0.00195 0.00422 0.00187
O12 0.00028 -0.00231 0.00166
O13 -0.00047 0.00226 -0.00340
O14 0.00177 -0.00431 -0.00237
O15 0.00005 -0.00220 0.00108
O16 0.00068 0.00081 -0.00136
O17 0.00274 -0.00389 -0.00279
O18 -0.00130 -0.00003 0.00038
O19 0.00003 -0.00110 -0.00134
O20 -0.01265 0.00157 0.00684
O21 0.01540 0.02579 0.02117
O22 0.04103 -0.03638 0.01239
O23 0.00034 0.00043 0.00225
O24 -0.00407 0.00478 0.00816
O25 0.00036 0.00098 -0.00249
O26 -0.00774 0.00002 0.00127
O27 -0.00248 0.00009 -0.00091
O28 0.00103 -0.00302 -0.00194
O29 -0.00056 0.00322 -0.00334
O30 0.02304 0.02263 0.02124
O31 -0.00887 -0.00539 0.00971
O32 0.07288 -0.05085 0.01448
P1 0.00325 0.00037 0.00205
P2 -0.00310 -0.00062 -0.00070
P3 -0.00307 -0.00032 0.00042
P4 0.00346 -0.00110 0.00217
P5 0.07454 -0.00232 -0.02287
P6 -0.00040 0.00292 0.00130
P7 0.07538 -0.00594 -0.03202
P8 0.00232 -0.00059 0.00272
Ca1 0.00056 -0.00399 0.00266
Ca2 0.00299 0.00497 0.00396
Cu1 0.00218 -0.00263 -0.00045
Cu2 0.00004 0.00008 0.00055
Cu3 0.00230 -0.00299 -0.00091
Cu4 -0.00218 0.00296 0.00199
Cu5 -0.00011 0.00012 0.00003
Cu6 -0.00335 0.00318 -0.00051
Cu7 0.00135 -0.00252 0.00814
Cu8 -0.27270 0.04579 -0.04941
Cu9 -0.00062 -0.00006 0.00049
Cu10 -0.00174 0.00291 0.00286

Cu8 moved by -0.01500 0.00001 0.00001
O1 0.00230 -0.00416 -0.00149
O2 -0.00071 -0.00092 0.00171
O3 -0.00045 -0.00121 -0.00010
O4 -0.00030 0.00226 -0.00156
O5 -0.00183 0.00399 0.00186
O6 -0.00045 -0.00069 0.00058
O7 0.00010 0.00106 0.00120
O8 -0.00003 0.00074 0.00118
O9 0.00020 0.00076 0.00014
O10 -0.00006 -0.00100 -0.00073
O11 -0.00176 0.00429 0.00236
O12 0.00046 -0.00254 0.00240
O13 0.00023 0.00243 0.00032
O14 0.00193 -0.00423 -0.00187
O15 0.00016 -0.00253 0.00194
O16 0.00048 0.00082 -0.00041
O17 0.00296 -0.00380 -0.00223
O18 -0.00149 0.00008 0.00105
O19 0.00011 -0.00102 -0.00086
O20 0.00980 0.00325 -0.00522
O21 -0.02237 -0.01986 -0.01767
O22 -0.04547 0.03827 -0.00865
O23 0.00028 0.00077 0.00458
O24 0.00371 -0.00267 -0.00600
O25 0.00002 0.00114 -0.00109
O26 0.00728 -0.00117 -0.00799
O27 -0.00173 0.00013 -0.00047
O28 0.00179 -0.00185 0.00025
O29 -0.00041 0.00293 -0.00252
O30 -0.01751 -0.02119 -0.01822
O31 0.00983 -0.00076 -0.00373
O32 -0.06362 0.04558 -0.01572
P1 0.00326 0.00058 0.00053
P2 -0.00340 -0.00034 -0.00189
P3 -0.00306 -0.00013 -0.00110
P4 0.00268 0.00155 -0.00149
P5 -0.07338 -0.00199 0.02342
P6 -0.00117 0.00232 -0.00140
P7 -0.07928 0.00590 0.02753
P8 0.00211 -0.00035 0.00132
Ca1 0.00020 -0.00344 0.00381
Ca2 -0.00373 0.00236 -0.01040
Cu1 0.00207 -0.00261 -0.00146
Cu2 -0.00006 -0.00009 0.00000
Cu3 0.00216 -0.00296 -0.00207
Cu4 -0.00228 0.00298 0.00099
Cu5 0.00013 -0.00011 -0.00058
Cu6 -0.00093 0.00207 0.00238
Cu7 0.00226 -0.00316 -0.01280
Cu8 0.27130 -0.04416 0.04861
Cu9 -0.00052 -0.00026 -0.00017
Cu10 -0.00185 0.00295 0.00175

Cu8 moved by -0.00531 0.01403 0.00001
O1 0.00180 -0.00445 -0.00225
O2 -0.00033 -0.00116 -0.00016
O3 0.00000 -0.00095 -0.00252
O4 -0.00050 0.00283 -0.00309
O5 -0.00211 0.00385 0.00097
O6 -0.00011 -0.00071 -0.00111
O7 -0.00002 0.00088 0.00033
O8 -0.00014 0.00056 0.00029
O9 0.00065 0.00070 -0.00144
O10 -0.00017 -0.00118 -0.00162
O11 -0.00207 0.00414 0.00145
O12 0.00024 -0.00198 0.00090
O13 0.00036 0.00160 -0.00148
O14 0.00165 -0.00438 -0.00275
O15 -0.00003 -0.00195 0.00042
O16 0.00083 0.00081 -0.00210
O17 0.00262 -0.00394 -0.00319
O18 -0.00120 0.00007 -0.00048
O19 -0.00002 -0.00119 -0.00175
O20 -0.00196 0.00997 -0.00478
O21 0.01567 0.04910 0.02105
O22 -0.05745 0.05656 0.00133
O23 0.00021 -0.00008 0.00216
O24 -0.00565 -0.01344 -0.00504
O25 0.00051 0.00092 -0.00319
O26 -0.00368 -0.01315 -0.00778
O27 -0.00234 -0.00027 -0.00149
O28 0.00155 -0.00187 -0.00147
O29 -0.00064 0.00348 -0.00402
O30 0.02298 0.04505 0.02406
O31 -0.00066 0.00693 -0.00443
O32 -0.07387 0.06438 -0.00538
P1 0.00323 0.00027 0.00321
P2 -0.00331 -0.00067 0.00073
P3 -0.00309 -0.00045 0.00160
P4 0.00303 0.00243 0.00280
P5 -0.01279 0.00533 0.03135
P6 -0.00085 0.00334 0.00200
P7 -0.01491 0.00903 0.03490
P8 0.00232 -0.00076 0.00395
Ca1 0.00035 -0.00337 0.00566
Ca2 -0.00382 0.01396 -0.01213
Cu1 0.00226 -0.00265 0.00033
Cu2 0.00011 0.00021 0.00098
Cu3 0.00235 -0.00302 -0.00024
Cu4 -0.00209 0.00293 0.00279
Cu5 0.00023 0.00018 0.00040
Cu6 -0.00185 0.00221 0.00321
Cu7 -0.00344 0.00826 -0.01705
Cu8 0.13825 -0.24135 -0.06055
Cu9 -0.00045 0.00012 0.00095
Cu10 -0.00166 0.00289 0.00365

Cu8 moved by 0.00531 -0.01403 -0.00001
O1 0.00201 -0.00342 -0.00096
O2 -0.00080 -0.00047 0.00194
O3 0.00012 -0.00043 0.00065
O4 -0.00023 0.00201 -0.00093
O5 -0.00170 0.00406 0.00224
O6 -0.00060 -0.00067 0.00130
O7 0.00020 0.00122 0.00162
O8 0.00002 0.00082 0.00157
O9 0.00002 0.00066 0.00122
O10 -0.00001 -0.00091 -0.00035
O11 -0.00164 0.00438 0.00278
O12 0.00050 -0.00286 0.00316
O13 -0.00059 0.00309 -0.00160
O14 0.00205 -0.00416 -0.00148
O15 0.00025 -0.00278 0.00259
O16 0.00033 0.00083 0.00032
O17 0.00308 -0.00375 -0.00183
O18 -0.00159 -0.00002 0.00191
O19 0.00016 -0.00093 -0.00045
O20 -0.00090 -0.00504 0.00640
O21 -0.02304 -0.04270 -0.01745
O22 0.05099 -0.05397 0.00251
O23 0.00042 0.00128 0.00466
O24 0.00529 0.01551 0.00723
O25 -0.00014 0.00119 -0.00039
O26 0.00325 0.01207 0.00103
O27 -0.00187 0.00049 0.00011
O28 0.00127 -0.00300 -0.00022
O29 -0.00033 0.00267 -0.00184
O30 -0.01728 -0.04435 -0.02133
O31 0.00164 -0.01314 0.01033
O32 0.08401 -0.06872 0.00402
P1 0.00327 0.00069 -0.00064
P2 -0.00320 -0.00029 -0.00331
P3 -0.00305 0.00001 -0.00227
P4 0.00311 -0.00196 -0.00213
P5 0.01352 -0.01041 -0.03111
P6 -0.00072 0.00190 -0.00210
P7 0.01139 -0.00817 -0.03902
P8 0.00212 -0.00019 0.00008
Ca1 0.00041 -0.00408 0.00081
Ca2 0.00318 -0.00650 0.00578
Cu1 0.00199 -0.00259 -0.00224
Cu2 -0.00014 -0.00022 -0.00043
Cu3 0.00211 -0.00293 -0.00274
Cu4 -0.00237 0.00302 0.00019
Cu5 -0.00021 -0.00017 -0.00096
Cu6 -0.00241 0.00303 -0.00129
Cu7 0.00687 -0.01411 0.01228
Cu8 -0.13819 0.24147 0.05996
Cu9 -0.00068 -0.00044 -0.00063
Cu10 -0.00193 0.00297 0.00096

Cu8 moved by -0.00045 -0.00108 0.01495
O1 0.00114 -0.00488 -0.00368
O2 0.00029 -0.00142 -0.00315
O3 -0.00041 -0.00228 -0.00452
O4 -0.00082 0.00378 -0.00561
O5 -0.00258 0.00360 -0.00051
O6 0.00046 -0.00075 -0.00390
O7 -0.00021 0.00060 -0.00112
O8 -0.00033 0.00025 -0.00119
O9 0.00131 0.00066 -0.00404
O10 -0.00036 -0.00149 -0.00309
O11 -0.00255 0.00388 -0.00004
O12 -0.00011 -0.00105 -0.00162
O13 -0.00019 0.00280 -0.00319
O14 0.00119 -0.00464 -0.00423
O15 -0.00036 -0.00100 -0.00209
O16 0.00140 0.00078 -0.00490
O17 0.00208 -0.00417 -0.00476
O18 -0.00078 0.00011 -0.00326
O19 -0.00024 -0.00150 -0.00325
O20 0.00307 -0.00146 0.00466
O21 0.01187 0.03045 0.04374
O22 -0.00676 -0.00470 0.04285
O23 -0.00013 -0.00071 -0.00012
O24 -0.00381 0.00398 0.00495
O25 0.00125 0.00088 -0.00644
O26 -0.00445 0.00141 -0.00046
O27 -0.00298 -0.00076 -0.00330
O28 0.00115 -0.00123 -0.00457
O29 -0.00098 0.00441 -0.00653
O30 0.01994 0.02965 0.04719
O31 0.00388 -0.00456 0.00519
O32 0.00082 -0.00446 0.03893
P1 0.00319 -0.00025 0.00768
P2 -0.00326 -0.00120 0.00512
P3 -0.00313 -0.00099 0.00607
P4 0.00346 0.00286 0.00680
P5 0.01117 0.00958 -0.02743
P6 -0.00077 0.00331 0.00733
P7 0.00355 0.01184 -0.02299
P8 0.00255 -0.00143 0.00843
Ca1 0.00024 -0.00317 0.00997
Ca2 0.00032 0.00225 -0.00609
Cu1 0.00257 -0.00272 0.00331
Cu2 0.00040 0.00070 0.00261
Cu3 0.00266 -0.00312 0.00279
Cu4 -0.00178 0.00284 0.00577
Cu5 0.00046 0.00069 0.00199
Cu6 -0.00291 0.00171 0.00681
Cu7 0.00458 -0.00578 -0.00971
Cu8 -0.04352 -0.06689 -0.12605
Cu9 -0.00024 0.00078 0.00284
Cu10 -0.00134 0.00281 0.00677

Cu8 moved by 0.00045 0.00108 -0.01495
O1 0.00267 -0.00297 0.00047
O2 -0.00142 -0.00020 0.00493
O3 0.00053 0.00093 0.00269
O4 0.00010 0.00106 0.00160
O5 -0.00124 0.00430 0.00372
O6 -0.00117 -0.00064 0.00410
O7 0.00040 0.00150 0.00308
O8 0.00022 0.00113 0.00305
O9 -0.00064 0.00070 0.00382
O10 0.00018 -0.00061 0.00112
O11 -0.00116 0.00463 0.00426
O12 0.00085 -0.00380 0.00568
O13 -0.00005 0.00192 0.00007
O14 0.00252 -0.00391 -0.00001
O15 0.00057 -0.00372 0.00511
O16 -0.00024 0.00086 0.00312
O17 0.00362 -0.00351 -0.00026
O18 -0.00202 -0.00005 0.00469
O19 0.00038 -0.00063 0.00106
O20 -0.00578 0.00618 -0.00278
O21 -0.01846 -0.02404 -0.03906
O22 0.00649 0.00253 -0.03910
O23 0.00076 0.00189 0.00693
O24 0.00356 -0.00197 -0.00292
O25 -0.00087 0.00124 0.00285
O26 0.00392 -0.00248 -0.00616
O27 -0.00124 0.00097 0.00192
O28 0.00167 -0.00363 0.00289
O29 0.00002 0.00173 0.00068
O30 -0.01446 -0.02830 -0.04511
O31 -0.00302 -0.00147 0.00051
O32 0.00163 0.00463 -0.04049
P1 0.00332 0.00121 -0.00510
P2 -0.00325 0.00024 -0.00770
P3 -0.00301 0.00054 -0.00674
P4 0.00267 -0.00248 -0.00614
P5 -0.00972 -0.01458 0.02671
P6 -0.00080 0.00194 -0.00743
P7 -0.00799 -0.01106 0.01971
P8 0.00189 0.00049 -0.00439
Ca1 0.00051 -0.00426 -0.00349
Ca2 -0.00106 0.00511 -0.00054
Cu1 0.00168 -0.00252 -0.00522
Cu2 -0.00042 -0.00071 -0.00206
Cu3 0.00180 -0.00282 -0.00577
Cu4 -0.00268 0.00310 -0.00279
Cu5 -0.00044 -0.00068 -0.00254
Cu6 -0.00132 0.00355 -0.00493
Cu7 -0.00101 0.00000 0.00529
Cu8 0.04462 0.06666 0.12533
Cu9 -0.00089 -0.00110 -0.00252
Cu10 -0.00225 0.00305 -0.00216
```

### The modes' shifts

Each relaxed mode's eigenvector was applied to the two cells' dynamical matrices, which gives its frequency in each to first order and keeps the modes paired. The bulk modulus from the two cells is 1.8517/0.02400 = 77.2 GPa. For the highest mode the slope is (1132.46 − 1124.48)/1.8517 = 4.31 cm⁻¹ per GPa, and its Grüneisen parameter, the modulus times the slope over the frequency, is 77.2 × 4.31/1128.6 = 0.29. An error bar is half the difference between the slopes from squeezing and from stretching, so it holds both the noise and the curvature.

| cm⁻¹ | Symmetry | Squeezed | Stretched | Slope (cm⁻¹ per GPa) | Grüneisen parameter | Kinetic energy and motion |
| --- | --- | --- | --- | --- | --- | --- |
| 34.62 | Ag | 35.69 | 33.86 | 0.99 ± 0.15 | 2.20 | Cu 46%, O 33%, P 16% |
| 39.18 | Au | 39.99 | 38.51 | 0.80 ± 0.05 | 1.57 | Cu 39%, O 35%, P 17% |
| 47.01 | Ag | 47.68 | 46.49 | 0.64 ± 0.08 | 1.05 | Cu 48%, O 34%, P 16% |
| 51.21 | Au | 51.49 | 51.10 | 0.21 ± 0.09 | 0.31 | Cu 39%, O 34%, P 17% |
| 60.70 | Ag | 63.75 | 58.43 | 2.88 ± 0.35 | 3.65 | Cu 42%, O 35%, P 16% |
| 76.46 | Ag | 79.63 | 74.41 | 2.82 ± 0.53 | 2.84 | Cu 66%, O 22% |
| 81.28 | Au | 84.40 | 79.19 | 2.81 ± 0.49 | 2.67 | Cu 72%, O 19% |
| 81.76 | Au | 84.56 | 79.71 | 2.62 ± 0.33 | 2.47 | Cu 65%, O 23% |
| 83.72 | Ag | 87.86 | 80.85 | 3.79 ± 0.59 | 3.49 | Cu 56%, O 31% |
| 86.81 | Ag | 89.17 | 85.25 | 2.12 ± 0.38 | 1.88 | Cu 70%, O 21% |
| 90.70 | Ag | 93.33 | 89.02 | 2.33 ± 0.46 | 1.98 | Cu 65%, O 26% |
| 95.16 | Au | 96.96 | 93.94 | 1.63 ± 0.27 | 1.32 | Cu 60%, O 27% |
| 95.84 | Ag | 99.68 | 92.90 | 3.66 ± 0.39 | 2.95 | Cu 65%, O 22% |
| 106.64 | Au | 109.45 | 104.78 | 2.52 ± 0.46 | 1.83 | Cu 74%, O 19% |
| 113.03 | Au | 113.73 | 112.47 | 0.68 ± 0.06 | 0.46 | Cu 40%, O 31%, Ca 20% |
| 118.37 | Au | 120.20 | 117.31 | 1.56 ± 0.38 | 1.02 | O 47%, Cu 39% |
| 120.13 | Ag | 125.69 | 116.02 | 5.22 ± 0.65 | 3.35 | Cu 41%, O 40% |
| 123.05 | Ag | 123.65 | 122.75 | 0.48 ± 0.16 | 0.30 | Cu 52%, O 33% |
| 126.91 | Au | 127.15 | 126.85 | 0.16 ± 0.09 | 0.10 | Cu 59%, O 28% |
| 129.82 | Ag | 130.64 | 129.20 | 0.78 ± 0.09 | 0.46 | Cu 59%, O 30% |
| 133.71 | Au | 135.67 | 132.40 | 1.76 ± 0.31 | 1.02 | Cu 64%, O 29% |
| 140.53 | Au | 141.81 | 139.92 | 1.02 ± 0.34 | 0.56 | O 56%, Cu 29% |
| 141.58 | Ag | 142.87 | 140.71 | 1.16 ± 0.21 | 0.63 | Cu 49%, O 41% |
| 146.25 | Ag | 147.74 | 145.03 | 1.46 ± 0.12 | 0.77 | O 45%, Cu 27% |
| 156.35 | Au | 157.58 | 155.27 | 1.25 ± 0.05 | 0.62 | Cu 61%, O 23% |
| 157.45 | Ag | 158.51 | 156.67 | 1.00 ± 0.14 | 0.49 | Cu 47%, O 43% |
| 158.42 | Au | 159.67 | 157.84 | 0.99 ± 0.34 | 0.48 | O 67%, Cu 23% |
| 167.53 | Ag | 168.88 | 166.42 | 1.32 ± 0.10 | 0.61 | Cu 43%, O 37% |
| 170.79 | Ag | 172.42 | 169.56 | 1.55 ± 0.18 | 0.70 | O 58%, Cu 22% |
| 175.43 | Au | 178.06 | 173.28 | 2.58 ± 0.19 | 1.14 | O 63%, Cu 28% |
| 179.86 | Ag | 181.41 | 178.55 | 1.54 ± 0.10 | 0.66 | O 44%, Cu 34% |
| 184.38 | Au | 184.93 | 184.09 | 0.45 ± 0.13 | 0.19 | O 69% |
| 193.37 | Ag | 193.92 | 193.13 | 0.43 ± 0.15 | 0.17 | O 57%, Cu 34% |
| 195.68 | Ag | 197.46 | 194.04 | 1.85 ± 0.03 | 0.73 | O 62%, Cu 28% |
| 199.59 | Ag | 199.93 | 199.28 | 0.35 ± 0.01 | 0.13 | Cu 55%, O 33% |
| 201.19 | Au | 201.57 | 201.02 | 0.30 ± 0.11 | 0.11 | O 46%, Cu 41% |
| 203.81 | Au | 204.32 | 203.29 | 0.55 ± 0.02 | 0.21 | Cu 63%, O 27% |
| 209.28 | Ag | 210.57 | 208.05 | 1.36 ± 0.01 | 0.50 | O 49%, Cu 29% |
| 210.28 | Au | 212.03 | 208.76 | 1.77 ± 0.08 | 0.65 | O 44%, Cu 29%, Ca 18% |
| 213.82 | Au | 215.26 | 212.52 | 1.48 ± 0.04 | 0.53 | O 63%, Cu 25% |
| 218.74 | Ag | 220.07 | 217.57 | 1.35 ± 0.06 | 0.48 | O 68%, Cu 17% |
| 220.70 | Au | 222.04 | 219.42 | 1.41 ± 0.01 | 0.49 | Cu 43%, O 25%, Ca 21% |
| 225.31 | Ag | 226.73 | 223.98 | 1.48 ± 0.02 | 0.51 | Cu 35%, O 31%, Ca 28% |
| 231.69 | Ag | 233.57 | 229.99 | 1.93 ± 0.05 | 0.64 | O 68% |
| 239.20 | Au | 241.24 | 237.39 | 2.08 ± 0.08 | 0.67 | O 71% |
| 244.31 | Ag | 245.83 | 242.92 | 1.57 ± 0.04 | 0.50 | O 65%, P 19% |
| 245.80 | Au | 247.57 | 244.15 | 1.85 ± 0.02 | 0.58 | O 68%, P 23%; shifts PO₄ groups |
| 247.03 | Ag | 249.62 | 244.52 | 2.76 ± 0.03 | 0.86 | Cu 32%, O 32%, Ca 27% |
| 253.57 | Au | 255.89 | 251.50 | 2.37 ± 0.08 | 0.72 | O 71%, Cu 24%; turns PO₄ groups |
| 255.23 | Au | 257.70 | 252.81 | 2.64 ± 0.05 | 0.80 | O 67%, Cu 21% |
| 255.73 | Ag | 257.74 | 253.84 | 2.10 ± 0.02 | 0.63 | O 53%, Cu 33% |
| 256.90 | Au | 258.72 | 255.26 | 1.87 ± 0.05 | 0.56 | O 67%, Cu 28% |
| 256.95 | Ag | 259.92 | 254.19 | 3.09 ± 0.03 | 0.93 | O 71%, Cu 18% |
| 262.68 | Ag | 264.15 | 261.21 | 1.59 ± 0.05 | 0.47 | O 65%, Cu 24% |
| 264.76 | Au | 266.79 | 262.76 | 2.18 ± 0.05 | 0.63 | O 59%, Cu 23% |
| 273.75 | Au | 276.07 | 271.52 | 2.46 ± 0.02 | 0.69 | O 62%, Cu 23% |
| 274.72 | Ag | 277.90 | 271.62 | 3.39 ± 0.05 | 0.95 | O 70% |
| 277.70 | Ag | 280.75 | 274.73 | 3.25 ± 0.04 | 0.90 | O 57%, Cu 24%, P 16% |
| 278.64 | Au | 282.64 | 274.93 | 4.16 ± 0.05 | 1.15 | O 60%, Ca 23% |
| 280.96 | Au | 283.21 | 278.80 | 2.38 ± 0.02 | 0.65 | O 51%, Cu 31% |
| 283.00 | Ag | 285.72 | 280.33 | 2.91 ± 0.06 | 0.79 | O 62%, Cu 25% |
| 294.00 | Au | 298.60 | 289.58 | 4.87 ± 0.04 | 1.28 | O 48%, Cu 28%, Ca 17% |
| 302.32 | Ag | 305.74 | 298.90 | 3.69 ± 0.11 | 0.94 | O 46%, Ca 29%, Cu 16% |
| 313.67 | Au | 316.33 | 310.91 | 2.93 ± 0.14 | 0.72 | O 44%, Cu 37% |
| 316.72 | Ag | 320.78 | 312.56 | 4.44 ± 0.18 | 1.08 | O 56%, P 16% |
| 322.37 | Ag | 324.78 | 319.98 | 2.59 ± 0.06 | 0.62 | O 46%, Cu 37% |
| 328.11 | Au | 330.37 | 325.90 | 2.42 ± 0.05 | 0.57 | O 64%, Cu 16%; stretches Cu–O |
| 336.20 | Ag | 339.09 | 333.46 | 3.04 ± 0.01 | 0.70 | O 62%, Cu 26%; stretches Cu–O |
| 343.97 | Au | 347.72 | 340.30 | 4.01 ± 0.07 | 0.90 | O 49%, Cu 25% |
| 367.17 | Au | 369.03 | 365.34 | 1.99 ± 0.04 | 0.42 | O 65%, Cu 21%; stretches Cu–O |
| 367.45 | Ag | 369.21 | 365.70 | 1.89 ± 0.05 | 0.40 | O 66%, Cu 21%; stretches Cu–O |
| 374.13 | Au | 376.03 | 372.16 | 2.09 ± 0.10 | 0.43 | O 66%, Cu 19% |
| 374.68 | Au | 377.35 | 372.04 | 2.86 ± 0.06 | 0.59 | O 67%, Cu 19%; stretches Cu–O |
| 375.77 | Ag | 376.98 | 374.46 | 1.37 ± 0.09 | 0.28 | O 66%, Cu 20% |
| 379.39 | Ag | 381.60 | 377.27 | 2.34 ± 0.02 | 0.48 | O 76%, Cu 16% |
| 388.32 | Au | 392.84 | 384.13 | 4.70 ± 0.05 | 0.93 | O 76% |
| 388.58 | Ag | 390.22 | 387.02 | 1.73 ± 0.01 | 0.34 | O 90%; bends PO₄ groups |
| 391.97 | Au | 393.46 | 390.52 | 1.59 ± 0.02 | 0.31 | O 80%; bends PO₄ groups |
| 394.82 | Ag | 398.20 | 391.65 | 3.54 ± 0.03 | 0.69 | O 75% |
| 396.84 | Au | 398.42 | 395.35 | 1.66 ± 0.01 | 0.32 | O 89%; bends PO₄ groups |
| 399.47 | Ag | 402.01 | 397.14 | 2.63 ± 0.05 | 0.51 | O 78%; bends PO₄ groups |
| 400.89 | Ag | 404.58 | 397.36 | 3.90 ± 0.02 | 0.75 | O 65%, Cu 19% |
| 401.00 | Au | 404.62 | 397.68 | 3.75 ± 0.07 | 0.72 | O 76%, Cu 16% |
| 405.69 | Ag | 410.29 | 401.21 | 4.91 ± 0.07 | 0.93 | O 62%, Cu 20% |
| 410.21 | Au | 415.31 | 405.34 | 5.38 ± 0.02 | 1.01 | O 57%, Cu 28%; stretches Cu–O |
| 419.42 | Ag | 422.76 | 416.18 | 3.55 ± 0.04 | 0.65 | O 83% |
| 422.42 | Au | 425.43 | 419.54 | 3.18 ± 0.02 | 0.58 | O 81%; bends PO₄ groups |
| 439.47 | Ag | 443.28 | 435.84 | 4.02 ± 0.02 | 0.71 | O 82%; bends PO₄ groups |
| 442.23 | Au | 445.23 | 439.35 | 3.18 ± 0.03 | 0.55 | O 86%; bends PO₄ groups |
| 491.52 | Ag | 494.67 | 488.50 | 3.33 ± 0.03 | 0.52 | O 87%; bends PO₄ groups |
| 494.42 | Au | 497.68 | 491.32 | 3.44 ± 0.01 | 0.54 | O 88%; bends PO₄ groups |
| 501.28 | Ag | 504.67 | 498.07 | 3.56 ± 0.01 | 0.55 | O 87%; bends PO₄ groups |
| 506.31 | Au | 510.04 | 502.76 | 3.93 ± 0.01 | 0.60 | O 89%; bends PO₄ groups |
| 513.83 | Ag | 516.37 | 511.54 | 2.61 ± 0.07 | 0.39 | O 76%, P 22%; bends PO₄ groups |
| 514.23 | Au | 516.39 | 512.27 | 2.23 ± 0.06 | 0.33 | O 74%, P 23%; bends PO₄ groups |
| 533.59 | Ag | 535.01 | 532.33 | 1.45 ± 0.06 | 0.21 | O 76%, P 20%; bends PO₄ groups |
| 536.13 | Au | 537.27 | 535.13 | 1.16 ± 0.06 | 0.17 | O 74%, P 22%; bends PO₄ groups |
| 545.14 | Au | 546.91 | 543.42 | 1.88 ± 0.03 | 0.27 | O 81%, P 18%; bends PO₄ groups |
| 545.15 | Ag | 547.46 | 542.84 | 2.49 ± 0.06 | 0.35 | O 84%; bends PO₄ groups |
| 550.74 | Au | 552.44 | 549.06 | 1.82 ± 0.04 | 0.26 | O 77%, P 21%; bends PO₄ groups |
| 554.55 | Ag | 556.59 | 552.52 | 2.20 ± 0.05 | 0.31 | O 80%, P 17%; bends PO₄ groups |
| 558.89 | Ag | 560.29 | 557.53 | 1.49 ± 0.02 | 0.21 | O 76%, P 22%; bends PO₄ groups |
| 559.43 | Au | 561.34 | 557.55 | 2.05 ± 0.05 | 0.28 | O 77%, P 18%; bends PO₄ groups |
| 567.56 | Au | 569.51 | 565.63 | 2.10 ± 0.06 | 0.28 | O 78%, P 19%; bends PO₄ groups |
| 567.82 | Ag | 569.43 | 566.26 | 1.71 ± 0.03 | 0.23 | O 75%, P 22%; bends PO₄ groups |
| 601.94 | Au | 604.25 | 599.70 | 2.46 ± 0.04 | 0.31 | O 80%, P 18%; bends PO₄ groups |
| 602.23 | Ag | 603.63 | 600.82 | 1.52 ± 0.05 | 0.19 | O 82%, P 17%; bends PO₄ groups |
| 607.06 | Ag | 608.76 | 605.41 | 1.81 ± 0.03 | 0.23 | O 86%; bends PO₄ groups |
| 608.89 | Au | 610.48 | 607.32 | 1.71 ± 0.04 | 0.22 | O 85%; bends PO₄ groups |
| 610.86 | Au | 612.62 | 609.08 | 1.91 ± 0.07 | 0.24 | O 84%; bends PO₄ groups |
| 621.32 | Ag | 623.62 | 619.12 | 2.43 ± 0.02 | 0.30 | O 79%, P 18%; bends PO₄ groups |
| 623.87 | Au | 626.50 | 621.32 | 2.80 ± 0.03 | 0.35 | O 83%; bends PO₄ groups |
| 627.42 | Ag | 630.03 | 624.92 | 2.76 ± 0.03 | 0.34 | O 83%; bends PO₄ groups |
| 629.06 | Au | 631.70 | 626.45 | 2.84 ± 0.06 | 0.35 | O 76%, P 20%; bends PO₄ groups |
| 629.92 | Ag | 632.77 | 627.08 | 3.08 ± 0.08 | 0.38 | O 79%, P 17%; bends PO₄ groups |
| 645.44 | Ag | 649.70 | 641.27 | 4.56 ± 0.07 | 0.54 | O 80%, P 18%; bends PO₄ groups |
| 649.55 | Au | 653.57 | 645.60 | 4.31 ± 0.08 | 0.51 | O 78%, P 19%; bends PO₄ groups |
| 653.78 | Au | 658.07 | 649.57 | 4.59 ± 0.08 | 0.54 | O 77%, P 19%; bends PO₄ groups |
| 654.19 | Ag | 658.19 | 650.23 | 4.30 ± 0.09 | 0.51 | O 78%, P 20%; bends PO₄ groups |
| 655.47 | Au | 660.41 | 650.61 | 5.29 ± 0.10 | 0.62 | O 83%; bends PO₄ groups |
| 661.07 | Ag | 666.00 | 656.20 | 5.30 ± 0.11 | 0.62 | O 81%; bends PO₄ groups |
| 917.76 | Au | 923.57 | 911.75 | 6.38 ± 0.28 | 0.54 | O 78%, P 22%; stretches P–O |
| 929.02 | Ag | 933.86 | 924.00 | 5.32 ± 0.24 | 0.44 | O 90%; stretches P–O |
| 930.80 | Au | 935.94 | 925.56 | 5.60 ± 0.21 | 0.46 | O 92%; stretches P–O |
| 942.26 | Ag | 947.45 | 936.99 | 5.65 ± 0.20 | 0.46 | O 66%, P 34%; stretches P–O out of phase |
| 946.11 | Ag | 950.46 | 941.58 | 4.79 ± 0.23 | 0.39 | O 91%; stretches P–O |
| 946.27 | Au | 950.61 | 941.76 | 4.78 ± 0.23 | 0.39 | O 92%; stretches P–O |
| 947.48 | Au | 952.78 | 942.09 | 5.78 ± 0.21 | 0.47 | O 66%, P 34%; stretches P–O out of phase |
| 948.82 | Ag | 953.34 | 944.19 | 4.94 ± 0.20 | 0.40 | O 93%; stretches P–O |
| 949.40 | Au | 953.91 | 944.73 | 4.96 ± 0.22 | 0.40 | O 91%; stretches P–O |
| 950.16 | Ag | 953.87 | 946.27 | 4.10 ± 0.21 | 0.33 | O 94%; stretches P–O |
| 959.88 | Au | 963.60 | 956.03 | 4.09 ± 0.19 | 0.33 | O 82%, P 18%; stretches P–O |
| 987.44 | Au | 991.67 | 982.99 | 4.69 ± 0.24 | 0.37 | O 68%, P 32%; stretches P–O out of phase |
| 987.88 | Ag | 992.11 | 983.44 | 4.68 ± 0.24 | 0.37 | O 69%, P 31%; stretches P–O out of phase |
| 991.83 | Ag | 994.50 | 989.03 | 2.96 ± 0.15 | 0.23 | O 63%, P 37%; stretches P–O out of phase |
| 992.19 | Au | 995.01 | 989.23 | 3.12 ± 0.16 | 0.24 | O 63%, P 37%; stretches P–O out of phase |
| 996.72 | Ag | 999.89 | 993.52 | 3.44 ± 0.12 | 0.27 | O 61%, P 39%; stretches P–O out of phase |
| 1000.87 | Au | 1003.09 | 998.63 | 2.41 ± 0.08 | 0.19 | O 64%, P 36%; stretches P–O out of phase |
| 1004.18 | Ag | 1008.34 | 999.90 | 4.56 ± 0.19 | 0.35 | O 68%, P 32%; stretches P–O out of phase |
| 1008.89 | Au | 1012.46 | 1005.15 | 3.94 ± 0.20 | 0.30 | O 64%, P 36%; stretches P–O out of phase |
| 1009.67 | Ag | 1012.85 | 1006.33 | 3.52 ± 0.18 | 0.27 | O 64%, P 36%; stretches P–O out of phase |
| 1012.73 | Ag | 1015.63 | 1009.74 | 3.18 ± 0.14 | 0.24 | O 64%, P 36%; stretches P–O out of phase |
| 1012.91 | Au | 1015.74 | 1010.02 | 3.09 ± 0.12 | 0.24 | O 64%, P 36%; stretches P–O out of phase |
| 1047.66 | Au | 1049.76 | 1045.21 | 2.45 ± 0.25 | 0.18 | O 58%, P 42%; stretches P–O out of phase |
| 1057.19 | Ag | 1059.94 | 1054.06 | 3.17 ± 0.30 | 0.23 | O 58%, P 42%; stretches P–O out of phase |
| 1086.49 | Au | 1090.47 | 1082.03 | 4.56 ± 0.39 | 0.32 | O 59%, P 40%; stretches P–O out of phase |
| 1098.66 | Ag | 1101.23 | 1095.93 | 2.87 ± 0.17 | 0.20 | O 59%, P 41%; stretches P–O out of phase |
| 1101.52 | Ag | 1104.71 | 1097.91 | 3.67 ± 0.33 | 0.26 | O 59%, P 41%; stretches P–O out of phase |
| 1101.59 | Au | 1103.96 | 1099.09 | 2.63 ± 0.15 | 0.18 | O 59%, P 41%; stretches P–O out of phase |
| 1104.93 | Au | 1107.53 | 1102.12 | 2.92 ± 0.19 | 0.20 | O 59%, P 41%; stretches P–O out of phase |
| 1119.89 | Ag | 1122.83 | 1116.79 | 3.26 ± 0.17 | 0.22 | O 59%, P 40%; stretches P–O out of phase |
| 1123.50 | Au | 1126.73 | 1120.08 | 3.59 ± 0.20 | 0.25 | O 59%, P 41%; stretches P–O out of phase |
| 1128.62 | Ag | 1132.46 | 1124.48 | 4.31 ± 0.28 | 0.29 | O 59%, P 41%; stretches P–O out of phase |

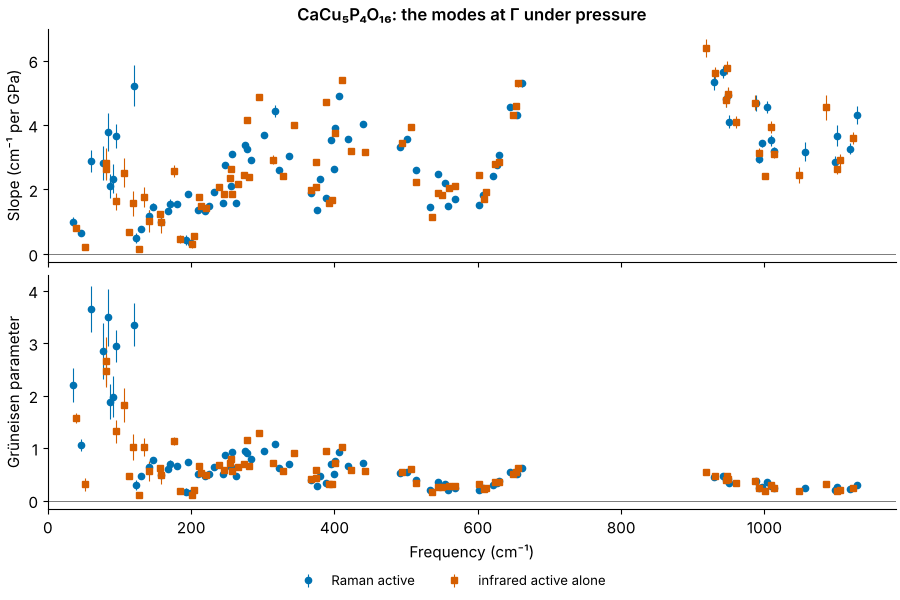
The slope with pressure (top) and the Grüneisen parameter (bottom) of each mode at Γ of ordering F2-1 (P-1). An error bar is half the difference between the slopes from squeezing and from stretching.

The error bars are numerical, and rounded up. They leave out the functional's own error, which is usually the larger, and all effects of temperature.

```
Our DFT code, r²SCAN+rVV10+U with spin, the forces in the squeezed cell: 52 atoms (P-1 at rest), 7×6×2 k-points, 500 eV, 27 s (median of 157 runs) on one NVIDIA GB200 GPU
Our DFT code, r²SCAN+rVV10+U with spin, the forces in the stretched cell: 52 atoms (P-1 at rest), 7×6×2 k-points, 500 eV, 28 s (median of 157 runs) on one NVIDIA GB200 GPU
```
